# Simulated properties of KRbTlV3Cl9, polymorph S1289 (part 2 of 4)

The nominal charges in KRbTlV3Cl9 are K +1, Rb +1, Tl +1, V +2 and Cl -1. A structure search gave the polymorphs and their orderings their names. “The learned potential” is the interatomic potential of that search. Our DFT code, like VASP, is a plane-wave DFT code. These logs supplement a report on the compound, whose other calculations supply the inputs that aren't derived here.

S1289, an ordered state, as relaxed in r²SCAN+rVV10 with no U, in fractional coordinates:
P1; a 9.488, b 11.325, c 15.000, α 75.4, β 84.1, γ 66.6
K 0.565 0.337 0.175
K 0.068 0.447 0.328
K 0.067 0.788 0.327
K 0.933 0.214 0.671
Rb 0.426 0.000 0.827
Rb 0.571 0.000 0.175
Rb 0.928 0.553 0.671
Rb 0.569 0.669 0.174
Tl 0.932 0.881 0.675
Tl 0.432 0.661 0.826
Tl 0.068 0.120 0.325
Tl 0.432 0.333 0.825
V 0.842 0.988 0.946
V 0.158 0.346 0.056
V 0.341 0.286 0.552
V 0.661 0.048 0.446
V 0.841 0.653 0.947
V 0.156 0.013 0.056
V 0.340 0.953 0.551
V 0.664 0.714 0.445
V 0.841 0.321 0.946
V 0.157 0.678 0.057
V 0.343 0.619 0.551
V 0.661 0.381 0.445
Cl 0.519 0.044 0.597
Cl 0.481 0.289 0.400
Cl 0.022 0.109 0.902
Cl 0.977 0.225 0.099
Cl 0.176 0.193 0.498
Cl 0.824 0.142 0.502
Cl 0.677 0.858 0.000
Cl 0.324 0.475 0.004
Cl 0.782 0.062 0.294
Cl 0.216 0.278 0.702
Cl 0.278 0.258 0.207
Cl 0.725 0.080 0.794
Cl 0.521 0.711 0.597
Cl 0.483 0.955 0.401
Cl 0.022 0.774 0.903
Cl 0.976 0.892 0.099
Cl 0.178 0.856 0.497
Cl 0.826 0.810 0.498
Cl 0.676 0.522 0.002
Cl 0.322 0.142 0.002
Cl 0.792 0.719 0.297
Cl 0.215 0.943 0.702
Cl 0.272 0.922 0.208
Cl 0.718 0.744 0.797
Cl 0.521 0.377 0.597
Cl 0.483 0.623 0.400
Cl 0.022 0.442 0.903
Cl 0.976 0.557 0.100
Cl 0.179 0.526 0.494
Cl 0.826 0.473 0.500
Cl 0.677 0.192 0.001
Cl 0.321 0.809 0.002
Cl 0.782 0.389 0.294
Cl 0.224 0.609 0.703
Cl 0.272 0.588 0.209
Cl 0.721 0.408 0.795
K has 8 or 9 Cl at 3.09–3.75 Å (uncounted ones from 3.75); Rb has 9 Cl at 3.18–3.70 Å; Tl has 8 or 9 Cl at 3.11–3.74 Å (uncounted ones from 3.77); V has 6 Cl at 2.43–2.55 Å.
By those neighbours, the K polyhedra share corners, edges and faces with one another and form sheets; the Rb polyhedra share corners, edges and faces with one another and form chains; the Tl polyhedra share corners, edges and faces with one another and form sheets; the V polyhedra share edges with one another and form chains. All the bonds between cations and anions together form a three-dimensional network.

A calculation below may use another cell or other axes, or relax the structure again.

## The vibrations under pressure: polymorph S1289 of KRbTlV3Cl9

The modes are from r²SCAN+rVV10 with a Hubbard U of 3.67 eV on V, in our DFT code. The log of the vibrations tells of the spins and the U.

Pressure shortens bonds and usually raises their frequencies, and a mode that falls instead may point to a coming distortion. The elastic constants and the atoms' shifts under strain, from strained cells, gave the cell and the atoms for a small pressure of each sign. Each of those cells then had its force constants calculated as the relaxed one had, by displacements of 0.015 Å in r²SCAN+rVV10 with a Hubbard U of 3.67 eV on V, in our DFT code.

### The squeezed cell

Its vectors, as rows in Å, are:

```
 9.4919   0.0468  -0.0018
 4.5550  10.5138   0.0000
 1.5634   3.4888  14.5524
```

It returned this stress in GPa, positive in tension:

```
-0.3471  -0.0043   0.0006
-0.0043  -0.3547  -0.0004
 0.0006  -0.0004  -0.3574
```

So its pressure is +0.3520 GPa from the relaxed cell's 0.0011, at a volume -1.20% from it. The largest force left on an atom is 5.0 meV/Å. Its displaced cells returned these forces in eV/Å, with the shifts in Å:

```
at rest
Cl1 -0.00130 0.00091 -0.00018
Cl2 -0.00033 0.00083 -0.00024
Cl3 -0.00014 0.00053 -0.00093
Cl4 -0.00083 0.00060 0.00091
Cl5 0.00165 -0.00126 -0.00062
Cl6 -0.00090 0.00084 0.00113
Cl7 0.00175 -0.00094 0.00158
Cl8 -0.00217 0.00027 -0.00206
Cl9 0.00120 0.00031 0.00121
Cl10 -0.00158 -0.00035 -0.00240
Cl11 0.00137 0.00127 -0.00208
Cl12 -0.00035 0.00207 0.00276
Cl13 -0.00005 -0.00024 0.00026
Cl14 0.00091 -0.00015 0.00090
Cl15 -0.00172 0.00137 0.00013
Cl16 0.00029 -0.00006 0.00100
Cl17 0.00089 0.00019 0.00021
Cl18 -0.00173 0.00012 0.00076
Cl19 0.00113 0.00077 0.00065
Cl20 -0.00254 0.00045 -0.00044
Cl21 -0.00004 -0.00012 0.00104
Cl22 -0.00205 0.00101 -0.00098
Cl23 0.00027 -0.00097 -0.00187
Cl24 -0.00236 -0.00045 0.00189
Cl25 0.00047 0.00009 0.00093
Cl26 -0.00113 0.00005 0.00000
Cl27 -0.00246 -0.00010 -0.00023
Cl28 -0.00101 0.00008 0.00044
Cl29 0.00249 -0.00064 -0.00043
Cl30 -0.00217 0.00237 0.00075
Cl31 0.00059 -0.00150 0.00127
Cl32 -0.00187 0.00196 -0.00158
Cl33 0.00041 -0.00057 0.00133
Cl34 -0.00101 0.00118 -0.00088
Cl35 0.00024 -0.00115 -0.00260
Cl36 -0.00191 0.00055 0.00238
K1 -0.00005 -0.00009 0.00005
K2 0.00117 -0.00035 -0.00059
K3 0.00097 -0.00078 -0.00002
K4 0.00009 -0.00062 -0.00003
V1 0.00108 0.00007 -0.00260
V2 0.00079 0.00017 0.00044
V3 0.00125 -0.00105 0.00193
V4 -0.00059 -0.00030 0.00076
V5 0.00178 -0.00132 -0.00028
V6 -0.00135 -0.00006 0.00270
V7 0.00083 0.00031 -0.00290
V8 -0.00213 -0.00012 -0.00143
V9 0.00200 -0.00049 -0.00230
V10 0.00120 -0.00046 0.00114
V11 0.00131 -0.00140 0.00024
V12 -0.00125 0.00010 -0.00150
Rb1 -0.00065 0.00048 0.00060
Rb2 0.00051 -0.00002 -0.00073
Rb3 -0.00021 0.00060 -0.00026
Rb4 0.00127 -0.00045 -0.00103
Tl1 0.00440 -0.00203 -0.00111
Tl2 0.00322 0.00004 0.00117
Tl3 -0.00214 0.00083 0.00132
Tl4 0.00248 -0.00236 0.00036

Cl1 moved by 0.01500 0.00007 0.00000
Cl1 -0.07442 0.00377 0.00245
Cl2 -0.00113 0.00249 -0.00125
Cl3 0.00001 0.00053 -0.00103
Cl4 -0.00075 0.00060 0.00090
Cl5 0.01118 -0.00677 0.00581
Cl6 0.00639 0.00300 -0.00256
Cl7 0.00167 -0.00098 0.00160
Cl8 -0.00212 0.00029 -0.00216
Cl9 0.00135 -0.00020 -0.00129
Cl10 -0.00084 -0.00282 -0.00342
Cl11 0.00135 0.00129 -0.00210
Cl12 0.00079 0.00239 0.00460
Cl13 -0.00021 0.00160 0.00029
Cl14 -0.00042 0.00108 0.00423
Cl15 -0.00158 0.00132 0.00023
Cl16 0.00039 -0.00014 0.00098
Cl17 0.00310 0.00219 0.00107
Cl18 -0.00062 -0.00350 -0.00067
Cl19 0.00109 0.00076 0.00057
Cl20 -0.00256 0.00039 -0.00052
Cl21 -0.00021 -0.00017 0.00105
Cl22 0.00382 0.00210 -0.00386
Cl23 0.00031 -0.00097 -0.00182
Cl24 -0.00235 -0.00077 0.00238
Cl25 0.00028 0.00220 0.00059
Cl26 -0.00121 0.00040 0.00010
Cl27 -0.00244 -0.00017 -0.00031
Cl28 -0.00097 0.00005 0.00046
Cl29 0.00151 -0.00130 -0.00027
Cl30 -0.00189 0.00232 0.00089
Cl31 0.00063 -0.00141 0.00126
Cl32 -0.00181 0.00197 -0.00173
Cl33 0.00067 -0.00051 0.00114
Cl34 -0.00058 0.00073 -0.00098
Cl35 0.00019 -0.00109 -0.00266
Cl36 -0.00197 0.00066 0.00232
K1 0.00003 -0.00025 0.00033
K2 0.00122 -0.00007 -0.00105
K3 0.00058 -0.00061 -0.00010
K4 -0.00091 -0.00051 0.00002
V1 0.00086 0.00027 -0.00297
V2 0.00074 0.00017 0.00049
V3 0.01253 -0.00814 0.00433
V4 0.01072 -0.00157 -0.00999
V5 0.00170 -0.00127 -0.00039
V6 -0.00145 -0.00002 0.00279
V7 0.02811 0.00837 0.00494
V8 -0.00098 -0.00023 -0.00169
V9 0.00193 -0.00048 -0.00216
V10 0.00110 -0.00039 0.00118
V11 0.00125 -0.00246 0.00046
V12 -0.00158 -0.00140 -0.00106
Rb1 0.00030 0.00031 -0.00080
Rb2 0.00079 0.00006 -0.00074
Rb3 -0.00019 0.00101 -0.00036
Rb4 0.00129 -0.00052 -0.00101
Tl1 0.00249 -0.00147 -0.00153
Tl2 0.00345 -0.00043 0.00171
Tl3 -0.00343 0.00087 0.00092
Tl4 0.00285 -0.00259 0.00034

Cl1 moved by -0.01500 -0.00007 0.00000
Cl1 0.07384 -0.00102 -0.00137
Cl2 0.00042 -0.00090 0.00088
Cl3 -0.00032 0.00056 -0.00083
Cl4 -0.00090 0.00061 0.00096
Cl5 -0.00810 0.00437 -0.00714
Cl6 -0.00794 -0.00126 0.00465
Cl7 0.00184 -0.00091 0.00160
Cl8 -0.00222 0.00023 -0.00199
Cl9 0.00100 0.00085 0.00369
Cl10 -0.00230 0.00217 -0.00140
Cl11 0.00140 0.00123 -0.00207
Cl12 -0.00150 0.00178 0.00098
Cl13 0.00012 -0.00204 0.00023
Cl14 0.00226 -0.00132 -0.00240
Cl15 -0.00189 0.00141 0.00001
Cl16 0.00022 0.00000 0.00103
Cl17 -0.00138 -0.00182 -0.00066
Cl18 -0.00280 0.00368 0.00212
Cl19 0.00120 0.00077 0.00072
Cl20 -0.00255 0.00052 -0.00039
Cl21 0.00012 -0.00008 0.00104
Cl22 -0.00797 -0.00013 0.00195
Cl23 0.00026 -0.00098 -0.00194
Cl24 -0.00237 -0.00012 0.00141
Cl25 0.00067 -0.00199 0.00122
Cl26 -0.00104 -0.00027 -0.00008
Cl27 -0.00248 -0.00003 -0.00018
Cl28 -0.00101 0.00009 0.00046
Cl29 0.00350 -0.00002 -0.00063
Cl30 -0.00247 0.00244 0.00061
Cl31 0.00057 -0.00159 0.00134
Cl32 -0.00195 0.00196 -0.00148
Cl33 0.00013 -0.00062 0.00152
Cl34 -0.00145 0.00159 -0.00078
Cl35 0.00032 -0.00120 -0.00255
Cl36 -0.00185 0.00042 0.00245
K1 -0.00012 0.00006 -0.00023
K2 0.00111 -0.00064 -0.00013
K3 0.00137 -0.00095 0.00006
K4 0.00109 -0.00073 -0.00007
V1 0.00129 -0.00012 -0.00223
V2 0.00084 0.00016 0.00039
V3 -0.01000 0.00616 -0.00050
V4 -0.01175 0.00086 0.01103
V5 0.00186 -0.00137 -0.00017
V6 -0.00125 -0.00010 0.00259
V7 -0.02857 -0.00883 -0.01145
V8 -0.00329 -0.00003 -0.00117
V9 0.00207 -0.00050 -0.00244
V10 0.00129 -0.00052 0.00108
V11 0.00135 -0.00033 0.00003
V12 -0.00090 0.00158 -0.00194
Rb1 -0.00159 0.00066 0.00201
Rb2 0.00023 -0.00009 -0.00072
Rb3 -0.00023 0.00019 -0.00015
Rb4 0.00124 -0.00039 -0.00105
Tl1 0.00636 -0.00260 -0.00067
Tl2 0.00299 0.00050 0.00063
Tl3 -0.00087 0.00080 0.00173
Tl4 0.00211 -0.00213 0.00037

Cl1 moved by 0.00596 0.01376 0.00000
Cl1 -0.02719 -0.06033 0.00036
Cl2 0.00095 0.00260 -0.00565
Cl3 -0.00012 0.00045 -0.00085
Cl4 -0.00084 0.00058 0.00096
Cl5 0.00030 -0.00465 -0.00055
Cl6 0.00326 0.00083 -0.00149
Cl7 0.00170 -0.00107 0.00161
Cl8 -0.00210 0.00045 -0.00211
Cl9 0.00066 -0.00112 0.00120
Cl10 -0.00393 0.00189 0.00021
Cl11 0.00132 0.00113 -0.00212
Cl12 0.00078 0.00195 0.00429
Cl13 0.00187 0.00385 0.00069
Cl14 0.00143 0.00208 0.00640
Cl15 -0.00171 0.00130 -0.00004
Cl16 0.00032 -0.00012 0.00106
Cl17 0.00373 0.00144 0.00123
Cl18 -0.00401 0.00302 0.00328
Cl19 0.00114 0.00091 0.00050
Cl20 -0.00260 0.00038 -0.00036
Cl21 -0.00023 0.00021 0.00135
Cl22 0.00125 0.00076 -0.00343
Cl23 0.00046 -0.00108 -0.00174
Cl24 -0.00294 0.00044 0.00017
Cl25 0.00206 0.00418 0.00050
Cl26 -0.00083 0.00079 0.00000
Cl27 -0.00252 0.00011 -0.00018
Cl28 -0.00105 0.00012 0.00037
Cl29 0.00150 0.00263 -0.00148
Cl30 -0.00199 0.00304 0.00068
Cl31 0.00065 -0.00151 0.00143
Cl32 -0.00186 0.00191 -0.00168
Cl33 0.00078 -0.00064 0.00100
Cl34 -0.00083 0.00164 -0.00088
Cl35 0.00016 -0.00096 -0.00287
Cl36 -0.00188 0.00085 0.00244
K1 -0.00011 0.00002 0.00046
K2 0.00152 -0.00042 -0.00031
K3 0.00105 -0.00114 -0.00023
K4 -0.00008 -0.00017 -0.00019
V1 0.00100 0.00044 -0.00297
V2 0.00079 0.00009 0.00041
V3 -0.00122 0.02318 -0.00501
V4 0.00270 0.00764 0.00062
V5 0.00201 -0.00143 0.00022
V6 -0.00138 0.00007 0.00254
V7 0.01900 0.01475 0.00367
V8 -0.00196 -0.00209 -0.00228
V9 0.00201 -0.00058 -0.00239
V10 0.00127 -0.00053 0.00137
V11 0.00019 -0.00410 0.00022
V12 -0.00262 -0.00092 -0.00063
Rb1 -0.00045 0.00117 0.00060
Rb2 0.00062 0.00007 -0.00114
Rb3 0.00035 -0.00028 -0.00020
Rb4 0.00119 -0.00061 -0.00100
Tl1 0.00393 -0.00126 -0.00094
Tl2 0.00305 -0.00061 0.00196
Tl3 -0.00265 0.00152 0.00132
Tl4 0.00210 -0.00289 -0.00046

Cl1 moved by -0.00596 -0.01376 0.00000
Cl1 0.02673 0.06116 0.00034
Cl2 -0.00164 -0.00098 0.00517
Cl3 -0.00019 0.00064 -0.00101
Cl4 -0.00082 0.00063 0.00091
Cl5 0.00313 0.00208 -0.00056
Cl6 -0.00497 0.00083 0.00368
Cl7 0.00181 -0.00082 0.00159
Cl8 -0.00224 0.00008 -0.00204
Cl9 0.00171 0.00178 0.00123
Cl10 0.00077 -0.00256 -0.00500
Cl11 0.00143 0.00139 -0.00205
Cl12 -0.00149 0.00221 0.00127
Cl13 -0.00205 -0.00441 -0.00019
Cl14 0.00038 -0.00235 -0.00469
Cl15 -0.00176 0.00143 0.00027
Cl16 0.00028 -0.00003 0.00095
Cl17 -0.00204 -0.00103 -0.00082
Cl18 0.00064 -0.00283 -0.00185
Cl19 0.00115 0.00062 0.00080
Cl20 -0.00251 0.00053 -0.00056
Cl21 0.00014 -0.00047 0.00073
Cl22 -0.00532 0.00125 0.00150
Cl23 0.00011 -0.00087 -0.00202
Cl24 -0.00177 -0.00134 0.00365
Cl25 -0.00106 -0.00387 0.00131
Cl26 -0.00142 -0.00066 0.00001
Cl27 -0.00239 -0.00030 -0.00031
Cl28 -0.00094 0.00002 0.00055
Cl29 0.00348 -0.00390 0.00055
Cl30 -0.00237 0.00172 0.00081
Cl31 0.00055 -0.00149 0.00117
Cl32 -0.00189 0.00202 -0.00152
Cl33 0.00002 -0.00049 0.00165
Cl34 -0.00122 0.00071 -0.00088
Cl35 0.00035 -0.00133 -0.00235
Cl36 -0.00195 0.00022 0.00233
K1 0.00002 -0.00021 -0.00036
K2 0.00082 -0.00028 -0.00087
K3 0.00090 -0.00042 0.00020
K4 0.00026 -0.00106 0.00014
V1 0.00116 -0.00029 -0.00222
V2 0.00079 0.00024 0.00047
V3 0.00316 -0.02362 0.00835
V4 -0.00399 -0.00820 0.00106
V5 0.00155 -0.00121 -0.00078
V6 -0.00131 -0.00019 0.00284
V7 -0.01892 -0.01481 -0.00997
V8 -0.00232 0.00183 -0.00058
V9 0.00199 -0.00040 -0.00221
V10 0.00113 -0.00039 0.00090
V11 0.00242 0.00128 0.00026
V12 0.00011 0.00113 -0.00236
Rb1 -0.00085 -0.00020 0.00057
Rb2 0.00040 -0.00010 -0.00031
Rb3 -0.00077 0.00148 -0.00032
Rb4 0.00134 -0.00029 -0.00106
Tl1 0.00491 -0.00281 -0.00127
Tl2 0.00339 0.00068 0.00037
Tl3 -0.00164 0.00014 0.00132
Tl4 0.00285 -0.00184 0.00116

Cl1 moved by 0.00156 0.00348 0.01451
Cl1 -0.00678 -0.01486 -0.07851
Cl2 -0.00103 -0.00392 0.00352
Cl3 -0.00009 0.00062 -0.00054
Cl4 -0.00086 0.00057 0.00141
Cl5 0.00614 -0.00432 0.00050
Cl6 -0.00203 -0.00003 -0.00032
Cl7 0.00179 -0.00096 0.00206
Cl8 -0.00226 0.00031 -0.00168
Cl9 -0.00125 0.00087 0.00407
Cl10 -0.00415 0.00411 -0.00189
Cl11 0.00151 0.00110 -0.00138
Cl12 0.00156 0.00238 0.00496
Cl13 0.00016 0.00040 -0.00046
Cl14 0.00418 0.00486 0.00753
Cl15 -0.00165 0.00127 0.00039
Cl16 0.00035 -0.00004 0.00152
Cl17 0.00239 0.00103 -0.00108
Cl18 -0.00308 0.00304 0.00060
Cl19 0.00103 0.00068 0.00098
Cl20 -0.00266 0.00074 0.00011
Cl21 -0.00017 0.00020 0.00135
Cl22 -0.00507 -0.00015 -0.00176
Cl23 0.00046 -0.00090 -0.00118
Cl24 -0.00167 -0.00171 0.00345
Cl25 0.00097 0.00157 -0.00001
Cl26 -0.00093 0.00020 -0.00023
Cl27 -0.00241 -0.00016 0.00009
Cl28 -0.00092 0.00001 0.00085
Cl29 0.00233 -0.00072 -0.00203
Cl30 -0.00222 0.00247 0.00037
Cl31 0.00057 -0.00136 0.00178
Cl32 -0.00215 0.00185 -0.00112
Cl33 0.00029 -0.00074 0.00147
Cl34 -0.00081 0.00102 -0.00137
Cl35 0.00037 -0.00128 -0.00206
Cl36 -0.00179 0.00058 0.00237
K1 -0.00007 0.00014 -0.00077
K2 0.00114 -0.00017 -0.00077
K3 0.00124 -0.00120 -0.00024
K4 0.00021 -0.00068 0.00078
V1 0.00086 0.00030 -0.00377
V2 0.00076 0.00016 -0.00036
V3 0.00362 -0.00503 0.01290
V4 -0.01131 0.00646 0.03511
V5 0.00152 -0.00123 -0.00115
V6 -0.00128 -0.00011 0.00171
V7 0.01481 0.00866 0.01154
V8 -0.00221 -0.00173 -0.00092
V9 0.00198 -0.00054 -0.00283
V10 0.00121 -0.00042 0.00045
V11 0.00123 -0.00215 0.00122
V12 -0.00091 0.00071 -0.00052
Rb1 -0.00180 0.00118 0.00462
Rb2 0.00039 -0.00017 -0.00182
Rb3 -0.00002 0.00041 0.00046
Rb4 0.00124 -0.00047 -0.00156
Tl1 0.00353 -0.00124 0.00028
Tl2 0.00349 0.00043 0.00107
Tl3 -0.00192 0.00101 0.00094
Tl4 0.00217 -0.00307 -0.00016

Cl1 moved by -0.00156 -0.00348 -0.01451
Cl1 0.00364 0.01740 0.08019
Cl2 0.00037 0.00560 -0.00400
Cl3 -0.00022 0.00047 -0.00131
Cl4 -0.00079 0.00064 0.00046
Cl5 -0.00286 0.00181 -0.00164
Cl6 0.00019 0.00170 0.00259
Cl7 0.00172 -0.00093 0.00114
Cl8 -0.00207 0.00022 -0.00247
Cl9 0.00366 -0.00022 -0.00169
Cl10 0.00096 -0.00471 -0.00293
Cl11 0.00124 0.00141 -0.00278
Cl12 -0.00222 0.00180 0.00065
Cl13 -0.00027 -0.00083 0.00097
Cl14 -0.00246 -0.00526 -0.00596
Cl15 -0.00183 0.00146 -0.00015
Cl16 0.00025 -0.00011 0.00049
Cl17 -0.00066 -0.00061 0.00152
Cl18 -0.00034 -0.00282 0.00088
Cl19 0.00126 0.00085 0.00031
Cl20 -0.00246 0.00018 -0.00102
Cl21 0.00008 -0.00045 0.00074
Cl22 0.00103 0.00215 -0.00022
Cl23 0.00011 -0.00105 -0.00257
Cl24 -0.00304 0.00079 0.00037
Cl25 -0.00001 -0.00137 0.00182
Cl26 -0.00133 -0.00006 0.00026
Cl27 -0.00251 -0.00004 -0.00058
Cl28 -0.00107 0.00013 0.00008
Cl29 0.00267 -0.00059 0.00113
Cl30 -0.00214 0.00229 0.00112
Cl31 0.00062 -0.00164 0.00082
Cl32 -0.00161 0.00207 -0.00208
Cl33 0.00051 -0.00038 0.00120
Cl34 -0.00123 0.00131 -0.00040
Cl35 0.00013 -0.00101 -0.00315
Cl36 -0.00204 0.00050 0.00239
K1 -0.00002 -0.00033 0.00087
K2 0.00119 -0.00054 -0.00042
K3 0.00071 -0.00036 0.00020
K4 -0.00003 -0.00055 -0.00082
V1 0.00130 -0.00015 -0.00144
V2 0.00082 0.00017 0.00123
V3 -0.00104 0.00287 -0.00890
V4 0.01141 -0.00753 -0.03590
V5 0.00203 -0.00141 0.00058
V6 -0.00142 -0.00001 0.00366
V7 -0.01368 -0.00830 -0.01734
V8 -0.00207 0.00147 -0.00196
V9 0.00202 -0.00045 -0.00177
V10 0.00119 -0.00049 0.00181
V11 0.00137 -0.00066 -0.00073
V12 -0.00160 -0.00050 -0.00249
Rb1 0.00039 -0.00018 -0.00306
Rb2 0.00063 0.00014 0.00037
Rb3 -0.00040 0.00079 -0.00096
Rb4 0.00129 -0.00043 -0.00051
Tl1 0.00525 -0.00281 -0.00248
Tl2 0.00296 -0.00036 0.00127
Tl3 -0.00238 0.00064 0.00169
Tl4 0.00278 -0.00167 0.00088

Cl2 moved by 0.01500 0.00007 0.00000
Cl1 -0.00204 0.00265 -0.00127
Cl2 -0.07663 0.00346 0.00091
Cl3 -0.00008 0.00055 -0.00103
Cl4 -0.00066 0.00057 0.00083
Cl5 0.00875 0.00111 -0.00437
Cl6 0.00846 -0.00462 0.00745
Cl7 0.00176 -0.00092 0.00154
Cl8 -0.00222 0.00021 -0.00207
Cl9 0.00235 -0.00243 0.00016
Cl10 -0.00174 -0.00098 -0.00505
Cl11 0.00311 0.00179 0.00024
Cl12 -0.00046 0.00212 0.00284
Cl13 -0.00017 0.00013 0.00037
Cl14 0.00072 0.00203 0.00061
Cl15 -0.00168 0.00136 0.00018
Cl16 0.00035 -0.00015 0.00093
Cl17 0.00108 0.00015 0.00042
Cl18 -0.00273 -0.00055 0.00097
Cl19 0.00118 0.00076 0.00049
Cl20 -0.00252 0.00053 -0.00043
Cl21 0.00013 -0.00005 0.00095
Cl22 -0.00177 0.00119 -0.00123
Cl23 0.00029 -0.00099 -0.00207
Cl24 -0.00255 -0.00042 0.00189
Cl25 -0.00095 0.00121 0.00416
Cl26 -0.00137 0.00186 0.00010
Cl27 -0.00238 -0.00019 -0.00027
Cl28 -0.00082 0.00003 0.00034
Cl29 0.00353 -0.00500 -0.00230
Cl30 0.00002 0.00449 0.00179
Cl31 0.00059 -0.00152 0.00122
Cl32 -0.00189 0.00194 -0.00163
Cl33 0.00613 0.00010 -0.00171
Cl34 -0.00109 0.00103 -0.00090
Cl35 0.00024 -0.00175 -0.00166
Cl36 -0.00195 0.00055 0.00246
K1 0.00092 -0.00018 -0.00090
K2 -0.00049 0.00032 -0.00120
K3 0.00091 -0.00035 -0.00018
K4 -0.00072 -0.00059 -0.00034
V1 0.00101 0.00004 -0.00255
V2 0.00048 0.00047 0.00003
V3 0.01256 -0.00243 -0.00822
V4 0.01101 -0.00853 0.00338
V5 0.00174 -0.00127 -0.00019
V6 -0.00143 -0.00004 0.00286
V7 0.00051 -0.00126 -0.00249
V8 -0.00212 -0.00130 -0.00137
V9 0.00192 -0.00043 -0.00216
V10 0.00096 -0.00042 0.00094
V11 0.00257 -0.00149 0.00000
V12 0.02936 0.00972 0.00703
Rb1 -0.00056 0.00032 0.00091
Rb2 0.00075 -0.00022 -0.00073
Rb3 -0.00060 0.00084 -0.00031
Rb4 0.00147 -0.00080 -0.00060
Tl1 0.00441 -0.00160 -0.00178
Tl2 0.00330 -0.00004 0.00121
Tl3 -0.00387 0.00129 0.00141
Tl4 0.00295 -0.00228 0.00033

Cl2 moved by -0.01500 -0.00007 0.00000
Cl1 -0.00049 -0.00086 0.00091
Cl2 0.07390 -0.00286 -0.00269
Cl3 -0.00023 0.00054 -0.00083
Cl4 -0.00100 0.00064 0.00104
Cl5 -0.00566 -0.00369 0.00335
Cl6 -0.01003 0.00618 -0.00505
Cl7 0.00175 -0.00097 0.00166
Cl8 -0.00211 0.00031 -0.00209
Cl9 0.00002 0.00305 0.00225
Cl10 -0.00138 0.00031 0.00026
Cl11 -0.00038 0.00071 -0.00446
Cl12 -0.00027 0.00204 0.00269
Cl13 0.00006 -0.00058 0.00015
Cl14 0.00110 -0.00231 0.00116
Cl15 -0.00180 0.00137 0.00005
Cl16 0.00025 0.00000 0.00108
Cl17 0.00066 0.00026 0.00001
Cl18 -0.00071 0.00079 0.00050
Cl19 0.00111 0.00077 0.00080
Cl20 -0.00259 0.00038 -0.00048
Cl21 -0.00022 -0.00020 0.00113
Cl22 -0.00228 0.00080 -0.00071
Cl23 0.00028 -0.00096 -0.00169
Cl24 -0.00217 -0.00047 0.00190
Cl25 0.00188 -0.00104 -0.00239
Cl26 -0.00090 -0.00173 -0.00008
Cl27 -0.00254 0.00000 -0.00022
Cl28 -0.00117 0.00011 0.00058
Cl29 0.00147 0.00374 0.00143
Cl30 -0.00437 0.00032 -0.00028
Cl31 0.00061 -0.00148 0.00138
Cl32 -0.00186 0.00199 -0.00157
Cl33 -0.00521 -0.00119 0.00432
Cl34 -0.00096 0.00131 -0.00086
Cl35 0.00026 -0.00054 -0.00356
Cl36 -0.00188 0.00053 0.00230
K1 -0.00103 -0.00001 0.00101
K2 0.00279 -0.00102 0.00001
K3 0.00104 -0.00122 0.00014
K4 0.00091 -0.00065 0.00028
V1 0.00114 0.00011 -0.00264
V2 0.00111 -0.00014 0.00085
V3 -0.01018 0.00047 0.01252
V4 -0.01221 0.00783 -0.00184
V5 0.00182 -0.00138 -0.00037
V6 -0.00127 -0.00008 0.00251
V7 0.00114 0.00189 -0.00330
V8 -0.00216 0.00103 -0.00150
V9 0.00208 -0.00056 -0.00243
V10 0.00144 -0.00051 0.00134
V11 0.00002 -0.00132 0.00047
V12 -0.02971 -0.00842 -0.00929
Rb1 -0.00075 0.00065 0.00029
Rb2 0.00027 0.00019 -0.00072
Rb3 0.00019 0.00036 -0.00020
Rb4 0.00106 -0.00011 -0.00146
Tl1 0.00440 -0.00246 -0.00044
Tl2 0.00314 0.00011 0.00112
Tl3 -0.00040 0.00039 0.00124
Tl4 0.00200 -0.00244 0.00039

Cl2 moved by 0.00596 0.01376 0.00000
Cl1 -0.00004 0.00269 -0.00549
Cl2 -0.02813 -0.06240 -0.00083
Cl3 -0.00016 0.00051 -0.00091
Cl4 -0.00078 0.00051 0.00104
Cl5 0.00553 -0.00124 -0.00326
Cl6 -0.00214 -0.00250 0.00112
Cl7 0.00177 -0.00086 0.00158
Cl8 -0.00222 0.00015 -0.00205
Cl9 -0.00159 0.00260 0.00372
Cl10 -0.00215 -0.00177 -0.00240
Cl11 0.00275 0.00127 -0.00005
Cl12 -0.00037 0.00191 0.00274
Cl13 0.00022 0.00051 0.00026
Cl14 0.00244 0.00391 0.00042
Cl15 -0.00179 0.00142 -0.00001
Cl16 0.00023 0.00014 0.00106
Cl17 0.00106 0.00084 0.00023
Cl18 -0.00282 0.00339 -0.00030
Cl19 0.00116 0.00073 0.00054
Cl20 -0.00257 0.00046 -0.00031
Cl21 0.00010 0.00041 0.00103
Cl22 -0.00182 0.00110 -0.00135
Cl23 0.00030 -0.00078 -0.00189
Cl24 -0.00240 -0.00028 0.00169
Cl25 0.00094 0.00219 0.00635
Cl26 0.00073 0.00392 0.00049
Cl27 -0.00243 -0.00014 -0.00017
Cl28 -0.00096 -0.00001 0.00031
Cl29 -0.00014 0.00300 0.00243
Cl30 0.00067 0.00359 0.00174
Cl31 0.00059 -0.00156 0.00144
Cl32 -0.00184 0.00210 -0.00170
Cl33 0.00406 -0.00128 -0.00117
Cl34 -0.00116 0.00151 -0.00051
Cl35 -0.00060 -0.00004 -0.00467
Cl36 -0.00185 0.00057 0.00263
K1 0.00025 0.00067 0.00004
K2 0.00094 0.00039 -0.00050
K3 0.00148 -0.00163 0.00003
K4 -0.00026 -0.00012 -0.00009
V1 0.00107 0.00002 -0.00261
V2 0.00066 0.00054 -0.00006
V3 0.00452 0.00675 0.00202
V4 -0.00314 0.02398 -0.00601
V5 0.00183 -0.00139 -0.00008
V6 -0.00132 -0.00016 0.00261
V7 -0.00054 -0.00076 -0.00206
V8 -0.00318 -0.00284 -0.00145
V9 0.00194 -0.00035 -0.00247
V10 0.00142 -0.00055 0.00172
V11 0.00142 -0.00333 -0.00068
V12 0.01952 0.01567 0.00570
Rb1 -0.00070 0.00060 0.00098
Rb2 0.00032 -0.00041 -0.00130
Rb3 -0.00016 0.00023 -0.00046
Rb4 0.00114 -0.00087 -0.00045
Tl1 0.00479 -0.00215 -0.00076
Tl2 0.00315 -0.00020 0.00123
Tl3 -0.00238 0.00157 0.00114
Tl4 0.00263 -0.00227 -0.00025

Cl2 moved by -0.00596 -0.01376 0.00000
Cl1 -0.00252 -0.00093 0.00524
Cl2 0.02526 0.06496 -0.00061
Cl3 -0.00015 0.00058 -0.00095
Cl4 -0.00087 0.00070 0.00082
Cl5 -0.00229 -0.00125 0.00214
Cl6 0.00024 0.00423 0.00106
Cl7 0.00174 -0.00103 0.00162
Cl8 -0.00212 0.00038 -0.00210
Cl9 0.00398 -0.00195 -0.00132
Cl10 -0.00098 0.00110 -0.00242
Cl11 -0.00002 0.00125 -0.00414
Cl12 -0.00036 0.00225 0.00279
Cl13 -0.00033 -0.00095 0.00026
Cl14 -0.00066 -0.00430 0.00137
Cl15 -0.00169 0.00131 0.00024
Cl16 0.00037 -0.00029 0.00095
Cl17 0.00068 -0.00043 0.00020
Cl18 -0.00057 -0.00320 0.00180
Cl19 0.00113 0.00080 0.00075
Cl20 -0.00254 0.00045 -0.00060
Cl21 -0.00018 -0.00066 0.00105
Cl22 -0.00223 0.00090 -0.00059
Cl23 0.00027 -0.00118 -0.00187
Cl24 -0.00232 -0.00061 0.00211
Cl25 0.00002 -0.00200 -0.00448
Cl26 -0.00292 -0.00369 -0.00045
Cl27 -0.00249 -0.00005 -0.00032
Cl28 -0.00102 0.00015 0.00061
Cl29 0.00508 -0.00427 -0.00329
Cl30 -0.00499 0.00117 -0.00022
Cl31 0.00060 -0.00144 0.00115
Cl32 -0.00192 0.00182 -0.00150
Cl33 -0.00324 0.00014 0.00382
Cl34 -0.00089 0.00083 -0.00125
Cl35 0.00109 -0.00224 -0.00058
Cl36 -0.00198 0.00051 0.00213
K1 -0.00034 -0.00086 0.00010
K2 0.00137 -0.00109 -0.00069
K3 0.00046 0.00007 -0.00006
K4 0.00045 -0.00111 0.00004
V1 0.00108 0.00013 -0.00258
V2 0.00092 -0.00021 0.00094
V3 -0.00190 -0.00887 0.00166
V4 0.00256 -0.02625 0.00806
V5 0.00173 -0.00125 -0.00048
V6 -0.00137 0.00003 0.00277
V7 0.00221 0.00137 -0.00373
V8 -0.00111 0.00259 -0.00142
V9 0.00206 -0.00063 -0.00213
V10 0.00098 -0.00037 0.00056
V11 0.00119 0.00052 0.00115
V12 -0.02040 -0.01477 -0.00818
Rb1 -0.00060 0.00036 0.00021
Rb2 0.00070 0.00038 -0.00014
Rb3 -0.00026 0.00097 -0.00006
Rb4 0.00140 -0.00003 -0.00161
Tl1 0.00402 -0.00191 -0.00145
Tl2 0.00329 0.00027 0.00111
Tl3 -0.00191 0.00010 0.00150
Tl4 0.00233 -0.00246 0.00096

Cl2 moved by 0.00156 0.00348 0.01451
Cl1 -0.00198 -0.00396 0.00365
Cl2 -0.00528 -0.01656 -0.08036
Cl3 -0.00020 0.00051 -0.00052
Cl4 -0.00073 0.00068 0.00125
Cl5 0.00044 -0.00233 -0.00207
Cl6 0.00363 -0.00217 0.00222
Cl7 0.00172 -0.00095 0.00188
Cl8 -0.00225 0.00035 -0.00144
Cl9 -0.00209 0.00522 0.00185
Cl10 -0.00381 0.00032 0.00063
Cl11 0.00401 0.00187 0.00086
Cl12 -0.00020 0.00197 0.00331
Cl13 0.00009 -0.00008 0.00006
Cl14 0.00136 0.00141 -0.00002
Cl15 -0.00165 0.00131 0.00053
Cl16 0.00036 -0.00014 0.00138
Cl17 0.00080 0.00049 -0.00024
Cl18 -0.00191 0.00020 -0.00092
Cl19 0.00098 0.00069 0.00114
Cl20 -0.00268 0.00060 0.00007
Cl21 0.00008 -0.00008 0.00059
Cl22 -0.00213 0.00083 -0.00085
Cl23 0.00032 -0.00099 -0.00184
Cl24 -0.00230 -0.00056 0.00238
Cl25 0.00374 0.00496 0.00758
Cl26 -0.00096 0.00064 -0.00063
Cl27 -0.00240 -0.00006 0.00026
Cl28 -0.00087 -0.00005 0.00080
Cl29 0.00110 0.00263 -0.00043
Cl30 -0.00076 0.00325 -0.00043
Cl31 0.00059 -0.00134 0.00190
Cl32 -0.00203 0.00192 -0.00123
Cl33 -0.00349 -0.00178 0.00064
Cl34 -0.00101 0.00144 -0.00053
Cl35 0.00114 -0.00284 -0.00069
Cl36 -0.00174 0.00062 0.00297
K1 -0.00052 0.00033 0.00182
K2 0.00038 0.00034 0.00031
K3 0.00114 -0.00110 0.00068
K4 0.00015 -0.00043 -0.00027
V1 0.00101 0.00011 -0.00332
V2 0.00054 0.00041 -0.00093
V3 -0.01095 0.00679 0.03930
V4 0.00181 -0.00456 0.01165
V5 0.00171 -0.00126 -0.00094
V6 -0.00130 -0.00010 0.00218
V7 0.00121 0.00091 -0.00187
V8 -0.00214 -0.00097 -0.00057
V9 0.00200 -0.00052 -0.00316
V10 0.00098 -0.00042 0.00012
V11 0.00121 -0.00303 0.00071
V12 0.01390 0.00902 0.01294
Rb1 -0.00067 0.00071 -0.00016
Rb2 0.00031 -0.00061 -0.00115
Rb3 0.00003 0.00018 -0.00048
Rb4 0.00148 -0.00009 -0.00115
Tl1 0.00437 -0.00184 -0.00132
Tl2 0.00316 -0.00001 0.00051
Tl3 -0.00190 0.00069 0.00247
Tl4 0.00222 -0.00253 -0.00113

Cl2 moved by -0.00156 -0.00348 -0.01451
Cl1 -0.00059 0.00565 -0.00390
Cl2 0.00523 0.01735 0.07786
Cl3 -0.00011 0.00058 -0.00134
Cl4 -0.00093 0.00052 0.00062
Cl5 0.00293 -0.00017 0.00087
Cl6 -0.00537 0.00384 0.00000
Cl7 0.00179 -0.00094 0.00132
Cl8 -0.00209 0.00018 -0.00271
Cl9 0.00453 -0.00465 0.00057
Cl10 0.00063 -0.00098 -0.00540
Cl11 -0.00134 0.00063 -0.00512
Cl12 -0.00052 0.00219 0.00222
Cl13 -0.00020 -0.00037 0.00046
Cl14 0.00046 -0.00168 0.00181
Cl15 -0.00183 0.00142 -0.00030
Cl16 0.00024 0.00000 0.00063
Cl17 0.00094 -0.00008 0.00067
Cl18 -0.00151 0.00003 0.00239
Cl19 0.00131 0.00084 0.00015
Cl20 -0.00244 0.00030 -0.00099
Cl21 -0.00017 -0.00017 0.00151
Cl22 -0.00192 0.00117 -0.00110
Cl23 0.00025 -0.00097 -0.00191
Cl24 -0.00242 -0.00033 0.00140
Cl25 -0.00269 -0.00463 -0.00556
Cl26 -0.00130 -0.00052 0.00066
Cl27 -0.00252 -0.00013 -0.00076
Cl28 -0.00112 0.00020 0.00012
Cl29 0.00390 -0.00393 -0.00048
Cl30 -0.00359 0.00151 0.00191
Cl31 0.00060 -0.00166 0.00069
Cl32 -0.00172 0.00201 -0.00198
Cl33 0.00429 0.00066 0.00205
Cl34 -0.00104 0.00091 -0.00123
Cl35 -0.00065 0.00059 -0.00456
Cl36 -0.00209 0.00045 0.00179
K1 0.00050 -0.00054 -0.00199
K2 0.00197 -0.00106 -0.00151
K3 0.00081 -0.00047 -0.00073
K4 0.00004 -0.00080 0.00023
V1 0.00115 0.00005 -0.00186
V2 0.00105 -0.00008 0.00183
V3 0.01216 -0.00836 -0.03307
V4 -0.00307 0.00407 -0.01030
V5 0.00185 -0.00139 0.00039
V6 -0.00139 -0.00002 0.00320
V7 0.00045 -0.00030 -0.00390
V8 -0.00214 0.00071 -0.00230
V9 0.00200 -0.00046 -0.00143
V10 0.00142 -0.00050 0.00216
V11 0.00139 0.00023 -0.00023
V12 -0.01587 -0.00857 -0.01593
Rb1 -0.00064 0.00026 0.00136
Rb2 0.00071 0.00059 -0.00030
Rb3 -0.00045 0.00102 -0.00002
Rb4 0.00105 -0.00082 -0.00091
Tl1 0.00444 -0.00222 -0.00088
Tl2 0.00328 0.00008 0.00184
Tl3 -0.00238 0.00098 0.00015
Tl4 0.00273 -0.00219 0.00184

Cl3 moved by 0.01500 0.00007 0.00000
Cl1 -0.00111 0.00084 -0.00010
Cl2 -0.00027 0.00077 -0.00026
Cl3 -0.07510 0.00367 -0.00185
Cl4 -0.00165 0.00219 0.00184
Cl5 0.00165 -0.00127 -0.00054
Cl6 -0.00090 0.00082 0.00131
Cl7 0.00393 0.00114 0.00063
Cl8 -0.00191 0.00019 -0.00223
Cl9 0.00108 0.00031 0.00112
Cl10 -0.00012 0.00013 -0.00445
Cl11 0.00157 0.00140 -0.00187
Cl12 0.00520 0.00301 0.00607
Cl13 -0.00001 -0.00030 0.00032
Cl14 0.00099 -0.00015 0.00093
Cl15 -0.00194 0.00316 0.00008
Cl16 -0.00101 0.00108 -0.00229
Cl17 0.00080 0.00015 0.00035
Cl18 -0.00164 0.00014 0.00083
Cl19 0.00015 0.00005 0.00043
Cl20 0.00480 0.00295 0.00358
Cl21 0.00002 -0.00011 0.00096
Cl22 -0.00213 0.00051 -0.00159
Cl23 0.00001 -0.00143 0.00064
Cl24 -0.00218 -0.00047 0.00202
Cl25 0.00063 0.00007 0.00102
Cl26 -0.00109 0.00001 0.00011
Cl27 -0.00267 0.00205 0.00006
Cl28 -0.00111 0.00043 0.00034
Cl29 0.00255 -0.00055 -0.00050
Cl30 -0.00217 0.00236 0.00081
Cl31 0.00972 -0.00692 -0.00462
Cl32 -0.00090 -0.00218 0.00015
Cl33 0.00029 -0.00047 0.00138
Cl34 -0.00112 0.00124 -0.00075
Cl35 0.00009 -0.00117 -0.00263
Cl36 -0.00071 -0.00213 0.00341
K1 0.00000 0.00021 0.00051
K2 0.00119 -0.00045 -0.00059
K3 0.00125 -0.00072 0.00000
K4 0.00101 -0.00067 0.00058
V1 0.02972 0.00859 -0.01046
V2 0.00055 -0.00142 0.00003
V3 0.00093 -0.00079 0.00234
V4 -0.00071 -0.00028 0.00070
V5 0.00181 -0.00245 -0.00040
V6 0.00957 -0.00123 0.01210
V7 0.00066 0.00036 -0.00282
V8 -0.00224 -0.00010 -0.00147
V9 0.01356 -0.00821 -0.00499
V10 0.00243 -0.00059 0.00142
V11 0.00125 -0.00137 0.00007
V12 -0.00127 0.00015 -0.00165
Rb1 -0.00073 0.00060 0.00073
Rb2 -0.00031 0.00004 -0.00037
Rb3 0.00000 0.00039 -0.00025
Rb4 0.00087 -0.00026 -0.00096
Tl1 0.00480 -0.00258 -0.00177
Tl2 0.00307 0.00068 0.00136
Tl3 -0.00192 0.00056 0.00090
Tl4 0.00081 -0.00199 0.00022

Cl3 moved by -0.01500 -0.00007 0.00000
Cl1 -0.00144 0.00091 -0.00022
Cl2 -0.00041 0.00085 -0.00017
Cl3 0.07681 -0.00154 -0.00128
Cl4 -0.00003 -0.00101 -0.00003
Cl5 0.00166 -0.00124 -0.00063
Cl6 -0.00088 0.00086 0.00093
Cl7 -0.00043 -0.00307 0.00259
Cl8 -0.00243 0.00034 -0.00191
Cl9 0.00130 0.00034 0.00129
Cl10 -0.00300 -0.00079 -0.00039
Cl11 0.00118 0.00112 -0.00230
Cl12 -0.00605 0.00111 -0.00059
Cl13 -0.00010 -0.00015 0.00020
Cl14 0.00082 -0.00012 0.00084
Cl15 -0.00152 -0.00042 0.00015
Cl16 0.00164 -0.00121 0.00426
Cl17 0.00094 0.00026 0.00008
Cl18 -0.00178 0.00008 0.00065
Cl19 0.00217 0.00146 0.00086
Cl20 -0.00970 -0.00197 -0.00435
Cl21 -0.00010 -0.00014 0.00113
Cl22 -0.00192 0.00149 -0.00036
Cl23 0.00055 -0.00052 -0.00439
Cl24 -0.00254 -0.00043 0.00177
Cl25 0.00033 0.00013 0.00080
Cl26 -0.00116 0.00012 -0.00008
Cl27 -0.00225 -0.00224 -0.00055
Cl28 -0.00088 -0.00029 0.00058
Cl29 0.00245 -0.00075 -0.00041
Cl30 -0.00218 0.00239 0.00069
Cl31 -0.00875 0.00404 0.00738
Cl32 -0.00286 0.00606 -0.00333
Cl33 0.00051 -0.00066 0.00127
Cl34 -0.00093 0.00110 -0.00100
Cl35 0.00041 -0.00112 -0.00259
Cl36 -0.00311 0.00324 0.00136
K1 -0.00009 -0.00040 -0.00040
K2 0.00114 -0.00026 -0.00059
K3 0.00070 -0.00084 -0.00004
K4 -0.00082 -0.00057 -0.00063
V1 -0.02975 -0.00955 0.00599
V2 0.00106 0.00174 0.00084
V3 0.00159 -0.00129 0.00152
V4 -0.00048 -0.00031 0.00081
V5 0.00175 -0.00018 -0.00016
V6 -0.01214 0.00101 -0.00634
V7 0.00100 0.00026 -0.00295
V8 -0.00204 -0.00016 -0.00139
V9 -0.00955 0.00734 0.00042
V10 -0.00002 -0.00034 0.00085
V11 0.00135 -0.00144 0.00041
V12 -0.00124 0.00004 -0.00135
Rb1 -0.00047 0.00032 0.00043
Rb2 0.00133 -0.00007 -0.00108
Rb3 -0.00041 0.00081 -0.00026
Rb4 0.00167 -0.00064 -0.00111
Tl1 0.00401 -0.00147 -0.00045
Tl2 0.00337 -0.00059 0.00097
Tl3 -0.00237 0.00110 0.00175
Tl4 0.00412 -0.00274 0.00049

Cl3 moved by 0.00596 0.01376 0.00000
Cl1 -0.00122 0.00077 -0.00004
Cl2 -0.00031 0.00076 -0.00026
Cl3 -0.02655 -0.06247 -0.00153
Cl4 0.00036 0.00236 0.00632
Cl5 0.00165 -0.00140 -0.00052
Cl6 -0.00092 0.00074 0.00127
Cl7 0.00455 0.00032 0.00066
Cl8 -0.00196 0.00087 -0.00208
Cl9 0.00113 0.00016 0.00124
Cl10 -0.00034 -0.00031 -0.00427
Cl11 0.00159 0.00131 -0.00172
Cl12 0.00315 0.00161 0.00546
Cl13 -0.00010 -0.00004 0.00019
Cl14 0.00088 -0.00016 0.00094
Cl15 0.00006 0.00517 -0.00024
Cl16 0.00080 0.00191 -0.00413
Cl17 0.00085 0.00024 0.00039
Cl18 -0.00162 0.00020 0.00079
Cl19 0.00002 0.00404 0.00162
Cl20 0.00151 0.00053 0.00237
Cl21 0.00011 -0.00009 0.00078
Cl22 -0.00272 0.00209 0.00073
Cl23 -0.00029 -0.00241 -0.00195
Cl24 -0.00218 0.00001 0.00187
Cl25 0.00051 0.00003 0.00083
Cl26 -0.00112 0.00010 -0.00002
Cl27 -0.00087 0.00404 0.00028
Cl28 -0.00072 0.00079 0.00047
Cl29 0.00253 -0.00054 -0.00058
Cl30 -0.00220 0.00242 0.00064
Cl31 -0.00063 -0.00486 0.00124
Cl32 -0.00430 0.00539 -0.00430
Cl33 0.00035 -0.00045 0.00153
Cl34 -0.00105 0.00141 -0.00090
Cl35 0.00010 -0.00081 -0.00294
Cl36 -0.00476 0.00298 -0.00003
K1 0.00027 -0.00018 -0.00019
K2 0.00111 -0.00052 -0.00056
K3 0.00111 -0.00073 0.00038
K4 0.00042 0.00013 -0.00002
V1 0.02033 0.01491 -0.00927
V2 -0.00052 -0.00091 -0.00045
V3 0.00109 -0.00071 0.00235
V4 -0.00059 -0.00026 0.00063
V5 0.00078 -0.00401 -0.00029
V6 0.00194 0.00782 0.00258
V7 0.00103 0.00032 -0.00336
V8 -0.00222 -0.00018 -0.00124
V9 -0.00097 0.02481 0.00473
V10 0.00131 -0.00237 0.00195
V11 0.00131 -0.00151 0.00033
V12 -0.00122 0.00014 -0.00154
Rb1 -0.00084 0.00121 0.00047
Rb2 0.00011 0.00048 -0.00063
Rb3 -0.00038 0.00018 0.00029
Rb4 0.00133 -0.00081 -0.00084
Tl1 0.00430 -0.00265 -0.00190
Tl2 0.00402 -0.00118 0.00114
Tl3 -0.00220 0.00107 0.00073
Tl4 0.00220 -0.00177 0.00054

Cl3 moved by -0.00596 -0.01376 0.00000
Cl1 -0.00133 0.00098 -0.00027
Cl2 -0.00038 0.00086 -0.00017
Cl3 0.02843 0.06262 -0.00132
Cl4 -0.00202 -0.00115 -0.00439
Cl5 0.00166 -0.00112 -0.00065
Cl6 -0.00086 0.00094 0.00097
Cl7 -0.00109 -0.00221 0.00257
Cl8 -0.00237 -0.00035 -0.00207
Cl9 0.00125 0.00048 0.00117
Cl10 -0.00279 -0.00036 -0.00056
Cl11 0.00116 0.00121 -0.00245
Cl12 -0.00389 0.00255 0.00006
Cl13 -0.00001 -0.00040 0.00032
Cl14 0.00094 -0.00011 0.00083
Cl15 -0.00360 -0.00254 0.00048
Cl16 -0.00020 -0.00205 0.00619
Cl17 0.00089 0.00018 0.00004
Cl18 -0.00180 0.00002 0.00069
Cl19 0.00224 -0.00247 -0.00030
Cl20 -0.00656 0.00036 -0.00324
Cl21 -0.00020 -0.00016 0.00130
Cl22 -0.00133 -0.00010 -0.00271
Cl23 0.00085 0.00046 -0.00183
Cl24 -0.00255 -0.00090 0.00192
Cl25 0.00045 0.00016 0.00098
Cl26 -0.00114 0.00003 0.00005
Cl27 -0.00401 -0.00412 -0.00075
Cl28 -0.00126 -0.00065 0.00046
Cl29 0.00247 -0.00076 -0.00032
Cl30 -0.00216 0.00233 0.00085
Cl31 0.00194 0.00180 0.00130
Cl32 0.00060 -0.00150 0.00115
Cl33 0.00045 -0.00068 0.00113
Cl34 -0.00099 0.00093 -0.00086
Cl35 0.00041 -0.00148 -0.00228
Cl36 0.00091 -0.00190 0.00479
K1 -0.00035 0.00000 0.00030
K2 0.00122 -0.00019 -0.00062
K3 0.00084 -0.00083 -0.00041
K4 -0.00023 -0.00136 -0.00002
V1 -0.01981 -0.01546 0.00459
V2 0.00210 0.00125 0.00132
V3 0.00143 -0.00137 0.00150
V4 -0.00060 -0.00033 0.00088
V5 0.00279 0.00136 -0.00027
V6 -0.00473 -0.00791 0.00264
V7 0.00063 0.00030 -0.00242
V8 -0.00206 -0.00008 -0.00162
V9 0.00437 -0.02413 -0.00882
V10 0.00108 0.00144 0.00031
V11 0.00129 -0.00130 0.00015
V12 -0.00129 0.00005 -0.00146
Rb1 -0.00046 -0.00025 0.00073
Rb2 0.00091 -0.00051 -0.00082
Rb3 -0.00004 0.00102 -0.00079
Rb4 0.00121 -0.00010 -0.00123
Tl1 0.00451 -0.00141 -0.00031
Tl2 0.00242 0.00125 0.00119
Tl3 -0.00210 0.00060 0.00191
Tl4 0.00276 -0.00295 0.00016

Cl3 moved by 0.00156 0.00348 0.01451
Cl1 -0.00136 0.00098 0.00024
Cl2 -0.00043 0.00086 0.00018
Cl3 -0.00818 -0.01526 -0.07821
Cl4 0.00040 0.00629 0.00746
Cl5 0.00181 -0.00118 -0.00001
Cl6 -0.00080 0.00092 0.00169
Cl7 0.00177 -0.00117 -0.00007
Cl8 -0.00194 0.00039 -0.00259
Cl9 0.00101 0.00042 0.00180
Cl10 -0.00335 -0.00089 -0.00057
Cl11 0.00155 0.00140 -0.00177
Cl12 0.00525 0.00316 0.00364
Cl13 -0.00012 -0.00009 0.00051
Cl14 0.00088 -0.00006 0.00139
Cl15 -0.00096 0.00270 -0.00075
Cl16 -0.00273 -0.00368 0.00454
Cl17 0.00100 0.00022 0.00077
Cl18 -0.00159 0.00015 0.00110
Cl19 0.00069 0.00247 -0.00054
Cl20 0.00088 0.00163 -0.00040
Cl21 -0.00018 -0.00017 0.00156
Cl22 -0.00300 0.00313 0.00175
Cl23 0.00218 -0.00211 0.00125
Cl24 -0.00236 -0.00019 0.00145
Cl25 0.00039 -0.00002 0.00115
Cl26 -0.00113 -0.00001 0.00039
Cl27 -0.00212 0.00044 -0.00089
Cl28 -0.00103 0.00029 0.00020
Cl29 0.00252 -0.00083 -0.00013
Cl30 -0.00208 0.00218 0.00116
Cl31 -0.00438 -0.00020 0.00219
Cl32 -0.00171 0.00024 -0.00296
Cl33 0.00022 -0.00036 0.00190
Cl34 -0.00121 0.00130 -0.00091
Cl35 0.00028 -0.00133 -0.00251
Cl36 -0.00005 -0.00312 0.00181
K1 0.00017 -0.00028 -0.00020
K2 0.00114 -0.00040 -0.00102
K3 0.00114 -0.00063 -0.00077
K4 0.00034 -0.00053 0.00034
V1 -0.00336 -0.00085 0.00805
V2 -0.00026 -0.00098 0.00098
V3 0.00144 -0.00118 0.00090
V4 -0.00051 -0.00045 -0.00005
V5 0.00130 -0.00186 0.00060
V6 0.01148 -0.00335 0.03921
V7 0.00119 0.00018 -0.00415
V8 -0.00215 -0.00008 -0.00208
V9 -0.00187 0.01611 0.01172
V10 0.00132 0.00022 0.00209
V11 0.00134 -0.00132 -0.00019
V12 -0.00121 0.00017 -0.00225
Rb1 -0.00031 0.00035 0.00156
Rb2 0.00029 0.00006 -0.00097
Rb3 -0.00015 0.00094 -0.00037
Rb4 0.00104 -0.00022 -0.00113
Tl1 0.00405 -0.00282 -0.00172
Tl2 0.00333 -0.00006 0.00215
Tl3 -0.00207 0.00047 -0.00016
Tl4 0.00218 -0.00191 0.00157

Cl3 moved by -0.00156 -0.00348 -0.01451
Cl1 -0.00119 0.00078 -0.00055
Cl2 -0.00026 0.00076 -0.00061
Cl3 0.00686 0.01627 0.07416
Cl4 -0.00203 -0.00492 -0.00540
Cl5 0.00150 -0.00133 -0.00116
Cl6 -0.00098 0.00075 0.00055
Cl7 0.00175 -0.00070 0.00327
Cl8 -0.00240 0.00014 -0.00156
Cl9 0.00137 0.00023 0.00060
Cl10 0.00025 0.00024 -0.00427
Cl11 0.00120 0.00112 -0.00240
Cl12 -0.00608 0.00099 0.00189
Cl13 0.00001 -0.00036 0.00001
Cl14 0.00094 -0.00021 0.00038
Cl15 -0.00252 0.00003 0.00099
Cl16 0.00330 0.00348 -0.00249
Cl17 0.00073 0.00020 -0.00035
Cl18 -0.00183 0.00007 0.00038
Cl19 0.00160 -0.00093 0.00182
Cl20 -0.00599 -0.00072 -0.00052
Cl21 0.00009 -0.00008 0.00052
Cl22 -0.00102 -0.00121 -0.00378
Cl23 -0.00158 0.00013 -0.00498
Cl24 -0.00237 -0.00070 0.00235
Cl25 0.00058 0.00022 0.00066
Cl26 -0.00112 0.00015 -0.00037
Cl27 -0.00281 -0.00065 0.00040
Cl28 -0.00096 -0.00015 0.00072
Cl29 0.00248 -0.00046 -0.00078
Cl30 -0.00228 0.00258 0.00032
Cl31 0.00554 -0.00279 0.00039
Cl32 -0.00208 0.00374 -0.00028
Cl33 0.00058 -0.00077 0.00075
Cl34 -0.00083 0.00103 -0.00084
Cl35 0.00022 -0.00096 -0.00272
Cl36 -0.00377 0.00420 0.00298
K1 -0.00026 0.00010 0.00032
K2 0.00119 -0.00031 -0.00015
K3 0.00081 -0.00093 0.00074
K4 -0.00020 -0.00068 -0.00059
V1 0.00565 0.00103 -0.01340
V2 0.00185 0.00132 -0.00009
V3 0.00108 -0.00089 0.00296
V4 -0.00068 -0.00014 0.00157
V5 0.00226 -0.00079 -0.00116
V6 -0.01298 0.00264 -0.03143
V7 0.00047 0.00043 -0.00161
V8 -0.00213 -0.00017 -0.00078
V9 0.00570 -0.01655 -0.01631
V10 0.00108 -0.00115 0.00018
V11 0.00126 -0.00149 0.00067
V12 -0.00129 0.00003 -0.00074
Rb1 -0.00101 0.00062 -0.00038
Rb2 0.00072 -0.00009 -0.00047
Rb3 -0.00027 0.00025 -0.00015
Rb4 0.00149 -0.00069 -0.00092
Tl1 0.00477 -0.00123 -0.00050
Tl2 0.00310 0.00014 0.00017
Tl3 -0.00222 0.00120 0.00282
Tl4 0.00277 -0.00282 -0.00088

Cl4 moved by 0.01500 0.00007 0.00000
Cl1 -0.00120 0.00084 -0.00019
Cl2 -0.00017 0.00078 -0.00012
Cl3 -0.00096 0.00222 0.00007
Cl4 -0.07670 0.00320 0.00032
Cl5 0.00182 -0.00117 -0.00032
Cl6 -0.00110 0.00090 0.00128
Cl7 0.00203 -0.00098 0.00144
Cl8 0.00011 0.00234 -0.00310
Cl9 0.00250 0.00083 -0.00150
Cl10 -0.00158 -0.00029 -0.00232
Cl11 0.00581 0.00195 0.00075
Cl12 -0.00014 0.00220 0.00305
Cl13 0.00000 -0.00030 0.00035
Cl14 0.00108 -0.00017 0.00098
Cl15 -0.00182 0.00171 0.00001
Cl16 0.00008 0.00207 0.00128
Cl17 0.00091 -0.00006 0.00050
Cl18 -0.00166 0.00020 0.00068
Cl19 0.00230 -0.00365 0.00269
Cl20 0.00757 -0.00525 -0.00705
Cl21 -0.00005 -0.00006 0.00113
Cl22 -0.00211 0.00102 -0.00082
Cl23 0.00097 -0.00331 -0.00095
Cl24 -0.00245 -0.00048 0.00194
Cl25 0.00057 0.00010 0.00094
Cl26 -0.00107 -0.00002 0.00007
Cl27 -0.00378 0.00107 -0.00361
Cl28 -0.00124 0.00186 0.00034
Cl29 0.00252 -0.00064 -0.00039
Cl30 -0.00220 0.00234 0.00080
Cl31 0.00815 0.00101 0.00557
Cl32 -0.00291 0.00129 -0.00184
Cl33 0.00032 -0.00106 0.00034
Cl34 -0.00098 0.00119 -0.00084
Cl35 0.00040 -0.00105 -0.00256
Cl36 -0.00169 -0.00010 0.00491
K1 -0.00162 0.00059 0.00070
K2 0.00137 -0.00069 -0.00096
K3 0.00125 -0.00091 0.00002
K4 0.00018 -0.00077 -0.00036
V1 0.00079 -0.00153 -0.00305
V2 0.03105 0.00948 -0.00793
V3 0.00112 -0.00110 0.00181
V4 -0.00089 0.00003 0.00125
V5 0.00304 -0.00140 -0.00003
V6 0.01025 -0.00817 0.00014
V7 0.00075 0.00039 -0.00311
V8 -0.00222 -0.00006 -0.00155
V9 0.01301 -0.00164 0.00737
V10 0.00121 -0.00159 0.00113
V11 0.00122 -0.00129 0.00014
V12 -0.00147 0.00005 -0.00136
Rb1 -0.00058 0.00073 0.00099
Rb2 -0.00057 0.00015 -0.00072
Rb3 0.00003 0.00067 -0.00028
Rb4 0.00121 -0.00003 -0.00087
Tl1 0.00448 -0.00212 -0.00121
Tl2 0.00255 0.00035 0.00116
Tl3 -0.00066 0.00064 0.00217
Tl4 0.00119 -0.00228 0.00066

Cl4 moved by -0.01500 -0.00007 0.00000
Cl1 -0.00135 0.00092 -0.00012
Cl2 -0.00051 0.00084 -0.00030
Cl3 0.00067 -0.00110 -0.00188
Cl4 0.07301 -0.00298 0.00288
Cl5 0.00148 -0.00135 -0.00085
Cl6 -0.00067 0.00078 0.00096
Cl7 0.00148 -0.00091 0.00175
Cl8 -0.00444 -0.00177 -0.00107
Cl9 -0.00015 -0.00019 0.00397
Cl10 -0.00156 -0.00038 -0.00248
Cl11 -0.00296 0.00060 -0.00489
Cl12 -0.00058 0.00196 0.00248
Cl13 -0.00011 -0.00015 0.00017
Cl14 0.00073 -0.00009 0.00080
Cl15 -0.00165 0.00102 0.00023
Cl16 0.00053 -0.00223 0.00073
Cl17 0.00082 0.00047 -0.00007
Cl18 -0.00176 0.00002 0.00080
Cl19 -0.00002 0.00523 -0.00143
Cl20 -0.01244 0.00603 0.00597
Cl21 -0.00004 -0.00019 0.00096
Cl22 -0.00195 0.00098 -0.00112
Cl23 -0.00041 0.00133 -0.00282
Cl24 -0.00227 -0.00041 0.00185
Cl25 0.00039 0.00010 0.00088
Cl26 -0.00118 0.00015 -0.00005
Cl27 -0.00116 -0.00129 0.00316
Cl28 -0.00077 -0.00173 0.00059
Cl29 0.00248 -0.00066 -0.00051
Cl30 -0.00216 0.00242 0.00069
Cl31 -0.00718 -0.00408 -0.00313
Cl32 -0.00086 0.00265 -0.00136
Cl33 0.00048 -0.00006 0.00232
Cl34 -0.00107 0.00115 -0.00092
Cl35 0.00010 -0.00123 -0.00266
Cl36 -0.00212 0.00118 -0.00016
K1 0.00149 -0.00076 -0.00058
K2 0.00096 -0.00002 -0.00022
K3 0.00069 -0.00065 -0.00006
K4 0.00001 -0.00046 0.00030
V1 0.00134 0.00169 -0.00214
V2 -0.02730 -0.00806 0.00810
V3 0.00140 -0.00098 0.00204
V4 -0.00030 -0.00062 0.00026
V5 0.00051 -0.00124 -0.00052
V6 -0.01296 0.00794 0.00522
V7 0.00092 0.00022 -0.00267
V8 -0.00205 -0.00020 -0.00131
V9 -0.00914 0.00076 -0.01239
V10 0.00119 0.00066 0.00114
V11 0.00138 -0.00152 0.00034
V12 -0.00104 0.00014 -0.00164
Rb1 -0.00072 0.00024 0.00020
Rb2 0.00160 -0.00018 -0.00073
Rb3 -0.00045 0.00053 -0.00023
Rb4 0.00133 -0.00088 -0.00119
Tl1 0.00433 -0.00193 -0.00101
Tl2 0.00389 -0.00028 0.00117
Tl3 -0.00365 0.00103 0.00048
Tl4 0.00377 -0.00244 0.00006

Cl4 moved by 0.00596 0.01376 0.00000
Cl1 -0.00125 0.00084 -0.00019
Cl2 -0.00031 0.00072 -0.00008
Cl3 0.00098 0.00232 0.00431
Cl4 -0.02850 -0.06241 0.00146
Cl5 0.00157 -0.00137 -0.00058
Cl6 -0.00092 0.00071 0.00115
Cl7 0.00196 -0.00027 0.00164
Cl8 0.00078 0.00145 -0.00310
Cl9 0.00235 0.00038 -0.00096
Cl10 -0.00162 -0.00047 -0.00234
Cl11 0.00417 0.00082 0.00043
Cl12 -0.00004 0.00206 0.00313
Cl13 -0.00004 -0.00021 0.00021
Cl14 0.00094 -0.00019 0.00083
Cl15 -0.00146 0.00210 0.00012
Cl16 0.00181 0.00382 0.00146
Cl17 0.00087 0.00013 0.00023
Cl18 -0.00168 0.00021 0.00063
Cl19 -0.00160 0.00438 -0.00243
Cl20 -0.00396 -0.00285 -0.00044
Cl21 -0.00002 0.00011 0.00100
Cl22 -0.00211 0.00124 -0.00084
Cl23 -0.00196 0.00099 -0.00461
Cl24 -0.00245 -0.00012 0.00154
Cl25 0.00043 0.00009 0.00098
Cl26 -0.00118 0.00026 -0.00006
Cl27 -0.00187 0.00201 -0.00573
Cl28 0.00093 0.00412 -0.00005
Cl29 0.00252 -0.00060 -0.00047
Cl30 -0.00216 0.00246 0.00082
Cl31 0.00491 -0.00136 0.00424
Cl32 -0.00293 0.00530 -0.00063
Cl33 -0.00025 0.00039 0.00355
Cl34 -0.00090 0.00110 -0.00101
Cl35 0.00040 -0.00062 -0.00260
Cl36 -0.00245 -0.00084 0.00246
K1 -0.00023 0.00057 -0.00003
K2 0.00109 -0.00066 -0.00112
K3 0.00082 -0.00108 0.00051
K4 0.00004 -0.00049 -0.00044
V1 -0.00026 -0.00101 -0.00348
V2 0.02102 0.01536 -0.00658
V3 0.00130 -0.00102 0.00180
V4 -0.00073 0.00004 0.00117
V5 0.00194 -0.00325 0.00060
V6 -0.00389 0.02428 0.00946
V7 0.00085 0.00032 -0.00292
V8 -0.00214 -0.00023 -0.00132
V9 0.00537 0.00728 -0.00216
V10 0.00012 -0.00310 0.00118
V11 0.00127 -0.00142 0.00038
V12 -0.00104 0.00007 -0.00202
Rb1 -0.00031 0.00037 0.00031
Rb2 0.00025 0.00036 -0.00055
Rb3 -0.00011 0.00063 0.00011
Rb4 0.00181 -0.00129 -0.00109
Tl1 0.00432 -0.00224 -0.00108
Tl2 0.00338 -0.00043 0.00155
Tl3 -0.00175 0.00195 0.00130
Tl4 0.00193 -0.00171 0.00030

Cl4 moved by -0.00596 -0.01376 0.00000
Cl1 -0.00130 0.00092 -0.00012
Cl2 -0.00038 0.00090 -0.00035
Cl3 -0.00129 -0.00124 -0.00622
Cl4 0.02470 0.06460 0.00138
Cl5 0.00173 -0.00114 -0.00059
Cl6 -0.00086 0.00096 0.00109
Cl7 0.00155 -0.00162 0.00155
Cl8 -0.00507 -0.00093 -0.00108
Cl9 0.00000 0.00027 0.00340
Cl10 -0.00153 -0.00020 -0.00246
Cl11 -0.00141 0.00169 -0.00459
Cl12 -0.00069 0.00210 0.00240
Cl13 -0.00007 -0.00024 0.00031
Cl14 0.00087 -0.00007 0.00095
Cl15 -0.00202 0.00064 0.00011
Cl16 -0.00124 -0.00408 0.00053
Cl17 0.00086 0.00028 0.00020
Cl18 -0.00175 0.00000 0.00085
Cl19 0.00383 -0.00282 0.00367
Cl20 -0.00128 0.00382 -0.00041
Cl21 -0.00007 -0.00037 0.00109
Cl22 -0.00195 0.00076 -0.00110
Cl23 0.00255 -0.00294 0.00086
Cl24 -0.00227 -0.00077 0.00225
Cl25 0.00053 0.00011 0.00084
Cl26 -0.00108 -0.00013 0.00009
Cl27 -0.00304 -0.00221 0.00517
Cl28 -0.00286 -0.00387 0.00095
Cl29 0.00248 -0.00069 -0.00044
Cl30 -0.00220 0.00229 0.00068
Cl31 -0.00378 -0.00162 -0.00169
Cl32 -0.00080 -0.00141 -0.00260
Cl33 0.00104 -0.00150 -0.00087
Cl34 -0.00114 0.00123 -0.00075
Cl35 0.00011 -0.00167 -0.00261
Cl36 -0.00136 0.00191 0.00233
K1 0.00012 -0.00075 0.00015
K2 0.00125 -0.00005 -0.00007
K3 0.00113 -0.00049 -0.00055
K4 0.00015 -0.00075 0.00038
V1 0.00242 0.00115 -0.00170
V2 -0.01783 -0.01434 0.00696
V3 0.00122 -0.00106 0.00206
V4 -0.00046 -0.00064 0.00034
V5 0.00163 0.00061 -0.00115
V6 0.00181 -0.02612 -0.00460
V7 0.00082 0.00029 -0.00286
V8 -0.00214 -0.00003 -0.00155
V9 -0.00127 -0.00830 -0.00227
V10 0.00227 0.00218 0.00110
V11 0.00133 -0.00139 0.00010
V12 -0.00147 0.00013 -0.00098
Rb1 -0.00100 0.00060 0.00089
Rb2 0.00077 -0.00039 -0.00090
Rb3 -0.00031 0.00057 -0.00062
Rb4 0.00072 0.00039 -0.00098
Tl1 0.00449 -0.00181 -0.00113
Tl2 0.00306 0.00051 0.00080
Tl3 -0.00255 -0.00028 0.00131
Tl4 0.00302 -0.00301 0.00041

Cl4 moved by 0.00156 0.00348 0.01451
Cl1 -0.00130 0.00091 0.00031
Cl2 -0.00044 0.00095 0.00011
Cl3 0.00099 0.00619 0.00539
Cl4 -0.00855 -0.01479 -0.07663
Cl5 0.00257 -0.00067 0.00062
Cl6 -0.00135 0.00097 0.00204
Cl7 0.00191 -0.00073 0.00128
Cl8 -0.00210 0.00005 -0.00375
Cl9 -0.00041 -0.00023 0.00297
Cl10 -0.00170 -0.00016 -0.00149
Cl11 0.00578 0.00221 -0.00192
Cl12 -0.00012 0.00235 0.00329
Cl13 0.00000 -0.00036 0.00073
Cl14 0.00099 -0.00036 0.00119
Cl15 -0.00175 0.00158 0.00001
Cl16 0.00065 0.00055 0.00033
Cl17 0.00103 -0.00091 0.00147
Cl18 -0.00163 -0.00011 0.00114
Cl19 0.00139 -0.00104 -0.00062
Cl20 -0.00781 0.00180 0.00056
Cl21 -0.00004 -0.00008 0.00092
Cl22 -0.00213 0.00112 -0.00011
Cl23 0.00165 -0.00430 -0.00287
Cl24 -0.00240 -0.00064 0.00220
Cl25 0.00044 0.00021 0.00152
Cl26 -0.00119 0.00019 0.00024
Cl27 -0.00560 -0.00396 0.00360
Cl28 -0.00024 0.00144 -0.00047
Cl29 0.00254 -0.00063 -0.00019
Cl30 -0.00202 0.00255 0.00118
Cl31 0.00420 -0.00035 0.00152
Cl32 -0.00225 0.00365 -0.00274
Cl33 -0.00070 0.00149 0.00426
Cl34 -0.00106 0.00098 -0.00013
Cl35 0.00020 -0.00093 -0.00316
Cl36 0.00036 -0.00087 0.00545
K1 0.00050 -0.00036 0.00105
K2 0.00091 -0.00098 -0.00072
K3 0.00114 -0.00031 0.00012
K4 0.00009 -0.00086 -0.00125
V1 -0.00002 -0.00119 -0.00222
V2 -0.00317 -0.00050 0.01105
V3 0.00106 -0.00145 0.00099
V4 -0.00033 -0.00034 -0.00013
V5 0.00197 -0.00058 0.00054
V6 -0.00480 0.01575 0.01678
V7 0.00060 0.00056 -0.00405
V8 -0.00217 0.00003 -0.00178
V9 0.01406 -0.00325 0.03201
V10 0.00069 -0.00102 0.00205
V11 0.00124 -0.00103 -0.00055
V12 -0.00084 -0.00022 -0.00263
Rb1 -0.00039 0.00025 0.00012
Rb2 0.00032 0.00026 0.00031
Rb3 -0.00005 0.00076 -0.00116
Rb4 0.00139 -0.00064 -0.00023
Tl1 0.00452 -0.00205 -0.00211
Tl2 0.00278 0.00048 0.00087
Tl3 -0.00135 0.00080 0.00289
Tl4 0.00198 -0.00221 -0.00027

Cl4 moved by -0.00156 -0.00348 -0.01451
Cl1 -0.00125 0.00085 -0.00061
Cl2 -0.00025 0.00067 -0.00053
Cl3 -0.00133 -0.00525 -0.00743
Cl4 0.00796 0.01608 0.08068
Cl5 0.00076 -0.00183 -0.00176
Cl6 -0.00044 0.00071 0.00022
Cl7 0.00160 -0.00115 0.00192
Cl8 -0.00225 0.00046 -0.00040
Cl9 0.00275 0.00086 -0.00054
Cl10 -0.00144 -0.00051 -0.00330
Cl11 -0.00295 0.00032 -0.00227
Cl12 -0.00061 0.00181 0.00225
Cl13 -0.00011 -0.00008 -0.00020
Cl14 0.00083 0.00008 0.00059
Cl15 -0.00173 0.00115 0.00023
Cl16 -0.00004 -0.00068 0.00167
Cl17 0.00071 0.00129 -0.00101
Cl18 -0.00179 0.00032 0.00034
Cl19 0.00094 0.00251 0.00195
Cl20 0.00271 -0.00090 -0.00144
Cl21 -0.00005 -0.00017 0.00116
Cl22 -0.00192 0.00087 -0.00182
Cl23 -0.00108 0.00234 -0.00092
Cl24 -0.00233 -0.00025 0.00160
Cl25 0.00051 -0.00001 0.00031
Cl26 -0.00106 -0.00006 -0.00022
Cl27 0.00072 0.00382 -0.00414
Cl28 -0.00174 -0.00131 0.00138
Cl29 0.00247 -0.00066 -0.00072
Cl30 -0.00234 0.00221 0.00031
Cl31 -0.00300 -0.00265 0.00108
Cl32 -0.00150 0.00028 -0.00046
Cl33 0.00147 -0.00254 -0.00151
Cl34 -0.00098 0.00135 -0.00162
Cl35 0.00030 -0.00136 -0.00207
Cl36 -0.00422 0.00197 -0.00071
K1 -0.00059 0.00017 -0.00092
K2 0.00142 0.00026 -0.00045
K3 0.00081 -0.00125 -0.00014
K4 0.00009 -0.00038 0.00119
V1 0.00218 0.00132 -0.00298
V2 0.00465 0.00081 -0.01002
V3 0.00146 -0.00064 0.00285
V4 -0.00086 -0.00025 0.00163
V5 0.00160 -0.00205 -0.00111
V6 0.00227 -0.01643 -0.01140
V7 0.00106 0.00006 -0.00175
V8 -0.00211 -0.00028 -0.00108
V9 -0.01132 0.00287 -0.03907
V10 0.00171 0.00010 0.00023
V11 0.00135 -0.00177 0.00102
V12 -0.00166 0.00042 -0.00038
Rb1 -0.00092 0.00072 0.00106
Rb2 0.00070 -0.00029 -0.00174
Rb3 -0.00037 0.00043 0.00064
Rb4 0.00115 -0.00027 -0.00181
Tl1 0.00429 -0.00200 -0.00013
Tl2 0.00366 -0.00041 0.00145
Tl3 -0.00288 0.00084 -0.00003
Tl4 0.00298 -0.00251 0.00095

Cl5 moved by 0.01500 0.00007 0.00000
Cl1 0.00848 -0.00493 0.00491
Cl2 0.00695 0.00198 -0.00258
Cl3 -0.00016 0.00054 -0.00077
Cl4 -0.00066 0.00044 0.00189
Cl5 -0.07390 -0.00535 -0.02066
Cl6 0.00668 0.00243 0.00183
Cl7 0.00175 -0.00092 0.00172
Cl8 -0.00223 0.00032 -0.00193
Cl9 0.00325 0.00030 0.00085
Cl10 -0.00260 0.00066 0.00046
Cl11 0.00081 0.00108 -0.00207
Cl12 0.00004 0.00207 0.00292
Cl13 -0.00101 -0.00098 0.00036
Cl14 0.00195 -0.00311 0.00011
Cl15 -0.00170 0.00139 0.00018
Cl16 0.00038 0.00000 0.00111
Cl17 0.00059 0.00242 -0.00059
Cl18 -0.00159 -0.00001 0.00054
Cl19 0.00112 0.00071 0.00075
Cl20 -0.00271 0.00041 -0.00020
Cl21 0.00002 -0.00025 0.00092
Cl22 -0.00289 0.00240 -0.00243
Cl23 -0.00046 0.00041 -0.00082
Cl24 -0.00218 -0.00055 0.00215
Cl25 0.00275 0.00234 0.00170
Cl26 -0.00082 0.00018 -0.00017
Cl27 -0.00250 -0.00010 -0.00001
Cl28 -0.00100 0.00003 0.00056
Cl29 0.00241 0.00156 -0.00114
Cl30 -0.00002 -0.00173 0.00107
Cl31 0.00069 -0.00150 0.00147
Cl32 -0.00189 0.00210 -0.00143
Cl33 0.00120 -0.00098 0.00103
Cl34 -0.00099 0.00143 -0.00072
Cl35 0.00017 -0.00103 -0.00276
Cl36 -0.00171 0.00042 0.00249
K1 -0.00024 0.00006 0.00036
K2 0.00184 -0.00001 -0.00052
K3 0.00073 -0.00146 0.00029
K4 0.00180 -0.00085 -0.00162
V1 0.00100 0.00010 -0.00283
V2 0.00101 0.00033 0.00008
V3 0.03867 0.01254 0.01356
V4 -0.00307 0.00045 0.00186
V5 0.00172 -0.00135 -0.00055
V6 -0.00143 -0.00020 0.00205
V7 0.01255 -0.00861 0.00112
V8 -0.00231 0.00095 -0.00175
V9 0.00185 -0.00037 -0.00277
V10 0.00123 -0.00056 0.00111
V11 0.00109 -0.00280 0.00049
V12 -0.00394 0.00033 -0.00161
Rb1 -0.00049 0.00068 -0.00008
Rb2 0.00059 -0.00002 -0.00069
Rb3 0.00017 0.00051 -0.00026
Rb4 0.00128 -0.00054 -0.00102
Tl1 0.00349 -0.00231 -0.00073
Tl2 0.00329 -0.00014 0.00100
Tl3 -0.00108 0.00159 0.00209
Tl4 0.00205 -0.00251 -0.00037

Cl5 moved by -0.01500 -0.00007 0.00000
Cl1 -0.01081 0.00655 -0.00504
Cl2 -0.00747 -0.00031 0.00209
Cl3 -0.00015 0.00055 -0.00109
Cl4 -0.00100 0.00077 -0.00003
Cl5 0.07511 0.00159 0.01831
Cl6 -0.00877 -0.00083 0.00040
Cl7 0.00176 -0.00097 0.00148
Cl8 -0.00211 0.00021 -0.00222
Cl9 -0.00088 0.00035 0.00156
Cl10 -0.00059 -0.00135 -0.00530
Cl11 0.00195 0.00144 -0.00210
Cl12 -0.00077 0.00209 0.00261
Cl13 0.00088 0.00055 0.00015
Cl14 -0.00016 0.00281 0.00167
Cl15 -0.00178 0.00134 0.00005
Cl16 0.00022 -0.00015 0.00089
Cl17 0.00115 -0.00201 0.00102
Cl18 -0.00183 0.00022 0.00094
Cl19 0.00117 0.00082 0.00054
Cl20 -0.00240 0.00050 -0.00072
Cl21 -0.00011 0.00000 0.00116
Cl22 -0.00114 -0.00038 0.00045
Cl23 0.00104 -0.00238 -0.00295
Cl24 -0.00254 -0.00034 0.00165
Cl25 -0.00177 -0.00209 0.00014
Cl26 -0.00143 -0.00004 0.00019
Cl27 -0.00241 -0.00009 -0.00048
Cl28 -0.00099 0.00011 0.00036
Cl29 0.00256 -0.00287 0.00022
Cl30 -0.00437 0.00657 0.00042
Cl31 0.00050 -0.00150 0.00114
Cl32 -0.00187 0.00182 -0.00178
Cl33 -0.00040 -0.00015 0.00163
Cl34 -0.00105 0.00090 -0.00104
Cl35 0.00033 -0.00125 -0.00246
Cl36 -0.00212 0.00066 0.00227
K1 0.00015 -0.00025 -0.00024
K2 0.00048 -0.00072 -0.00063
K3 0.00122 -0.00010 -0.00033
K4 -0.00170 -0.00034 0.00169
V1 0.00116 0.00005 -0.00237
V2 0.00057 0.00000 0.00080
V3 -0.03389 -0.01329 -0.00870
V4 0.00192 -0.00102 -0.00034
V5 0.00184 -0.00130 -0.00001
V6 -0.00126 0.00007 0.00333
V7 -0.01098 0.00921 -0.00686
V8 -0.00196 -0.00123 -0.00111
V9 0.00215 -0.00061 -0.00183
V10 0.00116 -0.00036 0.00116
V11 0.00151 -0.00002 -0.00001
V12 0.00144 -0.00015 -0.00139
Rb1 -0.00081 0.00029 0.00127
Rb2 0.00043 -0.00001 -0.00076
Rb3 -0.00059 0.00069 -0.00025
Rb4 0.00125 -0.00037 -0.00104
Tl1 0.00531 -0.00174 -0.00150
Tl2 0.00315 0.00021 0.00134
Tl3 -0.00325 0.00006 0.00051
Tl4 0.00291 -0.00222 0.00108

Cl5 moved by 0.00596 0.01376 0.00000
Cl1 -0.00260 -0.00252 -0.00029
Cl2 0.00474 0.00031 -0.00219
Cl3 -0.00017 0.00040 -0.00076
Cl4 -0.00068 0.00039 0.00188
Cl5 -0.03197 -0.07350 -0.00226
Cl6 0.00338 0.00069 0.00165
Cl7 0.00175 -0.00091 0.00164
Cl8 -0.00213 0.00042 -0.00206
Cl9 0.00289 0.00022 0.00114
Cl10 -0.00048 0.00107 0.00328
Cl11 0.00094 0.00074 -0.00221
Cl12 -0.00021 0.00177 0.00281
Cl13 -0.00102 0.00291 -0.00042
Cl14 -0.00193 0.00312 0.00260
Cl15 -0.00166 0.00144 -0.00006
Cl16 0.00036 0.00004 0.00106
Cl17 0.00252 0.00431 0.00026
Cl18 -0.00176 0.00062 0.00061
Cl19 0.00108 0.00079 0.00060
Cl20 -0.00270 0.00032 -0.00022
Cl21 -0.00043 0.00057 0.00098
Cl22 -0.00136 0.00269 -0.00600
Cl23 -0.00024 0.00017 -0.00093
Cl24 -0.00228 -0.00031 0.00176
Cl25 0.00334 0.00138 0.00181
Cl26 -0.00105 0.00077 -0.00019
Cl27 -0.00253 -0.00001 0.00000
Cl28 -0.00104 0.00008 0.00028
Cl29 0.00509 0.00446 -0.00038
Cl30 -0.00533 0.00693 0.00030
Cl31 0.00070 -0.00159 0.00149
Cl32 -0.00184 0.00209 -0.00160
Cl33 0.00085 -0.00137 0.00077
Cl34 -0.00082 0.00187 -0.00071
Cl35 0.00042 -0.00091 -0.00315
Cl36 -0.00186 0.00081 0.00266
K1 -0.00023 0.00021 0.00042
K2 0.00168 0.00254 -0.00256
K3 0.00064 -0.00197 0.00019
K4 0.00057 0.00074 -0.00033
V1 0.00101 0.00021 -0.00268
V2 0.00100 0.00038 0.00022
V3 0.02780 0.01826 0.01037
V4 -0.00061 0.00135 0.00093
V5 0.00183 -0.00155 -0.00016
V6 -0.00144 -0.00011 0.00208
V7 -0.00296 0.02986 -0.01066
V8 -0.00173 -0.00283 -0.00123
V9 0.00187 -0.00034 -0.00283
V10 0.00126 -0.00072 0.00153
V11 -0.00008 -0.00468 0.00004
V12 -0.00214 0.00069 -0.00102
Rb1 -0.00047 0.00113 0.00048
Rb2 0.00063 -0.00004 -0.00113
Rb3 0.00032 -0.00048 -0.00076
Rb4 0.00130 -0.00070 -0.00089
Tl1 0.00328 -0.00232 -0.00055
Tl2 0.00341 -0.00074 0.00170
Tl3 -0.00058 0.00347 0.00325
Tl4 0.00171 -0.00264 -0.00058

Cl5 moved by -0.00596 -0.01376 0.00000
Cl1 -0.00009 0.00434 -0.00009
Cl2 -0.00539 0.00130 0.00173
Cl3 -0.00014 0.00068 -0.00110
Cl4 -0.00098 0.00082 -0.00003
Cl5 0.03290 0.07195 -0.00014
Cl6 -0.00524 0.00099 0.00059
Cl7 0.00176 -0.00098 0.00156
Cl8 -0.00221 0.00011 -0.00209
Cl9 -0.00052 0.00043 0.00128
Cl10 -0.00267 -0.00176 -0.00806
Cl11 0.00181 0.00178 -0.00195
Cl12 -0.00051 0.00239 0.00271
Cl13 0.00094 -0.00339 0.00095
Cl14 0.00378 -0.00340 -0.00083
Cl15 -0.00181 0.00129 0.00030
Cl16 0.00024 -0.00018 0.00095
Cl17 -0.00079 -0.00399 0.00018
Cl18 -0.00167 -0.00039 0.00087
Cl19 0.00121 0.00074 0.00070
Cl20 -0.00241 0.00059 -0.00069
Cl21 0.00034 -0.00083 0.00110
Cl22 -0.00269 -0.00068 0.00407
Cl23 0.00082 -0.00213 -0.00283
Cl24 -0.00244 -0.00057 0.00203
Cl25 -0.00234 -0.00119 0.00003
Cl26 -0.00120 -0.00065 0.00021
Cl27 -0.00238 -0.00018 -0.00048
Cl28 -0.00095 0.00006 0.00063
Cl29 -0.00002 -0.00566 -0.00051
Cl30 0.00092 -0.00214 0.00119
Cl31 0.00049 -0.00142 0.00110
Cl32 -0.00191 0.00183 -0.00159
Cl33 -0.00004 0.00025 0.00190
Cl34 -0.00122 0.00048 -0.00104
Cl35 0.00008 -0.00138 -0.00206
Cl36 -0.00196 0.00027 0.00211
K1 0.00014 -0.00040 -0.00031
K2 0.00064 -0.00313 0.00121
K3 0.00131 0.00040 -0.00022
K4 -0.00038 -0.00197 0.00028
V1 0.00115 -0.00006 -0.00251
V2 0.00058 -0.00005 0.00066
V3 -0.02332 -0.01941 -0.00574
V4 -0.00058 -0.00195 0.00057
V5 0.00173 -0.00110 -0.00040
V6 -0.00126 -0.00001 0.00330
V7 0.00524 -0.03127 0.00563
V8 -0.00256 0.00258 -0.00163
V9 0.00214 -0.00064 -0.00176
V10 0.00114 -0.00020 0.00074
V11 0.00268 0.00187 0.00043
V12 -0.00038 -0.00048 -0.00197
Rb1 -0.00084 -0.00016 0.00072
Rb2 0.00040 0.00001 -0.00032
Rb3 -0.00073 0.00168 0.00025
Rb4 0.00123 -0.00020 -0.00117
Tl1 0.00553 -0.00175 -0.00167
Tl2 0.00303 0.00081 0.00063
Tl3 -0.00378 -0.00186 -0.00073
Tl4 0.00325 -0.00209 0.00129

Cl5 moved by 0.00156 0.00348 0.01451
Cl1 0.00472 -0.00273 0.00087
Cl2 -0.00278 -0.00054 -0.00148
Cl3 -0.00012 0.00055 -0.00033
Cl4 -0.00054 0.00045 0.00235
Cl5 -0.02594 -0.01283 -0.04659
Cl6 0.00049 0.00100 0.00025
Cl7 0.00169 -0.00092 0.00195
Cl8 -0.00242 0.00029 -0.00149
Cl9 0.00390 0.00053 0.00090
Cl10 0.00229 0.00355 0.00447
Cl11 0.00127 0.00115 -0.00107
Cl12 -0.00034 0.00188 0.00324
Cl13 -0.00011 -0.00059 -0.00124
Cl14 -0.00110 0.00387 0.00053
Cl15 -0.00176 0.00130 0.00046
Cl16 0.00042 -0.00002 0.00138
Cl17 0.00052 0.00152 -0.00094
Cl18 -0.00190 0.00019 0.00010
Cl19 0.00117 0.00072 0.00106
Cl20 -0.00274 0.00051 0.00016
Cl21 0.00003 -0.00011 0.00083
Cl22 -0.00229 -0.00329 0.00280
Cl23 -0.00055 0.00071 -0.00030
Cl24 -0.00222 -0.00054 0.00226
Cl25 0.00219 0.00104 -0.00028
Cl26 -0.00098 0.00014 -0.00044
Cl27 -0.00244 -0.00007 0.00029
Cl28 -0.00095 -0.00006 0.00086
Cl29 0.00244 0.00081 -0.00141
Cl30 -0.00268 0.00305 -0.00034
Cl31 0.00066 -0.00149 0.00181
Cl32 -0.00194 0.00214 -0.00112
Cl33 0.00085 -0.00120 0.00094
Cl34 -0.00091 0.00131 -0.00100
Cl35 0.00016 -0.00120 -0.00233
Cl36 -0.00168 0.00067 0.00279
K1 -0.00006 0.00012 -0.00032
K2 0.00136 -0.00260 0.00316
K3 0.00077 -0.00153 0.00040
K4 -0.00153 0.00046 0.00375
V1 0.00105 0.00017 -0.00337
V2 0.00078 0.00050 -0.00081
V3 0.01805 0.00770 0.01688
V4 -0.00078 0.00000 0.00301
V5 0.00170 -0.00131 -0.00091
V6 -0.00157 -0.00025 0.00136
V7 0.00346 -0.00081 0.00720
V8 -0.00219 -0.00102 -0.00026
V9 0.00171 -0.00043 -0.00341
V10 0.00121 -0.00048 0.00053
V11 0.00109 -0.00232 0.00093
V12 -0.00167 0.00083 0.00015
Rb1 -0.00094 0.00081 -0.00033
Rb2 0.00068 -0.00020 -0.00125
Rb3 0.00010 -0.00004 -0.00015
Rb4 0.00130 -0.00053 -0.00128
Tl1 0.00459 -0.00177 -0.00066
Tl2 0.00295 0.00035 0.00052
Tl3 -0.00012 0.00317 0.00559
Tl4 0.00166 -0.00261 -0.00071

Cl5 moved by -0.00156 -0.00348 -0.01451
Cl1 -0.00725 0.00447 -0.00120
Cl2 0.00206 0.00216 0.00107
Cl3 -0.00019 0.00053 -0.00154
Cl4 -0.00113 0.00077 -0.00051
Cl5 0.02873 0.00982 0.04531
Cl6 -0.00225 0.00068 0.00201
Cl7 0.00182 -0.00097 0.00124
Cl8 -0.00192 0.00024 -0.00266
Cl9 -0.00159 0.00011 0.00152
Cl10 -0.00530 -0.00409 -0.00910
Cl11 0.00148 0.00137 -0.00312
Cl12 -0.00039 0.00227 0.00229
Cl13 -0.00001 0.00016 0.00174
Cl14 0.00294 -0.00419 0.00125
Cl15 -0.00171 0.00143 -0.00024
Cl16 0.00018 -0.00013 0.00063
Cl17 0.00123 -0.00110 0.00139
Cl18 -0.00152 0.00003 0.00138
Cl19 0.00112 0.00081 0.00023
Cl20 -0.00237 0.00039 -0.00108
Cl21 -0.00012 -0.00015 0.00126
Cl22 -0.00177 0.00520 -0.00468
Cl23 0.00114 -0.00270 -0.00349
Cl24 -0.00250 -0.00034 0.00153
Cl25 -0.00122 -0.00085 0.00206
Cl26 -0.00128 -0.00001 0.00047
Cl27 -0.00248 -0.00013 -0.00079
Cl28 -0.00104 0.00020 0.00005
Cl29 0.00255 -0.00213 0.00050
Cl30 -0.00167 0.00169 0.00183
Cl31 0.00054 -0.00151 0.00079
Cl32 -0.00181 0.00178 -0.00209
Cl33 -0.00006 0.00008 0.00172
Cl34 -0.00113 0.00104 -0.00077
Cl35 0.00034 -0.00108 -0.00288
Cl36 -0.00214 0.00041 0.00197
K1 -0.00002 -0.00031 0.00043
K2 0.00097 0.00203 -0.00446
K3 0.00118 -0.00002 -0.00045
K4 0.00153 -0.00163 -0.00359
V1 0.00111 -0.00002 -0.00181
V2 0.00080 -0.00017 0.00170
V3 -0.01473 -0.00936 -0.01285
V4 -0.00039 -0.00061 -0.00154
V5 0.00186 -0.00133 0.00036
V6 -0.00112 0.00013 0.00403
V7 -0.00185 0.00152 -0.01306
V8 -0.00208 0.00077 -0.00262
V9 0.00230 -0.00055 -0.00117
V10 0.00119 -0.00044 0.00175
V11 0.00151 -0.00049 -0.00045
V12 -0.00082 -0.00063 -0.00315
Rb1 -0.00037 0.00016 0.00154
Rb2 0.00034 0.00017 -0.00020
Rb3 -0.00052 0.00124 -0.00035
Rb4 0.00123 -0.00037 -0.00078
Tl1 0.00422 -0.00229 -0.00155
Tl2 0.00349 -0.00029 0.00183
Tl3 -0.00434 -0.00166 -0.00318
Tl4 0.00329 -0.00212 0.00143

Cl6 moved by 0.01500 0.00007 0.00000
Cl1 0.00581 0.00223 -0.00237
Cl2 0.00880 -0.00446 0.00463
Cl3 -0.00017 0.00051 -0.00083
Cl4 -0.00104 0.00066 0.00047
Cl5 0.00953 0.00013 -0.00032
Cl6 -0.07144 -0.00146 -0.01626
Cl7 0.00174 -0.00092 0.00165
Cl8 -0.00213 0.00030 -0.00207
Cl9 -0.00012 0.00116 0.00396
Cl10 -0.00101 -0.00046 -0.00267
Cl11 0.00267 0.00168 -0.00247
Cl12 -0.00066 0.00209 0.00281
Cl13 0.00016 -0.00010 0.00011
Cl14 0.00309 0.00199 0.00173
Cl15 -0.00170 0.00136 0.00028
Cl16 0.00022 -0.00006 0.00115
Cl17 0.00248 -0.00280 0.00051
Cl18 -0.00190 0.00215 -0.00001
Cl19 0.00112 0.00080 0.00069
Cl20 -0.00249 0.00045 -0.00050
Cl21 -0.00005 0.00014 0.00116
Cl22 -0.00145 0.00065 -0.00107
Cl23 0.00079 -0.00225 -0.00260
Cl24 -0.00283 -0.00048 0.00204
Cl25 0.00162 -0.00328 0.00000
Cl26 -0.00214 -0.00067 0.00018
Cl27 -0.00244 -0.00007 -0.00027
Cl28 -0.00096 0.00012 0.00050
Cl29 0.00262 -0.00084 -0.00061
Cl30 -0.00232 0.00524 -0.00002
Cl31 0.00052 -0.00151 0.00142
Cl32 -0.00191 0.00188 -0.00162
Cl33 -0.00061 0.00042 0.00040
Cl34 -0.00079 0.00086 -0.00105
Cl35 0.00035 -0.00130 -0.00224
Cl36 -0.00207 0.00074 0.00249
K1 0.00003 0.00008 -0.00061
K2 0.00053 -0.00063 -0.00047
K3 0.00145 -0.00078 -0.00016
K4 0.00165 0.00067 0.00181
V1 0.00112 0.00007 -0.00276
V2 0.00075 0.00008 0.00057
V3 -0.00112 -0.00044 0.00259
V4 0.03205 0.01081 0.01091
V5 0.00179 -0.00133 -0.00033
V6 -0.00121 0.00004 0.00284
V7 -0.00167 0.00061 -0.00311
V8 -0.00223 -0.00150 -0.00122
V9 0.00211 -0.00056 -0.00228
V10 0.00113 -0.00049 0.00088
V11 0.00114 -0.00043 -0.00008
V12 0.01063 -0.00919 0.00301
Rb1 -0.00076 0.00051 0.00098
Rb2 0.00013 -0.00008 -0.00119
Rb3 -0.00030 0.00040 -0.00005
Rb4 0.00126 -0.00043 -0.00118
Tl1 0.00521 -0.00106 -0.00178
Tl2 0.00322 0.00006 0.00123
Tl3 -0.00070 0.00107 0.00055
Tl4 0.00253 -0.00235 0.00056

Cl6 moved by -0.01500 -0.00007 0.00000
Cl1 -0.00854 -0.00053 0.00213
Cl2 -0.00970 0.00619 -0.00522
Cl3 -0.00015 0.00058 -0.00103
Cl4 -0.00061 0.00055 0.00138
Cl5 -0.00592 -0.00258 -0.00084
Cl6 0.07160 0.00425 0.01961
Cl7 0.00177 -0.00097 0.00155
Cl8 -0.00220 0.00022 -0.00208
Cl9 0.00252 -0.00049 -0.00152
Cl10 -0.00213 -0.00021 -0.00213
Cl11 0.00009 0.00085 -0.00171
Cl12 -0.00007 0.00208 0.00272
Cl13 -0.00028 -0.00035 0.00040
Cl14 -0.00130 -0.00230 0.00003
Cl15 -0.00178 0.00137 -0.00005
Cl16 0.00038 -0.00008 0.00085
Cl17 -0.00072 0.00315 -0.00008
Cl18 -0.00149 -0.00192 0.00150
Cl19 0.00117 0.00074 0.00060
Cl20 -0.00263 0.00046 -0.00042
Cl21 -0.00004 -0.00040 0.00092
Cl22 -0.00261 0.00135 -0.00086
Cl23 -0.00021 0.00028 -0.00117
Cl24 -0.00189 -0.00041 0.00175
Cl25 -0.00063 0.00350 0.00182
Cl26 -0.00010 0.00079 -0.00016
Cl27 -0.00248 -0.00013 -0.00022
Cl28 -0.00103 0.00002 0.00042
Cl29 0.00239 -0.00045 -0.00029
Cl30 -0.00205 -0.00047 0.00151
Cl31 0.00067 -0.00149 0.00118
Cl32 -0.00184 0.00204 -0.00159
Cl33 0.00139 -0.00156 0.00229
Cl34 -0.00126 0.00149 -0.00071
Cl35 0.00015 -0.00098 -0.00298
Cl36 -0.00176 0.00034 0.00227
K1 -0.00013 -0.00027 0.00072
K2 0.00181 -0.00009 -0.00071
K3 0.00051 -0.00078 0.00013
K4 -0.00141 -0.00185 -0.00176
V1 0.00104 0.00008 -0.00243
V2 0.00084 0.00025 0.00031
V3 0.00360 -0.00167 0.00125
V4 -0.03532 -0.01265 -0.01038
V5 0.00177 -0.00131 -0.00023
V6 -0.00148 -0.00016 0.00254
V7 0.00333 0.00002 -0.00268
V8 -0.00205 0.00126 -0.00165
V9 0.00189 -0.00043 -0.00232
V10 0.00127 -0.00043 0.00140
V11 0.00145 -0.00236 0.00055
V12 -0.01304 0.00939 -0.00605
Rb1 -0.00055 0.00046 0.00021
Rb2 0.00088 0.00005 -0.00026
Rb3 -0.00012 0.00080 -0.00046
Rb4 0.00127 -0.00047 -0.00088
Tl1 0.00363 -0.00296 -0.00048
Tl2 0.00322 0.00002 0.00110
Tl3 -0.00354 0.00057 0.00202
Tl4 0.00242 -0.00237 0.00016

Cl6 moved by 0.00596 0.01376 0.00000
Cl1 0.00350 0.00059 -0.00187
Cl2 -0.00154 -0.00255 -0.00025
Cl3 -0.00018 0.00043 -0.00079
Cl4 -0.00086 0.00048 0.00091
Cl5 0.00626 -0.00152 -0.00030
Cl6 -0.03043 -0.07210 0.00224
Cl7 0.00181 -0.00096 0.00149
Cl8 -0.00214 0.00037 -0.00212
Cl9 0.00128 0.00122 0.00564
Cl10 -0.00132 -0.00048 -0.00209
Cl11 0.00127 0.00103 -0.00200
Cl12 -0.00039 0.00144 0.00297
Cl13 -0.00002 0.00049 0.00033
Cl14 0.00357 0.00116 0.00170
Cl15 -0.00196 0.00140 -0.00087
Cl16 0.00022 -0.00001 0.00105
Cl17 -0.00123 0.00357 0.00006
Cl18 0.00036 0.00436 0.00072
Cl19 0.00121 0.00087 0.00042
Cl20 -0.00254 0.00039 -0.00044
Cl21 0.00021 0.00055 0.00094
Cl22 -0.00219 0.00052 -0.00094
Cl23 0.00038 -0.00112 -0.00215
Cl24 -0.00119 -0.00006 0.00098
Cl25 -0.00322 0.00421 0.00317
Cl26 -0.00219 0.00341 -0.00077
Cl27 -0.00244 0.00003 -0.00028
Cl28 -0.00089 0.00017 0.00016
Cl29 0.00241 -0.00019 -0.00052
Cl30 -0.00020 0.00802 0.00059
Cl31 0.00057 -0.00162 0.00143
Cl32 -0.00193 0.00195 -0.00171
Cl33 0.00114 0.00004 -0.00349
Cl34 -0.00224 0.00290 -0.00055
Cl35 0.00010 -0.00106 -0.00287
Cl36 -0.00199 0.00088 0.00282
K1 0.00024 0.00051 0.00020
K2 0.00044 -0.00045 -0.00002
K3 0.00149 -0.00155 -0.00031
K4 0.00182 0.00192 0.00197
V1 0.00105 0.00040 -0.00260
V2 0.00072 0.00023 0.00053
V3 0.00153 0.00035 0.00151
V4 0.02329 0.01738 0.00871
V5 0.00174 -0.00163 0.00040
V6 -0.00125 0.00005 0.00267
V7 -0.00012 0.00089 -0.00295
V8 -0.00332 -0.00356 -0.00147
V9 0.00194 -0.00045 -0.00249
V10 0.00138 -0.00075 0.00165
V11 0.00190 -0.00402 -0.00018
V12 -0.00540 0.03206 -0.01004
Rb1 -0.00079 0.00077 0.00087
Rb2 0.00017 -0.00021 -0.00110
Rb3 -0.00063 -0.00058 -0.00050
Rb4 0.00135 -0.00087 -0.00043
Tl1 0.00525 0.00076 -0.00265
Tl2 0.00323 -0.00028 0.00130
Tl3 -0.00182 0.00273 0.00154
Tl4 0.00262 -0.00254 -0.00025

Cl6 moved by -0.00596 -0.01376 0.00000
Cl1 -0.00610 0.00119 0.00158
Cl2 0.00098 0.00411 -0.00012
Cl3 -0.00013 0.00065 -0.00107
Cl4 -0.00080 0.00073 0.00096
Cl5 -0.00288 -0.00100 -0.00088
Cl6 0.03095 0.07271 0.00127
Cl7 0.00169 -0.00093 0.00171
Cl8 -0.00219 0.00015 -0.00202
Cl9 0.00111 -0.00056 -0.00325
Cl10 -0.00182 -0.00020 -0.00271
Cl11 0.00147 0.00149 -0.00216
Cl12 -0.00033 0.00272 0.00255
Cl13 -0.00010 -0.00093 0.00019
Cl14 -0.00180 -0.00143 0.00006
Cl15 -0.00152 0.00133 0.00112
Cl16 0.00038 -0.00013 0.00096
Cl17 0.00302 -0.00320 0.00037
Cl18 -0.00385 -0.00422 0.00076
Cl19 0.00108 0.00066 0.00088
Cl20 -0.00257 0.00052 -0.00047
Cl21 -0.00030 -0.00080 0.00113
Cl22 -0.00187 0.00148 -0.00102
Cl23 0.00018 -0.00082 -0.00160
Cl24 -0.00354 -0.00082 0.00281
Cl25 0.00414 -0.00400 -0.00133
Cl26 -0.00009 -0.00325 0.00078
Cl27 -0.00248 -0.00023 -0.00020
Cl28 -0.00110 -0.00003 0.00076
Cl29 0.00259 -0.00111 -0.00038
Cl30 -0.00413 -0.00314 0.00089
Cl31 0.00063 -0.00139 0.00117
Cl32 -0.00182 0.00198 -0.00149
Cl33 -0.00034 -0.00118 0.00612
Cl34 0.00021 -0.00056 -0.00121
Cl35 0.00040 -0.00123 -0.00235
Cl36 -0.00183 0.00020 0.00195
K1 -0.00033 -0.00070 -0.00010
K2 0.00188 -0.00025 -0.00116
K3 0.00046 -0.00002 0.00028
K4 -0.00153 -0.00308 -0.00186
V1 0.00111 -0.00026 -0.00259
V2 0.00086 0.00011 0.00035
V3 0.00098 -0.00243 0.00236
V4 -0.02632 -0.01889 -0.00797
V5 0.00182 -0.00102 -0.00096
V6 -0.00144 -0.00018 0.00271
V7 0.00179 -0.00029 -0.00284
V8 -0.00095 0.00330 -0.00138
V9 0.00206 -0.00053 -0.00211
V10 0.00102 -0.00017 0.00062
V11 0.00071 0.00121 0.00065
V12 0.00225 -0.02985 0.00623
Rb1 -0.00052 0.00020 0.00032
Rb2 0.00085 0.00018 -0.00035
Rb3 0.00021 0.00178 -0.00001
Rb4 0.00118 -0.00003 -0.00163
Tl1 0.00357 -0.00491 0.00056
Tl2 0.00321 0.00035 0.00103
Tl3 -0.00246 -0.00107 0.00111
Tl4 0.00233 -0.00218 0.00096

Cl6 moved by 0.00156 0.00348 0.01451
Cl1 -0.00350 -0.00041 -0.00140
Cl2 0.00541 -0.00263 0.00088
Cl3 0.00002 0.00060 -0.00036
Cl4 -0.00068 0.00054 0.00183
Cl5 0.00352 -0.00106 -0.00153
Cl6 -0.02602 -0.00922 -0.04421
Cl7 0.00160 -0.00092 0.00208
Cl8 -0.00235 0.00020 -0.00151
Cl9 0.00353 0.00320 0.00651
Cl10 -0.00115 -0.00036 -0.00257
Cl11 0.00042 0.00064 -0.00075
Cl12 -0.00045 0.00198 0.00404
Cl13 0.00015 -0.00012 -0.00018
Cl14 0.00243 0.00091 -0.00041
Cl15 -0.00154 0.00128 0.00114
Cl16 0.00042 0.00008 0.00156
Cl17 0.00066 0.00070 -0.00076
Cl18 -0.00193 0.00162 -0.00045
Cl19 0.00109 0.00068 0.00115
Cl20 -0.00273 0.00048 0.00006
Cl21 0.00000 0.00005 0.00078
Cl22 -0.00145 0.00067 -0.00115
Cl23 0.00004 0.00023 -0.00072
Cl24 -0.00352 -0.00075 0.00292
Cl25 -0.00229 0.00489 0.00073
Cl26 -0.00115 -0.00028 -0.00160
Cl27 -0.00241 -0.00022 0.00017
Cl28 -0.00100 -0.00011 0.00090
Cl29 0.00228 -0.00068 -0.00105
Cl30 -0.00232 0.00418 -0.00033
Cl31 0.00060 -0.00135 0.00191
Cl32 -0.00191 0.00215 -0.00115
Cl33 0.00031 -0.00399 0.00436
Cl34 0.00007 -0.00005 -0.00090
Cl35 0.00041 -0.00129 -0.00223
Cl36 -0.00193 0.00076 0.00294
K1 -0.00022 0.00026 -0.00080
K2 0.00113 0.00000 -0.00012
K3 0.00115 -0.00141 0.00027
K4 0.00273 0.00202 0.00454
V1 0.00073 0.00000 -0.00388
V2 0.00077 0.00043 -0.00069
V3 0.00129 -0.00075 0.00361
V4 0.01527 0.00787 0.01547
V5 0.00177 -0.00107 -0.00123
V6 -0.00151 -0.00019 0.00157
V7 0.00020 0.00104 -0.00123
V8 -0.00224 -0.00116 -0.00061
V9 0.00176 -0.00044 -0.00330
V10 0.00104 -0.00043 0.00027
V11 0.00111 -0.00229 0.00175
V12 0.00215 -0.00256 0.00964
Rb1 -0.00051 0.00044 0.00026
Rb2 0.00034 -0.00032 -0.00139
Rb3 -0.00006 0.00073 0.00003
Rb4 0.00124 -0.00034 -0.00140
Tl1 0.00433 -0.00338 0.00172
Tl2 0.00313 0.00010 0.00062
Tl3 -0.00283 0.00148 0.00468
Tl4 0.00263 -0.00244 -0.00050

Cl6 moved by -0.00156 -0.00348 -0.01451
Cl1 0.00098 0.00217 0.00107
Cl2 -0.00612 0.00427 -0.00129
Cl3 -0.00033 0.00049 -0.00149
Cl4 -0.00098 0.00068 0.00004
Cl5 -0.00023 -0.00146 0.00035
Cl6 0.02475 0.01130 0.04659
Cl7 0.00191 -0.00097 0.00113
Cl8 -0.00199 0.00033 -0.00264
Cl9 -0.00126 -0.00266 -0.00426
Cl10 -0.00198 -0.00031 -0.00224
Cl11 0.00235 0.00189 -0.00342
Cl12 -0.00028 0.00218 0.00152
Cl13 -0.00026 -0.00033 0.00069
Cl14 -0.00062 -0.00118 0.00222
Cl15 -0.00194 0.00144 -0.00090
Cl16 0.00019 -0.00023 0.00045
Cl17 0.00107 -0.00027 0.00118
Cl18 -0.00148 -0.00138 0.00192
Cl19 0.00120 0.00085 0.00015
Cl20 -0.00239 0.00043 -0.00097
Cl21 -0.00009 -0.00030 0.00130
Cl22 -0.00259 0.00132 -0.00080
Cl23 0.00054 -0.00220 -0.00304
Cl24 -0.00122 -0.00014 0.00088
Cl25 0.00321 -0.00463 0.00108
Cl26 -0.00110 0.00040 0.00163
Cl27 -0.00251 0.00002 -0.00066
Cl28 -0.00099 0.00025 0.00002
Cl29 0.00272 -0.00063 0.00014
Cl30 -0.00205 0.00057 0.00181
Cl31 0.00060 -0.00165 0.00069
Cl32 -0.00184 0.00177 -0.00205
Cl33 0.00049 0.00295 -0.00176
Cl34 -0.00210 0.00237 -0.00087
Cl35 0.00010 -0.00100 -0.00298
Cl36 -0.00190 0.00032 0.00183
K1 0.00013 -0.00045 0.00090
K2 0.00121 -0.00071 -0.00106
K3 0.00079 -0.00016 -0.00031
K4 -0.00231 -0.00306 -0.00428
V1 0.00143 0.00015 -0.00132
V2 0.00081 -0.00010 0.00157
V3 0.00121 -0.00132 0.00027
V4 -0.01725 -0.00890 -0.01418
V5 0.00179 -0.00158 0.00067
V6 -0.00118 0.00007 0.00381
V7 0.00145 -0.00043 -0.00454
V8 -0.00203 0.00091 -0.00225
V9 0.00224 -0.00055 -0.00130
V10 0.00136 -0.00049 0.00199
V11 0.00148 -0.00052 -0.00125
V12 -0.00461 0.00268 -0.01257
Rb1 -0.00079 0.00053 0.00094
Rb2 0.00068 0.00029 -0.00006
Rb3 -0.00036 0.00047 -0.00054
Rb4 0.00129 -0.00056 -0.00067
Tl1 0.00448 -0.00075 -0.00388
Tl2 0.00331 -0.00003 0.00172
Tl3 -0.00130 0.00013 -0.00222
Tl4 0.00233 -0.00229 0.00121

Cl7 moved by 0.01500 0.00007 0.00000
Cl1 -0.00136 0.00086 -0.00011
Cl2 -0.00034 0.00083 -0.00025
Cl3 0.00203 0.00271 -0.00168
Cl4 -0.00056 0.00072 0.00104
Cl5 0.00165 -0.00126 -0.00065
Cl6 -0.00090 0.00091 0.00095
Cl7 -0.07505 -0.00434 0.02021
Cl8 -0.00205 0.00015 -0.00193
Cl9 0.00104 0.00037 0.00126
Cl10 -0.00145 -0.00062 -0.00238
Cl11 0.00146 0.00109 -0.00205
Cl12 -0.00137 0.00286 0.00020
Cl13 -0.00001 -0.00022 0.00022
Cl14 0.00091 -0.00017 0.00079
Cl15 0.00824 -0.00450 -0.00514
Cl16 0.00780 0.00131 0.00345
Cl17 0.00093 0.00021 0.00011
Cl18 -0.00183 0.00003 0.00063
Cl19 0.00107 0.00334 0.00140
Cl20 -0.00072 -0.00309 -0.00077
Cl21 -0.00042 -0.00014 0.00088
Cl22 -0.00161 0.00102 -0.00105
Cl23 0.00111 -0.00128 -0.00185
Cl24 -0.00321 0.00091 0.00354
Cl25 0.00047 0.00015 0.00075
Cl26 -0.00107 0.00005 -0.00031
Cl27 -0.00350 -0.00076 -0.00032
Cl28 -0.00008 -0.00291 0.00119
Cl29 0.00248 -0.00066 -0.00050
Cl30 -0.00220 0.00242 0.00066
Cl31 0.00041 0.00052 0.00189
Cl32 0.00545 0.00338 -0.00221
Cl33 0.00022 -0.00024 0.00105
Cl34 -0.00079 0.00109 -0.00106
Cl35 0.00086 -0.00127 -0.00243
Cl36 -0.00200 0.00081 0.00232
K1 -0.00018 -0.00044 -0.00007
K2 0.00121 -0.00036 -0.00064
K3 0.00085 -0.00072 -0.00031
K4 -0.00012 -0.00072 0.00036
V1 0.03793 0.01340 -0.01366
V2 0.00064 0.00117 0.00083
V3 0.00132 -0.00099 0.00199
V4 -0.00048 -0.00029 0.00078
V5 0.01374 -0.01121 -0.00466
V6 -0.00400 0.00027 0.00294
V7 0.00076 0.00034 -0.00279
V8 -0.00206 -0.00008 -0.00126
V9 0.00189 -0.00188 -0.00258
V10 -0.00104 0.00011 0.00050
V11 0.00116 -0.00142 0.00052
V12 -0.00131 -0.00002 -0.00120
Rb1 0.00214 -0.00027 0.00378
Rb2 0.00102 0.00051 -0.00054
Rb3 -0.00014 0.00055 -0.00019
Rb4 0.00341 0.00142 -0.00383
Tl1 0.00459 -0.00168 -0.00032
Tl2 0.00222 -0.00028 0.00072
Tl3 -0.00221 0.00085 0.00139
Tl4 0.00305 -0.00252 0.00033

Cl7 moved by -0.01500 -0.00007 0.00000
Cl1 -0.00119 0.00090 -0.00020
Cl2 -0.00035 0.00079 -0.00017
Cl3 -0.00232 -0.00157 -0.00020
Cl4 -0.00110 0.00050 0.00083
Cl5 0.00166 -0.00126 -0.00052
Cl6 -0.00087 0.00077 0.00129
Cl7 0.07650 0.00126 -0.01586
Cl8 -0.00229 0.00037 -0.00222
Cl9 0.00134 0.00028 0.00115
Cl10 -0.00169 -0.00004 -0.00243
Cl11 0.00129 0.00143 -0.00212
Cl12 0.00061 0.00127 0.00536
Cl13 -0.00010 -0.00022 0.00030
Cl14 0.00091 -0.00010 0.00098
Cl15 -0.01147 0.00709 0.00520
Cl16 -0.00702 -0.00140 -0.00137
Cl17 0.00080 0.00021 0.00032
Cl18 -0.00159 0.00018 0.00085
Cl19 0.00122 -0.00182 -0.00011
Cl20 -0.00442 0.00407 -0.00014
Cl21 0.00033 -0.00011 0.00119
Cl22 -0.00245 0.00097 -0.00090
Cl23 -0.00054 -0.00067 -0.00190
Cl24 -0.00149 -0.00178 0.00029
Cl25 0.00049 0.00004 0.00107
Cl26 -0.00119 0.00008 0.00033
Cl27 -0.00143 0.00058 -0.00017
Cl28 -0.00192 0.00303 -0.00026
Cl29 0.00252 -0.00064 -0.00041
Cl30 -0.00216 0.00234 0.00083
Cl31 0.00076 -0.00353 0.00072
Cl32 -0.00949 0.00048 -0.00097
Cl33 0.00058 -0.00089 0.00160
Cl34 -0.00126 0.00125 -0.00069
Cl35 -0.00036 -0.00102 -0.00278
Cl36 -0.00183 0.00026 0.00244
K1 0.00009 0.00025 0.00018
K2 0.00112 -0.00035 -0.00054
K3 0.00110 -0.00084 0.00027
K4 0.00031 -0.00051 -0.00041
V1 -0.03359 -0.01196 0.00749
V2 0.00095 -0.00086 0.00005
V3 0.00120 -0.00108 0.00187
V4 -0.00071 -0.00030 0.00073
V5 -0.01029 0.00856 0.00406
V6 0.00130 -0.00041 0.00243
V7 0.00090 0.00028 -0.00299
V8 -0.00223 -0.00017 -0.00160
V9 0.00212 0.00089 -0.00202
V10 0.00348 -0.00100 0.00176
V11 0.00144 -0.00139 -0.00005
V12 -0.00120 0.00021 -0.00180
Rb1 -0.00354 0.00130 -0.00275
Rb2 -0.00001 -0.00057 -0.00095
Rb3 -0.00028 0.00064 -0.00032
Rb4 -0.00092 -0.00239 0.00188
Tl1 0.00423 -0.00237 -0.00190
Tl2 0.00421 0.00036 0.00162
Tl3 -0.00208 0.00082 0.00126
Tl4 0.00190 -0.00220 0.00038

Cl7 moved by 0.00596 0.01376 0.00000
Cl1 -0.00135 0.00076 -0.00012
Cl2 -0.00032 0.00090 -0.00025
Cl3 0.00266 0.00182 -0.00175
Cl4 -0.00076 0.00134 0.00101
Cl5 0.00167 -0.00123 -0.00060
Cl6 -0.00087 0.00084 0.00108
Cl7 -0.03174 -0.07540 0.00117
Cl8 -0.00226 0.00079 -0.00192
Cl9 0.00145 0.00050 0.00164
Cl10 -0.00162 -0.00025 -0.00252
Cl11 0.00094 0.00197 -0.00223
Cl12 0.00024 0.00321 -0.00214
Cl13 0.00003 -0.00023 0.00046
Cl14 0.00084 -0.00019 0.00119
Cl15 -0.00310 -0.00199 0.00027
Cl16 0.00554 -0.00044 0.00302
Cl17 0.00089 0.00016 0.00025
Cl18 -0.00178 -0.00003 0.00082
Cl19 0.00299 0.00550 0.00082
Cl20 -0.00504 0.00434 -0.00007
Cl21 -0.00019 -0.00053 0.00103
Cl22 -0.00207 0.00071 -0.00097
Cl23 0.00052 -0.00127 -0.00156
Cl24 -0.00179 0.00103 0.00730
Cl25 0.00047 0.00025 0.00069
Cl26 -0.00109 0.00002 -0.00024
Cl27 -0.00349 0.00321 0.00049
Cl28 -0.00431 0.00379 -0.00149
Cl29 0.00247 -0.00060 -0.00047
Cl30 -0.00217 0.00243 0.00071
Cl31 0.00292 0.00338 0.00114
Cl32 0.00235 0.00174 -0.00210
Cl33 0.00032 -0.00019 0.00088
Cl34 -0.00091 0.00139 -0.00081
Cl35 0.00053 -0.00137 -0.00274
Cl36 -0.00169 0.00124 0.00236
K1 -0.00033 -0.00104 0.00008
K2 0.00127 -0.00043 -0.00018
K3 0.00088 -0.00055 -0.00038
K4 -0.00022 -0.00078 0.00046
V1 0.02725 0.01902 -0.01059
V2 0.00129 -0.00253 0.00040
V3 0.00131 -0.00103 0.00209
V4 -0.00054 -0.00034 0.00048
V5 -0.00183 0.02877 0.00693
V6 -0.00233 0.00048 0.00245
V7 0.00088 0.00042 -0.00308
V8 -0.00205 0.00002 -0.00155
V9 0.00071 -0.00382 -0.00221
V10 0.00143 0.00108 0.00136
V11 0.00119 -0.00153 0.00029
V12 -0.00139 0.00000 -0.00111
Rb1 -0.00044 0.00162 0.00069
Rb2 0.00097 0.00445 0.00335
Rb3 -0.00007 0.00024 -0.00070
Rb4 0.00392 0.00292 -0.00469
Tl1 0.00478 -0.00101 -0.00115
Tl2 0.00199 -0.00032 0.00045
Tl3 -0.00217 0.00054 0.00124
Tl4 0.00324 -0.00377 0.00101

Cl7 moved by -0.00596 -0.01376 0.00000
Cl1 -0.00121 0.00100 -0.00019
Cl2 -0.00036 0.00073 -0.00018
Cl3 -0.00292 -0.00074 -0.00012
Cl4 -0.00090 -0.00013 0.00085
Cl5 0.00163 -0.00128 -0.00057
Cl6 -0.00091 0.00083 0.00116
Cl7 0.03289 0.07457 0.00311
Cl8 -0.00208 -0.00025 -0.00223
Cl9 0.00093 0.00015 0.00078
Cl10 -0.00152 -0.00043 -0.00229
Cl11 0.00181 0.00055 -0.00194
Cl12 -0.00096 0.00094 0.00765
Cl13 -0.00015 -0.00022 0.00006
Cl14 0.00097 -0.00008 0.00060
Cl15 -0.00050 0.00478 0.00003
Cl16 -0.00491 0.00028 -0.00099
Cl17 0.00085 0.00025 0.00018
Cl18 -0.00165 0.00025 0.00067
Cl19 -0.00073 -0.00407 0.00046
Cl20 -0.00012 -0.00340 -0.00084
Cl21 0.00010 0.00028 0.00104
Cl22 -0.00199 0.00129 -0.00098
Cl23 0.00005 -0.00069 -0.00219
Cl24 -0.00293 -0.00191 -0.00354
Cl25 0.00049 -0.00005 0.00114
Cl26 -0.00116 0.00011 0.00027
Cl27 -0.00139 -0.00344 -0.00099
Cl28 0.00235 -0.00366 0.00243
Cl29 0.00253 -0.00070 -0.00043
Cl30 -0.00219 0.00233 0.00078
Cl31 -0.00167 -0.00629 0.00145
Cl32 -0.00616 0.00219 -0.00109
Cl33 0.00048 -0.00094 0.00178
Cl34 -0.00113 0.00095 -0.00095
Cl35 -0.00003 -0.00092 -0.00248
Cl36 -0.00214 -0.00016 0.00240
K1 0.00024 0.00085 0.00002
K2 0.00106 -0.00028 -0.00100
K3 0.00107 -0.00102 0.00035
K4 0.00041 -0.00046 -0.00051
V1 -0.02317 -0.01795 0.00463
V2 0.00029 0.00286 0.00047
V3 0.00120 -0.00105 0.00177
V4 -0.00065 -0.00025 0.00103
V5 0.00603 -0.03349 -0.00825
V6 -0.00038 -0.00059 0.00292
V7 0.00079 0.00019 -0.00270
V8 -0.00223 -0.00027 -0.00131
V9 0.00328 0.00284 -0.00238
V10 0.00097 -0.00201 0.00092
V11 0.00141 -0.00128 0.00019
V12 -0.00112 0.00020 -0.00189
Rb1 -0.00085 -0.00066 0.00052
Rb2 0.00004 -0.00435 -0.00459
Rb3 -0.00035 0.00096 0.00019
Rb4 -0.00149 -0.00390 0.00283
Tl1 0.00403 -0.00305 -0.00107
Tl2 0.00446 0.00039 0.00189
Tl3 -0.00212 0.00113 0.00141
Tl4 0.00171 -0.00096 -0.00029

Cl7 moved by 0.00156 0.00348 0.01451
Cl1 -0.00129 0.00086 0.00032
Cl2 -0.00040 0.00083 0.00006
Cl3 -0.00039 0.00027 -0.00256
Cl4 -0.00096 0.00090 0.00062
Cl5 0.00177 -0.00126 -0.00025
Cl6 -0.00083 0.00070 0.00161
Cl7 0.01086 -0.02823 -0.04908
Cl8 -0.00195 0.00040 -0.00265
Cl9 0.00155 0.00054 0.00181
Cl10 -0.00161 -0.00053 -0.00206
Cl11 0.00100 0.00170 -0.00221
Cl12 -0.00292 -0.00034 0.00584
Cl13 -0.00004 -0.00013 0.00075
Cl14 0.00081 -0.00001 0.00154
Cl15 -0.00820 0.00321 0.00121
Cl16 0.00570 0.00117 0.00090
Cl17 0.00084 0.00021 0.00066
Cl18 -0.00150 0.00021 0.00128
Cl19 0.00216 0.00161 -0.00025
Cl20 -0.00350 0.00209 -0.00118
Cl21 0.00008 -0.00030 0.00230
Cl22 -0.00207 0.00108 -0.00052
Cl23 -0.00016 -0.00066 -0.00176
Cl24 -0.00183 0.00434 0.00823
Cl25 0.00045 0.00005 0.00119
Cl26 -0.00126 0.00004 0.00049
Cl27 -0.00292 0.00186 -0.00143
Cl28 -0.00011 -0.00271 -0.00065
Cl29 0.00255 -0.00069 -0.00015
Cl30 -0.00212 0.00226 0.00112
Cl31 0.00183 -0.00047 0.00031
Cl32 -0.00146 0.00156 -0.00258
Cl33 0.00046 -0.00079 0.00167
Cl34 -0.00115 0.00138 -0.00050
Cl35 -0.00010 -0.00129 -0.00283
Cl36 -0.00185 0.00073 0.00220
K1 -0.00015 -0.00031 0.00031
K2 0.00106 -0.00020 -0.00085
K3 0.00083 -0.00075 -0.00054
K4 0.00027 -0.00049 -0.00035
V1 -0.00257 0.00084 0.00807
V2 0.00103 -0.00026 0.00156
V3 0.00128 -0.00095 0.00137
V4 -0.00058 -0.00046 -0.00011
V5 -0.00300 0.01599 0.01410
V6 -0.00138 -0.00061 0.00405
V7 0.00093 0.00022 -0.00375
V8 -0.00187 -0.00028 -0.00260
V9 0.00154 -0.00125 -0.00155
V10 0.00116 0.00025 0.00286
V11 0.00140 -0.00150 -0.00042
V12 -0.00117 0.00025 -0.00208
Rb1 0.00280 -0.00063 0.00626
Rb2 0.00057 0.00596 0.00652
Rb3 -0.00009 0.00023 -0.00081
Rb4 -0.00138 -0.00264 0.00377
Tl1 0.00510 -0.00210 -0.00234
Tl2 0.00254 -0.00034 0.00133
Tl3 -0.00209 0.00063 0.00083
Tl4 0.00237 -0.00221 0.00088

Cl7 moved by -0.00156 -0.00348 -0.01451
Cl1 -0.00126 0.00090 -0.00062
Cl2 -0.00029 0.00079 -0.00049
Cl3 0.00007 0.00081 0.00070
Cl4 -0.00070 0.00031 0.00124
Cl5 0.00154 -0.00126 -0.00092
Cl6 -0.00094 0.00097 0.00063
Cl7 -0.00722 0.02686 0.05224
Cl8 -0.00239 0.00013 -0.00151
Cl9 0.00083 0.00011 0.00061
Cl10 -0.00153 -0.00014 -0.00274
Cl11 0.00174 0.00083 -0.00196
Cl12 0.00224 0.00456 -0.00036
Cl13 -0.00007 -0.00032 -0.00023
Cl14 0.00100 -0.00026 0.00025
Cl15 0.00475 -0.00048 -0.00095
Cl16 -0.00501 -0.00129 0.00110
Cl17 0.00089 0.00021 -0.00022
Cl18 -0.00192 0.00001 0.00020
Cl19 0.00014 -0.00006 0.00154
Cl20 -0.00160 -0.00120 0.00025
Cl21 -0.00017 0.00004 -0.00020
Cl22 -0.00199 0.00091 -0.00142
Cl23 0.00072 -0.00129 -0.00200
Cl24 -0.00290 -0.00540 -0.00462
Cl25 0.00051 0.00015 0.00063
Cl26 -0.00099 0.00009 -0.00046
Cl27 -0.00200 -0.00205 0.00096
Cl28 -0.00189 0.00286 0.00155
Cl29 0.00245 -0.00061 -0.00076
Cl30 -0.00224 0.00250 0.00037
Cl31 -0.00062 -0.00254 0.00227
Cl32 -0.00228 0.00236 -0.00063
Cl33 0.00035 -0.00034 0.00099
Cl34 -0.00089 0.00096 -0.00126
Cl35 0.00059 -0.00100 -0.00239
Cl36 -0.00198 0.00034 0.00257
K1 0.00006 0.00012 -0.00019
K2 0.00127 -0.00050 -0.00033
K3 0.00111 -0.00082 0.00050
K4 -0.00008 -0.00074 0.00029
V1 0.00459 -0.00073 -0.01316
V2 0.00055 0.00058 -0.00067
V3 0.00124 -0.00113 0.00248
V4 -0.00061 -0.00014 0.00161
V5 0.00677 -0.01941 -0.01480
V6 -0.00131 0.00048 0.00134
V7 0.00074 0.00040 -0.00203
V8 -0.00240 0.00002 -0.00028
V9 0.00247 0.00027 -0.00304
V10 0.00125 -0.00117 -0.00057
V11 0.00121 -0.00131 0.00089
V12 -0.00134 -0.00005 -0.00092
Rb1 -0.00433 0.00171 -0.00531
Rb2 0.00043 -0.00560 -0.00757
Rb3 -0.00033 0.00096 0.00030
Rb4 0.00380 0.00163 -0.00571
Tl1 0.00371 -0.00197 0.00011
Tl2 0.00390 0.00042 0.00100
Tl3 -0.00220 0.00103 0.00181
Tl4 0.00257 -0.00251 -0.00017

Cl8 moved by 0.01500 0.00007 0.00000
Cl1 -0.00122 0.00093 -0.00027
Cl2 -0.00040 0.00077 -0.00028
Cl3 0.00011 0.00065 -0.00074
Cl4 0.00143 0.00280 0.00024
Cl5 0.00159 -0.00119 -0.00085
Cl6 -0.00085 0.00085 0.00093
Cl7 0.00187 -0.00109 0.00185
Cl8 -0.07488 -0.00198 0.01552
Cl9 0.00143 0.00016 0.00114
Cl10 -0.00194 -0.00034 -0.00253
Cl11 0.00052 0.00236 -0.00513
Cl12 -0.00016 0.00185 0.00292
Cl13 0.00012 -0.00036 -0.00068
Cl14 0.00093 -0.00005 0.00062
Cl15 -0.00059 -0.00172 0.00108
Cl16 -0.00067 -0.00087 0.00092
Cl17 0.00078 0.00030 -0.00003
Cl18 -0.00173 0.00011 0.00061
Cl19 0.00955 0.00242 -0.00031
Cl20 -0.00279 0.00255 0.00037
Cl21 0.00010 -0.00029 0.00062
Cl22 -0.00269 0.00204 -0.00181
Cl23 0.00028 -0.00073 -0.00199
Cl24 -0.00045 -0.00043 0.00225
Cl25 0.00052 0.00004 0.00074
Cl26 -0.00109 0.00003 -0.00013
Cl27 0.00414 0.00099 0.00205
Cl28 0.00860 -0.00544 -0.00411
Cl29 0.00243 -0.00068 -0.00053
Cl30 -0.00216 0.00235 0.00063
Cl31 0.00251 -0.00519 0.00080
Cl32 -0.00219 0.00443 -0.00086
Cl33 0.00085 -0.00056 0.00114
Cl34 -0.00151 0.00100 -0.00090
Cl35 -0.00094 0.00008 -0.00137
Cl36 -0.00153 0.00014 0.00271
K1 0.00199 -0.00044 0.00207
K2 0.00131 -0.00013 0.00006
K3 0.00102 -0.00088 0.00013
K4 0.00012 -0.00070 -0.00001
V1 0.00089 0.00116 -0.00238
V2 0.03556 0.01202 -0.00995
V3 0.00131 -0.00103 0.00208
V4 -0.00060 -0.00028 0.00100
V5 -0.00080 -0.00071 -0.00141
V6 -0.00147 -0.00144 0.00238
V7 0.00073 0.00013 -0.00226
V8 -0.00241 -0.00009 -0.00088
V9 -0.00054 -0.00016 -0.00216
V10 0.01335 -0.00986 -0.00295
V11 0.00149 -0.00130 0.00051
V12 -0.00132 0.00019 -0.00125
Rb1 -0.00084 -0.00005 0.00030
Rb2 0.00087 -0.00007 -0.00072
Rb3 -0.00036 0.00073 -0.00053
Rb4 0.00050 -0.00069 -0.00129
Tl1 0.00448 -0.00205 -0.00113
Tl2 0.00408 0.00090 0.00084
Tl3 -0.00259 0.00066 0.00207
Tl4 0.00331 -0.00182 0.00083

Cl8 moved by -0.01500 -0.00007 0.00000
Cl1 -0.00133 0.00083 -0.00004
Cl2 -0.00029 0.00084 -0.00014
Cl3 -0.00042 0.00042 -0.00112
Cl4 -0.00311 -0.00163 0.00164
Cl5 0.00171 -0.00133 -0.00032
Cl6 -0.00092 0.00083 0.00131
Cl7 0.00164 -0.00080 0.00135
Cl8 0.07263 0.00372 -0.02083
Cl9 0.00095 0.00049 0.00127
Cl10 -0.00119 -0.00033 -0.00227
Cl11 0.00228 0.00019 0.00092
Cl12 -0.00057 0.00232 0.00261
Cl13 -0.00023 -0.00009 0.00119
Cl14 0.00088 -0.00021 0.00116
Cl15 -0.00287 0.00448 -0.00085
Cl16 0.00129 0.00071 0.00108
Cl17 0.00095 0.00011 0.00046
Cl18 -0.00170 0.00011 0.00086
Cl19 -0.00693 -0.00081 0.00158
Cl20 -0.00230 -0.00163 -0.00129
Cl21 -0.00018 0.00003 0.00146
Cl22 -0.00137 -0.00003 -0.00014
Cl23 0.00029 -0.00123 -0.00177
Cl24 -0.00426 -0.00045 0.00155
Cl25 0.00044 0.00015 0.00108
Cl26 -0.00116 0.00011 0.00015
Cl27 -0.00921 -0.00123 -0.00260
Cl28 -0.01082 0.00570 0.00519
Cl29 0.00257 -0.00061 -0.00038
Cl30 -0.00220 0.00241 0.00086
Cl31 -0.00128 0.00211 0.00180
Cl32 -0.00157 -0.00049 -0.00234
Cl33 -0.00005 -0.00057 0.00152
Cl34 -0.00054 0.00133 -0.00086
Cl35 0.00142 -0.00239 -0.00388
Cl36 -0.00230 0.00094 0.00205
K1 -0.00199 0.00020 -0.00183
K2 0.00102 -0.00058 -0.00124
K3 0.00092 -0.00068 -0.00016
K4 0.00007 -0.00053 -0.00004
V1 0.00127 -0.00099 -0.00281
V2 -0.03623 -0.01300 0.01181
V3 0.00121 -0.00105 0.00178
V4 -0.00059 -0.00031 0.00051
V5 0.00432 -0.00196 0.00086
V6 -0.00123 0.00133 0.00300
V7 0.00093 0.00048 -0.00352
V8 -0.00187 -0.00017 -0.00198
V9 0.00454 -0.00080 -0.00243
V10 -0.01087 0.00897 0.00527
V11 0.00111 -0.00151 -0.00003
V12 -0.00118 0.00000 -0.00175
Rb1 -0.00047 0.00102 0.00089
Rb2 0.00015 0.00004 -0.00073
Rb3 -0.00006 0.00047 0.00002
Rb4 0.00204 -0.00022 -0.00077
Tl1 0.00433 -0.00201 -0.00109
Tl2 0.00238 -0.00082 0.00147
Tl3 -0.00171 0.00101 0.00057
Tl4 0.00167 -0.00288 -0.00009

Cl8 moved by 0.00596 0.01376 0.00000
Cl1 -0.00123 0.00108 -0.00020
Cl2 -0.00041 0.00071 -0.00014
Cl3 -0.00012 0.00123 -0.00089
Cl4 0.00193 0.00186 0.00018
Cl5 0.00168 -0.00110 -0.00071
Cl6 -0.00084 0.00094 0.00095
Cl7 0.00170 -0.00044 0.00171
Cl8 -0.03253 -0.07177 -0.00177
Cl9 0.00133 0.00050 0.00112
Cl10 -0.00055 -0.00001 -0.00151
Cl11 0.00260 0.00259 -0.00768
Cl12 -0.00149 0.00376 0.00265
Cl13 0.00008 -0.00038 -0.00065
Cl14 0.00092 0.00007 0.00065
Cl15 -0.00476 0.00482 -0.00201
Cl16 -0.00080 0.00323 0.00162
Cl17 0.00083 0.00032 0.00002
Cl18 -0.00173 0.00017 0.00069
Cl19 0.00582 0.00059 -0.00008
Cl20 -0.00048 0.00476 -0.00033
Cl21 -0.00014 -0.00004 0.00112
Cl22 -0.00251 0.00198 -0.00184
Cl23 0.00050 -0.00027 -0.00186
Cl24 -0.00072 -0.00041 0.00182
Cl25 0.00026 0.00002 0.00186
Cl26 -0.00106 -0.00003 0.00019
Cl27 0.00201 -0.00053 0.00160
Cl28 -0.00210 -0.00334 0.00048
Cl29 0.00251 -0.00084 -0.00021
Cl30 -0.00219 0.00222 0.00082
Cl31 -0.00190 0.00242 0.00191
Cl32 -0.00015 0.00671 -0.00176
Cl33 0.00050 -0.00081 0.00140
Cl34 -0.00138 0.00039 -0.00089
Cl35 0.00048 0.00020 0.00250
Cl36 -0.00192 -0.00040 0.00260
K1 0.00027 0.00131 0.00009
K2 0.00143 0.00037 -0.00066
K3 0.00105 -0.00132 -0.00048
K4 0.00013 -0.00085 -0.00010
V1 0.00160 -0.00254 -0.00229
V2 0.02571 0.01835 -0.00756
V3 0.00127 -0.00117 0.00141
V4 -0.00059 -0.00036 0.00097
V5 0.00180 0.00010 -0.00032
V6 -0.00258 -0.00335 0.00277
V7 0.00068 0.00003 -0.00226
V8 -0.00233 -0.00018 -0.00128
V9 0.00114 0.00016 -0.00254
V10 -0.00332 0.03132 0.00975
V11 0.00149 -0.00101 0.00011
V12 -0.00109 0.00021 -0.00184
Rb1 -0.00110 -0.00091 0.00064
Rb2 0.00102 -0.00101 -0.00033
Rb3 -0.00042 0.00100 -0.00054
Rb4 0.00046 -0.00068 -0.00151
Tl1 0.00457 -0.00227 -0.00052
Tl2 0.00422 0.00240 0.00019
Tl3 -0.00286 0.00049 0.00208
Tl4 0.00331 -0.00030 0.00082

Cl8 moved by -0.00596 -0.01376 0.00000
Cl1 -0.00133 0.00069 -0.00011
Cl2 -0.00027 0.00092 -0.00030
Cl3 -0.00018 -0.00015 -0.00098
Cl4 -0.00363 -0.00065 0.00169
Cl5 0.00163 -0.00142 -0.00047
Cl6 -0.00094 0.00074 0.00129
Cl7 0.00181 -0.00145 0.00149
Cl8 0.03062 0.07129 -0.00364
Cl9 0.00105 0.00015 0.00129
Cl10 -0.00260 -0.00067 -0.00330
Cl11 0.00016 -0.00006 0.00353
Cl12 0.00078 0.00039 0.00288
Cl13 -0.00019 -0.00007 0.00116
Cl14 0.00090 -0.00034 0.00113
Cl15 0.00126 -0.00208 0.00222
Cl16 0.00136 -0.00334 0.00040
Cl17 0.00091 0.00009 0.00041
Cl18 -0.00170 0.00005 0.00080
Cl19 -0.00346 0.00093 0.00137
Cl20 -0.00469 -0.00394 -0.00057
Cl21 0.00005 -0.00021 0.00096
Cl22 -0.00155 0.00002 -0.00011
Cl23 0.00007 -0.00168 -0.00189
Cl24 -0.00399 -0.00048 0.00198
Cl25 0.00070 0.00017 -0.00005
Cl26 -0.00119 0.00016 -0.00017
Cl27 -0.00695 0.00035 -0.00210
Cl28 0.00024 0.00342 0.00037
Cl29 0.00249 -0.00046 -0.00069
Cl30 -0.00217 0.00254 0.00067
Cl31 0.00315 -0.00546 0.00068
Cl32 -0.00358 -0.00268 -0.00143
Cl33 0.00030 -0.00032 0.00125
Cl34 -0.00067 0.00195 -0.00086
Cl35 0.00002 -0.00250 -0.00770
Cl36 -0.00190 0.00148 0.00217
K1 -0.00035 -0.00150 0.00002
K2 0.00090 -0.00108 -0.00051
K3 0.00089 -0.00024 0.00044
K4 0.00006 -0.00038 0.00005
V1 0.00056 0.00269 -0.00290
V2 -0.02608 -0.01896 0.00919
V3 0.00125 -0.00091 0.00245
V4 -0.00060 -0.00024 0.00055
V5 0.00176 -0.00274 -0.00026
V6 -0.00011 0.00322 0.00260
V7 0.00098 0.00059 -0.00352
V8 -0.00195 -0.00008 -0.00158
V9 0.00287 -0.00115 -0.00205
V10 0.00507 -0.03022 -0.00673
V11 0.00111 -0.00180 0.00037
V12 -0.00141 -0.00001 -0.00115
Rb1 -0.00021 0.00188 0.00055
Rb2 0.00000 0.00097 -0.00112
Rb3 0.00000 0.00020 0.00003
Rb4 0.00207 -0.00022 -0.00055
Tl1 0.00424 -0.00179 -0.00169
Tl2 0.00227 -0.00229 0.00203
Tl3 -0.00144 0.00117 0.00057
Tl4 0.00164 -0.00449 -0.00021

Cl8 moved by 0.00156 0.00348 0.01451
Cl1 -0.00134 0.00093 0.00023
Cl2 -0.00035 0.00081 0.00043
Cl3 -0.00030 0.00078 -0.00142
Cl4 -0.00109 0.00030 -0.00068
Cl5 0.00180 -0.00127 -0.00004
Cl6 -0.00087 0.00081 0.00165
Cl7 0.00188 -0.00072 0.00102
Cl8 0.00719 -0.02479 -0.04664
Cl9 0.00106 0.00017 0.00160
Cl10 -0.00022 0.00003 -0.00111
Cl11 -0.00216 -0.00210 0.00236
Cl12 -0.00180 0.00388 0.00252
Cl13 -0.00023 -0.00015 0.00115
Cl14 0.00086 -0.00020 0.00131
Cl15 -0.00110 -0.00107 -0.00115
Cl16 -0.00022 0.00194 -0.00028
Cl17 0.00096 0.00004 0.00078
Cl18 -0.00162 0.00010 0.00116
Cl19 0.00200 0.00056 -0.00058
Cl20 -0.00136 0.00109 -0.00152
Cl21 -0.00030 0.00007 0.00157
Cl22 -0.00157 0.00028 -0.00017
Cl23 0.00035 -0.00073 -0.00203
Cl24 -0.00408 -0.00062 0.00150
Cl25 0.00021 0.00018 0.00228
Cl26 -0.00108 0.00014 0.00059
Cl27 0.00197 0.00099 -0.00050
Cl28 -0.00737 0.00176 0.00129
Cl29 0.00267 -0.00070 0.00017
Cl30 -0.00214 0.00236 0.00115
Cl31 -0.00028 -0.00025 0.00051
Cl32 -0.00064 0.00303 -0.00278
Cl33 0.00044 -0.00053 0.00198
Cl34 -0.00118 0.00100 -0.00062
Cl35 0.00031 0.00387 0.00388
Cl36 -0.00219 0.00048 0.00193
K1 0.00195 -0.00052 0.00410
K2 0.00166 -0.00033 -0.00161
K3 0.00114 -0.00126 -0.00073
K4 0.00011 -0.00064 -0.00035
V1 0.00154 -0.00038 -0.00091
V2 -0.00113 0.00176 0.01036
V3 0.00129 -0.00124 0.00066
V4 -0.00054 -0.00019 -0.00003
V5 0.00197 -0.00105 0.00192
V6 -0.00178 -0.00085 0.00346
V7 0.00092 0.00040 -0.00376
V8 -0.00199 -0.00023 -0.00232
V9 0.00196 -0.00075 -0.00080
V10 -0.00348 0.01608 0.01547
V11 0.00129 -0.00133 -0.00088
V12 -0.00110 -0.00008 -0.00266
Rb1 -0.00087 0.00018 0.00110
Rb2 0.00047 0.00017 -0.00044
Rb3 -0.00028 0.00066 -0.00071
Rb4 0.00078 -0.00082 -0.00103
Tl1 0.00442 -0.00209 -0.00161
Tl2 0.00191 -0.00155 0.00486
Tl3 -0.00159 0.00102 0.00055
Tl4 0.00313 0.00056 0.00381

Cl8 moved by -0.00156 -0.00348 -0.01451
Cl1 -0.00121 0.00083 -0.00054
Cl2 -0.00034 0.00081 -0.00087
Cl3 -0.00001 0.00031 -0.00043
Cl4 -0.00055 0.00093 0.00254
Cl5 0.00150 -0.00125 -0.00114
Cl6 -0.00091 0.00087 0.00059
Cl7 0.00163 -0.00117 0.00218
Cl8 -0.01153 0.02464 0.04228
Cl9 0.00131 0.00047 0.00081
Cl10 -0.00296 -0.00070 -0.00372
Cl11 0.00485 0.00455 -0.00647
Cl12 0.00111 0.00023 0.00302
Cl13 0.00012 -0.00029 -0.00063
Cl14 0.00096 -0.00007 0.00046
Cl15 -0.00237 0.00378 0.00141
Cl16 0.00082 -0.00210 0.00227
Cl17 0.00077 0.00038 -0.00035
Cl18 -0.00181 0.00012 0.00031
Cl19 0.00028 0.00096 0.00188
Cl20 -0.00376 -0.00017 0.00063
Cl21 0.00021 -0.00033 0.00050
Cl22 -0.00249 0.00172 -0.00178
Cl23 0.00022 -0.00122 -0.00174
Cl24 -0.00062 -0.00027 0.00231
Cl25 0.00076 0.00001 -0.00048
Cl26 -0.00117 0.00000 -0.00058
Cl27 -0.00696 -0.00120 0.00002
Cl28 0.00537 -0.00162 -0.00040
Cl29 0.00233 -0.00060 -0.00108
Cl30 -0.00222 0.00239 0.00034
Cl31 0.00147 -0.00273 0.00212
Cl32 -0.00313 0.00087 -0.00041
Cl33 0.00037 -0.00060 0.00067
Cl34 -0.00086 0.00134 -0.00114
Cl35 0.00019 -0.00600 -0.00894
Cl36 -0.00163 0.00061 0.00284
K1 -0.00184 0.00024 -0.00377
K2 0.00067 -0.00037 0.00044
K3 0.00081 -0.00030 0.00070
K4 0.00007 -0.00059 0.00030
V1 0.00062 0.00053 -0.00430
V2 0.00283 -0.00141 -0.00956
V3 0.00123 -0.00083 0.00321
V4 -0.00065 -0.00041 0.00155
V5 0.00157 -0.00158 -0.00251
V6 -0.00092 0.00073 0.00192
V7 0.00075 0.00021 -0.00201
V8 -0.00229 -0.00003 -0.00053
V9 0.00204 -0.00024 -0.00382
V10 0.00566 -0.01618 -0.01302
V11 0.00131 -0.00148 0.00136
V12 -0.00142 0.00028 -0.00032
Rb1 -0.00043 0.00080 0.00009
Rb2 0.00056 -0.00021 -0.00100
Rb3 -0.00014 0.00053 0.00019
Rb4 0.00175 -0.00008 -0.00102
Tl1 0.00439 -0.00196 -0.00061
Tl2 0.00460 0.00169 -0.00261
Tl3 -0.00271 0.00065 0.00211
Tl4 0.00182 -0.00549 -0.00331

Cl9 moved by 0.01500 0.00007 0.00000
Cl1 -0.00108 0.00022 -0.00255
Cl2 0.00083 -0.00272 -0.00288
Cl3 -0.00026 0.00052 -0.00110
Cl4 0.00051 0.00132 -0.00105
Cl5 0.00373 -0.00028 0.00183
Cl6 -0.00221 0.00150 0.00358
Cl7 0.00160 -0.00059 0.00190
Cl8 -0.00193 0.00032 -0.00224
Cl9 -0.04849 0.00051 0.01623
Cl10 -0.00133 -0.00034 -0.00241
Cl11 0.00529 0.00182 -0.00475
Cl12 -0.00045 0.00206 0.00272
Cl13 0.00020 -0.00009 0.00003
Cl14 0.00673 0.00102 -0.00328
Cl15 -0.00183 0.00137 -0.00001
Cl16 0.00015 -0.00073 0.00018
Cl17 0.00137 -0.00021 0.00075
Cl18 -0.00263 0.00121 0.00034
Cl19 0.00101 0.00082 0.00066
Cl20 -0.00208 0.00019 -0.00044
Cl21 -0.00005 0.00165 0.00096
Cl22 -0.00192 0.00089 -0.00106
Cl23 0.00130 -0.00159 -0.00269
Cl24 -0.00241 -0.00037 0.00181
Cl25 0.00040 -0.00001 0.00079
Cl26 -0.00097 0.00017 0.00008
Cl27 -0.00248 0.00003 -0.00045
Cl28 -0.00103 0.00022 0.00037
Cl29 0.00262 -0.00096 -0.00038
Cl30 -0.00224 0.00274 0.00072
Cl31 0.00023 -0.00154 0.00162
Cl32 -0.00180 0.00183 -0.00177
Cl33 -0.00027 0.00191 0.00151
Cl34 -0.00103 0.00113 -0.00084
Cl35 0.00052 -0.00150 -0.00271
Cl36 -0.00199 0.00056 0.00228
K1 0.00126 -0.00180 0.00100
K2 0.00067 -0.00148 -0.00066
K3 0.00364 -0.00443 0.00063
K4 0.00018 -0.00068 -0.00017
V1 0.00151 -0.00013 -0.00247
V2 0.00054 -0.00009 0.00097
V3 -0.00019 -0.00084 0.00277
V4 0.01689 -0.00407 -0.01733
V5 0.00195 -0.00160 -0.00012
V6 -0.00166 0.00029 0.00357
V7 -0.00073 0.00116 -0.00226
V8 -0.00235 -0.00147 -0.00080
V9 0.00261 -0.00054 -0.00180
V10 0.00112 -0.00030 0.00122
V11 0.00101 -0.00100 0.00014
V12 0.00002 0.00011 -0.00189
Rb1 -0.00077 0.00052 0.00080
Rb2 0.00940 0.00439 0.00498
Rb3 -0.00017 0.00048 -0.00011
Rb4 0.00102 -0.00073 -0.00100
Tl1 0.00477 -0.00198 -0.00109
Tl2 0.00315 0.00003 0.00133
Tl3 0.00573 0.00335 0.00410
Tl4 0.00240 -0.00228 0.00039

Cl9 moved by -0.01500 -0.00007 0.00000
Cl1 -0.00144 0.00153 0.00224
Cl2 -0.00151 0.00435 0.00247
Cl3 -0.00005 0.00057 -0.00076
Cl4 -0.00214 -0.00009 0.00286
Cl5 -0.00039 -0.00221 -0.00295
Cl6 0.00042 0.00017 -0.00135
Cl7 0.00191 -0.00130 0.00129
Cl8 -0.00240 0.00021 -0.00191
Cl9 0.05071 0.00009 -0.01427
Cl10 -0.00181 -0.00033 -0.00239
Cl11 -0.00249 0.00072 0.00052
Cl12 -0.00027 0.00209 0.00281
Cl13 -0.00031 -0.00036 0.00049
Cl14 -0.00503 -0.00132 0.00519
Cl15 -0.00165 0.00136 0.00024
Cl16 0.00044 0.00059 0.00184
Cl17 0.00036 0.00061 -0.00031
Cl18 -0.00078 -0.00095 0.00109
Cl19 0.00127 0.00071 0.00063
Cl20 -0.00303 0.00071 -0.00047
Cl21 -0.00003 -0.00189 0.00112
Cl22 -0.00214 0.00111 -0.00088
Cl23 -0.00073 -0.00037 -0.00107
Cl24 -0.00231 -0.00051 0.00198
Cl25 0.00056 0.00020 0.00103
Cl26 -0.00128 -0.00004 -0.00005
Cl27 -0.00244 -0.00022 -0.00005
Cl28 -0.00096 -0.00008 0.00055
Cl29 0.00238 -0.00033 -0.00052
Cl30 -0.00212 0.00202 0.00077
Cl31 0.00097 -0.00146 0.00098
Cl32 -0.00195 0.00209 -0.00143
Cl33 0.00105 -0.00302 0.00115
Cl34 -0.00102 0.00121 -0.00092
Cl35 -0.00002 -0.00079 -0.00251
Cl36 -0.00184 0.00052 0.00248
K1 -0.00135 0.00166 -0.00093
K2 0.00166 0.00074 -0.00052
K3 -0.00164 0.00272 -0.00064
K4 0.00001 -0.00056 0.00012
V1 0.00064 0.00027 -0.00272
V2 0.00105 0.00041 -0.00007
V3 0.00269 -0.00124 0.00109
V4 -0.01816 0.00360 0.01949
V5 0.00161 -0.00104 -0.00043
V6 -0.00103 -0.00041 0.00182
V7 0.00238 -0.00054 -0.00355
V8 -0.00195 0.00122 -0.00206
V9 0.00140 -0.00044 -0.00279
V10 0.00128 -0.00063 0.00105
V11 0.00159 -0.00180 0.00033
V12 -0.00252 0.00010 -0.00110
Rb1 -0.00054 0.00045 0.00040
Rb2 -0.00883 -0.00465 -0.00680
Rb3 -0.00025 0.00071 -0.00040
Rb4 0.00151 -0.00017 -0.00107
Tl1 0.00405 -0.00208 -0.00112
Tl2 0.00329 0.00005 0.00101
Tl3 -0.00936 -0.00150 -0.00131
Tl4 0.00255 -0.00245 0.00032

Cl9 moved by 0.00596 0.01376 0.00000
Cl1 -0.00167 -0.00062 -0.00025
Cl2 -0.00242 0.00277 0.00287
Cl3 -0.00021 0.00038 -0.00087
Cl4 0.00017 0.00074 -0.00038
Cl5 0.00245 -0.00097 0.00059
Cl6 -0.00066 0.00166 0.00468
Cl7 0.00173 -0.00065 0.00188
Cl8 -0.00223 0.00052 -0.00232
Cl9 -0.01823 -0.03537 -0.00074
Cl10 -0.00156 -0.00028 -0.00215
Cl11 0.00266 0.00148 -0.00361
Cl12 -0.00031 0.00194 0.00291
Cl13 0.00022 -0.00017 0.00002
Cl14 0.00421 -0.00041 -0.00184
Cl15 -0.00173 0.00152 0.00021
Cl16 -0.00020 0.00092 0.00252
Cl17 0.00080 -0.00033 0.00033
Cl18 -0.00085 0.00150 -0.00367
Cl19 0.00129 0.00094 0.00041
Cl20 -0.00232 0.00007 -0.00032
Cl21 0.00167 0.00357 0.00067
Cl22 -0.00210 0.00087 -0.00100
Cl23 0.00047 -0.00165 -0.00228
Cl24 -0.00237 -0.00041 0.00186
Cl25 0.00043 0.00038 0.00112
Cl26 -0.00097 0.00058 -0.00003
Cl27 -0.00247 -0.00002 -0.00038
Cl28 -0.00096 0.00036 0.00040
Cl29 0.00236 -0.00003 -0.00060
Cl30 -0.00194 0.00310 0.00073
Cl31 0.00045 -0.00189 0.00135
Cl32 -0.00198 0.00204 -0.00155
Cl33 0.00253 0.00420 0.00177
Cl34 -0.00102 0.00116 -0.00089
Cl35 -0.00010 -0.00047 -0.00246
Cl36 -0.00193 0.00057 0.00233
K1 -0.00154 0.00517 -0.00273
K2 0.00097 -0.00156 -0.00055
K3 -0.00060 0.00397 -0.00106
K4 0.00006 -0.00070 -0.00030
V1 0.00098 0.00034 -0.00317
V2 0.00079 0.00003 0.00099
V3 0.00123 -0.00121 0.00105
V4 0.00255 0.00789 0.00086
V5 0.00171 -0.00173 -0.00021
V6 -0.00106 0.00057 0.00254
V7 0.00043 0.00128 -0.00243
V8 -0.00339 -0.00115 -0.00030
V9 0.00222 -0.00034 -0.00193
V10 0.00133 -0.00124 0.00112
V11 0.00124 -0.00163 0.00036
V12 -0.00127 -0.00136 -0.00270
Rb1 -0.00070 0.00052 0.00051
Rb2 0.00751 0.00400 0.00388
Rb3 -0.00016 0.00037 -0.00004
Rb4 0.00099 -0.00128 -0.00100
Tl1 0.00465 -0.00160 -0.00106
Tl2 0.00321 -0.00004 0.00130
Tl3 0.00319 0.00403 0.00326
Tl4 0.00244 -0.00231 0.00028

Cl9 moved by -0.00596 -0.01376 0.00000
Cl1 -0.00087 0.00238 -0.00008
Cl2 0.00170 -0.00114 -0.00327
Cl3 -0.00010 0.00071 -0.00099
Cl4 -0.00181 0.00047 0.00222
Cl5 0.00086 -0.00154 -0.00176
Cl6 -0.00113 0.00001 -0.00238
Cl7 0.00178 -0.00124 0.00131
Cl8 -0.00211 0.00000 -0.00183
Cl9 0.02046 0.03608 0.00360
Cl10 -0.00158 -0.00040 -0.00266
Cl11 0.00010 0.00104 -0.00056
Cl12 -0.00042 0.00221 0.00262
Cl13 -0.00033 -0.00028 0.00050
Cl14 -0.00243 0.00016 0.00365
Cl15 -0.00175 0.00121 0.00002
Cl16 0.00081 -0.00107 -0.00054
Cl17 0.00094 0.00074 0.00010
Cl18 -0.00257 -0.00128 0.00522
Cl19 0.00100 0.00059 0.00088
Cl20 -0.00280 0.00084 -0.00059
Cl21 -0.00181 -0.00394 0.00143
Cl22 -0.00196 0.00113 -0.00095
Cl23 0.00009 -0.00031 -0.00148
Cl24 -0.00235 -0.00047 0.00193
Cl25 0.00053 -0.00018 0.00070
Cl26 -0.00128 -0.00045 0.00006
Cl27 -0.00245 -0.00018 -0.00011
Cl28 -0.00103 -0.00022 0.00052
Cl29 0.00264 -0.00126 -0.00030
Cl30 -0.00241 0.00166 0.00077
Cl31 0.00075 -0.00111 0.00125
Cl32 -0.00177 0.00188 -0.00165
Cl33 -0.00165 -0.00515 0.00090
Cl34 -0.00102 0.00118 -0.00087
Cl35 0.00060 -0.00182 -0.00275
Cl36 -0.00190 0.00050 0.00243
K1 0.00135 -0.00520 0.00269
K2 0.00136 0.00086 -0.00063
K3 0.00269 -0.00572 0.00107
K4 0.00012 -0.00053 0.00026
V1 0.00117 -0.00019 -0.00202
V2 0.00079 0.00031 -0.00011
V3 0.00128 -0.00086 0.00281
V4 -0.00360 -0.00855 0.00036
V5 0.00185 -0.00092 -0.00034
V6 -0.00164 -0.00070 0.00284
V7 0.00122 -0.00067 -0.00336
V8 -0.00088 0.00088 -0.00258
V9 0.00178 -0.00064 -0.00267
V10 0.00106 0.00032 0.00115
V11 0.00136 -0.00118 0.00012
V12 -0.00123 0.00157 -0.00032
Rb1 -0.00061 0.00045 0.00069
Rb2 -0.00675 -0.00408 -0.00554
Rb3 -0.00026 0.00083 -0.00047
Rb4 0.00155 0.00037 -0.00105
Tl1 0.00416 -0.00246 -0.00115
Tl2 0.00323 0.00012 0.00104
Tl3 -0.00725 -0.00236 -0.00057
Tl4 0.00251 -0.00241 0.00044

Cl9 moved by 0.00156 0.00348 0.01451
Cl1 -0.00381 0.00154 0.00273
Cl2 -0.00189 0.00441 0.00054
Cl3 -0.00024 0.00057 -0.00032
Cl4 -0.00319 -0.00050 0.00289
Cl5 0.00151 -0.00111 -0.00059
Cl6 0.00182 0.00464 0.00634
Cl7 0.00180 -0.00044 0.00216
Cl8 -0.00224 0.00027 -0.00172
Cl9 0.01193 -0.01767 -0.07979
Cl10 -0.00160 -0.00008 -0.00153
Cl11 0.00296 0.00124 -0.00366
Cl12 -0.00025 0.00229 0.00395
Cl13 -0.00025 -0.00047 0.00051
Cl14 -0.00099 -0.00160 0.00004
Cl15 -0.00165 0.00160 0.00088
Cl16 -0.00055 0.00260 0.00380
Cl17 0.00072 0.00017 0.00004
Cl18 -0.00279 -0.00414 0.00446
Cl19 0.00104 0.00044 0.00108
Cl20 -0.00265 0.00030 0.00014
Cl21 0.00061 0.00102 -0.00058
Cl22 -0.00208 0.00088 -0.00022
Cl23 0.00040 -0.00125 -0.00287
Cl24 -0.00246 -0.00058 0.00281
Cl25 0.00044 0.00050 0.00131
Cl26 -0.00118 0.00021 -0.00040
Cl27 -0.00256 -0.00031 0.00027
Cl28 -0.00090 0.00007 0.00045
Cl29 0.00246 -0.00037 -0.00053
Cl30 -0.00209 0.00256 0.00055
Cl31 0.00053 -0.00151 0.00296
Cl32 -0.00218 0.00229 -0.00122
Cl33 0.00075 0.00026 -0.00010
Cl34 -0.00076 0.00091 -0.00023
Cl35 0.00028 -0.00113 -0.00329
Cl36 -0.00185 0.00042 0.00320
K1 0.00036 -0.00116 0.00235
K2 0.00125 -0.00077 0.00024
K3 0.00144 -0.00161 0.00198
K4 -0.00006 -0.00091 -0.00098
V1 0.00077 -0.00032 -0.00447
V2 0.00164 0.00082 0.00053
V3 0.00185 -0.00221 0.00104
V4 -0.02044 0.00995 0.05606
V5 0.00175 -0.00141 -0.00102
V6 -0.00023 -0.00052 0.00185
V7 0.00183 0.00083 -0.00327
V8 -0.00156 0.00107 0.00010
V9 0.00219 0.00006 -0.00375
V10 0.00147 -0.00163 0.00102
V11 0.00134 -0.00138 0.00006
V12 -0.00173 -0.00179 -0.00063
Rb1 -0.00064 0.00040 -0.00049
Rb2 0.00732 0.00353 0.00496
Rb3 -0.00018 0.00084 -0.00103
Rb4 0.00120 -0.00080 -0.00055
Tl1 0.00403 -0.00173 -0.00289
Tl2 0.00311 0.00023 0.00013
Tl3 0.00207 0.00273 0.00566
Tl4 0.00213 -0.00223 -0.00099

Cl9 moved by -0.00156 -0.00348 -0.01451
Cl1 0.00120 0.00024 -0.00302
Cl2 0.00120 -0.00276 -0.00100
Cl3 -0.00006 0.00051 -0.00154
Cl4 0.00158 0.00173 -0.00107
Cl5 0.00178 -0.00142 -0.00062
Cl6 -0.00357 -0.00287 -0.00394
Cl7 0.00171 -0.00145 0.00103
Cl8 -0.00209 0.00026 -0.00242
Cl9 -0.00752 0.01778 0.07900
Cl10 -0.00155 -0.00060 -0.00328
Cl11 -0.00022 0.00128 -0.00049
Cl12 -0.00046 0.00186 0.00157
Cl13 0.00014 0.00002 0.00000
Cl14 0.00283 0.00132 0.00170
Cl15 -0.00182 0.00112 -0.00065
Cl16 0.00118 -0.00283 -0.00187
Cl17 0.00103 0.00024 0.00037
Cl18 -0.00067 0.00433 -0.00294
Cl19 0.00124 0.00109 0.00022
Cl20 -0.00246 0.00061 -0.00105
Cl21 -0.00069 -0.00126 0.00267
Cl22 -0.00199 0.00112 -0.00174
Cl23 0.00015 -0.00070 -0.00087
Cl24 -0.00226 -0.00031 0.00098
Cl25 0.00051 -0.00030 0.00051
Cl26 -0.00107 -0.00009 0.00042
Cl27 -0.00236 0.00012 -0.00075
Cl28 -0.00109 0.00007 0.00047
Cl29 0.00254 -0.00093 -0.00037
Cl30 -0.00227 0.00220 0.00095
Cl31 0.00066 -0.00149 -0.00041
Cl32 -0.00156 0.00163 -0.00197
Cl33 0.00005 -0.00141 0.00275
Cl34 -0.00127 0.00144 -0.00153
Cl35 0.00022 -0.00116 -0.00191
Cl36 -0.00197 0.00066 0.00156
K1 -0.00047 0.00102 -0.00226
K2 0.00109 0.00006 -0.00142
K3 0.00050 0.00008 -0.00204
K4 0.00024 -0.00032 0.00093
V1 0.00139 0.00047 -0.00072
V2 -0.00007 -0.00050 0.00035
V3 0.00067 0.00011 0.00283
V4 0.01750 -0.00996 -0.05114
V5 0.00181 -0.00123 0.00046
V6 -0.00248 0.00040 0.00353
V7 -0.00016 -0.00020 -0.00249
V8 -0.00272 -0.00133 -0.00295
V9 0.00181 -0.00105 -0.00084
V10 0.00092 0.00072 0.00124
V11 0.00127 -0.00143 0.00043
V12 -0.00077 0.00199 -0.00235
Rb1 -0.00066 0.00057 0.00168
Rb2 -0.00665 -0.00370 -0.00658
Rb3 -0.00024 0.00036 0.00052
Rb4 0.00133 -0.00010 -0.00152
Tl1 0.00478 -0.00232 0.00068
Tl2 0.00333 -0.00015 0.00221
Tl3 -0.00629 -0.00106 -0.00305
Tl4 0.00282 -0.00250 0.00171

Cl10 moved by 0.01500 0.00007 0.00000
Cl1 -0.00055 -0.00199 -0.00217
Cl2 -0.00053 0.00025 -0.00235
Cl3 0.00128 0.00124 -0.00310
Cl4 -0.00084 0.00056 0.00081
Cl5 0.00066 0.00037 0.00307
Cl6 -0.00033 0.00086 0.00148
Cl7 0.00187 -0.00105 0.00157
Cl8 -0.00255 0.00156 -0.00092
Cl9 0.00143 0.00023 0.00118
Cl10 -0.04732 0.00754 0.01605
Cl11 0.00120 0.00124 -0.00204
Cl12 0.00055 0.00178 0.00249
Cl13 0.00014 -0.00012 0.00028
Cl14 0.00075 -0.00022 0.00088
Cl15 -0.00177 0.00141 0.00002
Cl16 0.00038 0.00004 0.00085
Cl17 0.00090 0.00048 0.00022
Cl18 -0.00164 -0.00040 0.00104
Cl19 0.00133 0.00073 0.00049
Cl20 -0.00307 0.00026 -0.00044
Cl21 -0.00005 -0.00017 0.00118
Cl22 -0.00189 0.00343 -0.00088
Cl23 0.00017 -0.00089 -0.00191
Cl24 -0.00192 -0.00089 0.00149
Cl25 0.00546 0.00131 -0.00322
Cl26 -0.00089 0.00023 -0.00013
Cl27 -0.00244 -0.00087 -0.00128
Cl28 -0.00117 0.00005 0.00035
Cl29 0.00151 0.00010 -0.00060
Cl30 -0.00121 0.00217 0.00143
Cl31 0.00182 -0.00214 0.00213
Cl32 -0.00197 0.00212 -0.00156
Cl33 0.00062 -0.00063 0.00125
Cl34 -0.00116 0.00297 -0.00112
Cl35 0.00020 -0.00101 -0.00255
Cl36 0.00162 0.00025 0.00117
K1 -0.00019 -0.00010 0.00008
K2 0.00139 -0.00030 -0.00080
K3 0.00101 -0.00086 -0.00002
K4 0.00722 0.00147 0.00147
V1 0.00017 0.00013 -0.00252
V2 0.00155 0.00016 0.00061
V3 0.02106 -0.00582 -0.02071
V4 -0.00118 0.00022 0.00127
V5 0.00168 -0.00091 -0.00006
V6 -0.00080 -0.00018 0.00331
V7 0.00192 -0.00013 -0.00323
V8 -0.00243 0.00030 -0.00167
V9 0.00089 -0.00005 -0.00150
V10 0.00143 -0.00104 0.00125
V11 0.00133 -0.00264 0.00079
V12 -0.00253 0.00024 -0.00057
Rb1 0.00125 -0.00404 0.00357
Rb2 0.00056 0.00009 -0.00082
Rb3 0.00288 -0.00475 0.00089
Rb4 0.00121 -0.00049 -0.00100
Tl1 0.00400 -0.00214 -0.00109
Tl2 0.00276 -0.00080 0.00154
Tl3 -0.00234 0.00074 0.00107
Tl4 0.00661 0.00007 0.00293

Cl10 moved by -0.01500 -0.00007 0.00000
Cl1 -0.00201 0.00375 0.00184
Cl2 -0.00018 0.00137 0.00191
Cl3 -0.00161 -0.00018 0.00128
Cl4 -0.00082 0.00065 0.00106
Cl5 0.00267 -0.00288 -0.00423
Cl6 -0.00145 0.00081 0.00076
Cl7 0.00164 -0.00084 0.00162
Cl8 -0.00179 -0.00101 -0.00321
Cl9 0.00095 0.00042 0.00124
Cl10 0.04447 -0.00814 -0.02023
Cl11 0.00155 0.00128 -0.00212
Cl12 -0.00128 0.00237 0.00305
Cl13 -0.00026 -0.00033 0.00023
Cl14 0.00106 -0.00005 0.00090
Cl15 -0.00170 0.00131 0.00022
Cl16 0.00022 -0.00019 0.00116
Cl17 0.00084 -0.00007 0.00021
Cl18 -0.00179 0.00062 0.00044
Cl19 0.00096 0.00081 0.00080
Cl20 -0.00204 0.00064 -0.00048
Cl21 -0.00004 -0.00008 0.00091
Cl22 -0.00215 -0.00144 -0.00107
Cl23 0.00040 -0.00106 -0.00184
Cl24 -0.00280 0.00001 0.00230
Cl25 -0.00437 -0.00109 0.00490
Cl26 -0.00137 -0.00009 0.00015
Cl27 -0.00247 0.00068 0.00079
Cl28 -0.00082 0.00009 0.00057
Cl29 0.00348 -0.00144 -0.00026
Cl30 -0.00314 0.00259 0.00005
Cl31 -0.00061 -0.00087 0.00047
Cl32 -0.00178 0.00180 -0.00163
Cl33 0.00019 -0.00051 0.00141
Cl34 -0.00089 -0.00063 -0.00065
Cl35 0.00031 -0.00128 -0.00266
Cl36 -0.00545 0.00084 0.00360
K1 0.00010 -0.00009 0.00003
K2 0.00093 -0.00041 -0.00039
K3 0.00094 -0.00070 -0.00002
K4 -0.00771 -0.00290 -0.00164
V1 0.00199 0.00003 -0.00268
V2 0.00004 0.00017 0.00026
V3 -0.01847 0.00362 0.02389
V4 0.00000 -0.00083 0.00023
V5 0.00188 -0.00173 -0.00050
V6 -0.00191 0.00006 0.00207
V7 -0.00026 0.00073 -0.00255
V8 -0.00184 -0.00056 -0.00120
V9 0.00310 -0.00094 -0.00311
V10 0.00097 0.00012 0.00102
V11 0.00129 -0.00016 -0.00031
V12 0.00004 -0.00003 -0.00242
Rb1 -0.00259 0.00497 -0.00234
Rb2 0.00046 -0.00012 -0.00063
Rb3 -0.00334 0.00612 -0.00143
Rb4 0.00132 -0.00042 -0.00106
Tl1 0.00481 -0.00191 -0.00112
Tl2 0.00368 0.00086 0.00081
Tl3 -0.00196 0.00093 0.00157
Tl4 -0.00137 -0.00466 -0.00200

Cl10 moved by 0.00596 0.01376 0.00000
Cl1 -0.00327 0.00295 0.00267
Cl2 -0.00101 -0.00058 -0.00010
Cl3 0.00084 0.00066 -0.00233
Cl4 -0.00079 0.00044 0.00108
Cl5 0.00217 0.00040 0.00411
Cl6 -0.00078 0.00076 0.00127
Cl7 0.00154 -0.00078 0.00138
Cl8 -0.00233 0.00111 -0.00135
Cl9 0.00128 0.00035 0.00143
Cl10 -0.01228 -0.03955 0.00022
Cl11 0.00134 0.00118 -0.00182
Cl12 -0.00013 0.00159 0.00240
Cl13 -0.00001 0.00031 0.00014
Cl14 0.00081 0.00019 0.00112
Cl15 -0.00171 0.00156 0.00005
Cl16 0.00036 -0.00002 0.00091
Cl17 0.00111 0.00083 0.00023
Cl18 -0.00180 0.00069 0.00063
Cl19 0.00113 0.00089 0.00071
Cl20 -0.00289 -0.00004 -0.00043
Cl21 -0.00009 -0.00008 0.00104
Cl22 -0.00035 0.00522 -0.00094
Cl23 0.00021 -0.00085 -0.00182
Cl24 -0.00246 0.00030 0.00200
Cl25 0.00315 -0.00018 -0.00175
Cl26 -0.00091 0.00012 -0.00017
Cl27 -0.00275 0.00062 0.00083
Cl28 -0.00104 0.00018 0.00055
Cl29 0.00319 0.00025 -0.00419
Cl30 -0.00209 0.00207 0.00069
Cl31 0.00142 -0.00214 0.00209
Cl32 -0.00166 0.00229 -0.00177
Cl33 0.00043 -0.00070 0.00131
Cl34 0.00082 0.00505 -0.00090
Cl35 0.00028 -0.00109 -0.00260
Cl36 -0.00025 0.00056 0.00204
K1 -0.00010 -0.00009 -0.00019
K2 0.00128 0.00002 -0.00071
K3 0.00099 -0.00104 0.00013
K4 0.00507 0.00186 0.00117
V1 0.00070 0.00022 -0.00236
V2 0.00090 0.00047 -0.00008
V3 0.00505 0.00685 0.00154
V4 -0.00019 -0.00042 -0.00017
V5 0.00186 -0.00190 -0.00027
V6 -0.00114 0.00006 0.00309
V7 0.00078 -0.00150 -0.00391
V8 -0.00213 -0.00039 -0.00130
V9 0.00165 0.00015 -0.00256
V10 0.00116 -0.00103 0.00117
V11 0.00037 -0.00231 0.00123
V12 -0.00139 0.00076 -0.00086
Rb1 -0.00290 0.00783 -0.00410
Rb2 0.00057 0.00005 -0.00087
Rb3 -0.00472 0.00958 -0.00206
Rb4 0.00126 -0.00052 -0.00099
Tl1 0.00403 -0.00309 -0.00098
Tl2 0.00282 -0.00140 0.00128
Tl3 -0.00238 0.00065 0.00083
Tl4 0.00503 0.00066 0.00217

Cl10 moved by -0.00596 -0.01376 0.00000
Cl1 0.00075 -0.00120 -0.00301
Cl2 0.00031 0.00220 -0.00032
Cl3 -0.00116 0.00042 0.00049
Cl4 -0.00087 0.00077 0.00078
Cl5 0.00113 -0.00291 -0.00534
Cl6 -0.00100 0.00092 0.00097
Cl7 0.00197 -0.00111 0.00182
Cl8 -0.00201 -0.00058 -0.00279
Cl9 0.00110 0.00030 0.00099
Cl10 0.00942 0.03879 -0.00545
Cl11 0.00141 0.00134 -0.00234
Cl12 -0.00059 0.00257 0.00312
Cl13 -0.00010 -0.00076 0.00037
Cl14 0.00101 -0.00046 0.00066
Cl15 -0.00177 0.00117 0.00018
Cl16 0.00024 -0.00013 0.00110
Cl17 0.00063 -0.00042 0.00020
Cl18 -0.00162 -0.00047 0.00085
Cl19 0.00116 0.00064 0.00059
Cl20 -0.00223 0.00095 -0.00048
Cl21 0.00000 -0.00018 0.00105
Cl22 -0.00376 -0.00335 -0.00102
Cl23 0.00036 -0.00110 -0.00193
Cl24 -0.00225 -0.00119 0.00179
Cl25 -0.00215 0.00036 0.00352
Cl26 -0.00134 0.00001 0.00019
Cl27 -0.00217 -0.00081 -0.00130
Cl28 -0.00095 -0.00004 0.00037
Cl29 0.00181 -0.00155 0.00323
Cl30 -0.00227 0.00268 0.00080
Cl31 -0.00022 -0.00086 0.00051
Cl32 -0.00210 0.00164 -0.00142
Cl33 0.00037 -0.00043 0.00135
Cl34 -0.00280 -0.00257 -0.00086
Cl35 0.00023 -0.00119 -0.00261
Cl36 -0.00356 0.00051 0.00272
K1 0.00001 -0.00010 0.00029
K2 0.00105 -0.00072 -0.00048
K3 0.00096 -0.00052 -0.00017
K4 -0.00514 -0.00311 -0.00126
V1 0.00146 -0.00007 -0.00283
V2 0.00068 -0.00014 0.00096
V3 -0.00267 -0.00887 0.00263
V4 -0.00099 -0.00019 0.00168
V5 0.00170 -0.00074 -0.00029
V6 -0.00155 -0.00018 0.00228
V7 0.00088 0.00211 -0.00185
V8 -0.00215 0.00014 -0.00156
V9 0.00235 -0.00113 -0.00204
V10 0.00124 0.00010 0.00109
V11 0.00223 -0.00049 -0.00074
V12 -0.00111 -0.00056 -0.00214
Rb1 0.00173 -0.00706 0.00550
Rb2 0.00045 -0.00008 -0.00058
Rb3 0.00408 -0.00813 0.00149
Rb4 0.00127 -0.00038 -0.00107
Tl1 0.00480 -0.00097 -0.00123
Tl2 0.00361 0.00148 0.00105
Tl3 -0.00191 0.00101 0.00181
Tl4 0.00006 -0.00535 -0.00135

Cl10 moved by 0.00156 0.00348 0.01451
Cl1 -0.00278 0.00457 0.00044
Cl2 -0.00305 0.00158 0.00282
Cl3 -0.00187 -0.00055 0.00104
Cl4 -0.00074 0.00059 0.00186
Cl5 0.00453 0.00389 0.00586
Cl6 -0.00112 0.00126 0.00092
Cl7 0.00172 -0.00103 0.00191
Cl8 -0.00234 0.00149 -0.00080
Cl9 0.00120 0.00060 0.00207
Cl10 0.01210 -0.01444 -0.07914
Cl11 0.00145 0.00124 -0.00073
Cl12 0.00014 0.00131 0.00170
Cl13 -0.00010 -0.00004 -0.00039
Cl14 0.00090 0.00032 0.00120
Cl15 -0.00167 0.00134 -0.00003
Cl16 0.00028 -0.00029 0.00160
Cl17 0.00108 0.00023 -0.00006
Cl18 -0.00188 0.00034 0.00048
Cl19 0.00091 0.00112 0.00100
Cl20 -0.00269 0.00045 0.00035
Cl21 -0.00002 -0.00021 0.00170
Cl22 -0.00163 0.00207 -0.00264
Cl23 0.00023 -0.00079 -0.00070
Cl24 -0.00193 -0.00055 0.00103
Cl25 -0.00170 -0.00141 -0.00021
Cl26 -0.00129 -0.00023 0.00019
Cl27 -0.00302 0.00224 0.00219
Cl28 -0.00099 0.00027 0.00108
Cl29 0.00128 -0.00509 0.00308
Cl30 -0.00207 0.00193 0.00078
Cl31 0.00118 -0.00203 0.00262
Cl32 -0.00203 0.00178 -0.00116
Cl33 0.00017 -0.00060 0.00213
Cl34 -0.00078 0.00253 -0.00281
Cl35 0.00036 -0.00123 -0.00145
Cl36 0.00061 0.00116 0.00123
K1 -0.00008 -0.00018 -0.00133
K2 0.00081 -0.00011 -0.00204
K3 0.00100 -0.00051 -0.00091
K4 0.00315 0.00070 0.00287
V1 0.00161 0.00101 -0.00266
V2 0.00068 0.00006 -0.00146
V3 -0.01697 0.00959 0.05391
V4 0.00020 -0.00157 -0.00010
V5 0.00195 -0.00229 -0.00036
V6 -0.00136 0.00036 0.00108
V7 0.00029 -0.00207 -0.00189
V8 -0.00209 0.00011 -0.00153
V9 0.00236 -0.00091 -0.00362
V10 0.00123 -0.00079 0.00029
V11 0.00206 0.00006 0.00197
V12 -0.00028 0.00045 -0.00193
Rb1 0.00077 -0.00409 0.00473
Rb2 0.00045 0.00004 -0.00181
Rb3 -0.00022 0.00023 0.00151
Rb4 0.00125 -0.00036 -0.00192
Tl1 0.00438 -0.00231 0.00038
Tl2 0.00325 -0.00111 0.00205
Tl3 -0.00236 0.00026 -0.00035
Tl4 0.00351 -0.00037 0.00393

Cl10 moved by -0.00156 -0.00348 -0.01451
Cl1 0.00022 -0.00281 -0.00073
Cl2 0.00241 0.00004 -0.00329
Cl3 0.00153 0.00160 -0.00288
Cl4 -0.00092 0.00062 0.00000
Cl5 -0.00127 -0.00651 -0.00722
Cl6 -0.00066 0.00042 0.00133
Cl7 0.00178 -0.00085 0.00128
Cl8 -0.00200 -0.00095 -0.00333
Cl9 0.00118 0.00004 0.00035
Cl10 -0.01722 0.01454 0.07770
Cl11 0.00130 0.00128 -0.00343
Cl12 -0.00086 0.00284 0.00381
Cl13 -0.00001 -0.00041 0.00091
Cl14 0.00092 -0.00059 0.00058
Cl15 -0.00180 0.00139 0.00027
Cl16 0.00032 0.00015 0.00041
Cl17 0.00068 0.00017 0.00049
Cl18 -0.00155 -0.00011 0.00102
Cl19 0.00137 0.00041 0.00030
Cl20 -0.00241 0.00046 -0.00125
Cl21 -0.00007 -0.00004 0.00038
Cl22 -0.00243 -0.00004 0.00069
Cl23 0.00034 -0.00116 -0.00305
Cl24 -0.00278 -0.00034 0.00275
Cl25 0.00262 0.00161 0.00208
Cl26 -0.00096 0.00035 -0.00017
Cl27 -0.00192 -0.00236 -0.00260
Cl28 -0.00100 -0.00013 -0.00017
Cl29 0.00374 0.00384 -0.00400
Cl30 -0.00228 0.00282 0.00072
Cl31 0.00002 -0.00098 -0.00002
Cl32 -0.00172 0.00214 -0.00203
Cl33 0.00063 -0.00053 0.00053
Cl34 -0.00127 -0.00019 0.00104
Cl35 0.00014 -0.00106 -0.00376
Cl36 -0.00438 -0.00007 0.00351
K1 -0.00001 -0.00001 0.00144
K2 0.00153 -0.00060 0.00086
K3 0.00095 -0.00105 0.00087
K4 -0.00304 -0.00194 -0.00289
V1 0.00055 -0.00085 -0.00253
V2 0.00090 0.00027 0.00233
V3 0.02133 -0.01235 -0.05352
V4 -0.00139 0.00098 0.00160
V5 0.00161 -0.00037 -0.00019
V6 -0.00133 -0.00048 0.00430
V7 0.00137 0.00269 -0.00391
V8 -0.00219 -0.00036 -0.00134
V9 0.00164 -0.00007 -0.00098
V10 0.00117 -0.00013 0.00198
V11 0.00055 -0.00285 -0.00149
V12 -0.00224 -0.00027 -0.00109
Rb1 -0.00204 0.00496 -0.00351
Rb2 0.00057 -0.00007 0.00035
Rb3 -0.00018 0.00091 -0.00199
Rb4 0.00128 -0.00054 -0.00015
Tl1 0.00443 -0.00174 -0.00259
Tl2 0.00319 0.00117 0.00030
Tl3 -0.00192 0.00141 0.00299
Tl4 0.00161 -0.00427 -0.00310

Cl11 moved by 0.01500 0.00007 0.00000
Cl1 -0.00130 0.00083 0.00000
Cl2 0.00142 0.00158 0.00221
Cl3 0.00005 0.00069 -0.00081
Cl4 0.00350 0.00173 0.00464
Cl5 0.00108 -0.00149 -0.00058
Cl6 0.00040 0.00017 0.00015
Cl7 0.00184 -0.00145 0.00133
Cl8 -0.00306 0.00198 -0.00603
Cl9 0.00508 0.00003 0.00251
Cl10 -0.00175 -0.00030 -0.00231
Cl11 -0.04549 0.00532 -0.01881
Cl12 -0.00032 0.00199 0.00258
Cl13 -0.00024 -0.00025 0.00032
Cl14 0.00095 -0.00096 0.00195
Cl15 -0.00192 0.00130 0.00008
Cl16 0.00048 0.00007 0.00093
Cl17 0.00035 0.00168 -0.00126
Cl18 -0.00151 0.00007 0.00087
Cl19 0.00169 0.00079 0.00027
Cl20 -0.00361 0.00117 -0.00035
Cl21 0.00024 -0.00061 0.00138
Cl22 -0.00215 0.00105 -0.00107
Cl23 -0.00006 0.00061 -0.00140
Cl24 -0.00209 -0.00050 0.00194
Cl25 0.00058 0.00022 0.00105
Cl26 -0.00115 0.00011 0.00011
Cl27 -0.00266 -0.00059 0.00183
Cl28 -0.00016 -0.00286 0.00269
Cl29 0.00246 -0.00048 -0.00039
Cl30 -0.00207 0.00226 0.00078
Cl31 0.00145 -0.00169 0.00061
Cl32 -0.00184 0.00226 -0.00163
Cl33 0.00147 -0.00092 0.00154
Cl34 -0.00111 0.00128 -0.00102
Cl35 0.00031 0.00163 -0.00283
Cl36 -0.00175 0.00048 0.00246
K1 0.00779 0.00220 -0.00164
K2 0.00327 -0.00391 -0.00296
K3 0.00061 -0.00164 -0.00028
K4 0.00013 -0.00056 0.00006
V1 0.00083 0.00046 -0.00234
V2 0.02012 -0.00415 0.02189
V3 0.00187 -0.00114 0.00123
V4 -0.00181 0.00021 0.00003
V5 0.00120 -0.00085 -0.00084
V6 -0.00134 -0.00123 0.00211
V7 0.00168 0.00033 -0.00302
V8 -0.00227 0.00030 -0.00167
V9 0.00080 -0.00037 -0.00318
V10 0.00237 -0.00091 0.00163
V11 0.00150 -0.00210 0.00019
V12 -0.00228 0.00017 -0.00150
Rb1 -0.00062 0.00045 0.00060
Rb2 0.00300 -0.00421 -0.00164
Rb3 -0.00026 0.00059 -0.00041
Rb4 0.00093 -0.00050 -0.00100
Tl1 0.00425 -0.00202 -0.00082
Tl2 0.00304 -0.00007 0.00150
Tl3 0.00335 0.00402 -0.00232
Tl4 0.00272 -0.00230 0.00066

Cl11 moved by -0.01500 -0.00007 0.00000
Cl1 -0.00126 0.00093 -0.00031
Cl2 -0.00207 0.00007 -0.00259
Cl3 -0.00035 0.00039 -0.00105
Cl4 -0.00527 -0.00055 -0.00290
Cl5 0.00223 -0.00102 -0.00060
Cl6 -0.00219 0.00151 0.00211
Cl7 0.00167 -0.00044 0.00187
Cl8 -0.00130 -0.00145 0.00188
Cl9 -0.00271 0.00061 -0.00010
Cl10 -0.00140 -0.00037 -0.00249
Cl11 0.04799 -0.00286 0.01518
Cl12 -0.00040 0.00217 0.00295
Cl13 0.00012 -0.00020 0.00020
Cl14 0.00086 0.00068 -0.00017
Cl15 -0.00156 0.00143 0.00016
Cl16 0.00013 -0.00021 0.00107
Cl17 0.00139 -0.00129 0.00171
Cl18 -0.00192 0.00014 0.00062
Cl19 0.00060 0.00075 0.00101
Cl20 -0.00149 -0.00022 -0.00051
Cl21 -0.00032 0.00035 0.00070
Cl22 -0.00191 0.00095 -0.00088
Cl23 0.00064 -0.00257 -0.00236
Cl24 -0.00263 -0.00039 0.00186
Cl25 0.00038 -0.00002 0.00078
Cl26 -0.00110 0.00002 -0.00009
Cl27 -0.00223 0.00040 -0.00231
Cl28 -0.00182 0.00301 -0.00179
Cl29 0.00254 -0.00082 -0.00051
Cl30 -0.00228 0.00250 0.00071
Cl31 -0.00026 -0.00132 0.00198
Cl32 -0.00192 0.00167 -0.00157
Cl33 -0.00066 -0.00021 0.00113
Cl34 -0.00093 0.00106 -0.00073
Cl35 0.00017 -0.00391 -0.00239
Cl36 -0.00207 0.00060 0.00230
K1 -0.00719 -0.00220 0.00163
K2 -0.00092 0.00324 0.00182
K3 0.00134 0.00009 0.00026
K4 0.00006 -0.00068 -0.00011
V1 0.00132 -0.00031 -0.00285
V2 -0.01860 0.00459 -0.02167
V3 0.00066 -0.00094 0.00262
V4 0.00063 -0.00080 0.00147
V5 0.00235 -0.00178 0.00027
V6 -0.00138 0.00110 0.00327
V7 -0.00002 0.00028 -0.00277
V8 -0.00201 -0.00055 -0.00119
V9 0.00318 -0.00062 -0.00140
V10 0.00004 0.00001 0.00064
V11 0.00110 -0.00070 0.00029
V12 -0.00024 0.00001 -0.00150
Rb1 -0.00069 0.00051 0.00059
Rb2 -0.00194 0.00403 0.00017
Rb3 -0.00016 0.00060 -0.00010
Rb4 0.00160 -0.00041 -0.00106
Tl1 0.00456 -0.00203 -0.00140
Tl2 0.00341 0.00015 0.00083
Tl3 -0.00798 -0.00253 0.00523
Tl4 0.00224 -0.00242 0.00003

Cl11 moved by 0.00596 0.01376 0.00000
Cl1 -0.00126 0.00072 -0.00021
Cl2 0.00086 0.00091 0.00133
Cl3 0.00005 0.00059 -0.00076
Cl4 0.00151 0.00037 0.00340
Cl5 0.00126 -0.00180 -0.00056
Cl6 0.00000 0.00018 0.00020
Cl7 0.00163 -0.00037 0.00173
Cl8 -0.00153 0.00183 -0.00714
Cl9 0.00324 0.00020 0.00165
Cl10 -0.00166 -0.00040 -0.00236
Cl11 -0.01338 -0.03620 -0.00318
Cl12 -0.00032 0.00202 0.00269
Cl13 -0.00009 -0.00009 0.00008
Cl14 0.00061 0.00062 -0.00014
Cl15 -0.00185 0.00170 -0.00020
Cl16 0.00034 0.00051 0.00107
Cl17 0.00062 0.00119 -0.00077
Cl18 -0.00172 0.00027 0.00064
Cl19 0.00125 0.00060 0.00039
Cl20 -0.00187 0.00148 0.00349
Cl21 -0.00044 0.00060 0.00092
Cl22 -0.00206 0.00107 -0.00120
Cl23 0.00185 0.00211 -0.00165
Cl24 -0.00223 -0.00036 0.00164
Cl25 0.00055 0.00013 0.00100
Cl26 -0.00106 0.00026 0.00008
Cl27 -0.00308 -0.00150 -0.00033
Cl28 -0.00312 0.00215 -0.00260
Cl29 0.00272 -0.00043 -0.00017
Cl30 -0.00232 0.00250 0.00091
Cl31 0.00067 -0.00177 0.00136
Cl32 -0.00161 0.00264 -0.00166
Cl33 0.00069 -0.00127 0.00183
Cl34 -0.00103 0.00121 -0.00103
Cl35 0.00221 0.00419 -0.00294
Cl36 -0.00195 0.00041 0.00242
K1 0.00508 0.00240 -0.00119
K2 -0.00045 0.00552 0.00284
K3 0.00070 -0.00200 -0.00018
K4 0.00014 -0.00051 0.00003
V1 0.00110 -0.00020 -0.00267
V2 0.00502 0.00797 0.00214
V3 0.00150 -0.00086 0.00143
V4 -0.00102 0.00037 0.00107
V5 0.00215 -0.00145 0.00073
V6 -0.00230 -0.00098 0.00169
V7 0.00100 0.00059 -0.00237
V8 -0.00209 -0.00071 -0.00147
V9 0.00185 0.00018 -0.00291
V10 0.00126 -0.00230 0.00251
V11 0.00123 -0.00202 0.00027
V12 -0.00171 0.00027 -0.00177
Rb1 -0.00063 0.00031 0.00050
Rb2 -0.00282 0.00731 0.00071
Rb3 -0.00020 0.00054 -0.00021
Rb4 0.00103 -0.00125 -0.00112
Tl1 0.00431 -0.00212 -0.00068
Tl2 0.00300 -0.00015 0.00173
Tl3 0.00176 0.00469 -0.00147
Tl4 0.00260 -0.00190 0.00045

Cl11 moved by -0.00596 -0.01376 0.00000
Cl1 -0.00130 0.00104 -0.00010
Cl2 -0.00153 0.00072 -0.00174
Cl3 -0.00036 0.00049 -0.00110
Cl4 -0.00320 0.00086 -0.00158
Cl5 0.00205 -0.00072 -0.00061
Cl6 -0.00179 0.00150 0.00205
Cl7 0.00188 -0.00152 0.00146
Cl8 -0.00281 -0.00131 0.00293
Cl9 -0.00087 0.00044 0.00076
Cl10 -0.00148 -0.00027 -0.00244
Cl11 0.01590 0.03876 -0.00141
Cl12 -0.00040 0.00214 0.00284
Cl13 -0.00002 -0.00036 0.00044
Cl14 0.00121 -0.00090 0.00193
Cl15 -0.00162 0.00103 0.00044
Cl16 0.00026 -0.00066 0.00093
Cl17 0.00112 -0.00079 0.00120
Cl18 -0.00171 -0.00005 0.00084
Cl19 0.00104 0.00093 0.00090
Cl20 -0.00324 -0.00057 -0.00446
Cl21 0.00035 -0.00085 0.00117
Cl22 -0.00200 0.00093 -0.00075
Cl23 -0.00133 -0.00417 -0.00211
Cl24 -0.00249 -0.00053 0.00216
Cl25 0.00041 0.00007 0.00083
Cl26 -0.00119 -0.00013 -0.00006
Cl27 -0.00183 0.00130 -0.00014
Cl28 0.00109 -0.00200 0.00348
Cl29 0.00228 -0.00087 -0.00073
Cl30 -0.00204 0.00226 0.00059
Cl31 0.00052 -0.00123 0.00124
Cl32 -0.00215 0.00128 -0.00154
Cl33 0.00012 0.00014 0.00082
Cl34 -0.00101 0.00113 -0.00072
Cl35 -0.00165 -0.00631 -0.00228
Cl36 -0.00188 0.00067 0.00234
K1 -0.00492 -0.00257 0.00126
K2 0.00267 -0.00606 -0.00384
K3 0.00125 0.00044 0.00014
K4 0.00004 -0.00072 -0.00008
V1 0.00106 0.00035 -0.00253
V2 -0.00330 -0.00769 -0.00094
V3 0.00102 -0.00122 0.00242
V4 -0.00017 -0.00096 0.00044
V5 0.00140 -0.00118 -0.00129
V6 -0.00040 0.00084 0.00371
V7 0.00066 0.00003 -0.00341
V8 -0.00219 0.00046 -0.00140
V9 0.00214 -0.00116 -0.00169
V10 0.00115 0.00139 -0.00022
V11 0.00137 -0.00078 0.00020
V12 -0.00080 -0.00007 -0.00123
Rb1 -0.00068 0.00066 0.00069
Rb2 0.00402 -0.00757 -0.00220
Rb3 -0.00022 0.00065 -0.00031
Rb4 0.00150 0.00035 -0.00094
Tl1 0.00450 -0.00194 -0.00155
Tl2 0.00343 0.00022 0.00061
Tl3 -0.00623 -0.00307 0.00426
Tl4 0.00235 -0.00283 0.00025

Cl11 moved by 0.00156 0.00348 0.01451
Cl1 -0.00129 0.00082 0.00054
Cl2 0.00229 0.00203 0.00268
Cl3 0.00011 0.00085 -0.00066
Cl4 0.00250 0.00201 0.00111
Cl5 0.00156 -0.00155 0.00049
Cl6 -0.00103 0.00091 0.00220
Cl7 0.00176 -0.00097 0.00154
Cl8 -0.00491 -0.00396 0.00246
Cl9 -0.00083 -0.00021 0.00013
Cl10 -0.00156 -0.00010 -0.00110
Cl11 -0.01805 -0.00252 -0.07942
Cl12 -0.00050 0.00236 0.00347
Cl13 -0.00010 -0.00040 0.00098
Cl14 0.00135 -0.00213 0.00260
Cl15 -0.00176 0.00106 0.00042
Cl16 0.00039 0.00001 0.00052
Cl17 0.00098 -0.00065 0.00131
Cl18 -0.00148 -0.00016 0.00118
Cl19 0.00138 0.00045 0.00049
Cl20 -0.00113 0.00537 0.00517
Cl21 -0.00031 0.00029 0.00019
Cl22 -0.00203 0.00081 0.00009
Cl23 0.00094 -0.00062 -0.00388
Cl24 -0.00250 -0.00072 0.00269
Cl25 0.00048 0.00038 0.00179
Cl26 -0.00119 0.00021 0.00001
Cl27 -0.00017 -0.00144 0.00272
Cl28 -0.00044 -0.00263 -0.00024
Cl29 0.00274 -0.00033 0.00007
Cl30 -0.00217 0.00259 0.00115
Cl31 0.00067 -0.00126 0.00143
Cl32 -0.00187 0.00217 -0.00181
Cl33 0.00005 -0.00015 0.00060
Cl34 -0.00093 0.00097 0.00021
Cl35 0.00070 0.00049 -0.00445
Cl36 -0.00182 0.00051 0.00315
K1 -0.00056 -0.00017 0.00236
K2 -0.00083 0.00567 0.00463
K3 0.00097 -0.00041 0.00049
K4 0.00017 -0.00078 -0.00105
V1 0.00106 -0.00021 -0.00280
V2 0.02050 -0.00548 0.05231
V3 0.00133 -0.00157 -0.00006
V4 -0.00112 0.00051 -0.00042
V5 0.00125 -0.00015 -0.00075
V6 -0.00252 -0.00187 0.00391
V7 0.00093 0.00075 -0.00442
V8 -0.00230 0.00055 -0.00154
V9 0.00096 -0.00061 -0.00303
V10 0.00171 0.00093 0.00274
V11 0.00123 -0.00130 -0.00067
V12 -0.00199 -0.00083 -0.00183
Rb1 -0.00067 0.00019 -0.00038
Rb2 -0.00114 0.00401 0.00199
Rb3 -0.00022 0.00059 -0.00140
Rb4 0.00107 -0.00061 -0.00002
Tl1 0.00460 -0.00190 -0.00246
Tl2 0.00334 0.00048 -0.00019
Tl3 -0.00248 0.00017 0.00439
Tl4 0.00290 -0.00247 -0.00164

Cl11 moved by -0.00156 -0.00348 -0.01451
Cl1 -0.00127 0.00095 -0.00086
Cl2 -0.00287 -0.00037 -0.00304
Cl3 -0.00041 0.00023 -0.00119
Cl4 -0.00417 -0.00081 0.00076
Cl5 0.00173 -0.00098 -0.00165
Cl6 -0.00075 0.00076 0.00004
Cl7 0.00175 -0.00092 0.00166
Cl8 0.00059 0.00454 -0.00664
Cl9 0.00320 0.00085 0.00228
Cl10 -0.00159 -0.00058 -0.00370
Cl11 0.02266 0.00398 0.07858
Cl12 -0.00021 0.00179 0.00206
Cl13 -0.00001 -0.00005 -0.00046
Cl14 0.00048 0.00182 -0.00079
Cl15 -0.00171 0.00167 -0.00018
Cl16 0.00020 -0.00015 0.00149
Cl17 0.00077 0.00106 -0.00089
Cl18 -0.00195 0.00039 0.00030
Cl19 0.00090 0.00108 0.00081
Cl20 -0.00402 -0.00456 -0.00623
Cl21 0.00023 -0.00053 0.00189
Cl22 -0.00203 0.00119 -0.00204
Cl23 -0.00037 -0.00132 0.00012
Cl24 -0.00222 -0.00016 0.00110
Cl25 0.00047 -0.00019 0.00004
Cl26 -0.00106 -0.00009 0.00000
Cl27 -0.00479 0.00127 -0.00323
Cl28 -0.00152 0.00275 0.00121
Cl29 0.00226 -0.00096 -0.00096
Cl30 -0.00219 0.00216 0.00035
Cl31 0.00052 -0.00174 0.00117
Cl32 -0.00189 0.00175 -0.00137
Cl33 0.00076 -0.00098 0.00205
Cl34 -0.00110 0.00138 -0.00196
Cl35 -0.00021 -0.00280 -0.00077
Cl36 -0.00201 0.00057 0.00162
K1 0.00044 -0.00003 -0.00223
K2 0.00302 -0.00605 -0.00562
K3 0.00097 -0.00115 -0.00052
K4 0.00002 -0.00046 0.00099
V1 0.00111 0.00035 -0.00240
V2 -0.02064 0.00664 -0.05493
V3 0.00118 -0.00052 0.00390
V4 -0.00007 -0.00110 0.00194
V5 0.00231 -0.00251 0.00018
V6 -0.00017 0.00175 0.00145
V7 0.00073 -0.00012 -0.00136
V8 -0.00198 -0.00080 -0.00132
V9 0.00305 -0.00036 -0.00159
V10 0.00069 -0.00185 -0.00048
V11 0.00137 -0.00151 0.00115
V12 -0.00052 0.00103 -0.00116
Rb1 -0.00064 0.00078 0.00157
Rb2 0.00220 -0.00408 -0.00340
Rb3 -0.00020 0.00060 0.00089
Rb4 0.00147 -0.00030 -0.00204
Tl1 0.00421 -0.00216 0.00024
Tl2 0.00310 -0.00041 0.00252
Tl3 -0.00184 0.00149 -0.00173
Tl4 0.00205 -0.00225 0.00235

Cl12 moved by 0.01500 0.00007 0.00000
Cl1 -0.00015 0.00162 0.00147
Cl2 -0.00043 0.00085 -0.00005
Cl3 0.00554 0.00196 0.00405
Cl4 -0.00061 0.00086 0.00110
Cl5 0.00205 -0.00127 -0.00060
Cl6 -0.00119 0.00093 0.00105
Cl7 0.00078 0.00014 -0.00123
Cl8 -0.00196 -0.00105 -0.00327
Cl9 0.00110 0.00042 0.00130
Cl10 -0.00066 -0.00048 -0.00195
Cl11 0.00142 0.00129 -0.00224
Cl12 -0.04600 0.00368 -0.01346
Cl13 -0.00011 -0.00025 0.00035
Cl14 0.00092 0.00001 0.00100
Cl15 -0.00102 -0.00148 0.00208
Cl16 0.00008 -0.00066 0.00316
Cl17 0.00134 -0.00001 -0.00002
Cl18 -0.00242 -0.00017 0.00003
Cl19 0.00112 0.00097 0.00064
Cl20 -0.00184 0.00056 -0.00078
Cl21 -0.00015 -0.00016 0.00101
Cl22 -0.00104 0.00058 -0.00097
Cl23 0.00046 -0.00102 -0.00172
Cl24 -0.00264 0.00122 0.00210
Cl25 0.00050 -0.00065 0.00185
Cl26 -0.00124 -0.00002 0.00014
Cl27 -0.00199 -0.00010 -0.00044
Cl28 -0.00106 -0.00007 0.00048
Cl29 0.00262 -0.00079 -0.00028
Cl30 -0.00230 0.00253 0.00058
Cl31 -0.00035 -0.00055 0.00138
Cl32 -0.00137 0.00185 -0.00197
Cl33 0.00033 -0.00051 0.00136
Cl34 0.00041 -0.00135 0.00101
Cl35 0.00038 -0.00131 -0.00259
Cl36 -0.00250 0.00283 0.00256
K1 0.00006 -0.00019 0.00008
K2 0.00111 -0.00032 -0.00059
K3 0.00089 -0.00070 -0.00016
K4 0.00776 0.00248 -0.00489
V1 0.01862 -0.00416 0.01664
V2 0.00029 0.00025 0.00087
V3 0.00078 -0.00076 0.00112
V4 -0.00002 -0.00066 0.00035
V5 0.00270 -0.00132 -0.00010
V6 -0.00253 0.00022 0.00155
V7 0.00006 0.00002 -0.00278
V8 -0.00179 -0.00012 -0.00152
V9 0.00200 -0.00206 -0.00274
V10 0.00051 0.00046 0.00052
V11 0.00131 -0.00096 -0.00015
V12 -0.00082 -0.00008 -0.00174
Rb1 0.00866 0.00320 -0.00125
Rb2 0.00072 -0.00002 -0.00065
Rb3 -0.00035 0.00078 -0.00045
Rb4 0.00122 -0.00045 -0.00094
Tl1 0.00561 -0.00364 -0.00205
Tl2 0.00328 0.00040 0.00109
Tl3 -0.00222 0.00075 0.00133
Tl4 0.00413 -0.00352 -0.00070

Cl12 moved by -0.01500 -0.00007 0.00000
Cl1 -0.00243 0.00013 -0.00183
Cl2 -0.00025 0.00077 -0.00038
Cl3 -0.00570 -0.00084 -0.00577
Cl4 -0.00105 0.00035 0.00076
Cl5 0.00125 -0.00125 -0.00058
Cl6 -0.00059 0.00075 0.00120
Cl7 0.00275 -0.00203 0.00443
Cl8 -0.00238 0.00159 -0.00087
Cl9 0.00128 0.00023 0.00111
Cl10 -0.00248 -0.00018 -0.00285
Cl11 0.00134 0.00123 -0.00192
Cl12 0.04552 0.00053 0.01857
Cl13 -0.00001 -0.00020 0.00017
Cl14 0.00090 -0.00028 0.00078
Cl15 -0.00246 0.00420 -0.00183
Cl16 0.00051 0.00051 -0.00116
Cl17 0.00039 0.00042 0.00045
Cl18 -0.00100 0.00039 0.00145
Cl19 0.00117 0.00056 0.00065
Cl20 -0.00327 0.00035 -0.00013
Cl21 0.00006 -0.00009 0.00107
Cl22 -0.00302 0.00140 -0.00100
Cl23 0.00011 -0.00093 -0.00204
Cl24 -0.00207 -0.00212 0.00170
Cl25 0.00047 0.00085 -0.00003
Cl26 -0.00102 0.00015 -0.00012
Cl27 -0.00293 -0.00009 -0.00004
Cl28 -0.00093 0.00021 0.00044
Cl29 0.00238 -0.00051 -0.00063
Cl30 -0.00206 0.00223 0.00091
Cl31 0.00155 -0.00249 0.00118
Cl32 -0.00239 0.00207 -0.00122
Cl33 0.00047 -0.00061 0.00130
Cl34 -0.00247 0.00372 -0.00278
Cl35 0.00012 -0.00097 -0.00263
Cl36 -0.00132 -0.00176 0.00220
K1 -0.00015 0.00001 0.00003
K2 0.00123 -0.00039 -0.00059
K3 0.00106 -0.00087 0.00013
K4 -0.00722 -0.00353 0.00452
V1 -0.01644 0.00420 -0.02129
V2 0.00130 0.00007 0.00001
V3 0.00174 -0.00132 0.00275
V4 -0.00118 0.00006 0.00117
V5 0.00085 -0.00134 -0.00046
V6 -0.00015 -0.00034 0.00381
V7 0.00161 0.00060 -0.00299
V8 -0.00249 -0.00014 -0.00134
V9 0.00202 0.00108 -0.00186
V10 0.00190 -0.00139 0.00176
V11 0.00129 -0.00185 0.00063
V12 -0.00169 0.00029 -0.00126
Rb1 -0.01067 -0.00243 0.00258
Rb2 0.00030 -0.00001 -0.00080
Rb3 -0.00007 0.00041 -0.00007
Rb4 0.00131 -0.00046 -0.00112
Tl1 0.00321 -0.00044 -0.00018
Tl2 0.00315 -0.00032 0.00125
Tl3 -0.00207 0.00092 0.00132
Tl4 0.00078 -0.00113 0.00142

Cl12 moved by 0.00596 0.01376 0.00000
Cl1 -0.00055 0.00092 0.00080
Cl2 -0.00034 0.00064 -0.00021
Cl3 0.00297 0.00024 0.00218
Cl4 -0.00063 0.00064 0.00125
Cl5 0.00181 -0.00157 -0.00070
Cl6 -0.00100 0.00023 0.00115
Cl7 0.00209 0.00031 -0.00209
Cl8 -0.00231 0.00152 -0.00122
Cl9 0.00114 0.00023 0.00147
Cl10 -0.00148 -0.00077 -0.00283
Cl11 0.00131 0.00124 -0.00186
Cl12 -0.01688 -0.03253 0.00384
Cl13 -0.00001 0.00000 0.00015
Cl14 0.00094 -0.00015 0.00104
Cl15 -0.00356 0.00332 -0.00260
Cl16 -0.00032 -0.00145 0.00098
Cl17 -0.00003 0.00057 0.00115
Cl18 -0.00079 0.00062 0.00174
Cl19 0.00134 0.00144 0.00069
Cl20 -0.00258 0.00001 -0.00020
Cl21 -0.00003 -0.00004 0.00113
Cl22 -0.00233 0.00068 -0.00116
Cl23 0.00030 -0.00110 -0.00162
Cl24 -0.00071 0.00290 0.00149
Cl25 -0.00003 0.00105 -0.00032
Cl26 -0.00110 0.00025 -0.00005
Cl27 -0.00267 0.00054 -0.00006
Cl28 -0.00114 0.00041 0.00033
Cl29 0.00242 -0.00045 -0.00055
Cl30 -0.00218 0.00269 0.00048
Cl31 0.00111 -0.00056 0.00493
Cl32 -0.00174 0.00190 -0.00171
Cl33 0.00045 -0.00058 0.00134
Cl34 -0.00281 0.00438 -0.00273
Cl35 0.00024 -0.00106 -0.00258
Cl36 -0.00013 0.00581 0.00278
K1 -0.00008 -0.00026 -0.00028
K2 0.00118 -0.00041 -0.00058
K3 0.00102 -0.00088 -0.00024
K4 0.00561 0.00237 -0.00357
V1 0.00411 0.00835 -0.00345
V2 0.00098 -0.00005 -0.00005
V3 0.00132 -0.00045 0.00223
V4 -0.00051 0.00015 0.00024
V5 0.00176 -0.00309 0.00068
V6 -0.00143 0.00065 0.00181
V7 0.00087 0.00042 -0.00294
V8 -0.00252 -0.00065 -0.00144
V9 0.00110 -0.00133 -0.00349
V10 0.00162 -0.00084 0.00190
V11 0.00146 -0.00227 0.00040
V12 -0.00135 0.00033 -0.00109
Rb1 0.00527 0.00283 -0.00064
Rb2 0.00057 0.00034 -0.00087
Rb3 -0.00061 -0.00057 0.00003
Rb4 0.00112 -0.00058 -0.00093
Tl1 0.00477 0.00310 0.00134
Tl2 0.00301 -0.00147 0.00140
Tl3 -0.00211 0.00101 0.00100
Tl4 0.00208 0.00102 0.00208

Cl12 moved by -0.00596 -0.01376 0.00000
Cl1 -0.00202 0.00083 -0.00112
Cl2 -0.00035 0.00098 -0.00022
Cl3 -0.00324 0.00082 -0.00400
Cl4 -0.00103 0.00057 0.00061
Cl5 0.00150 -0.00095 -0.00047
Cl6 -0.00078 0.00145 0.00109
Cl7 0.00142 -0.00219 0.00534
Cl8 -0.00203 -0.00099 -0.00292
Cl9 0.00124 0.00041 0.00093
Cl10 -0.00167 0.00009 -0.00198
Cl11 0.00144 0.00128 -0.00231
Cl12 0.01627 0.03660 0.00211
Cl13 -0.00010 -0.00045 0.00036
Cl14 0.00087 -0.00012 0.00074
Cl15 0.00012 -0.00060 0.00287
Cl16 0.00091 0.00131 0.00101
Cl17 0.00178 -0.00016 -0.00074
Cl18 -0.00264 -0.00040 -0.00027
Cl19 0.00095 0.00009 0.00061
Cl20 -0.00254 0.00089 -0.00071
Cl21 -0.00006 -0.00021 0.00095
Cl22 -0.00172 0.00132 -0.00078
Cl23 0.00026 -0.00086 -0.00214
Cl24 -0.00407 -0.00391 0.00231
Cl25 0.00098 -0.00084 0.00212
Cl26 -0.00115 -0.00012 0.00007
Cl27 -0.00225 -0.00073 -0.00042
Cl28 -0.00085 -0.00027 0.00059
Cl29 0.00258 -0.00084 -0.00035
Cl30 -0.00218 0.00207 0.00101
Cl31 0.00008 -0.00245 -0.00228
Cl32 -0.00201 0.00203 -0.00149
Cl33 0.00036 -0.00055 0.00132
Cl34 0.00078 -0.00205 0.00097
Cl35 0.00026 -0.00122 -0.00263
Cl36 -0.00363 -0.00455 0.00199
K1 -0.00001 0.00007 0.00039
K2 0.00116 -0.00030 -0.00060
K3 0.00093 -0.00069 0.00021
K4 -0.00521 -0.00356 0.00334
V1 -0.00208 -0.00814 -0.00204
V2 0.00061 0.00038 0.00092
V3 0.00120 -0.00163 0.00163
V4 -0.00068 -0.00075 0.00128
V5 0.00178 0.00044 -0.00125
V6 -0.00125 -0.00078 0.00358
V7 0.00079 0.00019 -0.00284
V8 -0.00175 0.00040 -0.00142
V9 0.00291 0.00037 -0.00112
V10 0.00079 -0.00010 0.00037
V11 0.00114 -0.00054 0.00009
V12 -0.00116 -0.00013 -0.00190
Rb1 -0.00682 -0.00187 0.00187
Rb2 0.00045 -0.00037 -0.00057
Rb3 0.00019 0.00177 -0.00054
Rb4 0.00141 -0.00033 -0.00113
Tl1 0.00413 -0.00734 -0.00371
Tl2 0.00344 0.00153 0.00093
Tl3 -0.00218 0.00065 0.00165
Tl4 0.00276 -0.00559 -0.00135

Cl12 moved by 0.00156 0.00348 0.01451
Cl1 0.00062 0.00172 0.00182
Cl2 -0.00027 0.00072 0.00033
Cl3 0.00387 0.00193 0.00004
Cl4 -0.00051 0.00089 0.00143
Cl5 0.00184 -0.00135 -0.00016
Cl6 -0.00087 0.00089 0.00232
Cl7 -0.00065 -0.00473 0.00500
Cl8 -0.00206 0.00039 -0.00209
Cl9 0.00113 0.00047 0.00243
Cl10 -0.00182 -0.00071 -0.00346
Cl11 0.00118 0.00126 -0.00131
Cl12 -0.02114 0.00149 -0.07559
Cl13 -0.00015 -0.00011 0.00010
Cl14 0.00098 0.00000 0.00153
Cl15 -0.00131 -0.00129 -0.00089
Cl16 0.00261 -0.00158 0.00417
Cl17 0.00003 0.00036 0.00147
Cl18 -0.00060 0.00077 0.00218
Cl19 0.00104 0.00102 0.00037
Cl20 -0.00227 0.00078 -0.00059
Cl21 -0.00017 -0.00008 0.00212
Cl22 -0.00293 0.00102 -0.00189
Cl23 0.00043 -0.00079 -0.00083
Cl24 -0.00151 0.00049 -0.00005
Cl25 0.00120 -0.00189 0.00254
Cl26 -0.00119 -0.00002 0.00057
Cl27 -0.00241 0.00005 -0.00060
Cl28 -0.00102 -0.00022 0.00066
Cl29 0.00274 -0.00068 -0.00016
Cl30 -0.00221 0.00215 0.00108
Cl31 0.00165 0.00348 0.00648
Cl32 -0.00166 0.00157 -0.00186
Cl33 0.00032 -0.00061 0.00221
Cl34 -0.00359 0.00482 -0.00314
Cl35 0.00043 -0.00138 -0.00182
Cl36 -0.00157 0.00166 0.00094
K1 -0.00009 -0.00043 -0.00098
K2 0.00123 -0.00029 -0.00137
K3 0.00096 -0.00088 -0.00129
K4 -0.00250 -0.00175 0.00313
V1 0.02129 -0.00676 0.05184
V2 0.00071 -0.00003 0.00008
V3 0.00036 -0.00048 0.00146
V4 -0.00070 -0.00034 -0.00092
V5 0.00226 0.00003 0.00124
V6 -0.00257 -0.00018 0.00161
V7 0.00047 -0.00003 -0.00307
V8 -0.00244 -0.00045 -0.00222
V9 0.00086 -0.00234 -0.00150
V10 0.00068 0.00071 0.00070
V11 0.00136 -0.00105 0.00003
V12 -0.00109 0.00050 -0.00285
Rb1 -0.00122 0.00049 0.00249
Rb2 0.00093 -0.00016 -0.00221
Rb3 -0.00064 -0.00018 0.00041
Rb4 0.00137 -0.00020 -0.00196
Tl1 0.00521 0.00109 0.00285
Tl2 0.00323 -0.00036 0.00269
Tl3 -0.00186 0.00069 -0.00022
Tl4 0.00200 -0.00009 0.00465

Cl12 moved by -0.00156 -0.00348 -0.01451
Cl1 -0.00326 0.00002 -0.00221
Cl2 -0.00041 0.00091 -0.00077
Cl3 -0.00416 -0.00084 -0.00192
Cl4 -0.00115 0.00032 0.00041
Cl5 0.00146 -0.00117 -0.00103
Cl6 -0.00091 0.00079 -0.00011
Cl7 0.00415 0.00281 -0.00179
Cl8 -0.00228 0.00013 -0.00207
Cl9 0.00125 0.00017 -0.00002
Cl10 -0.00133 0.00003 -0.00133
Cl11 0.00157 0.00127 -0.00286
Cl12 0.01866 0.00365 0.07776
Cl13 0.00004 -0.00035 0.00043
Cl14 0.00084 -0.00028 0.00025
Cl15 -0.00219 0.00404 0.00107
Cl16 -0.00197 0.00141 -0.00214
Cl17 0.00173 0.00004 -0.00105
Cl18 -0.00285 -0.00055 -0.00070
Cl19 0.00124 0.00051 0.00092
Cl20 -0.00283 0.00012 -0.00032
Cl21 0.00008 -0.00017 -0.00004
Cl22 -0.00113 0.00099 -0.00005
Cl23 0.00013 -0.00116 -0.00294
Cl24 -0.00322 -0.00137 0.00386
Cl25 -0.00026 0.00213 -0.00074
Cl26 -0.00106 0.00014 -0.00056
Cl27 -0.00251 -0.00025 0.00011
Cl28 -0.00098 0.00036 0.00024
Cl29 0.00225 -0.00062 -0.00073
Cl30 -0.00214 0.00261 0.00042
Cl31 -0.00041 -0.00640 -0.00374
Cl32 -0.00209 0.00235 -0.00133
Cl33 0.00049 -0.00052 0.00044
Cl34 0.00159 -0.00253 0.00141
Cl35 0.00006 -0.00091 -0.00340
Cl36 -0.00227 -0.00060 0.00382
K1 0.00000 0.00024 0.00110
K2 0.00110 -0.00042 0.00019
K3 0.00099 -0.00069 0.00125
K4 0.00277 0.00055 -0.00322
V1 -0.01752 0.00603 -0.05353
V2 0.00087 0.00036 0.00082
V3 0.00216 -0.00162 0.00239
V4 -0.00048 -0.00026 0.00244
V5 0.00129 -0.00268 -0.00179
V6 -0.00013 0.00004 0.00379
V7 0.00120 0.00065 -0.00272
V8 -0.00183 0.00021 -0.00064
V9 0.00314 0.00137 -0.00308
V10 0.00171 -0.00162 0.00159
V11 0.00124 -0.00175 0.00045
V12 -0.00141 -0.00031 -0.00014
Rb1 -0.00005 0.00049 -0.00132
Rb2 0.00010 0.00013 0.00076
Rb3 0.00023 0.00139 -0.00093
Rb4 0.00116 -0.00070 -0.00010
Tl1 0.00366 -0.00537 -0.00519
Tl2 0.00320 0.00044 -0.00036
Tl3 -0.00244 0.00097 0.00288
Tl4 0.00290 -0.00457 -0.00397

Cl13 moved by 0.01500 0.00007 0.00000
Cl1 -0.00145 0.00312 -0.00045
Cl2 -0.00046 0.00116 -0.00013
Cl3 -0.00011 0.00047 -0.00098
Cl4 -0.00077 0.00060 0.00098
Cl5 0.00072 -0.00192 -0.00038
Cl6 -0.00067 0.00079 0.00132
Cl7 0.00180 -0.00086 0.00159
Cl8 -0.00199 0.00033 -0.00229
Cl9 0.00144 0.00051 0.00093
Cl10 -0.00137 -0.00037 -0.00246
Cl11 0.00120 0.00130 -0.00212
Cl12 -0.00041 0.00215 0.00266
Cl13 -0.07290 0.00306 0.00258
Cl14 0.00006 0.00160 -0.00015
Cl15 -0.00157 0.00133 0.00004
Cl16 0.00040 -0.00007 0.00089
Cl17 0.01027 -0.00509 0.00634
Cl18 0.00530 0.00252 -0.00302
Cl19 0.00091 0.00080 0.00052
Cl20 -0.00252 0.00049 -0.00054
Cl21 -0.00007 -0.00077 -0.00162
Cl22 -0.00094 -0.00128 -0.00188
Cl23 0.00020 -0.00096 -0.00186
Cl24 -0.00113 -0.00006 0.00402
Cl25 0.00027 0.00185 0.00094
Cl26 -0.00252 0.00123 0.00330
Cl27 -0.00232 -0.00014 -0.00028
Cl28 -0.00090 -0.00004 0.00040
Cl29 0.00464 0.00134 0.00054
Cl30 -0.00125 -0.00166 -0.00096
Cl31 0.00055 -0.00149 0.00123
Cl32 -0.00184 0.00174 -0.00182
Cl33 0.00032 -0.00072 0.00127
Cl34 0.00417 0.00201 -0.00413
Cl35 0.00032 -0.00115 -0.00258
Cl36 -0.00202 0.00013 0.00322
K1 -0.00001 -0.00018 0.00013
K2 0.00075 -0.00010 -0.00062
K3 0.00012 -0.00075 -0.00028
K4 0.00006 -0.00017 -0.00021
V1 0.00101 0.00007 -0.00244
V2 0.00068 0.00022 0.00052
V3 0.00127 -0.00215 0.00203
V4 -0.00089 -0.00191 0.00119
V5 0.00155 -0.00102 -0.00068
V6 -0.00145 -0.00003 0.00274
V7 0.01212 -0.00707 -0.00045
V8 0.00922 -0.00159 -0.01148
V9 0.00183 -0.00050 -0.00251
V10 0.00102 -0.00037 0.00130
V11 0.02814 0.00648 0.00774
V12 0.00000 0.00003 -0.00168
Rb1 -0.00042 0.00033 0.00053
Rb2 0.00063 -0.00020 -0.00037
Rb3 -0.00063 0.00081 -0.00058
Rb4 0.00158 -0.00037 -0.00097
Tl1 0.00277 -0.00173 -0.00108
Tl2 0.00464 -0.00015 0.00041
Tl3 -0.00218 0.00127 0.00073
Tl4 0.00285 -0.00288 0.00089

Cl13 moved by -0.01500 -0.00007 0.00000
Cl1 -0.00111 -0.00135 0.00014
Cl2 -0.00023 0.00046 -0.00029
Cl3 -0.00020 0.00061 -0.00088
Cl4 -0.00088 0.00061 0.00088
Cl5 0.00261 -0.00062 -0.00078
Cl6 -0.00111 0.00089 0.00092
Cl7 0.00171 -0.00102 0.00161
Cl8 -0.00234 0.00020 -0.00186
Cl9 0.00093 0.00014 0.00148
Cl10 -0.00177 -0.00030 -0.00234
Cl11 0.00156 0.00122 -0.00205
Cl12 -0.00031 0.00201 0.00288
Cl13 0.07471 -0.00250 -0.00075
Cl14 0.00173 -0.00190 0.00199
Cl15 -0.00191 0.00140 0.00019
Cl16 0.00021 -0.00007 0.00112
Cl17 -0.00877 0.00563 -0.00608
Cl18 -0.00852 -0.00224 0.00436
Cl19 0.00137 0.00073 0.00078
Cl20 -0.00259 0.00042 -0.00037
Cl21 -0.00004 0.00051 0.00369
Cl22 -0.00310 0.00331 -0.00007
Cl23 0.00037 -0.00099 -0.00190
Cl24 -0.00357 -0.00082 -0.00018
Cl25 0.00071 -0.00164 0.00088
Cl26 0.00029 -0.00107 -0.00324
Cl27 -0.00260 -0.00006 -0.00020
Cl28 -0.00109 0.00018 0.00052
Cl29 0.00036 -0.00269 -0.00146
Cl30 -0.00311 0.00638 0.00243
Cl31 0.00065 -0.00151 0.00137
Cl32 -0.00192 0.00218 -0.00138
Cl33 0.00048 -0.00040 0.00138
Cl34 -0.00634 0.00029 0.00242
Cl35 0.00018 -0.00114 -0.00263
Cl36 -0.00181 0.00094 0.00155
K1 -0.00008 -0.00001 -0.00002
K2 0.00159 -0.00061 -0.00056
K3 0.00182 -0.00081 0.00025
K4 0.00013 -0.00106 0.00016
V1 0.00115 0.00007 -0.00275
V2 0.00090 0.00012 0.00036
V3 0.00125 0.00009 0.00182
V4 -0.00028 0.00130 0.00032
V5 0.00201 -0.00162 0.00011
V6 -0.00125 -0.00010 0.00263
V7 -0.01046 0.00781 -0.00536
V8 -0.01335 0.00122 0.00818
V9 0.00217 -0.00048 -0.00209
V10 0.00138 -0.00055 0.00097
V11 -0.02761 -0.01034 -0.00796
V12 -0.00250 0.00016 -0.00132
Rb1 -0.00088 0.00064 0.00066
Rb2 0.00039 0.00017 -0.00108
Rb3 0.00031 0.00034 0.00010
Rb4 0.00095 -0.00053 -0.00110
Tl1 0.00602 -0.00233 -0.00114
Tl2 0.00181 0.00021 0.00192
Tl3 -0.00212 0.00039 0.00192
Tl4 0.00211 -0.00185 -0.00018

Cl13 moved by 0.00596 0.01376 0.00000
Cl1 0.00033 0.00523 -0.00069
Cl2 -0.00006 0.00154 -0.00022
Cl3 -0.00021 0.00073 -0.00087
Cl4 -0.00087 0.00065 0.00081
Cl5 0.00055 0.00195 -0.00163
Cl6 -0.00069 0.00148 0.00113
Cl7 0.00177 -0.00092 0.00169
Cl8 -0.00222 0.00019 -0.00205
Cl9 0.00141 0.00040 0.00085
Cl10 -0.00140 0.00014 -0.00238
Cl11 0.00128 0.00141 -0.00229
Cl12 -0.00041 0.00234 0.00278
Cl13 -0.02548 -0.06095 0.00075
Cl14 0.00213 0.00177 -0.00472
Cl15 -0.00169 0.00129 0.00022
Cl16 0.00030 -0.00011 0.00102
Cl17 -0.00020 -0.00315 0.00028
Cl18 0.00205 0.00011 -0.00191
Cl19 0.00110 0.00067 0.00068
Cl20 -0.00249 0.00055 -0.00055
Cl21 -0.00061 -0.00157 0.00111
Cl22 -0.00447 0.00283 0.00147
Cl23 0.00027 -0.00114 -0.00191
Cl24 -0.00140 -0.00047 0.00376
Cl25 0.00234 0.00386 0.00127
Cl26 -0.00061 0.00220 0.00539
Cl27 -0.00243 -0.00018 -0.00037
Cl28 -0.00096 0.00003 0.00053
Cl29 0.00522 0.00056 0.00049
Cl30 -0.00451 0.00564 0.00338
Cl31 0.00060 -0.00137 0.00114
Cl32 -0.00188 0.00184 -0.00160
Cl33 0.00020 -0.00016 0.00165
Cl34 0.00221 0.00070 -0.00363
Cl35 0.00039 -0.00113 -0.00235
Cl36 -0.00240 0.00130 0.00056
K1 -0.00010 -0.00027 0.00009
K2 0.00122 -0.00074 -0.00080
K3 0.00062 -0.00028 -0.00006
K4 0.00059 -0.00142 0.00004
V1 0.00109 -0.00002 -0.00266
V2 0.00086 0.00014 0.00065
V3 0.00027 -0.00373 0.00194
V4 -0.00196 -0.00138 0.00160
V5 0.00165 -0.00097 -0.00071
V6 -0.00137 -0.00009 0.00268
V7 -0.00160 0.02387 -0.00961
V8 0.00105 0.00777 -0.00119
V9 0.00222 -0.00055 -0.00182
V10 0.00111 -0.00036 0.00094
V11 0.01917 0.01296 0.00671
V12 -0.00117 -0.00185 -0.00235
Rb1 -0.00080 0.00015 0.00004
Rb2 0.00047 0.00012 -0.00033
Rb3 -0.00035 0.00138 -0.00014
Rb4 0.00139 -0.00037 -0.00144
Tl1 0.00421 -0.00141 -0.00131
Tl2 0.00364 0.00101 0.00109
Tl3 -0.00175 0.00069 0.00167
Tl4 0.00237 -0.00288 0.00114

Cl13 moved by -0.00596 -0.01376 0.00000
Cl1 -0.00285 -0.00335 0.00036
Cl2 -0.00062 0.00008 -0.00021
Cl3 -0.00010 0.00036 -0.00099
Cl4 -0.00078 0.00056 0.00105
Cl5 0.00273 -0.00444 0.00043
Cl6 -0.00109 0.00020 0.00111
Cl7 0.00174 -0.00097 0.00151
Cl8 -0.00212 0.00034 -0.00209
Cl9 0.00096 0.00025 0.00156
Cl10 -0.00174 -0.00081 -0.00242
Cl11 0.00147 0.00110 -0.00187
Cl12 -0.00032 0.00182 0.00275
Cl13 0.02748 0.05965 0.00076
Cl14 -0.00032 -0.00204 0.00643
Cl15 -0.00179 0.00144 0.00001
Cl16 0.00030 -0.00003 0.00098
Cl17 0.00206 0.00352 0.00021
Cl18 -0.00542 0.00009 0.00334
Cl19 0.00119 0.00087 0.00062
Cl20 -0.00262 0.00036 -0.00037
Cl21 0.00051 0.00132 0.00100
Cl22 0.00041 -0.00083 -0.00341
Cl23 0.00030 -0.00081 -0.00185
Cl24 -0.00331 -0.00041 0.00006
Cl25 -0.00144 -0.00376 0.00054
Cl26 -0.00165 -0.00207 -0.00542
Cl27 -0.00249 -0.00002 -0.00012
Cl28 -0.00103 0.00011 0.00039
Cl29 -0.00026 -0.00186 -0.00142
Cl30 0.00020 -0.00091 -0.00193
Cl31 0.00060 -0.00163 0.00146
Cl32 -0.00187 0.00209 -0.00160
Cl33 0.00060 -0.00096 0.00101
Cl34 -0.00426 0.00165 0.00188
Cl35 0.00011 -0.00116 -0.00287
Cl36 -0.00142 -0.00023 0.00423
K1 0.00001 0.00008 0.00002
K2 0.00112 0.00003 -0.00038
K3 0.00133 -0.00129 0.00003
K4 -0.00040 0.00018 -0.00009
V1 0.00106 0.00017 -0.00253
V2 0.00073 0.00019 0.00023
V3 0.00226 0.00164 0.00192
V4 0.00076 0.00079 -0.00007
V5 0.00191 -0.00167 0.00015
V6 -0.00132 -0.00004 0.00270
V7 0.00269 -0.02169 0.00334
V8 -0.00542 -0.00799 -0.00151
V9 0.00178 -0.00043 -0.00278
V10 0.00129 -0.00056 0.00133
V11 -0.01815 -0.01646 -0.00674
V12 -0.00135 0.00204 -0.00064
Rb1 -0.00051 0.00082 0.00115
Rb2 0.00055 -0.00015 -0.00113
Rb3 -0.00006 -0.00018 -0.00037
Rb4 0.00114 -0.00053 -0.00062
Tl1 0.00460 -0.00264 -0.00090
Tl2 0.00280 -0.00094 0.00121
Tl3 -0.00254 0.00098 0.00098
Tl4 0.00258 -0.00185 -0.00044

Cl13 moved by 0.00156 0.00348 0.01451
Cl1 -0.00085 0.00242 -0.00112
Cl2 -0.00016 0.00095 -0.00041
Cl3 -0.00011 0.00050 -0.00065
Cl4 -0.00075 0.00052 0.00138
Cl5 0.00148 -0.00124 -0.00216
Cl6 -0.00098 0.00114 0.00067
Cl7 0.00172 -0.00071 0.00206
Cl8 -0.00309 -0.00033 -0.00093
Cl9 0.00102 0.00019 0.00144
Cl10 -0.00150 -0.00035 -0.00302
Cl11 0.00142 0.00108 -0.00136
Cl12 -0.00029 0.00200 0.00263
Cl13 -0.00569 -0.01574 -0.07551
Cl14 0.00017 -0.00514 0.00496
Cl15 -0.00186 0.00155 0.00037
Cl16 0.00019 -0.00006 0.00148
Cl17 0.00553 -0.00287 0.00137
Cl18 -0.00307 -0.00107 -0.00062
Cl19 0.00165 0.00055 0.00148
Cl20 -0.00260 0.00043 -0.00016
Cl21 -0.00246 0.00052 0.00405
Cl22 -0.00472 0.00496 -0.00072
Cl23 0.00049 -0.00107 -0.00109
Cl24 -0.00033 -0.00001 0.00426
Cl25 0.00070 0.00080 0.00016
Cl26 0.00214 0.00496 0.00659
Cl27 -0.00235 -0.00024 -0.00002
Cl28 -0.00097 0.00013 0.00103
Cl29 0.00397 0.00030 -0.00156
Cl30 -0.00344 0.00557 0.00079
Cl31 0.00046 -0.00164 0.00161
Cl32 -0.00207 0.00294 -0.00047
Cl33 0.00030 -0.00023 0.00176
Cl34 -0.00436 -0.00004 -0.00173
Cl35 0.00042 -0.00107 -0.00173
Cl36 -0.00137 -0.00074 0.00374
K1 -0.00009 -0.00006 -0.00061
K2 0.00145 -0.00081 -0.00094
K3 0.00107 -0.00061 -0.00043
K4 0.00025 -0.00091 0.00077
V1 0.00110 -0.00005 -0.00301
V2 0.00102 0.00039 -0.00030
V3 0.00120 -0.00186 0.00289
V4 -0.00015 0.00040 0.00168
V5 0.00139 -0.00114 -0.00135
V6 -0.00132 -0.00033 0.00187
V7 0.00309 -0.00324 0.00780
V8 -0.01224 0.00685 0.03167
V9 0.00172 -0.00021 -0.00302
V10 0.00151 -0.00065 -0.00010
V11 0.01454 0.00663 0.01423
V12 -0.00137 -0.00168 -0.00109
Rb1 -0.00085 -0.00010 0.00045
Rb2 0.00047 0.00023 -0.00168
Rb3 -0.00052 0.00107 0.00095
Rb4 0.00109 -0.00061 -0.00232
Tl1 0.00457 -0.00209 0.00023
Tl2 0.00280 0.00057 0.00223
Tl3 -0.00212 0.00102 0.00090
Tl4 0.00281 -0.00178 0.00055

Cl13 moved by -0.00156 -0.00348 -0.01451
Cl1 -0.00171 -0.00067 0.00080
Cl2 -0.00052 0.00067 -0.00001
Cl3 -0.00020 0.00059 -0.00121
Cl4 -0.00090 0.00069 0.00049
Cl5 0.00183 -0.00130 0.00100
Cl6 -0.00080 0.00054 0.00157
Cl7 0.00179 -0.00118 0.00114
Cl8 -0.00127 0.00084 -0.00319
Cl9 0.00135 0.00046 0.00098
Cl10 -0.00164 -0.00032 -0.00179
Cl11 0.00134 0.00144 -0.00279
Cl12 -0.00044 0.00216 0.00290
Cl13 0.00496 0.01611 0.07816
Cl14 0.00166 0.00494 -0.00323
Cl15 -0.00162 0.00119 -0.00014
Cl16 0.00041 -0.00008 0.00053
Cl17 -0.00382 0.00329 -0.00092
Cl18 -0.00041 0.00127 0.00213
Cl19 0.00065 0.00098 -0.00017
Cl20 -0.00251 0.00048 -0.00075
Cl21 0.00240 -0.00078 -0.00199
Cl22 0.00062 -0.00290 -0.00125
Cl23 0.00009 -0.00089 -0.00265
Cl24 -0.00432 -0.00086 -0.00039
Cl25 0.00027 -0.00058 0.00165
Cl26 -0.00448 -0.00496 -0.00677
Cl27 -0.00256 0.00004 -0.00047
Cl28 -0.00102 0.00001 -0.00011
Cl29 0.00102 -0.00159 0.00066
Cl30 -0.00092 -0.00080 0.00070
Cl31 0.00073 -0.00137 0.00099
Cl32 -0.00169 0.00101 -0.00271
Cl33 0.00051 -0.00090 0.00091
Cl34 0.00232 0.00238 -0.00006
Cl35 0.00008 -0.00122 -0.00348
Cl36 -0.00244 0.00178 0.00104
K1 0.00000 -0.00013 0.00071
K2 0.00088 0.00011 -0.00025
K3 0.00087 -0.00096 0.00038
K4 -0.00006 -0.00033 -0.00081
V1 0.00106 0.00020 -0.00218
V2 0.00057 -0.00005 0.00117
V3 0.00132 -0.00022 0.00097
V4 -0.00103 -0.00098 -0.00018
V5 0.00216 -0.00150 0.00078
V6 -0.00138 0.00020 0.00350
V7 -0.00137 0.00379 -0.01344
V8 0.00924 -0.00762 -0.03687
V9 0.00228 -0.00076 -0.00158
V10 0.00090 -0.00028 0.00235
V11 -0.01248 -0.00971 -0.01378
V12 -0.00114 0.00186 -0.00192
Rb1 -0.00045 0.00106 0.00076
Rb2 0.00055 -0.00026 0.00022
Rb3 0.00010 0.00013 -0.00144
Rb4 0.00145 -0.00029 0.00024
Tl1 0.00424 -0.00196 -0.00242
Tl2 0.00359 -0.00047 0.00029
Tl3 -0.00217 0.00065 0.00172
Tl4 0.00215 -0.00294 0.00017

Cl14 moved by 0.01500 0.00007 0.00000
Cl1 -0.00263 0.00203 0.00314
Cl2 -0.00055 0.00260 -0.00015
Cl3 -0.00007 0.00047 -0.00095
Cl4 -0.00066 0.00057 0.00100
Cl5 0.00271 -0.00479 -0.00190
Cl6 0.00131 0.00284 0.00201
Cl7 0.00175 -0.00102 0.00152
Cl8 -0.00214 0.00027 -0.00213
Cl9 0.00711 0.00141 -0.00169
Cl10 -0.00173 -0.00037 -0.00238
Cl11 0.00142 0.00091 -0.00157
Cl12 -0.00036 0.00211 0.00283
Cl13 -0.00088 0.00150 -0.00089
Cl14 -0.07436 0.00221 0.00296
Cl15 -0.00167 0.00135 0.00009
Cl16 0.00048 -0.00010 0.00090
Cl17 0.00774 0.00225 -0.00327
Cl18 0.00852 -0.00547 0.00739
Cl19 0.00112 0.00078 0.00057
Cl20 -0.00265 0.00042 -0.00046
Cl21 0.00072 -0.00243 0.00021
Cl22 -0.00181 0.00050 -0.00353
Cl23 0.00157 -0.00076 0.00001
Cl24 -0.00241 -0.00042 0.00189
Cl25 0.00040 0.00043 0.00100
Cl26 -0.00132 0.00222 -0.00034
Cl27 -0.00244 -0.00011 -0.00024
Cl28 -0.00096 -0.00001 0.00038
Cl29 0.00278 -0.00069 -0.00029
Cl30 -0.00317 0.00174 0.00093
Cl31 0.00066 -0.00147 0.00115
Cl32 -0.00183 0.00203 -0.00162
Cl33 0.00088 -0.00101 0.00126
Cl34 -0.00081 0.00125 -0.00109
Cl35 0.00028 -0.00109 -0.00273
Cl36 -0.00201 0.00063 0.00236
K1 0.00007 -0.00041 0.00043
K2 0.00116 0.00007 -0.00070
K3 -0.00006 -0.00065 0.00007
K4 -0.00029 -0.00045 -0.00012
V1 0.00098 0.00011 -0.00249
V2 0.00067 0.00020 0.00033
V3 0.00240 -0.00115 0.00165
V4 0.02832 0.00856 0.00900
V5 0.00176 -0.00130 -0.00023
V6 -0.00158 0.00015 0.00230
V7 0.01216 -0.00100 -0.01363
V8 0.00925 -0.00757 0.00098
V9 0.00193 -0.00046 -0.00224
V10 0.00109 -0.00042 0.00128
V11 0.00096 -0.00286 0.00068
V12 -0.00132 -0.00098 -0.00130
Rb1 -0.00040 0.00055 0.00058
Rb2 0.00151 -0.00021 -0.00252
Rb3 -0.00014 0.00086 -0.00071
Rb4 0.00151 -0.00059 -0.00105
Tl1 0.00317 -0.00201 -0.00154
Tl2 0.00336 -0.00020 0.00154
Tl3 -0.00404 0.00146 0.00092
Tl4 0.00253 -0.00247 0.00038

Cl14 moved by -0.01500 -0.00007 0.00000
Cl1 0.00006 -0.00031 -0.00349
Cl2 -0.00016 -0.00099 -0.00028
Cl3 -0.00024 0.00061 -0.00091
Cl4 -0.00100 0.00064 0.00086
Cl5 0.00059 0.00231 0.00076
Cl6 -0.00308 -0.00112 0.00026
Cl7 0.00176 -0.00087 0.00168
Cl8 -0.00219 0.00026 -0.00202
Cl9 -0.00464 -0.00073 0.00406
Cl10 -0.00141 -0.00029 -0.00242
Cl11 0.00133 0.00161 -0.00260
Cl12 -0.00037 0.00205 0.00270
Cl13 0.00079 -0.00192 0.00135
Cl14 0.07423 -0.00346 -0.00256
Cl15 -0.00181 0.00138 0.00014
Cl16 0.00012 -0.00005 0.00111
Cl17 -0.00622 -0.00190 0.00385
Cl18 -0.01170 0.00556 -0.00574
Cl19 0.00117 0.00075 0.00072
Cl20 -0.00247 0.00049 -0.00045
Cl21 -0.00082 0.00215 0.00188
Cl22 -0.00223 0.00149 0.00160
Cl23 -0.00102 -0.00121 -0.00381
Cl24 -0.00232 -0.00046 0.00190
Cl25 0.00057 -0.00023 0.00081
Cl26 -0.00093 -0.00210 0.00036
Cl27 -0.00248 -0.00008 -0.00026
Cl28 -0.00102 0.00015 0.00054
Cl29 0.00223 -0.00061 -0.00061
Cl30 -0.00121 0.00304 0.00056
Cl31 0.00053 -0.00153 0.00145
Cl32 -0.00192 0.00190 -0.00159
Cl33 -0.00009 -0.00010 0.00139
Cl34 -0.00123 0.00109 -0.00067
Cl35 0.00022 -0.00120 -0.00249
Cl36 -0.00182 0.00045 0.00240
K1 -0.00016 0.00022 -0.00032
K2 0.00118 -0.00078 -0.00048
K3 0.00202 -0.00091 -0.00010
K4 0.00047 -0.00079 0.00007
V1 0.00118 0.00004 -0.00270
V2 0.00091 0.00013 0.00056
V3 0.00012 -0.00092 0.00221
V4 -0.02743 -0.00809 -0.00678
V5 0.00180 -0.00135 -0.00033
V6 -0.00111 -0.00028 0.00308
V7 -0.01066 0.00174 0.00834
V8 -0.01353 0.00719 -0.00382
V9 0.00208 -0.00052 -0.00235
V10 0.00130 -0.00050 0.00099
V11 0.00162 0.00006 -0.00020
V12 -0.00119 0.00116 -0.00170
Rb1 -0.00091 0.00042 0.00062
Rb2 -0.00051 0.00018 0.00107
Rb3 -0.00027 0.00034 0.00020
Rb4 0.00102 -0.00031 -0.00101
Tl1 0.00565 -0.00205 -0.00069
Tl2 0.00308 0.00027 0.00081
Tl3 -0.00029 0.00022 0.00172
Tl4 0.00243 -0.00225 0.00033

Cl14 moved by 0.00596 0.01376 0.00000
Cl1 -0.00072 0.00308 0.00545
Cl2 0.00158 0.00482 0.00029
Cl3 -0.00013 0.00049 -0.00086
Cl4 -0.00080 0.00055 0.00077
Cl5 -0.00068 0.00179 0.00195
Cl6 0.00197 0.00206 0.00216
Cl7 0.00172 -0.00101 0.00169
Cl8 -0.00209 0.00044 -0.00221
Cl9 0.00461 -0.00001 -0.00126
Cl10 -0.00171 0.00001 -0.00204
Cl11 0.00063 0.00221 -0.00394
Cl12 -0.00022 0.00202 0.00293
Cl13 0.00120 0.00167 -0.00538
Cl14 -0.02677 -0.06016 0.00070
Cl15 -0.00173 0.00133 0.00015
Cl16 0.00034 -0.00018 0.00109
Cl17 0.00479 0.00016 -0.00234
Cl18 -0.00303 -0.00332 0.00077
Cl19 0.00113 0.00087 0.00062
Cl20 -0.00260 0.00032 -0.00046
Cl21 -0.00244 0.00184 0.00336
Cl22 -0.00257 -0.00044 -0.00094
Cl23 0.00155 -0.00120 -0.00031
Cl24 -0.00241 -0.00056 0.00190
Cl25 0.00077 0.00082 0.00090
Cl26 0.00047 0.00422 -0.00056
Cl27 -0.00251 -0.00004 -0.00033
Cl28 -0.00106 0.00029 0.00053
Cl29 0.00268 0.00003 -0.00053
Cl30 -0.00316 0.00561 -0.00024
Cl31 0.00060 -0.00154 0.00121
Cl32 -0.00185 0.00193 -0.00156
Cl33 0.00062 -0.00009 0.00133
Cl34 -0.00074 0.00114 -0.00125
Cl35 0.00024 -0.00088 -0.00256
Cl36 -0.00193 0.00067 0.00216
K1 -0.00016 -0.00051 0.00063
K2 0.00169 -0.00125 -0.00053
K3 0.00082 -0.00030 -0.00015
K4 0.00016 -0.00097 -0.00024
V1 0.00104 0.00021 -0.00275
V2 0.00100 0.00006 0.00099
V3 0.00144 -0.00302 0.00104
V4 0.01882 0.01468 0.00766
V5 0.00179 -0.00138 -0.00032
V6 -0.00144 0.00032 0.00229
V7 0.00421 0.00811 -0.00308
V8 -0.00414 0.02249 -0.00774
V9 0.00207 -0.00057 -0.00211
V10 0.00120 -0.00054 0.00105
V11 -0.00007 -0.00239 0.00116
V12 -0.00237 -0.00263 -0.00149
Rb1 -0.00054 0.00056 0.00017
Rb2 0.00072 0.00067 -0.00070
Rb3 0.00016 0.00052 0.00006
Rb4 0.00107 -0.00082 -0.00163
Tl1 0.00392 -0.00136 -0.00114
Tl2 0.00313 0.00018 0.00172
Tl3 -0.00263 0.00161 0.00152
Tl4 0.00238 -0.00258 0.00038

Cl14 moved by -0.00596 -0.01376 0.00000
Cl1 -0.00183 -0.00133 -0.00569
Cl2 -0.00220 -0.00309 -0.00070
Cl3 -0.00018 0.00059 -0.00100
Cl4 -0.00086 0.00066 0.00110
Cl5 0.00394 -0.00427 -0.00308
Cl6 -0.00370 -0.00039 0.00011
Cl7 0.00179 -0.00088 0.00150
Cl8 -0.00225 0.00009 -0.00194
Cl9 -0.00221 0.00065 0.00366
Cl10 -0.00143 -0.00068 -0.00276
Cl11 0.00211 0.00032 -0.00025
Cl12 -0.00050 0.00214 0.00260
Cl13 -0.00132 -0.00211 0.00596
Cl14 0.02648 0.06077 0.00009
Cl15 -0.00174 0.00140 0.00008
Cl16 0.00027 0.00004 0.00092
Cl17 -0.00313 0.00027 0.00282
Cl18 -0.00052 0.00359 0.00064
Cl19 0.00116 0.00066 0.00068
Cl20 -0.00251 0.00058 -0.00045
Cl21 0.00236 -0.00209 -0.00129
Cl22 -0.00147 0.00243 -0.00103
Cl23 -0.00099 -0.00075 -0.00348
Cl24 -0.00231 -0.00032 0.00189
Cl25 0.00019 -0.00062 0.00093
Cl26 -0.00275 -0.00420 0.00059
Cl27 -0.00241 -0.00015 -0.00016
Cl28 -0.00093 -0.00015 0.00039
Cl29 0.00232 -0.00133 -0.00038
Cl30 -0.00117 -0.00089 0.00175
Cl31 0.00059 -0.00146 0.00139
Cl32 -0.00190 0.00200 -0.00165
Cl33 0.00020 -0.00105 0.00132
Cl34 -0.00130 0.00120 -0.00051
Cl35 0.00026 -0.00141 -0.00266
Cl36 -0.00189 0.00040 0.00261
K1 0.00008 0.00033 -0.00051
K2 0.00064 0.00054 -0.00064
K3 0.00113 -0.00127 0.00012
K4 0.00002 -0.00026 0.00018
V1 0.00111 -0.00006 -0.00244
V2 0.00058 0.00028 -0.00011
V3 0.00109 0.00094 0.00280
V4 -0.01843 -0.01457 -0.00564
V5 0.00177 -0.00126 -0.00024
V6 -0.00126 -0.00044 0.00309
V7 -0.00244 -0.00753 -0.00287
V8 0.00044 -0.02435 0.00538
V9 0.00193 -0.00042 -0.00249
V10 0.00120 -0.00038 0.00123
V11 0.00268 -0.00043 -0.00069
V12 -0.00015 0.00283 -0.00151
Rb1 -0.00076 0.00041 0.00102
Rb2 0.00029 -0.00070 -0.00071
Rb3 -0.00058 0.00068 -0.00057
Rb4 0.00146 -0.00009 -0.00043
Tl1 0.00489 -0.00269 -0.00108
Tl2 0.00331 -0.00011 0.00062
Tl3 -0.00169 0.00007 0.00112
Tl4 0.00258 -0.00215 0.00033

Cl14 moved by 0.00156 0.00348 0.01451
Cl1 0.00210 0.00598 0.00670
Cl2 -0.00013 0.00142 -0.00088
Cl3 -0.00011 0.00057 -0.00043
Cl4 -0.00073 0.00049 0.00120
Cl5 0.00031 0.00163 -0.00074
Cl6 0.00066 0.00167 -0.00015
Cl7 0.00165 -0.00061 0.00219
Cl8 -0.00241 0.00017 -0.00162
Cl9 -0.00203 -0.00088 0.00045
Cl10 -0.00162 0.00000 -0.00206
Cl11 0.00221 -0.00003 -0.00061
Cl12 -0.00022 0.00217 0.00340
Cl13 -0.00076 -0.00522 0.00436
Cl14 -0.00308 -0.01665 -0.08170
Cl15 -0.00179 0.00135 0.00057
Cl16 0.00035 0.00001 0.00140
Cl17 -0.00022 -0.00071 -0.00118
Cl18 0.00292 -0.00297 0.00174
Cl19 0.00119 0.00074 0.00100
Cl20 -0.00256 0.00038 0.00006
Cl21 -0.00258 0.00394 0.00128
Cl22 -0.00449 0.00145 0.00195
Cl23 0.00238 -0.00084 0.00035
Cl24 -0.00227 -0.00059 0.00253
Cl25 0.00066 0.00024 0.00071
Cl26 -0.00059 0.00165 -0.00093
Cl27 -0.00239 -0.00015 0.00012
Cl28 -0.00094 0.00003 0.00082
Cl29 0.00246 -0.00052 -0.00081
Cl30 -0.00236 0.00242 -0.00086
Cl31 0.00034 -0.00166 0.00188
Cl32 -0.00194 0.00222 -0.00113
Cl33 0.00067 -0.00074 0.00096
Cl34 -0.00102 0.00096 -0.00070
Cl35 0.00024 -0.00107 -0.00256
Cl36 -0.00180 0.00038 0.00282
K1 0.00013 0.00027 -0.00005
K2 0.00137 -0.00063 0.00010
K3 0.00111 -0.00085 0.00076
K4 0.00034 -0.00102 -0.00022
V1 0.00116 0.00004 -0.00355
V2 0.00061 0.00028 -0.00044
V3 0.00119 -0.00266 0.00242
V4 0.01351 0.00820 0.01499
V5 0.00169 -0.00138 -0.00102
V6 -0.00154 0.00014 0.00148
V7 -0.01165 0.00801 0.03438
V8 0.00013 -0.00399 0.00941
V9 0.00198 -0.00038 -0.00294
V10 0.00125 -0.00058 0.00060
V11 0.00161 -0.00079 0.00121
V12 -0.00133 -0.00069 -0.00059
Rb1 -0.00075 0.00034 -0.00043
Rb2 -0.00093 0.00082 0.00458
Rb3 -0.00027 0.00079 -0.00041
Rb4 0.00103 -0.00107 -0.00146
Tl1 0.00461 -0.00182 -0.00146
Tl2 0.00313 0.00038 0.00006
Tl3 -0.00291 0.00168 0.00272
Tl4 0.00242 -0.00233 -0.00033

Cl14 moved by -0.00156 -0.00348 -0.01451
Cl1 -0.00456 -0.00409 -0.00680
Cl2 -0.00056 0.00018 0.00045
Cl3 -0.00020 0.00052 -0.00144
Cl4 -0.00092 0.00072 0.00066
Cl5 0.00300 -0.00415 -0.00042
Cl6 -0.00243 0.00001 0.00238
Cl7 0.00186 -0.00128 0.00100
Cl8 -0.00193 0.00036 -0.00253
Cl9 0.00440 0.00153 0.00199
Cl10 -0.00152 -0.00067 -0.00275
Cl11 0.00053 0.00257 -0.00358
Cl12 -0.00050 0.00198 0.00212
Cl13 0.00063 0.00471 -0.00378
Cl14 0.00552 0.01557 0.08156
Cl15 -0.00169 0.00137 -0.00034
Cl16 0.00025 -0.00016 0.00061
Cl17 0.00201 0.00113 0.00157
Cl18 -0.00632 0.00317 -0.00029
Cl19 0.00110 0.00079 0.00029
Cl20 -0.00256 0.00053 -0.00098
Cl21 0.00254 -0.00425 0.00082
Cl22 0.00039 0.00055 -0.00387
Cl23 -0.00188 -0.00113 -0.00418
Cl24 -0.00245 -0.00030 0.00125
Cl25 0.00030 -0.00004 0.00110
Cl26 -0.00166 -0.00152 0.00096
Cl27 -0.00253 -0.00004 -0.00061
Cl28 -0.00105 0.00011 0.00010
Cl29 0.00254 -0.00078 -0.00009
Cl30 -0.00200 0.00235 0.00235
Cl31 0.00086 -0.00133 0.00071
Cl32 -0.00182 0.00169 -0.00208
Cl33 0.00013 -0.00039 0.00171
Cl34 -0.00102 0.00138 -0.00106
Cl35 0.00026 -0.00122 -0.00265
Cl36 -0.00202 0.00070 0.00194
K1 -0.00022 -0.00046 0.00015
K2 0.00096 -0.00009 -0.00129
K3 0.00084 -0.00071 -0.00081
K4 -0.00016 -0.00022 0.00018
V1 0.00100 0.00011 -0.00163
V2 0.00098 0.00004 0.00133
V3 0.00133 0.00058 0.00144
V4 -0.01418 -0.00854 -0.01347
V5 0.00187 -0.00126 0.00047
V6 -0.00115 -0.00027 0.00391
V7 0.01200 -0.00689 -0.03783
V8 -0.00447 0.00383 -0.01243
V9 0.00202 -0.00061 -0.00165
V10 0.00115 -0.00034 0.00167
V11 0.00099 -0.00203 -0.00073
V12 -0.00118 0.00089 -0.00242
Rb1 -0.00055 0.00063 0.00163
Rb2 0.00207 -0.00089 -0.00648
Rb3 -0.00014 0.00041 -0.00009
Rb4 0.00150 0.00018 -0.00060
Tl1 0.00420 -0.00223 -0.00074
Tl2 0.00331 -0.00031 0.00229
Tl3 -0.00136 -0.00003 -0.00009
Tl4 0.00254 -0.00240 0.00105

Cl15 moved by 0.01500 0.00007 0.00000
Cl1 -0.00112 0.00084 -0.00007
Cl2 -0.00029 0.00073 -0.00011
Cl3 -0.00037 0.00265 -0.00060
Cl4 -0.00091 0.00095 0.00085
Cl5 0.00169 -0.00119 -0.00063
Cl6 -0.00085 0.00058 0.00139
Cl7 0.01149 -0.00658 -0.00469
Cl8 -0.00102 -0.00351 -0.00064
Cl9 0.00110 0.00037 0.00129
Cl10 -0.00160 -0.00029 -0.00234
Cl11 0.00120 0.00121 -0.00208
Cl12 0.00036 -0.00022 0.00369
Cl13 0.00012 -0.00024 0.00012
Cl14 0.00098 -0.00016 0.00084
Cl15 -0.07466 0.00438 -0.00059
Cl16 -0.00053 0.00155 0.00196
Cl17 0.00066 0.00027 0.00036
Cl18 -0.00155 0.00021 0.00097
Cl19 0.00337 0.00275 -0.00010
Cl20 -0.00229 0.00042 -0.00059
Cl21 -0.00013 -0.00012 0.00100
Cl22 -0.00099 0.00125 -0.00306
Cl23 0.00048 -0.00079 -0.00162
Cl24 0.00314 0.00044 0.00474
Cl25 0.00053 0.00002 0.00094
Cl26 -0.00105 0.00006 0.00005
Cl27 -0.00261 0.00175 -0.00032
Cl28 -0.00227 0.00127 -0.00285
Cl29 0.00248 -0.00067 -0.00036
Cl30 -0.00216 0.00238 0.00078
Cl31 -0.00040 -0.00215 0.00113
Cl32 0.00537 0.00416 0.00224
Cl33 0.00044 -0.00055 0.00126
Cl34 -0.00098 0.00086 -0.00138
Cl35 0.00007 -0.00171 -0.00018
Cl36 -0.00146 0.00003 0.00244
K1 -0.00043 0.00011 0.00011
K2 0.00145 -0.00029 -0.00058
K3 0.00107 -0.00096 -0.00034
K4 0.00032 -0.00070 0.00004
V1 0.01260 -0.00739 -0.00507
V2 0.00194 0.00002 0.00071
V3 0.00120 -0.00096 0.00182
V4 -0.00069 -0.00021 0.00057
V5 0.02949 0.00664 -0.00807
V6 -0.00165 -0.00160 0.00223
V7 0.00060 0.00052 -0.00245
V8 -0.00233 -0.00017 -0.00144
V9 0.00193 -0.00157 -0.00252
V10 0.01158 -0.00134 0.01031
V11 0.00122 -0.00144 0.00034
V12 -0.00136 0.00023 -0.00155
Rb1 -0.00167 0.00062 0.00054
Rb2 0.00057 0.00026 -0.00030
Rb3 -0.00011 0.00029 -0.00059
Rb4 0.00043 -0.00042 -0.00068
Tl1 0.00574 -0.00217 -0.00026
Tl2 0.00150 0.00063 0.00155
Tl3 -0.00205 0.00072 0.00125
Tl4 0.00241 -0.00178 0.00052

Cl15 moved by -0.01500 -0.00007 0.00000
Cl1 -0.00143 0.00092 -0.00024
Cl2 -0.00040 0.00089 -0.00032
Cl3 0.00006 -0.00156 -0.00126
Cl4 -0.00074 0.00026 0.00102
Cl5 0.00162 -0.00133 -0.00054
Cl6 -0.00093 0.00110 0.00086
Cl7 -0.00822 0.00483 0.00806
Cl8 -0.00331 0.00400 -0.00348
Cl9 0.00128 0.00027 0.00111
Cl10 -0.00154 -0.00038 -0.00246
Cl11 0.00156 0.00131 -0.00209
Cl12 -0.00108 0.00440 0.00186
Cl13 -0.00023 -0.00020 0.00039
Cl14 0.00084 -0.00011 0.00094
Cl15 0.07319 -0.00067 -0.00049
Cl16 0.00111 -0.00173 0.00000
Cl17 0.00107 0.00015 0.00007
Cl18 -0.00187 0.00001 0.00051
Cl19 -0.00108 -0.00127 0.00142
Cl20 -0.00283 0.00049 -0.00033
Cl21 0.00004 -0.00014 0.00108
Cl22 -0.00305 0.00076 0.00108
Cl23 0.00009 -0.00116 -0.00213
Cl24 -0.00795 -0.00136 -0.00098
Cl25 0.00043 0.00018 0.00088
Cl26 -0.00120 0.00007 -0.00003
Cl27 -0.00228 -0.00193 -0.00018
Cl28 0.00031 -0.00110 0.00373
Cl29 0.00252 -0.00063 -0.00054
Cl30 -0.00220 0.00238 0.00071
Cl31 0.00161 -0.00087 0.00147
Cl32 -0.00891 -0.00017 -0.00529
Cl33 0.00036 -0.00058 0.00139
Cl34 -0.00107 0.00148 -0.00038
Cl35 0.00042 -0.00057 -0.00503
Cl36 -0.00236 0.00103 0.00233
K1 0.00034 -0.00029 -0.00001
K2 0.00089 -0.00042 -0.00060
K3 0.00088 -0.00060 0.00031
K4 -0.00013 -0.00054 -0.00010
V1 -0.01043 0.00766 -0.00010
V2 -0.00036 0.00030 0.00016
V3 0.00132 -0.00112 0.00204
V4 -0.00051 -0.00039 0.00094
V5 -0.02808 -0.01036 0.00822
V6 -0.00103 0.00146 0.00314
V7 0.00107 0.00009 -0.00332
V8 -0.00195 -0.00008 -0.00142
V9 0.00207 0.00061 -0.00208
V10 -0.00905 0.00032 -0.00764
V11 0.00138 -0.00136 0.00014
V12 -0.00115 -0.00004 -0.00145
Rb1 0.00035 0.00035 0.00065
Rb2 0.00045 -0.00029 -0.00115
Rb3 -0.00031 0.00091 0.00008
Rb4 0.00210 -0.00048 -0.00138
Tl1 0.00308 -0.00189 -0.00195
Tl2 0.00498 -0.00057 0.00077
Tl3 -0.00224 0.00095 0.00140
Tl4 0.00254 -0.00294 0.00018

Cl15 moved by 0.00596 0.01376 0.00000
Cl1 -0.00125 0.00082 -0.00019
Cl2 -0.00033 0.00084 -0.00024
Cl3 0.00140 0.00458 -0.00046
Cl4 -0.00055 0.00133 0.00093
Cl5 0.00169 -0.00117 -0.00068
Cl6 -0.00088 0.00078 0.00114
Cl7 0.00044 -0.00433 0.00161
Cl8 -0.00455 0.00344 -0.00460
Cl9 0.00116 0.00049 0.00143
Cl10 -0.00154 -0.00014 -0.00245
Cl11 0.00124 0.00161 -0.00245
Cl12 -0.00270 0.00426 0.00013
Cl13 -0.00002 -0.00029 0.00040
Cl14 0.00092 -0.00018 0.00087
Cl15 -0.02744 -0.06010 -0.00024
Cl16 0.00145 0.00179 0.00643
Cl17 0.00084 0.00010 0.00023
Cl18 -0.00179 -0.00001 0.00074
Cl19 0.00393 0.00203 -0.00023
Cl20 -0.00234 0.00111 -0.00043
Cl21 -0.00010 -0.00031 0.00108
Cl22 -0.00100 0.00088 -0.00273
Cl23 0.00054 -0.00089 -0.00149
Cl24 0.00067 -0.00087 0.00441
Cl25 0.00044 0.00028 0.00084
Cl26 -0.00117 0.00005 0.00006
Cl27 -0.00055 0.00397 -0.00073
Cl28 -0.00042 0.00217 -0.00487
Cl29 0.00251 -0.00058 -0.00039
Cl30 -0.00215 0.00242 0.00074
Cl31 -0.00045 0.00177 0.00223
Cl32 0.00224 0.00196 0.00112
Cl33 0.00051 -0.00049 0.00108
Cl34 -0.00161 0.00207 0.00075
Cl35 -0.00030 -0.00255 -0.00267
Cl36 -0.00174 0.00097 0.00239
K1 0.00001 -0.00047 0.00026
K2 0.00128 -0.00034 -0.00019
K3 0.00091 -0.00063 -0.00043
K4 -0.00005 -0.00090 0.00050
V1 -0.00164 0.02461 0.00421
V2 0.00099 -0.00178 0.00130
V3 0.00127 -0.00112 0.00203
V4 -0.00057 -0.00030 0.00069
V5 0.02012 0.01307 -0.00674
V6 -0.00271 -0.00113 0.00181
V7 0.00070 0.00061 -0.00255
V8 -0.00210 -0.00010 -0.00155
V9 0.00092 -0.00319 -0.00231
V10 0.00445 0.00736 0.00109
V11 0.00146 -0.00143 -0.00020
V12 -0.00131 0.00009 -0.00133
Rb1 -0.00092 0.00086 0.00078
Rb2 0.00086 -0.00011 -0.00102
Rb3 -0.00029 0.00029 -0.00081
Rb4 0.00087 0.00005 -0.00093
Tl1 0.00484 -0.00099 -0.00106
Tl2 0.00278 0.00072 0.00097
Tl3 -0.00223 0.00057 0.00134
Tl4 0.00328 -0.00358 0.00035

Cl15 moved by -0.00596 -0.01376 0.00000
Cl1 -0.00130 0.00094 -0.00012
Cl2 -0.00036 0.00078 -0.00019
Cl3 -0.00168 -0.00338 -0.00139
Cl4 -0.00111 -0.00013 0.00094
Cl5 0.00162 -0.00135 -0.00049
Cl6 -0.00090 0.00090 0.00110
Cl7 0.00320 0.00239 0.00152
Cl8 0.00026 -0.00294 0.00050
Cl9 0.00122 0.00016 0.00098
Cl10 -0.00160 -0.00053 -0.00235
Cl11 0.00151 0.00091 -0.00172
Cl12 0.00196 -0.00009 0.00539
Cl13 -0.00010 -0.00015 0.00013
Cl14 0.00089 -0.00009 0.00091
Cl15 0.02607 0.06188 -0.00052
Cl16 -0.00085 -0.00194 -0.00436
Cl17 0.00089 0.00031 0.00019
Cl18 -0.00163 0.00022 0.00073
Cl19 -0.00169 -0.00050 0.00155
Cl20 -0.00277 -0.00021 -0.00049
Cl21 0.00001 0.00005 0.00100
Cl22 -0.00303 0.00111 0.00076
Cl23 0.00003 -0.00107 -0.00227
Cl24 -0.00541 -0.00001 -0.00062
Cl25 0.00053 -0.00008 0.00098
Cl26 -0.00108 0.00009 -0.00004
Cl27 -0.00443 -0.00427 0.00026
Cl28 -0.00157 -0.00203 0.00585
Cl29 0.00249 -0.00072 -0.00052
Cl30 -0.00220 0.00234 0.00076
Cl31 0.00162 -0.00474 0.00039
Cl32 -0.00592 0.00194 -0.00427
Cl33 0.00029 -0.00064 0.00158
Cl34 -0.00042 0.00026 -0.00254
Cl35 0.00080 0.00027 -0.00257
Cl36 -0.00210 0.00012 0.00237
K1 -0.00010 0.00027 -0.00015
K2 0.00105 -0.00037 -0.00099
K3 0.00103 -0.00093 0.00040
K4 0.00024 -0.00034 -0.00055
V1 0.00321 -0.02280 -0.00891
V2 0.00058 0.00211 -0.00043
V3 0.00125 -0.00096 0.00182
V4 -0.00062 -0.00030 0.00083
V5 -0.01816 -0.01640 0.00669
V6 0.00001 0.00102 0.00356
V7 0.00096 0.00000 -0.00323
V8 -0.00218 -0.00016 -0.00131
V9 0.00310 0.00220 -0.00229
V10 -0.00214 -0.00825 0.00102
V11 0.00114 -0.00138 0.00068
V12 -0.00119 0.00010 -0.00167
Rb1 -0.00038 0.00011 0.00041
Rb2 0.00016 0.00009 -0.00043
Rb3 -0.00013 0.00091 0.00030
Rb4 0.00166 -0.00096 -0.00113
Tl1 0.00398 -0.00307 -0.00112
Tl2 0.00368 -0.00066 0.00136
Tl3 -0.00206 0.00110 0.00131
Tl4 0.00167 -0.00114 0.00037

Cl15 moved by 0.00156 0.00348 0.01451
Cl1 -0.00117 0.00065 0.00014
Cl2 -0.00028 0.00065 0.00023
Cl3 0.00020 0.00118 -0.00159
Cl4 -0.00086 0.00084 0.00082
Cl5 0.00173 -0.00145 -0.00021
Cl6 -0.00072 -0.00028 0.00238
Cl7 -0.00358 0.00049 0.00264
Cl8 -0.00185 -0.00155 -0.00348
Cl9 0.00106 0.00052 0.00200
Cl10 -0.00166 -0.00031 -0.00255
Cl11 0.00131 0.00103 -0.00180
Cl12 0.00097 -0.00110 0.00181
Cl13 -0.00012 -0.00010 0.00052
Cl14 0.00089 -0.00010 0.00133
Cl15 -0.00933 -0.01390 -0.07638
Cl16 0.00151 0.00593 0.00768
Cl17 0.00042 0.00036 0.00106
Cl18 -0.00085 0.00068 0.00189
Cl19 0.00100 0.00054 -0.00113
Cl20 -0.00233 0.00073 -0.00085
Cl21 -0.00028 0.00003 0.00188
Cl22 -0.00344 0.00073 0.00036
Cl23 0.00053 -0.00068 -0.00136
Cl24 0.00204 0.00047 0.00214
Cl25 0.00045 0.00019 0.00105
Cl26 -0.00113 0.00016 0.00052
Cl27 -0.00167 0.00126 -0.00116
Cl28 -0.00419 -0.00381 0.00434
Cl29 0.00264 -0.00051 -0.00004
Cl30 -0.00214 0.00238 0.00101
Cl31 0.00016 0.00025 0.00014
Cl32 0.00161 0.00302 -0.00151
Cl33 0.00028 -0.00069 0.00198
Cl34 -0.00212 0.00278 0.00119
Cl35 0.00230 -0.00251 0.00054
Cl36 -0.00204 0.00091 0.00196
K1 -0.00031 0.00018 -0.00014
K2 0.00136 -0.00018 -0.00146
K3 0.00099 -0.00106 -0.00124
K4 0.00026 -0.00019 0.00009
V1 -0.00226 0.01524 0.01119
V2 0.00094 0.00091 0.00129
V3 0.00124 -0.00085 0.00160
V4 -0.00085 -0.00004 -0.00035
V5 -0.00182 -0.00181 0.01028
V6 -0.00249 -0.00136 0.00306
V7 0.00108 0.00026 -0.00369
V8 -0.00234 -0.00052 -0.00230
V9 0.00156 -0.00110 -0.00141
V10 0.01312 -0.00314 0.03538
V11 0.00161 -0.00173 -0.00074
V12 -0.00136 0.00048 -0.00221
Rb1 -0.00084 0.00075 0.00155
Rb2 0.00076 -0.00027 -0.00119
Rb3 -0.00043 -0.00004 -0.00044
Rb4 0.00102 -0.00036 -0.00143
Tl1 0.00519 -0.00195 0.00006
Tl2 0.00368 -0.00030 0.00261
Tl3 -0.00199 0.00078 0.00037
Tl4 0.00257 -0.00255 0.00147

Cl15 moved by -0.00156 -0.00348 -0.01451
Cl1 -0.00139 0.00110 -0.00045
Cl2 -0.00041 0.00097 -0.00066
Cl3 -0.00052 -0.00011 -0.00027
Cl4 -0.00079 0.00037 0.00104
Cl5 0.00158 -0.00106 -0.00096
Cl6 -0.00105 0.00199 -0.00017
Cl7 0.00707 -0.00237 0.00052
Cl8 -0.00253 0.00214 -0.00070
Cl9 0.00132 0.00013 0.00040
Cl10 -0.00148 -0.00036 -0.00225
Cl11 0.00145 0.00149 -0.00238
Cl12 -0.00169 0.00526 0.00375
Cl13 0.00000 -0.00035 0.00000
Cl14 0.00092 -0.00017 0.00044
Cl15 0.00487 0.01652 0.07449
Cl16 -0.00088 -0.00593 -0.00548
Cl17 0.00133 0.00005 -0.00065
Cl18 -0.00259 -0.00048 -0.00044
Cl19 0.00131 0.00101 0.00243
Cl20 -0.00279 0.00017 -0.00007
Cl21 0.00019 -0.00029 0.00018
Cl22 -0.00058 0.00128 -0.00233
Cl23 0.00005 -0.00128 -0.00241
Cl24 -0.00685 -0.00137 0.00167
Cl25 0.00051 0.00000 0.00077
Cl26 -0.00112 -0.00003 -0.00050
Cl27 -0.00325 -0.00145 0.00068
Cl28 0.00217 0.00390 -0.00337
Cl29 0.00236 -0.00079 -0.00087
Cl30 -0.00222 0.00238 0.00048
Cl31 0.00103 -0.00325 0.00245
Cl32 -0.00536 0.00090 -0.00170
Cl33 0.00052 -0.00043 0.00066
Cl34 0.00011 -0.00051 -0.00302
Cl35 -0.00177 0.00020 -0.00573
Cl36 -0.00178 0.00016 0.00281
K1 0.00022 -0.00037 0.00026
K2 0.00097 -0.00053 0.00029
K3 0.00096 -0.00050 0.00121
K4 -0.00007 -0.00106 -0.00015
V1 0.00426 -0.01455 -0.01638
V2 0.00064 -0.00060 -0.00040
V3 0.00129 -0.00123 0.00225
V4 -0.00033 -0.00056 0.00188
V5 0.00547 -0.00082 -0.01099
V6 -0.00020 0.00124 0.00234
V7 0.00058 0.00036 -0.00208
V8 -0.00193 0.00027 -0.00056
V9 0.00244 0.00012 -0.00319
V10 -0.00953 0.00165 -0.03076
V11 0.00098 -0.00108 0.00123
V12 -0.00115 -0.00030 -0.00078
Rb1 -0.00047 0.00021 -0.00038
Rb2 0.00026 0.00024 -0.00025
Rb3 0.00001 0.00125 -0.00008
Rb4 0.00151 -0.00055 -0.00062
Tl1 0.00356 -0.00208 -0.00248
Tl2 0.00274 0.00037 -0.00030
Tl3 -0.00231 0.00089 0.00229
Tl4 0.00238 -0.00217 -0.00078

Cl16 moved by 0.01500 0.00007 0.00000
Cl1 -0.00119 0.00086 -0.00011
Cl2 -0.00030 0.00072 -0.00013
Cl3 -0.00149 0.00166 -0.00417
Cl4 -0.00107 0.00238 0.00089
Cl5 0.00173 -0.00122 -0.00048
Cl6 -0.00096 0.00078 0.00126
Cl7 0.00905 0.00151 0.00568
Cl8 -0.00316 -0.00047 -0.00232
Cl9 0.00104 -0.00016 0.00046
Cl10 -0.00149 -0.00031 -0.00244
Cl11 0.00155 0.00123 -0.00199
Cl12 -0.00058 0.00149 0.00529
Cl13 0.00004 -0.00026 0.00015
Cl14 0.00108 -0.00017 0.00094
Cl15 -0.00255 0.00300 0.00111
Cl16 -0.07727 0.00204 0.00107
Cl17 0.00086 0.00020 0.00040
Cl18 -0.00173 0.00009 0.00076
Cl19 0.00138 0.00075 0.00047
Cl20 -0.00029 0.00261 -0.00144
Cl21 0.00137 0.00039 -0.00138
Cl22 -0.00214 0.00101 -0.00102
Cl23 0.00574 0.00021 0.00143
Cl24 -0.00213 -0.00028 0.00217
Cl25 0.00052 0.00004 0.00098
Cl26 -0.00096 0.00004 0.00012
Cl27 -0.00255 0.00026 -0.00036
Cl28 -0.00125 0.00219 0.00074
Cl29 0.00250 -0.00067 -0.00039
Cl30 -0.00212 0.00249 0.00068
Cl31 0.00163 -0.00568 0.00319
Cl32 0.00808 -0.00384 -0.00806
Cl33 0.00034 -0.00041 0.00141
Cl34 -0.00124 0.00121 -0.00087
Cl35 0.00099 -0.00354 -0.00166
Cl36 -0.00192 0.00042 0.00239
K1 -0.00010 0.00034 0.00020
K2 0.00141 -0.00056 -0.00059
K3 0.00194 -0.00085 0.00065
K4 0.00035 -0.00055 0.00000
V1 0.01215 -0.00109 0.00686
V2 0.00080 -0.00097 0.00037
V3 0.00118 -0.00100 0.00186
V4 -0.00078 -0.00023 0.00085
V5 0.00154 -0.00295 -0.00073
V6 0.02933 0.00947 -0.00587
V7 0.00071 0.00031 -0.00294
V8 -0.00254 0.00016 -0.00096
V9 0.00324 -0.00062 -0.00208
V10 0.01269 -0.00815 -0.00136
V11 0.00129 -0.00134 0.00011
V12 -0.00132 0.00014 -0.00165
Rb1 -0.00146 0.00055 0.00092
Rb2 0.00012 0.00022 -0.00047
Rb3 -0.00019 0.00051 -0.00025
Rb4 0.00013 -0.00031 -0.00105
Tl1 0.00463 -0.00229 -0.00154
Tl2 0.00325 0.00047 0.00184
Tl3 -0.00172 0.00022 0.00065
Tl4 0.00186 -0.00202 0.00039

Cl16 moved by -0.01500 -0.00007 0.00000
Cl1 -0.00136 0.00089 -0.00020
Cl2 -0.00039 0.00090 -0.00029
Cl3 0.00116 -0.00061 0.00235
Cl4 -0.00061 -0.00118 0.00098
Cl5 0.00157 -0.00129 -0.00069
Cl6 -0.00081 0.00089 0.00098
Cl7 -0.00576 -0.00346 -0.00264
Cl8 -0.00120 0.00101 -0.00183
Cl9 0.00134 0.00080 0.00196
Cl10 -0.00165 -0.00036 -0.00236
Cl11 0.00120 0.00130 -0.00217
Cl12 -0.00014 0.00266 0.00023
Cl13 -0.00015 -0.00019 0.00037
Cl14 0.00073 -0.00010 0.00084
Cl15 -0.00090 -0.00024 -0.00082
Cl16 0.07584 -0.00322 0.00222
Cl17 0.00087 0.00022 0.00003
Cl18 -0.00169 0.00013 0.00072
Cl19 0.00091 0.00078 0.00083
Cl20 -0.00481 -0.00166 0.00051
Cl21 -0.00147 -0.00066 0.00351
Cl22 -0.00192 0.00099 -0.00092
Cl23 -0.00505 -0.00213 -0.00514
Cl24 -0.00259 -0.00061 0.00162
Cl25 0.00044 0.00016 0.00084
Cl26 -0.00129 0.00009 -0.00010
Cl27 -0.00237 -0.00045 -0.00014
Cl28 -0.00073 -0.00205 0.00018
Cl29 0.00250 -0.00062 -0.00052
Cl30 -0.00224 0.00227 0.00082
Cl31 -0.00043 0.00272 -0.00062
Cl32 -0.01159 0.00764 0.00469
Cl33 0.00047 -0.00072 0.00125
Cl34 -0.00080 0.00113 -0.00089
Cl35 -0.00050 0.00123 -0.00356
Cl36 -0.00190 0.00066 0.00237
K1 0.00001 -0.00054 -0.00009
K2 0.00092 -0.00015 -0.00059
K3 -0.00001 -0.00070 -0.00068
K4 -0.00016 -0.00068 -0.00005
V1 -0.01011 0.00133 -0.01245
V2 0.00079 0.00129 0.00051
V3 0.00134 -0.00108 0.00199
V4 -0.00041 -0.00037 0.00066
V5 0.00200 0.00031 0.00017
V6 -0.02985 -0.00849 0.01054
V7 0.00095 0.00031 -0.00284
V8 -0.00173 -0.00041 -0.00191
V9 0.00075 -0.00036 -0.00251
V10 -0.01029 0.00712 0.00360
V11 0.00131 -0.00147 0.00036
V12 -0.00118 0.00005 -0.00135
Rb1 0.00015 0.00042 0.00028
Rb2 0.00079 -0.00020 -0.00094
Rb3 -0.00023 0.00069 -0.00026
Rb4 0.00241 -0.00059 -0.00102
Tl1 0.00417 -0.00177 -0.00068
Tl2 0.00320 -0.00040 0.00049
Tl3 -0.00257 0.00145 0.00199
Tl4 0.00309 -0.00271 0.00033

Cl16 moved by 0.00596 0.01376 0.00000
Cl1 -0.00131 0.00085 -0.00009
Cl2 -0.00040 0.00102 -0.00030
Cl3 0.00036 0.00252 -0.00612
Cl4 0.00106 0.00446 0.00054
Cl5 0.00175 -0.00116 -0.00052
Cl6 -0.00091 0.00087 0.00131
Cl7 0.00591 -0.00085 0.00447
Cl8 -0.00328 0.00355 -0.00106
Cl9 0.00052 0.00140 0.00326
Cl10 -0.00143 -0.00032 -0.00264
Cl11 0.00157 0.00177 -0.00211
Cl12 -0.00098 0.00069 0.00269
Cl13 -0.00002 -0.00028 0.00023
Cl14 0.00096 -0.00025 0.00101
Cl15 -0.00057 0.00323 0.00563
Cl16 -0.02849 -0.06214 0.00175
Cl17 0.00083 0.00011 0.00036
Cl18 -0.00173 -0.00005 0.00080
Cl19 0.00133 0.00146 0.00070
Cl20 0.00037 0.00173 -0.00144
Cl21 0.00135 -0.00007 -0.00109
Cl22 -0.00208 0.00084 -0.00094
Cl23 0.00362 -0.00121 0.00085
Cl24 -0.00218 -0.00041 0.00228
Cl25 0.00050 0.00012 0.00085
Cl26 -0.00109 0.00000 -0.00006
Cl27 -0.00219 0.00064 -0.00024
Cl28 0.00051 0.00401 0.00095
Cl29 0.00247 -0.00061 -0.00059
Cl30 -0.00214 0.00250 0.00061
Cl31 -0.00205 0.00211 -0.00169
Cl32 -0.00322 -0.00135 -0.00153
Cl33 0.00034 -0.00022 0.00126
Cl34 -0.00112 0.00138 -0.00080
Cl35 -0.00208 0.00099 -0.00509
Cl36 -0.00207 0.00092 0.00206
K1 0.00047 -0.00094 0.00000
K2 0.00096 -0.00079 -0.00005
K3 0.00131 0.00003 0.00002
K4 0.00022 -0.00058 0.00036
V1 0.00442 0.00796 -0.00267
V2 -0.00022 -0.00250 0.00042
V3 0.00118 -0.00110 0.00212
V4 -0.00037 -0.00030 0.00021
V5 0.00048 -0.00243 -0.00117
V6 0.01952 0.01551 -0.00452
V7 0.00083 0.00035 -0.00302
V8 -0.00233 0.00026 -0.00098
V9 0.00212 -0.00243 -0.00144
V10 -0.00111 0.02264 0.00739
V11 0.00132 -0.00134 0.00024
V12 -0.00124 -0.00002 -0.00139
Rb1 -0.00107 0.00098 0.00068
Rb2 0.00033 0.00075 -0.00084
Rb3 -0.00024 0.00043 -0.00022
Rb4 0.00101 -0.00006 -0.00086
Tl1 0.00438 -0.00181 -0.00172
Tl2 0.00359 -0.00013 0.00084
Tl3 -0.00227 0.00016 0.00052
Tl4 0.00262 -0.00287 0.00072

Cl16 moved by -0.00596 -0.01376 0.00000
Cl1 -0.00125 0.00090 -0.00022
Cl2 -0.00029 0.00060 -0.00013
Cl3 -0.00067 -0.00144 0.00421
Cl4 -0.00266 -0.00315 0.00131
Cl5 0.00155 -0.00135 -0.00065
Cl6 -0.00087 0.00080 0.00093
Cl7 -0.00247 -0.00102 -0.00132
Cl8 -0.00102 -0.00305 -0.00312
Cl9 0.00185 -0.00073 -0.00082
Cl10 -0.00171 -0.00035 -0.00216
Cl11 0.00118 0.00074 -0.00205
Cl12 0.00026 0.00347 0.00286
Cl13 -0.00010 -0.00017 0.00028
Cl14 0.00086 -0.00002 0.00076
Cl15 -0.00290 -0.00050 -0.00546
Cl16 0.02691 0.06291 0.00120
Cl17 0.00090 0.00031 0.00007
Cl18 -0.00170 0.00027 0.00068
Cl19 0.00096 0.00008 0.00059
Cl20 -0.00544 -0.00082 0.00050
Cl21 -0.00146 -0.00018 0.00321
Cl22 -0.00198 0.00116 -0.00101
Cl23 -0.00303 -0.00075 -0.00460
Cl24 -0.00254 -0.00048 0.00152
Cl25 0.00046 0.00007 0.00097
Cl26 -0.00116 0.00013 0.00008
Cl27 -0.00273 -0.00084 -0.00026
Cl28 -0.00253 -0.00398 -0.00005
Cl29 0.00253 -0.00069 -0.00032
Cl30 -0.00222 0.00226 0.00088
Cl31 0.00318 -0.00507 0.00424
Cl32 -0.00066 0.00533 -0.00161
Cl33 0.00047 -0.00091 0.00140
Cl34 -0.00092 0.00096 -0.00095
Cl35 0.00260 -0.00327 -0.00011
Cl36 -0.00175 0.00016 0.00270
K1 -0.00056 0.00076 0.00011
K2 0.00137 0.00008 -0.00113
K3 0.00064 -0.00159 -0.00007
K4 -0.00003 -0.00065 -0.00041
V1 -0.00217 -0.00785 -0.00235
V2 0.00180 0.00284 0.00046
V3 0.00134 -0.00098 0.00174
V4 -0.00082 -0.00030 0.00130
V5 0.00308 -0.00022 0.00062
V6 -0.02057 -0.01493 0.00939
V7 0.00083 0.00027 -0.00276
V8 -0.00195 -0.00051 -0.00188
V9 0.00189 0.00145 -0.00315
V10 0.00410 -0.02520 -0.00561
V11 0.00128 -0.00147 0.00023
V12 -0.00127 0.00022 -0.00161
Rb1 -0.00024 -0.00001 0.00052
Rb2 0.00069 -0.00077 -0.00061
Rb3 -0.00017 0.00076 -0.00029
Rb4 0.00152 -0.00085 -0.00120
Tl1 0.00443 -0.00225 -0.00050
Tl2 0.00285 0.00020 0.00150
Tl3 -0.00202 0.00151 0.00212
Tl4 0.00233 -0.00185 0.00000

Cl16 moved by 0.00156 0.00348 0.01451
Cl1 -0.00131 0.00094 0.00037
Cl2 -0.00043 0.00096 0.00013
Cl3 -0.00317 -0.00301 0.00256
Cl4 -0.00009 0.00195 0.00004
Cl5 0.00178 -0.00122 -0.00020
Cl6 -0.00075 0.00083 0.00171
Cl7 0.00516 0.00019 0.00173
Cl8 -0.00254 0.00178 -0.00324
Cl9 0.00019 0.00260 0.00422
Cl10 -0.00169 -0.00036 -0.00184
Cl11 0.00136 0.00150 -0.00260
Cl12 0.00157 0.00081 0.00588
Cl13 -0.00016 -0.00017 0.00073
Cl14 0.00082 -0.00003 0.00130
Cl15 -0.00054 0.00706 0.00664
Cl16 -0.00702 -0.01530 -0.07552
Cl17 0.00096 0.00029 0.00079
Cl18 -0.00157 0.00018 0.00134
Cl19 0.00128 0.00094 0.00030
Cl20 -0.00250 0.00025 -0.00216
Cl21 -0.00192 -0.00079 0.00323
Cl22 -0.00220 0.00109 -0.00037
Cl23 0.00576 0.00035 -0.00108
Cl24 -0.00220 -0.00032 0.00224
Cl25 0.00047 0.00003 0.00132
Cl26 -0.00125 -0.00004 0.00035
Cl27 -0.00249 0.00013 -0.00050
Cl28 -0.00072 0.00060 -0.00021
Cl29 0.00261 -0.00085 -0.00001
Cl30 -0.00215 0.00219 0.00111
Cl31 0.00078 -0.00312 0.00001
Cl32 -0.00687 0.00328 -0.00066
Cl33 0.00033 -0.00043 0.00131
Cl34 -0.00114 0.00131 -0.00025
Cl35 0.00183 -0.00467 -0.00334
Cl36 -0.00186 0.00041 0.00251
K1 0.00003 -0.00024 0.00077
K2 0.00122 -0.00002 -0.00067
K3 0.00141 -0.00077 0.00097
K4 0.00025 -0.00048 -0.00081
V1 0.01327 -0.00296 0.03241
V2 0.00031 -0.00038 0.00138
V3 0.00126 -0.00100 0.00121
V4 -0.00025 -0.00039 -0.00057
V5 0.00082 -0.00248 0.00024
V6 -0.00593 -0.00105 0.01349
V7 0.00093 0.00016 -0.00373
V8 -0.00192 -0.00032 -0.00253
V9 0.00218 0.00013 -0.00135
V10 -0.00237 0.01531 0.01504
V11 0.00134 -0.00136 -0.00059
V12 -0.00123 0.00019 -0.00198
Rb1 -0.00086 0.00056 0.00032
Rb2 0.00089 -0.00017 0.00031
Rb3 -0.00023 0.00056 -0.00075
Rb4 0.00108 -0.00014 -0.00012
Tl1 0.00448 -0.00235 -0.00264
Tl2 0.00344 -0.00018 0.00077
Tl3 -0.00251 0.00001 0.00073
Tl4 0.00209 -0.00200 0.00025

Cl16 moved by -0.00156 -0.00348 -0.01451
Cl1 -0.00124 0.00081 -0.00067
Cl2 -0.00026 0.00067 -0.00055
Cl3 0.00289 0.00414 -0.00447
Cl4 -0.00156 -0.00074 0.00181
Cl5 0.00152 -0.00130 -0.00096
Cl6 -0.00103 0.00085 0.00053
Cl7 -0.00166 -0.00207 0.00147
Cl8 -0.00179 -0.00125 -0.00090
Cl9 0.00215 -0.00187 -0.00172
Cl10 -0.00145 -0.00030 -0.00296
Cl11 0.00140 0.00102 -0.00158
Cl12 -0.00232 0.00337 -0.00038
Cl13 0.00004 -0.00028 -0.00020
Cl14 0.00100 -0.00024 0.00048
Cl15 -0.00297 -0.00448 -0.00660
Cl16 0.00868 0.01518 0.07971
Cl17 0.00078 0.00013 -0.00036
Cl18 -0.00186 0.00004 0.00015
Cl19 0.00101 0.00059 0.00099
Cl20 -0.00263 0.00065 0.00124
Cl21 0.00179 0.00051 -0.00111
Cl22 -0.00185 0.00091 -0.00157
Cl23 -0.00509 -0.00229 -0.00268
Cl24 -0.00252 -0.00056 0.00156
Cl25 0.00049 0.00017 0.00050
Cl26 -0.00101 0.00018 -0.00032
Cl27 -0.00243 -0.00033 0.00001
Cl28 -0.00126 -0.00045 0.00112
Cl29 0.00239 -0.00045 -0.00089
Cl30 -0.00221 0.00257 0.00039
Cl31 0.00045 0.00006 0.00263
Cl32 0.00314 0.00064 -0.00251
Cl33 0.00048 -0.00070 0.00134
Cl34 -0.00090 0.00102 -0.00150
Cl35 -0.00132 0.00238 -0.00191
Cl36 -0.00196 0.00067 0.00226
K1 -0.00012 0.00004 -0.00064
K2 0.00111 -0.00069 -0.00050
K3 0.00060 -0.00082 -0.00078
K4 -0.00007 -0.00076 0.00075
V1 -0.01234 0.00371 -0.04004
V2 0.00127 0.00071 -0.00050
V3 0.00126 -0.00108 0.00264
V4 -0.00093 -0.00021 0.00207
V5 0.00274 -0.00017 -0.00081
V6 0.00310 0.00090 -0.00795
V7 0.00074 0.00046 -0.00206
V8 -0.00236 0.00006 -0.00035
V9 0.00183 -0.00111 -0.00325
V10 0.00493 -0.01673 -0.01276
V11 0.00126 -0.00145 0.00106
V12 -0.00128 0.00001 -0.00102
Rb1 -0.00044 0.00041 0.00086
Rb2 0.00015 0.00013 -0.00175
Rb3 -0.00019 0.00064 0.00023
Rb4 0.00146 -0.00077 -0.00192
Tl1 0.00433 -0.00171 0.00042
Tl2 0.00300 0.00025 0.00155
Tl3 -0.00179 0.00165 0.00192
Tl4 0.00287 -0.00273 0.00044

Cl17 moved by 0.01500 0.00007 0.00000
Cl1 0.00097 0.00308 0.00067
Cl2 -0.00014 0.00093 -0.00033
Cl3 -0.00022 0.00055 -0.00079
Cl4 -0.00078 0.00059 0.00109
Cl5 0.00136 0.00068 -0.00138
Cl6 0.00070 -0.00211 0.00146
Cl7 0.00182 -0.00095 0.00157
Cl8 -0.00225 0.00026 -0.00197
Cl9 0.00170 0.00003 0.00106
Cl10 -0.00154 -0.00008 -0.00226
Cl11 0.00086 0.00121 -0.00191
Cl12 0.00011 0.00090 0.00213
Cl13 0.00957 -0.00566 0.00542
Cl14 0.00798 0.00119 -0.00136
Cl15 -0.00194 0.00143 -0.00034
Cl16 0.00030 -0.00011 0.00111
Cl17 -0.07254 -0.00322 -0.01918
Cl18 0.00639 0.00151 0.00109
Cl19 0.00123 0.00079 0.00070
Cl20 -0.00257 0.00048 -0.00041
Cl21 0.00054 -0.00024 0.00081
Cl22 -0.00334 0.00179 0.00181
Cl23 -0.00001 -0.00098 -0.00184
Cl24 -0.00120 -0.00007 0.00154
Cl25 -0.00058 -0.00066 0.00109
Cl26 -0.00002 -0.00321 -0.00080
Cl27 -0.00242 -0.00005 -0.00022
Cl28 -0.00098 0.00010 0.00044
Cl29 0.00238 0.00219 -0.00118
Cl30 -0.00207 0.00221 0.00060
Cl31 0.00057 -0.00158 0.00129
Cl32 -0.00195 0.00199 -0.00147
Cl33 0.00069 -0.00092 0.00119
Cl34 -0.00198 0.00222 -0.00191
Cl35 0.00011 -0.00093 -0.00248
Cl36 -0.00183 0.00037 0.00267
K1 -0.00005 -0.00009 0.00011
K2 0.00107 -0.00054 -0.00039
K3 0.00247 0.00040 0.00169
K4 0.00053 -0.00062 -0.00015
V1 0.00119 0.00018 -0.00246
V2 0.00082 0.00017 0.00039
V3 0.00119 -0.00240 0.00216
V4 -0.00304 0.00001 0.00053
V5 0.00171 -0.00141 -0.00016
V6 -0.00131 -0.00008 0.00252
V7 0.03618 0.01308 0.00829
V8 -0.00450 0.00041 -0.00078
V9 0.00192 -0.00050 -0.00253
V10 0.00131 -0.00054 0.00113
V11 0.01339 -0.01127 0.00485
V12 -0.00140 0.00106 -0.00182
Rb1 -0.00098 0.00042 0.00017
Rb2 0.00041 0.00001 -0.00033
Rb3 -0.00091 0.00033 -0.00011
Rb4 0.00130 -0.00044 -0.00089
Tl1 0.00553 -0.00162 -0.00139
Tl2 0.00326 0.00029 0.00028
Tl3 -0.00145 0.00171 0.00077
Tl4 0.00246 -0.00230 0.00020

Cl17 moved by -0.01500 -0.00007 0.00000
Cl1 -0.00350 -0.00128 -0.00096
Cl2 -0.00055 0.00069 -0.00009
Cl3 -0.00008 0.00053 -0.00107
Cl4 -0.00087 0.00062 0.00078
Cl5 0.00192 -0.00320 0.00021
Cl6 -0.00250 0.00386 0.00078
Cl7 0.00169 -0.00094 0.00163
Cl8 -0.00208 0.00027 -0.00218
Cl9 0.00068 0.00062 0.00134
Cl10 -0.00160 -0.00059 -0.00255
Cl11 0.00189 0.00131 -0.00225
Cl12 -0.00085 0.00328 0.00341
Cl13 -0.00947 0.00509 -0.00474
Cl14 -0.00599 -0.00140 0.00307
Cl15 -0.00153 0.00130 0.00058
Cl16 0.00031 -0.00004 0.00090
Cl17 0.07232 0.00251 0.01853
Cl18 -0.01014 -0.00136 0.00037
Cl19 0.00106 0.00074 0.00059
Cl20 -0.00254 0.00043 -0.00050
Cl21 -0.00063 -0.00002 0.00127
Cl22 -0.00074 0.00019 -0.00379
Cl23 0.00058 -0.00098 -0.00191
Cl24 -0.00354 -0.00082 0.00227
Cl25 0.00153 0.00087 0.00072
Cl26 -0.00225 0.00332 0.00082
Cl27 -0.00249 -0.00014 -0.00027
Cl28 -0.00101 0.00004 0.00048
Cl29 0.00263 -0.00351 0.00028
Cl30 -0.00229 0.00255 0.00089
Cl31 0.00063 -0.00143 0.00131
Cl32 -0.00180 0.00193 -0.00174
Cl33 0.00012 -0.00021 0.00147
Cl34 -0.00004 0.00013 0.00012
Cl35 0.00040 -0.00136 -0.00273
Cl36 -0.00200 0.00070 0.00209
K1 -0.00004 -0.00010 0.00001
K2 0.00126 -0.00017 -0.00079
K3 -0.00057 -0.00202 -0.00183
K4 -0.00034 -0.00062 0.00010
V1 0.00096 -0.00003 -0.00273
V2 0.00076 0.00016 0.00049
V3 0.00133 0.00031 0.00170
V4 0.00185 -0.00063 0.00098
V5 0.00185 -0.00123 -0.00040
V6 -0.00139 -0.00005 0.00285
V7 -0.03240 -0.01118 -0.01310
V8 0.00026 -0.00064 -0.00207
V9 0.00208 -0.00048 -0.00207
V10 0.00108 -0.00038 0.00114
V11 -0.01088 0.00844 -0.00432
V12 -0.00111 -0.00089 -0.00117
Rb1 -0.00032 0.00055 0.00102
Rb2 0.00061 -0.00004 -0.00112
Rb3 0.00048 0.00088 -0.00041
Rb4 0.00124 -0.00047 -0.00118
Tl1 0.00323 -0.00241 -0.00076
Tl2 0.00319 -0.00022 0.00206
Tl3 -0.00287 -0.00007 0.00192
Tl4 0.00250 -0.00243 0.00051

Cl17 moved by 0.00596 0.01376 0.00000
Cl1 0.00147 0.00219 0.00064
Cl2 -0.00031 0.00152 -0.00015
Cl3 -0.00023 0.00059 -0.00087
Cl4 -0.00105 0.00063 -0.00004
Cl5 0.00357 0.00282 -0.00067
Cl6 -0.00303 0.00424 0.00091
Cl7 0.00178 -0.00099 0.00159
Cl8 -0.00212 0.00034 -0.00222
Cl9 0.00101 -0.00017 0.00125
Cl10 -0.00131 0.00028 -0.00246
Cl11 0.00253 0.00164 -0.00306
Cl12 -0.00036 0.00205 0.00257
Cl13 -0.00124 -0.00353 0.00015
Cl14 0.00560 -0.00051 -0.00087
Cl15 -0.00177 0.00126 0.00011
Cl16 0.00029 -0.00018 0.00115
Cl17 -0.03137 -0.07290 0.00006
Cl18 0.00310 -0.00014 0.00108
Cl19 0.00113 0.00086 0.00058
Cl20 -0.00243 0.00046 -0.00065
Cl21 0.00019 -0.00028 0.00132
Cl22 -0.00176 0.00199 0.00393
Cl23 0.00027 -0.00170 -0.00171
Cl24 -0.00260 -0.00066 0.00201
Cl25 -0.00060 0.00341 0.00008
Cl26 -0.00462 0.00389 0.00208
Cl27 -0.00237 0.00000 -0.00053
Cl28 -0.00097 0.00021 0.00041
Cl29 0.00446 0.00486 -0.00055
Cl30 -0.00228 0.00287 0.00068
Cl31 0.00048 -0.00151 0.00111
Cl32 -0.00190 0.00179 -0.00158
Cl33 -0.00094 0.00129 0.00165
Cl34 -0.00074 0.00219 -0.00618
Cl35 0.00024 -0.00083 -0.00214
Cl36 -0.00195 0.00051 0.00213
K1 -0.00001 -0.00031 0.00016
K2 0.00073 -0.00154 -0.00082
K3 0.00254 0.00160 0.00176
K4 0.00061 -0.00138 -0.00032
V1 0.00118 0.00016 -0.00261
V2 0.00076 -0.00011 0.00117
V3 0.00012 -0.00443 0.00193
V4 -0.00152 0.00031 0.00073
V5 0.00174 -0.00128 -0.00017
V6 -0.00140 0.00029 0.00270
V7 0.02716 0.01931 0.00601
V8 -0.00187 0.00123 -0.00179
V9 0.00220 -0.00075 -0.00183
V10 0.00110 -0.00044 0.00091
V11 -0.00262 0.02943 -0.00745
V12 -0.00066 -0.00253 -0.00194
Rb1 -0.00098 0.00031 0.00021
Rb2 0.00038 0.00030 -0.00042
Rb3 -0.00093 0.00049 0.00034
Rb4 0.00140 -0.00055 -0.00146
Tl1 0.00488 -0.00026 -0.00097
Tl2 0.00366 0.00089 0.00138
Tl3 -0.00140 0.00373 -0.00053
Tl4 0.00275 -0.00299 0.00120

Cl17 moved by -0.00596 -0.01376 0.00000
Cl1 -0.00398 -0.00043 -0.00094
Cl2 -0.00037 0.00011 -0.00029
Cl3 -0.00007 0.00049 -0.00099
Cl4 -0.00061 0.00058 0.00188
Cl5 -0.00021 -0.00526 -0.00050
Cl6 0.00120 -0.00253 0.00133
Cl7 0.00173 -0.00090 0.00160
Cl8 -0.00222 0.00019 -0.00193
Cl9 0.00137 0.00080 0.00117
Cl10 -0.00184 -0.00096 -0.00233
Cl11 0.00022 0.00088 -0.00111
Cl12 -0.00035 0.00209 0.00295
Cl13 0.00099 0.00314 0.00031
Cl14 -0.00375 0.00023 0.00263
Cl15 -0.00171 0.00147 0.00012
Cl16 0.00031 0.00004 0.00086
Cl17 0.03074 0.07437 -0.00090
Cl18 -0.00660 0.00038 0.00040
Cl19 0.00115 0.00068 0.00071
Cl20 -0.00269 0.00044 -0.00026
Cl21 -0.00028 0.00003 0.00076
Cl22 -0.00231 0.00000 -0.00585
Cl23 0.00030 -0.00026 -0.00204
Cl24 -0.00211 -0.00022 0.00177
Cl25 0.00159 -0.00325 0.00175
Cl26 0.00240 -0.00378 -0.00208
Cl27 -0.00254 -0.00019 0.00004
Cl28 -0.00103 -0.00007 0.00050
Cl29 0.00050 -0.00628 -0.00034
Cl30 -0.00208 0.00189 0.00081
Cl31 0.00072 -0.00149 0.00148
Cl32 -0.00185 0.00213 -0.00162
Cl33 0.00174 -0.00241 0.00100
Cl34 -0.00130 0.00016 0.00445
Cl35 0.00026 -0.00146 -0.00308
Cl36 -0.00187 0.00057 0.00264
K1 -0.00008 0.00012 -0.00005
K2 0.00161 0.00083 -0.00035
K3 -0.00069 -0.00323 -0.00196
K4 -0.00042 0.00015 0.00026
V1 0.00098 -0.00001 -0.00258
V2 0.00082 0.00044 -0.00028
V3 0.00239 0.00235 0.00192
V4 0.00032 -0.00089 0.00079
V5 0.00182 -0.00137 -0.00038
V6 -0.00129 -0.00040 0.00268
V7 -0.02360 -0.01774 -0.01101
V8 -0.00240 -0.00149 -0.00109
V9 0.00181 -0.00023 -0.00276
V10 0.00130 -0.00048 0.00137
V11 0.00589 -0.03430 0.00873
V12 -0.00186 0.00273 -0.00105
Rb1 -0.00033 0.00066 0.00099
Rb2 0.00064 -0.00033 -0.00103
Rb3 0.00052 0.00070 -0.00085
Rb4 0.00113 -0.00036 -0.00060
Tl1 0.00393 -0.00379 -0.00124
Tl2 0.00278 -0.00082 0.00096
Tl3 -0.00289 -0.00197 0.00306
Tl4 0.00220 -0.00173 -0.00050

Cl17 moved by 0.00156 0.00348 0.01451
Cl1 0.00025 0.00193 -0.00152
Cl2 -0.00014 0.00092 -0.00065
Cl3 -0.00004 0.00068 -0.00040
Cl4 -0.00061 0.00051 0.00192
Cl5 0.00135 0.00014 -0.00178
Cl6 -0.00113 0.00139 0.00014
Cl7 0.00166 -0.00087 0.00203
Cl8 -0.00239 0.00018 -0.00150
Cl9 0.00166 0.00010 0.00102
Cl10 -0.00149 -0.00016 -0.00270
Cl11 0.00023 0.00094 -0.00098
Cl12 -0.00059 0.00317 0.00374
Cl13 0.00573 -0.00367 0.00136
Cl14 -0.00134 -0.00146 -0.00026
Cl15 -0.00161 0.00130 0.00096
Cl16 0.00048 -0.00002 0.00158
Cl17 -0.02575 -0.01020 -0.04508
Cl18 0.00029 0.00031 -0.00016
Cl19 0.00114 0.00065 0.00115
Cl20 -0.00277 0.00043 0.00008
Cl21 0.00031 -0.00016 0.00091
Cl22 0.00068 0.00420 0.00498
Cl23 0.00027 -0.00116 -0.00057
Cl24 -0.00328 -0.00100 0.00305
Cl25 0.00044 -0.00022 -0.00075
Cl26 -0.00376 0.00464 -0.00019
Cl27 -0.00245 -0.00026 0.00014
Cl28 -0.00093 -0.00005 0.00089
Cl29 0.00243 0.00124 -0.00147
Cl30 -0.00241 0.00238 0.00015
Cl31 0.00063 -0.00141 0.00175
Cl32 -0.00194 0.00220 -0.00103
Cl33 0.00145 -0.00182 0.00130
Cl34 -0.00092 -0.00260 0.00239
Cl35 0.00028 -0.00091 -0.00196
Cl36 -0.00172 0.00035 0.00263
K1 -0.00011 -0.00007 -0.00036
K2 0.00132 -0.00023 -0.00036
K3 0.00335 0.00158 0.00420
K4 0.00028 -0.00121 0.00031
V1 0.00089 -0.00002 -0.00364
V2 0.00084 0.00043 -0.00056
V3 0.00116 -0.00207 0.00280
V4 -0.00116 0.00044 0.00234
V5 0.00168 -0.00109 -0.00127
V6 -0.00167 -0.00016 0.00138
V7 0.01758 0.00914 0.01202
V8 -0.00205 0.00012 0.00013
V9 0.00177 -0.00040 -0.00309
V10 0.00102 -0.00046 0.00009
V11 0.00461 -0.00396 0.01123
V12 -0.00144 -0.00081 0.00000
Rb1 -0.00081 0.00023 0.00002
Rb2 0.00066 -0.00006 -0.00113
Rb3 -0.00029 0.00093 0.00026
Rb4 0.00140 -0.00054 -0.00169
Tl1 0.00386 -0.00140 0.00200
Tl2 0.00292 0.00059 0.00003
Tl3 -0.00219 -0.00054 0.00422
Tl4 0.00241 -0.00212 -0.00012

Cl17 moved by -0.00156 -0.00348 -0.01451
Cl1 -0.00281 -0.00018 0.00119
Cl2 -0.00055 0.00070 0.00023
Cl3 -0.00027 0.00040 -0.00146
Cl4 -0.00105 0.00070 -0.00006
Cl5 0.00195 -0.00267 0.00061
Cl6 -0.00064 0.00028 0.00211
Cl7 0.00185 -0.00101 0.00117
Cl8 -0.00194 0.00035 -0.00266
Cl9 0.00071 0.00055 0.00140
Cl10 -0.00165 -0.00050 -0.00211
Cl11 0.00253 0.00158 -0.00319
Cl12 -0.00013 0.00100 0.00179
Cl13 -0.00581 0.00320 -0.00087
Cl14 0.00313 0.00118 0.00206
Cl15 -0.00187 0.00143 -0.00073
Cl16 0.00012 -0.00012 0.00043
Cl17 0.02700 0.01018 0.04540
Cl18 -0.00369 -0.00009 0.00165
Cl19 0.00115 0.00088 0.00014
Cl20 -0.00234 0.00048 -0.00099
Cl21 -0.00041 -0.00010 0.00118
Cl22 -0.00463 -0.00208 -0.00675
Cl23 0.00030 -0.00079 -0.00322
Cl24 -0.00146 0.00011 0.00075
Cl25 0.00052 0.00043 0.00256
Cl26 0.00155 -0.00457 0.00023
Cl27 -0.00247 0.00007 -0.00064
Cl28 -0.00106 0.00019 0.00003
Cl29 0.00259 -0.00253 0.00058
Cl30 -0.00194 0.00238 0.00134
Cl31 0.00057 -0.00159 0.00085
Cl32 -0.00181 0.00172 -0.00218
Cl33 -0.00066 0.00071 0.00137
Cl34 -0.00113 0.00485 -0.00410
Cl35 0.00022 -0.00138 -0.00326
Cl36 -0.00211 0.00073 0.00213
K1 0.00002 -0.00012 0.00047
K2 0.00101 -0.00048 -0.00083
K3 -0.00163 -0.00333 -0.00455
K4 -0.00009 -0.00002 -0.00035
V1 0.00127 0.00016 -0.00155
V2 0.00074 -0.00010 0.00144
V3 0.00136 -0.00002 0.00106
V4 -0.00002 -0.00104 -0.00084
V5 0.00188 -0.00155 0.00072
V6 -0.00102 0.00004 0.00400
V7 -0.01515 -0.00810 -0.01760
V8 -0.00222 -0.00039 -0.00301
V9 0.00223 -0.00058 -0.00150
V10 0.00138 -0.00046 0.00219
V11 -0.00207 0.00125 -0.01084
V12 -0.00106 0.00101 -0.00301
Rb1 -0.00049 0.00074 0.00118
Rb2 0.00036 0.00003 -0.00032
Rb3 -0.00013 0.00027 -0.00076
Rb4 0.00113 -0.00037 -0.00037
Tl1 0.00480 -0.00259 -0.00405
Tl2 0.00353 -0.00051 0.00232
Tl3 -0.00210 0.00228 -0.00164
Tl4 0.00255 -0.00260 0.00084

Cl18 moved by 0.01500 0.00007 0.00000
Cl1 -0.00018 -0.00210 -0.00095
Cl2 -0.00135 0.00003 -0.00012
Cl3 -0.00008 0.00061 -0.00083
Cl4 -0.00078 0.00062 0.00100
Cl5 0.00178 -0.00135 -0.00077
Cl6 -0.00110 0.00326 0.00034
Cl7 0.00164 -0.00096 0.00183
Cl8 -0.00218 0.00026 -0.00197
Cl9 0.00025 0.00167 -0.00012
Cl10 -0.00150 -0.00046 -0.00255
Cl11 0.00159 0.00116 -0.00184
Cl12 -0.00109 0.00340 0.00370
Cl13 0.00678 0.00083 -0.00209
Cl14 0.01090 -0.00584 0.00586
Cl15 -0.00157 0.00120 0.00104
Cl16 0.00028 -0.00008 0.00116
Cl17 0.00930 0.00195 0.00099
Cl18 -0.07515 -0.00152 -0.01731
Cl19 0.00110 0.00078 0.00075
Cl20 -0.00257 0.00047 -0.00034
Cl21 -0.00121 0.00094 0.00383
Cl22 -0.00007 0.00098 -0.00131
Cl23 0.00072 -0.00098 -0.00172
Cl24 -0.00290 -0.00059 0.00196
Cl25 0.00076 0.00020 0.00071
Cl26 0.00111 0.00227 0.00068
Cl27 -0.00246 -0.00013 -0.00014
Cl28 -0.00104 0.00008 0.00071
Cl29 0.00440 -0.00431 -0.00011
Cl30 -0.00231 0.00446 0.00007
Cl31 0.00058 -0.00141 0.00144
Cl32 -0.00183 0.00195 -0.00152
Cl33 0.00038 -0.00026 0.00145
Cl34 -0.00035 0.00084 -0.00119
Cl35 0.00042 -0.00133 -0.00249
Cl36 -0.00198 0.00059 0.00228
K1 0.00000 -0.00018 -0.00009
K2 0.00155 -0.00048 -0.00060
K3 0.00316 -0.00123 -0.00234
K4 -0.00013 -0.00122 0.00028
V1 0.00101 -0.00004 -0.00316
V2 0.00074 0.00013 0.00016
V3 0.00109 0.00001 0.00161
V4 0.01163 -0.01037 0.00499
V5 0.00196 -0.00118 -0.00062
V6 -0.00142 -0.00004 0.00247
V7 -0.00169 0.00091 -0.00182
V8 0.03253 0.01212 0.00888
V9 0.00201 -0.00056 -0.00235
V10 0.00108 -0.00035 0.00069
V11 -0.00129 -0.00108 0.00014
V12 -0.00144 -0.00129 -0.00119
Rb1 -0.00059 0.00048 0.00064
Rb2 0.00067 0.00020 -0.00144
Rb3 0.00018 0.00087 -0.00013
Rb4 0.00103 -0.00056 -0.00156
Tl1 0.00517 -0.00156 -0.00066
Tl2 0.00298 0.00023 0.00155
Tl3 -0.00306 0.00050 0.00173
Tl4 0.00255 -0.00252 0.00036

Cl18 moved by -0.01500 -0.00007 0.00000
Cl1 -0.00236 0.00388 0.00065
Cl2 0.00067 0.00157 -0.00030
Cl3 -0.00023 0.00048 -0.00103
Cl4 -0.00088 0.00059 0.00086
Cl5 0.00153 -0.00116 -0.00040
Cl6 -0.00069 -0.00157 0.00190
Cl7 0.00187 -0.00092 0.00137
Cl8 -0.00215 0.00027 -0.00218
Cl9 0.00210 -0.00103 0.00256
Cl10 -0.00164 -0.00021 -0.00226
Cl11 0.00117 0.00136 -0.00233
Cl12 0.00035 0.00077 0.00184
Cl13 -0.00705 -0.00133 0.00267
Cl14 -0.00933 0.00570 -0.00426
Cl15 -0.00190 0.00152 -0.00080
Cl16 0.00032 -0.00006 0.00085
Cl17 -0.00723 -0.00146 -0.00054
Cl18 0.07378 0.00295 0.01999
Cl19 0.00119 0.00075 0.00054
Cl20 -0.00255 0.00044 -0.00058
Cl21 0.00116 -0.00116 -0.00171
Cl22 -0.00398 0.00102 -0.00064
Cl23 -0.00015 -0.00097 -0.00204
Cl24 -0.00183 -0.00029 0.00184
Cl25 0.00020 -0.00001 0.00111
Cl26 -0.00338 -0.00218 -0.00066
Cl27 -0.00246 -0.00007 -0.00035
Cl28 -0.00095 0.00006 0.00021
Cl29 0.00063 0.00294 -0.00080
Cl30 -0.00203 0.00031 0.00143
Cl31 0.00061 -0.00159 0.00116
Cl32 -0.00193 0.00197 -0.00168
Cl33 0.00042 -0.00087 0.00121
Cl34 -0.00169 0.00150 -0.00056
Cl35 0.00009 -0.00096 -0.00273
Cl36 -0.00184 0.00049 0.00249
K1 -0.00009 -0.00001 0.00020
K2 0.00079 -0.00023 -0.00058
K3 -0.00112 -0.00038 0.00216
K4 0.00032 -0.00002 -0.00032
V1 0.00115 0.00019 -0.00203
V2 0.00085 0.00021 0.00072
V3 0.00143 -0.00207 0.00224
V4 -0.01273 0.00980 -0.00352
V5 0.00160 -0.00146 0.00006
V6 -0.00128 -0.00009 0.00291
V7 0.00332 -0.00032 -0.00398
V8 -0.03902 -0.01370 -0.01272
V9 0.00199 -0.00042 -0.00225
V10 0.00132 -0.00058 0.00158
V11 0.00389 -0.00171 0.00033
V12 -0.00107 0.00150 -0.00181
Rb1 -0.00072 0.00049 0.00056
Rb2 0.00034 -0.00023 -0.00002
Rb3 -0.00058 0.00036 -0.00043
Rb4 0.00150 -0.00034 -0.00050
Tl1 0.00366 -0.00248 -0.00153
Tl2 0.00346 -0.00016 0.00078
Tl3 -0.00123 0.00115 0.00093
Tl4 0.00240 -0.00220 0.00034

Cl18 moved by 0.00596 0.01376 0.00000
Cl1 -0.00417 0.00405 0.00162
Cl2 -0.00138 0.00408 -0.00089
Cl3 -0.00009 0.00064 -0.00087
Cl4 -0.00073 0.00068 0.00073
Cl5 0.00159 -0.00075 -0.00071
Cl6 0.00089 0.00532 0.00120
Cl7 0.00164 -0.00107 0.00182
Cl8 -0.00218 0.00032 -0.00206
Cl9 0.00181 0.00181 -0.00369
Cl10 -0.00201 0.00040 -0.00238
Cl11 0.00143 0.00140 -0.00228
Cl12 -0.00091 0.00322 0.00364
Cl13 0.00486 -0.00073 -0.00180
Cl14 -0.00005 -0.00371 0.00087
Cl15 -0.00158 0.00115 0.00106
Cl16 0.00027 -0.00023 0.00117
Cl17 0.00551 0.00004 0.00076
Cl18 -0.03175 -0.07679 0.00372
Cl19 0.00114 0.00083 0.00065
Cl20 -0.00254 0.00049 -0.00045
Cl21 0.00088 0.00142 0.00673
Cl22 -0.00039 0.00089 -0.00099
Cl23 0.00043 -0.00130 -0.00184
Cl24 -0.00279 -0.00094 0.00186
Cl25 0.00055 0.00080 0.00073
Cl26 0.00172 0.00140 0.00075
Cl27 -0.00252 -0.00007 -0.00050
Cl28 -0.00108 0.00019 0.00071
Cl29 -0.00019 0.00343 -0.00096
Cl30 0.00003 0.00698 0.00071
Cl31 0.00062 -0.00140 0.00122
Cl32 -0.00183 0.00185 -0.00155
Cl33 0.00061 0.00019 0.00144
Cl34 -0.00073 0.00052 -0.00147
Cl35 0.00023 -0.00099 -0.00234
Cl36 -0.00155 0.00068 0.00187
K1 0.00004 -0.00057 0.00044
K2 0.00167 -0.00145 -0.00102
K3 0.00149 0.00056 -0.00030
K4 -0.00025 -0.00177 0.00012
V1 0.00100 0.00005 -0.00316
V2 0.00084 -0.00010 0.00062
V3 0.00173 -0.00368 0.00203
V4 -0.00585 0.03372 -0.00841
V5 0.00196 -0.00109 -0.00050
V6 -0.00141 0.00009 0.00263
V7 0.00084 0.00187 -0.00271
V8 0.02217 0.01832 0.00623
V9 0.00202 -0.00074 -0.00193
V10 0.00109 -0.00029 0.00061
V11 0.00042 -0.00083 0.00075
V12 -0.00262 -0.00320 -0.00158
Rb1 -0.00055 0.00046 0.00020
Rb2 0.00072 0.00071 -0.00084
Rb3 0.00029 0.00527 -0.00456
Rb4 0.00087 -0.00061 -0.00166
Tl1 0.00556 0.00024 0.00041
Tl2 0.00299 0.00045 0.00164
Tl3 -0.00331 0.00054 0.00193
Tl4 0.00257 -0.00274 0.00052

Cl18 moved by -0.00596 -0.01376 0.00000
Cl1 0.00158 -0.00228 -0.00192
Cl2 0.00067 -0.00243 0.00044
Cl3 -0.00021 0.00044 -0.00099
Cl4 -0.00093 0.00053 0.00113
Cl5 0.00171 -0.00177 -0.00047
Cl6 -0.00264 -0.00355 0.00104
Cl7 0.00187 -0.00082 0.00138
Cl8 -0.00216 0.00020 -0.00209
Cl9 0.00057 -0.00118 0.00607
Cl10 -0.00113 -0.00107 -0.00242
Cl11 0.00132 0.00112 -0.00188
Cl12 0.00018 0.00094 0.00189
Cl13 -0.00500 0.00029 0.00234
Cl14 0.00200 0.00338 0.00097
Cl15 -0.00189 0.00158 -0.00082
Cl16 0.00033 0.00009 0.00084
Cl17 -0.00369 0.00035 -0.00033
Cl18 0.03078 0.07602 -0.00105
Cl19 0.00115 0.00070 0.00064
Cl20 -0.00257 0.00042 -0.00046
Cl21 -0.00096 -0.00166 -0.00468
Cl22 -0.00366 0.00111 -0.00096
Cl23 0.00013 -0.00065 -0.00191
Cl24 -0.00193 0.00005 0.00193
Cl25 0.00040 -0.00060 0.00110
Cl26 -0.00401 -0.00127 -0.00074
Cl27 -0.00240 -0.00012 0.00002
Cl28 -0.00091 -0.00004 0.00020
Cl29 0.00524 -0.00476 0.00007
Cl30 -0.00444 -0.00230 0.00077
Cl31 0.00058 -0.00160 0.00137
Cl32 -0.00192 0.00207 -0.00165
Cl33 0.00020 -0.00132 0.00122
Cl34 -0.00131 0.00182 -0.00029
Cl35 0.00027 -0.00130 -0.00288
Cl36 -0.00227 0.00040 0.00289
K1 -0.00013 0.00038 -0.00033
K2 0.00066 0.00074 -0.00015
K3 0.00046 -0.00213 0.00027
K4 0.00044 0.00054 -0.00018
V1 0.00116 0.00010 -0.00204
V2 0.00074 0.00044 0.00026
V3 0.00080 0.00159 0.00182
V4 0.00399 -0.03221 0.00916
V5 0.00160 -0.00156 -0.00006
V6 -0.00129 -0.00021 0.00275
V7 0.00082 -0.00125 -0.00305
V8 -0.02843 -0.01955 -0.00987
V9 0.00198 -0.00024 -0.00267
V10 0.00131 -0.00063 0.00166
V11 0.00219 -0.00199 -0.00028
V12 0.00012 0.00340 -0.00142
Rb1 -0.00076 0.00051 0.00100
Rb2 0.00030 -0.00074 -0.00061
Rb3 -0.00068 -0.00421 0.00427
Rb4 0.00166 -0.00029 -0.00040
Tl1 0.00330 -0.00425 -0.00252
Tl2 0.00345 -0.00038 0.00070
Tl3 -0.00099 0.00114 0.00072
Tl4 0.00238 -0.00199 0.00019

Cl18 moved by 0.00156 0.00348 0.01451
Cl1 -0.00338 0.00499 -0.00050
Cl2 -0.00037 0.00041 -0.00177
Cl3 -0.00005 0.00058 -0.00057
Cl4 -0.00086 0.00053 0.00131
Cl5 0.00145 -0.00119 -0.00122
Cl6 -0.00118 0.00227 -0.00005
Cl7 0.00162 -0.00085 0.00218
Cl8 -0.00229 0.00027 -0.00163
Cl9 0.00101 -0.00379 0.00477
Cl10 -0.00139 -0.00039 -0.00264
Cl11 0.00151 0.00113 -0.00166
Cl12 -0.00120 0.00375 0.00419
Cl13 -0.00234 -0.00157 -0.00098
Cl14 0.00704 -0.00373 0.00188
Cl15 -0.00148 0.00122 0.00154
Cl16 0.00032 -0.00005 0.00163
Cl17 0.00240 0.00037 -0.00065
Cl18 -0.02772 -0.00855 -0.04741
Cl19 0.00106 0.00073 0.00108
Cl20 -0.00265 0.00043 -0.00007
Cl21 0.00349 0.00393 0.00783
Cl22 0.00073 0.00114 -0.00131
Cl23 0.00033 -0.00119 -0.00133
Cl24 -0.00255 -0.00059 0.00257
Cl25 0.00063 0.00018 0.00044
Cl26 0.00058 0.00103 -0.00122
Cl27 -0.00241 -0.00021 0.00019
Cl28 -0.00100 0.00014 0.00105
Cl29 0.00202 0.00005 -0.00146
Cl30 -0.00224 0.00384 -0.00020
Cl31 0.00055 -0.00142 0.00179
Cl32 -0.00191 0.00207 -0.00119
Cl33 0.00047 -0.00041 0.00121
Cl34 -0.00057 0.00061 -0.00131
Cl35 0.00026 -0.00093 -0.00205
Cl36 -0.00205 0.00046 0.00263
K1 -0.00017 0.00013 -0.00040
K2 0.00151 -0.00102 -0.00050
K3 -0.00094 0.00047 0.00420
K4 -0.00006 -0.00127 0.00043
V1 0.00087 -0.00008 -0.00386
V2 0.00078 0.00019 -0.00025
V3 0.00118 -0.00195 0.00320
V4 0.00214 -0.00180 0.01088
V5 0.00174 -0.00108 -0.00141
V6 -0.00134 0.00000 0.00187
V7 0.00066 0.00064 -0.00064
V8 0.01317 0.00809 0.01318
V9 0.00197 -0.00042 -0.00291
V10 0.00102 -0.00047 0.00000
V11 0.00090 -0.00070 0.00188
V12 -0.00148 -0.00084 -0.00078
Rb1 -0.00052 0.00034 0.00013
Rb2 0.00018 0.00034 -0.00174
Rb3 -0.00014 -0.00415 0.00591
Rb4 0.00086 -0.00064 -0.00178
Tl1 0.00602 0.00004 0.00304
Tl2 0.00317 0.00031 0.00071
Tl3 -0.00191 0.00111 0.00173
Tl4 0.00257 -0.00250 0.00004

Cl18 moved by -0.00156 -0.00348 -0.01451
Cl1 0.00079 -0.00318 0.00018
Cl2 -0.00031 0.00119 0.00135
Cl3 -0.00026 0.00050 -0.00129
Cl4 -0.00080 0.00068 0.00056
Cl5 0.00186 -0.00133 0.00005
Cl6 -0.00061 -0.00059 0.00227
Cl7 0.00189 -0.00104 0.00103
Cl8 -0.00205 0.00025 -0.00251
Cl9 0.00138 0.00453 -0.00242
Cl10 -0.00175 -0.00028 -0.00217
Cl11 0.00124 0.00139 -0.00249
Cl12 0.00046 0.00045 0.00136
Cl13 0.00225 0.00113 0.00147
Cl14 -0.00524 0.00348 -0.00008
Cl15 -0.00200 0.00151 -0.00128
Cl16 0.00029 -0.00009 0.00039
Cl17 -0.00068 0.00003 0.00106
Cl18 0.02477 0.00938 0.04900
Cl19 0.00123 0.00080 0.00022
Cl20 -0.00246 0.00047 -0.00084
Cl21 -0.00371 -0.00432 -0.00593
Cl22 -0.00472 0.00086 -0.00065
Cl23 0.00025 -0.00076 -0.00242
Cl24 -0.00217 -0.00030 0.00123
Cl25 0.00033 0.00002 0.00137
Cl26 -0.00284 -0.00089 0.00127
Cl27 -0.00251 0.00001 -0.00067
Cl28 -0.00099 0.00000 -0.00012
Cl29 0.00297 -0.00133 0.00055
Cl30 -0.00211 0.00094 0.00169
Cl31 0.00064 -0.00158 0.00081
Cl32 -0.00184 0.00185 -0.00201
Cl33 0.00034 -0.00072 0.00145
Cl34 -0.00147 0.00172 -0.00046
Cl35 0.00025 -0.00136 -0.00316
Cl36 -0.00177 0.00062 0.00214
K1 0.00008 -0.00031 0.00050
K2 0.00083 0.00031 -0.00068
K3 0.00310 -0.00211 -0.00446
K4 0.00024 0.00002 -0.00047
V1 0.00129 0.00023 -0.00135
V2 0.00080 0.00014 0.00112
V3 0.00133 -0.00013 0.00068
V4 -0.00326 0.00108 -0.00927
V5 0.00182 -0.00156 0.00085
V6 -0.00136 -0.00012 0.00350
V7 0.00098 -0.00001 -0.00510
V8 -0.01821 -0.00876 -0.01621
V9 0.00203 -0.00056 -0.00169
V10 0.00138 -0.00044 0.00226
V11 0.00169 -0.00211 -0.00140
V12 -0.00103 0.00104 -0.00222
Rb1 -0.00079 0.00063 0.00107
Rb2 0.00084 -0.00038 0.00027
Rb3 -0.00028 0.00515 -0.00627
Rb4 0.00167 -0.00027 -0.00029
Tl1 0.00294 -0.00396 -0.00502
Tl2 0.00326 -0.00023 0.00163
Tl3 -0.00237 0.00056 0.00091
Tl4 0.00239 -0.00223 0.00067

Cl19 moved by 0.01500 0.00007 0.00000
Cl1 -0.00133 0.00090 -0.00027
Cl2 -0.00031 0.00081 -0.00039
Cl3 -0.00117 -0.00021 -0.00110
Cl4 0.00032 -0.00285 0.00186
Cl5 0.00163 -0.00132 -0.00054
Cl6 -0.00092 0.00092 0.00104
Cl7 0.00167 0.00113 0.00216
Cl8 0.00591 0.00171 -0.00242
Cl9 0.00106 0.00054 0.00106
Cl10 -0.00139 -0.00043 -0.00264
Cl11 0.00192 0.00114 -0.00186
Cl12 -0.00038 0.00231 0.00261
Cl13 -0.00028 -0.00017 0.00078
Cl14 0.00088 -0.00014 0.00094
Cl15 0.00049 0.00349 -0.00080
Cl16 0.00054 0.00004 0.00110
Cl17 0.00095 0.00016 0.00021
Cl18 -0.00176 0.00012 0.00065
Cl19 -0.07122 -0.00092 0.01815
Cl20 -0.00242 0.00031 -0.00037
Cl21 -0.00023 -0.00007 0.00120
Cl22 -0.00139 -0.00007 -0.00028
Cl23 0.00038 -0.00114 -0.00177
Cl24 -0.00351 0.00052 -0.00098
Cl25 0.00051 0.00015 0.00088
Cl26 -0.00114 0.00007 0.00001
Cl27 0.00720 -0.00558 -0.00526
Cl28 0.00642 0.00145 0.00280
Cl29 0.00256 -0.00060 -0.00045
Cl30 -0.00224 0.00237 0.00073
Cl31 0.00049 0.00135 0.00209
Cl32 -0.00019 -0.00114 -0.00190
Cl33 0.00003 -0.00054 0.00125
Cl34 0.00025 0.00159 -0.00036
Cl35 0.00109 -0.00143 -0.00255
Cl36 -0.00268 0.00163 0.00334
K1 0.00110 0.00066 -0.00100
K2 0.00105 -0.00031 -0.00096
K3 0.00093 -0.00076 -0.00006
K4 0.00009 -0.00062 0.00007
V1 0.00095 -0.00128 -0.00276
V2 -0.00157 0.00075 -0.00018
V3 0.00116 -0.00108 0.00214
V4 -0.00061 -0.00036 0.00091
V5 0.03545 0.01049 -0.01032
V6 -0.00151 0.00094 0.00309
V7 0.00097 0.00041 -0.00311
V8 -0.00192 -0.00015 -0.00163
V9 0.01398 -0.01015 -0.00682
V10 -0.00135 -0.00018 0.00141
V11 0.00126 -0.00147 0.00008
V12 -0.00120 0.00007 -0.00143
Rb1 -0.00021 0.00050 0.00073
Rb2 0.00040 -0.00031 -0.00088
Rb3 -0.00013 0.00075 0.00035
Rb4 0.00178 0.00002 -0.00101
Tl1 0.00376 -0.00208 -0.00052
Tl2 0.00437 -0.00001 0.00167
Tl3 -0.00210 0.00082 0.00111
Tl4 0.00161 -0.00275 0.00013

Cl19 moved by -0.01500 -0.00007 0.00000
Cl1 -0.00122 0.00085 -0.00004
Cl2 -0.00038 0.00081 -0.00003
Cl3 0.00085 0.00131 -0.00076
Cl4 -0.00199 0.00403 0.00001
Cl5 0.00167 -0.00120 -0.00063
Cl6 -0.00086 0.00076 0.00120
Cl7 0.00181 -0.00303 0.00105
Cl8 -0.01057 -0.00126 -0.00172
Cl9 0.00132 0.00011 0.00134
Cl10 -0.00175 -0.00024 -0.00217
Cl11 0.00083 0.00138 -0.00231
Cl12 -0.00034 0.00185 0.00292
Cl13 0.00017 -0.00027 -0.00027
Cl14 0.00093 -0.00013 0.00084
Cl15 -0.00395 -0.00072 0.00102
Cl16 0.00006 -0.00018 0.00091
Cl17 0.00078 0.00025 0.00021
Cl18 -0.00167 0.00010 0.00082
Cl19 0.07162 0.00137 -0.01578
Cl20 -0.00270 0.00060 -0.00054
Cl21 0.00014 -0.00019 0.00088
Cl22 -0.00267 0.00208 -0.00168
Cl23 0.00019 -0.00081 -0.00199
Cl24 -0.00124 -0.00143 0.00481
Cl25 0.00046 0.00005 0.00093
Cl26 -0.00111 0.00006 0.00001
Cl27 -0.01189 0.00526 0.00459
Cl28 -0.00823 -0.00125 -0.00181
Cl29 0.00244 -0.00070 -0.00046
Cl30 -0.00212 0.00239 0.00076
Cl31 0.00072 -0.00436 0.00051
Cl32 -0.00358 0.00514 -0.00131
Cl33 0.00077 -0.00059 0.00140
Cl34 -0.00230 0.00074 -0.00141
Cl35 -0.00059 -0.00085 -0.00266
Cl36 -0.00112 -0.00054 0.00146
K1 -0.00124 -0.00089 0.00120
K2 0.00129 -0.00040 -0.00022
K3 0.00102 -0.00080 0.00003
K4 0.00010 -0.00062 -0.00012
V1 0.00121 0.00142 -0.00243
V2 0.00320 -0.00039 0.00105
V3 0.00136 -0.00100 0.00171
V4 -0.00059 -0.00023 0.00060
V5 -0.02983 -0.01191 0.00883
V6 -0.00118 -0.00109 0.00228
V7 0.00069 0.00021 -0.00266
V8 -0.00236 -0.00011 -0.00123
V9 -0.01007 0.00914 0.00217
V10 0.00375 -0.00076 0.00086
V11 0.00134 -0.00134 0.00040
V12 -0.00131 0.00013 -0.00157
Rb1 -0.00110 0.00046 0.00046
Rb2 0.00062 0.00028 -0.00056
Rb3 -0.00029 0.00044 -0.00087
Rb4 0.00074 -0.00095 -0.00109
Tl1 0.00506 -0.00197 -0.00169
Tl2 0.00202 0.00011 0.00058
Tl3 -0.00219 0.00085 0.00154
Tl4 0.00333 -0.00196 0.00058

Cl19 moved by 0.00596 0.01376 0.00000
Cl1 -0.00130 0.00104 -0.00032
Cl2 -0.00033 0.00078 -0.00035
Cl3 -0.00119 0.00376 -0.00018
Cl4 -0.00444 0.00459 -0.00122
Cl5 0.00159 -0.00124 -0.00062
Cl6 -0.00087 0.00096 0.00098
Cl7 0.00409 0.00369 0.00145
Cl8 0.00255 0.00005 -0.00237
Cl9 0.00119 0.00056 0.00080
Cl10 -0.00154 -0.00023 -0.00219
Cl11 0.00161 0.00104 -0.00225
Cl12 -0.00019 0.00277 0.00278
Cl13 -0.00012 -0.00032 0.00029
Cl14 0.00091 -0.00004 0.00086
Cl15 0.00101 0.00267 -0.00077
Cl16 0.00037 0.00067 0.00104
Cl17 0.00093 0.00027 0.00008
Cl18 -0.00172 0.00017 0.00066
Cl19 -0.02907 -0.07208 -0.00193
Cl20 -0.00267 0.00087 -0.00037
Cl21 0.00014 0.00004 0.00145
Cl22 -0.00176 0.00095 -0.00080
Cl23 -0.00015 -0.00028 -0.00204
Cl24 -0.00190 0.00083 -0.00314
Cl25 0.00056 0.00008 0.00113
Cl26 -0.00118 0.00001 0.00031
Cl27 -0.00360 -0.00352 -0.00024
Cl28 0.00420 -0.00027 0.00235
Cl29 0.00251 -0.00074 -0.00039
Cl30 -0.00219 0.00225 0.00091
Cl31 0.00255 0.00386 0.00160
Cl32 -0.00425 0.00559 -0.00138
Cl33 0.00027 -0.00094 0.00130
Cl34 -0.00114 0.00084 -0.00100
Cl35 0.00048 -0.00145 -0.00238
Cl36 -0.00090 0.00129 0.00679
K1 0.00129 0.00214 -0.00142
K2 0.00109 -0.00011 -0.00096
K3 0.00095 -0.00097 -0.00006
K4 0.00015 -0.00104 -0.00046
V1 -0.00020 -0.00330 -0.00251
V2 0.00098 0.00171 0.00074
V3 0.00123 -0.00116 0.00184
V4 -0.00070 -0.00039 0.00110
V5 0.02574 0.01658 -0.00760
V6 -0.00091 -0.00270 0.00270
V7 0.00091 0.00027 -0.00279
V8 -0.00208 -0.00016 -0.00171
V9 -0.00188 0.02986 0.00537
V10 0.00024 0.00003 0.00101
V11 0.00132 -0.00129 0.00009
V12 -0.00121 0.00019 -0.00165
Rb1 -0.00009 -0.00038 0.00099
Rb2 0.00024 -0.00094 -0.00066
Rb3 -0.00001 0.00123 -0.00030
Rb4 0.00180 0.00417 0.00306
Tl1 0.00374 -0.00235 -0.00042
Tl2 0.00367 0.00179 0.00121
Tl3 -0.00202 0.00077 0.00192
Tl4 0.00135 -0.00245 -0.00038

Cl19 moved by -0.00596 -0.01376 0.00000
Cl1 -0.00126 0.00073 0.00000
Cl2 -0.00035 0.00084 -0.00008
Cl3 0.00092 -0.00271 -0.00170
Cl4 0.00282 -0.00340 0.00311
Cl5 0.00171 -0.00128 -0.00056
Cl6 -0.00091 0.00072 0.00126
Cl7 -0.00052 -0.00549 0.00173
Cl8 -0.00696 0.00049 -0.00178
Cl9 0.00119 0.00009 0.00161
Cl10 -0.00161 -0.00044 -0.00262
Cl11 0.00114 0.00148 -0.00192
Cl12 -0.00054 0.00139 0.00274
Cl13 0.00000 -0.00013 0.00023
Cl14 0.00091 -0.00023 0.00092
Cl15 -0.00443 0.00006 0.00099
Cl16 0.00023 -0.00081 0.00097
Cl17 0.00081 0.00014 0.00035
Cl18 -0.00171 0.00005 0.00082
Cl19 0.02907 0.07463 0.00437
Cl20 -0.00244 0.00004 -0.00054
Cl21 -0.00023 -0.00029 0.00063
Cl22 -0.00230 0.00104 -0.00115
Cl23 0.00071 -0.00167 -0.00172
Cl24 -0.00282 -0.00173 0.00690
Cl25 0.00040 0.00012 0.00069
Cl26 -0.00107 0.00012 -0.00028
Cl27 -0.00145 0.00338 -0.00019
Cl28 -0.00615 0.00040 -0.00141
Cl29 0.00249 -0.00056 -0.00051
Cl30 -0.00216 0.00251 0.00059
Cl31 -0.00139 -0.00698 0.00097
Cl32 0.00045 -0.00163 -0.00182
Cl33 0.00053 -0.00018 0.00135
Cl34 -0.00089 0.00151 -0.00075
Cl35 0.00002 -0.00084 -0.00284
Cl36 -0.00292 -0.00020 -0.00205
K1 -0.00146 -0.00239 0.00167
K2 0.00124 -0.00060 -0.00022
K3 0.00100 -0.00059 0.00002
K4 0.00004 -0.00020 0.00041
V1 0.00235 0.00345 -0.00268
V2 0.00061 -0.00138 0.00015
V3 0.00129 -0.00093 0.00201
V4 -0.00049 -0.00021 0.00041
V5 -0.02037 -0.01833 0.00631
V6 -0.00179 0.00257 0.00267
V7 0.00076 0.00035 -0.00300
V8 -0.00220 -0.00010 -0.00116
V9 0.00653 -0.03283 -0.01075
V10 0.00215 -0.00094 0.00125
V11 0.00129 -0.00152 0.00038
V12 -0.00130 0.00001 -0.00135
Rb1 -0.00122 0.00135 0.00022
Rb2 0.00079 0.00091 -0.00080
Rb3 -0.00041 -0.00003 -0.00022
Rb4 0.00072 -0.00493 -0.00491
Tl1 0.00506 -0.00171 -0.00179
Tl2 0.00276 -0.00172 0.00113
Tl3 -0.00227 0.00090 0.00072
Tl4 0.00361 -0.00228 0.00110

Cl19 moved by 0.00156 0.00348 0.01451
Cl1 -0.00136 0.00079 0.00018
Cl2 -0.00049 0.00076 0.00027
Cl3 -0.00064 0.00246 -0.00214
Cl4 0.00026 -0.00247 -0.00014
Cl5 0.00174 -0.00135 -0.00017
Cl6 -0.00084 0.00060 0.00165
Cl7 0.00306 0.00010 0.00061
Cl8 -0.00185 -0.00015 -0.00320
Cl9 0.00121 0.00013 0.00159
Cl10 -0.00171 -0.00018 -0.00201
Cl11 0.00108 0.00109 -0.00222
Cl12 -0.00032 0.00230 0.00249
Cl13 -0.00020 -0.00016 0.00108
Cl14 0.00083 -0.00011 0.00124
Cl15 -0.00178 0.00107 -0.00165
Cl16 0.00014 0.00025 0.00065
Cl17 0.00093 0.00013 0.00070
Cl18 -0.00161 0.00009 0.00115
Cl19 0.00998 -0.02795 -0.04655
Cl20 -0.00231 0.00063 -0.00103
Cl21 0.00023 0.00012 0.00175
Cl22 -0.00173 -0.00002 0.00002
Cl23 -0.00008 -0.00049 -0.00197
Cl24 -0.00498 -0.00305 0.00501
Cl25 0.00047 0.00023 0.00141
Cl26 -0.00124 0.00023 0.00075
Cl27 -0.00864 0.00147 0.00067
Cl28 0.00432 0.00126 0.00032
Cl29 0.00259 -0.00060 -0.00004
Cl30 -0.00202 0.00247 0.00129
Cl31 0.00161 -0.00063 0.00033
Cl32 -0.00291 0.00355 -0.00241
Cl33 0.00068 -0.00087 0.00303
Cl34 -0.00013 0.00169 0.00026
Cl35 -0.00027 -0.00087 -0.00245
Cl36 -0.00126 0.00415 0.00728
K1 -0.00098 -0.00058 0.00260
K2 0.00102 -0.00028 -0.00119
K3 0.00102 -0.00092 -0.00042
K4 0.00015 -0.00088 -0.00055
V1 0.00056 -0.00064 -0.00171
V2 0.00072 0.00093 0.00212
V3 0.00136 -0.00110 0.00123
V4 -0.00049 -0.00015 0.00010
V5 -0.00202 -0.00063 0.01078
V6 -0.00110 -0.00046 0.00382
V7 0.00098 0.00044 -0.00376
V8 -0.00203 -0.00039 -0.00248
V9 -0.00341 0.01824 0.01275
V10 0.00127 -0.00110 0.00263
V11 0.00143 -0.00163 -0.00087
V12 -0.00091 -0.00003 -0.00282
Rb1 -0.00055 0.00060 0.00112
Rb2 0.00038 -0.00033 -0.00054
Rb3 0.00007 0.00059 -0.00099
Rb4 0.00140 0.00530 0.00566
Tl1 0.00451 -0.00179 -0.00159
Tl2 0.00432 -0.00017 0.00483
Tl3 -0.00233 0.00115 0.00079
Tl4 0.00191 -0.00283 0.00073

Cl19 moved by -0.00156 -0.00348 -0.01451
Cl1 -0.00120 0.00096 -0.00049
Cl2 -0.00020 0.00086 -0.00070
Cl3 0.00033 -0.00138 0.00031
Cl4 -0.00193 0.00370 0.00199
Cl5 0.00157 -0.00117 -0.00100
Cl6 -0.00094 0.00107 0.00060
Cl7 0.00045 -0.00200 0.00257
Cl8 -0.00248 0.00068 -0.00096
Cl9 0.00117 0.00052 0.00082
Cl10 -0.00143 -0.00049 -0.00279
Cl11 0.00167 0.00143 -0.00196
Cl12 -0.00040 0.00186 0.00305
Cl13 0.00009 -0.00029 -0.00057
Cl14 0.00098 -0.00016 0.00054
Cl15 -0.00171 0.00165 0.00190
Cl16 0.00046 -0.00039 0.00135
Cl17 0.00080 0.00029 -0.00027
Cl18 -0.00181 0.00013 0.00033
Cl19 -0.00772 0.03002 0.04784
Cl20 -0.00280 0.00028 0.00011
Cl21 -0.00031 -0.00038 0.00033
Cl22 -0.00233 0.00203 -0.00198
Cl23 0.00064 -0.00145 -0.00180
Cl24 0.00031 0.00223 -0.00127
Cl25 0.00049 -0.00004 0.00041
Cl26 -0.00101 -0.00009 -0.00072
Cl27 0.00375 -0.00167 -0.00114
Cl28 -0.00623 -0.00111 0.00059
Cl29 0.00241 -0.00070 -0.00086
Cl30 -0.00233 0.00229 0.00020
Cl31 -0.00040 -0.00235 0.00227
Cl32 -0.00084 0.00035 -0.00081
Cl33 0.00013 -0.00027 -0.00034
Cl34 -0.00192 0.00064 -0.00202
Cl35 0.00076 -0.00141 -0.00277
Cl36 -0.00257 -0.00322 -0.00266
K1 0.00081 0.00032 -0.00239
K2 0.00131 -0.00043 0.00001
K3 0.00093 -0.00064 0.00038
K4 0.00003 -0.00035 0.00049
V1 0.00160 0.00079 -0.00348
V2 0.00088 -0.00060 -0.00122
V3 0.00116 -0.00098 0.00262
V4 -0.00070 -0.00044 0.00141
V5 0.00547 -0.00204 -0.01127
V6 -0.00159 0.00033 0.00156
V7 0.00068 0.00018 -0.00202
V8 -0.00225 0.00013 -0.00039
V9 0.00765 -0.02008 -0.01753
V10 0.00114 0.00017 -0.00035
V11 0.00117 -0.00118 0.00134
V12 -0.00160 0.00023 -0.00019
Rb1 -0.00076 0.00037 0.00007
Rb2 0.00064 0.00029 -0.00090
Rb3 -0.00049 0.00060 0.00047
Rb4 0.00112 -0.00581 -0.00733
Tl1 0.00431 -0.00227 -0.00063
Tl2 0.00196 0.00032 -0.00267
Tl3 -0.00197 0.00052 0.00186
Tl4 0.00304 -0.00189 -0.00003

Cl20 moved by 0.01500 0.00007 0.00000
Cl1 -0.00128 0.00083 -0.00025
Cl2 -0.00031 0.00077 -0.00034
Cl3 0.00702 0.00177 0.00152
Cl4 0.00906 -0.00515 -0.00409
Cl5 0.00150 -0.00135 -0.00074
Cl6 -0.00082 0.00082 0.00094
Cl7 0.00361 -0.00444 0.00126
Cl8 -0.00242 0.00271 -0.00139
Cl9 0.00166 0.00038 0.00104
Cl10 -0.00209 -0.00048 -0.00246
Cl11 0.00030 0.00247 -0.00076
Cl12 0.00036 0.00174 0.00306
Cl13 -0.00002 -0.00017 0.00020
Cl14 0.00082 -0.00014 0.00090
Cl15 -0.00147 0.00148 0.00030
Cl16 0.00255 0.00210 0.00031
Cl17 0.00085 0.00036 -0.00004
Cl18 -0.00172 0.00013 0.00064
Cl19 0.00129 0.00058 0.00093
Cl20 -0.07537 -0.00024 0.01495
Cl21 0.00015 -0.00040 0.00101
Cl22 -0.00215 0.00111 -0.00093
Cl23 -0.00059 -0.00021 -0.00480
Cl24 -0.00219 -0.00058 0.00201
Cl25 0.00065 -0.00003 0.00000
Cl26 -0.00111 0.00014 -0.00024
Cl27 -0.00138 -0.00318 0.00060
Cl28 -0.00198 -0.00070 0.00037
Cl29 0.00243 -0.00063 -0.00061
Cl30 -0.00219 0.00237 0.00065
Cl31 0.00792 -0.00007 0.00052
Cl32 -0.00200 0.00426 -0.00088
Cl33 0.00056 -0.00076 0.00093
Cl34 -0.00159 0.00246 -0.00171
Cl35 0.00025 -0.00084 -0.00272
Cl36 -0.00013 0.00061 0.00273
K1 -0.00076 -0.00032 -0.00016
K2 0.00124 -0.00039 -0.00046
K3 0.00073 -0.00091 0.00047
K4 -0.00007 -0.00049 -0.00031
V1 -0.00156 0.00033 -0.00248
V2 0.01275 -0.00930 -0.00369
V3 0.00147 -0.00089 0.00218
V4 -0.00066 -0.00026 0.00094
V5 0.00159 -0.00027 0.00000
V6 0.03258 0.01140 -0.00716
V7 0.00093 0.00028 -0.00282
V8 -0.00210 -0.00010 -0.00128
V9 -0.00044 0.00023 -0.00335
V10 0.00106 -0.00185 0.00085
V11 0.00119 -0.00159 0.00082
V12 -0.00152 0.00015 -0.00095
Rb1 -0.00020 0.00077 0.00057
Rb2 0.00360 -0.00098 0.00295
Rb3 -0.00014 0.00059 -0.00030
Rb4 0.00166 -0.00047 -0.00102
Tl1 0.00443 -0.00217 -0.00109
Tl2 0.00289 -0.00072 0.00075
Tl3 -0.00200 0.00124 0.00228
Tl4 0.00315 -0.00202 0.00033

Cl20 moved by -0.01500 -0.00007 0.00000
Cl1 -0.00127 0.00092 -0.00006
Cl2 -0.00038 0.00084 -0.00009
Cl3 -0.00750 -0.00074 -0.00344
Cl4 -0.01096 0.00649 0.00614
Cl5 0.00181 -0.00116 -0.00043
Cl6 -0.00096 0.00085 0.00130
Cl7 -0.00008 0.00248 0.00194
Cl8 -0.00192 -0.00217 -0.00276
Cl9 0.00072 0.00027 0.00137
Cl10 -0.00106 -0.00019 -0.00234
Cl11 0.00243 0.00003 -0.00345
Cl12 -0.00109 0.00241 0.00247
Cl13 -0.00009 -0.00028 0.00032
Cl14 0.00099 -0.00012 0.00088
Cl15 -0.00201 0.00124 -0.00007
Cl16 -0.00197 -0.00229 0.00172
Cl17 0.00088 0.00006 0.00047
Cl18 -0.00170 0.00009 0.00084
Cl19 0.00100 0.00096 0.00036
Cl20 0.07232 0.00236 -0.01709
Cl21 -0.00024 0.00014 0.00107
Cl22 -0.00190 0.00089 -0.00102
Cl23 0.00120 -0.00172 0.00101
Cl24 -0.00253 -0.00031 0.00179
Cl25 0.00031 0.00023 0.00181
Cl26 -0.00114 0.00000 0.00026
Cl27 -0.00351 0.00301 -0.00110
Cl28 0.00000 0.00083 0.00055
Cl29 0.00257 -0.00067 -0.00030
Cl30 -0.00217 0.00238 0.00085
Cl31 -0.00644 -0.00287 0.00207
Cl32 -0.00172 -0.00032 -0.00233
Cl33 0.00024 -0.00037 0.00172
Cl34 -0.00046 -0.00011 -0.00005
Cl35 0.00026 -0.00145 -0.00250
Cl36 -0.00369 0.00047 0.00204
K1 0.00067 0.00012 0.00026
K2 0.00109 -0.00031 -0.00071
K3 0.00122 -0.00065 -0.00051
K4 0.00026 -0.00075 0.00026
V1 0.00371 -0.00016 -0.00271
V2 -0.01107 0.00964 0.00461
V3 0.00105 -0.00119 0.00168
V4 -0.00053 -0.00034 0.00057
V5 0.00196 -0.00235 -0.00056
V6 -0.03748 -0.01281 0.01351
V7 0.00073 0.00034 -0.00295
V8 -0.00218 -0.00016 -0.00158
V9 0.00441 -0.00124 -0.00123
V10 0.00134 0.00094 0.00142
V11 0.00141 -0.00122 -0.00033
V12 -0.00099 0.00005 -0.00204
Rb1 -0.00110 0.00023 0.00066
Rb2 -0.00248 0.00089 -0.00423
Rb3 -0.00028 0.00061 -0.00021
Rb4 0.00087 -0.00043 -0.00104
Tl1 0.00438 -0.00189 -0.00113
Tl2 0.00354 0.00079 0.00158
Tl3 -0.00231 0.00043 0.00037
Tl4 0.00183 -0.00269 0.00036

Cl20 moved by 0.00596 0.01376 0.00000
Cl1 -0.00134 0.00082 0.00009
Cl2 -0.00025 0.00077 -0.00012
Cl3 0.00497 0.00015 0.00113
Cl4 -0.00194 -0.00282 0.00096
Cl5 0.00155 -0.00142 -0.00056
Cl6 -0.00086 0.00077 0.00109
Cl7 -0.00079 0.00296 0.00210
Cl8 -0.00035 0.00480 -0.00225
Cl9 0.00114 0.00007 0.00109
Cl10 -0.00195 -0.00082 -0.00231
Cl11 0.00158 0.00249 0.00291
Cl12 0.00002 0.00146 0.00330
Cl13 -0.00001 -0.00012 0.00019
Cl14 0.00084 -0.00026 0.00085
Cl15 -0.00167 0.00209 0.00030
Cl16 0.00313 0.00124 0.00023
Cl17 0.00089 0.00026 0.00009
Cl18 -0.00170 0.00015 0.00067
Cl19 0.00107 0.00116 0.00083
Cl20 -0.03154 -0.07405 -0.00413
Cl21 -0.00004 0.00002 0.00087
Cl22 -0.00184 0.00131 -0.00067
Cl23 0.00119 -0.00007 -0.00719
Cl24 -0.00257 0.00025 0.00183
Cl25 0.00062 -0.00004 0.00005
Cl26 -0.00112 0.00024 -0.00028
Cl27 -0.00551 0.00339 -0.00211
Cl28 -0.00202 0.00331 0.00115
Cl29 0.00246 -0.00060 -0.00055
Cl30 -0.00219 0.00244 0.00067
Cl31 0.00465 -0.00173 0.00071
Cl32 0.00050 0.00702 -0.00149
Cl33 0.00045 -0.00063 0.00132
Cl34 -0.00138 0.00230 -0.00162
Cl35 0.00048 -0.00044 -0.00270
Cl36 -0.00054 0.00063 0.00245
K1 -0.00075 -0.00028 -0.00031
K2 0.00130 -0.00073 -0.00096
K3 0.00063 -0.00097 0.00057
K4 -0.00006 -0.00035 -0.00038
V1 0.00014 0.00058 -0.00305
V2 -0.00412 0.03341 0.00935
V3 0.00149 -0.00081 0.00189
V4 -0.00055 -0.00016 0.00069
V5 0.00223 -0.00396 -0.00041
V6 0.02218 0.01754 -0.00434
V7 0.00086 0.00025 -0.00306
V8 -0.00210 -0.00014 -0.00117
V9 0.00205 0.00117 -0.00244
V10 -0.00012 -0.00373 0.00125
V11 0.00117 -0.00161 0.00083
V12 -0.00148 0.00002 -0.00122
Rb1 -0.00019 0.00454 0.00422
Rb2 0.00083 0.00112 -0.00050
Rb3 -0.00010 0.00053 0.00013
Rb4 0.00182 -0.00146 -0.00055
Tl1 0.00444 -0.00237 -0.00121
Tl2 0.00278 -0.00142 0.00100
Tl3 -0.00179 0.00199 0.00146
Tl4 0.00346 -0.00027 -0.00072

Cl20 moved by -0.00596 -0.01376 0.00000
Cl1 -0.00122 0.00095 -0.00041
Cl2 -0.00043 0.00086 -0.00031
Cl3 -0.00531 0.00094 -0.00301
Cl4 0.00042 0.00397 0.00084
Cl5 0.00175 -0.00110 -0.00062
Cl6 -0.00092 0.00091 0.00115
Cl7 0.00435 -0.00488 0.00109
Cl8 -0.00396 -0.00417 -0.00189
Cl9 0.00124 0.00058 0.00132
Cl10 -0.00120 0.00014 -0.00249
Cl11 0.00116 0.00002 -0.00706
Cl12 -0.00075 0.00269 0.00223
Cl13 -0.00010 -0.00033 0.00033
Cl14 0.00097 -0.00001 0.00092
Cl15 -0.00181 0.00064 -0.00006
Cl16 -0.00257 -0.00138 0.00178
Cl17 0.00086 0.00015 0.00034
Cl18 -0.00172 0.00007 0.00081
Cl19 0.00122 0.00036 0.00047
Cl20 0.02882 0.07390 0.00205
Cl21 -0.00005 -0.00027 0.00121
Cl22 -0.00222 0.00070 -0.00128
Cl23 -0.00061 -0.00187 0.00346
Cl24 -0.00215 -0.00114 0.00196
Cl25 0.00034 0.00023 0.00177
Cl26 -0.00113 -0.00012 0.00030
Cl27 0.00056 -0.00357 0.00160
Cl28 -0.00001 -0.00314 -0.00022
Cl29 0.00254 -0.00070 -0.00035
Cl30 -0.00217 0.00232 0.00082
Cl31 -0.00339 -0.00128 0.00188
Cl32 -0.00431 -0.00320 -0.00169
Cl33 0.00035 -0.00050 0.00134
Cl34 -0.00067 0.00005 -0.00014
Cl35 0.00002 -0.00185 -0.00251
Cl36 -0.00328 0.00045 0.00231
K1 0.00066 0.00010 0.00042
K2 0.00104 0.00003 -0.00023
K3 0.00132 -0.00060 -0.00061
K4 0.00025 -0.00089 0.00033
V1 0.00204 -0.00044 -0.00214
V2 0.00506 -0.03099 -0.00769
V3 0.00104 -0.00127 0.00197
V4 -0.00064 -0.00044 0.00083
V5 0.00134 0.00131 -0.00014
V6 -0.02679 -0.01858 0.01047
V7 0.00080 0.00036 -0.00271
V8 -0.00217 -0.00012 -0.00169
V9 0.00195 -0.00215 -0.00217
V10 0.00253 0.00281 0.00102
V11 0.00143 -0.00120 -0.00035
V12 -0.00103 0.00018 -0.00177
Rb1 -0.00110 -0.00370 -0.00323
Rb2 0.00018 -0.00115 -0.00097
Rb3 -0.00031 0.00067 -0.00064
Rb4 0.00071 0.00055 -0.00151
Tl1 0.00437 -0.00169 -0.00101
Tl2 0.00365 0.00149 0.00135
Tl3 -0.00251 -0.00032 0.00119
Tl4 0.00155 -0.00440 0.00132

Cl20 moved by 0.00156 0.00348 0.01451
Cl1 -0.00135 0.00099 0.00044
Cl2 -0.00030 0.00094 0.00030
Cl3 0.00496 0.00173 -0.00105
Cl4 -0.00741 0.00244 0.00194
Cl5 0.00188 -0.00116 -0.00002
Cl6 -0.00092 0.00086 0.00162
Cl7 0.00080 0.00058 0.00092
Cl8 -0.00092 0.00118 -0.00322
Cl9 0.00119 0.00040 0.00173
Cl10 -0.00165 -0.00044 -0.00159
Cl11 0.00148 0.00582 0.00396
Cl12 -0.00057 0.00233 0.00271
Cl13 -0.00013 -0.00026 0.00056
Cl14 0.00089 -0.00017 0.00140
Cl15 -0.00185 0.00163 -0.00023
Cl16 0.00010 -0.00034 -0.00065
Cl17 0.00091 0.00000 0.00076
Cl18 -0.00160 0.00008 0.00110
Cl19 0.00121 0.00092 0.00010
Cl20 0.00506 -0.02846 -0.04919
Cl21 -0.00003 -0.00034 0.00144
Cl22 -0.00178 0.00120 -0.00044
Cl23 -0.00261 -0.00354 0.00153
Cl24 -0.00268 -0.00008 0.00173
Cl25 0.00030 0.00018 0.00181
Cl26 -0.00118 0.00000 0.00037
Cl27 -0.00174 -0.00274 -0.00140
Cl28 -0.00147 0.00206 -0.00076
Cl29 0.00260 -0.00073 -0.00005
Cl30 -0.00214 0.00233 0.00108
Cl31 0.00117 -0.00177 0.00024
Cl32 -0.00063 0.00287 -0.00256
Cl33 0.00018 -0.00036 0.00171
Cl34 -0.00056 0.00016 0.00004
Cl35 0.00033 -0.00096 -0.00282
Cl36 -0.00354 0.00026 0.00214
K1 -0.00043 -0.00042 0.00018
K2 0.00130 -0.00080 -0.00119
K3 0.00116 -0.00062 -0.00038
K4 0.00004 -0.00067 -0.00057
V1 0.00101 -0.00039 -0.00121
V2 -0.00435 0.01840 0.01501
V3 0.00134 -0.00128 0.00081
V4 -0.00053 -0.00039 -0.00015
V5 0.00210 -0.00174 0.00088
V6 -0.00419 0.00119 0.01322
V7 0.00087 0.00022 -0.00377
V8 -0.00210 0.00000 -0.00206
V9 0.00213 0.00003 -0.00025
V10 0.00071 -0.00118 0.00191
V11 0.00143 -0.00122 -0.00058
V12 -0.00110 -0.00005 -0.00230
Rb1 -0.00048 0.00638 0.00762
Rb2 0.00421 -0.00131 0.00533
Rb3 -0.00030 0.00073 -0.00055
Rb4 0.00126 -0.00029 -0.00068
Tl1 0.00438 -0.00206 -0.00158
Tl2 0.00318 0.00012 0.00164
Tl3 -0.00136 0.00073 -0.00002
Tl4 0.00172 -0.00303 0.00298

Cl20 moved by -0.00156 -0.00348 -0.01451
Cl1 -0.00120 0.00076 -0.00076
Cl2 -0.00039 0.00068 -0.00073
Cl3 -0.00535 -0.00067 -0.00080
Cl4 0.00573 -0.00123 -0.00010
Cl5 0.00143 -0.00136 -0.00115
Cl6 -0.00086 0.00082 0.00062
Cl7 0.00270 -0.00245 0.00229
Cl8 -0.00343 -0.00066 -0.00092
Cl9 0.00119 0.00025 0.00067
Cl10 -0.00149 -0.00023 -0.00323
Cl11 0.00128 -0.00315 -0.00797
Cl12 -0.00015 0.00183 0.00283
Cl13 0.00002 -0.00019 -0.00004
Cl14 0.00093 -0.00010 0.00037
Cl15 -0.00163 0.00109 0.00047
Cl16 0.00052 0.00021 0.00265
Cl17 0.00082 0.00042 -0.00034
Cl18 -0.00183 0.00014 0.00037
Cl19 0.00108 0.00061 0.00120
Cl20 -0.01023 0.02890 0.04824
Cl21 -0.00006 0.00008 0.00064
Cl22 -0.00228 0.00080 -0.00151
Cl23 0.00313 0.00152 -0.00523
Cl24 -0.00203 -0.00082 0.00207
Cl25 0.00066 0.00001 0.00000
Cl26 -0.00107 0.00013 -0.00035
Cl27 -0.00317 0.00253 0.00092
Cl28 -0.00052 -0.00192 0.00166
Cl29 0.00240 -0.00057 -0.00085
Cl30 -0.00222 0.00243 0.00041
Cl31 0.00002 -0.00123 0.00237
Cl32 -0.00313 0.00107 -0.00063
Cl33 0.00062 -0.00078 0.00095
Cl34 -0.00149 0.00219 -0.00181
Cl35 0.00017 -0.00133 -0.00240
Cl36 -0.00027 0.00082 0.00263
K1 0.00034 0.00023 -0.00006
K2 0.00103 0.00009 0.00001
K3 0.00078 -0.00094 0.00035
K4 0.00015 -0.00057 0.00052
V1 0.00114 0.00054 -0.00400
V2 0.00572 -0.01725 -0.01398
V3 0.00118 -0.00080 0.00305
V4 -0.00066 -0.00021 0.00167
V5 0.00145 -0.00090 -0.00144
V6 0.00161 -0.00128 -0.00792
V7 0.00079 0.00040 -0.00201
V8 -0.00218 -0.00026 -0.00080
V9 0.00185 -0.00101 -0.00437
V10 0.00169 0.00025 0.00036
V11 0.00117 -0.00160 0.00107
V12 -0.00141 0.00024 -0.00069
Rb1 -0.00082 -0.00581 -0.00684
Rb2 -0.00295 0.00116 -0.00653
Rb3 -0.00012 0.00047 0.00004
Rb4 0.00128 -0.00062 -0.00138
Tl1 0.00443 -0.00199 -0.00064
Tl2 0.00326 -0.00005 0.00068
Tl3 -0.00293 0.00094 0.00268
Tl4 0.00328 -0.00165 -0.00233

Cl21 moved by 0.01500 0.00007 0.00000
Cl1 -0.00144 0.00075 -0.00024
Cl2 -0.00016 0.00089 -0.00012
Cl3 -0.00010 0.00068 -0.00111
Cl4 -0.00083 0.00064 0.00093
Cl5 0.00172 -0.00170 -0.00041
Cl6 -0.00089 0.00112 0.00110
Cl7 0.00138 -0.00094 0.00177
Cl8 -0.00203 0.00010 -0.00231
Cl9 0.00117 0.00225 0.00143
Cl10 -0.00158 -0.00038 -0.00237
Cl11 0.00166 0.00071 -0.00226
Cl12 -0.00047 0.00214 0.00263
Cl13 -0.00005 -0.00084 -0.00209
Cl14 0.00168 -0.00307 -0.00110
Cl15 -0.00182 0.00134 -0.00012
Cl16 0.00173 0.00086 -0.00132
Cl17 0.00145 0.00021 0.00053
Cl18 -0.00290 0.00163 0.00423
Cl19 0.00096 0.00104 0.00088
Cl20 -0.00236 0.00037 -0.00044
Cl21 -0.05158 0.00379 0.01794
Cl22 -0.00180 0.00092 -0.00116
Cl23 0.00149 -0.00116 -0.00192
Cl24 -0.00247 -0.00042 0.00177
Cl25 0.00075 0.00028 0.00069
Cl26 0.00390 0.00137 -0.00417
Cl27 -0.00255 -0.00016 -0.00039
Cl28 -0.00111 -0.00078 -0.00065
Cl29 0.00358 -0.00085 0.00034
Cl30 -0.00322 0.00344 0.00035
Cl31 0.00042 -0.00143 0.00135
Cl32 -0.00133 0.00182 -0.00159
Cl33 0.00039 0.00125 0.00137
Cl34 -0.00083 0.00112 -0.00109
Cl35 0.00208 -0.00177 -0.00350
Cl36 -0.00196 0.00060 0.00227
K1 -0.00028 -0.00020 0.00009
K2 0.00389 -0.00389 0.00006
K3 0.01124 0.00215 0.00187
K4 0.00011 -0.00070 0.00011
V1 0.00170 -0.00008 -0.00196
V2 0.00068 0.00064 0.00055
V3 0.00101 -0.00056 0.00177
V4 0.00054 -0.00049 0.00049
V5 0.00229 -0.00151 0.00005
V6 -0.00222 -0.00033 0.00257
V7 0.00015 0.00089 -0.00215
V8 0.01784 -0.00503 -0.02321
V9 0.00216 -0.00069 -0.00218
V10 0.00062 -0.00004 0.00232
V11 -0.00013 -0.00130 0.00136
V12 -0.00134 -0.00137 -0.00094
Rb1 -0.00066 0.00053 0.00064
Rb2 0.00249 -0.00357 0.00140
Rb3 0.00006 0.00063 -0.00028
Rb4 0.00974 0.00288 0.00408
Tl1 0.00422 -0.00210 -0.00115
Tl2 0.00310 0.00005 0.00155
Tl3 -0.00250 0.00065 0.00119
Tl4 0.00243 -0.00239 0.00052

Cl21 moved by -0.01500 -0.00007 0.00000
Cl1 -0.00111 0.00101 -0.00008
Cl2 -0.00052 0.00073 -0.00031
Cl3 -0.00021 0.00040 -0.00075
Cl4 -0.00082 0.00057 0.00093
Cl5 0.00159 -0.00081 -0.00076
Cl6 -0.00089 0.00056 0.00114
Cl7 0.00213 -0.00094 0.00143
Cl8 -0.00231 0.00043 -0.00184
Cl9 0.00120 -0.00159 0.00099
Cl10 -0.00156 -0.00029 -0.00244
Cl11 0.00110 0.00180 -0.00191
Cl12 -0.00025 0.00201 0.00290
Cl13 -0.00004 0.00039 0.00261
Cl14 0.00014 0.00281 0.00289
Cl15 -0.00166 0.00139 0.00035
Cl16 -0.00111 -0.00098 0.00328
Cl17 0.00029 0.00021 -0.00009
Cl18 -0.00054 -0.00141 -0.00277
Cl19 0.00133 0.00049 0.00041
Cl20 -0.00275 0.00054 -0.00047
Cl21 0.05123 -0.00419 -0.01640
Cl22 -0.00226 0.00108 -0.00079
Cl23 -0.00092 -0.00078 -0.00185
Cl24 -0.00225 -0.00046 0.00202
Cl25 0.00021 -0.00009 0.00113
Cl26 -0.00628 -0.00126 0.00431
Cl27 -0.00237 -0.00004 -0.00010
Cl28 -0.00089 0.00092 0.00157
Cl29 0.00142 -0.00046 -0.00123
Cl30 -0.00113 0.00136 0.00110
Cl31 0.00077 -0.00157 0.00124
Cl32 -0.00242 0.00211 -0.00162
Cl33 0.00041 -0.00238 0.00129
Cl34 -0.00121 0.00122 -0.00066
Cl35 -0.00157 -0.00053 -0.00173
Cl36 -0.00187 0.00048 0.00249
K1 0.00019 0.00002 0.00001
K2 -0.00152 0.00305 -0.00122
K3 -0.00852 -0.00346 -0.00176
K4 0.00007 -0.00054 -0.00016
V1 0.00047 0.00023 -0.00323
V2 0.00091 -0.00031 0.00033
V3 0.00151 -0.00151 0.00208
V4 -0.00173 -0.00010 0.00103
V5 0.00127 -0.00114 -0.00060
V6 -0.00048 0.00020 0.00281
V7 0.00150 -0.00027 -0.00362
V8 -0.02220 0.00492 0.02105
V9 0.00184 -0.00029 -0.00241
V10 0.00179 -0.00088 -0.00003
V11 0.00272 -0.00152 -0.00090
V12 -0.00119 0.00157 -0.00206
Rb1 -0.00065 0.00044 0.00055
Rb2 -0.00145 0.00359 -0.00288
Rb3 -0.00047 0.00057 -0.00022
Rb4 -0.00761 -0.00398 -0.00648
Tl1 0.00460 -0.00196 -0.00106
Tl2 0.00334 0.00002 0.00079
Tl3 -0.00179 0.00100 0.00145
Tl4 0.00252 -0.00233 0.00019

Cl21 moved by 0.00596 0.01376 0.00000
Cl1 -0.00139 0.00119 0.00004
Cl2 -0.00020 0.00135 -0.00026
Cl3 -0.00011 0.00063 -0.00106
Cl4 -0.00077 0.00083 0.00091
Cl5 0.00156 -0.00068 -0.00066
Cl6 -0.00065 0.00152 0.00112
Cl7 0.00160 -0.00135 0.00160
Cl8 -0.00226 0.00035 -0.00200
Cl9 0.00282 0.00420 0.00147
Cl10 -0.00161 -0.00029 -0.00248
Cl11 0.00105 0.00196 -0.00194
Cl12 -0.00044 0.00221 0.00273
Cl13 -0.00063 -0.00165 0.00028
Cl14 -0.00091 0.00158 0.00351
Cl15 -0.00176 0.00117 0.00022
Cl16 0.00135 0.00015 -0.00055
Cl17 0.00100 0.00010 0.00035
Cl18 -0.00122 0.00184 0.00570
Cl19 0.00113 0.00102 0.00094
Cl20 -0.00272 0.00067 -0.00069
Cl21 -0.01677 -0.03803 0.00071
Cl22 -0.00193 0.00100 -0.00084
Cl23 0.00042 -0.00108 -0.00199
Cl24 -0.00237 -0.00053 0.00205
Cl25 0.00074 0.00018 0.00066
Cl26 0.00153 -0.00020 -0.00266
Cl27 -0.00245 0.00003 -0.00015
Cl28 -0.00149 0.00108 0.00205
Cl29 0.00255 -0.00090 -0.00055
Cl30 -0.00127 0.00370 -0.00373
Cl31 0.00079 -0.00129 0.00102
Cl32 -0.00162 0.00165 -0.00143
Cl33 0.00215 0.00355 0.00109
Cl34 -0.00099 0.00106 -0.00100
Cl35 0.00055 -0.00144 -0.00256
Cl36 -0.00188 0.00056 0.00228
K1 -0.00032 -0.00089 0.00003
K2 -0.00148 0.00637 -0.00202
K3 0.00816 0.00229 0.00144
K4 0.00011 -0.00091 0.00024
V1 0.00130 0.00020 -0.00216
V2 0.00094 -0.00054 0.00043
V3 0.00126 -0.00136 0.00207
V4 -0.00059 -0.00201 -0.00030
V5 0.00168 -0.00102 -0.00081
V6 -0.00165 -0.00017 0.00286
V7 0.00118 0.00024 -0.00369
V8 0.00133 0.00811 -0.00130
V9 0.00190 -0.00089 -0.00224
V10 0.00130 0.00028 0.00093
V11 0.00110 -0.00071 0.00100
V12 -0.00244 -0.00100 -0.00042
Rb1 -0.00064 0.00051 0.00057
Rb2 -0.00152 0.00670 -0.00467
Rb3 -0.00008 0.00097 -0.00024
Rb4 0.00724 0.00270 0.00268
Tl1 0.00416 -0.00219 -0.00148
Tl2 0.00317 0.00009 0.00104
Tl3 -0.00237 -0.00040 0.00132
Tl4 0.00250 -0.00246 0.00052

Cl21 moved by -0.00596 -0.01376 0.00000
Cl1 -0.00117 0.00057 -0.00035
Cl2 -0.00048 0.00027 -0.00017
Cl3 -0.00019 0.00045 -0.00081
Cl4 -0.00088 0.00037 0.00095
Cl5 0.00175 -0.00183 -0.00051
Cl6 -0.00113 0.00016 0.00113
Cl7 0.00191 -0.00054 0.00159
Cl8 -0.00208 0.00018 -0.00215
Cl9 -0.00039 -0.00344 0.00095
Cl10 -0.00153 -0.00038 -0.00233
Cl11 0.00170 0.00056 -0.00223
Cl12 -0.00028 0.00195 0.00280
Cl13 0.00053 0.00120 0.00022
Cl14 0.00269 -0.00184 -0.00171
Cl15 -0.00172 0.00156 0.00001
Cl16 -0.00074 -0.00029 0.00254
Cl17 0.00074 0.00031 0.00008
Cl18 -0.00220 -0.00162 -0.00415
Cl19 0.00116 0.00051 0.00035
Cl20 -0.00239 0.00024 -0.00023
Cl21 0.01640 0.03790 0.00180
Cl22 -0.00213 0.00099 -0.00111
Cl23 0.00015 -0.00087 -0.00177
Cl24 -0.00235 -0.00036 0.00174
Cl25 0.00022 0.00002 0.00116
Cl26 -0.00382 0.00035 0.00271
Cl27 -0.00247 -0.00023 -0.00034
Cl28 -0.00050 -0.00095 -0.00116
Cl29 0.00245 -0.00039 -0.00036
Cl30 -0.00309 0.00106 0.00529
Cl31 0.00040 -0.00171 0.00158
Cl32 -0.00214 0.00227 -0.00177
Cl33 -0.00141 -0.00481 0.00157
Cl34 -0.00105 0.00128 -0.00076
Cl35 -0.00005 -0.00085 -0.00265
Cl36 -0.00195 0.00052 0.00249
K1 0.00023 0.00070 0.00009
K2 0.00400 -0.00732 0.00088
K3 -0.00589 -0.00382 -0.00143
K4 0.00007 -0.00033 -0.00028
V1 0.00086 -0.00005 -0.00303
V2 0.00065 0.00087 0.00045
V3 0.00126 -0.00073 0.00179
V4 -0.00059 0.00142 0.00180
V5 0.00188 -0.00162 0.00025
V6 -0.00104 0.00005 0.00252
V7 0.00048 0.00039 -0.00209
V8 -0.00545 -0.00844 -0.00189
V9 0.00211 -0.00009 -0.00236
V10 0.00110 -0.00120 0.00135
V11 0.00149 -0.00209 -0.00052
V12 -0.00007 0.00118 -0.00260
Rb1 -0.00067 0.00046 0.00063
Rb2 0.00242 -0.00656 0.00305
Rb3 -0.00033 0.00023 -0.00026
Rb4 -0.00491 -0.00363 -0.00491
Tl1 0.00465 -0.00187 -0.00073
Tl2 0.00327 -0.00002 0.00130
Tl3 -0.00193 0.00207 0.00132
Tl4 0.00245 -0.00226 0.00019

Cl21 moved by 0.00156 0.00348 0.01451
Cl1 -0.00131 0.00129 0.00011
Cl2 -0.00039 0.00097 -0.00069
Cl3 -0.00022 0.00033 -0.00038
Cl4 -0.00073 0.00058 0.00081
Cl5 0.00151 -0.00113 -0.00082
Cl6 -0.00072 0.00086 0.00088
Cl7 0.00156 -0.00098 0.00284
Cl8 -0.00259 0.00054 -0.00154
Cl9 0.00152 0.00091 -0.00025
Cl10 -0.00145 -0.00039 -0.00176
Cl11 0.00162 0.00116 -0.00286
Cl12 -0.00041 0.00222 0.00381
Cl13 -0.00279 0.00059 0.00330
Cl14 -0.00037 0.00309 0.00119
Cl15 -0.00178 0.00137 0.00098
Cl16 -0.00177 -0.00124 0.00331
Cl17 0.00068 0.00057 0.00004
Cl18 0.00109 0.00548 0.00751
Cl19 0.00129 0.00119 0.00132
Cl20 -0.00262 0.00034 -0.00007
Cl21 0.01329 -0.01785 -0.08261
Cl22 -0.00196 0.00113 -0.00020
Cl23 0.00084 -0.00142 -0.00272
Cl24 -0.00226 -0.00044 0.00306
Cl25 0.00029 -0.00014 0.00119
Cl26 -0.00309 -0.00132 -0.00101
Cl27 -0.00239 0.00014 0.00038
Cl28 -0.00187 0.00296 0.00360
Cl29 0.00265 -0.00101 -0.00035
Cl30 -0.00361 -0.00214 0.00465
Cl31 0.00048 -0.00181 0.00177
Cl32 -0.00192 0.00203 -0.00091
Cl33 0.00107 0.00080 -0.00028
Cl34 -0.00100 0.00107 -0.00002
Cl35 0.00013 -0.00085 -0.00326
Cl36 -0.00190 0.00047 0.00324
K1 -0.00004 -0.00041 0.00051
K2 0.00149 -0.00099 0.00137
K3 0.00536 0.00083 0.00274
K4 0.00011 -0.00035 -0.00084
V1 0.00116 0.00059 -0.00422
V2 0.00110 -0.00096 0.00032
V3 0.00132 -0.00086 0.00177
V4 -0.00100 -0.00244 0.00178
V5 0.00139 -0.00162 -0.00219
V6 -0.00062 0.00061 0.00256
V7 0.00154 -0.00083 -0.00361
V8 -0.02335 0.01166 0.05530
V9 0.00195 -0.00054 -0.00302
V10 0.00228 -0.00095 0.00000
V11 0.00223 -0.00107 -0.00020
V12 -0.00056 0.00136 0.00012
Rb1 -0.00078 0.00051 -0.00031
Rb2 0.00153 -0.00281 0.00247
Rb3 -0.00059 0.00083 -0.00165
Rb4 0.00711 0.00226 0.00403
Tl1 0.00414 -0.00252 -0.00264
Tl2 0.00312 -0.00001 -0.00048
Tl3 -0.00215 0.00055 0.00266
Tl4 0.00240 -0.00220 -0.00075

Cl21 moved by -0.00156 -0.00348 -0.01451
Cl1 -0.00126 0.00048 -0.00044
Cl2 -0.00029 0.00065 0.00025
Cl3 -0.00008 0.00075 -0.00149
Cl4 -0.00093 0.00063 0.00104
Cl5 0.00179 -0.00138 -0.00037
Cl6 -0.00107 0.00082 0.00136
Cl7 0.00194 -0.00090 0.00033
Cl8 -0.00174 -0.00001 -0.00261
Cl9 0.00086 -0.00029 0.00267
Cl10 -0.00169 -0.00029 -0.00305
Cl11 0.00112 0.00136 -0.00129
Cl12 -0.00031 0.00194 0.00171
Cl13 0.00263 -0.00104 -0.00275
Cl14 0.00219 -0.00336 0.00057
Cl15 -0.00169 0.00136 -0.00075
Cl16 0.00241 0.00113 -0.00133
Cl17 0.00106 -0.00016 0.00038
Cl18 -0.00448 -0.00514 -0.00584
Cl19 0.00099 0.00034 -0.00003
Cl20 -0.00249 0.00057 -0.00084
Cl21 -0.01126 0.01689 0.08147
Cl22 -0.00210 0.00088 -0.00175
Cl23 -0.00028 -0.00053 -0.00102
Cl24 -0.00246 -0.00045 0.00073
Cl25 0.00066 0.00033 0.00063
Cl26 0.00087 0.00143 0.00098
Cl27 -0.00253 -0.00034 -0.00087
Cl28 -0.00009 -0.00292 -0.00279
Cl29 0.00234 -0.00028 -0.00055
Cl30 -0.00077 0.00686 -0.00311
Cl31 0.00071 -0.00119 0.00081
Cl32 -0.00183 0.00190 -0.00228
Cl33 -0.00025 -0.00192 0.00295
Cl34 -0.00104 0.00128 -0.00174
Cl35 0.00035 -0.00144 -0.00194
Cl36 -0.00192 0.00061 0.00152
K1 -0.00005 0.00022 -0.00041
K2 0.00082 0.00032 -0.00258
K3 -0.00335 -0.00239 -0.00281
K4 0.00007 -0.00088 0.00080
V1 0.00100 -0.00045 -0.00097
V2 0.00048 0.00131 0.00056
V3 0.00120 -0.00123 0.00209
V4 -0.00018 0.00185 -0.00024
V5 0.00217 -0.00102 0.00165
V6 -0.00208 -0.00074 0.00281
V7 0.00012 0.00144 -0.00216
V8 0.01720 -0.01121 -0.05477
V9 0.00206 -0.00043 -0.00157
V10 0.00011 0.00003 0.00227
V11 0.00039 -0.00172 0.00070
V12 -0.00195 -0.00118 -0.00311
Rb1 -0.00052 0.00045 0.00151
Rb2 -0.00053 0.00285 -0.00394
Rb3 0.00017 0.00037 0.00114
Rb4 -0.00490 -0.00328 -0.00626
Tl1 0.00466 -0.00153 0.00043
Tl2 0.00332 0.00008 0.00282
Tl3 -0.00214 0.00111 -0.00001
Tl4 0.00256 -0.00253 0.00147

Cl22 moved by 0.01500 0.00007 0.00000
Cl1 0.00467 0.00192 -0.00426
Cl2 -0.00009 0.00092 -0.00038
Cl3 -0.00025 -0.00017 -0.00176
Cl4 -0.00091 0.00055 0.00084
Cl5 0.00077 -0.00017 -0.00102
Cl6 -0.00031 0.00041 0.00175
Cl7 0.00218 -0.00117 0.00157
Cl8 -0.00282 0.00003 -0.00148
Cl9 0.00130 0.00020 0.00118
Cl10 -0.00144 0.00148 -0.00244
Cl11 0.00126 0.00128 -0.00208
Cl12 0.00063 0.00132 0.00191
Cl13 0.00102 -0.00335 -0.00186
Cl14 0.00111 -0.00084 -0.00148
Cl15 -0.00072 0.00202 -0.00161
Cl16 0.00019 -0.00008 0.00083
Cl17 -0.00041 0.00107 0.00291
Cl18 0.00022 0.00103 0.00310
Cl19 0.00178 0.00078 0.00088
Cl20 -0.00268 0.00072 -0.00024
Cl21 0.00019 -0.00012 0.00109
Cl22 -0.05036 0.00166 0.01491
Cl23 0.00018 -0.00097 -0.00191
Cl24 0.00110 0.00030 -0.00086
Cl25 0.00063 0.00018 0.00094
Cl26 -0.00119 -0.00002 -0.00006
Cl27 -0.00247 0.00006 -0.00037
Cl28 -0.00104 0.00024 0.00027
Cl29 0.00244 -0.00031 -0.00049
Cl30 -0.00207 0.00210 0.00086
Cl31 0.00066 -0.00170 0.00114
Cl32 -0.00218 0.00200 -0.00148
Cl33 0.00040 -0.00059 0.00142
Cl34 -0.00193 0.00355 -0.00101
Cl35 0.00017 -0.00107 -0.00266
Cl36 -0.00103 -0.00054 0.00199
K1 -0.00011 -0.00007 0.00006
K2 0.00121 -0.00048 -0.00050
K3 0.00107 -0.00086 -0.00020
K4 0.00284 -0.00468 0.00073
V1 0.00078 0.00044 -0.00167
V2 0.00114 0.00006 0.00058
V3 0.00106 -0.00228 0.00253
V4 -0.00212 0.00050 0.00130
V5 0.00147 -0.00174 0.00043
V6 -0.00094 -0.00021 0.00284
V7 0.01867 -0.00380 -0.02222
V8 -0.00350 0.00006 -0.00073
V9 0.00178 -0.00011 -0.00233
V10 0.00180 -0.00077 0.00156
V11 0.00239 -0.00145 -0.00004
V12 -0.00156 0.00053 -0.00164
Rb1 0.00778 0.00468 0.00633
Rb2 0.00039 0.00004 -0.00054
Rb3 -0.00076 -0.00063 -0.00027
Rb4 0.00122 -0.00043 -0.00104
Tl1 0.01216 0.00067 0.00139
Tl2 0.00370 -0.00083 0.00140
Tl3 -0.00176 0.00089 0.00125
Tl4 0.00231 -0.00228 0.00058

Cl22 moved by -0.01500 -0.00007 0.00000
Cl1 -0.00712 -0.00013 0.00381
Cl2 -0.00060 0.00070 -0.00005
Cl3 -0.00005 0.00125 -0.00010
Cl4 -0.00075 0.00065 0.00102
Cl5 0.00252 -0.00239 -0.00010
Cl6 -0.00147 0.00128 0.00049
Cl7 0.00134 -0.00072 0.00163
Cl8 -0.00151 0.00050 -0.00267
Cl9 0.00108 0.00045 0.00123
Cl10 -0.00171 -0.00216 -0.00237
Cl11 0.00149 0.00124 -0.00209
Cl12 -0.00136 0.00285 0.00362
Cl13 -0.00114 0.00289 0.00235
Cl14 0.00067 0.00057 0.00325
Cl15 -0.00277 0.00069 0.00189
Cl16 0.00041 -0.00006 0.00117
Cl17 0.00217 -0.00065 -0.00246
Cl18 -0.00369 -0.00083 -0.00167
Cl19 0.00050 0.00075 0.00041
Cl20 -0.00243 0.00019 -0.00067
Cl21 -0.00028 -0.00013 0.00099
Cl22 0.04651 0.00042 -0.01633
Cl23 0.00039 -0.00098 -0.00185
Cl24 -0.00588 -0.00121 0.00471
Cl25 0.00032 0.00002 0.00088
Cl26 -0.00106 0.00015 0.00009
Cl27 -0.00244 -0.00026 -0.00012
Cl28 -0.00095 -0.00010 0.00065
Cl29 0.00256 -0.00099 -0.00041
Cl30 -0.00229 0.00266 0.00064
Cl31 0.00054 -0.00130 0.00145
Cl32 -0.00157 0.00192 -0.00172
Cl33 0.00040 -0.00054 0.00124
Cl34 -0.00009 -0.00122 -0.00075
Cl35 0.00033 -0.00121 -0.00256
Cl36 -0.00281 0.00163 0.00278
K1 0.00002 -0.00012 0.00005
K2 0.00112 -0.00022 -0.00069
K3 0.00088 -0.00071 0.00017
K4 -0.00271 0.00360 -0.00081
V1 0.00137 -0.00030 -0.00353
V2 0.00044 0.00027 0.00030
V3 0.00148 0.00019 0.00133
V4 0.00095 -0.00110 0.00024
V5 0.00208 -0.00089 -0.00101
V6 -0.00176 0.00009 0.00254
V7 -0.01689 0.00428 0.01574
V8 -0.00076 -0.00032 -0.00214
V9 0.00222 -0.00087 -0.00226
V10 0.00059 -0.00015 0.00071
V11 0.00021 -0.00137 0.00051
V12 -0.00095 -0.00034 -0.00135
Rb1 -0.00868 -0.00351 -0.00479
Rb2 0.00063 -0.00007 -0.00091
Rb3 0.00035 0.00186 -0.00024
Rb4 0.00131 -0.00047 -0.00102
Tl1 -0.00404 -0.00494 -0.00375
Tl2 0.00277 0.00087 0.00097
Tl3 -0.00255 0.00077 0.00139
Tl4 0.00265 -0.00245 0.00013

Cl22 moved by 0.00596 0.01376 0.00000
Cl1 0.00211 0.00059 -0.00281
Cl2 -0.00006 0.00087 -0.00047
Cl3 -0.00065 0.00156 0.00055
Cl4 -0.00084 0.00082 0.00096
Cl5 0.00257 0.00031 -0.00522
Cl6 -0.00098 0.00033 0.00118
Cl7 0.00195 -0.00134 0.00174
Cl8 -0.00148 0.00074 -0.00275
Cl9 0.00113 0.00019 0.00111
Cl10 0.00073 0.00377 -0.00245
Cl11 0.00138 0.00132 -0.00228
Cl12 -0.00034 0.00162 0.00252
Cl13 -0.00172 0.00127 0.00269
Cl14 0.00054 -0.00164 0.00073
Cl15 -0.00111 0.00141 -0.00080
Cl16 0.00027 -0.00024 0.00106
Cl17 0.00109 0.00123 0.00398
Cl18 -0.00096 0.00038 0.00184
Cl19 0.00042 0.00116 -0.00022
Cl20 -0.00251 0.00082 -0.00026
Cl21 -0.00002 -0.00009 0.00118
Cl22 -0.02041 -0.03405 -0.00372
Cl23 0.00034 -0.00112 -0.00182
Cl24 -0.00128 -0.00041 0.00068
Cl25 0.00064 0.00057 0.00091
Cl26 -0.00118 0.00031 0.00013
Cl27 -0.00248 0.00016 -0.00026
Cl28 -0.00103 0.00009 0.00031
Cl29 0.00270 0.00003 -0.00050
Cl30 -0.00230 0.00296 0.00059
Cl31 0.00052 -0.00134 0.00134
Cl32 -0.00198 0.00139 -0.00155
Cl33 0.00040 -0.00056 0.00121
Cl34 0.00027 0.00522 -0.00070
Cl35 0.00024 -0.00114 -0.00274
Cl36 -0.00275 0.00218 0.00289
K1 -0.00006 -0.00020 0.00030
K2 0.00121 -0.00063 -0.00025
K3 0.00094 -0.00085 -0.00022
K4 -0.00203 0.00490 -0.00132
V1 0.00142 0.00056 -0.00283
V2 0.00059 -0.00034 0.00057
V3 -0.00002 -0.00208 0.00301
V4 -0.00100 0.00064 0.00130
V5 0.00211 -0.00123 0.00012
V6 -0.00148 0.00017 0.00215
V7 0.00340 0.00856 -0.00137
V8 -0.00223 -0.00028 -0.00209
V9 0.00232 -0.00158 -0.00221
V10 0.00132 -0.00010 0.00149
V11 0.00131 -0.00269 -0.00070
V12 -0.00131 -0.00013 -0.00132
Rb1 0.00528 0.00384 0.00467
Rb2 0.00047 0.00001 -0.00074
Rb3 -0.00030 -0.00062 -0.00035
Rb4 0.00126 -0.00035 -0.00096
Tl1 0.01084 0.00138 0.00073
Tl2 0.00293 0.00401 -0.00076
Tl3 -0.00190 0.00127 0.00154
Tl4 0.00179 -0.00368 0.00016

Cl22 moved by -0.00596 -0.01376 0.00000
Cl1 -0.00464 0.00115 0.00246
Cl2 -0.00062 0.00075 0.00004
Cl3 0.00034 -0.00046 -0.00239
Cl4 -0.00081 0.00039 0.00091
Cl5 0.00073 -0.00283 0.00398
Cl6 -0.00080 0.00135 0.00106
Cl7 0.00156 -0.00055 0.00146
Cl8 -0.00286 -0.00021 -0.00139
Cl9 0.00125 0.00046 0.00130
Cl10 -0.00381 -0.00431 -0.00236
Cl11 0.00138 0.00120 -0.00188
Cl12 -0.00038 0.00254 0.00302
Cl13 0.00164 -0.00173 -0.00220
Cl14 0.00126 0.00137 0.00107
Cl15 -0.00238 0.00131 0.00105
Cl16 0.00033 0.00009 0.00095
Cl17 0.00065 -0.00082 -0.00362
Cl18 -0.00247 -0.00016 -0.00037
Cl19 0.00188 0.00037 0.00152
Cl20 -0.00261 0.00009 -0.00065
Cl21 -0.00007 -0.00016 0.00091
Cl22 0.01660 0.03590 0.00139
Cl23 0.00024 -0.00084 -0.00193
Cl24 -0.00344 -0.00048 0.00312
Cl25 0.00032 -0.00037 0.00091
Cl26 -0.00107 -0.00018 -0.00011
Cl27 -0.00244 -0.00036 -0.00023
Cl28 -0.00096 0.00005 0.00061
Cl29 0.00230 -0.00133 -0.00040
Cl30 -0.00205 0.00180 0.00091
Cl31 0.00068 -0.00167 0.00125
Cl32 -0.00177 0.00254 -0.00164
Cl33 0.00040 -0.00057 0.00145
Cl34 -0.00237 -0.00303 -0.00106
Cl35 0.00026 -0.00115 -0.00247
Cl36 -0.00107 -0.00111 0.00187
K1 -0.00003 0.00001 -0.00019
K2 0.00112 -0.00008 -0.00093
K3 0.00100 -0.00071 0.00018
K4 0.00205 -0.00592 0.00123
V1 0.00073 -0.00041 -0.00237
V2 0.00100 0.00068 0.00031
V3 0.00254 0.00001 0.00086
V4 -0.00017 -0.00124 0.00022
V5 0.00145 -0.00142 -0.00068
V6 -0.00122 -0.00029 0.00323
V7 -0.00186 -0.00788 -0.00412
V8 -0.00204 0.00001 -0.00078
V9 0.00168 0.00060 -0.00238
V10 0.00108 -0.00082 0.00078
V11 0.00128 -0.00013 0.00119
V12 -0.00120 0.00032 -0.00168
Rb1 -0.00637 -0.00283 -0.00329
Rb2 0.00055 -0.00004 -0.00072
Rb3 -0.00011 0.00181 -0.00016
Rb4 0.00128 -0.00056 -0.00111
Tl1 -0.00231 -0.00544 -0.00299
Tl2 0.00359 -0.00406 0.00321
Tl3 -0.00239 0.00040 0.00110
Tl4 0.00316 -0.00104 0.00054

Cl22 moved by 0.00156 0.00348 0.01451
Cl1 -0.00323 -0.00056 -0.00094
Cl2 -0.00052 0.00054 -0.00006
Cl3 -0.00090 0.00291 0.00180
Cl4 -0.00069 0.00073 0.00176
Cl5 0.00052 -0.00555 0.00324
Cl6 -0.00101 0.00079 0.00096
Cl7 0.00173 -0.00101 0.00208
Cl8 -0.00280 -0.00018 -0.00122
Cl9 0.00109 0.00030 0.00195
Cl10 -0.00091 0.00069 -0.00410
Cl11 0.00128 0.00108 -0.00100
Cl12 -0.00033 0.00175 0.00182
Cl13 -0.00137 0.00310 0.00053
Cl14 -0.00163 0.00060 0.00374
Cl15 -0.00359 0.00039 0.00169
Cl16 0.00024 -0.00005 0.00161
Cl17 0.00360 0.00440 0.00571
Cl18 -0.00183 0.00031 0.00071
Cl19 0.00163 0.00076 0.00138
Cl20 -0.00250 0.00085 0.00006
Cl21 -0.00022 0.00010 0.00182
Cl22 0.00726 -0.01681 -0.07643
Cl23 0.00040 -0.00079 -0.00063
Cl24 -0.00077 -0.00015 0.00027
Cl25 0.00042 0.00020 0.00032
Cl26 -0.00114 0.00045 0.00026
Cl27 -0.00231 -0.00008 -0.00024
Cl28 -0.00106 -0.00006 0.00098
Cl29 0.00256 -0.00051 -0.00068
Cl30 -0.00221 0.00260 0.00060
Cl31 0.00024 -0.00138 0.00163
Cl32 -0.00200 0.00179 -0.00082
Cl33 0.00052 -0.00075 0.00190
Cl34 -0.00115 0.00213 -0.00266
Cl35 0.00031 -0.00121 -0.00169
Cl36 -0.00088 -0.00093 0.00145
K1 -0.00006 0.00005 -0.00080
K2 0.00121 -0.00007 -0.00142
K3 0.00082 -0.00110 -0.00099
K4 0.00035 -0.00110 0.00197
V1 0.00209 -0.00018 -0.00340
V2 0.00088 0.00024 -0.00041
V3 0.00191 0.00029 0.00353
V4 0.00040 0.00016 0.00033
V5 0.00229 -0.00098 -0.00012
V6 -0.00171 -0.00025 0.00083
V7 -0.01707 0.01019 0.04770
V8 -0.00157 -0.00127 -0.00218
V9 0.00200 -0.00127 -0.00278
V10 0.00133 -0.00025 -0.00020
V11 0.00086 -0.00336 0.00134
V12 -0.00123 0.00018 -0.00156
Rb1 0.00620 0.00405 0.00634
Rb2 0.00052 -0.00008 -0.00189
Rb3 -0.00021 0.00012 0.00072
Rb4 0.00113 -0.00049 -0.00198
Tl1 0.00830 -0.00015 0.00318
Tl2 0.00245 0.00009 0.00338
Tl3 -0.00249 0.00112 -0.00054
Tl4 0.00286 -0.00238 0.00112

Cl22 moved by -0.00156 -0.00348 -0.01451
Cl1 0.00063 0.00233 0.00066
Cl2 -0.00016 0.00109 -0.00038
Cl3 0.00057 -0.00175 -0.00359
Cl4 -0.00097 0.00048 0.00010
Cl5 0.00280 0.00307 -0.00446
Cl6 -0.00077 0.00088 0.00129
Cl7 0.00178 -0.00088 0.00111
Cl8 -0.00154 0.00071 -0.00293
Cl9 0.00129 0.00034 0.00047
Cl10 -0.00224 -0.00137 -0.00072
Cl11 0.00146 0.00144 -0.00316
Cl12 -0.00038 0.00240 0.00369
Cl13 0.00126 -0.00356 0.00000
Cl14 0.00349 -0.00089 -0.00199
Cl15 0.00008 0.00231 -0.00142
Cl16 0.00035 -0.00008 0.00040
Cl17 -0.00189 -0.00409 -0.00545
Cl18 -0.00159 -0.00008 0.00080
Cl19 0.00065 0.00078 -0.00009
Cl20 -0.00261 0.00006 -0.00096
Cl21 0.00013 -0.00036 0.00027
Cl22 -0.01335 0.01938 0.07763
Cl23 0.00016 -0.00116 -0.00312
Cl24 -0.00393 -0.00073 0.00351
Cl25 0.00053 -0.00001 0.00151
Cl26 -0.00112 -0.00033 -0.00024
Cl27 -0.00261 -0.00012 -0.00025
Cl28 -0.00094 0.00021 -0.00007
Cl29 0.00243 -0.00078 -0.00021
Cl30 -0.00215 0.00215 0.00090
Cl31 0.00095 -0.00162 0.00095
Cl32 -0.00174 0.00212 -0.00235
Cl33 0.00029 -0.00037 0.00077
Cl34 -0.00090 0.00024 0.00090
Cl35 0.00019 -0.00108 -0.00352
Cl36 -0.00294 0.00200 0.00330
K1 -0.00003 -0.00024 0.00091
K2 0.00112 -0.00064 0.00024
K3 0.00113 -0.00046 0.00095
K4 -0.00015 -0.00017 -0.00200
V1 0.00009 0.00033 -0.00180
V2 0.00070 0.00008 0.00129
V3 0.00061 -0.00237 0.00032
V4 -0.00160 -0.00077 0.00116
V5 0.00128 -0.00166 -0.00043
V6 -0.00099 0.00012 0.00454
V7 0.02049 -0.01019 -0.05679
V8 -0.00271 0.00103 -0.00070
V9 0.00201 0.00028 -0.00181
V10 0.00107 -0.00067 0.00247
V11 0.00174 0.00055 -0.00088
V12 -0.00127 0.00002 -0.00145
Rb1 -0.00716 -0.00295 -0.00496
Rb2 0.00050 0.00005 0.00044
Rb3 -0.00021 0.00107 -0.00123
Rb4 0.00140 -0.00042 -0.00008
Tl1 0.00045 -0.00391 -0.00535
Tl2 0.00399 -0.00003 -0.00102
Tl3 -0.00180 0.00054 0.00318
Tl4 0.00210 -0.00235 -0.00040

Cl23 moved by 0.01500 0.00007 0.00000
Cl1 -0.00125 0.00106 -0.00002
Cl2 -0.00034 0.00083 -0.00019
Cl3 -0.00041 0.00003 0.00116
Cl4 -0.00013 -0.00214 0.00290
Cl5 0.00090 -0.00151 -0.00131
Cl6 -0.00039 0.00073 0.00084
Cl7 0.00258 -0.00105 0.00108
Cl8 -0.00217 0.00050 -0.00206
Cl9 0.00221 0.00010 0.00129
Cl10 -0.00168 -0.00036 -0.00244
Cl11 0.00102 0.00317 -0.00182
Cl12 -0.00018 0.00202 0.00291
Cl13 -0.00015 -0.00021 0.00047
Cl14 0.00221 0.00070 0.00278
Cl15 -0.00154 0.00155 0.00030
Cl16 0.00563 0.00120 0.00566
Cl17 0.00057 0.00032 0.00020
Cl18 -0.00128 0.00008 0.00074
Cl19 0.00124 0.00026 0.00039
Cl20 -0.00346 0.00183 -0.00366
Cl21 0.00116 -0.00051 0.00158
Cl22 -0.00213 0.00110 -0.00086
Cl23 -0.04957 0.00351 -0.01719
Cl24 -0.00235 -0.00047 0.00182
Cl25 0.00040 -0.00002 0.00100
Cl26 -0.00109 -0.00086 0.00106
Cl27 -0.00259 -0.00018 -0.00021
Cl28 -0.00081 0.00014 0.00038
Cl29 0.00236 -0.00053 -0.00062
Cl30 -0.00208 0.00215 0.00089
Cl31 0.00119 -0.00147 0.00084
Cl32 -0.00295 0.00271 -0.00155
Cl33 0.00131 -0.00180 0.00184
Cl34 -0.00111 0.00125 -0.00084
Cl35 0.00018 0.00062 -0.00257
Cl36 -0.00171 0.00046 0.00249
K1 -0.00032 -0.00021 0.00006
K2 0.00115 -0.00017 -0.00072
K3 0.00954 0.00281 -0.00547
K4 0.00002 -0.00055 -0.00016
V1 -0.00011 0.00032 -0.00363
V2 0.00177 -0.00015 0.00069
V3 0.00160 -0.00103 0.00188
V4 -0.00148 -0.00072 0.00081
V5 0.00151 -0.00099 -0.00010
V6 0.01695 -0.00442 0.02326
V7 0.00145 -0.00011 -0.00342
V8 -0.00274 0.00028 -0.00236
V9 0.00139 0.00001 -0.00289
V10 0.00128 -0.00177 0.00061
V11 0.00175 -0.00155 -0.00007
V12 -0.00147 0.00078 -0.00150
Rb1 -0.00045 0.00050 0.00071
Rb2 0.01107 0.00288 -0.00281
Rb3 -0.00025 0.00064 -0.00029
Rb4 0.00433 -0.00534 -0.00209
Tl1 0.00436 -0.00212 -0.00113
Tl2 0.00326 -0.00003 0.00109
Tl3 -0.00052 -0.00181 -0.00030
Tl4 0.00233 -0.00244 0.00054

Cl23 moved by -0.01500 -0.00007 0.00000
Cl1 -0.00130 0.00070 -0.00029
Cl2 -0.00035 0.00080 -0.00024
Cl3 0.00012 0.00105 -0.00302
Cl4 -0.00152 0.00336 -0.00106
Cl5 0.00240 -0.00101 0.00013
Cl6 -0.00138 0.00095 0.00140
Cl7 0.00093 -0.00084 0.00211
Cl8 -0.00217 0.00003 -0.00209
Cl9 0.00018 0.00056 0.00114
Cl10 -0.00146 -0.00031 -0.00236
Cl11 0.00172 -0.00063 -0.00235
Cl12 -0.00054 0.00214 0.00261
Cl13 0.00003 -0.00024 0.00005
Cl14 -0.00037 -0.00095 -0.00095
Cl15 -0.00193 0.00117 -0.00007
Cl16 -0.00517 -0.00137 -0.00378
Cl17 0.00117 0.00010 0.00022
Cl18 -0.00215 0.00014 0.00074
Cl19 0.00105 0.00127 0.00090
Cl20 -0.00167 -0.00092 0.00275
Cl21 -0.00125 0.00025 0.00051
Cl22 -0.00192 0.00090 -0.00109
Cl23 0.04983 -0.00543 0.01386
Cl24 -0.00238 -0.00042 0.00197
Cl25 0.00056 0.00022 0.00082
Cl26 -0.00117 0.00098 -0.00103
Cl27 -0.00232 -0.00001 -0.00028
Cl28 -0.00118 0.00000 0.00053
Cl29 0.00264 -0.00077 -0.00028
Cl30 -0.00228 0.00261 0.00060
Cl31 0.00001 -0.00152 0.00174
Cl32 -0.00080 0.00125 -0.00161
Cl33 -0.00049 0.00065 0.00082
Cl34 -0.00094 0.00109 -0.00092
Cl35 0.00033 -0.00291 -0.00265
Cl36 -0.00212 0.00062 0.00228
K1 0.00023 0.00001 0.00005
K2 0.00119 -0.00053 -0.00046
K3 -0.00800 -0.00458 0.00580
K4 0.00016 -0.00068 0.00011
V1 0.00225 -0.00018 -0.00155
V2 -0.00018 0.00050 0.00019
V3 0.00092 -0.00105 0.00197
V4 0.00028 0.00012 0.00070
V5 0.00205 -0.00165 -0.00046
V6 -0.01965 0.00440 -0.01843
V7 0.00023 0.00072 -0.00237
V8 -0.00154 -0.00053 -0.00051
V9 0.00260 -0.00098 -0.00171
V10 0.00110 0.00085 0.00167
V11 0.00085 -0.00126 0.00055
V12 -0.00104 -0.00057 -0.00149
Rb1 -0.00085 0.00047 0.00048
Rb2 -0.00930 -0.00271 0.00122
Rb3 -0.00016 0.00056 -0.00022
Rb4 -0.00175 0.00427 0.00000
Tl1 0.00445 -0.00194 -0.00108
Tl2 0.00318 0.00010 0.00124
Tl3 -0.00377 0.00349 0.00295
Tl4 0.00263 -0.00229 0.00017

Cl23 moved by 0.00596 0.01376 0.00000
Cl1 -0.00126 0.00084 0.00000
Cl2 -0.00035 0.00102 -0.00026
Cl3 -0.00066 -0.00092 -0.00080
Cl4 -0.00271 0.00241 -0.00190
Cl5 0.00264 -0.00076 0.00047
Cl6 -0.00186 0.00115 0.00221
Cl7 0.00181 -0.00115 0.00176
Cl8 -0.00195 0.00096 -0.00201
Cl9 0.00103 -0.00020 0.00114
Cl10 -0.00154 -0.00025 -0.00227
Cl11 0.00271 0.00458 -0.00241
Cl12 -0.00033 0.00195 0.00303
Cl13 -0.00008 -0.00039 0.00030
Cl14 0.00163 -0.00012 0.00183
Cl15 -0.00149 0.00146 0.00046
Cl16 0.00350 -0.00025 0.00415
Cl17 0.00076 -0.00047 0.00021
Cl18 -0.00154 -0.00023 0.00061
Cl19 0.00103 0.00132 0.00084
Cl20 -0.00222 0.00159 -0.00437
Cl21 0.00026 -0.00030 0.00085
Cl22 -0.00207 0.00090 -0.00072
Cl23 -0.01526 -0.03868 -0.00184
Cl24 -0.00243 -0.00044 0.00204
Cl25 0.00048 0.00033 0.00085
Cl26 -0.00169 0.00112 -0.00129
Cl27 -0.00255 0.00018 -0.00039
Cl28 -0.00087 0.00062 0.00050
Cl29 0.00250 -0.00028 -0.00076
Cl30 -0.00224 0.00266 0.00069
Cl31 0.00073 -0.00171 0.00107
Cl32 -0.00120 0.00337 0.00272
Cl33 -0.00113 0.00164 0.00055
Cl34 -0.00091 0.00122 -0.00087
Cl35 0.00213 0.00317 -0.00234
Cl36 -0.00190 0.00067 0.00234
K1 -0.00001 -0.00091 0.00022
K2 0.00061 -0.00155 -0.00036
K3 0.00680 0.00248 -0.00373
K4 0.00011 -0.00071 -0.00029
V1 0.00083 0.00081 -0.00358
V2 0.00077 -0.00132 0.00149
V3 0.00090 -0.00162 0.00186
V4 -0.00045 -0.00010 0.00068
V5 0.00178 -0.00165 -0.00050
V6 0.00156 0.00820 0.00151
V7 0.00092 0.00083 -0.00339
V8 -0.00195 0.00040 -0.00111
V9 0.00228 -0.00051 -0.00156
V10 0.00003 -0.00163 -0.00014
V11 0.00120 -0.00121 0.00072
V12 -0.00088 -0.00103 -0.00168
Rb1 -0.00055 0.00080 0.00039
Rb2 0.00763 0.00259 -0.00210
Rb3 -0.00021 0.00055 -0.00023
Rb4 -0.00164 0.00585 0.00054
Tl1 0.00440 -0.00183 -0.00144
Tl2 0.00324 -0.00032 0.00070
Tl3 -0.00257 0.00741 0.00501
Tl4 0.00225 -0.00256 0.00054

Cl23 moved by -0.00596 -0.01376 0.00000
Cl1 -0.00130 0.00092 -0.00031
Cl2 -0.00033 0.00060 -0.00017
Cl3 0.00037 0.00199 -0.00104
Cl4 0.00101 -0.00118 0.00372
Cl5 0.00067 -0.00175 -0.00163
Cl6 0.00007 0.00053 0.00005
Cl7 0.00170 -0.00073 0.00143
Cl8 -0.00239 -0.00044 -0.00215
Cl9 0.00135 0.00084 0.00127
Cl10 -0.00161 -0.00042 -0.00253
Cl11 0.00009 -0.00195 -0.00176
Cl12 -0.00039 0.00220 0.00250
Cl13 -0.00004 -0.00006 0.00022
Cl14 0.00019 -0.00015 -0.00004
Cl15 -0.00198 0.00127 -0.00022
Cl16 -0.00294 0.00012 -0.00219
Cl17 0.00098 0.00088 0.00023
Cl18 -0.00189 0.00045 0.00087
Cl19 0.00126 0.00021 0.00045
Cl20 -0.00289 -0.00069 0.00340
Cl21 -0.00035 0.00005 0.00122
Cl22 -0.00199 0.00110 -0.00122
Cl23 0.01568 0.03683 -0.00240
Cl24 -0.00229 -0.00045 0.00175
Cl25 0.00048 -0.00013 0.00098
Cl26 -0.00056 -0.00100 0.00132
Cl27 -0.00237 -0.00038 -0.00010
Cl28 -0.00112 -0.00048 0.00041
Cl29 0.00251 -0.00102 -0.00014
Cl30 -0.00211 0.00210 0.00081
Cl31 0.00047 -0.00129 0.00152
Cl32 -0.00254 0.00056 -0.00598
Cl33 0.00193 -0.00276 0.00210
Cl34 -0.00113 0.00112 -0.00089
Cl35 -0.00170 -0.00560 -0.00289
Cl36 -0.00192 0.00041 0.00243
K1 -0.00008 0.00073 -0.00010
K2 0.00172 0.00083 -0.00083
K3 -0.00509 -0.00409 0.00390
K4 0.00007 -0.00053 0.00023
V1 0.00132 -0.00067 -0.00161
V2 0.00082 0.00166 -0.00060
V3 0.00162 -0.00047 0.00199
V4 -0.00074 -0.00049 0.00083
V5 0.00178 -0.00100 -0.00006
V6 -0.00413 -0.00839 0.00420
V7 0.00074 -0.00021 -0.00239
V8 -0.00233 -0.00066 -0.00175
V9 0.00172 -0.00046 -0.00304
V10 0.00237 0.00069 0.00243
V11 0.00140 -0.00160 -0.00025
V12 -0.00163 0.00122 -0.00132
Rb1 -0.00075 0.00017 0.00080
Rb2 -0.00635 -0.00261 0.00062
Rb3 -0.00021 0.00065 -0.00029
Rb4 0.00435 -0.00694 -0.00265
Tl1 0.00441 -0.00223 -0.00079
Tl2 0.00320 0.00039 0.00164
Tl3 -0.00183 -0.00556 -0.00219
Tl4 0.00271 -0.00216 0.00017

Cl23 moved by 0.00156 0.00348 0.01451
Cl1 -0.00122 0.00101 0.00053
Cl2 -0.00052 0.00094 -0.00020
Cl3 0.00214 -0.00092 0.00222
Cl4 -0.00036 -0.00224 -0.00002
Cl5 0.00293 -0.00058 0.00102
Cl6 -0.00183 0.00092 0.00264
Cl7 0.00179 -0.00067 0.00167
Cl8 -0.00222 0.00050 -0.00220
Cl9 0.00037 0.00010 0.00029
Cl10 -0.00160 -0.00025 -0.00120
Cl11 0.00217 0.00212 -0.00423
Cl12 -0.00020 0.00225 0.00382
Cl13 -0.00004 -0.00031 0.00106
Cl14 0.00298 0.00075 0.00302
Cl15 -0.00142 0.00169 0.00064
Cl16 0.00429 0.00138 0.00194
Cl17 0.00088 0.00019 0.00151
Cl18 -0.00152 0.00000 0.00125
Cl19 0.00122 0.00069 0.00065
Cl20 -0.00525 -0.00364 0.00327
Cl21 0.00000 -0.00027 0.00017
Cl22 -0.00207 0.00105 0.00032
Cl23 -0.01795 -0.00420 -0.08056
Cl24 -0.00259 -0.00046 0.00264
Cl25 0.00034 0.00009 0.00174
Cl26 -0.00050 -0.00179 0.00183
Cl27 -0.00251 -0.00039 -0.00006
Cl28 -0.00084 0.00022 -0.00003
Cl29 0.00248 -0.00083 -0.00008
Cl30 -0.00190 0.00243 0.00113
Cl31 0.00090 -0.00184 0.00113
Cl32 -0.00043 0.00744 0.00439
Cl33 -0.00189 0.00252 -0.00017
Cl34 -0.00075 0.00099 0.00035
Cl35 0.00051 -0.00011 -0.00425
Cl36 -0.00195 0.00044 0.00310
K1 0.00000 -0.00022 0.00122
K2 0.00058 -0.00118 0.00006
K3 -0.00239 -0.00222 0.00360
K4 0.00008 -0.00072 -0.00140
V1 -0.00011 0.00000 -0.00369
V2 0.00134 0.00162 0.00212
V3 0.00094 -0.00146 0.00094
V4 -0.00090 -0.00057 0.00053
V5 0.00174 -0.00162 -0.00053
V6 0.01810 -0.00619 0.05556
V7 0.00072 0.00035 -0.00471
V8 -0.00298 0.00036 -0.00205
V9 0.00148 0.00073 -0.00269
V10 -0.00009 -0.00251 0.00206
V11 0.00151 -0.00101 -0.00139
V12 -0.00097 0.00028 -0.00219
Rb1 -0.00023 0.00035 -0.00092
Rb2 0.00007 0.00010 0.00131
Rb3 -0.00016 0.00066 -0.00113
Rb4 -0.00044 0.00309 0.00175
Tl1 0.00464 -0.00208 -0.00278
Tl2 0.00310 -0.00041 -0.00042
Tl3 -0.00197 0.00543 0.00644
Tl4 0.00255 -0.00199 -0.00108

Cl23 moved by -0.00156 -0.00348 -0.01451
Cl1 -0.00134 0.00077 -0.00085
Cl2 -0.00016 0.00069 -0.00025
Cl3 -0.00248 0.00203 -0.00412
Cl4 -0.00127 0.00343 0.00193
Cl5 0.00038 -0.00194 -0.00220
Cl6 0.00004 0.00075 -0.00038
Cl7 0.00171 -0.00121 0.00152
Cl8 -0.00212 0.00003 -0.00194
Cl9 0.00201 0.00053 0.00211
Cl10 -0.00154 -0.00043 -0.00360
Cl11 0.00059 0.00039 0.00005
Cl12 -0.00052 0.00190 0.00171
Cl13 -0.00007 -0.00015 -0.00054
Cl14 -0.00108 -0.00100 -0.00118
Cl15 -0.00204 0.00104 -0.00039
Cl16 -0.00371 -0.00153 0.00010
Cl17 0.00087 0.00022 -0.00105
Cl18 -0.00191 0.00022 0.00024
Cl19 0.00106 0.00084 0.00065
Cl20 0.00016 0.00458 -0.00421
Cl21 -0.00009 0.00002 0.00190
Cl22 -0.00199 0.00095 -0.00227
Cl23 0.02038 0.00120 0.08027
Cl24 -0.00213 -0.00043 0.00116
Cl25 0.00061 0.00010 0.00009
Cl26 -0.00174 0.00188 -0.00179
Cl27 -0.00240 0.00019 -0.00042
Cl28 -0.00115 -0.00007 0.00094
Cl29 0.00252 -0.00046 -0.00081
Cl30 -0.00246 0.00233 0.00036
Cl31 0.00029 -0.00117 0.00146
Cl32 -0.00336 -0.00361 -0.00774
Cl33 0.00266 -0.00360 0.00281
Cl34 -0.00128 0.00136 -0.00210
Cl35 0.00000 -0.00216 -0.00096
Cl36 -0.00188 0.00065 0.00167
K1 -0.00008 0.00003 -0.00111
K2 0.00174 0.00046 -0.00123
K3 0.00424 0.00061 -0.00360
K4 0.00011 -0.00051 0.00135
V1 0.00228 0.00015 -0.00153
V2 0.00024 -0.00128 -0.00125
V3 0.00158 -0.00063 0.00291
V4 -0.00029 -0.00003 0.00100
V5 0.00182 -0.00102 -0.00004
V6 -0.02249 0.00697 -0.05381
V7 0.00093 0.00027 -0.00108
V8 -0.00130 -0.00061 -0.00081
V9 0.00253 -0.00173 -0.00193
V10 0.00249 0.00158 0.00019
V11 0.00109 -0.00179 0.00186
V12 -0.00153 -0.00008 -0.00081
Rb1 -0.00108 0.00062 0.00211
Rb2 0.00091 -0.00014 -0.00274
Rb3 -0.00026 0.00054 0.00061
Rb4 0.00301 -0.00404 -0.00377
Tl1 0.00418 -0.00198 0.00056
Tl2 0.00334 0.00049 0.00275
Tl3 -0.00240 -0.00350 -0.00365
Tl4 0.00240 -0.00274 0.00178

Cl24 moved by 0.01500 0.00007 0.00000
Cl1 -0.00126 0.00024 0.00070
Cl2 -0.00054 0.00085 -0.00014
Cl3 0.00002 0.00067 -0.00097
Cl4 -0.00092 0.00055 0.00091
Cl5 0.00183 -0.00125 -0.00047
Cl6 -0.00137 0.00234 -0.00038
Cl7 0.00089 0.00003 0.00200
Cl8 -0.00029 0.00121 -0.00427
Cl9 0.00114 0.00034 0.00110
Cl10 -0.00113 -0.00063 -0.00194
Cl11 0.00164 0.00129 -0.00226
Cl12 -0.00065 0.00405 0.00322
Cl13 0.00115 0.00028 0.00205
Cl14 0.00086 -0.00017 0.00099
Cl15 0.00386 0.00229 0.00396
Cl16 0.00053 0.00003 0.00112
Cl17 0.00205 -0.00058 -0.00067
Cl18 -0.00225 -0.00013 0.00066
Cl19 0.00003 0.00176 -0.00222
Cl20 -0.00239 0.00016 -0.00074
Cl21 -0.00016 -0.00009 0.00114
Cl22 0.00147 0.00066 0.00037
Cl23 0.00030 -0.00106 -0.00210
Cl24 -0.04762 0.00680 -0.01475
Cl25 0.00039 0.00026 0.00112
Cl26 -0.00114 0.00017 0.00019
Cl27 -0.00149 -0.00320 0.00193
Cl28 -0.00096 -0.00059 0.00267
Cl29 0.00269 -0.00064 -0.00028
Cl30 -0.00229 0.00248 0.00072
Cl31 0.00055 -0.00114 0.00128
Cl32 -0.00134 0.00155 -0.00211
Cl33 0.00032 -0.00049 0.00119
Cl34 0.00219 0.00161 0.00207
Cl35 0.00040 -0.00125 -0.00266
Cl36 -0.00228 0.00272 0.00230
K1 0.00003 -0.00020 0.00037
K2 0.00106 -0.00035 -0.00074
K3 0.00096 -0.00069 0.00008
K4 -0.00026 -0.00142 -0.00028
V1 0.00090 -0.00106 -0.00319
V2 -0.00047 0.00038 -0.00012
V3 0.00118 -0.00090 0.00165
V4 0.00017 -0.00030 0.00077
V5 0.02024 -0.00568 0.02072
V6 -0.00167 0.00031 0.00293
V7 -0.00007 0.00069 -0.00338
V8 -0.00154 -0.00019 -0.00197
V9 0.00315 -0.00073 -0.00189
V10 -0.00020 0.00029 0.00066
V11 0.00099 -0.00132 -0.00054
V12 -0.00098 -0.00062 -0.00159
Rb1 0.00253 -0.00552 -0.00060
Rb2 0.00057 -0.00012 -0.00071
Rb3 0.00128 -0.00372 -0.00325
Rb4 0.00154 -0.00041 -0.00091
Tl1 0.00838 0.00103 -0.00428
Tl2 0.00832 0.00221 -0.00140
Tl3 -0.00236 0.00085 0.00164
Tl4 0.00201 -0.00365 0.00028

Cl24 moved by -0.01500 -0.00007 0.00000
Cl1 -0.00129 0.00152 -0.00101
Cl2 -0.00015 0.00077 -0.00029
Cl3 -0.00033 0.00041 -0.00089
Cl4 -0.00074 0.00066 0.00094
Cl5 0.00148 -0.00127 -0.00071
Cl6 -0.00041 -0.00064 0.00261
Cl7 0.00260 -0.00197 0.00114
Cl8 -0.00409 -0.00071 0.00017
Cl9 0.00124 0.00031 0.00131
Cl10 -0.00202 -0.00003 -0.00287
Cl11 0.00111 0.00123 -0.00191
Cl12 -0.00008 0.00011 0.00232
Cl13 -0.00129 -0.00074 -0.00157
Cl14 0.00095 -0.00010 0.00079
Cl15 -0.00723 0.00047 -0.00360
Cl16 0.00007 -0.00017 0.00088
Cl17 -0.00030 0.00098 0.00109
Cl18 -0.00118 0.00034 0.00083
Cl19 0.00229 -0.00022 0.00350
Cl20 -0.00273 0.00075 -0.00017
Cl21 0.00007 -0.00017 0.00094
Cl22 -0.00552 0.00134 -0.00231
Cl23 0.00027 -0.00090 -0.00166
Cl24 0.04309 -0.00763 0.01794
Cl25 0.00057 -0.00007 0.00070
Cl26 -0.00111 -0.00004 -0.00017
Cl27 -0.00345 0.00301 -0.00241
Cl28 -0.00106 0.00074 -0.00176
Cl29 0.00231 -0.00066 -0.00063
Cl30 -0.00207 0.00228 0.00077
Cl31 0.00065 -0.00186 0.00132
Cl32 -0.00241 0.00238 -0.00108
Cl33 0.00048 -0.00063 0.00146
Cl34 -0.00429 0.00072 -0.00389
Cl35 0.00010 -0.00104 -0.00256
Cl36 -0.00152 -0.00166 0.00246
K1 -0.00013 0.00001 -0.00026
K2 0.00127 -0.00036 -0.00044
K3 0.00099 -0.00087 -0.00011
K4 0.00045 0.00017 0.00023
V1 0.00128 0.00121 -0.00200
V2 0.00208 -0.00005 0.00101
V3 0.00134 -0.00117 0.00220
V4 -0.00135 -0.00029 0.00074
V5 -0.01657 0.00290 -0.02055
V6 -0.00102 -0.00044 0.00245
V7 0.00173 -0.00008 -0.00239
V8 -0.00274 -0.00007 -0.00089
V9 0.00084 -0.00028 -0.00270
V10 0.00262 -0.00121 0.00159
V11 0.00160 -0.00148 0.00103
V12 -0.00153 0.00081 -0.00140
Rb1 -0.00389 0.00668 0.00182
Rb2 0.00045 0.00009 -0.00073
Rb3 -0.00173 0.00487 0.00269
Rb4 0.00098 -0.00049 -0.00114
Tl1 0.00076 -0.00494 0.00181
Tl2 -0.00247 -0.00231 0.00386
Tl3 -0.00193 0.00081 0.00101
Tl4 0.00294 -0.00104 0.00043

Cl24 moved by 0.00596 0.01376 0.00000
Cl1 -0.00158 0.00165 -0.00122
Cl2 -0.00040 0.00098 -0.00034
Cl3 -0.00011 0.00106 -0.00082
Cl4 -0.00090 0.00092 0.00066
Cl5 0.00163 -0.00108 -0.00067
Cl6 -0.00112 0.00183 0.00014
Cl7 0.00263 0.00039 0.00605
Cl8 -0.00141 0.00067 -0.00313
Cl9 0.00123 0.00033 0.00102
Cl10 -0.00182 0.00047 -0.00249
Cl11 0.00143 0.00137 -0.00244
Cl12 0.00107 0.00566 0.00301
Cl13 0.00077 -0.00020 0.00138
Cl14 0.00091 -0.00028 0.00082
Cl15 0.00131 0.00093 0.00260
Cl16 0.00054 -0.00006 0.00115
Cl17 0.00169 -0.00047 -0.00062
Cl18 -0.00206 -0.00042 0.00068
Cl19 0.00159 0.00205 -0.00326
Cl20 -0.00261 0.00109 -0.00038
Cl21 -0.00007 -0.00020 0.00110
Cl22 0.00006 0.00060 -0.00018
Cl23 0.00027 -0.00099 -0.00198
Cl24 -0.01346 -0.03888 -0.00071
Cl25 0.00049 0.00033 0.00103
Cl26 -0.00112 0.00008 0.00011
Cl27 -0.00434 0.00180 -0.00299
Cl28 -0.00151 -0.00137 0.00041
Cl29 0.00232 -0.00047 -0.00017
Cl30 -0.00193 0.00258 0.00103
Cl31 0.00080 -0.00084 0.00128
Cl32 -0.00192 0.00140 -0.00172
Cl33 0.00039 -0.00048 0.00113
Cl34 0.00035 0.00106 0.00085
Cl35 0.00025 -0.00128 -0.00266
Cl36 -0.00020 0.00409 0.00219
K1 -0.00010 -0.00027 0.00045
K2 0.00115 -0.00041 -0.00055
K3 0.00099 -0.00065 0.00004
K4 -0.00023 -0.00171 -0.00012
V1 0.00002 -0.00075 -0.00357
V2 0.00081 -0.00010 0.00137
V3 0.00137 -0.00175 0.00186
V4 -0.00045 -0.00007 0.00129
V5 0.00494 0.00663 -0.00070
V6 -0.00139 -0.00025 0.00262
V7 0.00062 0.00082 -0.00259
V8 -0.00191 0.00011 -0.00183
V9 0.00197 -0.00216 -0.00129
V10 0.00091 0.00045 0.00079
V11 0.00125 -0.00121 -0.00034
V12 -0.00132 -0.00053 -0.00147
Rb1 -0.00465 0.00827 0.00214
Rb2 0.00055 -0.00022 -0.00081
Rb3 -0.00295 0.00854 0.00501
Rb4 0.00141 -0.00011 -0.00098
Tl1 0.00702 0.00126 -0.00342
Tl2 0.00694 0.00295 -0.00078
Tl3 -0.00227 0.00074 0.00174
Tl4 0.00217 -0.00389 0.00021

Cl24 moved by -0.00596 -0.01376 0.00000
Cl1 -0.00098 0.00012 0.00089
Cl2 -0.00029 0.00064 -0.00010
Cl3 -0.00020 0.00003 -0.00104
Cl4 -0.00076 0.00029 0.00120
Cl5 0.00168 -0.00143 -0.00051
Cl6 -0.00066 -0.00015 0.00210
Cl7 0.00087 -0.00228 -0.00279
Cl8 -0.00294 -0.00015 -0.00101
Cl9 0.00115 0.00031 0.00139
Cl10 -0.00133 -0.00114 -0.00231
Cl11 0.00132 0.00115 -0.00173
Cl12 -0.00174 -0.00139 0.00253
Cl13 -0.00090 -0.00025 -0.00088
Cl14 0.00091 0.00001 0.00095
Cl15 -0.00476 0.00178 -0.00233
Cl16 0.00006 -0.00008 0.00085
Cl17 0.00006 0.00088 0.00103
Cl18 -0.00137 0.00064 0.00079
Cl19 0.00070 -0.00051 0.00462
Cl20 -0.00250 -0.00018 -0.00053
Cl21 -0.00002 -0.00005 0.00098
Cl22 -0.00410 0.00140 -0.00177
Cl23 0.00030 -0.00096 -0.00178
Cl24 0.00897 0.03791 0.00493
Cl25 0.00047 -0.00013 0.00079
Cl26 -0.00113 0.00005 -0.00009
Cl27 -0.00054 -0.00200 0.00253
Cl28 -0.00049 0.00151 0.00048
Cl29 0.00268 -0.00083 -0.00074
Cl30 -0.00242 0.00218 0.00046
Cl31 0.00039 -0.00216 0.00132
Cl32 -0.00183 0.00252 -0.00148
Cl33 0.00041 -0.00065 0.00152
Cl34 -0.00240 0.00128 -0.00261
Cl35 0.00025 -0.00101 -0.00256
Cl36 -0.00368 -0.00314 0.00258
K1 0.00001 0.00008 -0.00034
K2 0.00118 -0.00030 -0.00063
K3 0.00096 -0.00092 -0.00007
K4 0.00042 0.00047 0.00007
V1 0.00214 0.00091 -0.00164
V2 0.00078 0.00042 -0.00049
V3 0.00115 -0.00033 0.00200
V4 -0.00074 -0.00053 0.00023
V5 -0.00152 -0.00921 -0.00016
V6 -0.00130 0.00013 0.00276
V7 0.00104 -0.00021 -0.00319
V8 -0.00237 -0.00036 -0.00103
V9 0.00202 0.00117 -0.00332
V10 0.00151 -0.00137 0.00148
V11 0.00135 -0.00160 0.00082
V12 -0.00119 0.00072 -0.00152
Rb1 0.00314 -0.00707 -0.00090
Rb2 0.00047 0.00019 -0.00063
Rb3 0.00267 -0.00754 -0.00574
Rb4 0.00112 -0.00079 -0.00107
Tl1 0.00194 -0.00528 0.00108
Tl2 -0.00073 -0.00289 0.00315
Tl3 -0.00203 0.00093 0.00091
Tl4 0.00280 -0.00084 0.00050

Cl24 moved by 0.00156 0.00348 0.01451
Cl1 -0.00089 -0.00094 0.00154
Cl2 -0.00036 0.00064 0.00029
Cl3 -0.00002 0.00059 -0.00134
Cl4 -0.00080 0.00029 0.00125
Cl5 0.00189 -0.00146 -0.00021
Cl6 -0.00080 0.00006 0.00212
Cl7 0.00354 0.00450 0.00784
Cl8 -0.00162 0.00014 -0.00274
Cl9 0.00112 0.00033 0.00208
Cl10 -0.00202 0.00014 -0.00331
Cl11 0.00143 0.00100 -0.00131
Cl12 0.00018 0.00246 0.00097
Cl13 0.00215 0.00083 0.00236
Cl14 0.00091 -0.00016 0.00151
Cl15 0.00181 0.00272 0.00034
Cl16 0.00062 0.00022 0.00129
Cl17 0.00073 0.00031 0.00112
Cl18 -0.00174 -0.00008 0.00140
Cl19 -0.00154 -0.00302 0.00407
Cl20 -0.00246 0.00050 -0.00060
Cl21 -0.00017 0.00007 0.00219
Cl22 -0.00418 0.00078 -0.00207
Cl23 0.00020 -0.00079 -0.00120
Cl24 -0.02217 -0.00564 -0.08000
Cl25 0.00043 0.00019 0.00077
Cl26 -0.00108 0.00027 0.00060
Cl27 -0.00193 -0.00275 -0.00097
Cl28 0.00146 -0.00143 0.00352
Cl29 0.00240 -0.00051 -0.00006
Cl30 -0.00190 0.00264 0.00126
Cl31 0.00050 -0.00132 0.00101
Cl32 -0.00181 0.00184 -0.00186
Cl33 0.00031 -0.00067 0.00228
Cl34 -0.00180 0.00154 -0.00186
Cl35 0.00046 -0.00116 -0.00180
Cl36 -0.00142 0.00161 0.00098
K1 0.00011 0.00017 -0.00079
K2 0.00115 -0.00034 -0.00168
K3 0.00103 -0.00093 -0.00093
K4 0.00004 -0.00034 0.00048
V1 -0.00020 -0.00174 -0.00144
V2 0.00006 0.00134 -0.00007
V3 0.00113 -0.00038 0.00188
V4 -0.00049 -0.00003 -0.00059
V5 0.02362 -0.00861 0.05511
V6 -0.00148 -0.00024 0.00244
V7 0.00030 0.00090 -0.00391
V8 -0.00204 -0.00051 -0.00308
V9 0.00248 0.00089 -0.00095
V10 -0.00001 -0.00048 0.00048
V11 0.00067 -0.00215 0.00016
V12 -0.00134 0.00020 -0.00223
Rb1 -0.00263 0.00481 0.00297
Rb2 0.00050 -0.00038 -0.00171
Rb3 -0.00304 0.00934 0.00668
Rb4 0.00171 -0.00058 -0.00244
Tl1 0.00427 -0.00266 0.00175
Tl2 0.00235 -0.00033 0.00464
Tl3 -0.00194 0.00092 0.00011
Tl4 0.00232 -0.00260 0.00160

Cl24 moved by -0.00156 -0.00348 -0.01451
Cl1 -0.00169 0.00276 -0.00189
Cl2 -0.00032 0.00099 -0.00073
Cl3 -0.00028 0.00049 -0.00052
Cl4 -0.00086 0.00091 0.00060
Cl5 0.00141 -0.00106 -0.00097
Cl6 -0.00098 0.00161 0.00013
Cl7 0.00002 -0.00628 -0.00447
Cl8 -0.00270 0.00039 -0.00142
Cl9 0.00127 0.00031 0.00033
Cl10 -0.00112 -0.00083 -0.00149
Cl11 0.00132 0.00153 -0.00286
Cl12 -0.00091 0.00169 0.00456
Cl13 -0.00234 -0.00132 -0.00192
Cl14 0.00091 -0.00011 0.00027
Cl15 -0.00527 0.00001 -0.00012
Cl16 -0.00002 -0.00036 0.00072
Cl17 0.00102 0.00010 -0.00069
Cl18 -0.00168 0.00031 0.00007
Cl19 0.00381 0.00451 -0.00274
Cl20 -0.00265 0.00041 -0.00032
Cl21 0.00008 -0.00032 -0.00011
Cl22 0.00013 0.00123 0.00012
Cl23 0.00036 -0.00116 -0.00256
Cl24 0.01553 0.00593 0.08055
Cl25 0.00052 0.00001 0.00106
Cl26 -0.00117 -0.00015 -0.00059
Cl27 -0.00301 0.00257 0.00043
Cl28 -0.00342 0.00154 -0.00258
Cl29 0.00260 -0.00078 -0.00084
Cl30 -0.00246 0.00211 0.00023
Cl31 0.00069 -0.00168 0.00157
Cl32 -0.00194 0.00207 -0.00133
Cl33 0.00050 -0.00046 0.00038
Cl34 -0.00022 0.00081 0.00013
Cl35 0.00004 -0.00113 -0.00342
Cl36 -0.00241 -0.00052 0.00380
K1 -0.00019 -0.00036 0.00090
K2 0.00119 -0.00037 0.00050
K3 0.00092 -0.00064 0.00090
K4 0.00015 -0.00089 -0.00054
V1 0.00235 0.00189 -0.00374
V2 0.00152 -0.00100 0.00097
V3 0.00138 -0.00171 0.00198
V4 -0.00070 -0.00058 0.00211
V5 -0.01834 0.00508 -0.05224
V6 -0.00122 0.00012 0.00295
V7 0.00137 -0.00029 -0.00187
V8 -0.00223 0.00025 0.00023
V9 0.00152 -0.00188 -0.00364
V10 0.00239 -0.00044 0.00181
V11 0.00195 -0.00065 0.00030
V12 -0.00117 0.00000 -0.00077
Rb1 0.00129 -0.00382 -0.00182
Rb2 0.00052 0.00034 0.00026
Rb3 0.00279 -0.00854 -0.00741
Rb4 0.00083 -0.00032 0.00038
Tl1 0.00456 -0.00138 -0.00399
Tl2 0.00412 0.00042 -0.00234
Tl3 -0.00235 0.00075 0.00254
Tl4 0.00263 -0.00213 -0.00090

Cl25 moved by 0.01500 0.00007 0.00000
Cl1 -0.00146 0.00269 -0.00005
Cl2 -0.00175 0.00195 0.00304
Cl3 0.00000 0.00051 -0.00104
Cl4 -0.00073 0.00051 0.00091
Cl5 0.00391 0.00084 0.00042
Cl6 0.00024 -0.00367 -0.00076
Cl7 0.00174 -0.00095 0.00157
Cl8 -0.00213 0.00001 -0.00230
Cl9 0.00110 0.00031 0.00118
Cl10 0.00329 0.00040 -0.00533
Cl11 0.00148 0.00129 -0.00209
Cl12 -0.00035 0.00153 0.00365
Cl13 -0.00028 0.00196 -0.00001
Cl14 0.00082 0.00023 0.00100
Cl15 -0.00169 0.00130 0.00009
Cl16 0.00034 -0.00007 0.00099
Cl17 -0.00018 -0.00053 0.00046
Cl18 -0.00143 0.00008 0.00087
Cl19 0.00117 0.00084 0.00061
Cl20 -0.00239 0.00054 -0.00068
Cl21 0.00022 0.00004 0.00078
Cl22 -0.00187 0.00111 -0.00107
Cl23 0.00021 -0.00094 -0.00202
Cl24 -0.00245 -0.00039 0.00185
Cl25 -0.07241 0.00366 0.00325
Cl26 -0.00191 0.00178 -0.00106
Cl27 -0.00228 -0.00014 -0.00033
Cl28 -0.00090 0.00005 0.00036
Cl29 0.01135 -0.00589 0.00570
Cl30 0.00530 0.00479 -0.00341
Cl31 0.00037 -0.00146 0.00117
Cl32 -0.00187 0.00198 -0.00165
Cl33 0.00030 -0.00132 -0.00120
Cl34 -0.00020 -0.00149 -0.00194
Cl35 0.00016 -0.00116 -0.00254
Cl36 -0.00072 0.00106 0.00490
K1 0.00026 -0.00002 0.00007
K2 0.00030 -0.00034 -0.00086
K3 0.00102 -0.00045 -0.00043
K4 -0.00147 0.00010 -0.00067
V1 0.00089 0.00002 -0.00278
V2 0.00063 0.00025 0.00061
V3 0.02911 0.00713 0.00969
V4 0.00065 -0.00041 0.00051
V5 0.00170 -0.00128 -0.00016
V6 -0.00143 -0.00006 0.00283
V7 0.00085 -0.00084 -0.00284
V8 -0.00243 -0.00177 -0.00097
V9 0.00174 -0.00016 -0.00272
V10 0.00110 -0.00038 0.00117
V11 0.01286 -0.00929 0.00292
V12 0.01006 -0.00119 -0.01166
Rb1 -0.00046 0.00014 0.00098
Rb2 0.00053 -0.00011 -0.00065
Rb3 -0.00128 0.00079 -0.00028
Rb4 0.00137 -0.00062 -0.00070
Tl1 0.00422 -0.00141 -0.00135
Tl2 0.00368 -0.00021 0.00113
Tl3 -0.00282 0.00120 0.00130
Tl4 0.00393 -0.00252 -0.00049

Cl25 moved by -0.01500 -0.00007 0.00000
Cl1 -0.00107 -0.00092 -0.00026
Cl2 0.00108 -0.00030 -0.00342
Cl3 -0.00031 0.00057 -0.00082
Cl4 -0.00092 0.00070 0.00095
Cl5 -0.00062 -0.00340 -0.00161
Cl6 -0.00202 0.00530 0.00297
Cl7 0.00177 -0.00094 0.00163
Cl8 -0.00221 0.00052 -0.00185
Cl9 0.00127 0.00034 0.00123
Cl10 -0.00655 -0.00111 0.00056
Cl11 0.00128 0.00123 -0.00207
Cl12 -0.00038 0.00263 0.00189
Cl13 0.00016 -0.00239 0.00053
Cl14 0.00099 -0.00050 0.00078
Cl15 -0.00179 0.00143 0.00014
Cl16 0.00026 -0.00007 0.00101
Cl17 0.00193 0.00092 -0.00003
Cl18 -0.00199 0.00014 0.00061
Cl19 0.00112 0.00069 0.00068
Cl20 -0.00273 0.00037 -0.00023
Cl21 -0.00031 -0.00029 0.00130
Cl22 -0.00218 0.00089 -0.00087
Cl23 0.00037 -0.00101 -0.00174
Cl24 -0.00227 -0.00050 0.00195
Cl25 0.07536 -0.00245 -0.00007
Cl26 -0.00037 -0.00168 0.00114
Cl27 -0.00264 -0.00005 -0.00016
Cl28 -0.00108 0.00008 0.00056
Cl29 -0.00656 0.00471 -0.00676
Cl30 -0.00944 0.00003 0.00475
Cl31 0.00083 -0.00154 0.00143
Cl32 -0.00188 0.00194 -0.00155
Cl33 0.00048 0.00019 0.00385
Cl34 -0.00184 0.00385 0.00017
Cl35 0.00035 -0.00113 -0.00268
Cl36 -0.00308 0.00004 -0.00009
K1 -0.00034 -0.00017 0.00004
K2 0.00203 -0.00037 -0.00032
K3 0.00092 -0.00111 0.00039
K4 0.00169 -0.00134 0.00063
V1 0.00127 0.00013 -0.00241
V2 0.00095 0.00008 0.00027
V3 -0.02872 -0.01028 -0.00656
V4 -0.00183 -0.00019 0.00100
V5 0.00186 -0.00137 -0.00040
V6 -0.00126 -0.00006 0.00255
V7 0.00081 0.00147 -0.00294
V8 -0.00182 0.00150 -0.00189
V9 0.00226 -0.00082 -0.00188
V10 0.00130 -0.00054 0.00110
V11 -0.01024 0.00658 -0.00246
V12 -0.01243 0.00128 0.00823
Rb1 -0.00084 0.00083 0.00022
Rb2 0.00049 0.00008 -0.00080
Rb3 0.00085 0.00041 -0.00023
Rb4 0.00116 -0.00029 -0.00136
Tl1 0.00458 -0.00264 -0.00087
Tl2 0.00277 0.00028 0.00121
Tl3 -0.00147 0.00047 0.00135
Tl4 0.00104 -0.00221 0.00119

Cl25 moved by 0.00596 0.01376 0.00000
Cl1 0.00052 0.00474 0.00030
Cl2 0.00012 0.00291 0.00507
Cl3 -0.00012 0.00048 -0.00107
Cl4 -0.00079 0.00056 0.00103
Cl5 0.00455 -0.00001 0.00038
Cl6 -0.00354 0.00449 0.00389
Cl7 0.00180 -0.00082 0.00150
Cl8 -0.00221 0.00011 -0.00206
Cl9 0.00106 0.00064 0.00151
Cl10 0.00148 -0.00078 -0.00494
Cl11 0.00153 0.00125 -0.00182
Cl12 -0.00104 0.00310 0.00100
Cl13 0.00146 0.00381 -0.00012
Cl14 0.00118 0.00060 0.00089
Cl15 -0.00180 0.00155 0.00016
Cl16 0.00026 -0.00002 0.00093
Cl17 -0.00028 0.00357 -0.00080
Cl18 -0.00150 0.00075 0.00070
Cl19 0.00120 0.00075 0.00077
Cl20 -0.00261 0.00041 -0.00043
Cl21 0.00023 -0.00006 0.00069
Cl22 -0.00190 0.00148 -0.00102
Cl23 0.00014 -0.00069 -0.00199
Cl24 -0.00225 -0.00026 0.00191
Cl25 -0.02470 -0.06334 0.00141
Cl26 0.00012 0.00186 -0.00531
Cl27 -0.00240 -0.00018 -0.00018
Cl28 -0.00099 0.00002 0.00048
Cl29 0.00128 -0.00398 -0.00038
Cl30 0.00193 0.00239 -0.00202
Cl31 0.00056 -0.00160 0.00133
Cl32 -0.00189 0.00210 -0.00155
Cl33 -0.00024 -0.00192 0.00139
Cl34 -0.00338 0.00361 0.00187
Cl35 0.00022 -0.00131 -0.00261
Cl36 -0.00087 0.00061 0.00433
K1 0.00009 -0.00001 -0.00038
K2 0.00079 0.00013 -0.00065
K3 0.00127 -0.00090 0.00024
K4 -0.00011 -0.00001 0.00007
V1 0.00123 0.00000 -0.00214
V2 0.00073 0.00027 0.00026
V3 0.01975 0.01340 0.00852
V4 -0.00042 -0.00220 -0.00004
V5 0.00175 -0.00138 -0.00036
V6 -0.00127 -0.00013 0.00285
V7 -0.00019 -0.00231 -0.00289
V8 -0.00346 -0.00121 -0.00062
V9 0.00186 -0.00013 -0.00271
V10 0.00121 -0.00048 0.00109
V11 -0.00174 0.02447 -0.00721
V12 0.00199 0.00784 -0.00133
Rb1 -0.00073 0.00012 0.00117
Rb2 0.00045 -0.00020 -0.00071
Rb3 -0.00050 0.00097 -0.00043
Rb4 0.00123 -0.00034 -0.00066
Tl1 0.00513 -0.00323 -0.00107
Tl2 0.00295 -0.00037 0.00040
Tl3 -0.00202 0.00031 0.00098
Tl4 0.00290 -0.00143 0.00037

Cl25 moved by -0.00596 -0.01376 0.00000
Cl1 -0.00313 -0.00308 -0.00063
Cl2 -0.00081 -0.00129 -0.00556
Cl3 -0.00019 0.00061 -0.00079
Cl4 -0.00087 0.00065 0.00083
Cl5 -0.00129 -0.00251 -0.00158
Cl6 0.00182 -0.00285 -0.00170
Cl7 0.00171 -0.00107 0.00169
Cl8 -0.00213 0.00042 -0.00209
Cl9 0.00132 0.00001 0.00090
Cl10 -0.00463 0.00012 0.00015
Cl11 0.00122 0.00127 -0.00234
Cl12 0.00033 0.00105 0.00456
Cl13 -0.00154 -0.00415 0.00062
Cl14 0.00064 -0.00087 0.00089
Cl15 -0.00168 0.00118 0.00008
Cl16 0.00034 -0.00012 0.00108
Cl17 0.00199 -0.00312 0.00120
Cl18 -0.00192 -0.00054 0.00078
Cl19 0.00109 0.00078 0.00053
Cl20 -0.00251 0.00050 -0.00048
Cl21 -0.00032 -0.00020 0.00139
Cl22 -0.00216 0.00052 -0.00092
Cl23 0.00043 -0.00127 -0.00176
Cl24 -0.00248 -0.00063 0.00189
Cl25 0.02779 0.06257 0.00144
Cl26 -0.00237 -0.00173 0.00528
Cl27 -0.00251 -0.00001 -0.00031
Cl28 -0.00100 0.00012 0.00044
Cl29 0.00384 0.00263 -0.00046
Cl30 -0.00622 0.00234 0.00347
Cl31 0.00064 -0.00141 0.00127
Cl32 -0.00187 0.00182 -0.00165
Cl33 0.00103 0.00080 0.00129
Cl34 0.00132 -0.00127 -0.00362
Cl35 0.00029 -0.00098 -0.00260
Cl36 -0.00293 0.00046 0.00046
K1 -0.00018 -0.00018 0.00049
K2 0.00155 -0.00084 -0.00053
K3 0.00068 -0.00066 -0.00028
K4 0.00031 -0.00123 -0.00012
V1 0.00093 0.00015 -0.00306
V2 0.00085 0.00006 0.00062
V3 -0.01883 -0.01616 -0.00518
V4 -0.00078 0.00160 0.00156
V5 0.00181 -0.00126 -0.00020
V6 -0.00142 0.00001 0.00253
V7 0.00187 0.00292 -0.00289
V8 -0.00082 0.00097 -0.00224
V9 0.00215 -0.00085 -0.00189
V10 0.00119 -0.00044 0.00118
V11 0.00373 -0.02559 0.00716
V12 -0.00460 -0.00760 -0.00150
Rb1 -0.00058 0.00085 0.00003
Rb2 0.00057 0.00017 -0.00074
Rb3 0.00008 0.00023 -0.00008
Rb4 0.00131 -0.00056 -0.00140
Tl1 0.00368 -0.00083 -0.00115
Tl2 0.00349 0.00045 0.00193
Tl3 -0.00227 0.00135 0.00168
Tl4 0.00205 -0.00330 0.00030

Cl25 moved by 0.00156 0.00348 0.01451
Cl1 -0.00112 0.00159 -0.00085
Cl2 0.00287 0.00563 0.00623
Cl3 -0.00004 0.00040 -0.00070
Cl4 -0.00079 0.00065 0.00155
Cl5 0.00315 -0.00031 -0.00173
Cl6 -0.00245 0.00451 0.00108
Cl7 0.00162 -0.00109 0.00191
Cl8 -0.00235 0.00132 -0.00092
Cl9 0.00104 0.00067 0.00163
Cl10 -0.00471 -0.00153 -0.00355
Cl11 0.00154 0.00129 -0.00116
Cl12 0.00039 0.00064 0.00427
Cl13 0.00034 0.00116 -0.00068
Cl14 0.00107 0.00000 0.00070
Cl15 -0.00172 0.00133 0.00028
Cl16 0.00036 -0.00016 0.00141
Cl17 0.00076 0.00007 -0.00148
Cl18 -0.00185 0.00016 0.00031
Cl19 0.00113 0.00101 0.00112
Cl20 -0.00346 -0.00010 0.00069
Cl21 -0.00019 -0.00028 0.00130
Cl22 -0.00196 0.00111 -0.00159
Cl23 0.00034 -0.00101 -0.00106
Cl24 -0.00212 -0.00036 0.00172
Cl25 -0.00509 -0.01610 -0.07579
Cl26 -0.00186 -0.00474 0.00388
Cl27 -0.00257 0.00008 0.00011
Cl28 -0.00110 0.00009 0.00094
Cl29 0.00699 -0.00367 0.00086
Cl30 -0.00345 0.00132 -0.00061
Cl31 0.00111 -0.00175 0.00212
Cl32 -0.00191 0.00201 -0.00126
Cl33 -0.00207 0.00029 0.00443
Cl34 -0.00368 0.00587 -0.00037
Cl35 0.00047 -0.00125 -0.00177
Cl36 0.00001 0.00116 0.00498
K1 -0.00021 -0.00025 -0.00122
K2 0.00121 -0.00024 -0.00104
K3 0.00092 -0.00061 -0.00033
K4 -0.00058 -0.00005 0.00101
V1 0.00081 0.00039 -0.00334
V2 0.00109 -0.00001 -0.00083
V3 0.01494 0.00704 0.01618
V4 -0.00061 -0.00199 0.00119
V5 0.00178 -0.00149 -0.00068
V6 -0.00113 0.00016 0.00190
V7 0.00077 -0.00048 -0.00195
V8 -0.00170 0.00060 -0.00058
V9 0.00162 -0.00030 -0.00339
V10 0.00125 -0.00075 0.00032
V11 0.00366 -0.00499 0.01101
V12 -0.01141 0.00684 0.03200
Rb1 -0.00045 0.00091 0.00075
Rb2 0.00048 0.00003 -0.00143
Rb3 -0.00018 0.00052 0.00067
Rb4 0.00123 -0.00021 -0.00199
Tl1 0.00462 -0.00246 0.00010
Tl2 0.00290 -0.00084 0.00097
Tl3 -0.00163 0.00010 0.00081
Tl4 0.00192 -0.00193 0.00178

Cl25 moved by -0.00156 -0.00348 -0.01451
Cl1 -0.00143 0.00019 0.00054
Cl2 -0.00365 -0.00414 -0.00686
Cl3 -0.00027 0.00068 -0.00116
Cl4 -0.00087 0.00055 0.00032
Cl5 0.00015 -0.00220 0.00057
Cl6 0.00067 -0.00283 0.00117
Cl7 0.00189 -0.00081 0.00129
Cl8 -0.00199 -0.00076 -0.00320
Cl9 0.00134 -0.00002 0.00079
Cl10 0.00157 0.00086 -0.00129
Cl11 0.00121 0.00123 -0.00299
Cl12 -0.00110 0.00349 0.00128
Cl13 -0.00047 -0.00161 0.00118
Cl14 0.00075 -0.00027 0.00108
Cl15 -0.00175 0.00140 -0.00006
Cl16 0.00024 0.00001 0.00060
Cl17 0.00098 0.00032 0.00191
Cl18 -0.00158 0.00006 0.00117
Cl19 0.00116 0.00053 0.00017
Cl20 -0.00169 0.00099 -0.00158
Cl21 0.00010 0.00002 0.00079
Cl22 -0.00209 0.00089 -0.00037
Cl23 0.00023 -0.00094 -0.00269
Cl24 -0.00260 -0.00053 0.00206
Cl25 0.00544 0.01712 0.07975
Cl26 -0.00037 0.00493 -0.00391
Cl27 -0.00236 -0.00027 -0.00060
Cl28 -0.00089 0.00005 -0.00001
Cl29 -0.00203 0.00239 -0.00174
Cl30 -0.00098 0.00342 0.00214
Cl31 0.00010 -0.00126 0.00049
Cl32 -0.00184 0.00192 -0.00194
Cl33 0.00291 -0.00143 -0.00180
Cl34 0.00158 -0.00345 -0.00140
Cl35 0.00003 -0.00103 -0.00343
Cl36 -0.00376 -0.00006 -0.00013
K1 0.00012 0.00006 0.00131
K2 0.00112 -0.00047 -0.00016
K3 0.00102 -0.00095 0.00028
K4 0.00075 -0.00118 -0.00105
V1 0.00135 -0.00024 -0.00186
V2 0.00050 0.00034 0.00169
V3 -0.01297 -0.00939 -0.01235
V4 -0.00059 0.00139 0.00030
V5 0.00178 -0.00116 0.00012
V6 -0.00155 -0.00028 0.00347
V7 0.00089 0.00109 -0.00382
V8 -0.00257 -0.00084 -0.00229
V9 0.00238 -0.00068 -0.00122
V10 0.00115 -0.00018 0.00194
V11 -0.00100 0.00210 -0.01038
V12 0.01019 -0.00715 -0.03738
Rb1 -0.00085 0.00007 0.00045
Rb2 0.00054 -0.00006 -0.00003
Rb3 -0.00024 0.00068 -0.00116
Rb4 0.00130 -0.00069 -0.00008
Tl1 0.00419 -0.00159 -0.00230
Tl2 0.00354 0.00090 0.00138
Tl3 -0.00266 0.00157 0.00181
Tl4 0.00297 -0.00277 -0.00086

Cl26 moved by 0.01500 0.00007 0.00000
Cl1 -0.00136 0.00124 -0.00002
Cl2 -0.00058 0.00292 -0.00052
Cl3 -0.00012 0.00054 -0.00094
Cl4 -0.00077 0.00053 0.00088
Cl5 0.00196 -0.00131 -0.00045
Cl6 -0.00192 0.00016 0.00136
Cl7 0.00181 -0.00093 0.00145
Cl8 -0.00213 0.00032 -0.00204
Cl9 0.00134 0.00044 0.00111
Cl10 -0.00133 -0.00021 -0.00263
Cl11 0.00135 0.00134 -0.00217
Cl12 -0.00047 0.00216 0.00269
Cl13 -0.00148 0.00095 0.00355
Cl14 0.00070 0.00172 0.00102
Cl15 -0.00166 0.00128 0.00013
Cl16 0.00047 -0.00011 0.00087
Cl17 0.00199 -0.00407 -0.00158
Cl18 0.00054 0.00229 0.00176
Cl19 0.00113 0.00071 0.00054
Cl20 -0.00254 0.00046 -0.00052
Cl21 0.00510 0.00060 -0.00175
Cl22 -0.00209 0.00097 -0.00097
Cl23 0.00033 -0.00160 -0.00110
Cl24 -0.00238 -0.00043 0.00194
Cl25 -0.00027 0.00182 -0.00024
Cl26 -0.07753 0.00199 0.00234
Cl27 -0.00240 -0.00011 -0.00032
Cl28 -0.00082 0.00003 0.00035
Cl29 0.01001 0.00184 -0.00439
Cl30 0.00727 -0.00333 0.00717
Cl31 0.00058 -0.00147 0.00120
Cl32 -0.00195 0.00192 -0.00161
Cl33 0.00121 -0.00318 0.00039
Cl34 -0.00123 0.00052 -0.00350
Cl35 0.00175 -0.00072 -0.00032
Cl36 -0.00203 0.00055 0.00246
K1 0.00021 -0.00029 0.00005
K2 0.00011 -0.00011 -0.00055
K3 -0.00071 -0.00005 -0.00061
K4 0.00016 -0.00030 -0.00049
V1 0.00104 0.00008 -0.00246
V2 0.00069 0.00022 0.00058
V3 0.00096 -0.00264 0.00238
V4 -0.00058 -0.00149 0.00079
V5 0.00171 -0.00126 -0.00015
V6 -0.00156 -0.00006 0.00255
V7 0.00207 0.00021 -0.00319
V8 0.02850 0.00943 0.00713
V9 0.00195 -0.00048 -0.00225
V10 0.00089 -0.00014 0.00070
V11 0.01282 -0.00275 -0.01043
V12 0.01018 -0.00747 0.00104
Rb1 -0.00064 0.00041 0.00062
Rb2 0.00072 -0.00038 -0.00026
Rb3 -0.00103 0.00063 -0.00062
Rb4 0.00233 -0.00063 -0.00287
Tl1 0.00379 -0.00174 -0.00120
Tl2 0.00367 0.00012 0.00113
Tl3 -0.00238 0.00148 0.00115
Tl4 0.00266 -0.00259 0.00077

Cl26 moved by -0.01500 -0.00007 0.00000
Cl1 -0.00119 0.00052 -0.00028
Cl2 -0.00011 -0.00131 0.00009
Cl3 -0.00019 0.00055 -0.00092
Cl4 -0.00088 0.00068 0.00099
Cl5 0.00135 -0.00121 -0.00072
Cl6 0.00012 0.00154 0.00087
Cl7 0.00170 -0.00096 0.00175
Cl8 -0.00220 0.00021 -0.00211
Cl9 0.00104 0.00022 0.00130
Cl10 -0.00181 -0.00047 -0.00218
Cl11 0.00141 0.00118 -0.00200
Cl12 -0.00025 0.00200 0.00284
Cl13 0.00134 -0.00143 -0.00307
Cl14 0.00109 -0.00200 0.00075
Cl15 -0.00182 0.00145 0.00010
Cl16 0.00014 -0.00004 0.00114
Cl17 -0.00025 0.00452 0.00204
Cl18 -0.00395 -0.00202 -0.00027
Cl19 0.00116 0.00082 0.00075
Cl20 -0.00257 0.00045 -0.00040
Cl21 -0.00508 -0.00082 0.00379
Cl22 -0.00196 0.00103 -0.00098
Cl23 0.00025 -0.00035 -0.00266
Cl24 -0.00235 -0.00046 0.00185
Cl25 0.00126 -0.00159 0.00200
Cl26 0.07328 -0.00288 -0.00372
Cl27 -0.00252 -0.00009 -0.00017
Cl28 -0.00118 0.00011 0.00057
Cl29 -0.00524 -0.00321 0.00365
Cl30 -0.01140 0.00796 -0.00552
Cl31 0.00062 -0.00153 0.00140
Cl32 -0.00180 0.00201 -0.00159
Cl33 -0.00042 0.00203 0.00228
Cl34 -0.00079 0.00182 0.00175
Cl35 -0.00127 -0.00158 -0.00495
Cl36 -0.00180 0.00053 0.00230
K1 -0.00030 0.00010 0.00006
K2 0.00223 -0.00059 -0.00063
K3 0.00263 -0.00150 0.00057
K4 0.00003 -0.00094 0.00044
V1 0.00112 0.00007 -0.00273
V2 0.00089 0.00011 0.00030
V3 0.00154 0.00057 0.00148
V4 -0.00061 0.00088 0.00072
V5 0.00185 -0.00139 -0.00041
V6 -0.00113 -0.00006 0.00283
V7 -0.00041 0.00041 -0.00259
V8 -0.03062 -0.00859 -0.00926
V9 0.00205 -0.00050 -0.00235
V10 0.00151 -0.00078 0.00157
V11 -0.01037 0.00005 0.01137
V12 -0.01270 0.00758 -0.00402
Rb1 -0.00067 0.00055 0.00058
Rb2 0.00031 0.00035 -0.00119
Rb3 0.00062 0.00057 0.00010
Rb4 0.00018 -0.00026 0.00081
Tl1 0.00502 -0.00232 -0.00102
Tl2 0.00276 -0.00005 0.00121
Tl3 -0.00191 0.00018 0.00150
Tl4 0.00229 -0.00213 -0.00005

Cl26 moved by 0.00596 0.01376 0.00000
Cl1 -0.00101 0.00161 -0.00015
Cl2 0.00118 0.00469 -0.00069
Cl3 -0.00019 0.00060 -0.00102
Cl4 -0.00088 0.00081 0.00098
Cl5 0.00186 -0.00061 -0.00063
Cl6 -0.00197 0.00417 0.00012
Cl7 0.00176 -0.00098 0.00153
Cl8 -0.00219 0.00021 -0.00197
Cl9 0.00135 0.00084 0.00118
Cl10 -0.00133 -0.00029 -0.00278
Cl11 0.00140 0.00147 -0.00202
Cl12 -0.00048 0.00233 0.00262
Cl13 0.00043 0.00193 0.00579
Cl14 0.00282 0.00401 0.00144
Cl15 -0.00171 0.00131 0.00021
Cl16 0.00034 -0.00014 0.00086
Cl17 -0.00173 0.00365 0.00297
Cl18 0.00124 0.00141 0.00174
Cl19 0.00114 0.00069 0.00077
Cl20 -0.00249 0.00061 -0.00059
Cl21 0.00319 -0.00065 -0.00131
Cl22 -0.00213 0.00126 -0.00066
Cl23 -0.00056 0.00020 -0.00357
Cl24 -0.00227 -0.00047 0.00211
Cl25 0.00175 0.00189 -0.00452
Cl26 -0.02961 -0.06186 -0.00067
Cl27 -0.00245 -0.00014 -0.00023
Cl28 -0.00094 -0.00004 0.00054
Cl29 0.00677 -0.00052 -0.00318
Cl30 -0.00365 -0.00088 0.00068
Cl31 0.00059 -0.00141 0.00125
Cl32 -0.00193 0.00187 -0.00155
Cl33 -0.00226 0.00200 0.00380
Cl34 -0.00163 -0.00024 -0.00087
Cl35 0.00155 -0.00117 -0.00077
Cl36 -0.00195 0.00039 0.00236
K1 -0.00021 -0.00044 -0.00049
K2 0.00093 0.00005 -0.00076
K3 0.00073 -0.00019 0.00007
K4 0.00039 -0.00073 0.00025
V1 0.00113 0.00000 -0.00243
V2 0.00079 0.00011 0.00036
V3 -0.00005 -0.00212 0.00280
V4 -0.00165 -0.00297 0.00075
V5 0.00173 -0.00118 -0.00043
V6 -0.00119 -0.00016 0.00318
V7 0.00107 -0.00158 -0.00372
V8 0.01851 0.01533 0.00577
V9 0.00199 -0.00054 -0.00232
V10 0.00108 -0.00008 0.00066
V11 0.00462 0.00632 0.00009
V12 -0.00347 0.02356 -0.00814
Rb1 -0.00070 0.00032 0.00063
Rb2 0.00041 -0.00044 -0.00012
Rb3 -0.00062 0.00108 -0.00037
Rb4 0.00151 0.00016 -0.00100
Tl1 0.00451 -0.00253 -0.00143
Tl2 0.00340 0.00017 0.00058
Tl3 -0.00136 -0.00049 0.00132
Tl4 0.00244 -0.00220 0.00094

Cl26 moved by -0.00596 -0.01376 0.00000
Cl1 -0.00155 0.00015 -0.00015
Cl2 -0.00190 -0.00317 0.00028
Cl3 -0.00012 0.00049 -0.00084
Cl4 -0.00077 0.00040 0.00088
Cl5 0.00144 -0.00191 -0.00054
Cl6 0.00021 -0.00252 0.00215
Cl7 0.00175 -0.00091 0.00167
Cl8 -0.00214 0.00032 -0.00218
Cl9 0.00103 -0.00019 0.00122
Cl10 -0.00181 -0.00038 -0.00203
Cl11 0.00135 0.00105 -0.00215
Cl12 -0.00024 0.00183 0.00291
Cl13 -0.00054 -0.00238 -0.00521
Cl14 -0.00094 -0.00417 0.00036
Cl15 -0.00177 0.00142 0.00002
Cl16 0.00026 -0.00001 0.00114
Cl17 0.00341 -0.00320 -0.00249
Cl18 -0.00462 -0.00119 -0.00024
Cl19 0.00115 0.00084 0.00052
Cl20 -0.00263 0.00030 -0.00033
Cl21 -0.00327 0.00039 0.00338
Cl22 -0.00192 0.00073 -0.00128
Cl23 0.00111 -0.00214 -0.00021
Cl24 -0.00245 -0.00042 0.00168
Cl25 -0.00079 -0.00169 0.00639
Cl26 0.02523 0.06296 -0.00033
Cl27 -0.00247 -0.00005 -0.00026
Cl28 -0.00105 0.00018 0.00038
Cl29 -0.00183 -0.00076 0.00232
Cl30 -0.00083 0.00569 0.00074
Cl31 0.00060 -0.00159 0.00135
Cl32 -0.00182 0.00205 -0.00165
Cl33 0.00308 -0.00313 -0.00116
Cl34 -0.00041 0.00257 -0.00092
Cl35 -0.00107 -0.00112 -0.00447
Cl36 -0.00188 0.00068 0.00241
K1 0.00012 0.00025 0.00060
K2 0.00140 -0.00077 -0.00042
K3 0.00120 -0.00136 -0.00012
K4 -0.00020 -0.00051 -0.00031
V1 0.00103 0.00015 -0.00277
V2 0.00079 0.00022 0.00052
V3 0.00257 0.00002 0.00104
V4 0.00045 0.00238 0.00076
V5 0.00183 -0.00146 -0.00012
V6 -0.00150 0.00003 0.00220
V7 0.00061 0.00220 -0.00207
V8 -0.02117 -0.01490 -0.00811
V9 0.00201 -0.00044 -0.00228
V10 0.00132 -0.00084 0.00161
V11 -0.00192 -0.00917 0.00021
V12 0.00155 -0.02504 0.00567
Rb1 -0.00061 0.00065 0.00057
Rb2 0.00061 0.00041 -0.00132
Rb3 0.00020 0.00012 -0.00014
Rb4 0.00101 -0.00106 -0.00102
Tl1 0.00429 -0.00152 -0.00080
Tl2 0.00304 -0.00010 0.00176
Tl3 -0.00294 0.00216 0.00133
Tl4 0.00252 -0.00253 -0.00022

Cl26 moved by 0.00156 0.00348 0.01451
Cl1 -0.00112 0.00102 -0.00040
Cl2 0.00013 0.00227 -0.00110
Cl3 -0.00007 0.00048 -0.00057
Cl4 -0.00078 0.00055 0.00120
Cl5 0.00153 -0.00123 -0.00100
Cl6 -0.00100 0.00080 -0.00056
Cl7 0.00145 -0.00108 0.00212
Cl8 -0.00231 0.00049 -0.00151
Cl9 0.00129 0.00038 0.00081
Cl10 -0.00164 -0.00045 -0.00227
Cl11 0.00148 0.00134 -0.00208
Cl12 -0.00027 0.00202 0.00330
Cl13 0.00325 0.00473 0.00707
Cl14 0.00105 0.00043 0.00023
Cl15 -0.00169 0.00139 0.00064
Cl16 0.00042 -0.00021 0.00132
Cl17 -0.00058 0.00359 0.00016
Cl18 -0.00031 0.00096 -0.00046
Cl19 0.00114 0.00105 0.00133
Cl20 -0.00278 0.00030 -0.00006
Cl21 -0.00332 -0.00132 0.00014
Cl22 -0.00213 0.00123 -0.00068
Cl23 0.00109 -0.00248 -0.00017
Cl24 -0.00216 -0.00042 0.00252
Cl25 -0.00025 -0.00461 0.00479
Cl26 -0.00505 -0.01755 -0.08381
Cl27 -0.00251 -0.00011 0.00015
Cl28 -0.00092 0.00017 0.00085
Cl29 0.00146 -0.00159 -0.00191
Cl30 0.00231 -0.00069 0.00185
Cl31 0.00064 -0.00154 0.00163
Cl32 -0.00185 0.00205 -0.00101
Cl33 -0.00244 0.00415 0.00188
Cl34 -0.00320 0.00185 0.00232
Cl35 0.00241 -0.00063 0.00000
Cl36 -0.00179 0.00045 0.00291
K1 -0.00024 -0.00068 -0.00032
K2 0.00126 -0.00047 0.00018
K3 0.00017 -0.00015 0.00086
K4 0.00003 -0.00047 -0.00017
V1 0.00105 0.00021 -0.00328
V2 0.00085 0.00007 -0.00005
V3 0.00161 -0.00045 0.00287
V4 -0.00060 -0.00109 0.00162
V5 0.00181 -0.00138 -0.00121
V6 -0.00155 0.00007 0.00178
V7 0.00081 -0.00122 -0.00235
V8 0.01290 0.00873 0.01306
V9 0.00192 -0.00053 -0.00297
V10 0.00097 -0.00027 -0.00018
V11 -0.01158 0.00621 0.03844
V12 0.00109 -0.00388 0.00911
Rb1 -0.00065 0.00048 0.00014
Rb2 0.00075 0.00041 -0.00084
Rb3 -0.00021 0.00074 -0.00056
Rb4 -0.00012 0.00032 0.00430
Tl1 0.00479 -0.00263 -0.00137
Tl2 0.00296 -0.00013 -0.00031
Tl3 -0.00187 0.00034 0.00233
Tl4 0.00238 -0.00202 -0.00073

Cl26 moved by -0.00156 -0.00348 -0.01451
Cl1 -0.00143 0.00073 0.00009
Cl2 -0.00081 -0.00065 0.00068
Cl3 -0.00024 0.00060 -0.00130
Cl4 -0.00087 0.00066 0.00067
Cl5 0.00177 -0.00129 -0.00017
Cl6 -0.00078 0.00090 0.00280
Cl7 0.00207 -0.00080 0.00107
Cl8 -0.00203 0.00003 -0.00264
Cl9 0.00108 0.00027 0.00161
Cl10 -0.00150 -0.00022 -0.00254
Cl11 0.00127 0.00117 -0.00209
Cl12 -0.00046 0.00214 0.00222
Cl13 -0.00328 -0.00504 -0.00634
Cl14 0.00077 -0.00072 0.00155
Cl15 -0.00179 0.00134 -0.00041
Cl16 0.00018 0.00006 0.00069
Cl17 0.00231 -0.00318 0.00026
Cl18 -0.00310 -0.00074 0.00192
Cl19 0.00115 0.00047 -0.00005
Cl20 -0.00233 0.00061 -0.00086
Cl21 0.00322 0.00106 0.00197
Cl22 -0.00193 0.00077 -0.00127
Cl23 -0.00053 0.00056 -0.00361
Cl24 -0.00256 -0.00047 0.00127
Cl25 0.00119 0.00474 -0.00292
Cl26 0.00343 0.01687 0.08188
Cl27 -0.00241 -0.00009 -0.00064
Cl28 -0.00107 -0.00003 0.00007
Cl29 0.00361 0.00030 0.00097
Cl30 -0.00663 0.00543 -0.00038
Cl31 0.00055 -0.00146 0.00097
Cl32 -0.00191 0.00188 -0.00220
Cl33 0.00329 -0.00535 0.00079
Cl34 0.00111 0.00049 -0.00404
Cl35 -0.00198 -0.00168 -0.00529
Cl36 -0.00204 0.00062 0.00184
K1 0.00015 0.00050 0.00043
K2 0.00108 -0.00024 -0.00137
K3 0.00179 -0.00143 -0.00091
K4 0.00015 -0.00077 0.00013
V1 0.00110 -0.00007 -0.00191
V2 0.00073 0.00026 0.00093
V3 0.00090 -0.00164 0.00099
V4 -0.00060 0.00050 -0.00011
V5 0.00175 -0.00126 0.00066
V6 -0.00114 -0.00020 0.00361
V7 0.00086 0.00185 -0.00342
V8 -0.01665 -0.00873 -0.01591
V9 0.00208 -0.00045 -0.00162
V10 0.00143 -0.00066 0.00247
V11 0.01285 -0.00852 -0.03557
V12 -0.00366 0.00418 -0.01226
Rb1 -0.00065 0.00049 0.00106
Rb2 0.00027 -0.00044 -0.00062
Rb3 -0.00020 0.00046 0.00006
Rb4 0.00277 -0.00126 -0.00682
Tl1 0.00402 -0.00143 -0.00083
Tl2 0.00348 0.00020 0.00265
Tl3 -0.00242 0.00133 0.00030
Tl4 0.00257 -0.00270 0.00145

Cl27 moved by 0.01500 0.00007 0.00000
Cl1 -0.00126 0.00080 -0.00009
Cl2 -0.00027 0.00080 -0.00016
Cl3 -0.00035 0.00237 -0.00099
Cl4 -0.00212 0.00184 -0.00253
Cl5 0.00161 -0.00132 -0.00054
Cl6 -0.00087 0.00085 0.00116
Cl7 0.00073 -0.00164 0.00141
Cl8 0.00460 0.00229 0.00143
Cl9 0.00117 0.00032 0.00110
Cl10 -0.00156 -0.00065 -0.00289
Cl11 0.00115 0.00067 0.00047
Cl12 0.00012 0.00164 0.00287
Cl13 0.00009 -0.00025 0.00036
Cl14 0.00093 -0.00019 0.00097
Cl15 -0.00191 0.00358 0.00043
Cl16 0.00021 0.00026 0.00090
Cl17 0.00090 0.00029 0.00020
Cl18 -0.00171 0.00005 0.00080
Cl19 0.01057 -0.00450 -0.00542
Cl20 -0.00149 -0.00332 0.00107
Cl21 -0.00014 -0.00007 0.00111
Cl22 -0.00204 0.00099 -0.00081
Cl23 0.00015 -0.00101 -0.00191
Cl24 -0.00138 -0.00292 0.00293
Cl25 0.00066 0.00008 0.00078
Cl26 -0.00106 0.00005 -0.00005
Cl27 -0.07524 0.00327 -0.00139
Cl28 -0.00185 0.00171 0.00140
Cl29 0.00245 -0.00065 -0.00043
Cl30 -0.00214 0.00239 0.00088
Cl31 0.00293 0.00057 0.00051
Cl32 -0.00163 0.00190 -0.00177
Cl33 0.00032 -0.00054 0.00122
Cl34 0.00025 0.00154 -0.00260
Cl35 0.00045 -0.00099 -0.00243
Cl36 0.00385 0.00133 0.00515
K1 -0.00085 -0.00009 0.00041
K2 0.00128 -0.00050 -0.00087
K3 0.00100 -0.00084 -0.00002
K4 0.00019 -0.00090 -0.00038
V1 0.00103 -0.00102 -0.00282
V2 0.01154 -0.00095 0.01025
V3 0.00117 -0.00101 0.00199
V4 -0.00066 -0.00023 0.00071
V5 0.01341 -0.00929 -0.00292
V6 -0.00019 -0.00020 0.00298
V7 0.00080 0.00036 -0.00304
V8 -0.00216 -0.00007 -0.00157
V9 0.02991 0.00774 -0.01012
V10 0.00090 -0.00191 0.00076
V11 0.00108 -0.00124 0.00061
V12 -0.00141 0.00008 -0.00149
Rb1 -0.00063 0.00088 0.00069
Rb2 0.00014 0.00019 -0.00065
Rb3 0.00072 0.00046 0.00091
Rb4 0.00132 -0.00017 -0.00058
Tl1 0.00474 -0.00221 -0.00110
Tl2 0.00158 0.00032 0.00098
Tl3 -0.00169 0.00092 0.00137
Tl4 0.00069 -0.00184 0.00072

Cl27 moved by -0.01500 -0.00007 0.00000
Cl1 -0.00129 0.00096 -0.00022
Cl2 -0.00042 0.00081 -0.00027
Cl3 0.00006 -0.00127 -0.00088
Cl4 0.00050 -0.00060 0.00435
Cl5 0.00170 -0.00120 -0.00063
Cl6 -0.00091 0.00082 0.00108
Cl7 0.00280 -0.00027 0.00179
Cl8 -0.00874 -0.00171 -0.00543
Cl9 0.00121 0.00033 0.00131
Cl10 -0.00158 -0.00002 -0.00192
Cl11 0.00159 0.00186 -0.00463
Cl12 -0.00083 0.00250 0.00266
Cl13 -0.00020 -0.00020 0.00016
Cl14 0.00089 -0.00008 0.00080
Cl15 -0.00157 -0.00084 -0.00020
Cl16 0.00039 -0.00041 0.00111
Cl17 0.00083 0.00013 0.00023
Cl18 -0.00171 0.00017 0.00067
Cl19 -0.00851 0.00615 0.00688
Cl20 -0.00363 0.00419 -0.00195
Cl21 0.00005 -0.00018 0.00097
Cl22 -0.00201 0.00101 -0.00113
Cl23 0.00042 -0.00094 -0.00184
Cl24 -0.00333 0.00206 0.00087
Cl25 0.00030 0.00012 0.00103
Cl26 -0.00119 0.00008 0.00007
Cl27 0.07236 -0.00245 -0.00042
Cl28 -0.00016 -0.00160 -0.00053
Cl29 0.00255 -0.00065 -0.00048
Cl30 -0.00222 0.00237 0.00061
Cl31 -0.00174 -0.00362 0.00211
Cl32 -0.00212 0.00202 -0.00143
Cl33 0.00049 -0.00058 0.00143
Cl34 -0.00227 0.00082 0.00080
Cl35 0.00005 -0.00130 -0.00279
Cl36 -0.00776 -0.00028 -0.00042
K1 0.00075 -0.00009 -0.00030
K2 0.00106 -0.00021 -0.00031
K3 0.00095 -0.00072 -0.00001
K4 0.00000 -0.00034 0.00033
V1 0.00112 0.00118 -0.00237
V2 -0.00981 0.00118 -0.00895
V3 0.00135 -0.00107 0.00187
V4 -0.00053 -0.00036 0.00081
V5 -0.00984 0.00676 0.00239
V6 -0.00250 0.00008 0.00240
V7 0.00086 0.00026 -0.00274
V8 -0.00212 -0.00019 -0.00130
V9 -0.02807 -0.00982 0.00624
V10 0.00152 0.00098 0.00151
V11 0.00152 -0.00157 -0.00013
V12 -0.00110 0.00012 -0.00151
Rb1 -0.00068 0.00010 0.00051
Rb2 0.00088 -0.00021 -0.00080
Rb3 -0.00113 0.00073 -0.00143
Rb4 0.00121 -0.00073 -0.00148
Tl1 0.00407 -0.00185 -0.00112
Tl2 0.00485 -0.00026 0.00136
Tl3 -0.00261 0.00075 0.00128
Tl4 0.00430 -0.00290 -0.00002

Cl27 moved by 0.00596 0.01376 0.00000
Cl1 -0.00133 0.00108 -0.00023
Cl2 -0.00040 0.00080 -0.00015
Cl3 0.00168 0.00445 -0.00142
Cl4 -0.00028 0.00273 -0.00459
Cl5 0.00163 -0.00119 -0.00056
Cl6 -0.00086 0.00096 0.00099
Cl7 0.00070 0.00239 0.00259
Cl8 0.00153 0.00017 0.00045
Cl9 0.00129 0.00036 0.00094
Cl10 -0.00227 0.00056 -0.00060
Cl11 0.00084 -0.00018 -0.00204
Cl12 -0.00018 0.00255 0.00280
Cl13 -0.00004 -0.00030 0.00019
Cl14 0.00090 -0.00009 0.00086
Cl15 -0.00012 0.00570 0.00053
Cl16 0.00059 0.00066 0.00100
Cl17 0.00092 0.00032 0.00003
Cl18 -0.00174 0.00012 0.00066
Cl19 0.00004 -0.00268 0.00050
Cl20 -0.00496 0.00366 -0.00315
Cl21 -0.00013 0.00004 0.00126
Cl22 -0.00189 0.00119 -0.00095
Cl23 0.00015 -0.00068 -0.00224
Cl24 -0.00484 0.00170 -0.00067
Cl25 0.00051 0.00002 0.00105
Cl26 -0.00111 0.00002 -0.00001
Cl27 -0.02776 -0.06348 -0.00082
Cl28 0.00017 0.00183 0.00580
Cl29 0.00247 -0.00081 -0.00039
Cl30 -0.00220 0.00228 0.00085
Cl31 0.00349 -0.00022 0.00040
Cl32 -0.00168 0.00259 -0.00162
Cl33 0.00036 -0.00074 0.00138
Cl34 0.00007 0.00106 -0.00246
Cl35 0.00051 -0.00109 -0.00226
Cl36 0.00147 -0.00002 0.00474
K1 -0.00040 0.00039 0.00011
K2 0.00112 -0.00017 -0.00102
K3 0.00091 -0.00095 0.00000
K4 -0.00004 -0.00101 -0.00053
V1 -0.00003 -0.00266 -0.00259
V2 0.00406 0.00812 0.00036
V3 0.00150 -0.00108 0.00141
V4 -0.00063 -0.00034 0.00095
V5 -0.00136 0.02456 0.00708
V6 -0.00122 -0.00199 0.00359
V7 0.00085 0.00019 -0.00275
V8 -0.00208 -0.00009 -0.00150
V9 0.02079 0.01420 -0.00883
V10 -0.00017 -0.00150 0.00031
V11 0.00121 -0.00109 0.00058
V12 -0.00123 0.00009 -0.00163
Rb1 -0.00008 -0.00035 0.00055
Rb2 0.00058 -0.00039 -0.00053
Rb3 0.00002 0.00132 -0.00030
Rb4 0.00162 -0.00056 -0.00133
Tl1 0.00405 -0.00254 -0.00030
Tl2 0.00298 0.00075 0.00136
Tl3 -0.00199 0.00090 0.00191
Tl4 0.00202 -0.00154 0.00018

Cl27 moved by -0.00596 -0.01376 0.00000
Cl1 -0.00122 0.00068 -0.00008
Cl2 -0.00029 0.00082 -0.00028
Cl3 -0.00205 -0.00347 -0.00043
Cl4 -0.00138 -0.00152 0.00652
Cl5 0.00168 -0.00132 -0.00061
Cl6 -0.00092 0.00071 0.00125
Cl7 0.00278 -0.00424 0.00063
Cl8 -0.00581 0.00034 -0.00455
Cl9 0.00108 0.00029 0.00147
Cl10 -0.00086 -0.00124 -0.00423
Cl11 0.00191 0.00270 -0.00215
Cl12 -0.00055 0.00162 0.00273
Cl13 -0.00008 -0.00015 0.00033
Cl14 0.00091 -0.00017 0.00092
Cl15 -0.00332 -0.00284 -0.00029
Cl16 0.00001 -0.00081 0.00101
Cl17 0.00081 0.00010 0.00040
Cl18 -0.00168 0.00010 0.00082
Cl19 0.00237 0.00416 0.00073
Cl20 -0.00010 -0.00278 0.00229
Cl21 0.00005 -0.00030 0.00082
Cl22 -0.00217 0.00081 -0.00100
Cl23 0.00042 -0.00128 -0.00152
Cl24 0.00010 -0.00259 0.00445
Cl25 0.00045 0.00017 0.00077
Cl26 -0.00114 0.00011 0.00003
Cl27 0.02503 0.06235 -0.00069
Cl28 -0.00216 -0.00169 -0.00483
Cl29 0.00253 -0.00049 -0.00051
Cl30 -0.00216 0.00248 0.00064
Cl31 -0.00234 -0.00278 0.00222
Cl32 -0.00207 0.00133 -0.00159
Cl33 0.00044 -0.00039 0.00128
Cl34 -0.00210 0.00128 0.00068
Cl35 -0.00001 -0.00120 -0.00295
Cl36 -0.00532 0.00111 0.00001
K1 0.00031 -0.00058 0.00000
K2 0.00121 -0.00054 -0.00016
K3 0.00104 -0.00061 -0.00003
K4 0.00023 -0.00023 0.00049
V1 0.00220 0.00281 -0.00261
V2 -0.00256 -0.00775 0.00036
V3 0.00102 -0.00100 0.00245
V4 -0.00056 -0.00026 0.00057
V5 0.00430 -0.02553 -0.00711
V6 -0.00148 0.00186 0.00178
V7 0.00081 0.00043 -0.00302
V8 -0.00220 -0.00017 -0.00136
V9 -0.01841 -0.01589 0.00474
V10 0.00256 0.00059 0.00195
V11 0.00139 -0.00172 -0.00010
V12 -0.00128 0.00011 -0.00137
Rb1 -0.00122 0.00132 0.00065
Rb2 0.00045 0.00035 -0.00092
Rb3 -0.00043 -0.00013 -0.00019
Rb4 0.00091 -0.00034 -0.00074
Tl1 0.00476 -0.00151 -0.00191
Tl2 0.00346 -0.00067 0.00097
Tl3 -0.00231 0.00077 0.00074
Tl4 0.00295 -0.00320 0.00052

Cl27 moved by 0.00156 0.00348 0.01451
Cl1 -0.00135 0.00102 0.00014
Cl2 -0.00038 0.00090 0.00029
Cl3 0.00061 0.00197 -0.00183
Cl4 -0.00396 -0.00322 0.00481
Cl5 0.00187 -0.00109 -0.00010
Cl6 -0.00090 0.00084 0.00151
Cl7 0.00141 0.00071 0.00046
Cl8 0.00102 0.00123 -0.00217
Cl9 0.00102 0.00027 0.00168
Cl10 -0.00274 0.00142 0.00015
Cl11 0.00327 -0.00009 0.00093
Cl12 -0.00051 0.00247 0.00238
Cl13 -0.00009 -0.00036 0.00050
Cl14 0.00092 -0.00022 0.00127
Cl15 -0.00141 0.00195 -0.00057
Cl16 0.00027 0.00017 0.00074
Cl17 0.00091 -0.00007 0.00063
Cl18 -0.00162 -0.00020 0.00121
Cl19 -0.00390 0.00193 0.00151
Cl20 -0.00235 -0.00104 -0.00185
Cl21 -0.00021 0.00007 0.00170
Cl22 -0.00211 0.00109 -0.00095
Cl23 0.00029 -0.00107 -0.00176
Cl24 -0.00086 -0.00374 0.00125
Cl25 0.00040 0.00019 0.00128
Cl26 -0.00119 0.00010 0.00039
Cl27 -0.01038 -0.01589 -0.07924
Cl28 0.00018 0.00584 0.00696
Cl29 0.00248 -0.00066 0.00000
Cl30 -0.00192 0.00249 0.00128
Cl31 0.00052 -0.00167 -0.00051
Cl32 -0.00172 0.00205 -0.00204
Cl33 0.00021 -0.00051 0.00194
Cl34 -0.00247 0.00076 0.00052
Cl35 0.00052 -0.00098 -0.00230
Cl36 0.00288 0.00129 0.00292
K1 -0.00028 -0.00001 -0.00016
K2 0.00116 -0.00053 -0.00161
K3 0.00098 -0.00077 -0.00047
K4 -0.00013 -0.00113 -0.00041
V1 0.00057 -0.00055 -0.00167
V2 0.01364 -0.00307 0.03660
V3 0.00161 -0.00123 0.00070
V4 -0.00057 -0.00020 0.00008
V5 -0.00203 0.01563 0.01413
V6 -0.00120 0.00056 0.00363
V7 0.00082 0.00037 -0.00334
V8 -0.00215 0.00000 -0.00223
V9 -0.00220 -0.00131 0.00827
V10 0.00012 -0.00160 0.00171
V11 0.00146 -0.00143 -0.00065
V12 -0.00123 -0.00014 -0.00229
Rb1 -0.00055 0.00025 0.00121
Rb2 0.00028 0.00020 -0.00083
Rb3 0.00076 0.00043 0.00258
Rb4 0.00152 -0.00066 -0.00134
Tl1 0.00456 -0.00155 -0.00126
Tl2 0.00289 0.00051 0.00239
Tl3 -0.00180 0.00102 0.00021
Tl4 0.00308 -0.00273 0.00157

Cl27 moved by -0.00156 -0.00348 -0.01451
Cl1 -0.00120 0.00073 -0.00045
Cl2 -0.00031 0.00072 -0.00072
Cl3 -0.00092 -0.00088 -0.00002
Cl4 0.00227 0.00438 -0.00289
Cl5 0.00143 -0.00143 -0.00107
Cl6 -0.00087 0.00084 0.00073
Cl7 0.00209 -0.00259 0.00273
Cl8 -0.00536 -0.00070 -0.00198
Cl9 0.00136 0.00038 0.00072
Cl10 -0.00037 -0.00215 -0.00504
Cl11 -0.00049 0.00259 -0.00507
Cl12 -0.00021 0.00169 0.00316
Cl13 -0.00002 -0.00009 0.00002
Cl14 0.00090 -0.00005 0.00051
Cl15 -0.00208 0.00076 0.00081
Cl16 0.00034 -0.00032 0.00126
Cl17 0.00082 0.00049 -0.00020
Cl18 -0.00181 0.00043 0.00026
Cl19 0.00617 -0.00038 -0.00025
Cl20 -0.00280 0.00200 0.00090
Cl21 0.00012 -0.00033 0.00038
Cl22 -0.00194 0.00091 -0.00099
Cl23 0.00028 -0.00088 -0.00201
Cl24 -0.00386 0.00285 0.00258
Cl25 0.00056 0.00001 0.00054
Cl26 -0.00106 0.00003 -0.00038
Cl27 0.00448 0.01558 0.07669
Cl28 -0.00214 -0.00555 -0.00585
Cl29 0.00252 -0.00064 -0.00091
Cl30 -0.00244 0.00226 0.00021
Cl31 0.00069 -0.00132 0.00312
Cl32 -0.00204 0.00188 -0.00116
Cl33 0.00059 -0.00062 0.00071
Cl34 0.00046 0.00159 -0.00230
Cl35 -0.00002 -0.00131 -0.00293
Cl36 -0.00679 -0.00023 0.00185
K1 0.00019 -0.00018 0.00028
K2 0.00118 -0.00018 0.00043
K3 0.00096 -0.00079 0.00044
K4 0.00032 -0.00010 0.00035
V1 0.00159 0.00071 -0.00353
V2 -0.01085 0.00281 -0.03337
V3 0.00090 -0.00085 0.00317
V4 -0.00062 -0.00040 0.00144
V5 0.00542 -0.01773 -0.01467
V6 -0.00150 -0.00069 0.00175
V7 0.00085 0.00025 -0.00244
V8 -0.00213 -0.00025 -0.00063
V9 0.00633 0.00035 -0.01302
V10 0.00228 0.00068 0.00058
V11 0.00113 -0.00138 0.00113
V12 -0.00128 0.00034 -0.00070
Rb1 -0.00076 0.00073 -0.00003
Rb2 0.00074 -0.00023 -0.00061
Rb3 -0.00126 0.00081 -0.00341
Rb4 0.00101 -0.00024 -0.00071
Tl1 0.00426 -0.00252 -0.00096
Tl2 0.00355 -0.00044 -0.00007
Tl3 -0.00249 0.00064 0.00244
Tl4 0.00185 -0.00198 -0.00088

Cl28 moved by 0.01500 0.00007 0.00000
Cl1 -0.00126 0.00081 -0.00006
Cl2 -0.00017 0.00077 -0.00010
Cl3 -0.00027 0.00089 -0.00103
Cl4 -0.00106 0.00279 0.00121
Cl5 0.00165 -0.00131 -0.00052
Cl6 -0.00085 0.00093 0.00109
Cl7 0.00268 -0.00494 0.00336
Cl8 0.00766 -0.00530 -0.00846
Cl9 0.00116 0.00038 0.00129
Cl10 -0.00175 -0.00030 -0.00238
Cl11 0.00221 -0.00140 -0.00100
Cl12 -0.00043 0.00195 0.00278
Cl13 0.00004 -0.00023 0.00028
Cl14 0.00094 -0.00021 0.00096
Cl15 -0.00304 0.00255 -0.00332
Cl16 0.00003 0.00171 0.00088
Cl17 0.00089 0.00023 0.00027
Cl18 -0.00176 0.00004 0.00076
Cl19 0.00836 0.00320 0.00465
Cl20 -0.00356 -0.00019 -0.00067
Cl21 -0.00015 -0.00061 0.00026
Cl22 -0.00207 0.00098 -0.00103
Cl23 0.00047 -0.00091 -0.00175
Cl24 -0.00231 -0.00103 0.00455
Cl25 0.00057 0.00007 0.00080
Cl26 -0.00095 0.00004 0.00007
Cl27 -0.00329 0.00157 0.00070
Cl28 -0.07818 0.00224 -0.00021
Cl29 0.00253 -0.00064 -0.00029
Cl30 -0.00222 0.00236 0.00075
Cl31 0.00085 -0.00152 0.00112
Cl32 0.00034 0.00402 -0.00260
Cl33 0.00178 0.00002 -0.00107
Cl34 -0.00103 0.00125 -0.00084
Cl35 0.00563 -0.00023 0.00051
Cl36 -0.00165 0.00062 0.00261
K1 -0.00112 0.00008 0.00005
K2 0.00212 -0.00043 0.00003
K3 0.00117 -0.00114 -0.00043
K4 0.00012 -0.00067 -0.00003
V1 0.00233 -0.00001 -0.00234
V2 0.01223 -0.00773 -0.00211
V3 0.00125 -0.00096 0.00180
V4 -0.00066 -0.00022 0.00063
V5 0.01311 -0.00265 0.00979
V6 -0.00134 -0.00120 0.00259
V7 0.00078 0.00035 -0.00295
V8 -0.00235 -0.00009 -0.00134
V9 0.00175 -0.00207 -0.00275
V10 0.03163 0.00914 -0.00718
V11 0.00120 -0.00145 0.00017
V12 -0.00160 0.00037 -0.00103
Rb1 -0.00103 0.00069 0.00065
Rb2 0.00046 0.00043 -0.00059
Rb3 -0.00011 0.00046 -0.00055
Rb4 0.00073 -0.00020 -0.00074
Tl1 0.00483 -0.00194 -0.00107
Tl2 0.00195 0.00011 0.00152
Tl3 -0.00167 0.00052 0.00128
Tl4 0.00248 -0.00200 0.00102

Cl28 moved by -0.01500 -0.00007 0.00000
Cl1 -0.00130 0.00095 -0.00025
Cl2 -0.00052 0.00085 -0.00033
Cl3 -0.00004 0.00019 -0.00083
Cl4 -0.00059 -0.00159 0.00065
Cl5 0.00165 -0.00121 -0.00065
Cl6 -0.00092 0.00074 0.00115
Cl7 0.00083 0.00309 -0.00019
Cl8 -0.01176 0.00570 0.00414
Cl9 0.00122 0.00027 0.00112
Cl10 -0.00139 -0.00036 -0.00242
Cl11 0.00054 0.00389 -0.00317
Cl12 -0.00029 0.00220 0.00275
Cl13 -0.00015 -0.00022 0.00024
Cl14 0.00088 -0.00005 0.00082
Cl15 -0.00046 0.00016 0.00359
Cl16 0.00055 -0.00186 0.00113
Cl17 0.00085 0.00018 0.00016
Cl18 -0.00167 0.00018 0.00072
Cl19 -0.00628 -0.00174 -0.00351
Cl20 -0.00158 0.00112 -0.00024
Cl21 0.00007 0.00036 0.00182
Cl22 -0.00198 0.00102 -0.00092
Cl23 0.00010 -0.00104 -0.00201
Cl24 -0.00240 0.00014 -0.00077
Cl25 0.00039 0.00013 0.00102
Cl26 -0.00131 0.00009 -0.00005
Cl27 -0.00160 -0.00173 -0.00114
Cl28 0.07416 -0.00312 0.00242
Cl29 0.00247 -0.00066 -0.00062
Cl30 -0.00214 0.00240 0.00075
Cl31 0.00035 -0.00148 0.00148
Cl32 -0.00409 -0.00006 -0.00062
Cl33 -0.00100 -0.00116 0.00378
Cl34 -0.00102 0.00109 -0.00092
Cl35 -0.00501 -0.00202 -0.00567
Cl36 -0.00218 0.00045 0.00215
K1 0.00104 -0.00027 0.00006
K2 0.00020 -0.00028 -0.00120
K3 0.00078 -0.00042 0.00040
K4 0.00006 -0.00056 -0.00002
V1 -0.00018 0.00016 -0.00285
V2 -0.01065 0.00795 0.00296
V3 0.00127 -0.00112 0.00206
V4 -0.00053 -0.00037 0.00089
V5 -0.00968 0.00012 -0.01078
V6 -0.00136 0.00106 0.00279
V7 0.00089 0.00026 -0.00282
V8 -0.00193 -0.00017 -0.00153
V9 0.00224 0.00109 -0.00184
V10 -0.02706 -0.00896 0.00874
V11 0.00140 -0.00136 0.00031
V12 -0.00090 -0.00018 -0.00197
Rb1 -0.00027 0.00028 0.00055
Rb2 0.00056 -0.00047 -0.00086
Rb3 -0.00031 0.00074 0.00003
Rb4 0.00170 -0.00066 -0.00129
Tl1 0.00398 -0.00212 -0.00115
Tl2 0.00450 -0.00005 0.00082
Tl3 -0.00263 0.00114 0.00137
Tl4 0.00248 -0.00272 -0.00031

Cl28 moved by 0.00596 0.01376 0.00000
Cl1 -0.00129 0.00091 -0.00019
Cl2 -0.00031 0.00073 -0.00027
Cl3 0.00012 0.00126 -0.00094
Cl4 0.00069 0.00470 0.00137
Cl5 0.00161 -0.00125 -0.00069
Cl6 -0.00083 0.00096 0.00091
Cl7 -0.00065 0.00238 -0.00124
Cl8 -0.00346 -0.00307 -0.00212
Cl9 0.00131 0.00058 0.00117
Cl10 -0.00166 -0.00020 -0.00223
Cl11 -0.00099 0.00345 -0.00468
Cl12 -0.00052 0.00243 0.00241
Cl13 -0.00012 -0.00022 0.00034
Cl14 0.00085 0.00008 0.00082
Cl15 -0.00117 0.00346 -0.00544
Cl16 0.00215 0.00384 0.00049
Cl17 0.00090 0.00035 0.00009
Cl18 -0.00172 0.00019 0.00079
Cl19 0.00526 0.00089 0.00344
Cl20 -0.00365 0.00370 0.00056
Cl21 -0.00088 0.00104 0.00329
Cl22 -0.00189 0.00094 -0.00113
Cl23 0.00042 -0.00043 -0.00182
Cl24 -0.00294 -0.00186 0.00190
Cl25 0.00050 0.00004 0.00090
Cl26 -0.00109 -0.00003 0.00015
Cl27 -0.00128 0.00166 0.00505
Cl28 -0.02959 -0.06250 0.00061
Cl29 0.00250 -0.00074 -0.00030
Cl30 -0.00222 0.00220 0.00081
Cl31 0.00080 -0.00082 0.00135
Cl32 0.00101 0.00317 -0.00263
Cl33 0.00172 -0.00045 -0.00069
Cl34 -0.00103 0.00104 -0.00082
Cl35 0.00356 -0.00159 -0.00004
Cl36 -0.00163 0.00047 0.00270
K1 -0.00027 0.00034 0.00020
K2 0.00147 0.00045 -0.00064
K3 0.00084 -0.00123 -0.00055
K4 0.00003 -0.00076 0.00000
V1 0.00118 -0.00185 -0.00167
V2 -0.00158 0.02396 0.00709
V3 0.00131 -0.00097 0.00187
V4 -0.00060 -0.00042 0.00090
V5 0.00511 0.00653 -0.00010
V6 -0.00241 -0.00274 0.00270
V7 0.00082 0.00025 -0.00273
V8 -0.00185 -0.00018 -0.00200
V9 0.00069 -0.00155 -0.00315
V10 0.02190 0.01502 -0.00588
V11 0.00132 -0.00143 0.00010
V12 -0.00138 0.00047 -0.00110
Rb1 -0.00057 0.00014 0.00081
Rb2 0.00106 -0.00088 -0.00079
Rb3 -0.00025 0.00077 -0.00066
Rb4 0.00108 0.00026 -0.00114
Tl1 0.00453 -0.00199 -0.00053
Tl2 0.00271 0.00070 0.00113
Tl3 -0.00248 0.00026 0.00211
Tl4 0.00289 -0.00246 0.00005

Cl28 moved by -0.00596 -0.01376 0.00000
Cl1 -0.00127 0.00084 -0.00012
Cl2 -0.00037 0.00089 -0.00016
Cl3 -0.00043 -0.00018 -0.00093
Cl4 -0.00238 -0.00361 0.00048
Cl5 0.00169 -0.00127 -0.00048
Cl6 -0.00095 0.00072 0.00133
Cl7 0.00410 -0.00424 0.00439
Cl8 -0.00100 0.00365 -0.00197
Cl9 0.00107 0.00007 0.00124
Cl10 -0.00148 -0.00047 -0.00257
Cl11 0.00375 -0.00093 0.00052
Cl12 -0.00020 0.00173 0.00312
Cl13 0.00001 -0.00023 0.00018
Cl14 0.00097 -0.00035 0.00096
Cl15 -0.00230 -0.00074 0.00561
Cl16 -0.00149 -0.00389 0.00151
Cl17 0.00083 0.00007 0.00034
Cl18 -0.00170 0.00002 0.00069
Cl19 -0.00304 0.00066 -0.00220
Cl20 -0.00144 -0.00282 -0.00150
Cl21 0.00078 -0.00128 -0.00117
Cl22 -0.00217 0.00106 -0.00082
Cl23 0.00015 -0.00152 -0.00193
Cl24 -0.00177 0.00097 0.00192
Cl25 0.00046 0.00015 0.00092
Cl26 -0.00116 0.00017 -0.00013
Cl27 -0.00364 -0.00185 -0.00560
Cl28 0.02541 0.06357 0.00127
Cl29 0.00250 -0.00056 -0.00060
Cl30 -0.00214 0.00256 0.00069
Cl31 0.00040 -0.00217 0.00125
Cl32 -0.00472 0.00075 -0.00060
Cl33 -0.00094 -0.00068 0.00338
Cl34 -0.00101 0.00130 -0.00094
Cl35 -0.00305 -0.00070 -0.00517
Cl36 -0.00220 0.00061 0.00207
K1 0.00018 -0.00054 -0.00009
K2 0.00086 -0.00116 -0.00056
K3 0.00111 -0.00033 0.00051
K4 0.00015 -0.00048 -0.00005
V1 0.00099 0.00200 -0.00351
V2 0.00377 -0.02527 -0.00672
V3 0.00121 -0.00111 0.00199
V4 -0.00059 -0.00018 0.00061
V5 -0.00145 -0.00922 -0.00029
V6 -0.00029 0.00262 0.00268
V7 0.00085 0.00037 -0.00305
V8 -0.00243 -0.00008 -0.00086
V9 0.00332 0.00056 -0.00143
V10 -0.01787 -0.01525 0.00765
V11 0.00128 -0.00138 0.00038
V12 -0.00113 -0.00028 -0.00190
Rb1 -0.00074 0.00083 0.00039
Rb2 -0.00004 0.00086 -0.00066
Rb3 -0.00016 0.00043 0.00014
Rb4 0.00144 -0.00116 -0.00092
Tl1 0.00428 -0.00207 -0.00169
Tl2 0.00373 -0.00063 0.00120
Tl3 -0.00181 0.00141 0.00053
Tl4 0.00206 -0.00227 0.00066

Cl28 moved by 0.00156 0.00348 0.01451
Cl1 -0.00128 0.00079 0.00025
Cl2 -0.00045 0.00068 0.00015
Cl3 -0.00020 0.00078 -0.00119
Cl4 -0.00055 0.00119 0.00025
Cl5 0.00174 -0.00149 -0.00016
Cl6 -0.00084 0.00053 0.00159
Cl7 0.00189 -0.00252 0.00030
Cl8 -0.00694 0.00140 -0.00126
Cl9 0.00113 0.00036 0.00120
Cl10 -0.00170 -0.00016 -0.00175
Cl11 0.00297 -0.00236 -0.00273
Cl12 -0.00038 0.00202 0.00292
Cl13 -0.00013 -0.00013 0.00083
Cl14 0.00082 0.00003 0.00121
Cl15 -0.00475 -0.00235 0.00390
Cl16 0.00103 0.00132 0.00008
Cl17 0.00086 0.00020 0.00063
Cl18 -0.00147 0.00029 0.00127
Cl19 0.00444 0.00182 0.00076
Cl20 -0.00293 0.00204 -0.00158
Cl21 -0.00136 0.00238 0.00445
Cl22 -0.00217 0.00090 -0.00045
Cl23 0.00024 -0.00076 -0.00237
Cl24 -0.00037 -0.00176 0.00493
Cl25 0.00039 0.00015 0.00138
Cl26 -0.00123 0.00017 0.00042
Cl27 -0.00127 0.00549 0.00606
Cl28 -0.00897 -0.01560 -0.07699
Cl29 0.00271 -0.00059 0.00006
Cl30 -0.00215 0.00235 0.00123
Cl31 0.00075 -0.00129 0.00096
Cl32 -0.00183 0.00176 -0.00331
Cl33 -0.00129 -0.00131 0.00335
Cl34 -0.00112 0.00125 -0.00022
Cl35 0.00572 -0.00004 -0.00197
Cl36 -0.00166 0.00066 0.00269
K1 -0.00026 0.00023 0.00094
K2 0.00160 -0.00025 0.00034
K3 0.00072 -0.00131 -0.00040
K4 0.00009 -0.00060 -0.00050
V1 0.00127 0.00067 -0.00163
V2 -0.00286 0.01655 0.01463
V3 0.00130 -0.00094 0.00109
V4 -0.00061 -0.00023 0.00027
V5 0.01453 -0.00438 0.03541
V6 -0.00185 -0.00065 0.00362
V7 0.00089 0.00037 -0.00362
V8 -0.00168 -0.00032 -0.00282
V9 0.00099 -0.00165 -0.00176
V10 -0.00336 -0.00148 0.01187
V11 0.00136 -0.00163 -0.00062
V12 -0.00106 0.00002 -0.00256
Rb1 -0.00087 0.00070 0.00048
Rb2 0.00063 -0.00025 -0.00003
Rb3 -0.00022 0.00042 -0.00129
Rb4 0.00166 -0.00062 -0.00001
Tl1 0.00471 -0.00185 -0.00226
Tl2 0.00275 0.00013 0.00079
Tl3 -0.00205 0.00142 0.00116
Tl4 0.00270 -0.00260 -0.00005

Cl28 moved by -0.00156 -0.00348 -0.01451
Cl1 -0.00127 0.00096 -0.00056
Cl2 -0.00024 0.00093 -0.00057
Cl3 -0.00011 0.00031 -0.00067
Cl4 -0.00109 0.00003 0.00161
Cl5 0.00156 -0.00103 -0.00100
Cl6 -0.00094 0.00114 0.00066
Cl7 0.00166 0.00058 0.00293
Cl8 0.00262 -0.00088 -0.00286
Cl9 0.00124 0.00029 0.00121
Cl10 -0.00144 -0.00051 -0.00305
Cl11 -0.00022 0.00487 -0.00147
Cl12 -0.00034 0.00214 0.00262
Cl13 0.00001 -0.00032 -0.00031
Cl14 0.00100 -0.00029 0.00056
Cl15 0.00130 0.00514 -0.00372
Cl16 -0.00042 -0.00147 0.00192
Cl17 0.00088 0.00021 -0.00019
Cl18 -0.00195 -0.00007 0.00021
Cl19 -0.00215 -0.00029 0.00054
Cl20 -0.00218 -0.00114 0.00068
Cl21 0.00123 -0.00254 -0.00226
Cl22 -0.00188 0.00109 -0.00149
Cl23 0.00033 -0.00119 -0.00140
Cl24 -0.00438 0.00090 -0.00117
Cl25 0.00057 0.00004 0.00044
Cl26 -0.00102 -0.00004 -0.00039
Cl27 -0.00368 -0.00583 -0.00675
Cl28 0.00806 0.01579 0.08011
Cl29 0.00230 -0.00071 -0.00096
Cl30 -0.00221 0.00240 0.00026
Cl31 0.00045 -0.00171 0.00164
Cl32 -0.00194 0.00216 0.00010
Cl33 0.00205 0.00017 -0.00066
Cl34 -0.00092 0.00109 -0.00153
Cl35 -0.00511 -0.00223 -0.00326
Cl36 -0.00217 0.00041 0.00208
K1 0.00018 -0.00042 -0.00082
K2 0.00078 -0.00049 -0.00131
K3 0.00122 -0.00026 0.00036
K4 0.00009 -0.00063 0.00044
V1 0.00090 -0.00051 -0.00356
V2 0.00462 -0.01675 -0.01375
V3 0.00122 -0.00114 0.00275
V4 -0.00058 -0.00037 0.00124
V5 -0.01223 0.00234 -0.03841
V6 -0.00085 0.00052 0.00176
V7 0.00078 0.00025 -0.00217
V8 -0.00258 0.00006 -0.00006
V9 0.00301 0.00066 -0.00284
V10 0.00563 0.00053 -0.00945
V11 0.00124 -0.00118 0.00109
V12 -0.00144 0.00018 -0.00044
Rb1 -0.00044 0.00026 0.00071
Rb2 0.00039 0.00021 -0.00141
Rb3 -0.00019 0.00077 0.00078
Rb4 0.00089 -0.00029 -0.00204
Tl1 0.00410 -0.00221 0.00004
Tl2 0.00369 -0.00006 0.00152
Tl3 -0.00224 0.00026 0.00149
Tl4 0.00225 -0.00213 0.00074

Cl29 moved by 0.01500 0.00007 0.00000
Cl1 -0.00228 0.00026 -0.00008
Cl2 0.00067 -0.00247 -0.00098
Cl3 -0.00011 0.00055 -0.00091
Cl4 -0.00081 0.00062 0.00096
Cl5 0.00158 0.00159 -0.00131
Cl6 -0.00078 0.00069 0.00091
Cl7 0.00173 -0.00097 0.00166
Cl8 -0.00224 0.00030 -0.00190
Cl9 0.00130 0.00013 0.00120
Cl10 -0.00255 0.00086 -0.00389
Cl11 0.00133 0.00152 -0.00189
Cl12 -0.00025 0.00194 0.00304
Cl13 0.00209 0.00187 0.00107
Cl14 0.00118 -0.00005 0.00080
Cl15 -0.00176 0.00139 0.00026
Cl16 0.00030 -0.00011 0.00113
Cl17 0.00073 0.00244 -0.00039
Cl18 0.00016 -0.00361 0.00095
Cl19 0.00121 0.00075 0.00073
Cl20 -0.00263 0.00045 -0.00035
Cl21 0.00104 -0.00054 0.00118
Cl22 -0.00209 0.00125 -0.00096
Cl23 0.00014 -0.00092 -0.00190
Cl24 -0.00217 -0.00072 0.00184
Cl25 0.00954 -0.00525 0.00595
Cl26 0.00660 0.00149 -0.00229
Cl27 -0.00251 -0.00011 -0.00026
Cl28 -0.00097 0.00006 0.00067
Cl29 -0.07078 -0.00359 -0.01775
Cl30 0.00542 0.00381 0.00117
Cl31 0.00064 -0.00150 0.00140
Cl32 -0.00192 0.00201 -0.00149
Cl33 0.00089 -0.00060 0.00120
Cl34 -0.00193 0.00195 0.00170
Cl35 -0.00014 -0.00114 -0.00233
Cl36 -0.00150 0.00059 0.00243
K1 0.00000 -0.00011 0.00007
K2 0.00239 0.00039 0.00048
K3 0.00174 0.00001 -0.00035
K4 -0.00062 -0.00087 0.00029
V1 0.00099 0.00007 -0.00284
V2 0.00081 0.00010 0.00025
V3 0.01293 -0.01014 0.00637
V4 -0.00075 0.00074 0.00033
V5 0.00176 -0.00126 -0.00042
V6 -0.00128 -0.00006 0.00266
V7 0.00073 -0.00113 -0.00260
V8 -0.00492 0.00029 -0.00166
V9 0.00193 -0.00047 -0.00236
V10 0.00121 -0.00045 0.00081
V11 0.03622 0.01104 0.01133
V12 -0.00356 0.00066 -0.00098
Rb1 -0.00058 0.00041 0.00057
Rb2 0.00045 0.00002 -0.00078
Rb3 0.00212 0.00011 -0.00272
Rb4 0.00113 -0.00041 -0.00076
Tl1 0.00495 -0.00214 -0.00103
Tl2 0.00284 -0.00009 0.00063
Tl3 -0.00232 0.00041 0.00146
Tl4 0.00268 -0.00208 -0.00040

Cl29 moved by -0.01500 -0.00007 0.00000
Cl1 -0.00028 0.00151 -0.00023
Cl2 -0.00138 0.00407 0.00054
Cl3 -0.00020 0.00053 -0.00095
Cl4 -0.00085 0.00059 0.00090
Cl5 0.00173 -0.00412 0.00014
Cl6 -0.00100 0.00099 0.00133
Cl7 0.00178 -0.00092 0.00154
Cl8 -0.00209 0.00023 -0.00225
Cl9 0.00107 0.00053 0.00121
Cl10 -0.00057 -0.00151 -0.00094
Cl11 0.00142 0.00100 -0.00228
Cl12 -0.00048 0.00222 0.00250
Cl13 -0.00219 -0.00227 -0.00054
Cl14 0.00063 -0.00022 0.00098
Cl15 -0.00172 0.00134 -0.00003
Cl16 0.00030 -0.00004 0.00088
Cl17 0.00098 -0.00204 0.00081
Cl18 -0.00361 0.00390 0.00053
Cl19 0.00108 0.00078 0.00056
Cl20 -0.00249 0.00046 -0.00057
Cl21 -0.00113 0.00029 0.00089
Cl22 -0.00197 0.00075 -0.00099
Cl23 0.00043 -0.00104 -0.00186
Cl24 -0.00256 -0.00017 0.00195
Cl25 -0.00837 0.00533 -0.00396
Cl26 -0.00866 -0.00129 0.00225
Cl27 -0.00240 -0.00009 -0.00023
Cl28 -0.00102 0.00008 0.00025
Cl29 0.07387 0.00114 0.01569
Cl30 -0.01007 0.00088 0.00031
Cl31 0.00056 -0.00150 0.00120
Cl32 -0.00183 0.00192 -0.00172
Cl33 -0.00009 -0.00053 0.00145
Cl34 -0.00015 0.00037 -0.00349
Cl35 0.00065 -0.00115 -0.00288
Cl36 -0.00233 0.00049 0.00234
K1 -0.00009 -0.00008 0.00004
K2 -0.00011 -0.00115 -0.00175
K3 0.00019 -0.00159 0.00034
K4 0.00080 -0.00036 -0.00035
V1 0.00117 0.00008 -0.00236
V2 0.00077 0.00024 0.00063
V3 -0.01050 0.00806 -0.00247
V4 -0.00044 -0.00136 0.00118
V5 0.00180 -0.00138 -0.00014
V6 -0.00141 -0.00007 0.00272
V7 0.00094 0.00173 -0.00318
V8 0.00065 -0.00057 -0.00120
V9 0.00207 -0.00051 -0.00224
V10 0.00118 -0.00047 0.00146
V11 -0.03154 -0.01263 -0.00986
V12 0.00109 -0.00044 -0.00200
Rb1 -0.00073 0.00055 0.00063
Rb2 0.00057 -0.00005 -0.00066
Rb3 -0.00262 0.00114 0.00234
Rb4 0.00141 -0.00049 -0.00130
Tl1 0.00385 -0.00191 -0.00119
Tl2 0.00360 0.00016 0.00170
Tl3 -0.00197 0.00126 0.00119
Tl4 0.00228 -0.00265 0.00111

Cl29 moved by 0.00596 0.01376 0.00000
Cl1 -0.00226 0.00414 -0.00096
Cl2 -0.00394 0.00487 0.00172
Cl3 -0.00004 0.00061 -0.00112
Cl4 -0.00081 0.00065 0.00094
Cl5 0.00362 0.00399 -0.00070
Cl6 -0.00103 0.00132 0.00091
Cl7 0.00174 -0.00090 0.00157
Cl8 -0.00223 0.00010 -0.00200
Cl9 0.00094 0.00098 0.00132
Cl10 -0.00126 0.00073 -0.00742
Cl11 0.00152 0.00151 -0.00176
Cl12 -0.00045 0.00228 0.00280
Cl13 0.00266 0.00101 0.00118
Cl14 0.00098 0.00059 0.00081
Cl15 -0.00176 0.00145 0.00029
Cl16 0.00028 -0.00003 0.00085
Cl17 0.00343 0.00559 0.00042
Cl18 -0.00434 0.00418 0.00051
Cl19 0.00121 0.00065 0.00075
Cl20 -0.00256 0.00049 -0.00050
Cl21 0.00021 -0.00047 0.00081
Cl22 -0.00174 0.00164 -0.00100
Cl23 0.00034 -0.00063 -0.00215
Cl24 -0.00227 -0.00038 0.00196
Cl25 -0.00087 -0.00317 0.00079
Cl26 0.00424 -0.00028 -0.00184
Cl27 -0.00248 -0.00026 -0.00022
Cl28 -0.00098 -0.00003 0.00062
Cl29 -0.02918 -0.07100 -0.00056
Cl30 0.00226 0.00215 0.00117
Cl31 0.00061 -0.00145 0.00130
Cl32 -0.00188 0.00208 -0.00155
Cl33 0.00046 -0.00064 0.00149
Cl34 -0.00039 0.00225 0.00393
Cl35 0.00012 -0.00156 -0.00253
Cl36 -0.00194 0.00030 0.00239
K1 0.00006 -0.00008 -0.00041
K2 0.00273 0.00207 0.00110
K3 0.00146 0.00218 -0.00205
K4 -0.00067 -0.00089 0.00046
V1 0.00104 -0.00015 -0.00250
V2 0.00074 0.00024 0.00020
V3 -0.00170 0.02701 -0.00514
V4 -0.00010 -0.00302 0.00092
V5 0.00176 -0.00119 -0.00048
V6 -0.00130 -0.00025 0.00301
V7 -0.00047 -0.00307 -0.00296
V8 -0.00310 0.00046 -0.00128
V9 0.00195 -0.00036 -0.00224
V10 0.00120 -0.00036 0.00099
V11 0.02593 0.01678 0.00808
V12 -0.00101 0.00162 -0.00183
Rb1 -0.00052 0.00005 0.00108
Rb2 0.00050 -0.00021 -0.00066
Rb3 0.00000 0.00191 -0.00029
Rb4 0.00118 -0.00026 -0.00070
Tl1 0.00509 -0.00330 -0.00170
Tl2 0.00263 -0.00011 0.00046
Tl3 -0.00247 -0.00038 0.00126
Tl4 0.00291 -0.00149 0.00043

Cl29 moved by -0.00596 -0.01376 0.00000
Cl1 -0.00027 -0.00241 0.00066
Cl2 0.00330 -0.00327 -0.00217
Cl3 -0.00026 0.00047 -0.00074
Cl4 -0.00085 0.00056 0.00091
Cl5 -0.00034 -0.00663 -0.00047
Cl6 -0.00075 0.00036 0.00134
Cl7 0.00177 -0.00099 0.00163
Cl8 -0.00211 0.00043 -0.00214
Cl9 0.00144 -0.00034 0.00109
Cl10 -0.00188 -0.00139 0.00264
Cl11 0.00124 0.00101 -0.00241
Cl12 -0.00028 0.00188 0.00273
Cl13 -0.00273 -0.00146 -0.00065
Cl14 0.00084 -0.00087 0.00096
Cl15 -0.00171 0.00128 -0.00005
Cl16 0.00032 -0.00011 0.00115
Cl17 -0.00163 -0.00507 0.00002
Cl18 0.00086 -0.00392 0.00097
Cl19 0.00108 0.00088 0.00055
Cl20 -0.00255 0.00042 -0.00041
Cl21 -0.00029 0.00021 0.00127
Cl22 -0.00232 0.00036 -0.00094
Cl23 0.00023 -0.00132 -0.00161
Cl24 -0.00244 -0.00051 0.00183
Cl25 0.00170 0.00342 0.00097
Cl26 -0.00645 0.00039 0.00184
Cl27 -0.00244 0.00007 -0.00027
Cl28 -0.00101 0.00017 0.00029
Cl29 0.03195 0.07068 -0.00155
Cl30 -0.00668 0.00261 0.00032
Cl31 0.00059 -0.00155 0.00129
Cl32 -0.00187 0.00184 -0.00165
Cl33 0.00035 -0.00049 0.00117
Cl34 -0.00165 0.00008 -0.00567
Cl35 0.00038 -0.00073 -0.00267
Cl36 -0.00188 0.00078 0.00237
K1 -0.00015 -0.00011 0.00052
K2 -0.00050 -0.00286 -0.00244
K3 0.00047 -0.00361 0.00186
K4 0.00086 -0.00036 -0.00051
V1 0.00111 0.00030 -0.00270
V2 0.00084 0.00009 0.00068
V3 0.00480 -0.03103 0.00977
V4 -0.00109 0.00242 0.00060
V5 0.00179 -0.00145 -0.00007
V6 -0.00140 0.00013 0.00237
V7 0.00213 0.00369 -0.00283
V8 -0.00119 -0.00070 -0.00157
V9 0.00206 -0.00063 -0.00235
V10 0.00120 -0.00056 0.00128
V11 -0.02151 -0.01872 -0.00682
V12 -0.00149 -0.00143 -0.00118
Rb1 -0.00079 0.00092 0.00011
Rb2 0.00052 0.00018 -0.00078
Rb3 -0.00041 -0.00071 -0.00023
Rb4 0.00136 -0.00065 -0.00137
Tl1 0.00372 -0.00075 -0.00052
Tl2 0.00381 0.00018 0.00188
Tl3 -0.00182 0.00204 0.00139
Tl4 0.00205 -0.00324 0.00029

Cl29 moved by 0.00156 0.00348 0.01451
Cl1 -0.00135 0.00056 -0.00168
Cl2 -0.00306 0.00560 -0.00041
Cl3 -0.00017 0.00044 -0.00062
Cl4 -0.00077 0.00058 0.00121
Cl5 0.00150 0.00045 -0.00158
Cl6 -0.00108 0.00096 0.00049
Cl7 0.00171 -0.00093 0.00190
Cl8 -0.00226 0.00051 -0.00150
Cl9 0.00119 0.00031 0.00120
Cl10 -0.00165 -0.00395 0.00084
Cl11 0.00147 0.00159 -0.00156
Cl12 -0.00021 0.00195 0.00309
Cl13 0.00160 0.00069 -0.00087
Cl14 0.00108 -0.00009 0.00053
Cl15 -0.00166 0.00142 0.00056
Cl16 0.00036 -0.00023 0.00144
Cl17 0.00080 0.00175 -0.00073
Cl18 -0.00202 0.00042 -0.00019
Cl19 0.00116 0.00080 0.00107
Cl20 -0.00271 0.00042 -0.00004
Cl21 0.00077 -0.00064 0.00110
Cl22 -0.00199 0.00113 -0.00120
Cl23 0.00014 -0.00115 -0.00150
Cl24 -0.00217 -0.00020 0.00223
Cl25 0.00624 -0.00333 0.00216
Cl26 -0.00364 -0.00123 -0.00118
Cl27 -0.00244 -0.00009 0.00020
Cl28 -0.00083 0.00013 0.00097
Cl29 -0.02192 -0.01123 -0.04579
Cl30 -0.00039 0.00265 -0.00006
Cl31 0.00062 -0.00155 0.00168
Cl32 -0.00205 0.00197 -0.00109
Cl33 0.00067 -0.00044 0.00122
Cl34 0.00185 0.00413 0.00468
Cl35 -0.00002 -0.00112 -0.00042
Cl36 -0.00196 0.00041 0.00280
K1 0.00015 -0.00033 -0.00048
K2 0.00299 0.00135 0.00287
K3 0.00131 -0.00204 0.00278
K4 0.00006 -0.00046 0.00037
V1 0.00098 0.00017 -0.00320
V2 0.00065 0.00005 -0.00037
V3 0.00449 -0.00371 0.01303
V4 -0.00061 -0.00120 0.00185
V5 0.00164 -0.00138 -0.00104
V6 -0.00130 0.00011 0.00210
V7 0.00069 -0.00063 -0.00217
V8 -0.00276 0.00075 0.00010
V9 0.00197 -0.00041 -0.00292
V10 0.00079 -0.00030 -0.00023
V11 0.01805 0.00721 0.01519
V12 -0.00118 0.00020 0.00005
Rb1 -0.00072 0.00065 0.00031
Rb2 0.00045 0.00006 -0.00104
Rb3 -0.00307 0.00213 0.00505
Rb4 0.00140 -0.00041 -0.00142
Tl1 0.00483 -0.00284 -0.00086
Tl2 0.00257 -0.00025 0.00029
Tl3 -0.00219 0.00052 0.00160
Tl4 0.00200 -0.00192 -0.00080

Cl29 moved by -0.00156 -0.00348 -0.01451
Cl1 -0.00120 0.00121 0.00137
Cl2 0.00241 -0.00405 0.00000
Cl3 -0.00014 0.00064 -0.00124
Cl4 -0.00089 0.00063 0.00066
Cl5 0.00181 -0.00297 0.00042
Cl6 -0.00070 0.00072 0.00176
Cl7 0.00180 -0.00095 0.00129
Cl8 -0.00208 0.00001 -0.00266
Cl9 0.00118 0.00034 0.00122
Cl10 -0.00151 0.00321 -0.00559
Cl11 0.00129 0.00092 -0.00261
Cl12 -0.00051 0.00221 0.00244
Cl13 -0.00171 -0.00113 0.00137
Cl14 0.00073 -0.00017 0.00125
Cl15 -0.00182 0.00132 -0.00033
Cl16 0.00024 0.00009 0.00056
Cl17 0.00093 -0.00135 0.00116
Cl18 -0.00139 -0.00022 0.00167
Cl19 0.00113 0.00073 0.00022
Cl20 -0.00241 0.00049 -0.00087
Cl21 -0.00088 0.00039 0.00098
Cl22 -0.00206 0.00087 -0.00075
Cl23 0.00043 -0.00080 -0.00226
Cl24 -0.00255 -0.00069 0.00156
Cl25 -0.00525 0.00351 -0.00036
Cl26 0.00137 0.00136 0.00122
Cl27 -0.00248 -0.00011 -0.00069
Cl28 -0.00116 0.00001 -0.00006
Cl29 0.02644 0.00949 0.04473
Cl30 -0.00395 0.00212 0.00157
Cl31 0.00057 -0.00145 0.00092
Cl32 -0.00170 0.00195 -0.00211
Cl33 0.00013 -0.00069 0.00144
Cl34 -0.00381 -0.00170 -0.00631
Cl35 0.00053 -0.00117 -0.00485
Cl36 -0.00187 0.00066 0.00196
K1 -0.00024 0.00015 0.00059
K2 -0.00087 -0.00223 -0.00432
K3 0.00063 0.00058 -0.00290
K4 0.00013 -0.00078 -0.00042
V1 0.00118 -0.00003 -0.00198
V2 0.00093 0.00029 0.00126
V3 -0.00202 0.00173 -0.00926
V4 -0.00057 0.00061 -0.00036
V5 0.00192 -0.00126 0.00048
V6 -0.00140 -0.00024 0.00328
V7 0.00097 0.00124 -0.00361
V8 -0.00150 -0.00101 -0.00297
V9 0.00203 -0.00057 -0.00167
V10 0.00161 -0.00062 0.00252
V11 -0.01465 -0.00961 -0.01451
V12 -0.00132 -0.00001 -0.00306
Rb1 -0.00059 0.00032 0.00089
Rb2 0.00057 -0.00009 -0.00040
Rb3 0.00243 -0.00084 -0.00533
Rb4 0.00113 -0.00050 -0.00064
Tl1 0.00398 -0.00122 -0.00135
Tl2 0.00387 0.00032 0.00205
Tl3 -0.00211 0.00115 0.00104
Tl4 0.00295 -0.00281 0.00153

Cl30 moved by 0.01500 0.00007 0.00000
Cl1 -0.00098 0.00096 -0.00025
Cl2 0.00184 0.00293 0.00050
Cl3 -0.00015 0.00052 -0.00082
Cl4 -0.00085 0.00063 0.00109
Cl5 0.00384 -0.00563 -0.00030
Cl6 -0.00101 0.00307 0.00047
Cl7 0.00173 -0.00092 0.00165
Cl8 -0.00215 0.00025 -0.00203
Cl9 0.00113 0.00061 0.00124
Cl10 -0.00060 -0.00066 -0.00231
Cl11 0.00148 0.00106 -0.00204
Cl12 -0.00048 0.00213 0.00273
Cl13 0.00088 -0.00316 -0.00042
Cl14 -0.00007 -0.00079 0.00097
Cl15 -0.00172 0.00138 0.00015
Cl16 0.00036 -0.00006 0.00102
Cl17 0.00098 0.00005 0.00000
Cl18 -0.00186 0.00264 0.00009
Cl19 0.00109 0.00077 0.00081
Cl20 -0.00257 0.00045 -0.00041
Cl21 -0.00111 0.00133 -0.00067
Cl22 -0.00192 0.00082 -0.00097
Cl23 0.00039 -0.00109 -0.00158
Cl24 -0.00248 -0.00013 0.00213
Cl25 0.00777 0.00131 -0.00143
Cl26 0.00810 -0.00547 0.00487
Cl27 -0.00242 -0.00013 0.00003
Cl28 -0.00103 0.00004 0.00050
Cl29 0.01039 0.00090 0.00020
Cl30 -0.07651 -0.00178 -0.01899
Cl31 0.00057 -0.00149 0.00136
Cl32 -0.00187 0.00198 -0.00152
Cl33 -0.00077 0.00037 0.00377
Cl34 -0.00047 0.00112 -0.00104
Cl35 0.00070 -0.00113 -0.00253
Cl36 -0.00228 0.00054 0.00255
K1 -0.00025 -0.00021 -0.00034
K2 0.00287 -0.00052 -0.00213
K3 0.00025 -0.00104 0.00029
K4 0.00088 0.00010 -0.00038
V1 0.00112 0.00006 -0.00261
V2 0.00077 0.00024 0.00025
V3 -0.00150 -0.00063 0.00169
V4 -0.00072 -0.00170 0.00104
V5 0.00178 -0.00138 -0.00050
V6 -0.00144 -0.00010 0.00245
V7 0.00069 0.00143 -0.00332
V8 0.00970 -0.00912 0.00266
V9 0.00204 -0.00046 -0.00257
V10 0.00115 -0.00043 0.00104
V11 -0.00106 -0.00087 0.00079
V12 0.03401 0.01233 0.00920
Rb1 -0.00070 0.00050 0.00055
Rb2 0.00060 -0.00011 -0.00077
Rb3 0.00218 0.00279 0.00302
Rb4 0.00147 -0.00026 -0.00159
Tl1 0.00422 -0.00249 -0.00092
Tl2 0.00327 0.00003 0.00119
Tl3 -0.00155 0.00066 0.00142
Tl4 0.00228 -0.00229 0.00073

Cl30 moved by -0.01500 -0.00007 0.00000
Cl1 -0.00157 0.00079 -0.00006
Cl2 -0.00255 -0.00136 -0.00094
Cl3 -0.00016 0.00056 -0.00104
Cl4 -0.00081 0.00058 0.00077
Cl5 -0.00051 0.00302 -0.00087
Cl6 -0.00074 -0.00138 0.00178
Cl7 0.00178 -0.00097 0.00155
Cl8 -0.00219 0.00028 -0.00212
Cl9 0.00125 0.00004 0.00117
Cl10 -0.00254 -0.00001 -0.00248
Cl11 0.00127 0.00145 -0.00213
Cl12 -0.00024 0.00203 0.00280
Cl13 -0.00097 0.00274 0.00094
Cl14 0.00189 0.00051 0.00081
Cl15 -0.00176 0.00135 0.00008
Cl16 0.00024 -0.00009 0.00099
Cl17 0.00076 0.00036 0.00043
Cl18 -0.00157 -0.00242 0.00139
Cl19 0.00120 0.00076 0.00048
Cl20 -0.00255 0.00046 -0.00050
Cl21 0.00099 -0.00159 0.00279
Cl22 -0.00213 0.00118 -0.00097
Cl23 0.00019 -0.00087 -0.00218
Cl24 -0.00225 -0.00076 0.00167
Cl25 -0.00699 -0.00118 0.00332
Cl26 -0.01057 0.00573 -0.00502
Cl27 -0.00250 -0.00006 -0.00052
Cl28 -0.00096 0.00010 0.00042
Cl29 -0.00510 -0.00213 -0.00110
Cl30 0.07423 0.00773 0.02162
Cl31 0.00063 -0.00151 0.00124
Cl32 -0.00189 0.00194 -0.00168
Cl33 0.00161 -0.00148 -0.00107
Cl34 -0.00157 0.00122 -0.00072
Cl35 -0.00019 -0.00116 -0.00269
Cl36 -0.00155 0.00053 0.00221
K1 0.00016 0.00002 0.00045
K2 -0.00047 -0.00023 0.00084
K3 0.00170 -0.00053 -0.00032
K4 -0.00068 -0.00132 0.00030
V1 0.00104 0.00008 -0.00258
V2 0.00081 0.00009 0.00063
V3 0.00402 -0.00143 0.00217
V4 -0.00047 0.00112 0.00048
V5 0.00178 -0.00127 -0.00006
V6 -0.00125 -0.00002 0.00293
V7 0.00098 -0.00079 -0.00247
V8 -0.01389 0.00887 -0.00556
V9 0.00197 -0.00052 -0.00202
V10 0.00125 -0.00050 0.00123
V11 0.00362 -0.00197 -0.00033
V12 -0.03873 -0.01343 -0.01321
Rb1 -0.00061 0.00047 0.00064
Rb2 0.00042 0.00008 -0.00068
Rb3 -0.00255 -0.00152 -0.00341
Rb4 0.00106 -0.00065 -0.00047
Tl1 0.00459 -0.00157 -0.00130
Tl2 0.00316 0.00005 0.00115
Tl3 -0.00274 0.00100 0.00123
Tl4 0.00267 -0.00243 -0.00003

Cl30 moved by 0.00596 0.01376 0.00000
Cl1 -0.00122 0.00160 -0.00026
Cl2 0.00241 0.00205 0.00059
Cl3 -0.00016 0.00058 -0.00109
Cl4 -0.00087 0.00071 0.00113
Cl5 -0.00128 0.00319 -0.00090
Cl6 0.00160 0.00612 0.00122
Cl7 0.00178 -0.00090 0.00149
Cl8 -0.00219 0.00011 -0.00203
Cl9 0.00150 0.00101 0.00121
Cl10 -0.00138 -0.00068 -0.00272
Cl11 0.00131 0.00135 -0.00189
Cl12 -0.00027 0.00235 0.00246
Cl13 -0.00341 0.00348 0.00224
Cl14 -0.00011 0.00313 0.00018
Cl15 -0.00173 0.00141 0.00012
Cl16 0.00043 0.00001 0.00080
Cl17 0.00076 0.00070 0.00001
Cl18 0.00013 0.00498 0.00074
Cl19 0.00111 0.00064 0.00082
Cl20 -0.00257 0.00052 -0.00050
Cl21 0.00048 0.00135 -0.00424
Cl22 -0.00225 0.00162 -0.00090
Cl23 0.00011 -0.00065 -0.00178
Cl24 -0.00231 -0.00016 0.00219
Cl25 0.00558 -0.00032 -0.00103
Cl26 -0.00251 -0.00322 -0.00009
Cl27 -0.00243 -0.00022 0.00000
Cl28 -0.00103 -0.00012 0.00049
Cl29 0.00695 -0.00086 0.00011
Cl30 -0.03500 -0.07060 -0.00151
Cl31 0.00061 -0.00143 0.00126
Cl32 -0.00187 0.00204 -0.00156
Cl33 0.00089 0.00082 0.00607
Cl34 -0.00081 0.00107 -0.00072
Cl35 0.00041 -0.00140 -0.00262
Cl36 -0.00206 0.00017 0.00237
K1 -0.00039 -0.00025 -0.00045
K2 0.00147 0.00110 -0.00066
K3 0.00017 -0.00109 0.00043
K4 0.00062 0.00203 -0.00177
V1 0.00110 -0.00012 -0.00227
V2 0.00080 0.00033 0.00019
V3 0.00035 -0.00040 0.00218
V4 -0.00187 -0.00363 0.00065
V5 0.00174 -0.00124 -0.00052
V6 -0.00139 -0.00033 0.00279
V7 0.00133 -0.00237 -0.00275
V8 -0.00550 0.02929 -0.00898
V9 0.00202 -0.00039 -0.00243
V10 0.00115 -0.00032 0.00116
V11 0.00151 0.00004 -0.00009
V12 0.02342 0.01829 0.00621
Rb1 -0.00064 0.00030 0.00069
Rb2 0.00066 -0.00049 -0.00024
Rb3 0.00293 0.00446 0.00415
Rb4 0.00155 0.00018 -0.00100
Tl1 0.00406 -0.00323 -0.00107
Tl2 0.00334 0.00007 0.00057
Tl3 -0.00139 -0.00063 0.00066
Tl4 0.00239 -0.00207 0.00085

Cl30 moved by -0.00596 -0.01376 0.00000
Cl1 -0.00134 0.00016 -0.00005
Cl2 -0.00314 -0.00043 -0.00103
Cl3 -0.00014 0.00050 -0.00077
Cl4 -0.00079 0.00049 0.00072
Cl5 0.00465 -0.00574 -0.00027
Cl6 -0.00345 -0.00455 0.00102
Cl7 0.00173 -0.00099 0.00170
Cl8 -0.00215 0.00042 -0.00211
Cl9 0.00089 -0.00037 0.00119
Cl10 -0.00177 0.00001 -0.00209
Cl11 0.00144 0.00118 -0.00228
Cl12 -0.00045 0.00181 0.00307
Cl13 0.00326 -0.00392 -0.00170
Cl14 0.00189 -0.00338 0.00159
Cl15 -0.00175 0.00132 0.00011
Cl16 0.00017 -0.00016 0.00121
Cl17 0.00098 -0.00029 0.00042
Cl18 -0.00353 -0.00466 0.00073
Cl19 0.00117 0.00089 0.00047
Cl20 -0.00255 0.00039 -0.00041
Cl21 -0.00057 -0.00162 0.00629
Cl22 -0.00181 0.00039 -0.00105
Cl23 0.00046 -0.00130 -0.00198
Cl24 -0.00241 -0.00073 0.00161
Cl25 -0.00465 0.00054 0.00288
Cl26 0.00039 0.00329 0.00017
Cl27 -0.00249 0.00002 -0.00048
Cl28 -0.00096 0.00026 0.00042
Cl29 -0.00189 -0.00044 -0.00101
Cl30 0.03292 0.07438 0.00414
Cl31 0.00059 -0.00157 0.00134
Cl32 -0.00188 0.00188 -0.00164
Cl33 -0.00008 -0.00194 -0.00343
Cl34 -0.00123 0.00127 -0.00104
Cl35 0.00009 -0.00089 -0.00259
Cl36 -0.00176 0.00090 0.00239
K1 0.00030 0.00006 0.00056
K2 0.00086 -0.00181 -0.00052
K3 0.00178 -0.00046 -0.00046
K4 -0.00043 -0.00338 0.00187
V1 0.00105 0.00027 -0.00293
V2 0.00078 0.00001 0.00069
V3 0.00219 -0.00170 0.00166
V4 0.00069 0.00303 0.00086
V5 0.00182 -0.00140 -0.00004
V6 -0.00131 0.00020 0.00259
V7 0.00035 0.00299 -0.00304
V8 0.00065 -0.02759 0.00537
V9 0.00199 -0.00059 -0.00216
V10 0.00125 -0.00060 0.00111
V11 0.00109 -0.00285 0.00058
V12 -0.02784 -0.01899 -0.00999
Rb1 -0.00066 0.00067 0.00051
Rb2 0.00036 0.00046 -0.00120
Rb3 -0.00322 -0.00317 -0.00443
Rb4 0.00098 -0.00108 -0.00107
Tl1 0.00475 -0.00083 -0.00115
Tl2 0.00310 0.00001 0.00177
Tl3 -0.00291 0.00229 0.00199
Tl4 0.00257 -0.00265 -0.00014

Cl30 moved by 0.00156 0.00348 0.01451
Cl1 -0.00112 0.00093 -0.00054
Cl2 0.00136 0.00173 -0.00141
Cl3 -0.00010 0.00041 -0.00052
Cl4 -0.00078 0.00068 0.00140
Cl5 0.00122 -0.00074 -0.00164
Cl6 -0.00098 0.00236 0.00011
Cl7 0.00168 -0.00093 0.00196
Cl8 -0.00228 0.00035 -0.00167
Cl9 0.00124 0.00049 0.00101
Cl10 -0.00084 -0.00077 -0.00244
Cl11 0.00139 0.00143 -0.00168
Cl12 -0.00050 0.00194 0.00308
Cl13 -0.00257 0.00425 0.00013
Cl14 0.00083 -0.00045 -0.00064
Cl15 -0.00170 0.00135 0.00039
Cl16 0.00027 -0.00017 0.00135
Cl17 0.00070 0.00032 -0.00042
Cl18 -0.00192 0.00159 -0.00020
Cl19 0.00113 0.00091 0.00120
Cl20 -0.00266 0.00043 -0.00011
Cl21 -0.00025 -0.00431 0.00470
Cl22 -0.00197 0.00094 -0.00107
Cl23 0.00038 -0.00102 -0.00145
Cl24 -0.00238 -0.00006 0.00242
Cl25 -0.00213 -0.00119 -0.00026
Cl26 0.00467 -0.00346 0.00110
Cl27 -0.00232 -0.00007 0.00033
Cl28 -0.00100 0.00009 0.00094
Cl29 0.00405 -0.00043 -0.00124
Cl30 -0.03048 -0.01024 -0.04701
Cl31 0.00051 -0.00159 0.00171
Cl32 -0.00194 0.00203 -0.00123
Cl33 0.00329 0.00283 0.00690
Cl34 -0.00049 0.00126 -0.00101
Cl35 0.00028 -0.00127 -0.00213
Cl36 -0.00229 0.00066 0.00391
K1 -0.00042 -0.00030 -0.00056
K2 -0.00044 0.00068 0.00329
K3 0.00099 -0.00064 0.00033
K4 0.00034 -0.00208 0.00302
V1 0.00108 0.00025 -0.00317
V2 0.00075 0.00011 -0.00036
V3 0.00073 -0.00020 0.00349
V4 -0.00074 -0.00119 0.00147
V5 0.00162 -0.00143 -0.00110
V6 -0.00139 -0.00003 0.00207
V7 0.00082 -0.00060 -0.00177
V8 0.00083 -0.00200 0.00947
V9 0.00166 -0.00035 -0.00347
V10 0.00125 -0.00042 0.00044
V11 0.00139 -0.00129 0.00188
V12 0.01552 0.00872 0.01346
Rb1 -0.00070 0.00054 0.00035
Rb2 0.00042 0.00020 -0.00108
Rb3 0.00424 0.00497 0.00701
Rb4 0.00097 -0.00013 -0.00190
Tl1 0.00434 -0.00240 -0.00074
Tl2 0.00345 -0.00027 0.00049
Tl3 -0.00159 -0.00015 0.00150
Tl4 0.00263 -0.00229 -0.00010

Cl30 moved by -0.00156 -0.00348 -0.01451
Cl1 -0.00143 0.00082 0.00023
Cl2 -0.00206 -0.00011 0.00101
Cl3 -0.00021 0.00067 -0.00134
Cl4 -0.00087 0.00053 0.00046
Cl5 0.00207 -0.00176 0.00047
Cl6 -0.00079 -0.00066 0.00213
Cl7 0.00183 -0.00095 0.00124
Cl8 -0.00205 0.00018 -0.00247
Cl9 0.00114 0.00016 0.00140
Cl10 -0.00229 0.00010 -0.00237
Cl11 0.00136 0.00108 -0.00249
Cl12 -0.00023 0.00222 0.00245
Cl13 0.00242 -0.00464 0.00038
Cl14 0.00098 0.00017 0.00242
Cl15 -0.00177 0.00138 -0.00015
Cl16 0.00034 0.00002 0.00066
Cl17 0.00104 0.00009 0.00084
Cl18 -0.00152 -0.00138 0.00167
Cl19 0.00116 0.00062 0.00010
Cl20 -0.00246 0.00048 -0.00080
Cl21 0.00017 0.00415 -0.00268
Cl22 -0.00208 0.00106 -0.00088
Cl23 0.00019 -0.00093 -0.00230
Cl24 -0.00235 -0.00082 0.00138
Cl25 0.00311 0.00139 0.00207
Cl26 -0.00695 0.00362 -0.00106
Cl27 -0.00259 -0.00013 -0.00081
Cl28 -0.00098 0.00005 -0.00002
Cl29 0.00093 -0.00087 0.00032
Cl30 0.02653 0.01534 0.04849
Cl31 0.00069 -0.00142 0.00089
Cl32 -0.00182 0.00190 -0.00197
Cl33 -0.00260 -0.00407 -0.00440
Cl34 -0.00154 0.00108 -0.00075
Cl35 0.00023 -0.00102 -0.00308
Cl36 -0.00154 0.00042 0.00088
K1 0.00033 0.00011 0.00067
K2 0.00296 -0.00146 -0.00468
K3 0.00096 -0.00092 -0.00037
K4 -0.00015 0.00073 -0.00298
V1 0.00108 -0.00010 -0.00202
V2 0.00083 0.00022 0.00123
V3 0.00179 -0.00188 0.00038
V4 -0.00045 0.00060 0.00004
V5 0.00194 -0.00122 0.00054
V6 -0.00131 -0.00009 0.00330
V7 0.00084 0.00122 -0.00400
V8 -0.00505 0.00165 -0.01225
V9 0.00234 -0.00063 -0.00114
V10 0.00114 -0.00050 0.00183
V11 0.00120 -0.00151 -0.00138
V12 -0.01881 -0.00893 -0.01664
Rb1 -0.00061 0.00043 0.00085
Rb2 0.00060 -0.00023 -0.00037
Rb3 -0.00435 -0.00351 -0.00712
Rb4 0.00156 -0.00078 -0.00017
Tl1 0.00447 -0.00166 -0.00146
Tl2 0.00299 0.00034 0.00184
Tl3 -0.00270 0.00182 0.00114
Tl4 0.00233 -0.00244 0.00081

Cl31 moved by 0.01500 0.00007 0.00000
Cl1 -0.00124 0.00092 -0.00019
Cl2 -0.00036 0.00081 -0.00022
Cl3 0.00919 -0.00494 -0.00583
Cl4 0.00693 0.00205 0.00354
Cl5 0.00174 -0.00118 -0.00055
Cl6 -0.00096 0.00084 0.00113
Cl7 0.00159 0.00166 0.00226
Cl8 -0.00029 -0.00325 -0.00232
Cl9 0.00082 0.00032 0.00117
Cl10 -0.00036 0.00003 -0.00203
Cl11 0.00223 0.00097 -0.00202
Cl12 -0.00130 0.00307 0.00375
Cl13 -0.00011 -0.00020 0.00012
Cl14 0.00097 -0.00016 0.00062
Cl15 -0.00275 0.00070 -0.00006
Cl16 0.00131 -0.00336 0.00184
Cl17 0.00084 0.00009 0.00027
Cl18 -0.00172 0.00014 0.00069
Cl19 0.00102 0.00298 0.00118
Cl20 0.00448 0.00169 -0.00093
Cl21 -0.00022 0.00016 0.00087
Cl22 -0.00197 0.00089 -0.00132
Cl23 0.00087 -0.00109 -0.00160
Cl24 -0.00241 -0.00020 0.00174
Cl25 0.00025 0.00015 0.00143
Cl26 -0.00115 0.00007 0.00006
Cl27 -0.00011 0.00210 -0.00111
Cl28 -0.00075 0.00019 0.00057
Cl29 0.00254 -0.00066 -0.00043
Cl30 -0.00221 0.00240 0.00065
Cl31 -0.07511 -0.00692 0.02184
Cl32 -0.00176 0.00176 -0.00146
Cl33 0.00028 -0.00052 0.00152
Cl34 -0.00060 -0.00011 -0.00022
Cl35 0.00034 -0.00133 -0.00251
Cl36 -0.00334 0.00148 -0.00029
K1 0.00074 0.00052 0.00023
K2 0.00112 -0.00036 -0.00064
K3 0.00102 -0.00078 -0.00016
K4 0.00019 -0.00045 0.00056
V1 0.01275 -0.00858 -0.00664
V2 -0.00179 0.00040 0.00064
V3 0.00119 -0.00112 0.00181
V4 -0.00052 -0.00029 0.00084
V5 0.00166 -0.00271 -0.00044
V6 -0.00363 0.00059 0.00196
V7 0.00069 0.00029 -0.00263
V8 -0.00217 -0.00021 -0.00123
V9 0.03901 0.01302 -0.01399
V10 0.00105 0.00057 0.00154
V11 0.00145 -0.00130 0.00003
V12 -0.00105 0.00006 -0.00171
Rb1 -0.00136 0.00023 0.00048
Rb2 0.00270 0.00199 -0.00370
Rb3 -0.00055 0.00052 0.00017
Rb4 0.00112 -0.00082 -0.00122
Tl1 0.00441 -0.00199 -0.00096
Tl2 0.00400 -0.00004 0.00138
Tl3 -0.00232 0.00091 0.00078
Tl4 0.00364 -0.00204 0.00068

Cl31 moved by -0.01500 -0.00007 0.00000
Cl1 -0.00131 0.00084 -0.00012
Cl2 -0.00033 0.00081 -0.00021
Cl3 -0.00928 0.00590 0.00380
Cl4 -0.00841 -0.00078 -0.00160
Cl5 0.00156 -0.00133 -0.00062
Cl6 -0.00081 0.00084 0.00111
Cl7 0.00193 -0.00356 0.00093
Cl8 -0.00408 0.00385 -0.00183
Cl9 0.00156 0.00033 0.00123
Cl10 -0.00279 -0.00070 -0.00279
Cl11 0.00052 0.00155 -0.00214
Cl12 0.00060 0.00110 0.00182
Cl13 -0.00001 -0.00025 0.00040
Cl14 0.00084 -0.00011 0.00116
Cl15 -0.00074 0.00205 0.00029
Cl16 -0.00073 0.00319 0.00017
Cl17 0.00089 0.00032 0.00015
Cl18 -0.00170 0.00008 0.00079
Cl19 0.00124 -0.00146 0.00013
Cl20 -0.00988 -0.00084 0.00003
Cl21 0.00013 -0.00042 0.00121
Cl22 -0.00209 0.00111 -0.00062
Cl23 -0.00030 -0.00086 -0.00215
Cl24 -0.00231 -0.00069 0.00205
Cl25 0.00071 0.00004 0.00037
Cl26 -0.00110 0.00006 -0.00003
Cl27 -0.00478 -0.00225 0.00061
Cl28 -0.00124 -0.00004 0.00035
Cl29 0.00246 -0.00064 -0.00048
Cl30 -0.00215 0.00235 0.00084
Cl31 0.07421 0.00273 -0.01814
Cl32 -0.00199 0.00216 -0.00175
Cl33 0.00052 -0.00061 0.00114
Cl34 -0.00145 0.00246 -0.00155
Cl35 0.00017 -0.00096 -0.00271
Cl36 -0.00052 -0.00043 0.00510
K1 -0.00084 -0.00072 -0.00014
K2 0.00122 -0.00036 -0.00054
K3 0.00093 -0.00079 0.00013
K4 0.00000 -0.00078 -0.00062
V1 -0.01068 0.00871 0.00139
V2 0.00338 -0.00008 0.00023
V3 0.00133 -0.00096 0.00205
V4 -0.00067 -0.00031 0.00067
V5 0.00190 0.00005 -0.00012
V6 0.00097 -0.00069 0.00340
V7 0.00098 0.00032 -0.00315
V8 -0.00210 -0.00004 -0.00164
V9 -0.03279 -0.01269 0.00836
V10 0.00136 -0.00152 0.00073
V11 0.00115 -0.00151 0.00045
V12 -0.00146 0.00014 -0.00129
Rb1 0.00005 0.00074 0.00071
Rb2 -0.00172 -0.00209 0.00236
Rb3 0.00014 0.00067 -0.00068
Rb4 0.00141 -0.00009 -0.00084
Tl1 0.00441 -0.00207 -0.00126
Tl2 0.00244 0.00011 0.00095
Tl3 -0.00197 0.00076 0.00187
Tl4 0.00127 -0.00266 -0.00004

Cl31 moved by 0.00596 0.01376 0.00000
Cl1 -0.00119 0.00086 -0.00003
Cl2 -0.00037 0.00076 -0.00005
Cl3 -0.00156 -0.00273 -0.00078
Cl4 0.00457 0.00027 0.00301
Cl5 0.00169 -0.00131 -0.00054
Cl6 -0.00093 0.00073 0.00129
Cl7 0.00351 0.00407 0.00167
Cl8 -0.00481 0.00426 -0.00192
Cl9 0.00101 -0.00006 0.00127
Cl10 -0.00167 -0.00057 -0.00259
Cl11 0.00155 0.00094 -0.00177
Cl12 0.00015 0.00303 0.00758
Cl13 -0.00007 -0.00009 0.00004
Cl14 0.00096 -0.00020 0.00064
Cl15 -0.00272 0.00459 0.00092
Cl16 -0.00315 0.00388 -0.00100
Cl17 0.00079 0.00018 0.00032
Cl18 -0.00164 0.00019 0.00077
Cl19 0.00372 0.00599 0.00036
Cl20 0.00155 0.00018 -0.00085
Cl21 -0.00005 0.00017 0.00063
Cl22 -0.00219 0.00120 -0.00104
Cl23 0.00054 -0.00124 -0.00204
Cl24 -0.00206 0.00017 0.00184
Cl25 0.00043 0.00001 0.00092
Cl26 -0.00111 0.00015 -0.00003
Cl27 0.00041 0.00121 -0.00106
Cl28 -0.00092 0.00080 0.00054
Cl29 0.00252 -0.00060 -0.00050
Cl30 -0.00218 0.00245 0.00061
Cl31 -0.03431 -0.07226 0.00605
Cl32 -0.00201 0.00243 -0.00139
Cl33 0.00057 -0.00047 0.00172
Cl34 -0.00107 0.00114 -0.00083
Cl35 -0.00013 -0.00051 -0.00270
Cl36 -0.00192 0.00180 -0.00232
K1 0.00054 0.00215 0.00127
K2 0.00115 -0.00053 -0.00063
K3 0.00110 -0.00080 0.00039
K4 0.00035 -0.00002 -0.00007
V1 -0.00188 0.02761 0.00388
V2 -0.00018 0.00065 0.00020
V3 0.00122 -0.00093 0.00189
V4 -0.00053 -0.00018 0.00065
V5 0.00048 -0.00470 -0.00020
V6 -0.00105 0.00149 0.00292
V7 0.00073 0.00023 -0.00285
V8 -0.00229 -0.00024 -0.00103
V9 0.02882 0.01886 -0.01098
V10 0.00166 -0.00312 0.00100
V11 0.00139 -0.00142 0.00034
V12 -0.00118 0.00009 -0.00171
Rb1 -0.00136 0.00037 0.00011
Rb2 0.00323 0.00351 -0.00447
Rb3 -0.00054 0.00033 0.00023
Rb4 0.00100 -0.00138 -0.00104
Tl1 0.00467 -0.00272 -0.00176
Tl2 0.00408 -0.00120 0.00185
Tl3 -0.00224 0.00119 0.00080
Tl4 0.00293 -0.00069 0.00045

Cl31 moved by -0.00596 -0.01376 0.00000
Cl1 -0.00137 0.00091 -0.00028
Cl2 -0.00032 0.00086 -0.00038
Cl3 0.00112 0.00387 -0.00102
Cl4 -0.00619 0.00092 -0.00113
Cl5 0.00162 -0.00120 -0.00063
Cl6 -0.00086 0.00095 0.00095
Cl7 -0.00003 -0.00606 0.00151
Cl8 0.00042 -0.00369 -0.00222
Cl9 0.00137 0.00070 0.00113
Cl10 -0.00147 -0.00010 -0.00221
Cl11 0.00121 0.00157 -0.00240
Cl12 -0.00087 0.00113 -0.00207
Cl13 -0.00004 -0.00036 0.00048
Cl14 0.00086 -0.00007 0.00114
Cl15 -0.00073 -0.00189 -0.00070
Cl16 0.00378 -0.00404 0.00304
Cl17 0.00095 0.00023 0.00011
Cl18 -0.00179 0.00003 0.00071
Cl19 -0.00136 -0.00435 0.00092
Cl20 -0.00673 0.00074 -0.00006
Cl21 -0.00004 -0.00042 0.00146
Cl22 -0.00187 0.00080 -0.00091
Cl23 0.00002 -0.00071 -0.00172
Cl24 -0.00267 -0.00106 0.00194
Cl25 0.00053 0.00019 0.00091
Cl26 -0.00114 -0.00002 0.00005
Cl27 -0.00528 -0.00141 0.00056
Cl28 -0.00107 -0.00066 0.00038
Cl29 0.00248 -0.00069 -0.00039
Cl30 -0.00218 0.00230 0.00088
Cl31 0.03318 0.07020 -0.00229
Cl32 -0.00174 0.00149 -0.00180
Cl33 0.00023 -0.00066 0.00094
Cl34 -0.00097 0.00118 -0.00093
Cl35 0.00063 -0.00178 -0.00251
Cl36 -0.00191 -0.00073 0.00706
K1 -0.00064 -0.00224 -0.00103
K2 0.00118 -0.00018 -0.00055
K3 0.00085 -0.00077 -0.00043
K4 -0.00017 -0.00121 0.00002
V1 0.00462 -0.02937 -0.00982
V2 0.00175 -0.00031 0.00067
V3 0.00130 -0.00115 0.00196
V4 -0.00066 -0.00042 0.00087
V5 0.00307 0.00206 -0.00035
V6 -0.00164 -0.00162 0.00247
V7 0.00093 0.00038 -0.00293
V8 -0.00199 -0.00001 -0.00183
V9 -0.02291 -0.01893 0.00558
V10 0.00073 0.00220 0.00126
V11 0.00121 -0.00138 0.00014
V12 -0.00132 0.00011 -0.00130
Rb1 0.00006 0.00059 0.00109
Rb2 -0.00232 -0.00363 0.00323
Rb3 0.00012 0.00087 -0.00074
Rb4 0.00154 0.00047 -0.00103
Tl1 0.00414 -0.00133 -0.00045
Tl2 0.00236 0.00127 0.00049
Tl3 -0.00205 0.00047 0.00185
Tl4 0.00202 -0.00403 0.00026

Cl31 moved by 0.00156 0.00348 0.01451
Cl1 -0.00129 0.00102 0.00033
Cl2 -0.00043 0.00099 0.00040
Cl3 -0.00627 0.00217 0.00003
Cl4 0.00480 0.00184 0.00091
Cl5 0.00182 -0.00114 -0.00011
Cl6 -0.00078 0.00090 0.00175
Cl7 0.00277 -0.00006 0.00068
Cl8 -0.00331 0.00211 -0.00301
Cl9 0.00146 0.00014 0.00291
Cl10 -0.00080 0.00009 -0.00133
Cl11 0.00075 0.00153 -0.00189
Cl12 -0.00016 0.00602 0.00812
Cl13 -0.00013 -0.00032 0.00055
Cl14 0.00077 -0.00018 0.00143
Cl15 -0.00217 0.00323 -0.00105
Cl16 0.00129 -0.00300 -0.00008
Cl17 0.00084 0.00001 0.00074
Cl18 -0.00156 -0.00001 0.00126
Cl19 0.00255 0.00208 -0.00048
Cl20 -0.00223 0.00009 -0.00147
Cl21 0.00001 -0.00037 0.00149
Cl22 -0.00222 0.00116 -0.00066
Cl23 -0.00009 -0.00109 -0.00202
Cl24 -0.00230 -0.00031 0.00161
Cl25 0.00034 0.00016 0.00172
Cl26 -0.00122 0.00008 0.00035
Cl27 -0.00251 -0.00039 -0.00203
Cl28 -0.00115 0.00038 0.00013
Cl29 0.00260 -0.00068 -0.00009
Cl30 -0.00212 0.00233 0.00113
Cl31 0.01116 -0.02315 -0.04353
Cl32 -0.00171 0.00202 -0.00215
Cl33 0.00060 -0.00036 0.00196
Cl34 -0.00087 0.00006 0.00007
Cl35 0.00003 -0.00082 -0.00264
Cl36 -0.00430 -0.00209 0.00551
K1 0.00003 0.00182 0.00289
K2 0.00119 -0.00051 -0.00097
K3 0.00085 -0.00057 -0.00038
K4 0.00036 -0.00066 -0.00075
V1 -0.00358 0.01651 0.01178
V2 0.00085 -0.00049 0.00191
V3 0.00134 -0.00130 0.00087
V4 -0.00026 -0.00046 -0.00057
V5 0.00125 -0.00201 0.00057
V6 -0.00139 0.00070 0.00440
V7 0.00095 0.00027 -0.00360
V8 -0.00205 0.00003 -0.00209
V9 -0.00274 -0.00022 0.00892
V10 0.00141 -0.00085 0.00216
V11 0.00146 -0.00127 -0.00059
V12 -0.00113 -0.00013 -0.00247
Rb1 -0.00090 0.00015 0.00083
Rb2 -0.00192 -0.00204 0.00370
Rb3 -0.00022 0.00074 -0.00055
Rb4 0.00121 -0.00060 -0.00087
Tl1 0.00461 -0.00256 -0.00192
Tl2 0.00333 0.00032 0.00198
Tl3 -0.00235 0.00088 0.00041
Tl4 0.00353 -0.00220 0.00377

Cl31 moved by -0.00156 -0.00348 -0.01451
Cl1 -0.00127 0.00074 -0.00064
Cl2 -0.00026 0.00064 -0.00082
Cl3 0.00598 -0.00109 -0.00186
Cl4 -0.00637 -0.00061 0.00093
Cl5 0.00148 -0.00138 -0.00106
Cl6 -0.00099 0.00078 0.00050
Cl7 0.00075 -0.00181 0.00252
Cl8 -0.00103 -0.00160 -0.00116
Cl9 0.00093 0.00050 -0.00047
Cl10 -0.00236 -0.00077 -0.00347
Cl11 0.00199 0.00099 -0.00228
Cl12 -0.00057 -0.00201 -0.00274
Cl13 0.00002 -0.00012 -0.00003
Cl14 0.00104 -0.00009 0.00035
Cl15 -0.00131 -0.00049 0.00130
Cl16 -0.00069 0.00287 0.00207
Cl17 0.00090 0.00041 -0.00031
Cl18 -0.00187 0.00023 0.00022
Cl19 -0.00025 -0.00056 0.00176
Cl20 -0.00288 0.00082 0.00055
Cl21 -0.00010 0.00012 0.00060
Cl22 -0.00184 0.00084 -0.00128
Cl23 0.00065 -0.00086 -0.00174
Cl24 -0.00242 -0.00058 0.00219
Cl25 0.00062 0.00004 0.00010
Cl26 -0.00103 0.00005 -0.00032
Cl27 -0.00242 0.00018 0.00154
Cl28 -0.00084 -0.00024 0.00079
Cl29 0.00240 -0.00062 -0.00081
Cl30 -0.00224 0.00243 0.00036
Cl31 -0.00994 0.02084 0.04626
Cl32 -0.00205 0.00191 -0.00106
Cl33 0.00021 -0.00077 0.00070
Cl34 -0.00117 0.00229 -0.00184
Cl35 0.00046 -0.00146 -0.00258
Cl36 0.00053 0.00323 -0.00081
K1 -0.00014 -0.00178 -0.00254
K2 0.00115 -0.00021 -0.00021
K3 0.00109 -0.00099 0.00035
K4 -0.00018 -0.00057 0.00069
V1 0.00596 -0.01717 -0.01717
V2 0.00074 0.00082 -0.00101
V3 0.00119 -0.00078 0.00298
V4 -0.00093 -0.00013 0.00207
V5 0.00231 -0.00063 -0.00113
V6 -0.00128 -0.00083 0.00100
V7 0.00072 0.00034 -0.00219
V8 -0.00223 -0.00028 -0.00078
V9 0.00661 -0.00080 -0.01342
V10 0.00099 -0.00008 0.00011
V11 0.00114 -0.00154 0.00107
V12 -0.00138 0.00032 -0.00053
Rb1 -0.00040 0.00082 0.00035
Rb2 0.00283 0.00191 -0.00503
Rb3 -0.00019 0.00046 0.00003
Rb4 0.00133 -0.00031 -0.00118
Tl1 0.00420 -0.00150 -0.00030
Tl2 0.00310 -0.00024 0.00035
Tl3 -0.00195 0.00079 0.00223
Tl4 0.00127 -0.00245 -0.00324

Cl32 moved by 0.01500 0.00007 0.00000
Cl1 -0.00121 0.00086 -0.00044
Cl2 -0.00036 0.00086 -0.00039
Cl3 0.00083 -0.00252 -0.00011
Cl4 -0.00185 -0.00010 0.00083
Cl5 0.00164 -0.00121 -0.00066
Cl6 -0.00092 0.00080 0.00110
Cl7 0.00937 0.00048 0.00088
Cl8 -0.00246 0.00229 -0.00124
Cl9 0.00127 0.00018 0.00091
Cl10 -0.00167 -0.00005 -0.00262
Cl11 0.00142 0.00154 -0.00214
Cl12 0.00014 0.00201 0.00295
Cl13 -0.00002 -0.00025 0.00007
Cl14 0.00095 -0.00013 0.00082
Cl15 0.00532 0.00268 0.00260
Cl16 0.01002 -0.00568 -0.00377
Cl17 0.00080 0.00021 0.00016
Cl18 -0.00166 0.00014 0.00069
Cl19 0.00285 -0.00255 0.00019
Cl20 -0.00270 0.00318 0.00020
Cl21 0.00050 -0.00008 0.00093
Cl22 -0.00233 0.00101 -0.00108
Cl23 -0.00080 0.00022 -0.00053
Cl24 -0.00183 -0.00072 0.00197
Cl25 0.00048 0.00009 0.00087
Cl26 -0.00120 0.00004 0.00006
Cl27 -0.00222 0.00001 -0.00013
Cl28 0.00121 0.00222 -0.00024
Cl29 0.00246 -0.00063 -0.00063
Cl30 -0.00217 0.00238 0.00068
Cl31 0.00071 -0.00170 0.00151
Cl32 -0.07621 -0.00074 0.01554
Cl33 0.00054 -0.00081 0.00139
Cl34 -0.00151 0.00111 -0.00114
Cl35 -0.00080 -0.00030 -0.00515
Cl36 -0.00163 0.00018 0.00244
K1 0.00034 -0.00012 0.00001
K2 0.00091 -0.00050 -0.00018
K3 0.00114 -0.00056 0.00055
K4 0.00013 -0.00060 -0.00007
V1 -0.00128 0.00058 -0.00332
V2 0.00073 -0.00121 0.00012
V3 0.00120 -0.00112 0.00222
V4 -0.00074 -0.00033 0.00104
V5 -0.00078 -0.00092 -0.00005
V6 0.01080 -0.00966 -0.00164
V7 0.00088 0.00030 -0.00271
V8 -0.00225 -0.00009 -0.00127
V9 0.00182 0.00053 -0.00197
V10 0.03583 0.01152 -0.00947
V11 0.00137 -0.00136 0.00036
V12 -0.00118 0.00017 -0.00144
Rb1 0.00146 0.00237 -0.00220
Rb2 -0.00028 -0.00028 -0.00103
Rb3 -0.00024 0.00059 -0.00023
Rb4 0.00447 -0.00136 0.00270
Tl1 0.00430 -0.00200 -0.00153
Tl2 0.00413 0.00098 0.00203
Tl3 -0.00204 0.00068 0.00140
Tl4 0.00233 -0.00263 0.00013

Cl32 moved by -0.01500 -0.00007 0.00000
Cl1 -0.00135 0.00089 0.00013
Cl2 -0.00033 0.00076 -0.00004
Cl3 -0.00112 0.00363 -0.00175
Cl4 0.00021 0.00130 0.00103
Cl5 0.00166 -0.00130 -0.00051
Cl6 -0.00085 0.00088 0.00114
Cl7 -0.00558 -0.00231 0.00230
Cl8 -0.00185 -0.00175 -0.00292
Cl9 0.00111 0.00047 0.00150
Cl10 -0.00148 -0.00062 -0.00219
Cl11 0.00134 0.00098 -0.00202
Cl12 -0.00087 0.00215 0.00258
Cl13 -0.00010 -0.00020 0.00045
Cl14 0.00086 -0.00014 0.00096
Cl15 -0.00897 -0.00002 -0.00244
Cl16 -0.00965 0.00567 0.00595
Cl17 0.00094 0.00020 0.00027
Cl18 -0.00176 0.00008 0.00078
Cl19 -0.00054 0.00401 0.00110
Cl20 -0.00242 -0.00226 -0.00112
Cl21 -0.00058 -0.00017 0.00116
Cl22 -0.00172 0.00099 -0.00086
Cl23 0.00135 -0.00220 -0.00327
Cl24 -0.00289 -0.00017 0.00182
Cl25 0.00048 0.00011 0.00094
Cl26 -0.00105 0.00010 -0.00003
Cl27 -0.00270 -0.00021 -0.00036
Cl28 -0.00322 -0.00213 0.00117
Cl29 0.00254 -0.00067 -0.00027
Cl30 -0.00219 0.00238 0.00081
Cl31 0.00049 -0.00130 0.00109
Cl32 0.07448 0.00586 -0.01992
Cl33 0.00026 -0.00032 0.00127
Cl34 -0.00053 0.00122 -0.00062
Cl35 0.00134 -0.00196 -0.00010
Cl36 -0.00220 0.00090 0.00233
K1 -0.00042 -0.00007 0.00010
K2 0.00141 -0.00021 -0.00100
K3 0.00080 -0.00100 -0.00058
K4 0.00005 -0.00063 0.00002
V1 0.00339 -0.00045 -0.00186
V2 0.00085 0.00155 0.00076
V3 0.00132 -0.00096 0.00164
V4 -0.00045 -0.00027 0.00047
V5 0.00434 -0.00171 -0.00051
V6 -0.01340 0.00955 0.00706
V7 0.00079 0.00031 -0.00306
V8 -0.00203 -0.00017 -0.00159
V9 0.00218 -0.00149 -0.00262
V10 -0.03559 -0.01374 0.01273
V11 0.00123 -0.00145 0.00012
V12 -0.00133 0.00003 -0.00155
Rb1 -0.00273 -0.00135 0.00329
Rb2 0.00131 0.00024 -0.00043
Rb3 -0.00017 0.00061 -0.00028
Rb4 -0.00184 0.00040 -0.00459
Tl1 0.00450 -0.00206 -0.00068
Tl2 0.00233 -0.00088 0.00035
Tl3 -0.00226 0.00099 0.00125
Tl4 0.00263 -0.00209 0.00058

Cl32 moved by 0.00596 0.01376 0.00000
Cl1 -0.00125 0.00082 -0.00036
Cl2 -0.00037 0.00099 -0.00036
Cl3 -0.00358 0.00441 -0.00308
Cl4 -0.00189 0.00397 0.00169
Cl5 0.00177 -0.00117 -0.00048
Cl6 -0.00098 0.00084 0.00130
Cl7 0.00609 -0.00119 0.00098
Cl8 -0.00009 0.00475 -0.00184
Cl9 0.00110 0.00039 0.00139
Cl10 -0.00147 0.00004 -0.00274
Cl11 0.00166 0.00193 -0.00207
Cl12 -0.00026 0.00202 0.00249
Cl13 -0.00024 -0.00027 0.00112
Cl14 0.00099 -0.00020 0.00112
Cl15 0.00307 0.00106 0.00210
Cl16 -0.00097 -0.00341 0.00111
Cl17 0.00087 0.00002 0.00046
Cl18 -0.00170 0.00001 0.00085
Cl19 -0.00106 0.00430 0.00112
Cl20 -0.00052 0.00578 -0.00057
Cl21 0.00004 -0.00036 0.00113
Cl22 -0.00211 0.00042 -0.00104
Cl23 0.00051 0.00061 0.00357
Cl24 -0.00253 -0.00095 0.00196
Cl25 0.00050 0.00022 0.00091
Cl26 -0.00120 -0.00002 0.00013
Cl27 -0.00242 0.00061 -0.00027
Cl28 0.00172 0.00134 -0.00030
Cl29 0.00252 -0.00054 -0.00054
Cl30 -0.00216 0.00245 0.00076
Cl31 0.00046 -0.00103 0.00132
Cl32 -0.03330 -0.07095 0.00001
Cl33 0.00024 -0.00027 0.00128
Cl34 -0.00001 0.00158 -0.00012
Cl35 0.00087 -0.00013 -0.00719
Cl36 -0.00285 0.00222 0.00211
K1 0.00045 -0.00101 0.00039
K2 0.00078 -0.00066 -0.00017
K3 0.00125 -0.00008 -0.00017
K4 0.00023 -0.00072 0.00036
V1 0.00140 0.00142 -0.00221
V2 -0.00039 -0.00317 0.00050
V3 0.00110 -0.00122 0.00225
V4 -0.00065 -0.00039 0.00065
V5 0.00090 -0.00067 -0.00035
V6 -0.00539 0.03106 0.01044
V7 0.00085 0.00063 -0.00312
V8 -0.00201 -0.00005 -0.00179
V9 0.00262 -0.00315 -0.00197
V10 0.02621 0.01784 -0.00712
V11 0.00131 -0.00148 -0.00023
V12 -0.00116 0.00004 -0.00149
Rb1 0.00184 0.00365 -0.00286
Rb2 -0.00028 -0.00021 -0.00128
Rb3 -0.00016 0.00044 -0.00031
Rb4 0.00144 0.00075 -0.00113
Tl1 0.00429 -0.00158 -0.00159
Tl2 0.00381 0.00214 0.00208
Tl3 -0.00185 -0.00003 0.00048
Tl4 0.00197 -0.00381 0.00063

Cl32 moved by -0.00596 -0.01376 0.00000
Cl1 -0.00131 0.00094 0.00004
Cl2 -0.00031 0.00064 -0.00007
Cl3 0.00324 -0.00331 0.00120
Cl4 0.00020 -0.00273 0.00018
Cl5 0.00153 -0.00135 -0.00070
Cl6 -0.00080 0.00084 0.00095
Cl7 -0.00252 -0.00070 0.00221
Cl8 -0.00430 -0.00431 -0.00230
Cl9 0.00128 0.00025 0.00102
Cl10 -0.00168 -0.00071 -0.00206
Cl11 0.00109 0.00059 -0.00209
Cl12 -0.00046 0.00213 0.00305
Cl13 0.00013 -0.00018 -0.00061
Cl14 0.00083 -0.00008 0.00066
Cl15 -0.00658 0.00169 -0.00189
Cl16 0.00171 0.00321 0.00083
Cl17 0.00087 0.00039 -0.00004
Cl18 -0.00173 0.00021 0.00063
Cl19 0.00339 -0.00281 0.00017
Cl20 -0.00457 -0.00477 -0.00033
Cl21 -0.00013 0.00011 0.00095
Cl22 -0.00195 0.00159 -0.00091
Cl23 0.00005 -0.00258 -0.00730
Cl24 -0.00219 0.00006 0.00184
Cl25 0.00046 -0.00003 0.00092
Cl26 -0.00106 0.00015 -0.00011
Cl27 -0.00250 -0.00080 -0.00022
Cl28 -0.00376 -0.00119 0.00122
Cl29 0.00248 -0.00075 -0.00036
Cl30 -0.00220 0.00231 0.00073
Cl31 0.00074 -0.00197 0.00127
Cl32 0.03193 0.07382 -0.00438
Cl33 0.00056 -0.00085 0.00137
Cl34 -0.00204 0.00076 -0.00164
Cl35 -0.00036 -0.00214 0.00199
Cl36 -0.00097 -0.00115 0.00266
K1 -0.00054 0.00082 -0.00029
K2 0.00155 -0.00005 -0.00101
K3 0.00069 -0.00149 0.00014
K4 -0.00005 -0.00052 -0.00041
V1 0.00075 -0.00127 -0.00300
V2 0.00198 0.00349 0.00037
V3 0.00142 -0.00086 0.00160
V4 -0.00054 -0.00020 0.00087
V5 0.00267 -0.00198 -0.00020
V6 0.00206 -0.02915 -0.00431
V7 0.00082 -0.00001 -0.00266
V8 -0.00227 -0.00020 -0.00106
V9 0.00139 0.00217 -0.00262
V10 -0.02574 -0.01970 0.01017
V11 0.00130 -0.00133 0.00071
V12 -0.00135 0.00015 -0.00151
Rb1 -0.00304 -0.00260 0.00386
Rb2 0.00129 0.00019 -0.00017
Rb3 -0.00026 0.00076 -0.00020
Rb4 0.00109 -0.00166 -0.00095
Tl1 0.00452 -0.00248 -0.00063
Tl2 0.00264 -0.00215 0.00015
Tl3 -0.00244 0.00170 0.00217
Tl4 0.00298 -0.00092 0.00009

Cl32 moved by 0.00156 0.00348 0.01451
Cl1 -0.00139 0.00083 0.00029
Cl2 -0.00038 0.00076 0.00015
Cl3 0.00069 -0.00211 -0.00211
Cl4 -0.00133 0.00258 -0.00027
Cl5 0.00185 -0.00131 -0.00008
Cl6 -0.00092 0.00073 0.00164
Cl7 0.00226 -0.00128 0.00060
Cl8 -0.00093 0.00095 -0.00315
Cl9 0.00100 0.00046 0.00161
Cl10 -0.00151 -0.00044 -0.00201
Cl11 0.00142 0.00138 -0.00229
Cl12 -0.00069 0.00210 0.00246
Cl13 -0.00031 -0.00014 0.00159
Cl14 0.00091 -0.00010 0.00141
Cl15 0.00309 0.00255 0.00004
Cl16 -0.00619 0.00179 0.00194
Cl17 0.00100 0.00013 0.00084
Cl18 -0.00163 0.00010 0.00117
Cl19 0.00030 0.00202 -0.00008
Cl20 -0.00135 0.00158 -0.00148
Cl21 0.00000 -0.00001 0.00170
Cl22 -0.00193 0.00085 -0.00024
Cl23 0.00035 0.00409 0.00455
Cl24 -0.00290 -0.00048 0.00168
Cl25 0.00044 0.00020 0.00123
Cl26 -0.00115 0.00010 0.00062
Cl27 -0.00261 0.00014 -0.00068
Cl28 -0.00124 -0.00025 -0.00118
Cl29 0.00262 -0.00062 0.00002
Cl30 -0.00210 0.00241 0.00111
Cl31 0.00070 -0.00123 0.00071
Cl32 0.00672 -0.02180 -0.04882
Cl33 0.00030 -0.00064 0.00171
Cl34 0.00049 0.00164 0.00048
Cl35 -0.00242 -0.00375 0.00060
Cl36 -0.00316 0.00246 0.00219
K1 -0.00008 0.00010 0.00041
K2 0.00134 -0.00028 -0.00099
K3 0.00138 -0.00082 -0.00095
K4 0.00005 -0.00061 -0.00036
V1 0.00113 0.00046 -0.00075
V2 0.00035 -0.00057 0.00123
V3 0.00129 -0.00102 0.00128
V4 -0.00050 -0.00028 0.00004
V5 0.00182 -0.00167 0.00121
V6 -0.00622 0.01697 0.01709
V7 0.00100 0.00049 -0.00402
V8 -0.00196 -0.00033 -0.00256
V9 0.00247 -0.00092 -0.00069
V10 -0.00189 0.00052 0.01133
V11 0.00132 -0.00167 -0.00098
V12 -0.00120 0.00014 -0.00222
Rb1 -0.00334 -0.00188 0.00539
Rb2 0.00013 -0.00036 -0.00068
Rb3 -0.00011 0.00051 -0.00061
Rb4 0.00513 -0.00175 0.00516
Tl1 0.00419 -0.00178 -0.00179
Tl2 0.00342 0.00219 0.00423
Tl3 -0.00175 -0.00001 0.00030
Tl4 0.00206 -0.00310 0.00092

Cl32 moved by -0.00156 -0.00348 -0.01451
Cl1 -0.00117 0.00093 -0.00061
Cl2 -0.00031 0.00086 -0.00058
Cl3 -0.00099 0.00318 0.00027
Cl4 -0.00033 -0.00138 0.00212
Cl5 0.00145 -0.00121 -0.00110
Cl6 -0.00085 0.00095 0.00060
Cl7 0.00123 -0.00061 0.00261
Cl8 -0.00342 -0.00040 -0.00098
Cl9 0.00137 0.00019 0.00079
Cl10 -0.00163 -0.00023 -0.00280
Cl11 0.00134 0.00114 -0.00188
Cl12 -0.00003 0.00205 0.00308
Cl13 0.00020 -0.00031 -0.00109
Cl14 0.00090 -0.00017 0.00036
Cl15 -0.00665 0.00016 0.00021
Cl16 0.00677 -0.00193 0.00004
Cl17 0.00074 0.00029 -0.00042
Cl18 -0.00179 0.00012 0.00031
Cl19 0.00199 -0.00047 0.00139
Cl20 -0.00378 -0.00070 0.00057
Cl21 -0.00008 -0.00024 0.00037
Cl22 -0.00212 0.00115 -0.00172
Cl23 0.00023 -0.00589 -0.00815
Cl24 -0.00182 -0.00040 0.00212
Cl25 0.00052 -0.00001 0.00058
Cl26 -0.00110 0.00003 -0.00060
Cl27 -0.00230 -0.00033 0.00020
Cl28 -0.00073 0.00040 0.00210
Cl29 0.00238 -0.00068 -0.00093
Cl30 -0.00226 0.00235 0.00038
Cl31 0.00049 -0.00178 0.00189
Cl32 -0.01058 0.02503 0.04543
Cl33 0.00050 -0.00049 0.00095
Cl34 -0.00256 0.00069 -0.00226
Cl35 0.00288 0.00141 -0.00577
Cl36 -0.00063 -0.00143 0.00258
K1 -0.00001 -0.00029 -0.00030
K2 0.00099 -0.00044 -0.00018
K3 0.00057 -0.00074 0.00092
K4 0.00014 -0.00062 0.00030
V1 0.00101 -0.00030 -0.00447
V2 0.00123 0.00090 -0.00035
V3 0.00123 -0.00106 0.00258
V4 -0.00069 -0.00032 0.00148
V5 0.00173 -0.00097 -0.00179
V6 0.00330 -0.01627 -0.01154
V7 0.00066 0.00012 -0.00175
V8 -0.00232 0.00008 -0.00029
V9 0.00152 -0.00006 -0.00392
V10 0.00441 -0.00142 -0.00915
V11 0.00128 -0.00114 0.00148
V12 -0.00130 0.00006 -0.00077
Rb1 0.00216 0.00296 -0.00433
Rb2 0.00089 0.00033 -0.00077
Rb3 -0.00031 0.00069 0.00010
Rb4 -0.00234 0.00072 -0.00696
Tl1 0.00462 -0.00228 -0.00043
Tl2 0.00303 -0.00231 -0.00209
Tl3 -0.00254 0.00167 0.00236
Tl4 0.00290 -0.00161 -0.00022

Cl33 moved by 0.01500 0.00007 0.00000
Cl1 -0.00101 0.00118 -0.00037
Cl2 0.00525 0.00232 -0.00514
Cl3 -0.00027 0.00054 -0.00110
Cl4 -0.00091 -0.00006 -0.00002
Cl5 0.00245 -0.00113 -0.00023
Cl6 -0.00189 0.00210 0.00080
Cl7 0.00158 -0.00095 0.00167
Cl8 -0.00172 0.00018 -0.00207
Cl9 0.00053 0.00290 0.00102
Cl10 -0.00136 -0.00039 -0.00265
Cl11 0.00244 0.00110 -0.00252
Cl12 -0.00043 0.00216 0.00266
Cl13 -0.00013 -0.00041 0.00020
Cl14 0.00139 -0.00011 0.00111
Cl15 -0.00170 0.00147 -0.00004
Cl16 0.00024 -0.00011 0.00094
Cl17 0.00116 -0.00137 0.00165
Cl18 -0.00173 0.00035 0.00075
Cl19 0.00077 0.00078 0.00097
Cl20 -0.00240 0.00044 -0.00070
Cl21 -0.00006 0.00184 0.00126
Cl22 -0.00203 0.00100 -0.00085
Cl23 0.00119 -0.00303 -0.00383
Cl24 -0.00244 -0.00042 0.00180
Cl25 0.00041 -0.00057 -0.00149
Cl26 -0.00031 -0.00318 -0.00223
Cl27 -0.00254 -0.00010 -0.00043
Cl28 0.00040 0.00093 -0.00165
Cl29 0.00299 -0.00080 -0.00018
Cl30 -0.00337 0.00342 0.00368
Cl31 0.00047 -0.00126 0.00145
Cl32 -0.00173 0.00173 -0.00166
Cl33 -0.04492 0.00495 0.01834
Cl34 -0.00091 0.00103 -0.00096
Cl35 0.00161 -0.00160 -0.00248
Cl36 -0.00201 0.00055 0.00230
K1 0.00596 0.00197 0.00331
K2 0.00952 0.00205 0.00107
K3 0.00107 -0.00028 -0.00009
K4 0.00031 -0.00061 -0.00001
V1 0.00125 -0.00008 -0.00245
V2 0.00032 0.00046 0.00131
V3 -0.00010 -0.00079 0.00324
V4 -0.00068 -0.00208 0.00125
V5 0.00238 -0.00139 0.00021
V6 -0.00118 0.00014 0.00328
V7 0.00026 0.00040 -0.00335
V8 -0.00103 -0.00001 -0.00172
V9 0.00244 -0.00076 -0.00205
V10 0.00044 -0.00057 0.00085
V11 0.00055 -0.00031 0.00099
V12 0.01686 -0.00410 -0.02036
Rb1 -0.00070 0.00047 0.00071
Rb2 0.00017 -0.00015 -0.00063
Rb3 -0.00028 0.00060 -0.00026
Rb4 0.00283 -0.00387 0.00109
Tl1 0.00457 -0.00219 -0.00109
Tl2 0.00319 0.00013 0.00117
Tl3 0.00049 -0.00212 0.00271
Tl4 0.00237 -0.00234 0.00074

Cl33 moved by -0.01500 -0.00007 0.00000
Cl1 -0.00154 0.00058 0.00006
Cl2 -0.00608 -0.00072 0.00486
Cl3 -0.00004 0.00055 -0.00076
Cl4 -0.00075 0.00127 0.00187
Cl5 0.00086 -0.00140 -0.00093
Cl6 0.00011 -0.00039 0.00141
Cl7 0.00193 -0.00094 0.00152
Cl8 -0.00262 0.00035 -0.00209
Cl9 0.00185 -0.00226 0.00139
Cl10 -0.00179 -0.00027 -0.00216
Cl11 0.00031 0.00141 -0.00164
Cl12 -0.00029 0.00200 0.00286
Cl13 0.00002 -0.00005 0.00031
Cl14 0.00043 -0.00016 0.00067
Cl15 -0.00178 0.00126 0.00027
Cl16 0.00036 -0.00003 0.00106
Cl17 0.00058 0.00177 -0.00121
Cl18 -0.00170 -0.00013 0.00073
Cl19 0.00151 0.00075 0.00033
Cl20 -0.00272 0.00047 -0.00022
Cl21 -0.00004 -0.00209 0.00082
Cl22 -0.00203 0.00100 -0.00109
Cl23 -0.00061 0.00107 0.00006
Cl24 -0.00228 -0.00047 0.00199
Cl25 0.00057 0.00077 0.00331
Cl26 -0.00194 0.00332 0.00226
Cl27 -0.00238 -0.00009 -0.00006
Cl28 -0.00237 -0.00077 0.00252
Cl29 0.00201 -0.00049 -0.00071
Cl30 -0.00100 0.00133 -0.00219
Cl31 0.00072 -0.00174 0.00114
Cl32 -0.00202 0.00220 -0.00154
Cl33 0.04549 -0.00614 -0.01618
Cl34 -0.00113 0.00131 -0.00080
Cl35 -0.00110 -0.00068 -0.00275
Cl36 -0.00182 0.00053 0.00246
K1 -0.00640 -0.00233 -0.00348
K2 -0.00653 -0.00257 -0.00212
K3 0.00088 -0.00128 0.00005
K4 -0.00012 -0.00063 -0.00003
V1 0.00091 0.00023 -0.00274
V2 0.00126 -0.00013 -0.00042
V3 0.00261 -0.00130 0.00060
V4 -0.00053 0.00149 0.00026
V5 0.00119 -0.00125 -0.00077
V6 -0.00151 -0.00026 0.00210
V7 0.00140 0.00022 -0.00243
V8 -0.00324 -0.00022 -0.00114
V9 0.00156 -0.00023 -0.00254
V10 0.00196 -0.00036 0.00143
V11 0.00204 -0.00249 -0.00050
V12 -0.01940 0.00441 0.01794
Rb1 -0.00060 0.00050 0.00048
Rb2 0.00085 0.00012 -0.00082
Rb3 -0.00014 0.00060 -0.00025
Rb4 -0.00027 0.00300 -0.00318
Tl1 0.00424 -0.00187 -0.00112
Tl2 0.00325 -0.00005 0.00117
Tl3 -0.00475 0.00368 -0.00005
Tl4 0.00259 -0.00239 -0.00003

Cl33 moved by 0.00596 0.01376 0.00000
Cl1 -0.00112 0.00091 -0.00040
Cl2 0.00248 0.00046 -0.00317
Cl3 -0.00011 0.00062 -0.00083
Cl4 -0.00132 0.00148 0.00223
Cl5 0.00159 -0.00185 -0.00086
Cl6 -0.00038 0.00155 -0.00240
Cl7 0.00198 -0.00070 0.00132
Cl8 -0.00198 -0.00002 -0.00198
Cl9 0.00313 0.00496 0.00080
Cl10 -0.00154 -0.00047 -0.00250
Cl11 0.00148 0.00064 -0.00169
Cl12 -0.00034 0.00208 0.00268
Cl13 -0.00024 0.00017 0.00046
Cl14 0.00068 0.00054 0.00070
Cl15 -0.00171 0.00147 -0.00009
Cl16 0.00041 0.00020 0.00102
Cl17 0.00065 0.00157 -0.00085
Cl18 -0.00144 0.00084 0.00072
Cl19 0.00102 0.00038 0.00058
Cl20 -0.00267 0.00046 -0.00034
Cl21 0.00163 0.00418 0.00141
Cl22 -0.00205 0.00102 -0.00111
Cl23 -0.00049 0.00090 -0.00028
Cl24 -0.00233 -0.00038 0.00174
Cl25 -0.00023 -0.00123 0.00109
Cl26 -0.00322 0.00238 0.00302
Cl27 -0.00247 -0.00028 -0.00022
Cl28 0.00010 0.00029 -0.00111
Cl29 0.00267 -0.00077 -0.00021
Cl30 -0.00181 0.00381 0.00487
Cl31 0.00059 -0.00133 0.00153
Cl32 -0.00205 0.00226 -0.00177
Cl33 -0.01236 -0.03944 0.00414
Cl34 -0.00110 0.00130 -0.00081
Cl35 0.00040 -0.00129 -0.00284
Cl36 -0.00193 0.00049 0.00254
K1 0.00475 0.00270 0.00287
K2 0.00594 0.00198 0.00052
K3 0.00058 -0.00193 -0.00001
K4 0.00015 -0.00024 -0.00009
V1 0.00094 -0.00027 -0.00255
V2 0.00077 0.00098 0.00027
V3 0.00122 -0.00029 0.00263
V4 -0.00138 -0.00102 0.00199
V5 0.00199 -0.00124 0.00028
V6 -0.00146 -0.00053 0.00228
V7 0.00108 0.00013 -0.00243
V8 -0.00211 -0.00222 -0.00262
V9 0.00190 -0.00019 -0.00273
V10 0.00086 -0.00069 0.00138
V11 0.00180 -0.00191 -0.00073
V12 0.00258 0.00801 -0.00209
Rb1 -0.00063 0.00043 0.00071
Rb2 0.00040 -0.00086 -0.00084
Rb3 -0.00038 0.00045 -0.00048
Rb4 -0.00106 0.00751 -0.00588
Tl1 0.00433 -0.00227 -0.00067
Tl2 0.00328 0.00003 0.00119
Tl3 -0.00391 0.00660 -0.00070
Tl4 0.00247 -0.00232 0.00025

Cl33 moved by -0.00596 -0.01376 0.00000
Cl1 -0.00143 0.00086 0.00008
Cl2 -0.00321 0.00118 0.00277
Cl3 -0.00020 0.00046 -0.00103
Cl4 -0.00033 -0.00028 -0.00039
Cl5 0.00172 -0.00067 -0.00031
Cl6 -0.00139 0.00013 0.00470
Cl7 0.00153 -0.00119 0.00187
Cl8 -0.00235 0.00055 -0.00217
Cl9 -0.00083 -0.00448 0.00162
Cl10 -0.00160 -0.00020 -0.00231
Cl11 0.00128 0.00189 -0.00248
Cl12 -0.00038 0.00208 0.00284
Cl13 0.00012 -0.00062 0.00006
Cl14 0.00114 -0.00081 0.00108
Cl15 -0.00177 0.00126 0.00032
Cl16 0.00019 -0.00034 0.00098
Cl17 0.00109 -0.00117 0.00129
Cl18 -0.00198 -0.00062 0.00077
Cl19 0.00127 0.00115 0.00071
Cl20 -0.00244 0.00045 -0.00058
Cl21 -0.00166 -0.00430 0.00068
Cl22 -0.00201 0.00098 -0.00084
Cl23 0.00106 -0.00285 -0.00348
Cl24 -0.00239 -0.00051 0.00205
Cl25 0.00120 0.00142 0.00071
Cl26 0.00093 -0.00224 -0.00296
Cl27 -0.00244 0.00008 -0.00027
Cl28 -0.00208 -0.00014 0.00200
Cl29 0.00233 -0.00053 -0.00069
Cl30 -0.00255 0.00095 -0.00332
Cl31 0.00061 -0.00167 0.00106
Cl32 -0.00171 0.00166 -0.00143
Cl33 0.01301 0.03838 -0.00101
Cl34 -0.00094 0.00104 -0.00095
Cl35 0.00011 -0.00100 -0.00237
Cl36 -0.00190 0.00059 0.00222
K1 -0.00503 -0.00292 -0.00291
K2 -0.00337 -0.00268 -0.00167
K3 0.00136 0.00037 -0.00003
K4 0.00004 -0.00100 0.00004
V1 0.00122 0.00042 -0.00264
V2 0.00081 -0.00065 0.00061
V3 0.00128 -0.00180 0.00122
V4 0.00019 0.00041 -0.00049
V5 0.00157 -0.00140 -0.00083
V6 -0.00123 0.00041 0.00310
V7 0.00058 0.00049 -0.00336
V8 -0.00216 0.00197 -0.00026
V9 0.00210 -0.00080 -0.00186
V10 0.00154 -0.00023 0.00090
V11 0.00079 -0.00089 0.00121
V12 -0.00494 -0.00788 -0.00122
Rb1 -0.00068 0.00054 0.00049
Rb2 0.00063 0.00083 -0.00061
Rb3 -0.00004 0.00075 -0.00003
Rb4 0.00345 -0.00819 0.00361
Tl1 0.00448 -0.00178 -0.00154
Tl2 0.00316 0.00004 0.00114
Tl3 -0.00022 -0.00512 0.00339
Tl4 0.00248 -0.00240 0.00047

Cl33 moved by 0.00156 0.00348 0.01451
Cl1 -0.00143 0.00063 -0.00001
Cl2 -0.00249 -0.00064 -0.00107
Cl3 -0.00009 0.00075 -0.00039
Cl4 -0.00190 0.00352 0.00354
Cl5 0.00135 -0.00188 -0.00091
Cl6 -0.00166 -0.00368 0.00452
Cl7 0.00155 -0.00124 0.00198
Cl8 -0.00231 0.00035 -0.00141
Cl9 0.00187 0.00191 -0.00042
Cl10 -0.00164 -0.00036 -0.00162
Cl11 0.00160 0.00155 -0.00283
Cl12 -0.00032 0.00207 0.00363
Cl13 -0.00016 0.00023 0.00065
Cl14 0.00079 0.00007 0.00047
Cl15 -0.00179 0.00115 0.00079
Cl16 0.00041 -0.00011 0.00101
Cl17 0.00068 0.00095 -0.00018
Cl18 -0.00153 0.00036 0.00058
Cl19 0.00104 0.00068 0.00231
Cl20 -0.00296 0.00061 -0.00004
Cl21 0.00041 0.00067 -0.00042
Cl22 -0.00195 0.00085 -0.00042
Cl23 0.00058 -0.00153 -0.00276
Cl24 -0.00248 -0.00058 0.00285
Cl25 -0.00216 0.00088 0.00409
Cl26 -0.00258 0.00366 0.00067
Cl27 -0.00256 -0.00005 0.00037
Cl28 -0.00304 -0.00099 0.00257
Cl29 0.00242 -0.00045 -0.00053
Cl30 0.00026 0.00679 0.00630
Cl31 0.00078 -0.00113 0.00188
Cl32 -0.00186 0.00196 -0.00124
Cl33 0.01474 -0.01526 -0.07947
Cl34 -0.00088 0.00127 -0.00002
Cl35 0.00085 -0.00148 -0.00337
Cl36 -0.00175 0.00062 0.00345
K1 0.00362 0.00166 0.00382
K2 0.00466 0.00093 0.00208
K3 0.00104 -0.00107 0.00080
K4 -0.00024 -0.00029 -0.00127
V1 0.00105 0.00005 -0.00334
V2 0.00189 -0.00031 -0.00038
V3 0.00229 -0.00053 0.00150
V4 -0.00009 0.00091 0.00226
V5 0.00195 -0.00081 -0.00178
V6 -0.00107 -0.00109 0.00269
V7 0.00103 0.00043 -0.00293
V8 -0.00259 -0.00238 -0.00055
V9 0.00167 -0.00088 -0.00403
V10 0.00185 0.00011 0.00092
V11 0.00200 -0.00276 -0.00066
V12 -0.02093 0.01164 0.05466
Rb1 -0.00064 0.00060 -0.00010
Rb2 0.00049 -0.00020 -0.00027
Rb3 -0.00038 0.00031 -0.00120
Rb4 0.00242 -0.00403 0.00244
Tl1 0.00445 -0.00167 -0.00229
Tl2 0.00287 0.00009 -0.00016
Tl3 -0.00145 -0.00043 0.00445
Tl4 0.00240 -0.00243 -0.00122

Cl33 moved by -0.00156 -0.00348 -0.01451
Cl1 -0.00114 0.00114 -0.00032
Cl2 0.00185 0.00227 0.00057
Cl3 -0.00021 0.00033 -0.00148
Cl4 0.00028 -0.00242 -0.00178
Cl5 0.00195 -0.00064 -0.00028
Cl6 -0.00014 0.00532 -0.00223
Cl7 0.00196 -0.00065 0.00121
Cl8 -0.00203 0.00018 -0.00273
Cl9 0.00053 -0.00127 0.00285
Cl10 -0.00151 -0.00032 -0.00319
Cl11 0.00114 0.00098 -0.00132
Cl12 -0.00039 0.00208 0.00190
Cl13 0.00004 -0.00069 -0.00014
Cl14 0.00103 -0.00034 0.00131
Cl15 -0.00168 0.00158 -0.00055
Cl16 0.00019 -0.00003 0.00100
Cl17 0.00107 -0.00053 0.00059
Cl18 -0.00190 -0.00014 0.00090
Cl19 0.00124 0.00086 -0.00104
Cl20 -0.00214 0.00029 -0.00087
Cl21 -0.00050 -0.00094 0.00250
Cl22 -0.00211 0.00116 -0.00154
Cl23 -0.00002 -0.00040 -0.00096
Cl24 -0.00224 -0.00031 0.00094
Cl25 0.00307 -0.00068 -0.00223
Cl26 0.00033 -0.00352 -0.00067
Cl27 -0.00235 -0.00015 -0.00085
Cl28 0.00109 0.00116 -0.00169
Cl29 0.00258 -0.00084 -0.00036
Cl30 -0.00458 -0.00194 -0.00466
Cl31 0.00041 -0.00188 0.00070
Cl32 -0.00189 0.00196 -0.00194
Cl33 -0.01196 0.01343 0.07880
Cl34 -0.00116 0.00108 -0.00174
Cl35 -0.00036 -0.00080 -0.00183
Cl36 -0.00207 0.00046 0.00131
K1 -0.00397 -0.00194 -0.00386
K2 -0.00227 -0.00163 -0.00329
K3 0.00090 -0.00050 -0.00084
K4 0.00042 -0.00094 0.00122
V1 0.00111 0.00010 -0.00186
V2 -0.00032 0.00064 0.00126
V3 0.00024 -0.00155 0.00237
V4 -0.00110 -0.00152 -0.00073
V5 0.00161 -0.00184 0.00123
V6 -0.00163 0.00098 0.00268
V7 0.00064 0.00019 -0.00284
V8 -0.00169 0.00212 -0.00229
V9 0.00233 -0.00009 -0.00056
V10 0.00054 -0.00103 0.00135
V11 0.00061 -0.00006 0.00115
V12 0.01665 -0.01077 -0.05416
Rb1 -0.00066 0.00037 0.00129
Rb2 0.00053 0.00017 -0.00119
Rb3 -0.00004 0.00089 0.00069
Rb4 0.00009 0.00320 -0.00452
Tl1 0.00436 -0.00239 0.00008
Tl2 0.00357 -0.00002 0.00250
Tl3 -0.00287 0.00214 -0.00185
Tl4 0.00256 -0.00230 0.00193

Cl34 moved by 0.01500 0.00007 0.00000
Cl1 -0.00085 0.00091 0.00000
Cl2 -0.00041 0.00070 -0.00016
Cl3 -0.00025 0.00055 -0.00112
Cl4 -0.00079 0.00072 0.00085
Cl5 0.00168 -0.00104 -0.00053
Cl6 -0.00065 -0.00059 0.00255
Cl7 0.00199 -0.00093 0.00143
Cl8 -0.00266 0.00008 -0.00215
Cl9 0.00118 0.00033 0.00147
Cl10 -0.00170 0.00172 -0.00262
Cl11 0.00129 0.00129 -0.00199
Cl12 0.00107 -0.00047 0.00057
Cl13 0.00526 0.00104 -0.00413
Cl14 0.00112 0.00008 0.00081
Cl15 -0.00169 0.00070 -0.00087
Cl16 0.00008 -0.00008 0.00091
Cl17 -0.00010 0.00092 0.00025
Cl18 -0.00104 0.00013 0.00112
Cl19 0.00243 0.00006 0.00161
Cl20 -0.00311 0.00032 0.00011
Cl21 0.00014 -0.00018 0.00106
Cl22 -0.00294 0.00286 -0.00145
Cl23 0.00020 -0.00082 -0.00163
Cl24 0.00088 -0.00034 0.00071
Cl25 0.00129 -0.00281 -0.00118
Cl26 -0.00135 -0.00051 -0.00204
Cl27 -0.00121 0.00053 -0.00203
Cl28 -0.00100 0.00006 0.00036
Cl29 0.00163 0.00043 0.00233
Cl30 -0.00164 0.00237 0.00122
Cl31 0.00101 -0.00174 0.00146
Cl32 -0.00238 0.00329 -0.00027
Cl33 0.00051 -0.00069 0.00150
Cl34 -0.05008 0.00306 0.01559
Cl35 0.00011 -0.00117 -0.00246
Cl36 -0.00140 0.00027 0.00191
K1 0.00000 0.00000 -0.00016
K2 0.00110 -0.00040 -0.00081
K3 0.00117 -0.00076 -0.00027
K4 0.00011 -0.00034 0.00006
V1 0.00111 0.00039 -0.00200
V2 0.00132 -0.00009 0.00081
V3 0.00218 -0.00123 0.00163
V4 -0.00111 -0.00017 0.00023
V5 0.00072 -0.00103 0.00035
V6 -0.00092 -0.00057 0.00273
V7 0.00088 -0.00098 -0.00250
V8 -0.00329 0.00015 -0.00062
V9 0.00120 -0.00036 -0.00205
V10 0.00199 -0.00046 0.00122
V11 0.01950 -0.00597 -0.02092
V12 -0.00192 0.00096 -0.00110
Rb1 -0.00095 -0.00004 0.00105
Rb2 0.00042 -0.00003 -0.00083
Rb3 0.01189 0.00414 0.00231
Rb4 0.00111 -0.00046 -0.00114
Tl1 0.00569 -0.00316 0.00025
Tl2 0.00937 0.00389 0.00539
Tl3 -0.00196 0.00069 0.00101
Tl4 0.00379 -0.00524 0.00214

Cl34 moved by -0.01500 -0.00007 0.00000
Cl1 -0.00171 0.00085 -0.00032
Cl2 -0.00028 0.00093 -0.00026
Cl3 -0.00006 0.00053 -0.00074
Cl4 -0.00087 0.00049 0.00101
Cl5 0.00162 -0.00147 -0.00065
Cl6 -0.00113 0.00227 -0.00032
Cl7 0.00152 -0.00096 0.00176
Cl8 -0.00168 0.00044 -0.00200
Cl9 0.00119 0.00032 0.00094
Cl10 -0.00143 -0.00239 -0.00219
Cl11 0.00146 0.00123 -0.00217
Cl12 -0.00181 0.00466 0.00497
Cl13 -0.00523 -0.00146 0.00450
Cl14 0.00069 -0.00035 0.00096
Cl15 -0.00179 0.00204 0.00111
Cl16 0.00052 -0.00006 0.00110
Cl17 0.00184 -0.00055 0.00022
Cl18 -0.00238 0.00009 0.00035
Cl19 -0.00013 0.00146 -0.00030
Cl20 -0.00200 0.00059 -0.00103
Cl21 -0.00023 -0.00008 0.00103
Cl22 -0.00111 -0.00086 -0.00050
Cl23 0.00037 -0.00114 -0.00212
Cl24 -0.00559 -0.00054 0.00308
Cl25 -0.00035 0.00300 0.00299
Cl26 -0.00092 0.00064 0.00207
Cl27 -0.00373 -0.00074 0.00158
Cl28 -0.00099 0.00008 0.00056
Cl29 0.00340 -0.00172 -0.00322
Cl30 -0.00273 0.00238 0.00026
Cl31 0.00017 -0.00126 0.00113
Cl32 -0.00138 0.00065 -0.00290
Cl33 0.00029 -0.00044 0.00116
Cl34 0.04846 -0.00059 -0.01684
Cl35 0.00039 -0.00112 -0.00275
Cl36 -0.00244 0.00081 0.00287
K1 -0.00009 -0.00019 0.00027
K2 0.00123 -0.00031 -0.00037
K3 0.00077 -0.00080 0.00022
K4 0.00008 -0.00090 -0.00011
V1 0.00105 -0.00025 -0.00319
V2 0.00026 0.00043 0.00007
V3 0.00034 -0.00087 0.00222
V4 -0.00007 -0.00044 0.00129
V5 0.00283 -0.00162 -0.00092
V6 -0.00177 0.00044 0.00264
V7 0.00081 0.00160 -0.00327
V8 -0.00097 -0.00039 -0.00223
V9 0.00281 -0.00061 -0.00255
V10 0.00042 -0.00046 0.00105
V11 -0.01686 0.00305 0.02081
V12 -0.00058 -0.00077 -0.00191
Rb1 -0.00036 0.00100 0.00015
Rb2 0.00060 -0.00001 -0.00062
Rb3 -0.01317 -0.00317 -0.00298
Rb4 0.00143 -0.00045 -0.00093
Tl1 0.00308 -0.00081 -0.00247
Tl2 -0.00260 -0.00364 -0.00278
Tl3 -0.00234 0.00098 0.00162
Tl4 0.00117 0.00047 -0.00139

Cl34 moved by 0.00596 0.01376 0.00000
Cl1 -0.00150 0.00153 -0.00035
Cl2 -0.00050 0.00117 -0.00003
Cl3 -0.00013 0.00076 -0.00093
Cl4 -0.00079 0.00058 0.00074
Cl5 0.00190 -0.00059 -0.00061
Cl6 -0.00109 0.00213 0.00013
Cl7 0.00177 -0.00069 0.00168
Cl8 -0.00251 -0.00052 -0.00207
Cl9 0.00116 0.00033 0.00106
Cl10 -0.00002 0.00351 -0.00212
Cl11 0.00144 0.00127 -0.00225
Cl12 -0.00213 0.00528 0.00461
Cl13 0.00284 -0.00056 -0.00250
Cl14 0.00106 -0.00011 0.00067
Cl15 -0.00201 0.00213 0.00107
Cl16 0.00024 0.00012 0.00105
Cl17 0.00143 0.00109 -0.00357
Cl18 -0.00175 -0.00040 0.00053
Cl19 0.00205 -0.00002 0.00161
Cl20 -0.00161 0.00101 -0.00146
Cl21 -0.00001 -0.00024 0.00098
Cl22 -0.00019 0.00499 -0.00127
Cl23 0.00033 -0.00089 -0.00197
Cl24 -0.00067 -0.00069 0.00180
Cl25 -0.00163 0.00244 0.00389
Cl26 -0.00181 -0.00130 0.00019
Cl27 -0.00163 -0.00010 -0.00132
Cl28 -0.00092 -0.00010 0.00053
Cl29 0.00287 0.00056 0.00312
Cl30 -0.00201 0.00230 0.00104
Cl31 -0.00041 -0.00111 0.00032
Cl32 -0.00213 0.00292 -0.00072
Cl33 0.00031 -0.00043 0.00145
Cl34 -0.01865 -0.03320 -0.00162
Cl35 0.00022 -0.00121 -0.00239
Cl36 -0.00200 -0.00029 0.00205
K1 0.00004 0.00005 0.00005
K2 0.00099 -0.00051 -0.00084
K3 0.00104 -0.00044 -0.00006
K4 -0.00016 -0.00169 -0.00008
V1 0.00119 -0.00075 -0.00268
V2 0.00086 0.00062 0.00095
V3 0.00126 -0.00295 0.00081
V4 -0.00038 -0.00047 0.00118
V5 0.00131 -0.00079 -0.00067
V6 -0.00162 -0.00085 0.00278
V7 0.00006 -0.00037 -0.00180
V8 -0.00218 0.00060 -0.00081
V9 0.00198 -0.00006 -0.00207
V10 0.00133 -0.00014 0.00066
V11 0.00468 0.00641 -0.00020
V12 -0.00079 -0.00038 -0.00248
Rb1 -0.00105 -0.00103 0.00051
Rb2 0.00052 -0.00014 -0.00050
Rb3 0.00726 0.00325 0.00144
Rb4 0.00122 -0.00051 -0.00124
Tl1 0.00276 0.00243 -0.00276
Tl2 0.00735 0.00360 0.00420
Tl3 -0.00221 0.00059 0.00173
Tl4 0.00306 0.00185 -0.00150

Cl34 moved by -0.00596 -0.01376 0.00000
Cl1 -0.00106 0.00023 0.00003
Cl2 -0.00018 0.00046 -0.00040
Cl3 -0.00017 0.00032 -0.00093
Cl4 -0.00086 0.00063 0.00112
Cl5 0.00140 -0.00193 -0.00057
Cl6 -0.00069 -0.00044 0.00211
Cl7 0.00174 -0.00120 0.00151
Cl8 -0.00183 0.00105 -0.00207
Cl9 0.00122 0.00031 0.00135
Cl10 -0.00318 -0.00431 -0.00270
Cl11 0.00131 0.00125 -0.00191
Cl12 0.00141 -0.00113 0.00092
Cl13 -0.00291 0.00009 0.00299
Cl14 0.00075 -0.00016 0.00111
Cl15 -0.00147 0.00061 -0.00083
Cl16 0.00036 -0.00026 0.00095
Cl17 0.00030 -0.00069 0.00395
Cl18 -0.00167 0.00061 0.00095
Cl19 0.00024 0.00155 -0.00031
Cl20 -0.00351 -0.00011 0.00055
Cl21 -0.00008 -0.00001 0.00111
Cl22 -0.00380 -0.00284 -0.00069
Cl23 0.00024 -0.00106 -0.00178
Cl24 -0.00405 -0.00020 0.00200
Cl25 0.00264 -0.00225 -0.00212
Cl26 -0.00046 0.00144 -0.00014
Cl27 -0.00330 -0.00010 0.00085
Cl28 -0.00107 0.00024 0.00039
Cl29 0.00213 -0.00184 -0.00408
Cl30 -0.00235 0.00246 0.00045
Cl31 0.00161 -0.00190 0.00229
Cl32 -0.00163 0.00101 -0.00247
Cl33 0.00049 -0.00070 0.00121
Cl34 0.01682 0.03545 -0.00053
Cl35 0.00028 -0.00108 -0.00282
Cl36 -0.00181 0.00137 0.00270
K1 -0.00013 -0.00024 0.00006
K2 0.00134 -0.00020 -0.00035
K3 0.00090 -0.00112 0.00002
K4 0.00036 0.00045 0.00004
V1 0.00097 0.00091 -0.00252
V2 0.00072 -0.00029 -0.00007
V3 0.00125 0.00086 0.00307
V4 -0.00080 -0.00012 0.00034
V5 0.00225 -0.00185 0.00011
V6 -0.00107 0.00072 0.00259
V7 0.00161 0.00100 -0.00396
V8 -0.00208 -0.00085 -0.00206
V9 0.00202 -0.00092 -0.00253
V10 0.00107 -0.00078 0.00161
V11 -0.00221 -0.00917 0.00097
V12 -0.00171 0.00056 -0.00052
Rb1 -0.00025 0.00201 0.00068
Rb2 0.00050 0.00011 -0.00095
Rb3 -0.00797 -0.00205 -0.00199
Rb4 0.00131 -0.00040 -0.00083
Tl1 0.00590 -0.00632 0.00052
Tl2 -0.00073 -0.00350 -0.00170
Tl3 -0.00208 0.00108 0.00091
Tl4 0.00198 -0.00672 0.00235

Cl34 moved by 0.00156 0.00348 0.01451
Cl1 -0.00145 0.00111 -0.00070
Cl2 -0.00039 0.00131 0.00007
Cl3 -0.00001 0.00051 -0.00097
Cl4 -0.00079 0.00044 0.00164
Cl5 0.00186 -0.00098 -0.00078
Cl6 -0.00111 0.00157 0.00079
Cl7 0.00158 -0.00073 0.00197
Cl8 -0.00227 0.00006 -0.00179
Cl9 0.00123 0.00028 0.00183
Cl10 -0.00141 0.00073 -0.00425
Cl11 0.00124 0.00117 -0.00099
Cl12 0.00106 0.00011 0.00139
Cl13 -0.00249 -0.00184 -0.00051
Cl14 0.00075 -0.00044 0.00111
Cl15 -0.00230 0.00354 0.00209
Cl16 0.00028 0.00006 0.00163
Cl17 0.00009 -0.00475 0.00382
Cl18 -0.00204 -0.00050 0.00044
Cl19 0.00188 0.00021 0.00207
Cl20 -0.00310 0.00016 0.00041
Cl21 -0.00024 -0.00018 0.00192
Cl22 -0.00172 0.00225 -0.00288
Cl23 0.00032 -0.00095 -0.00067
Cl24 0.00099 0.00007 0.00041
Cl25 -0.00111 0.00401 0.00152
Cl26 -0.00379 0.00083 0.00323
Cl27 -0.00390 -0.00105 0.00131
Cl28 -0.00095 0.00008 0.00110
Cl29 0.00508 0.00361 0.00466
Cl30 -0.00228 0.00259 0.00066
Cl31 0.00098 -0.00163 0.00197
Cl32 -0.00219 0.00312 -0.00017
Cl33 0.00031 -0.00042 0.00221
Cl34 0.00903 -0.01456 -0.07574
Cl35 0.00039 -0.00115 -0.00128
Cl36 -0.00142 0.00014 0.00126
K1 -0.00008 -0.00008 -0.00101
K2 0.00096 -0.00070 -0.00167
K3 0.00064 -0.00044 -0.00143
K4 0.00008 -0.00096 0.00101
V1 0.00105 -0.00054 -0.00281
V2 0.00080 0.00035 -0.00095
V3 0.00072 -0.00349 0.00291
V4 -0.00043 -0.00019 0.00071
V5 0.00194 -0.00160 -0.00131
V6 -0.00120 -0.00036 0.00180
V7 0.00149 0.00177 -0.00139
V8 -0.00103 0.00041 -0.00201
V9 0.00222 0.00025 -0.00228
V10 0.00119 -0.00041 -0.00055
V11 -0.01592 0.00867 0.05087
V12 -0.00052 -0.00134 -0.00247
Rb1 -0.00056 -0.00005 0.00128
Rb2 0.00050 0.00009 -0.00167
Rb3 0.00400 0.00211 0.00244
Rb4 0.00123 -0.00053 -0.00246
Tl1 0.00384 -0.00199 0.00234
Tl2 0.00680 0.00354 0.00613
Tl3 -0.00203 0.00117 -0.00006
Tl4 0.00220 -0.00449 0.00377

Cl34 moved by -0.00156 -0.00348 -0.01451
Cl1 -0.00113 0.00068 0.00037
Cl2 -0.00028 0.00033 -0.00052
Cl3 -0.00028 0.00056 -0.00090
Cl4 -0.00088 0.00076 0.00020
Cl5 0.00144 -0.00154 -0.00043
Cl6 -0.00068 0.00010 0.00147
Cl7 0.00193 -0.00115 0.00121
Cl8 -0.00206 0.00047 -0.00233
Cl9 0.00116 0.00035 0.00059
Cl10 -0.00174 -0.00141 -0.00055
Cl11 0.00150 0.00136 -0.00317
Cl12 -0.00176 0.00401 0.00411
Cl13 0.00234 0.00139 0.00111
Cl14 0.00107 0.00016 0.00068
Cl15 -0.00118 -0.00073 -0.00177
Cl16 0.00030 -0.00019 0.00038
Cl17 0.00170 0.00518 -0.00344
Cl18 -0.00141 0.00073 0.00107
Cl19 0.00040 0.00131 -0.00076
Cl20 -0.00199 0.00074 -0.00132
Cl21 0.00016 -0.00006 0.00017
Cl22 -0.00236 -0.00024 0.00091
Cl23 0.00023 -0.00099 -0.00308
Cl24 -0.00565 -0.00096 0.00335
Cl25 0.00206 -0.00383 0.00034
Cl26 0.00161 -0.00072 -0.00323
Cl27 -0.00105 0.00083 -0.00176
Cl28 -0.00105 0.00007 -0.00020
Cl29 -0.00011 -0.00498 -0.00570
Cl30 -0.00207 0.00216 0.00084
Cl31 0.00021 -0.00137 0.00060
Cl32 -0.00156 0.00081 -0.00299
Cl33 0.00050 -0.00071 0.00045
Cl34 -0.01307 0.01754 0.07734
Cl35 0.00009 -0.00114 -0.00393
Cl36 -0.00240 0.00094 0.00349
K1 -0.00001 -0.00010 0.00111
K2 0.00137 -0.00001 0.00049
K3 0.00131 -0.00113 0.00140
K4 0.00011 -0.00027 -0.00106
V1 0.00111 0.00067 -0.00238
V2 0.00079 -0.00001 0.00183
V3 0.00180 0.00140 0.00093
V4 -0.00076 -0.00042 0.00080
V5 0.00162 -0.00104 0.00075
V6 -0.00149 0.00023 0.00359
V7 0.00017 -0.00115 -0.00441
V8 -0.00326 -0.00067 -0.00088
V9 0.00179 -0.00121 -0.00231
V10 0.00121 -0.00051 0.00282
V11 0.02028 -0.01213 -0.05392
V12 -0.00198 0.00156 -0.00054
Rb1 -0.00075 0.00100 -0.00007
Rb2 0.00052 -0.00012 0.00022
Rb3 -0.00448 -0.00091 -0.00291
Rb4 0.00130 -0.00037 0.00039
Tl1 0.00496 -0.00208 -0.00453
Tl2 -0.00012 -0.00336 -0.00365
Tl3 -0.00226 0.00050 0.00270
Tl4 0.00277 -0.00029 -0.00303

Cl35 moved by 0.01500 0.00007 0.00000
Cl1 -0.00134 0.00080 -0.00001
Cl2 -0.00036 -0.00010 0.00092
Cl3 -0.00032 0.00044 -0.00086
Cl4 -0.00068 0.00070 0.00084
Cl5 0.00157 -0.00103 -0.00072
Cl6 -0.00079 0.00063 0.00132
Cl7 0.00237 -0.00090 0.00116
Cl8 -0.00334 0.00105 -0.00202
Cl9 0.00146 -0.00018 0.00133
Cl10 -0.00163 -0.00028 -0.00229
Cl11 0.00145 0.00336 -0.00211
Cl12 -0.00023 0.00201 0.00296
Cl13 0.00001 -0.00010 0.00040
Cl14 0.00094 -0.00015 0.00088
Cl15 -0.00190 0.00083 0.00236
Cl16 0.00105 -0.00294 0.00321
Cl17 0.00072 0.00027 0.00025
Cl18 -0.00155 0.00002 0.00075
Cl19 0.00198 0.00065 0.00005
Cl20 -0.00256 0.00071 -0.00044
Cl21 0.00178 -0.00059 0.00085
Cl22 -0.00211 0.00102 -0.00091
Cl23 0.00020 0.00117 -0.00212
Cl24 -0.00221 -0.00051 0.00211
Cl25 0.00038 0.00010 0.00115
Cl26 0.00040 0.00085 0.00196
Cl27 -0.00226 0.00010 -0.00004
Cl28 0.00426 0.00135 0.00511
Cl29 0.00210 -0.00062 -0.00070
Cl30 -0.00173 0.00236 0.00073
Cl31 0.00069 -0.00195 0.00118
Cl32 -0.00295 0.00310 -0.00451
Cl33 0.00176 -0.00100 0.00191
Cl34 -0.00116 0.00120 -0.00071
Cl35 -0.04719 -0.00019 -0.01901
Cl36 -0.00190 0.00050 0.00236
K1 0.00215 -0.00230 -0.00042
K2 0.00824 0.00240 -0.00471
K3 0.00277 -0.00296 -0.00133
K4 0.00006 -0.00059 -0.00011
V1 0.00044 0.00055 -0.00334
V2 0.00086 -0.00121 -0.00014
V3 0.00171 -0.00126 0.00160
V4 -0.00073 0.00023 0.00066
V5 0.00053 -0.00107 -0.00141
V6 -0.00022 -0.00028 0.00302
V7 0.00093 0.00016 -0.00299
V8 -0.00307 -0.00040 -0.00106
V9 0.00177 -0.00013 -0.00218
V10 0.01917 -0.00454 0.02014
V11 0.00188 -0.00153 -0.00041
V12 -0.00184 0.00050 -0.00247
Rb1 -0.00072 0.00045 0.00063
Rb2 0.00014 -0.00015 -0.00064
Rb3 -0.00025 0.00058 -0.00032
Rb4 0.01138 0.00246 -0.00308
Tl1 0.00439 -0.00199 -0.00151
Tl2 0.00345 0.00009 0.00125
Tl3 -0.00245 0.00066 0.00127
Tl4 0.00250 -0.00239 0.00019

Cl35 moved by -0.01500 -0.00007 0.00000
Cl1 -0.00121 0.00095 -0.00030
Cl2 -0.00034 0.00172 -0.00135
Cl3 0.00001 0.00064 -0.00100
Cl4 -0.00098 0.00051 0.00102
Cl5 0.00174 -0.00148 -0.00045
Cl6 -0.00099 0.00104 0.00092
Cl7 0.00115 -0.00098 0.00202
Cl8 -0.00099 -0.00049 -0.00208
Cl9 0.00092 0.00082 0.00108
Cl10 -0.00152 -0.00039 -0.00251
Cl11 0.00131 -0.00084 -0.00206
Cl12 -0.00050 0.00215 0.00257
Cl13 -0.00013 -0.00035 0.00012
Cl14 0.00088 -0.00011 0.00090
Cl15 -0.00156 0.00190 -0.00212
Cl16 -0.00044 0.00280 -0.00122
Cl17 0.00101 0.00015 0.00018
Cl18 -0.00188 0.00020 0.00073
Cl19 0.00030 0.00088 0.00124
Cl20 -0.00255 0.00019 -0.00047
Cl21 -0.00187 0.00035 0.00125
Cl22 -0.00195 0.00098 -0.00104
Cl23 0.00036 -0.00312 -0.00164
Cl24 -0.00251 -0.00038 0.00168
Cl25 0.00057 0.00010 0.00068
Cl26 -0.00262 -0.00070 -0.00189
Cl27 -0.00266 -0.00030 -0.00045
Cl28 -0.00638 -0.00124 -0.00432
Cl29 0.00289 -0.00068 -0.00021
Cl30 -0.00262 0.00240 0.00077
Cl31 0.00051 -0.00106 0.00142
Cl32 -0.00082 0.00082 0.00131
Cl33 -0.00095 -0.00014 0.00075
Cl34 -0.00088 0.00114 -0.00104
Cl35 0.04738 -0.00213 0.01424
Cl36 -0.00193 0.00058 0.00240
K1 -0.00219 0.00198 0.00052
K2 -0.00627 -0.00331 0.00384
K3 -0.00080 0.00142 0.00132
K4 0.00013 -0.00064 0.00005
V1 0.00171 -0.00040 -0.00186
V2 0.00071 0.00155 0.00102
V3 0.00082 -0.00083 0.00225
V4 -0.00047 -0.00083 0.00085
V5 0.00302 -0.00159 0.00087
V6 -0.00247 0.00017 0.00236
V7 0.00074 0.00046 -0.00279
V8 -0.00121 0.00014 -0.00181
V9 0.00224 -0.00085 -0.00242
V10 -0.01678 0.00371 -0.01840
V11 0.00073 -0.00128 0.00088
V12 -0.00066 -0.00030 -0.00054
Rb1 -0.00058 0.00052 0.00057
Rb2 0.00088 0.00011 -0.00080
Rb3 -0.00017 0.00062 -0.00019
Rb4 -0.00812 -0.00316 0.00087
Tl1 0.00442 -0.00207 -0.00071
Tl2 0.00299 -0.00001 0.00108
Tl3 -0.00184 0.00102 0.00138
Tl4 0.00245 -0.00234 0.00052

Cl35 moved by 0.00596 0.01376 0.00000
Cl1 -0.00125 0.00101 -0.00027
Cl2 -0.00090 0.00179 -0.00164
Cl3 -0.00024 0.00085 -0.00115
Cl4 -0.00069 0.00113 0.00097
Cl5 0.00172 -0.00097 -0.00075
Cl6 -0.00100 0.00091 0.00104
Cl7 0.00189 -0.00111 0.00134
Cl8 -0.00151 0.00143 0.00225
Cl9 0.00097 0.00094 0.00111
Cl10 -0.00147 -0.00032 -0.00245
Cl11 0.00388 0.00616 -0.00181
Cl12 -0.00046 0.00220 0.00260
Cl13 -0.00004 -0.00016 0.00038
Cl14 0.00097 0.00010 0.00090
Cl15 -0.00231 -0.00003 0.00008
Cl16 -0.00162 0.00187 -0.00196
Cl17 0.00101 0.00046 0.00038
Cl18 -0.00182 0.00030 0.00091
Cl19 0.00121 0.00054 0.00074
Cl20 -0.00228 0.00114 -0.00045
Cl21 0.00011 -0.00036 0.00131
Cl22 -0.00200 0.00099 -0.00101
Cl23 0.00188 0.00363 -0.00206
Cl24 -0.00240 -0.00056 0.00201
Cl25 0.00043 -0.00006 0.00094
Cl26 -0.00012 0.00018 0.00129
Cl27 -0.00224 -0.00002 -0.00002
Cl28 0.00193 -0.00020 0.00345
Cl29 0.00235 -0.00105 -0.00042
Cl30 -0.00199 0.00211 0.00068
Cl31 0.00046 -0.00097 0.00140
Cl32 -0.00154 0.00308 -0.00547
Cl33 0.00051 -0.00070 0.00127
Cl34 -0.00110 0.00113 -0.00080
Cl35 -0.01754 -0.03677 -0.00209
Cl36 -0.00190 0.00051 0.00239
K1 -0.00144 0.00427 0.00097
K2 0.00651 0.00294 -0.00393
K3 -0.00038 0.00515 0.00311
K4 0.00007 -0.00064 0.00008
V1 0.00142 -0.00001 -0.00165
V2 -0.00029 -0.00082 -0.00079
V3 0.00115 -0.00081 0.00240
V4 -0.00048 -0.00098 0.00081
V5 0.00159 -0.00059 -0.00102
V6 -0.00143 -0.00173 0.00384
V7 0.00071 -0.00002 -0.00288
V8 -0.00242 -0.00030 -0.00165
V9 0.00198 -0.00079 -0.00240
V10 0.00463 0.00787 0.00101
V11 0.00152 -0.00128 -0.00025
V12 -0.00105 0.00081 -0.00139
Rb1 -0.00077 0.00037 0.00084
Rb2 0.00042 -0.00087 -0.00077
Rb3 -0.00022 0.00066 -0.00033
Rb4 0.00780 0.00223 -0.00245
Tl1 0.00444 -0.00208 -0.00115
Tl2 0.00337 0.00049 0.00111
Tl3 -0.00256 -0.00037 0.00132
Tl4 0.00257 -0.00264 0.00005

Cl35 moved by -0.00596 -0.01376 0.00000
Cl1 -0.00130 0.00075 -0.00004
Cl2 0.00023 -0.00018 0.00123
Cl3 -0.00007 0.00023 -0.00071
Cl4 -0.00097 0.00008 0.00089
Cl5 0.00159 -0.00154 -0.00042
Cl6 -0.00078 0.00077 0.00121
Cl7 0.00162 -0.00078 0.00185
Cl8 -0.00282 -0.00090 -0.00645
Cl9 0.00141 -0.00029 0.00130
Cl10 -0.00167 -0.00035 -0.00235
Cl11 -0.00121 -0.00381 -0.00237
Cl12 -0.00026 0.00196 0.00293
Cl13 -0.00008 -0.00029 0.00014
Cl14 0.00085 -0.00037 0.00088
Cl15 -0.00115 0.00275 0.00017
Cl16 0.00218 -0.00201 0.00393
Cl17 0.00073 -0.00004 0.00006
Cl18 -0.00161 -0.00008 0.00057
Cl19 0.00107 0.00100 0.00056
Cl20 -0.00283 -0.00024 -0.00047
Cl21 -0.00020 0.00010 0.00076
Cl22 -0.00206 0.00101 -0.00094
Cl23 -0.00126 -0.00544 -0.00170
Cl24 -0.00232 -0.00032 0.00179
Cl25 0.00053 0.00025 0.00088
Cl26 -0.00211 -0.00005 -0.00125
Cl27 -0.00268 -0.00017 -0.00047
Cl28 -0.00395 0.00036 -0.00257
Cl29 0.00265 -0.00024 -0.00048
Cl30 -0.00237 0.00265 0.00081
Cl31 0.00074 -0.00203 0.00119
Cl32 -0.00222 0.00084 0.00221
Cl33 0.00029 -0.00043 0.00138
Cl34 -0.00094 0.00121 -0.00096
Cl35 0.01791 0.03457 -0.00359
Cl36 -0.00192 0.00057 0.00237
K1 0.00148 -0.00462 -0.00089
K2 -0.00440 -0.00371 0.00293
K3 0.00222 -0.00651 -0.00297
K4 0.00011 -0.00059 -0.00014
V1 0.00073 0.00017 -0.00354
V2 0.00188 0.00114 0.00169
V3 0.00137 -0.00127 0.00145
V4 -0.00071 0.00039 0.00070
V5 0.00196 -0.00205 0.00047
V6 -0.00126 0.00161 0.00155
V7 0.00095 0.00064 -0.00291
V8 -0.00186 0.00004 -0.00121
V9 0.00202 -0.00019 -0.00220
V10 -0.00210 -0.00885 0.00159
V11 0.00108 -0.00152 0.00073
V12 -0.00145 -0.00061 -0.00161
Rb1 -0.00054 0.00060 0.00035
Rb2 0.00059 0.00085 -0.00068
Rb3 -0.00019 0.00054 -0.00018
Rb4 -0.00501 -0.00312 0.00035
Tl1 0.00437 -0.00197 -0.00107
Tl2 0.00308 -0.00042 0.00122
Tl3 -0.00172 0.00203 0.00131
Tl4 0.00239 -0.00208 0.00066

Cl35 moved by 0.00156 0.00348 0.01451
Cl1 -0.00133 0.00066 0.00042
Cl2 0.00046 -0.00152 0.00188
Cl3 -0.00019 0.00027 -0.00080
Cl4 -0.00075 0.00072 0.00039
Cl5 0.00152 -0.00170 -0.00023
Cl6 -0.00056 0.00042 0.00154
Cl7 0.00196 -0.00120 0.00134
Cl8 -0.00084 0.00538 0.00405
Cl9 0.00104 0.00067 0.00045
Cl10 -0.00149 -0.00035 -0.00126
Cl11 0.00181 0.00229 -0.00376
Cl12 -0.00037 0.00212 0.00350
Cl13 -0.00003 0.00006 0.00110
Cl14 0.00081 0.00002 0.00092
Cl15 0.00045 -0.00003 0.00325
Cl16 0.00077 -0.00262 0.00022
Cl17 0.00103 0.00071 0.00078
Cl18 -0.00163 0.00040 0.00127
Cl19 0.00121 0.00093 0.00077
Cl20 -0.00259 0.00057 -0.00064
Cl21 -0.00086 0.00023 0.00044
Cl22 -0.00207 0.00088 -0.00003
Cl23 0.00072 0.00045 -0.00364
Cl24 -0.00242 -0.00050 0.00275
Cl25 0.00053 0.00002 0.00175
Cl26 0.00141 0.00109 0.00254
Cl27 -0.00223 0.00021 0.00005
Cl28 0.00273 0.00141 0.00123
Cl29 0.00273 -0.00079 0.00178
Cl30 -0.00205 0.00226 0.00121
Cl31 0.00066 -0.00151 0.00132
Cl32 -0.00421 -0.00152 0.00177
Cl33 0.00056 -0.00090 0.00060
Cl34 -0.00090 0.00133 0.00041
Cl35 -0.01964 -0.00288 -0.08008
Cl36 -0.00202 0.00068 0.00294
K1 -0.00128 0.00280 0.00281
K2 -0.00063 -0.00088 0.00215
K3 -0.00039 0.00359 0.00415
K4 0.00016 -0.00050 -0.00081
V1 0.00061 0.00118 -0.00300
V2 -0.00031 -0.00162 0.00145
V3 0.00146 -0.00031 0.00024
V4 -0.00086 0.00051 0.00061
V5 0.00076 -0.00139 -0.00111
V6 -0.00085 0.00122 0.00432
V7 0.00087 0.00026 -0.00373
V8 -0.00289 -0.00096 -0.00191
V9 0.00198 -0.00075 -0.00244
V10 0.02030 -0.00640 0.05380
V11 0.00106 -0.00210 -0.00179
V12 -0.00223 0.00097 -0.00232
Rb1 -0.00057 0.00071 -0.00021
Rb2 0.00035 -0.00019 0.00025
Rb3 -0.00006 0.00042 -0.00128
Rb4 0.00028 -0.00051 0.00118
Tl1 0.00446 -0.00212 -0.00274
Tl2 0.00360 -0.00012 -0.00073
Tl3 -0.00239 0.00072 0.00201
Tl4 0.00236 -0.00282 -0.00115

Cl35 moved by -0.00156 -0.00348 -0.01451
Cl1 -0.00124 0.00111 -0.00074
Cl2 -0.00112 0.00311 -0.00229
Cl3 -0.00011 0.00080 -0.00106
Cl4 -0.00091 0.00048 0.00146
Cl5 0.00178 -0.00082 -0.00096
Cl6 -0.00122 0.00125 0.00070
Cl7 0.00155 -0.00069 0.00185
Cl8 -0.00353 -0.00495 -0.00836
Cl9 0.00134 -0.00002 0.00195
Cl10 -0.00165 -0.00033 -0.00354
Cl11 0.00095 0.00026 -0.00040
Cl12 -0.00035 0.00203 0.00203
Cl13 -0.00008 -0.00051 -0.00058
Cl14 0.00101 -0.00030 0.00086
Cl15 -0.00395 0.00279 -0.00304
Cl16 -0.00015 0.00247 0.00185
Cl17 0.00072 -0.00030 -0.00035
Cl18 -0.00180 -0.00017 0.00022
Cl19 0.00107 0.00061 0.00053
Cl20 -0.00252 0.00033 -0.00026
Cl21 0.00077 -0.00049 0.00163
Cl22 -0.00199 0.00112 -0.00192
Cl23 -0.00015 -0.00241 -0.00012
Cl24 -0.00230 -0.00039 0.00105
Cl25 0.00042 0.00017 0.00008
Cl26 -0.00358 -0.00094 -0.00245
Cl27 -0.00269 -0.00041 -0.00052
Cl28 -0.00475 -0.00128 -0.00030
Cl29 0.00227 -0.00051 -0.00262
Cl30 -0.00230 0.00249 0.00028
Cl31 0.00053 -0.00149 0.00127
Cl32 0.00048 0.00548 -0.00498
Cl33 0.00024 -0.00023 0.00204
Cl34 -0.00113 0.00102 -0.00216
Cl35 0.02193 -0.00043 0.07825
Cl36 -0.00180 0.00040 0.00182
K1 0.00123 -0.00304 -0.00267
K2 0.00290 0.00014 -0.00330
K3 0.00223 -0.00487 -0.00403
K4 0.00003 -0.00074 0.00076
V1 0.00155 -0.00105 -0.00222
V2 0.00189 0.00194 -0.00059
V3 0.00106 -0.00177 0.00362
V4 -0.00033 -0.00111 0.00091
V5 0.00281 -0.00124 0.00053
V6 -0.00184 -0.00133 0.00105
V7 0.00079 0.00035 -0.00205
V8 -0.00139 0.00070 -0.00094
V9 0.00203 -0.00023 -0.00216
V10 -0.01954 0.00634 -0.05507
V11 0.00153 -0.00072 0.00226
V12 -0.00028 -0.00076 -0.00068
Rb1 -0.00074 0.00026 0.00140
Rb2 0.00067 0.00016 -0.00170
Rb3 -0.00036 0.00077 0.00076
Rb4 0.00221 -0.00041 -0.00322
Tl1 0.00435 -0.00194 0.00053
Tl2 0.00283 0.00019 0.00307
Tl3 -0.00190 0.00094 0.00065
Tl4 0.00259 -0.00190 0.00186

Cl36 moved by 0.01500 0.00007 0.00000
Cl1 -0.00134 0.00094 -0.00004
Cl2 -0.00038 0.00090 -0.00006
Cl3 0.00105 -0.00306 0.00171
Cl4 -0.00061 -0.00009 0.00343
Cl5 0.00185 -0.00129 -0.00036
Cl6 -0.00104 0.00082 0.00113
Cl7 0.00167 -0.00066 0.00160
Cl8 -0.00178 0.00009 -0.00236
Cl9 0.00111 0.00034 0.00127
Cl10 0.00194 -0.00007 -0.00030
Cl11 0.00154 0.00115 -0.00197
Cl12 -0.00094 0.00427 0.00267
Cl13 -0.00016 -0.00071 0.00093
Cl14 0.00081 -0.00011 0.00101
Cl15 -0.00129 0.00137 -0.00006
Cl16 0.00029 -0.00024 0.00110
Cl17 0.00095 0.00013 0.00043
Cl18 -0.00178 0.00054 0.00050
Cl19 0.00036 0.00219 0.00106
Cl20 -0.00079 0.00116 -0.00249
Cl21 -0.00009 -0.00007 0.00104
Cl22 -0.00114 -0.00029 0.00030
Cl23 0.00049 -0.00105 -0.00192
Cl24 -0.00274 0.00163 0.00196
Cl25 0.00165 0.00070 0.00256
Cl26 -0.00124 0.00007 0.00015
Cl27 0.00339 0.00111 0.00391
Cl28 -0.00073 0.00027 0.00065
Cl29 0.00292 -0.00086 -0.00050
Cl30 -0.00254 0.00237 0.00041
Cl31 -0.00079 -0.00089 -0.00120
Cl32 -0.00159 0.00082 -0.00265
Cl33 0.00031 -0.00054 0.00150
Cl34 -0.00050 0.00084 -0.00035
Cl35 0.00027 -0.00114 -0.00272
Cl36 -0.04904 0.00088 -0.01155
K1 0.00022 -0.00009 -0.00003
K2 0.00108 -0.00033 -0.00062
K3 0.00090 -0.00076 -0.00003
K4 0.00115 -0.00193 -0.00085
V1 0.00224 0.00042 -0.00234
V2 -0.00069 0.00094 -0.00032
V3 0.00103 -0.00117 0.00159
V4 -0.00042 -0.00054 0.00059
V5 0.00149 -0.00289 -0.00077
V6 -0.00276 0.00061 0.00180
V7 0.00093 0.00034 -0.00332
V8 -0.00174 -0.00037 -0.00148
V9 0.01877 -0.00413 0.01504
V10 0.00066 -0.00032 0.00149
V11 0.00102 -0.00115 -0.00042
V12 -0.00066 0.00007 -0.00193
Rb1 -0.00087 -0.00002 0.00063
Rb2 0.00062 -0.00005 -0.00060
Rb3 0.00834 0.00485 -0.00612
Rb4 0.00138 -0.00062 -0.00109
Tl1 0.00385 -0.00236 -0.00128
Tl2 0.00567 -0.00354 0.00036
Tl3 -0.00227 0.00092 0.00094
Tl4 0.00998 0.00064 -0.00206

Cl36 moved by -0.01500 -0.00007 0.00000
Cl1 -0.00122 0.00081 -0.00028
Cl2 -0.00031 0.00072 -0.00038
Cl3 -0.00137 0.00414 -0.00356
Cl4 -0.00107 0.00131 -0.00157
Cl5 0.00145 -0.00123 -0.00081
Cl6 -0.00074 0.00086 0.00111
Cl7 0.00184 -0.00123 0.00159
Cl8 -0.00255 0.00045 -0.00179
Cl9 0.00126 0.00031 0.00114
Cl10 -0.00513 -0.00062 -0.00457
Cl11 0.00122 0.00137 -0.00219
Cl12 0.00025 -0.00012 0.00286
Cl13 0.00005 0.00026 -0.00041
Cl14 0.00101 -0.00016 0.00077
Cl15 -0.00219 0.00136 0.00030
Cl16 0.00031 0.00010 0.00091
Cl17 0.00079 0.00029 0.00000
Cl18 -0.00164 -0.00031 0.00098
Cl19 0.00192 -0.00069 0.00019
Cl20 -0.00435 -0.00028 0.00162
Cl21 0.00000 -0.00018 0.00104
Cl22 -0.00293 0.00229 -0.00225
Cl23 0.00008 -0.00090 -0.00184
Cl24 -0.00199 -0.00252 0.00183
Cl25 -0.00071 -0.00052 -0.00079
Cl26 -0.00101 0.00006 -0.00013
Cl27 -0.00821 -0.00127 -0.00428
Cl28 -0.00126 -0.00013 0.00027
Cl29 0.00209 -0.00043 -0.00041
Cl30 -0.00181 0.00239 0.00110
Cl31 0.00201 -0.00210 0.00379
Cl32 -0.00217 0.00311 -0.00054
Cl33 0.00050 -0.00059 0.00116
Cl34 -0.00154 0.00151 -0.00140
Cl35 0.00024 -0.00115 -0.00250
Cl36 0.04538 0.00023 0.01586
K1 -0.00032 -0.00010 0.00015
K2 0.00125 -0.00038 -0.00056
K3 0.00105 -0.00081 -0.00001
K4 -0.00096 0.00065 0.00077
V1 -0.00009 -0.00029 -0.00285
V2 0.00228 -0.00062 0.00118
V3 0.00148 -0.00090 0.00228
V4 -0.00077 -0.00006 0.00092
V5 0.00209 0.00024 0.00021
V6 0.00008 -0.00073 0.00358
V7 0.00074 0.00028 -0.00246
V8 -0.00254 0.00012 -0.00139
V9 -0.01467 0.00303 -0.01898
V10 0.00174 -0.00061 0.00078
V11 0.00157 -0.00166 0.00090
V12 -0.00186 0.00012 -0.00106
Rb1 -0.00044 0.00101 0.00056
Rb2 0.00040 0.00002 -0.00085
Rb3 -0.00835 -0.00342 0.00525
Rb4 0.00115 -0.00028 -0.00097
Tl1 0.00497 -0.00170 -0.00094
Tl2 0.00072 0.00376 0.00199
Tl3 -0.00202 0.00075 0.00171
Tl4 -0.00568 -0.00555 0.00291

Cl36 moved by 0.00596 0.01376 0.00000
Cl1 -0.00119 0.00117 -0.00015
Cl2 -0.00035 0.00088 -0.00008
Cl3 -0.00213 0.00261 -0.00390
Cl4 -0.00132 -0.00079 0.00091
Cl5 0.00162 -0.00096 -0.00044
Cl6 -0.00077 0.00109 0.00125
Cl7 0.00197 -0.00024 0.00162
Cl8 -0.00238 -0.00059 -0.00202
Cl9 0.00118 0.00036 0.00111
Cl10 -0.00044 -0.00009 -0.00098
Cl11 0.00139 0.00111 -0.00204
Cl12 0.00145 0.00713 0.00255
Cl13 -0.00048 0.00052 -0.00086
Cl14 0.00095 -0.00003 0.00075
Cl15 -0.00202 0.00199 0.00031
Cl16 0.00019 0.00029 0.00083
Cl17 0.00075 0.00021 0.00012
Cl18 -0.00170 0.00040 0.00054
Cl19 0.00182 0.00165 0.00415
Cl20 -0.00179 0.00080 -0.00156
Cl21 0.00000 -0.00011 0.00097
Cl22 -0.00268 0.00257 -0.00225
Cl23 0.00029 -0.00084 -0.00203
Cl24 -0.00049 0.00318 0.00206
Cl25 0.00141 0.00021 0.00213
Cl26 -0.00116 -0.00008 0.00002
Cl27 0.00060 -0.00052 0.00224
Cl28 -0.00081 0.00005 0.00067
Cl29 0.00271 -0.00100 -0.00053
Cl30 -0.00232 0.00201 0.00082
Cl31 0.00091 -0.00037 -0.00249
Cl32 -0.00210 0.00334 -0.00058
Cl33 0.00037 -0.00061 0.00148
Cl34 -0.00106 0.00031 -0.00086
Cl35 0.00022 -0.00116 -0.00251
Cl36 -0.02015 -0.03418 0.00462
K1 0.00007 0.00026 0.00001
K2 0.00116 -0.00029 -0.00067
K3 0.00096 -0.00082 0.00007
K4 -0.00116 0.00408 0.00264
V1 0.00108 -0.00174 -0.00146
V2 0.00059 0.00113 0.00006
V3 0.00118 -0.00126 0.00137
V4 -0.00070 -0.00062 0.00079
V5 0.00088 -0.00196 -0.00133
V6 -0.00125 -0.00066 0.00358
V7 0.00072 -0.00020 -0.00250
V8 -0.00222 0.00010 -0.00100
V9 0.00546 0.00745 -0.00172
V10 0.00140 -0.00056 0.00071
V11 0.00142 -0.00074 0.00034
V12 -0.00103 0.00018 -0.00199
Rb1 -0.00108 -0.00106 0.00058
Rb2 0.00045 -0.00018 -0.00044
Rb3 0.00709 0.00468 -0.00534
Rb4 0.00124 -0.00062 -0.00127
Tl1 0.00435 -0.00310 -0.00108
Tl2 0.00265 0.00435 0.00265
Tl3 -0.00213 0.00078 0.00132
Tl4 0.00637 0.00048 -0.00126

Cl36 moved by -0.00596 -0.01376 0.00000
Cl1 -0.00136 0.00059 -0.00017
Cl2 -0.00033 0.00075 -0.00035
Cl3 0.00186 -0.00154 0.00207
Cl4 -0.00035 0.00201 0.00093
Cl5 0.00168 -0.00156 -0.00074
Cl6 -0.00101 0.00059 0.00099
Cl7 0.00154 -0.00165 0.00158
Cl8 -0.00196 0.00112 -0.00212
Cl9 0.00120 0.00029 0.00130
Cl10 -0.00271 -0.00059 -0.00383
Cl11 0.00136 0.00141 -0.00213
Cl12 -0.00224 -0.00315 0.00298
Cl13 0.00036 -0.00095 0.00136
Cl14 0.00086 -0.00024 0.00102
Cl15 -0.00145 0.00074 -0.00007
Cl16 0.00041 -0.00043 0.00118
Cl17 0.00099 0.00020 0.00030
Cl18 -0.00173 -0.00018 0.00094
Cl19 0.00046 -0.00012 -0.00280
Cl20 -0.00333 0.00010 0.00065
Cl21 -0.00008 -0.00014 0.00111
Cl22 -0.00138 -0.00056 0.00030
Cl23 0.00028 -0.00111 -0.00173
Cl24 -0.00418 -0.00395 0.00174
Cl25 -0.00047 -0.00002 -0.00033
Cl26 -0.00109 0.00021 0.00000
Cl27 -0.00550 0.00031 -0.00270
Cl28 -0.00118 0.00009 0.00025
Cl29 0.00229 -0.00030 -0.00038
Cl30 -0.00204 0.00275 0.00068
Cl31 0.00029 -0.00262 0.00514
Cl32 -0.00165 0.00059 -0.00261
Cl33 0.00043 -0.00052 0.00117
Cl34 -0.00099 0.00203 -0.00091
Cl35 0.00028 -0.00113 -0.00270
Cl36 0.01644 0.03522 0.00059
K1 -0.00016 -0.00045 0.00011
K2 0.00117 -0.00042 -0.00051
K3 0.00099 -0.00074 -0.00011
K4 0.00145 -0.00548 -0.00285
V1 0.00107 0.00187 -0.00375
V2 0.00100 -0.00080 0.00082
V3 0.00134 -0.00082 0.00248
V4 -0.00049 0.00002 0.00072
V5 0.00268 -0.00067 0.00075
V6 -0.00143 0.00052 0.00180
V7 0.00095 0.00082 -0.00327
V8 -0.00206 -0.00036 -0.00186
V9 -0.00160 -0.00838 -0.00315
V10 0.00100 -0.00037 0.00156
V11 0.00118 -0.00207 0.00014
V12 -0.00148 0.00002 -0.00101
Rb1 -0.00022 0.00202 0.00061
Rb2 0.00057 0.00014 -0.00100
Rb3 -0.00724 -0.00343 0.00461
Rb4 0.00129 -0.00028 -0.00079
Tl1 0.00445 -0.00095 -0.00112
Tl2 0.00366 -0.00412 -0.00027
Tl3 -0.00216 0.00088 0.00134
Tl4 -0.00163 -0.00520 0.00200

Cl36 moved by 0.00156 0.00348 0.01451
Cl1 -0.00133 0.00105 -0.00018
Cl2 -0.00027 0.00106 0.00034
Cl3 0.00034 -0.00191 -0.00167
Cl4 0.00152 -0.00076 0.00401
Cl5 0.00175 -0.00094 -0.00022
Cl6 -0.00076 0.00132 0.00160
Cl7 0.00175 -0.00076 0.00142
Cl8 -0.00190 0.00013 -0.00257
Cl9 0.00110 0.00032 0.00201
Cl10 -0.00244 -0.00012 -0.00307
Cl11 0.00146 0.00123 -0.00132
Cl12 0.00028 0.00373 0.00117
Cl13 0.00065 -0.00231 0.00178
Cl14 0.00090 -0.00034 0.00136
Cl15 -0.00175 0.00150 -0.00026
Cl16 0.00028 -0.00032 0.00116
Cl17 0.00113 -0.00019 0.00051
Cl18 -0.00181 -0.00030 0.00107
Cl19 0.00221 0.00532 0.00543
Cl20 -0.00202 0.00048 -0.00101
Cl21 -0.00014 -0.00018 0.00191
Cl22 -0.00258 0.00209 -0.00234
Cl23 0.00039 -0.00103 -0.00119
Cl24 -0.00198 0.00029 0.00058
Cl25 0.00308 0.00111 0.00325
Cl26 -0.00106 -0.00004 0.00055
Cl27 0.00103 0.00113 0.00032
Cl28 -0.00073 0.00030 0.00073
Cl29 0.00260 -0.00074 -0.00004
Cl30 -0.00205 0.00221 0.00226
Cl31 -0.00193 -0.00506 0.00469
Cl32 -0.00188 0.00199 -0.00147
Cl33 0.00031 -0.00037 0.00239
Cl34 -0.00149 0.00081 -0.00189
Cl35 0.00022 -0.00113 -0.00203
Cl36 -0.02093 0.00013 -0.07585
K1 0.00033 -0.00021 -0.00113
K2 0.00129 -0.00052 -0.00145
K3 0.00105 -0.00067 -0.00069
K4 -0.00101 0.00299 0.00371
V1 0.00157 0.00116 -0.00111
V2 -0.00039 0.00011 -0.00023
V3 0.00046 -0.00183 0.00167
V4 -0.00059 -0.00036 0.00009
V5 0.00077 -0.00287 0.00057
V6 -0.00194 0.00090 0.00227
V7 0.00046 0.00106 -0.00276
V8 -0.00198 0.00049 -0.00275
V9 0.02295 -0.00672 0.05191
V10 0.00114 -0.00048 0.00087
V11 0.00041 -0.00052 -0.00036
V12 -0.00135 -0.00048 -0.00321
Rb1 -0.00097 0.00013 0.00135
Rb2 0.00063 0.00019 -0.00148
Rb3 -0.00334 -0.00086 0.00305
Rb4 0.00123 -0.00072 -0.00194
Tl1 0.00443 -0.00214 -0.00046
Tl2 0.00231 0.00363 0.00505
Tl3 -0.00208 0.00072 -0.00010
Tl4 0.00066 -0.00270 0.00364

Cl36 moved by -0.00156 -0.00348 -0.01451
Cl1 -0.00124 0.00072 -0.00014
Cl2 -0.00041 0.00057 -0.00079
Cl3 -0.00067 0.00301 -0.00024
Cl4 -0.00314 0.00193 -0.00213
Cl5 0.00155 -0.00158 -0.00097
Cl6 -0.00103 0.00035 0.00064
Cl7 0.00176 -0.00112 0.00177
Cl8 -0.00244 0.00040 -0.00158
Cl9 0.00129 0.00032 0.00040
Cl10 -0.00069 -0.00055 -0.00171
Cl11 0.00129 0.00129 -0.00285
Cl12 -0.00099 0.00043 0.00437
Cl13 -0.00077 0.00190 -0.00129
Cl14 0.00092 0.00007 0.00042
Cl15 -0.00172 0.00122 0.00050
Cl16 0.00031 0.00018 0.00084
Cl17 0.00062 0.00060 -0.00008
Cl18 -0.00162 0.00053 0.00042
Cl19 0.00011 -0.00370 -0.00400
Cl20 -0.00308 0.00043 0.00009
Cl21 0.00006 -0.00007 0.00017
Cl22 -0.00148 -0.00010 0.00040
Cl23 0.00018 -0.00092 -0.00257
Cl24 -0.00275 -0.00119 0.00322
Cl25 -0.00222 -0.00095 -0.00150
Cl26 -0.00120 0.00016 -0.00054
Cl27 -0.00593 -0.00132 -0.00082
Cl28 -0.00127 -0.00016 0.00018
Cl29 0.00240 -0.00055 -0.00085
Cl30 -0.00230 0.00255 -0.00080
Cl31 0.00311 0.00201 -0.00207
Cl32 -0.00187 0.00193 -0.00173
Cl33 0.00049 -0.00076 0.00026
Cl34 -0.00055 0.00154 0.00015
Cl35 0.00027 -0.00116 -0.00319
Cl36 0.01529 0.00188 0.07738
K1 -0.00041 0.00002 0.00124
K2 0.00104 -0.00019 0.00027
K3 0.00090 -0.00090 0.00066
K4 0.00130 -0.00448 -0.00391
V1 0.00059 -0.00102 -0.00408
V2 0.00196 0.00021 0.00113
V3 0.00207 -0.00025 0.00217
V4 -0.00060 -0.00024 0.00142
V5 0.00278 0.00023 -0.00111
V6 -0.00076 -0.00100 0.00313
V7 0.00120 -0.00045 -0.00303
V8 -0.00229 -0.00076 -0.00011
V9 -0.01729 0.00496 -0.05311
V10 0.00125 -0.00044 0.00141
V11 0.00221 -0.00230 0.00084
V12 -0.00115 0.00068 0.00022
Rb1 -0.00034 0.00084 -0.00016
Rb2 0.00039 -0.00022 0.00003
Rb3 0.00299 0.00209 -0.00358
Rb4 0.00131 -0.00018 -0.00011
Tl1 0.00439 -0.00191 -0.00177
Tl2 0.00409 -0.00352 -0.00274
Tl3 -0.00222 0.00095 0.00275
Tl4 0.00434 -0.00202 -0.00298

K1 moved by 0.01500 0.00007 0.00000
Cl1 -0.00123 0.00081 -0.00018
Cl2 0.00065 0.00073 -0.00085
Cl3 -0.00009 0.00085 -0.00079
Cl4 -0.00237 0.00108 0.00152
Cl5 0.00145 -0.00137 -0.00059
Cl6 -0.00082 0.00112 0.00087
Cl7 0.00162 -0.00120 0.00155
Cl8 -0.00022 -0.00023 -0.00026
Cl9 0.00251 -0.00182 0.00202
Cl10 -0.00173 -0.00035 -0.00242
Cl11 0.00851 0.00340 -0.00387
Cl12 -0.00024 0.00199 0.00272
Cl13 -0.00002 -0.00032 0.00023
Cl14 0.00103 -0.00033 0.00111
Cl15 -0.00211 0.00159 -0.00016
Cl16 0.00023 0.00053 0.00094
Cl17 0.00089 0.00023 0.00013
Cl18 -0.00169 0.00019 0.00061
Cl19 0.00233 0.00179 -0.00069
Cl20 -0.00325 -0.00001 -0.00065
Cl21 -0.00027 -0.00032 0.00112
Cl22 -0.00211 0.00102 -0.00100
Cl23 0.00000 -0.00081 -0.00184
Cl24 -0.00228 -0.00055 0.00206
Cl25 0.00077 0.00011 0.00072
Cl26 -0.00087 -0.00025 -0.00016
Cl27 -0.00326 -0.00014 -0.00038
Cl28 -0.00209 0.00029 0.00028
Cl29 0.00254 -0.00054 -0.00026
Cl30 -0.00238 0.00208 0.00046
Cl31 0.00138 -0.00118 0.00121
Cl32 -0.00149 0.00233 -0.00174
Cl33 0.00677 0.00218 0.00410
Cl34 -0.00096 0.00126 -0.00094
Cl35 0.00238 -0.00360 -0.00351
Cl36 -0.00163 0.00055 0.00273
K1 -0.02675 -0.00347 -0.00289
K2 0.00309 -0.00091 -0.00147
K3 0.00131 -0.00146 -0.00029
K4 0.00016 -0.00067 0.00002
V1 0.00120 -0.00014 -0.00256
V2 0.00526 0.00096 0.00267
V3 0.00144 -0.00107 0.00161
V4 -0.00160 0.00032 0.00135
V5 0.00315 -0.00079 -0.00042
V6 -0.00077 -0.00147 0.00247
V7 0.00092 0.00036 -0.00297
V8 -0.00225 0.00026 -0.00139
V9 0.00232 -0.00165 -0.00482
V10 0.00241 -0.00255 0.00236
V11 0.00112 -0.00142 0.00038
V12 -0.00295 0.00040 0.00078
Rb1 -0.00066 0.00056 0.00065
Rb2 -0.00008 0.00271 -0.00081
Rb3 -0.00010 0.00059 -0.00024
Rb4 0.00070 0.00245 -0.00119
Tl1 0.00448 -0.00207 -0.00092
Tl2 0.00233 0.00000 0.00132
Tl3 0.00114 -0.00009 0.00126
Tl4 0.00223 -0.00199 0.00097

K1 moved by -0.01500 -0.00007 0.00000
Cl1 -0.00137 0.00101 -0.00017
Cl2 -0.00130 0.00093 0.00038
Cl3 -0.00018 0.00021 -0.00107
Cl4 0.00074 0.00011 0.00030
Cl5 0.00184 -0.00115 -0.00065
Cl6 -0.00098 0.00056 0.00138
Cl7 0.00188 -0.00068 0.00161
Cl8 -0.00420 0.00080 -0.00398
Cl9 -0.00011 0.00241 0.00043
Cl10 -0.00143 -0.00035 -0.00238
Cl11 -0.00648 -0.00104 -0.00016
Cl12 -0.00045 0.00215 0.00280
Cl13 -0.00009 -0.00016 0.00030
Cl14 0.00079 0.00004 0.00068
Cl15 -0.00134 0.00114 0.00042
Cl16 0.00035 -0.00065 0.00106
Cl17 0.00090 0.00015 0.00028
Cl18 -0.00177 0.00005 0.00091
Cl19 -0.00002 -0.00021 0.00190
Cl20 -0.00183 0.00091 -0.00023
Cl21 0.00020 0.00008 0.00096
Cl22 -0.00198 0.00099 -0.00097
Cl23 0.00055 -0.00112 -0.00190
Cl24 -0.00243 -0.00035 0.00172
Cl25 0.00017 0.00008 0.00113
Cl26 -0.00138 0.00034 0.00016
Cl27 -0.00166 -0.00006 -0.00008
Cl28 0.00008 -0.00015 0.00061
Cl29 0.00245 -0.00073 -0.00060
Cl30 -0.00197 0.00267 0.00105
Cl31 -0.00019 -0.00181 0.00134
Cl32 -0.00224 0.00158 -0.00141
Cl33 -0.00559 -0.00316 -0.00116
Cl34 -0.00105 0.00111 -0.00081
Cl35 -0.00196 0.00142 -0.00168
Cl36 -0.00218 0.00054 0.00203
K1 0.02708 0.00312 0.00278
K2 -0.00076 0.00021 0.00031
K3 0.00064 -0.00010 0.00026
K4 0.00003 -0.00056 -0.00008
V1 0.00096 0.00029 -0.00265
V2 -0.00369 -0.00062 -0.00182
V3 0.00108 -0.00104 0.00224
V4 0.00043 -0.00092 0.00017
V5 0.00040 -0.00185 -0.00014
V6 -0.00193 0.00133 0.00292
V7 0.00074 0.00026 -0.00282
V8 -0.00201 -0.00050 -0.00147
V9 0.00166 0.00068 0.00020
V10 -0.00001 0.00164 -0.00008
V11 0.00149 -0.00137 0.00011
V12 0.00044 -0.00020 -0.00377
Rb1 -0.00065 0.00041 0.00054
Rb2 0.00113 -0.00274 -0.00064
Rb3 -0.00032 0.00061 -0.00028
Rb4 0.00181 -0.00336 -0.00088
Tl1 0.00433 -0.00198 -0.00130
Tl2 0.00412 0.00007 0.00102
Tl3 -0.00543 0.00174 0.00141
Tl4 0.00273 -0.00274 -0.00026

K1 moved by 0.00596 0.01376 0.00000
Cl1 -0.00141 0.00104 0.00002
Cl2 -0.00002 0.00159 -0.00026
Cl3 0.00016 0.00045 -0.00104
Cl4 -0.00083 0.00118 0.00075
Cl5 0.00171 -0.00106 -0.00048
Cl6 -0.00071 0.00148 0.00122
Cl7 0.00138 -0.00185 0.00160
Cl8 -0.00167 0.00159 -0.00200
Cl9 0.00016 0.00525 -0.00066
Cl10 -0.00165 -0.00034 -0.00250
Cl11 0.00622 0.00375 -0.00346
Cl12 -0.00039 0.00191 0.00247
Cl13 -0.00011 -0.00041 0.00032
Cl14 0.00067 -0.00051 0.00142
Cl15 -0.00169 0.00101 0.00036
Cl16 0.00067 -0.00085 0.00105
Cl17 0.00090 -0.00001 0.00025
Cl18 -0.00179 -0.00029 0.00102
Cl19 0.00234 0.00315 -0.00090
Cl20 -0.00302 0.00016 -0.00079
Cl21 -0.00023 -0.00095 0.00096
Cl22 -0.00205 0.00090 -0.00082
Cl23 0.00007 -0.00168 -0.00179
Cl24 -0.00242 -0.00062 0.00226
Cl25 0.00066 0.00016 0.00067
Cl26 -0.00120 -0.00033 -0.00055
Cl27 -0.00278 0.00037 -0.00033
Cl28 -0.00128 0.00054 0.00058
Cl29 0.00250 -0.00058 -0.00059
Cl30 -0.00236 0.00215 0.00048
Cl31 0.00147 0.00052 0.00236
Cl32 -0.00173 0.00120 -0.00124
Cl33 0.00493 0.00247 0.00348
Cl34 -0.00090 0.00132 -0.00093
Cl35 -0.00096 0.00324 -0.00124
Cl36 -0.00179 0.00090 0.00232
K1 -0.01363 -0.02814 0.00042
K2 0.00138 -0.00104 -0.00045
K3 0.00051 0.00029 0.00017
K4 0.00010 -0.00069 0.00006
V1 0.00089 0.00175 -0.00220
V2 0.00200 -0.00122 0.00230
V3 0.00123 -0.00120 0.00199
V4 -0.00014 -0.00082 -0.00141
V5 0.00288 -0.00050 -0.00089
V6 -0.00137 0.00067 0.00270
V7 0.00104 0.00032 -0.00331
V8 -0.00180 0.00074 -0.00136
V9 0.00105 -0.00308 -0.00213
V10 -0.00001 0.00027 -0.00079
V11 0.00115 -0.00117 0.00060
V12 -0.00192 -0.00010 0.00063
Rb1 -0.00060 0.00074 0.00057
Rb2 0.00272 0.00541 -0.00066
Rb3 -0.00018 0.00060 -0.00027
Rb4 0.00373 0.00512 -0.00111
Tl1 0.00438 -0.00192 -0.00125
Tl2 0.00273 0.00003 0.00048
Tl3 -0.00176 -0.00013 0.00078
Tl4 0.00283 -0.00278 0.00104

K1 moved by -0.00596 -0.01376 0.00000
Cl1 -0.00119 0.00077 -0.00037
Cl2 -0.00063 0.00007 -0.00023
Cl3 -0.00043 0.00061 -0.00083
Cl4 -0.00083 0.00001 0.00107
Cl5 0.00158 -0.00146 -0.00076
Cl6 -0.00109 0.00019 0.00104
Cl7 0.00211 -0.00002 0.00157
Cl8 -0.00265 -0.00106 -0.00210
Cl9 0.00236 -0.00481 0.00324
Cl10 -0.00152 -0.00036 -0.00231
Cl11 -0.00375 -0.00124 -0.00065
Cl12 -0.00030 0.00222 0.00305
Cl13 0.00001 -0.00006 0.00020
Cl14 0.00115 0.00022 0.00036
Cl15 -0.00176 0.00173 -0.00010
Cl16 -0.00010 0.00074 0.00096
Cl17 0.00089 0.00039 0.00016
Cl18 -0.00167 0.00053 0.00049
Cl19 0.00001 -0.00155 0.00207
Cl20 -0.00206 0.00073 -0.00010
Cl21 0.00015 0.00071 0.00111
Cl22 -0.00204 0.00112 -0.00114
Cl23 0.00049 -0.00026 -0.00196
Cl24 -0.00229 -0.00028 0.00153
Cl25 0.00028 0.00003 0.00118
Cl26 -0.00105 0.00043 0.00054
Cl27 -0.00214 -0.00057 -0.00014
Cl28 -0.00074 -0.00038 0.00030
Cl29 0.00249 -0.00069 -0.00027
Cl30 -0.00199 0.00260 0.00103
Cl31 -0.00027 -0.00362 0.00006
Cl32 -0.00200 0.00271 -0.00191
Cl33 -0.00390 -0.00357 -0.00066
Cl34 -0.00111 0.00105 -0.00083
Cl35 0.00129 -0.00536 -0.00393
Cl36 -0.00202 0.00019 0.00243
K1 0.01353 0.02798 -0.00046
K2 0.00096 0.00033 -0.00073
K3 0.00144 -0.00186 -0.00020
K4 0.00009 -0.00055 -0.00012
V1 0.00128 -0.00160 -0.00302
V2 -0.00042 0.00156 -0.00141
V3 0.00129 -0.00091 0.00186
V4 -0.00103 0.00022 0.00294
V5 0.00067 -0.00215 0.00033
V6 -0.00133 -0.00078 0.00268
V7 0.00061 0.00030 -0.00248
V8 -0.00247 -0.00099 -0.00149
V9 0.00296 0.00212 -0.00245
V10 0.00240 -0.00121 0.00308
V11 0.00146 -0.00162 -0.00011
V12 -0.00058 0.00029 -0.00362
Rb1 -0.00071 0.00023 0.00063
Rb2 -0.00174 -0.00552 -0.00079
Rb3 -0.00024 0.00059 -0.00024
Rb4 -0.00116 -0.00594 -0.00096
Tl1 0.00442 -0.00214 -0.00097
Tl2 0.00371 0.00004 0.00186
Tl3 -0.00254 0.00180 0.00186
Tl4 0.00213 -0.00194 -0.00033

K1 moved by 0.00156 0.00348 0.01451
Cl1 -0.00106 0.00126 -0.00105
Cl2 -0.00121 0.00141 0.00183
Cl3 0.00038 0.00006 -0.00116
Cl4 -0.00022 0.00038 0.00187
Cl5 0.00195 -0.00095 -0.00106
Cl6 -0.00150 0.00144 0.00027
Cl7 0.00154 -0.00109 0.00183
Cl8 -0.00023 -0.00015 0.00177
Cl9 0.00189 -0.00172 0.00372
Cl10 -0.00157 -0.00061 -0.00375
Cl11 0.00109 0.00131 0.00016
Cl12 -0.00033 0.00166 0.00173
Cl13 0.00001 -0.00028 -0.00039
Cl14 0.00121 0.00020 0.00079
Cl15 -0.00166 0.00147 -0.00006
Cl16 0.00053 -0.00037 0.00173
Cl17 0.00094 0.00023 -0.00022
Cl18 -0.00189 0.00049 0.00027
Cl19 0.00042 0.00023 0.00310
Cl20 -0.00286 0.00007 -0.00032
Cl21 -0.00005 -0.00038 0.00149
Cl22 -0.00205 0.00124 -0.00186
Cl23 0.00022 -0.00098 -0.00072
Cl24 -0.00207 -0.00021 0.00104
Cl25 0.00054 -0.00035 -0.00029
Cl26 -0.00115 -0.00062 -0.00038
Cl27 -0.00220 -0.00008 -0.00049
Cl28 -0.00108 0.00035 0.00131
Cl29 0.00251 -0.00112 -0.00088
Cl30 -0.00260 0.00195 0.00020
Cl31 0.00099 0.00004 0.00386
Cl32 -0.00187 0.00214 -0.00122
Cl33 0.00496 0.00188 0.00504
Cl34 -0.00119 0.00130 -0.00195
Cl35 -0.00052 0.00113 0.00023
Cl36 -0.00196 0.00062 0.00120
K1 -0.00642 -0.00554 -0.02427
K2 0.00095 -0.00009 -0.00094
K3 0.00108 -0.00081 -0.00031
K4 0.00005 -0.00054 0.00095
V1 0.00067 0.00219 -0.00197
V2 0.00224 0.00061 -0.00101
V3 0.00006 -0.00045 0.00479
V4 -0.00047 -0.00271 0.00271
V5 0.00065 -0.00222 0.00015
V6 -0.00152 0.00058 0.00167
V7 0.00052 -0.00003 -0.00202
V8 -0.00197 0.00008 -0.00114
V9 -0.00074 0.00012 0.00010
V10 0.00132 -0.00213 -0.00110
V11 0.00119 -0.00093 0.00139
V12 0.00013 0.00162 0.00162
Rb1 -0.00058 0.00050 0.00124
Rb2 0.00095 0.00136 -0.00296
Rb3 -0.00031 0.00065 0.00066
Rb4 0.00181 0.00102 -0.00335
Tl1 0.00432 -0.00210 0.00018
Tl2 0.00344 -0.00065 0.00290
Tl3 -0.00054 -0.00028 0.00051
Tl4 0.00326 -0.00219 0.00256

K1 moved by -0.00156 -0.00348 -0.01451
Cl1 -0.00154 0.00056 0.00070
Cl2 0.00048 0.00028 -0.00199
Cl3 -0.00066 0.00101 -0.00071
Cl4 -0.00145 0.00081 -0.00006
Cl5 0.00135 -0.00156 -0.00018
Cl6 -0.00031 0.00024 0.00199
Cl7 0.00197 -0.00079 0.00133
Cl8 -0.00428 0.00076 -0.00611
Cl9 0.00053 0.00228 -0.00127
Cl10 -0.00159 -0.00009 -0.00105
Cl11 0.00168 0.00124 -0.00433
Cl12 -0.00036 0.00247 0.00379
Cl13 -0.00011 -0.00020 0.00092
Cl14 0.00061 -0.00050 0.00101
Cl15 -0.00179 0.00127 0.00032
Cl16 0.00005 0.00026 0.00027
Cl17 0.00085 0.00015 0.00064
Cl18 -0.00158 -0.00024 0.00125
Cl19 0.00193 0.00138 -0.00191
Cl20 -0.00221 0.00082 -0.00057
Cl21 -0.00003 0.00014 0.00060
Cl22 -0.00204 0.00078 -0.00011
Cl23 0.00032 -0.00095 -0.00302
Cl24 -0.00264 -0.00069 0.00274
Cl25 0.00040 0.00054 0.00215
Cl26 -0.00111 0.00071 0.00037
Cl27 -0.00272 -0.00012 0.00003
Cl28 -0.00093 -0.00020 -0.00044
Cl29 0.00247 -0.00016 0.00003
Cl30 -0.00175 0.00280 0.00131
Cl31 0.00021 -0.00328 -0.00157
Cl32 -0.00186 0.00177 -0.00193
Cl33 -0.00386 -0.00292 -0.00222
Cl34 -0.00083 0.00106 0.00020
Cl35 0.00096 -0.00339 -0.00545
Cl36 -0.00185 0.00047 0.00357
K1 0.00613 0.00534 0.02450
K2 0.00138 -0.00062 -0.00025
K3 0.00086 -0.00076 0.00028
K4 0.00014 -0.00069 -0.00101
V1 0.00150 -0.00206 -0.00325
V2 -0.00067 -0.00028 0.00193
V3 0.00244 -0.00165 -0.00091
V4 -0.00071 0.00207 -0.00118
V5 0.00291 -0.00043 -0.00071
V6 -0.00118 -0.00070 0.00373
V7 0.00113 0.00064 -0.00378
V8 -0.00230 -0.00033 -0.00173
V9 0.00479 -0.00109 -0.00472
V10 0.00108 0.00120 0.00341
V11 0.00142 -0.00185 -0.00090
V12 -0.00260 -0.00141 -0.00459
Rb1 -0.00073 0.00047 -0.00004
Rb2 0.00007 -0.00137 0.00152
Rb3 -0.00011 0.00054 -0.00117
Rb4 0.00071 -0.00194 0.00128
Tl1 0.00449 -0.00196 -0.00240
Tl2 0.00299 0.00073 -0.00057
Tl3 -0.00375 0.00195 0.00213
Tl4 0.00169 -0.00253 -0.00185

K2 moved by 0.01500 0.00007 0.00000
Cl1 -0.00124 0.00127 -0.00030
Cl2 -0.00195 0.00131 -0.00099
Cl3 -0.00011 0.00046 -0.00094
Cl4 -0.00063 0.00042 0.00066
Cl5 0.00233 -0.00096 -0.00059
Cl6 -0.00154 0.00033 0.00128
Cl7 0.00179 -0.00084 0.00145
Cl8 -0.00202 0.00050 -0.00162
Cl9 0.00070 0.00031 0.00135
Cl10 -0.00135 -0.00033 -0.00280
Cl11 0.00345 -0.00132 -0.00366
Cl12 -0.00041 0.00210 0.00282
Cl13 -0.00047 0.00000 0.00054
Cl14 0.00090 0.00042 0.00097
Cl15 -0.00144 0.00137 0.00031
Cl16 0.00053 -0.00039 0.00112
Cl17 0.00080 -0.00026 0.00049
Cl18 -0.00135 0.00051 0.00097
Cl19 0.00101 0.00074 0.00052
Cl20 -0.00247 0.00056 -0.00034
Cl21 0.00265 -0.00418 0.00207
Cl22 -0.00200 0.00104 -0.00094
Cl23 0.00026 -0.00157 -0.00233
Cl24 -0.00246 -0.00042 0.00188
Cl25 -0.00039 0.00005 0.00108
Cl26 -0.00219 0.00025 0.00015
Cl27 -0.00235 -0.00019 -0.00023
Cl28 -0.00004 -0.00001 0.00078
Cl29 0.00377 0.00063 0.00119
Cl30 -0.00054 0.00201 -0.00104
Cl31 0.00054 -0.00150 0.00130
Cl32 -0.00212 0.00164 -0.00130
Cl33 0.00810 0.00096 0.00360
Cl34 -0.00108 0.00103 -0.00104
Cl35 0.00768 0.00177 -0.00604
Cl36 -0.00199 0.00058 0.00251
K1 0.00188 -0.00071 -0.00023
K2 -0.02701 -0.00170 0.00306
K3 0.00048 0.00189 0.00012
K4 -0.00004 -0.00030 -0.00045
V1 0.00093 0.00007 -0.00270
V2 -0.00033 0.00074 -0.00016
V3 0.00166 -0.00230 0.00470
V4 0.00006 -0.00180 0.00088
V5 0.00192 -0.00137 0.00006
V6 -0.00143 0.00030 0.00277
V7 0.00091 0.00002 -0.00300
V8 -0.00092 -0.00227 -0.00251
V9 0.00205 -0.00042 -0.00219
V10 -0.00052 -0.00007 -0.00127
V11 0.00278 -0.00074 0.00039
V12 0.00341 0.00094 -0.00367
Rb1 -0.00060 0.00044 0.00061
Rb2 0.00085 -0.00067 -0.00044
Rb3 -0.00078 0.00055 -0.00039
Rb4 0.00323 -0.00107 -0.00015
Tl1 0.00436 -0.00193 -0.00130
Tl2 0.00342 0.00000 0.00098
Tl3 -0.00327 0.00456 0.00170
Tl4 0.00263 -0.00243 0.00028

K2 moved by -0.01500 -0.00007 0.00000
Cl1 -0.00135 0.00055 -0.00006
Cl2 0.00133 0.00035 0.00052
Cl3 -0.00016 0.00060 -0.00093
Cl4 -0.00104 0.00077 0.00116
Cl5 0.00098 -0.00155 -0.00068
Cl6 -0.00027 0.00135 0.00097
Cl7 0.00171 -0.00103 0.00172
Cl8 -0.00231 0.00004 -0.00250
Cl9 0.00170 0.00031 0.00107
Cl10 -0.00181 -0.00038 -0.00200
Cl11 -0.00073 0.00383 -0.00052
Cl12 -0.00029 0.00203 0.00269
Cl13 0.00037 -0.00048 -0.00002
Cl14 0.00093 -0.00072 0.00082
Cl15 -0.00200 0.00136 -0.00005
Cl16 0.00005 0.00027 0.00089
Cl17 0.00099 0.00064 -0.00007
Cl18 -0.00211 -0.00026 0.00054
Cl19 0.00125 0.00080 0.00079
Cl20 -0.00261 0.00034 -0.00055
Cl21 -0.00276 0.00406 -0.00001
Cl22 -0.00209 0.00098 -0.00102
Cl23 0.00029 -0.00036 -0.00141
Cl24 -0.00225 -0.00047 0.00191
Cl25 0.00134 0.00013 0.00077
Cl26 -0.00007 -0.00017 -0.00016
Cl27 -0.00257 -0.00001 -0.00023
Cl28 -0.00197 0.00016 0.00009
Cl29 0.00127 -0.00184 -0.00195
Cl30 -0.00388 0.00278 0.00265
Cl31 0.00064 -0.00150 0.00125
Cl32 -0.00162 0.00227 -0.00186
Cl33 -0.00796 -0.00226 -0.00107
Cl34 -0.00094 0.00134 -0.00071
Cl35 -0.00683 -0.00388 0.00053
Cl36 -0.00182 0.00051 0.00225
K1 -0.00197 0.00051 0.00033
K2 0.02970 0.00077 -0.00399
K3 0.00145 -0.00346 -0.00016
K4 0.00023 -0.00093 0.00040
V1 0.00123 0.00006 -0.00251
V2 0.00191 -0.00040 0.00106
V3 0.00083 0.00020 -0.00082
V4 -0.00124 0.00117 0.00065
V5 0.00164 -0.00128 -0.00061
V6 -0.00127 -0.00042 0.00262
V7 0.00074 0.00061 -0.00279
V8 -0.00334 0.00204 -0.00035
V9 0.00196 -0.00055 -0.00241
V10 0.00291 -0.00086 0.00355
V11 -0.00018 -0.00205 0.00010
V12 -0.00593 -0.00074 0.00071
Rb1 -0.00070 0.00053 0.00059
Rb2 0.00017 0.00065 -0.00101
Rb3 0.00036 0.00064 -0.00013
Rb4 -0.00071 0.00017 -0.00193
Tl1 0.00445 -0.00212 -0.00092
Tl2 0.00302 0.00008 0.00136
Tl3 -0.00098 -0.00291 0.00095
Tl4 0.00232 -0.00230 0.00044

K2 moved by 0.00596 0.01376 0.00000
Cl1 -0.00101 0.00087 -0.00003
Cl2 -0.00037 0.00149 -0.00005
Cl3 -0.00021 0.00037 -0.00094
Cl4 -0.00106 0.00035 0.00031
Cl5 0.00223 0.00149 -0.00339
Cl6 -0.00140 0.00064 0.00155
Cl7 0.00176 -0.00098 0.00169
Cl8 -0.00191 0.00099 -0.00204
Cl9 0.00000 -0.00046 0.00117
Cl10 -0.00144 0.00001 -0.00242
Cl11 -0.00105 0.00736 0.00138
Cl12 -0.00034 0.00201 0.00286
Cl13 0.00002 -0.00063 0.00003
Cl14 0.00130 -0.00098 0.00088
Cl15 -0.00155 0.00136 0.00036
Cl16 0.00020 -0.00054 0.00147
Cl17 0.00069 -0.00109 0.00071
Cl18 -0.00169 -0.00077 0.00047
Cl19 0.00113 0.00098 0.00061
Cl20 -0.00255 0.00012 -0.00073
Cl21 -0.00228 0.00660 -0.00082
Cl22 -0.00215 0.00080 -0.00063
Cl23 0.00043 -0.00246 -0.00254
Cl24 -0.00239 -0.00050 0.00191
Cl25 0.00014 0.00055 0.00098
Cl26 -0.00133 0.00045 -0.00014
Cl27 -0.00255 0.00010 -0.00045
Cl28 -0.00069 0.00088 0.00050
Cl29 0.00373 0.00205 0.00137
Cl30 -0.00164 0.00374 0.00068
Cl31 0.00057 -0.00167 0.00118
Cl32 -0.00210 0.00158 -0.00131
Cl33 0.00558 0.00147 0.00288
Cl34 -0.00107 0.00099 -0.00124
Cl35 0.00585 0.00220 -0.00530
Cl36 -0.00192 0.00062 0.00226
K1 0.00021 -0.00080 0.00036
K2 -0.01109 -0.03331 -0.00017
K3 0.00327 0.00462 0.00001
K4 0.00031 -0.00087 -0.00042
V1 0.00096 0.00036 -0.00296
V2 0.00115 -0.00052 0.00261
V3 0.00034 -0.00384 0.00187
V4 -0.00048 0.00032 0.00048
V5 0.00174 -0.00140 -0.00035
V6 -0.00095 0.00076 0.00287
V7 0.00052 0.00187 -0.00342
V8 -0.00348 0.00081 0.00067
V9 0.00222 -0.00061 -0.00188
V10 0.00049 -0.00046 -0.00126
V11 0.00250 -0.00026 0.00092
V12 -0.00007 -0.00137 -0.00325
Rb1 -0.00069 0.00055 0.00051
Rb2 -0.00003 0.00105 -0.00087
Rb3 -0.00049 0.00063 0.00025
Rb4 0.00148 -0.00089 -0.00122
Tl1 0.00455 -0.00167 -0.00124
Tl2 0.00328 0.00005 0.00116
Tl3 0.00084 0.00746 0.00157
Tl4 0.00246 -0.00247 0.00050

K2 moved by -0.00596 -0.01376 0.00000
Cl1 -0.00159 0.00095 -0.00032
Cl2 -0.00029 0.00017 -0.00042
Cl3 -0.00007 0.00069 -0.00093
Cl4 -0.00061 0.00084 0.00152
Cl5 0.00108 -0.00413 0.00231
Cl6 -0.00040 0.00103 0.00070
Cl7 0.00174 -0.00090 0.00147
Cl8 -0.00242 -0.00046 -0.00208
Cl9 0.00243 0.00108 0.00126
Cl10 -0.00172 -0.00071 -0.00239
Cl11 0.00391 -0.00502 -0.00572
Cl12 -0.00036 0.00212 0.00266
Cl13 -0.00012 0.00016 0.00049
Cl14 0.00052 0.00069 0.00091
Cl15 -0.00190 0.00138 -0.00011
Cl16 0.00038 0.00043 0.00054
Cl17 0.00110 0.00148 -0.00031
Cl18 -0.00177 0.00102 0.00104
Cl19 0.00114 0.00055 0.00069
Cl20 -0.00254 0.00077 -0.00016
Cl21 0.00201 -0.00658 0.00285
Cl22 -0.00195 0.00122 -0.00133
Cl23 0.00010 0.00054 -0.00118
Cl24 -0.00232 -0.00040 0.00187
Cl25 0.00080 -0.00036 0.00087
Cl26 -0.00092 -0.00035 0.00014
Cl27 -0.00237 -0.00031 -0.00002
Cl28 -0.00131 -0.00073 0.00039
Cl29 0.00135 -0.00325 -0.00208
Cl30 -0.00270 0.00101 0.00081
Cl31 0.00061 -0.00133 0.00136
Cl32 -0.00164 0.00233 -0.00184
Cl33 -0.00502 -0.00263 -0.00027
Cl34 -0.00094 0.00138 -0.00052
Cl35 -0.00513 -0.00443 -0.00010
Cl36 -0.00189 0.00048 0.00250
K1 -0.00031 0.00061 -0.00025
K2 0.01340 0.03259 -0.00082
K3 -0.00130 -0.00612 -0.00004
K4 -0.00012 -0.00036 0.00036
V1 0.00120 -0.00022 -0.00225
V2 0.00043 0.00086 -0.00172
V3 0.00216 0.00174 0.00197
V4 -0.00071 -0.00092 0.00105
V5 0.00182 -0.00124 -0.00020
V6 -0.00175 -0.00088 0.00251
V7 0.00113 -0.00124 -0.00237
V8 -0.00079 -0.00107 -0.00353
V9 0.00179 -0.00036 -0.00272
V10 0.00190 -0.00048 0.00354
V11 0.00011 -0.00254 -0.00043
V12 -0.00243 0.00157 0.00025
Rb1 -0.00062 0.00042 0.00069
Rb2 0.00105 -0.00108 -0.00059
Rb3 0.00006 0.00056 -0.00076
Rb4 0.00106 -0.00002 -0.00084
Tl1 0.00426 -0.00238 -0.00097
Tl2 0.00316 0.00002 0.00117
Tl3 -0.00519 -0.00594 0.00107
Tl4 0.00249 -0.00226 0.00021

K2 moved by 0.00156 0.00348 0.01451
Cl1 -0.00167 0.00138 -0.00039
Cl2 -0.00093 0.00135 0.00070
Cl3 -0.00015 0.00053 -0.00138
Cl4 -0.00124 0.00014 0.00075
Cl5 0.00186 -0.00262 0.00301
Cl6 -0.00091 0.00134 0.00156
Cl7 0.00171 -0.00049 0.00124
Cl8 -0.00147 0.00010 -0.00307
Cl9 0.00083 0.00019 0.00202
Cl10 -0.00174 -0.00029 -0.00383
Cl11 -0.00151 0.00719 0.00301
Cl12 -0.00035 0.00207 0.00200
Cl13 -0.00006 -0.00055 -0.00009
Cl14 0.00090 -0.00025 0.00157
Cl15 -0.00167 0.00178 -0.00079
Cl16 0.00026 0.00039 0.00090
Cl17 0.00104 -0.00047 0.00064
Cl18 -0.00173 -0.00056 0.00089
Cl19 0.00077 0.00059 0.00013
Cl20 -0.00242 -0.00007 -0.00102
Cl21 0.00007 -0.00029 0.00293
Cl22 -0.00198 0.00127 -0.00181
Cl23 0.00018 -0.00104 -0.00146
Cl24 -0.00251 -0.00036 0.00080
Cl25 0.00012 0.00026 0.00052
Cl26 -0.00115 -0.00005 0.00078
Cl27 -0.00275 -0.00039 -0.00119
Cl28 -0.00036 0.00000 0.00117
Cl29 0.00398 0.00153 0.00330
Cl30 -0.00355 0.00331 0.00484
Cl31 0.00054 -0.00156 0.00088
Cl32 -0.00153 0.00213 -0.00202
Cl33 0.00329 0.00044 0.00415
Cl34 -0.00124 0.00096 -0.00199
Cl35 -0.00244 -0.00211 0.00033
Cl36 -0.00194 0.00049 0.00151
K1 -0.00084 0.00025 -0.00024
K2 0.00128 -0.00971 -0.02734
K3 0.00162 0.00047 -0.00204
K4 -0.00027 -0.00099 0.00116
V1 0.00111 -0.00028 -0.00183
V2 0.00099 0.00216 0.00349
V3 0.00369 -0.00309 0.00459
V4 -0.00038 -0.00058 -0.00017
V5 0.00294 -0.00184 0.00232
V6 -0.00137 0.00012 0.00289
V7 0.00102 -0.00106 -0.00247
V8 -0.00287 0.00212 -0.00261
V9 0.00237 -0.00026 -0.00134
V10 -0.00041 -0.00198 0.00310
V11 0.00298 0.00012 0.00120
V12 -0.00231 -0.00117 -0.00377
Rb1 -0.00055 0.00035 0.00141
Rb2 0.00014 0.00048 -0.00115
Rb3 -0.00039 0.00119 0.00126
Rb4 0.00162 -0.00100 -0.00149
Tl1 0.00424 -0.00191 -0.00020
Tl2 0.00338 -0.00001 0.00247
Tl3 -0.00088 0.00260 -0.00165
Tl4 0.00265 -0.00230 0.00177

K2 moved by -0.00156 -0.00348 -0.01451
Cl1 -0.00093 0.00044 0.00004
Cl2 0.00028 0.00031 -0.00116
Cl3 -0.00012 0.00054 -0.00049
Cl4 -0.00042 0.00106 0.00107
Cl5 0.00144 -0.00002 -0.00413
Cl6 -0.00089 0.00034 0.00070
Cl7 0.00180 -0.00139 0.00192
Cl8 -0.00287 0.00043 -0.00106
Cl9 0.00158 0.00043 0.00040
Cl10 -0.00142 -0.00041 -0.00098
Cl11 0.00439 -0.00498 -0.00736
Cl12 -0.00035 0.00206 0.00352
Cl13 -0.00004 0.00007 0.00061
Cl14 0.00092 -0.00004 0.00022
Cl15 -0.00178 0.00095 0.00105
Cl16 0.00032 -0.00051 0.00110
Cl17 0.00075 0.00085 -0.00022
Cl18 -0.00173 0.00080 0.00063
Cl19 0.00149 0.00095 0.00117
Cl20 -0.00267 0.00097 0.00013
Cl21 -0.00013 0.00001 -0.00083
Cl22 -0.00211 0.00074 -0.00016
Cl23 0.00036 -0.00089 -0.00229
Cl24 -0.00220 -0.00054 0.00299
Cl25 0.00081 -0.00007 0.00134
Cl26 -0.00111 0.00014 -0.00078
Cl27 -0.00217 0.00019 0.00073
Cl28 -0.00172 0.00019 -0.00052
Cl29 0.00122 -0.00263 -0.00387
Cl30 -0.00095 0.00151 -0.00313
Cl31 0.00064 -0.00144 0.00167
Cl32 -0.00220 0.00178 -0.00114
Cl33 -0.00253 -0.00158 -0.00147
Cl34 -0.00078 0.00140 0.00024
Cl35 0.00298 -0.00015 -0.00556
Cl36 -0.00187 0.00060 0.00325
K1 0.00075 -0.00044 0.00036
K2 0.00084 0.00923 0.02596
K3 0.00032 -0.00205 0.00199
K4 0.00045 -0.00025 -0.00121
V1 0.00106 0.00042 -0.00338
V2 0.00060 -0.00185 -0.00263
V3 -0.00115 0.00096 -0.00071
V4 -0.00080 -0.00003 0.00169
V5 0.00061 -0.00080 -0.00290
V6 -0.00133 -0.00024 0.00251
V7 0.00063 0.00169 -0.00332
V8 -0.00140 -0.00236 -0.00028
V9 0.00163 -0.00071 -0.00326
V10 0.00283 0.00107 -0.00081
V11 -0.00036 -0.00290 -0.00071
V12 -0.00019 0.00136 0.00075
Rb1 -0.00076 0.00061 -0.00021
Rb2 0.00089 -0.00052 -0.00030
Rb3 -0.00003 0.00002 -0.00177
Rb4 0.00091 0.00009 -0.00057
Tl1 0.00457 -0.00214 -0.00202
Tl2 0.00306 0.00008 -0.00014
Tl3 -0.00341 -0.00091 0.00431
Tl4 0.00231 -0.00243 -0.00105

K3 moved by 0.01500 0.00007 0.00000
Cl1 -0.00169 0.00116 0.00008
Cl2 -0.00040 0.00141 -0.00020
Cl3 0.00014 0.00056 -0.00079
Cl4 -0.00056 0.00031 0.00112
Cl5 0.00140 -0.00152 -0.00074
Cl6 -0.00043 0.00120 0.00117
Cl7 0.00163 -0.00099 0.00146
Cl8 -0.00212 0.00033 -0.00192
Cl9 0.00382 -0.00254 0.00210
Cl10 -0.00155 -0.00035 -0.00238
Cl11 0.00100 0.00112 -0.00200
Cl12 -0.00043 0.00215 0.00273
Cl13 -0.00090 -0.00026 0.00046
Cl14 -0.00013 0.00013 0.00108
Cl15 -0.00162 0.00126 0.00016
Cl16 0.00126 -0.00011 0.00133
Cl17 0.00244 0.00134 0.00242
Cl18 0.00036 -0.00021 -0.00140
Cl19 0.00108 0.00076 0.00070
Cl20 -0.00279 0.00017 -0.00015
Cl21 0.00945 0.00316 0.00361
Cl22 -0.00195 0.00093 -0.00114
Cl23 0.00925 0.00183 -0.00708
Cl24 -0.00237 -0.00042 0.00195
Cl25 0.00053 0.00039 0.00080
Cl26 -0.00277 0.00051 -0.00077
Cl27 -0.00243 -0.00018 -0.00020
Cl28 -0.00082 -0.00016 0.00022
Cl29 0.00328 -0.00042 -0.00022
Cl30 -0.00290 0.00181 0.00098
Cl31 0.00063 -0.00138 0.00112
Cl32 -0.00170 0.00219 -0.00123
Cl33 0.00051 -0.00104 0.00150
Cl34 -0.00080 0.00117 -0.00124
Cl35 0.00202 -0.00331 -0.00362
Cl36 -0.00198 0.00056 0.00246
K1 0.00029 -0.00074 0.00029
K2 0.00070 0.00237 -0.00051
K3 -0.03085 -0.00516 0.00445
K4 0.00006 -0.00054 -0.00011
V1 0.00124 -0.00001 -0.00222
V2 0.00065 0.00058 0.00033
V3 0.00143 -0.00120 0.00188
V4 0.00056 -0.00256 -0.00032
V5 0.00185 -0.00123 -0.00019
V6 -0.00301 0.00020 0.00043
V7 0.00222 0.00076 -0.00278
V8 0.00259 0.00063 -0.00385
V9 0.00183 -0.00048 -0.00243
V10 0.00013 0.00017 0.00060
V11 0.00167 -0.00257 0.00285
V12 -0.00068 -0.00119 -0.00121
Rb1 -0.00055 0.00045 0.00046
Rb2 0.00255 -0.00073 0.00023
Rb3 -0.00034 0.00087 -0.00072
Rb4 0.00326 -0.00100 -0.00131
Tl1 0.00352 -0.00211 -0.00127
Tl2 0.00334 -0.00002 0.00106
Tl3 -0.00350 0.00441 0.00164
Tl4 0.00258 -0.00244 0.00034

K3 moved by -0.01500 -0.00007 0.00000
Cl1 -0.00090 0.00066 -0.00043
Cl2 -0.00026 0.00025 -0.00027
Cl3 -0.00041 0.00051 -0.00108
Cl4 -0.00111 0.00089 0.00070
Cl5 0.00190 -0.00100 -0.00050
Cl6 -0.00137 0.00048 0.00108
Cl7 0.00187 -0.00089 0.00170
Cl8 -0.00222 0.00020 -0.00221
Cl9 -0.00145 0.00327 0.00031
Cl10 -0.00161 -0.00035 -0.00243
Cl11 0.00173 0.00141 -0.00216
Cl12 -0.00026 0.00198 0.00278
Cl13 0.00080 -0.00022 0.00006
Cl14 0.00195 -0.00043 0.00071
Cl15 -0.00182 0.00147 0.00010
Cl16 -0.00069 0.00000 0.00067
Cl17 -0.00060 -0.00089 -0.00189
Cl18 -0.00392 0.00050 0.00304
Cl19 0.00118 0.00078 0.00060
Cl20 -0.00230 0.00072 -0.00073
Cl21 -0.01031 -0.00364 -0.00167
Cl22 -0.00214 0.00108 -0.00082
Cl23 -0.00830 -0.00356 0.00298
Cl24 -0.00234 -0.00047 0.00184
Cl25 0.00042 -0.00020 0.00105
Cl26 0.00056 -0.00042 0.00077
Cl27 -0.00249 -0.00002 -0.00026
Cl28 -0.00120 0.00031 0.00067
Cl29 0.00172 -0.00085 -0.00064
Cl30 -0.00145 0.00294 0.00052
Cl31 0.00055 -0.00162 0.00143
Cl32 -0.00203 0.00172 -0.00192
Cl33 0.00031 -0.00009 0.00116
Cl34 -0.00121 0.00120 -0.00051
Cl35 -0.00155 0.00101 -0.00161
Cl36 -0.00183 0.00053 0.00230
K1 -0.00038 0.00056 -0.00018
K2 0.00166 -0.00308 -0.00066
K3 0.03327 0.00341 -0.00420
K4 0.00013 -0.00069 0.00006
V1 0.00093 0.00015 -0.00298
V2 0.00093 -0.00024 0.00056
V3 0.00107 -0.00088 0.00198
V4 -0.00174 0.00196 0.00185
V5 0.00171 -0.00142 -0.00037
V6 0.00031 -0.00032 0.00495
V7 -0.00059 -0.00014 -0.00301
V8 -0.00688 -0.00087 0.00103
V9 0.00218 -0.00049 -0.00217
V10 0.00227 -0.00109 0.00169
V11 0.00092 -0.00023 -0.00234
V12 -0.00182 0.00137 -0.00179
Rb1 -0.00076 0.00052 0.00073
Rb2 -0.00154 0.00071 -0.00170
Rb3 -0.00008 0.00032 0.00021
Rb4 -0.00073 0.00009 -0.00077
Tl1 0.00529 -0.00195 -0.00095
Tl2 0.00310 0.00009 0.00128
Tl3 -0.00081 -0.00274 0.00101
Tl4 0.00237 -0.00229 0.00037

K3 moved by 0.00596 0.01376 0.00000
Cl1 -0.00130 0.00058 -0.00038
Cl2 0.00005 0.00004 -0.00032
Cl3 0.00003 0.00057 -0.00074
Cl4 -0.00084 0.00024 0.00152
Cl5 0.00093 -0.00228 -0.00111
Cl6 -0.00071 0.00022 0.00074
Cl7 0.00176 -0.00075 0.00151
Cl8 -0.00224 -0.00021 -0.00233
Cl9 -0.00113 0.00552 -0.00041
Cl10 -0.00164 -0.00059 -0.00208
Cl11 0.00043 0.00034 -0.00139
Cl12 -0.00030 0.00197 0.00268
Cl13 -0.00036 0.00025 0.00039
Cl14 0.00061 0.00040 0.00079
Cl15 -0.00185 0.00155 -0.00016
Cl16 0.00060 0.00076 0.00096
Cl17 0.00265 0.00260 0.00288
Cl18 -0.00127 0.00149 0.00076
Cl19 0.00113 0.00057 0.00058
Cl20 -0.00276 0.00021 -0.00013
Cl21 0.00628 0.00315 0.00284
Cl22 -0.00207 0.00094 -0.00133
Cl23 0.00726 0.00195 -0.00611
Cl24 -0.00228 -0.00034 0.00174
Cl25 0.00080 -0.00005 0.00106
Cl26 -0.00112 0.00053 0.00016
Cl27 -0.00250 -0.00028 -0.00017
Cl28 -0.00126 -0.00032 -0.00004
Cl29 0.00353 0.00196 -0.00221
Cl30 -0.00269 0.00194 0.00106
Cl31 0.00061 -0.00147 0.00142
Cl32 -0.00160 0.00267 -0.00164
Cl33 0.00092 -0.00211 0.00140
Cl34 -0.00091 0.00151 -0.00077
Cl35 -0.00103 0.00459 -0.00047
Cl36 -0.00191 0.00050 0.00253
K1 -0.00054 0.00099 -0.00013
K2 0.00339 0.00501 -0.00066
K3 -0.01556 -0.03211 0.00085
K4 0.00014 -0.00033 -0.00005
V1 0.00110 -0.00007 -0.00252
V2 0.00103 0.00107 0.00015
V3 0.00119 0.00090 0.00147
V4 -0.00180 0.00027 0.00260
V5 0.00197 -0.00138 0.00010
V6 -0.00203 -0.00030 0.00055
V7 0.00191 0.00093 -0.00228
V8 -0.00074 -0.00156 -0.00353
V9 0.00183 -0.00020 -0.00273
V10 0.00172 -0.00102 0.00363
V11 0.00020 -0.00401 -0.00004
V12 -0.00135 0.00095 -0.00130
Rb1 -0.00062 0.00048 0.00060
Rb2 0.00085 -0.00073 -0.00081
Rb3 0.00002 0.00035 -0.00074
Rb4 0.00144 -0.00091 -0.00071
Tl1 0.00396 -0.00209 -0.00045
Tl2 0.00319 -0.00006 0.00129
Tl3 0.00047 0.00744 0.00126
Tl4 0.00242 -0.00225 0.00019

K3 moved by -0.00596 -0.01376 0.00000
Cl1 -0.00130 0.00124 0.00003
Cl2 -0.00070 0.00162 -0.00016
Cl3 -0.00030 0.00050 -0.00113
Cl4 -0.00082 0.00096 0.00031
Cl5 0.00236 -0.00024 -0.00015
Cl6 -0.00109 0.00146 0.00152
Cl7 0.00174 -0.00113 0.00165
Cl8 -0.00210 0.00074 -0.00180
Cl9 0.00338 -0.00470 0.00278
Cl10 -0.00153 -0.00012 -0.00273
Cl11 0.00229 0.00220 -0.00275
Cl12 -0.00039 0.00216 0.00283
Cl13 0.00026 -0.00073 0.00013
Cl14 0.00121 -0.00069 0.00100
Cl15 -0.00160 0.00118 0.00042
Cl16 -0.00002 -0.00087 0.00105
Cl17 -0.00076 -0.00216 -0.00231
Cl18 -0.00218 -0.00125 0.00073
Cl19 0.00113 0.00097 0.00072
Cl20 -0.00233 0.00069 -0.00076
Cl21 -0.00669 -0.00343 -0.00082
Cl22 -0.00201 0.00108 -0.00063
Cl23 -0.00646 -0.00383 0.00216
Cl24 -0.00243 -0.00056 0.00204
Cl25 0.00015 0.00023 0.00079
Cl26 -0.00113 -0.00044 -0.00015
Cl27 -0.00242 0.00008 -0.00029
Cl28 -0.00075 0.00047 0.00093
Cl29 0.00147 -0.00337 0.00150
Cl30 -0.00165 0.00281 0.00045
Cl31 0.00057 -0.00153 0.00113
Cl32 -0.00213 0.00124 -0.00151
Cl33 -0.00008 0.00097 0.00126
Cl34 -0.00111 0.00086 -0.00098
Cl35 0.00162 -0.00710 -0.00492
Cl36 -0.00190 0.00059 0.00223
K1 0.00045 -0.00118 0.00024
K2 -0.00109 -0.00578 -0.00052
K3 0.01748 0.03056 -0.00067
K4 0.00005 -0.00090 0.00000
V1 0.00106 0.00021 -0.00268
V2 0.00055 -0.00074 0.00073
V3 0.00133 -0.00299 0.00240
V4 0.00061 -0.00090 -0.00107
V5 0.00159 -0.00126 -0.00066
V6 -0.00067 0.00017 0.00484
V7 -0.00026 -0.00032 -0.00350
V8 -0.00353 0.00132 0.00066
V9 0.00218 -0.00077 -0.00187
V10 0.00067 0.00010 -0.00135
V11 0.00241 0.00123 0.00051
V12 -0.00116 -0.00074 -0.00169
Rb1 -0.00069 0.00049 0.00060
Rb2 0.00018 0.00069 -0.00064
Rb3 -0.00044 0.00085 0.00022
Rb4 0.00109 0.00000 -0.00136
Tl1 0.00484 -0.00197 -0.00177
Tl2 0.00325 0.00013 0.00105
Tl3 -0.00471 -0.00565 0.00139
Tl4 0.00253 -0.00247 0.00052

K3 moved by 0.00156 0.00348 0.01451
Cl1 -0.00138 0.00064 -0.00039
Cl2 -0.00039 0.00074 0.00044
Cl3 -0.00008 0.00094 -0.00174
Cl4 -0.00080 0.00105 0.00106
Cl5 0.00177 -0.00143 -0.00037
Cl6 -0.00099 0.00043 0.00140
Cl7 0.00148 -0.00115 0.00113
Cl8 -0.00204 -0.00040 -0.00273
Cl9 0.00127 0.00018 0.00310
Cl10 -0.00160 -0.00025 -0.00325
Cl11 0.00087 0.00097 -0.00137
Cl12 -0.00048 0.00187 0.00152
Cl13 -0.00039 -0.00005 -0.00010
Cl14 0.00091 -0.00018 0.00169
Cl15 -0.00206 0.00111 -0.00106
Cl16 0.00098 -0.00007 0.00174
Cl17 0.00315 0.00211 0.00493
Cl18 -0.00388 0.00115 0.00528
Cl19 0.00109 0.00069 0.00024
Cl20 -0.00213 0.00081 -0.00088
Cl21 0.00336 0.00147 0.00394
Cl22 -0.00223 0.00086 -0.00199
Cl23 -0.00337 -0.00187 0.00164
Cl24 -0.00225 -0.00040 0.00092
Cl25 0.00015 0.00051 0.00060
Cl26 -0.00170 0.00052 0.00090
Cl27 -0.00247 -0.00013 -0.00067
Cl28 -0.00146 -0.00041 0.00007
Cl29 0.00244 -0.00194 0.00249
Cl30 -0.00201 0.00260 0.00107
Cl31 0.00045 -0.00100 0.00084
Cl32 -0.00125 0.00174 -0.00249
Cl33 0.00047 -0.00092 0.00217
Cl34 -0.00122 0.00133 -0.00226
Cl35 -0.00133 0.00394 0.00120
Cl36 -0.00192 0.00063 0.00172
K1 -0.00044 0.00049 -0.00033
K2 0.00187 0.00100 -0.00263
K3 0.00077 -0.00965 -0.02726
K4 0.00003 -0.00054 0.00058
V1 0.00224 -0.00050 0.00013
V2 0.00074 0.00042 0.00057
V3 0.00154 -0.00231 0.00246
V4 -0.00127 0.00185 -0.00043
V5 0.00215 -0.00109 0.00078
V6 -0.00301 -0.00171 0.00463
V7 0.00238 0.00158 -0.00214
V8 -0.00305 -0.00131 -0.00379
V9 0.00202 -0.00081 -0.00163
V10 0.00149 0.00158 0.00438
V11 0.00364 -0.00324 0.00280
V12 -0.00116 -0.00019 -0.00232
Rb1 -0.00065 0.00047 0.00148
Rb2 0.00095 -0.00064 -0.00115
Rb3 -0.00053 0.00030 0.00092
Rb4 0.00044 -0.00005 -0.00134
Tl1 0.00405 -0.00127 0.00105
Tl2 0.00337 0.00009 0.00256
Tl3 -0.00124 0.00201 -0.00169
Tl4 0.00272 -0.00256 0.00156

K3 moved by -0.00156 -0.00348 -0.01451
Cl1 -0.00122 0.00118 0.00004
Cl2 -0.00027 0.00092 -0.00091
Cl3 -0.00020 0.00012 -0.00013
Cl4 -0.00087 0.00014 0.00076
Cl5 0.00153 -0.00108 -0.00087
Cl6 -0.00081 0.00124 0.00087
Cl7 0.00203 -0.00072 0.00203
Cl8 -0.00230 0.00093 -0.00139
Cl9 0.00115 0.00040 -0.00066
Cl10 -0.00157 -0.00045 -0.00155
Cl11 0.00187 0.00156 -0.00280
Cl12 -0.00022 0.00226 0.00399
Cl13 0.00028 -0.00042 0.00062
Cl14 0.00091 -0.00011 0.00010
Cl15 -0.00138 0.00162 0.00132
Cl16 -0.00048 -0.00002 0.00003
Cl17 -0.00112 -0.00154 -0.00419
Cl18 0.00023 -0.00083 -0.00354
Cl19 0.00118 0.00084 0.00105
Cl20 -0.00296 0.00009 -0.00001
Cl21 -0.00349 -0.00172 -0.00182
Cl22 -0.00186 0.00116 0.00003
Cl23 0.00399 -0.00002 -0.00540
Cl24 -0.00246 -0.00050 0.00286
Cl25 0.00079 -0.00032 0.00126
Cl26 -0.00055 -0.00042 -0.00089
Cl27 -0.00245 -0.00007 0.00021
Cl28 -0.00054 0.00056 0.00081
Cl29 0.00256 0.00055 -0.00324
Cl30 -0.00233 0.00215 0.00045
Cl31 0.00073 -0.00200 0.00170
Cl32 -0.00248 0.00217 -0.00066
Cl33 0.00035 -0.00021 0.00049
Cl34 -0.00080 0.00104 0.00050
Cl35 0.00192 -0.00653 -0.00657
Cl36 -0.00189 0.00046 0.00304
K1 0.00035 -0.00068 0.00044
K2 0.00047 -0.00169 0.00146
K3 0.00099 0.00823 0.02696
K4 0.00015 -0.00069 -0.00063
V1 -0.00008 0.00064 -0.00535
V2 0.00084 -0.00009 0.00032
V3 0.00096 0.00021 0.00140
V4 0.00009 -0.00245 0.00194
V5 0.00140 -0.00156 -0.00134
V6 0.00034 0.00161 0.00076
V7 -0.00072 -0.00095 -0.00364
V8 -0.00122 0.00106 0.00090
V9 0.00199 -0.00016 -0.00297
V10 0.00091 -0.00254 -0.00212
V11 -0.00100 0.00042 -0.00229
V12 -0.00134 0.00039 -0.00068
Rb1 -0.00065 0.00050 -0.00028
Rb2 0.00007 0.00061 -0.00030
Rb3 0.00011 0.00089 -0.00143
Rb4 0.00210 -0.00086 -0.00072
Tl1 0.00476 -0.00278 -0.00326
Tl2 0.00307 -0.00002 -0.00022
Tl3 -0.00306 -0.00037 0.00432
Tl4 0.00223 -0.00216 -0.00085

K4 moved by 0.01500 0.00007 0.00000
Cl1 -0.00230 0.00116 0.00000
Cl2 -0.00115 0.00080 -0.00008
Cl3 0.00078 0.00049 -0.00074
Cl4 -0.00075 0.00050 0.00093
Cl5 0.00344 -0.00151 -0.00238
Cl6 0.00060 0.00198 0.00325
Cl7 0.00154 -0.00119 0.00184
Cl8 -0.00214 0.00029 -0.00205
Cl9 0.00129 0.00024 0.00106
Cl10 0.00623 0.00209 -0.00050
Cl11 0.00140 0.00131 -0.00201
Cl12 0.00696 0.00465 -0.00126
Cl13 -0.00009 0.00032 0.00029
Cl14 0.00053 0.00009 0.00114
Cl15 -0.00149 0.00110 0.00034
Cl16 0.00054 -0.00003 0.00114
Cl17 0.00133 0.00056 0.00026
Cl18 -0.00196 -0.00016 0.00069
Cl19 0.00112 0.00083 0.00069
Cl20 -0.00271 0.00035 -0.00046
Cl21 -0.00002 -0.00011 0.00106
Cl22 0.00074 -0.00245 -0.00020
Cl23 0.00020 -0.00091 -0.00190
Cl24 -0.00271 -0.00065 0.00193
Cl25 -0.00112 0.00055 0.00030
Cl26 -0.00106 0.00034 -0.00014
Cl27 -0.00236 -0.00030 -0.00043
Cl28 -0.00098 0.00000 0.00046
Cl29 0.00179 -0.00117 -0.00026
Cl30 -0.00140 0.00262 0.00086
Cl31 0.00068 -0.00125 0.00148
Cl32 -0.00183 0.00209 -0.00166
Cl33 0.00062 -0.00060 0.00097
Cl34 -0.00099 0.00088 -0.00083
Cl35 0.00021 -0.00115 -0.00253
Cl36 -0.00085 -0.00130 0.00155
K1 0.00002 -0.00012 0.00001
K2 0.00103 -0.00006 -0.00102
K3 0.00094 -0.00072 -0.00009
K4 -0.02844 -0.00328 0.00296
V1 -0.00049 0.00029 -0.00471
V2 0.00084 0.00023 0.00049
V3 0.00576 -0.00027 -0.00029
V4 0.00078 0.00016 0.00090
V5 0.00169 -0.00094 -0.00036
V6 -0.00117 -0.00013 0.00305
V7 0.00193 -0.00186 -0.00391
V8 -0.00199 -0.00029 -0.00148
V9 0.00106 0.00011 -0.00275
V10 0.00104 -0.00044 0.00100
V11 0.00185 -0.00270 0.00056
V12 -0.00088 -0.00105 0.00111
Rb1 0.00123 -0.00022 0.00155
Rb2 0.00061 -0.00005 -0.00085
Rb3 -0.00071 0.00339 -0.00020
Rb4 0.00132 -0.00049 -0.00103
Tl1 0.00318 0.00138 -0.00090
Tl2 0.00386 -0.00099 0.00159
Tl3 -0.00304 0.00076 0.00119
Tl4 0.00545 -0.00316 0.00033

K4 moved by -0.01500 -0.00007 0.00000
Cl1 -0.00030 0.00066 -0.00034
Cl2 0.00049 0.00086 -0.00039
Cl3 -0.00105 0.00057 -0.00113
Cl4 -0.00092 0.00069 0.00090
Cl5 -0.00006 -0.00104 0.00103
Cl6 -0.00246 -0.00037 -0.00110
Cl7 0.00197 -0.00069 0.00132
Cl8 -0.00219 0.00024 -0.00208
Cl9 0.00112 0.00038 0.00136
Cl10 -0.00870 -0.00260 -0.00419
Cl11 0.00133 0.00123 -0.00214
Cl12 -0.00803 -0.00069 0.00709
Cl13 -0.00002 -0.00079 0.00023
Cl14 0.00129 -0.00038 0.00066
Cl15 -0.00195 0.00163 -0.00008
Cl16 0.00003 -0.00009 0.00087
Cl17 0.00046 -0.00018 0.00016
Cl18 -0.00151 0.00041 0.00082
Cl19 0.00114 0.00070 0.00061
Cl20 -0.00238 0.00054 -0.00043
Cl21 -0.00006 -0.00013 0.00102
Cl22 -0.00480 0.00434 -0.00175
Cl23 0.00034 -0.00102 -0.00185
Cl24 -0.00200 -0.00024 0.00186
Cl25 0.00202 -0.00036 0.00155
Cl26 -0.00120 -0.00025 0.00014
Cl27 -0.00255 0.00009 -0.00003
Cl28 -0.00104 0.00015 0.00042
Cl29 0.00320 -0.00012 -0.00059
Cl30 -0.00296 0.00212 0.00066
Cl31 0.00050 -0.00175 0.00106
Cl32 -0.00190 0.00182 -0.00150
Cl33 0.00019 -0.00053 0.00168
Cl34 -0.00103 0.00148 -0.00093
Cl35 0.00027 -0.00114 -0.00268
Cl36 -0.00296 0.00241 0.00323
K1 -0.00011 -0.00007 0.00010
K2 0.00130 -0.00065 -0.00016
K3 0.00101 -0.00085 0.00006
K4 0.02824 0.00225 -0.00326
V1 0.00266 -0.00015 -0.00049
V2 0.00074 0.00011 0.00040
V3 -0.00324 -0.00184 0.00411
V4 -0.00196 -0.00077 0.00062
V5 0.00187 -0.00170 -0.00020
V6 -0.00154 0.00002 0.00233
V7 -0.00029 0.00247 -0.00189
V8 -0.00227 0.00003 -0.00138
V9 0.00295 -0.00108 -0.00186
V10 0.00135 -0.00048 0.00128
V11 0.00076 -0.00007 -0.00007
V12 -0.00160 0.00124 -0.00413
Rb1 -0.00253 0.00117 -0.00034
Rb2 0.00042 0.00002 -0.00060
Rb3 0.00026 -0.00219 -0.00032
Rb4 0.00122 -0.00042 -0.00104
Tl1 0.00565 -0.00544 -0.00132
Tl2 0.00258 0.00106 0.00075
Tl3 -0.00126 0.00090 0.00146
Tl4 -0.00050 -0.00155 0.00040

K4 moved by 0.00596 0.01376 0.00000
Cl1 -0.00159 0.00141 -0.00028
Cl2 -0.00063 0.00130 -0.00012
Cl3 0.00017 0.00128 -0.00097
Cl4 -0.00094 0.00075 0.00066
Cl5 0.00210 0.00011 -0.00062
Cl6 0.00080 0.00327 0.00372
Cl7 0.00157 -0.00116 0.00184
Cl8 -0.00223 0.00008 -0.00202
Cl9 0.00118 0.00022 0.00089
Cl10 0.00352 0.00221 -0.00100
Cl11 0.00144 0.00136 -0.00223
Cl12 0.00526 0.00488 -0.00062
Cl13 0.00035 -0.00100 0.00019
Cl14 0.00092 -0.00048 0.00070
Cl15 -0.00171 0.00101 0.00069
Cl16 0.00045 -0.00004 0.00118
Cl17 0.00107 -0.00043 -0.00015
Cl18 -0.00236 -0.00091 0.00041
Cl19 0.00113 0.00037 0.00052
Cl20 -0.00249 0.00063 -0.00056
Cl21 -0.00010 -0.00037 0.00137
Cl22 -0.00468 0.00660 -0.00237
Cl23 0.00031 -0.00106 -0.00196
Cl24 -0.00321 -0.00131 0.00242
Cl25 0.00050 0.00060 0.00106
Cl26 -0.00081 -0.00008 0.00011
Cl27 -0.00268 -0.00045 -0.00071
Cl28 -0.00104 -0.00007 0.00049
Cl29 0.00198 -0.00101 -0.00015
Cl30 -0.00123 0.00496 -0.00126
Cl31 0.00078 -0.00087 0.00117
Cl32 -0.00184 0.00190 -0.00158
Cl33 0.00050 -0.00020 0.00141
Cl34 -0.00075 -0.00011 -0.00093
Cl35 0.00025 -0.00118 -0.00245
Cl36 -0.00275 0.00520 0.00452
K1 -0.00007 -0.00015 0.00012
K2 0.00140 -0.00062 -0.00105
K3 0.00103 -0.00050 -0.00004
K4 -0.01355 -0.03124 0.00065
V1 0.00046 -0.00010 -0.00458
V2 0.00099 0.00013 0.00081
V3 0.00254 -0.00241 0.00002
V4 0.00049 0.00037 0.00135
V5 0.00198 -0.00053 -0.00048
V6 -0.00136 -0.00014 0.00275
V7 -0.00034 0.00090 -0.00116
V8 -0.00224 0.00173 -0.00189
V9 0.00244 -0.00095 -0.00022
V10 0.00102 -0.00024 0.00076
V11 0.00122 -0.00063 0.00042
V12 -0.00233 -0.00250 -0.00168
Rb1 -0.00036 -0.00013 0.00051
Rb2 0.00054 -0.00001 -0.00073
Rb3 0.00206 0.00625 -0.00027
Rb4 0.00124 -0.00039 -0.00115
Tl1 0.00700 0.00428 -0.00126
Tl2 0.00238 0.00172 0.00082
Tl3 -0.00259 0.00078 0.00198
Tl4 0.00284 -0.00304 0.00088

K4 moved by -0.00596 -0.01376 0.00000
Cl1 -0.00100 0.00041 -0.00007
Cl2 -0.00003 0.00036 -0.00036
Cl3 -0.00045 -0.00021 -0.00091
Cl4 -0.00072 0.00044 0.00117
Cl5 0.00119 -0.00262 -0.00060
Cl6 -0.00271 -0.00166 -0.00162
Cl7 0.00193 -0.00072 0.00132
Cl8 -0.00210 0.00045 -0.00210
Cl9 0.00122 0.00040 0.00153
Cl10 -0.00640 -0.00289 -0.00376
Cl11 0.00130 0.00117 -0.00193
Cl12 -0.00618 -0.00079 0.00632
Cl13 -0.00045 0.00052 0.00033
Cl14 0.00091 0.00018 0.00110
Cl15 -0.00174 0.00172 -0.00044
Cl16 0.00013 -0.00008 0.00082
Cl17 0.00072 0.00081 0.00057
Cl18 -0.00109 0.00116 0.00112
Cl19 0.00113 0.00116 0.00078
Cl20 -0.00260 0.00027 -0.00032
Cl21 0.00003 0.00013 0.00072
Cl22 0.00077 -0.00481 0.00046
Cl23 0.00024 -0.00087 -0.00178
Cl24 -0.00148 0.00041 0.00134
Cl25 0.00044 -0.00041 0.00079
Cl26 -0.00145 0.00017 -0.00011
Cl27 -0.00224 0.00025 0.00024
Cl28 -0.00097 0.00022 0.00039
Cl29 0.00300 -0.00026 -0.00071
Cl30 -0.00313 -0.00009 0.00262
Cl31 0.00040 -0.00213 0.00137
Cl32 -0.00189 0.00200 -0.00157
Cl33 0.00032 -0.00093 0.00125
Cl34 -0.00129 0.00249 -0.00083
Cl35 0.00023 -0.00111 -0.00275
Cl36 -0.00117 -0.00393 0.00040
K1 -0.00002 -0.00003 -0.00002
K2 0.00093 -0.00009 -0.00013
K3 0.00092 -0.00106 0.00001
K4 0.01375 0.03006 -0.00085
V1 0.00171 0.00024 -0.00063
V2 0.00060 0.00020 0.00008
V3 -0.00003 0.00031 0.00384
V4 -0.00167 -0.00097 0.00016
V5 0.00158 -0.00212 -0.00007
V6 -0.00134 0.00003 0.00263
V7 0.00200 -0.00027 -0.00464
V8 -0.00203 -0.00198 -0.00098
V9 0.00157 -0.00003 -0.00438
V10 0.00138 -0.00069 0.00153
V11 0.00139 -0.00217 0.00007
V12 -0.00016 0.00269 -0.00130
Rb1 -0.00095 0.00111 0.00068
Rb2 0.00048 -0.00002 -0.00073
Rb3 -0.00245 -0.00497 -0.00025
Rb4 0.00129 -0.00051 -0.00092
Tl1 0.00175 -0.00847 -0.00095
Tl2 0.00406 -0.00165 0.00152
Tl3 -0.00170 0.00089 0.00067
Tl4 0.00212 -0.00169 -0.00017

K4 moved by 0.00156 0.00348 0.01451
Cl1 -0.00133 0.00085 0.00064
Cl2 -0.00071 0.00101 -0.00044
Cl3 0.00056 0.00045 -0.00037
Cl4 -0.00118 0.00034 -0.00027
Cl5 0.00024 -0.00058 0.00303
Cl6 0.00115 0.00264 0.00557
Cl7 0.00208 -0.00064 0.00121
Cl8 -0.00217 0.00013 -0.00236
Cl9 0.00106 0.00005 0.00025
Cl10 0.00123 0.00093 0.00051
Cl11 0.00147 0.00132 -0.00315
Cl12 -0.00345 0.00110 0.00594
Cl13 -0.00013 -0.00028 0.00102
Cl14 0.00082 -0.00041 0.00070
Cl15 -0.00165 0.00181 0.00026
Cl16 0.00035 0.00034 0.00018
Cl17 0.00082 -0.00021 0.00052
Cl18 -0.00160 -0.00011 0.00107
Cl19 0.00123 0.00017 0.00021
Cl20 -0.00281 0.00023 -0.00092
Cl21 0.00008 0.00003 0.00023
Cl22 -0.00198 0.00079 0.00096
Cl23 0.00015 -0.00121 -0.00321
Cl24 -0.00282 -0.00066 0.00257
Cl25 -0.00015 0.00060 0.00196
Cl26 -0.00149 0.00050 -0.00019
Cl27 -0.00286 -0.00058 -0.00060
Cl28 -0.00102 0.00007 -0.00003
Cl29 0.00267 -0.00036 -0.00009
Cl30 -0.00226 0.00129 0.00367
Cl31 0.00121 -0.00164 0.00054
Cl32 -0.00191 0.00237 -0.00200
Cl33 0.00044 -0.00055 0.00012
Cl34 -0.00086 0.00075 0.00016
Cl35 0.00016 -0.00101 -0.00338
Cl36 -0.00296 0.00507 0.00610
K1 0.00000 -0.00004 0.00103
K2 0.00082 -0.00065 0.00058
K3 0.00090 -0.00070 0.00059
K4 -0.00033 -0.00895 -0.02497
V1 -0.00054 -0.00151 -0.00071
V2 0.00114 0.00039 0.00158
V3 0.00041 -0.00218 -0.00049
V4 0.00097 0.00100 0.00148
V5 0.00175 -0.00110 -0.00014
V6 -0.00023 -0.00055 0.00545
V7 0.00022 0.00240 -0.00417
V8 -0.00184 -0.00149 -0.00101
V9 0.00223 0.00151 0.00064
V10 0.00117 -0.00079 0.00191
V11 0.00146 -0.00176 -0.00071
V12 0.00112 -0.00170 0.00096
Rb1 -0.00015 -0.00011 0.00020
Rb2 0.00052 -0.00002 0.00021
Rb3 0.00042 0.00198 -0.00242
Rb4 0.00138 -0.00058 -0.00017
Tl1 0.00520 -0.00081 -0.00414
Tl2 0.00245 0.00111 0.00055
Tl3 -0.00257 0.00168 0.00349
Tl4 0.00113 -0.00173 -0.00018

K4 moved by -0.00156 -0.00348 -0.01451
Cl1 -0.00127 0.00097 -0.00099
Cl2 0.00006 0.00065 -0.00003
Cl3 -0.00078 0.00058 -0.00129
Cl4 -0.00049 0.00085 0.00209
Cl5 0.00321 -0.00201 -0.00447
Cl6 -0.00319 -0.00116 -0.00364
Cl7 0.00143 -0.00123 0.00196
Cl8 -0.00217 0.00040 -0.00177
Cl9 0.00135 0.00057 0.00217
Cl10 -0.00433 -0.00163 -0.00533
Cl11 0.00127 0.00122 -0.00101
Cl12 0.00268 0.00300 -0.00040
Cl13 0.00003 -0.00019 -0.00050
Cl14 0.00101 0.00012 0.00109
Cl15 -0.00180 0.00093 0.00000
Cl16 0.00023 -0.00046 0.00183
Cl17 0.00097 0.00060 -0.00011
Cl18 -0.00186 0.00035 0.00044
Cl19 0.00104 0.00136 0.00109
Cl20 -0.00228 0.00066 0.00004
Cl21 -0.00015 -0.00028 0.00185
Cl22 -0.00213 0.00127 -0.00294
Cl23 0.00040 -0.00072 -0.00054
Cl24 -0.00189 -0.00024 0.00122
Cl25 0.00109 -0.00041 -0.00012
Cl26 -0.00076 -0.00041 0.00019
Cl27 -0.00206 0.00038 0.00014
Cl28 -0.00099 0.00008 0.00091
Cl29 0.00231 -0.00092 -0.00077
Cl30 -0.00210 0.00357 -0.00227
Cl31 -0.00002 -0.00136 0.00201
Cl32 -0.00183 0.00155 -0.00115
Cl33 0.00038 -0.00059 0.00254
Cl34 -0.00116 0.00161 -0.00191
Cl35 0.00031 -0.00128 -0.00183
Cl36 -0.00097 -0.00371 -0.00118
K1 -0.00009 -0.00015 -0.00092
K2 0.00152 -0.00005 -0.00176
K3 0.00104 -0.00087 -0.00062
K4 0.00075 0.00758 0.02518
V1 0.00268 0.00163 -0.00450
V2 0.00045 -0.00005 -0.00069
V3 0.00210 0.00009 0.00438
V4 -0.00216 -0.00161 0.00004
V5 0.00181 -0.00154 -0.00042
V6 -0.00247 0.00043 -0.00004
V7 0.00143 -0.00179 -0.00161
V8 -0.00243 0.00124 -0.00185
V9 0.00177 -0.00245 -0.00522
V10 0.00123 -0.00014 0.00038
V11 0.00115 -0.00103 0.00120
V12 -0.00365 0.00192 -0.00398
Rb1 -0.00116 0.00108 0.00099
Rb2 0.00050 -0.00001 -0.00166
Rb3 -0.00085 -0.00080 0.00189
Rb4 0.00115 -0.00033 -0.00190
Tl1 0.00363 -0.00323 0.00194
Tl2 0.00398 -0.00104 0.00178
Tl3 -0.00172 -0.00002 -0.00085
Tl4 0.00381 -0.00300 0.00088

V1 moved by 0.01500 0.00007 0.00000
Cl1 -0.00152 0.00091 -0.00038
Cl2 -0.00039 0.00085 -0.00031
Cl3 0.03076 0.01026 -0.01137
Cl4 -0.00111 -0.00076 0.00012
Cl5 0.00156 -0.00129 -0.00063
Cl6 -0.00086 0.00079 0.00078
Cl7 0.03640 0.01041 -0.00833
Cl8 -0.00236 0.00090 -0.00172
Cl9 0.00164 0.00002 0.00091
Cl10 -0.00249 -0.00037 -0.00175
Cl11 0.00112 0.00139 -0.00211
Cl12 0.01716 -0.00207 0.02165
Cl13 -0.00013 -0.00019 0.00028
Cl14 0.00081 -0.00014 0.00098
Cl15 0.00980 -0.00620 -0.00262
Cl16 0.01150 -0.00128 0.01349
Cl17 0.00101 0.00025 -0.00001
Cl18 -0.00180 0.00007 0.00056
Cl19 0.00100 -0.00058 0.00044
Cl20 -0.00517 0.00055 -0.00025
Cl21 0.00058 -0.00015 0.00106
Cl22 -0.00234 0.00152 -0.00003
Cl23 -0.00090 -0.00071 -0.00305
Cl24 -0.00254 -0.00152 0.00085
Cl25 0.00028 0.00035 0.00061
Cl26 -0.00117 0.00012 -0.00004
Cl27 -0.00250 -0.00131 -0.00047
Cl28 0.00024 -0.00037 0.00061
Cl29 0.00240 -0.00064 -0.00052
Cl30 -0.00214 0.00238 0.00075
Cl31 0.01234 -0.00995 -0.00278
Cl32 -0.00421 0.00334 -0.00160
Cl33 0.00058 -0.00080 0.00133
Cl34 -0.00097 0.00128 -0.00094
Cl35 -0.00040 -0.00050 -0.00317
Cl36 -0.00073 0.00004 0.00289
K1 0.00007 -0.00035 -0.00032
K2 0.00102 -0.00042 -0.00053
K3 0.00113 -0.00083 0.00117
K4 -0.00148 -0.00062 -0.00153
V1 -0.11863 -0.00640 -0.01350
V2 0.00137 0.00044 0.00066
V3 0.00169 -0.00125 0.00177
V4 -0.00061 -0.00028 0.00115
V5 -0.00183 0.00647 0.00192
V6 0.00623 0.00075 0.00881
V7 0.00125 0.00027 -0.00327
V8 -0.00204 -0.00006 -0.00136
V9 -0.00153 0.00726 -0.00018
V10 0.00191 -0.00509 0.00216
V11 0.00138 -0.00158 0.00038
V12 -0.00130 0.00001 -0.00125
Rb1 0.00406 -0.00040 0.00189
Rb2 0.00085 -0.00122 -0.00363
Rb3 -0.00026 0.00105 -0.00036
Rb4 0.00257 0.00011 -0.00241
Tl1 0.00262 -0.00048 -0.00068
Tl2 0.00402 -0.00035 0.00098
Tl3 -0.00215 0.00112 0.00184
Tl4 0.00421 -0.00474 0.00104

V1 moved by -0.01500 -0.00007 0.00000
Cl1 -0.00107 0.00088 0.00004
Cl2 -0.00027 0.00079 -0.00015
Cl3 -0.02872 -0.00792 0.00876
Cl4 -0.00055 0.00195 0.00171
Cl5 0.00173 -0.00122 -0.00058
Cl6 -0.00093 0.00089 0.00148
Cl7 -0.03517 -0.01376 0.01254
Cl8 -0.00198 -0.00037 -0.00241
Cl9 0.00076 0.00061 0.00151
Cl10 -0.00066 -0.00032 -0.00306
Cl11 0.00162 0.00114 -0.00205
Cl12 -0.01787 0.00630 -0.01659
Cl13 0.00002 -0.00028 0.00024
Cl14 0.00101 -0.00014 0.00080
Cl15 -0.01324 0.00880 0.00284
Cl16 -0.01078 0.00107 -0.01106
Cl17 0.00076 0.00014 0.00044
Cl18 -0.00165 0.00017 0.00094
Cl19 0.00127 0.00212 0.00085
Cl20 0.00009 0.00034 -0.00064
Cl21 -0.00066 -0.00010 0.00102
Cl22 -0.00173 0.00050 -0.00191
Cl23 0.00147 -0.00122 -0.00071
Cl24 -0.00217 0.00064 0.00295
Cl25 0.00067 -0.00015 0.00123
Cl26 -0.00108 -0.00001 0.00004
Cl27 -0.00242 0.00111 0.00000
Cl28 -0.00226 0.00052 0.00029
Cl29 0.00259 -0.00065 -0.00035
Cl30 -0.00221 0.00237 0.00076
Cl31 -0.01108 0.00697 0.00539
Cl32 0.00046 0.00060 -0.00158
Cl33 0.00023 -0.00033 0.00133
Cl34 -0.00105 0.00107 -0.00081
Cl35 0.00089 -0.00180 -0.00204
Cl36 -0.00308 0.00105 0.00187
K1 -0.00017 0.00016 0.00042
K2 0.00131 -0.00029 -0.00065
K3 0.00082 -0.00073 -0.00121
K4 0.00167 -0.00062 0.00147
V1 0.12050 0.00682 0.00804
V2 0.00022 -0.00009 0.00023
V3 0.00083 -0.00084 0.00209
V4 -0.00058 -0.00033 0.00037
V5 0.00538 -0.00911 -0.00247
V6 -0.00891 -0.00086 -0.00341
V7 0.00041 0.00034 -0.00252
V8 -0.00223 -0.00019 -0.00151
V9 0.00554 -0.00825 -0.00444
V10 0.00047 0.00417 0.00012
V11 0.00123 -0.00122 0.00011
V12 -0.00121 0.00019 -0.00175
Rb1 -0.00539 0.00137 -0.00071
Rb2 0.00017 0.00120 0.00220
Rb3 -0.00016 0.00014 -0.00015
Rb4 -0.00004 -0.00101 0.00035
Tl1 0.00619 -0.00357 -0.00152
Tl2 0.00241 0.00042 0.00136
Tl3 -0.00214 0.00054 0.00081
Tl4 0.00075 0.00003 -0.00033

V1 moved by 0.00596 0.01376 0.00000
Cl1 -0.00119 0.00117 -0.00012
Cl2 -0.00040 0.00078 -0.00021
Cl3 0.02074 0.01612 -0.00973
Cl4 -0.00241 -0.00038 -0.00032
Cl5 0.00164 -0.00115 -0.00054
Cl6 -0.00088 0.00115 0.00083
Cl7 0.02657 0.01682 -0.00588
Cl8 -0.00124 -0.00253 -0.00174
Cl9 0.00118 0.00055 0.00065
Cl10 -0.00189 -0.00022 -0.00130
Cl11 0.00163 0.00088 -0.00230
Cl12 0.00281 0.01027 0.00254
Cl13 -0.00008 -0.00031 0.00017
Cl14 0.00090 -0.00001 0.00086
Cl15 -0.00391 0.02422 0.00728
Cl16 0.00353 0.00788 0.00075
Cl17 0.00101 0.00028 0.00002
Cl18 -0.00185 0.00011 0.00052
Cl19 -0.00013 -0.00261 0.00070
Cl20 -0.00337 0.00091 -0.00094
Cl21 0.00006 0.00005 0.00151
Cl22 -0.00182 0.00155 -0.00096
Cl23 0.00004 -0.00023 -0.00259
Cl24 -0.00347 -0.00125 -0.00003
Cl25 0.00035 0.00015 0.00110
Cl26 -0.00114 0.00002 0.00014
Cl27 -0.00347 -0.00288 -0.00028
Cl28 -0.00057 -0.00200 0.00154
Cl29 0.00246 -0.00087 -0.00033
Cl30 -0.00217 0.00219 0.00096
Cl31 -0.00310 0.02804 0.00921
Cl32 -0.00234 0.00365 -0.00157
Cl33 0.00033 -0.00094 0.00139
Cl34 -0.00070 0.00025 -0.00128
Cl35 0.00043 -0.00117 -0.00176
Cl36 -0.00111 -0.00161 0.00405
K1 -0.00020 0.00156 0.00152
K2 0.00111 -0.00009 -0.00097
K3 0.00096 -0.00091 -0.00006
K4 -0.00033 -0.00088 -0.00207
V1 -0.05182 -0.11653 -0.00097
V2 0.00116 0.00268 0.00046
V3 0.00147 -0.00119 0.00133
V4 -0.00063 -0.00040 0.00110
V5 0.00709 0.01152 -0.00017
V6 0.00238 -0.00369 0.00899
V7 0.00081 0.00018 -0.00275
V8 -0.00199 -0.00012 -0.00165
V9 0.00756 0.01268 -0.00244
V10 -0.00268 0.00117 -0.00484
V11 0.00125 -0.00124 0.00034
V12 -0.00119 0.00012 -0.00169
Rb1 0.00212 -0.00160 0.00187
Rb2 -0.00035 -0.00266 -0.00064
Rb3 -0.00003 0.00145 -0.00030
Rb4 0.00224 0.00032 -0.00262
Tl1 0.00447 -0.00275 0.00183
Tl2 0.00197 0.00172 0.00167
Tl3 -0.00207 0.00080 0.00187
Tl4 0.00029 -0.00104 -0.00222

V1 moved by -0.00596 -0.01376 0.00000
Cl1 -0.00138 0.00059 -0.00020
Cl2 -0.00028 0.00084 -0.00023
Cl3 -0.01938 -0.01427 0.00739
Cl4 0.00075 0.00158 0.00216
Cl5 0.00166 -0.00137 -0.00064
Cl6 -0.00090 0.00052 0.00142
Cl7 -0.02496 -0.01967 0.00984
Cl8 -0.00309 0.00305 -0.00240
Cl9 0.00120 0.00010 0.00176
Cl10 -0.00126 -0.00045 -0.00351
Cl11 0.00111 0.00164 -0.00187
Cl12 -0.00338 -0.00619 0.00333
Cl13 -0.00003 -0.00015 0.00035
Cl14 0.00092 -0.00026 0.00092
Cl15 0.00098 -0.02321 -0.00750
Cl16 -0.00303 -0.00798 0.00105
Cl17 0.00073 0.00013 0.00041
Cl18 -0.00158 0.00011 0.00096
Cl19 0.00242 0.00414 0.00059
Cl20 -0.00173 0.00000 0.00004
Cl21 -0.00015 -0.00030 0.00057
Cl22 -0.00225 0.00046 -0.00099
Cl23 0.00053 -0.00171 -0.00117
Cl24 -0.00125 0.00037 0.00383
Cl25 0.00061 0.00005 0.00072
Cl26 -0.00111 0.00011 -0.00013
Cl27 -0.00145 0.00268 -0.00021
Cl28 -0.00143 0.00215 -0.00064
Cl29 0.00254 -0.00042 -0.00056
Cl30 -0.00218 0.00256 0.00054
Cl31 0.00375 -0.02910 -0.00587
Cl32 -0.00141 0.00028 -0.00163
Cl33 0.00048 -0.00019 0.00126
Cl34 -0.00133 0.00209 -0.00048
Cl35 0.00006 -0.00113 -0.00345
Cl36 -0.00271 0.00268 0.00072
K1 0.00011 -0.00175 -0.00141
K2 0.00122 -0.00062 -0.00021
K3 0.00098 -0.00065 0.00001
K4 0.00052 -0.00036 0.00202
V1 0.05416 0.11668 -0.00494
V2 0.00043 -0.00235 0.00042
V3 0.00105 -0.00089 0.00253
V4 -0.00056 -0.00020 0.00042
V5 -0.00362 -0.01434 -0.00038
V6 -0.00508 0.00355 -0.00361
V7 0.00086 0.00044 -0.00303
V8 -0.00228 -0.00013 -0.00122
V9 -0.00348 -0.01347 -0.00215
V10 0.00509 -0.00208 0.00711
V11 0.00135 -0.00157 0.00014
V12 -0.00132 0.00007 -0.00131
Rb1 -0.00343 0.00257 -0.00068
Rb2 0.00138 0.00263 -0.00081
Rb3 -0.00039 -0.00025 -0.00021
Rb4 0.00029 -0.00123 0.00056
Tl1 0.00434 -0.00130 -0.00405
Tl2 0.00446 -0.00165 0.00067
Tl3 -0.00222 0.00086 0.00078
Tl4 0.00466 -0.00368 0.00292

V1 moved by 0.00156 0.00348 0.01451
Cl1 -0.00162 0.00071 -0.00122
Cl2 -0.00031 0.00077 -0.00094
Cl3 -0.00298 0.00051 0.00943
Cl4 -0.00167 -0.00040 0.00122
Cl5 0.00143 -0.00122 -0.00134
Cl6 -0.00105 0.00098 -0.00023
Cl7 -0.00173 0.00015 0.01211
Cl8 -0.00173 -0.00020 -0.00037
Cl9 0.00132 -0.00028 -0.00067
Cl10 -0.00158 -0.00010 -0.00225
Cl11 0.00168 0.00098 -0.00232
Cl12 0.01807 -0.00412 0.05372
Cl13 0.00009 -0.00038 -0.00016
Cl14 0.00101 -0.00031 -0.00004
Cl15 -0.00468 0.01504 0.01410
Cl16 0.01117 -0.00261 0.03852
Cl17 0.00104 0.00015 -0.00087
Cl18 -0.00229 -0.00024 -0.00043
Cl19 0.00066 0.00006 0.00152
Cl20 -0.00265 0.00004 0.00093
Cl21 0.00060 0.00011 -0.00058
Cl22 -0.00108 0.00051 -0.00171
Cl23 -0.00078 -0.00139 -0.00289
Cl24 -0.00321 -0.00142 0.00280
Cl25 0.00026 0.00068 0.00011
Cl26 -0.00100 0.00017 -0.00068
Cl27 -0.00293 -0.00070 0.00068
Cl28 -0.00064 0.00041 0.00146
Cl29 0.00226 -0.00050 -0.00105
Cl30 -0.00219 0.00269 0.00014
Cl31 -0.00426 0.01501 0.01604
Cl32 -0.00271 0.00312 0.00018
Cl33 0.00053 -0.00067 0.00059
Cl34 -0.00036 0.00060 -0.00117
Cl35 -0.00043 0.00016 -0.00302
Cl36 -0.00146 0.00110 0.00399
K1 -0.00004 0.00074 0.00096
K2 0.00106 -0.00062 0.00018
K3 0.00134 -0.00089 0.00269
K4 -0.00205 -0.00187 0.00185
V1 -0.02300 -0.02307 -0.13502
V2 0.00126 0.00071 -0.00064
V3 0.00170 -0.00138 0.00298
V4 -0.00079 -0.00002 0.00286
V5 0.00509 0.00066 -0.00389
V6 0.00557 0.00313 -0.00040
V7 0.00082 0.00068 -0.00147
V8 -0.00228 0.00008 0.00007
V9 0.00551 0.00206 -0.00610
V10 0.00146 -0.00734 -0.00485
V11 0.00120 -0.00160 0.00125
V12 -0.00141 -0.00016 -0.00011
Rb1 0.00187 0.00076 -0.00081
Rb2 -0.00253 0.00071 0.00222
Rb3 -0.00008 0.00096 -0.00007
Rb4 0.00132 -0.00092 -0.00070
Tl1 0.00314 0.00184 0.00334
Tl2 0.00255 0.00039 -0.00012
Tl3 -0.00211 0.00139 0.00294
Tl4 0.00367 -0.00565 -0.00280

V1 moved by -0.00156 -0.00348 -0.01451
Cl1 -0.00097 0.00107 0.00088
Cl2 -0.00035 0.00087 0.00048
Cl3 0.00255 0.00051 -0.01122
Cl4 0.00000 0.00159 0.00062
Cl5 0.00187 -0.00130 0.00012
Cl6 -0.00074 0.00069 0.00248
Cl7 0.00541 -0.00195 -0.00899
Cl8 -0.00261 0.00074 -0.00376
Cl9 0.00108 0.00091 0.00308
Cl10 -0.00157 -0.00059 -0.00256
Cl11 0.00106 0.00154 -0.00184
Cl12 -0.02047 0.00921 -0.05180
Cl13 -0.00020 -0.00008 0.00068
Cl14 0.00081 0.00003 0.00182
Cl15 0.00136 -0.01284 -0.01393
Cl16 -0.00930 0.00185 -0.03401
Cl17 0.00072 0.00025 0.00130
Cl18 -0.00115 0.00048 0.00193
Cl19 0.00161 0.00147 -0.00023
Cl20 -0.00244 0.00086 -0.00182
Cl21 -0.00068 -0.00035 0.00266
Cl22 -0.00300 0.00150 -0.00024
Cl23 0.00134 -0.00055 -0.00086
Cl24 -0.00150 0.00054 0.00099
Cl25 0.00068 -0.00048 0.00173
Cl26 -0.00125 -0.00006 0.00069
Cl27 -0.00199 0.00050 -0.00115
Cl28 -0.00136 -0.00026 -0.00057
Cl29 0.00274 -0.00079 0.00018
Cl30 -0.00216 0.00207 0.00136
Cl31 0.00525 -0.01721 -0.01324
Cl32 -0.00104 0.00080 -0.00335
Cl33 0.00029 -0.00046 0.00207
Cl34 -0.00167 0.00175 -0.00059
Cl35 0.00091 -0.00245 -0.00219
Cl36 -0.00236 -0.00002 0.00076
K1 -0.00005 -0.00092 -0.00086
K2 0.00127 -0.00009 -0.00136
K3 0.00060 -0.00067 -0.00273
K4 0.00224 0.00065 -0.00191
V1 0.02564 0.02258 0.13077
V2 0.00033 -0.00038 0.00152
V3 0.00081 -0.00071 0.00088
V4 -0.00040 -0.00058 -0.00134
V5 -0.00151 -0.00329 0.00335
V6 -0.00826 -0.00326 0.00578
V7 0.00084 -0.00006 -0.00432
V8 -0.00200 -0.00033 -0.00294
V9 -0.00151 -0.00305 0.00149
V10 0.00093 0.00642 0.00713
V11 0.00141 -0.00120 -0.00077
V12 -0.00109 0.00035 -0.00289
Rb1 -0.00320 0.00021 0.00201
Rb2 0.00351 -0.00073 -0.00364
Rb3 -0.00034 0.00023 -0.00044
Rb4 0.00121 0.00001 -0.00137
Tl1 0.00567 -0.00591 -0.00560
Tl2 0.00388 -0.00031 0.00247
Tl3 -0.00218 0.00027 -0.00029
Tl4 0.00128 0.00093 0.00351

V2 moved by 0.01500 0.00007 0.00000
Cl1 -0.00134 0.00091 -0.00019
Cl2 -0.00065 0.00081 -0.00044
Cl3 -0.00041 -0.00078 -0.00168
Cl4 0.02719 0.00861 -0.00800
Cl5 0.00187 -0.00112 -0.00066
Cl6 -0.00094 0.00078 0.00112
Cl7 0.00160 -0.00034 0.00171
Cl8 0.03491 0.01379 -0.01152
Cl9 0.00093 0.00043 0.00210
Cl10 -0.00081 -0.00054 -0.00255
Cl11 0.02073 -0.00260 0.01824
Cl12 -0.00087 0.00250 0.00263
Cl13 -0.00017 -0.00011 0.00048
Cl14 0.00079 0.00014 0.00065
Cl15 -0.00058 0.00108 0.00022
Cl16 0.00030 -0.00119 0.00077
Cl17 0.00091 0.00016 0.00027
Cl18 -0.00177 0.00019 0.00072
Cl19 -0.00124 0.00200 0.00053
Cl20 0.00931 -0.00953 -0.00447
Cl21 -0.00016 0.00008 0.00132
Cl22 -0.00168 0.00062 -0.00083
Cl23 0.00126 -0.00143 -0.00130
Cl24 -0.00364 0.00012 0.00115
Cl25 0.00032 0.00010 0.00124
Cl26 -0.00123 0.00010 0.00007
Cl27 0.00816 -0.00102 0.01125
Cl28 0.01043 -0.00759 -0.00269
Cl29 0.00252 -0.00071 -0.00058
Cl30 -0.00220 0.00240 0.00070
Cl31 -0.00199 -0.00143 0.00160
Cl32 -0.00194 0.00067 -0.00173
Cl33 -0.00007 -0.00038 0.00247
Cl34 -0.00049 0.00102 -0.00089
Cl35 0.00032 -0.00237 -0.00348
Cl36 -0.00340 0.00096 0.00123
K1 0.00445 -0.00072 0.00124
K2 0.00005 0.00052 -0.00047
K3 0.00083 -0.00046 -0.00013
K4 0.00014 -0.00043 0.00028
V1 0.00165 0.00023 -0.00222
V2 -0.11928 -0.00507 -0.01143
V3 0.00115 -0.00101 0.00227
V4 -0.00019 -0.00058 0.00061
V5 0.00278 -0.00608 0.00108
V6 -0.00483 0.00756 0.00475
V7 0.00076 0.00026 -0.00282
V8 -0.00190 -0.00041 -0.00156
V9 0.00958 0.00039 0.00361
V10 -0.00241 0.00682 0.00308
V11 0.00132 -0.00133 0.00023
V12 -0.00069 0.00012 -0.00205
Rb1 -0.00059 0.00034 0.00043
Rb2 0.00173 -0.00184 -0.00033
Rb3 -0.00006 0.00049 0.00085
Rb4 0.00201 -0.00079 -0.00120
Tl1 0.00418 -0.00217 -0.00104
Tl2 0.00541 0.00078 -0.00101
Tl3 -0.00510 0.00076 -0.00068
Tl4 0.00303 -0.00374 -0.00302

V2 moved by -0.01500 -0.00007 0.00000
Cl1 -0.00124 0.00087 -0.00013
Cl2 -0.00002 0.00082 0.00000
Cl3 0.00011 0.00187 -0.00018
Cl4 -0.03116 -0.00864 0.01054
Cl5 0.00143 -0.00140 -0.00054
Cl6 -0.00085 0.00089 0.00112
Cl7 0.00191 -0.00154 0.00147
Cl8 -0.03689 -0.01176 0.00639
Cl9 0.00146 0.00021 0.00032
Cl10 -0.00233 -0.00014 -0.00226
Cl11 -0.01796 0.00503 -0.02184
Cl12 0.00015 0.00165 0.00290
Cl13 0.00005 -0.00035 0.00004
Cl14 0.00103 -0.00042 0.00114
Cl15 -0.00288 0.00165 0.00002
Cl16 0.00029 0.00105 0.00123
Cl17 0.00085 0.00025 0.00015
Cl18 -0.00166 0.00004 0.00077
Cl19 0.00353 -0.00048 0.00077
Cl20 -0.01451 0.01043 0.00354
Cl21 0.00007 -0.00033 0.00077
Cl22 -0.00239 0.00138 -0.00112
Cl23 -0.00070 -0.00051 -0.00246
Cl24 -0.00108 -0.00101 0.00264
Cl25 0.00063 0.00009 0.00059
Cl26 -0.00102 0.00002 -0.00006
Cl27 -0.01321 0.00093 -0.01217
Cl28 -0.01245 0.00788 0.00362
Cl29 0.00248 -0.00058 -0.00031
Cl30 -0.00216 0.00236 0.00079
Cl31 0.00317 -0.00156 0.00097
Cl32 -0.00181 0.00324 -0.00145
Cl33 0.00088 -0.00075 0.00018
Cl34 -0.00155 0.00132 -0.00086
Cl35 0.00017 0.00007 -0.00174
Cl36 -0.00043 0.00011 0.00354
K1 -0.00452 0.00053 -0.00111
K2 0.00229 -0.00123 -0.00072
K3 0.00111 -0.00111 0.00010
K4 0.00004 -0.00081 -0.00033
V1 0.00050 -0.00009 -0.00298
V2 0.12104 0.00503 0.01246
V3 0.00137 -0.00108 0.00159
V4 -0.00100 -0.00002 0.00090
V5 0.00080 0.00343 -0.00164
V6 0.00213 -0.00768 0.00065
V7 0.00090 0.00036 -0.00296
V8 -0.00237 0.00016 -0.00130
V9 -0.00560 -0.00138 -0.00823
V10 0.00481 -0.00776 -0.00082
V11 0.00128 -0.00147 0.00025
V12 -0.00182 0.00008 -0.00094
Rb1 -0.00071 0.00063 0.00077
Rb2 -0.00071 0.00180 -0.00112
Rb3 -0.00036 0.00071 -0.00136
Rb4 0.00053 -0.00011 -0.00086
Tl1 0.00463 -0.00189 -0.00118
Tl2 0.00103 -0.00071 0.00335
Tl3 0.00080 0.00090 0.00333
Tl4 0.00192 -0.00099 0.00371

V2 moved by 0.00596 0.01376 0.00000
Cl1 -0.00130 0.00082 -0.00016
Cl2 -0.00018 0.00107 -0.00017
Cl3 -0.00169 -0.00044 -0.00205
Cl4 0.01792 0.01502 -0.00673
Cl5 0.00189 -0.00105 -0.00035
Cl6 -0.00099 0.00091 0.00136
Cl7 0.00263 -0.00380 0.00188
Cl8 0.02446 0.01951 -0.00901
Cl9 0.00086 0.00032 0.00222
Cl10 -0.00128 -0.00011 -0.00263
Cl11 0.00494 0.00933 -0.00187
Cl12 -0.00048 0.00199 0.00258
Cl13 -0.00005 -0.00023 0.00056
Cl14 0.00089 -0.00015 0.00093
Cl15 -0.00139 -0.00064 0.00134
Cl16 -0.00072 -0.00273 0.00104
Cl17 0.00089 -0.00009 0.00055
Cl18 -0.00178 -0.00011 0.00082
Cl19 0.00071 0.00258 0.00095
Cl20 -0.00639 0.03140 0.00677
Cl21 0.00035 -0.00094 0.00025
Cl22 -0.00199 0.00038 -0.00072
Cl23 0.00038 -0.00252 0.00008
Cl24 -0.00267 -0.00056 0.00277
Cl25 0.00049 0.00017 0.00085
Cl26 -0.00112 0.00001 -0.00005
Cl27 0.00082 0.00787 -0.00015
Cl28 -0.00405 0.02559 0.00936
Cl29 0.00244 -0.00057 -0.00063
Cl30 -0.00212 0.00252 0.00064
Cl31 -0.00022 -0.00109 0.00068
Cl32 -0.00315 -0.00133 -0.00154
Cl33 0.00048 0.00020 0.00114
Cl34 -0.00105 0.00167 -0.00082
Cl35 -0.00099 -0.00206 -0.00440
Cl36 -0.00179 0.00136 0.00164
K1 0.00247 -0.00205 0.00127
K2 0.00125 -0.00093 0.00152
K3 0.00129 0.00009 -0.00004
K4 0.00017 -0.00060 0.00031
V1 0.00153 0.00254 -0.00253
V2 -0.05113 -0.12025 -0.00015
V3 0.00113 -0.00116 0.00215
V4 -0.00040 -0.00038 0.00025
V5 -0.00211 0.00027 -0.00637
V6 0.00414 0.01264 0.00246
V7 0.00079 0.00049 -0.00318
V8 -0.00229 0.00002 -0.00116
V9 0.00573 -0.00402 0.00371
V10 0.00682 0.01236 0.00103
V11 0.00128 -0.00136 0.00015
V12 -0.00128 -0.00002 -0.00133
Rb1 -0.00087 0.00201 0.00207
Rb2 -0.00102 0.00095 -0.00237
Rb3 -0.00016 0.00047 -0.00025
Rb4 0.00015 0.00073 -0.00065
Tl1 0.00442 -0.00177 -0.00169
Tl2 0.00462 0.00096 -0.00138
Tl3 -0.00271 0.00032 -0.00166
Tl4 0.00138 -0.00562 0.00066

V2 moved by -0.00596 -0.01376 0.00000
Cl1 -0.00127 0.00095 -0.00016
Cl2 -0.00049 0.00056 -0.00027
Cl3 0.00140 0.00152 0.00020
Cl4 -0.02120 -0.01457 0.00904
Cl5 0.00141 -0.00146 -0.00083
Cl6 -0.00080 0.00077 0.00089
Cl7 0.00087 0.00192 0.00130
Cl8 -0.02686 -0.01800 0.00411
Cl9 0.00152 0.00032 0.00019
Cl10 -0.00187 -0.00057 -0.00217
Cl11 -0.00235 -0.00675 -0.00265
Cl12 -0.00024 0.00216 0.00295
Cl13 -0.00006 -0.00023 -0.00004
Cl14 0.00093 -0.00013 0.00085
Cl15 -0.00207 0.00337 -0.00110
Cl16 0.00132 0.00259 0.00097
Cl17 0.00086 0.00049 -0.00013
Cl18 -0.00166 0.00033 0.00067
Cl19 0.00158 -0.00105 0.00035
Cl20 0.00187 -0.03259 -0.00846
Cl21 -0.00044 0.00069 0.00184
Cl22 -0.00208 0.00162 -0.00123
Cl23 0.00018 0.00058 -0.00385
Cl24 -0.00205 -0.00033 0.00102
Cl25 0.00047 0.00002 0.00098
Cl26 -0.00113 0.00012 0.00006
Cl27 -0.00565 -0.00810 -0.00013
Cl28 0.00149 -0.02374 -0.00797
Cl29 0.00256 -0.00072 -0.00027
Cl30 -0.00224 0.00224 0.00086
Cl31 0.00140 -0.00191 0.00190
Cl32 -0.00060 0.00526 -0.00164
Cl33 0.00032 -0.00133 0.00151
Cl34 -0.00099 0.00067 -0.00094
Cl35 0.00148 -0.00023 -0.00082
Cl36 -0.00204 -0.00028 0.00312
K1 -0.00256 0.00186 -0.00116
K2 0.00109 0.00021 -0.00270
K3 0.00065 -0.00165 0.00000
K4 0.00002 -0.00064 -0.00037
V1 0.00062 -0.00240 -0.00266
V2 0.05243 0.12074 0.00177
V3 0.00139 -0.00092 0.00171
V4 -0.00079 -0.00022 0.00126
V5 0.00566 -0.00293 0.00581
V6 -0.00691 -0.01295 0.00291
V7 0.00087 0.00013 -0.00260
V8 -0.00199 -0.00027 -0.00170
V9 -0.00172 0.00306 -0.00831
V10 -0.00434 -0.01310 0.00123
V11 0.00132 -0.00145 0.00033
V12 -0.00123 0.00022 -0.00167
Rb1 -0.00044 -0.00105 -0.00088
Rb2 0.00205 -0.00098 0.00093
Rb3 -0.00026 0.00073 -0.00025
Rb4 0.00238 -0.00164 -0.00142
Tl1 0.00439 -0.00229 -0.00052
Tl2 0.00181 -0.00089 0.00372
Tl3 -0.00158 0.00135 0.00431
Tl4 0.00356 0.00090 0.00005

V2 moved by 0.00156 0.00348 0.01451
Cl1 -0.00124 0.00082 -0.00095
Cl2 -0.00069 0.00053 -0.00146
Cl3 -0.00093 -0.00047 -0.00046
Cl4 -0.00344 0.00061 0.01113
Cl5 0.00136 -0.00129 -0.00174
Cl6 -0.00079 0.00090 0.00003
Cl7 0.00235 -0.00186 0.00279
Cl8 -0.00614 0.00073 0.00839
Cl9 0.00161 0.00069 0.00142
Cl10 -0.00133 -0.00091 -0.00422
Cl11 0.02440 -0.00469 0.05306
Cl12 0.00003 0.00136 0.00247
Cl13 0.00002 -0.00004 -0.00046
Cl14 0.00079 0.00049 -0.00012
Cl15 -0.00138 0.00166 0.00105
Cl16 -0.00003 -0.00073 0.00196
Cl17 0.00083 0.00092 -0.00089
Cl18 -0.00201 0.00037 0.00003
Cl19 0.00043 0.00180 0.00232
Cl20 -0.00752 0.01882 0.01372
Cl21 0.00016 -0.00039 0.00073
Cl22 -0.00189 0.00092 -0.00180
Cl23 0.00055 -0.00036 0.00004
Cl24 -0.00299 0.00074 0.00136
Cl25 0.00065 -0.00015 -0.00031
Cl26 -0.00099 -0.00010 -0.00047
Cl27 0.00708 -0.00182 0.03354
Cl28 -0.00423 0.01490 0.01512
Cl29 0.00230 -0.00080 -0.00124
Cl30 -0.00235 0.00223 -0.00001
Cl31 0.00058 -0.00173 0.00265
Cl32 -0.00250 0.00132 -0.00081
Cl33 0.00127 -0.00091 0.00051
Cl34 -0.00067 0.00168 -0.00238
Cl35 -0.00063 -0.00245 -0.00173
Cl36 -0.00261 0.00067 0.00161
K1 0.00278 0.00043 -0.00158
K2 0.00058 0.00205 0.00247
K3 0.00094 -0.00081 0.00017
K4 0.00015 -0.00024 0.00110
V1 0.00140 0.00063 -0.00366
V2 -0.02465 -0.02595 -0.13238
V3 0.00104 -0.00050 0.00413
V4 -0.00029 -0.00074 0.00211
V5 0.00188 -0.00789 -0.00638
V6 0.00202 0.00242 -0.00112
V7 0.00070 0.00009 -0.00136
V8 -0.00211 -0.00052 -0.00047
V9 0.00863 0.00264 -0.00552
V10 0.00457 0.00193 -0.00265
V11 0.00112 -0.00151 0.00178
V12 -0.00117 0.00076 0.00003
Rb1 -0.00064 0.00144 0.00166
Rb2 0.00119 -0.00213 -0.00289
Rb3 0.00010 0.00036 0.00234
Rb4 0.00075 -0.00003 -0.00192
Tl1 0.00413 -0.00238 0.00019
Tl2 0.00368 -0.00053 0.00132
Tl3 -0.00616 -0.00118 0.00429
Tl4 -0.00071 -0.00178 0.00343

V2 moved by -0.00156 -0.00348 -0.01451
Cl1 -0.00132 0.00095 0.00063
Cl2 0.00002 0.00110 0.00102
Cl3 0.00063 0.00155 -0.00140
Cl4 0.00192 0.00066 -0.00937
Cl5 0.00194 -0.00123 0.00055
Cl6 -0.00099 0.00078 0.00222
Cl7 0.00116 -0.00003 0.00040
Cl8 0.00164 -0.00028 -0.01245
Cl9 0.00078 -0.00005 0.00100
Cl10 -0.00182 0.00023 -0.00058
Cl11 -0.01986 0.00636 -0.05359
Cl12 -0.00075 0.00279 0.00306
Cl13 -0.00013 -0.00041 0.00097
Cl14 0.00103 -0.00077 0.00190
Cl15 -0.00209 0.00107 -0.00081
Cl16 0.00063 0.00059 0.00005
Cl17 0.00093 -0.00051 0.00131
Cl18 -0.00143 -0.00014 0.00146
Cl19 0.00186 -0.00027 -0.00103
Cl20 0.00262 -0.01876 -0.01479
Cl21 -0.00025 0.00014 0.00136
Cl22 -0.00218 0.00108 -0.00016
Cl23 0.00002 -0.00158 -0.00379
Cl24 -0.00172 -0.00164 0.00243
Cl25 0.00031 0.00034 0.00215
Cl26 -0.00126 0.00022 0.00049
Cl27 -0.01326 0.00222 -0.03646
Cl28 0.00207 -0.01422 -0.01417
Cl29 0.00270 -0.00049 0.00035
Cl30 -0.00201 0.00253 0.00150
Cl31 0.00061 -0.00127 -0.00008
Cl32 -0.00125 0.00260 -0.00238
Cl33 -0.00045 -0.00022 0.00215
Cl34 -0.00137 0.00066 0.00063
Cl35 0.00112 0.00015 -0.00348
Cl36 -0.00122 0.00041 0.00315
K1 -0.00285 -0.00062 0.00169
K2 0.00176 -0.00275 -0.00363
K3 0.00100 -0.00075 -0.00021
K4 0.00003 -0.00099 -0.00115
V1 0.00076 -0.00049 -0.00153
V2 0.02563 0.02690 0.13214
V3 0.00147 -0.00159 -0.00028
V4 -0.00090 0.00014 -0.00060
V5 0.00167 0.00525 0.00583
V6 -0.00471 -0.00252 0.00651
V7 0.00096 0.00053 -0.00442
V8 -0.00217 0.00027 -0.00239
V9 -0.00464 -0.00362 0.00093
V10 -0.00220 -0.00286 0.00490
V11 0.00149 -0.00129 -0.00130
V12 -0.00134 -0.00056 -0.00303
Rb1 -0.00067 -0.00048 -0.00046
Rb2 -0.00016 0.00209 0.00144
Rb3 -0.00052 0.00083 -0.00285
Rb4 0.00179 -0.00087 -0.00015
Tl1 0.00468 -0.00168 -0.00240
Tl2 0.00276 0.00061 0.00104
Tl3 0.00186 0.00283 -0.00162
Tl4 0.00569 -0.00295 -0.00274

V3 moved by 0.01500 0.00007 0.00000
Cl1 0.00999 -0.00631 0.00274
Cl2 0.01111 -0.00062 -0.01325
Cl3 -0.00048 0.00050 -0.00070
Cl4 -0.00097 0.00071 0.00070
Cl5 0.03676 0.01023 0.00905
Cl6 -0.00326 0.00218 0.00110
Cl7 0.00182 -0.00091 0.00160
Cl8 -0.00212 0.00025 -0.00205
Cl9 -0.00024 0.00091 0.00182
Cl10 0.01817 -0.00460 -0.02293
Cl11 0.00198 0.00126 -0.00207
Cl12 -0.00083 0.00235 0.00182
Cl13 -0.00005 -0.00134 0.00046
Cl14 0.00205 -0.00045 0.00076
Cl15 -0.00179 0.00140 0.00009
Cl16 0.00021 -0.00012 0.00102
Cl17 0.00081 -0.00102 0.00041
Cl18 -0.00189 0.00068 0.00054
Cl19 0.00104 0.00077 0.00076
Cl20 -0.00234 0.00061 -0.00043
Cl21 -0.00029 -0.00002 0.00110
Cl22 -0.00224 -0.00030 0.00003
Cl23 0.00062 -0.00151 -0.00212
Cl24 -0.00244 -0.00029 0.00174
Cl25 0.03053 0.00929 0.01060
Cl26 -0.00142 -0.00125 0.00072
Cl27 -0.00255 0.00021 0.00006
Cl28 -0.00101 0.00013 0.00048
Cl29 0.01425 -0.00910 0.00365
Cl30 -0.00492 0.00257 0.00045
Cl31 0.00053 -0.00151 0.00138
Cl32 -0.00193 0.00181 -0.00152
Cl33 -0.00095 0.00000 0.00241
Cl34 -0.00009 0.00076 -0.00145
Cl35 0.00069 -0.00146 -0.00237
Cl36 -0.00214 0.00055 0.00157
K1 0.00014 -0.00021 -0.00116
K2 0.00158 -0.00154 0.00213
K3 0.00115 -0.00093 0.00029
K4 0.00459 -0.00118 -0.00125
V1 0.00152 0.00011 -0.00219
V2 0.00068 0.00007 0.00026
V3 -0.12003 -0.00695 0.01505
V4 0.00038 -0.00508 -0.00038
V5 0.00191 -0.00155 -0.00024
V6 -0.00130 0.00003 0.00256
V7 -0.00268 0.00785 -0.00500
V8 -0.00156 -0.00002 -0.00165
V9 0.00247 -0.00076 -0.00220
V10 0.00117 -0.00042 0.00094
V11 -0.00212 0.00613 -0.00187
V12 0.00648 0.00093 -0.00726
Rb1 -0.00172 0.00133 0.00045
Rb2 0.00033 -0.00010 -0.00082
Rb3 0.00099 -0.00129 -0.00068
Rb4 0.00133 -0.00024 -0.00137
Tl1 0.00532 -0.00239 -0.00093
Tl2 0.00300 0.00052 0.00125
Tl3 0.00013 0.00172 0.00359
Tl4 -0.00032 -0.00239 0.00227

V3 moved by -0.01500 -0.00007 0.00000
Cl1 -0.01254 0.00796 -0.00304
Cl2 -0.01165 0.00214 0.01232
Cl3 0.00018 0.00057 -0.00116
Cl4 -0.00069 0.00050 0.00114
Cl5 -0.03582 -0.01425 -0.01127
Cl6 0.00146 -0.00049 0.00115
Cl7 0.00169 -0.00098 0.00159
Cl8 -0.00222 0.00028 -0.00210
Cl9 0.00264 -0.00028 0.00059
Cl10 -0.02134 0.00403 0.01872
Cl11 0.00077 0.00127 -0.00209
Cl12 0.00012 0.00180 0.00370
Cl13 -0.00007 0.00088 0.00006
Cl14 -0.00024 0.00018 0.00102
Cl15 -0.00167 0.00133 0.00015
Cl16 0.00038 -0.00002 0.00098
Cl17 0.00095 0.00142 0.00002
Cl18 -0.00155 -0.00045 0.00095
Cl19 0.00124 0.00076 0.00053
Cl20 -0.00276 0.00030 -0.00047
Cl21 0.00021 -0.00023 0.00098
Cl22 -0.00182 0.00232 -0.00199
Cl23 -0.00006 -0.00043 -0.00164
Cl24 -0.00227 -0.00060 0.00205
Cl25 -0.02730 -0.00788 -0.00805
Cl26 -0.00083 0.00136 -0.00070
Cl27 -0.00237 -0.00040 -0.00054
Cl28 -0.00099 0.00001 0.00042
Cl29 -0.00917 0.00780 -0.00457
Cl30 0.00059 0.00217 0.00104
Cl31 0.00066 -0.00149 0.00120
Cl32 -0.00182 0.00211 -0.00166
Cl33 0.00176 -0.00112 0.00026
Cl34 -0.00194 0.00158 -0.00031
Cl35 -0.00020 -0.00083 -0.00285
Cl36 -0.00168 0.00053 0.00320
K1 -0.00022 0.00002 0.00128
K2 0.00075 0.00084 -0.00333
K3 0.00079 -0.00064 -0.00032
K4 -0.00442 -0.00006 0.00121
V1 0.00065 0.00003 -0.00300
V2 0.00090 0.00026 0.00063
V3 0.12242 0.00524 -0.01099
V4 -0.00159 0.00448 0.00190
V5 0.00165 -0.00109 -0.00032
V6 -0.00139 -0.00015 0.00283
V7 0.00434 -0.00722 -0.00080
V8 -0.00271 -0.00022 -0.00122
V9 0.00154 -0.00022 -0.00239
V10 0.00123 -0.00050 0.00134
V11 0.00473 -0.00894 0.00237
V12 -0.00897 -0.00072 0.00424
Rb1 0.00042 -0.00036 0.00074
Rb2 0.00069 0.00007 -0.00063
Rb3 -0.00141 0.00250 0.00018
Rb4 0.00120 -0.00067 -0.00069
Tl1 0.00348 -0.00167 -0.00129
Tl2 0.00344 -0.00045 0.00109
Tl3 -0.00442 -0.00005 -0.00094
Tl4 0.00528 -0.00233 -0.00156

V3 moved by 0.00596 0.01376 0.00000
Cl1 -0.00322 0.02345 -0.00810
Cl2 0.00277 0.00868 0.00011
Cl3 -0.00006 0.00076 -0.00105
Cl4 -0.00094 0.00069 0.00045
Cl5 0.02686 0.01682 0.00658
Cl6 -0.00127 0.00252 0.00105
Cl7 0.00182 -0.00094 0.00168
Cl8 -0.00214 0.00012 -0.00223
Cl9 0.00080 0.00030 0.00040
Cl10 0.00200 0.00764 -0.00234
Cl11 0.00152 0.00148 -0.00262
Cl12 -0.00030 0.00266 0.00279
Cl13 -0.00107 -0.00290 0.00021
Cl14 0.00127 -0.00219 -0.00022
Cl15 -0.00169 0.00126 0.00031
Cl16 0.00030 -0.00017 0.00106
Cl17 -0.00038 -0.00313 0.00014
Cl18 -0.00082 -0.00271 0.00042
Cl19 0.00107 0.00067 0.00066
Cl20 -0.00233 0.00068 -0.00073
Cl21 0.00029 -0.00059 0.00132
Cl22 -0.00324 -0.00007 0.00093
Cl23 0.00043 -0.00177 -0.00223
Cl24 -0.00227 -0.00115 0.00263
Cl25 0.02069 0.01520 0.00908
Cl26 -0.00272 -0.00089 0.00112
Cl27 -0.00247 -0.00003 -0.00030
Cl28 -0.00093 0.00013 0.00055
Cl29 -0.00162 0.02962 -0.00870
Cl30 -0.00290 0.00294 0.00127
Cl31 0.00050 -0.00137 0.00106
Cl32 -0.00197 0.00175 -0.00151
Cl33 0.00010 0.00031 0.00206
Cl34 -0.00081 -0.00083 -0.00297
Cl35 0.00023 -0.00096 -0.00187
Cl36 -0.00213 0.00038 0.00137
K1 0.00001 -0.00028 0.00018
K2 0.00020 -0.00313 -0.00075
K3 0.00089 0.00117 -0.00156
K4 0.00261 -0.00251 -0.00127
V1 0.00107 0.00002 -0.00272
V2 0.00078 -0.00001 0.00091
V3 -0.05178 -0.11792 0.00116
V4 -0.00461 0.00130 0.00667
V5 0.00162 -0.00117 -0.00063
V6 -0.00131 -0.00001 0.00284
V7 0.00640 0.01291 -0.00286
V8 -0.00181 0.00242 -0.00135
V9 0.00229 -0.00069 -0.00169
V10 0.00099 -0.00024 0.00072
V11 0.00703 0.01173 0.00069
V12 0.00248 -0.00359 -0.00760
Rb1 -0.00054 0.00006 -0.00153
Rb2 0.00042 0.00020 -0.00036
Rb3 -0.00169 0.00166 0.00140
Rb4 0.00136 -0.00041 -0.00145
Tl1 0.00321 -0.00052 -0.00157
Tl2 0.00365 0.00120 0.00117
Tl3 -0.00060 0.00209 0.00386
Tl4 0.00196 -0.00266 0.00329

V3 moved by -0.00596 -0.01376 0.00000
Cl1 0.00119 -0.02338 0.00826
Cl2 -0.00355 -0.00702 -0.00034
Cl3 -0.00024 0.00032 -0.00081
Cl4 -0.00072 0.00052 0.00140
Cl5 -0.02551 -0.02031 -0.00855
Cl6 -0.00052 -0.00084 0.00120
Cl7 0.00169 -0.00095 0.00151
Cl8 -0.00220 0.00041 -0.00192
Cl9 0.00158 0.00034 0.00202
Cl10 -0.00497 -0.00839 -0.00283
Cl11 0.00122 0.00104 -0.00154
Cl12 -0.00042 0.00149 0.00274
Cl13 0.00095 0.00245 0.00031
Cl14 0.00055 0.00192 0.00201
Cl15 -0.00178 0.00147 -0.00007
Cl16 0.00029 0.00003 0.00094
Cl17 0.00213 0.00354 0.00030
Cl18 -0.00262 0.00293 0.00106
Cl19 0.00121 0.00087 0.00064
Cl20 -0.00278 0.00023 -0.00018
Cl21 -0.00038 0.00034 0.00076
Cl22 -0.00082 0.00208 -0.00289
Cl23 0.00014 -0.00018 -0.00153
Cl24 -0.00245 0.00026 0.00116
Cl25 -0.01813 -0.01426 -0.00677
Cl26 0.00046 0.00101 -0.00110
Cl27 -0.00245 -0.00016 -0.00019
Cl28 -0.00106 0.00001 0.00036
Cl29 0.00608 -0.02895 0.00700
Cl30 -0.00144 0.00181 0.00022
Cl31 0.00070 -0.00164 0.00152
Cl32 -0.00178 0.00217 -0.00168
Cl33 0.00071 -0.00144 0.00060
Cl34 -0.00123 0.00317 0.00120
Cl35 0.00027 -0.00133 -0.00334
Cl36 -0.00170 0.00071 0.00340
K1 -0.00010 0.00009 -0.00006
K2 0.00213 0.00242 -0.00044
K3 0.00106 -0.00273 0.00152
K4 -0.00243 0.00128 0.00122
V1 0.00110 0.00013 -0.00248
V2 0.00080 0.00034 -0.00003
V3 0.05459 0.11583 0.00346
V4 0.00343 -0.00189 -0.00516
V5 0.00194 -0.00148 0.00007
V6 -0.00139 -0.00011 0.00254
V7 -0.00482 -0.01246 -0.00293
V8 -0.00246 -0.00267 -0.00151
V9 0.00171 -0.00029 -0.00291
V10 0.00141 -0.00069 0.00155
V11 -0.00435 -0.01435 -0.00022
V12 -0.00499 0.00377 0.00460
Rb1 -0.00076 0.00091 0.00273
Rb2 0.00060 -0.00023 -0.00109
Rb3 0.00127 -0.00046 -0.00190
Rb4 0.00118 -0.00050 -0.00062
Tl1 0.00560 -0.00354 -0.00065
Tl2 0.00279 -0.00113 0.00117
Tl3 -0.00369 -0.00042 -0.00121
Tl4 0.00299 -0.00207 -0.00257

V3 moved by 0.00156 0.00348 0.01451
Cl1 0.00055 -0.00123 0.01033
Cl2 -0.00889 0.00707 0.03475
Cl3 0.00027 0.00087 -0.00210
Cl4 -0.00097 0.00054 -0.00010
Cl5 0.01874 0.00709 0.01405
Cl6 -0.00034 0.00054 0.00288
Cl7 0.00183 -0.00080 0.00102
Cl8 -0.00201 -0.00038 -0.00326
Cl9 0.00191 -0.00097 0.00033
Cl10 -0.02320 0.01081 0.05330
Cl11 0.00075 0.00109 -0.00407
Cl12 -0.00114 0.00289 0.00223
Cl13 -0.00021 -0.00094 0.00120
Cl14 0.00074 -0.00146 0.00132
Cl15 -0.00183 0.00150 -0.00018
Cl16 0.00023 0.00013 0.00025
Cl17 0.00078 -0.00074 0.00107
Cl18 -0.00180 -0.00036 0.00189
Cl19 0.00133 0.00056 -0.00003
Cl20 -0.00225 0.00037 -0.00164
Cl21 -0.00011 -0.00003 0.00091
Cl22 -0.00176 0.00161 0.00084
Cl23 0.00027 -0.00122 -0.00294
Cl24 -0.00260 -0.00058 0.00205
Cl25 0.01358 0.00780 0.01550
Cl26 -0.00110 0.00055 0.00101
Cl27 -0.00240 -0.00065 -0.00136
Cl28 -0.00111 0.00008 -0.00034
Cl29 0.00591 -0.00308 0.01063
Cl30 -0.00261 0.00289 0.00237
Cl31 0.00045 -0.00145 0.00018
Cl32 -0.00162 0.00213 -0.00231
Cl33 0.00160 -0.00015 0.00090
Cl34 -0.00124 -0.00041 -0.00013
Cl35 -0.00007 -0.00046 -0.00423
Cl36 -0.00230 0.00006 0.00202
K1 -0.00034 0.00006 0.00292
K2 0.00358 -0.00226 0.00202
K3 0.00091 -0.00076 0.00024
K4 -0.00138 -0.00219 -0.00229
V1 0.00093 -0.00051 -0.00142
V2 0.00112 0.00021 0.00271
V3 0.00049 -0.03728 -0.13395
V4 -0.00269 0.00707 -0.00243
V5 0.00178 -0.00095 0.00048
V6 -0.00129 -0.00028 0.00435
V7 0.00017 0.00467 -0.00661
V8 -0.00228 0.00059 -0.00242
V9 0.00186 -0.00017 -0.00064
V10 0.00133 -0.00048 0.00261
V11 0.00050 0.00262 -0.00361
V12 -0.00601 -0.00482 -0.00788
Rb1 -0.00002 -0.00209 0.00255
Rb2 0.00061 0.00032 0.00043
Rb3 -0.00162 0.00326 -0.00159
Rb4 0.00116 -0.00080 -0.00016
Tl1 0.00429 -0.00176 -0.00269
Tl2 0.00341 0.00063 0.00141
Tl3 -0.00180 0.00200 0.00292
Tl4 0.00594 -0.00075 0.00465

V3 moved by -0.00156 -0.00348 -0.01451
Cl1 -0.00317 0.00314 -0.01074
Cl2 0.00954 -0.00597 -0.03765
Cl3 -0.00057 0.00021 0.00023
Cl4 -0.00069 0.00067 0.00194
Cl5 -0.01623 -0.01004 -0.01542
Cl6 -0.00145 0.00114 -0.00063
Cl7 0.00168 -0.00109 0.00217
Cl8 -0.00233 0.00091 -0.00089
Cl9 0.00048 0.00160 0.00209
Cl10 0.01816 -0.01080 -0.05454
Cl11 0.00200 0.00144 -0.00009
Cl12 0.00042 0.00126 0.00330
Cl13 0.00010 0.00049 -0.00068
Cl14 0.00108 0.00120 0.00046
Cl15 -0.00164 0.00123 0.00042
Cl16 0.00036 -0.00027 0.00175
Cl17 0.00097 0.00114 -0.00064
Cl18 -0.00164 0.00059 -0.00041
Cl19 0.00095 0.00097 0.00132
Cl20 -0.00285 0.00054 0.00073
Cl21 0.00003 -0.00023 0.00117
Cl22 -0.00230 0.00040 -0.00279
Cl23 0.00029 -0.00073 -0.00082
Cl24 -0.00211 -0.00031 0.00175
Cl25 -0.01210 -0.00735 -0.01361
Cl26 -0.00115 -0.00044 -0.00099
Cl27 -0.00251 0.00046 0.00088
Cl28 -0.00089 0.00006 0.00124
Cl29 -0.00088 0.00165 -0.01145
Cl30 -0.00175 0.00186 -0.00087
Cl31 0.00074 -0.00155 0.00239
Cl32 -0.00213 0.00179 -0.00088
Cl33 -0.00079 -0.00097 0.00176
Cl34 -0.00080 0.00274 -0.00163
Cl35 0.00057 -0.00183 -0.00098
Cl36 -0.00152 0.00103 0.00275
K1 0.00025 -0.00025 -0.00280
K2 -0.00128 0.00157 -0.00323
K3 0.00104 -0.00080 -0.00027
K4 0.00156 0.00096 0.00224
V1 0.00123 0.00065 -0.00377
V2 0.00046 0.00012 -0.00182
V3 0.00290 0.03519 0.13678
V4 0.00152 -0.00768 0.00396
V5 0.00178 -0.00169 -0.00103
V6 -0.00141 0.00016 0.00103
V7 0.00149 -0.00404 0.00083
V8 -0.00199 -0.00085 -0.00044
V9 0.00215 -0.00080 -0.00396
V10 0.00106 -0.00044 -0.00034
V11 0.00211 -0.00545 0.00408
V12 0.00351 0.00502 0.00489
Rb1 -0.00129 0.00305 -0.00134
Rb2 0.00041 -0.00035 -0.00188
Rb3 0.00119 -0.00205 0.00108
Rb4 0.00138 -0.00011 -0.00190
Tl1 0.00451 -0.00230 0.00046
Tl2 0.00304 -0.00056 0.00093
Tl3 -0.00249 -0.00033 -0.00026
Tl4 -0.00098 -0.00396 -0.00390

V4 moved by 0.01500 0.00007 0.00000
Cl1 0.00988 -0.00023 -0.01253
Cl2 0.01126 -0.00710 0.00293
Cl3 -0.00027 0.00059 -0.00085
Cl4 -0.00112 0.00059 0.00123
Cl5 -0.00084 -0.00019 -0.00079
Cl6 0.03388 0.01409 0.01186
Cl7 0.00187 -0.00094 0.00159
Cl8 -0.00217 0.00027 -0.00201
Cl9 0.01872 -0.00394 -0.01951
Cl10 -0.00216 0.00035 -0.00169
Cl11 0.00016 0.00133 -0.00250
Cl12 0.00022 0.00192 0.00262
Cl13 -0.00036 -0.00158 0.00107
Cl14 0.02767 0.00757 0.00995
Cl15 -0.00183 0.00144 -0.00015
Cl16 0.00011 0.00025 0.00130
Cl17 -0.00157 0.00027 -0.00013
Cl18 0.01042 -0.01035 0.00474
Cl19 0.00113 0.00066 0.00078
Cl20 -0.00262 0.00053 -0.00040
Cl21 0.00109 -0.00062 0.00061
Cl22 -0.00357 0.00122 0.00017
Cl23 -0.00060 -0.00043 -0.00222
Cl24 -0.00160 -0.00062 0.00197
Cl25 0.00172 -0.00025 0.00084
Cl26 -0.00111 -0.00110 0.00028
Cl27 -0.00252 -0.00011 -0.00021
Cl28 -0.00106 0.00010 0.00044
Cl29 0.00235 -0.00005 -0.00059
Cl30 -0.00230 0.00102 0.00093
Cl31 0.00067 -0.00146 0.00162
Cl32 -0.00202 0.00196 -0.00148
Cl33 0.00032 -0.00140 0.00206
Cl34 -0.00154 0.00163 -0.00076
Cl35 0.00012 -0.00097 -0.00291
Cl36 -0.00173 0.00035 0.00241
K1 -0.00106 0.00083 0.00006
K2 0.00181 -0.00050 -0.00041
K3 0.00212 -0.00259 -0.00040
K4 0.00146 -0.00003 0.00131
V1 0.00106 0.00004 -0.00279
V2 0.00119 0.00021 0.00070
V3 0.00225 -0.00584 0.00083
V4 -0.11812 -0.00342 0.01310
V5 0.00168 -0.00133 -0.00039
V6 -0.00092 -0.00032 0.00270
V7 0.00875 0.00108 -0.00866
V8 -0.00582 0.00741 -0.00354
V9 0.00206 -0.00041 -0.00262
V10 0.00144 -0.00072 0.00132
V11 0.00190 -0.00125 -0.00015
V12 -0.00473 0.00742 -0.00368
Rb1 -0.00053 0.00043 -0.00057
Rb2 -0.00105 -0.00003 0.00095
Rb3 -0.00018 0.00031 -0.00003
Rb4 0.00116 -0.00008 -0.00086
Tl1 0.00500 -0.00362 0.00238
Tl2 0.00329 0.00027 0.00071
Tl3 0.00450 -0.00018 -0.00086
Tl4 0.00215 -0.00245 0.00018

V4 moved by -0.01500 -0.00007 0.00000
Cl1 -0.01261 0.00212 0.01271
Cl2 -0.01196 0.00888 -0.00340
Cl3 -0.00003 0.00048 -0.00102
Cl4 -0.00054 0.00062 0.00062
Cl5 0.00415 -0.00234 -0.00041
Cl6 -0.03349 -0.01099 -0.00860
Cl7 0.00164 -0.00095 0.00160
Cl8 -0.00216 0.00025 -0.00213
Cl9 -0.01633 0.00448 0.02136
Cl10 -0.00099 -0.00103 -0.00312
Cl11 0.00259 0.00119 -0.00165
Cl12 -0.00093 0.00223 0.00290
Cl13 0.00025 0.00113 -0.00056
Cl14 -0.02809 -0.00905 -0.00885
Cl15 -0.00164 0.00129 0.00039
Cl16 0.00048 -0.00039 0.00071
Cl17 0.00331 0.00015 0.00055
Cl18 -0.01395 0.01055 -0.00322
Cl19 0.00115 0.00088 0.00051
Cl20 -0.00248 0.00038 -0.00051
Cl21 -0.00118 0.00038 0.00148
Cl22 -0.00050 0.00078 -0.00213
Cl23 0.00116 -0.00151 -0.00153
Cl24 -0.00312 -0.00027 0.00182
Cl25 -0.00076 0.00044 0.00098
Cl26 -0.00114 0.00122 -0.00026
Cl27 -0.00240 -0.00008 -0.00027
Cl28 -0.00093 0.00004 0.00046
Cl29 0.00265 -0.00124 -0.00029
Cl30 -0.00205 0.00373 0.00056
Cl31 0.00052 -0.00154 0.00096
Cl32 -0.00173 0.00196 -0.00171
Cl33 0.00049 0.00026 0.00060
Cl34 -0.00049 0.00072 -0.00100
Cl35 0.00037 -0.00132 -0.00231
Cl36 -0.00209 0.00073 0.00235
K1 0.00097 -0.00102 0.00006
K2 0.00053 -0.00020 -0.00077
K3 -0.00017 0.00102 0.00036
K4 -0.00127 -0.00121 -0.00136
V1 0.00110 0.00011 -0.00241
V2 0.00039 0.00012 0.00018
V3 0.00029 0.00376 0.00302
V4 0.11723 0.00251 -0.01184
V5 0.00187 -0.00131 -0.00017
V6 -0.00178 0.00020 0.00268
V7 -0.00711 -0.00048 0.00290
V8 0.00154 -0.00765 0.00066
V9 0.00194 -0.00057 -0.00198
V10 0.00096 -0.00020 0.00096
V11 0.00070 -0.00157 0.00063
V12 0.00223 -0.00723 0.00070
Rb1 -0.00077 0.00054 0.00175
Rb2 0.00207 0.00000 -0.00241
Rb3 -0.00024 0.00089 -0.00048
Rb4 0.00137 -0.00082 -0.00120
Tl1 0.00381 -0.00044 -0.00458
Tl2 0.00315 -0.00020 0.00162
Tl3 -0.00875 0.00183 0.00348
Tl4 0.00280 -0.00227 0.00053

V4 moved by 0.00596 0.01376 0.00000
Cl1 0.00209 0.00881 -0.00055
Cl2 -0.00365 0.02687 -0.00928
Cl3 -0.00018 0.00059 -0.00105
Cl4 -0.00065 0.00081 0.00092
Cl5 0.00133 0.00052 -0.00078
Cl6 0.02409 0.01977 0.00914
Cl7 0.00181 -0.00099 0.00146
Cl8 -0.00216 0.00020 -0.00193
Cl9 0.00452 0.00841 0.00073
Cl10 -0.00132 -0.00038 -0.00330
Cl11 0.00135 0.00175 -0.00165
Cl12 -0.00046 0.00260 0.00256
Cl13 -0.00164 -0.00121 0.00150
Cl14 0.01875 0.01410 0.00880
Cl15 -0.00169 0.00136 0.00026
Cl16 0.00029 0.00003 0.00103
Cl17 0.00019 0.00070 0.00063
Cl18 -0.00600 0.03188 -0.00650
Cl19 0.00108 0.00066 0.00086
Cl20 -0.00254 0.00061 -0.00055
Cl21 0.00024 -0.00196 -0.00075
Cl22 -0.00191 0.00171 -0.00031
Cl23 -0.00045 -0.00040 -0.00232
Cl24 -0.00206 -0.00028 0.00213
Cl25 0.00088 -0.00190 -0.00026
Cl26 -0.00219 -0.00260 0.00001
Cl27 -0.00242 -0.00017 -0.00012
Cl28 -0.00095 -0.00007 0.00055
Cl29 0.00342 -0.00355 -0.00071
Cl30 -0.00351 -0.00093 0.00077
Cl31 0.00063 -0.00137 0.00124
Cl32 -0.00196 0.00188 -0.00151
Cl33 -0.00127 -0.00090 0.00295
Cl34 -0.00110 0.00113 -0.00068
Cl35 0.00069 -0.00197 -0.00180
Cl36 -0.00206 0.00024 0.00241
K1 0.00012 -0.00050 -0.00209
K2 0.00006 0.00080 -0.00092
K3 -0.00065 -0.00001 0.00173
K4 0.00106 0.00011 0.00158
V1 0.00110 -0.00005 -0.00239
V2 0.00069 0.00022 0.00014
V3 -0.00274 0.00054 0.00811
V4 -0.04959 -0.12118 0.00210
V5 0.00168 -0.00114 -0.00053
V6 -0.00121 -0.00025 0.00308
V7 0.00477 -0.00328 -0.00891
V8 0.00321 0.01258 -0.00134
V9 0.00202 -0.00050 -0.00237
V10 0.00099 -0.00031 0.00070
V11 0.00175 0.00106 0.00014
V12 0.00445 0.01304 -0.00161
Rb1 -0.00063 0.00039 0.00062
Rb2 0.00025 -0.00032 0.00150
Rb3 -0.00048 0.00201 -0.00173
Rb4 0.00164 0.00036 -0.00100
Tl1 0.00323 -0.00551 -0.00134
Tl2 0.00332 0.00012 0.00056
Tl3 0.00135 -0.00195 -0.00076
Tl4 0.00245 -0.00218 0.00081

V4 moved by -0.00596 -0.01376 0.00000
Cl1 -0.00456 -0.00708 0.00002
Cl2 0.00239 -0.02351 0.00835
Cl3 -0.00012 0.00049 -0.00081
Cl4 -0.00101 0.00040 0.00093
Cl5 0.00198 -0.00304 -0.00041
Cl6 -0.02405 -0.01714 -0.00611
Cl7 0.00170 -0.00090 0.00173
Cl8 -0.00218 0.00033 -0.00221
Cl9 -0.00229 -0.00771 0.00203
Cl10 -0.00182 -0.00029 -0.00151
Cl11 0.00140 0.00077 -0.00251
Cl12 -0.00026 0.00155 0.00296
Cl13 0.00153 0.00076 -0.00099
Cl14 -0.01854 -0.01515 -0.00749
Cl15 -0.00178 0.00137 -0.00002
Cl16 0.00031 -0.00017 0.00097
Cl17 0.00155 -0.00029 -0.00020
Cl18 0.00319 -0.03377 0.00876
Cl19 0.00120 0.00087 0.00044
Cl20 -0.00256 0.00030 -0.00035
Cl21 -0.00032 0.00171 0.00284
Cl22 -0.00215 0.00029 -0.00165
Cl23 0.00102 -0.00155 -0.00144
Cl24 -0.00266 -0.00061 0.00166
Cl25 0.00008 0.00209 0.00208
Cl26 -0.00006 0.00273 0.00001
Cl27 -0.00250 -0.00003 -0.00036
Cl28 -0.00104 0.00021 0.00036
Cl29 0.00158 0.00226 -0.00018
Cl30 -0.00085 0.00569 0.00072
Cl31 0.00056 -0.00163 0.00134
Cl32 -0.00179 0.00204 -0.00168
Cl33 0.00207 -0.00023 -0.00029
Cl34 -0.00093 0.00122 -0.00108
Cl35 -0.00019 -0.00032 -0.00341
Cl36 -0.00176 0.00084 0.00235
K1 -0.00021 0.00030 0.00219
K2 0.00228 -0.00151 -0.00026
K3 0.00260 -0.00155 -0.00177
K4 -0.00087 -0.00134 -0.00163
V1 0.00106 0.00020 -0.00281
V2 0.00089 0.00011 0.00074
V3 0.00525 -0.00264 -0.00426
V4 0.04817 0.12076 -0.00129
V5 0.00187 -0.00150 -0.00003
V6 -0.00149 0.00012 0.00230
V7 -0.00310 0.00391 0.00312
V8 -0.00755 -0.01302 -0.00151
V9 0.00198 -0.00049 -0.00222
V10 0.00141 -0.00061 0.00158
V11 0.00085 -0.00386 0.00034
V12 -0.00687 -0.01266 -0.00139
Rb1 -0.00068 0.00058 0.00057
Rb2 0.00077 0.00030 -0.00296
Rb3 0.00006 -0.00082 0.00122
Rb4 0.00089 -0.00126 -0.00107
Tl1 0.00558 0.00145 -0.00087
Tl2 0.00312 -0.00005 0.00178
Tl3 -0.00563 0.00361 0.00340
Tl4 0.00250 -0.00255 -0.00010

V4 moved by 0.00156 0.00348 0.01451
Cl1 -0.01125 0.00732 0.03653
Cl2 0.00154 -0.00145 0.01036
Cl3 -0.00021 0.00044 -0.00174
Cl4 -0.00031 0.00088 -0.00006
Cl5 0.00263 -0.00107 0.00158
Cl6 0.01598 0.01011 0.01586
Cl7 0.00179 -0.00125 0.00076
Cl8 -0.00193 0.00037 -0.00288
Cl9 -0.01484 0.01004 0.05280
Cl10 -0.00101 -0.00154 -0.00325
Cl11 0.00067 0.00202 -0.00323
Cl12 -0.00078 0.00183 0.00116
Cl13 -0.00004 0.00022 0.00130
Cl14 0.01307 0.00717 0.01549
Cl15 -0.00190 0.00137 -0.00094
Cl16 0.00039 -0.00065 -0.00017
Cl17 0.00048 0.00039 0.00192
Cl18 0.00132 -0.00261 0.01105
Cl19 0.00127 0.00104 -0.00004
Cl20 -0.00237 0.00034 -0.00137
Cl21 -0.00022 -0.00158 0.00186
Cl22 -0.00150 0.00152 -0.00136
Cl23 0.00015 -0.00093 -0.00221
Cl24 -0.00227 0.00015 0.00047
Cl25 0.00035 -0.00115 0.00127
Cl26 -0.00136 -0.00064 0.00088
Cl27 -0.00250 0.00011 -0.00094
Cl28 -0.00112 0.00025 -0.00005
Cl29 0.00232 -0.00104 0.00056
Cl30 -0.00224 0.00131 0.00149
Cl31 0.00069 -0.00162 -0.00002
Cl32 -0.00162 0.00170 -0.00226
Cl33 0.00046 0.00044 0.00292
Cl34 -0.00156 0.00184 -0.00098
Cl35 0.00026 -0.00126 -0.00257
Cl36 -0.00211 0.00057 0.00172
K1 0.00058 -0.00273 0.00200
K2 0.00100 -0.00041 -0.00153
K3 -0.00049 0.00180 -0.00122
K4 0.00048 0.00014 0.00095
V1 0.00146 0.00023 -0.00053
V2 0.00063 -0.00029 0.00185
V3 -0.00089 0.00607 -0.00120
V4 -0.00166 -0.03438 -0.13080
V5 0.00197 -0.00150 0.00113
V6 -0.00175 0.00029 0.00423
V7 -0.00374 -0.00451 -0.00953
V8 -0.00279 0.00409 -0.00499
V9 0.00208 -0.00076 -0.00083
V10 0.00112 -0.00007 0.00203
V11 0.00122 -0.00062 -0.00087
V12 -0.00184 0.00416 -0.00541
Rb1 -0.00096 0.00069 0.00313
Rb2 0.00262 0.00131 0.00247
Rb3 -0.00035 0.00034 -0.00004
Rb4 0.00143 -0.00022 -0.00074
Tl1 0.00707 -0.00437 0.00175
Tl2 0.00320 -0.00045 0.00224
Tl3 -0.00535 -0.00140 -0.00186
Tl4 0.00275 -0.00206 0.00182

V4 moved by -0.00156 -0.00348 -0.01451
Cl1 0.00736 -0.00504 -0.03445
Cl2 -0.00216 0.00293 -0.01071
Cl3 -0.00009 0.00063 -0.00012
Cl4 -0.00135 0.00032 0.00191
Cl5 0.00068 -0.00145 -0.00277
Cl6 -0.01696 -0.00798 -0.01341
Cl7 0.00172 -0.00064 0.00243
Cl8 -0.00241 0.00016 -0.00126
Cl9 0.01905 -0.01000 -0.05394
Cl10 -0.00214 0.00087 -0.00156
Cl11 0.00209 0.00050 -0.00093
Cl12 0.00006 0.00232 0.00436
Cl13 -0.00007 -0.00067 -0.00078
Cl14 -0.01176 -0.00770 -0.01376
Cl15 -0.00157 0.00136 0.00118
Cl16 0.00021 0.00051 0.00218
Cl17 0.00127 0.00002 -0.00149
Cl18 -0.00480 0.00301 -0.00966
Cl19 0.00101 0.00050 0.00134
Cl20 -0.00273 0.00056 0.00046
Cl21 0.00014 0.00134 0.00022
Cl22 -0.00257 0.00048 -0.00059
Cl23 0.00042 -0.00102 -0.00155
Cl24 -0.00245 -0.00104 0.00332
Cl25 0.00060 0.00134 0.00056
Cl26 -0.00089 0.00076 -0.00086
Cl27 -0.00242 -0.00030 0.00046
Cl28 -0.00088 -0.00011 0.00096
Cl29 0.00268 -0.00026 -0.00144
Cl30 -0.00211 0.00345 0.00000
Cl31 0.00051 -0.00138 0.00260
Cl32 -0.00213 0.00222 -0.00092
Cl33 0.00035 -0.00158 -0.00026
Cl34 -0.00048 0.00052 -0.00078
Cl35 0.00023 -0.00103 -0.00265
Cl36 -0.00172 0.00051 0.00305
K1 -0.00067 0.00255 -0.00190
K2 0.00134 -0.00030 0.00036
K3 0.00245 -0.00337 0.00119
K4 -0.00029 -0.00137 -0.00101
V1 0.00070 -0.00009 -0.00466
V2 0.00095 0.00062 -0.00097
V3 0.00340 -0.00815 0.00505
V4 -0.00035 0.03366 0.13336
V5 0.00159 -0.00115 -0.00169
V6 -0.00095 -0.00041 0.00115
V7 0.00540 0.00513 0.00374
V8 -0.00149 -0.00433 0.00215
V9 0.00192 -0.00022 -0.00377
V10 0.00128 -0.00085 0.00025
V11 0.00138 -0.00219 0.00135
V12 -0.00067 -0.00398 0.00241
Rb1 -0.00035 0.00028 -0.00194
Rb2 -0.00160 -0.00135 -0.00394
Rb3 -0.00007 0.00086 -0.00048
Rb4 0.00110 -0.00069 -0.00132
Tl1 0.00177 0.00029 -0.00395
Tl2 0.00324 0.00052 0.00010
Tl3 0.00106 0.00306 0.00451
Tl4 0.00220 -0.00266 -0.00111

V5 moved by 0.01500 0.00007 0.00000
Cl1 -0.00136 0.00118 -0.00049
Cl2 -0.00038 0.00089 -0.00030
Cl3 -0.00012 -0.00058 -0.00116
Cl4 0.00043 0.00021 0.00108
Cl5 0.00159 -0.00118 -0.00069
Cl6 -0.00088 0.00079 0.00112
Cl7 0.01381 -0.01026 -0.00241
Cl8 -0.00474 0.00141 -0.00186
Cl9 0.00136 0.00017 0.00119
Cl10 -0.00167 -0.00021 -0.00225
Cl11 0.00080 0.00192 -0.00272
Cl12 0.00057 0.00165 0.00327
Cl13 -0.00029 -0.00027 -0.00010
Cl14 0.00089 -0.00012 0.00080
Cl15 0.02820 0.01046 -0.00915
Cl16 0.00006 -0.00139 0.00034
Cl17 0.00081 0.00019 0.00013
Cl18 -0.00154 0.00023 0.00066
Cl19 0.03271 0.01115 -0.00890
Cl20 -0.00274 0.00100 -0.00023
Cl21 0.00046 -0.00045 0.00066
Cl22 -0.00234 0.00149 -0.00053
Cl23 0.00001 -0.00086 -0.00192
Cl24 0.01602 -0.00480 0.02231
Cl25 0.00039 0.00010 0.00092
Cl26 -0.00120 0.00004 0.00006
Cl27 0.00918 -0.00815 -0.00336
Cl28 0.01047 -0.00130 0.01357
Cl29 0.00248 -0.00065 -0.00059
Cl30 -0.00218 0.00234 0.00059
Cl31 0.00047 -0.00288 0.00108
Cl32 -0.00443 0.00210 -0.00131
Cl33 0.00100 -0.00060 0.00145
Cl34 -0.00206 0.00112 -0.00058
Cl35 -0.00099 -0.00080 -0.00362
Cl36 -0.00221 -0.00031 0.00157
K1 0.00133 0.00052 -0.00141
K2 0.00131 -0.00046 0.00062
K3 0.00104 -0.00060 0.00032
K4 0.00001 -0.00036 -0.00011
V1 -0.00252 0.00753 -0.00059
V2 0.00177 -0.00449 0.00153
V3 0.00138 -0.00127 0.00197
V4 -0.00069 -0.00036 0.00098
V5 -0.11598 -0.00385 -0.01432
V6 -0.00078 0.00014 0.00291
V7 0.00115 0.00007 -0.00282
V8 -0.00230 -0.00007 -0.00093
V9 -0.00161 0.00704 -0.00006
V10 0.00873 0.00033 0.00679
V11 0.00167 -0.00131 0.00005
V12 -0.00116 0.00017 -0.00142
Rb1 0.00052 -0.00126 0.00098
Rb2 0.00058 -0.00024 -0.00104
Rb3 -0.00121 0.00138 -0.00012
Rb4 0.00162 -0.00167 -0.00395
Tl1 0.00179 -0.00214 -0.00302
Tl2 0.00980 -0.00087 0.00336
Tl3 -0.00241 0.00072 0.00146
Tl4 0.00336 -0.00256 0.00016

V5 moved by -0.01500 -0.00007 0.00000
Cl1 -0.00121 0.00060 0.00016
Cl2 -0.00029 0.00075 -0.00014
Cl3 -0.00018 0.00166 -0.00070
Cl4 -0.00210 0.00100 0.00077
Cl5 0.00171 -0.00134 -0.00050
Cl6 -0.00091 0.00089 0.00113
Cl7 -0.01021 0.00838 0.00563
Cl8 0.00039 -0.00087 -0.00229
Cl9 0.00102 0.00047 0.00122
Cl10 -0.00147 -0.00047 -0.00256
Cl11 0.00195 0.00060 -0.00145
Cl12 -0.00128 0.00250 0.00225
Cl13 0.00017 -0.00019 0.00062
Cl14 0.00093 -0.00015 0.00099
Cl15 -0.02937 -0.00650 0.00869
Cl16 0.00053 0.00125 0.00166
Cl17 0.00094 0.00022 0.00030
Cl18 -0.00190 0.00000 0.00083
Cl19 -0.03259 -0.01101 0.01116
Cl20 -0.00237 -0.00010 -0.00067
Cl21 -0.00055 0.00020 0.00142
Cl22 -0.00173 0.00051 -0.00142
Cl23 0.00055 -0.00109 -0.00183
Cl24 -0.02077 0.00403 -0.01912
Cl25 0.00056 0.00010 0.00091
Cl26 -0.00105 0.00008 -0.00004
Cl27 -0.01407 0.00781 0.00285
Cl28 -0.01234 0.00134 -0.01220
Cl29 0.00252 -0.00064 -0.00030
Cl30 -0.00218 0.00242 0.00091
Cl31 0.00072 -0.00013 0.00150
Cl32 0.00069 0.00181 -0.00187
Cl33 -0.00019 -0.00053 0.00120
Cl34 0.00003 0.00123 -0.00116
Cl35 0.00150 -0.00148 -0.00160
Cl36 -0.00161 0.00140 0.00320
K1 -0.00142 -0.00071 0.00152
K2 0.00102 -0.00025 -0.00180
K3 0.00090 -0.00096 -0.00036
K4 0.00018 -0.00088 0.00006
V1 0.00469 -0.00739 -0.00463
V2 -0.00021 0.00483 -0.00065
V3 0.00113 -0.00082 0.00189
V4 -0.00050 -0.00024 0.00053
V5 0.11921 0.00145 0.01364
V6 -0.00190 -0.00025 0.00247
V7 0.00051 0.00055 -0.00297
V8 -0.00197 -0.00018 -0.00194
V9 0.00561 -0.00800 -0.00453
V10 -0.00632 -0.00124 -0.00449
V11 0.00094 -0.00150 0.00043
V12 -0.00135 0.00003 -0.00157
Rb1 -0.00183 0.00223 0.00021
Rb2 0.00044 0.00020 -0.00042
Rb3 0.00079 -0.00018 -0.00039
Rb4 0.00091 0.00077 0.00191
Tl1 0.00702 -0.00191 0.00080
Tl2 -0.00340 0.00095 -0.00104
Tl3 -0.00188 0.00095 0.00119
Tl4 0.00158 -0.00217 0.00056

V5 moved by 0.00596 0.01376 0.00000
Cl1 -0.00126 0.00087 -0.00018
Cl2 -0.00031 0.00075 -0.00018
Cl3 -0.00117 -0.00214 -0.00088
Cl4 -0.00039 -0.00145 0.00214
Cl5 0.00161 -0.00144 -0.00057
Cl6 -0.00090 0.00052 0.00144
Cl7 -0.00300 0.03146 0.00973
Cl8 -0.00262 0.00189 -0.00208
Cl9 0.00101 -0.00004 0.00121
Cl10 -0.00124 -0.00103 -0.00312
Cl11 0.00157 0.00120 -0.00119
Cl12 0.00003 0.00014 0.00468
Cl13 0.00013 -0.00001 0.00020
Cl14 0.00092 -0.00020 0.00081
Cl15 0.01824 0.01647 -0.00769
Cl16 -0.00129 -0.00105 -0.00009
Cl17 0.00077 0.00027 0.00038
Cl18 -0.00151 0.00034 0.00088
Cl19 0.02341 0.01770 -0.00651
Cl20 -0.00166 -0.00238 -0.00014
Cl21 -0.00002 0.00012 0.00054
Cl22 -0.00255 0.00146 -0.00050
Cl23 0.00048 -0.00139 -0.00211
Cl24 0.00106 0.00738 0.00196
Cl25 0.00049 0.00002 0.00078
Cl26 -0.00110 0.00017 -0.00006
Cl27 -0.00503 0.02410 0.00812
Cl28 0.00218 0.00801 0.00043
Cl29 0.00255 -0.00054 -0.00059
Cl30 -0.00223 0.00247 0.00057
Cl31 -0.00070 -0.00488 0.00136
Cl32 -0.00253 0.00251 -0.00197
Cl33 0.00058 -0.00047 0.00184
Cl34 -0.00116 0.00156 -0.00116
Cl35 -0.00001 -0.00038 -0.00326
Cl36 -0.00346 0.00018 0.00076
K1 0.00098 0.00077 -0.00157
K2 0.00118 -0.00046 -0.00058
K3 0.00109 -0.00081 0.00035
K4 0.00040 0.00013 -0.00004
V1 0.00677 0.01296 -0.00304
V2 -0.00318 0.00181 -0.00572
V3 0.00110 -0.00089 0.00226
V4 -0.00064 -0.00014 0.00064
V5 -0.04672 -0.12035 -0.00180
V6 -0.00092 0.00245 0.00265
V7 0.00094 0.00026 -0.00317
V8 -0.00233 -0.00025 -0.00107
V9 0.00745 0.01236 -0.00213
V10 0.00487 -0.00405 0.00713
V11 0.00125 -0.00151 0.00049
V12 -0.00117 0.00015 -0.00165
Rb1 -0.00221 0.00146 -0.00110
Rb2 0.00031 0.00155 0.00074
Rb3 -0.00009 0.00009 0.00185
Rb4 0.00035 -0.00307 -0.00083
Tl1 0.00398 -0.00244 -0.00398
Tl2 0.00683 -0.00262 0.00336
Tl3 -0.00219 0.00122 0.00083
Tl4 0.00107 -0.00084 0.00077

V5 moved by -0.00596 -0.01376 0.00000
Cl1 -0.00130 0.00090 -0.00014
Cl2 -0.00037 0.00088 -0.00026
Cl3 0.00087 0.00322 -0.00098
Cl4 -0.00127 0.00266 -0.00030
Cl5 0.00170 -0.00107 -0.00062
Cl6 -0.00089 0.00116 0.00081
Cl7 0.00592 -0.03125 -0.00577
Cl8 -0.00172 -0.00136 -0.00207
Cl9 0.00138 0.00068 0.00120
Cl10 -0.00191 0.00035 -0.00169
Cl11 0.00117 0.00131 -0.00298
Cl12 -0.00075 0.00401 0.00086
Cl13 -0.00024 -0.00044 0.00031
Cl14 0.00089 -0.00007 0.00098
Cl15 -0.02010 -0.01299 0.00746
Cl16 0.00188 0.00091 0.00209
Cl17 0.00098 0.00013 0.00004
Cl18 -0.00192 -0.00011 0.00061
Cl19 -0.02294 -0.01711 0.00854
Cl20 -0.00345 0.00328 -0.00077
Cl21 -0.00007 -0.00037 0.00154
Cl22 -0.00152 0.00054 -0.00145
Cl23 0.00008 -0.00056 -0.00165
Cl24 -0.00562 -0.00834 0.00218
Cl25 0.00047 0.00017 0.00105
Cl26 -0.00116 -0.00005 0.00008
Cl27 0.00070 -0.02603 -0.00909
Cl28 -0.00428 -0.00782 0.00027
Cl29 0.00245 -0.00075 -0.00030
Cl30 -0.00213 0.00229 0.00093
Cl31 0.00190 0.00187 0.00122
Cl32 -0.00121 0.00140 -0.00122
Cl33 0.00023 -0.00066 0.00081
Cl34 -0.00087 0.00079 -0.00060
Cl35 0.00051 -0.00190 -0.00196
Cl36 -0.00036 0.00091 0.00402
K1 -0.00107 -0.00096 0.00168
K2 0.00115 -0.00025 -0.00061
K3 0.00086 -0.00075 -0.00039
K4 -0.00021 -0.00136 -0.00001
V1 -0.00454 -0.01264 -0.00215
V2 0.00477 -0.00147 0.00659
V3 0.00142 -0.00120 0.00160
V4 -0.00055 -0.00046 0.00088
V5 0.05042 0.11756 0.00056
V6 -0.00177 -0.00257 0.00273
V7 0.00073 0.00035 -0.00261
V8 -0.00195 0.00000 -0.00179
V9 -0.00353 -0.01352 -0.00246
V10 -0.00248 0.00310 -0.00486
V11 0.00135 -0.00130 -0.00001
V12 -0.00133 0.00005 -0.00135
Rb1 0.00090 -0.00049 0.00229
Rb2 0.00071 -0.00157 -0.00220
Rb3 -0.00033 0.00111 -0.00236
Rb4 0.00219 0.00217 -0.00122
Tl1 0.00483 -0.00163 0.00176
Tl2 -0.00040 0.00270 -0.00103
Tl3 -0.00210 0.00045 0.00182
Tl4 0.00388 -0.00389 -0.00006

V5 moved by 0.00156 0.00348 0.01451
Cl1 -0.00139 0.00146 -0.00116
Cl2 -0.00024 0.00097 -0.00092
Cl3 -0.00052 -0.00010 -0.00003
Cl4 -0.00048 0.00090 0.00184
Cl5 0.00138 -0.00107 -0.00125
Cl6 -0.00094 0.00149 0.00008
Cl7 -0.00370 0.01720 0.01616
Cl8 -0.00340 0.00113 0.00015
Cl9 0.00130 0.00023 0.00045
Cl10 -0.00128 -0.00059 -0.00267
Cl11 0.00087 0.00255 -0.00257
Cl12 -0.00009 0.00253 0.00452
Cl13 -0.00039 -0.00046 -0.00071
Cl14 0.00096 -0.00022 0.00014
Cl15 -0.00471 0.00141 0.01059
Cl16 -0.00054 -0.00108 0.00148
Cl17 0.00097 0.00028 -0.00076
Cl18 -0.00200 0.00008 -0.00029
Cl19 -0.00206 0.00191 0.01149
Cl20 -0.00206 -0.00051 0.00082
Cl21 0.00028 -0.00076 -0.00088
Cl22 -0.00147 0.00124 -0.00080
Cl23 0.00051 -0.00138 -0.00212
Cl24 0.01768 -0.00699 0.05383
Cl25 0.00060 -0.00006 0.00050
Cl26 -0.00099 -0.00013 -0.00090
Cl27 -0.00566 0.01454 0.01452
Cl28 0.01049 -0.00247 0.03865
Cl29 0.00237 -0.00078 -0.00119
Cl30 -0.00241 0.00224 -0.00006
Cl31 0.00011 -0.00221 0.00214
Cl32 -0.00182 0.00193 -0.00016
Cl33 0.00092 -0.00016 -0.00019
Cl34 -0.00044 0.00060 -0.00188
Cl35 -0.00092 -0.00126 -0.00340
Cl36 -0.00277 -0.00044 0.00307
K1 0.00009 -0.00046 0.00022
K2 0.00150 -0.00060 0.00204
K3 0.00109 -0.00042 0.00104
K4 0.00010 -0.00061 0.00016
V1 0.00462 0.00251 -0.00636
V2 0.00114 -0.00644 -0.00568
V3 0.00126 -0.00139 0.00286
V4 -0.00071 -0.00048 0.00220
V5 -0.02423 -0.02702 -0.13515
V6 -0.00092 0.00045 0.00172
V7 0.00110 -0.00003 -0.00163
V8 -0.00243 0.00033 0.00064
V9 0.00542 0.00182 -0.00591
V10 0.00805 0.00252 -0.00218
V11 0.00130 -0.00085 0.00165
V12 -0.00143 0.00008 -0.00004
Rb1 -0.00006 -0.00139 -0.00142
Rb2 0.00050 0.00097 0.00032
Rb3 -0.00074 0.00280 0.00276
Rb4 -0.00185 0.00030 0.00197
Tl1 0.00078 -0.00385 0.00162
Tl2 0.00775 0.00095 -0.00098
Tl3 -0.00241 0.00044 0.00254
Tl4 0.00195 -0.00164 -0.00085

V5 moved by -0.00156 -0.00348 -0.01451
Cl1 -0.00118 0.00032 0.00083
Cl2 -0.00043 0.00066 0.00048
Cl3 0.00022 0.00118 -0.00183
Cl4 -0.00118 0.00030 0.00001
Cl5 0.00193 -0.00145 0.00006
Cl6 -0.00084 0.00018 0.00217
Cl7 0.00700 -0.01827 -0.01282
Cl8 -0.00095 -0.00060 -0.00429
Cl9 0.00109 0.00040 0.00197
Cl10 -0.00187 -0.00009 -0.00214
Cl11 0.00187 -0.00002 -0.00159
Cl12 -0.00063 0.00162 0.00100
Cl13 0.00028 0.00000 0.00123
Cl14 0.00086 -0.00006 0.00165
Cl15 0.00111 0.00126 -0.01026
Cl16 0.00113 0.00094 0.00053
Cl17 0.00079 0.00012 0.00119
Cl18 -0.00144 0.00015 0.00179
Cl19 0.00448 -0.00030 -0.01026
Cl20 -0.00305 0.00142 -0.00172
Cl21 -0.00037 0.00051 0.00295
Cl22 -0.00260 0.00077 -0.00115
Cl23 0.00005 -0.00056 -0.00163
Cl24 -0.02420 0.00702 -0.05361
Cl25 0.00036 0.00025 0.00133
Cl26 -0.00126 0.00025 0.00092
Cl27 0.00091 -0.01529 -0.01506
Cl28 -0.01118 0.00199 -0.03520
Cl29 0.00262 -0.00051 0.00030
Cl30 -0.00195 0.00252 0.00155
Cl31 0.00108 -0.00079 0.00044
Cl32 -0.00192 0.00199 -0.00301
Cl33 -0.00011 -0.00097 0.00285
Cl34 -0.00160 0.00175 0.00012
Cl35 0.00142 -0.00103 -0.00181
Cl36 -0.00105 0.00154 0.00169
K1 -0.00018 0.00027 -0.00012
K2 0.00083 -0.00011 -0.00323
K3 0.00086 -0.00114 -0.00108
K4 0.00009 -0.00062 -0.00022
V1 -0.00247 -0.00238 0.00116
V2 0.00044 0.00677 0.00656
V3 0.00126 -0.00070 0.00100
V4 -0.00048 -0.00012 -0.00069
V5 0.02836 0.02377 0.13554
V6 -0.00178 -0.00057 0.00366
V7 0.00057 0.00065 -0.00415
V8 -0.00185 -0.00058 -0.00350
V9 -0.00139 -0.00279 0.00133
V10 -0.00564 -0.00344 0.00445
V11 0.00130 -0.00195 -0.00117
V12 -0.00107 0.00012 -0.00296
Rb1 -0.00125 0.00237 0.00262
Rb2 0.00052 -0.00100 -0.00177
Rb3 0.00032 -0.00161 -0.00329
Rb4 0.00434 -0.00118 -0.00400
Tl1 0.00803 -0.00020 -0.00386
Tl2 -0.00133 -0.00087 0.00332
Tl3 -0.00188 0.00122 0.00011
Tl4 0.00300 -0.00309 0.00156

V6 moved by 0.01500 0.00007 0.00000
Cl1 -0.00139 0.00090 -0.00008
Cl2 -0.00042 0.00088 -0.00018
Cl3 0.01066 -0.00044 0.01054
Cl4 0.01077 -0.00733 -0.00197
Cl5 0.00157 -0.00132 -0.00080
Cl6 -0.00076 0.00088 0.00093
Cl7 -0.00090 -0.00085 0.00181
Cl8 -0.00229 -0.00104 -0.00220
Cl9 0.00088 0.00077 0.00229
Cl10 -0.00102 -0.00036 -0.00247
Cl11 0.00139 0.00021 -0.00306
Cl12 -0.00155 0.00250 0.00153
Cl13 -0.00016 -0.00021 0.00029
Cl14 0.00068 -0.00013 0.00071
Cl15 -0.00205 0.00002 -0.00071
Cl16 0.02871 0.00842 -0.00870
Cl17 0.00092 0.00013 -0.00011
Cl18 -0.00179 0.00008 0.00077
Cl19 0.00098 0.00130 0.00079
Cl20 0.03364 0.01279 -0.01049
Cl21 -0.00091 -0.00008 0.00189
Cl22 -0.00162 0.00068 -0.00132
Cl23 0.01856 -0.00581 0.01848
Cl24 -0.00268 -0.00036 0.00178
Cl25 0.00039 0.00022 0.00111
Cl26 -0.00134 0.00032 -0.00024
Cl27 -0.00130 -0.00047 -0.00012
Cl28 -0.00098 -0.00110 0.00021
Cl29 0.00256 -0.00062 -0.00041
Cl30 -0.00227 0.00237 0.00072
Cl31 -0.00170 -0.00019 0.00117
Cl32 0.01018 -0.00718 -0.00556
Cl33 0.00057 -0.00077 0.00164
Cl34 -0.00059 0.00069 -0.00066
Cl35 0.00137 -0.00173 -0.00207
Cl36 -0.00333 0.00125 0.00176
K1 0.00054 -0.00036 -0.00012
K2 0.00108 0.00012 -0.00072
K3 -0.00068 -0.00081 -0.00157
K4 0.00028 -0.00071 0.00114
V1 0.00864 0.00083 0.00356
V2 -0.00269 0.00776 0.00248
V3 0.00130 -0.00102 0.00198
V4 -0.00017 -0.00034 0.00031
V5 0.00234 -0.00110 0.00005
V6 -0.12077 -0.00511 -0.00870
V7 0.00082 0.00038 -0.00252
V8 -0.00163 -0.00036 -0.00172
V9 0.00282 -0.00513 -0.00104
V10 -0.00239 0.00719 0.00318
V11 0.00126 -0.00149 0.00036
V12 -0.00109 -0.00012 -0.00155
Rb1 -0.00033 -0.00065 -0.00221
Rb2 0.00526 -0.00083 0.00052
Rb3 -0.00033 0.00052 -0.00020
Rb4 0.00250 -0.00218 -0.00061
Tl1 0.00437 -0.00171 -0.00058
Tl2 0.00350 -0.00029 0.00068
Tl3 -0.00403 0.00255 0.00174
Tl4 0.00462 -0.00156 -0.00177

V6 moved by -0.01500 -0.00007 0.00000
Cl1 -0.00118 0.00088 -0.00024
Cl2 -0.00026 0.00075 -0.00026
Cl3 -0.01107 0.00161 -0.01283
Cl4 -0.01244 0.00866 0.00384
Cl5 0.00173 -0.00120 -0.00039
Cl6 -0.00103 0.00079 0.00132
Cl7 0.00439 -0.00102 0.00137
Cl8 -0.00205 0.00157 -0.00194
Cl9 0.00151 -0.00014 0.00012
Cl10 -0.00213 -0.00033 -0.00233
Cl11 0.00135 0.00231 -0.00111
Cl12 0.00083 0.00165 0.00400
Cl13 0.00005 -0.00024 0.00022
Cl14 0.00114 -0.00014 0.00107
Cl15 -0.00142 0.00272 0.00096
Cl16 -0.03046 -0.00982 0.01141
Cl17 0.00084 0.00028 0.00053
Cl18 -0.00165 0.00015 0.00072
Cl19 0.00130 0.00023 0.00050
Cl20 -0.03645 -0.01043 0.00858
Cl21 0.00083 -0.00017 0.00020
Cl22 -0.00244 0.00132 -0.00063
Cl23 -0.01802 0.00377 -0.02174
Cl24 -0.00204 -0.00053 0.00202
Cl25 0.00056 -0.00002 0.00072
Cl26 -0.00091 -0.00020 0.00026
Cl27 -0.00362 0.00028 -0.00036
Cl28 -0.00101 0.00125 0.00069
Cl29 0.00243 -0.00067 -0.00048
Cl30 -0.00208 0.00238 0.00078
Cl31 0.00290 -0.00283 0.00142
Cl32 -0.01401 0.01109 0.00234
Cl33 0.00024 -0.00036 0.00102
Cl34 -0.00144 0.00166 -0.00110
Cl35 -0.00089 -0.00055 -0.00314
Cl36 -0.00049 -0.00017 0.00300
K1 -0.00062 0.00018 0.00023
K2 0.00125 -0.00083 -0.00046
K3 0.00263 -0.00076 0.00155
K4 -0.00009 -0.00052 -0.00118
V1 -0.00650 -0.00070 -0.00878
V2 0.00427 -0.00743 -0.00161
V3 0.00121 -0.00107 0.00188
V4 -0.00102 -0.00026 0.00121
V5 0.00121 -0.00156 -0.00061
V6 0.11835 0.00471 0.01432
V7 0.00084 0.00024 -0.00327
V8 -0.00265 0.00011 -0.00114
V9 0.00120 0.00415 -0.00355
V10 0.00478 -0.00810 -0.00088
V11 0.00134 -0.00132 0.00013
V12 -0.00141 0.00032 -0.00145
Rb1 -0.00098 0.00161 0.00338
Rb2 -0.00422 0.00080 -0.00195
Rb3 -0.00009 0.00067 -0.00032
Rb4 0.00003 0.00127 -0.00144
Tl1 0.00444 -0.00235 -0.00164
Tl2 0.00294 0.00037 0.00166
Tl3 -0.00026 -0.00089 0.00089
Tl4 0.00033 -0.00316 0.00249

V6 moved by 0.00596 0.01376 0.00000
Cl1 -0.00129 0.00100 -0.00021
Cl2 -0.00035 0.00074 -0.00022
Cl3 0.00315 0.00843 -0.00089
Cl4 -0.00401 0.02671 0.00926
Cl5 0.00149 -0.00128 -0.00085
Cl6 -0.00075 0.00093 0.00089
Cl7 0.00100 -0.00050 0.00103
Cl8 -0.00347 -0.00299 -0.00208
Cl9 0.00138 0.00100 0.00104
Cl10 -0.00147 -0.00017 -0.00206
Cl11 0.00031 0.00040 -0.00397
Cl12 -0.00058 0.00285 0.00200
Cl13 -0.00006 -0.00026 0.00003
Cl14 0.00102 0.00016 0.00092
Cl15 -0.00325 0.00036 -0.00118
Cl16 0.01939 0.01482 -0.00736
Cl17 0.00088 0.00052 -0.00009
Cl18 -0.00172 0.00024 0.00078
Cl19 0.00202 -0.00206 0.00095
Cl20 0.02334 0.01880 -0.00782
Cl21 -0.00063 -0.00012 0.00204
Cl22 -0.00201 0.00117 -0.00134
Cl23 0.00339 0.00720 -0.00225
Cl24 -0.00214 -0.00075 0.00172
Cl25 0.00044 0.00007 0.00122
Cl26 -0.00121 0.00007 0.00006
Cl27 -0.00211 -0.00212 0.00086
Cl28 -0.00202 -0.00262 0.00045
Cl29 0.00253 -0.00083 -0.00022
Cl30 -0.00225 0.00213 0.00083
Cl31 0.00027 0.00033 0.00160
Cl32 -0.00575 0.03123 0.00502
Cl33 0.00065 -0.00119 0.00059
Cl34 -0.00131 0.00040 -0.00088
Cl35 0.00050 -0.00296 -0.00079
Cl36 -0.00185 -0.00003 0.00318
K1 -0.00110 0.00108 0.00042
K2 0.00146 0.00051 -0.00067
K3 0.00055 -0.00113 -0.00215
K4 0.00010 -0.00071 -0.00001
V1 0.00485 -0.00355 0.00374
V2 0.00638 0.01304 0.00050
V3 0.00136 -0.00102 0.00173
V4 -0.00067 -0.00040 0.00095
V5 0.00216 0.00120 -0.00026
V6 -0.05286 -0.11973 0.00332
V7 0.00084 0.00014 -0.00255
V8 -0.00195 -0.00026 -0.00192
V9 -0.00195 0.00109 -0.00838
V10 0.00657 0.01234 0.00108
V11 0.00135 -0.00133 0.00012
V12 -0.00135 0.00026 -0.00132
Rb1 -0.00144 -0.00198 0.00075
Rb2 0.00320 -0.00207 0.00045
Rb3 -0.00030 0.00084 -0.00059
Rb4 -0.00025 0.00046 -0.00264
Tl1 0.00445 -0.00208 -0.00053
Tl2 0.00300 0.00255 0.00349
Tl3 -0.00198 0.00009 0.00428
Tl4 0.00404 -0.00101 -0.00212

V6 moved by -0.00596 -0.01376 0.00000
Cl1 -0.00128 0.00077 -0.00011
Cl2 -0.00033 0.00089 -0.00022
Cl3 -0.00336 -0.00740 -0.00077
Cl4 0.00179 -0.02374 -0.00693
Cl5 0.00181 -0.00124 -0.00034
Cl6 -0.00104 0.00074 0.00135
Cl7 0.00250 -0.00138 0.00215
Cl8 -0.00087 0.00352 -0.00206
Cl9 0.00100 -0.00036 0.00137
Cl10 -0.00168 -0.00050 -0.00274
Cl11 0.00243 0.00212 -0.00021
Cl12 -0.00014 0.00130 0.00353
Cl13 -0.00005 -0.00019 0.00049
Cl14 0.00081 -0.00043 0.00086
Cl15 -0.00021 0.00237 0.00142
Cl16 -0.02045 -0.01574 0.00984
Cl17 0.00087 -0.00012 0.00052
Cl18 -0.00171 -0.00001 0.00071
Cl19 0.00026 0.00359 0.00034
Cl20 -0.02656 -0.01693 0.00615
Cl21 0.00055 -0.00014 0.00004
Cl22 -0.00206 0.00084 -0.00061
Cl23 -0.00298 -0.00908 -0.00187
Cl24 -0.00257 -0.00014 0.00207
Cl25 0.00051 0.00012 0.00061
Cl26 -0.00104 0.00005 -0.00004
Cl27 -0.00280 0.00192 -0.00134
Cl28 0.00002 0.00276 0.00046
Cl29 0.00247 -0.00046 -0.00067
Cl30 -0.00210 0.00263 0.00067
Cl31 0.00093 -0.00333 0.00099
Cl32 0.00259 -0.02936 -0.00897
Cl33 0.00015 0.00007 0.00207
Cl34 -0.00073 0.00195 -0.00088
Cl35 -0.00001 0.00068 -0.00443
Cl36 -0.00196 0.00112 0.00159
K1 0.00102 -0.00127 -0.00031
K2 0.00087 -0.00122 -0.00051
K3 0.00140 -0.00043 0.00212
K4 0.00009 -0.00052 -0.00003
V1 -0.00268 0.00371 -0.00894
V2 -0.00471 -0.01253 0.00037
V3 0.00116 -0.00106 0.00213
V4 -0.00053 -0.00020 0.00056
V5 0.00139 -0.00384 -0.00029
V6 0.04998 0.11968 0.00277
V7 0.00083 0.00047 -0.00323
V8 -0.00233 0.00001 -0.00094
V9 0.00594 -0.00208 0.00378
V10 -0.00425 -0.01345 0.00119
V11 0.00125 -0.00148 0.00036
V12 -0.00115 -0.00006 -0.00167
Rb1 0.00013 0.00295 0.00044
Rb2 -0.00218 0.00203 -0.00189
Rb3 -0.00012 0.00036 0.00008
Rb4 0.00279 -0.00137 0.00058
Tl1 0.00436 -0.00198 -0.00169
Tl2 0.00343 -0.00247 -0.00115
Tl3 -0.00232 0.00157 -0.00162
Tl4 0.00091 -0.00372 0.00284

V6 moved by 0.00156 0.00348 0.01451
Cl1 -0.00120 0.00074 -0.00112
Cl2 -0.00016 0.00065 -0.00072
Cl3 0.00904 -0.00108 0.03317
Cl4 -0.00410 0.01571 0.01532
Cl5 0.00099 -0.00164 -0.00186
Cl6 -0.00071 0.00078 -0.00005
Cl7 0.00180 -0.00118 0.00285
Cl8 -0.00279 -0.00034 -0.00132
Cl9 0.00210 -0.00005 0.00037
Cl10 -0.00095 -0.00015 -0.00403
Cl11 0.00054 0.00021 -0.00107
Cl12 -0.00150 0.00180 0.00170
Cl13 0.00000 -0.00028 -0.00061
Cl14 0.00056 -0.00033 -0.00021
Cl15 -0.00254 0.00037 0.00038
Cl16 -0.00241 -0.00005 0.01128
Cl17 0.00074 0.00035 -0.00118
Cl18 -0.00194 0.00018 -0.00003
Cl19 0.00175 -0.00010 0.00185
Cl20 -0.00618 0.00148 0.01026
Cl21 -0.00031 0.00011 0.00113
Cl22 -0.00189 0.00042 -0.00279
Cl23 0.02228 -0.00961 0.05496
Cl24 -0.00207 -0.00070 0.00161
Cl25 0.00060 0.00020 0.00018
Cl26 -0.00128 0.00062 -0.00103
Cl27 -0.00209 0.00022 0.00076
Cl28 -0.00136 -0.00056 0.00137
Cl29 0.00247 -0.00033 -0.00105
Cl30 -0.00243 0.00251 0.00014
Cl31 -0.00019 -0.00049 0.00299
Cl32 -0.00704 0.01879 0.01253
Cl33 0.00105 -0.00141 0.00125
Cl34 -0.00104 0.00107 -0.00180
Cl35 0.00062 -0.00053 -0.00080
Cl36 -0.00276 0.00170 0.00193
K1 -0.00052 0.00031 -0.00089
K2 0.00131 0.00003 -0.00047
K3 -0.00132 -0.00219 0.00193
K4 0.00045 -0.00073 0.00271
V1 0.00794 0.00325 -0.00568
V2 0.00415 0.00232 -0.00331
V3 0.00115 -0.00083 0.00350
V4 -0.00060 0.00008 0.00225
V5 0.00209 -0.00082 -0.00123
V6 -0.02627 -0.02483 -0.13295
V7 0.00063 0.00057 -0.00073
V8 -0.00167 -0.00045 -0.00030
V9 0.00219 -0.00718 -0.00835
V10 0.00469 0.00196 -0.00263
V11 0.00111 -0.00164 0.00179
V12 -0.00134 -0.00014 -0.00045
Rb1 -0.00367 0.00123 0.00360
Rb2 0.00322 0.00030 -0.00229
Rb3 -0.00031 0.00033 0.00060
Rb4 0.00197 -0.00246 -0.00323
Tl1 0.00444 -0.00153 0.00059
Tl2 0.00333 0.00103 0.00254
Tl3 -0.00347 0.00508 0.00594
Tl4 0.00293 -0.00278 0.00063

V6 moved by -0.00156 -0.00348 -0.01451
Cl1 -0.00138 0.00105 0.00079
Cl2 -0.00051 0.00099 0.00027
Cl3 -0.01058 0.00275 -0.03751
Cl4 0.00228 -0.01397 -0.01342
Cl5 0.00230 -0.00088 0.00064
Cl6 -0.00108 0.00090 0.00230
Cl7 0.00170 -0.00070 0.00032
Cl8 -0.00154 0.00087 -0.00282
Cl9 0.00030 0.00068 0.00204
Cl10 -0.00220 -0.00055 -0.00077
Cl11 0.00220 0.00230 -0.00309
Cl12 0.00079 0.00234 0.00382
Cl13 -0.00010 -0.00018 0.00113
Cl14 0.00126 0.00005 0.00199
Cl15 -0.00091 0.00237 -0.00013
Cl16 0.00315 -0.00002 -0.00935
Cl17 0.00103 0.00005 0.00160
Cl18 -0.00150 0.00005 0.00153
Cl19 0.00053 0.00163 -0.00055
Cl20 0.00091 -0.00067 -0.01109
Cl21 0.00023 -0.00036 0.00095
Cl22 -0.00219 0.00160 0.00084
Cl23 -0.01997 0.00672 -0.05498
Cl24 -0.00264 -0.00019 0.00218
Cl25 0.00035 0.00000 0.00166
Cl26 -0.00097 -0.00051 0.00104
Cl27 -0.00283 -0.00042 -0.00124
Cl28 -0.00064 0.00070 -0.00047
Cl29 0.00252 -0.00095 0.00017
Cl30 -0.00192 0.00224 0.00137
Cl31 0.00139 -0.00251 -0.00043
Cl32 0.00350 -0.01568 -0.01590
Cl33 -0.00023 0.00027 0.00141
Cl34 -0.00099 0.00129 0.00004
Cl35 -0.00013 -0.00175 -0.00441
Cl36 -0.00105 -0.00063 0.00283
K1 0.00044 -0.00049 0.00099
K2 0.00102 -0.00073 -0.00071
K3 0.00326 0.00062 -0.00195
K4 -0.00026 -0.00051 -0.00276
V1 -0.00579 -0.00310 0.00048
V2 -0.00260 -0.00200 0.00418
V3 0.00137 -0.00126 0.00036
V4 -0.00059 -0.00068 -0.00073
V5 0.00147 -0.00182 0.00068
V6 0.02299 0.02537 0.13719
V7 0.00103 0.00005 -0.00506
V8 -0.00260 0.00020 -0.00256
V9 0.00181 0.00621 0.00375
V10 -0.00228 -0.00287 0.00491
V11 0.00150 -0.00116 -0.00131
V12 -0.00116 0.00034 -0.00254
Rb1 0.00240 -0.00028 -0.00244
Rb2 -0.00218 -0.00034 0.00083
Rb3 -0.00011 0.00086 -0.00111
Rb4 0.00057 0.00155 0.00117
Tl1 0.00436 -0.00253 -0.00281
Tl2 0.00311 -0.00095 -0.00019
Tl3 -0.00082 -0.00340 -0.00325
Tl4 0.00202 -0.00194 0.00010

V7 moved by 0.01500 0.00007 0.00000
Cl1 0.02819 0.00997 0.00992
Cl2 -0.00065 -0.00056 0.00054
Cl3 -0.00032 0.00083 -0.00061
Cl4 -0.00091 0.00065 0.00069
Cl5 0.01346 -0.01064 0.00311
Cl6 -0.00338 0.00088 0.00073
Cl7 0.00168 -0.00086 0.00168
Cl8 -0.00227 0.00014 -0.00195
Cl9 -0.00035 0.00057 0.00235
Cl10 -0.00048 -0.00088 -0.00296
Cl11 0.00222 0.00108 -0.00202
Cl12 -0.00113 0.00245 0.00237
Cl13 0.01125 -0.00740 0.00305
Cl14 0.01240 -0.00147 -0.01246
Cl15 -0.00197 0.00133 0.00041
Cl16 0.00018 -0.00002 0.00110
Cl17 0.03407 0.01238 0.00991
Cl18 -0.00423 0.00122 0.00059
Cl19 0.00128 0.00078 0.00079
Cl20 -0.00245 0.00044 -0.00042
Cl21 -0.00071 0.00055 0.00168
Cl22 0.01573 -0.00374 -0.02079
Cl23 0.00089 -0.00114 -0.00201
Cl24 -0.00326 -0.00027 0.00140
Cl25 0.00049 -0.00105 0.00112
Cl26 0.00011 -0.00024 -0.00008
Cl27 -0.00249 -0.00006 -0.00026
Cl28 -0.00105 0.00008 0.00051
Cl29 0.00239 -0.00203 -0.00025
Cl30 -0.00232 0.00296 0.00061
Cl31 0.00045 -0.00155 0.00144
Cl32 -0.00183 0.00196 -0.00142
Cl33 -0.00017 -0.00004 0.00147
Cl34 -0.00098 0.00031 0.00002
Cl35 0.00034 -0.00132 -0.00253
Cl36 -0.00181 0.00037 0.00203
K1 0.00005 0.00010 -0.00032
K2 0.00125 -0.00071 -0.00032
K3 0.00238 -0.00020 0.00130
K4 0.00120 -0.00236 -0.00033
V1 0.00150 -0.00014 -0.00261
V2 0.00072 0.00016 0.00032
V3 -0.00225 0.00665 -0.00019
V4 0.00734 0.00054 -0.00506
V5 0.00210 -0.00135 -0.00003
V6 -0.00136 -0.00005 0.00249
V7 -0.11804 -0.00460 0.01057
V8 -0.00113 -0.00492 -0.00249
V9 0.00218 -0.00068 -0.00220
V10 0.00126 -0.00043 0.00084
V11 -0.00231 0.00583 -0.00200
V12 -0.00064 0.00026 -0.00186
Rb1 -0.00213 0.00052 0.00219
Rb2 0.00060 -0.00006 -0.00194
Rb3 0.00047 0.00038 -0.00002
Rb4 0.00106 -0.00059 -0.00119
Tl1 0.01094 -0.00300 -0.00316
Tl2 0.00160 0.00155 0.00094
Tl3 -0.00149 -0.00079 0.00479
Tl4 0.00235 -0.00179 0.00050

V7 moved by -0.01500 -0.00007 0.00000
Cl1 -0.02850 -0.00698 -0.00956
Cl2 -0.00002 0.00220 -0.00099
Cl3 0.00003 0.00024 -0.00125
Cl4 -0.00075 0.00054 0.00115
Cl5 -0.01007 0.00814 -0.00436
Cl6 0.00160 0.00079 0.00152
Cl7 0.00182 -0.00102 0.00150
Cl8 -0.00207 0.00038 -0.00219
Cl9 0.00276 0.00007 0.00008
Cl10 -0.00267 0.00019 -0.00185
Cl11 0.00052 0.00145 -0.00214
Cl12 0.00043 0.00168 0.00315
Cl13 -0.01133 0.00679 -0.00250
Cl14 -0.01044 0.00106 0.01372
Cl15 -0.00149 0.00140 -0.00016
Cl16 0.00041 -0.00011 0.00091
Cl17 -0.03452 -0.01344 -0.01045
Cl18 0.00077 -0.00097 0.00092
Cl19 0.00099 0.00075 0.00051
Cl20 -0.00264 0.00046 -0.00048
Cl21 0.00064 -0.00080 0.00040
Cl22 -0.01982 0.00587 0.01945
Cl23 -0.00033 -0.00080 -0.00174
Cl24 -0.00145 -0.00061 0.00238
Cl25 0.00045 0.00124 0.00072
Cl26 -0.00237 0.00035 0.00009
Cl27 -0.00243 -0.00013 -0.00021
Cl28 -0.00095 0.00007 0.00038
Cl29 0.00260 0.00075 -0.00062
Cl30 -0.00203 0.00179 0.00089
Cl31 0.00073 -0.00145 0.00112
Cl32 -0.00191 0.00196 -0.00175
Cl33 0.00098 -0.00109 0.00119
Cl34 -0.00104 0.00205 -0.00178
Cl35 0.00014 -0.00097 -0.00268
Cl36 -0.00200 0.00071 0.00273
K1 -0.00014 -0.00029 0.00043
K2 0.00108 0.00000 -0.00086
K3 -0.00043 -0.00136 -0.00134
K4 -0.00101 0.00114 0.00029
V1 0.00066 0.00028 -0.00259
V2 0.00086 0.00018 0.00057
V3 0.00477 -0.00875 0.00407
V4 -0.00851 -0.00114 0.00656
V5 0.00146 -0.00130 -0.00052
V6 -0.00134 -0.00007 0.00290
V7 0.11941 0.00557 -0.01618
V8 -0.00316 0.00467 -0.00037
V9 0.00183 -0.00030 -0.00240
V10 0.00113 -0.00049 0.00143
V11 0.00491 -0.00862 0.00247
V12 -0.00186 -0.00005 -0.00114
Rb1 0.00082 0.00045 -0.00098
Rb2 0.00042 0.00002 0.00050
Rb3 -0.00090 0.00081 -0.00049
Rb4 0.00147 -0.00032 -0.00087
Tl1 -0.00217 -0.00105 0.00097
Tl2 0.00484 -0.00147 0.00139
Tl3 -0.00280 0.00247 -0.00216
Tl4 0.00261 -0.00294 0.00021

V7 moved by 0.00596 0.01376 0.00000
Cl1 0.01860 0.01600 0.00842
Cl2 -0.00191 -0.00017 0.00092
Cl3 -0.00017 0.00065 -0.00093
Cl4 -0.00079 0.00061 0.00106
Cl5 -0.00230 0.03014 -0.00787
Cl6 -0.00161 0.00133 0.00152
Cl7 0.00175 -0.00081 0.00151
Cl8 -0.00237 0.00001 -0.00187
Cl9 0.00135 0.00106 0.00191
Cl10 -0.00153 -0.00219 -0.00445
Cl11 0.00174 0.00146 -0.00171
Cl12 -0.00093 0.00246 0.00226
Cl13 -0.00224 0.02189 -0.00717
Cl14 0.00410 0.00775 0.00097
Cl15 -0.00164 0.00157 0.00012
Cl16 0.00025 -0.00001 0.00089
Cl17 0.02460 0.01853 0.00756
Cl18 -0.00216 0.00186 0.00061
Cl19 0.00129 0.00069 0.00083
Cl20 -0.00254 0.00041 -0.00051
Cl21 0.00022 -0.00017 0.00024
Cl22 0.00137 0.00888 -0.00144
Cl23 0.00014 -0.00036 -0.00201
Cl24 -0.00237 -0.00001 0.00213
Cl25 -0.00056 -0.00251 0.00088
Cl26 -0.00072 -0.00190 -0.00103
Cl27 -0.00242 -0.00023 -0.00017
Cl28 -0.00098 -0.00001 0.00055
Cl29 0.00116 -0.00401 -0.00044
Cl30 -0.00120 -0.00051 0.00047
Cl31 0.00053 -0.00159 0.00134
Cl32 -0.00186 0.00228 -0.00143
Cl33 0.00026 -0.00057 0.00154
Cl34 -0.00218 0.00066 0.00102
Cl35 0.00015 -0.00148 -0.00254
Cl36 -0.00184 -0.00005 0.00308
K1 0.00004 -0.00003 -0.00041
K2 0.00092 0.00118 -0.00215
K3 0.00194 -0.00011 0.00156
K4 -0.00146 0.00013 0.00170
V1 0.00122 -0.00012 -0.00222
V2 0.00072 0.00036 0.00014
V3 0.00675 0.01180 0.00214
V4 0.00329 -0.00388 -0.00525
V5 0.00168 -0.00128 -0.00049
V6 -0.00128 -0.00025 0.00289
V7 -0.05030 -0.11617 -0.00292
V8 -0.00601 0.00147 0.00449
V9 0.00181 -0.00033 -0.00260
V10 0.00128 -0.00046 0.00100
V11 0.00671 0.01119 0.00003
V12 -0.00083 0.00253 -0.00159
Rb1 -0.00094 0.00022 0.00276
Rb2 0.00052 -0.00013 -0.00071
Rb3 -0.00138 0.00172 -0.00060
Rb4 0.00121 -0.00032 -0.00076
Tl1 0.00783 -0.00465 -0.00313
Tl2 0.00343 -0.00045 -0.00160
Tl3 -0.00333 -0.00276 0.00093
Tl4 0.00302 -0.00129 0.00046

V7 moved by -0.00596 -0.01376 0.00000
Cl1 -0.01956 -0.01348 -0.00826
Cl2 0.00122 0.00179 -0.00135
Cl3 -0.00013 0.00044 -0.00093
Cl4 -0.00087 0.00060 0.00079
Cl5 0.00504 -0.03062 0.00593
Cl6 -0.00016 0.00035 0.00072
Cl7 0.00176 -0.00108 0.00167
Cl8 -0.00197 0.00052 -0.00228
Cl9 0.00104 -0.00041 0.00050
Cl10 -0.00162 0.00151 -0.00037
Cl11 0.00101 0.00107 -0.00245
Cl12 0.00021 0.00170 0.00327
Cl13 0.00267 -0.02396 0.00815
Cl14 -0.00239 -0.00798 0.00102
Cl15 -0.00184 0.00116 0.00012
Cl16 0.00035 -0.00013 0.00112
Cl17 -0.02475 -0.01913 -0.00792
Cl18 -0.00128 -0.00163 0.00088
Cl19 0.00099 0.00084 0.00046
Cl20 -0.00256 0.00050 -0.00040
Cl21 -0.00031 -0.00009 0.00185
Cl22 -0.00528 -0.00694 -0.00084
Cl23 0.00042 -0.00159 -0.00174
Cl24 -0.00235 -0.00088 0.00165
Cl25 0.00152 0.00271 0.00094
Cl26 -0.00154 0.00203 0.00105
Cl27 -0.00249 0.00003 -0.00032
Cl28 -0.00102 0.00015 0.00036
Cl29 0.00384 0.00271 -0.00045
Cl30 -0.00315 0.00527 0.00103
Cl31 0.00067 -0.00141 0.00125
Cl32 -0.00189 0.00164 -0.00176
Cl33 0.00055 -0.00056 0.00112
Cl34 0.00015 0.00170 -0.00279
Cl35 0.00035 -0.00081 -0.00267
Cl36 -0.00198 0.00113 0.00169
K1 -0.00013 -0.00016 0.00052
K2 0.00141 -0.00188 0.00098
K3 0.00001 -0.00146 -0.00159
K4 0.00164 -0.00137 -0.00175
V1 0.00095 0.00027 -0.00298
V2 0.00086 -0.00002 0.00074
V3 -0.00416 -0.01370 0.00170
V4 -0.00448 0.00326 0.00677
V5 0.00188 -0.00136 -0.00007
V6 -0.00141 0.00013 0.00249
V7 0.05222 0.11664 -0.00215
V8 0.00174 -0.00170 -0.00735
V9 0.00219 -0.00065 -0.00200
V10 0.00112 -0.00046 0.00127
V11 -0.00419 -0.01417 0.00044
V12 -0.00167 -0.00233 -0.00140
Rb1 -0.00037 0.00075 -0.00156
Rb2 0.00050 0.00010 -0.00073
Rb3 0.00096 -0.00052 0.00008
Rb4 0.00133 -0.00058 -0.00130
Tl1 0.00098 0.00060 0.00091
Tl2 0.00302 0.00053 0.00393
Tl3 -0.00095 0.00442 0.00171
Tl4 0.00194 -0.00344 0.00025

V7 moved by 0.00156 0.00348 0.01451
Cl1 0.01180 0.00853 0.01471
Cl2 -0.00035 0.00127 0.00087
Cl3 -0.00009 0.00005 -0.00208
Cl4 -0.00103 0.00067 -0.00018
Cl5 0.00470 -0.00397 0.00988
Cl6 -0.00129 0.00099 0.00288
Cl7 0.00185 -0.00115 0.00076
Cl8 -0.00161 0.00060 -0.00306
Cl9 0.00185 0.00073 0.00088
Cl10 -0.00189 -0.00176 -0.00165
Cl11 0.00134 0.00191 -0.00365
Cl12 -0.00040 0.00207 0.00248
Cl13 0.00175 -0.00227 0.01055
Cl14 -0.00820 0.00608 0.03581
Cl15 -0.00129 0.00160 -0.00077
Cl16 0.00024 -0.00017 0.00017
Cl17 0.01716 0.00928 0.01473
Cl18 -0.00079 0.00029 0.00290
Cl19 0.00096 0.00095 -0.00021
Cl20 -0.00249 0.00023 -0.00131
Cl21 0.00073 -0.00129 0.00031
Cl22 -0.02047 0.01272 0.05257
Cl23 -0.00026 -0.00113 -0.00360
Cl24 -0.00285 0.00019 0.00086
Cl25 0.00026 -0.00059 0.00185
Cl26 -0.00130 -0.00118 0.00049
Cl27 -0.00260 0.00007 -0.00070
Cl28 -0.00106 0.00024 -0.00029
Cl29 0.00245 -0.00169 0.00029
Cl30 -0.00235 0.00198 0.00175
Cl31 0.00083 -0.00159 0.00059
Cl32 -0.00170 0.00173 -0.00263
Cl33 -0.00008 0.00012 0.00122
Cl34 -0.00095 0.00202 0.00085
Cl35 0.00013 -0.00117 -0.00343
Cl36 -0.00231 0.00098 0.00260
K1 -0.00010 -0.00048 0.00092
K2 0.00100 -0.00048 -0.00042
K3 0.00133 -0.00002 0.00098
K4 -0.00129 0.00184 -0.00131
V1 0.00075 0.00033 -0.00112
V2 0.00084 -0.00012 0.00197
V3 0.00059 0.00312 -0.00176
V4 -0.00516 -0.00513 -0.00587
V5 0.00183 -0.00164 0.00100
V6 -0.00097 0.00009 0.00482
V7 0.00084 -0.03509 -0.13499
V8 -0.00428 0.00695 -0.00455
V9 0.00209 -0.00035 -0.00133
V10 0.00120 -0.00053 0.00264
V11 0.00071 0.00269 -0.00364
V12 -0.00132 0.00090 -0.00266
Rb1 0.00120 0.00166 0.00359
Rb2 0.00022 0.00018 0.00199
Rb3 -0.00030 0.00053 -0.00129
Rb4 0.00141 -0.00011 0.00008
Tl1 0.00127 -0.00421 -0.00426
Tl2 0.00438 -0.00362 0.00383
Tl3 0.00050 -0.00159 0.00423
Tl4 0.00257 -0.00226 0.00067

V7 moved by -0.00156 -0.00348 -0.01451
Cl1 -0.01384 -0.00650 -0.01497
Cl2 -0.00033 0.00036 -0.00131
Cl3 -0.00021 0.00104 0.00022
Cl4 -0.00063 0.00053 0.00203
Cl5 -0.00136 0.00130 -0.01100
Cl6 -0.00050 0.00068 -0.00064
Cl7 0.00165 -0.00074 0.00242
Cl8 -0.00272 -0.00007 -0.00108
Cl9 0.00054 -0.00009 0.00154
Cl10 -0.00127 0.00106 -0.00315
Cl11 0.00140 0.00061 -0.00051
Cl12 -0.00031 0.00208 0.00305
Cl13 -0.00191 0.00194 -0.01011
Cl14 0.01137 -0.00689 -0.03646
Cl15 -0.00218 0.00113 0.00102
Cl16 0.00036 0.00004 0.00183
Cl17 -0.01619 -0.00932 -0.01448
Cl18 -0.00265 -0.00005 -0.00141
Cl19 0.00132 0.00058 0.00150
Cl20 -0.00262 0.00067 0.00040
Cl21 -0.00082 0.00104 0.00177
Cl22 0.01457 -0.01008 -0.05107
Cl23 0.00082 -0.00082 -0.00015
Cl24 -0.00187 -0.00108 0.00293
Cl25 0.00069 0.00078 -0.00002
Cl26 -0.00095 0.00131 -0.00048
Cl27 -0.00232 -0.00027 0.00022
Cl28 -0.00094 -0.00010 0.00119
Cl29 0.00255 0.00040 -0.00118
Cl30 -0.00201 0.00278 -0.00026
Cl31 0.00036 -0.00141 0.00199
Cl32 -0.00205 0.00219 -0.00055
Cl33 0.00089 -0.00125 0.00143
Cl34 -0.00109 0.00033 -0.00260
Cl35 0.00037 -0.00112 -0.00178
Cl36 -0.00151 0.00010 0.00217
K1 0.00001 0.00030 -0.00081
K2 0.00133 -0.00023 -0.00075
K3 0.00061 -0.00155 -0.00101
K4 0.00147 -0.00306 0.00126
V1 0.00141 -0.00018 -0.00408
V2 0.00074 0.00045 -0.00109
V3 0.00194 -0.00522 0.00560
V4 0.00397 0.00453 0.00740
V5 0.00173 -0.00100 -0.00156
V6 -0.00173 -0.00022 0.00056
V7 0.00159 0.03581 0.12828
V8 0.00002 -0.00721 0.00170
V9 0.00191 -0.00063 -0.00327
V10 0.00120 -0.00040 -0.00037
V11 0.00190 -0.00548 0.00412
V12 -0.00118 -0.00071 -0.00033
Rb1 -0.00250 -0.00068 -0.00237
Rb2 0.00080 -0.00021 -0.00343
Rb3 -0.00013 0.00067 0.00077
Rb4 0.00112 -0.00079 -0.00214
Tl1 0.00754 0.00016 0.00204
Tl2 0.00205 0.00369 -0.00148
Tl3 -0.00482 0.00327 -0.00160
Tl4 0.00239 -0.00246 0.00004

V8 moved by 0.01500 0.00007 0.00000
Cl1 -0.00012 0.00057 -0.00029
Cl2 -0.00031 -0.00034 0.00005
Cl3 -0.00025 0.00049 -0.00092
Cl4 -0.00091 0.00064 0.00090
Cl5 0.00148 -0.00075 -0.00076
Cl6 -0.00099 -0.00043 0.00132
Cl7 0.00184 -0.00088 0.00184
Cl8 -0.00244 0.00017 -0.00187
Cl9 0.00099 -0.00097 0.00215
Cl10 -0.00187 -0.00020 -0.00235
Cl11 0.00125 0.00137 -0.00226
Cl12 0.00000 0.00150 0.00255
Cl13 0.01117 -0.00149 -0.01145
Cl14 0.01229 -0.00737 0.00376
Cl15 -0.00193 0.00150 -0.00011
Cl16 -0.00010 -0.00010 0.00128
Cl17 -0.00150 0.00152 0.00024
Cl18 0.03522 0.01304 0.01074
Cl19 0.00136 0.00074 0.00074
Cl20 -0.00251 0.00047 -0.00042
Cl21 0.01999 -0.00513 -0.02114
Cl22 -0.00341 0.00150 -0.00037
Cl23 -0.00032 -0.00051 -0.00279
Cl24 -0.00176 -0.00046 0.00193
Cl25 0.00017 -0.00121 0.00172
Cl26 0.02727 0.00835 0.00968
Cl27 -0.00248 -0.00003 -0.00027
Cl28 -0.00121 0.00048 0.00084
Cl29 -0.00030 -0.00047 -0.00083
Cl30 0.00957 -0.00592 0.00451
Cl31 0.00056 -0.00165 0.00143
Cl32 -0.00198 0.00215 -0.00144
Cl33 0.00151 -0.00103 0.00084
Cl34 -0.00218 0.00162 0.00029
Cl35 -0.00068 -0.00104 -0.00331
Cl36 -0.00151 0.00028 0.00256
K1 -0.00017 0.00033 0.00014
K2 0.00237 -0.00235 -0.00099
K3 0.00573 -0.00132 -0.00136
K4 0.00024 -0.00078 0.00029
V1 0.00117 0.00019 -0.00278
V2 0.00103 -0.00010 0.00051
V3 0.00183 -0.00094 0.00169
V4 -0.00428 0.00722 -0.00129
V5 0.00161 -0.00146 -0.00053
V6 -0.00084 -0.00008 0.00311
V7 0.00186 -0.00435 -0.00408
V8 -0.12412 -0.00625 0.01204
V9 0.00195 -0.00041 -0.00245
V10 0.00185 -0.00080 0.00126
V11 0.00904 -0.00065 -0.00566
V12 -0.00474 0.00775 -0.00367
Rb1 -0.00084 0.00039 0.00054
Rb2 -0.00071 0.00092 -0.00085
Rb3 0.00023 -0.00058 0.00281
Rb4 -0.00047 -0.00041 0.00059
Tl1 0.00659 -0.00114 0.00112
Tl2 0.00340 -0.00007 -0.00063
Tl3 -0.00116 0.00050 0.00142
Tl4 0.00251 -0.00202 -0.00006

V8 moved by -0.01500 -0.00007 0.00000
Cl1 -0.00244 0.00121 -0.00003
Cl2 -0.00036 0.00197 -0.00049
Cl3 -0.00005 0.00059 -0.00094
Cl4 -0.00075 0.00056 0.00095
Cl5 0.00182 -0.00177 -0.00043
Cl6 -0.00080 0.00211 0.00092
Cl7 0.00167 -0.00100 0.00134
Cl8 -0.00190 0.00036 -0.00227
Cl9 0.00139 0.00160 0.00028
Cl10 -0.00128 -0.00047 -0.00245
Cl11 0.00150 0.00116 -0.00191
Cl12 -0.00072 0.00265 0.00298
Cl13 -0.01141 0.00114 0.01245
Cl14 -0.01050 0.00723 -0.00200
Cl15 -0.00154 0.00123 0.00035
Cl16 0.00070 -0.00003 0.00073
Cl17 0.00326 -0.00113 0.00018
Cl18 -0.03635 -0.01131 -0.00827
Cl19 0.00093 0.00079 0.00055
Cl20 -0.00259 0.00043 -0.00048
Cl21 -0.02003 0.00475 0.02258
Cl22 -0.00066 0.00051 -0.00159
Cl23 0.00088 -0.00145 -0.00096
Cl24 -0.00296 -0.00044 0.00186
Cl25 0.00078 0.00142 0.00011
Cl26 -0.03185 -0.00947 -0.01039
Cl27 -0.00244 -0.00017 -0.00022
Cl28 -0.00079 -0.00034 0.00006
Cl29 0.00527 -0.00080 -0.00005
Cl30 -0.01401 0.01068 -0.00298
Cl31 0.00063 -0.00135 0.00115
Cl32 -0.00176 0.00177 -0.00174
Cl33 -0.00071 -0.00010 0.00181
Cl34 0.00014 0.00072 -0.00206
Cl35 0.00118 -0.00124 -0.00190
Cl36 -0.00231 0.00080 0.00220
K1 0.00008 -0.00052 -0.00003
K2 -0.00004 0.00163 -0.00019
K3 -0.00375 -0.00025 0.00131
K4 -0.00005 -0.00045 -0.00035
V1 0.00099 -0.00005 -0.00242
V2 0.00056 0.00043 0.00038
V3 0.00068 -0.00116 0.00216
V4 0.00309 -0.00783 0.00282
V5 0.00195 -0.00119 -0.00003
V6 -0.00186 -0.00004 0.00226
V7 -0.00018 0.00497 -0.00171
V8 0.12005 0.00565 -0.01499
V9 0.00206 -0.00056 -0.00215
V10 0.00055 -0.00012 0.00102
V11 -0.00646 -0.00216 0.00616
V12 0.00222 -0.00754 0.00065
Rb1 -0.00047 0.00058 0.00066
Rb2 0.00173 -0.00095 -0.00060
Rb3 -0.00065 0.00176 -0.00330
Rb4 0.00301 -0.00050 -0.00266
Tl1 0.00222 -0.00292 -0.00334
Tl2 0.00303 0.00014 0.00296
Tl3 -0.00312 0.00117 0.00123
Tl4 0.00245 -0.00270 0.00077

V8 moved by 0.00596 0.01376 0.00000
Cl1 -0.00090 -0.00116 -0.00126
Cl2 -0.00139 -0.00190 -0.00026
Cl3 -0.00016 0.00046 -0.00087
Cl4 -0.00080 0.00049 0.00109
Cl5 0.00260 -0.00419 -0.00086
Cl6 -0.00218 -0.00254 0.00105
Cl7 0.00183 -0.00079 0.00152
Cl8 -0.00224 0.00016 -0.00207
Cl9 -0.00012 -0.00067 0.00297
Cl10 -0.00129 -0.00072 -0.00210
Cl11 0.00172 0.00055 -0.00138
Cl12 -0.00021 0.00132 0.00249
Cl13 0.00316 0.00768 0.00038
Cl14 -0.00172 0.02415 -0.00749
Cl15 -0.00185 0.00146 -0.00035
Cl16 0.00040 0.00019 0.00084
Cl17 0.00040 0.00188 0.00013
Cl18 0.02524 0.01927 0.00831
Cl19 0.00121 0.00073 0.00045
Cl20 -0.00251 0.00043 -0.00032
Cl21 0.00322 0.00819 0.00140
Cl22 -0.00240 0.00098 -0.00179
Cl23 0.00041 -0.00042 -0.00191
Cl24 -0.00218 -0.00019 0.00149
Cl25 -0.00113 -0.00086 0.00218
Cl26 0.01799 0.01477 0.00839
Cl27 -0.00241 -0.00005 -0.00014
Cl28 -0.00104 0.00016 0.00044
Cl29 0.00178 -0.00017 0.00009
Cl30 -0.00564 0.03011 -0.00588
Cl31 0.00050 -0.00164 0.00152
Cl32 -0.00188 0.00209 -0.00174
Cl33 0.00095 -0.00288 -0.00049
Cl34 -0.00124 0.00197 -0.00008
Cl35 -0.00036 -0.00117 -0.00363
Cl36 -0.00198 0.00077 0.00299
K1 0.00025 0.00079 0.00007
K2 -0.00033 0.00066 0.00115
K3 0.00355 -0.00274 -0.00133
K4 0.00000 0.00124 -0.00163
V1 0.00117 0.00010 -0.00248
V2 0.00063 0.00032 0.00006
V3 0.00157 0.00151 0.00191
V4 0.00483 0.01259 0.00084
V5 0.00177 -0.00152 0.00008
V6 -0.00136 -0.00011 0.00258
V7 -0.00317 0.00194 0.00298
V8 -0.05565 -0.11669 -0.00349
V9 0.00186 -0.00028 -0.00263
V10 0.00150 -0.00069 0.00186
V11 0.00512 -0.00509 -0.00605
V12 0.00450 0.01303 -0.00122
Rb1 -0.00074 0.00067 0.00092
Rb2 0.00056 -0.00049 -0.00293
Rb3 -0.00112 -0.00211 -0.00044
Rb4 0.00094 -0.00072 0.00126
Tl1 0.00592 -0.00084 0.00135
Tl2 0.00328 -0.00024 0.00131
Tl3 -0.00335 0.00252 0.00094
Tl4 0.00253 -0.00229 -0.00027

V8 moved by -0.00596 -0.01376 0.00000
Cl1 -0.00166 0.00293 0.00093
Cl2 0.00071 0.00352 -0.00018
Cl3 -0.00014 0.00062 -0.00099
Cl4 -0.00086 0.00072 0.00077
Cl5 0.00070 0.00168 -0.00032
Cl6 0.00039 0.00422 0.00119
Cl7 0.00168 -0.00109 0.00167
Cl8 -0.00210 0.00037 -0.00207
Cl9 0.00250 0.00131 -0.00054
Cl10 -0.00185 0.00004 -0.00271
Cl11 0.00103 0.00197 -0.00279
Cl12 -0.00051 0.00284 0.00304
Cl13 -0.00317 -0.00817 -0.00005
Cl14 0.00300 -0.02276 0.00881
Cl15 -0.00162 0.00127 0.00059
Cl16 0.00020 -0.00033 0.00117
Cl17 0.00135 -0.00148 0.00029
Cl18 -0.02672 -0.01802 -0.00606
Cl19 0.00108 0.00080 0.00085
Cl20 -0.00260 0.00047 -0.00059
Cl21 -0.00348 -0.00837 0.00105
Cl22 -0.00166 0.00103 -0.00017
Cl23 0.00015 -0.00153 -0.00184
Cl24 -0.00254 -0.00070 0.00230
Cl25 0.00210 0.00106 -0.00036
Cl26 -0.02188 -0.01539 -0.00885
Cl27 -0.00251 -0.00014 -0.00034
Cl28 -0.00095 -0.00003 0.00047
Cl29 0.00321 -0.00112 -0.00098
Cl30 0.00181 -0.02733 0.00813
Cl31 0.00069 -0.00136 0.00107
Cl32 -0.00187 0.00183 -0.00144
Cl33 -0.00014 0.00176 0.00315
Cl34 -0.00080 0.00037 -0.00168
Cl35 0.00086 -0.00112 -0.00158
Cl36 -0.00184 0.00031 0.00177
K1 -0.00034 -0.00097 0.00004
K2 0.00267 -0.00136 -0.00233
K3 -0.00160 0.00117 0.00129
K4 0.00019 -0.00247 0.00158
V1 0.00099 0.00004 -0.00272
V2 0.00096 0.00002 0.00082
V3 0.00094 -0.00359 0.00195
V4 -0.00593 -0.01301 0.00068
V5 0.00179 -0.00112 -0.00064
V6 -0.00133 -0.00002 0.00280
V7 0.00483 -0.00134 -0.00876
V8 0.05113 0.11645 -0.00011
V9 0.00214 -0.00070 -0.00196
V10 0.00090 -0.00024 0.00041
V11 -0.00251 0.00230 0.00653
V12 -0.00708 -0.01301 -0.00177
Rb1 -0.00056 0.00030 0.00028
Rb2 0.00046 0.00046 0.00147
Rb3 0.00070 0.00331 -0.00007
Rb4 0.00160 -0.00018 -0.00333
Tl1 0.00289 -0.00322 -0.00358
Tl2 0.00316 0.00031 0.00101
Tl3 -0.00094 -0.00086 0.00171
Tl4 0.00243 -0.00244 0.00098

V8 moved by 0.00156 0.00348 0.01451
Cl1 -0.00145 -0.00040 0.00028
Cl2 -0.00053 0.00009 0.00063
Cl3 -0.00018 0.00072 -0.00162
Cl4 -0.00094 0.00074 0.00058
Cl5 0.00158 -0.00166 0.00044
Cl6 -0.00102 -0.00016 0.00194
Cl7 0.00194 -0.00110 0.00043
Cl8 -0.00165 0.00017 -0.00300
Cl9 0.00147 0.00099 0.00289
Cl10 -0.00174 -0.00021 -0.00245
Cl11 0.00122 0.00115 -0.00200
Cl12 -0.00040 0.00190 0.00190
Cl13 -0.00938 0.00632 0.03576
Cl14 0.00274 -0.00226 0.01148
Cl15 -0.00176 0.00127 -0.00083
Cl16 0.00077 0.00028 -0.00024
Cl17 0.00139 -0.00002 0.00185
Cl18 0.01577 0.00905 0.01529
Cl19 0.00095 0.00055 -0.00037
Cl20 -0.00239 0.00065 -0.00111
Cl21 -0.01964 0.01120 0.05428
Cl22 -0.00145 0.00002 -0.00177
Cl23 -0.00059 -0.00010 -0.00258
Cl24 -0.00283 -0.00058 0.00024
Cl25 0.00050 0.00051 0.00190
Cl26 0.01165 0.00766 0.01492
Cl27 -0.00258 -0.00011 -0.00099
Cl28 -0.00092 -0.00054 -0.00080
Cl29 0.00209 -0.00027 0.00120
Cl30 0.00093 0.00037 0.01161
Cl31 0.00077 -0.00120 0.00057
Cl32 -0.00171 0.00154 -0.00266
Cl33 0.00028 -0.00228 0.00204
Cl34 -0.00029 0.00170 -0.00140
Cl35 0.00044 -0.00154 -0.00330
Cl36 -0.00197 0.00108 0.00110
K1 0.00006 0.00018 0.00034
K2 -0.00026 0.00256 -0.00184
K3 -0.00071 -0.00247 -0.00216
K4 0.00002 -0.00061 0.00010
V1 0.00118 -0.00018 -0.00101
V2 0.00062 0.00055 0.00124
V3 0.00113 -0.00023 0.00092
V4 -0.00128 0.00392 -0.00281
V5 0.00227 -0.00121 0.00179
V6 -0.00163 -0.00047 0.00392
V7 -0.00125 0.00741 -0.00604
V8 -0.00339 -0.03704 -0.13587
V9 0.00221 -0.00068 -0.00104
V10 0.00074 -0.00006 0.00299
V11 -0.00325 -0.00629 -0.00615
V12 -0.00191 0.00433 -0.00513
Rb1 -0.00055 0.00080 0.00155
Rb2 0.00120 -0.00277 0.00136
Rb3 0.00260 -0.00144 0.00276
Rb4 0.00343 0.00076 0.00224
Tl1 0.00477 -0.00102 0.00027
Tl2 0.00287 0.00016 0.00506
Tl3 -0.00231 0.00112 -0.00010
Tl4 0.00238 -0.00288 0.00136

V8 moved by -0.00156 -0.00348 -0.01451
Cl1 -0.00113 0.00219 -0.00062
Cl2 -0.00013 0.00155 -0.00108
Cl3 -0.00011 0.00035 -0.00025
Cl4 -0.00072 0.00046 0.00126
Cl5 0.00173 -0.00087 -0.00165
Cl6 -0.00078 0.00184 0.00031
Cl7 0.00157 -0.00078 0.00274
Cl8 -0.00269 0.00036 -0.00114
Cl9 0.00092 -0.00037 -0.00047
Cl10 -0.00142 -0.00048 -0.00235
Cl11 0.00152 0.00138 -0.00216
Cl12 -0.00031 0.00225 0.00362
Cl13 0.00799 -0.00626 -0.03283
Cl14 -0.00087 0.00183 -0.00959
Cl15 -0.00169 0.00146 0.00108
Cl16 -0.00019 -0.00041 0.00225
Cl17 0.00038 0.00041 -0.00142
Cl18 -0.01845 -0.00839 -0.01364
Cl19 0.00132 0.00098 0.00167
Cl20 -0.00271 0.00025 0.00021
Cl21 0.02149 -0.01217 -0.05572
Cl22 -0.00262 0.00200 -0.00020
Cl23 0.00115 -0.00184 -0.00117
Cl24 -0.00188 -0.00032 0.00354
Cl25 0.00045 -0.00032 -0.00006
Cl26 -0.01443 -0.00780 -0.01495
Cl27 -0.00234 -0.00009 0.00052
Cl28 -0.00108 0.00068 0.00169
Cl29 0.00291 -0.00101 -0.00207
Cl30 -0.00533 0.00453 -0.01018
Cl31 0.00042 -0.00180 0.00199
Cl32 -0.00203 0.00238 -0.00051
Cl33 0.00054 0.00116 0.00062
Cl34 -0.00174 0.00065 -0.00036
Cl35 0.00004 -0.00075 -0.00192
Cl36 -0.00185 0.00001 0.00366
K1 -0.00016 -0.00037 -0.00023
K2 0.00261 -0.00328 0.00066
K3 0.00267 0.00090 0.00212
K4 0.00017 -0.00063 -0.00016
V1 0.00098 0.00032 -0.00419
V2 0.00096 -0.00021 -0.00035
V3 0.00138 -0.00186 0.00294
V4 0.00010 -0.00454 0.00433
V5 0.00129 -0.00144 -0.00235
V6 -0.00107 0.00035 0.00146
V7 0.00289 -0.00678 0.00024
V8 -0.00183 0.03683 0.13405
V9 0.00180 -0.00030 -0.00356
V10 0.00165 -0.00086 -0.00071
V11 0.00585 0.00349 0.00663
V12 -0.00060 -0.00412 0.00215
Rb1 -0.00076 0.00017 -0.00035
Rb2 -0.00018 0.00275 -0.00283
Rb3 -0.00297 0.00262 -0.00324
Rb4 -0.00090 -0.00167 -0.00434
Tl1 0.00404 -0.00304 -0.00250
Tl2 0.00357 -0.00009 -0.00274
Tl3 -0.00197 0.00055 0.00275
Tl4 0.00258 -0.00185 -0.00065

V9 moved by 0.01500 0.00007 0.00000
Cl1 -0.00136 0.00093 -0.00018
Cl2 -0.00042 0.00079 -0.00021
Cl3 0.01142 -0.00731 -0.00415
Cl4 0.01032 -0.00058 0.01332
Cl5 0.00150 -0.00134 -0.00087
Cl6 -0.00078 0.00073 0.00089
Cl7 0.00164 -0.00231 0.00144
Cl8 -0.00470 0.00042 -0.00187
Cl9 0.00180 0.00030 0.00135
Cl10 -0.00268 -0.00024 -0.00193
Cl11 0.00019 0.00163 -0.00313
Cl12 -0.00037 0.00109 0.00182
Cl13 -0.00022 0.00009 -0.00009
Cl14 0.00083 -0.00003 0.00085
Cl15 -0.00180 0.00019 -0.00005
Cl16 0.00154 -0.00049 0.00116
Cl17 0.00080 0.00045 -0.00007
Cl18 -0.00171 0.00013 0.00071
Cl19 0.01321 -0.00884 -0.00394
Cl20 -0.00498 0.00157 -0.00031
Cl21 0.00012 -0.00031 0.00101
Cl22 -0.00225 0.00144 -0.00107
Cl23 -0.00032 -0.00041 -0.00248
Cl24 -0.00120 -0.00098 0.00240
Cl25 0.00022 0.00005 0.00056
Cl26 -0.00118 0.00007 -0.00008
Cl27 0.02768 0.00942 -0.01027
Cl28 -0.00125 -0.00127 -0.00026
Cl29 0.00243 -0.00068 -0.00046
Cl30 -0.00214 0.00238 0.00040
Cl31 0.03535 0.01050 -0.00992
Cl32 -0.00206 0.00270 -0.00126
Cl33 0.00084 -0.00086 0.00101
Cl34 -0.00182 0.00150 -0.00064
Cl35 0.00001 -0.00107 -0.00263
Cl36 0.01479 -0.00277 0.02186
K1 0.00028 -0.00128 -0.00254
K2 0.00121 -0.00014 -0.00026
K3 0.00080 -0.00090 0.00004
K4 -0.00085 0.00027 0.00011
V1 -0.00246 0.00769 -0.00039
V2 0.00839 0.00092 0.00633
V3 0.00173 -0.00093 0.00170
V4 -0.00054 -0.00030 0.00083
V5 -0.00183 0.00629 0.00180
V6 -0.00055 -0.00470 0.00387
V7 0.00100 0.00003 -0.00275
V8 -0.00219 -0.00025 -0.00119
V9 -0.11842 -0.00577 -0.01280
V10 0.00179 -0.00025 0.00130
V11 0.00166 -0.00169 0.00028
V12 -0.00130 0.00026 -0.00101
Rb1 -0.00001 0.00016 0.00043
Rb2 0.00178 0.00053 -0.00210
Rb3 -0.00167 0.00062 -0.00177
Rb4 0.00136 -0.00063 -0.00135
Tl1 0.00423 -0.00150 -0.00112
Tl2 0.00507 -0.00255 0.00184
Tl3 -0.00201 0.00075 0.00318
Tl4 0.00912 -0.00351 0.00259

V9 moved by -0.01500 -0.00007 0.00000
Cl1 -0.00121 0.00085 -0.00014
Cl2 -0.00026 0.00084 -0.00023
Cl3 -0.01169 0.00824 0.00226
Cl4 -0.01185 0.00168 -0.01101
Cl5 0.00180 -0.00118 -0.00032
Cl6 -0.00100 0.00095 0.00135
Cl7 0.00187 0.00043 0.00174
Cl8 0.00038 0.00009 -0.00226
Cl9 0.00059 0.00034 0.00107
Cl10 -0.00047 -0.00043 -0.00286
Cl11 0.00257 0.00090 -0.00105
Cl12 -0.00035 0.00307 0.00372
Cl13 0.00011 -0.00054 0.00060
Cl14 0.00099 -0.00025 0.00093
Cl15 -0.00167 0.00254 0.00029
Cl16 -0.00095 0.00036 0.00085
Cl17 0.00096 -0.00004 0.00050
Cl18 -0.00173 0.00010 0.00078
Cl19 -0.01084 0.01040 0.00527
Cl20 -0.00013 -0.00065 -0.00060
Cl21 -0.00020 0.00006 0.00107
Cl22 -0.00181 0.00056 -0.00088
Cl23 0.00089 -0.00155 -0.00127
Cl24 -0.00352 0.00009 0.00139
Cl25 0.00073 0.00014 0.00127
Cl26 -0.00107 0.00005 0.00009
Cl27 -0.03029 -0.00837 0.00909
Cl28 -0.00075 0.00140 0.00116
Cl29 0.00257 -0.00062 -0.00043
Cl30 -0.00221 0.00238 0.00110
Cl31 -0.03647 -0.01498 0.01356
Cl32 -0.00169 0.00122 -0.00192
Cl33 -0.00003 -0.00027 0.00165
Cl34 -0.00021 0.00084 -0.00111
Cl35 0.00048 -0.00122 -0.00259
Cl36 -0.01864 0.00395 -0.01765
K1 -0.00037 0.00111 0.00267
K2 0.00112 -0.00057 -0.00092
K3 0.00115 -0.00067 -0.00008
K4 0.00104 -0.00150 -0.00016
V1 0.00461 -0.00754 -0.00479
V2 -0.00679 -0.00058 -0.00543
V3 0.00079 -0.00116 0.00215
V4 -0.00065 -0.00030 0.00068
V5 0.00540 -0.00894 -0.00238
V6 -0.00217 0.00458 0.00150
V7 0.00066 0.00059 -0.00303
V8 -0.00208 0.00000 -0.00168
V9 0.12224 0.00512 0.00794
V10 0.00062 -0.00066 0.00097
V11 0.00095 -0.00112 0.00020
V12 -0.00120 -0.00006 -0.00199
Rb1 -0.00131 0.00080 0.00077
Rb2 -0.00076 -0.00056 0.00065
Rb3 0.00125 0.00058 0.00125
Rb4 0.00117 -0.00028 -0.00072
Tl1 0.00459 -0.00255 -0.00110
Tl2 0.00138 0.00263 0.00049
Tl3 -0.00228 0.00092 -0.00055
Tl4 -0.00421 -0.00121 -0.00190

V9 moved by 0.00596 0.01376 0.00000
Cl1 -0.00130 0.00080 -0.00019
Cl2 -0.00031 0.00092 -0.00027
Cl3 -0.00253 0.02416 0.00721
Cl4 0.00239 0.00845 0.00092
Cl5 0.00170 -0.00119 -0.00068
Cl6 -0.00091 0.00086 0.00108
Cl7 0.00045 -0.00427 0.00162
Cl8 -0.00288 0.00086 -0.00239
Cl9 0.00138 0.00048 0.00175
Cl10 -0.00161 0.00017 -0.00276
Cl11 0.00102 0.00203 -0.00278
Cl12 -0.00180 0.00146 0.00084
Cl13 -0.00013 -0.00016 0.00040
Cl14 0.00091 -0.00018 0.00100
Cl15 -0.00275 -0.00136 0.00012
Cl16 0.00068 -0.00212 0.00211
Cl17 0.00084 0.00004 0.00025
Cl18 -0.00177 -0.00011 0.00086
Cl19 -0.00339 0.03314 0.00989
Cl20 -0.00285 0.00226 -0.00030
Cl21 -0.00016 -0.00052 0.00107
Cl22 -0.00177 -0.00006 -0.00149
Cl23 0.00050 -0.00097 -0.00095
Cl24 -0.00209 -0.00224 0.00381
Cl25 0.00067 0.00031 0.00086
Cl26 -0.00114 0.00001 -0.00005
Cl27 0.01787 0.01538 -0.00874
Cl28 -0.00255 -0.00089 -0.00066
Cl29 0.00249 -0.00053 -0.00041
Cl30 -0.00214 0.00247 0.00072
Cl31 0.02562 0.01687 -0.00725
Cl32 -0.00101 -0.00081 -0.00123
Cl33 0.00033 -0.00027 0.00075
Cl34 -0.00123 0.00169 -0.00020
Cl35 0.00049 -0.00156 -0.00279
Cl36 0.00149 0.00850 0.00301
K1 -0.00097 -0.00271 0.00022
K2 0.00125 -0.00042 -0.00022
K3 0.00091 -0.00054 -0.00037
K4 0.00027 -0.00096 0.00201
V1 0.00668 0.01300 -0.00245
V2 0.00464 -0.00344 0.00658
V3 0.00120 -0.00109 0.00218
V4 -0.00050 -0.00034 0.00053
V5 0.00722 0.01175 -0.00038
V6 -0.00529 0.00152 -0.00354
V7 0.00072 0.00043 -0.00274
V8 -0.00209 0.00000 -0.00157
V9 -0.05008 -0.12105 -0.00316
V10 0.00163 0.00202 0.00108
V11 0.00140 -0.00150 -0.00011
V12 -0.00139 0.00004 -0.00116
Rb1 -0.00185 0.00162 0.00102
Rb2 0.00148 0.00083 -0.00229
Rb3 -0.00047 0.00041 -0.00231
Rb4 0.00110 0.00115 0.00038
Tl1 0.00486 -0.00084 -0.00115
Tl2 0.00080 0.00103 -0.00156
Tl3 -0.00213 0.00058 0.00129
Tl4 0.00614 -0.00515 0.00256

V9 moved by -0.00596 -0.01376 0.00000
Cl1 -0.00126 0.00097 -0.00013
Cl2 -0.00037 0.00071 -0.00016
Cl3 0.00280 -0.02479 -0.00954
Cl4 -0.00415 -0.00720 0.00073
Cl5 0.00160 -0.00133 -0.00050
Cl6 -0.00088 0.00082 0.00117
Cl7 0.00306 0.00238 0.00157
Cl8 -0.00145 -0.00033 -0.00175
Cl9 0.00100 0.00016 0.00066
Cl10 -0.00154 -0.00084 -0.00204
Cl11 0.00174 0.00050 -0.00139
Cl12 0.00109 0.00270 0.00469
Cl13 0.00002 -0.00029 0.00012
Cl14 0.00091 -0.00009 0.00078
Cl15 -0.00072 0.00409 0.00012
Cl16 -0.00008 0.00199 -0.00011
Cl17 0.00091 0.00036 0.00018
Cl18 -0.00166 0.00033 0.00063
Cl19 0.00507 -0.02958 -0.00780
Cl20 -0.00226 -0.00136 -0.00061
Cl21 0.00008 0.00026 0.00101
Cl22 -0.00230 0.00206 -0.00046
Cl23 0.00007 -0.00098 -0.00281
Cl24 -0.00262 0.00134 -0.00001
Cl25 0.00028 -0.00012 0.00096
Cl26 -0.00111 0.00011 0.00007
Cl27 -0.02113 -0.01480 0.00779
Cl28 0.00054 0.00103 0.00156
Cl29 0.00251 -0.00076 -0.00049
Cl30 -0.00222 0.00229 0.00078
Cl31 -0.02634 -0.02083 0.01065
Cl32 -0.00274 0.00473 -0.00195
Cl33 0.00047 -0.00086 0.00190
Cl34 -0.00081 0.00066 -0.00156
Cl35 0.00001 -0.00073 -0.00243
Cl36 -0.00516 -0.00748 0.00209
K1 0.00088 0.00252 -0.00010
K2 0.00109 -0.00029 -0.00096
K3 0.00104 -0.00102 0.00033
K4 -0.00008 -0.00027 -0.00207
V1 -0.00461 -0.01304 -0.00274
V2 -0.00306 0.00375 -0.00570
V3 0.00132 -0.00100 0.00167
V4 -0.00069 -0.00026 0.00098
V5 -0.00359 -0.01421 -0.00017
V6 0.00260 -0.00164 0.00892
V7 0.00094 0.00018 -0.00305
V8 -0.00218 -0.00026 -0.00130
V9 0.05435 0.11995 -0.00222
V10 0.00078 -0.00294 0.00119
V11 0.00121 -0.00131 0.00059
V12 -0.00111 0.00016 -0.00184
Rb1 0.00054 -0.00066 0.00018
Rb2 -0.00046 -0.00086 0.00084
Rb3 0.00005 0.00078 0.00179
Rb4 0.00143 -0.00205 -0.00244
Tl1 0.00396 -0.00322 -0.00107
Tl2 0.00563 -0.00096 0.00390
Tl3 -0.00216 0.00109 0.00134
Tl4 -0.00119 0.00043 -0.00185

V9 moved by 0.00156 0.00348 0.01451
Cl1 -0.00115 0.00071 -0.00067
Cl2 -0.00020 0.00061 -0.00106
Cl3 -0.00335 0.01472 0.01347
Cl4 0.01027 -0.00182 0.03777
Cl5 0.00121 -0.00160 -0.00160
Cl6 -0.00088 0.00064 0.00016
Cl7 0.00116 -0.00158 0.00232
Cl8 -0.00223 0.00010 -0.00058
Cl9 0.00172 0.00055 -0.00020
Cl10 -0.00081 -0.00082 -0.00375
Cl11 0.00042 0.00119 -0.00282
Cl12 -0.00114 0.00085 0.00336
Cl13 -0.00028 0.00039 -0.00055
Cl14 0.00096 0.00003 0.00023
Cl15 -0.00220 0.00075 0.00101
Cl16 0.00061 0.00023 0.00202
Cl17 0.00064 0.00075 -0.00069
Cl18 -0.00179 0.00047 0.00007
Cl19 -0.00440 0.01949 0.01608
Cl20 -0.00367 0.00122 0.00168
Cl21 0.00004 -0.00021 0.00031
Cl22 -0.00200 0.00084 -0.00162
Cl23 -0.00024 0.00006 -0.00221
Cl24 -0.00190 0.00000 0.00347
Cl25 0.00012 -0.00010 -0.00008
Cl26 -0.00108 0.00000 -0.00068
Cl27 -0.00539 -0.00002 0.01008
Cl28 -0.00183 -0.00090 0.00093
Cl29 0.00244 -0.00054 -0.00107
Cl30 -0.00243 0.00237 -0.00039
Cl31 -0.00343 -0.00070 0.01225
Cl32 -0.00135 0.00147 0.00003
Cl33 0.00063 -0.00105 -0.00045
Cl34 -0.00083 0.00144 -0.00075
Cl35 0.00042 -0.00141 -0.00277
Cl36 0.01464 -0.00345 0.05306
K1 -0.00273 0.00047 0.00247
K2 0.00129 0.00003 0.00036
K3 0.00083 -0.00112 0.00067
K4 -0.00031 0.00167 0.00288
V1 0.00457 0.00234 -0.00631
V2 0.00751 0.00312 -0.00275
V3 0.00134 -0.00045 0.00349
V4 -0.00088 -0.00025 0.00219
V5 0.00529 0.00121 -0.00397
V6 -0.00109 -0.00663 -0.00340
V7 0.00090 -0.00002 -0.00180
V8 -0.00227 -0.00039 -0.00012
V9 -0.02145 -0.02735 -0.13392
V10 0.00170 0.00003 0.00004
V11 0.00167 -0.00190 0.00133
V12 -0.00152 0.00061 0.00048
Rb1 -0.00126 0.00098 -0.00008
Rb2 0.00055 -0.00041 -0.00048
Rb3 -0.00227 -0.00080 0.00165
Rb4 0.00123 0.00050 -0.00006
Tl1 0.00443 -0.00175 -0.00064
Tl2 0.00441 -0.00340 -0.00197
Tl3 -0.00171 0.00061 0.00522
Tl4 0.00710 -0.00179 -0.00169

V9 moved by -0.00156 -0.00348 -0.01451
Cl1 -0.00142 0.00106 0.00035
Cl2 -0.00048 0.00102 0.00062
Cl3 0.00322 -0.01418 -0.01538
Cl4 -0.01064 0.00242 -0.03338
Cl5 0.00209 -0.00091 0.00041
Cl6 -0.00091 0.00104 0.00209
Cl7 0.00235 -0.00030 0.00086
Cl8 -0.00211 0.00043 -0.00356
Cl9 0.00067 0.00009 0.00261
Cl10 -0.00234 0.00014 -0.00105
Cl11 0.00233 0.00134 -0.00134
Cl12 0.00043 0.00331 0.00216
Cl13 0.00017 -0.00084 0.00107
Cl14 0.00086 -0.00031 0.00155
Cl15 -0.00127 0.00198 -0.00077
Cl16 -0.00001 -0.00036 -0.00001
Cl17 0.00111 -0.00034 0.00112
Cl18 -0.00165 -0.00024 0.00142
Cl19 0.00645 -0.01708 -0.01458
Cl20 -0.00145 -0.00031 -0.00259
Cl21 -0.00012 -0.00004 0.00178
Cl22 -0.00206 0.00116 -0.00034
Cl23 0.00080 -0.00201 -0.00154
Cl24 -0.00282 -0.00089 0.00032
Cl25 0.00083 0.00030 0.00191
Cl26 -0.00117 0.00012 0.00069
Cl27 0.00033 -0.00024 -0.01047
Cl28 -0.00017 0.00103 -0.00002
Cl29 0.00255 -0.00076 0.00018
Cl30 -0.00192 0.00238 0.00189
Cl31 0.00477 -0.00222 -0.00974
Cl32 -0.00240 0.00245 -0.00322
Cl33 0.00018 -0.00008 0.00310
Cl34 -0.00120 0.00090 -0.00101
Cl35 0.00007 -0.00088 -0.00245
Cl36 -0.02020 0.00535 -0.05184
K1 0.00260 -0.00065 -0.00234
K2 0.00104 -0.00074 -0.00154
K3 0.00112 -0.00045 -0.00071
K4 0.00049 -0.00292 -0.00296
V1 -0.00239 -0.00219 0.00113
V2 -0.00591 -0.00279 0.00363
V3 0.00118 -0.00164 0.00036
V4 -0.00031 -0.00035 -0.00067
V5 -0.00175 -0.00387 0.00341
V6 -0.00160 0.00650 0.00877
V7 0.00076 0.00064 -0.00398
V8 -0.00201 0.00013 -0.00275
V9 0.02600 0.02578 0.13022
V10 0.00070 -0.00095 0.00223
V11 0.00094 -0.00091 -0.00085
V12 -0.00098 -0.00041 -0.00348
Rb1 -0.00005 -0.00001 0.00128
Rb2 0.00047 0.00038 -0.00098
Rb3 0.00186 0.00201 -0.00218
Rb4 0.00130 -0.00140 -0.00201
Tl1 0.00439 -0.00231 -0.00158
Tl2 0.00202 0.00348 0.00431
Tl3 -0.00258 0.00105 -0.00259
Tl4 -0.00217 -0.00293 0.00240

V10 moved by 0.01500 0.00007 0.00000
Cl1 -0.00138 0.00101 -0.00017
Cl2 -0.00058 0.00116 -0.00050
Cl3 0.00108 0.00012 -0.00084
Cl4 -0.00082 -0.00059 0.00068
Cl5 0.00169 -0.00121 -0.00060
Cl6 -0.00096 0.00106 0.00091
Cl7 -0.00051 0.00029 0.00150
Cl8 0.00990 -0.00940 -0.00572
Cl9 0.00111 0.00050 0.00145
Cl10 -0.00135 -0.00048 -0.00237
Cl11 0.00254 0.00080 -0.00157
Cl12 -0.00105 0.00283 0.00213
Cl13 -0.00023 -0.00024 0.00060
Cl14 0.00080 -0.00010 0.00094
Cl15 0.00853 0.00058 0.01067
Cl16 0.01178 -0.00768 -0.00208
Cl17 0.00099 0.00004 0.00006
Cl18 -0.00183 0.00004 0.00059
Cl19 -0.00142 0.00084 0.00097
Cl20 -0.00269 -0.00095 -0.00061
Cl21 -0.00063 0.00024 0.00213
Cl22 -0.00143 0.00087 -0.00087
Cl23 0.00037 -0.00230 -0.00292
Cl24 -0.00377 -0.00016 0.00074
Cl25 0.00038 0.00015 0.00096
Cl26 -0.00143 0.00006 -0.00020
Cl27 -0.00277 -0.00145 -0.00100
Cl28 0.02718 0.00850 -0.00920
Cl29 0.00251 -0.00065 -0.00087
Cl30 -0.00223 0.00235 0.00082
Cl31 0.00045 -0.00094 0.00138
Cl32 0.03498 0.01563 -0.01229
Cl33 -0.00036 -0.00060 0.00210
Cl34 -0.00023 0.00097 -0.00092
Cl35 0.01820 -0.00527 0.01722
Cl36 -0.00245 0.00100 0.00227
K1 0.00116 -0.00193 0.00048
K2 -0.00055 -0.00038 -0.00208
K3 -0.00010 0.00025 0.00015
K4 -0.00006 -0.00075 -0.00001
V1 0.00181 -0.00446 -0.00135
V2 -0.00283 0.00789 0.00251
V3 0.00123 -0.00126 0.00212
V4 -0.00036 -0.00063 0.00073
V5 0.00929 -0.00060 0.00582
V6 -0.00493 0.00745 0.00488
V7 0.00089 0.00037 -0.00292
V8 -0.00149 -0.00008 -0.00198
V9 0.00259 -0.00027 -0.00189
V10 -0.11783 -0.00633 -0.00898
V11 0.00132 -0.00125 0.00053
V12 -0.00076 -0.00025 -0.00171
Rb1 0.00055 0.00099 -0.00068
Rb2 0.00126 -0.00034 -0.00085
Rb3 -0.00016 0.00082 0.00004
Rb4 0.00620 -0.00121 0.00027
Tl1 0.00449 -0.00209 0.00070
Tl2 0.00377 -0.00157 -0.00231
Tl3 -0.00249 0.00150 0.00128
Tl4 0.00268 -0.00291 -0.00019

V10 moved by -0.01500 -0.00007 0.00000
Cl1 -0.00120 0.00078 -0.00016
Cl2 -0.00009 0.00048 0.00005
Cl3 -0.00136 0.00094 -0.00103
Cl4 -0.00084 0.00179 0.00115
Cl5 0.00161 -0.00130 -0.00062
Cl6 -0.00083 0.00062 0.00134
Cl7 0.00402 -0.00219 0.00169
Cl8 -0.01431 0.00990 0.00154
Cl9 0.00128 0.00013 0.00097
Cl10 -0.00181 -0.00021 -0.00244
Cl11 0.00020 0.00173 -0.00259
Cl12 0.00034 0.00132 0.00339
Cl13 0.00013 -0.00022 -0.00008
Cl14 0.00102 -0.00019 0.00084
Cl15 -0.01213 0.00223 -0.01084
Cl16 -0.01122 0.00769 0.00411
Cl17 0.00078 0.00035 0.00036
Cl18 -0.00162 0.00019 0.00091
Cl19 0.00367 0.00071 0.00033
Cl20 -0.00241 0.00185 -0.00028
Cl21 0.00055 -0.00049 -0.00006
Cl22 -0.00265 0.00114 -0.00108
Cl23 0.00018 0.00035 -0.00084
Cl24 -0.00095 -0.00074 0.00306
Cl25 0.00057 0.00004 0.00088
Cl26 -0.00082 0.00005 0.00021
Cl27 -0.00215 0.00126 0.00054
Cl28 -0.03152 -0.00962 0.01081
Cl29 0.00248 -0.00063 -0.00001
Cl30 -0.00212 0.00241 0.00068
Cl31 0.00074 -0.00206 0.00118
Cl32 -0.03647 -0.01024 0.00808
Cl33 0.00117 -0.00053 0.00056
Cl34 -0.00179 0.00139 -0.00083
Cl35 -0.01772 0.00290 -0.02196
Cl36 -0.00136 0.00009 0.00249
K1 -0.00125 0.00173 -0.00037
K2 0.00288 -0.00033 0.00090
K3 0.00204 -0.00181 -0.00019
K4 0.00025 -0.00049 -0.00004
V1 0.00037 0.00460 -0.00385
V2 0.00440 -0.00754 -0.00160
V3 0.00129 -0.00084 0.00174
V4 -0.00083 0.00003 0.00079
V5 -0.00575 -0.00206 -0.00641
V6 0.00224 -0.00758 0.00049
V7 0.00076 0.00025 -0.00287
V8 -0.00278 -0.00017 -0.00088
V9 0.00141 -0.00071 -0.00271
V10 0.12056 0.00511 0.01153
V11 0.00129 -0.00155 -0.00004
V12 -0.00174 0.00044 -0.00128
Rb1 -0.00185 -0.00001 0.00188
Rb2 -0.00023 0.00031 -0.00060
Rb3 -0.00026 0.00037 -0.00056
Rb4 -0.00364 0.00030 -0.00232
Tl1 0.00432 -0.00197 -0.00290
Tl2 0.00267 0.00164 0.00463
Tl3 -0.00180 0.00016 0.00137
Tl4 0.00228 -0.00181 0.00091

V10 moved by 0.00596 0.01376 0.00000
Cl1 -0.00126 0.00084 -0.00012
Cl2 -0.00040 0.00084 -0.00027
Cl3 0.00023 -0.00149 0.00021
Cl4 -0.00184 -0.00206 0.00093
Cl5 0.00158 -0.00146 -0.00055
Cl6 -0.00095 0.00065 0.00114
Cl7 0.00136 0.00087 0.00186
Cl8 -0.00586 0.02993 0.00404
Cl9 0.00132 -0.00045 0.00038
Cl10 -0.00201 -0.00073 -0.00256
Cl11 0.00142 -0.00058 -0.00013
Cl12 0.00022 0.00164 0.00370
Cl13 -0.00005 -0.00017 0.00020
Cl14 0.00091 -0.00021 0.00081
Cl15 0.00162 0.00916 0.00037
Cl16 -0.00253 0.02469 0.00949
Cl17 0.00085 0.00019 0.00015
Cl18 -0.00166 0.00021 0.00062
Cl19 0.00039 0.00116 0.00005
Cl20 -0.00388 -0.00282 -0.00040
Cl21 0.00011 0.00059 0.00083
Cl22 -0.00207 0.00143 -0.00082
Cl23 -0.00088 -0.00214 -0.00395
Cl24 -0.00224 0.00028 0.00120
Cl25 0.00051 0.00007 0.00067
Cl26 -0.00095 0.00031 0.00002
Cl27 -0.00390 -0.00110 -0.00137
Cl28 0.01807 0.01482 -0.00789
Cl29 0.00252 -0.00055 -0.00049
Cl30 -0.00217 0.00249 0.00078
Cl31 0.00151 -0.00435 0.00159
Cl32 0.02477 0.02134 -0.00966
Cl33 0.00000 -0.00077 0.00223
Cl34 -0.00071 0.00141 -0.00092
Cl35 0.00349 0.00726 -0.00300
Cl36 -0.00199 0.00057 0.00234
K1 -0.00149 0.00075 -0.00152
K2 0.00084 -0.00051 -0.00263
K3 0.00113 -0.00118 0.00214
K4 0.00005 -0.00045 -0.00038
V1 -0.00289 0.00173 -0.00899
V2 0.00595 0.01297 0.00045
V3 0.00128 -0.00092 0.00193
V4 -0.00074 -0.00017 0.00108
V5 0.00551 -0.00491 0.00582
V6 0.00422 0.01287 0.00274
V7 0.00088 0.00032 -0.00296
V8 -0.00219 -0.00020 -0.00122
V9 0.00241 0.00200 -0.00226
V10 -0.05094 -0.11964 0.00247
V11 0.00127 -0.00153 0.00045
V12 -0.00115 0.00002 -0.00185
Rb1 0.00028 0.00126 -0.00104
Rb2 -0.00064 0.00114 -0.00028
Rb3 -0.00014 0.00056 0.00008
Rb4 0.00398 -0.00250 0.00023
Tl1 0.00437 -0.00214 -0.00109
Tl2 0.00211 -0.00324 0.00136
Tl3 -0.00168 0.00221 0.00137
Tl4 0.00206 -0.00032 0.00256

V10 moved by -0.00596 -0.01376 0.00000
Cl1 -0.00131 0.00093 -0.00021
Cl2 -0.00028 0.00079 -0.00017
Cl3 -0.00053 0.00256 -0.00207
Cl4 0.00018 0.00327 0.00092
Cl5 0.00172 -0.00106 -0.00063
Cl6 -0.00084 0.00102 0.00111
Cl7 0.00215 -0.00276 0.00134
Cl8 0.00213 -0.03143 -0.00895
Cl9 0.00107 0.00109 0.00204
Cl10 -0.00113 0.00005 -0.00224
Cl11 0.00133 0.00311 -0.00405
Cl12 -0.00094 0.00252 0.00183
Cl13 -0.00006 -0.00029 0.00032
Cl14 0.00091 -0.00006 0.00096
Cl15 -0.00500 -0.00647 0.00005
Cl16 0.00258 -0.02313 -0.00704
Cl17 0.00090 0.00022 0.00028
Cl18 -0.00178 0.00002 0.00086
Cl19 0.00189 0.00037 0.00124
Cl20 -0.00124 0.00373 -0.00050
Cl21 -0.00019 -0.00084 0.00124
Cl22 -0.00199 0.00057 -0.00113
Cl23 0.00144 0.00019 0.00018
Cl24 -0.00248 -0.00117 0.00260
Cl25 0.00044 0.00013 0.00116
Cl26 -0.00130 -0.00019 0.00000
Cl27 -0.00101 0.00091 0.00089
Cl28 -0.02172 -0.01545 0.00927
Cl29 0.00248 -0.00074 -0.00040
Cl30 -0.00219 0.00227 0.00072
Cl31 -0.00032 0.00135 0.00099
Cl32 -0.02662 -0.01644 0.00567
Cl33 0.00080 -0.00036 0.00043
Cl34 -0.00133 0.00093 -0.00083
Cl35 -0.00314 -0.00948 -0.00257
Cl36 -0.00183 0.00051 0.00243
K1 0.00141 -0.00094 0.00163
K2 0.00149 -0.00020 0.00145
K3 0.00081 -0.00039 -0.00217
K4 0.00014 -0.00078 0.00033
V1 0.00504 -0.00159 0.00379
V2 -0.00444 -0.01283 0.00042
V3 0.00124 -0.00117 0.00192
V4 -0.00045 -0.00043 0.00044
V5 -0.00195 0.00228 -0.00638
V6 -0.00683 -0.01282 0.00263
V7 0.00078 0.00029 -0.00282
V8 -0.00208 -0.00006 -0.00164
V9 0.00159 -0.00298 -0.00233
V10 0.05310 0.11879 0.00059
V11 0.00133 -0.00128 0.00004
V12 -0.00136 0.00018 -0.00115
Rb1 -0.00158 -0.00029 0.00223
Rb2 0.00166 -0.00117 -0.00117
Rb3 -0.00028 0.00064 -0.00060
Rb4 -0.00145 0.00158 -0.00229
Tl1 0.00444 -0.00192 -0.00111
Tl2 0.00433 0.00332 0.00097
Tl3 -0.00262 -0.00054 0.00128
Tl4 0.00290 -0.00440 -0.00184

V10 moved by 0.00156 0.00348 0.01451
Cl1 -0.00123 0.00111 -0.00089
Cl2 -0.00055 0.00152 -0.00140
Cl3 0.00022 0.00077 0.00010
Cl4 -0.00109 -0.00003 0.00183
Cl5 0.00161 -0.00088 -0.00130
Cl6 -0.00116 0.00145 0.00013
Cl7 0.00104 0.00002 0.00332
Cl8 -0.00706 0.01799 0.01165
Cl9 0.00131 0.00007 0.00089
Cl10 -0.00158 -0.00044 -0.00330
Cl11 0.00186 0.00203 -0.00032
Cl12 -0.00081 0.00303 0.00237
Cl13 0.00011 -0.00049 -0.00093
Cl14 0.00105 -0.00031 0.00036
Cl15 0.00724 -0.00012 0.03204
Cl16 -0.00282 0.01410 0.01538
Cl17 0.00087 -0.00005 -0.00079
Cl18 -0.00213 -0.00023 -0.00029
Cl19 0.00120 0.00062 0.00201
Cl20 -0.00317 -0.00013 0.00031
Cl21 0.00114 -0.00066 -0.00009
Cl22 -0.00163 0.00130 -0.00236
Cl23 -0.00052 -0.00241 -0.00114
Cl24 -0.00279 -0.00044 0.00114
Cl25 0.00051 0.00003 0.00005
Cl26 -0.00150 -0.00019 -0.00119
Cl27 -0.00318 -0.00107 0.00024
Cl28 -0.00347 0.00015 0.01061
Cl29 0.00219 -0.00064 -0.00180
Cl30 -0.00227 0.00248 0.00005
Cl31 0.00122 -0.00253 0.00242
Cl32 -0.00604 0.00227 0.00894
Cl33 0.00002 -0.00024 0.00128
Cl34 -0.00085 0.00069 -0.00246
Cl35 0.02071 -0.00792 0.05369
Cl36 -0.00159 -0.00005 0.00221
K1 0.00079 -0.00245 -0.00211
K2 -0.00125 -0.00193 0.00147
K3 0.00047 0.00199 0.00316
K4 -0.00005 -0.00092 0.00075
V1 0.00110 -0.00626 -0.00869
V2 0.00399 0.00254 -0.00330
V3 0.00107 -0.00137 0.00351
V4 -0.00045 -0.00081 0.00184
V5 0.00818 0.00174 -0.00356
V6 0.00199 0.00229 -0.00106
V7 0.00056 0.00030 -0.00137
V8 -0.00204 0.00057 0.00028
V9 0.00227 0.00001 -0.00337
V10 -0.02266 -0.02492 -0.13040
V11 0.00118 -0.00081 0.00238
V12 -0.00076 -0.00042 -0.00021
Rb1 -0.00057 0.00004 0.00086
Rb2 0.00002 0.00047 -0.00156
Rb3 -0.00017 0.00101 0.00082
Rb4 0.00421 -0.00005 -0.00257
Tl1 0.00473 -0.00224 0.00290
Tl2 0.00014 0.00075 0.00408
Tl3 -0.00220 0.00109 0.00179
Tl4 0.00260 -0.00142 0.00156

V10 moved by -0.00156 -0.00348 -0.01451
Cl1 -0.00134 0.00067 0.00057
Cl2 -0.00013 0.00011 0.00096
Cl3 -0.00052 0.00030 -0.00197
Cl4 -0.00057 0.00124 0.00002
Cl5 0.00170 -0.00163 0.00010
Cl6 -0.00062 0.00023 0.00211
Cl7 0.00248 -0.00191 -0.00014
Cl8 0.00293 -0.01829 -0.01596
Cl9 0.00108 0.00057 0.00153
Cl10 -0.00157 -0.00024 -0.00151
Cl11 0.00089 0.00050 -0.00384
Cl12 0.00010 0.00112 0.00316
Cl13 -0.00022 0.00003 0.00145
Cl14 0.00077 0.00003 0.00142
Cl15 -0.01193 0.00342 -0.03421
Cl16 0.00326 -0.01374 -0.01333
Cl17 0.00089 0.00045 0.00122
Cl18 -0.00130 0.00045 0.00177
Cl19 0.00108 0.00091 -0.00073
Cl20 -0.00194 0.00104 -0.00121
Cl21 -0.00122 0.00041 0.00217
Cl22 -0.00244 0.00070 0.00041
Cl23 0.00108 0.00045 -0.00261
Cl24 -0.00194 -0.00046 0.00265
Cl25 0.00044 0.00016 0.00177
Cl26 -0.00075 0.00031 0.00121
Cl27 -0.00173 0.00088 -0.00073
Cl28 0.00162 0.00006 -0.00979
Cl29 0.00280 -0.00065 0.00091
Cl30 -0.00209 0.00228 0.00144
Cl31 -0.00002 -0.00048 0.00016
Cl32 0.00214 0.00157 -0.01204
Cl33 0.00079 -0.00089 0.00138
Cl34 -0.00118 0.00166 0.00070
Cl35 -0.01852 0.00472 -0.05522
Cl36 -0.00223 0.00113 0.00255
K1 -0.00087 0.00225 0.00222
K2 0.00357 0.00120 -0.00264
K3 0.00148 -0.00354 -0.00317
K4 0.00024 -0.00031 -0.00080
V1 0.00106 0.00641 0.00349
V2 -0.00239 -0.00219 0.00419
V3 0.00145 -0.00072 0.00035
V4 -0.00074 0.00021 -0.00033
V5 -0.00463 -0.00438 0.00301
V6 -0.00471 -0.00242 0.00642
V7 0.00110 0.00032 -0.00441
V8 -0.00224 -0.00082 -0.00314
V9 0.00174 -0.00099 -0.00122
V10 0.02449 0.02468 0.13150
V11 0.00142 -0.00200 -0.00190
V12 -0.00175 0.00062 -0.00279
Rb1 -0.00073 0.00093 0.00035
Rb2 0.00101 -0.00050 0.00010
Rb3 -0.00024 0.00019 -0.00133
Rb4 -0.00166 -0.00086 0.00051
Tl1 0.00408 -0.00182 -0.00510
Tl2 0.00633 -0.00069 -0.00176
Tl3 -0.00210 0.00058 0.00085
Tl4 0.00235 -0.00330 -0.00083

V11 moved by 0.01500 0.00007 0.00000
Cl1 -0.00135 -0.00030 0.00004
Cl2 0.00094 0.00039 -0.00037
Cl3 -0.00019 0.00057 -0.00090
Cl4 -0.00091 0.00059 0.00086
Cl5 0.00144 -0.00269 -0.00047
Cl6 -0.00106 0.00154 0.00078
Cl7 0.00161 -0.00100 0.00171
Cl8 -0.00198 0.00039 -0.00212
Cl9 0.00092 0.00037 0.00126
Cl10 -0.00156 -0.00138 -0.00137
Cl11 0.00156 0.00111 -0.00214
Cl12 -0.00033 0.00222 0.00278
Cl13 0.02894 0.00873 0.00968
Cl14 0.00058 -0.00151 0.00159
Cl15 -0.00180 0.00157 0.00041
Cl16 0.00027 -0.00003 0.00104
Cl17 0.01308 -0.00951 0.00465
Cl18 -0.00431 0.00027 0.00059
Cl19 0.00109 0.00080 0.00078
Cl20 -0.00265 0.00035 -0.00027
Cl21 -0.00146 0.00028 0.00205
Cl22 -0.00095 0.00054 -0.00145
Cl23 0.00072 -0.00127 -0.00163
Cl24 -0.00266 -0.00036 0.00124
Cl25 0.01202 -0.00781 0.00396
Cl26 0.01057 -0.00141 -0.01372
Cl27 -0.00268 -0.00010 -0.00004
Cl28 -0.00111 0.00014 0.00050
Cl29 0.03531 0.00993 0.00964
Cl30 -0.00452 0.00363 0.00081
Cl31 0.00074 -0.00147 0.00141
Cl32 -0.00179 0.00193 -0.00156
Cl33 -0.00033 0.00030 0.00191
Cl34 0.01715 -0.00286 -0.02025
Cl35 0.00082 -0.00116 -0.00290
Cl36 -0.00218 0.00080 0.00142
K1 -0.00023 -0.00018 -0.00002
K2 0.00264 0.00032 0.00082
K3 0.00135 -0.00216 0.00265
K4 0.00063 -0.00094 0.00015
V1 0.00116 -0.00002 -0.00270
V2 0.00081 0.00014 0.00026
V3 -0.00217 0.00671 -0.00038
V4 0.00001 -0.00005 0.00056
V5 0.00215 -0.00153 -0.00026
V6 -0.00139 0.00002 0.00248
V7 -0.00278 0.00787 -0.00491
V8 0.00562 0.00067 -0.00720
V9 0.00236 -0.00054 -0.00195
V10 0.00121 -0.00050 0.00103
V11 -0.11589 -0.00396 0.01287
V12 -0.00051 -0.00471 -0.00251
Rb1 -0.00072 0.00085 0.00068
Rb2 0.00060 0.00020 -0.00109
Rb3 0.00442 -0.00021 -0.00155
Rb4 0.00137 -0.00053 -0.00216
Tl1 0.00599 -0.00434 -0.00174
Tl2 0.00057 0.00001 0.00303
Tl3 -0.00187 0.00034 0.00196
Tl4 0.00075 -0.00104 0.00001

V11 moved by -0.01500 -0.00007 0.00000
Cl1 -0.00123 0.00209 -0.00038
Cl2 -0.00162 0.00125 -0.00008
Cl3 -0.00010 0.00051 -0.00097
Cl4 -0.00075 0.00061 0.00097
Cl5 0.00186 0.00017 -0.00073
Cl6 -0.00074 0.00014 0.00146
Cl7 0.00189 -0.00088 0.00147
Cl8 -0.00236 0.00014 -0.00201
Cl9 0.00148 0.00026 0.00116
Cl10 -0.00159 0.00070 -0.00344
Cl11 0.00118 0.00142 -0.00203
Cl12 -0.00037 0.00191 0.00274
Cl13 -0.02681 -0.00797 -0.00843
Cl14 0.00124 0.00122 0.00021
Cl15 -0.00165 0.00116 -0.00016
Cl16 0.00031 -0.00010 0.00096
Cl17 -0.01121 0.00992 -0.00427
Cl18 0.00088 -0.00005 0.00090
Cl19 0.00118 0.00073 0.00051
Cl20 -0.00245 0.00055 -0.00063
Cl21 0.00139 -0.00053 0.00004
Cl22 -0.00312 0.00147 -0.00051
Cl23 -0.00017 -0.00068 -0.00212
Cl24 -0.00205 -0.00053 0.00255
Cl25 -0.01107 0.00788 -0.00210
Cl26 -0.01265 0.00142 0.01324
Cl27 -0.00224 -0.00010 -0.00044
Cl28 -0.00089 0.00001 0.00039
Cl29 -0.03248 -0.01261 -0.01157
Cl30 0.00016 0.00114 0.00070
Cl31 0.00045 -0.00153 0.00115
Cl32 -0.00195 0.00199 -0.00162
Cl33 0.00115 -0.00144 0.00075
Cl34 -0.01918 0.00530 0.01900
Cl35 -0.00033 -0.00113 -0.00230
Cl36 -0.00164 0.00029 0.00333
K1 0.00014 0.00000 0.00013
K2 -0.00031 -0.00103 -0.00200
K3 0.00060 0.00060 -0.00271
K4 -0.00045 -0.00030 -0.00020
V1 0.00100 0.00016 -0.00251
V2 0.00077 0.00020 0.00063
V3 0.00468 -0.00880 0.00422
V4 -0.00119 -0.00054 0.00096
V5 0.00141 -0.00111 -0.00029
V6 -0.00131 -0.00013 0.00291
V7 0.00445 -0.00726 -0.00086
V8 -0.00988 -0.00091 0.00431
V9 0.00165 -0.00044 -0.00265
V10 0.00118 -0.00042 0.00125
V11 0.11817 0.00143 -0.01206
V12 -0.00201 0.00491 -0.00049
Rb1 -0.00059 0.00012 0.00052
Rb2 0.00042 -0.00024 -0.00036
Rb3 -0.00486 0.00141 0.00106
Rb4 0.00117 -0.00037 0.00011
Tl1 0.00283 0.00029 -0.00047
Tl2 0.00587 0.00006 -0.00069
Tl3 -0.00242 0.00132 0.00070
Tl4 0.00420 -0.00368 0.00069

V11 moved by 0.00596 0.01376 0.00000
Cl1 -0.00227 -0.00186 -0.00013
Cl2 0.00010 -0.00124 -0.00135
Cl3 -0.00013 0.00043 -0.00081
Cl4 -0.00075 0.00054 0.00126
Cl5 0.00031 -0.00455 -0.00062
Cl6 -0.00006 -0.00188 0.00077
Cl7 0.00169 -0.00109 0.00159
Cl8 -0.00200 0.00067 -0.00212
Cl9 0.00144 -0.00004 0.00131
Cl10 -0.00270 -0.00116 -0.00040
Cl11 0.00081 0.00086 -0.00186
Cl12 0.00006 0.00110 0.00331
Cl13 0.01947 0.01485 0.00830
Cl14 -0.00057 -0.00108 0.00199
Cl15 -0.00180 0.00144 -0.00007
Cl16 0.00035 -0.00002 0.00105
Cl17 -0.00383 0.03317 -0.00846
Cl18 -0.00246 0.00063 0.00121
Cl19 0.00107 0.00092 0.00046
Cl20 -0.00277 0.00028 -0.00016
Cl21 -0.00051 0.00068 0.00158
Cl22 -0.00163 -0.00045 -0.00271
Cl23 0.00033 -0.00084 -0.00145
Cl24 -0.00241 -0.00025 0.00088
Cl25 -0.00206 0.02429 -0.00696
Cl26 0.00212 0.00784 -0.00012
Cl27 -0.00240 0.00015 -0.00026
Cl28 -0.00108 0.00009 0.00027
Cl29 0.02585 0.01642 0.00705
Cl30 -0.00261 0.00410 0.00053
Cl31 0.00075 -0.00155 0.00148
Cl32 -0.00180 0.00186 -0.00182
Cl33 0.00111 -0.00117 0.00040
Cl34 0.00210 0.00908 -0.00085
Cl35 0.00036 -0.00098 -0.00341
Cl36 -0.00179 0.00120 0.00268
K1 -0.00014 0.00011 0.00041
K2 0.00235 0.00079 0.00113
K3 0.00006 -0.00348 -0.00006
K4 -0.00090 0.00055 -0.00048
V1 0.00094 0.00027 -0.00286
V2 0.00086 0.00017 0.00025
V3 0.00670 0.01200 0.00169
V4 -0.00022 0.00219 0.00083
V5 0.00202 -0.00155 0.00027
V6 -0.00144 0.00008 0.00236
V7 0.00600 0.01322 -0.00289
V8 0.00165 -0.00382 -0.00747
V9 0.00188 -0.00049 -0.00260
V10 0.00134 -0.00066 0.00168
V11 -0.04696 -0.12168 0.00164
V12 -0.00526 0.00183 0.00475
Rb1 -0.00044 0.00129 0.00055
Rb2 0.00062 -0.00005 -0.00110
Rb3 0.00247 -0.00148 -0.00155
Rb4 0.00126 -0.00054 -0.00089
Tl1 0.00227 -0.00087 0.00130
Tl2 0.00257 -0.00049 0.00395
Tl3 -0.00248 0.00327 -0.00082
Tl4 0.00256 -0.00308 -0.00267

V11 moved by -0.00596 -0.01376 0.00000
Cl1 -0.00030 0.00363 -0.00019
Cl2 -0.00078 0.00288 0.00092
Cl3 -0.00017 0.00065 -0.00105
Cl4 -0.00091 0.00066 0.00059
Cl5 0.00300 0.00203 -0.00056
Cl6 -0.00173 0.00356 0.00147
Cl7 0.00182 -0.00080 0.00160
Cl8 -0.00234 -0.00014 -0.00202
Cl9 0.00094 0.00068 0.00111
Cl10 -0.00045 0.00049 -0.00442
Cl11 0.00194 0.00167 -0.00231
Cl12 -0.00077 0.00305 0.00222
Cl13 -0.01798 -0.01453 -0.00729
Cl14 0.00238 0.00080 -0.00021
Cl15 -0.00167 0.00129 0.00031
Cl16 0.00025 -0.00012 0.00096
Cl17 0.00495 -0.03067 0.00809
Cl18 -0.00097 -0.00040 0.00027
Cl19 0.00121 0.00061 0.00084
Cl20 -0.00234 0.00062 -0.00075
Cl21 0.00043 -0.00093 0.00050
Cl22 -0.00243 0.00244 0.00075
Cl23 0.00023 -0.00111 -0.00230
Cl24 -0.00231 -0.00064 0.00292
Cl25 0.00358 -0.02585 0.00929
Cl26 -0.00447 -0.00766 0.00035
Cl27 -0.00252 -0.00035 -0.00022
Cl28 -0.00091 0.00005 0.00064
Cl29 -0.02265 -0.01863 -0.00874
Cl30 -0.00175 0.00066 0.00097
Cl31 0.00044 -0.00145 0.00111
Cl32 -0.00195 0.00206 -0.00137
Cl33 -0.00031 0.00003 0.00226
Cl34 -0.00399 -0.00682 -0.00125
Cl35 0.00014 -0.00131 -0.00180
Cl36 -0.00203 -0.00012 0.00208
K1 0.00006 -0.00029 -0.00030
K2 -0.00002 -0.00150 -0.00231
K3 0.00189 0.00192 0.00001
K4 0.00109 -0.00178 0.00043
V1 0.00122 -0.00013 -0.00233
V2 0.00072 0.00016 0.00063
V3 -0.00427 -0.01426 0.00216
V4 -0.00096 -0.00279 0.00068
V5 0.00154 -0.00109 -0.00083
V6 -0.00125 -0.00020 0.00303
V7 -0.00427 -0.01241 -0.00290
V8 -0.00593 0.00355 0.00460
V9 0.00212 -0.00049 -0.00199
V10 0.00105 -0.00026 0.00059
V11 0.04979 0.11872 -0.00044
V12 0.00276 -0.00162 -0.00775
Rb1 -0.00086 -0.00032 0.00064
Rb2 0.00040 0.00001 -0.00035
Rb3 -0.00289 0.00268 0.00105
Rb4 0.00127 -0.00036 -0.00116
Tl1 0.00653 -0.00318 -0.00351
Tl2 0.00386 0.00056 -0.00161
Tl3 -0.00182 -0.00161 0.00347
Tl4 0.00239 -0.00164 0.00339

V11 moved by 0.00156 0.00348 0.01451
Cl1 -0.00133 0.00008 0.00082
Cl2 -0.00044 -0.00057 0.00019
Cl3 -0.00031 0.00068 -0.00135
Cl4 -0.00091 0.00077 0.00019
Cl5 0.00156 -0.00240 0.00014
Cl6 -0.00099 -0.00015 0.00264
Cl7 0.00201 -0.00105 0.00092
Cl8 -0.00186 0.00012 -0.00317
Cl9 0.00116 0.00039 0.00102
Cl10 -0.00133 0.00026 -0.00041
Cl11 0.00119 0.00121 -0.00295
Cl12 -0.00063 0.00216 0.00266
Cl13 0.01260 0.00745 0.01458
Cl14 0.00096 0.00041 0.00191
Cl15 -0.00165 0.00088 -0.00080
Cl16 0.00019 0.00000 0.00019
Cl17 0.00433 -0.00232 0.01123
Cl18 -0.00201 0.00083 0.00237
Cl19 0.00097 0.00072 -0.00047
Cl20 -0.00205 0.00080 -0.00136
Cl21 0.00092 0.00041 0.00054
Cl22 -0.00219 -0.00025 -0.00006
Cl23 -0.00001 -0.00031 -0.00351
Cl24 -0.00313 -0.00067 0.00172
Cl25 0.00242 -0.00224 0.01134
Cl26 -0.01013 0.00626 0.03573
Cl27 -0.00209 0.00017 -0.00122
Cl28 -0.00109 -0.00004 -0.00041
Cl29 0.01857 0.00702 0.01439
Cl30 -0.00175 0.00223 0.00241
Cl31 0.00043 -0.00132 0.00049
Cl32 -0.00174 0.00139 -0.00276
Cl33 0.00131 -0.00205 0.00043
Cl34 -0.02134 0.01166 0.05355
Cl35 -0.00034 -0.00135 -0.00471
Cl36 -0.00252 0.00109 0.00183
K1 0.00006 0.00028 0.00120
K2 0.00161 0.00059 0.00064
K3 0.00325 -0.00284 0.00257
K4 0.00015 -0.00027 -0.00114
V1 0.00117 0.00017 -0.00168
V2 0.00080 0.00008 0.00196
V3 0.00058 0.00368 -0.00209
V4 -0.00087 0.00039 -0.00030
V5 0.00166 -0.00104 0.00120
V6 -0.00126 -0.00020 0.00418
V7 -0.00004 0.00428 -0.00672
V8 -0.00685 -0.00522 -0.00776
V9 0.00201 -0.00088 -0.00119
V10 0.00151 -0.00042 0.00336
V11 0.00117 -0.03590 -0.13516
V12 -0.00332 0.00774 -0.00445
Rb1 -0.00064 0.00070 0.00070
Rb2 0.00041 -0.00043 0.00021
Rb3 -0.00132 -0.00074 -0.00247
Rb4 0.00097 -0.00028 0.00183
Tl1 0.00234 0.00173 -0.00306
Tl2 0.00651 0.00146 0.00544
Tl3 -0.00235 0.00098 0.00159
Tl4 0.00371 -0.00612 0.00303

V11 moved by -0.00156 -0.00348 -0.01451
Cl1 -0.00124 0.00169 -0.00115
Cl2 -0.00023 0.00221 -0.00063
Cl3 0.00001 0.00040 -0.00051
Cl4 -0.00075 0.00043 0.00166
Cl5 0.00175 -0.00012 -0.00132
Cl6 -0.00080 0.00183 -0.00040
Cl7 0.00149 -0.00083 0.00227
Cl8 -0.00247 0.00041 -0.00097
Cl9 0.00122 0.00025 0.00139
Cl10 -0.00182 -0.00093 -0.00439
Cl11 0.00156 0.00131 -0.00122
Cl12 -0.00008 0.00199 0.00287
Cl13 -0.01219 -0.00764 -0.01400
Cl14 0.00086 -0.00069 -0.00013
Cl15 -0.00182 0.00186 0.00104
Cl16 0.00041 -0.00014 0.00182
Cl17 -0.00254 0.00255 -0.01073
Cl18 -0.00143 -0.00061 -0.00088
Cl19 0.00131 0.00081 0.00176
Cl20 -0.00305 0.00011 0.00045
Cl21 -0.00101 -0.00066 0.00155
Cl22 -0.00188 0.00225 -0.00188
Cl23 0.00057 -0.00165 -0.00024
Cl24 -0.00159 -0.00021 0.00208
Cl25 -0.00152 0.00258 -0.00960
Cl26 0.00926 -0.00667 -0.03819
Cl27 -0.00283 -0.00037 0.00074
Cl28 -0.00091 0.00018 0.00132
Cl29 -0.01437 -0.00875 -0.01552
Cl30 -0.00261 0.00253 -0.00091
Cl31 0.00076 -0.00168 0.00210
Cl32 -0.00201 0.00253 -0.00043
Cl33 -0.00050 0.00092 0.00223
Cl34 0.01748 -0.00863 -0.05166
Cl35 0.00084 -0.00094 -0.00050
Cl36 -0.00130 -0.00001 0.00293
K1 -0.00014 -0.00047 -0.00109
K2 0.00072 -0.00130 -0.00181
K3 -0.00133 0.00129 -0.00263
K4 0.00004 -0.00096 0.00109
V1 0.00099 -0.00003 -0.00352
V2 0.00078 0.00026 -0.00107
V3 0.00194 -0.00575 0.00595
V4 -0.00031 -0.00099 0.00182
V5 0.00190 -0.00161 -0.00176
V6 -0.00144 0.00008 0.00120
V7 0.00172 -0.00369 0.00092
V8 0.00258 0.00496 0.00490
V9 0.00199 -0.00010 -0.00340
V10 0.00088 -0.00051 -0.00109
V11 0.00222 0.03313 0.13462
V12 0.00083 -0.00755 0.00145
Rb1 -0.00066 0.00027 0.00050
Rb2 0.00061 0.00040 -0.00166
Rb3 0.00089 0.00194 0.00196
Rb4 0.00156 -0.00062 -0.00389
Tl1 0.00646 -0.00578 0.00085
Tl2 -0.00006 -0.00138 -0.00307
Tl3 -0.00195 0.00068 0.00107
Tl4 0.00124 0.00138 -0.00230

V12 moved by 0.01500 0.00007 0.00000
Cl1 -0.00163 -0.00046 0.00055
Cl2 0.02804 0.00924 0.00954
Cl3 -0.00016 0.00058 -0.00090
Cl4 -0.00105 0.00093 0.00129
Cl5 -0.00105 -0.00104 -0.00079
Cl6 0.01090 -0.00828 0.00554
Cl7 0.00170 -0.00106 0.00171
Cl8 -0.00224 0.00047 -0.00195
Cl9 0.00246 -0.00026 0.00070
Cl10 -0.00286 0.00006 -0.00136
Cl11 0.00036 0.00121 -0.00272
Cl12 0.00008 0.00178 0.00296
Cl13 0.00120 -0.00068 0.00011
Cl14 0.00085 -0.00134 0.00111
Cl15 -0.00184 0.00134 0.00003
Cl16 0.00022 -0.00002 0.00103
Cl17 0.00073 0.00091 -0.00014
Cl18 -0.00191 -0.00131 0.00087
Cl19 0.00119 0.00079 0.00099
Cl20 -0.00282 0.00032 -0.00023
Cl21 -0.00012 -0.00139 0.00209
Cl22 -0.00233 0.00107 -0.00094
Cl23 0.00007 -0.00048 -0.00168
Cl24 -0.00209 -0.00064 0.00183
Cl25 0.01166 -0.00108 -0.01087
Cl26 0.01031 -0.00744 0.00301
Cl27 -0.00262 0.00000 -0.00022
Cl28 -0.00134 0.00009 0.00068
Cl29 0.00017 0.00063 -0.00043
Cl30 0.03536 0.01539 0.01222
Cl31 0.00080 -0.00151 0.00140
Cl32 -0.00180 0.00203 -0.00156
Cl33 0.01852 -0.00434 -0.01935
Cl34 -0.00169 0.00196 -0.00025
Cl35 -0.00034 -0.00067 -0.00366
Cl36 -0.00131 0.00053 0.00221
K1 -0.00174 -0.00009 0.00165
K2 0.00586 -0.00110 -0.00203
K3 0.00155 -0.00113 0.00009
K4 0.00045 -0.00197 0.00273
V1 0.00103 0.00017 -0.00278
V2 0.00136 -0.00011 0.00054
V3 0.00898 -0.00034 -0.00401
V4 -0.00408 0.00744 -0.00132
V5 0.00188 -0.00127 -0.00049
V6 -0.00119 -0.00024 0.00262
V7 0.00144 0.00051 -0.00307
V8 -0.00562 0.00776 -0.00359
V9 0.00195 -0.00062 -0.00254
V10 0.00169 -0.00056 0.00161
V11 0.00206 -0.00609 -0.00082
V12 -0.12201 -0.00546 0.00930
Rb1 -0.00057 0.00070 0.00030
Rb2 0.00041 0.00045 -0.00066
Rb3 0.00110 0.00121 0.00110
Rb4 0.00015 0.00039 -0.00115
Tl1 0.00466 -0.00244 -0.00045
Tl2 0.00288 -0.00007 0.00109
Tl3 -0.00022 -0.00195 0.00052
Tl4 0.00258 -0.00250 -0.00147

V12 moved by -0.01500 -0.00007 0.00000
Cl1 -0.00094 0.00224 -0.00088
Cl2 -0.03103 -0.00886 -0.01070
Cl3 -0.00014 0.00049 -0.00096
Cl4 -0.00061 0.00027 0.00056
Cl5 0.00433 -0.00146 -0.00040
Cl6 -0.01277 0.00995 -0.00325
Cl7 0.00181 -0.00082 0.00147
Cl8 -0.00210 0.00006 -0.00219
Cl9 -0.00008 0.00090 0.00171
Cl10 -0.00029 -0.00075 -0.00346
Cl11 0.00239 0.00132 -0.00144
Cl12 -0.00079 0.00237 0.00257
Cl13 -0.00130 0.00022 0.00041
Cl14 0.00098 0.00106 0.00068
Cl15 -0.00163 0.00139 0.00021
Cl16 0.00037 -0.00011 0.00098
Cl17 0.00102 -0.00050 0.00057
Cl18 -0.00153 0.00154 0.00062
Cl19 0.00109 0.00074 0.00030
Cl20 -0.00229 0.00058 -0.00067
Cl21 0.00004 0.00113 0.00001
Cl22 -0.00173 0.00093 -0.00102
Cl23 0.00049 -0.00146 -0.00207
Cl24 -0.00263 -0.00026 0.00197
Cl25 -0.01084 0.00139 0.01318
Cl26 -0.01257 0.00767 -0.00302
Cl27 -0.00230 -0.00019 -0.00026
Cl28 -0.00065 0.00005 0.00022
Cl29 0.00483 -0.00193 -0.00046
Cl30 -0.03740 -0.00916 -0.00967
Cl31 0.00039 -0.00149 0.00118
Cl32 -0.00195 0.00189 -0.00162
Cl33 -0.01772 0.00310 0.02148
Cl34 -0.00035 0.00039 -0.00151
Cl35 0.00084 -0.00162 -0.00154
Cl36 -0.00251 0.00056 0.00255
K1 0.00165 -0.00010 -0.00155
K2 -0.00350 0.00039 0.00083
K3 0.00041 -0.00044 -0.00013
K4 -0.00026 0.00073 -0.00276
V1 0.00113 -0.00002 -0.00242
V2 0.00022 0.00044 0.00035
V3 -0.00648 -0.00176 0.00789
V4 0.00288 -0.00804 0.00281
V5 0.00168 -0.00137 -0.00007
V6 -0.00151 0.00012 0.00276
V7 0.00022 0.00009 -0.00271
V8 0.00135 -0.00801 0.00075
V9 0.00205 -0.00036 -0.00206
V10 0.00071 -0.00037 0.00066
V11 0.00056 0.00329 0.00130
V12 0.11975 0.00535 -0.01259
Rb1 -0.00073 0.00027 0.00090
Rb2 0.00061 -0.00048 -0.00079
Rb3 -0.00152 -0.00001 -0.00161
Rb4 0.00238 -0.00129 -0.00091
Tl1 0.00415 -0.00161 -0.00178
Tl2 0.00356 0.00015 0.00125
Tl3 -0.00407 0.00360 0.00212
Tl4 0.00237 -0.00222 0.00216

V12 moved by 0.00596 0.01376 0.00000
Cl1 -0.00278 -0.00008 0.00095
Cl2 0.01882 0.01564 0.00822
Cl3 -0.00010 0.00058 -0.00087
Cl4 -0.00095 0.00072 0.00077
Cl5 0.00079 -0.00069 -0.00012
Cl6 -0.00458 0.03085 -0.00657
Cl7 0.00163 -0.00105 0.00181
Cl8 -0.00211 0.00042 -0.00222
Cl9 0.00171 -0.00137 -0.00043
Cl10 -0.00197 0.00043 -0.00181
Cl11 0.00104 0.00138 -0.00326
Cl12 -0.00036 0.00227 0.00317
Cl13 0.00039 -0.00233 -0.00101
Cl14 -0.00009 -0.00292 0.00089
Cl15 -0.00165 0.00130 0.00046
Cl16 0.00031 -0.00019 0.00113
Cl17 0.00172 -0.00253 -0.00016
Cl18 -0.00306 -0.00320 0.00070
Cl19 0.00113 0.00088 0.00064
Cl20 -0.00262 0.00031 -0.00048
Cl21 -0.00142 -0.00113 0.00293
Cl22 -0.00175 0.00063 -0.00083
Cl23 0.00082 -0.00217 -0.00136
Cl24 -0.00290 -0.00086 0.00212
Cl25 0.00383 0.00781 0.00081
Cl26 -0.00388 0.02523 -0.00865
Cl27 -0.00254 -0.00006 -0.00046
Cl28 -0.00088 0.00035 0.00038
Cl29 0.00208 0.00117 -0.00071
Cl30 0.02496 0.02125 0.00935
Cl31 0.00064 -0.00150 0.00112
Cl32 -0.00178 0.00191 -0.00154
Cl33 0.00359 0.00762 0.00211
Cl34 -0.00049 0.00067 -0.00189
Cl35 0.00038 -0.00040 -0.00238
Cl36 -0.00170 0.00062 0.00174
K1 -0.00044 -0.00040 0.00217
K2 0.00380 -0.00246 -0.00201
K3 0.00002 0.00043 -0.00045
K4 -0.00080 -0.00329 -0.00002
V1 0.00098 0.00017 -0.00292
V2 0.00104 -0.00007 0.00113
V3 0.00511 -0.00476 -0.00422
V4 0.00464 0.01262 0.00070
V5 0.00188 -0.00128 -0.00039
V6 -0.00149 0.00012 0.00240
V7 0.00120 0.00276 -0.00279
V8 0.00347 0.01308 -0.00143
V9 0.00213 -0.00067 -0.00189
V10 0.00108 -0.00044 0.00086
V11 -0.00283 0.00036 0.00666
V12 -0.05377 -0.12015 -0.00249
Rb1 -0.00055 0.00047 0.00024
Rb2 0.00076 0.00091 -0.00077
Rb3 0.00088 0.00165 0.00142
Rb4 0.00133 -0.00084 -0.00335
Tl1 0.00410 0.00039 -0.00339
Tl2 0.00311 0.00032 0.00164
Tl3 -0.00434 0.00205 0.00377
Tl4 0.00248 -0.00250 0.00053

V12 moved by -0.00596 -0.01376 0.00000
Cl1 0.00022 0.00186 -0.00127
Cl2 -0.02115 -0.01478 -0.00914
Cl3 -0.00020 0.00050 -0.00100
Cl4 -0.00070 0.00048 0.00108
Cl5 0.00250 -0.00182 -0.00106
Cl6 0.00339 -0.03121 0.00964
Cl7 0.00188 -0.00084 0.00138
Cl8 -0.00223 0.00011 -0.00193
Cl9 0.00068 0.00203 0.00285
Cl10 -0.00119 -0.00111 -0.00300
Cl11 0.00171 0.00114 -0.00091
Cl12 -0.00036 0.00189 0.00236
Cl13 -0.00050 0.00187 0.00152
Cl14 0.00190 0.00264 0.00089
Cl15 -0.00182 0.00143 -0.00022
Cl16 0.00029 0.00005 0.00088
Cl17 0.00003 0.00294 0.00059
Cl18 -0.00038 0.00343 0.00078
Cl19 0.00115 0.00065 0.00066
Cl20 -0.00249 0.00060 -0.00042
Cl21 0.00133 0.00088 -0.00084
Cl22 -0.00231 0.00137 -0.00112
Cl23 -0.00026 0.00022 -0.00239
Cl24 -0.00182 -0.00003 0.00168
Cl25 -0.00277 -0.00766 0.00082
Cl26 0.00109 -0.02336 0.00819
Cl27 -0.00238 -0.00014 -0.00003
Cl28 -0.00111 -0.00020 0.00053
Cl29 0.00293 -0.00246 -0.00019
Cl30 -0.02742 -0.01555 -0.00706
Cl31 0.00055 -0.00150 0.00146
Cl32 -0.00197 0.00201 -0.00165
Cl33 -0.00294 -0.00867 0.00090
Cl34 -0.00155 0.00167 0.00013
Cl35 0.00012 -0.00188 -0.00283
Cl36 -0.00212 0.00046 0.00302
K1 0.00035 0.00022 -0.00207
K2 -0.00147 0.00174 0.00082
K3 0.00193 -0.00199 0.00041
K4 0.00099 0.00206 -0.00002
V1 0.00118 -0.00002 -0.00228
V2 0.00054 0.00041 -0.00025
V3 -0.00259 0.00269 0.00808
V4 -0.00591 -0.01341 0.00082
V5 0.00167 -0.00136 -0.00016
V6 -0.00120 -0.00024 0.00298
V7 0.00045 -0.00215 -0.00300
V8 -0.00766 -0.01316 -0.00143
V9 0.00187 -0.00031 -0.00270
V10 0.00132 -0.00048 0.00141
V11 0.00542 -0.00318 -0.00618
V12 0.05102 0.12045 -0.00130
Rb1 -0.00075 0.00050 0.00096
Rb2 0.00026 -0.00094 -0.00069
Rb3 -0.00129 -0.00045 -0.00193
Rb4 0.00121 -0.00007 0.00128
Tl1 0.00471 -0.00445 0.00116
Tl2 0.00333 -0.00025 0.00070
Tl3 0.00006 -0.00038 -0.00113
Tl4 0.00248 -0.00222 0.00016

V12 moved by 0.00156 0.00348 0.01451
Cl1 -0.00124 0.00137 0.00089
Cl2 0.01242 0.00847 0.01464
Cl3 -0.00028 0.00057 -0.00166
Cl4 -0.00072 0.00003 -0.00011
Cl5 0.00132 -0.00056 0.00105
Cl6 0.00256 -0.00177 0.01219
Cl7 0.00201 -0.00068 0.00097
Cl8 -0.00191 -0.00017 -0.00319
Cl9 0.00095 -0.00119 0.00195
Cl10 -0.00078 0.00014 -0.00284
Cl11 0.00129 0.00101 -0.00265
Cl12 -0.00059 0.00265 0.00141
Cl13 -0.00011 -0.00159 0.00057
Cl14 0.00086 -0.00092 0.00181
Cl15 -0.00176 0.00155 -0.00055
Cl16 0.00015 0.00008 0.00053
Cl17 0.00078 -0.00082 0.00174
Cl18 -0.00176 -0.00094 0.00147
Cl19 0.00121 0.00061 -0.00063
Cl20 -0.00204 0.00048 -0.00133
Cl21 0.00015 0.00053 0.00286
Cl22 -0.00210 0.00116 -0.00104
Cl23 0.00041 -0.00146 -0.00239
Cl24 -0.00259 -0.00048 0.00121
Cl25 -0.00895 0.00658 0.03681
Cl26 0.00080 -0.00226 0.01037
Cl27 -0.00247 -0.00023 -0.00106
Cl28 -0.00052 0.00037 -0.00073
Cl29 0.00288 -0.00074 0.00113
Cl30 0.01579 0.01113 0.01591
Cl31 0.00041 -0.00163 0.00033
Cl32 -0.00180 0.00193 -0.00231
Cl33 -0.01637 0.00871 0.05418
Cl34 -0.00049 -0.00015 -0.00185
Cl35 -0.00065 -0.00043 -0.00340
Cl36 -0.00227 0.00023 0.00063
K1 0.00203 0.00111 0.00314
K2 -0.00025 -0.00182 -0.00277
K3 0.00102 -0.00039 -0.00100
K4 0.00242 -0.00261 0.00251
V1 0.00130 -0.00021 -0.00124
V2 0.00032 0.00052 0.00211
V3 -0.00328 -0.00602 -0.00447
V4 -0.00140 0.00383 -0.00313
V5 0.00188 -0.00150 0.00119
V6 -0.00143 0.00019 0.00362
V7 0.00058 0.00098 -0.00400
V8 -0.00284 0.00441 -0.00514
V9 0.00251 -0.00038 -0.00030
V10 0.00096 -0.00074 0.00244
V11 -0.00076 0.00606 -0.00267
V12 -0.00471 -0.03553 -0.13539
Rb1 -0.00075 0.00012 0.00130
Rb2 0.00057 0.00018 -0.00042
Rb3 0.00027 0.00153 0.00090
Rb4 0.00186 -0.00309 0.00096
Tl1 0.00428 -0.00195 -0.00101
Tl2 0.00349 0.00053 0.00256
Tl3 -0.00474 0.00534 -0.00042
Tl4 0.00213 -0.00210 0.00430

V12 moved by -0.00156 -0.00348 -0.01451
Cl1 -0.00133 0.00041 -0.00121
Cl2 -0.01362 -0.00709 -0.01514
Cl3 -0.00002 0.00051 -0.00020
Cl4 -0.00093 0.00117 0.00196
Cl5 0.00198 -0.00195 -0.00224
Cl6 -0.00439 0.00360 -0.01001
Cl7 0.00150 -0.00121 0.00222
Cl8 -0.00242 0.00070 -0.00095
Cl9 0.00144 0.00185 0.00046
Cl10 -0.00236 -0.00082 -0.00197
Cl11 0.00146 0.00152 -0.00152
Cl12 -0.00013 0.00150 0.00411
Cl13 0.00000 0.00113 -0.00005
Cl14 0.00096 0.00065 -0.00002
Cl15 -0.00171 0.00118 0.00080
Cl16 0.00044 -0.00022 0.00148
Cl17 0.00098 0.00122 -0.00131
Cl18 -0.00168 0.00117 0.00002
Cl19 0.00107 0.00092 0.00193
Cl20 -0.00307 0.00043 0.00043
Cl21 -0.00023 -0.00079 -0.00078
Cl22 -0.00196 0.00084 -0.00091
Cl23 0.00015 -0.00049 -0.00137
Cl24 -0.00213 -0.00041 0.00258
Cl25 0.00859 -0.00586 -0.03254
Cl26 -0.00300 0.00223 -0.01026
Cl27 -0.00245 0.00003 0.00057
Cl28 -0.00148 -0.00022 0.00163
Cl29 0.00212 -0.00055 -0.00201
Cl30 -0.01934 -0.00594 -0.01423
Cl31 0.00079 -0.00137 0.00225
Cl32 -0.00195 0.00198 -0.00088
Cl33 0.01901 -0.01055 -0.05515
Cl34 -0.00154 0.00250 0.00009
Cl35 0.00116 -0.00186 -0.00181
Cl36 -0.00155 0.00085 0.00413
K1 -0.00213 -0.00131 -0.00306
K2 0.00260 0.00111 0.00159
K3 0.00094 -0.00117 0.00096
K4 -0.00220 0.00136 -0.00253
V1 0.00086 0.00035 -0.00395
V2 0.00126 -0.00019 -0.00122
V3 0.00580 0.00393 0.00832
V4 0.00020 -0.00441 0.00466
V5 0.00168 -0.00114 -0.00175
V6 -0.00127 -0.00031 0.00176
V7 0.00108 -0.00036 -0.00178
V8 -0.00144 -0.00468 0.00227
V9 0.00149 -0.00060 -0.00429
V10 0.00143 -0.00019 -0.00017
V11 0.00335 -0.00886 0.00314
V12 0.00133 0.03574 0.13351
Rb1 -0.00055 0.00085 -0.00010
Rb2 0.00045 -0.00021 -0.00103
Rb3 -0.00069 -0.00033 -0.00142
Rb4 0.00067 0.00220 -0.00304
Tl1 0.00453 -0.00211 -0.00122
Tl2 0.00294 -0.00046 -0.00023
Tl3 0.00047 -0.00368 0.00307
Tl4 0.00283 -0.00262 -0.00361

Rb1 moved by 0.01500 0.00007 0.00000
Cl1 -0.00036 0.00072 -0.00137
Cl2 -0.00023 0.00073 -0.00024
Cl3 -0.00033 0.00041 -0.00051
Cl4 -0.00077 0.00094 0.00109
Cl5 0.00181 -0.00112 -0.00096
Cl6 -0.00101 0.00074 0.00131
Cl7 0.00464 -0.00197 0.00527
Cl8 -0.00235 -0.00015 -0.00217
Cl9 0.00109 0.00031 0.00123
Cl10 0.00034 -0.00365 -0.00039
Cl11 0.00140 0.00128 -0.00210
Cl12 0.00968 0.00457 0.00047
Cl13 0.00018 -0.00049 0.00009
Cl14 0.00117 -0.00014 0.00076
Cl15 -0.00274 0.00152 0.00001
Cl16 -0.00052 -0.00016 0.00089
Cl17 0.00056 -0.00002 0.00013
Cl18 -0.00167 0.00021 0.00087
Cl19 0.00157 0.00118 0.00061
Cl20 -0.00210 0.00076 -0.00038
Cl21 -0.00004 -0.00010 0.00090
Cl22 0.00600 0.00371 0.00422
Cl23 0.00047 -0.00094 -0.00146
Cl24 0.00087 -0.00612 0.00087
Cl25 0.00066 -0.00007 0.00116
Cl26 -0.00111 -0.00001 0.00001
Cl27 -0.00243 0.00051 -0.00027
Cl28 -0.00138 0.00033 0.00020
Cl29 0.00256 -0.00052 -0.00053
Cl30 -0.00222 0.00241 0.00071
Cl31 -0.00011 -0.00197 0.00119
Cl32 0.00021 0.00369 -0.00502
Cl33 0.00036 -0.00052 0.00133
Cl34 -0.00131 0.00087 -0.00067
Cl35 0.00017 -0.00124 -0.00248
Cl36 -0.00212 0.00016 0.00217
K1 -0.00005 -0.00003 0.00011
K2 0.00122 -0.00041 -0.00047
K3 0.00108 -0.00079 -0.00003
K4 0.00197 -0.00111 0.00040
V1 0.00581 0.00103 -0.00070
V2 0.00086 -0.00009 0.00052
V3 0.00018 -0.00047 0.00256
V4 -0.00047 -0.00033 0.00045
V5 0.00295 -0.00352 0.00073
V6 -0.00101 -0.00106 -0.00022
V7 -0.00065 0.00064 -0.00090
V8 -0.00232 -0.00014 -0.00129
V9 0.00266 -0.00206 -0.00261
V10 0.00240 0.00003 0.00098
V11 0.00124 -0.00113 0.00020
V12 -0.00117 0.00018 -0.00163
Rb1 -0.03619 0.00105 -0.00340
Rb2 0.00039 0.00026 -0.00030
Rb3 0.00006 -0.00008 -0.00047
Rb4 0.00075 -0.00052 -0.00086
Tl1 0.00751 -0.00292 -0.00240
Tl2 0.00215 0.00341 0.00102
Tl3 -0.00200 0.00076 0.00132
Tl4 0.00171 0.00145 0.00005

Rb1 moved by -0.01500 -0.00007 0.00000
Cl1 -0.00225 0.00110 0.00101
Cl2 -0.00042 0.00093 -0.00023
Cl3 -0.00007 0.00070 -0.00132
Cl4 -0.00091 0.00025 0.00073
Cl5 0.00149 -0.00140 -0.00028
Cl6 -0.00079 0.00094 0.00095
Cl7 -0.00103 0.00003 -0.00195
Cl8 -0.00198 0.00068 -0.00195
Cl9 0.00132 0.00031 0.00119
Cl10 -0.00348 0.00297 -0.00443
Cl11 0.00133 0.00125 -0.00205
Cl12 -0.00966 -0.00026 0.00492
Cl13 -0.00028 0.00002 0.00043
Cl14 0.00066 -0.00016 0.00103
Cl15 -0.00071 0.00122 0.00024
Cl16 0.00109 0.00004 0.00111
Cl17 0.00122 0.00040 0.00029
Cl18 -0.00180 0.00004 0.00065
Cl19 0.00069 0.00035 0.00069
Cl20 -0.00300 0.00012 -0.00054
Cl21 -0.00003 -0.00014 0.00118
Cl22 -0.01048 -0.00188 -0.00652
Cl23 0.00007 -0.00099 -0.00228
Cl24 -0.00554 0.00507 0.00289
Cl25 0.00028 0.00026 0.00070
Cl26 -0.00114 0.00010 -0.00001
Cl27 -0.00249 -0.00071 -0.00019
Cl28 -0.00063 -0.00018 0.00068
Cl29 0.00242 -0.00075 -0.00033
Cl30 -0.00213 0.00234 0.00080
Cl31 0.00130 -0.00103 0.00134
Cl32 -0.00399 0.00016 0.00199
Cl33 0.00046 -0.00062 0.00133
Cl34 -0.00071 0.00150 -0.00108
Cl35 0.00031 -0.00105 -0.00272
Cl36 -0.00169 0.00093 0.00259
K1 -0.00004 -0.00016 -0.00001
K2 0.00112 -0.00030 -0.00071
K3 0.00087 -0.00077 -0.00001
K4 -0.00179 -0.00012 -0.00047
V1 -0.00362 -0.00090 -0.00447
V2 0.00073 0.00041 0.00037
V3 0.00232 -0.00163 0.00132
V4 -0.00072 -0.00028 0.00108
V5 0.00060 0.00087 -0.00128
V6 -0.00166 0.00095 0.00563
V7 0.00231 -0.00002 -0.00490
V8 -0.00195 -0.00011 -0.00157
V9 0.00135 0.00110 -0.00198
V10 0.00000 -0.00096 0.00131
V11 0.00137 -0.00166 0.00029
V12 -0.00133 0.00002 -0.00137
Rb1 0.03455 0.00017 0.00479
Rb2 0.00063 -0.00029 -0.00116
Rb3 -0.00048 0.00127 -0.00004
Rb4 0.00178 -0.00039 -0.00120
Tl1 0.00131 -0.00115 0.00017
Tl2 0.00431 -0.00335 0.00132
Tl3 -0.00229 0.00091 0.00133
Tl4 0.00320 -0.00615 0.00066

Rb1 moved by 0.00596 0.01376 0.00000
Cl1 -0.00109 0.00159 -0.00016
Cl2 -0.00044 0.00098 -0.00005
Cl3 -0.00006 0.00115 -0.00107
Cl4 -0.00058 0.00052 0.00079
Cl5 0.00189 -0.00064 -0.00060
Cl6 -0.00092 0.00108 0.00109
Cl7 0.00215 0.00012 0.00163
Cl8 -0.00272 -0.00108 -0.00208
Cl9 0.00119 0.00033 0.00113
Cl10 -0.00507 0.00768 -0.00776
Cl11 0.00135 0.00111 -0.00233
Cl12 0.00619 0.00427 0.00128
Cl13 -0.00010 -0.00061 -0.00028
Cl14 0.00107 -0.00010 0.00069
Cl15 -0.00200 0.00174 0.00025
Cl16 0.00003 0.00037 0.00092
Cl17 0.00071 -0.00004 -0.00002
Cl18 -0.00171 0.00013 0.00067
Cl19 0.00133 0.00006 0.00095
Cl20 -0.00214 0.00465 0.00447
Cl21 0.00001 -0.00011 0.00101
Cl22 0.00485 0.00381 0.00356
Cl23 0.00036 -0.00065 -0.00191
Cl24 -0.00661 0.00730 0.00374
Cl25 0.00023 -0.00020 0.00151
Cl26 -0.00118 -0.00011 0.00004
Cl27 -0.00209 -0.00085 -0.00028
Cl28 -0.00096 -0.00025 0.00063
Cl29 0.00246 -0.00100 -0.00021
Cl30 -0.00218 0.00220 0.00083
Cl31 0.00007 -0.00169 0.00095
Cl32 0.00061 0.00501 -0.00592
Cl33 0.00038 -0.00060 0.00145
Cl34 -0.00159 -0.00026 -0.00092
Cl35 0.00018 -0.00129 -0.00231
Cl36 -0.00247 -0.00094 0.00233
K1 0.00002 0.00016 0.00003
K2 0.00114 -0.00030 -0.00068
K3 0.00099 -0.00078 -0.00004
K4 0.00021 -0.00116 -0.00027
V1 0.00215 -0.00128 -0.00109
V2 0.00067 0.00165 0.00102
V3 0.00160 -0.00158 -0.00016
V4 -0.00060 -0.00039 0.00086
V5 0.00064 -0.00052 -0.00188
V6 -0.00224 -0.00247 0.00283
V7 0.00028 0.00017 -0.00093
V8 -0.00229 0.00010 -0.00113
V9 0.00197 0.00015 -0.00222
V10 0.00213 0.00031 0.00047
V11 0.00161 -0.00063 0.00023
V12 -0.00102 0.00003 -0.00190
Rb1 -0.01409 -0.03768 0.00071
Rb2 0.00069 -0.00026 -0.00031
Rb3 -0.00070 0.00151 -0.00015
Rb4 0.00103 -0.00045 -0.00144
Tl1 0.00486 -0.00275 -0.00095
Tl2 0.00601 0.00695 0.00133
Tl3 -0.00216 0.00074 0.00146
Tl4 0.00596 0.00484 0.00017

Rb1 moved by -0.00596 -0.01376 0.00000
Cl1 -0.00151 0.00023 -0.00017
Cl2 -0.00021 0.00068 -0.00042
Cl3 -0.00021 -0.00008 -0.00079
Cl4 -0.00109 0.00067 0.00103
Cl5 0.00141 -0.00188 -0.00064
Cl6 -0.00088 0.00060 0.00117
Cl7 0.00134 -0.00199 0.00151
Cl8 -0.00161 0.00161 -0.00207
Cl9 0.00122 0.00028 0.00129
Cl10 0.00176 -0.00816 0.00274
Cl11 0.00138 0.00143 -0.00183
Cl12 -0.00663 -0.00012 0.00419
Cl13 -0.00001 0.00013 0.00080
Cl14 0.00075 -0.00020 0.00110
Cl15 -0.00144 0.00098 0.00001
Cl16 0.00055 -0.00048 0.00109
Cl17 0.00108 0.00042 0.00044
Cl18 -0.00176 0.00012 0.00084
Cl19 0.00093 0.00148 0.00035
Cl20 -0.00296 -0.00362 -0.00516
Cl21 -0.00008 -0.00014 0.00108
Cl22 -0.00919 -0.00183 -0.00572
Cl23 0.00018 -0.00129 -0.00183
Cl24 0.00211 -0.00844 -0.00001
Cl25 0.00071 0.00039 0.00035
Cl26 -0.00107 0.00020 -0.00004
Cl27 -0.00283 0.00065 -0.00019
Cl28 -0.00105 0.00040 0.00024
Cl29 0.00253 -0.00027 -0.00065
Cl30 -0.00217 0.00255 0.00068
Cl31 0.00110 -0.00130 0.00159
Cl32 -0.00445 -0.00117 0.00296
Cl33 0.00044 -0.00053 0.00121
Cl34 -0.00041 0.00262 -0.00081
Cl35 0.00030 -0.00101 -0.00290
Cl36 -0.00137 0.00204 0.00243
K1 -0.00011 -0.00035 0.00008
K2 0.00119 -0.00041 -0.00050
K3 0.00096 -0.00078 0.00000
K4 -0.00002 -0.00008 0.00022
V1 0.00001 0.00141 -0.00411
V2 0.00091 -0.00132 -0.00012
V3 0.00090 -0.00053 0.00402
V4 -0.00059 -0.00022 0.00068
V5 0.00292 -0.00211 0.00133
V6 -0.00045 0.00235 0.00254
V7 0.00138 0.00046 -0.00486
V8 -0.00197 -0.00034 -0.00174
V9 0.00204 -0.00113 -0.00237
V10 0.00027 -0.00123 0.00182
V11 0.00100 -0.00216 0.00025
V12 -0.00148 0.00017 -0.00110
Rb1 0.01284 0.03863 0.00063
Rb2 0.00033 0.00023 -0.00114
Rb3 0.00028 -0.00031 -0.00037
Rb4 0.00150 -0.00045 -0.00062
Tl1 0.00395 -0.00129 -0.00127
Tl2 0.00037 -0.00704 0.00101
Tl3 -0.00213 0.00092 0.00119
Tl4 -0.00093 -0.00940 0.00054

Rb1 moved by 0.00156 0.00348 0.01451
Cl1 -0.00255 0.00167 0.00347
Cl2 -0.00006 0.00114 -0.00105
Cl3 0.00003 0.00048 0.00004
Cl4 -0.00038 0.00010 0.00049
Cl5 0.00106 -0.00095 -0.00152
Cl6 -0.00054 0.00103 0.00071
Cl7 0.00514 -0.00201 0.00748
Cl8 -0.00260 0.00010 -0.00157
Cl9 0.00140 0.00013 0.00013
Cl10 0.00044 -0.00462 0.00159
Cl11 0.00137 0.00113 -0.00309
Cl12 -0.00056 0.00210 0.00462
Cl13 -0.00012 -0.00089 0.00011
Cl14 0.00094 -0.00057 -0.00008
Cl15 -0.00185 0.00168 0.00108
Cl16 0.00053 0.00000 0.00069
Cl17 0.00044 -0.00010 -0.00033
Cl18 -0.00168 -0.00031 0.00037
Cl19 0.00131 0.00094 0.00115
Cl20 -0.00251 0.00565 0.00728
Cl21 0.00002 -0.00017 0.00013
Cl22 0.00495 0.00353 0.00473
Cl23 0.00041 -0.00115 -0.00335
Cl24 -0.00461 0.00362 0.00440
Cl25 0.00078 0.00046 0.00108
Cl26 -0.00112 0.00003 -0.00046
Cl27 -0.00228 -0.00038 0.00039
Cl28 -0.00095 0.00019 0.00032
Cl29 0.00245 -0.00020 -0.00078
Cl30 -0.00222 0.00244 0.00050
Cl31 0.00035 -0.00202 0.00156
Cl32 -0.00392 0.00030 0.00307
Cl33 0.00051 -0.00051 0.00064
Cl34 -0.00072 0.00054 -0.00020
Cl35 0.00025 -0.00094 -0.00339
Cl36 -0.00201 0.00014 0.00312
K1 0.00002 -0.00008 0.00069
K2 0.00117 -0.00044 0.00022
K3 0.00085 -0.00073 0.00086
K4 0.00104 -0.00124 -0.00046
V1 0.00262 0.00053 -0.00397
V2 0.00059 0.00218 0.00128
V3 0.00120 -0.00335 0.00389
V4 -0.00172 0.00019 0.00332
V5 0.00188 -0.00308 -0.00228
V6 -0.00431 0.00067 0.00573
V7 0.00219 0.00188 0.00003
V8 -0.00223 0.00030 -0.00049
V9 0.00183 0.00018 -0.00307
V10 0.00021 -0.00146 0.00164
V11 0.00146 -0.00128 0.00036
V12 -0.00148 -0.00018 -0.00081
Rb1 -0.00802 -0.00744 -0.03732
Rb2 0.00098 0.00022 0.00081
Rb3 -0.00009 0.00059 -0.00062
Rb4 0.00136 -0.00098 0.00017
Tl1 0.00461 -0.00164 -0.00169
Tl2 0.00368 0.00206 -0.00169
Tl3 -0.00235 0.00110 0.00276
Tl4 0.00284 -0.00058 -0.00272

Rb1 moved by -0.00156 -0.00348 -0.01451
Cl1 0.00006 0.00011 -0.00421
Cl2 -0.00060 0.00051 0.00057
Cl3 -0.00031 0.00058 -0.00190
Cl4 -0.00128 0.00109 0.00134
Cl5 0.00224 -0.00157 0.00028
Cl6 -0.00127 0.00065 0.00155
Cl7 -0.00142 0.00003 -0.00408
Cl8 -0.00174 0.00043 -0.00255
Cl9 0.00101 0.00048 0.00230
Cl10 -0.00363 0.00402 -0.00642
Cl11 0.00137 0.00141 -0.00107
Cl12 -0.00017 0.00202 0.00091
Cl13 0.00002 0.00042 0.00041
Cl14 0.00088 0.00028 0.00187
Cl15 -0.00160 0.00105 -0.00082
Cl16 0.00005 -0.00011 0.00132
Cl17 0.00136 0.00049 0.00075
Cl18 -0.00178 0.00056 0.00115
Cl19 0.00095 0.00060 0.00015
Cl20 -0.00260 -0.00436 -0.00774
Cl21 -0.00009 -0.00008 0.00196
Cl22 -0.00939 -0.00164 -0.00690
Cl23 0.00014 -0.00079 -0.00040
Cl24 -0.00006 -0.00455 -0.00058
Cl25 0.00016 -0.00027 0.00077
Cl26 -0.00113 0.00006 0.00046
Cl27 -0.00264 0.00017 -0.00085
Cl28 -0.00106 -0.00004 0.00056
Cl29 0.00253 -0.00108 -0.00007
Cl30 -0.00213 0.00231 0.00101
Cl31 0.00083 -0.00098 0.00099
Cl32 0.00007 0.00351 -0.00609
Cl33 0.00031 -0.00062 0.00202
Cl34 -0.00129 0.00182 -0.00156
Cl35 0.00023 -0.00135 -0.00181
Cl36 -0.00180 0.00095 0.00164
K1 -0.00012 -0.00010 -0.00059
K2 0.00116 -0.00027 -0.00140
K3 0.00110 -0.00084 -0.00089
K4 -0.00086 0.00001 0.00041
V1 -0.00045 -0.00039 -0.00126
V2 0.00100 -0.00183 -0.00038
V3 0.00130 0.00128 -0.00003
V4 0.00053 -0.00080 -0.00180
V5 0.00168 0.00044 0.00170
V6 0.00156 -0.00078 -0.00030
V7 -0.00057 -0.00128 -0.00584
V8 -0.00203 -0.00055 -0.00238
V9 0.00217 -0.00116 -0.00154
V10 0.00219 0.00053 0.00064
V11 0.00115 -0.00151 0.00014
V12 -0.00102 0.00037 -0.00219
Rb1 0.00698 0.00832 0.03826
Rb2 0.00004 -0.00025 -0.00226
Rb3 -0.00033 0.00060 0.00011
Rb4 0.00118 0.00007 -0.00224
Tl1 0.00419 -0.00241 -0.00051
Tl2 0.00277 -0.00198 0.00404
Tl3 -0.00194 0.00057 -0.00011
Tl4 0.00210 -0.00416 0.00341

Rb2 moved by 0.01500 0.00007 0.00000
Cl1 -0.00102 0.00091 -0.00033
Cl2 -0.00009 0.00052 -0.00040
Cl3 -0.00096 0.00045 -0.00105
Cl4 -0.00193 0.00078 0.00079
Cl5 0.00173 -0.00117 -0.00048
Cl6 -0.00128 0.00063 0.00105
Cl7 0.00228 -0.00062 0.00157
Cl8 -0.00181 0.00066 -0.00224
Cl9 0.01055 0.00426 0.00673
Cl10 -0.00153 -0.00031 -0.00248
Cl11 0.00382 -0.00342 -0.00290
Cl12 -0.00014 0.00204 0.00317
Cl13 0.00007 -0.00033 0.00023
Cl14 0.00193 -0.00035 -0.00072
Cl15 -0.00166 0.00172 0.00030
Cl16 0.00001 -0.00013 0.00142
Cl17 0.00079 0.00010 0.00039
Cl18 -0.00156 0.00028 0.00036
Cl19 0.00102 0.00051 0.00058
Cl20 0.00044 -0.00048 0.00307
Cl21 0.00192 -0.00310 0.00260
Cl22 -0.00216 0.00102 -0.00096
Cl23 0.01007 0.00216 -0.00410
Cl24 -0.00230 -0.00043 0.00187
Cl25 0.00049 0.00002 0.00091
Cl26 -0.00092 -0.00015 0.00027
Cl27 -0.00283 0.00013 -0.00048
Cl28 -0.00106 0.00069 0.00042
Cl29 0.00243 -0.00062 -0.00048
Cl30 -0.00208 0.00250 0.00062
Cl31 0.00283 0.00063 -0.00199
Cl32 -0.00266 0.00145 -0.00176
Cl33 0.00007 -0.00055 0.00134
Cl34 -0.00110 0.00123 -0.00089
Cl35 -0.00014 -0.00108 -0.00274
Cl36 -0.00180 0.00044 0.00252
K1 -0.00066 0.00263 -0.00007
K2 0.00150 -0.00108 -0.00084
K3 0.00302 -0.00131 0.00035
K4 0.00019 -0.00062 -0.00002
V1 0.00141 -0.00104 -0.00551
V2 0.00202 -0.00202 0.00152
V3 0.00107 -0.00107 0.00206
V4 -0.00216 0.00009 0.00303
V5 0.00184 -0.00155 -0.00024
V6 0.00338 0.00082 0.00475
V7 0.00092 0.00028 -0.00320
V8 -0.00334 0.00046 -0.00074
V9 0.00326 0.00003 -0.00252
V10 0.00194 -0.00205 0.00092
V11 0.00139 -0.00132 0.00011
V12 -0.00135 0.00042 -0.00150
Rb1 -0.00077 0.00074 0.00104
Rb2 -0.03616 -0.00236 -0.00476
Rb3 -0.00017 0.00055 -0.00013
Rb4 0.00066 0.00262 -0.00112
Tl1 0.00456 -0.00210 -0.00109
Tl2 0.00318 0.00012 0.00129
Tl3 0.00121 -0.00023 -0.00007
Tl4 0.00164 -0.00239 0.00051

Rb2 moved by -0.01500 -0.00007 0.00000
Cl1 -0.00157 0.00091 -0.00002
Cl2 -0.00057 0.00114 -0.00008
Cl3 0.00069 0.00061 -0.00082
Cl4 0.00026 0.00040 0.00104
Cl5 0.00157 -0.00135 -0.00076
Cl6 -0.00053 0.00105 0.00121
Cl7 0.00124 -0.00123 0.00163
Cl8 -0.00253 -0.00013 -0.00189
Cl9 -0.00769 -0.00342 -0.00394
Cl10 -0.00164 -0.00039 -0.00232
Cl11 -0.00112 0.00609 -0.00124
Cl12 -0.00055 0.00209 0.00235
Cl13 -0.00017 -0.00014 0.00029
Cl14 -0.00009 0.00006 0.00251
Cl15 -0.00178 0.00101 -0.00004
Cl16 0.00068 -0.00003 0.00056
Cl17 0.00099 0.00029 0.00002
Cl18 -0.00190 -0.00004 0.00116
Cl19 0.00124 0.00102 0.00072
Cl20 -0.00563 0.00143 -0.00412
Cl21 -0.00201 0.00283 -0.00049
Cl22 -0.00193 0.00100 -0.00100
Cl23 -0.01030 -0.00429 0.00050
Cl24 -0.00241 -0.00047 0.00192
Cl25 0.00045 0.00017 0.00095
Cl26 -0.00133 0.00025 -0.00028
Cl27 -0.00209 -0.00033 0.00002
Cl28 -0.00095 -0.00054 0.00046
Cl29 0.00256 -0.00066 -0.00037
Cl30 -0.00226 0.00225 0.00089
Cl31 -0.00159 -0.00355 0.00441
Cl32 -0.00108 0.00247 -0.00138
Cl33 0.00075 -0.00059 0.00132
Cl34 -0.00091 0.00114 -0.00086
Cl35 0.00061 -0.00121 -0.00246
Cl36 -0.00201 0.00066 0.00224
K1 0.00055 -0.00282 0.00018
K2 0.00083 0.00037 -0.00034
K3 -0.00107 -0.00026 -0.00036
K4 0.00000 -0.00061 -0.00003
V1 0.00073 0.00117 0.00028
V2 -0.00043 0.00237 -0.00064
V3 0.00144 -0.00104 0.00180
V4 0.00096 -0.00070 -0.00150
V5 0.00171 -0.00108 -0.00032
V6 -0.00609 -0.00093 0.00060
V7 0.00074 0.00034 -0.00260
V8 -0.00092 -0.00069 -0.00213
V9 0.00073 -0.00100 -0.00208
V10 0.00045 0.00110 0.00135
V11 0.00122 -0.00148 0.00038
V12 -0.00115 -0.00022 -0.00150
Rb1 -0.00053 0.00023 0.00016
Rb2 0.03751 0.00207 0.00308
Rb3 -0.00025 0.00065 -0.00039
Rb4 0.00190 -0.00352 -0.00095
Tl1 0.00425 -0.00196 -0.00113
Tl2 0.00326 -0.00005 0.00105
Tl3 -0.00552 0.00191 0.00274
Tl4 0.00332 -0.00234 0.00020

Rb2 moved by 0.00596 0.01376 0.00000
Cl1 -0.00112 0.00096 -0.00040
Cl2 -0.00042 0.00039 -0.00078
Cl3 -0.00042 0.00097 -0.00103
Cl4 -0.00112 0.00098 0.00104
Cl5 0.00168 -0.00125 -0.00073
Cl6 -0.00111 0.00059 0.00086
Cl7 0.00245 0.00330 0.00589
Cl8 -0.00207 -0.00054 -0.00171
Cl9 0.00910 0.00411 0.00589
Cl10 -0.00146 -0.00032 -0.00240
Cl11 -0.00157 0.00858 -0.00032
Cl12 -0.00028 0.00241 0.00270
Cl13 -0.00018 -0.00007 0.00046
Cl14 0.00113 0.00053 0.00089
Cl15 -0.00144 0.00129 -0.00002
Cl16 0.00034 0.00060 0.00085
Cl17 0.00087 0.00046 0.00017
Cl18 -0.00147 0.00082 0.00076
Cl19 0.00082 -0.00014 0.00056
Cl20 -0.00219 0.00157 -0.00044
Cl21 -0.00251 0.00666 -0.00250
Cl22 -0.00204 0.00101 -0.00104
Cl23 0.00673 0.00180 -0.00328
Cl24 -0.00243 -0.00060 0.00159
Cl25 0.00039 -0.00008 0.00101
Cl26 -0.00138 -0.00031 0.00061
Cl27 -0.00242 -0.00046 -0.00004
Cl28 -0.00061 -0.00073 0.00042
Cl29 0.00250 -0.00084 -0.00033
Cl30 -0.00222 0.00198 0.00102
Cl31 0.00338 0.00213 -0.00284
Cl32 -0.00241 0.00165 -0.00193
Cl33 0.00015 -0.00135 0.00136
Cl34 -0.00105 0.00108 -0.00075
Cl35 -0.00002 -0.00193 -0.00262
Cl36 -0.00190 0.00036 0.00267
K1 0.00221 0.00541 -0.00002
K2 0.00069 0.00068 -0.00047
K3 0.00113 -0.00141 -0.00030
K4 0.00010 -0.00060 -0.00003
V1 0.00012 -0.00253 -0.00243
V2 -0.00040 0.00098 -0.00135
V3 0.00110 -0.00081 0.00225
V4 -0.00122 -0.00046 0.00300
V5 0.00160 0.00024 0.00029
V6 -0.00021 -0.00143 0.00432
V7 0.00083 0.00020 -0.00281
V8 -0.00176 -0.00073 -0.00366
V9 0.00300 0.00034 -0.00297
V10 0.00119 0.00020 0.00124
V11 0.00154 -0.00148 -0.00019
V12 -0.00087 0.00097 -0.00154
Rb1 -0.00044 0.00023 0.00106
Rb2 -0.01603 -0.03744 -0.00206
Rb3 -0.00025 0.00066 -0.00035
Rb4 0.00383 0.00545 -0.00097
Tl1 0.00438 -0.00213 -0.00095
Tl2 0.00334 0.00038 0.00117
Tl3 -0.00166 -0.00005 0.00148
Tl4 0.00207 -0.00229 -0.00029

Rb2 moved by -0.00596 -0.01376 0.00000
Cl1 -0.00148 0.00085 0.00005
Cl2 -0.00024 0.00127 0.00030
Cl3 0.00014 0.00009 -0.00084
Cl4 -0.00055 0.00021 0.00079
Cl5 0.00162 -0.00127 -0.00051
Cl6 -0.00069 0.00109 0.00140
Cl7 0.00108 -0.00531 -0.00292
Cl8 -0.00226 0.00107 -0.00241
Cl9 -0.00640 -0.00344 -0.00324
Cl10 -0.00170 -0.00039 -0.00241
Cl11 0.00411 -0.00580 -0.00378
Cl12 -0.00042 0.00172 0.00282
Cl13 0.00007 -0.00041 0.00007
Cl14 0.00070 -0.00083 0.00087
Cl15 -0.00200 0.00143 0.00028
Cl16 0.00023 -0.00072 0.00115
Cl17 0.00092 -0.00008 0.00025
Cl18 -0.00199 -0.00058 0.00075
Cl19 0.00144 0.00168 0.00075
Cl20 -0.00288 -0.00069 -0.00042
Cl21 0.00257 -0.00710 0.00477
Cl22 -0.00205 0.00101 -0.00092
Cl23 -0.00646 -0.00374 -0.00042
Cl24 -0.00228 -0.00030 0.00219
Cl25 0.00055 0.00027 0.00085
Cl26 -0.00087 0.00040 -0.00062
Cl27 -0.00250 0.00026 -0.00042
Cl28 -0.00141 0.00088 0.00046
Cl29 0.00248 -0.00043 -0.00053
Cl30 -0.00213 0.00276 0.00049
Cl31 -0.00208 -0.00505 0.00518
Cl32 -0.00131 0.00225 -0.00122
Cl33 0.00066 0.00022 0.00129
Cl34 -0.00096 0.00128 -0.00100
Cl35 0.00051 -0.00037 -0.00259
Cl36 -0.00191 0.00074 0.00209
K1 -0.00226 -0.00551 0.00013
K2 0.00164 -0.00139 -0.00071
K3 0.00081 -0.00015 0.00026
K4 0.00009 -0.00064 -0.00002
V1 0.00204 0.00267 -0.00276
V2 0.00197 -0.00065 0.00223
V3 0.00141 -0.00130 0.00162
V4 0.00004 -0.00016 -0.00146
V5 0.00196 -0.00287 -0.00086
V6 -0.00249 0.00132 0.00107
V7 0.00083 0.00042 -0.00299
V8 -0.00251 0.00050 0.00080
V9 0.00100 -0.00132 -0.00164
V10 0.00120 -0.00112 0.00104
V11 0.00107 -0.00131 0.00069
V12 -0.00163 -0.00077 -0.00145
Rb1 -0.00086 0.00074 0.00014
Rb2 0.01695 0.03742 0.00050
Rb3 -0.00017 0.00054 -0.00016
Rb4 -0.00136 -0.00648 -0.00109
Tl1 0.00443 -0.00193 -0.00127
Tl2 0.00310 -0.00031 0.00116
Tl3 -0.00263 0.00171 0.00117
Tl4 0.00288 -0.00244 0.00100

Rb2 moved by 0.00156 0.00348 0.01451
Cl1 -0.00126 0.00048 -0.00122
Cl2 -0.00035 0.00010 -0.00066
Cl3 0.00013 0.00059 -0.00124
Cl4 -0.00091 0.00088 0.00192
Cl5 0.00169 -0.00170 -0.00107
Cl6 -0.00141 0.00057 0.00049
Cl7 0.00212 0.00406 0.00852
Cl8 -0.00214 0.00048 -0.00180
Cl9 0.00907 0.00385 0.00704
Cl10 -0.00164 -0.00045 -0.00345
Cl11 -0.00025 0.00501 0.00067
Cl12 -0.00025 0.00196 0.00130
Cl13 0.00026 0.00008 -0.00074
Cl14 -0.00084 0.00081 0.00667
Cl15 -0.00124 0.00086 -0.00031
Cl16 0.00053 -0.00011 0.00201
Cl17 0.00127 0.00041 -0.00029
Cl18 -0.00235 0.00048 -0.00022
Cl19 0.00090 0.00068 0.00078
Cl20 0.00093 -0.00048 0.00530
Cl21 0.00144 -0.00341 0.00431
Cl22 -0.00187 0.00093 -0.00216
Cl23 0.00005 -0.00084 0.00013
Cl24 -0.00236 -0.00059 0.00085
Cl25 0.00052 0.00004 0.00024
Cl26 -0.00074 0.00040 -0.00011
Cl27 -0.00237 -0.00002 -0.00034
Cl28 -0.00078 -0.00025 0.00114
Cl29 0.00244 -0.00060 -0.00074
Cl30 -0.00223 0.00280 0.00035
Cl31 -0.00156 -0.00333 0.00553
Cl32 -0.00229 0.00142 -0.00148
Cl33 0.00043 -0.00093 0.00183
Cl34 -0.00112 0.00144 -0.00185
Cl35 0.00025 -0.00143 -0.00162
Cl36 -0.00179 0.00074 0.00162
K1 0.00043 0.00139 -0.00223
K2 0.00132 -0.00036 -0.00095
K3 0.00196 -0.00144 -0.00050
K4 -0.00002 -0.00056 0.00091
V1 -0.00196 0.00071 0.00034
V2 0.00089 -0.00154 -0.00174
V3 0.00112 -0.00056 0.00307
V4 0.00087 0.00132 0.00398
V5 0.00143 0.00075 0.00053
V6 0.00014 0.00031 0.00127
V7 -0.00035 0.00080 -0.00016
V8 -0.00215 -0.00256 0.00066
V9 0.00094 -0.00135 -0.00182
V10 0.00107 0.00022 0.00023
V11 0.00101 -0.00166 0.00116
V12 -0.00109 0.00025 -0.00120
Rb1 -0.00019 0.00068 0.00214
Rb2 -0.00771 -0.00917 -0.03979
Rb3 -0.00018 0.00051 0.00064
Rb4 0.00175 0.00113 -0.00348
Tl1 0.00425 -0.00183 0.00043
Tl2 0.00342 -0.00003 0.00217
Tl3 -0.00191 0.00114 0.00074
Tl4 0.00271 -0.00309 0.00214

Rb2 moved by -0.00156 -0.00348 -0.01451
Cl1 -0.00134 0.00133 0.00087
Cl2 -0.00030 0.00155 0.00018
Cl3 -0.00041 0.00047 -0.00063
Cl4 -0.00076 0.00031 -0.00010
Cl5 0.00161 -0.00082 -0.00017
Cl6 -0.00040 0.00110 0.00177
Cl7 0.00141 -0.00634 -0.00579
Cl8 -0.00219 0.00005 -0.00233
Cl9 -0.00629 -0.00309 -0.00442
Cl10 -0.00152 -0.00025 -0.00136
Cl11 0.00294 -0.00243 -0.00486
Cl12 -0.00044 0.00217 0.00422
Cl13 -0.00036 -0.00055 0.00126
Cl14 0.00253 -0.00105 -0.00440
Cl15 -0.00221 0.00187 0.00057
Cl16 0.00005 -0.00001 -0.00002
Cl17 0.00052 -0.00003 0.00070
Cl18 -0.00111 -0.00023 0.00173
Cl19 0.00137 0.00086 0.00051
Cl20 -0.00623 0.00148 -0.00644
Cl21 -0.00149 0.00309 -0.00221
Cl22 -0.00222 0.00109 0.00020
Cl23 0.00054 -0.00108 -0.00388
Cl24 -0.00235 -0.00031 0.00293
Cl25 0.00042 0.00015 0.00161
Cl26 -0.00151 -0.00030 0.00011
Cl27 -0.00254 -0.00018 -0.00012
Cl28 -0.00124 0.00041 -0.00026
Cl29 0.00255 -0.00067 -0.00012
Cl30 -0.00212 0.00195 0.00117
Cl31 0.00287 0.00043 -0.00312
Cl32 -0.00143 0.00249 -0.00167
Cl33 0.00039 -0.00021 0.00084
Cl34 -0.00089 0.00093 0.00010
Cl35 0.00023 -0.00087 -0.00359
Cl36 -0.00203 0.00035 0.00313
K1 -0.00053 -0.00160 0.00233
K2 0.00101 -0.00035 -0.00023
K3 -0.00001 -0.00013 0.00046
K4 0.00021 -0.00067 -0.00096
V1 0.00417 -0.00058 -0.00557
V2 0.00070 0.00188 0.00265
V3 0.00139 -0.00154 0.00079
V4 -0.00203 -0.00191 -0.00243
V5 0.00213 -0.00340 -0.00110
V6 -0.00285 -0.00043 0.00415
V7 0.00201 -0.00019 -0.00563
V8 -0.00211 0.00229 -0.00353
V9 0.00307 0.00038 -0.00278
V10 0.00132 -0.00114 0.00206
V11 0.00160 -0.00114 -0.00067
V12 -0.00141 -0.00005 -0.00180
Rb1 -0.00112 0.00029 -0.00095
Rb2 0.00848 0.00917 0.03851
Rb3 -0.00024 0.00068 -0.00115
Rb4 0.00078 -0.00202 0.00143
Tl1 0.00456 -0.00223 -0.00264
Tl2 0.00301 0.00010 0.00017
Tl3 -0.00238 0.00052 0.00189
Tl4 0.00224 -0.00163 -0.00143

Rb3 moved by 0.01500 0.00007 0.00000
Cl1 -0.00129 0.00151 -0.00012
Cl2 -0.00072 0.00106 0.00000
Cl3 0.00006 0.00026 -0.00083
Cl4 -0.00059 0.00060 0.00105
Cl5 0.00203 -0.00086 -0.00044
Cl6 -0.00099 0.00041 0.00140
Cl7 0.00182 -0.00082 0.00167
Cl8 -0.00232 0.00011 -0.00208
Cl9 0.00124 0.00035 0.00123
Cl10 0.00155 -0.00653 -0.00129
Cl11 0.00132 0.00130 -0.00209
Cl12 -0.00048 0.00168 0.00241
Cl13 -0.00058 -0.00017 -0.00004
Cl14 0.00097 0.00023 0.00073
Cl15 -0.00162 0.00124 -0.00008
Cl16 0.00030 -0.00011 0.00099
Cl17 0.00020 -0.00030 0.00032
Cl18 -0.00136 0.00050 0.00069
Cl19 0.00121 0.00096 0.00088
Cl20 -0.00248 0.00053 -0.00057
Cl21 0.00022 -0.00010 0.00061
Cl22 -0.00260 0.00114 -0.00096
Cl23 0.00023 -0.00095 -0.00182
Cl24 -0.00084 -0.00411 -0.00035
Cl25 -0.00060 0.00024 0.00104
Cl26 -0.00195 -0.00004 0.00011
Cl27 -0.00154 -0.00025 0.00076
Cl28 -0.00090 -0.00002 0.00044
Cl29 0.00491 -0.00146 -0.00339
Cl30 0.00017 0.00468 0.00433
Cl31 0.00025 -0.00171 0.00134
Cl32 -0.00190 0.00202 -0.00148
Cl33 0.00034 -0.00072 0.00120
Cl34 0.01196 0.00417 0.00156
Cl35 0.00020 -0.00114 -0.00244
Cl36 0.00624 0.00465 -0.00263
K1 0.00006 -0.00011 -0.00005
K2 0.00059 -0.00041 -0.00070
K3 0.00084 -0.00047 -0.00041
K4 -0.00038 0.00208 0.00004
V1 0.00103 0.00029 -0.00252
V2 0.00094 0.00016 0.00074
V3 0.00246 -0.00319 0.00087
V4 -0.00056 -0.00061 0.00069
V5 0.00078 -0.00076 -0.00085
V6 -0.00147 -0.00010 0.00261
V7 0.00152 -0.00125 -0.00269
V8 -0.00168 -0.00132 0.00166
V9 0.00055 -0.00014 -0.00436
V10 0.00124 -0.00041 0.00116
V11 0.00595 -0.00049 -0.00164
V12 0.00007 0.00072 -0.00129
Rb1 -0.00039 -0.00016 0.00085
Rb2 0.00055 -0.00008 -0.00068
Rb3 -0.03919 -0.00051 0.00251
Rb4 0.00135 -0.00048 -0.00105
Tl1 0.00364 0.00189 -0.00078
Tl2 0.00629 -0.00079 0.00092
Tl3 -0.00219 0.00093 0.00118
Tl4 0.00553 -0.00316 0.00162

Rb3 moved by -0.01500 -0.00007 0.00000
Cl1 -0.00132 0.00031 -0.00023
Cl2 0.00006 0.00060 -0.00047
Cl3 -0.00034 0.00080 -0.00104
Cl4 -0.00108 0.00059 0.00077
Cl5 0.00127 -0.00166 -0.00080
Cl6 -0.00081 0.00127 0.00086
Cl7 0.00168 -0.00106 0.00150
Cl8 -0.00201 0.00042 -0.00204
Cl9 0.00117 0.00027 0.00119
Cl10 -0.00467 0.00567 -0.00350
Cl11 0.00142 0.00124 -0.00206
Cl12 -0.00021 0.00245 0.00310
Cl13 0.00036 -0.00027 0.00053
Cl14 0.00085 -0.00053 0.00106
Cl15 -0.00182 0.00149 0.00034
Cl16 0.00027 -0.00001 0.00102
Cl17 0.00159 0.00067 0.00010
Cl18 -0.00211 -0.00028 0.00087
Cl19 0.00105 0.00058 0.00042
Cl20 -0.00261 0.00036 -0.00032
Cl21 -0.00030 -0.00015 0.00147
Cl22 -0.00148 0.00087 -0.00101
Cl23 0.00032 -0.00098 -0.00192
Cl24 -0.00384 0.00324 0.00415
Cl25 0.00154 -0.00004 0.00082
Cl26 -0.00030 0.00014 -0.00010
Cl27 -0.00339 0.00005 -0.00121
Cl28 -0.00111 0.00017 0.00044
Cl29 0.00016 0.00014 0.00241
Cl30 -0.00457 -0.00001 -0.00296
Cl31 0.00093 -0.00129 0.00120
Cl32 -0.00183 0.00189 -0.00167
Cl33 0.00048 -0.00041 0.00146
Cl34 -0.01311 -0.00160 -0.00315
Cl35 0.00028 -0.00115 -0.00276
Cl36 -0.01046 -0.00378 0.00775
K1 -0.00015 -0.00008 0.00016
K2 0.00174 -0.00030 -0.00048
K3 0.00110 -0.00109 0.00038
K4 0.00059 -0.00332 -0.00010
V1 0.00113 -0.00015 -0.00269
V2 0.00064 0.00018 0.00014
V3 0.00005 0.00107 0.00298
V4 -0.00062 -0.00001 0.00084
V5 0.00278 -0.00189 0.00028
V6 -0.00122 -0.00002 0.00278
V7 0.00013 0.00189 -0.00311
V8 -0.00256 0.00107 -0.00455
V9 0.00347 -0.00083 -0.00023
V10 0.00115 -0.00052 0.00112
V11 -0.00332 -0.00230 0.00209
V12 -0.00255 -0.00052 -0.00172
Rb1 -0.00092 0.00113 0.00035
Rb2 0.00047 0.00005 -0.00077
Rb3 0.03829 0.00195 -0.00328
Rb4 0.00118 -0.00043 -0.00101
Tl1 0.00513 -0.00593 -0.00144
Tl2 0.00015 0.00088 0.00144
Tl3 -0.00210 0.00074 0.00147
Tl4 -0.00056 -0.00158 -0.00089

Rb3 moved by 0.00596 0.01376 0.00000
Cl1 -0.00091 0.00010 -0.00013
Cl2 -0.00026 0.00045 -0.00045
Cl3 -0.00024 0.00009 -0.00047
Cl4 -0.00067 0.00059 0.00112
Cl5 0.00172 -0.00214 -0.00089
Cl6 -0.00111 -0.00044 0.00165
Cl7 0.00174 -0.00123 0.00136
Cl8 -0.00211 0.00055 -0.00210
Cl9 0.00111 0.00014 0.00151
Cl10 -0.00526 0.00810 -0.00435
Cl11 0.00134 0.00122 -0.00207
Cl12 -0.00022 0.00066 0.00215
Cl13 -0.00003 0.00047 0.00040
Cl14 0.00117 -0.00018 0.00103
Cl15 -0.00197 0.00113 -0.00049
Cl16 0.00021 -0.00021 0.00100
Cl17 0.00037 0.00000 0.00059
Cl18 -0.00138 0.00499 -0.00492
Cl19 0.00130 0.00141 0.00059
Cl20 -0.00252 0.00041 -0.00035
Cl21 0.00009 0.00025 0.00100
Cl22 -0.00341 0.00034 -0.00113
Cl23 0.00029 -0.00103 -0.00178
Cl24 -0.00581 0.00795 0.00766
Cl25 0.00022 0.00044 0.00081
Cl26 -0.00143 0.00048 0.00006
Cl27 -0.00222 0.00062 -0.00020
Cl28 -0.00110 0.00026 0.00023
Cl29 0.00295 0.00056 -0.00047
Cl30 0.00066 0.00622 0.00518
Cl31 0.00039 -0.00182 0.00149
Cl32 -0.00188 0.00182 -0.00159
Cl33 0.00038 -0.00078 0.00104
Cl34 0.00747 0.00353 0.00088
Cl35 0.00020 -0.00108 -0.00272
Cl36 0.00505 0.00460 -0.00195
K1 -0.00001 -0.00009 0.00006
K2 0.00090 -0.00032 -0.00009
K3 0.00117 -0.00102 -0.00039
K4 0.00241 0.00492 -0.00003
V1 0.00147 0.00083 -0.00243
V2 0.00075 0.00008 0.00037
V3 -0.00001 -0.00008 0.00378
V4 -0.00085 0.00110 0.00014
V5 0.00209 -0.00192 0.00170
V6 -0.00147 0.00019 0.00236
V7 0.00090 0.00089 -0.00315
V8 -0.00302 -0.00284 -0.00146
V9 0.00145 -0.00054 -0.00441
V10 0.00142 -0.00058 0.00155
V11 0.00241 -0.00279 -0.00127
V12 -0.00018 0.00116 -0.00079
Rb1 -0.00117 0.00141 0.00048
Rb2 0.00048 0.00004 -0.00080
Rb3 -0.01652 -0.04096 -0.00051
Rb4 0.00125 -0.00051 -0.00091
Tl1 0.00802 0.00543 -0.00081
Tl2 0.00359 -0.00106 0.00161
Tl3 -0.00201 0.00119 0.00121
Tl4 0.00279 -0.00303 0.00009

Rb3 moved by -0.00596 -0.01376 0.00000
Cl1 -0.00168 0.00171 -0.00022
Cl2 -0.00039 0.00120 -0.00002
Cl3 -0.00003 0.00097 -0.00141
Cl4 -0.00099 0.00060 0.00071
Cl5 0.00157 -0.00037 -0.00034
Cl6 -0.00068 0.00211 0.00062
Cl7 0.00176 -0.00064 0.00181
Cl8 -0.00222 -0.00002 -0.00202
Cl9 0.00129 0.00048 0.00092
Cl10 0.00233 -0.00908 -0.00039
Cl11 0.00139 0.00131 -0.00208
Cl12 -0.00046 0.00346 0.00335
Cl13 -0.00007 -0.00095 0.00012
Cl14 0.00065 -0.00011 0.00076
Cl15 -0.00148 0.00161 0.00074
Cl16 0.00036 0.00009 0.00101
Cl17 0.00142 0.00038 -0.00017
Cl18 -0.00211 -0.00460 0.00622
Cl19 0.00096 0.00013 0.00071
Cl20 -0.00256 0.00048 -0.00054
Cl21 -0.00016 -0.00049 0.00108
Cl22 -0.00070 0.00168 -0.00084
Cl23 0.00025 -0.00090 -0.00196
Cl24 0.00095 -0.00863 -0.00366
Cl25 0.00072 -0.00026 0.00105
Cl26 -0.00083 -0.00039 -0.00006
Cl27 -0.00271 -0.00082 -0.00028
Cl28 -0.00092 -0.00011 0.00065
Cl29 0.00202 -0.00183 -0.00036
Cl30 -0.00514 -0.00156 -0.00390
Cl31 0.00080 -0.00118 0.00105
Cl32 -0.00185 0.00209 -0.00156
Cl33 0.00044 -0.00036 0.00162
Cl34 -0.00918 -0.00116 -0.00257
Cl35 0.00027 -0.00121 -0.00249
Cl36 -0.00914 -0.00357 0.00693
K1 -0.00008 -0.00010 0.00005
K2 0.00144 -0.00038 -0.00109
K3 0.00077 -0.00055 0.00036
K4 -0.00226 -0.00623 -0.00002
V1 0.00069 -0.00069 -0.00277
V2 0.00083 0.00026 0.00051
V3 0.00252 -0.00201 0.00008
V4 -0.00033 -0.00172 0.00137
V5 0.00146 -0.00073 -0.00226
V6 -0.00123 -0.00031 0.00303
V7 0.00076 -0.00028 -0.00265
V8 -0.00124 0.00259 -0.00139
V9 0.00256 -0.00042 -0.00019
V10 0.00097 -0.00035 0.00074
V11 0.00020 0.00000 0.00176
V12 -0.00232 -0.00095 -0.00222
Rb1 -0.00014 -0.00044 0.00072
Rb2 0.00054 -0.00007 -0.00065
Rb3 0.01612 0.04211 -0.00014
Rb4 0.00128 -0.00040 -0.00115
Tl1 0.00088 -0.00929 -0.00140
Tl2 0.00286 0.00112 0.00072
Tl3 -0.00228 0.00047 0.00143
Tl4 0.00215 -0.00169 0.00062

Rb3 moved by 0.00156 0.00348 0.01451
Cl1 -0.00130 0.00082 0.00052
Cl2 -0.00036 0.00055 -0.00047
Cl3 -0.00016 0.00099 -0.00106
Cl4 -0.00082 0.00100 -0.00003
Cl5 0.00166 -0.00201 -0.00047
Cl6 -0.00075 0.00017 0.00160
Cl7 0.00182 -0.00151 0.00109
Cl8 -0.00242 0.00015 -0.00245
Cl9 0.00132 0.00044 0.00045
Cl10 -0.00140 -0.00054 -0.00071
Cl11 0.00121 0.00137 -0.00324
Cl12 -0.00050 0.00209 0.00321
Cl13 -0.00038 0.00021 0.00146
Cl14 0.00054 0.00037 0.00069
Cl15 -0.00210 0.00086 -0.00007
Cl16 0.00027 -0.00006 0.00051
Cl17 0.00090 0.00071 0.00066
Cl18 -0.00147 -0.00330 0.00647
Cl19 0.00177 0.00063 -0.00008
Cl20 -0.00259 0.00087 -0.00082
Cl21 -0.00003 -0.00001 -0.00037
Cl22 -0.00240 0.00075 -0.00002
Cl23 0.00024 -0.00094 -0.00272
Cl24 -0.00620 0.00876 0.00913
Cl25 0.00038 0.00001 0.00185
Cl26 -0.00155 0.00019 -0.00027
Cl27 -0.00121 -0.00049 0.00296
Cl28 -0.00131 -0.00018 -0.00055
Cl29 0.00026 0.00065 0.00464
Cl30 0.00151 0.00641 0.00767
Cl31 0.00095 -0.00124 0.00092
Cl32 -0.00184 0.00185 -0.00192
Cl33 0.00040 -0.00086 0.00036
Cl34 0.00372 0.00249 0.00178
Cl35 0.00017 -0.00118 -0.00364
Cl36 -0.00560 -0.00129 0.00584
K1 -0.00002 -0.00012 0.00097
K2 0.00097 0.00024 0.00092
K3 0.00058 -0.00115 0.00119
K4 0.00074 0.00077 -0.00217
V1 0.00108 0.00026 -0.00237
V2 0.00186 -0.00032 0.00302
V3 0.00051 0.00111 0.00065
V4 -0.00043 -0.00160 0.00120
V5 0.00197 0.00071 0.00272
V6 -0.00132 -0.00038 0.00354
V7 0.00108 -0.00001 -0.00390
V8 0.00058 -0.00227 0.00159
V9 0.00039 -0.00204 -0.00040
V10 0.00154 -0.00026 0.00223
V11 0.00035 -0.00257 -0.00201
V12 0.00033 0.00157 -0.00059
Rb1 -0.00099 0.00093 0.00017
Rb2 0.00063 -0.00016 0.00017
Rb3 -0.00151 -0.01144 -0.03829
Rb4 0.00131 -0.00037 0.00002
Tl1 0.00576 -0.00006 -0.00421
Tl2 0.00175 0.00054 0.00061
Tl3 -0.00235 0.00098 0.00227
Tl4 0.00253 -0.00308 -0.00032

Rb3 moved by -0.00156 -0.00348 -0.01451
Cl1 -0.00129 0.00100 -0.00088
Cl2 -0.00029 0.00111 -0.00001
Cl3 -0.00012 0.00008 -0.00081
Cl4 -0.00085 0.00020 0.00185
Cl5 0.00163 -0.00050 -0.00078
Cl6 -0.00105 0.00151 0.00065
Cl7 0.00169 -0.00037 0.00208
Cl8 -0.00192 0.00038 -0.00168
Cl9 0.00109 0.00018 0.00197
Cl10 -0.00178 -0.00011 -0.00411
Cl11 0.00153 0.00116 -0.00092
Cl12 -0.00019 0.00204 0.00231
Cl13 0.00027 -0.00068 -0.00095
Cl14 0.00129 -0.00066 0.00110
Cl15 -0.00135 0.00187 0.00033
Cl16 0.00031 -0.00006 0.00150
Cl17 0.00088 -0.00032 -0.00025
Cl18 -0.00200 0.00373 -0.00512
Cl19 0.00050 0.00090 0.00138
Cl20 -0.00250 0.00003 -0.00007
Cl21 -0.00004 -0.00024 0.00246
Cl22 -0.00169 0.00127 -0.00195
Cl23 0.00030 -0.00100 -0.00102
Cl24 0.00131 -0.00925 -0.00511
Cl25 0.00056 0.00018 -0.00001
Cl26 -0.00069 -0.00010 0.00026
Cl27 -0.00362 0.00025 -0.00308
Cl28 -0.00070 0.00033 0.00143
Cl29 0.00491 -0.00201 -0.00573
Cl30 -0.00617 -0.00194 -0.00658
Cl31 0.00024 -0.00176 0.00163
Cl32 -0.00189 0.00206 -0.00123
Cl33 0.00042 -0.00028 0.00229
Cl34 -0.00568 -0.00012 -0.00356
Cl35 0.00031 -0.00111 -0.00157
Cl36 0.00172 0.00235 -0.00106
K1 -0.00007 -0.00007 -0.00087
K2 0.00137 -0.00095 -0.00210
K3 0.00137 -0.00041 -0.00122
K4 -0.00055 -0.00199 0.00214
V1 0.00108 -0.00012 -0.00284
V2 -0.00027 0.00065 -0.00212
V3 0.00200 -0.00321 0.00323
V4 -0.00075 0.00099 0.00032
V5 0.00158 -0.00333 -0.00326
V6 -0.00138 0.00026 0.00184
V7 0.00058 0.00063 -0.00188
V8 -0.00490 0.00206 -0.00449
V9 0.00359 0.00105 -0.00420
V10 0.00085 -0.00067 0.00005
V11 0.00227 -0.00021 0.00253
V12 -0.00283 -0.00138 -0.00241
Rb1 -0.00032 0.00005 0.00102
Rb2 0.00039 0.00013 -0.00163
Rb3 0.00141 0.01238 0.03807
Rb4 0.00122 -0.00053 -0.00208
Tl1 0.00305 -0.00402 0.00197
Tl2 0.00468 -0.00047 0.00171
Tl3 -0.00194 0.00068 0.00038
Tl4 0.00243 -0.00164 0.00102

Rb4 moved by 0.01500 0.00007 0.00000
Cl1 -0.00127 0.00081 -0.00018
Cl2 -0.00012 0.00060 0.00002
Cl3 -0.00054 0.00077 -0.00118
Cl4 -0.00089 0.00121 0.00089
Cl5 0.00166 -0.00122 -0.00060
Cl6 -0.00091 0.00093 0.00108
Cl7 0.00394 0.00112 -0.00189
Cl8 -0.00294 -0.00027 -0.00235
Cl9 0.00096 0.00011 0.00122
Cl10 -0.00164 -0.00033 -0.00241
Cl11 0.00104 0.00115 -0.00223
Cl12 -0.00039 0.00193 0.00291
Cl13 0.00026 -0.00024 0.00004
Cl14 0.00115 -0.00046 0.00070
Cl15 -0.00255 0.00129 -0.00002
Cl16 -0.00086 0.00016 0.00088
Cl17 0.00092 0.00032 0.00031
Cl18 -0.00197 -0.00020 0.00044
Cl19 0.00165 0.00117 0.00069
Cl20 -0.00215 0.00087 -0.00060
Cl21 0.00885 0.00284 0.00581
Cl22 -0.00209 0.00102 -0.00112
Cl23 0.00329 -0.00544 -0.00286
Cl24 -0.00208 -0.00041 0.00231
Cl25 0.00057 0.00001 0.00090
Cl26 -0.00004 -0.00014 -0.00156
Cl27 -0.00240 0.00026 -0.00006
Cl28 -0.00143 0.00007 0.00087
Cl29 0.00235 -0.00068 -0.00026
Cl30 -0.00196 0.00260 0.00037
Cl31 0.00045 -0.00174 0.00128
Cl32 0.00123 0.00081 0.00214
Cl33 0.00195 -0.00367 0.00310
Cl34 -0.00117 0.00121 -0.00090
Cl35 0.00962 0.00154 -0.00524
Cl36 -0.00179 0.00046 0.00234
K1 -0.00058 0.00284 -0.00002
K2 0.00314 -0.00098 -0.00028
K3 0.00296 -0.00145 -0.00092
K4 0.00014 -0.00067 0.00010
V1 0.00238 0.00057 -0.00281
V2 0.00153 -0.00137 0.00019
V3 0.00132 -0.00098 0.00179
V4 -0.00070 0.00015 0.00083
V5 0.00212 -0.00249 -0.00325
V6 -0.00011 -0.00224 0.00380
V7 0.00062 0.00033 -0.00273
V8 -0.00388 0.00027 0.00091
V9 0.00210 -0.00069 -0.00229
V10 0.00610 0.00036 0.00343
V11 0.00141 -0.00145 -0.00006
V12 -0.00236 0.00065 -0.00091
Rb1 -0.00117 0.00045 0.00075
Rb2 -0.00012 0.00311 -0.00090
Rb3 -0.00012 0.00054 -0.00020
Rb4 -0.03416 -0.00112 -0.00433
Tl1 0.00460 -0.00204 -0.00108
Tl2 0.00298 0.00045 0.00181
Tl3 -0.00134 -0.00048 0.00079
Tl4 0.00244 -0.00223 0.00046

Rb4 moved by -0.01500 -0.00007 0.00000
Cl1 -0.00132 0.00100 -0.00017
Cl2 -0.00054 0.00106 -0.00050
Cl3 0.00026 0.00029 -0.00069
Cl4 -0.00077 -0.00002 0.00093
Cl5 0.00163 -0.00129 -0.00064
Cl6 -0.00089 0.00074 0.00118
Cl7 -0.00039 -0.00293 0.00493
Cl8 -0.00140 0.00081 -0.00177
Cl9 0.00145 0.00051 0.00121
Cl10 -0.00152 -0.00037 -0.00239
Cl11 0.00170 0.00139 -0.00193
Cl12 -0.00030 0.00220 0.00261
Cl13 -0.00037 -0.00024 0.00048
Cl14 0.00067 0.00017 0.00109
Cl15 -0.00089 0.00143 0.00029
Cl16 0.00143 -0.00028 0.00113
Cl17 0.00086 0.00006 0.00011
Cl18 -0.00149 0.00045 0.00107
Cl19 0.00062 0.00039 0.00063
Cl20 -0.00294 0.00003 -0.00029
Cl21 -0.00851 -0.00291 -0.00339
Cl22 -0.00200 0.00100 -0.00085
Cl23 -0.00279 0.00366 -0.00086
Cl24 -0.00263 -0.00048 0.00147
Cl25 0.00036 0.00018 0.00095
Cl26 -0.00220 0.00024 0.00156
Cl27 -0.00251 -0.00046 -0.00040
Cl28 -0.00047 0.00004 -0.00002
Cl29 0.00263 -0.00060 -0.00060
Cl30 -0.00238 0.00215 0.00114
Cl31 0.00073 -0.00126 0.00126
Cl32 -0.00508 0.00315 -0.00545
Cl33 -0.00115 0.00251 -0.00042
Cl34 -0.00085 0.00116 -0.00085
Cl35 -0.00989 -0.00401 0.00018
Cl36 -0.00202 0.00063 0.00242
K1 0.00052 -0.00302 0.00012
K2 -0.00080 0.00026 -0.00088
K3 -0.00102 -0.00010 0.00090
K4 0.00004 -0.00057 -0.00015
V1 -0.00023 -0.00043 -0.00241
V2 0.00005 0.00169 0.00069
V3 0.00119 -0.00112 0.00207
V4 -0.00048 -0.00076 0.00069
V5 0.00141 -0.00015 0.00266
V6 -0.00258 0.00213 0.00159
V7 0.00103 0.00028 -0.00306
V8 -0.00040 -0.00052 -0.00377
V9 0.00191 -0.00026 -0.00231
V10 -0.00373 -0.00128 -0.00119
V11 0.00121 -0.00134 0.00054
V12 -0.00013 -0.00044 -0.00210
Rb1 -0.00014 0.00052 0.00045
Rb2 0.00112 -0.00314 -0.00055
Rb3 -0.00030 0.00065 -0.00031
Rb4 0.03706 -0.00004 0.00208
Tl1 0.00420 -0.00202 -0.00114
Tl2 0.00346 -0.00038 0.00053
Tl3 -0.00296 0.00215 0.00186
Tl4 0.00252 -0.00250 0.00024

Rb4 moved by 0.00596 0.01376 0.00000
Cl1 -0.00135 0.00074 -0.00016
Cl2 -0.00056 0.00045 0.00031
Cl3 -0.00012 0.00020 -0.00072
Cl4 -0.00047 -0.00017 0.00093
Cl5 0.00158 -0.00146 -0.00063
Cl6 -0.00088 0.00045 0.00132
Cl7 0.00440 0.00256 -0.00271
Cl8 -0.00269 -0.00009 -0.00247
Cl9 0.00085 -0.00049 0.00107
Cl10 -0.00163 -0.00040 -0.00231
Cl11 0.00120 0.00044 -0.00209
Cl12 -0.00036 0.00189 0.00308
Cl13 0.00015 -0.00019 0.00000
Cl14 0.00088 -0.00058 0.00031
Cl15 -0.00203 0.00183 0.00004
Cl16 -0.00004 0.00037 0.00116
Cl17 0.00092 0.00014 0.00019
Cl18 -0.00193 -0.00012 0.00049
Cl19 0.00177 0.00521 0.00473
Cl20 -0.00240 -0.00038 -0.00011
Cl21 0.00667 0.00284 0.00481
Cl22 -0.00205 0.00111 -0.00109
Cl23 -0.00306 0.00564 -0.00038
Cl24 -0.00221 -0.00011 0.00186
Cl25 0.00036 0.00023 0.00112
Cl26 -0.00087 0.00065 -0.00003
Cl27 -0.00218 -0.00018 -0.00034
Cl28 -0.00099 0.00070 0.00029
Cl29 0.00247 -0.00048 -0.00036
Cl30 -0.00192 0.00302 0.00076
Cl31 0.00020 -0.00237 0.00137
Cl32 -0.00141 0.00304 -0.00150
Cl33 -0.00208 0.00729 -0.00315
Cl34 -0.00107 0.00114 -0.00095
Cl35 0.00654 0.00151 -0.00435
Cl36 -0.00202 0.00041 0.00215
K1 0.00236 0.00540 0.00009
K2 0.00138 -0.00079 -0.00088
K3 0.00127 -0.00129 0.00012
K4 0.00008 -0.00056 -0.00011
V1 0.00211 0.00082 -0.00332
V2 0.00076 0.00089 0.00046
V3 0.00148 -0.00106 0.00154
V4 -0.00030 0.00054 0.00082
V5 0.00081 -0.00392 -0.00011
V6 -0.00245 0.00067 0.00102
V7 0.00062 0.00050 -0.00254
V8 -0.00278 -0.00026 0.00071
V9 0.00187 0.00110 -0.00178
V10 0.00246 -0.00187 0.00293
V11 0.00128 -0.00148 0.00030
V12 -0.00092 -0.00040 -0.00368
Rb1 -0.00092 0.00049 0.00017
Rb2 0.00308 0.00604 -0.00074
Rb3 -0.00020 0.00053 -0.00015
Rb4 -0.01324 -0.03847 -0.00025
Tl1 0.00445 -0.00204 -0.00112
Tl2 0.00358 -0.00030 0.00187
Tl3 -0.00300 0.00266 0.00167
Tl4 0.00255 -0.00201 0.00029

Rb4 moved by -0.00596 -0.01376 0.00000
Cl1 -0.00125 0.00108 -0.00020
Cl2 -0.00010 0.00120 -0.00079
Cl3 -0.00015 0.00086 -0.00114
Cl4 -0.00120 0.00136 0.00089
Cl5 0.00172 -0.00106 -0.00061
Cl6 -0.00092 0.00123 0.00094
Cl7 -0.00078 -0.00436 0.00568
Cl8 -0.00164 0.00062 -0.00165
Cl9 0.00155 0.00111 0.00134
Cl10 -0.00153 -0.00030 -0.00250
Cl11 0.00155 0.00209 -0.00207
Cl12 -0.00033 0.00225 0.00243
Cl13 -0.00025 -0.00028 0.00052
Cl14 0.00094 0.00029 0.00147
Cl15 -0.00142 0.00091 0.00022
Cl16 0.00061 -0.00048 0.00085
Cl17 0.00087 0.00024 0.00023
Cl18 -0.00153 0.00037 0.00102
Cl19 0.00052 -0.00382 -0.00363
Cl20 -0.00268 0.00127 -0.00077
Cl21 -0.00651 -0.00305 -0.00255
Cl22 -0.00204 0.00091 -0.00087
Cl23 0.00341 -0.00736 -0.00331
Cl24 -0.00250 -0.00079 0.00193
Cl25 0.00058 -0.00005 0.00073
Cl26 -0.00138 -0.00056 0.00000
Cl27 -0.00274 -0.00002 -0.00013
Cl28 -0.00102 -0.00055 0.00059
Cl29 0.00251 -0.00080 -0.00049
Cl30 -0.00243 0.00173 0.00075
Cl31 0.00098 -0.00062 0.00119
Cl32 -0.00230 0.00086 -0.00162
Cl33 0.00307 -0.00867 0.00603
Cl34 -0.00094 0.00123 -0.00080
Cl35 -0.00635 -0.00381 -0.00080
Cl36 -0.00180 0.00068 0.00261
K1 -0.00249 -0.00567 0.00001
K2 0.00095 0.00009 -0.00030
K3 0.00068 -0.00028 -0.00015
K4 0.00011 -0.00067 0.00006
V1 0.00005 -0.00069 -0.00190
V2 0.00081 -0.00054 0.00043
V3 0.00103 -0.00104 0.00232
V4 -0.00088 -0.00115 0.00071
V5 0.00274 0.00128 -0.00043
V6 -0.00025 -0.00080 0.00436
V7 0.00103 0.00011 -0.00325
V8 -0.00149 0.00001 -0.00357
V9 0.00214 -0.00206 -0.00283
V10 -0.00007 0.00095 -0.00065
V11 0.00134 -0.00132 0.00018
V12 -0.00158 0.00061 0.00069
Rb1 -0.00039 0.00047 0.00103
Rb2 -0.00200 -0.00594 -0.00071
Rb3 -0.00022 0.00066 -0.00037
Rb4 0.01568 0.03762 -0.00193
Tl1 0.00436 -0.00202 -0.00109
Tl2 0.00286 0.00038 0.00047
Tl3 -0.00129 -0.00100 0.00098
Tl4 0.00241 -0.00272 0.00041

Rb4 moved by 0.00156 0.00348 0.01451
Cl1 -0.00129 0.00089 -0.00070
Cl2 0.00003 0.00116 -0.00036
Cl3 -0.00006 0.00062 -0.00104
Cl4 -0.00059 0.00028 0.00172
Cl5 0.00164 -0.00116 -0.00090
Cl6 -0.00105 0.00144 0.00066
Cl7 -0.00027 -0.00277 0.00613
Cl8 -0.00255 -0.00023 -0.00205
Cl9 0.00115 0.00012 0.00166
Cl10 -0.00157 -0.00034 -0.00327
Cl11 0.00135 0.00095 -0.00105
Cl12 -0.00027 0.00209 0.00188
Cl13 0.00006 -0.00069 -0.00099
Cl14 0.00089 -0.00088 0.00047
Cl15 -0.00147 0.00144 -0.00033
Cl16 0.00019 0.00024 0.00190
Cl17 0.00105 -0.00034 -0.00034
Cl18 -0.00230 -0.00038 0.00011
Cl19 0.00133 0.00590 0.00699
Cl20 -0.00250 0.00074 -0.00013
Cl21 0.00692 0.00248 0.00625
Cl22 -0.00206 0.00112 -0.00198
Cl23 -0.00158 0.00280 0.00084
Cl24 -0.00221 -0.00036 0.00047
Cl25 0.00076 0.00039 -0.00007
Cl26 -0.00291 0.00100 0.00579
Cl27 -0.00195 -0.00062 -0.00050
Cl28 -0.00073 -0.00001 0.00144
Cl29 0.00275 -0.00036 -0.00089
Cl30 -0.00265 0.00281 -0.00012
Cl31 0.00031 -0.00164 0.00145
Cl32 0.00168 0.00066 0.00439
Cl33 0.00187 -0.00450 0.00485
Cl34 -0.00113 0.00100 -0.00227
Cl35 0.00001 -0.00111 -0.00051
Cl36 -0.00199 0.00028 0.00147
K1 0.00042 0.00131 -0.00223
K2 0.00209 -0.00104 -0.00108
K3 0.00079 -0.00046 -0.00038
K4 0.00010 -0.00073 0.00085
V1 0.00002 -0.00084 -0.00204
V2 0.00062 0.00082 -0.00053
V3 0.00098 -0.00135 0.00281
V4 -0.00035 -0.00012 0.00105
V5 -0.00128 -0.00055 0.00268
V6 -0.00121 -0.00175 0.00050
V7 0.00062 0.00071 -0.00176
V8 -0.00073 0.00159 0.00184
V9 0.00166 0.00153 -0.00155
V10 0.00277 -0.00003 -0.00025
V11 0.00020 -0.00080 0.00309
V12 -0.00127 -0.00244 0.00053
Rb1 -0.00056 -0.00001 0.00180
Rb2 0.00106 0.00160 -0.00321
Rb3 -0.00023 0.00072 0.00079
Rb4 -0.00573 -0.00780 -0.03986
Tl1 0.00415 -0.00193 0.00031
Tl2 0.00407 0.00028 0.00346
Tl3 -0.00174 0.00058 0.00082
Tl4 0.00270 -0.00233 0.00135

Rb4 moved by -0.00156 -0.00348 -0.01451
Cl1 -0.00131 0.00093 0.00035
Cl2 -0.00069 0.00050 -0.00011
Cl3 -0.00021 0.00044 -0.00083
Cl4 -0.00109 0.00091 0.00010
Cl5 0.00166 -0.00135 -0.00034
Cl6 -0.00076 0.00024 0.00160
Cl7 0.00390 0.00100 -0.00311
Cl8 -0.00178 0.00076 -0.00208
Cl9 0.00126 0.00050 0.00077
Cl10 -0.00159 -0.00037 -0.00153
Cl11 0.00138 0.00158 -0.00310
Cl12 -0.00043 0.00204 0.00363
Cl13 -0.00017 0.00021 0.00151
Cl14 0.00094 0.00058 0.00132
Cl15 -0.00198 0.00129 0.00058
Cl16 0.00039 -0.00035 0.00011
Cl17 0.00074 0.00072 0.00076
Cl18 -0.00117 0.00063 0.00141
Cl19 0.00096 -0.00476 -0.00610
Cl20 -0.00258 0.00015 -0.00076
Cl21 -0.00666 -0.00262 -0.00398
Cl22 -0.00203 0.00090 0.00002
Cl23 0.00208 -0.00470 -0.00461
Cl24 -0.00250 -0.00053 0.00332
Cl25 0.00018 -0.00019 0.00193
Cl26 0.00053 -0.00086 -0.00531
Cl27 -0.00297 0.00042 0.00004
Cl28 -0.00128 0.00015 -0.00057
Cl29 0.00224 -0.00092 0.00004
Cl30 -0.00170 0.00194 0.00163
Cl31 0.00087 -0.00135 0.00109
Cl32 -0.00563 0.00336 -0.00781
Cl33 -0.00103 0.00329 -0.00218
Cl34 -0.00089 0.00136 0.00051
Cl35 0.00050 -0.00117 -0.00472
Cl36 -0.00182 0.00081 0.00329
K1 -0.00050 -0.00148 0.00235
K2 0.00024 0.00033 -0.00011
K3 0.00116 -0.00111 0.00034
K4 0.00009 -0.00051 -0.00090
V1 0.00215 0.00098 -0.00317
V2 0.00096 -0.00048 0.00143
V3 0.00153 -0.00075 0.00105
V4 -0.00083 -0.00048 0.00047
V5 0.00489 -0.00210 -0.00327
V6 -0.00148 0.00164 0.00492
V7 0.00103 -0.00009 -0.00403
V8 -0.00351 -0.00182 -0.00467
V9 0.00235 -0.00251 -0.00306
V10 -0.00039 -0.00090 0.00256
V11 0.00241 -0.00200 -0.00260
V12 -0.00122 0.00260 -0.00353
Rb1 -0.00075 0.00099 -0.00060
Rb2 -0.00005 -0.00165 0.00174
Rb3 -0.00019 0.00048 -0.00130
Rb4 0.00806 0.00697 0.03799
Tl1 0.00466 -0.00212 -0.00253
Tl2 0.00236 -0.00021 -0.00113
Tl3 -0.00255 0.00108 0.00182
Tl4 0.00225 -0.00239 -0.00063

Tl1 moved by 0.01500 0.00007 0.00000
Cl1 -0.00326 0.00122 -0.00092
Cl2 -0.00033 0.00125 -0.00037
Cl3 0.00026 0.00024 -0.00129
Cl4 -0.00076 0.00047 0.00105
Cl5 0.00075 -0.00210 -0.00012
Cl6 -0.00012 0.00145 0.00080
Cl7 0.00193 -0.00060 0.00219
Cl8 -0.00209 0.00041 -0.00209
Cl9 0.00156 0.00042 0.00076
Cl10 -0.00199 -0.00061 -0.00233
Cl11 0.00121 0.00123 -0.00186
Cl12 0.00083 0.00195 0.00351
Cl13 -0.00168 0.00027 0.00049
Cl14 -0.00034 -0.00013 0.00125
Cl15 -0.00039 0.00126 0.00087
Cl16 0.00052 -0.00018 0.00108
Cl17 0.00208 0.00021 -0.00044
Cl18 -0.00102 0.00101 0.00200
Cl19 0.00048 0.00033 0.00092
Cl20 -0.00252 0.00047 -0.00048
Cl21 -0.00023 -0.00031 0.00083
Cl22 0.00644 0.00479 0.00140
Cl23 0.00023 -0.00095 -0.00163
Cl24 0.00130 0.00062 0.00117
Cl25 0.00028 0.00096 0.00096
Cl26 -0.00174 0.00043 0.00037
Cl27 -0.00212 -0.00063 0.00002
Cl28 -0.00059 0.00003 0.00072
Cl29 0.00304 -0.00014 -0.00017
Cl30 -0.00236 0.00208 0.00077
Cl31 0.00059 -0.00121 0.00141
Cl32 -0.00196 0.00188 -0.00177
Cl33 0.00057 -0.00071 0.00139
Cl34 0.00034 -0.00113 -0.00105
Cl35 0.00022 -0.00110 -0.00255
Cl36 -0.00247 0.00073 0.00242
K1 0.00003 -0.00015 -0.00003
K2 0.00112 -0.00018 -0.00080
K3 0.00009 -0.00088 -0.00026
K4 -0.00117 0.00281 0.00010
V1 -0.00071 0.00090 -0.00392
V2 0.00056 0.00029 0.00016
V3 0.00218 -0.00273 0.00212
V4 0.00003 -0.00186 0.00378
V5 -0.00082 -0.00065 -0.00390
V6 -0.00138 0.00001 0.00273
V7 0.00739 0.00119 -0.00711
V8 0.00007 0.00059 -0.00146
V9 0.00182 0.00009 -0.00239
V10 0.00128 -0.00054 0.00148
V11 0.00289 -0.00441 -0.00132
V12 -0.00099 -0.00036 -0.00155
Rb1 0.00245 -0.00036 0.00070
Rb2 0.00067 -0.00011 -0.00088
Rb3 -0.00094 0.00485 0.00021
Rb4 0.00147 -0.00049 -0.00130
Tl1 -0.02252 -0.00738 -0.00115
Tl2 0.00851 -0.00166 0.00375
Tl3 -0.00258 0.00152 0.00039
Tl4 0.00391 -0.00440 0.00128

Tl1 moved by -0.01500 -0.00007 0.00000
Cl1 0.00060 0.00060 0.00058
Cl2 -0.00034 0.00041 -0.00010
Cl3 -0.00053 0.00082 -0.00059
Cl4 -0.00091 0.00072 0.00077
Cl5 0.00256 -0.00043 -0.00110
Cl6 -0.00170 0.00027 0.00141
Cl7 0.00157 -0.00128 0.00097
Cl8 -0.00224 0.00012 -0.00204
Cl9 0.00084 0.00020 0.00166
Cl10 -0.00117 -0.00011 -0.00248
Cl11 0.00152 0.00130 -0.00230
Cl12 -0.00156 0.00224 0.00206
Cl13 0.00158 -0.00072 0.00004
Cl14 0.00215 -0.00015 0.00056
Cl15 -0.00305 0.00147 -0.00058
Cl16 0.00006 0.00006 0.00093
Cl17 -0.00021 0.00015 0.00079
Cl18 -0.00252 -0.00083 -0.00060
Cl19 0.00178 0.00121 0.00037
Cl20 -0.00257 0.00042 -0.00041
Cl21 0.00015 0.00006 0.00125
Cl22 -0.00975 -0.00257 -0.00323
Cl23 0.00032 -0.00099 -0.00211
Cl24 -0.00635 -0.00164 0.00284
Cl25 0.00065 -0.00076 0.00089
Cl26 -0.00052 -0.00033 -0.00037
Cl27 -0.00280 0.00044 -0.00048
Cl28 -0.00143 0.00012 0.00016
Cl29 0.00195 -0.00114 -0.00068
Cl30 -0.00199 0.00268 0.00074
Cl31 0.00060 -0.00178 0.00114
Cl32 -0.00176 0.00203 -0.00139
Cl33 0.00025 -0.00042 0.00125
Cl34 -0.00229 0.00338 -0.00069
Cl35 0.00026 -0.00119 -0.00265
Cl36 -0.00134 0.00037 0.00234
K1 -0.00012 -0.00004 0.00014
K2 0.00121 -0.00053 -0.00039
K3 0.00185 -0.00068 0.00023
K4 0.00130 -0.00405 -0.00016
V1 0.00286 -0.00077 -0.00132
V2 0.00102 0.00005 0.00073
V3 0.00033 0.00066 0.00173
V4 -0.00116 0.00125 -0.00228
V5 0.00442 -0.00199 0.00337
V6 -0.00132 -0.00012 0.00267
V7 -0.00570 -0.00059 0.00122
V8 -0.00431 -0.00083 -0.00142
V9 0.00218 -0.00107 -0.00220
V10 0.00110 -0.00038 0.00079
V11 -0.00028 0.00160 0.00180
V12 -0.00150 0.00051 -0.00144
Rb1 -0.00374 0.00135 0.00052
Rb2 0.00036 0.00008 -0.00057
Rb3 0.00055 -0.00365 -0.00073
Rb4 0.00107 -0.00042 -0.00076
Tl1 0.03082 0.00339 -0.00122
Tl2 -0.00206 0.00169 -0.00137
Tl3 -0.00173 0.00015 0.00226
Tl4 0.00106 -0.00034 -0.00057

Tl1 moved by 0.00596 0.01376 0.00000
Cl1 -0.00156 0.00158 0.00008
Cl2 0.00007 0.00071 -0.00008
Cl3 -0.00049 0.00002 -0.00168
Cl4 -0.00089 0.00037 0.00099
Cl5 0.00102 -0.00176 -0.00011
Cl6 0.00026 0.00359 -0.00099
Cl7 0.00213 0.00008 0.00152
Cl8 -0.00215 0.00009 -0.00207
Cl9 0.00139 0.00076 0.00121
Cl10 -0.00185 -0.00146 -0.00239
Cl11 0.00131 0.00116 -0.00185
Cl12 -0.00143 0.00799 0.00495
Cl13 -0.00042 0.00045 0.00014
Cl14 0.00044 0.00051 0.00107
Cl15 -0.00133 0.00242 0.00024
Cl16 0.00014 0.00022 0.00068
Cl17 0.00171 0.00180 0.00010
Cl18 -0.00105 0.00252 0.00258
Cl19 0.00082 0.00029 0.00106
Cl20 -0.00266 0.00017 -0.00041
Cl21 -0.00017 -0.00033 0.00053
Cl22 0.00389 0.00479 0.00092
Cl23 0.00017 -0.00072 -0.00187
Cl24 0.00179 0.00206 0.00023
Cl25 0.00097 -0.00101 0.00082
Cl26 -0.00110 -0.00043 -0.00030
Cl27 -0.00249 -0.00076 0.00045
Cl28 -0.00076 0.00006 0.00072
Cl29 0.00261 -0.00167 -0.00079
Cl30 -0.00266 0.00124 0.00071
Cl31 0.00063 -0.00210 0.00099
Cl32 -0.00188 0.00236 -0.00152
Cl33 0.00033 -0.00080 0.00175
Cl34 -0.00152 0.00503 -0.00193
Cl35 0.00027 -0.00120 -0.00266
Cl36 -0.00242 -0.00033 0.00254
K1 -0.00006 0.00002 -0.00007
K2 0.00123 0.00003 -0.00065
K3 0.00055 -0.00084 0.00061
K4 0.00273 0.00583 -0.00037
V1 0.00179 -0.00094 0.00072
V2 0.00057 0.00053 -0.00006
V3 0.00129 -0.00008 0.00190
V4 -0.00179 -0.00377 0.00061
V5 0.00064 -0.00141 -0.00335
V6 -0.00106 -0.00021 0.00319
V7 0.00255 -0.00158 -0.00600
V8 -0.00045 0.00100 -0.00077
V9 0.00241 0.00073 -0.00236
V10 0.00117 -0.00058 0.00110
V11 -0.00019 -0.00051 0.00290
V12 -0.00154 0.00251 -0.00203
Rb1 -0.00023 -0.00023 0.00118
Rb2 0.00051 -0.00012 -0.00058
Rb3 0.00300 0.00800 0.00003
Rb4 0.00133 -0.00047 -0.00105
Tl1 -0.01100 -0.03513 -0.00176
Tl2 0.00414 -0.00126 0.00102
Tl3 -0.00167 0.00034 0.00047
Tl4 0.00098 0.00043 -0.00034

Tl1 moved by -0.00596 -0.01376 0.00000
Cl1 -0.00105 0.00024 -0.00044
Cl2 -0.00073 0.00096 -0.00039
Cl3 0.00021 0.00104 -0.00020
Cl4 -0.00078 0.00082 0.00083
Cl5 0.00227 -0.00075 -0.00113
Cl6 -0.00208 -0.00179 0.00310
Cl7 0.00137 -0.00196 0.00164
Cl8 -0.00218 0.00044 -0.00205
Cl9 0.00102 -0.00015 0.00122
Cl10 -0.00132 0.00077 -0.00242
Cl11 0.00143 0.00137 -0.00231
Cl12 0.00062 -0.00362 0.00075
Cl13 0.00033 -0.00093 0.00039
Cl14 0.00139 -0.00080 0.00072
Cl15 -0.00212 0.00031 0.00003
Cl16 0.00044 -0.00033 0.00133
Cl17 0.00009 -0.00143 0.00031
Cl18 -0.00248 -0.00233 -0.00118
Cl19 0.00144 0.00124 0.00023
Cl20 -0.00242 0.00072 -0.00048
Cl21 0.00010 0.00008 0.00155
Cl22 -0.00766 -0.00273 -0.00282
Cl23 0.00037 -0.00121 -0.00187
Cl24 -0.00670 -0.00301 0.00369
Cl25 -0.00003 0.00119 0.00104
Cl26 -0.00115 0.00051 0.00030
Cl27 -0.00243 0.00056 -0.00092
Cl28 -0.00125 0.00009 0.00016
Cl29 0.00237 0.00039 -0.00006
Cl30 -0.00168 0.00351 0.00081
Cl31 0.00055 -0.00090 0.00155
Cl32 -0.00185 0.00155 -0.00163
Cl33 0.00049 -0.00033 0.00090
Cl34 -0.00036 -0.00287 0.00022
Cl35 0.00021 -0.00109 -0.00255
Cl36 -0.00138 0.00142 0.00221
K1 -0.00003 -0.00020 0.00018
K2 0.00110 -0.00074 -0.00053
K3 0.00140 -0.00072 -0.00065
K4 -0.00249 -0.00693 0.00031
V1 0.00037 0.00106 -0.00592
V2 0.00102 -0.00020 0.00096
V3 0.00123 -0.00204 0.00196
V4 0.00061 0.00316 0.00094
V5 0.00293 -0.00122 0.00280
V6 -0.00163 0.00009 0.00220
V7 -0.00090 0.00219 0.00019
V8 -0.00382 -0.00124 -0.00210
V9 0.00160 -0.00170 -0.00223
V10 0.00121 -0.00035 0.00117
V11 0.00281 -0.00226 -0.00242
V12 -0.00096 -0.00232 -0.00098
Rb1 -0.00108 0.00120 0.00002
Rb2 0.00051 0.00009 -0.00087
Rb3 -0.00351 -0.00700 -0.00055
Rb4 0.00120 -0.00043 -0.00102
Tl1 0.01975 0.03106 -0.00060
Tl2 0.00229 0.00134 0.00132
Tl3 -0.00262 0.00132 0.00218
Tl4 0.00398 -0.00516 0.00105

Tl1 moved by 0.00156 0.00348 0.01451
Cl1 -0.00179 0.00143 0.00121
Cl2 -0.00088 0.00144 -0.00051
Cl3 -0.00087 -0.00016 -0.00153
Cl4 -0.00094 0.00060 -0.00006
Cl5 0.00186 -0.00096 -0.00020
Cl6 -0.00123 0.00015 0.00376
Cl7 0.00262 -0.00105 0.00035
Cl8 -0.00219 0.00085 -0.00271
Cl9 0.00127 0.00046 -0.00058
Cl10 -0.00164 -0.00051 -0.00095
Cl11 0.00163 0.00158 -0.00347
Cl12 -0.00158 0.00675 0.00677
Cl13 -0.00012 -0.00029 0.00160
Cl14 0.00038 0.00016 0.00059
Cl15 -0.00076 0.00129 0.00156
Cl16 -0.00016 -0.00046 -0.00045
Cl17 0.00084 0.00085 0.00310
Cl18 -0.00121 0.00203 0.00476
Cl19 0.00162 0.00112 0.00011
Cl20 -0.00255 0.00026 -0.00087
Cl21 -0.00011 -0.00055 -0.00053
Cl22 0.00200 0.00287 0.00327
Cl23 0.00022 -0.00124 -0.00345
Cl24 -0.00426 -0.00092 0.00494
Cl25 0.00037 -0.00004 0.00208
Cl26 -0.00121 -0.00036 -0.00027
Cl27 -0.00246 0.00058 -0.00041
Cl28 -0.00091 0.00067 -0.00079
Cl29 0.00260 -0.00155 -0.00013
Cl30 -0.00211 0.00205 0.00109
Cl31 0.00075 -0.00240 0.00056
Cl32 -0.00228 0.00173 -0.00212
Cl33 0.00040 -0.00018 0.00014
Cl34 0.00021 -0.00015 0.00269
Cl35 -0.00014 -0.00103 -0.00424
Cl36 -0.00220 0.00041 0.00307
K1 0.00014 -0.00029 0.00134
K2 0.00100 -0.00032 0.00035
K3 0.00071 -0.00004 0.00212
K4 0.00095 0.00074 -0.00311
V1 0.00164 0.00277 0.00198
V2 0.00080 -0.00039 0.00175
V3 0.00144 -0.00137 0.00047
V4 0.00246 -0.00287 0.00362
V5 -0.00038 -0.00358 0.00240
V6 -0.00076 0.00030 0.00437
V7 -0.00071 -0.00141 -0.00630
V8 0.00043 0.00182 -0.00051
V9 0.00209 -0.00021 -0.00184
V10 0.00295 -0.00125 0.00514
V11 0.00031 0.00161 -0.00161
V12 -0.00067 -0.00197 -0.00095
Rb1 -0.00178 0.00101 0.00011
Rb2 0.00053 0.00012 0.00080
Rb3 0.00094 0.00269 -0.00333
Rb4 0.00131 -0.00049 0.00038
Tl1 0.00051 -0.01112 -0.02886
Tl2 0.00297 -0.00092 0.00007
Tl3 -0.00305 0.00029 0.00397
Tl4 0.00104 -0.00057 -0.00075

Tl1 moved by -0.00156 -0.00348 -0.01451
Cl1 -0.00081 0.00039 -0.00159
Cl2 0.00022 0.00021 0.00003
Cl3 0.00058 0.00122 -0.00034
Cl4 -0.00072 0.00059 0.00189
Cl5 0.00143 -0.00156 -0.00106
Cl6 -0.00058 0.00163 -0.00162
Cl7 0.00090 -0.00082 0.00281
Cl8 -0.00215 -0.00032 -0.00141
Cl9 0.00114 0.00015 0.00302
Cl10 -0.00152 -0.00020 -0.00386
Cl11 0.00110 0.00095 -0.00068
Cl12 0.00077 -0.00231 -0.00106
Cl13 0.00002 -0.00018 -0.00109
Cl14 0.00146 -0.00046 0.00120
Cl15 -0.00260 0.00140 -0.00102
Cl16 0.00074 0.00034 0.00246
Cl17 0.00104 -0.00051 -0.00284
Cl18 -0.00241 -0.00194 -0.00352
Cl19 0.00065 0.00041 0.00121
Cl20 -0.00254 0.00063 -0.00001
Cl21 0.00004 0.00031 0.00262
Cl22 -0.00594 -0.00084 -0.00526
Cl23 0.00032 -0.00070 -0.00028
Cl24 -0.00055 -0.00001 -0.00108
Cl25 0.00058 0.00023 -0.00024
Cl26 -0.00104 0.00046 0.00026
Cl27 -0.00246 -0.00078 -0.00005
Cl28 -0.00110 -0.00052 0.00167
Cl29 0.00238 0.00028 -0.00073
Cl30 -0.00223 0.00270 0.00041
Cl31 0.00044 -0.00060 0.00199
Cl32 -0.00146 0.00218 -0.00103
Cl33 0.00042 -0.00096 0.00252
Cl34 -0.00217 0.00247 -0.00446
Cl35 0.00061 -0.00126 -0.00096
Cl36 -0.00161 0.00067 0.00169
K1 -0.00023 0.00011 -0.00124
K2 0.00133 -0.00039 -0.00152
K3 0.00125 -0.00154 -0.00217
K4 -0.00077 -0.00201 0.00306
V1 0.00051 -0.00258 -0.00715
V2 0.00078 0.00072 -0.00087
V3 0.00107 -0.00074 0.00340
V4 -0.00369 0.00232 -0.00212
V5 0.00389 0.00091 -0.00296
V6 -0.00193 -0.00041 0.00102
V7 0.00236 0.00206 0.00057
V8 -0.00473 -0.00209 -0.00236
V9 0.00191 -0.00075 -0.00277
V10 -0.00054 0.00031 -0.00282
V11 0.00230 -0.00442 0.00217
V12 -0.00184 0.00218 -0.00205
Rb1 0.00047 -0.00004 0.00107
Rb2 0.00049 -0.00015 -0.00226
Rb3 -0.00134 -0.00146 0.00285
Rb4 0.00122 -0.00042 -0.00245
Tl1 0.00840 0.00690 0.02665
Tl2 0.00346 0.00099 0.00223
Tl3 -0.00123 0.00138 -0.00133
Tl4 0.00391 -0.00414 0.00144

Tl2 moved by 0.01500 0.00007 0.00000
Cl1 -0.00107 0.00063 0.00015
Cl2 -0.00025 0.00072 -0.00028
Cl3 -0.00030 0.00147 -0.00102
Cl4 -0.00151 0.00107 0.00042
Cl5 0.00172 -0.00109 -0.00095
Cl6 -0.00090 0.00084 0.00104
Cl7 0.00076 -0.00187 0.00119
Cl8 -0.00136 0.00094 -0.00367
Cl9 0.00114 0.00033 0.00110
Cl10 -0.00204 -0.00059 -0.00227
Cl11 0.00118 0.00111 -0.00189
Cl12 -0.00028 0.00178 0.00283
Cl13 0.00136 -0.00039 -0.00028
Cl14 0.00106 -0.00030 0.00082
Cl15 -0.00350 0.00163 0.00073
Cl16 0.00030 0.00034 0.00113
Cl17 0.00092 0.00066 -0.00022
Cl18 -0.00197 -0.00002 0.00078
Cl19 0.00235 0.00075 0.00179
Cl20 -0.00287 0.00011 -0.00037
Cl21 -0.00016 -0.00013 0.00095
Cl22 -0.00161 0.00049 -0.00172
Cl23 0.00032 -0.00096 -0.00200
Cl24 0.00337 0.00149 -0.00012
Cl25 0.00093 -0.00039 0.00066
Cl26 -0.00068 0.00004 -0.00032
Cl27 -0.00410 0.00036 -0.00051
Cl28 -0.00229 0.00008 0.00009
Cl29 0.00211 -0.00112 -0.00094
Cl30 -0.00212 0.00248 0.00096
Cl31 0.00137 -0.00091 0.00116
Cl32 -0.00098 0.00224 -0.00150
Cl33 0.00038 -0.00049 0.00095
Cl34 0.00480 0.00294 0.00150
Cl35 0.00047 -0.00109 -0.00225
Cl36 0.00059 -0.00111 0.00159
K1 -0.00094 -0.00024 0.00041
K2 0.00137 -0.00038 -0.00044
K3 0.00109 -0.00087 0.00015
K4 0.00074 -0.00180 -0.00060
V1 0.00190 -0.00162 -0.00296
V2 0.00300 0.00076 0.00055
V3 0.00103 -0.00048 0.00201
V4 -0.00052 -0.00022 0.00071
V5 0.00839 -0.00026 0.00350
V6 -0.00106 -0.00042 0.00287
V7 -0.00079 0.00122 -0.00174
V8 -0.00196 -0.00014 -0.00180
V9 0.00385 -0.00393 -0.00045
V10 0.00177 -0.00193 -0.00175
V11 -0.00133 -0.00095 0.00382
V12 -0.00159 0.00013 -0.00118
Rb1 -0.00176 0.00406 0.00034
Rb2 0.00047 0.00014 -0.00055
Rb3 0.00286 -0.00035 -0.00188
Rb4 0.00102 0.00004 -0.00024
Tl1 0.00970 -0.00331 -0.00164
Tl2 -0.02247 -0.00448 -0.00002
Tl3 -0.00196 0.00072 0.00172
Tl4 0.00006 0.00224 -0.00040

Tl2 moved by -0.01500 -0.00007 0.00000
Cl1 -0.00152 0.00119 -0.00049
Cl2 -0.00040 0.00094 -0.00019
Cl3 0.00001 -0.00040 -0.00085
Cl4 -0.00016 0.00013 0.00140
Cl5 0.00158 -0.00143 -0.00030
Cl6 -0.00090 0.00083 0.00123
Cl7 0.00275 -0.00003 0.00195
Cl8 -0.00306 -0.00048 -0.00035
Cl9 0.00127 0.00029 0.00132
Cl10 -0.00112 -0.00011 -0.00254
Cl11 0.00155 0.00142 -0.00226
Cl12 -0.00041 0.00233 0.00269
Cl13 -0.00146 -0.00009 0.00077
Cl14 0.00077 0.00001 0.00097
Cl15 -0.00002 0.00110 -0.00048
Cl16 0.00026 -0.00045 0.00087
Cl17 0.00086 -0.00028 0.00064
Cl18 -0.00149 0.00027 0.00074
Cl19 0.00000 0.00076 -0.00040
Cl20 -0.00222 0.00079 -0.00052
Cl21 0.00009 -0.00012 0.00113
Cl22 -0.00253 0.00157 -0.00029
Cl23 0.00023 -0.00097 -0.00174
Cl24 -0.00743 -0.00222 0.00378
Cl25 0.00001 0.00059 0.00119
Cl26 -0.00158 0.00005 0.00032
Cl27 -0.00082 -0.00054 0.00003
Cl28 0.00027 0.00008 0.00078
Cl29 0.00287 -0.00016 0.00009
Cl30 -0.00223 0.00227 0.00055
Cl31 -0.00018 -0.00210 0.00138
Cl32 -0.00278 0.00172 -0.00161
Cl33 0.00044 -0.00064 0.00171
Cl34 -0.00719 -0.00072 -0.00352
Cl35 0.00001 -0.00121 -0.00296
Cl36 -0.00434 0.00209 0.00315
K1 0.00085 0.00005 -0.00031
K2 0.00097 -0.00033 -0.00074
K3 0.00086 -0.00070 -0.00018
K4 -0.00054 0.00057 0.00054
V1 0.00027 0.00179 -0.00224
V2 -0.00139 -0.00042 0.00035
V3 0.00147 -0.00162 0.00185
V4 -0.00066 -0.00038 0.00081
V5 -0.00479 -0.00240 -0.00397
V6 -0.00162 0.00026 0.00252
V7 0.00244 -0.00061 -0.00402
V8 -0.00233 -0.00010 -0.00105
V9 0.00015 0.00293 -0.00414
V10 0.00068 0.00100 0.00405
V11 0.00398 -0.00184 -0.00335
V12 -0.00091 0.00007 -0.00182
Rb1 0.00040 -0.00309 0.00087
Rb2 0.00055 -0.00016 -0.00090
Rb3 -0.00328 0.00153 0.00135
Rb4 0.00150 -0.00094 -0.00183
Tl1 -0.00086 -0.00072 -0.00061
Tl2 0.02856 0.00467 0.00252
Tl3 -0.00232 0.00095 0.00093
Tl4 0.00493 -0.00696 0.00113

Tl2 moved by 0.00596 0.01376 0.00000
Cl1 -0.00163 0.00033 0.00049
Cl2 -0.00037 0.00058 -0.00024
Cl3 0.00039 -0.00057 -0.00078
Cl4 -0.00081 0.00019 0.00125
Cl5 0.00152 -0.00189 -0.00026
Cl6 -0.00088 0.00052 0.00123
Cl7 0.00106 -0.00153 0.00116
Cl8 -0.00109 0.00252 -0.00475
Cl9 0.00117 0.00024 0.00137
Cl10 -0.00251 -0.00156 -0.00308
Cl11 0.00119 0.00107 -0.00154
Cl12 0.00001 0.00033 0.00276
Cl13 0.00034 0.00075 0.00031
Cl14 0.00075 0.00003 0.00116
Cl15 -0.00187 0.00193 -0.00011
Cl16 0.00069 -0.00024 0.00089
Cl17 0.00114 0.00113 0.00035
Cl18 -0.00165 0.00041 0.00092
Cl19 0.00155 0.00254 0.00044
Cl20 -0.00335 -0.00084 0.00001
Cl21 -0.00007 -0.00007 0.00095
Cl22 -0.00271 0.00525 -0.00224
Cl23 0.00023 -0.00129 -0.00227
Cl24 0.00198 0.00233 0.00003
Cl25 0.00043 -0.00041 0.00010
Cl26 -0.00087 0.00015 -0.00032
Cl27 -0.00284 0.00067 -0.00007
Cl28 -0.00144 0.00071 0.00023
Cl29 0.00223 -0.00093 -0.00086
Cl30 -0.00216 0.00245 0.00054
Cl31 0.00083 -0.00247 0.00179
Cl32 -0.00067 0.00388 0.00012
Cl33 0.00048 -0.00058 0.00124
Cl34 0.00470 0.00395 0.00243
Cl35 0.00037 -0.00069 -0.00272
Cl36 -0.00421 0.00548 0.00442
K1 -0.00043 -0.00014 -0.00046
K2 0.00121 -0.00034 -0.00058
K3 0.00097 -0.00089 0.00012
K4 -0.00060 0.00101 0.00037
V1 0.00105 0.00122 -0.00282
V2 0.00235 0.00103 -0.00027
V3 0.00161 0.00015 0.00224
V4 -0.00035 -0.00028 0.00026
V5 0.00357 -0.00320 0.00271
V6 -0.00155 0.00245 0.00311
V7 0.00157 -0.00042 -0.00579
V8 -0.00216 -0.00036 -0.00139
V9 0.00036 0.00019 -0.00505
V10 -0.00004 -0.00369 0.00144
V11 0.00024 -0.00173 0.00313
V12 -0.00149 0.00044 -0.00098
Rb1 0.00202 0.00763 0.00072
Rb2 0.00057 0.00035 -0.00080
Rb3 0.00024 -0.00053 -0.00016
Rb4 0.00156 -0.00077 -0.00040
Tl1 0.00498 -0.00318 -0.00190
Tl2 -0.01100 -0.02917 0.00020
Tl3 -0.00215 0.00100 0.00114
Tl4 0.00557 0.00487 0.00016

Tl2 moved by -0.00596 -0.01376 0.00000
Cl1 -0.00097 0.00149 -0.00083
Cl2 -0.00029 0.00108 -0.00023
Cl3 -0.00066 0.00163 -0.00109
Cl4 -0.00086 0.00100 0.00057
Cl5 0.00178 -0.00062 -0.00098
Cl6 -0.00092 0.00116 0.00103
Cl7 0.00244 -0.00035 0.00201
Cl8 -0.00333 -0.00205 0.00077
Cl9 0.00124 0.00038 0.00106
Cl10 -0.00063 0.00085 -0.00171
Cl11 0.00154 0.00147 -0.00262
Cl12 -0.00072 0.00382 0.00276
Cl13 -0.00045 -0.00123 0.00020
Cl14 0.00107 -0.00032 0.00063
Cl15 -0.00159 0.00081 0.00038
Cl16 -0.00012 0.00013 0.00112
Cl17 0.00065 -0.00074 0.00006
Cl18 -0.00181 -0.00016 0.00060
Cl19 0.00073 -0.00101 0.00087
Cl20 -0.00172 0.00174 -0.00092
Cl21 0.00000 -0.00017 0.00113
Cl22 -0.00147 -0.00307 0.00015
Cl23 0.00031 -0.00064 -0.00148
Cl24 -0.00642 -0.00319 0.00370
Cl25 0.00051 0.00060 0.00176
Cl26 -0.00138 -0.00006 0.00031
Cl27 -0.00207 -0.00087 -0.00040
Cl28 -0.00057 -0.00056 0.00065
Cl29 0.00275 -0.00035 0.00001
Cl30 -0.00219 0.00230 0.00097
Cl31 0.00034 -0.00053 0.00075
Cl32 -0.00307 0.00013 -0.00315
Cl33 0.00034 -0.00055 0.00143
Cl34 -0.00694 -0.00161 -0.00437
Cl35 0.00010 -0.00160 -0.00249
Cl36 0.00057 -0.00462 0.00028
K1 0.00034 -0.00004 0.00056
K2 0.00112 -0.00037 -0.00060
K3 0.00097 -0.00068 -0.00016
K4 0.00079 -0.00224 -0.00042
V1 0.00112 -0.00110 -0.00239
V2 -0.00076 -0.00068 0.00117
V3 0.00090 -0.00225 0.00161
V4 -0.00084 -0.00033 0.00126
V5 -0.00002 0.00054 -0.00326
V6 -0.00115 -0.00257 0.00229
V7 0.00008 0.00103 -0.00001
V8 -0.00212 0.00012 -0.00146
V9 0.00365 -0.00114 0.00046
V10 0.00244 0.00275 0.00082
V11 0.00239 -0.00105 -0.00265
V12 -0.00101 -0.00025 -0.00202
Rb1 -0.00326 -0.00651 0.00048
Rb2 0.00045 -0.00039 -0.00065
Rb3 -0.00067 0.00173 -0.00036
Rb4 0.00097 -0.00014 -0.00167
Tl1 0.00384 -0.00088 -0.00031
Tl2 0.01738 0.02926 0.00229
Tl3 -0.00214 0.00067 0.00151
Tl4 -0.00067 -0.00975 0.00055

Tl2 moved by 0.00156 0.00348 0.01451
Cl1 -0.00086 0.00137 -0.00032
Cl2 -0.00029 0.00081 -0.00092
Cl3 0.00019 0.00014 0.00011
Cl4 -0.00084 0.00089 0.00061
Cl5 0.00145 -0.00079 -0.00132
Cl6 -0.00083 0.00088 0.00056
Cl7 0.00114 -0.00166 0.00183
Cl8 -0.00222 -0.00003 0.00126
Cl9 0.00135 0.00036 0.00017
Cl10 -0.00147 -0.00069 -0.00174
Cl11 0.00164 0.00167 -0.00344
Cl12 -0.00033 0.00190 0.00423
Cl13 -0.00064 0.00025 0.00114
Cl14 0.00122 0.00032 -0.00029
Cl15 -0.00138 0.00114 0.00158
Cl16 0.00105 -0.00074 0.00066
Cl17 0.00010 0.00103 -0.00095
Cl18 -0.00134 0.00052 0.00022
Cl19 0.00183 0.00100 0.00443
Cl20 -0.00315 0.00010 0.00020
Cl21 0.00032 -0.00041 -0.00060
Cl22 -0.00200 -0.00009 0.00138
Cl23 0.00019 -0.00151 -0.00344
Cl24 -0.00378 -0.00071 0.00543
Cl25 0.00042 -0.00082 0.00070
Cl26 -0.00109 -0.00053 -0.00141
Cl27 -0.00274 0.00038 0.00100
Cl28 -0.00078 0.00005 0.00003
Cl29 0.00191 -0.00123 -0.00124
Cl30 -0.00215 0.00176 0.00018
Cl31 0.00086 -0.00111 0.00205
Cl32 -0.00075 0.00320 0.00188
Cl33 0.00043 -0.00054 -0.00003
Cl34 0.00427 0.00323 0.00402
Cl35 0.00036 -0.00112 -0.00452
Cl36 -0.00326 0.00364 0.00644
K1 0.00000 -0.00090 0.00184
K2 0.00099 -0.00028 0.00072
K3 0.00087 -0.00064 0.00138
K4 0.00033 -0.00076 -0.00045
V1 0.00089 0.00097 -0.00409
V2 -0.00091 -0.00139 0.00105
V3 0.00142 -0.00078 0.00225
V4 -0.00097 -0.00075 0.00187
V5 0.00438 -0.00038 -0.00226
V6 -0.00189 0.00325 0.00359
V7 0.00080 -0.00267 -0.00027
V8 -0.00387 0.00073 0.00243
V9 0.00225 -0.00350 -0.00547
V10 -0.00251 0.00038 0.00411
V11 0.00279 0.00067 0.00451
V12 -0.00139 0.00071 -0.00009
Rb1 -0.00014 0.00250 -0.00229
Rb2 0.00065 0.00003 0.00025
Rb3 -0.00034 0.00089 -0.00089
Rb4 0.00197 -0.00006 0.00125
Tl1 0.00704 -0.00355 -0.00235
Tl2 -0.00160 -0.00790 -0.02616
Tl3 -0.00235 0.00077 0.00316
Tl4 0.00280 0.00002 -0.00400

Tl2 moved by -0.00156 -0.00348 -0.01451
Cl1 -0.00174 0.00044 -0.00004
Cl2 -0.00036 0.00085 0.00044
Cl3 -0.00046 0.00091 -0.00196
Cl4 -0.00083 0.00030 0.00122
Cl5 0.00184 -0.00173 0.00007
Cl6 -0.00097 0.00081 0.00169
Cl7 0.00236 -0.00021 0.00135
Cl8 -0.00219 0.00049 -0.00527
Cl9 0.00106 0.00025 0.00225
Cl10 -0.00170 -0.00001 -0.00308
Cl11 0.00109 0.00087 -0.00071
Cl12 -0.00036 0.00223 0.00129
Cl13 0.00061 -0.00075 -0.00087
Cl14 0.00060 -0.00062 0.00208
Cl15 -0.00206 0.00159 -0.00130
Cl16 -0.00046 0.00062 0.00135
Cl17 0.00170 -0.00065 0.00137
Cl18 -0.00213 -0.00028 0.00129
Cl19 0.00055 0.00048 -0.00295
Cl20 -0.00194 0.00079 -0.00108
Cl21 -0.00040 0.00016 0.00269
Cl22 -0.00213 0.00219 -0.00342
Cl23 0.00036 -0.00043 -0.00031
Cl24 -0.00086 -0.00018 -0.00162
Cl25 0.00052 0.00102 0.00115
Cl26 -0.00116 0.00063 0.00141
Cl27 -0.00217 -0.00059 -0.00145
Cl28 -0.00123 0.00010 0.00086
Cl29 0.00308 -0.00004 0.00038
Cl30 -0.00220 0.00300 0.00133
Cl31 0.00032 -0.00188 0.00050
Cl32 -0.00298 0.00092 -0.00478
Cl33 0.00039 -0.00059 0.00269
Cl34 -0.00660 -0.00099 -0.00598
Cl35 0.00012 -0.00117 -0.00069
Cl36 -0.00047 -0.00267 -0.00166
K1 -0.00009 0.00071 -0.00172
K2 0.00134 -0.00043 -0.00190
K3 0.00108 -0.00092 -0.00141
K4 -0.00014 -0.00047 0.00041
V1 0.00127 -0.00083 -0.00114
V2 0.00249 0.00172 -0.00016
V3 0.00109 -0.00132 0.00162
V4 -0.00021 0.00014 -0.00033
V5 -0.00081 -0.00224 0.00163
V6 -0.00081 -0.00333 0.00181
V7 0.00084 0.00335 -0.00552
V8 -0.00038 -0.00098 -0.00532
V9 0.00174 0.00252 0.00081
V10 0.00484 -0.00131 -0.00180
V11 -0.00023 -0.00348 -0.00406
V12 -0.00111 -0.00053 -0.00291
Rb1 -0.00117 -0.00157 0.00346
Rb2 0.00038 -0.00006 -0.00170
Rb3 -0.00008 0.00031 0.00040
Rb4 0.00058 -0.00085 -0.00330
Tl1 0.00175 -0.00050 0.00016
Tl2 0.00821 0.00804 0.02850
Tl3 -0.00194 0.00090 -0.00050
Tl4 0.00219 -0.00473 0.00472

Tl3 moved by 0.01500 0.00007 0.00000
Cl1 -0.00258 0.00091 0.00019
Cl2 -0.00207 0.00132 0.00007
Cl3 0.00009 0.00038 -0.00084
Cl4 0.00066 0.00039 0.00158
Cl5 0.00277 0.00007 0.00121
Cl6 0.00048 0.00059 0.00029
Cl7 0.00168 -0.00093 0.00165
Cl8 -0.00261 -0.00032 -0.00130
Cl9 0.00838 0.00266 0.00407
Cl10 -0.00177 -0.00053 -0.00257
Cl11 0.00723 0.00326 -0.00361
Cl12 -0.00043 0.00214 0.00305
Cl13 -0.00007 0.00020 0.00018
Cl14 -0.00093 0.00016 0.00022
Cl15 -0.00163 0.00123 0.00031
Cl16 0.00071 -0.00038 0.00066
Cl17 0.00162 0.00069 -0.00003
Cl18 -0.00264 -0.00074 0.00129
Cl19 0.00118 0.00089 0.00043
Cl20 -0.00238 0.00078 0.00027
Cl21 -0.00039 -0.00021 0.00109
Cl22 -0.00165 0.00111 -0.00140
Cl23 0.00191 -0.00206 -0.00158
Cl24 -0.00257 -0.00049 0.00214
Cl25 -0.00020 0.00051 0.00142
Cl26 -0.00136 0.00100 0.00008
Cl27 -0.00200 -0.00013 0.00009
Cl28 -0.00053 -0.00050 0.00063
Cl29 0.00232 -0.00093 -0.00038
Cl30 -0.00159 0.00294 0.00112
Cl31 0.00042 -0.00153 0.00109
Cl32 -0.00176 0.00222 -0.00126
Cl33 0.00300 -0.00362 0.00251
Cl34 -0.00082 0.00103 -0.00074
Cl35 -0.00007 -0.00149 -0.00274
Cl36 -0.00203 0.00062 0.00245
K1 0.00324 -0.00109 0.00158
K2 0.00000 0.00346 -0.00006
K3 -0.00034 0.00266 0.00025
K4 -0.00079 -0.00071 -0.00034
V1 0.00108 0.00015 -0.00259
V2 -0.00218 0.00083 -0.00357
V3 0.00351 -0.00035 0.00188
V4 0.00600 0.00063 -0.00345
V5 0.00152 -0.00126 -0.00055
V6 -0.00322 0.00094 0.00133
V7 0.00145 -0.00129 0.00017
V8 -0.00115 -0.00187 -0.00130
V9 0.00214 -0.00053 -0.00185
V10 0.00085 0.00021 0.00096
V11 0.00157 -0.00184 0.00012
V12 0.00068 -0.00312 -0.00360
Rb1 -0.00051 0.00040 0.00039
Rb2 0.00387 -0.00096 -0.00063
Rb3 -0.00025 0.00076 -0.00050
Rb4 0.00207 -0.00173 -0.00040
Tl1 0.00398 -0.00133 -0.00218
Tl2 0.00340 -0.00004 0.00095
Tl3 -0.03008 -0.00275 0.00178
Tl4 0.00279 -0.00244 -0.00012

Tl3 moved by -0.01500 -0.00007 0.00000
Cl1 -0.00001 0.00090 -0.00056
Cl2 0.00141 0.00032 -0.00056
Cl3 -0.00037 0.00068 -0.00103
Cl4 -0.00233 0.00081 0.00021
Cl5 0.00061 -0.00251 -0.00232
Cl6 -0.00237 0.00111 0.00205
Cl7 0.00182 -0.00094 0.00152
Cl8 -0.00173 0.00085 -0.00282
Cl9 -0.00671 -0.00222 -0.00180
Cl10 -0.00139 -0.00018 -0.00223
Cl11 -0.00412 -0.00058 -0.00080
Cl12 -0.00027 0.00199 0.00247
Cl13 -0.00002 -0.00068 0.00034
Cl14 0.00281 -0.00045 0.00156
Cl15 -0.00182 0.00150 -0.00005
Cl16 -0.00014 0.00027 0.00135
Cl17 0.00020 -0.00035 0.00049
Cl18 -0.00083 0.00100 0.00020
Cl19 0.00108 0.00065 0.00087
Cl20 -0.00269 0.00012 -0.00116
Cl21 0.00032 -0.00002 0.00099
Cl22 -0.00244 0.00091 -0.00056
Cl23 -0.00133 0.00008 -0.00222
Cl24 -0.00214 -0.00041 0.00165
Cl25 0.00114 -0.00033 0.00043
Cl26 -0.00089 -0.00091 -0.00008
Cl27 -0.00291 -0.00007 -0.00055
Cl28 -0.00148 0.00065 0.00025
Cl29 0.00266 -0.00035 -0.00048
Cl30 -0.00276 0.00181 0.00038
Cl31 0.00076 -0.00147 0.00146
Cl32 -0.00197 0.00168 -0.00190
Cl33 -0.00224 0.00262 0.00012
Cl34 -0.00120 0.00133 -0.00100
Cl35 0.00054 -0.00081 -0.00246
Cl36 -0.00178 0.00047 0.00231
K1 -0.00333 0.00093 -0.00150
K2 0.00230 -0.00418 -0.00111
K3 0.00234 -0.00422 -0.00028
K4 0.00099 -0.00052 0.00029
V1 0.00109 -0.00002 -0.00262
V2 0.00373 -0.00050 0.00443
V3 -0.00103 -0.00175 0.00199
V4 -0.00723 -0.00122 0.00506
V5 0.00204 -0.00138 -0.00002
V6 0.00054 -0.00105 0.00410
V7 0.00014 0.00191 -0.00594
V8 -0.00313 0.00159 -0.00156
V9 0.00188 -0.00045 -0.00274
V10 0.00155 -0.00113 0.00132
V11 0.00102 -0.00091 0.00037
V12 -0.00318 0.00334 0.00061
Rb1 -0.00080 0.00057 0.00081
Rb2 -0.00286 0.00091 -0.00085
Rb3 -0.00017 0.00043 -0.00001
Rb4 0.00045 0.00083 -0.00167
Tl1 0.00484 -0.00273 -0.00005
Tl2 0.00304 0.00012 0.00138
Tl3 0.02621 0.00427 0.00105
Tl4 0.00216 -0.00228 0.00083

Tl3 moved by 0.00596 0.01376 0.00000
Cl1 -0.00179 0.00159 -0.00002
Cl2 -0.00061 0.00159 -0.00043
Cl3 -0.00030 0.00081 -0.00131
Cl4 -0.00042 0.00171 0.00089
Cl5 0.00281 0.00165 0.00180
Cl6 -0.00012 0.00254 0.00097
Cl7 0.00174 -0.00124 0.00149
Cl8 -0.00250 -0.00023 -0.00150
Cl9 0.00626 0.00349 0.00337
Cl10 -0.00174 -0.00056 -0.00297
Cl11 0.00672 0.00464 -0.00428
Cl12 -0.00046 0.00231 0.00270
Cl13 0.00034 -0.00038 0.00044
Cl14 0.00073 0.00050 0.00125
Cl15 -0.00179 0.00109 0.00022
Cl16 -0.00010 -0.00062 0.00026
Cl17 0.00199 0.00284 -0.00185
Cl18 -0.00239 -0.00040 0.00130
Cl19 0.00114 0.00076 0.00087
Cl20 -0.00211 0.00157 -0.00053
Cl21 -0.00033 -0.00133 0.00109
Cl22 -0.00184 0.00145 -0.00098
Cl23 -0.00149 0.00603 0.00084
Cl24 -0.00242 -0.00057 0.00210
Cl25 0.00054 -0.00040 0.00055
Cl26 -0.00062 -0.00116 -0.00012
Cl27 -0.00220 -0.00008 0.00006
Cl28 -0.00109 -0.00060 0.00121
Cl29 0.00204 -0.00179 -0.00042
Cl30 -0.00209 0.00121 0.00031
Cl31 0.00059 -0.00118 0.00115
Cl32 -0.00196 0.00126 -0.00203
Cl33 -0.00133 0.00533 -0.00083
Cl34 -0.00107 0.00094 -0.00045
Cl35 -0.00005 -0.00240 -0.00247
Cl36 -0.00188 0.00049 0.00231
K1 0.00043 -0.00109 -0.00016
K2 0.00414 0.00646 -0.00033
K3 0.00366 0.00564 -0.00036
K4 -0.00033 -0.00068 0.00066
V1 0.00135 -0.00004 -0.00207
V2 -0.00045 -0.00006 -0.00293
V3 0.00297 0.00013 0.00271
V4 0.00113 -0.00231 -0.00236
V5 0.00156 -0.00087 -0.00085
V6 -0.00052 -0.00108 0.00633
V7 -0.00039 -0.00327 -0.00313
V8 -0.00206 0.00102 -0.00151
V9 0.00199 -0.00072 -0.00226
V10 0.00167 0.00091 0.00097
V11 0.00096 0.00105 -0.00024
V12 -0.00303 0.00112 0.00166
Rb1 -0.00066 0.00039 0.00079
Rb2 0.00087 -0.00084 -0.00018
Rb3 -0.00014 0.00098 -0.00030
Rb4 0.00037 0.00139 -0.00145
Tl1 0.00486 -0.00251 -0.00194
Tl2 0.00318 0.00021 0.00098
Tl3 -0.01636 -0.03427 0.00052
Tl4 0.00260 -0.00240 0.00041

Tl3 moved by -0.00596 -0.01376 0.00000
Cl1 -0.00082 0.00023 -0.00033
Cl2 -0.00005 0.00008 -0.00005
Cl3 0.00002 0.00025 -0.00056
Cl4 -0.00124 -0.00052 0.00092
Cl5 0.00057 -0.00410 -0.00290
Cl6 -0.00170 -0.00085 0.00130
Cl7 0.00176 -0.00064 0.00168
Cl8 -0.00183 0.00077 -0.00262
Cl9 -0.00415 -0.00291 -0.00101
Cl10 -0.00142 -0.00014 -0.00183
Cl11 -0.00376 -0.00205 -0.00004
Cl12 -0.00024 0.00183 0.00282
Cl13 -0.00045 -0.00010 0.00009
Cl14 0.00110 -0.00080 0.00055
Cl15 -0.00166 0.00164 0.00005
Cl16 0.00068 0.00050 0.00176
Cl17 -0.00019 -0.00257 0.00241
Cl18 -0.00107 0.00064 0.00021
Cl19 0.00113 0.00078 0.00043
Cl20 -0.00297 -0.00068 -0.00035
Cl21 0.00027 0.00108 0.00099
Cl22 -0.00225 0.00056 -0.00098
Cl23 0.00216 -0.00821 -0.00478
Cl24 -0.00229 -0.00033 0.00169
Cl25 0.00040 0.00059 0.00130
Cl26 -0.00164 0.00126 0.00012
Cl27 -0.00272 -0.00012 -0.00052
Cl28 -0.00092 0.00075 -0.00032
Cl29 0.00294 0.00052 -0.00044
Cl30 -0.00226 0.00354 0.00119
Cl31 0.00059 -0.00182 0.00139
Cl32 -0.00177 0.00265 -0.00112
Cl33 0.00197 -0.00622 0.00344
Cl34 -0.00095 0.00142 -0.00130
Cl35 0.00052 0.00012 -0.00273
Cl36 -0.00194 0.00060 0.00245
K1 -0.00051 0.00090 0.00026
K2 -0.00174 -0.00701 -0.00084
K3 -0.00178 -0.00734 0.00033
K4 0.00051 -0.00056 -0.00072
V1 0.00082 0.00018 -0.00315
V2 0.00202 0.00039 0.00380
V3 -0.00045 -0.00223 0.00116
V4 -0.00231 0.00171 0.00390
V5 0.00199 -0.00178 0.00028
V6 -0.00218 0.00098 -0.00095
V7 0.00204 0.00389 -0.00269
V8 -0.00221 -0.00125 -0.00135
V9 0.00203 -0.00025 -0.00232
V10 0.00073 -0.00184 0.00130
V11 0.00165 -0.00384 0.00074
V12 0.00053 -0.00095 -0.00464
Rb1 -0.00064 0.00058 0.00041
Rb2 0.00015 0.00081 -0.00127
Rb3 -0.00028 0.00021 -0.00021
Rb4 0.00216 -0.00230 -0.00061
Tl1 0.00394 -0.00154 -0.00029
Tl2 0.00326 -0.00014 0.00136
Tl3 0.01210 0.03595 0.00232
Tl4 0.00235 -0.00233 0.00030

Tl3 moved by 0.00156 0.00348 0.01451
Cl1 -0.00183 0.00125 -0.00051
Cl2 -0.00033 0.00079 0.00093
Cl3 -0.00058 0.00016 -0.00237
Cl4 0.00005 0.00053 0.00223
Cl5 0.00278 0.00133 0.00401
Cl6 -0.00147 0.00183 0.00457
Cl7 0.00181 -0.00113 0.00108
Cl8 -0.00153 0.00062 -0.00290
Cl9 0.00508 0.00201 0.00565
Cl10 -0.00186 -0.00082 -0.00410
Cl11 -0.00088 0.00070 0.00114
Cl12 -0.00037 0.00178 0.00127
Cl13 -0.00053 0.00034 -0.00019
Cl14 0.00047 0.00040 0.00235
Cl15 -0.00181 0.00134 -0.00081
Cl16 -0.00045 -0.00076 0.00042
Cl17 0.00063 -0.00083 0.00311
Cl18 -0.00151 0.00046 0.00116
Cl19 0.00093 0.00148 0.00002
Cl20 -0.00151 0.00047 -0.00185
Cl21 -0.00024 -0.00037 0.00240
Cl22 -0.00206 0.00139 -0.00291
Cl23 -0.00171 0.00513 0.00287
Cl24 -0.00207 -0.00017 0.00062
Cl25 0.00046 -0.00039 0.00042
Cl26 -0.00117 -0.00019 0.00099
Cl27 -0.00236 0.00050 -0.00142
Cl28 -0.00107 0.00075 0.00027
Cl29 0.00251 -0.00106 -0.00013
Cl30 -0.00205 0.00133 0.00100
Cl31 0.00007 -0.00175 0.00046
Cl32 -0.00181 0.00086 -0.00251
Cl33 0.00133 -0.00184 0.00447
Cl34 -0.00132 0.00168 -0.00225
Cl35 0.00011 -0.00143 -0.00190
Cl36 -0.00227 0.00068 0.00094
K1 0.00002 -0.00089 -0.00066
K2 0.00225 0.00146 -0.00358
K3 0.00196 0.00069 -0.00309
K4 -0.00015 0.00012 0.00216
V1 0.00164 0.00040 -0.00099
V2 -0.00143 -0.00218 0.00330
V3 0.00389 0.00099 0.00307
V4 -0.00223 -0.00211 -0.00273
V5 0.00186 -0.00179 0.00092
V6 -0.00074 0.00259 0.00744
V7 0.00391 -0.00250 0.00007
V8 -0.00201 -0.00029 -0.00279
V9 0.00380 -0.00136 0.00160
V10 0.00128 -0.00006 0.00156
V11 0.00184 -0.00331 0.00092
V12 -0.00248 0.00328 -0.00310
Rb1 -0.00066 0.00060 0.00205
Rb2 -0.00074 0.00053 -0.00119
Rb3 -0.00033 0.00064 0.00070
Rb4 0.00053 0.00059 -0.00171
Tl1 0.00362 -0.00267 0.00155
Tl2 0.00359 -0.00028 0.00300
Tl3 -0.00554 -0.00907 -0.02947
Tl4 0.00271 -0.00250 0.00236

Tl3 moved by -0.00156 -0.00348 -0.01451
Cl1 -0.00078 0.00057 0.00016
Cl2 -0.00034 0.00087 -0.00139
Cl3 0.00031 0.00091 0.00050
Cl4 -0.00181 0.00070 -0.00069
Cl5 0.00069 -0.00368 -0.00496
Cl6 -0.00045 -0.00010 -0.00214
Cl7 0.00169 -0.00075 0.00207
Cl8 -0.00280 -0.00009 -0.00124
Cl9 -0.00284 -0.00141 -0.00320
Cl10 -0.00130 0.00011 -0.00071
Cl11 0.00372 0.00188 -0.00537
Cl12 -0.00033 0.00235 0.00424
Cl13 0.00043 -0.00081 0.00072
Cl14 0.00135 -0.00069 -0.00053
Cl15 -0.00163 0.00139 0.00107
Cl16 0.00103 0.00066 0.00159
Cl17 0.00117 0.00111 -0.00259
Cl18 -0.00195 -0.00021 0.00037
Cl19 0.00134 0.00005 0.00128
Cl20 -0.00358 0.00042 0.00096
Cl21 0.00017 0.00013 -0.00031
Cl22 -0.00203 0.00064 0.00093
Cl23 0.00239 -0.00743 -0.00683
Cl24 -0.00264 -0.00072 0.00316
Cl25 0.00047 0.00057 0.00144
Cl26 -0.00109 0.00029 -0.00098
Cl27 -0.00257 -0.00071 0.00096
Cl28 -0.00094 -0.00060 0.00060
Cl29 0.00248 -0.00022 -0.00072
Cl30 -0.00229 0.00341 0.00053
Cl31 0.00112 -0.00125 0.00207
Cl32 -0.00192 0.00306 -0.00065
Cl33 -0.00055 0.00075 -0.00178
Cl34 -0.00069 0.00068 0.00050
Cl35 0.00036 -0.00085 -0.00331
Cl36 -0.00154 0.00041 0.00382
K1 -0.00011 0.00070 0.00079
K2 0.00006 -0.00219 0.00237
K3 -0.00001 -0.00222 0.00306
K4 0.00033 -0.00134 -0.00220
V1 0.00052 -0.00026 -0.00422
V2 0.00306 0.00255 -0.00240
V3 -0.00135 -0.00307 0.00079
V4 0.00104 0.00147 0.00418
V5 0.00170 -0.00085 -0.00147
V6 -0.00195 -0.00277 -0.00209
V7 -0.00222 0.00306 -0.00584
V8 -0.00225 0.00005 -0.00009
V9 0.00019 0.00039 -0.00623
V10 0.00112 -0.00088 0.00073
V11 0.00077 0.00051 -0.00043
V12 -0.00001 -0.00306 0.00004
Rb1 -0.00065 0.00037 -0.00085
Rb2 0.00177 -0.00055 -0.00025
Rb3 -0.00009 0.00055 -0.00122
Rb4 0.00201 -0.00151 -0.00034
Tl1 0.00519 -0.00140 -0.00376
Tl2 0.00284 0.00035 -0.00066
Tl3 0.00113 0.01091 0.03213
Tl4 0.00224 -0.00222 -0.00164

Tl4 moved by 0.01500 0.00007 0.00000
Cl1 -0.00093 0.00034 -0.00040
Cl2 0.00014 0.00079 -0.00055
Cl3 -0.00180 0.00095 -0.00117
Cl4 -0.00213 0.00057 0.00054
Cl5 0.00122 -0.00192 -0.00126
Cl6 -0.00085 0.00097 0.00125
Cl7 0.00232 -0.00036 0.00128
Cl8 -0.00136 0.00086 -0.00158
Cl9 0.00113 0.00030 0.00087
Cl10 0.00227 0.00058 -0.00218
Cl11 0.00161 0.00130 -0.00167
Cl12 0.00136 0.00094 0.00237
Cl13 0.00032 -0.00052 0.00063
Cl14 0.00096 -0.00028 0.00086
Cl15 -0.00179 0.00227 0.00002
Cl16 -0.00033 0.00037 0.00057
Cl17 0.00088 0.00050 0.00007
Cl18 -0.00166 0.00019 0.00083
Cl19 0.00028 -0.00011 0.00035
Cl20 -0.00192 0.00118 -0.00146
Cl21 -0.00008 -0.00007 0.00095
Cl22 -0.00221 0.00033 -0.00041
Cl23 0.00013 -0.00115 -0.00173
Cl24 -0.00282 -0.00060 0.00182
Cl25 0.00192 -0.00007 0.00025
Cl26 -0.00094 -0.00008 -0.00009
Cl27 -0.00429 0.00018 0.00052
Cl28 -0.00101 0.00053 0.00056
Cl29 0.00269 -0.00025 -0.00103
Cl30 -0.00236 0.00236 0.00094
Cl31 0.00182 -0.00152 0.00236
Cl32 -0.00201 0.00146 -0.00188
Cl33 0.00030 -0.00052 0.00124
Cl34 0.00027 0.00126 -0.00136
Cl35 0.00026 -0.00106 -0.00275
Cl36 0.00629 0.00160 -0.00068
K1 -0.00030 0.00040 0.00078
K2 0.00132 -0.00044 -0.00041
K3 0.00108 -0.00089 0.00025
K4 0.00307 -0.00153 -0.00152
V1 0.00282 -0.00307 -0.00082
V2 0.00137 -0.00128 -0.00256
V3 -0.00153 -0.00040 0.00565
V4 -0.00091 -0.00019 0.00105
V5 0.00268 -0.00321 -0.00045
V6 0.00081 0.00073 0.00275
V7 0.00069 0.00096 -0.00295
V8 -0.00211 -0.00008 -0.00155
V9 0.00868 0.00061 0.00156
V10 0.00140 -0.00102 0.00138
V11 -0.00042 -0.00056 0.00150
V12 -0.00115 0.00005 -0.00185
Rb1 -0.00139 0.00460 0.00009
Rb2 -0.00033 -0.00009 -0.00038
Rb3 0.00284 -0.00036 -0.00032
Rb4 0.00122 -0.00036 -0.00082
Tl1 0.00583 -0.00427 -0.00220
Tl2 0.00075 0.00454 0.00069
Tl3 -0.00183 0.00083 0.00153
Tl4 -0.02225 -0.00628 0.00048

Tl4 moved by -0.01500 -0.00007 0.00000
Cl1 -0.00166 0.00146 0.00006
Cl2 -0.00081 0.00085 0.00009
Cl3 0.00151 0.00013 -0.00072
Cl4 0.00046 0.00064 0.00128
Cl5 0.00208 -0.00060 0.00004
Cl6 -0.00095 0.00071 0.00101
Cl7 0.00119 -0.00153 0.00189
Cl8 -0.00300 -0.00028 -0.00252
Cl9 0.00126 0.00033 0.00155
Cl10 -0.00573 -0.00138 -0.00283
Cl11 0.00113 0.00123 -0.00249
Cl12 -0.00199 0.00310 0.00313
Cl13 -0.00042 0.00005 -0.00011
Cl14 0.00086 -0.00001 0.00093
Cl15 -0.00167 0.00047 0.00023
Cl16 0.00091 -0.00048 0.00144
Cl17 0.00090 -0.00010 0.00035
Cl18 -0.00180 0.00004 0.00068
Cl19 0.00200 0.00162 0.00093
Cl20 -0.00325 -0.00034 0.00067
Cl21 0.00000 -0.00017 0.00113
Cl22 -0.00187 0.00169 -0.00155
Cl23 0.00043 -0.00079 -0.00201
Cl24 -0.00189 -0.00030 0.00197
Cl25 -0.00097 0.00025 0.00156
Cl26 -0.00131 0.00018 0.00009
Cl27 -0.00069 -0.00037 -0.00101
Cl28 -0.00101 -0.00038 0.00033
Cl29 0.00229 -0.00104 0.00016
Cl30 -0.00198 0.00239 0.00057
Cl31 -0.00055 -0.00150 0.00029
Cl32 -0.00172 0.00246 -0.00129
Cl33 0.00051 -0.00061 0.00141
Cl34 -0.00232 0.00115 -0.00044
Cl35 0.00022 -0.00123 -0.00245
Cl36 -0.00940 -0.00037 0.00530
K1 0.00020 -0.00058 -0.00067
K2 0.00101 -0.00027 -0.00077
K3 0.00087 -0.00068 -0.00028
K4 -0.00288 0.00027 0.00145
V1 -0.00066 0.00318 -0.00438
V2 0.00026 0.00161 0.00347
V3 0.00407 -0.00170 -0.00181
V4 -0.00027 -0.00042 0.00047
V5 0.00088 0.00061 -0.00010
V6 -0.00348 -0.00084 0.00265
V7 0.00096 -0.00034 -0.00284
V8 -0.00217 -0.00017 -0.00131
V9 -0.00463 -0.00160 -0.00607
V10 0.00101 0.00005 0.00090
V11 0.00302 -0.00224 -0.00099
V12 -0.00137 0.00015 -0.00113
Rb1 0.00011 -0.00363 0.00112
Rb2 0.00135 0.00007 -0.00107
Rb3 -0.00325 0.00158 -0.00022
Rb4 0.00131 -0.00055 -0.00124
Tl1 0.00299 0.00020 -0.00002
Tl2 0.00561 -0.00445 0.00166
Tl3 -0.00246 0.00083 0.00112
Tl4 0.02675 0.00164 0.00036

Tl4 moved by 0.00596 0.01376 0.00000
Cl1 -0.00136 0.00025 -0.00080
Cl2 -0.00007 0.00088 -0.00055
Cl3 -0.00045 0.00113 -0.00074
Cl4 -0.00128 0.00120 0.00075
Cl5 0.00135 -0.00174 -0.00104
Cl6 -0.00087 0.00071 0.00115
Cl7 0.00183 -0.00205 0.00194
Cl8 -0.00138 0.00242 0.00055
Cl9 0.00125 0.00032 0.00119
Cl10 0.00208 0.00208 -0.00122
Cl11 0.00151 0.00172 -0.00213
Cl12 -0.00073 0.00533 0.00392
Cl13 -0.00038 -0.00066 0.00109
Cl14 0.00083 -0.00037 0.00097
Cl15 -0.00121 0.00027 0.00019
Cl16 0.00037 -0.00055 0.00130
Cl17 0.00095 -0.00034 0.00053
Cl18 -0.00185 -0.00016 0.00075
Cl19 0.00043 0.00050 0.00011
Cl20 -0.00202 0.00266 -0.00196
Cl21 -0.00008 -0.00019 0.00119
Cl22 -0.00202 -0.00062 -0.00044
Cl23 0.00015 -0.00121 -0.00141
Cl24 -0.00375 -0.00151 0.00201
Cl25 0.00089 0.00103 0.00084
Cl26 -0.00126 0.00025 0.00025
Cl27 -0.00270 0.00063 -0.00048
Cl28 -0.00068 0.00002 0.00029
Cl29 0.00283 0.00028 -0.00045
Cl30 -0.00219 0.00263 0.00083
Cl31 0.00135 0.00004 0.00141
Cl32 -0.00216 0.00042 -0.00206
Cl33 0.00039 -0.00052 0.00122
Cl34 -0.00320 0.00673 -0.00416
Cl35 0.00023 -0.00138 -0.00303
Cl36 0.00418 0.00256 0.00015
K1 0.00020 -0.00047 0.00060
K2 0.00117 -0.00047 -0.00043
K3 0.00095 -0.00069 -0.00013
K4 0.00054 -0.00132 0.00015
V1 -0.00042 0.00111 -0.00531
V2 -0.00023 -0.00312 0.00057
V3 0.00013 -0.00107 0.00500
V4 -0.00080 -0.00003 0.00111
V5 0.00195 -0.00049 -0.00002
V6 0.00023 0.00129 0.00199
V7 0.00130 0.00142 -0.00309
V8 -0.00181 -0.00017 -0.00199
V9 0.00360 -0.00238 0.00043
V10 0.00076 0.00158 0.00165
V11 0.00183 -0.00231 -0.00265
V12 -0.00134 0.00000 -0.00136
Rb1 0.00246 0.00765 0.00037
Rb2 0.00015 0.00004 -0.00129
Rb3 0.00028 -0.00015 -0.00079
Rb4 0.00137 -0.00011 -0.00100
Tl1 0.00310 0.00068 -0.00052
Tl2 0.00647 0.00738 0.00146
Tl3 -0.00209 0.00083 0.00128
Tl4 -0.01076 -0.03193 0.00178

Tl4 moved by -0.00596 -0.01376 0.00000
Cl1 -0.00124 0.00157 0.00046
Cl2 -0.00059 0.00078 0.00007
Cl3 0.00018 -0.00008 -0.00113
Cl4 -0.00039 -0.00001 0.00108
Cl5 0.00195 -0.00078 -0.00020
Cl6 -0.00093 0.00096 0.00111
Cl7 0.00166 0.00017 0.00122
Cl8 -0.00297 -0.00179 -0.00454
Cl9 0.00115 0.00030 0.00124
Cl10 -0.00542 -0.00283 -0.00372
Cl11 0.00122 0.00081 -0.00203
Cl12 0.00017 -0.00139 0.00155
Cl13 0.00027 0.00018 -0.00056
Cl14 0.00099 0.00008 0.00082
Cl15 -0.00223 0.00246 0.00006
Cl16 0.00021 0.00043 0.00071
Cl17 0.00084 0.00073 -0.00011
Cl18 -0.00162 0.00040 0.00077
Cl19 0.00183 0.00105 0.00118
Cl20 -0.00314 -0.00182 0.00118
Cl21 0.00000 -0.00005 0.00090
Cl22 -0.00206 0.00263 -0.00151
Cl23 0.00040 -0.00072 -0.00233
Cl24 -0.00099 0.00062 0.00177
Cl25 0.00004 -0.00084 0.00101
Cl26 -0.00099 -0.00016 -0.00025
Cl27 -0.00223 -0.00083 0.00002
Cl28 -0.00134 0.00013 0.00059
Cl29 0.00215 -0.00155 -0.00040
Cl30 -0.00216 0.00212 0.00068
Cl31 -0.00015 -0.00305 0.00114
Cl32 -0.00156 0.00349 -0.00111
Cl33 0.00043 -0.00061 0.00143
Cl34 0.00105 -0.00415 0.00222
Cl35 0.00025 -0.00091 -0.00218
Cl36 -0.00770 -0.00145 0.00455
K1 -0.00029 0.00028 -0.00049
K2 0.00116 -0.00024 -0.00075
K3 0.00100 -0.00088 0.00009
K4 -0.00036 0.00009 -0.00020
V1 0.00259 -0.00095 0.00012
V2 0.00182 0.00345 0.00029
V3 0.00240 -0.00102 -0.00115
V4 -0.00038 -0.00057 0.00041
V5 0.00161 -0.00217 -0.00053
V6 -0.00293 -0.00140 0.00340
V7 0.00035 -0.00080 -0.00272
V8 -0.00246 -0.00008 -0.00088
V9 0.00040 0.00141 -0.00503
V10 0.00163 -0.00252 0.00065
V11 0.00078 -0.00049 0.00313
V12 -0.00117 0.00021 -0.00163
Rb1 -0.00385 -0.00685 0.00083
Rb2 0.00087 -0.00007 -0.00016
Rb3 -0.00070 0.00134 0.00028
Rb4 0.00116 -0.00079 -0.00106
Tl1 0.00571 -0.00474 -0.00170
Tl2 0.00004 -0.00716 0.00088
Tl3 -0.00220 0.00083 0.00136
Tl4 0.01568 0.02722 -0.00090

Tl4 moved by 0.00156 0.00348 0.01451
Cl1 -0.00132 -0.00010 -0.00065
Cl2 -0.00029 0.00022 -0.00165
Cl3 -0.00035 0.00094 0.00030
Cl4 -0.00065 0.00057 0.00028
Cl5 0.00087 -0.00206 -0.00156
Cl6 -0.00070 0.00009 0.00042
Cl7 0.00175 -0.00052 0.00204
Cl8 -0.00152 0.00125 0.00214
Cl9 0.00125 0.00021 -0.00012
Cl10 0.00163 0.00105 0.00089
Cl11 0.00171 0.00136 -0.00411
Cl12 -0.00144 0.00511 0.00694
Cl13 0.00038 0.00027 0.00046
Cl14 0.00092 -0.00018 0.00021
Cl15 -0.00143 0.00100 0.00127
Cl16 0.00033 0.00019 0.00089
Cl17 0.00076 0.00102 -0.00041
Cl18 -0.00175 0.00023 0.00040
Cl19 0.00073 0.00001 0.00109
Cl20 -0.00244 -0.00008 0.00212
Cl21 0.00011 -0.00003 -0.00008
Cl22 -0.00182 0.00030 -0.00005
Cl23 0.00042 -0.00091 -0.00323
Cl24 -0.00277 -0.00084 0.00321
Cl25 -0.00019 0.00070 0.00208
Cl26 -0.00077 0.00053 -0.00118
Cl27 -0.00217 -0.00025 0.00098
Cl28 -0.00027 -0.00055 0.00008
Cl29 0.00185 -0.00002 -0.00162
Cl30 -0.00182 0.00281 0.00019
Cl31 0.00120 -0.00119 0.00488
Cl32 -0.00217 0.00195 -0.00119
Cl33 0.00077 -0.00083 -0.00024
Cl34 0.00016 -0.00016 0.00216
Cl35 0.00008 -0.00146 -0.00414
Cl36 -0.00275 0.00038 0.00556
K1 0.00061 0.00028 0.00223
K2 0.00109 -0.00020 0.00083
K3 0.00096 -0.00092 0.00120
K4 0.00017 -0.00022 -0.00064
V1 0.00138 -0.00269 -0.00583
V2 -0.00276 0.00107 0.00350
V3 0.00278 0.00122 0.00623
V4 -0.00082 0.00031 0.00221
V5 0.00163 -0.00060 -0.00154
V6 -0.00300 -0.00144 0.00341
V7 0.00108 0.00064 -0.00265
V8 -0.00245 -0.00062 -0.00041
V9 0.00461 0.00044 -0.00424
V10 0.00054 0.00263 0.00191
V11 0.00111 -0.00465 0.00296
V12 -0.00302 0.00102 0.00243
Rb1 -0.00014 0.00228 -0.00247
Rb2 0.00057 -0.00075 0.00108
Rb3 0.00114 -0.00040 -0.00099
Rb4 0.00140 -0.00048 -0.00002
Tl1 0.00498 -0.00247 -0.00187
Tl2 0.00328 0.00198 -0.00309
Tl3 -0.00259 0.00108 0.00331
Tl4 -0.00085 -0.00846 -0.02596

Tl4 moved by -0.00156 -0.00348 -0.01451
Cl1 -0.00127 0.00193 0.00030
Cl2 -0.00037 0.00145 0.00117
Cl3 0.00008 0.00012 -0.00215
Cl4 -0.00101 0.00063 0.00155
Cl5 0.00243 -0.00045 0.00032
Cl6 -0.00111 0.00160 0.00183
Cl7 0.00175 -0.00136 0.00114
Cl8 -0.00281 -0.00052 -0.00600
Cl9 0.00115 0.00041 0.00254
Cl10 -0.00505 -0.00184 -0.00587
Cl11 0.00103 0.00118 -0.00005
Cl12 0.00084 -0.00109 -0.00141
Cl13 -0.00048 -0.00075 0.00006
Cl14 0.00091 -0.00011 0.00157
Cl15 -0.00201 0.00172 -0.00100
Cl16 0.00024 -0.00030 0.00112
Cl17 0.00104 -0.00064 0.00081
Cl18 -0.00172 0.00002 0.00111
Cl19 0.00152 0.00153 0.00023
Cl20 -0.00271 0.00092 -0.00291
Cl21 -0.00019 -0.00021 0.00216
Cl22 -0.00227 0.00172 -0.00193
Cl23 0.00013 -0.00102 -0.00051
Cl24 -0.00193 -0.00006 0.00058
Cl25 0.00121 -0.00054 -0.00051
Cl26 -0.00149 -0.00045 0.00118
Cl27 -0.00275 0.00005 -0.00142
Cl28 -0.00173 0.00069 0.00080
Cl29 0.00314 -0.00127 0.00076
Cl30 -0.00254 0.00194 0.00132
Cl31 0.00010 -0.00185 -0.00216
Cl32 -0.00157 0.00196 -0.00195
Cl33 0.00004 -0.00030 0.00290
Cl34 -0.00221 0.00263 -0.00398
Cl35 0.00040 -0.00084 -0.00107
Cl36 -0.00101 0.00072 -0.00077
K1 -0.00070 -0.00046 -0.00211
K2 0.00124 -0.00051 -0.00200
K3 0.00099 -0.00064 -0.00123
K4 0.00001 -0.00101 0.00060
V1 0.00077 0.00281 0.00056
V2 0.00428 -0.00073 -0.00259
V3 -0.00031 -0.00335 -0.00241
V4 -0.00037 -0.00093 -0.00067
V5 0.00193 -0.00205 0.00095
V6 0.00029 0.00132 0.00198
V7 0.00056 -0.00002 -0.00313
V8 -0.00181 0.00038 -0.00245
V9 -0.00058 -0.00139 -0.00042
V10 0.00185 -0.00351 0.00038
V11 0.00149 0.00192 -0.00246
V12 0.00054 -0.00083 -0.00546
Rb1 -0.00114 -0.00128 0.00368
Rb2 0.00045 0.00071 -0.00253
Rb3 -0.00156 0.00160 0.00050
Rb4 0.00113 -0.00043 -0.00204
Tl1 0.00383 -0.00158 -0.00032
Tl2 0.00315 -0.00195 0.00538
Tl3 -0.00170 0.00058 -0.00065
Tl4 0.00591 0.00373 0.02669
```

### The stretched cell

Its vectors, as rows in Å, are:

```
 9.5833   0.0287  -0.0006
 4.5786  10.5681   0.0000
 1.5736   3.5059  14.6756
```

It returned this stress in GPa, positive in tension:

```
 0.3355  -0.0042   0.0006
-0.0042   0.3281  -0.0004
 0.0006  -0.0004   0.3254
```

So its pressure is -0.3308 GPa from the relaxed cell's 0.0011, at a volume +1.20% from it. The largest force left on an atom is 4.9 meV/Å. Its displaced cells returned these forces in eV/Å, with the shifts in Å:

```
at rest
Cl1 -0.00122 0.00083 -0.00006
Cl2 -0.00040 0.00083 -0.00033
Cl3 -0.00011 0.00053 -0.00106
Cl4 -0.00087 0.00062 0.00102
Cl5 0.00162 -0.00122 -0.00062
Cl6 -0.00087 0.00081 0.00119
Cl7 0.00172 -0.00091 0.00167
Cl8 -0.00214 0.00024 -0.00213
Cl9 0.00122 0.00032 0.00111
Cl10 -0.00159 -0.00031 -0.00233
Cl11 0.00140 0.00121 -0.00198
Cl12 -0.00039 0.00213 0.00266
Cl13 0.00000 -0.00025 0.00035
Cl14 0.00085 -0.00010 0.00080
Cl15 -0.00170 0.00135 0.00002
Cl16 0.00026 -0.00006 0.00111
Cl17 0.00084 0.00024 0.00016
Cl18 -0.00168 0.00007 0.00078
Cl19 0.00113 0.00078 0.00073
Cl20 -0.00253 0.00043 -0.00052
Cl21 -0.00003 -0.00014 0.00096
Cl22 -0.00204 0.00101 -0.00089
Cl23 0.00030 -0.00103 -0.00178
Cl24 -0.00238 -0.00041 0.00180
Cl25 0.00052 0.00007 0.00098
Cl26 -0.00117 0.00010 -0.00007
Cl27 -0.00240 -0.00011 -0.00034
Cl28 -0.00104 0.00009 0.00058
Cl29 0.00247 -0.00061 -0.00052
Cl30 -0.00216 0.00234 0.00081
Cl31 0.00058 -0.00147 0.00138
Cl32 -0.00185 0.00193 -0.00167
Cl33 0.00044 -0.00057 0.00123
Cl34 -0.00105 0.00118 -0.00078
Cl35 0.00028 -0.00120 -0.00250
Cl36 -0.00193 0.00058 0.00228
K1 0.00003 -0.00011 -0.00001
K2 0.00124 -0.00036 -0.00054
K3 0.00104 -0.00079 0.00003
K4 0.00003 -0.00059 -0.00006
V1 0.00108 0.00008 -0.00257
V2 0.00078 0.00016 0.00043
V3 0.00126 -0.00105 0.00191
V4 -0.00059 -0.00028 0.00081
V5 0.00178 -0.00133 -0.00025
V6 -0.00135 -0.00006 0.00267
V7 0.00083 0.00029 -0.00292
V8 -0.00215 -0.00011 -0.00142
V9 0.00201 -0.00049 -0.00228
V10 0.00119 -0.00046 0.00112
V11 0.00131 -0.00142 0.00021
V12 -0.00126 0.00011 -0.00145
Rb1 -0.00074 0.00050 0.00066
Rb2 0.00060 -0.00003 -0.00079
Rb3 -0.00031 0.00061 -0.00030
Rb4 0.00135 -0.00047 -0.00110
Tl1 0.00432 -0.00201 -0.00117
Tl2 0.00313 0.00006 0.00122
Tl3 -0.00206 0.00082 0.00139
Tl4 0.00239 -0.00235 0.00043

Cl1 moved by 0.01500 0.00004 0.00000
Cl1 -0.07166 0.00380 0.00272
Cl2 -0.00120 0.00258 -0.00145
Cl3 0.00005 0.00051 -0.00115
Cl4 -0.00081 0.00062 0.00098
Cl5 0.01108 -0.00672 0.00572
Cl6 0.00614 0.00294 -0.00230
Cl7 0.00165 -0.00094 0.00165
Cl8 -0.00208 0.00026 -0.00221
Cl9 0.00141 -0.00021 -0.00139
Cl10 -0.00089 -0.00279 -0.00335
Cl11 0.00136 0.00125 -0.00199
Cl12 0.00060 0.00237 0.00425
Cl13 -0.00018 0.00156 0.00039
Cl14 -0.00053 0.00114 0.00415
Cl15 -0.00153 0.00130 0.00011
Cl16 0.00034 -0.00012 0.00108
Cl17 0.00303 0.00221 0.00101
Cl18 -0.00065 -0.00352 -0.00057
Cl19 0.00107 0.00078 0.00065
Cl20 -0.00253 0.00036 -0.00058
Cl21 -0.00020 -0.00018 0.00096
Cl22 0.00368 0.00209 -0.00378
Cl23 0.00032 -0.00102 -0.00172
Cl24 -0.00237 -0.00070 0.00224
Cl25 0.00030 0.00212 0.00069
Cl26 -0.00126 0.00044 0.00002
Cl27 -0.00238 -0.00018 -0.00040
Cl28 -0.00102 0.00008 0.00056
Cl29 0.00150 -0.00124 -0.00033
Cl30 -0.00186 0.00229 0.00094
Cl31 0.00060 -0.00139 0.00133
Cl32 -0.00178 0.00193 -0.00178
Cl33 0.00071 -0.00051 0.00103
Cl34 -0.00065 0.00083 -0.00088
Cl35 0.00020 -0.00114 -0.00256
Cl36 -0.00199 0.00070 0.00221
K1 0.00011 -0.00026 0.00028
K2 0.00128 -0.00007 -0.00100
K3 0.00064 -0.00061 -0.00005
K4 -0.00099 -0.00047 -0.00002
V1 0.00087 0.00026 -0.00293
V2 0.00073 0.00016 0.00048
V3 0.01251 -0.00781 0.00417
V4 0.01067 -0.00149 -0.00944
V5 0.00170 -0.00128 -0.00036
V6 -0.00145 -0.00001 0.00278
V7 0.02674 0.00764 0.00440
V8 -0.00096 -0.00020 -0.00167
V9 0.00194 -0.00048 -0.00213
V10 0.00109 -0.00040 0.00118
V11 0.00129 -0.00250 0.00041
V12 -0.00160 -0.00141 -0.00100
Rb1 0.00021 0.00035 -0.00049
Rb2 0.00088 0.00004 -0.00079
Rb3 -0.00032 0.00102 -0.00042
Rb4 0.00137 -0.00053 -0.00107
Tl1 0.00206 -0.00132 -0.00172
Tl2 0.00338 -0.00040 0.00176
Tl3 -0.00335 0.00085 0.00102
Tl4 0.00276 -0.00258 0.00041

Cl1 moved by -0.01500 -0.00004 0.00000
Cl1 0.07111 -0.00117 -0.00151
Cl2 0.00039 -0.00094 0.00085
Cl3 -0.00027 0.00054 -0.00095
Cl4 -0.00095 0.00063 0.00105
Cl5 -0.00808 0.00443 -0.00715
Cl6 -0.00768 -0.00127 0.00453
Cl7 0.00180 -0.00087 0.00165
Cl8 -0.00219 0.00020 -0.00204
Cl9 0.00101 0.00085 0.00360
Cl10 -0.00229 0.00218 -0.00132
Cl11 0.00142 0.00119 -0.00196
Cl12 -0.00134 0.00189 0.00111
Cl13 0.00021 -0.00206 0.00031
Cl14 0.00226 -0.00132 -0.00249
Cl15 -0.00183 0.00139 -0.00006
Cl16 0.00017 0.00001 0.00114
Cl17 -0.00135 -0.00178 -0.00071
Cl18 -0.00271 0.00362 0.00210
Cl19 0.00117 0.00079 0.00081
Cl20 -0.00252 0.00049 -0.00044
Cl21 0.00014 -0.00009 0.00096
Cl22 -0.00786 -0.00010 0.00203
Cl23 0.00027 -0.00103 -0.00183
Cl24 -0.00238 -0.00012 0.00137
Cl25 0.00074 -0.00199 0.00129
Cl26 -0.00109 -0.00025 -0.00016
Cl27 -0.00242 -0.00005 -0.00028
Cl28 -0.00106 0.00012 0.00057
Cl29 0.00347 -0.00001 -0.00068
Cl30 -0.00245 0.00238 0.00066
Cl31 0.00054 -0.00155 0.00141
Cl32 -0.00191 0.00193 -0.00153
Cl33 0.00016 -0.00063 0.00143
Cl34 -0.00142 0.00152 -0.00067
Cl35 0.00033 -0.00125 -0.00244
Cl36 -0.00186 0.00046 0.00234
K1 -0.00004 0.00005 -0.00030
K2 0.00120 -0.00066 -0.00008
K3 0.00145 -0.00097 0.00010
K4 0.00104 -0.00073 -0.00010
V1 0.00130 -0.00011 -0.00223
V2 0.00083 0.00015 0.00038
V3 -0.00998 0.00581 -0.00038
V4 -0.01167 0.00081 0.01058
V5 0.00186 -0.00138 -0.00015
V6 -0.00126 -0.00010 0.00257
V7 -0.02713 -0.00808 -0.01094
V8 -0.00333 -0.00001 -0.00117
V9 0.00208 -0.00050 -0.00242
V10 0.00127 -0.00052 0.00105
V11 0.00134 -0.00031 0.00002
V12 -0.00091 0.00163 -0.00190
Rb1 -0.00167 0.00064 0.00180
Rb2 0.00033 -0.00011 -0.00078
Rb3 -0.00030 0.00020 -0.00018
Rb4 0.00132 -0.00040 -0.00113
Tl1 0.00660 -0.00270 -0.00061
Tl2 0.00288 0.00052 0.00069
Tl3 -0.00078 0.00078 0.00178
Tl4 0.00203 -0.00211 0.00044

Cl1 moved by 0.00596 0.01376 0.00000
Cl1 -0.02612 -0.05813 0.00040
Cl2 0.00094 0.00270 -0.00591
Cl3 -0.00008 0.00043 -0.00097
Cl4 -0.00089 0.00059 0.00104
Cl5 0.00024 -0.00465 -0.00060
Cl6 0.00308 0.00076 -0.00129
Cl7 0.00167 -0.00103 0.00166
Cl8 -0.00207 0.00041 -0.00216
Cl9 0.00069 -0.00112 0.00110
Cl10 -0.00395 0.00189 0.00030
Cl11 0.00134 0.00109 -0.00201
Cl12 0.00060 0.00195 0.00396
Cl13 0.00189 0.00375 0.00077
Cl14 0.00139 0.00220 0.00645
Cl15 -0.00166 0.00128 -0.00013
Cl16 0.00027 -0.00010 0.00116
Cl17 0.00367 0.00149 0.00114
Cl18 -0.00390 0.00285 0.00320
Cl19 0.00112 0.00093 0.00058
Cl20 -0.00257 0.00035 -0.00041
Cl21 -0.00022 0.00021 0.00128
Cl22 0.00124 0.00076 -0.00336
Cl23 0.00047 -0.00113 -0.00163
Cl24 -0.00287 0.00033 0.00030
Cl25 0.00209 0.00406 0.00058
Cl26 -0.00087 0.00085 -0.00008
Cl27 -0.00246 0.00008 -0.00028
Cl28 -0.00109 0.00015 0.00048
Cl29 0.00150 0.00265 -0.00150
Cl30 -0.00196 0.00301 0.00074
Cl31 0.00062 -0.00148 0.00149
Cl32 -0.00183 0.00188 -0.00174
Cl33 0.00082 -0.00064 0.00090
Cl34 -0.00084 0.00168 -0.00077
Cl35 0.00018 -0.00102 -0.00276
Cl36 -0.00189 0.00089 0.00233
K1 -0.00003 0.00001 0.00041
K2 0.00158 -0.00043 -0.00027
K3 0.00112 -0.00115 -0.00018
K4 -0.00013 -0.00014 -0.00022
V1 0.00101 0.00042 -0.00294
V2 0.00078 0.00009 0.00040
V3 -0.00074 0.02182 -0.00460
V4 0.00276 0.00778 0.00068
V5 0.00200 -0.00145 0.00023
V6 -0.00139 0.00008 0.00253
V7 0.01771 0.01417 0.00323
V8 -0.00197 -0.00210 -0.00226
V9 0.00202 -0.00058 -0.00237
V10 0.00126 -0.00053 0.00135
V11 0.00019 -0.00414 0.00020
V12 -0.00267 -0.00092 -0.00059
Rb1 -0.00051 0.00123 0.00065
Rb2 0.00071 0.00005 -0.00121
Rb3 0.00024 -0.00027 -0.00024
Rb4 0.00127 -0.00063 -0.00107
Tl1 0.00382 -0.00128 -0.00100
Tl2 0.00298 -0.00058 0.00201
Tl3 -0.00255 0.00149 0.00140
Tl4 0.00201 -0.00287 -0.00038

Cl1 moved by -0.00596 -0.01376 0.00000
Cl1 0.02570 0.05893 0.00044
Cl2 -0.00173 -0.00104 0.00519
Cl3 -0.00014 0.00062 -0.00113
Cl4 -0.00087 0.00065 0.00100
Cl5 0.00311 0.00217 -0.00060
Cl6 -0.00476 0.00083 0.00361
Cl7 0.00178 -0.00078 0.00164
Cl8 -0.00220 0.00005 -0.00209
Cl9 0.00174 0.00176 0.00114
Cl10 0.00076 -0.00254 -0.00495
Cl11 0.00144 0.00134 -0.00194
Cl12 -0.00134 0.00230 0.00138
Cl13 -0.00194 -0.00437 -0.00009
Cl14 0.00031 -0.00240 -0.00490
Cl15 -0.00171 0.00140 0.00017
Cl16 0.00023 -0.00001 0.00105
Cl17 -0.00203 -0.00101 -0.00084
Cl18 0.00059 -0.00273 -0.00169
Cl19 0.00112 0.00064 0.00087
Cl20 -0.00248 0.00050 -0.00061
Cl21 0.00016 -0.00048 0.00064
Cl22 -0.00535 0.00127 0.00158
Cl23 0.00013 -0.00093 -0.00192
Cl24 -0.00186 -0.00115 0.00332
Cl25 -0.00101 -0.00383 0.00138
Cl26 -0.00148 -0.00065 -0.00007
Cl27 -0.00233 -0.00031 -0.00040
Cl28 -0.00099 0.00004 0.00065
Cl29 0.00342 -0.00384 0.00047
Cl30 -0.00235 0.00165 0.00086
Cl31 0.00052 -0.00146 0.00125
Cl32 -0.00186 0.00198 -0.00157
Cl33 0.00005 -0.00051 0.00156
Cl34 -0.00124 0.00070 -0.00077
Cl35 0.00036 -0.00138 -0.00224
Cl36 -0.00196 0.00027 0.00222
K1 0.00010 -0.00022 -0.00043
K2 0.00090 -0.00029 -0.00080
K3 0.00097 -0.00044 0.00024
K4 0.00019 -0.00104 0.00010
V1 0.00116 -0.00027 -0.00221
V2 0.00078 0.00023 0.00046
V3 0.00271 -0.02234 0.00792
V4 -0.00404 -0.00831 0.00109
V5 0.00157 -0.00122 -0.00074
V6 -0.00132 -0.00019 0.00282
V7 -0.01759 -0.01426 -0.00957
V8 -0.00234 0.00189 -0.00057
V9 0.00201 -0.00040 -0.00219
V10 0.00111 -0.00039 0.00089
V11 0.00245 0.00130 0.00023
V12 0.00014 0.00116 -0.00231
Rb1 -0.00096 -0.00024 0.00063
Rb2 0.00049 -0.00012 -0.00036
Rb3 -0.00086 0.00148 -0.00036
Rb4 0.00142 -0.00030 -0.00113
Tl1 0.00484 -0.00275 -0.00133
Tl2 0.00329 0.00070 0.00043
Tl3 -0.00157 0.00014 0.00138
Tl4 0.00277 -0.00183 0.00123

Cl1 moved by 0.00156 0.00347 0.01451
Cl1 -0.00624 -0.01442 -0.07570
Cl2 -0.00116 -0.00399 0.00350
Cl3 -0.00004 0.00060 -0.00066
Cl4 -0.00091 0.00059 0.00149
Cl5 0.00607 -0.00427 0.00040
Cl6 -0.00196 -0.00006 -0.00028
Cl7 0.00176 -0.00092 0.00211
Cl8 -0.00223 0.00028 -0.00174
Cl9 -0.00121 0.00086 0.00393
Cl10 -0.00418 0.00414 -0.00180
Cl11 0.00152 0.00107 -0.00127
Cl12 0.00129 0.00234 0.00456
Cl13 0.00021 0.00035 -0.00039
Cl14 0.00414 0.00503 0.00758
Cl15 -0.00159 0.00125 0.00029
Cl16 0.00031 -0.00002 0.00162
Cl17 0.00230 0.00105 -0.00112
Cl18 -0.00298 0.00289 0.00054
Cl19 0.00101 0.00070 0.00106
Cl20 -0.00263 0.00070 0.00005
Cl21 -0.00017 0.00020 0.00127
Cl22 -0.00514 -0.00015 -0.00167
Cl23 0.00046 -0.00095 -0.00109
Cl24 -0.00175 -0.00151 0.00316
Cl25 0.00102 0.00151 0.00006
Cl26 -0.00097 0.00023 -0.00033
Cl27 -0.00235 -0.00018 -0.00001
Cl28 -0.00097 0.00004 0.00095
Cl29 0.00230 -0.00066 -0.00207
Cl30 -0.00220 0.00244 0.00042
Cl31 0.00055 -0.00133 0.00184
Cl32 -0.00211 0.00183 -0.00118
Cl33 0.00032 -0.00075 0.00136
Cl34 -0.00084 0.00108 -0.00127
Cl35 0.00038 -0.00133 -0.00197
Cl36 -0.00180 0.00062 0.00227
K1 0.00001 0.00012 -0.00083
K2 0.00123 -0.00018 -0.00072
K3 0.00131 -0.00121 -0.00019
K4 0.00016 -0.00066 0.00074
V1 0.00086 0.00028 -0.00372
V2 0.00075 0.00015 -0.00037
V3 0.00357 -0.00496 0.01293
V4 -0.01083 0.00632 0.03397
V5 0.00153 -0.00123 -0.00111
V6 -0.00129 -0.00010 0.00171
V7 0.01404 0.00831 0.01132
V8 -0.00221 -0.00172 -0.00088
V9 0.00200 -0.00053 -0.00280
V10 0.00119 -0.00042 0.00044
V11 0.00124 -0.00217 0.00119
V12 -0.00091 0.00073 -0.00045
Rb1 -0.00162 0.00109 0.00379
Rb2 0.00049 -0.00018 -0.00188
Rb3 -0.00011 0.00040 0.00040
Rb4 0.00132 -0.00049 -0.00162
Tl1 0.00342 -0.00121 0.00015
Tl2 0.00340 0.00045 0.00112
Tl3 -0.00182 0.00099 0.00102
Tl4 0.00208 -0.00305 -0.00009

Cl1 moved by -0.00156 -0.00347 -0.01451
Cl1 0.00319 0.01687 0.07752
Cl2 0.00039 0.00572 -0.00420
Cl3 -0.00017 0.00046 -0.00143
Cl4 -0.00085 0.00065 0.00055
Cl5 -0.00286 0.00186 -0.00164
Cl6 0.00016 0.00166 0.00268
Cl7 0.00169 -0.00090 0.00119
Cl8 -0.00204 0.00019 -0.00251
Cl9 0.00369 -0.00023 -0.00173
Cl10 0.00094 -0.00471 -0.00288
Cl11 0.00126 0.00137 -0.00267
Cl12 -0.00200 0.00192 0.00082
Cl13 -0.00020 -0.00084 0.00107
Cl14 -0.00253 -0.00538 -0.00618
Cl15 -0.00177 0.00143 -0.00024
Cl16 0.00020 -0.00009 0.00060
Cl17 -0.00063 -0.00057 0.00145
Cl18 -0.00038 -0.00275 0.00101
Cl19 0.00123 0.00087 0.00040
Cl20 -0.00242 0.00016 -0.00106
Cl21 0.00010 -0.00047 0.00066
Cl22 0.00106 0.00217 -0.00015
Cl23 0.00013 -0.00110 -0.00245
Cl24 -0.00299 0.00067 0.00046
Cl25 0.00002 -0.00138 0.00190
Cl26 -0.00138 -0.00004 0.00019
Cl27 -0.00245 -0.00006 -0.00067
Cl28 -0.00112 0.00015 0.00018
Cl29 0.00265 -0.00058 0.00106
Cl30 -0.00211 0.00223 0.00117
Cl31 0.00060 -0.00161 0.00089
Cl32 -0.00159 0.00203 -0.00212
Cl33 0.00055 -0.00040 0.00110
Cl34 -0.00123 0.00130 -0.00029
Cl35 0.00015 -0.00107 -0.00303
Cl36 -0.00205 0.00055 0.00228
K1 0.00006 -0.00034 0.00080
K2 0.00126 -0.00054 -0.00037
K3 0.00078 -0.00038 0.00023
K4 -0.00011 -0.00053 -0.00084
V1 0.00131 -0.00013 -0.00144
V2 0.00081 0.00016 0.00122
V3 -0.00099 0.00277 -0.00896
V4 0.01091 -0.00735 -0.03457
V5 0.00203 -0.00143 0.00059
V6 -0.00142 -0.00001 0.00363
V7 -0.01289 -0.00798 -0.01718
V8 -0.00208 0.00151 -0.00197
V9 0.00203 -0.00045 -0.00175
V10 0.00118 -0.00049 0.00179
V11 0.00139 -0.00066 -0.00075
V12 -0.00161 -0.00049 -0.00246
Rb1 0.00006 -0.00006 -0.00216
Rb2 0.00072 0.00011 0.00030
Rb3 -0.00051 0.00081 -0.00099
Rb4 0.00137 -0.00045 -0.00058
Tl1 0.00519 -0.00280 -0.00247
Tl2 0.00287 -0.00033 0.00133
Tl3 -0.00231 0.00064 0.00174
Tl4 0.00270 -0.00166 0.00095

Cl2 moved by 0.01500 0.00004 0.00000
Cl1 -0.00201 0.00266 -0.00126
Cl2 -0.07397 0.00358 0.00120
Cl3 -0.00004 0.00053 -0.00115
Cl4 -0.00071 0.00059 0.00091
Cl5 0.00847 0.00112 -0.00421
Cl6 0.00845 -0.00466 0.00749
Cl7 0.00173 -0.00089 0.00159
Cl8 -0.00219 0.00018 -0.00212
Cl9 0.00234 -0.00241 0.00005
Cl10 -0.00175 -0.00097 -0.00497
Cl11 0.00287 0.00165 -0.00001
Cl12 -0.00048 0.00217 0.00273
Cl13 -0.00011 0.00011 0.00046
Cl14 0.00063 0.00201 0.00054
Cl15 -0.00163 0.00133 0.00009
Cl16 0.00030 -0.00013 0.00103
Cl17 0.00105 0.00019 0.00036
Cl18 -0.00269 -0.00056 0.00100
Cl19 0.00115 0.00078 0.00057
Cl20 -0.00249 0.00050 -0.00049
Cl21 0.00014 -0.00005 0.00088
Cl22 -0.00178 0.00121 -0.00116
Cl23 0.00031 -0.00105 -0.00196
Cl24 -0.00256 -0.00038 0.00179
Cl25 -0.00093 0.00122 0.00426
Cl26 -0.00144 0.00188 0.00003
Cl27 -0.00232 -0.00020 -0.00037
Cl28 -0.00087 0.00005 0.00045
Cl29 0.00343 -0.00485 -0.00226
Cl30 0.00001 0.00442 0.00181
Cl31 0.00056 -0.00149 0.00129
Cl32 -0.00186 0.00191 -0.00169
Cl33 0.00611 0.00009 -0.00183
Cl34 -0.00111 0.00104 -0.00079
Cl35 0.00026 -0.00172 -0.00166
Cl36 -0.00196 0.00059 0.00235
K1 0.00101 -0.00017 -0.00080
K2 -0.00062 0.00038 -0.00120
K3 0.00096 -0.00035 -0.00014
K4 -0.00080 -0.00057 -0.00037
V1 0.00102 0.00004 -0.00253
V2 0.00048 0.00044 0.00004
V3 0.01250 -0.00238 -0.00776
V4 0.01093 -0.00803 0.00327
V5 0.00174 -0.00128 -0.00016
V6 -0.00143 -0.00003 0.00285
V7 0.00050 -0.00130 -0.00251
V8 -0.00211 -0.00130 -0.00136
V9 0.00194 -0.00042 -0.00214
V10 0.00095 -0.00041 0.00092
V11 0.00261 -0.00150 -0.00001
V12 0.02777 0.00890 0.00650
Rb1 -0.00064 0.00033 0.00097
Rb2 0.00084 -0.00024 -0.00080
Rb3 -0.00071 0.00085 -0.00035
Rb4 0.00156 -0.00081 -0.00067
Tl1 0.00429 -0.00158 -0.00182
Tl2 0.00321 -0.00002 0.00127
Tl3 -0.00378 0.00129 0.00149
Tl4 0.00286 -0.00227 0.00040

Cl2 moved by -0.01500 -0.00004 0.00000
Cl1 -0.00042 -0.00095 0.00106
Cl2 0.07119 -0.00289 -0.00319
Cl3 -0.00018 0.00052 -0.00095
Cl4 -0.00105 0.00066 0.00112
Cl5 -0.00544 -0.00360 0.00308
Cl6 -0.00998 0.00616 -0.00495
Cl7 0.00172 -0.00093 0.00171
Cl8 -0.00208 0.00028 -0.00214
Cl9 0.00009 0.00302 0.00217
Cl10 -0.00142 0.00033 0.00032
Cl11 -0.00012 0.00078 -0.00399
Cl12 -0.00029 0.00208 0.00259
Cl13 0.00012 -0.00062 0.00023
Cl14 0.00108 -0.00222 0.00107
Cl15 -0.00174 0.00135 -0.00004
Cl16 0.00021 0.00002 0.00118
Cl17 0.00063 0.00029 -0.00004
Cl18 -0.00069 0.00072 0.00055
Cl19 0.00109 0.00079 0.00088
Cl20 -0.00256 0.00035 -0.00053
Cl21 -0.00021 -0.00022 0.00105
Cl22 -0.00231 0.00081 -0.00063
Cl23 0.00029 -0.00101 -0.00159
Cl24 -0.00219 -0.00043 0.00181
Cl25 0.00195 -0.00112 -0.00233
Cl26 -0.00093 -0.00169 -0.00017
Cl27 -0.00247 -0.00003 -0.00031
Cl28 -0.00121 0.00014 0.00068
Cl29 0.00152 0.00367 0.00128
Cl30 -0.00431 0.00029 -0.00019
Cl31 0.00059 -0.00145 0.00145
Cl32 -0.00183 0.00196 -0.00162
Cl33 -0.00511 -0.00120 0.00424
Cl34 -0.00097 0.00133 -0.00075
Cl35 0.00028 -0.00067 -0.00335
Cl36 -0.00189 0.00058 0.00220
K1 -0.00095 -0.00004 0.00078
K2 0.00309 -0.00111 0.00012
K3 0.00113 -0.00124 0.00019
K4 0.00086 -0.00062 0.00024
V1 0.00115 0.00010 -0.00262
V2 0.00109 -0.00012 0.00082
V3 -0.01013 0.00038 0.01204
V4 -0.01213 0.00736 -0.00162
V5 0.00183 -0.00138 -0.00035
V6 -0.00128 -0.00008 0.00250
V7 0.00114 0.00190 -0.00333
V8 -0.00219 0.00108 -0.00148
V9 0.00209 -0.00055 -0.00241
V10 0.00142 -0.00051 0.00132
V11 0.00002 -0.00133 0.00043
V12 -0.02822 -0.00762 -0.00871
Rb1 -0.00084 0.00066 0.00034
Rb2 0.00036 0.00017 -0.00078
Rb3 0.00009 0.00036 -0.00025
Rb4 0.00113 -0.00012 -0.00153
Tl1 0.00435 -0.00244 -0.00051
Tl2 0.00305 0.00014 0.00118
Tl3 -0.00033 0.00035 0.00130
Tl4 0.00192 -0.00242 0.00046

Cl2 moved by 0.00596 0.01376 0.00000
Cl1 0.00006 0.00273 -0.00555
Cl2 -0.02714 -0.05974 -0.00092
Cl3 -0.00011 0.00049 -0.00103
Cl4 -0.00084 0.00053 0.00112
Cl5 0.00534 -0.00123 -0.00316
Cl6 -0.00216 -0.00258 0.00118
Cl7 0.00174 -0.00082 0.00163
Cl8 -0.00219 0.00013 -0.00210
Cl9 -0.00157 0.00258 0.00364
Cl10 -0.00217 -0.00175 -0.00233
Cl11 0.00254 0.00117 -0.00026
Cl12 -0.00038 0.00196 0.00264
Cl13 0.00029 0.00050 0.00034
Cl14 0.00237 0.00387 0.00034
Cl15 -0.00173 0.00140 -0.00010
Cl16 0.00019 0.00015 0.00116
Cl17 0.00104 0.00089 0.00017
Cl18 -0.00275 0.00332 -0.00023
Cl19 0.00114 0.00075 0.00062
Cl20 -0.00254 0.00042 -0.00037
Cl21 0.00012 0.00041 0.00095
Cl22 -0.00182 0.00111 -0.00128
Cl23 0.00031 -0.00083 -0.00178
Cl24 -0.00241 -0.00025 0.00159
Cl25 0.00102 0.00224 0.00658
Cl26 0.00065 0.00390 0.00041
Cl27 -0.00237 -0.00016 -0.00027
Cl28 -0.00101 0.00002 0.00042
Cl29 -0.00005 0.00283 0.00222
Cl30 0.00066 0.00356 0.00176
Cl31 0.00057 -0.00153 0.00152
Cl32 -0.00181 0.00207 -0.00175
Cl33 0.00408 -0.00130 -0.00129
Cl34 -0.00118 0.00154 -0.00040
Cl35 -0.00047 -0.00031 -0.00425
Cl36 -0.00186 0.00062 0.00252
K1 0.00035 0.00070 -0.00002
K2 0.00100 0.00035 -0.00045
K3 0.00155 -0.00163 0.00007
K4 -0.00032 -0.00010 -0.00012
V1 0.00108 0.00002 -0.00260
V2 0.00065 0.00051 -0.00005
V3 0.00458 0.00685 0.00199
V4 -0.00260 0.02249 -0.00547
V5 0.00183 -0.00141 -0.00006
V6 -0.00133 -0.00014 0.00259
V7 -0.00058 -0.00079 -0.00209
V8 -0.00321 -0.00285 -0.00144
V9 0.00196 -0.00035 -0.00244
V10 0.00139 -0.00056 0.00167
V11 0.00145 -0.00337 -0.00070
V12 0.01808 0.01505 0.00526
Rb1 -0.00079 0.00062 0.00105
Rb2 0.00040 -0.00043 -0.00137
Rb3 -0.00026 0.00024 -0.00050
Rb4 0.00122 -0.00089 -0.00051
Tl1 0.00468 -0.00213 -0.00084
Tl2 0.00306 -0.00017 0.00128
Tl3 -0.00227 0.00156 0.00121
Tl4 0.00254 -0.00225 -0.00019

Cl2 moved by -0.00596 -0.01376 0.00000
Cl1 -0.00252 -0.00105 0.00546
Cl2 0.02425 0.06233 -0.00072
Cl3 -0.00010 0.00056 -0.00107
Cl4 -0.00092 0.00072 0.00091
Cl5 -0.00216 -0.00117 0.00194
Cl6 0.00030 0.00423 0.00113
Cl7 0.00171 -0.00099 0.00168
Cl8 -0.00208 0.00034 -0.00215
Cl9 0.00402 -0.00194 -0.00143
Cl10 -0.00101 0.00110 -0.00235
Cl11 0.00023 0.00128 -0.00371
Cl12 -0.00038 0.00229 0.00268
Cl13 -0.00028 -0.00101 0.00035
Cl14 -0.00070 -0.00418 0.00128
Cl15 -0.00164 0.00129 0.00015
Cl16 0.00032 -0.00026 0.00105
Cl17 0.00064 -0.00041 0.00015
Cl18 -0.00059 -0.00321 0.00181
Cl19 0.00110 0.00082 0.00083
Cl20 -0.00251 0.00043 -0.00065
Cl21 -0.00018 -0.00069 0.00097
Cl22 -0.00226 0.00091 -0.00051
Cl23 0.00028 -0.00122 -0.00177
Cl24 -0.00233 -0.00057 0.00201
Cl25 0.00003 -0.00212 -0.00454
Cl26 -0.00294 -0.00361 -0.00053
Cl27 -0.00242 -0.00007 -0.00041
Cl28 -0.00107 0.00018 0.00071
Cl29 0.00494 -0.00402 -0.00319
Cl30 -0.00493 0.00111 -0.00014
Cl31 0.00058 -0.00141 0.00122
Cl32 -0.00188 0.00179 -0.00156
Cl33 -0.00320 0.00014 0.00374
Cl34 -0.00090 0.00083 -0.00115
Cl35 0.00100 -0.00208 -0.00077
Cl36 -0.00199 0.00055 0.00203
K1 -0.00028 -0.00092 0.00003
K2 0.00146 -0.00107 -0.00064
K3 0.00053 0.00005 -0.00001
K4 0.00038 -0.00108 0.00000
V1 0.00109 0.00012 -0.00255
V2 0.00091 -0.00019 0.00090
V3 -0.00196 -0.00901 0.00167
V4 0.00200 -0.02467 0.00760
V5 0.00174 -0.00126 -0.00045
V6 -0.00138 0.00003 0.00276
V7 0.00225 0.00137 -0.00376
V8 -0.00109 0.00265 -0.00140
V9 0.00207 -0.00063 -0.00211
V10 0.00098 -0.00035 0.00057
V11 0.00119 0.00054 0.00112
V12 -0.01903 -0.01414 -0.00767
Rb1 -0.00069 0.00038 0.00027
Rb2 0.00080 0.00036 -0.00020
Rb3 -0.00037 0.00097 -0.00010
Rb4 0.00148 -0.00004 -0.00168
Tl1 0.00395 -0.00189 -0.00149
Tl2 0.00320 0.00030 0.00117
Tl3 -0.00185 0.00007 0.00157
Tl4 0.00224 -0.00244 0.00104

Cl2 moved by 0.00156 0.00347 0.01451
Cl1 -0.00202 -0.00409 0.00381
Cl2 -0.00467 -0.01596 -0.07769
Cl3 -0.00014 0.00049 -0.00064
Cl4 -0.00079 0.00070 0.00133
Cl5 0.00046 -0.00227 -0.00215
Cl6 0.00364 -0.00221 0.00224
Cl7 0.00169 -0.00091 0.00193
Cl8 -0.00221 0.00031 -0.00150
Cl9 -0.00205 0.00519 0.00177
Cl10 -0.00383 0.00032 0.00065
Cl11 0.00365 0.00169 0.00054
Cl12 -0.00022 0.00201 0.00320
Cl13 0.00016 -0.00011 0.00013
Cl14 0.00131 0.00141 -0.00011
Cl15 -0.00159 0.00129 0.00043
Cl16 0.00031 -0.00013 0.00148
Cl17 0.00077 0.00052 -0.00029
Cl18 -0.00187 0.00017 -0.00085
Cl19 0.00096 0.00072 0.00122
Cl20 -0.00264 0.00057 0.00001
Cl21 0.00009 -0.00008 0.00050
Cl22 -0.00216 0.00084 -0.00078
Cl23 0.00033 -0.00103 -0.00172
Cl24 -0.00231 -0.00052 0.00228
Cl25 0.00382 0.00508 0.00783
Cl26 -0.00101 0.00065 -0.00073
Cl27 -0.00234 -0.00009 0.00016
Cl28 -0.00092 -0.00002 0.00090
Cl29 0.00115 0.00251 -0.00059
Cl30 -0.00078 0.00319 -0.00037
Cl31 0.00057 -0.00131 0.00196
Cl32 -0.00200 0.00189 -0.00129
Cl33 -0.00346 -0.00179 0.00055
Cl34 -0.00103 0.00147 -0.00043
Cl35 0.00107 -0.00266 -0.00084
Cl36 -0.00175 0.00066 0.00286
K1 -0.00028 0.00026 0.00121
K2 0.00043 0.00034 0.00034
K3 0.00121 -0.00112 0.00072
K4 0.00009 -0.00042 -0.00030
V1 0.00101 0.00010 -0.00330
V2 0.00053 0.00037 -0.00091
V3 -0.01041 0.00654 0.03786
V4 0.00175 -0.00438 0.01174
V5 0.00172 -0.00127 -0.00091
V6 -0.00131 -0.00009 0.00217
V7 0.00122 0.00090 -0.00189
V8 -0.00216 -0.00094 -0.00055
V9 0.00200 -0.00051 -0.00313
V10 0.00097 -0.00040 0.00012
V11 0.00123 -0.00306 0.00071
V12 0.01299 0.00863 0.01277
Rb1 -0.00076 0.00072 -0.00010
Rb2 0.00040 -0.00063 -0.00123
Rb3 -0.00007 0.00019 -0.00051
Rb4 0.00156 -0.00010 -0.00123
Tl1 0.00430 -0.00183 -0.00137
Tl2 0.00307 0.00002 0.00058
Tl3 -0.00178 0.00067 0.00251
Tl4 0.00213 -0.00251 -0.00104

Cl2 moved by -0.00156 -0.00347 -0.01451
Cl1 -0.00047 0.00571 -0.00391
Cl2 0.00451 0.01682 0.07499
Cl3 -0.00007 0.00056 -0.00146
Cl4 -0.00097 0.00054 0.00070
Cl5 0.00283 -0.00015 0.00085
Cl6 -0.00535 0.00380 0.00011
Cl7 0.00176 -0.00091 0.00137
Cl8 -0.00206 0.00015 -0.00276
Cl9 0.00456 -0.00464 0.00047
Cl10 0.00061 -0.00096 -0.00528
Cl11 -0.00095 0.00073 -0.00457
Cl12 -0.00054 0.00223 0.00211
Cl13 -0.00015 -0.00040 0.00055
Cl14 0.00040 -0.00162 0.00174
Cl15 -0.00177 0.00140 -0.00039
Cl16 0.00019 0.00001 0.00073
Cl17 0.00091 -0.00005 0.00061
Cl18 -0.00148 -0.00002 0.00241
Cl19 0.00129 0.00086 0.00023
Cl20 -0.00240 0.00028 -0.00103
Cl21 -0.00016 -0.00019 0.00143
Cl22 -0.00193 0.00118 -0.00102
Cl23 0.00027 -0.00102 -0.00182
Cl24 -0.00243 -0.00029 0.00131
Cl25 -0.00268 -0.00482 -0.00565
Cl26 -0.00134 -0.00047 0.00060
Cl27 -0.00246 -0.00015 -0.00084
Cl28 -0.00117 0.00022 0.00023
Cl29 0.00379 -0.00374 -0.00043
Cl30 -0.00353 0.00147 0.00196
Cl31 0.00058 -0.00163 0.00076
Cl32 -0.00169 0.00198 -0.00203
Cl33 0.00434 0.00065 0.00194
Cl34 -0.00104 0.00091 -0.00112
Cl35 -0.00054 0.00030 -0.00419
Cl36 -0.00210 0.00050 0.00169
K1 0.00041 -0.00049 -0.00148
K2 0.00208 -0.00107 -0.00143
K3 0.00087 -0.00047 -0.00068
K4 -0.00003 -0.00077 0.00019
V1 0.00116 0.00004 -0.00185
V2 0.00104 -0.00006 0.00179
V3 0.01166 -0.00815 -0.03176
V4 -0.00300 0.00391 -0.01027
V5 0.00185 -0.00140 0.00041
V6 -0.00140 -0.00002 0.00318
V7 0.00044 -0.00032 -0.00395
V8 -0.00214 0.00074 -0.00230
V9 0.00202 -0.00046 -0.00142
V10 0.00140 -0.00052 0.00213
V11 0.00140 0.00024 -0.00027
V12 -0.01500 -0.00815 -0.01566
Rb1 -0.00072 0.00028 0.00142
Rb2 0.00081 0.00058 -0.00035
Rb3 -0.00056 0.00102 -0.00007
Rb4 0.00112 -0.00084 -0.00097
Tl1 0.00434 -0.00219 -0.00094
Tl2 0.00320 0.00010 0.00188
Tl3 -0.00234 0.00096 0.00025
Tl4 0.00265 -0.00219 0.00190

Cl3 moved by 0.01500 0.00004 0.00000
Cl1 -0.00107 0.00080 -0.00002
Cl2 -0.00032 0.00080 -0.00036
Cl3 -0.07206 0.00360 -0.00245
Cl4 -0.00173 0.00226 0.00199
Cl5 0.00161 -0.00123 -0.00059
Cl6 -0.00088 0.00078 0.00138
Cl7 0.00386 0.00116 0.00072
Cl8 -0.00187 0.00017 -0.00229
Cl9 0.00111 0.00031 0.00103
Cl10 -0.00033 0.00007 -0.00410
Cl11 0.00159 0.00137 -0.00175
Cl12 0.00507 0.00304 0.00597
Cl13 0.00005 -0.00033 0.00040
Cl14 0.00093 -0.00011 0.00085
Cl15 -0.00191 0.00313 -0.00002
Cl16 -0.00108 0.00115 -0.00223
Cl17 0.00077 0.00018 0.00030
Cl18 -0.00161 0.00010 0.00087
Cl19 0.00013 0.00009 0.00052
Cl20 0.00460 0.00288 0.00335
Cl21 0.00002 -0.00012 0.00088
Cl22 -0.00216 0.00057 -0.00145
Cl23 0.00003 -0.00148 0.00075
Cl24 -0.00220 -0.00041 0.00192
Cl25 0.00067 0.00004 0.00110
Cl26 -0.00114 0.00005 0.00003
Cl27 -0.00264 0.00199 -0.00004
Cl28 -0.00116 0.00046 0.00045
Cl29 0.00252 -0.00052 -0.00055
Cl30 -0.00215 0.00232 0.00086
Cl31 0.00970 -0.00690 -0.00453
Cl32 -0.00093 -0.00214 0.00003
Cl33 0.00032 -0.00047 0.00128
Cl34 -0.00113 0.00125 -0.00064
Cl35 0.00010 -0.00122 -0.00252
Cl36 -0.00075 -0.00204 0.00330
K1 0.00006 0.00020 0.00045
K2 0.00127 -0.00046 -0.00054
K3 0.00132 -0.00073 0.00005
K4 0.00095 -0.00064 0.00039
V1 0.02818 0.00778 -0.00987
V2 0.00053 -0.00145 0.00001
V3 0.00094 -0.00083 0.00231
V4 -0.00071 -0.00027 0.00076
V5 0.00183 -0.00248 -0.00037
V6 0.00949 -0.00116 0.01166
V7 0.00066 0.00035 -0.00286
V8 -0.00224 -0.00007 -0.00146
V9 0.01353 -0.00776 -0.00481
V10 0.00244 -0.00058 0.00139
V11 0.00127 -0.00138 0.00004
V12 -0.00127 0.00017 -0.00161
Rb1 -0.00141 0.00087 0.00098
Rb2 -0.00023 0.00002 -0.00044
Rb3 -0.00011 0.00040 -0.00029
Rb4 0.00094 -0.00028 -0.00103
Tl1 0.00473 -0.00256 -0.00182
Tl2 0.00295 0.00070 0.00142
Tl3 -0.00183 0.00054 0.00096
Tl4 0.00074 -0.00195 0.00029

Cl3 moved by -0.01500 -0.00004 0.00000
Cl1 -0.00139 0.00088 -0.00013
Cl2 -0.00046 0.00087 -0.00029
Cl3 0.07384 -0.00156 -0.00091
Cl4 -0.00005 -0.00104 -0.00001
Cl5 0.00162 -0.00120 -0.00067
Cl6 -0.00086 0.00083 0.00099
Cl7 -0.00042 -0.00301 0.00261
Cl8 -0.00240 0.00030 -0.00196
Cl9 0.00133 0.00033 0.00119
Cl10 -0.00284 -0.00070 -0.00060
Cl11 0.00119 0.00108 -0.00220
Cl12 -0.00595 0.00118 -0.00070
Cl13 -0.00004 -0.00018 0.00029
Cl14 0.00077 -0.00009 0.00076
Cl15 -0.00143 -0.00043 0.00006
Cl16 0.00162 -0.00124 0.00440
Cl17 0.00091 0.00029 0.00002
Cl18 -0.00175 0.00004 0.00069
Cl19 0.00212 0.00146 0.00093
Cl20 -0.00945 -0.00197 -0.00422
Cl21 -0.00009 -0.00015 0.00104
Cl22 -0.00193 0.00145 -0.00034
Cl23 0.00054 -0.00057 -0.00428
Cl24 -0.00254 -0.00041 0.00168
Cl25 0.00038 0.00009 0.00087
Cl26 -0.00121 0.00015 -0.00016
Cl27 -0.00216 -0.00221 -0.00064
Cl28 -0.00093 -0.00027 0.00068
Cl29 0.00243 -0.00071 -0.00047
Cl30 -0.00216 0.00235 0.00074
Cl31 -0.00877 0.00408 0.00742
Cl32 -0.00277 0.00597 -0.00331
Cl33 0.00055 -0.00067 0.00117
Cl34 -0.00095 0.00112 -0.00090
Cl35 0.00044 -0.00117 -0.00249
Cl36 -0.00308 0.00323 0.00126
K1 0.00000 -0.00042 -0.00046
K2 0.00122 -0.00027 -0.00054
K3 0.00076 -0.00085 0.00001
K4 -0.00089 -0.00056 -0.00052
V1 -0.02812 -0.00869 0.00541
V2 0.00105 0.00176 0.00084
V3 0.00159 -0.00128 0.00151
V4 -0.00048 -0.00029 0.00087
V5 0.00173 -0.00017 -0.00014
V6 -0.01207 0.00095 -0.00591
V7 0.00100 0.00024 -0.00298
V8 -0.00205 -0.00013 -0.00138
V9 -0.00950 0.00689 0.00028
V10 -0.00006 -0.00034 0.00084
V11 0.00136 -0.00146 0.00039
V12 -0.00125 0.00006 -0.00130
Rb1 0.00002 0.00009 0.00030
Rb2 0.00143 -0.00008 -0.00114
Rb3 -0.00051 0.00081 -0.00031
Rb4 0.00175 -0.00066 -0.00117
Tl1 0.00391 -0.00146 -0.00051
Tl2 0.00331 -0.00057 0.00102
Tl3 -0.00229 0.00109 0.00182
Tl4 0.00403 -0.00275 0.00057

Cl3 moved by 0.00596 0.01376 0.00000
Cl1 -0.00118 0.00074 0.00004
Cl2 -0.00036 0.00078 -0.00036
Cl3 -0.02549 -0.05997 -0.00165
Cl4 0.00035 0.00245 0.00654
Cl5 0.00161 -0.00135 -0.00057
Cl6 -0.00090 0.00070 0.00134
Cl7 0.00449 0.00036 0.00074
Cl8 -0.00193 0.00086 -0.00213
Cl9 0.00116 0.00016 0.00115
Cl10 -0.00055 -0.00036 -0.00394
Cl11 0.00162 0.00127 -0.00160
Cl12 0.00310 0.00164 0.00536
Cl13 -0.00004 -0.00008 0.00028
Cl14 0.00082 -0.00013 0.00086
Cl15 0.00008 0.00509 -0.00033
Cl16 0.00080 0.00202 -0.00417
Cl17 0.00082 0.00027 0.00033
Cl18 -0.00159 0.00015 0.00082
Cl19 0.00003 0.00403 0.00167
Cl20 0.00138 0.00046 0.00219
Cl21 0.00012 -0.00010 0.00071
Cl22 -0.00265 0.00192 0.00055
Cl23 -0.00027 -0.00246 -0.00184
Cl24 -0.00218 0.00007 0.00177
Cl25 0.00055 0.00000 0.00091
Cl26 -0.00116 0.00013 -0.00010
Cl27 -0.00083 0.00396 0.00019
Cl28 -0.00076 0.00084 0.00057
Cl29 0.00250 -0.00051 -0.00063
Cl30 -0.00217 0.00238 0.00069
Cl31 -0.00067 -0.00487 0.00130
Cl32 -0.00418 0.00519 -0.00423
Cl33 0.00039 -0.00046 0.00143
Cl34 -0.00107 0.00143 -0.00080
Cl35 0.00011 -0.00085 -0.00284
Cl36 -0.00475 0.00298 -0.00014
K1 0.00034 -0.00020 -0.00025
K2 0.00119 -0.00053 -0.00051
K3 0.00117 -0.00074 0.00043
K4 0.00037 0.00018 -0.00006
V1 0.01893 0.01429 -0.00878
V2 -0.00057 -0.00093 -0.00046
V3 0.00110 -0.00075 0.00232
V4 -0.00059 -0.00025 0.00069
V5 0.00077 -0.00406 -0.00026
V6 0.00198 0.00794 0.00257
V7 0.00101 0.00030 -0.00337
V8 -0.00223 -0.00015 -0.00123
V9 -0.00042 0.02331 0.00428
V10 0.00131 -0.00240 0.00193
V11 0.00133 -0.00152 0.00030
V12 -0.00122 0.00016 -0.00150
Rb1 -0.00092 0.00122 0.00053
Rb2 0.00021 0.00046 -0.00070
Rb3 -0.00049 0.00019 0.00025
Rb4 0.00141 -0.00082 -0.00091
Tl1 0.00423 -0.00263 -0.00196
Tl2 0.00392 -0.00113 0.00121
Tl3 -0.00211 0.00105 0.00080
Tl4 0.00214 -0.00175 0.00061

Cl3 moved by -0.00596 -0.01376 0.00000
Cl1 -0.00128 0.00094 -0.00019
Cl2 -0.00042 0.00088 -0.00029
Cl3 0.02739 0.06013 -0.00141
Cl4 -0.00211 -0.00121 -0.00445
Cl5 0.00162 -0.00108 -0.00069
Cl6 -0.00084 0.00090 0.00103
Cl7 -0.00108 -0.00218 0.00259
Cl8 -0.00234 -0.00040 -0.00212
Cl9 0.00128 0.00048 0.00108
Cl10 -0.00263 -0.00028 -0.00075
Cl11 0.00116 0.00117 -0.00235
Cl12 -0.00388 0.00262 -0.00005
Cl13 0.00005 -0.00043 0.00041
Cl14 0.00088 -0.00008 0.00075
Cl15 -0.00350 -0.00249 0.00039
Cl16 -0.00029 -0.00213 0.00645
Cl17 0.00086 0.00021 -0.00001
Cl18 -0.00176 -0.00002 0.00073
Cl19 0.00219 -0.00242 -0.00019
Cl20 -0.00637 0.00036 -0.00316
Cl21 -0.00018 -0.00017 0.00122
Cl22 -0.00142 0.00010 -0.00236
Cl23 0.00086 0.00040 -0.00173
Cl24 -0.00257 -0.00088 0.00183
Cl25 0.00049 0.00012 0.00106
Cl26 -0.00118 0.00006 -0.00003
Cl27 -0.00393 -0.00409 -0.00085
Cl28 -0.00132 -0.00065 0.00056
Cl29 0.00244 -0.00072 -0.00038
Cl30 -0.00214 0.00229 0.00091
Cl31 0.00194 0.00188 0.00137
Cl32 0.00054 -0.00136 0.00096
Cl33 0.00049 -0.00069 0.00103
Cl34 -0.00100 0.00095 -0.00075
Cl35 0.00043 -0.00154 -0.00216
Cl36 0.00089 -0.00182 0.00468
K1 -0.00026 -0.00001 0.00023
K2 0.00130 -0.00020 -0.00057
K3 0.00091 -0.00085 -0.00037
K4 -0.00031 -0.00137 -0.00005
V1 -0.01834 -0.01484 0.00412
V2 0.00212 0.00126 0.00131
V3 0.00143 -0.00136 0.00150
V4 -0.00060 -0.00031 0.00093
V5 0.00281 0.00139 -0.00025
V6 -0.00478 -0.00802 0.00263
V7 0.00065 0.00029 -0.00247
V8 -0.00206 -0.00005 -0.00161
V9 0.00387 -0.02268 -0.00834
V10 0.00105 0.00148 0.00029
V11 0.00130 -0.00131 0.00013
V12 -0.00130 0.00007 -0.00141
Rb1 -0.00055 -0.00023 0.00078
Rb2 0.00100 -0.00052 -0.00087
Rb3 -0.00014 0.00102 -0.00084
Rb4 0.00129 -0.00012 -0.00129
Tl1 0.00441 -0.00139 -0.00037
Tl2 0.00235 0.00126 0.00124
Tl3 -0.00202 0.00059 0.00199
Tl4 0.00264 -0.00295 0.00024

Cl3 moved by 0.00156 0.00347 0.01451
Cl1 -0.00131 0.00094 0.00032
Cl2 -0.00048 0.00088 0.00006
Cl3 -0.00829 -0.01441 -0.07575
Cl4 0.00043 0.00644 0.00770
Cl5 0.00176 -0.00114 -0.00007
Cl6 -0.00078 0.00088 0.00175
Cl7 0.00176 -0.00112 0.00001
Cl8 -0.00190 0.00036 -0.00263
Cl9 0.00104 0.00041 0.00171
Cl10 -0.00317 -0.00079 -0.00072
Cl11 0.00158 0.00136 -0.00166
Cl12 0.00520 0.00319 0.00354
Cl13 -0.00006 -0.00013 0.00059
Cl14 0.00082 -0.00003 0.00130
Cl15 -0.00093 0.00266 -0.00085
Cl16 -0.00281 -0.00379 0.00474
Cl17 0.00097 0.00025 0.00071
Cl18 -0.00156 0.00010 0.00113
Cl19 0.00068 0.00244 -0.00045
Cl20 0.00077 0.00156 -0.00054
Cl21 -0.00016 -0.00018 0.00147
Cl22 -0.00290 0.00284 0.00147
Cl23 0.00219 -0.00216 0.00132
Cl24 -0.00237 -0.00016 0.00136
Cl25 0.00043 -0.00005 0.00124
Cl26 -0.00118 0.00002 0.00030
Cl27 -0.00208 0.00041 -0.00099
Cl28 -0.00108 0.00032 0.00029
Cl29 0.00250 -0.00079 -0.00018
Cl30 -0.00205 0.00214 0.00121
Cl31 -0.00438 -0.00020 0.00219
Cl32 -0.00169 0.00026 -0.00304
Cl33 0.00026 -0.00037 0.00179
Cl34 -0.00122 0.00132 -0.00079
Cl35 0.00030 -0.00138 -0.00240
Cl36 -0.00008 -0.00304 0.00170
K1 0.00023 -0.00029 -0.00026
K2 0.00122 -0.00041 -0.00097
K3 0.00121 -0.00064 -0.00072
K4 0.00015 -0.00044 -0.00016
V1 -0.00320 -0.00080 0.00809
V2 -0.00029 -0.00100 0.00099
V3 0.00145 -0.00119 0.00090
V4 -0.00051 -0.00043 0.00001
V5 0.00131 -0.00187 0.00063
V6 0.01099 -0.00311 0.03788
V7 0.00117 0.00015 -0.00416
V8 -0.00216 -0.00006 -0.00207
V9 -0.00152 0.01518 0.01152
V10 0.00130 0.00023 0.00210
V11 0.00136 -0.00133 -0.00022
V12 -0.00122 0.00018 -0.00221
Rb1 -0.00024 0.00029 0.00157
Rb2 0.00038 0.00004 -0.00103
Rb3 -0.00025 0.00095 -0.00042
Rb4 0.00112 -0.00023 -0.00120
Tl1 0.00398 -0.00279 -0.00177
Tl2 0.00323 -0.00001 0.00218
Tl3 -0.00197 0.00046 -0.00008
Tl4 0.00207 -0.00189 0.00160

Cl3 moved by -0.00156 -0.00347 -0.01451
Cl1 -0.00114 0.00074 -0.00047
Cl2 -0.00030 0.00079 -0.00072
Cl3 0.00709 0.01539 0.07148
Cl4 -0.00216 -0.00504 -0.00547
Cl5 0.00147 -0.00128 -0.00121
Cl6 -0.00096 0.00073 0.00062
Cl7 0.00170 -0.00068 0.00330
Cl8 -0.00237 0.00011 -0.00162
Cl9 0.00140 0.00023 0.00051
Cl10 0.00002 0.00016 -0.00397
Cl11 0.00120 0.00108 -0.00230
Cl12 -0.00607 0.00104 0.00178
Cl13 0.00007 -0.00039 0.00010
Cl14 0.00089 -0.00018 0.00031
Cl15 -0.00244 0.00003 0.00091
Cl16 0.00329 0.00362 -0.00247
Cl17 0.00071 0.00023 -0.00039
Cl18 -0.00180 0.00003 0.00042
Cl19 0.00155 -0.00087 0.00190
Cl20 -0.00582 -0.00071 -0.00047
Cl21 0.00010 -0.00009 0.00044
Cl22 -0.00116 -0.00089 -0.00333
Cl23 -0.00157 0.00008 -0.00483
Cl24 -0.00238 -0.00065 0.00225
Cl25 0.00062 0.00018 0.00074
Cl26 -0.00117 0.00017 -0.00044
Cl27 -0.00273 -0.00065 0.00032
Cl28 -0.00101 -0.00013 0.00083
Cl29 0.00245 -0.00043 -0.00083
Cl30 -0.00226 0.00253 0.00038
Cl31 0.00550 -0.00273 0.00052
Cl32 -0.00203 0.00365 -0.00030
Cl33 0.00061 -0.00077 0.00066
Cl34 -0.00085 0.00105 -0.00075
Cl35 0.00023 -0.00101 -0.00261
Cl36 -0.00377 0.00421 0.00288
K1 -0.00016 0.00008 0.00025
K2 0.00126 -0.00032 -0.00010
K3 0.00087 -0.00094 0.00078
K4 -0.00013 -0.00073 -0.00013
V1 0.00548 0.00097 -0.01339
V2 0.00186 0.00133 -0.00012
V3 0.00107 -0.00093 0.00293
V4 -0.00068 -0.00012 0.00162
V5 0.00226 -0.00079 -0.00115
V6 -0.01252 0.00242 -0.03021
V7 0.00049 0.00044 -0.00167
V8 -0.00214 -0.00015 -0.00077
V9 0.00539 -0.01563 -0.01607
V10 0.00106 -0.00116 0.00014
V11 0.00128 -0.00150 0.00064
V12 -0.00130 0.00005 -0.00069
Rb1 -0.00125 0.00071 -0.00027
Rb2 0.00082 -0.00011 -0.00053
Rb3 -0.00037 0.00025 -0.00018
Rb4 0.00157 -0.00070 -0.00100
Tl1 0.00467 -0.00122 -0.00056
Tl2 0.00303 0.00014 0.00026
Tl3 -0.00215 0.00117 0.00287
Tl4 0.00270 -0.00281 -0.00077

Cl4 moved by 0.01500 0.00004 0.00000
Cl1 -0.00116 0.00080 -0.00010
Cl2 -0.00023 0.00081 -0.00024
Cl3 -0.00094 0.00225 0.00002
Cl4 -0.07391 0.00341 0.00005
Cl5 0.00177 -0.00113 -0.00038
Cl6 -0.00107 0.00086 0.00134
Cl7 0.00200 -0.00093 0.00150
Cl8 0.00010 0.00229 -0.00312
Cl9 0.00230 0.00072 -0.00125
Cl10 -0.00161 -0.00027 -0.00226
Cl11 0.00583 0.00193 0.00090
Cl12 -0.00016 0.00225 0.00295
Cl13 0.00005 -0.00032 0.00044
Cl14 0.00101 -0.00014 0.00090
Cl15 -0.00177 0.00170 -0.00009
Cl16 0.00001 0.00204 0.00137
Cl17 0.00089 0.00000 0.00042
Cl18 -0.00163 0.00015 0.00073
Cl19 0.00220 -0.00352 0.00266
Cl20 0.00752 -0.00528 -0.00705
Cl21 -0.00004 -0.00008 0.00104
Cl22 -0.00212 0.00103 -0.00074
Cl23 0.00096 -0.00336 -0.00082
Cl24 -0.00247 -0.00044 0.00185
Cl25 0.00061 0.00007 0.00102
Cl26 -0.00112 0.00002 -0.00001
Cl27 -0.00376 0.00109 -0.00371
Cl28 -0.00131 0.00187 0.00044
Cl29 0.00249 -0.00060 -0.00045
Cl30 -0.00218 0.00230 0.00086
Cl31 0.00779 0.00097 0.00539
Cl32 -0.00286 0.00128 -0.00188
Cl33 0.00035 -0.00099 0.00034
Cl34 -0.00100 0.00121 -0.00073
Cl35 0.00042 -0.00109 -0.00246
Cl36 -0.00167 -0.00006 0.00479
K1 -0.00175 0.00065 0.00070
K2 0.00146 -0.00070 -0.00091
K3 0.00132 -0.00093 0.00007
K4 0.00011 -0.00075 -0.00039
V1 0.00079 -0.00155 -0.00303
V2 0.02937 0.00861 -0.00734
V3 0.00113 -0.00111 0.00179
V4 -0.00088 0.00002 0.00128
V5 0.00306 -0.00141 -0.00002
V6 0.01019 -0.00773 0.00029
V7 0.00075 0.00038 -0.00314
V8 -0.00223 -0.00003 -0.00154
V9 0.01296 -0.00156 0.00696
V10 0.00122 -0.00161 0.00111
V11 0.00124 -0.00131 0.00011
V12 -0.00147 0.00007 -0.00132
Rb1 -0.00068 0.00075 0.00105
Rb2 -0.00049 0.00015 -0.00078
Rb3 -0.00007 0.00067 -0.00033
Rb4 0.00127 -0.00005 -0.00093
Tl1 0.00439 -0.00211 -0.00127
Tl2 0.00246 0.00039 0.00121
Tl3 -0.00057 0.00064 0.00202
Tl4 0.00111 -0.00227 0.00071

Cl4 moved by -0.01500 -0.00004 0.00000
Cl1 -0.00130 0.00088 -0.00004
Cl2 -0.00056 0.00086 -0.00041
Cl3 0.00075 -0.00117 -0.00206
Cl4 0.07016 -0.00310 0.00331
Cl5 0.00146 -0.00129 -0.00089
Cl6 -0.00067 0.00075 0.00103
Cl7 0.00145 -0.00088 0.00181
Cl8 -0.00436 -0.00178 -0.00115
Cl9 0.00012 -0.00009 0.00352
Cl10 -0.00158 -0.00037 -0.00241
Cl11 -0.00295 0.00054 -0.00482
Cl12 -0.00060 0.00200 0.00237
Cl13 -0.00005 -0.00019 0.00025
Cl14 0.00069 -0.00006 0.00071
Cl15 -0.00159 0.00099 0.00014
Cl16 0.00051 -0.00217 0.00084
Cl17 0.00079 0.00048 -0.00010
Cl18 -0.00173 -0.00001 0.00083
Cl19 0.00003 0.00514 -0.00124
Cl20 -0.01234 0.00601 0.00587
Cl21 -0.00003 -0.00020 0.00088
Cl22 -0.00197 0.00099 -0.00104
Cl23 -0.00038 0.00128 -0.00274
Cl24 -0.00227 -0.00037 0.00175
Cl25 0.00043 0.00006 0.00095
Cl26 -0.00123 0.00018 -0.00013
Cl27 -0.00105 -0.00135 0.00308
Cl28 -0.00079 -0.00169 0.00070
Cl29 0.00245 -0.00062 -0.00057
Cl30 -0.00214 0.00237 0.00074
Cl31 -0.00687 -0.00397 -0.00282
Cl32 -0.00084 0.00260 -0.00143
Cl33 0.00053 -0.00015 0.00212
Cl34 -0.00108 0.00117 -0.00081
Cl35 0.00012 -0.00130 -0.00254
Cl36 -0.00215 0.00123 -0.00026
K1 0.00180 -0.00086 -0.00071
K2 0.00103 -0.00002 -0.00017
K3 0.00076 -0.00066 -0.00001
K4 -0.00006 -0.00044 0.00027
V1 0.00136 0.00170 -0.00211
V2 -0.02573 -0.00725 0.00752
V3 0.00140 -0.00100 0.00202
V4 -0.00031 -0.00058 0.00034
V5 0.00050 -0.00125 -0.00049
V6 -0.01291 0.00751 0.00504
V7 0.00091 0.00021 -0.00270
V8 -0.00207 -0.00017 -0.00130
V9 -0.00908 0.00070 -0.01195
V10 0.00115 0.00068 0.00113
V11 0.00139 -0.00153 0.00032
V12 -0.00106 0.00015 -0.00159
Rb1 -0.00080 0.00024 0.00026
Rb2 0.00170 -0.00020 -0.00079
Rb3 -0.00055 0.00054 -0.00027
Rb4 0.00142 -0.00090 -0.00127
Tl1 0.00424 -0.00191 -0.00107
Tl2 0.00381 -0.00027 0.00124
Tl3 -0.00357 0.00100 0.00075
Tl4 0.00368 -0.00243 0.00015

Cl4 moved by 0.00596 0.01376 0.00000
Cl1 -0.00121 0.00080 -0.00011
Cl2 -0.00036 0.00074 -0.00019
Cl3 0.00107 0.00238 0.00432
Cl4 -0.02737 -0.05980 0.00152
Cl5 0.00154 -0.00132 -0.00062
Cl6 -0.00090 0.00068 0.00122
Cl7 0.00193 -0.00021 0.00170
Cl8 0.00078 0.00143 -0.00312
Cl9 0.00218 0.00031 -0.00075
Cl10 -0.00164 -0.00045 -0.00228
Cl11 0.00421 0.00078 0.00057
Cl12 -0.00005 0.00211 0.00304
Cl13 0.00002 -0.00024 0.00029
Cl14 0.00088 -0.00016 0.00075
Cl15 -0.00139 0.00210 0.00002
Cl16 0.00175 0.00377 0.00157
Cl17 0.00085 0.00017 0.00017
Cl18 -0.00164 0.00017 0.00067
Cl19 -0.00150 0.00418 -0.00218
Cl20 -0.00395 -0.00293 -0.00049
Cl21 -0.00001 0.00010 0.00092
Cl22 -0.00212 0.00124 -0.00076
Cl23 -0.00196 0.00093 -0.00452
Cl24 -0.00247 -0.00008 0.00145
Cl25 0.00047 0.00006 0.00106
Cl26 -0.00122 0.00029 -0.00014
Cl27 -0.00180 0.00207 -0.00595
Cl28 0.00084 0.00408 0.00006
Cl29 0.00250 -0.00057 -0.00052
Cl30 -0.00214 0.00241 0.00087
Cl31 0.00465 -0.00138 0.00414
Cl32 -0.00286 0.00523 -0.00072
Cl33 -0.00012 0.00018 0.00315
Cl34 -0.00092 0.00113 -0.00091
Cl35 0.00042 -0.00066 -0.00249
Cl36 -0.00246 -0.00079 0.00235
K1 -0.00016 0.00053 -0.00010
K2 0.00117 -0.00068 -0.00107
K3 0.00088 -0.00109 0.00056
K4 -0.00003 -0.00047 -0.00048
V1 -0.00029 -0.00103 -0.00346
V2 0.01953 0.01470 -0.00611
V3 0.00130 -0.00104 0.00178
V4 -0.00072 0.00003 0.00120
V5 0.00195 -0.00329 0.00062
V6 -0.00340 0.02283 0.00899
V7 0.00085 0.00031 -0.00295
V8 -0.00214 -0.00020 -0.00131
V9 0.00544 0.00741 -0.00214
V10 0.00009 -0.00313 0.00116
V11 0.00128 -0.00143 0.00035
V12 -0.00106 0.00007 -0.00195
Rb1 -0.00040 0.00038 0.00037
Rb2 0.00035 0.00034 -0.00061
Rb3 -0.00021 0.00063 0.00008
Rb4 0.00188 -0.00130 -0.00116
Tl1 0.00423 -0.00223 -0.00114
Tl2 0.00329 -0.00038 0.00160
Tl3 -0.00164 0.00198 0.00137
Tl4 0.00186 -0.00172 0.00036

Cl4 moved by -0.00596 -0.01376 0.00000
Cl1 -0.00125 0.00088 -0.00004
Cl2 -0.00043 0.00093 -0.00046
Cl3 -0.00128 -0.00133 -0.00648
Cl4 0.02354 0.06200 0.00146
Cl5 0.00170 -0.00110 -0.00064
Cl6 -0.00084 0.00092 0.00116
Cl7 0.00152 -0.00160 0.00161
Cl8 -0.00500 -0.00097 -0.00116
Cl9 0.00024 0.00033 0.00300
Cl10 -0.00155 -0.00019 -0.00239
Cl11 -0.00142 0.00165 -0.00451
Cl12 -0.00071 0.00214 0.00229
Cl13 -0.00001 -0.00027 0.00040
Cl14 0.00082 -0.00004 0.00086
Cl15 -0.00197 0.00059 0.00002
Cl16 -0.00127 -0.00399 0.00063
Cl17 0.00083 0.00031 0.00015
Cl18 -0.00171 -0.00003 0.00088
Cl19 0.00369 -0.00259 0.00358
Cl20 -0.00122 0.00383 -0.00046
Cl21 -0.00006 -0.00037 0.00101
Cl22 -0.00197 0.00078 -0.00102
Cl23 0.00257 -0.00299 0.00098
Cl24 -0.00228 -0.00074 0.00216
Cl25 0.00057 0.00007 0.00092
Cl26 -0.00113 -0.00009 0.00001
Cl27 -0.00300 -0.00231 0.00521
Cl28 -0.00286 -0.00378 0.00106
Cl29 0.00245 -0.00066 -0.00049
Cl30 -0.00217 0.00225 0.00074
Cl31 -0.00357 -0.00154 -0.00145
Cl32 -0.00080 -0.00140 -0.00262
Cl33 0.00098 -0.00132 -0.00067
Cl34 -0.00115 0.00125 -0.00064
Cl35 0.00012 -0.00174 -0.00250
Cl36 -0.00137 0.00195 0.00223
K1 0.00021 -0.00073 0.00009
K2 0.00132 -0.00005 -0.00001
K3 0.00120 -0.00050 -0.00051
K4 0.00008 -0.00073 0.00035
V1 0.00246 0.00116 -0.00168
V2 -0.01641 -0.01370 0.00649
V3 0.00122 -0.00107 0.00203
V4 -0.00047 -0.00059 0.00042
V5 0.00163 0.00063 -0.00112
V6 0.00127 -0.02460 -0.00413
V7 0.00081 0.00028 -0.00289
V8 -0.00215 -0.00001 -0.00153
V9 -0.00132 -0.00842 -0.00225
V10 0.00227 0.00222 0.00108
V11 0.00135 -0.00140 0.00007
V12 -0.00146 0.00016 -0.00096
Rb1 -0.00108 0.00061 0.00094
Rb2 0.00085 -0.00041 -0.00096
Rb3 -0.00041 0.00058 -0.00068
Rb4 0.00081 0.00037 -0.00104
Tl1 0.00441 -0.00179 -0.00119
Tl2 0.00297 0.00051 0.00085
Tl3 -0.00249 -0.00035 0.00138
Tl4 0.00291 -0.00298 0.00049

Cl4 moved by 0.00156 0.00347 0.01451
Cl1 -0.00126 0.00087 0.00039
Cl2 -0.00049 0.00097 0.00000
Cl3 0.00112 0.00631 0.00542
Cl4 -0.00864 -0.01393 -0.07377
Cl5 0.00249 -0.00067 0.00052
Cl6 -0.00131 0.00094 0.00209
Cl7 0.00188 -0.00070 0.00133
Cl8 -0.00204 0.00003 -0.00378
Cl9 -0.00019 -0.00014 0.00263
Cl10 -0.00173 -0.00015 -0.00143
Cl11 0.00587 0.00219 -0.00178
Cl12 -0.00013 0.00239 0.00318
Cl13 0.00005 -0.00039 0.00081
Cl14 0.00091 -0.00031 0.00110
Cl15 -0.00169 0.00157 -0.00010
Cl16 0.00059 0.00056 0.00042
Cl17 0.00101 -0.00082 0.00136
Cl18 -0.00161 -0.00014 0.00117
Cl19 0.00133 -0.00097 -0.00057
Cl20 -0.00774 0.00174 0.00044
Cl21 -0.00003 -0.00009 0.00085
Cl22 -0.00215 0.00113 -0.00005
Cl23 0.00169 -0.00439 -0.00275
Cl24 -0.00240 -0.00061 0.00210
Cl25 0.00048 0.00017 0.00159
Cl26 -0.00124 0.00022 0.00017
Cl27 -0.00555 -0.00409 0.00359
Cl28 -0.00032 0.00144 -0.00038
Cl29 0.00251 -0.00060 -0.00024
Cl30 -0.00200 0.00250 0.00123
Cl31 0.00400 -0.00036 0.00148
Cl32 -0.00220 0.00357 -0.00279
Cl33 -0.00056 0.00118 0.00375
Cl34 -0.00108 0.00101 -0.00003
Cl35 0.00022 -0.00098 -0.00305
Cl36 0.00035 -0.00082 0.00528
K1 0.00062 -0.00040 0.00095
K2 0.00098 -0.00099 -0.00069
K3 0.00121 -0.00031 0.00015
K4 0.00003 -0.00083 -0.00128
V1 -0.00004 -0.00120 -0.00218
V2 -0.00307 -0.00048 0.01110
V3 0.00107 -0.00146 0.00097
V4 -0.00032 -0.00031 -0.00007
V5 0.00197 -0.00058 0.00059
V6 -0.00449 0.01487 0.01657
V7 0.00061 0.00054 -0.00405
V8 -0.00217 0.00005 -0.00177
V9 0.01359 -0.00301 0.03078
V10 0.00068 -0.00103 0.00204
V11 0.00127 -0.00106 -0.00057
V12 -0.00087 -0.00023 -0.00258
Rb1 -0.00049 0.00027 0.00019
Rb2 0.00040 0.00025 0.00023
Rb3 -0.00016 0.00077 -0.00120
Rb4 0.00146 -0.00064 -0.00031
Tl1 0.00443 -0.00204 -0.00214
Tl2 0.00269 0.00051 0.00094
Tl3 -0.00144 0.00087 0.00233
Tl4 0.00189 -0.00220 -0.00018

Cl4 moved by -0.00156 -0.00347 -0.01451
Cl1 -0.00120 0.00081 -0.00053
Cl2 -0.00030 0.00070 -0.00065
Cl3 -0.00137 -0.00541 -0.00771
Cl4 0.00791 0.01525 0.07795
Cl5 0.00077 -0.00174 -0.00176
Cl6 -0.00044 0.00067 0.00030
Cl7 0.00157 -0.00112 0.00198
Cl8 -0.00224 0.00042 -0.00047
Cl9 0.00260 0.00076 -0.00038
Cl10 -0.00146 -0.00049 -0.00322
Cl11 -0.00301 0.00027 -0.00219
Cl12 -0.00064 0.00186 0.00215
Cl13 -0.00004 -0.00012 -0.00012
Cl14 0.00079 0.00010 0.00051
Cl15 -0.00167 0.00112 0.00015
Cl16 -0.00007 -0.00065 0.00179
Cl17 0.00067 0.00126 -0.00101
Cl18 -0.00175 0.00028 0.00039
Cl19 0.00094 0.00248 0.00206
Cl20 0.00271 -0.00090 -0.00143
Cl21 -0.00003 -0.00018 0.00107
Cl22 -0.00194 0.00089 -0.00173
Cl23 -0.00109 0.00233 -0.00083
Cl24 -0.00235 -0.00021 0.00151
Cl25 0.00056 -0.00005 0.00039
Cl26 -0.00111 -0.00003 -0.00030
Cl27 0.00079 0.00391 -0.00432
Cl28 -0.00176 -0.00126 0.00149
Cl29 0.00244 -0.00063 -0.00077
Cl30 -0.00231 0.00217 0.00037
Cl31 -0.00285 -0.00258 0.00126
Cl32 -0.00149 0.00029 -0.00051
Cl33 0.00140 -0.00226 -0.00122
Cl34 -0.00100 0.00136 -0.00150
Cl35 0.00032 -0.00141 -0.00196
Cl36 -0.00423 0.00201 -0.00076
K1 -0.00055 0.00019 -0.00095
K2 0.00150 0.00026 -0.00038
K3 0.00088 -0.00126 -0.00008
K4 0.00003 -0.00036 0.00115
V1 0.00221 0.00133 -0.00299
V2 0.00454 0.00079 -0.01010
V3 0.00145 -0.00066 0.00283
V4 -0.00087 -0.00025 0.00169
V5 0.00160 -0.00207 -0.00111
V6 0.00194 -0.01552 -0.01123
V7 0.00104 0.00006 -0.00180
V8 -0.00212 -0.00025 -0.00107
V9 -0.01080 0.00262 -0.03771
V10 0.00169 0.00011 0.00020
V11 0.00136 -0.00177 0.00099
V12 -0.00165 0.00045 -0.00034
Rb1 -0.00099 0.00073 0.00110
Rb2 0.00080 -0.00031 -0.00179
Rb3 -0.00047 0.00045 0.00059
Rb4 0.00124 -0.00031 -0.00188
Tl1 0.00421 -0.00198 -0.00021
Tl2 0.00357 -0.00039 0.00149
Tl3 -0.00263 0.00074 0.00064
Tl4 0.00290 -0.00249 0.00101

Cl5 moved by 0.01500 0.00004 0.00000
Cl1 0.00846 -0.00495 0.00496
Cl2 0.00665 0.00193 -0.00258
Cl3 -0.00011 0.00052 -0.00090
Cl4 -0.00073 0.00047 0.00193
Cl5 -0.06986 -0.00463 -0.01984
Cl6 0.00588 0.00218 0.00184
Cl7 0.00172 -0.00089 0.00176
Cl8 -0.00219 0.00028 -0.00198
Cl9 0.00323 0.00028 0.00074
Cl10 -0.00264 0.00065 0.00051
Cl11 0.00083 0.00105 -0.00193
Cl12 0.00002 0.00211 0.00281
Cl13 -0.00093 -0.00099 0.00044
Cl14 0.00184 -0.00296 0.00006
Cl15 -0.00164 0.00136 0.00009
Cl16 0.00033 0.00002 0.00121
Cl17 0.00056 0.00246 -0.00063
Cl18 -0.00155 -0.00007 0.00058
Cl19 0.00110 0.00073 0.00083
Cl20 -0.00268 0.00039 -0.00025
Cl21 0.00004 -0.00028 0.00084
Cl22 -0.00294 0.00238 -0.00230
Cl23 -0.00041 0.00026 -0.00078
Cl24 -0.00220 -0.00051 0.00205
Cl25 0.00275 0.00227 0.00173
Cl26 -0.00087 0.00020 -0.00025
Cl27 -0.00244 -0.00013 -0.00010
Cl28 -0.00104 0.00005 0.00067
Cl29 0.00237 0.00160 -0.00118
Cl30 -0.00021 -0.00132 0.00110
Cl31 0.00066 -0.00147 0.00153
Cl32 -0.00186 0.00206 -0.00149
Cl33 0.00126 -0.00100 0.00094
Cl34 -0.00102 0.00146 -0.00062
Cl35 0.00019 -0.00110 -0.00265
Cl36 -0.00173 0.00047 0.00237
K1 -0.00015 0.00004 0.00029
K2 0.00199 0.00000 -0.00049
K3 0.00080 -0.00145 0.00033
K4 0.00145 -0.00069 -0.00116
V1 0.00100 0.00010 -0.00280
V2 0.00099 0.00032 0.00007
V3 0.03658 0.01135 0.01275
V4 -0.00310 0.00050 0.00196
V5 0.00172 -0.00135 -0.00052
V6 -0.00143 -0.00019 0.00206
V7 0.01257 -0.00817 0.00094
V8 -0.00233 0.00099 -0.00172
V9 0.00186 -0.00037 -0.00273
V10 0.00122 -0.00055 0.00109
V11 0.00112 -0.00283 0.00048
V12 -0.00399 0.00034 -0.00153
Rb1 -0.00058 0.00069 -0.00002
Rb2 0.00068 -0.00004 -0.00075
Rb3 0.00007 0.00052 -0.00030
Rb4 0.00136 -0.00055 -0.00109
Tl1 0.00344 -0.00230 -0.00079
Tl2 0.00320 -0.00011 0.00106
Tl3 -0.00127 0.00130 0.00167
Tl4 0.00197 -0.00249 -0.00028

Cl5 moved by -0.01500 -0.00004 0.00000
Cl1 -0.01070 0.00651 -0.00494
Cl2 -0.00728 -0.00021 0.00188
Cl3 -0.00010 0.00053 -0.00120
Cl4 -0.00104 0.00078 0.00010
Cl5 0.07103 0.00104 0.01743
Cl6 -0.00789 -0.00064 0.00052
Cl7 0.00173 -0.00093 0.00154
Cl8 -0.00207 0.00018 -0.00227
Cl9 -0.00080 0.00035 0.00148
Cl10 -0.00059 -0.00132 -0.00521
Cl11 0.00196 0.00139 -0.00202
Cl12 -0.00078 0.00213 0.00252
Cl13 0.00094 0.00049 0.00024
Cl14 -0.00015 0.00274 0.00155
Cl15 -0.00172 0.00132 -0.00004
Cl16 0.00018 -0.00013 0.00100
Cl17 0.00113 -0.00199 0.00096
Cl18 -0.00181 0.00020 0.00097
Cl19 0.00114 0.00084 0.00063
Cl20 -0.00237 0.00046 -0.00077
Cl21 -0.00011 0.00000 0.00108
Cl22 -0.00112 -0.00034 0.00048
Cl23 0.00101 -0.00233 -0.00278
Cl24 -0.00255 -0.00031 0.00155
Cl25 -0.00168 -0.00210 0.00025
Cl26 -0.00148 0.00000 0.00011
Cl27 -0.00235 -0.00011 -0.00057
Cl28 -0.00104 0.00014 0.00046
Cl29 0.00255 -0.00284 0.00016
Cl30 -0.00413 0.00606 0.00050
Cl31 0.00048 -0.00147 0.00121
Cl32 -0.00183 0.00180 -0.00182
Cl33 -0.00039 -0.00014 0.00151
Cl34 -0.00106 0.00091 -0.00092
Cl35 0.00035 -0.00130 -0.00236
Cl36 -0.00212 0.00070 0.00218
K1 0.00022 -0.00025 -0.00031
K2 0.00049 -0.00074 -0.00056
K3 0.00128 -0.00014 -0.00028
K4 -0.00146 -0.00046 0.00115
V1 0.00117 0.00005 -0.00235
V2 0.00057 0.00000 0.00079
V3 -0.03189 -0.01220 -0.00797
V4 0.00194 -0.00104 -0.00033
V5 0.00184 -0.00131 0.00001
V6 -0.00128 0.00008 0.00329
V7 -0.01099 0.00872 -0.00674
V8 -0.00196 -0.00122 -0.00112
V9 0.00217 -0.00061 -0.00182
V10 0.00115 -0.00037 0.00115
V11 0.00151 -0.00001 -0.00005
V12 0.00146 -0.00013 -0.00137
Rb1 -0.00089 0.00030 0.00133
Rb2 0.00052 -0.00003 -0.00083
Rb3 -0.00069 0.00069 -0.00029
Rb4 0.00134 -0.00039 -0.00111
Tl1 0.00519 -0.00171 -0.00155
Tl2 0.00307 0.00023 0.00139
Tl3 -0.00288 0.00031 0.00108
Tl4 0.00282 -0.00221 0.00113

Cl5 moved by 0.00596 0.01376 0.00000
Cl1 -0.00259 -0.00260 -0.00020
Cl2 0.00455 0.00028 -0.00223
Cl3 -0.00012 0.00039 -0.00089
Cl4 -0.00074 0.00042 0.00191
Cl5 -0.02992 -0.06895 -0.00217
Cl6 0.00289 0.00055 0.00169
Cl7 0.00172 -0.00088 0.00169
Cl8 -0.00210 0.00038 -0.00212
Cl9 0.00282 0.00020 0.00104
Cl10 -0.00055 0.00101 0.00325
Cl11 0.00097 0.00071 -0.00209
Cl12 -0.00023 0.00182 0.00270
Cl13 -0.00093 0.00286 -0.00032
Cl14 -0.00199 0.00305 0.00246
Cl15 -0.00161 0.00141 -0.00016
Cl16 0.00032 0.00005 0.00116
Cl17 0.00252 0.00441 0.00019
Cl18 -0.00174 0.00057 0.00065
Cl19 0.00106 0.00081 0.00068
Cl20 -0.00267 0.00029 -0.00028
Cl21 -0.00042 0.00056 0.00091
Cl22 -0.00138 0.00264 -0.00586
Cl23 -0.00018 0.00001 -0.00089
Cl24 -0.00230 -0.00028 0.00166
Cl25 0.00334 0.00135 0.00185
Cl26 -0.00108 0.00082 -0.00026
Cl27 -0.00247 -0.00003 -0.00011
Cl28 -0.00109 0.00011 0.00040
Cl29 0.00505 0.00449 -0.00043
Cl30 -0.00495 0.00634 0.00040
Cl31 0.00068 -0.00155 0.00155
Cl32 -0.00181 0.00206 -0.00167
Cl33 0.00089 -0.00137 0.00068
Cl34 -0.00084 0.00190 -0.00061
Cl35 0.00044 -0.00097 -0.00304
Cl36 -0.00188 0.00085 0.00254
K1 -0.00014 0.00019 0.00035
K2 0.00179 0.00204 -0.00185
K3 0.00072 -0.00196 0.00022
K4 0.00052 0.00082 -0.00035
V1 0.00102 0.00021 -0.00265
V2 0.00098 0.00036 0.00022
V3 0.02587 0.01737 0.00966
V4 -0.00058 0.00139 0.00099
V5 0.00183 -0.00156 -0.00013
V6 -0.00144 -0.00009 0.00209
V7 -0.00234 0.02799 -0.01001
V8 -0.00172 -0.00278 -0.00126
V9 0.00188 -0.00034 -0.00278
V10 0.00124 -0.00071 0.00151
V11 -0.00010 -0.00474 0.00002
V12 -0.00218 0.00068 -0.00097
Rb1 -0.00055 0.00114 0.00054
Rb2 0.00071 -0.00006 -0.00119
Rb3 0.00021 -0.00047 -0.00081
Rb4 0.00138 -0.00071 -0.00097
Tl1 0.00319 -0.00230 -0.00060
Tl2 0.00332 -0.00070 0.00175
Tl3 -0.00089 0.00314 0.00266
Tl4 0.00163 -0.00261 -0.00048

Cl5 moved by -0.00596 -0.01376 0.00000
Cl1 0.00000 0.00433 0.00000
Cl2 -0.00531 0.00136 0.00156
Cl3 -0.00010 0.00066 -0.00121
Cl4 -0.00101 0.00082 0.00012
Cl5 0.03087 0.06746 -0.00030
Cl6 -0.00469 0.00107 0.00069
Cl7 0.00173 -0.00094 0.00162
Cl8 -0.00218 0.00009 -0.00214
Cl9 -0.00039 0.00044 0.00119
Cl10 -0.00264 -0.00166 -0.00789
Cl11 0.00182 0.00172 -0.00185
Cl12 -0.00054 0.00244 0.00262
Cl13 0.00097 -0.00339 0.00102
Cl14 0.00372 -0.00326 -0.00087
Cl15 -0.00176 0.00127 0.00020
Cl16 0.00020 -0.00017 0.00105
Cl17 -0.00086 -0.00401 0.00014
Cl18 -0.00162 -0.00042 0.00091
Cl19 0.00119 0.00076 0.00078
Cl20 -0.00238 0.00056 -0.00074
Cl21 0.00035 -0.00084 0.00101
Cl22 -0.00270 -0.00060 0.00410
Cl23 0.00078 -0.00207 -0.00266
Cl24 -0.00245 -0.00053 0.00194
Cl25 -0.00226 -0.00123 0.00013
Cl26 -0.00126 -0.00062 0.00012
Cl27 -0.00232 -0.00020 -0.00057
Cl28 -0.00100 0.00009 0.00074
Cl29 -0.00004 -0.00562 -0.00059
Cl30 0.00058 -0.00165 0.00121
Cl31 0.00048 -0.00139 0.00119
Cl32 -0.00188 0.00181 -0.00165
Cl33 -0.00001 0.00023 0.00178
Cl34 -0.00125 0.00048 -0.00093
Cl35 0.00011 -0.00143 -0.00196
Cl36 -0.00197 0.00032 0.00201
K1 0.00021 -0.00040 -0.00037
K2 0.00068 -0.00267 0.00063
K3 0.00137 0.00037 -0.00016
K4 -0.00047 -0.00200 0.00023
V1 0.00115 -0.00006 -0.00250
V2 0.00058 -0.00005 0.00064
V3 -0.02147 -0.01857 -0.00510
V4 -0.00060 -0.00196 0.00062
V5 0.00173 -0.00111 -0.00037
V6 -0.00127 -0.00002 0.00326
V7 0.00459 -0.02936 0.00490
V8 -0.00258 0.00258 -0.00158
V9 0.00214 -0.00064 -0.00177
V10 0.00113 -0.00021 0.00073
V11 0.00271 0.00190 0.00040
V12 -0.00036 -0.00043 -0.00193
Rb1 -0.00092 -0.00014 0.00078
Rb2 0.00049 -0.00001 -0.00038
Rb3 -0.00083 0.00169 0.00021
Rb4 0.00132 -0.00023 -0.00123
Tl1 0.00545 -0.00173 -0.00174
Tl2 0.00294 0.00082 0.00070
Tl3 -0.00329 -0.00156 0.00001
Tl4 0.00316 -0.00208 0.00133

Cl5 moved by 0.00156 0.00347 0.01451
Cl1 0.00472 -0.00276 0.00090
Cl2 -0.00266 -0.00047 -0.00164
Cl3 -0.00007 0.00054 -0.00046
Cl4 -0.00060 0.00048 0.00237
Cl5 -0.02460 -0.01181 -0.04376
Cl6 0.00035 0.00094 0.00034
Cl7 0.00166 -0.00089 0.00200
Cl8 -0.00238 0.00025 -0.00156
Cl9 0.00379 0.00051 0.00079
Cl10 0.00215 0.00340 0.00428
Cl11 0.00128 0.00112 -0.00090
Cl12 -0.00035 0.00194 0.00313
Cl13 -0.00005 -0.00060 -0.00113
Cl14 -0.00109 0.00372 0.00039
Cl15 -0.00170 0.00128 0.00037
Cl16 0.00037 -0.00001 0.00148
Cl17 0.00052 0.00156 -0.00098
Cl18 -0.00187 0.00014 0.00015
Cl19 0.00114 0.00075 0.00113
Cl20 -0.00270 0.00050 0.00010
Cl21 0.00004 -0.00012 0.00075
Cl22 -0.00229 -0.00315 0.00270
Cl23 -0.00046 0.00052 -0.00029
Cl24 -0.00224 -0.00051 0.00216
Cl25 0.00219 0.00099 -0.00019
Cl26 -0.00102 0.00017 -0.00052
Cl27 -0.00237 -0.00009 0.00019
Cl28 -0.00099 -0.00004 0.00097
Cl29 0.00241 0.00084 -0.00146
Cl30 -0.00259 0.00291 -0.00022
Cl31 0.00063 -0.00146 0.00186
Cl32 -0.00191 0.00210 -0.00119
Cl33 0.00093 -0.00122 0.00086
Cl34 -0.00093 0.00133 -0.00090
Cl35 0.00018 -0.00127 -0.00222
Cl36 -0.00170 0.00071 0.00267
K1 0.00003 0.00009 -0.00038
K2 0.00146 -0.00199 0.00260
K3 0.00086 -0.00151 0.00043
K4 -0.00113 0.00031 0.00318
V1 0.00105 0.00017 -0.00333
V2 0.00075 0.00048 -0.00083
V3 0.01686 0.00711 0.01656
V4 -0.00077 0.00002 0.00306
V5 0.00170 -0.00132 -0.00088
V6 -0.00157 -0.00024 0.00139
V7 0.00344 -0.00068 0.00725
V8 -0.00220 -0.00099 -0.00028
V9 0.00172 -0.00043 -0.00336
V10 0.00119 -0.00047 0.00052
V11 0.00111 -0.00234 0.00091
V12 -0.00169 0.00085 0.00017
Rb1 -0.00102 0.00083 -0.00027
Rb2 0.00076 -0.00022 -0.00130
Rb3 0.00000 -0.00004 -0.00020
Rb4 0.00137 -0.00054 -0.00135
Tl1 0.00454 -0.00177 -0.00073
Tl2 0.00287 0.00037 0.00060
Tl3 -0.00068 0.00259 0.00473
Tl4 0.00158 -0.00259 -0.00061

Cl5 moved by -0.00156 -0.00347 -0.01451
Cl1 -0.00716 0.00443 -0.00107
Cl2 0.00185 0.00213 0.00101
Cl3 -0.00014 0.00051 -0.00165
Cl4 -0.00116 0.00077 -0.00036
Cl5 0.02730 0.00891 0.04232
Cl6 -0.00208 0.00068 0.00206
Cl7 0.00179 -0.00093 0.00130
Cl8 -0.00189 0.00022 -0.00270
Cl9 -0.00141 0.00012 0.00145
Cl10 -0.00523 -0.00393 -0.00878
Cl11 0.00150 0.00132 -0.00307
Cl12 -0.00042 0.00231 0.00219
Cl13 0.00006 0.00010 0.00182
Cl14 0.00283 -0.00398 0.00124
Cl15 -0.00166 0.00141 -0.00032
Cl16 0.00014 -0.00011 0.00074
Cl17 0.00118 -0.00108 0.00132
Cl18 -0.00149 0.00000 0.00142
Cl19 0.00110 0.00083 0.00032
Cl20 -0.00234 0.00035 -0.00112
Cl21 -0.00011 -0.00015 0.00118
Cl22 -0.00180 0.00510 -0.00444
Cl23 0.00108 -0.00260 -0.00328
Cl24 -0.00251 -0.00030 0.00143
Cl25 -0.00114 -0.00086 0.00214
Cl26 -0.00133 0.00003 0.00039
Cl27 -0.00243 -0.00014 -0.00087
Cl28 -0.00109 0.00023 0.00016
Cl29 0.00253 -0.00209 0.00046
Cl30 -0.00172 0.00175 0.00183
Cl31 0.00052 -0.00148 0.00087
Cl32 -0.00178 0.00176 -0.00213
Cl33 -0.00006 0.00009 0.00160
Cl34 -0.00114 0.00105 -0.00065
Cl35 0.00036 -0.00113 -0.00278
Cl36 -0.00215 0.00046 0.00187
K1 0.00004 -0.00031 0.00036
K2 0.00102 0.00138 -0.00378
K3 0.00123 -0.00006 -0.00039
K4 0.00102 -0.00143 -0.00312
V1 0.00112 -0.00002 -0.00181
V2 0.00081 -0.00017 0.00170
V3 -0.01358 -0.00881 -0.01256
V4 -0.00039 -0.00059 -0.00148
V5 0.00187 -0.00135 0.00038
V6 -0.00114 0.00013 0.00397
V7 -0.00184 0.00135 -0.01316
V8 -0.00209 0.00079 -0.00258
V9 0.00231 -0.00055 -0.00118
V10 0.00117 -0.00045 0.00172
V11 0.00152 -0.00049 -0.00048
V12 -0.00083 -0.00062 -0.00309
Rb1 -0.00045 0.00017 0.00159
Rb2 0.00044 0.00016 -0.00027
Rb3 -0.00062 0.00125 -0.00039
Rb4 0.00132 -0.00039 -0.00085
Tl1 0.00410 -0.00226 -0.00159
Tl2 0.00340 -0.00025 0.00186
Tl3 -0.00359 -0.00109 -0.00215
Tl4 0.00320 -0.00211 0.00147

Cl6 moved by 0.01500 0.00004 0.00000
Cl1 0.00560 0.00209 -0.00219
Cl2 0.00872 -0.00445 0.00451
Cl3 -0.00012 0.00049 -0.00094
Cl4 -0.00108 0.00068 0.00057
Cl5 0.00864 -0.00004 -0.00038
Cl6 -0.06775 -0.00097 -0.01556
Cl7 0.00171 -0.00088 0.00171
Cl8 -0.00210 0.00027 -0.00212
Cl9 -0.00011 0.00115 0.00387
Cl10 -0.00102 -0.00045 -0.00261
Cl11 0.00262 0.00160 -0.00233
Cl12 -0.00068 0.00214 0.00273
Cl13 0.00023 -0.00013 0.00019
Cl14 0.00299 0.00201 0.00160
Cl15 -0.00164 0.00134 0.00020
Cl16 0.00018 -0.00005 0.00126
Cl17 0.00229 -0.00244 0.00044
Cl18 -0.00188 0.00213 0.00003
Cl19 0.00109 0.00082 0.00077
Cl20 -0.00245 0.00042 -0.00055
Cl21 -0.00004 0.00014 0.00108
Cl22 -0.00144 0.00066 -0.00099
Cl23 0.00078 -0.00223 -0.00246
Cl24 -0.00283 -0.00044 0.00194
Cl25 0.00159 -0.00317 0.00013
Cl26 -0.00218 -0.00062 0.00009
Cl27 -0.00238 -0.00009 -0.00036
Cl28 -0.00101 0.00015 0.00060
Cl29 0.00260 -0.00082 -0.00066
Cl30 -0.00231 0.00517 0.00003
Cl31 0.00050 -0.00147 0.00149
Cl32 -0.00188 0.00185 -0.00167
Cl33 -0.00061 0.00041 0.00034
Cl34 -0.00078 0.00085 -0.00094
Cl35 0.00037 -0.00135 -0.00214
Cl36 -0.00207 0.00078 0.00238
K1 0.00011 0.00007 -0.00068
K2 0.00061 -0.00064 -0.00041
K3 0.00151 -0.00079 -0.00012
K4 0.00132 0.00037 0.00125
V1 0.00112 0.00006 -0.00275
V2 0.00073 0.00008 0.00055
V3 -0.00114 -0.00040 0.00263
V4 0.03037 0.00987 0.01026
V5 0.00180 -0.00134 -0.00031
V6 -0.00123 0.00004 0.00282
V7 -0.00171 0.00058 -0.00310
V8 -0.00223 -0.00150 -0.00119
V9 0.00213 -0.00055 -0.00226
V10 0.00111 -0.00048 0.00086
V11 0.00115 -0.00042 -0.00007
V12 0.01062 -0.00866 0.00286
Rb1 -0.00084 0.00052 0.00104
Rb2 0.00023 -0.00010 -0.00125
Rb3 -0.00040 0.00041 -0.00009
Rb4 0.00134 -0.00045 -0.00125
Tl1 0.00516 -0.00108 -0.00180
Tl2 0.00313 0.00009 0.00129
Tl3 -0.00084 0.00116 0.00107
Tl4 0.00245 -0.00234 0.00063

Cl6 moved by -0.01500 -0.00004 0.00000
Cl1 -0.00823 -0.00047 0.00210
Cl2 -0.00972 0.00624 -0.00533
Cl3 -0.00010 0.00056 -0.00115
Cl4 -0.00068 0.00057 0.00145
Cl5 -0.00514 -0.00233 -0.00088
Cl6 0.06792 0.00364 0.01900
Cl7 0.00174 -0.00093 0.00160
Cl8 -0.00217 0.00019 -0.00214
Cl9 0.00258 -0.00049 -0.00162
Cl10 -0.00216 -0.00019 -0.00205
Cl11 0.00017 0.00084 -0.00162
Cl12 -0.00008 0.00211 0.00259
Cl13 -0.00022 -0.00039 0.00049
Cl14 -0.00131 -0.00225 0.00000
Cl15 -0.00172 0.00135 -0.00015
Cl16 0.00033 -0.00006 0.00096
Cl17 -0.00059 0.00285 -0.00012
Cl18 -0.00145 -0.00199 0.00153
Cl19 0.00115 0.00076 0.00068
Cl20 -0.00260 0.00043 -0.00047
Cl21 -0.00003 -0.00042 0.00084
Cl22 -0.00265 0.00136 -0.00079
Cl23 -0.00018 0.00016 -0.00110
Cl24 -0.00191 -0.00038 0.00167
Cl25 -0.00052 0.00332 0.00184
Cl26 -0.00016 0.00079 -0.00022
Cl27 -0.00242 -0.00014 -0.00031
Cl28 -0.00108 0.00004 0.00053
Cl29 0.00235 -0.00040 -0.00034
Cl30 -0.00201 -0.00049 0.00156
Cl31 0.00065 -0.00146 0.00124
Cl32 -0.00181 0.00201 -0.00164
Cl33 0.00146 -0.00156 0.00215
Cl34 -0.00129 0.00153 -0.00060
Cl35 0.00017 -0.00104 -0.00286
Cl36 -0.00178 0.00039 0.00217
K1 -0.00004 -0.00028 0.00066
K2 0.00188 -0.00009 -0.00067
K3 0.00058 -0.00079 0.00017
K4 -0.00121 -0.00151 -0.00128
V1 0.00105 0.00008 -0.00240
V2 0.00083 0.00024 0.00031
V3 0.00363 -0.00174 0.00117
V4 -0.03356 -0.01162 -0.00958
V5 0.00177 -0.00132 -0.00020
V6 -0.00148 -0.00015 0.00253
V7 0.00337 0.00002 -0.00274
V8 -0.00207 0.00132 -0.00165
V9 0.00190 -0.00043 -0.00229
V10 0.00126 -0.00043 0.00138
V11 0.00148 -0.00239 0.00050
V12 -0.01307 0.00891 -0.00581
Rb1 -0.00064 0.00048 0.00027
Rb2 0.00097 0.00004 -0.00032
Rb3 -0.00022 0.00080 -0.00051
Rb4 0.00135 -0.00048 -0.00095
Tl1 0.00350 -0.00292 -0.00057
Tl2 0.00313 0.00004 0.00116
Tl3 -0.00324 0.00045 0.00165
Tl4 0.00233 -0.00236 0.00023

Cl6 moved by 0.00596 0.01376 0.00000
Cl1 0.00343 0.00048 -0.00173
Cl2 -0.00162 -0.00257 -0.00035
Cl3 -0.00013 0.00042 -0.00091
Cl4 -0.00090 0.00050 0.00100
Cl5 0.00568 -0.00158 -0.00035
Cl6 -0.02863 -0.06788 0.00222
Cl7 0.00178 -0.00092 0.00155
Cl8 -0.00212 0.00034 -0.00217
Cl9 0.00130 0.00118 0.00554
Cl10 -0.00135 -0.00047 -0.00204
Cl11 0.00130 0.00099 -0.00189
Cl12 -0.00041 0.00150 0.00285
Cl13 0.00005 0.00047 0.00041
Cl14 0.00348 0.00121 0.00158
Cl15 -0.00188 0.00138 -0.00091
Cl16 0.00018 0.00000 0.00115
Cl17 -0.00102 0.00322 0.00002
Cl18 0.00041 0.00438 0.00076
Cl19 0.00118 0.00088 0.00050
Cl20 -0.00251 0.00037 -0.00049
Cl21 0.00023 0.00055 0.00087
Cl22 -0.00221 0.00054 -0.00087
Cl23 0.00038 -0.00116 -0.00203
Cl24 -0.00132 -0.00006 0.00096
Cl25 -0.00310 0.00398 0.00317
Cl26 -0.00221 0.00342 -0.00082
Cl27 -0.00238 0.00001 -0.00038
Cl28 -0.00094 0.00019 0.00028
Cl29 0.00237 -0.00017 -0.00059
Cl30 -0.00018 0.00795 0.00064
Cl31 0.00055 -0.00158 0.00151
Cl32 -0.00190 0.00192 -0.00176
Cl33 0.00114 0.00000 -0.00356
Cl34 -0.00220 0.00283 -0.00044
Cl35 0.00012 -0.00111 -0.00276
Cl36 -0.00200 0.00090 0.00271
K1 0.00032 0.00050 0.00013
K2 0.00051 -0.00046 0.00003
K3 0.00155 -0.00156 -0.00028
K4 0.00138 0.00164 0.00131
V1 0.00105 0.00038 -0.00258
V2 0.00072 0.00022 0.00051
V3 0.00155 0.00038 0.00152
V4 0.02162 0.01663 0.00809
V5 0.00174 -0.00163 0.00039
V6 -0.00126 0.00005 0.00265
V7 -0.00013 0.00084 -0.00296
V8 -0.00336 -0.00359 -0.00146
V9 0.00195 -0.00044 -0.00247
V10 0.00136 -0.00074 0.00161
V11 0.00192 -0.00401 -0.00021
V12 -0.00478 0.03031 -0.00931
Rb1 -0.00086 0.00077 0.00093
Rb2 0.00026 -0.00023 -0.00116
Rb3 -0.00073 -0.00055 -0.00053
Rb4 0.00144 -0.00089 -0.00051
Tl1 0.00522 0.00027 -0.00208
Tl2 0.00314 -0.00025 0.00135
Tl3 -0.00169 0.00274 0.00158
Tl4 0.00253 -0.00251 -0.00018

Cl6 moved by -0.00596 -0.01376 0.00000
Cl1 -0.00592 0.00121 0.00160
Cl2 0.00096 0.00417 -0.00023
Cl3 -0.00009 0.00063 -0.00119
Cl4 -0.00085 0.00074 0.00104
Cl5 -0.00238 -0.00085 -0.00091
Cl6 0.02911 0.06845 0.00140
Cl7 0.00166 -0.00090 0.00176
Cl8 -0.00216 0.00013 -0.00208
Cl9 0.00114 -0.00053 -0.00333
Cl10 -0.00183 -0.00017 -0.00263
Cl11 0.00147 0.00145 -0.00206
Cl12 -0.00036 0.00276 0.00246
Cl13 -0.00005 -0.00098 0.00028
Cl14 -0.00182 -0.00140 0.00001
Cl15 -0.00149 0.00131 0.00097
Cl16 0.00034 -0.00012 0.00106
Cl17 0.00274 -0.00277 0.00030
Cl18 -0.00383 -0.00432 0.00079
Cl19 0.00106 0.00069 0.00095
Cl20 -0.00254 0.00049 -0.00053
Cl21 -0.00029 -0.00083 0.00105
Cl22 -0.00187 0.00148 -0.00092
Cl23 0.00021 -0.00088 -0.00152
Cl24 -0.00343 -0.00075 0.00265
Cl25 0.00411 -0.00384 -0.00118
Cl26 -0.00017 -0.00319 0.00067
Cl27 -0.00242 -0.00024 -0.00030
Cl28 -0.00114 0.00000 0.00086
Cl29 0.00258 -0.00106 -0.00044
Cl30 -0.00411 -0.00316 0.00095
Cl31 0.00061 -0.00136 0.00124
Cl32 -0.00180 0.00194 -0.00155
Cl33 -0.00027 -0.00116 0.00599
Cl34 0.00013 -0.00047 -0.00110
Cl35 0.00042 -0.00129 -0.00225
Cl36 -0.00185 0.00026 0.00184
K1 -0.00025 -0.00071 -0.00015
K2 0.00197 -0.00026 -0.00111
K3 0.00053 -0.00003 0.00034
K4 -0.00123 -0.00276 -0.00128
V1 0.00111 -0.00024 -0.00257
V2 0.00085 0.00010 0.00034
V3 0.00097 -0.00249 0.00230
V4 -0.02459 -0.01808 -0.00721
V5 0.00182 -0.00104 -0.00090
V6 -0.00145 -0.00017 0.00269
V7 0.00181 -0.00027 -0.00289
V8 -0.00093 0.00337 -0.00137
V9 0.00207 -0.00053 -0.00209
V10 0.00101 -0.00018 0.00063
V11 0.00071 0.00118 0.00063
V12 0.00165 -0.02813 0.00563
Rb1 -0.00061 0.00022 0.00038
Rb2 0.00094 0.00016 -0.00041
Rb3 0.00010 0.00176 -0.00007
Rb4 0.00126 -0.00004 -0.00168
Tl1 0.00342 -0.00437 -0.00015
Tl2 0.00312 0.00037 0.00109
Tl3 -0.00243 -0.00111 0.00119
Tl4 0.00225 -0.00219 0.00102

Cl6 moved by 0.00156 0.00347 0.01451
Cl1 -0.00331 -0.00039 -0.00136
Cl2 0.00533 -0.00261 0.00072
Cl3 0.00007 0.00058 -0.00048
Cl4 -0.00074 0.00056 0.00190
Cl5 0.00329 -0.00105 -0.00156
Cl6 -0.02487 -0.00849 -0.04137
Cl7 0.00157 -0.00089 0.00212
Cl8 -0.00231 0.00017 -0.00158
Cl9 0.00354 0.00312 0.00630
Cl10 -0.00119 -0.00035 -0.00251
Cl11 0.00050 0.00064 -0.00069
Cl12 -0.00048 0.00204 0.00397
Cl13 0.00021 -0.00015 -0.00009
Cl14 0.00236 0.00092 -0.00048
Cl15 -0.00149 0.00126 0.00102
Cl16 0.00037 0.00009 0.00166
Cl17 0.00068 0.00066 -0.00079
Cl18 -0.00189 0.00157 -0.00039
Cl19 0.00106 0.00070 0.00122
Cl20 -0.00269 0.00046 0.00000
Cl21 0.00001 0.00004 0.00070
Cl22 -0.00143 0.00068 -0.00107
Cl23 0.00006 0.00011 -0.00065
Cl24 -0.00342 -0.00069 0.00275
Cl25 -0.00212 0.00459 0.00072
Cl26 -0.00121 -0.00023 -0.00166
Cl27 -0.00235 -0.00024 0.00007
Cl28 -0.00104 -0.00008 0.00100
Cl29 0.00225 -0.00064 -0.00110
Cl30 -0.00230 0.00413 -0.00029
Cl31 0.00057 -0.00132 0.00198
Cl32 -0.00188 0.00211 -0.00122
Cl33 0.00037 -0.00394 0.00415
Cl34 0.00000 0.00004 -0.00081
Cl35 0.00043 -0.00134 -0.00213
Cl36 -0.00193 0.00080 0.00283
K1 -0.00015 0.00025 -0.00086
K2 0.00123 -0.00001 -0.00008
K3 0.00123 -0.00143 0.00030
K4 0.00204 0.00145 0.00361
V1 0.00073 0.00001 -0.00386
V2 0.00076 0.00041 -0.00068
V3 0.00130 -0.00076 0.00361
V4 0.01418 0.00735 0.01521
V5 0.00177 -0.00108 -0.00118
V6 -0.00153 -0.00018 0.00157
V7 0.00020 0.00102 -0.00129
V8 -0.00225 -0.00114 -0.00060
V9 0.00177 -0.00044 -0.00327
V10 0.00102 -0.00042 0.00027
V11 0.00114 -0.00230 0.00168
V12 0.00208 -0.00227 0.00970
Rb1 -0.00060 0.00046 0.00032
Rb2 0.00042 -0.00033 -0.00145
Rb3 -0.00017 0.00071 -0.00002
Rb4 0.00132 -0.00035 -0.00147
Tl1 0.00423 -0.00278 0.00111
Tl2 0.00304 0.00013 0.00069
Tl3 -0.00234 0.00130 0.00424
Tl4 0.00255 -0.00244 -0.00040

Cl6 moved by -0.00156 -0.00347 -0.01451
Cl1 0.00088 0.00208 0.00119
Cl2 -0.00614 0.00429 -0.00135
Cl3 -0.00029 0.00047 -0.00161
Cl4 -0.00102 0.00069 0.00014
Cl5 -0.00007 -0.00137 0.00028
Cl6 0.02364 0.01049 0.04392
Cl7 0.00188 -0.00093 0.00119
Cl8 -0.00196 0.00030 -0.00267
Cl9 -0.00121 -0.00258 -0.00422
Cl10 -0.00199 -0.00030 -0.00217
Cl11 0.00230 0.00181 -0.00326
Cl12 -0.00029 0.00221 0.00138
Cl13 -0.00020 -0.00036 0.00077
Cl14 -0.00066 -0.00112 0.00212
Cl15 -0.00187 0.00143 -0.00096
Cl16 0.00014 -0.00020 0.00056
Cl17 0.00099 -0.00017 0.00110
Cl18 -0.00146 -0.00142 0.00194
Cl19 0.00118 0.00087 0.00024
Cl20 -0.00236 0.00040 -0.00101
Cl21 -0.00008 -0.00031 0.00123
Cl22 -0.00265 0.00133 -0.00073
Cl23 0.00054 -0.00218 -0.00290
Cl24 -0.00134 -0.00013 0.00086
Cl25 0.00313 -0.00441 0.00124
Cl26 -0.00114 0.00040 0.00153
Cl27 -0.00245 0.00000 -0.00075
Cl28 -0.00104 0.00027 0.00014
Cl29 0.00270 -0.00058 0.00008
Cl30 -0.00203 0.00053 0.00187
Cl31 0.00057 -0.00162 0.00076
Cl32 -0.00181 0.00175 -0.00209
Cl33 0.00051 0.00288 -0.00174
Cl34 -0.00206 0.00232 -0.00074
Cl35 0.00011 -0.00105 -0.00287
Cl36 -0.00192 0.00037 0.00172
K1 0.00021 -0.00046 0.00083
K2 0.00126 -0.00071 -0.00100
K3 0.00085 -0.00016 -0.00025
K4 -0.00178 -0.00247 -0.00346
V1 0.00143 0.00014 -0.00130
V2 0.00080 -0.00010 0.00153
V3 0.00121 -0.00134 0.00023
V4 -0.01613 -0.00832 -0.01380
V5 0.00180 -0.00158 0.00066
V6 -0.00119 0.00007 0.00377
V7 0.00145 -0.00043 -0.00455
V8 -0.00204 0.00094 -0.00224
V9 0.00225 -0.00054 -0.00129
V10 0.00135 -0.00049 0.00196
V11 0.00149 -0.00053 -0.00124
V12 -0.00455 0.00243 -0.01253
Rb1 -0.00088 0.00054 0.00100
Rb2 0.00078 0.00027 -0.00013
Rb3 -0.00045 0.00050 -0.00057
Rb4 0.00137 -0.00058 -0.00074
Tl1 0.00441 -0.00130 -0.00338
Tl2 0.00322 0.00000 0.00176
Tl3 -0.00164 0.00027 -0.00163
Tl4 0.00224 -0.00226 0.00125

Cl7 moved by 0.01500 0.00004 0.00000
Cl1 -0.00131 0.00082 -0.00003
Cl2 -0.00039 0.00085 -0.00036
Cl3 0.00204 0.00266 -0.00176
Cl4 -0.00061 0.00073 0.00112
Cl5 0.00161 -0.00121 -0.00070
Cl6 -0.00089 0.00088 0.00101
Cl7 -0.07107 -0.00368 0.01948
Cl8 -0.00201 0.00010 -0.00198
Cl9 0.00107 0.00036 0.00117
Cl10 -0.00148 -0.00059 -0.00231
Cl11 0.00148 0.00104 -0.00194
Cl12 -0.00139 0.00291 0.00010
Cl13 0.00005 -0.00026 0.00030
Cl14 0.00085 -0.00014 0.00071
Cl15 0.00821 -0.00449 -0.00519
Cl16 0.00751 0.00125 0.00345
Cl17 0.00090 0.00024 0.00006
Cl18 -0.00180 0.00000 0.00067
Cl19 0.00103 0.00336 0.00148
Cl20 -0.00086 -0.00275 -0.00080
Cl21 -0.00041 -0.00015 0.00079
Cl22 -0.00163 0.00103 -0.00097
Cl23 0.00114 -0.00133 -0.00175
Cl24 -0.00325 0.00091 0.00338
Cl25 0.00051 0.00011 0.00083
Cl26 -0.00112 0.00008 -0.00038
Cl27 -0.00343 -0.00075 -0.00040
Cl28 -0.00019 -0.00279 0.00126
Cl29 0.00245 -0.00062 -0.00055
Cl30 -0.00218 0.00237 0.00071
Cl31 0.00038 0.00056 0.00196
Cl32 0.00473 0.00315 -0.00221
Cl33 0.00027 -0.00026 0.00095
Cl34 -0.00081 0.00110 -0.00096
Cl35 0.00088 -0.00132 -0.00231
Cl36 -0.00201 0.00087 0.00222
K1 -0.00010 -0.00044 -0.00013
K2 0.00129 -0.00037 -0.00059
K3 0.00092 -0.00073 -0.00026
K4 -0.00019 -0.00070 0.00032
V1 0.03594 0.01227 -0.01286
V2 0.00062 0.00117 0.00079
V3 0.00132 -0.00101 0.00197
V4 -0.00048 -0.00027 0.00083
V5 0.01374 -0.01071 -0.00445
V6 -0.00403 0.00025 0.00290
V7 0.00075 0.00033 -0.00281
V8 -0.00207 -0.00006 -0.00124
V9 0.00191 -0.00190 -0.00257
V10 -0.00109 0.00015 0.00042
V11 0.00118 -0.00142 0.00050
V12 -0.00132 0.00000 -0.00116
Rb1 0.00166 -0.00005 0.00321
Rb2 0.00120 0.00048 -0.00062
Rb3 -0.00024 0.00056 -0.00024
Rb4 0.00321 0.00103 -0.00329
Tl1 0.00449 -0.00167 -0.00037
Tl2 0.00217 -0.00026 0.00078
Tl3 -0.00213 0.00083 0.00145
Tl4 0.00296 -0.00251 0.00041

Cl7 moved by -0.01500 -0.00004 0.00000
Cl1 -0.00115 0.00086 -0.00012
Cl2 -0.00040 0.00082 -0.00028
Cl3 -0.00224 -0.00157 -0.00036
Cl4 -0.00115 0.00052 0.00091
Cl5 0.00162 -0.00121 -0.00057
Cl6 -0.00085 0.00073 0.00136
Cl7 0.07251 0.00073 -0.01507
Cl8 -0.00226 0.00036 -0.00228
Cl9 0.00137 0.00028 0.00106
Cl10 -0.00171 -0.00005 -0.00236
Cl11 0.00130 0.00140 -0.00201
Cl12 0.00060 0.00132 0.00525
Cl13 -0.00004 -0.00025 0.00039
Cl14 0.00085 -0.00007 0.00090
Cl15 -0.01133 0.00705 0.00507
Cl16 -0.00684 -0.00131 -0.00117
Cl17 0.00078 0.00024 0.00026
Cl18 -0.00156 0.00014 0.00088
Cl19 0.00121 -0.00180 -0.00002
Cl20 -0.00421 0.00366 -0.00021
Cl21 0.00034 -0.00013 0.00113
Cl22 -0.00246 0.00099 -0.00082
Cl23 -0.00054 -0.00072 -0.00179
Cl24 -0.00147 -0.00171 0.00026
Cl25 0.00053 0.00001 0.00114
Cl26 -0.00123 0.00011 0.00024
Cl27 -0.00138 0.00053 -0.00027
Cl28 -0.00192 0.00296 -0.00012
Cl29 0.00249 -0.00060 -0.00046
Cl30 -0.00213 0.00229 0.00089
Cl31 0.00074 -0.00351 0.00079
Cl32 -0.00866 0.00065 -0.00108
Cl33 0.00061 -0.00088 0.00150
Cl34 -0.00127 0.00127 -0.00059
Cl35 -0.00035 -0.00107 -0.00269
Cl36 -0.00184 0.00030 0.00233
K1 0.00017 0.00023 0.00012
K2 0.00120 -0.00036 -0.00049
K3 0.00116 -0.00085 0.00031
K4 0.00025 -0.00049 -0.00044
V1 -0.03167 -0.01089 0.00677
V2 0.00095 -0.00088 0.00006
V3 0.00120 -0.00110 0.00185
V4 -0.00071 -0.00029 0.00079
V5 -0.01027 0.00802 0.00389
V6 0.00132 -0.00038 0.00244
V7 0.00091 0.00026 -0.00302
V8 -0.00223 -0.00015 -0.00160
V9 0.00211 0.00092 -0.00199
V10 0.00349 -0.00105 0.00180
V11 0.00145 -0.00141 -0.00007
V12 -0.00121 0.00023 -0.00175
Rb1 -0.00322 0.00110 -0.00204
Rb2 -0.00001 -0.00057 -0.00099
Rb3 -0.00038 0.00065 -0.00036
Rb4 -0.00056 -0.00202 0.00119
Tl1 0.00416 -0.00235 -0.00196
Tl2 0.00409 0.00040 0.00167
Tl3 -0.00199 0.00080 0.00133
Tl4 0.00182 -0.00218 0.00044

Cl7 moved by 0.00596 0.01376 0.00000
Cl1 -0.00129 0.00072 -0.00003
Cl2 -0.00037 0.00092 -0.00036
Cl3 0.00267 0.00181 -0.00184
Cl4 -0.00079 0.00137 0.00110
Cl5 0.00164 -0.00119 -0.00064
Cl6 -0.00085 0.00081 0.00114
Cl7 -0.02976 -0.07080 0.00127
Cl8 -0.00224 0.00074 -0.00197
Cl9 0.00147 0.00049 0.00154
Cl10 -0.00165 -0.00023 -0.00245
Cl11 0.00096 0.00192 -0.00213
Cl12 0.00020 0.00321 -0.00220
Cl13 0.00009 -0.00026 0.00054
Cl14 0.00079 -0.00016 0.00109
Cl15 -0.00308 -0.00205 0.00017
Cl16 0.00537 -0.00048 0.00306
Cl17 0.00086 0.00020 0.00020
Cl18 -0.00174 -0.00007 0.00086
Cl19 0.00299 0.00554 0.00091
Cl20 -0.00473 0.00387 -0.00016
Cl21 -0.00018 -0.00054 0.00096
Cl22 -0.00207 0.00072 -0.00089
Cl23 0.00054 -0.00132 -0.00146
Cl24 -0.00182 0.00102 0.00712
Cl25 0.00052 0.00021 0.00076
Cl26 -0.00114 0.00006 -0.00031
Cl27 -0.00339 0.00316 0.00036
Cl28 -0.00433 0.00368 -0.00132
Cl29 0.00244 -0.00056 -0.00053
Cl30 -0.00215 0.00239 0.00077
Cl31 0.00291 0.00343 0.00120
Cl32 0.00189 0.00161 -0.00213
Cl33 0.00037 -0.00021 0.00078
Cl34 -0.00094 0.00140 -0.00070
Cl35 0.00054 -0.00143 -0.00263
Cl36 -0.00169 0.00130 0.00225
K1 -0.00025 -0.00105 0.00002
K2 0.00135 -0.00044 -0.00013
K3 0.00095 -0.00056 -0.00033
K4 -0.00029 -0.00075 0.00042
V1 0.02537 0.01814 -0.00987
V2 0.00130 -0.00252 0.00042
V3 0.00131 -0.00105 0.00206
V4 -0.00054 -0.00032 0.00054
V5 -0.00121 0.02686 0.00631
V6 -0.00236 0.00046 0.00242
V7 0.00087 0.00041 -0.00310
V8 -0.00206 0.00004 -0.00154
V9 0.00069 -0.00387 -0.00219
V10 0.00143 0.00112 0.00132
V11 0.00120 -0.00154 0.00025
V12 -0.00140 0.00002 -0.00107
Rb1 -0.00049 0.00170 0.00075
Rb2 0.00106 0.00385 0.00248
Rb3 -0.00017 0.00024 -0.00074
Rb4 0.00358 0.00251 -0.00400
Tl1 0.00468 -0.00102 -0.00120
Tl2 0.00190 -0.00030 0.00051
Tl3 -0.00209 0.00053 0.00131
Tl4 0.00314 -0.00373 0.00108

Cl7 moved by -0.00596 -0.01376 0.00000
Cl1 -0.00116 0.00096 -0.00011
Cl2 -0.00042 0.00074 -0.00029
Cl3 -0.00284 -0.00076 -0.00027
Cl4 -0.00096 -0.00013 0.00094
Cl5 0.00160 -0.00124 -0.00061
Cl6 -0.00089 0.00080 0.00124
Cl7 0.03093 0.07001 0.00312
Cl8 -0.00203 -0.00027 -0.00228
Cl9 0.00097 0.00015 0.00068
Cl10 -0.00154 -0.00041 -0.00221
Cl11 0.00182 0.00052 -0.00182
Cl12 -0.00097 0.00103 0.00750
Cl13 -0.00008 -0.00024 0.00015
Cl14 0.00091 -0.00005 0.00052
Cl15 -0.00042 0.00480 -0.00006
Cl16 -0.00483 0.00035 -0.00082
Cl17 0.00082 0.00028 0.00013
Cl18 -0.00162 0.00021 0.00070
Cl19 -0.00077 -0.00407 0.00054
Cl20 -0.00036 -0.00299 -0.00086
Cl21 0.00011 0.00026 0.00096
Cl22 -0.00201 0.00130 -0.00090
Cl23 0.00007 -0.00075 -0.00209
Cl24 -0.00293 -0.00182 -0.00355
Cl25 0.00053 -0.00008 0.00120
Cl26 -0.00120 0.00014 0.00017
Cl27 -0.00137 -0.00342 -0.00105
Cl28 0.00228 -0.00350 0.00248
Cl29 0.00250 -0.00066 -0.00050
Cl30 -0.00217 0.00228 0.00084
Cl31 -0.00170 -0.00628 0.00153
Cl32 -0.00564 0.00226 -0.00118
Cl33 0.00051 -0.00094 0.00167
Cl34 -0.00114 0.00097 -0.00084
Cl35 0.00000 -0.00096 -0.00237
Cl36 -0.00217 -0.00013 0.00229
K1 0.00032 0.00083 -0.00004
K2 0.00114 -0.00029 -0.00095
K3 0.00114 -0.00102 0.00039
K4 0.00035 -0.00044 -0.00054
V1 -0.02136 -0.01710 0.00399
V2 0.00026 0.00283 0.00042
V3 0.00121 -0.00106 0.00175
V4 -0.00065 -0.00024 0.00107
V5 0.00538 -0.03152 -0.00755
V6 -0.00037 -0.00056 0.00291
V7 0.00079 0.00018 -0.00274
V8 -0.00223 -0.00024 -0.00130
V9 0.00333 0.00289 -0.00236
V10 0.00094 -0.00204 0.00092
V11 0.00142 -0.00130 0.00017
V12 -0.00113 0.00021 -0.00184
Rb1 -0.00098 -0.00070 0.00057
Rb2 0.00012 -0.00379 -0.00387
Rb3 -0.00045 0.00097 0.00014
Rb4 -0.00099 -0.00352 0.00198
Tl1 0.00395 -0.00300 -0.00114
Tl2 0.00437 0.00041 0.00195
Tl3 -0.00204 0.00111 0.00147
Tl4 0.00165 -0.00096 -0.00022

Cl7 moved by 0.00156 0.00347 0.01451
Cl1 -0.00124 0.00082 0.00040
Cl2 -0.00045 0.00086 -0.00005
Cl3 -0.00033 0.00027 -0.00265
Cl4 -0.00101 0.00092 0.00070
Cl5 0.00173 -0.00122 -0.00030
Cl6 -0.00081 0.00067 0.00167
Cl7 0.01060 -0.02660 -0.04573
Cl8 -0.00192 0.00038 -0.00270
Cl9 0.00157 0.00053 0.00171
Cl10 -0.00163 -0.00050 -0.00200
Cl11 0.00102 0.00165 -0.00211
Cl12 -0.00288 -0.00023 0.00561
Cl13 0.00001 -0.00016 0.00083
Cl14 0.00076 0.00002 0.00144
Cl15 -0.00810 0.00315 0.00106
Cl16 0.00543 0.00110 0.00092
Cl17 0.00082 0.00024 0.00059
Cl18 -0.00147 0.00017 0.00132
Cl19 0.00213 0.00162 -0.00017
Cl20 -0.00338 0.00190 -0.00121
Cl21 0.00010 -0.00031 0.00225
Cl22 -0.00210 0.00108 -0.00044
Cl23 -0.00017 -0.00071 -0.00166
Cl24 -0.00187 0.00424 0.00792
Cl25 0.00049 0.00002 0.00126
Cl26 -0.00131 0.00007 0.00041
Cl27 -0.00283 0.00179 -0.00151
Cl28 -0.00022 -0.00255 -0.00059
Cl29 0.00252 -0.00065 -0.00020
Cl30 -0.00210 0.00221 0.00118
Cl31 0.00180 -0.00043 0.00037
Cl32 -0.00151 0.00152 -0.00261
Cl33 0.00049 -0.00079 0.00157
Cl34 -0.00117 0.00140 -0.00039
Cl35 -0.00006 -0.00134 -0.00273
Cl36 -0.00186 0.00078 0.00208
K1 -0.00007 -0.00032 0.00024
K2 0.00113 -0.00021 -0.00080
K3 0.00090 -0.00076 -0.00049
K4 0.00021 -0.00046 -0.00038
V1 -0.00232 0.00098 0.00810
V2 0.00103 -0.00025 0.00154
V3 0.00128 -0.00097 0.00135
V4 -0.00058 -0.00044 -0.00005
V5 -0.00262 0.01473 0.01381
V6 -0.00140 -0.00061 0.00402
V7 0.00093 0.00020 -0.00377
V8 -0.00187 -0.00026 -0.00259
V9 0.00153 -0.00125 -0.00153
V10 0.00115 0.00025 0.00286
V11 0.00142 -0.00151 -0.00045
V12 -0.00118 0.00026 -0.00203
Rb1 0.00213 -0.00035 0.00564
Rb2 0.00061 0.00489 0.00531
Rb3 -0.00019 0.00023 -0.00085
Rb4 -0.00081 -0.00213 0.00301
Tl1 0.00500 -0.00208 -0.00237
Tl2 0.00243 -0.00031 0.00137
Tl3 -0.00201 0.00062 0.00092
Tl4 0.00228 -0.00219 0.00093

Cl7 moved by -0.00156 -0.00347 -0.01451
Cl1 -0.00121 0.00086 -0.00054
Cl2 -0.00034 0.00081 -0.00060
Cl3 0.00010 0.00077 0.00056
Cl4 -0.00075 0.00032 0.00133
Cl5 0.00150 -0.00121 -0.00096
Cl6 -0.00093 0.00093 0.00071
Cl7 -0.00705 0.02531 0.04902
Cl8 -0.00235 0.00009 -0.00156
Cl9 0.00088 0.00011 0.00052
Cl10 -0.00156 -0.00014 -0.00267
Cl11 0.00175 0.00080 -0.00185
Cl12 0.00217 0.00454 -0.00034
Cl13 0.00000 -0.00035 -0.00014
Cl14 0.00094 -0.00023 0.00017
Cl15 0.00476 -0.00047 -0.00099
Cl16 -0.00485 -0.00120 0.00129
Cl17 0.00086 0.00024 -0.00027
Cl18 -0.00189 -0.00003 0.00024
Cl19 0.00011 -0.00004 0.00163
Cl20 -0.00167 -0.00106 0.00018
Cl21 -0.00016 0.00003 -0.00031
Cl22 -0.00199 0.00094 -0.00134
Cl23 0.00075 -0.00135 -0.00189
Cl24 -0.00288 -0.00522 -0.00449
Cl25 0.00055 0.00011 0.00071
Cl26 -0.00104 0.00012 -0.00054
Cl27 -0.00196 -0.00202 0.00086
Cl28 -0.00188 0.00276 0.00171
Cl29 0.00242 -0.00057 -0.00081
Cl30 -0.00221 0.00246 0.00043
Cl31 -0.00065 -0.00252 0.00235
Cl32 -0.00217 0.00234 -0.00071
Cl33 0.00039 -0.00035 0.00089
Cl34 -0.00091 0.00098 -0.00115
Cl35 0.00060 -0.00105 -0.00228
Cl36 -0.00199 0.00039 0.00247
K1 0.00014 0.00010 -0.00025
K2 0.00135 -0.00052 -0.00028
K3 0.00119 -0.00083 0.00054
K4 -0.00015 -0.00072 0.00026
V1 0.00437 -0.00086 -0.01317
V2 0.00054 0.00056 -0.00068
V3 0.00124 -0.00115 0.00246
V4 -0.00061 -0.00012 0.00166
V5 0.00639 -0.01816 -0.01446
V6 -0.00130 0.00050 0.00135
V7 0.00073 0.00038 -0.00208
V8 -0.00242 0.00005 -0.00026
V9 0.00250 0.00028 -0.00302
V10 0.00123 -0.00117 -0.00060
V11 0.00121 -0.00132 0.00087
V12 -0.00135 -0.00003 -0.00088
Rb1 -0.00382 0.00144 -0.00454
Rb2 0.00057 -0.00461 -0.00652
Rb3 -0.00043 0.00098 0.00025
Rb4 0.00340 0.00111 -0.00510
Tl1 0.00364 -0.00194 0.00002
Tl2 0.00384 0.00043 0.00107
Tl3 -0.00212 0.00101 0.00186
Tl4 0.00250 -0.00250 -0.00008

Cl8 moved by 0.01500 0.00004 0.00000
Cl1 -0.00118 0.00089 -0.00019
Cl2 -0.00045 0.00080 -0.00039
Cl3 0.00016 0.00064 -0.00086
Cl4 0.00134 0.00279 0.00036
Cl5 0.00156 -0.00114 -0.00090
Cl6 -0.00083 0.00081 0.00100
Cl7 0.00185 -0.00107 0.00190
Cl8 -0.07086 -0.00153 0.01474
Cl9 0.00146 0.00016 0.00106
Cl10 -0.00196 -0.00033 -0.00246
Cl11 0.00051 0.00230 -0.00500
Cl12 -0.00016 0.00186 0.00282
Cl13 0.00017 -0.00038 -0.00055
Cl14 0.00088 -0.00003 0.00054
Cl15 -0.00059 -0.00163 0.00095
Cl16 -0.00071 -0.00083 0.00103
Cl17 0.00075 0.00033 -0.00008
Cl18 -0.00169 0.00007 0.00066
Cl19 0.00859 0.00220 -0.00015
Cl20 -0.00277 0.00255 0.00031
Cl21 0.00011 -0.00029 0.00055
Cl22 -0.00266 0.00197 -0.00168
Cl23 0.00029 -0.00077 -0.00188
Cl24 -0.00051 -0.00040 0.00217
Cl25 0.00056 0.00001 0.00081
Cl26 -0.00114 0.00006 -0.00021
Cl27 0.00401 0.00089 0.00186
Cl28 0.00851 -0.00541 -0.00398
Cl29 0.00240 -0.00065 -0.00058
Cl30 -0.00213 0.00230 0.00069
Cl31 0.00229 -0.00474 0.00090
Cl32 -0.00217 0.00440 -0.00091
Cl33 0.00088 -0.00058 0.00104
Cl34 -0.00152 0.00104 -0.00082
Cl35 -0.00094 0.00000 -0.00132
Cl36 -0.00149 0.00017 0.00259
K1 0.00173 -0.00028 0.00144
K2 0.00139 -0.00014 0.00012
K3 0.00109 -0.00089 0.00018
K4 0.00005 -0.00067 -0.00004
V1 0.00088 0.00117 -0.00238
V2 0.03362 0.01094 -0.00922
V3 0.00132 -0.00104 0.00206
V4 -0.00060 -0.00026 0.00105
V5 -0.00082 -0.00067 -0.00144
V6 -0.00146 -0.00145 0.00236
V7 0.00074 0.00012 -0.00231
V8 -0.00242 -0.00006 -0.00088
V9 -0.00057 -0.00017 -0.00217
V10 0.01332 -0.00933 -0.00279
V11 0.00150 -0.00132 0.00048
V12 -0.00134 0.00021 -0.00120
Rb1 -0.00092 -0.00002 0.00036
Rb2 0.00097 -0.00008 -0.00078
Rb3 -0.00046 0.00073 -0.00057
Rb4 0.00058 -0.00072 -0.00136
Tl1 0.00440 -0.00203 -0.00120
Tl2 0.00375 0.00070 0.00132
Tl3 -0.00251 0.00065 0.00212
Tl4 0.00326 -0.00181 0.00089

Cl8 moved by -0.01500 -0.00004 0.00000
Cl1 -0.00128 0.00079 0.00004
Cl2 -0.00034 0.00087 -0.00026
Cl3 -0.00037 0.00041 -0.00124
Cl4 -0.00312 -0.00159 0.00168
Cl5 0.00168 -0.00128 -0.00037
Cl6 -0.00091 0.00080 0.00137
Cl7 0.00160 -0.00074 0.00141
Cl8 0.06865 0.00314 -0.02011
Cl9 0.00099 0.00048 0.00117
Cl10 -0.00122 -0.00032 -0.00220
Cl11 0.00231 0.00017 0.00101
Cl12 -0.00061 0.00239 0.00251
Cl13 -0.00016 -0.00014 0.00123
Cl14 0.00083 -0.00018 0.00107
Cl15 -0.00275 0.00434 -0.00090
Cl16 0.00122 0.00070 0.00118
Cl17 0.00092 0.00015 0.00040
Cl18 -0.00166 0.00007 0.00090
Cl19 -0.00607 -0.00057 0.00158
Cl20 -0.00226 -0.00169 -0.00133
Cl21 -0.00017 0.00002 0.00137
Cl22 -0.00143 0.00007 -0.00012
Cl23 0.00030 -0.00128 -0.00166
Cl24 -0.00423 -0.00041 0.00143
Cl25 0.00049 0.00012 0.00117
Cl26 -0.00121 0.00014 0.00007
Cl27 -0.00894 -0.00117 -0.00259
Cl28 -0.01082 0.00573 0.00527
Cl29 0.00255 -0.00058 -0.00043
Cl30 -0.00218 0.00236 0.00091
Cl31 -0.00112 0.00174 0.00183
Cl32 -0.00153 -0.00052 -0.00239
Cl33 -0.00001 -0.00057 0.00142
Cl34 -0.00056 0.00133 -0.00073
Cl35 0.00146 -0.00241 -0.00372
Cl36 -0.00236 0.00100 0.00196
K1 -0.00158 0.00002 -0.00135
K2 0.00109 -0.00058 -0.00119
K3 0.00099 -0.00069 -0.00012
K4 0.00001 -0.00052 -0.00008
V1 0.00129 -0.00101 -0.00277
V2 -0.03423 -0.01189 0.01101
V3 0.00121 -0.00107 0.00176
V4 -0.00059 -0.00030 0.00057
V5 0.00435 -0.00202 0.00094
V6 -0.00125 0.00135 0.00299
V7 0.00093 0.00047 -0.00352
V8 -0.00188 -0.00014 -0.00196
V9 0.00460 -0.00079 -0.00238
V10 -0.01088 0.00846 0.00507
V11 0.00114 -0.00151 -0.00005
V12 -0.00118 0.00002 -0.00170
Rb1 -0.00056 0.00101 0.00095
Rb2 0.00024 0.00002 -0.00079
Rb3 -0.00017 0.00048 -0.00002
Rb4 0.00212 -0.00022 -0.00084
Tl1 0.00424 -0.00199 -0.00114
Tl2 0.00255 -0.00056 0.00111
Tl3 -0.00163 0.00098 0.00066
Tl4 0.00154 -0.00287 -0.00001

Cl8 moved by 0.00596 0.01376 0.00000
Cl1 -0.00118 0.00102 -0.00012
Cl2 -0.00046 0.00073 -0.00025
Cl3 -0.00007 0.00123 -0.00101
Cl4 0.00185 0.00189 0.00029
Cl5 0.00164 -0.00106 -0.00075
Cl6 -0.00082 0.00090 0.00103
Cl7 0.00165 -0.00042 0.00177
Cl8 -0.03063 -0.06753 -0.00189
Cl9 0.00136 0.00049 0.00102
Cl10 -0.00067 -0.00002 -0.00150
Cl11 0.00257 0.00248 -0.00747
Cl12 -0.00146 0.00373 0.00253
Cl13 0.00012 -0.00039 -0.00051
Cl14 0.00086 0.00010 0.00057
Cl15 -0.00470 0.00468 -0.00204
Cl16 -0.00080 0.00321 0.00170
Cl17 0.00080 0.00035 -0.00003
Cl18 -0.00169 0.00013 0.00072
Cl19 0.00523 0.00050 0.00006
Cl20 -0.00043 0.00479 -0.00040
Cl21 -0.00013 -0.00005 0.00104
Cl22 -0.00248 0.00189 -0.00170
Cl23 0.00052 -0.00031 -0.00176
Cl24 -0.00083 -0.00040 0.00174
Cl25 0.00032 -0.00001 0.00188
Cl26 -0.00111 0.00000 0.00010
Cl27 0.00199 -0.00060 0.00145
Cl28 -0.00217 -0.00335 0.00059
Cl29 0.00248 -0.00080 -0.00027
Cl30 -0.00216 0.00218 0.00087
Cl31 -0.00163 0.00198 0.00193
Cl32 -0.00010 0.00671 -0.00180
Cl33 0.00055 -0.00082 0.00130
Cl34 -0.00138 0.00044 -0.00079
Cl35 0.00048 0.00010 0.00256
Cl36 -0.00193 -0.00035 0.00249
K1 0.00039 0.00135 0.00002
K2 0.00151 0.00036 -0.00060
K3 0.00113 -0.00134 -0.00043
K4 0.00006 -0.00082 -0.00013
V1 0.00162 -0.00252 -0.00225
V2 0.02388 0.01751 -0.00689
V3 0.00127 -0.00117 0.00142
V4 -0.00059 -0.00034 0.00102
V5 0.00182 0.00014 -0.00030
V6 -0.00261 -0.00339 0.00275
V7 0.00069 0.00002 -0.00232
V8 -0.00233 -0.00016 -0.00128
V9 0.00113 0.00013 -0.00253
V10 -0.00266 0.02944 0.00902
V11 0.00149 -0.00104 0.00009
V12 -0.00111 0.00023 -0.00178
Rb1 -0.00117 -0.00084 0.00070
Rb2 0.00111 -0.00102 -0.00038
Rb3 -0.00051 0.00099 -0.00059
Rb4 0.00053 -0.00070 -0.00159
Tl1 0.00447 -0.00223 -0.00059
Tl2 0.00380 0.00219 0.00079
Tl3 -0.00277 0.00049 0.00213
Tl4 0.00327 -0.00069 0.00038

Cl8 moved by -0.00596 -0.01376 0.00000
Cl1 -0.00127 0.00065 -0.00003
Cl2 -0.00033 0.00093 -0.00040
Cl3 -0.00015 -0.00017 -0.00110
Cl4 -0.00364 -0.00064 0.00175
Cl5 0.00160 -0.00137 -0.00051
Cl6 -0.00092 0.00071 0.00135
Cl7 0.00180 -0.00140 0.00155
Cl8 0.02870 0.06702 -0.00360
Cl9 0.00108 0.00015 0.00120
Cl10 -0.00252 -0.00062 -0.00317
Cl11 0.00022 -0.00003 0.00354
Cl12 0.00070 0.00052 0.00280
Cl13 -0.00011 -0.00011 0.00119
Cl14 0.00084 -0.00030 0.00103
Cl15 0.00130 -0.00198 0.00207
Cl16 0.00129 -0.00330 0.00053
Cl17 0.00088 0.00013 0.00035
Cl18 -0.00166 0.00000 0.00083
Cl19 -0.00292 0.00105 0.00140
Cl20 -0.00468 -0.00402 -0.00062
Cl21 0.00007 -0.00023 0.00088
Cl22 -0.00161 0.00013 -0.00009
Cl23 0.00008 -0.00175 -0.00178
Cl24 -0.00391 -0.00042 0.00187
Cl25 0.00072 0.00014 0.00008
Cl26 -0.00123 0.00019 -0.00024
Cl27 -0.00681 0.00038 -0.00215
Cl28 0.00022 0.00348 0.00049
Cl29 0.00246 -0.00042 -0.00075
Cl30 -0.00215 0.00249 0.00073
Cl31 0.00283 -0.00495 0.00081
Cl32 -0.00357 -0.00274 -0.00151
Cl33 0.00033 -0.00033 0.00115
Cl34 -0.00071 0.00194 -0.00076
Cl35 0.00005 -0.00251 -0.00754
Cl36 -0.00192 0.00152 0.00206
K1 -0.00031 -0.00157 -0.00004
K2 0.00097 -0.00109 -0.00047
K3 0.00096 -0.00025 0.00048
K4 0.00000 -0.00037 0.00001
V1 0.00055 0.00267 -0.00289
V2 -0.02419 -0.01811 0.00847
V3 0.00125 -0.00094 0.00240
V4 -0.00060 -0.00022 0.00060
V5 0.00174 -0.00279 -0.00022
V6 -0.00009 0.00327 0.00258
V7 0.00097 0.00057 -0.00351
V8 -0.00196 -0.00005 -0.00156
V9 0.00291 -0.00112 -0.00202
V10 0.00442 -0.02840 -0.00607
V11 0.00114 -0.00179 0.00034
V12 -0.00142 0.00001 -0.00112
Rb1 -0.00031 0.00184 0.00061
Rb2 0.00009 0.00096 -0.00119
Rb3 -0.00012 0.00022 -0.00001
Rb4 0.00216 -0.00023 -0.00061
Tl1 0.00417 -0.00179 -0.00174
Tl2 0.00251 -0.00203 0.00157
Tl3 -0.00136 0.00114 0.00065
Tl4 0.00151 -0.00407 0.00038

Cl8 moved by 0.00156 0.00347 0.01451
Cl1 -0.00130 0.00089 0.00031
Cl2 -0.00040 0.00083 0.00031
Cl3 -0.00025 0.00077 -0.00154
Cl4 -0.00112 0.00034 -0.00058
Cl5 0.00176 -0.00122 -0.00010
Cl6 -0.00085 0.00077 0.00170
Cl7 0.00185 -0.00069 0.00108
Cl8 0.00702 -0.02346 -0.04389
Cl9 0.00110 0.00018 0.00150
Cl10 -0.00037 0.00001 -0.00112
Cl11 -0.00206 -0.00200 0.00224
Cl12 -0.00173 0.00382 0.00240
Cl13 -0.00016 -0.00019 0.00120
Cl14 0.00080 -0.00016 0.00122
Cl15 -0.00110 -0.00098 -0.00129
Cl16 -0.00025 0.00191 -0.00017
Cl17 0.00093 0.00007 0.00071
Cl18 -0.00159 0.00005 0.00119
Cl19 0.00186 0.00056 -0.00046
Cl20 -0.00133 0.00109 -0.00156
Cl21 -0.00028 0.00006 0.00148
Cl22 -0.00164 0.00036 -0.00015
Cl23 0.00036 -0.00078 -0.00193
Cl24 -0.00401 -0.00058 0.00140
Cl25 0.00027 0.00015 0.00230
Cl26 -0.00114 0.00017 0.00050
Cl27 0.00185 0.00090 -0.00067
Cl28 -0.00737 0.00176 0.00133
Cl29 0.00265 -0.00066 0.00011
Cl30 -0.00212 0.00232 0.00120
Cl31 -0.00021 -0.00037 0.00060
Cl32 -0.00061 0.00300 -0.00282
Cl33 0.00047 -0.00054 0.00186
Cl34 -0.00116 0.00101 -0.00041
Cl35 0.00030 0.00369 0.00379
Cl36 -0.00225 0.00055 0.00186
K1 0.00153 -0.00030 0.00345
K2 0.00174 -0.00035 -0.00155
K3 0.00121 -0.00128 -0.00068
K4 0.00005 -0.00063 -0.00038
V1 0.00154 -0.00036 -0.00092
V2 -0.00105 0.00182 0.01045
V3 0.00129 -0.00126 0.00068
V4 -0.00053 -0.00017 0.00004
V5 0.00198 -0.00104 0.00193
V6 -0.00180 -0.00085 0.00344
V7 0.00091 0.00039 -0.00377
V8 -0.00200 -0.00020 -0.00229
V9 0.00197 -0.00077 -0.00080
V10 -0.00313 0.01494 0.01517
V11 0.00132 -0.00136 -0.00091
V12 -0.00110 -0.00006 -0.00258
Rb1 -0.00095 0.00021 0.00114
Rb2 0.00055 0.00016 -0.00050
Rb3 -0.00039 0.00067 -0.00075
Rb4 0.00085 -0.00083 -0.00110
Tl1 0.00433 -0.00204 -0.00164
Tl2 0.00225 -0.00109 0.00431
Tl3 -0.00151 0.00099 0.00065
Tl4 0.00303 -0.00021 0.00305

Cl8 moved by -0.00156 -0.00347 -0.01451
Cl1 -0.00116 0.00079 -0.00046
Cl2 -0.00039 0.00083 -0.00097
Cl3 0.00004 0.00028 -0.00055
Cl4 -0.00062 0.00092 0.00260
Cl5 0.00147 -0.00120 -0.00117
Cl6 -0.00089 0.00083 0.00067
Cl7 0.00160 -0.00113 0.00223
Cl8 -0.01127 0.02325 0.03941
Cl9 0.00134 0.00046 0.00072
Cl10 -0.00285 -0.00066 -0.00356
Cl11 0.00478 0.00438 -0.00613
Cl12 0.00101 0.00038 0.00293
Cl13 0.00017 -0.00032 -0.00052
Cl14 0.00090 -0.00004 0.00039
Cl15 -0.00225 0.00364 0.00135
Cl16 0.00076 -0.00203 0.00236
Cl17 0.00075 0.00041 -0.00039
Cl18 -0.00177 0.00009 0.00037
Cl19 0.00037 0.00100 0.00192
Cl20 -0.00373 -0.00022 0.00057
Cl21 0.00022 -0.00033 0.00043
Cl22 -0.00246 0.00166 -0.00165
Cl23 0.00023 -0.00127 -0.00162
Cl24 -0.00072 -0.00024 0.00221
Cl25 0.00078 -0.00003 -0.00035
Cl26 -0.00121 0.00003 -0.00065
Cl27 -0.00671 -0.00115 0.00001
Cl28 0.00528 -0.00157 -0.00023
Cl29 0.00229 -0.00057 -0.00113
Cl30 -0.00219 0.00235 0.00040
Cl31 0.00135 -0.00256 0.00216
Cl32 -0.00309 0.00085 -0.00049
Cl33 0.00041 -0.00060 0.00058
Cl34 -0.00091 0.00137 -0.00114
Cl35 0.00023 -0.00593 -0.00864
Cl36 -0.00159 0.00062 0.00270
K1 -0.00128 0.00000 -0.00327
K2 0.00075 -0.00038 0.00048
K3 0.00088 -0.00031 0.00074
K4 0.00001 -0.00056 0.00026
V1 0.00062 0.00052 -0.00425
V2 0.00271 -0.00149 -0.00966
V3 0.00124 -0.00085 0.00315
V4 -0.00066 -0.00039 0.00159
V5 0.00157 -0.00162 -0.00247
V6 -0.00091 0.00074 0.00190
V7 0.00075 0.00019 -0.00207
V8 -0.00230 0.00000 -0.00054
V9 0.00204 -0.00020 -0.00378
V10 0.00529 -0.01505 -0.01276
V11 0.00131 -0.00148 0.00134
V12 -0.00143 0.00029 -0.00031
Rb1 -0.00052 0.00080 0.00016
Rb2 0.00065 -0.00023 -0.00106
Rb3 -0.00024 0.00054 0.00015
Rb4 0.00184 -0.00010 -0.00109
Tl1 0.00431 -0.00198 -0.00070
Tl2 0.00408 0.00128 -0.00194
Tl3 -0.00262 0.00064 0.00215
Tl4 0.00175 -0.00467 -0.00238

Cl9 moved by 0.01500 0.00004 0.00000
Cl1 -0.00101 0.00017 -0.00246
Cl2 0.00074 -0.00269 -0.00299
Cl3 -0.00022 0.00050 -0.00122
Cl4 0.00022 0.00121 -0.00071
Cl5 0.00365 -0.00033 0.00166
Cl6 -0.00222 0.00147 0.00363
Cl7 0.00158 -0.00057 0.00194
Cl8 -0.00190 0.00028 -0.00230
Cl9 -0.04511 0.00051 0.01619
Cl10 -0.00135 -0.00033 -0.00236
Cl11 0.00519 0.00174 -0.00455
Cl12 -0.00047 0.00211 0.00261
Cl13 0.00027 -0.00011 0.00010
Cl14 0.00657 0.00112 -0.00342
Cl15 -0.00177 0.00135 -0.00010
Cl16 0.00010 -0.00062 0.00037
Cl17 0.00138 -0.00019 0.00074
Cl18 -0.00262 0.00116 0.00041
Cl19 0.00099 0.00084 0.00074
Cl20 -0.00206 0.00018 -0.00052
Cl21 -0.00007 0.00162 0.00089
Cl22 -0.00192 0.00090 -0.00099
Cl23 0.00133 -0.00168 -0.00262
Cl24 -0.00243 -0.00034 0.00171
Cl25 0.00043 -0.00005 0.00086
Cl26 -0.00102 0.00022 0.00000
Cl27 -0.00242 0.00001 -0.00054
Cl28 -0.00107 0.00025 0.00048
Cl29 0.00259 -0.00093 -0.00044
Cl30 -0.00221 0.00271 0.00078
Cl31 0.00020 -0.00150 0.00169
Cl32 -0.00177 0.00179 -0.00183
Cl33 -0.00029 0.00188 0.00142
Cl34 -0.00104 0.00115 -0.00074
Cl35 0.00054 -0.00155 -0.00260
Cl36 -0.00200 0.00061 0.00218
K1 0.00128 -0.00138 0.00066
K2 0.00076 -0.00148 -0.00061
K3 0.00356 -0.00395 0.00056
K4 0.00010 -0.00066 -0.00020
V1 0.00151 -0.00012 -0.00245
V2 0.00054 -0.00009 0.00097
V3 -0.00018 -0.00084 0.00275
V4 0.01646 -0.00380 -0.01614
V5 0.00195 -0.00161 -0.00010
V6 -0.00164 0.00029 0.00356
V7 -0.00077 0.00114 -0.00223
V8 -0.00234 -0.00150 -0.00079
V9 0.00262 -0.00054 -0.00178
V10 0.00111 -0.00030 0.00121
V11 0.00102 -0.00101 0.00012
V12 0.00003 0.00011 -0.00186
Rb1 -0.00085 0.00053 0.00087
Rb2 0.00829 0.00372 0.00406
Rb3 -0.00027 0.00049 -0.00015
Rb4 0.00110 -0.00073 -0.00107
Tl1 0.00466 -0.00196 -0.00116
Tl2 0.00307 0.00005 0.00139
Tl3 0.00489 0.00302 0.00395
Tl4 0.00232 -0.00227 0.00047

Cl9 moved by -0.01500 -0.00004 0.00000
Cl1 -0.00142 0.00150 0.00232
Cl2 -0.00152 0.00436 0.00236
Cl3 0.00000 0.00055 -0.00088
Cl4 -0.00196 0.00005 0.00270
Cl5 -0.00038 -0.00207 -0.00287
Cl6 0.00046 0.00013 -0.00126
Cl7 0.00187 -0.00125 0.00136
Cl8 -0.00237 0.00019 -0.00196
Cl9 0.04740 0.00008 -0.01442
Cl10 -0.00183 -0.00031 -0.00231
Cl11 -0.00236 0.00072 0.00054
Cl12 -0.00029 0.00214 0.00271
Cl13 -0.00026 -0.00041 0.00059
Cl14 -0.00498 -0.00135 0.00516
Cl15 -0.00159 0.00134 0.00015
Cl16 0.00041 0.00051 0.00185
Cl17 0.00030 0.00066 -0.00041
Cl18 -0.00072 -0.00098 0.00109
Cl19 0.00125 0.00073 0.00072
Cl20 -0.00299 0.00067 -0.00051
Cl21 0.00001 -0.00189 0.00103
Cl22 -0.00217 0.00112 -0.00080
Cl23 -0.00073 -0.00039 -0.00094
Cl24 -0.00232 -0.00048 0.00189
Cl25 0.00062 0.00018 0.00111
Cl26 -0.00132 -0.00002 -0.00014
Cl27 -0.00237 -0.00024 -0.00014
Cl28 -0.00101 -0.00005 0.00066
Cl29 0.00235 -0.00029 -0.00058
Cl30 -0.00210 0.00196 0.00082
Cl31 0.00095 -0.00144 0.00105
Cl32 -0.00192 0.00207 -0.00149
Cl33 0.00114 -0.00301 0.00103
Cl34 -0.00104 0.00123 -0.00081
Cl35 0.00000 -0.00084 -0.00240
Cl36 -0.00185 0.00056 0.00237
K1 -0.00122 0.00122 -0.00072
K2 0.00172 0.00072 -0.00047
K3 -0.00143 0.00222 -0.00049
K4 -0.00004 -0.00053 0.00008
V1 0.00065 0.00027 -0.00271
V2 0.00103 0.00040 -0.00009
V3 0.00268 -0.00128 0.00108
V4 -0.01773 0.00336 0.01840
V5 0.00161 -0.00106 -0.00041
V6 -0.00106 -0.00039 0.00180
V7 0.00242 -0.00055 -0.00363
V8 -0.00198 0.00129 -0.00205
V9 0.00142 -0.00043 -0.00277
V10 0.00126 -0.00063 0.00103
V11 0.00161 -0.00182 0.00031
V12 -0.00255 0.00014 -0.00104
Rb1 -0.00063 0.00047 0.00045
Rb2 -0.00750 -0.00399 -0.00597
Rb3 -0.00035 0.00072 -0.00044
Rb4 0.00159 -0.00020 -0.00113
Tl1 0.00399 -0.00206 -0.00117
Tl2 0.00320 0.00007 0.00106
Tl3 -0.00840 -0.00122 -0.00104
Tl4 0.00246 -0.00243 0.00038

Cl9 moved by 0.00596 0.01376 0.00000
Cl1 -0.00162 -0.00065 -0.00017
Cl2 -0.00246 0.00277 0.00275
Cl3 -0.00016 0.00036 -0.00100
Cl4 -0.00007 0.00068 -0.00009
Cl5 0.00239 -0.00097 0.00049
Cl6 -0.00065 0.00160 0.00468
Cl7 0.00171 -0.00062 0.00193
Cl8 -0.00219 0.00048 -0.00237
Cl9 -0.01695 -0.03316 -0.00077
Cl10 -0.00159 -0.00026 -0.00209
Cl11 0.00263 0.00141 -0.00345
Cl12 -0.00033 0.00200 0.00280
Cl13 0.00028 -0.00019 0.00010
Cl14 0.00411 -0.00035 -0.00196
Cl15 -0.00168 0.00149 0.00011
Cl16 -0.00020 0.00075 0.00241
Cl17 0.00079 -0.00029 0.00028
Cl18 -0.00086 0.00141 -0.00350
Cl19 0.00126 0.00095 0.00050
Cl20 -0.00229 0.00006 -0.00039
Cl21 0.00166 0.00351 0.00057
Cl22 -0.00211 0.00088 -0.00092
Cl23 0.00049 -0.00170 -0.00216
Cl24 -0.00238 -0.00038 0.00176
Cl25 0.00047 0.00035 0.00120
Cl26 -0.00100 0.00063 -0.00011
Cl27 -0.00241 -0.00003 -0.00047
Cl28 -0.00100 0.00038 0.00051
Cl29 0.00233 0.00000 -0.00066
Cl30 -0.00192 0.00307 0.00079
Cl31 0.00042 -0.00185 0.00142
Cl32 -0.00195 0.00200 -0.00161
Cl33 0.00249 0.00407 0.00169
Cl34 -0.00104 0.00118 -0.00079
Cl35 -0.00008 -0.00054 -0.00236
Cl36 -0.00194 0.00062 0.00223
K1 -0.00112 0.00440 -0.00226
K2 0.00104 -0.00156 -0.00050
K3 -0.00020 0.00344 -0.00088
K4 -0.00001 -0.00068 -0.00034
V1 0.00099 0.00032 -0.00313
V2 0.00079 0.00002 0.00098
V3 0.00126 -0.00123 0.00101
V4 0.00261 0.00803 0.00097
V5 0.00172 -0.00173 -0.00018
V6 -0.00107 0.00056 0.00253
V7 0.00040 0.00127 -0.00242
V8 -0.00340 -0.00116 -0.00027
V9 0.00223 -0.00034 -0.00191
V10 0.00131 -0.00121 0.00110
V11 0.00125 -0.00165 0.00032
V12 -0.00128 -0.00136 -0.00266
Rb1 -0.00078 0.00054 0.00057
Rb2 0.00660 0.00359 0.00314
Rb3 -0.00026 0.00037 -0.00007
Rb4 0.00107 -0.00128 -0.00108
Tl1 0.00456 -0.00159 -0.00112
Tl2 0.00312 -0.00001 0.00136
Tl3 0.00267 0.00390 0.00318
Tl4 0.00235 -0.00230 0.00035

Cl9 moved by -0.00596 -0.01376 0.00000
Cl1 -0.00083 0.00233 0.00001
Cl2 0.00163 -0.00110 -0.00337
Cl3 -0.00005 0.00069 -0.00111
Cl4 -0.00167 0.00057 0.00211
Cl5 0.00085 -0.00145 -0.00174
Cl6 -0.00109 0.00001 -0.00225
Cl7 0.00174 -0.00119 0.00138
Cl8 -0.00208 -0.00002 -0.00189
Cl9 0.01923 0.03385 0.00339
Cl10 -0.00160 -0.00038 -0.00258
Cl11 0.00016 0.00103 -0.00051
Cl12 -0.00043 0.00225 0.00252
Cl13 -0.00028 -0.00031 0.00059
Cl14 -0.00244 0.00017 0.00360
Cl15 -0.00169 0.00120 -0.00007
Cl16 0.00071 -0.00088 -0.00021
Cl17 0.00089 0.00076 0.00004
Cl18 -0.00249 -0.00127 0.00511
Cl19 0.00098 0.00062 0.00096
Cl20 -0.00276 0.00079 -0.00063
Cl21 -0.00178 -0.00389 0.00136
Cl22 -0.00198 0.00114 -0.00087
Cl23 0.00011 -0.00035 -0.00139
Cl24 -0.00237 -0.00044 0.00184
Cl25 0.00057 -0.00022 0.00077
Cl26 -0.00134 -0.00043 -0.00003
Cl27 -0.00238 -0.00020 -0.00020
Cl28 -0.00108 -0.00019 0.00063
Cl29 0.00262 -0.00122 -0.00036
Cl30 -0.00240 0.00160 0.00082
Cl31 0.00073 -0.00108 0.00132
Cl32 -0.00175 0.00186 -0.00170
Cl33 -0.00154 -0.00505 0.00077
Cl34 -0.00104 0.00119 -0.00076
Cl35 0.00062 -0.00186 -0.00264
Cl36 -0.00191 0.00055 0.00232
K1 0.00110 -0.00448 0.00211
K2 0.00144 0.00084 -0.00058
K3 0.00242 -0.00520 0.00096
K4 0.00007 -0.00051 0.00022
V1 0.00117 -0.00018 -0.00202
V2 0.00078 0.00029 -0.00013
V3 0.00125 -0.00088 0.00280
V4 -0.00366 -0.00865 0.00037
V5 0.00185 -0.00094 -0.00032
V6 -0.00164 -0.00067 0.00282
V7 0.00125 -0.00069 -0.00343
V8 -0.00089 0.00094 -0.00259
V9 0.00180 -0.00063 -0.00264
V10 0.00106 0.00029 0.00114
V11 0.00138 -0.00119 0.00010
V12 -0.00124 0.00160 -0.00026
Rb1 -0.00069 0.00046 0.00074
Rb2 -0.00564 -0.00371 -0.00489
Rb3 -0.00037 0.00084 -0.00052
Rb4 0.00163 0.00034 -0.00112
Tl1 0.00409 -0.00243 -0.00121
Tl2 0.00314 0.00014 0.00109
Tl3 -0.00657 -0.00226 -0.00036
Tl4 0.00243 -0.00239 0.00050

Cl9 moved by 0.00156 0.00347 0.01451
Cl1 -0.00375 0.00149 0.00277
Cl2 -0.00195 0.00443 0.00044
Cl3 -0.00020 0.00056 -0.00045
Cl4 -0.00295 -0.00033 0.00271
Cl5 0.00145 -0.00108 -0.00066
Cl6 0.00185 0.00458 0.00627
Cl7 0.00177 -0.00041 0.00222
Cl8 -0.00221 0.00023 -0.00178
Cl9 0.01231 -0.01701 -0.07636
Cl10 -0.00163 -0.00006 -0.00147
Cl11 0.00293 0.00116 -0.00348
Cl12 -0.00028 0.00233 0.00385
Cl13 -0.00019 -0.00049 0.00059
Cl14 -0.00108 -0.00156 -0.00006
Cl15 -0.00160 0.00158 0.00077
Cl16 -0.00051 0.00225 0.00355
Cl17 0.00070 0.00019 0.00000
Cl18 -0.00271 -0.00416 0.00435
Cl19 0.00103 0.00046 0.00116
Cl20 -0.00262 0.00028 0.00006
Cl21 0.00063 0.00100 -0.00069
Cl22 -0.00209 0.00089 -0.00015
Cl23 0.00041 -0.00129 -0.00273
Cl24 -0.00247 -0.00054 0.00270
Cl25 0.00048 0.00047 0.00137
Cl26 -0.00122 0.00025 -0.00048
Cl27 -0.00249 -0.00033 0.00016
Cl28 -0.00095 0.00009 0.00058
Cl29 0.00243 -0.00033 -0.00060
Cl30 -0.00207 0.00252 0.00060
Cl31 0.00049 -0.00147 0.00304
Cl32 -0.00215 0.00226 -0.00130
Cl33 0.00077 0.00019 -0.00022
Cl34 -0.00079 0.00093 -0.00013
Cl35 0.00031 -0.00118 -0.00316
Cl36 -0.00187 0.00046 0.00309
K1 0.00027 -0.00062 0.00204
K2 0.00132 -0.00076 0.00029
K3 0.00150 -0.00156 0.00209
K4 -0.00013 -0.00089 -0.00101
V1 0.00078 -0.00034 -0.00442
V2 0.00159 0.00080 0.00048
V3 0.00187 -0.00221 0.00103
V4 -0.01934 0.00956 0.05430
V5 0.00175 -0.00142 -0.00100
V6 -0.00027 -0.00051 0.00185
V7 0.00183 0.00081 -0.00328
V8 -0.00156 0.00110 0.00013
V9 0.00222 0.00007 -0.00371
V10 0.00144 -0.00158 0.00098
V11 0.00135 -0.00140 0.00004
V12 -0.00175 -0.00179 -0.00056
Rb1 -0.00073 0.00041 -0.00042
Rb2 0.00631 0.00299 0.00428
Rb3 -0.00028 0.00085 -0.00108
Rb4 0.00128 -0.00081 -0.00063
Tl1 0.00396 -0.00172 -0.00290
Tl2 0.00302 0.00025 0.00020
Tl3 0.00178 0.00262 0.00568
Tl4 0.00204 -0.00222 -0.00090

Cl9 moved by -0.00156 -0.00347 -0.01451
Cl1 0.00126 0.00019 -0.00288
Cl2 0.00115 -0.00276 -0.00111
Cl3 -0.00002 0.00050 -0.00166
Cl4 0.00125 0.00159 -0.00070
Cl5 0.00177 -0.00136 -0.00061
Cl6 -0.00356 -0.00288 -0.00374
Cl7 0.00168 -0.00141 0.00110
Cl8 -0.00207 0.00024 -0.00248
Cl9 -0.00792 0.01713 0.07541
Cl10 -0.00156 -0.00057 -0.00320
Cl11 -0.00015 0.00127 -0.00046
Cl12 -0.00049 0.00192 0.00147
Cl13 0.00020 -0.00001 0.00009
Cl14 0.00281 0.00135 0.00161
Cl15 -0.00178 0.00111 -0.00073
Cl16 0.00105 -0.00245 -0.00141
Cl17 0.00098 0.00029 0.00031
Cl18 -0.00066 0.00426 -0.00276
Cl19 0.00122 0.00111 0.00031
Cl20 -0.00243 0.00057 -0.00110
Cl21 -0.00068 -0.00128 0.00263
Cl22 -0.00199 0.00113 -0.00164
Cl23 0.00018 -0.00077 -0.00080
Cl24 -0.00228 -0.00027 0.00090
Cl25 0.00056 -0.00034 0.00058
Cl26 -0.00112 -0.00005 0.00034
Cl27 -0.00230 0.00010 -0.00085
Cl28 -0.00113 0.00010 0.00058
Cl29 0.00252 -0.00089 -0.00044
Cl30 -0.00225 0.00215 0.00101
Cl31 0.00067 -0.00146 -0.00031
Cl32 -0.00154 0.00160 -0.00203
Cl33 0.00010 -0.00136 0.00267
Cl34 -0.00129 0.00144 -0.00142
Cl35 0.00024 -0.00121 -0.00184
Cl36 -0.00199 0.00071 0.00146
K1 -0.00022 0.00046 -0.00209
K2 0.00117 0.00004 -0.00137
K3 0.00057 0.00000 -0.00206
K4 0.00019 -0.00030 0.00090
V1 0.00139 0.00049 -0.00071
V2 -0.00004 -0.00049 0.00037
V3 0.00066 0.00009 0.00280
V4 0.01646 -0.00956 -0.04933
V5 0.00181 -0.00124 0.00049
V6 -0.00245 0.00040 0.00349
V7 -0.00016 -0.00021 -0.00253
V8 -0.00273 -0.00132 -0.00296
V9 0.00180 -0.00105 -0.00083
V10 0.00093 0.00068 0.00125
V11 0.00127 -0.00144 0.00039
V12 -0.00077 0.00203 -0.00232
Rb1 -0.00074 0.00058 0.00173
Rb2 -0.00542 -0.00318 -0.00602
Rb3 -0.00034 0.00036 0.00049
Rb4 0.00141 -0.00012 -0.00158
Tl1 0.00468 -0.00229 0.00057
Tl2 0.00325 -0.00013 0.00225
Tl3 -0.00583 -0.00099 -0.00294
Tl4 0.00274 -0.00248 0.00175

Cl10 moved by 0.01500 0.00004 0.00000
Cl1 -0.00053 -0.00203 -0.00210
Cl2 -0.00056 0.00026 -0.00246
Cl3 0.00114 0.00111 -0.00296
Cl4 -0.00089 0.00058 0.00089
Cl5 0.00061 0.00038 0.00292
Cl6 -0.00031 0.00082 0.00153
Cl7 0.00183 -0.00102 0.00163
Cl8 -0.00251 0.00141 -0.00108
Cl9 0.00146 0.00022 0.00108
Cl10 -0.04423 0.00705 0.01623
Cl11 0.00122 0.00120 -0.00193
Cl12 0.00056 0.00180 0.00240
Cl13 0.00019 -0.00014 0.00037
Cl14 0.00069 -0.00019 0.00079
Cl15 -0.00171 0.00139 -0.00007
Cl16 0.00034 0.00006 0.00096
Cl17 0.00087 0.00052 0.00017
Cl18 -0.00160 -0.00044 0.00107
Cl19 0.00130 0.00074 0.00058
Cl20 -0.00303 0.00025 -0.00048
Cl21 -0.00004 -0.00018 0.00109
Cl22 -0.00194 0.00339 -0.00078
Cl23 0.00019 -0.00095 -0.00181
Cl24 -0.00194 -0.00085 0.00141
Cl25 0.00548 0.00130 -0.00318
Cl26 -0.00093 0.00027 -0.00022
Cl27 -0.00238 -0.00080 -0.00128
Cl28 -0.00121 0.00008 0.00046
Cl29 0.00145 0.00013 -0.00063
Cl30 -0.00118 0.00213 0.00150
Cl31 0.00173 -0.00207 0.00214
Cl32 -0.00194 0.00209 -0.00163
Cl33 0.00066 -0.00064 0.00114
Cl34 -0.00121 0.00295 -0.00101
Cl35 0.00021 -0.00107 -0.00245
Cl36 0.00151 0.00030 0.00110
K1 -0.00010 -0.00012 0.00003
K2 0.00146 -0.00030 -0.00074
K3 0.00107 -0.00086 0.00002
K4 0.00607 0.00112 0.00119
V1 0.00020 0.00013 -0.00251
V2 0.00151 0.00015 0.00060
V3 0.02058 -0.00559 -0.01960
V4 -0.00119 0.00025 0.00133
V5 0.00169 -0.00093 -0.00004
V6 -0.00082 -0.00018 0.00327
V7 0.00194 -0.00016 -0.00326
V8 -0.00245 0.00032 -0.00165
V9 0.00094 -0.00006 -0.00151
V10 0.00140 -0.00101 0.00122
V11 0.00137 -0.00268 0.00077
V12 -0.00256 0.00027 -0.00049
Rb1 0.00113 -0.00349 0.00328
Rb2 0.00065 0.00007 -0.00088
Rb3 0.00255 -0.00401 0.00069
Rb4 0.00129 -0.00050 -0.00107
Tl1 0.00392 -0.00213 -0.00115
Tl2 0.00269 -0.00073 0.00157
Tl3 -0.00226 0.00073 0.00115
Tl4 0.00566 -0.00034 0.00239

Cl10 moved by -0.01500 -0.00004 0.00000
Cl1 -0.00193 0.00370 0.00194
Cl2 -0.00025 0.00140 0.00181
Cl3 -0.00137 -0.00007 0.00089
Cl4 -0.00086 0.00067 0.00115
Cl5 0.00265 -0.00280 -0.00417
Cl6 -0.00144 0.00078 0.00084
Cl7 0.00161 -0.00080 0.00168
Cl8 -0.00177 -0.00093 -0.00316
Cl9 0.00098 0.00042 0.00115
Cl10 0.04131 -0.00762 -0.02029
Cl11 0.00156 0.00124 -0.00201
Cl12 -0.00133 0.00244 0.00293
Cl13 -0.00019 -0.00036 0.00032
Cl14 0.00101 -0.00001 0.00082
Cl15 -0.00165 0.00130 0.00012
Cl16 0.00018 -0.00017 0.00126
Cl17 0.00081 -0.00005 0.00015
Cl18 -0.00176 0.00058 0.00048
Cl19 0.00094 0.00083 0.00088
Cl20 -0.00202 0.00060 -0.00054
Cl21 -0.00003 -0.00009 0.00083
Cl22 -0.00214 -0.00138 -0.00102
Cl23 0.00041 -0.00111 -0.00173
Cl24 -0.00281 0.00004 0.00219
Cl25 -0.00431 -0.00115 0.00502
Cl26 -0.00142 -0.00007 0.00008
Cl27 -0.00241 0.00057 0.00060
Cl28 -0.00087 0.00012 0.00067
Cl29 0.00349 -0.00139 -0.00035
Cl30 -0.00313 0.00255 0.00010
Cl31 -0.00058 -0.00088 0.00061
Cl32 -0.00175 0.00178 -0.00169
Cl33 0.00022 -0.00051 0.00131
Cl34 -0.00087 -0.00057 -0.00055
Cl35 0.00033 -0.00132 -0.00255
Cl36 -0.00536 0.00088 0.00345
K1 0.00017 -0.00010 -0.00005
K2 0.00103 -0.00042 -0.00034
K3 0.00101 -0.00072 0.00002
K4 -0.00663 -0.00249 -0.00142
V1 0.00197 0.00003 -0.00264
V2 0.00006 0.00017 0.00025
V3 -0.01798 0.00335 0.02277
V4 0.00001 -0.00081 0.00028
V5 0.00188 -0.00174 -0.00047
V6 -0.00189 0.00007 0.00207
V7 -0.00028 0.00073 -0.00257
V8 -0.00185 -0.00054 -0.00119
V9 0.00307 -0.00092 -0.00306
V10 0.00097 0.00009 0.00101
V11 0.00128 -0.00015 -0.00034
V12 0.00005 -0.00003 -0.00240
Rb1 -0.00263 0.00445 -0.00194
Rb2 0.00055 -0.00013 -0.00070
Rb3 -0.00321 0.00538 -0.00130
Rb4 0.00140 -0.00044 -0.00113
Tl1 0.00472 -0.00189 -0.00118
Tl2 0.00358 0.00084 0.00089
Tl3 -0.00187 0.00091 0.00163
Tl4 -0.00063 -0.00423 -0.00134

Cl10 moved by 0.00596 0.01376 0.00000
Cl1 -0.00321 0.00290 0.00276
Cl2 -0.00105 -0.00055 -0.00021
Cl3 0.00073 0.00057 -0.00225
Cl4 -0.00084 0.00045 0.00116
Cl5 0.00212 0.00036 0.00389
Cl6 -0.00077 0.00071 0.00134
Cl7 0.00152 -0.00075 0.00146
Cl8 -0.00229 0.00100 -0.00147
Cl9 0.00130 0.00034 0.00133
Cl10 -0.01162 -0.03698 0.00014
Cl11 0.00136 0.00114 -0.00172
Cl12 -0.00015 0.00163 0.00231
Cl13 0.00007 0.00029 0.00023
Cl14 0.00075 0.00023 0.00104
Cl15 -0.00165 0.00154 -0.00004
Cl16 0.00031 0.00000 0.00102
Cl17 0.00109 0.00088 0.00018
Cl18 -0.00178 0.00065 0.00067
Cl19 0.00111 0.00090 0.00079
Cl20 -0.00284 -0.00006 -0.00049
Cl21 -0.00007 -0.00009 0.00096
Cl22 -0.00039 0.00512 -0.00082
Cl23 0.00023 -0.00091 -0.00172
Cl24 -0.00248 0.00032 0.00190
Cl25 0.00319 -0.00021 -0.00169
Cl26 -0.00095 0.00016 -0.00025
Cl27 -0.00265 0.00046 0.00057
Cl28 -0.00108 0.00021 0.00066
Cl29 0.00313 0.00026 -0.00418
Cl30 -0.00207 0.00203 0.00075
Cl31 0.00135 -0.00208 0.00211
Cl32 -0.00164 0.00224 -0.00183
Cl33 0.00047 -0.00071 0.00120
Cl34 0.00076 0.00497 -0.00082
Cl35 0.00029 -0.00115 -0.00250
Cl36 -0.00034 0.00060 0.00197
K1 -0.00002 -0.00010 -0.00024
K2 0.00135 0.00000 -0.00065
K3 0.00106 -0.00106 0.00017
K4 0.00429 0.00173 0.00097
V1 0.00072 0.00021 -0.00235
V2 0.00088 0.00045 -0.00008
V3 0.00508 0.00698 0.00156
V4 -0.00017 -0.00040 -0.00013
V5 0.00186 -0.00189 -0.00025
V6 -0.00116 0.00006 0.00306
V7 0.00077 -0.00152 -0.00395
V8 -0.00214 -0.00038 -0.00130
V9 0.00168 0.00014 -0.00254
V10 0.00114 -0.00100 0.00115
V11 0.00037 -0.00235 0.00122
V12 -0.00141 0.00079 -0.00078
Rb1 -0.00259 0.00700 -0.00340
Rb2 0.00066 0.00002 -0.00093
Rb3 -0.00426 0.00867 -0.00186
Rb4 0.00134 -0.00054 -0.00106
Tl1 0.00392 -0.00306 -0.00104
Tl2 0.00275 -0.00132 0.00132
Tl3 -0.00230 0.00065 0.00092
Tl4 0.00429 0.00043 0.00179

Cl10 moved by -0.00596 -0.01376 0.00000
Cl1 0.00080 -0.00123 -0.00295
Cl2 0.00025 0.00223 -0.00042
Cl3 -0.00096 0.00048 0.00017
Cl4 -0.00091 0.00079 0.00088
Cl5 0.00112 -0.00278 -0.00522
Cl6 -0.00098 0.00090 0.00103
Cl7 0.00193 -0.00106 0.00186
Cl8 -0.00198 -0.00053 -0.00279
Cl9 0.00114 0.00030 0.00090
Cl10 0.00869 0.03624 -0.00519
Cl11 0.00143 0.00130 -0.00223
Cl12 -0.00062 0.00262 0.00301
Cl13 -0.00006 -0.00079 0.00045
Cl14 0.00095 -0.00043 0.00057
Cl15 -0.00172 0.00115 0.00008
Cl16 0.00020 -0.00011 0.00120
Cl17 0.00059 -0.00040 0.00014
Cl18 -0.00158 -0.00051 0.00088
Cl19 0.00114 0.00066 0.00067
Cl20 -0.00221 0.00091 -0.00053
Cl21 0.00001 -0.00019 0.00097
Cl22 -0.00375 -0.00322 -0.00097
Cl23 0.00036 -0.00115 -0.00182
Cl24 -0.00227 -0.00113 0.00170
Cl25 -0.00211 0.00032 0.00363
Cl26 -0.00139 0.00003 0.00011
Cl27 -0.00215 -0.00069 -0.00123
Cl28 -0.00100 -0.00001 0.00048
Cl29 0.00181 -0.00149 0.00311
Cl30 -0.00225 0.00263 0.00086
Cl31 -0.00019 -0.00087 0.00064
Cl32 -0.00206 0.00162 -0.00148
Cl33 0.00040 -0.00043 0.00125
Cl34 -0.00278 -0.00247 -0.00073
Cl35 0.00025 -0.00125 -0.00250
Cl36 -0.00350 0.00056 0.00257
K1 0.00009 -0.00012 0.00022
K2 0.00113 -0.00073 -0.00044
K3 0.00103 -0.00053 -0.00013
K4 -0.00447 -0.00294 -0.00112
V1 0.00145 -0.00006 -0.00280
V2 0.00068 -0.00014 0.00094
V3 -0.00269 -0.00904 0.00256
V4 -0.00101 -0.00017 0.00175
V5 0.00171 -0.00077 -0.00026
V6 -0.00155 -0.00018 0.00228
V7 0.00089 0.00210 -0.00187
V8 -0.00215 0.00017 -0.00154
V9 0.00235 -0.00111 -0.00202
V10 0.00123 0.00008 0.00108
V11 0.00226 -0.00047 -0.00077
V12 -0.00110 -0.00055 -0.00212
Rb1 0.00124 -0.00618 0.00490
Rb2 0.00055 -0.00009 -0.00065
Rb3 0.00344 -0.00723 0.00122
Rb4 0.00135 -0.00040 -0.00114
Tl1 0.00473 -0.00097 -0.00129
Tl2 0.00351 0.00145 0.00112
Tl3 -0.00183 0.00098 0.00186
Tl4 0.00061 -0.00509 -0.00084

Cl10 moved by 0.00156 0.00347 0.01451
Cl1 -0.00272 0.00453 0.00055
Cl2 -0.00309 0.00159 0.00266
Cl3 -0.00160 -0.00041 0.00068
Cl4 -0.00079 0.00061 0.00194
Cl5 0.00448 0.00382 0.00556
Cl6 -0.00111 0.00121 0.00099
Cl7 0.00170 -0.00101 0.00198
Cl8 -0.00231 0.00137 -0.00094
Cl9 0.00121 0.00060 0.00197
Cl10 0.01242 -0.01399 -0.07597
Cl11 0.00147 0.00120 -0.00063
Cl12 0.00014 0.00135 0.00164
Cl13 -0.00004 -0.00007 -0.00030
Cl14 0.00084 0.00036 0.00111
Cl15 -0.00163 0.00131 -0.00012
Cl16 0.00024 -0.00028 0.00169
Cl17 0.00104 0.00028 -0.00012
Cl18 -0.00184 0.00030 0.00052
Cl19 0.00089 0.00114 0.00108
Cl20 -0.00268 0.00043 0.00035
Cl21 -0.00001 -0.00022 0.00162
Cl22 -0.00164 0.00202 -0.00257
Cl23 0.00025 -0.00086 -0.00061
Cl24 -0.00197 -0.00050 0.00097
Cl25 -0.00169 -0.00145 -0.00013
Cl26 -0.00134 -0.00019 0.00011
Cl27 -0.00290 0.00190 0.00178
Cl28 -0.00103 0.00029 0.00119
Cl29 0.00127 -0.00505 0.00291
Cl30 -0.00205 0.00189 0.00083
Cl31 0.00112 -0.00197 0.00264
Cl32 -0.00201 0.00174 -0.00123
Cl33 0.00021 -0.00060 0.00202
Cl34 -0.00079 0.00253 -0.00273
Cl35 0.00038 -0.00128 -0.00136
Cl36 0.00049 0.00119 0.00120
K1 0.00000 -0.00019 -0.00138
K2 0.00089 -0.00012 -0.00197
K3 0.00107 -0.00052 -0.00087
K4 0.00269 0.00061 0.00283
V1 0.00158 0.00099 -0.00267
V2 0.00066 0.00001 -0.00145
V3 -0.01601 0.00919 0.05240
V4 0.00021 -0.00155 -0.00005
V5 0.00194 -0.00227 -0.00036
V6 -0.00134 0.00038 0.00107
V7 0.00028 -0.00210 -0.00190
V8 -0.00209 0.00012 -0.00152
V9 0.00237 -0.00089 -0.00358
V10 0.00121 -0.00076 0.00027
V11 0.00208 0.00005 0.00196
V12 -0.00029 0.00047 -0.00187
Rb1 0.00047 -0.00336 0.00447
Rb2 0.00053 0.00003 -0.00187
Rb3 -0.00032 0.00031 0.00158
Rb4 0.00133 -0.00038 -0.00198
Tl1 0.00427 -0.00228 0.00029
Tl2 0.00317 -0.00104 0.00208
Tl3 -0.00227 0.00026 -0.00025
Tl4 0.00264 -0.00070 0.00354

Cl10 moved by -0.00156 -0.00347 -0.01451
Cl1 0.00027 -0.00287 -0.00066
Cl2 0.00234 0.00005 -0.00334
Cl3 0.00135 0.00145 -0.00277
Cl4 -0.00096 0.00064 0.00010
Cl5 -0.00128 -0.00634 -0.00698
Cl6 -0.00063 0.00040 0.00140
Cl7 0.00175 -0.00081 0.00134
Cl8 -0.00197 -0.00089 -0.00331
Cl9 0.00122 0.00004 0.00026
Cl10 -0.01751 0.01412 0.07463
Cl11 0.00132 0.00123 -0.00332
Cl12 -0.00091 0.00290 0.00367
Cl13 0.00004 -0.00043 0.00099
Cl14 0.00087 -0.00056 0.00050
Cl15 -0.00175 0.00138 0.00016
Cl16 0.00028 0.00016 0.00052
Cl17 0.00064 0.00020 0.00045
Cl18 -0.00151 -0.00017 0.00104
Cl19 0.00135 0.00043 0.00038
Cl20 -0.00237 0.00042 -0.00137
Cl21 -0.00005 -0.00006 0.00031
Cl22 -0.00243 0.00003 0.00079
Cl23 0.00035 -0.00120 -0.00294
Cl24 -0.00278 -0.00031 0.00262
Cl25 0.00269 0.00159 0.00214
Cl26 -0.00100 0.00039 -0.00025
Cl27 -0.00192 -0.00206 -0.00240
Cl28 -0.00105 -0.00010 -0.00004
Cl29 0.00369 0.00386 -0.00397
Cl30 -0.00226 0.00278 0.00079
Cl31 0.00005 -0.00098 0.00012
Cl32 -0.00169 0.00212 -0.00210
Cl33 0.00067 -0.00054 0.00044
Cl34 -0.00131 -0.00016 0.00116
Cl35 0.00017 -0.00111 -0.00364
Cl36 -0.00430 -0.00002 0.00333
K1 0.00007 -0.00002 0.00136
K2 0.00160 -0.00061 0.00089
K3 0.00102 -0.00106 0.00092
K4 -0.00270 -0.00181 -0.00292
V1 0.00058 -0.00083 -0.00247
V2 0.00090 0.00030 0.00230
V3 0.02033 -0.01196 -0.05200
V4 -0.00140 0.00100 0.00165
V5 0.00163 -0.00041 -0.00015
V6 -0.00136 -0.00049 0.00428
V7 0.00138 0.00269 -0.00395
V8 -0.00220 -0.00032 -0.00133
V9 0.00165 -0.00008 -0.00097
V10 0.00116 -0.00016 0.00197
V11 0.00055 -0.00287 -0.00154
V12 -0.00225 -0.00025 -0.00105
Rb1 -0.00192 0.00426 -0.00313
Rb2 0.00067 -0.00009 0.00029
Rb3 -0.00028 0.00086 -0.00215
Rb4 0.00136 -0.00056 -0.00022
Tl1 0.00436 -0.00174 -0.00262
Tl2 0.00309 0.00115 0.00038
Tl3 -0.00185 0.00137 0.00303
Tl4 0.00228 -0.00392 -0.00258

Cl11 moved by 0.01500 0.00004 0.00000
Cl1 -0.00126 0.00079 0.00008
Cl2 0.00111 0.00145 0.00177
Cl3 0.00010 0.00068 -0.00092
Cl4 0.00346 0.00178 0.00479
Cl5 0.00105 -0.00143 -0.00064
Cl6 0.00035 0.00018 0.00028
Cl7 0.00182 -0.00141 0.00139
Cl8 -0.00305 0.00190 -0.00596
Cl9 0.00499 0.00002 0.00237
Cl10 -0.00176 -0.00028 -0.00224
Cl11 -0.04227 0.00498 -0.01872
Cl12 -0.00034 0.00204 0.00249
Cl13 -0.00017 -0.00028 0.00041
Cl14 0.00089 -0.00083 0.00177
Cl15 -0.00187 0.00127 -0.00001
Cl16 0.00042 0.00009 0.00104
Cl17 0.00034 0.00159 -0.00119
Cl18 -0.00148 0.00003 0.00090
Cl19 0.00168 0.00080 0.00037
Cl20 -0.00361 0.00112 -0.00045
Cl21 0.00024 -0.00061 0.00129
Cl22 -0.00216 0.00106 -0.00098
Cl23 -0.00006 0.00055 -0.00132
Cl24 -0.00212 -0.00047 0.00185
Cl25 0.00062 0.00018 0.00111
Cl26 -0.00120 0.00014 0.00003
Cl27 -0.00258 -0.00062 0.00173
Cl28 -0.00024 -0.00282 0.00280
Cl29 0.00243 -0.00045 -0.00045
Cl30 -0.00206 0.00221 0.00083
Cl31 0.00144 -0.00166 0.00068
Cl32 -0.00181 0.00223 -0.00169
Cl33 0.00154 -0.00096 0.00142
Cl34 -0.00113 0.00129 -0.00091
Cl35 0.00028 0.00151 -0.00274
Cl36 -0.00175 0.00052 0.00236
K1 0.00678 0.00183 -0.00144
K2 0.00329 -0.00343 -0.00258
K3 0.00069 -0.00162 -0.00023
K4 0.00006 -0.00054 0.00002
V1 0.00083 0.00046 -0.00233
V2 0.01960 -0.00391 0.02073
V3 0.00185 -0.00116 0.00123
V4 -0.00176 0.00020 0.00011
V5 0.00119 -0.00086 -0.00083
V6 -0.00132 -0.00125 0.00209
V7 0.00164 0.00031 -0.00306
V8 -0.00227 0.00032 -0.00166
V9 0.00079 -0.00035 -0.00320
V10 0.00237 -0.00092 0.00161
V11 0.00150 -0.00207 0.00017
V12 -0.00225 0.00019 -0.00144
Rb1 -0.00071 0.00047 0.00065
Rb2 0.00291 -0.00360 -0.00157
Rb3 -0.00036 0.00060 -0.00046
Rb4 0.00102 -0.00052 -0.00107
Tl1 0.00418 -0.00201 -0.00090
Tl2 0.00294 -0.00004 0.00154
Tl3 0.00252 0.00355 -0.00161
Tl4 0.00261 -0.00229 0.00073

Cl11 moved by -0.01500 -0.00004 0.00000
Cl1 -0.00120 0.00089 -0.00022
Cl2 -0.00188 0.00023 -0.00238
Cl3 -0.00031 0.00037 -0.00118
Cl4 -0.00533 -0.00056 -0.00289
Cl5 0.00218 -0.00099 -0.00063
Cl6 -0.00210 0.00143 0.00211
Cl7 0.00163 -0.00040 0.00192
Cl8 -0.00125 -0.00144 0.00172
Cl9 -0.00256 0.00061 -0.00015
Cl10 -0.00142 -0.00035 -0.00242
Cl11 0.04480 -0.00260 0.01530
Cl12 -0.00043 0.00221 0.00284
Cl13 0.00018 -0.00023 0.00028
Cl14 0.00080 0.00062 -0.00016
Cl15 -0.00150 0.00141 0.00005
Cl16 0.00009 -0.00021 0.00118
Cl17 0.00135 -0.00113 0.00153
Cl18 -0.00188 0.00010 0.00065
Cl19 0.00057 0.00078 0.00108
Cl20 -0.00143 -0.00023 -0.00052
Cl21 -0.00031 0.00033 0.00063
Cl22 -0.00193 0.00096 -0.00081
Cl23 0.00066 -0.00261 -0.00224
Cl24 -0.00263 -0.00035 0.00176
Cl25 0.00042 -0.00005 0.00086
Cl26 -0.00115 0.00006 -0.00017
Cl27 -0.00219 0.00039 -0.00241
Cl28 -0.00183 0.00301 -0.00168
Cl29 0.00251 -0.00078 -0.00057
Cl30 -0.00225 0.00246 0.00077
Cl31 -0.00029 -0.00129 0.00205
Cl32 -0.00189 0.00163 -0.00162
Cl33 -0.00065 -0.00019 0.00104
Cl34 -0.00095 0.00108 -0.00063
Cl35 0.00024 -0.00389 -0.00226
Cl36 -0.00210 0.00064 0.00219
K1 -0.00607 -0.00187 0.00132
K2 -0.00079 0.00275 0.00155
K3 0.00139 0.00005 0.00029
K4 -0.00001 -0.00065 -0.00014
V1 0.00134 -0.00031 -0.00282
V2 -0.01810 0.00433 -0.02049
V3 0.00069 -0.00096 0.00257
V4 0.00058 -0.00075 0.00150
V5 0.00236 -0.00180 0.00031
V6 -0.00141 0.00114 0.00326
V7 0.00001 0.00027 -0.00279
V8 -0.00203 -0.00052 -0.00118
V9 0.00322 -0.00064 -0.00135
V10 0.00000 0.00002 0.00063
V11 0.00113 -0.00075 0.00025
V12 -0.00028 0.00003 -0.00147
Rb1 -0.00077 0.00052 0.00065
Rb2 -0.00166 0.00339 -0.00002
Rb3 -0.00027 0.00061 -0.00014
Rb4 0.00168 -0.00042 -0.00112
Tl1 0.00446 -0.00201 -0.00144
Tl2 0.00333 0.00016 0.00090
Tl3 -0.00695 -0.00207 0.00464
Tl4 0.00218 -0.00241 0.00011

Cl11 moved by 0.00596 0.01376 0.00000
Cl1 -0.00121 0.00068 -0.00013
Cl2 0.00060 0.00085 0.00097
Cl3 0.00010 0.00058 -0.00088
Cl4 0.00149 0.00039 0.00353
Cl5 0.00124 -0.00174 -0.00061
Cl6 -0.00004 0.00018 0.00033
Cl7 0.00159 -0.00033 0.00178
Cl8 -0.00152 0.00172 -0.00701
Cl9 0.00318 0.00020 0.00151
Cl10 -0.00168 -0.00038 -0.00229
Cl11 -0.01244 -0.03387 -0.00296
Cl12 -0.00034 0.00207 0.00259
Cl13 -0.00003 -0.00013 0.00017
Cl14 0.00060 0.00050 -0.00006
Cl15 -0.00180 0.00169 -0.00030
Cl16 0.00031 0.00054 0.00117
Cl17 0.00060 0.00114 -0.00074
Cl18 -0.00169 0.00023 0.00068
Cl19 0.00123 0.00061 0.00048
Cl20 -0.00187 0.00142 0.00334
Cl21 -0.00042 0.00057 0.00085
Cl22 -0.00207 0.00108 -0.00111
Cl23 0.00186 0.00205 -0.00153
Cl24 -0.00226 -0.00033 0.00155
Cl25 0.00059 0.00009 0.00106
Cl26 -0.00111 0.00029 0.00000
Cl27 -0.00301 -0.00151 -0.00042
Cl28 -0.00315 0.00215 -0.00248
Cl29 0.00268 -0.00040 -0.00023
Cl30 -0.00229 0.00244 0.00096
Cl31 0.00065 -0.00174 0.00143
Cl32 -0.00157 0.00263 -0.00172
Cl33 0.00073 -0.00128 0.00171
Cl34 -0.00105 0.00122 -0.00092
Cl35 0.00216 0.00396 -0.00286
Cl36 -0.00195 0.00045 0.00232
K1 0.00448 0.00227 -0.00108
K2 -0.00001 0.00480 0.00234
K3 0.00078 -0.00199 -0.00013
K4 0.00008 -0.00050 -0.00001
V1 0.00110 -0.00021 -0.00264
V2 0.00500 0.00811 0.00198
V3 0.00148 -0.00088 0.00143
V4 -0.00099 0.00036 0.00112
V5 0.00218 -0.00146 0.00076
V6 -0.00232 -0.00100 0.00165
V7 0.00098 0.00056 -0.00242
V8 -0.00210 -0.00067 -0.00145
V9 0.00185 0.00019 -0.00292
V10 0.00123 -0.00230 0.00250
V11 0.00124 -0.00201 0.00025
V12 -0.00169 0.00029 -0.00171
Rb1 -0.00071 0.00032 0.00056
Rb2 -0.00227 0.00651 0.00044
Rb3 -0.00030 0.00056 -0.00026
Rb4 0.00110 -0.00126 -0.00119
Tl1 0.00423 -0.00209 -0.00075
Tl2 0.00291 -0.00011 0.00176
Tl3 0.00111 0.00440 -0.00091
Tl4 0.00251 -0.00190 0.00052

Cl11 moved by -0.00596 -0.01376 0.00000
Cl1 -0.00125 0.00100 -0.00001
Cl2 -0.00138 0.00082 -0.00161
Cl3 -0.00032 0.00047 -0.00122
Cl4 -0.00327 0.00088 -0.00153
Cl5 0.00200 -0.00069 -0.00065
Cl6 -0.00171 0.00144 0.00205
Cl7 0.00185 -0.00148 0.00152
Cl8 -0.00276 -0.00126 0.00268
Cl9 -0.00076 0.00044 0.00071
Cl10 -0.00151 -0.00026 -0.00237
Cl11 0.01500 0.03636 -0.00137
Cl12 -0.00042 0.00218 0.00273
Cl13 0.00004 -0.00038 0.00052
Cl14 0.00111 -0.00071 0.00168
Cl15 -0.00157 0.00100 0.00034
Cl16 0.00020 -0.00065 0.00104
Cl17 0.00108 -0.00067 0.00107
Cl18 -0.00167 -0.00009 0.00088
Cl19 0.00102 0.00095 0.00098
Cl20 -0.00318 -0.00056 -0.00442
Cl21 0.00035 -0.00085 0.00107
Cl22 -0.00202 0.00094 -0.00068
Cl23 -0.00132 -0.00421 -0.00202
Cl24 -0.00249 -0.00048 0.00206
Cl25 0.00045 0.00004 0.00091
Cl26 -0.00123 -0.00009 -0.00013
Cl27 -0.00177 0.00127 -0.00024
Cl28 0.00103 -0.00195 0.00358
Cl29 0.00226 -0.00082 -0.00079
Cl30 -0.00202 0.00223 0.00065
Cl31 0.00050 -0.00120 0.00131
Cl32 -0.00212 0.00124 -0.00160
Cl33 0.00015 0.00014 0.00074
Cl34 -0.00103 0.00115 -0.00062
Cl35 -0.00156 -0.00619 -0.00215
Cl36 -0.00189 0.00071 0.00223
K1 -0.00419 -0.00246 0.00103
K2 0.00239 -0.00537 -0.00326
K3 0.00131 0.00040 0.00018
K4 -0.00002 -0.00069 -0.00012
V1 0.00107 0.00036 -0.00251
V2 -0.00331 -0.00784 -0.00083
V3 0.00104 -0.00124 0.00238
V4 -0.00019 -0.00092 0.00049
V5 0.00138 -0.00120 -0.00127
V6 -0.00039 0.00088 0.00371
V7 0.00068 0.00003 -0.00342
V8 -0.00219 0.00046 -0.00139
V9 0.00217 -0.00117 -0.00163
V10 0.00115 0.00139 -0.00024
V11 0.00139 -0.00082 0.00017
V12 -0.00083 -0.00006 -0.00119
Rb1 -0.00077 0.00068 0.00075
Rb2 0.00364 -0.00677 -0.00205
Rb3 -0.00032 0.00066 -0.00035
Rb4 0.00158 0.00032 -0.00101
Tl1 0.00440 -0.00192 -0.00158
Tl2 0.00335 0.00023 0.00068
Tl3 -0.00539 -0.00281 0.00382
Tl4 0.00227 -0.00280 0.00033

Cl11 moved by 0.00156 0.00347 0.01451
Cl1 -0.00123 0.00077 0.00063
Cl2 0.00182 0.00184 0.00215
Cl3 0.00016 0.00084 -0.00078
Cl4 0.00250 0.00204 0.00124
Cl5 0.00156 -0.00150 0.00051
Cl6 -0.00100 0.00088 0.00223
Cl7 0.00173 -0.00094 0.00160
Cl8 -0.00487 -0.00391 0.00219
Cl9 -0.00074 -0.00020 0.00008
Cl10 -0.00158 -0.00008 -0.00104
Cl11 -0.01782 -0.00181 -0.07603
Cl12 -0.00052 0.00240 0.00336
Cl13 -0.00004 -0.00043 0.00106
Cl14 0.00124 -0.00184 0.00229
Cl15 -0.00171 0.00104 0.00032
Cl16 0.00036 0.00002 0.00062
Cl17 0.00094 -0.00056 0.00119
Cl18 -0.00144 -0.00021 0.00121
Cl19 0.00138 0.00047 0.00057
Cl20 -0.00115 0.00532 0.00494
Cl21 -0.00030 0.00026 0.00014
Cl22 -0.00205 0.00082 0.00017
Cl23 0.00093 -0.00069 -0.00378
Cl24 -0.00249 -0.00068 0.00259
Cl25 0.00052 0.00035 0.00184
Cl26 -0.00124 0.00025 -0.00005
Cl27 -0.00011 -0.00146 0.00257
Cl28 -0.00048 -0.00263 -0.00011
Cl29 0.00272 -0.00029 0.00000
Cl30 -0.00216 0.00255 0.00120
Cl31 0.00065 -0.00123 0.00150
Cl32 -0.00184 0.00214 -0.00189
Cl33 0.00006 -0.00014 0.00052
Cl34 -0.00096 0.00099 0.00031
Cl35 0.00072 0.00041 -0.00439
Cl36 -0.00182 0.00056 0.00304
K1 -0.00043 -0.00015 0.00237
K2 -0.00036 0.00466 0.00411
K3 0.00103 -0.00044 0.00053
K4 0.00011 -0.00075 -0.00108
V1 0.00105 -0.00020 -0.00277
V2 0.01949 -0.00508 0.05068
V3 0.00130 -0.00160 -0.00006
V4 -0.00110 0.00050 -0.00035
V5 0.00126 -0.00016 -0.00072
V6 -0.00254 -0.00189 0.00391
V7 0.00094 0.00077 -0.00444
V8 -0.00229 0.00054 -0.00155
V9 0.00096 -0.00061 -0.00301
V10 0.00170 0.00095 0.00274
V11 0.00124 -0.00133 -0.00070
V12 -0.00195 -0.00079 -0.00182
Rb1 -0.00075 0.00020 -0.00033
Rb2 -0.00082 0.00353 0.00191
Rb3 -0.00032 0.00060 -0.00144
Rb4 0.00116 -0.00063 -0.00009
Tl1 0.00451 -0.00189 -0.00248
Tl2 0.00325 0.00049 -0.00011
Tl3 -0.00193 0.00036 0.00426
Tl4 0.00279 -0.00246 -0.00151

Cl11 moved by -0.00156 -0.00347 -0.01451
Cl1 -0.00121 0.00090 -0.00076
Cl2 -0.00254 -0.00015 -0.00274
Cl3 -0.00038 0.00021 -0.00132
Cl4 -0.00425 -0.00080 0.00082
Cl5 0.00167 -0.00094 -0.00173
Cl6 -0.00074 0.00073 0.00014
Cl7 0.00172 -0.00087 0.00173
Cl8 0.00061 0.00443 -0.00649
Cl9 0.00316 0.00084 0.00213
Cl10 -0.00161 -0.00055 -0.00363
Cl11 0.02239 0.00325 0.07538
Cl12 -0.00025 0.00186 0.00197
Cl13 0.00004 -0.00008 -0.00037
Cl14 0.00047 0.00161 -0.00067
Cl15 -0.00167 0.00165 -0.00027
Cl16 0.00016 -0.00014 0.00160
Cl17 0.00074 0.00105 -0.00088
Cl18 -0.00191 0.00034 0.00034
Cl19 0.00087 0.00109 0.00090
Cl20 -0.00394 -0.00456 -0.00611
Cl21 0.00024 -0.00053 0.00177
Cl22 -0.00203 0.00119 -0.00195
Cl23 -0.00031 -0.00137 0.00023
Cl24 -0.00226 -0.00013 0.00102
Cl25 0.00051 -0.00022 0.00012
Cl26 -0.00110 -0.00005 -0.00009
Cl27 -0.00472 0.00126 -0.00329
Cl28 -0.00158 0.00280 0.00131
Cl29 0.00223 -0.00093 -0.00104
Cl30 -0.00216 0.00212 0.00041
Cl31 0.00050 -0.00171 0.00126
Cl32 -0.00186 0.00172 -0.00144
Cl33 0.00082 -0.00101 0.00192
Cl34 -0.00113 0.00138 -0.00185
Cl35 -0.00017 -0.00282 -0.00063
Cl36 -0.00204 0.00061 0.00152
K1 0.00047 -0.00007 -0.00237
K2 0.00272 -0.00509 -0.00502
K3 0.00105 -0.00115 -0.00047
K4 -0.00005 -0.00043 0.00096
V1 0.00112 0.00035 -0.00238
V2 -0.01959 0.00620 -0.05327
V3 0.00122 -0.00051 0.00386
V4 -0.00009 -0.00105 0.00197
V5 0.00231 -0.00252 0.00020
V6 -0.00016 0.00178 0.00142
V7 0.00072 -0.00017 -0.00140
V8 -0.00200 -0.00075 -0.00129
V9 0.00308 -0.00036 -0.00156
V10 0.00068 -0.00186 -0.00052
V11 0.00138 -0.00151 0.00113
V12 -0.00058 0.00102 -0.00108
Rb1 -0.00072 0.00080 0.00163
Rb2 0.00205 -0.00363 -0.00345
Rb3 -0.00030 0.00061 0.00085
Rb4 0.00154 -0.00031 -0.00211
Tl1 0.00413 -0.00213 0.00015
Tl2 0.00301 -0.00037 0.00256
Tl3 -0.00221 0.00126 -0.00145
Tl4 0.00198 -0.00224 0.00236

Cl12 moved by 0.01500 0.00004 0.00000
Cl1 -0.00027 0.00147 0.00135
Cl2 -0.00049 0.00087 -0.00016
Cl3 0.00547 0.00196 0.00392
Cl4 -0.00066 0.00089 0.00120
Cl5 0.00202 -0.00121 -0.00064
Cl6 -0.00117 0.00090 0.00110
Cl7 0.00074 0.00017 -0.00112
Cl8 -0.00191 -0.00103 -0.00326
Cl9 0.00113 0.00041 0.00120
Cl10 -0.00065 -0.00047 -0.00186
Cl11 0.00143 0.00124 -0.00213
Cl12 -0.04277 0.00356 -0.01377
Cl13 -0.00004 -0.00029 0.00043
Cl14 0.00086 0.00004 0.00091
Cl15 -0.00099 -0.00150 0.00202
Cl16 0.00004 -0.00064 0.00327
Cl17 0.00130 0.00003 -0.00006
Cl18 -0.00235 -0.00018 0.00013
Cl19 0.00110 0.00099 0.00072
Cl20 -0.00178 0.00052 -0.00087
Cl21 -0.00014 -0.00017 0.00093
Cl22 -0.00104 0.00060 -0.00090
Cl23 0.00048 -0.00108 -0.00161
Cl24 -0.00267 0.00125 0.00196
Cl25 0.00053 -0.00058 0.00184
Cl26 -0.00128 0.00002 0.00006
Cl27 -0.00198 -0.00010 -0.00052
Cl28 -0.00112 -0.00005 0.00060
Cl29 0.00259 -0.00075 -0.00033
Cl30 -0.00227 0.00248 0.00064
Cl31 -0.00042 -0.00054 0.00141
Cl32 -0.00133 0.00181 -0.00201
Cl33 0.00037 -0.00052 0.00126
Cl34 0.00036 -0.00126 0.00105
Cl35 0.00040 -0.00137 -0.00247
Cl36 -0.00258 0.00279 0.00245
K1 0.00013 -0.00020 0.00002
K2 0.00119 -0.00033 -0.00055
K3 0.00097 -0.00071 -0.00012
K4 0.00668 0.00198 -0.00414
V1 0.01825 -0.00394 0.01564
V2 0.00027 0.00026 0.00084
V3 0.00080 -0.00080 0.00110
V4 -0.00003 -0.00063 0.00040
V5 0.00274 -0.00135 -0.00007
V6 -0.00257 0.00023 0.00151
V7 0.00008 0.00002 -0.00281
V8 -0.00181 -0.00010 -0.00151
V9 0.00205 -0.00207 -0.00271
V10 0.00049 0.00046 0.00050
V11 0.00133 -0.00098 -0.00018
V12 -0.00083 -0.00007 -0.00169
Rb1 0.00729 0.00280 -0.00090
Rb2 0.00079 -0.00004 -0.00070
Rb3 -0.00045 0.00078 -0.00048
Rb4 0.00130 -0.00047 -0.00101
Tl1 0.00548 -0.00323 -0.00187
Tl2 0.00320 0.00041 0.00115
Tl3 -0.00214 0.00073 0.00139
Tl4 0.00389 -0.00303 -0.00052

Cl12 moved by -0.01500 -0.00004 0.00000
Cl1 -0.00221 0.00019 -0.00153
Cl2 -0.00030 0.00079 -0.00049
Cl3 -0.00555 -0.00088 -0.00586
Cl4 -0.00110 0.00036 0.00084
Cl5 0.00122 -0.00121 -0.00062
Cl6 -0.00057 0.00071 0.00128
Cl7 0.00272 -0.00198 0.00441
Cl8 -0.00237 0.00151 -0.00099
Cl9 0.00131 0.00023 0.00102
Cl10 -0.00254 -0.00016 -0.00281
Cl11 0.00135 0.00119 -0.00182
Cl12 0.04225 0.00075 0.01866
Cl13 0.00005 -0.00022 0.00026
Cl14 0.00084 -0.00025 0.00070
Cl15 -0.00239 0.00419 -0.00196
Cl16 0.00044 0.00053 -0.00104
Cl17 0.00038 0.00045 0.00039
Cl18 -0.00101 0.00032 0.00142
Cl19 0.00115 0.00057 0.00074
Cl20 -0.00327 0.00033 -0.00015
Cl21 0.00007 -0.00011 0.00099
Cl22 -0.00305 0.00141 -0.00091
Cl23 0.00011 -0.00098 -0.00194
Cl24 -0.00207 -0.00207 0.00164
Cl25 0.00052 0.00071 0.00012
Cl26 -0.00106 0.00018 -0.00020
Cl27 -0.00282 -0.00013 -0.00016
Cl28 -0.00097 0.00024 0.00054
Cl29 0.00236 -0.00047 -0.00069
Cl30 -0.00204 0.00219 0.00096
Cl31 0.00156 -0.00243 0.00129
Cl32 -0.00237 0.00204 -0.00130
Cl33 0.00051 -0.00062 0.00120
Cl34 -0.00246 0.00366 -0.00261
Cl35 0.00014 -0.00103 -0.00253
Cl36 -0.00126 -0.00163 0.00210
K1 -0.00007 -0.00002 -0.00003
K2 0.00130 -0.00040 -0.00053
K3 0.00112 -0.00088 0.00018
K4 -0.00630 -0.00300 0.00372
V1 -0.01606 0.00399 -0.02029
V2 0.00129 0.00005 0.00001
V3 0.00172 -0.00132 0.00273
V4 -0.00116 0.00007 0.00122
V5 0.00083 -0.00133 -0.00044
V6 -0.00013 -0.00033 0.00382
V7 0.00159 0.00058 -0.00302
V8 -0.00249 -0.00011 -0.00134
V9 0.00199 0.00109 -0.00184
V10 0.00189 -0.00138 0.00175
V11 0.00130 -0.00186 0.00061
V12 -0.00169 0.00030 -0.00121
Rb1 -0.00941 -0.00198 0.00233
Rb2 0.00040 -0.00002 -0.00087
Rb3 -0.00018 0.00043 -0.00011
Rb4 0.00140 -0.00047 -0.00118
Tl1 0.00317 -0.00082 -0.00048
Tl2 0.00306 -0.00028 0.00130
Tl3 -0.00199 0.00090 0.00139
Tl4 0.00085 -0.00159 0.00138

Cl12 moved by 0.00596 0.01376 0.00000
Cl1 -0.00063 0.00082 0.00074
Cl2 -0.00039 0.00067 -0.00032
Cl3 0.00295 0.00022 0.00204
Cl4 -0.00068 0.00066 0.00134
Cl5 0.00177 -0.00152 -0.00074
Cl6 -0.00098 0.00021 0.00122
Cl7 0.00206 0.00030 -0.00194
Cl8 -0.00229 0.00144 -0.00133
Cl9 0.00117 0.00023 0.00137
Cl10 -0.00151 -0.00075 -0.00276
Cl11 0.00133 0.00121 -0.00177
Cl12 -0.01584 -0.03015 0.00363
Cl13 0.00004 -0.00003 0.00025
Cl14 0.00088 -0.00011 0.00094
Cl15 -0.00351 0.00331 -0.00273
Cl16 -0.00036 -0.00143 0.00107
Cl17 0.00000 0.00059 0.00103
Cl18 -0.00084 0.00052 0.00168
Cl19 0.00133 0.00147 0.00077
Cl20 -0.00255 -0.00001 -0.00025
Cl21 -0.00002 -0.00006 0.00103
Cl22 -0.00238 0.00069 -0.00107
Cl23 0.00032 -0.00115 -0.00152
Cl24 -0.00074 0.00290 0.00139
Cl25 0.00008 0.00084 -0.00006
Cl26 -0.00115 0.00028 -0.00013
Cl27 -0.00255 0.00051 -0.00018
Cl28 -0.00118 0.00044 0.00043
Cl29 0.00240 -0.00042 -0.00061
Cl30 -0.00216 0.00263 0.00054
Cl31 0.00108 -0.00057 0.00494
Cl32 -0.00172 0.00185 -0.00177
Cl33 0.00048 -0.00058 0.00123
Cl34 -0.00276 0.00425 -0.00252
Cl35 0.00026 -0.00112 -0.00249
Cl36 -0.00021 0.00568 0.00270
K1 0.00001 -0.00028 -0.00033
K2 0.00125 -0.00042 -0.00052
K3 0.00108 -0.00088 -0.00018
K4 0.00475 0.00213 -0.00303
V1 0.00421 0.00845 -0.00331
V2 0.00096 -0.00007 -0.00003
V3 0.00132 -0.00048 0.00221
V4 -0.00051 0.00014 0.00030
V5 0.00175 -0.00311 0.00072
V6 -0.00145 0.00067 0.00178
V7 0.00087 0.00040 -0.00299
V8 -0.00251 -0.00061 -0.00143
V9 0.00109 -0.00136 -0.00347
V10 0.00163 -0.00083 0.00191
V11 0.00146 -0.00224 0.00037
V12 -0.00135 0.00034 -0.00105
Rb1 0.00437 0.00269 -0.00039
Rb2 0.00066 0.00032 -0.00093
Rb3 -0.00070 -0.00053 -0.00003
Rb4 0.00120 -0.00059 -0.00099
Tl1 0.00500 0.00230 0.00074
Tl2 0.00291 -0.00142 0.00144
Tl3 -0.00203 0.00098 0.00109
Tl4 0.00232 0.00057 0.00200

Cl12 moved by -0.00596 -0.01376 0.00000
Cl1 -0.00184 0.00085 -0.00089
Cl2 -0.00040 0.00100 -0.00033
Cl3 -0.00314 0.00081 -0.00411
Cl4 -0.00108 0.00058 0.00070
Cl5 0.00147 -0.00091 -0.00053
Cl6 -0.00076 0.00140 0.00115
Cl7 0.00139 -0.00210 0.00530
Cl8 -0.00198 -0.00097 -0.00292
Cl9 0.00127 0.00041 0.00085
Cl10 -0.00168 0.00011 -0.00190
Cl11 0.00145 0.00123 -0.00219
Cl12 0.01518 0.03430 0.00207
Cl13 -0.00004 -0.00047 0.00044
Cl14 0.00082 -0.00009 0.00066
Cl15 0.00018 -0.00063 0.00281
Cl16 0.00086 0.00132 0.00112
Cl17 0.00169 -0.00011 -0.00072
Cl18 -0.00253 -0.00038 -0.00013
Cl19 0.00091 0.00010 0.00069
Cl20 -0.00250 0.00085 -0.00077
Cl21 -0.00005 -0.00022 0.00089
Cl22 -0.00171 0.00134 -0.00071
Cl23 0.00028 -0.00091 -0.00203
Cl24 -0.00406 -0.00382 0.00222
Cl25 0.00095 -0.00071 0.00202
Cl26 -0.00120 -0.00008 -0.00001
Cl27 -0.00225 -0.00074 -0.00049
Cl28 -0.00090 -0.00025 0.00071
Cl29 0.00255 -0.00080 -0.00041
Cl30 -0.00216 0.00203 0.00106
Cl31 0.00007 -0.00238 -0.00215
Cl32 -0.00198 0.00201 -0.00154
Cl33 0.00039 -0.00056 0.00122
Cl34 0.00068 -0.00189 0.00097
Cl35 0.00028 -0.00127 -0.00252
Cl36 -0.00358 -0.00434 0.00186
K1 0.00006 0.00006 0.00032
K2 0.00123 -0.00031 -0.00055
K3 0.00100 -0.00071 0.00024
K4 -0.00450 -0.00328 0.00274
V1 -0.00216 -0.00825 -0.00212
V2 0.00060 0.00039 0.00088
V3 0.00121 -0.00163 0.00161
V4 -0.00068 -0.00070 0.00132
V5 0.00180 0.00043 -0.00125
V6 -0.00125 -0.00078 0.00357
V7 0.00079 0.00019 -0.00285
V8 -0.00179 0.00041 -0.00140
V9 0.00294 0.00040 -0.00110
V10 0.00075 -0.00010 0.00033
V11 0.00117 -0.00058 0.00006
V12 -0.00117 -0.00011 -0.00185
Rb1 -0.00607 -0.00170 0.00174
Rb2 0.00054 -0.00038 -0.00064
Rb3 0.00007 0.00174 -0.00056
Rb4 0.00149 -0.00035 -0.00121
Tl1 0.00372 -0.00648 -0.00321
Tl2 0.00337 0.00153 0.00100
Tl3 -0.00209 0.00065 0.00170
Tl4 0.00236 -0.00512 -0.00113

Cl12 moved by 0.00156 0.00347 0.01451
Cl1 0.00042 0.00152 0.00166
Cl2 -0.00033 0.00073 0.00022
Cl3 0.00390 0.00192 -0.00008
Cl4 -0.00054 0.00091 0.00152
Cl5 0.00180 -0.00131 -0.00019
Cl6 -0.00083 0.00083 0.00243
Cl7 -0.00069 -0.00465 0.00496
Cl8 -0.00203 0.00032 -0.00218
Cl9 0.00116 0.00047 0.00233
Cl10 -0.00182 -0.00068 -0.00336
Cl11 0.00121 0.00121 -0.00121
Cl12 -0.02102 0.00211 -0.07255
Cl13 -0.00010 -0.00013 0.00020
Cl14 0.00092 0.00004 0.00143
Cl15 -0.00126 -0.00133 -0.00097
Cl16 0.00256 -0.00156 0.00424
Cl17 0.00004 0.00040 0.00136
Cl18 -0.00064 0.00067 0.00211
Cl19 0.00103 0.00103 0.00045
Cl20 -0.00226 0.00076 -0.00064
Cl21 -0.00015 -0.00010 0.00203
Cl22 -0.00297 0.00103 -0.00177
Cl23 0.00045 -0.00085 -0.00073
Cl24 -0.00156 0.00054 -0.00014
Cl25 0.00117 -0.00165 0.00236
Cl26 -0.00124 0.00002 0.00049
Cl27 -0.00233 0.00004 -0.00071
Cl28 -0.00106 -0.00020 0.00078
Cl29 0.00271 -0.00065 -0.00023
Cl30 -0.00220 0.00210 0.00114
Cl31 0.00160 0.00349 0.00643
Cl32 -0.00162 0.00154 -0.00194
Cl33 0.00035 -0.00062 0.00211
Cl34 -0.00351 0.00465 -0.00290
Cl35 0.00046 -0.00144 -0.00173
Cl36 -0.00162 0.00164 0.00082
K1 0.00000 -0.00044 -0.00104
K2 0.00131 -0.00030 -0.00132
K3 0.00103 -0.00089 -0.00123
K4 -0.00199 -0.00144 0.00281
V1 0.02034 -0.00627 0.05023
V2 0.00069 -0.00004 0.00008
V3 0.00040 -0.00049 0.00144
V4 -0.00072 -0.00036 -0.00086
V5 0.00227 0.00004 0.00128
V6 -0.00259 -0.00016 0.00160
V7 0.00050 -0.00005 -0.00314
V8 -0.00242 -0.00041 -0.00222
V9 0.00086 -0.00237 -0.00146
V10 0.00067 0.00072 0.00069
V11 0.00138 -0.00109 -0.00002
V12 -0.00111 0.00054 -0.00280
Rb1 -0.00125 0.00054 0.00263
Rb2 0.00101 -0.00017 -0.00225
Rb3 -0.00073 -0.00013 0.00035
Rb4 0.00146 -0.00022 -0.00202
Tl1 0.00544 0.00019 0.00229
Tl2 0.00316 -0.00033 0.00271
Tl3 -0.00177 0.00066 -0.00013
Tl4 0.00207 -0.00035 0.00467

Cl12 moved by -0.00156 -0.00347 -0.01451
Cl1 -0.00293 0.00013 -0.00184
Cl2 -0.00047 0.00092 -0.00088
Cl3 -0.00411 -0.00086 -0.00204
Cl4 -0.00120 0.00033 0.00051
Cl5 0.00144 -0.00112 -0.00106
Cl6 -0.00091 0.00078 -0.00008
Cl7 0.00412 0.00280 -0.00161
Cl8 -0.00225 0.00013 -0.00210
Cl9 0.00128 0.00017 -0.00011
Cl10 -0.00136 0.00005 -0.00129
Cl11 0.00158 0.00122 -0.00275
Cl12 0.01855 0.00307 0.07454
Cl13 0.00010 -0.00037 0.00050
Cl14 0.00078 -0.00024 0.00017
Cl15 -0.00215 0.00405 0.00098
Cl16 -0.00201 0.00142 -0.00198
Cl17 0.00164 0.00008 -0.00105
Cl18 -0.00273 -0.00054 -0.00056
Cl19 0.00122 0.00053 0.00101
Cl20 -0.00278 0.00010 -0.00041
Cl21 0.00009 -0.00018 -0.00011
Cl22 -0.00110 0.00099 -0.00001
Cl23 0.00015 -0.00121 -0.00282
Cl24 -0.00320 -0.00134 0.00376
Cl25 -0.00014 0.00182 -0.00042
Cl26 -0.00110 0.00018 -0.00063
Cl27 -0.00247 -0.00026 0.00002
Cl28 -0.00102 0.00039 0.00037
Cl29 0.00223 -0.00058 -0.00081
Cl30 -0.00212 0.00257 0.00048
Cl31 -0.00041 -0.00634 -0.00354
Cl32 -0.00208 0.00232 -0.00140
Cl33 0.00053 -0.00053 0.00034
Cl34 0.00146 -0.00233 0.00138
Cl35 0.00009 -0.00096 -0.00328
Cl36 -0.00225 -0.00049 0.00373
K1 0.00007 0.00023 0.00103
K2 0.00117 -0.00043 0.00024
K3 0.00105 -0.00070 0.00128
K4 0.00212 0.00028 -0.00297
V1 -0.01661 0.00557 -0.05193
V2 0.00087 0.00035 0.00078
V3 0.00213 -0.00162 0.00237
V4 -0.00046 -0.00020 0.00248
V5 0.00129 -0.00271 -0.00179
V6 -0.00013 0.00004 0.00376
V7 0.00117 0.00064 -0.00271
V8 -0.00187 0.00021 -0.00062
V9 0.00317 0.00139 -0.00308
V10 0.00170 -0.00162 0.00156
V11 0.00124 -0.00175 0.00044
V12 -0.00142 -0.00032 -0.00010
Rb1 -0.00020 0.00046 -0.00134
Rb2 0.00020 0.00011 0.00068
Rb3 0.00011 0.00136 -0.00096
Rb4 0.00124 -0.00072 -0.00017
Tl1 0.00325 -0.00440 -0.00474
Tl2 0.00310 0.00047 -0.00027
Tl3 -0.00236 0.00097 0.00292
Tl4 0.00266 -0.00429 -0.00384

Cl13 moved by 0.01500 0.00004 0.00000
Cl1 -0.00143 0.00303 -0.00036
Cl2 -0.00051 0.00120 -0.00024
Cl3 -0.00006 0.00046 -0.00110
Cl4 -0.00083 0.00061 0.00106
Cl5 0.00069 -0.00185 -0.00044
Cl6 -0.00065 0.00076 0.00138
Cl7 0.00177 -0.00083 0.00164
Cl8 -0.00197 0.00029 -0.00233
Cl9 0.00148 0.00051 0.00083
Cl10 -0.00140 -0.00034 -0.00239
Cl11 0.00122 0.00126 -0.00201
Cl12 -0.00043 0.00219 0.00255
Cl13 -0.07008 0.00292 0.00302
Cl14 -0.00002 0.00168 -0.00030
Cl15 -0.00152 0.00132 -0.00005
Cl16 0.00035 -0.00006 0.00099
Cl17 0.01020 -0.00505 0.00625
Cl18 0.00513 0.00245 -0.00281
Cl19 0.00090 0.00081 0.00060
Cl20 -0.00249 0.00045 -0.00060
Cl21 -0.00005 -0.00077 -0.00169
Cl22 -0.00097 -0.00127 -0.00183
Cl23 0.00021 -0.00101 -0.00175
Cl24 -0.00133 -0.00009 0.00366
Cl25 0.00029 0.00180 0.00103
Cl26 -0.00261 0.00130 0.00324
Cl27 -0.00226 -0.00016 -0.00038
Cl28 -0.00095 -0.00001 0.00051
Cl29 0.00458 0.00137 0.00045
Cl30 -0.00129 -0.00165 -0.00084
Cl31 0.00052 -0.00146 0.00129
Cl32 -0.00180 0.00173 -0.00186
Cl33 0.00036 -0.00073 0.00117
Cl34 0.00411 0.00202 -0.00405
Cl35 0.00034 -0.00121 -0.00248
Cl36 -0.00205 0.00024 0.00305
K1 0.00007 -0.00019 0.00007
K2 0.00082 -0.00010 -0.00056
K3 0.00018 -0.00076 -0.00023
K4 -0.00002 -0.00014 -0.00026
V1 0.00101 0.00007 -0.00241
V2 0.00068 0.00021 0.00051
V3 0.00129 -0.00219 0.00201
V4 -0.00089 -0.00191 0.00125
V5 0.00156 -0.00105 -0.00063
V6 -0.00145 -0.00002 0.00273
V7 0.01205 -0.00660 -0.00065
V8 0.00914 -0.00150 -0.01102
V9 0.00185 -0.00049 -0.00248
V10 0.00101 -0.00037 0.00128
V11 0.02676 0.00572 0.00719
V12 0.00001 0.00005 -0.00162
Rb1 -0.00051 0.00035 0.00059
Rb2 0.00072 -0.00022 -0.00043
Rb3 -0.00128 0.00104 -0.00079
Rb4 0.00166 -0.00039 -0.00104
Tl1 0.00270 -0.00169 -0.00113
Tl2 0.00456 -0.00011 0.00066
Tl3 -0.00212 0.00126 0.00080
Tl4 0.00277 -0.00286 0.00096

Cl13 moved by -0.01500 -0.00004 0.00000
Cl1 -0.00103 -0.00134 0.00021
Cl2 -0.00028 0.00047 -0.00041
Cl3 -0.00015 0.00059 -0.00100
Cl4 -0.00093 0.00063 0.00097
Cl5 0.00255 -0.00059 -0.00083
Cl6 -0.00109 0.00085 0.00099
Cl7 0.00168 -0.00098 0.00167
Cl8 -0.00230 0.00018 -0.00193
Cl9 0.00096 0.00013 0.00139
Cl10 -0.00179 -0.00031 -0.00228
Cl11 0.00156 0.00118 -0.00194
Cl12 -0.00033 0.00206 0.00277
Cl13 0.07199 -0.00247 -0.00104
Cl14 0.00169 -0.00191 0.00197
Cl15 -0.00184 0.00137 0.00010
Cl16 0.00016 -0.00006 0.00122
Cl17 -0.00874 0.00565 -0.00609
Cl18 -0.00829 -0.00225 0.00423
Cl19 0.00134 0.00076 0.00085
Cl20 -0.00256 0.00039 -0.00042
Cl21 -0.00004 0.00050 0.00360
Cl22 -0.00310 0.00332 0.00003
Cl23 0.00039 -0.00104 -0.00180
Cl24 -0.00340 -0.00071 -0.00002
Cl25 0.00078 -0.00166 0.00095
Cl26 0.00028 -0.00107 -0.00333
Cl27 -0.00253 -0.00007 -0.00030
Cl28 -0.00113 0.00020 0.00062
Cl29 0.00036 -0.00263 -0.00148
Cl30 -0.00302 0.00628 0.00241
Cl31 0.00062 -0.00148 0.00145
Cl32 -0.00189 0.00213 -0.00146
Cl33 0.00052 -0.00041 0.00128
Cl34 -0.00630 0.00031 0.00255
Cl35 0.00020 -0.00119 -0.00252
Cl36 -0.00181 0.00093 0.00151
K1 0.00000 -0.00003 -0.00009
K2 0.00167 -0.00062 -0.00051
K3 0.00190 -0.00082 0.00029
K4 0.00008 -0.00104 0.00014
V1 0.00116 0.00007 -0.00274
V2 0.00088 0.00011 0.00034
V3 0.00123 0.00009 0.00181
V4 -0.00028 0.00134 0.00037
V5 0.00201 -0.00161 0.00012
V6 -0.00126 -0.00009 0.00262
V7 -0.01040 0.00731 -0.00522
V8 -0.01328 0.00117 0.00772
V9 0.00217 -0.00048 -0.00208
V10 0.00135 -0.00054 0.00096
V11 -0.02613 -0.00956 -0.00744
V12 -0.00253 0.00017 -0.00128
Rb1 -0.00096 0.00065 0.00072
Rb2 0.00048 0.00015 -0.00115
Rb3 0.00072 0.00014 0.00021
Rb4 0.00103 -0.00055 -0.00116
Tl1 0.00593 -0.00234 -0.00121
Tl2 0.00171 0.00022 0.00179
Tl3 -0.00201 0.00037 0.00198
Tl4 0.00201 -0.00184 -0.00011

Cl13 moved by 0.00596 0.01376 0.00000
Cl1 0.00035 0.00511 -0.00060
Cl2 -0.00010 0.00158 -0.00034
Cl3 -0.00016 0.00070 -0.00099
Cl4 -0.00092 0.00066 0.00090
Cl5 0.00054 0.00197 -0.00164
Cl6 -0.00067 0.00146 0.00119
Cl7 0.00174 -0.00089 0.00174
Cl8 -0.00218 0.00016 -0.00212
Cl9 0.00146 0.00039 0.00076
Cl10 -0.00142 0.00017 -0.00231
Cl11 0.00130 0.00137 -0.00218
Cl12 -0.00043 0.00238 0.00268
Cl13 -0.02456 -0.05857 0.00081
Cl14 0.00212 0.00186 -0.00492
Cl15 -0.00163 0.00127 0.00013
Cl16 0.00026 -0.00009 0.00113
Cl17 -0.00026 -0.00316 0.00023
Cl18 0.00194 0.00004 -0.00175
Cl19 0.00108 0.00069 0.00076
Cl20 -0.00246 0.00052 -0.00060
Cl21 -0.00060 -0.00157 0.00103
Cl22 -0.00452 0.00284 0.00156
Cl23 0.00028 -0.00119 -0.00180
Cl24 -0.00158 -0.00049 0.00342
Cl25 0.00233 0.00376 0.00134
Cl26 -0.00063 0.00232 0.00543
Cl27 -0.00237 -0.00019 -0.00046
Cl28 -0.00101 0.00006 0.00063
Cl29 0.00517 0.00061 0.00041
Cl30 -0.00440 0.00543 0.00331
Cl31 0.00057 -0.00134 0.00122
Cl32 -0.00185 0.00181 -0.00164
Cl33 0.00024 -0.00016 0.00155
Cl34 0.00220 0.00070 -0.00354
Cl35 0.00041 -0.00118 -0.00225
Cl36 -0.00234 0.00119 0.00069
K1 -0.00002 -0.00029 0.00003
K2 0.00130 -0.00075 -0.00075
K3 0.00069 -0.00029 -0.00001
K4 0.00052 -0.00139 0.00000
V1 0.00110 -0.00002 -0.00264
V2 0.00085 0.00012 0.00064
V3 0.00025 -0.00377 0.00192
V4 -0.00199 -0.00137 0.00165
V5 0.00166 -0.00100 -0.00067
V6 -0.00138 -0.00008 0.00266
V7 -0.00107 0.02236 -0.00916
V8 0.00110 0.00791 -0.00119
V9 0.00222 -0.00056 -0.00182
V10 0.00110 -0.00036 0.00093
V11 0.01791 0.01238 0.00625
V12 -0.00117 -0.00187 -0.00230
Rb1 -0.00089 0.00017 0.00009
Rb2 0.00056 0.00010 -0.00038
Rb3 -0.00045 0.00137 -0.00018
Rb4 0.00147 -0.00039 -0.00152
Tl1 0.00416 -0.00138 -0.00137
Tl2 0.00357 0.00108 0.00115
Tl3 -0.00169 0.00067 0.00172
Tl4 0.00230 -0.00287 0.00121

Cl13 moved by -0.00596 -0.01376 0.00000
Cl1 -0.00278 -0.00331 0.00044
Cl2 -0.00068 0.00008 -0.00032
Cl3 -0.00005 0.00035 -0.00111
Cl4 -0.00083 0.00058 0.00113
Cl5 0.00266 -0.00436 0.00035
Cl6 -0.00107 0.00014 0.00118
Cl7 0.00171 -0.00093 0.00157
Cl8 -0.00209 0.00031 -0.00214
Cl9 0.00098 0.00024 0.00147
Cl10 -0.00177 -0.00081 -0.00235
Cl11 0.00148 0.00107 -0.00177
Cl12 -0.00033 0.00186 0.00264
Cl13 0.02660 0.05723 0.00084
Cl14 -0.00042 -0.00207 0.00647
Cl15 -0.00173 0.00142 -0.00008
Cl16 0.00025 -0.00002 0.00109
Cl17 0.00206 0.00359 0.00016
Cl18 -0.00525 0.00008 0.00326
Cl19 0.00117 0.00088 0.00070
Cl20 -0.00259 0.00033 -0.00042
Cl21 0.00052 0.00130 0.00092
Cl22 0.00041 -0.00082 -0.00334
Cl23 0.00032 -0.00087 -0.00174
Cl24 -0.00315 -0.00033 0.00021
Cl25 -0.00135 -0.00373 0.00062
Cl26 -0.00172 -0.00212 -0.00563
Cl27 -0.00243 -0.00004 -0.00021
Cl28 -0.00107 0.00013 0.00050
Cl29 -0.00026 -0.00183 -0.00145
Cl30 0.00014 -0.00079 -0.00175
Cl31 0.00057 -0.00159 0.00152
Cl32 -0.00184 0.00205 -0.00167
Cl33 0.00064 -0.00098 0.00090
Cl34 -0.00429 0.00168 0.00200
Cl35 0.00013 -0.00121 -0.00276
Cl36 -0.00150 -0.00003 0.00388
K1 0.00009 0.00007 -0.00004
K2 0.00119 0.00002 -0.00033
K3 0.00139 -0.00130 0.00006
K4 -0.00046 0.00020 -0.00012
V1 0.00107 0.00017 -0.00252
V2 0.00072 0.00019 0.00022
V3 0.00228 0.00165 0.00190
V4 0.00079 0.00083 -0.00002
V5 0.00191 -0.00166 0.00016
V6 -0.00133 -0.00003 0.00268
V7 0.00218 -0.02027 0.00285
V8 -0.00548 -0.00808 -0.00150
V9 0.00180 -0.00042 -0.00274
V10 0.00127 -0.00056 0.00131
V11 -0.01681 -0.01589 -0.00631
V12 -0.00137 0.00209 -0.00060
Rb1 -0.00059 0.00083 0.00121
Rb2 0.00064 -0.00016 -0.00120
Rb3 -0.00016 -0.00017 -0.00041
Rb4 0.00122 -0.00055 -0.00069
Tl1 0.00448 -0.00263 -0.00096
Tl2 0.00269 -0.00096 0.00126
Tl3 -0.00243 0.00096 0.00107
Tl4 0.00248 -0.00183 -0.00037

Cl13 moved by 0.00156 0.00347 0.01451
Cl1 -0.00081 0.00235 -0.00105
Cl2 -0.00021 0.00097 -0.00054
Cl3 -0.00006 0.00048 -0.00077
Cl4 -0.00080 0.00054 0.00147
Cl5 0.00144 -0.00118 -0.00219
Cl6 -0.00097 0.00110 0.00074
Cl7 0.00169 -0.00067 0.00211
Cl8 -0.00302 -0.00032 -0.00104
Cl9 0.00104 0.00018 0.00134
Cl10 -0.00152 -0.00033 -0.00295
Cl11 0.00143 0.00104 -0.00126
Cl12 -0.00031 0.00205 0.00254
Cl13 -0.00501 -0.01530 -0.07277
Cl14 0.00004 -0.00519 0.00495
Cl15 -0.00178 0.00151 0.00028
Cl16 0.00015 -0.00004 0.00158
Cl17 0.00548 -0.00282 0.00126
Cl18 -0.00299 -0.00109 -0.00061
Cl19 0.00162 0.00057 0.00155
Cl20 -0.00257 0.00040 -0.00021
Cl21 -0.00243 0.00051 0.00393
Cl22 -0.00476 0.00499 -0.00063
Cl23 0.00050 -0.00112 -0.00099
Cl24 -0.00058 -0.00007 0.00384
Cl25 0.00074 0.00074 0.00022
Cl26 0.00212 0.00515 0.00665
Cl27 -0.00229 -0.00025 -0.00011
Cl28 -0.00101 0.00016 0.00113
Cl29 0.00390 0.00032 -0.00161
Cl30 -0.00336 0.00539 0.00075
Cl31 0.00044 -0.00161 0.00168
Cl32 -0.00204 0.00285 -0.00057
Cl33 0.00032 -0.00022 0.00165
Cl34 -0.00442 -0.00003 -0.00161
Cl35 0.00043 -0.00113 -0.00164
Cl36 -0.00143 -0.00055 0.00345
K1 -0.00002 -0.00007 -0.00067
K2 0.00153 -0.00082 -0.00088
K3 0.00115 -0.00062 -0.00037
K4 0.00019 -0.00089 0.00073
V1 0.00110 -0.00004 -0.00299
V2 0.00100 0.00038 -0.00031
V3 0.00120 -0.00188 0.00287
V4 -0.00014 0.00042 0.00176
V5 0.00139 -0.00118 -0.00131
V6 -0.00134 -0.00031 0.00186
V7 0.00303 -0.00312 0.00781
V8 -0.01174 0.00667 0.03047
V9 0.00173 -0.00020 -0.00300
V10 0.00148 -0.00064 -0.00008
V11 0.01375 0.00626 0.01401
V12 -0.00137 -0.00168 -0.00102
Rb1 -0.00094 -0.00009 0.00049
Rb2 0.00056 0.00021 -0.00173
Rb3 -0.00079 0.00114 0.00085
Rb4 0.00117 -0.00063 -0.00238
Tl1 0.00452 -0.00208 0.00013
Tl2 0.00288 0.00054 0.00167
Tl3 -0.00202 0.00099 0.00098
Tl4 0.00272 -0.00177 0.00061

Cl13 moved by -0.00156 -0.00347 -0.01451
Cl1 -0.00166 -0.00067 0.00089
Cl2 -0.00058 0.00069 -0.00011
Cl3 -0.00015 0.00057 -0.00133
Cl4 -0.00096 0.00071 0.00057
Cl5 0.00179 -0.00126 0.00092
Cl6 -0.00078 0.00051 0.00163
Cl7 0.00176 -0.00114 0.00120
Cl8 -0.00127 0.00076 -0.00319
Cl9 0.00140 0.00046 0.00089
Cl10 -0.00166 -0.00032 -0.00172
Cl11 0.00135 0.00139 -0.00267
Cl12 -0.00045 0.00220 0.00278
Cl13 0.00442 0.01558 0.07556
Cl14 0.00168 0.00505 -0.00339
Cl15 -0.00159 0.00118 -0.00023
Cl16 0.00035 -0.00007 0.00064
Cl17 -0.00382 0.00331 -0.00092
Cl18 -0.00043 0.00121 0.00220
Cl19 0.00064 0.00099 -0.00008
Cl20 -0.00248 0.00045 -0.00080
Cl21 0.00240 -0.00079 -0.00203
Cl22 0.00063 -0.00290 -0.00118
Cl23 0.00010 -0.00094 -0.00254
Cl24 -0.00410 -0.00073 -0.00018
Cl25 0.00032 -0.00059 0.00174
Cl26 -0.00455 -0.00509 -0.00699
Cl27 -0.00250 0.00002 -0.00057
Cl28 -0.00107 0.00004 0.00001
Cl29 0.00104 -0.00154 0.00061
Cl30 -0.00096 -0.00072 0.00086
Cl31 0.00071 -0.00133 0.00106
Cl32 -0.00165 0.00104 -0.00271
Cl33 0.00055 -0.00093 0.00081
Cl34 0.00235 0.00241 0.00003
Cl35 0.00010 -0.00127 -0.00335
Cl36 -0.00241 0.00169 0.00112
K1 0.00008 -0.00014 0.00064
K2 0.00096 0.00010 -0.00021
K3 0.00093 -0.00097 0.00041
K4 -0.00013 -0.00030 -0.00084
V1 0.00107 0.00018 -0.00216
V2 0.00057 -0.00006 0.00116
V3 0.00132 -0.00024 0.00095
V4 -0.00104 -0.00097 -0.00015
V5 0.00217 -0.00149 0.00079
V6 -0.00137 0.00019 0.00348
V7 -0.00133 0.00366 -0.01351
V8 0.00870 -0.00738 -0.03556
V9 0.00229 -0.00077 -0.00156
V10 0.00090 -0.00028 0.00230
V11 -0.01165 -0.00935 -0.01361
V12 -0.00116 0.00190 -0.00190
Rb1 -0.00054 0.00108 0.00083
Rb2 0.00064 -0.00028 0.00015
Rb3 0.00015 0.00007 -0.00143
Rb4 0.00152 -0.00031 0.00017
Tl1 0.00411 -0.00194 -0.00244
Tl2 0.00334 -0.00040 0.00094
Tl3 -0.00211 0.00065 0.00178
Tl4 0.00207 -0.00292 0.00026

Cl14 moved by 0.01500 0.00004 0.00000
Cl1 -0.00264 0.00203 0.00322
Cl2 -0.00063 0.00261 -0.00025
Cl3 -0.00003 0.00046 -0.00108
Cl4 -0.00071 0.00058 0.00107
Cl5 0.00261 -0.00473 -0.00189
Cl6 0.00128 0.00279 0.00206
Cl7 0.00172 -0.00097 0.00157
Cl8 -0.00211 0.00024 -0.00219
Cl9 0.00705 0.00140 -0.00180
Cl10 -0.00175 -0.00036 -0.00232
Cl11 0.00143 0.00092 -0.00152
Cl12 -0.00037 0.00215 0.00272
Cl13 -0.00084 0.00152 -0.00088
Cl14 -0.07157 0.00234 0.00305
Cl15 -0.00161 0.00133 0.00000
Cl16 0.00042 -0.00008 0.00100
Cl17 0.00748 0.00227 -0.00316
Cl18 0.00845 -0.00550 0.00738
Cl19 0.00109 0.00080 0.00065
Cl20 -0.00261 0.00039 -0.00051
Cl21 0.00071 -0.00245 0.00011
Cl22 -0.00179 0.00051 -0.00344
Cl23 0.00139 -0.00088 -0.00014
Cl24 -0.00242 -0.00039 0.00180
Cl25 0.00043 0.00041 0.00108
Cl26 -0.00140 0.00221 -0.00040
Cl27 -0.00238 -0.00013 -0.00033
Cl28 -0.00101 0.00002 0.00049
Cl29 0.00275 -0.00064 -0.00035
Cl30 -0.00313 0.00172 0.00098
Cl31 0.00063 -0.00144 0.00122
Cl32 -0.00180 0.00199 -0.00168
Cl33 0.00087 -0.00094 0.00116
Cl34 -0.00082 0.00127 -0.00099
Cl35 0.00030 -0.00114 -0.00262
Cl36 -0.00202 0.00067 0.00225
K1 0.00017 -0.00043 0.00037
K2 0.00121 0.00006 -0.00066
K3 -0.00001 -0.00064 0.00010
K4 -0.00036 -0.00042 -0.00015
V1 0.00099 0.00011 -0.00247
V2 0.00066 0.00019 0.00032
V3 0.00243 -0.00117 0.00164
V4 0.02683 0.00778 0.00851
V5 0.00177 -0.00131 -0.00020
V6 -0.00159 0.00015 0.00230
V7 0.01207 -0.00093 -0.01309
V8 0.00921 -0.00715 0.00085
V9 0.00194 -0.00046 -0.00221
V10 0.00108 -0.00042 0.00126
V11 0.00097 -0.00290 0.00066
V12 -0.00130 -0.00099 -0.00127
Rb1 -0.00048 0.00057 0.00064
Rb2 0.00159 -0.00019 -0.00228
Rb3 -0.00026 0.00087 -0.00075
Rb4 0.00159 -0.00062 -0.00113
Tl1 0.00307 -0.00198 -0.00157
Tl2 0.00328 -0.00017 0.00160
Tl3 -0.00427 0.00156 0.00088
Tl4 0.00244 -0.00246 0.00046

Cl14 moved by -0.01500 -0.00004 0.00000
Cl1 0.00016 -0.00038 -0.00342
Cl2 -0.00018 -0.00095 -0.00040
Cl3 -0.00019 0.00059 -0.00102
Cl4 -0.00104 0.00066 0.00096
Cl5 0.00062 0.00234 0.00066
Cl6 -0.00302 -0.00114 0.00033
Cl7 0.00173 -0.00084 0.00173
Cl8 -0.00216 0.00023 -0.00207
Cl9 -0.00451 -0.00073 0.00398
Cl10 -0.00143 -0.00028 -0.00235
Cl11 0.00135 0.00152 -0.00244
Cl12 -0.00039 0.00210 0.00260
Cl13 0.00087 -0.00200 0.00151
Cl14 0.07137 -0.00349 -0.00279
Cl15 -0.00175 0.00136 0.00005
Cl16 0.00008 -0.00003 0.00122
Cl17 -0.00600 -0.00185 0.00362
Cl18 -0.01157 0.00551 -0.00565
Cl19 0.00115 0.00077 0.00081
Cl20 -0.00244 0.00046 -0.00050
Cl21 -0.00078 0.00215 0.00182
Cl22 -0.00228 0.00151 0.00167
Cl23 -0.00082 -0.00119 -0.00344
Cl24 -0.00232 -0.00043 0.00180
Cl25 0.00061 -0.00028 0.00089
Cl26 -0.00095 -0.00202 0.00027
Cl27 -0.00242 -0.00010 -0.00034
Cl28 -0.00107 0.00017 0.00064
Cl29 0.00220 -0.00058 -0.00066
Cl30 -0.00120 0.00297 0.00062
Cl31 0.00051 -0.00149 0.00152
Cl32 -0.00189 0.00187 -0.00163
Cl33 0.00000 -0.00019 0.00130
Cl34 -0.00125 0.00110 -0.00055
Cl35 0.00024 -0.00125 -0.00238
Cl36 -0.00183 0.00049 0.00230
K1 -0.00010 0.00021 -0.00039
K2 0.00128 -0.00079 -0.00042
K3 0.00210 -0.00094 -0.00005
K4 0.00041 -0.00077 0.00003
V1 0.00118 0.00004 -0.00269
V2 0.00090 0.00013 0.00054
V3 0.00009 -0.00094 0.00217
V4 -0.02601 -0.00731 -0.00621
V5 0.00180 -0.00136 -0.00031
V6 -0.00112 -0.00026 0.00305
V7 -0.01058 0.00164 0.00774
V8 -0.01350 0.00683 -0.00366
V9 0.00209 -0.00052 -0.00234
V10 0.00129 -0.00050 0.00098
V11 0.00164 0.00008 -0.00023
V12 -0.00123 0.00121 -0.00164
Rb1 -0.00099 0.00043 0.00067
Rb2 -0.00041 0.00013 0.00070
Rb3 -0.00036 0.00034 0.00016
Rb4 0.00110 -0.00032 -0.00108
Tl1 0.00557 -0.00204 -0.00077
Tl2 0.00298 0.00029 0.00085
Tl3 0.00013 0.00008 0.00190
Tl4 0.00234 -0.00224 0.00039

Cl14 moved by 0.00596 0.01376 0.00000
Cl1 -0.00066 0.00313 0.00565
Cl2 0.00148 0.00477 0.00017
Cl3 -0.00009 0.00048 -0.00099
Cl4 -0.00085 0.00056 0.00086
Cl5 -0.00063 0.00169 0.00179
Cl6 0.00196 0.00204 0.00219
Cl7 0.00169 -0.00097 0.00175
Cl8 -0.00206 0.00040 -0.00226
Cl9 0.00466 -0.00001 -0.00137
Cl10 -0.00174 0.00003 -0.00197
Cl11 0.00074 0.00200 -0.00358
Cl12 -0.00025 0.00207 0.00282
Cl13 0.00130 0.00170 -0.00542
Cl14 -0.02572 -0.05781 0.00059
Cl15 -0.00168 0.00131 0.00005
Cl16 0.00029 -0.00016 0.00119
Cl17 0.00459 0.00016 -0.00227
Cl18 -0.00302 -0.00340 0.00081
Cl19 0.00110 0.00089 0.00070
Cl20 -0.00257 0.00030 -0.00052
Cl21 -0.00244 0.00184 0.00330
Cl22 -0.00259 -0.00041 -0.00086
Cl23 0.00138 -0.00129 -0.00044
Cl24 -0.00243 -0.00053 0.00181
Cl25 0.00082 0.00081 0.00097
Cl26 0.00040 0.00416 -0.00063
Cl27 -0.00244 -0.00006 -0.00042
Cl28 -0.00110 0.00031 0.00063
Cl29 0.00266 0.00009 -0.00058
Cl30 -0.00311 0.00554 -0.00015
Cl31 0.00058 -0.00151 0.00128
Cl32 -0.00182 0.00189 -0.00161
Cl33 0.00065 -0.00008 0.00123
Cl34 -0.00075 0.00116 -0.00115
Cl35 0.00026 -0.00094 -0.00246
Cl36 -0.00194 0.00072 0.00205
K1 -0.00008 -0.00054 0.00057
K2 0.00176 -0.00126 -0.00048
K3 0.00089 -0.00030 -0.00011
K4 0.00010 -0.00095 -0.00027
V1 0.00105 0.00021 -0.00273
V2 0.00097 0.00003 0.00097
V3 0.00145 -0.00307 0.00103
V4 0.01743 0.01408 0.00727
V5 0.00179 -0.00139 -0.00030
V6 -0.00145 0.00030 0.00229
V7 0.00426 0.00822 -0.00310
V8 -0.00367 0.02117 -0.00731
V9 0.00208 -0.00057 -0.00208
V10 0.00118 -0.00053 0.00104
V11 -0.00009 -0.00242 0.00113
V12 -0.00239 -0.00264 -0.00145
Rb1 -0.00063 0.00058 0.00023
Rb2 0.00084 0.00071 -0.00077
Rb3 0.00005 0.00052 0.00000
Rb4 0.00115 -0.00084 -0.00170
Tl1 0.00385 -0.00136 -0.00119
Tl2 0.00305 0.00020 0.00178
Tl3 -0.00256 0.00156 0.00159
Tl4 0.00229 -0.00257 0.00045

Cl14 moved by -0.00596 -0.01376 0.00000
Cl1 -0.00180 -0.00145 -0.00574
Cl2 -0.00221 -0.00301 -0.00081
Cl3 -0.00013 0.00057 -0.00111
Cl4 -0.00091 0.00068 0.00118
Cl5 0.00382 -0.00408 -0.00301
Cl6 -0.00365 -0.00043 0.00021
Cl7 0.00176 -0.00084 0.00155
Cl8 -0.00221 0.00006 -0.00200
Cl9 -0.00220 0.00064 0.00358
Cl10 -0.00144 -0.00067 -0.00270
Cl11 0.00203 0.00045 -0.00039
Cl12 -0.00052 0.00218 0.00250
Cl13 -0.00129 -0.00221 0.00617
Cl14 0.02538 0.05846 0.00005
Cl15 -0.00169 0.00138 -0.00001
Cl16 0.00022 0.00005 0.00102
Cl17 -0.00297 0.00034 0.00264
Cl18 -0.00046 0.00360 0.00068
Cl19 0.00114 0.00068 0.00076
Cl20 -0.00248 0.00055 -0.00050
Cl21 0.00239 -0.00211 -0.00139
Cl22 -0.00149 0.00243 -0.00095
Cl23 -0.00080 -0.00076 -0.00313
Cl24 -0.00232 -0.00029 0.00179
Cl25 0.00022 -0.00068 0.00100
Cl26 -0.00278 -0.00408 0.00051
Cl27 -0.00235 -0.00017 -0.00025
Cl28 -0.00098 -0.00011 0.00050
Cl29 0.00229 -0.00131 -0.00043
Cl30 -0.00118 -0.00091 0.00178
Cl31 0.00057 -0.00143 0.00146
Cl32 -0.00187 0.00197 -0.00170
Cl33 0.00023 -0.00108 0.00122
Cl34 -0.00133 0.00121 -0.00040
Cl35 0.00028 -0.00146 -0.00255
Cl36 -0.00191 0.00045 0.00250
K1 0.00015 0.00032 -0.00058
K2 0.00073 0.00053 -0.00059
K3 0.00119 -0.00129 0.00016
K4 -0.00004 -0.00024 0.00015
V1 0.00112 -0.00006 -0.00242
V2 0.00059 0.00028 -0.00011
V3 0.00108 0.00096 0.00278
V4 -0.01709 -0.01395 -0.00515
V5 0.00178 -0.00127 -0.00021
V6 -0.00127 -0.00041 0.00306
V7 -0.00251 -0.00767 -0.00290
V8 -0.00006 -0.02294 0.00495
V9 0.00194 -0.00041 -0.00247
V10 0.00119 -0.00039 0.00121
V11 0.00273 -0.00043 -0.00072
V12 -0.00014 0.00288 -0.00146
Rb1 -0.00085 0.00042 0.00109
Rb2 0.00036 -0.00077 -0.00077
Rb3 -0.00068 0.00069 -0.00060
Rb4 0.00155 -0.00010 -0.00050
Tl1 0.00478 -0.00265 -0.00115
Tl2 0.00321 -0.00008 0.00067
Tl3 -0.00159 0.00009 0.00119
Tl4 0.00249 -0.00213 0.00040

Cl14 moved by 0.00156 0.00347 0.01451
Cl1 0.00215 0.00609 0.00692
Cl2 -0.00019 0.00143 -0.00100
Cl3 -0.00006 0.00055 -0.00056
Cl4 -0.00078 0.00051 0.00129
Cl5 0.00033 0.00157 -0.00088
Cl6 0.00062 0.00162 -0.00007
Cl7 0.00162 -0.00059 0.00224
Cl8 -0.00237 0.00014 -0.00169
Cl9 -0.00205 -0.00090 0.00036
Cl10 -0.00165 0.00002 -0.00199
Cl11 0.00215 0.00010 -0.00069
Cl12 -0.00024 0.00221 0.00329
Cl13 -0.00076 -0.00533 0.00452
Cl14 -0.00269 -0.01607 -0.07874
Cl15 -0.00172 0.00133 0.00047
Cl16 0.00030 0.00003 0.00150
Cl17 -0.00020 -0.00067 -0.00125
Cl18 0.00291 -0.00300 0.00172
Cl19 0.00116 0.00076 0.00108
Cl20 -0.00252 0.00035 0.00001
Cl21 -0.00259 0.00397 0.00122
Cl22 -0.00450 0.00147 0.00197
Cl23 0.00213 -0.00096 0.00015
Cl24 -0.00228 -0.00055 0.00243
Cl25 0.00071 0.00021 0.00078
Cl26 -0.00064 0.00165 -0.00102
Cl27 -0.00232 -0.00017 0.00002
Cl28 -0.00099 0.00005 0.00092
Cl29 0.00243 -0.00047 -0.00087
Cl30 -0.00233 0.00239 -0.00079
Cl31 0.00032 -0.00162 0.00193
Cl32 -0.00190 0.00219 -0.00118
Cl33 0.00069 -0.00072 0.00085
Cl34 -0.00105 0.00098 -0.00060
Cl35 0.00026 -0.00112 -0.00245
Cl36 -0.00181 0.00043 0.00271
K1 0.00021 0.00026 -0.00012
K2 0.00146 -0.00065 0.00014
K3 0.00120 -0.00086 0.00080
K4 0.00028 -0.00100 -0.00025
V1 0.00115 0.00004 -0.00351
V2 0.00060 0.00029 -0.00044
V3 0.00120 -0.00270 0.00243
V4 0.01269 0.00786 0.01487
V5 0.00169 -0.00139 -0.00099
V6 -0.00156 0.00012 0.00149
V7 -0.01106 0.00778 0.03292
V8 0.00008 -0.00388 0.00948
V9 0.00199 -0.00037 -0.00291
V10 0.00123 -0.00057 0.00059
V11 0.00163 -0.00080 0.00121
V12 -0.00134 -0.00068 -0.00054
Rb1 -0.00083 0.00036 -0.00037
Rb2 -0.00055 0.00069 0.00353
Rb3 -0.00036 0.00079 -0.00045
Rb4 0.00111 -0.00109 -0.00154
Tl1 0.00455 -0.00181 -0.00150
Tl2 0.00304 0.00039 0.00014
Tl3 -0.00286 0.00167 0.00272
Tl4 0.00232 -0.00231 -0.00025

Cl14 moved by -0.00156 -0.00347 -0.01451
Cl1 -0.00453 -0.00427 -0.00685
Cl2 -0.00060 0.00023 0.00036
Cl3 -0.00016 0.00050 -0.00155
Cl4 -0.00098 0.00074 0.00075
Cl5 0.00290 -0.00400 -0.00039
Cl6 -0.00236 -0.00002 0.00244
Cl7 0.00183 -0.00123 0.00106
Cl8 -0.00190 0.00032 -0.00257
Cl9 0.00449 0.00154 0.00189
Cl10 -0.00154 -0.00066 -0.00268
Cl11 0.00061 0.00236 -0.00328
Cl12 -0.00052 0.00203 0.00202
Cl13 0.00075 0.00475 -0.00377
Cl14 0.00501 0.01507 0.07845
Cl15 -0.00164 0.00135 -0.00043
Cl16 0.00020 -0.00014 0.00071
Cl17 0.00194 0.00116 0.00154
Cl18 -0.00624 0.00312 -0.00020
Cl19 0.00107 0.00081 0.00038
Cl20 -0.00253 0.00050 -0.00103
Cl21 0.00257 -0.00430 0.00071
Cl22 0.00037 0.00056 -0.00373
Cl23 -0.00160 -0.00110 -0.00376
Cl24 -0.00246 -0.00027 0.00116
Cl25 0.00034 -0.00008 0.00119
Cl26 -0.00171 -0.00146 0.00089
Cl27 -0.00247 -0.00006 -0.00070
Cl28 -0.00109 0.00014 0.00021
Cl29 0.00251 -0.00075 -0.00014
Cl30 -0.00198 0.00229 0.00238
Cl31 0.00083 -0.00131 0.00079
Cl32 -0.00178 0.00167 -0.00213
Cl33 0.00018 -0.00043 0.00161
Cl34 -0.00103 0.00140 -0.00095
Cl35 0.00028 -0.00127 -0.00255
Cl36 -0.00204 0.00074 0.00184
K1 -0.00015 -0.00048 0.00009
K2 0.00103 -0.00008 -0.00123
K3 0.00089 -0.00073 -0.00076
K4 -0.00022 -0.00020 0.00014
V1 0.00101 0.00011 -0.00163
V2 0.00096 0.00003 0.00131
V3 0.00133 0.00059 0.00140
V4 -0.01338 -0.00816 -0.01323
V5 0.00188 -0.00127 0.00049
V6 -0.00115 -0.00024 0.00387
V7 0.01144 -0.00670 -0.03652
V8 -0.00443 0.00376 -0.01247
V9 0.00203 -0.00061 -0.00164
V10 0.00114 -0.00034 0.00165
V11 0.00099 -0.00204 -0.00078
V12 -0.00119 0.00091 -0.00238
Rb1 -0.00064 0.00064 0.00169
Rb2 0.00185 -0.00078 -0.00551
Rb3 -0.00026 0.00042 -0.00013
Rb4 0.00159 0.00016 -0.00066
Tl1 0.00409 -0.00220 -0.00081
Tl2 0.00323 -0.00027 0.00232
Tl3 -0.00123 -0.00005 0.00004
Tl4 0.00246 -0.00239 0.00111

Cl15 moved by 0.01500 0.00004 0.00000
Cl1 -0.00108 0.00080 0.00002
Cl2 -0.00034 0.00076 -0.00022
Cl3 -0.00035 0.00260 -0.00073
Cl4 -0.00097 0.00098 0.00093
Cl5 0.00165 -0.00115 -0.00067
Cl6 -0.00083 0.00057 0.00144
Cl7 0.01138 -0.00654 -0.00460
Cl8 -0.00105 -0.00351 -0.00075
Cl9 0.00113 0.00037 0.00120
Cl10 -0.00162 -0.00027 -0.00227
Cl11 0.00120 0.00117 -0.00197
Cl12 0.00032 -0.00018 0.00359
Cl13 0.00017 -0.00028 0.00023
Cl14 0.00092 -0.00013 0.00076
Cl15 -0.07172 0.00447 -0.00103
Cl16 -0.00061 0.00162 0.00213
Cl17 0.00065 0.00029 0.00030
Cl18 -0.00153 0.00015 0.00099
Cl19 0.00328 0.00276 -0.00001
Cl20 -0.00225 0.00040 -0.00064
Cl21 -0.00012 -0.00012 0.00092
Cl22 -0.00119 0.00119 -0.00273
Cl23 0.00049 -0.00084 -0.00151
Cl24 0.00301 0.00047 0.00466
Cl25 0.00057 -0.00002 0.00102
Cl26 -0.00110 0.00010 -0.00002
Cl27 -0.00258 0.00171 -0.00042
Cl28 -0.00236 0.00133 -0.00277
Cl29 0.00246 -0.00063 -0.00041
Cl30 -0.00213 0.00234 0.00084
Cl31 -0.00042 -0.00209 0.00120
Cl32 0.00513 0.00410 0.00199
Cl33 0.00047 -0.00055 0.00117
Cl34 -0.00100 0.00092 -0.00123
Cl35 0.00010 -0.00177 -0.00007
Cl36 -0.00150 0.00015 0.00233
K1 -0.00036 0.00010 0.00005
K2 0.00152 -0.00030 -0.00053
K3 0.00114 -0.00098 -0.00030
K4 0.00026 -0.00068 0.00001
V1 0.01257 -0.00703 -0.00490
V2 0.00196 0.00002 0.00070
V3 0.00120 -0.00098 0.00179
V4 -0.00068 -0.00019 0.00063
V5 0.02802 0.00586 -0.00749
V6 -0.00166 -0.00162 0.00222
V7 0.00060 0.00050 -0.00251
V8 -0.00233 -0.00014 -0.00144
V9 0.00197 -0.00160 -0.00248
V10 0.01150 -0.00127 0.00983
V11 0.00123 -0.00146 0.00031
V12 -0.00136 0.00024 -0.00151
Rb1 -0.00176 0.00065 0.00061
Rb2 0.00065 0.00025 -0.00036
Rb3 -0.00020 0.00029 -0.00064
Rb4 0.00051 -0.00044 -0.00076
Tl1 0.00568 -0.00214 -0.00049
Tl2 0.00105 0.00080 0.00174
Tl3 -0.00197 0.00070 0.00131
Tl4 0.00229 -0.00177 0.00060

Cl15 moved by -0.01500 -0.00004 0.00000
Cl1 -0.00138 0.00088 -0.00016
Cl2 -0.00045 0.00091 -0.00043
Cl3 0.00012 -0.00153 -0.00136
Cl4 -0.00079 0.00026 0.00111
Cl5 0.00158 -0.00128 -0.00059
Cl6 -0.00091 0.00104 0.00094
Cl7 -0.00815 0.00485 0.00806
Cl8 -0.00321 0.00394 -0.00347
Cl9 0.00131 0.00027 0.00102
Cl10 -0.00156 -0.00037 -0.00239
Cl11 0.00157 0.00127 -0.00198
Cl12 -0.00107 0.00444 0.00174
Cl13 -0.00016 -0.00023 0.00045
Cl14 0.00078 -0.00008 0.00085
Cl15 0.07035 -0.00085 -0.00023
Cl16 0.00109 -0.00176 0.00003
Cl17 0.00103 0.00018 0.00002
Cl18 -0.00183 -0.00001 0.00056
Cl19 -0.00105 -0.00123 0.00149
Cl20 -0.00280 0.00045 -0.00038
Cl21 0.00006 -0.00015 0.00100
Cl22 -0.00288 0.00084 0.00090
Cl23 0.00010 -0.00121 -0.00204
Cl24 -0.00785 -0.00132 -0.00109
Cl25 0.00047 0.00014 0.00095
Cl26 -0.00125 0.00010 -0.00012
Cl27 -0.00220 -0.00193 -0.00026
Cl28 0.00030 -0.00111 0.00385
Cl29 0.00249 -0.00059 -0.00060
Cl30 -0.00218 0.00233 0.00076
Cl31 0.00157 -0.00087 0.00153
Cl32 -0.00861 -0.00018 -0.00515
Cl33 0.00040 -0.00059 0.00129
Cl34 -0.00108 0.00145 -0.00032
Cl35 0.00040 -0.00063 -0.00492
Cl36 -0.00234 0.00100 0.00222
K1 0.00043 -0.00031 -0.00006
K2 0.00096 -0.00043 -0.00054
K3 0.00094 -0.00061 0.00036
K4 -0.00020 -0.00051 -0.00013
V1 -0.01040 0.00729 -0.00023
V2 -0.00039 0.00029 0.00016
V3 0.00132 -0.00113 0.00202
V4 -0.00051 -0.00037 0.00099
V5 -0.02653 -0.00956 0.00766
V6 -0.00103 0.00149 0.00313
V7 0.00106 0.00009 -0.00333
V8 -0.00197 -0.00006 -0.00139
V9 0.00205 0.00064 -0.00208
V10 -0.00898 0.00025 -0.00718
V11 0.00140 -0.00137 0.00012
V12 -0.00116 -0.00001 -0.00140
Rb1 0.00028 0.00034 0.00070
Rb2 0.00055 -0.00032 -0.00121
Rb3 -0.00043 0.00092 0.00004
Rb4 0.00218 -0.00050 -0.00144
Tl1 0.00297 -0.00189 -0.00184
Tl2 0.00524 -0.00069 0.00070
Tl3 -0.00216 0.00093 0.00147
Tl4 0.00249 -0.00292 0.00024

Cl15 moved by 0.00596 0.01376 0.00000
Cl1 -0.00121 0.00078 -0.00011
Cl2 -0.00038 0.00086 -0.00035
Cl3 0.00143 0.00448 -0.00058
Cl4 -0.00059 0.00137 0.00101
Cl5 0.00165 -0.00112 -0.00072
Cl6 -0.00086 0.00075 0.00120
Cl7 0.00038 -0.00434 0.00166
Cl8 -0.00443 0.00326 -0.00454
Cl9 0.00119 0.00048 0.00133
Cl10 -0.00157 -0.00013 -0.00239
Cl11 0.00125 0.00157 -0.00235
Cl12 -0.00273 0.00431 0.00001
Cl13 0.00004 -0.00032 0.00048
Cl14 0.00087 -0.00014 0.00079
Cl15 -0.02628 -0.05775 -0.00034
Cl16 0.00143 0.00188 0.00665
Cl17 0.00082 0.00014 0.00018
Cl18 -0.00176 -0.00004 0.00079
Cl19 0.00387 0.00205 -0.00012
Cl20 -0.00231 0.00110 -0.00048
Cl21 -0.00009 -0.00031 0.00100
Cl22 -0.00119 0.00085 -0.00241
Cl23 0.00056 -0.00094 -0.00138
Cl24 0.00068 -0.00083 0.00432
Cl25 0.00048 0.00023 0.00092
Cl26 -0.00121 0.00008 -0.00002
Cl27 -0.00053 0.00387 -0.00082
Cl28 -0.00044 0.00227 -0.00489
Cl29 0.00248 -0.00054 -0.00045
Cl30 -0.00213 0.00238 0.00079
Cl31 -0.00044 0.00177 0.00227
Cl32 0.00206 0.00190 0.00092
Cl33 0.00054 -0.00050 0.00098
Cl34 -0.00155 0.00193 0.00064
Cl35 -0.00028 -0.00260 -0.00256
Cl36 -0.00174 0.00103 0.00228
K1 0.00009 -0.00047 0.00019
K2 0.00136 -0.00035 -0.00013
K3 0.00098 -0.00064 -0.00039
K4 -0.00013 -0.00087 0.00047
V1 -0.00114 0.02323 0.00379
V2 0.00099 -0.00182 0.00129
V3 0.00127 -0.00114 0.00201
V4 -0.00056 -0.00028 0.00074
V5 0.01874 0.01244 -0.00627
V6 -0.00275 -0.00114 0.00179
V7 0.00071 0.00058 -0.00259
V8 -0.00211 -0.00008 -0.00154
V9 0.00091 -0.00321 -0.00229
V10 0.00449 0.00746 0.00108
V11 0.00146 -0.00145 -0.00021
V12 -0.00132 0.00011 -0.00128
Rb1 -0.00100 0.00088 0.00084
Rb2 0.00094 -0.00013 -0.00107
Rb3 -0.00039 0.00029 -0.00086
Rb4 0.00096 0.00003 -0.00101
Tl1 0.00477 -0.00093 -0.00112
Tl2 0.00268 0.00071 0.00103
Tl3 -0.00215 0.00055 0.00140
Tl4 0.00318 -0.00355 0.00042

Cl15 moved by -0.00596 -0.01376 0.00000
Cl1 -0.00125 0.00090 -0.00004
Cl2 -0.00041 0.00080 -0.00030
Cl3 -0.00162 -0.00332 -0.00150
Cl4 -0.00117 -0.00013 0.00103
Cl5 0.00158 -0.00130 -0.00054
Cl6 -0.00088 0.00086 0.00117
Cl7 0.00319 0.00246 0.00158
Cl8 0.00020 -0.00282 0.00032
Cl9 0.00125 0.00016 0.00089
Cl10 -0.00162 -0.00051 -0.00228
Cl11 0.00153 0.00087 -0.00160
Cl12 0.00195 -0.00006 0.00530
Cl13 -0.00004 -0.00019 0.00021
Cl14 0.00083 -0.00006 0.00082
Cl15 0.02495 0.05953 -0.00058
Cl16 -0.00093 -0.00199 -0.00437
Cl17 0.00086 0.00034 0.00014
Cl18 -0.00160 0.00018 0.00076
Cl19 -0.00167 -0.00048 0.00160
Cl20 -0.00274 -0.00025 -0.00054
Cl21 0.00002 0.00004 0.00092
Cl22 -0.00288 0.00117 0.00060
Cl23 0.00004 -0.00112 -0.00217
Cl24 -0.00544 0.00002 -0.00073
Cl25 0.00056 -0.00011 0.00105
Cl26 -0.00114 0.00012 -0.00012
Cl27 -0.00432 -0.00421 0.00016
Cl28 -0.00164 -0.00207 0.00608
Cl29 0.00246 -0.00068 -0.00057
Cl30 -0.00218 0.00229 0.00081
Cl31 0.00156 -0.00468 0.00049
Cl32 -0.00569 0.00195 -0.00418
Cl33 0.00033 -0.00064 0.00148
Cl34 -0.00051 0.00043 -0.00220
Cl35 0.00081 0.00020 -0.00247
Cl36 -0.00211 0.00015 0.00227
K1 -0.00002 0.00026 -0.00022
K2 0.00113 -0.00038 -0.00094
K3 0.00110 -0.00094 0.00045
K4 0.00018 -0.00031 -0.00059
V1 0.00275 -0.02147 -0.00847
V2 0.00057 0.00213 -0.00044
V3 0.00126 -0.00098 0.00181
V4 -0.00063 -0.00028 0.00088
V5 -0.01672 -0.01578 0.00624
V6 0.00003 0.00104 0.00354
V7 0.00096 0.00001 -0.00325
V8 -0.00219 -0.00013 -0.00130
V9 0.00312 0.00223 -0.00227
V10 -0.00220 -0.00835 0.00102
V11 0.00117 -0.00139 0.00064
V12 -0.00120 0.00012 -0.00162
Rb1 -0.00048 0.00012 0.00047
Rb2 0.00026 0.00007 -0.00050
Rb3 -0.00024 0.00092 0.00026
Rb4 0.00174 -0.00097 -0.00119
Tl1 0.00387 -0.00309 -0.00118
Tl2 0.00361 -0.00060 0.00141
Tl3 -0.00198 0.00108 0.00138
Tl4 0.00161 -0.00115 0.00043

Cl15 moved by 0.00156 0.00347 0.01451
Cl1 -0.00114 0.00063 0.00022
Cl2 -0.00033 0.00069 0.00011
Cl3 0.00023 0.00115 -0.00172
Cl4 -0.00092 0.00086 0.00089
Cl5 0.00169 -0.00140 -0.00027
Cl6 -0.00070 -0.00026 0.00240
Cl7 -0.00357 0.00049 0.00264
Cl8 -0.00183 -0.00154 -0.00356
Cl9 0.00109 0.00051 0.00189
Cl10 -0.00168 -0.00030 -0.00246
Cl11 0.00133 0.00098 -0.00170
Cl12 0.00097 -0.00111 0.00172
Cl13 -0.00006 -0.00013 0.00061
Cl14 0.00083 -0.00007 0.00124
Cl15 -0.00928 -0.01315 -0.07389
Cl16 0.00154 0.00608 0.00792
Cl17 0.00040 0.00040 0.00100
Cl18 -0.00085 0.00060 0.00189
Cl19 0.00100 0.00057 -0.00102
Cl20 -0.00229 0.00070 -0.00089
Cl21 -0.00027 0.00002 0.00180
Cl22 -0.00332 0.00080 0.00024
Cl23 0.00055 -0.00073 -0.00125
Cl24 0.00211 0.00052 0.00205
Cl25 0.00049 0.00016 0.00114
Cl26 -0.00118 0.00019 0.00043
Cl27 -0.00164 0.00121 -0.00126
Cl28 -0.00427 -0.00390 0.00452
Cl29 0.00261 -0.00048 -0.00009
Cl30 -0.00212 0.00234 0.00106
Cl31 0.00015 0.00024 0.00021
Cl32 0.00148 0.00296 -0.00166
Cl33 0.00032 -0.00070 0.00187
Cl34 -0.00204 0.00259 0.00100
Cl35 0.00231 -0.00255 0.00061
Cl36 -0.00204 0.00094 0.00185
K1 -0.00024 0.00017 -0.00020
K2 0.00144 -0.00019 -0.00141
K3 0.00106 -0.00107 -0.00119
K4 0.00019 -0.00016 0.00004
V1 -0.00195 0.01443 0.01106
V2 0.00092 0.00091 0.00130
V3 0.00124 -0.00088 0.00158
V4 -0.00084 -0.00003 -0.00027
V5 -0.00171 -0.00180 0.01037
V6 -0.00252 -0.00136 0.00307
V7 0.00109 0.00026 -0.00372
V8 -0.00234 -0.00048 -0.00229
V9 0.00157 -0.00110 -0.00139
V10 0.01261 -0.00291 0.03409
V11 0.00162 -0.00176 -0.00076
V12 -0.00135 0.00049 -0.00216
Rb1 -0.00094 0.00077 0.00160
Rb2 0.00084 -0.00027 -0.00124
Rb3 -0.00053 -0.00003 -0.00050
Rb4 0.00109 -0.00037 -0.00149
Tl1 0.00496 -0.00186 -0.00055
Tl2 0.00364 -0.00032 0.00261
Tl3 -0.00191 0.00076 0.00046
Tl4 0.00247 -0.00251 0.00151

Cl15 moved by -0.00156 -0.00347 -0.01451
Cl1 -0.00132 0.00105 -0.00037
Cl2 -0.00046 0.00098 -0.00076
Cl3 -0.00046 -0.00011 -0.00037
Cl4 -0.00084 0.00038 0.00114
Cl5 0.00154 -0.00102 -0.00100
Cl6 -0.00105 0.00190 -0.00006
Cl7 0.00700 -0.00230 0.00063
Cl8 -0.00247 0.00206 -0.00073
Cl9 0.00135 0.00013 0.00032
Cl10 -0.00151 -0.00035 -0.00219
Cl11 0.00145 0.00146 -0.00226
Cl12 -0.00173 0.00536 0.00364
Cl13 0.00007 -0.00038 0.00008
Cl14 0.00087 -0.00013 0.00036
Cl15 0.00496 0.01574 0.07185
Cl16 -0.00100 -0.00603 -0.00550
Cl17 0.00130 0.00007 -0.00070
Cl18 -0.00253 -0.00048 -0.00036
Cl19 0.00125 0.00101 0.00248
Cl20 -0.00276 0.00015 -0.00012
Cl21 0.00020 -0.00029 0.00011
Cl22 -0.00074 0.00123 -0.00205
Cl23 0.00005 -0.00133 -0.00231
Cl24 -0.00694 -0.00135 0.00157
Cl25 0.00056 -0.00004 0.00084
Cl26 -0.00117 0.00000 -0.00058
Cl27 -0.00316 -0.00144 0.00060
Cl28 0.00215 0.00404 -0.00334
Cl29 0.00233 -0.00075 -0.00092
Cl30 -0.00219 0.00233 0.00053
Cl31 0.00099 -0.00318 0.00251
Cl32 -0.00517 0.00090 -0.00165
Cl33 0.00056 -0.00045 0.00057
Cl34 0.00000 -0.00027 -0.00260
Cl35 -0.00175 0.00013 -0.00558
Cl36 -0.00180 0.00023 0.00271
K1 0.00031 -0.00038 0.00019
K2 0.00105 -0.00054 0.00034
K3 0.00103 -0.00052 0.00125
K4 -0.00014 -0.00104 -0.00017
V1 0.00397 -0.01376 -0.01620
V2 0.00064 -0.00061 -0.00043
V3 0.00129 -0.00124 0.00223
V4 -0.00034 -0.00053 0.00191
V5 0.00536 -0.00086 -0.01101
V6 -0.00018 0.00126 0.00230
V7 0.00056 0.00033 -0.00212
V8 -0.00195 0.00029 -0.00055
V9 0.00246 0.00013 -0.00317
V10 -0.00908 0.00144 -0.02958
V11 0.00101 -0.00107 0.00119
V12 -0.00117 -0.00027 -0.00074
Rb1 -0.00055 0.00023 -0.00031
Rb2 0.00036 0.00022 -0.00032
Rb3 -0.00008 0.00126 -0.00011
Rb4 0.00160 -0.00057 -0.00069
Tl1 0.00363 -0.00213 -0.00197
Tl2 0.00261 0.00045 -0.00019
Tl3 -0.00222 0.00087 0.00234
Tl4 0.00230 -0.00218 -0.00068

Cl16 moved by 0.01500 0.00004 0.00000
Cl1 -0.00115 0.00083 -0.00002
Cl2 -0.00035 0.00074 -0.00025
Cl3 -0.00147 0.00170 -0.00433
Cl4 -0.00114 0.00239 0.00097
Cl5 0.00169 -0.00118 -0.00053
Cl6 -0.00094 0.00075 0.00133
Cl7 0.00879 0.00152 0.00553
Cl8 -0.00310 -0.00047 -0.00237
Cl9 0.00107 -0.00011 0.00043
Cl10 -0.00151 -0.00029 -0.00237
Cl11 0.00156 0.00121 -0.00189
Cl12 -0.00057 0.00153 0.00518
Cl13 0.00010 -0.00029 0.00024
Cl14 0.00102 -0.00014 0.00085
Cl15 -0.00251 0.00302 0.00108
Cl16 -0.07424 0.00211 0.00063
Cl17 0.00083 0.00023 0.00035
Cl18 -0.00169 0.00005 0.00080
Cl19 0.00136 0.00077 0.00055
Cl20 -0.00029 0.00256 -0.00146
Cl21 0.00118 0.00028 -0.00115
Cl22 -0.00216 0.00102 -0.00094
Cl23 0.00563 0.00014 0.00153
Cl24 -0.00213 -0.00024 0.00208
Cl25 0.00056 0.00001 0.00106
Cl26 -0.00101 0.00007 0.00004
Cl27 -0.00249 0.00025 -0.00045
Cl28 -0.00132 0.00217 0.00084
Cl29 0.00247 -0.00064 -0.00044
Cl30 -0.00210 0.00244 0.00074
Cl31 0.00154 -0.00558 0.00318
Cl32 0.00807 -0.00387 -0.00807
Cl33 0.00037 -0.00042 0.00131
Cl34 -0.00125 0.00122 -0.00075
Cl35 0.00098 -0.00357 -0.00154
Cl36 -0.00194 0.00046 0.00229
K1 -0.00004 0.00034 0.00014
K2 0.00148 -0.00057 -0.00054
K3 0.00201 -0.00085 0.00052
K4 0.00029 -0.00053 -0.00004
V1 0.01210 -0.00103 0.00647
V2 0.00081 -0.00100 0.00036
V3 0.00118 -0.00102 0.00184
V4 -0.00077 -0.00021 0.00090
V5 0.00154 -0.00298 -0.00071
V6 0.02765 0.00860 -0.00527
V7 0.00071 0.00029 -0.00298
V8 -0.00254 0.00016 -0.00096
V9 0.00328 -0.00062 -0.00207
V10 0.01262 -0.00767 -0.00120
V11 0.00130 -0.00136 0.00008
V12 -0.00133 0.00016 -0.00161
Rb1 -0.00155 0.00056 0.00098
Rb2 -0.00032 0.00042 -0.00037
Rb3 -0.00029 0.00052 -0.00030
Rb4 0.00020 -0.00032 -0.00111
Tl1 0.00455 -0.00227 -0.00160
Tl2 0.00313 0.00050 0.00189
Tl3 -0.00162 0.00020 0.00073
Tl4 0.00178 -0.00199 0.00044

Cl16 moved by -0.01500 -0.00004 0.00000
Cl1 -0.00131 0.00085 -0.00012
Cl2 -0.00044 0.00092 -0.00040
Cl3 0.00123 -0.00068 0.00228
Cl4 -0.00064 -0.00115 0.00107
Cl5 0.00154 -0.00124 -0.00074
Cl6 -0.00080 0.00086 0.00105
Cl7 -0.00556 -0.00339 -0.00239
Cl8 -0.00117 0.00096 -0.00189
Cl9 0.00138 0.00074 0.00180
Cl10 -0.00167 -0.00035 -0.00230
Cl11 0.00122 0.00124 -0.00206
Cl12 -0.00016 0.00271 0.00013
Cl13 -0.00009 -0.00022 0.00045
Cl14 0.00068 -0.00006 0.00076
Cl15 -0.00082 -0.00030 -0.00098
Cl16 0.07274 -0.00320 0.00286
Cl17 0.00085 0.00025 -0.00003
Cl18 -0.00166 0.00009 0.00076
Cl19 0.00088 0.00079 0.00090
Cl20 -0.00474 -0.00167 0.00042
Cl21 -0.00126 -0.00057 0.00311
Cl22 -0.00193 0.00100 -0.00084
Cl23 -0.00493 -0.00216 -0.00503
Cl24 -0.00261 -0.00058 0.00152
Cl25 0.00049 0.00012 0.00091
Cl26 -0.00134 0.00012 -0.00018
Cl27 -0.00230 -0.00048 -0.00022
Cl28 -0.00075 -0.00199 0.00029
Cl29 0.00247 -0.00059 -0.00057
Cl30 -0.00221 0.00222 0.00086
Cl31 -0.00039 0.00268 -0.00048
Cl32 -0.01153 0.00761 0.00459
Cl33 0.00050 -0.00073 0.00115
Cl34 -0.00082 0.00115 -0.00079
Cl35 -0.00046 0.00116 -0.00347
Cl36 -0.00191 0.00070 0.00226
K1 0.00011 -0.00056 -0.00016
K2 0.00100 -0.00016 -0.00053
K3 0.00006 -0.00073 -0.00046
K4 -0.00023 -0.00066 -0.00008
V1 -0.01006 0.00127 -0.01204
V2 0.00076 0.00130 0.00050
V3 0.00134 -0.00110 0.00197
V4 -0.00042 -0.00035 0.00072
V5 0.00201 0.00033 0.00020
V6 -0.02827 -0.00765 0.00994
V7 0.00095 0.00030 -0.00286
V8 -0.00175 -0.00036 -0.00189
V9 0.00074 -0.00035 -0.00248
V10 -0.01025 0.00663 0.00341
V11 0.00133 -0.00148 0.00035
V12 -0.00120 0.00007 -0.00130
Rb1 0.00008 0.00044 0.00034
Rb2 0.00144 -0.00045 -0.00118
Rb3 -0.00033 0.00069 -0.00030
Rb4 0.00250 -0.00062 -0.00109
Tl1 0.00408 -0.00175 -0.00073
Tl2 0.00314 -0.00037 0.00056
Tl3 -0.00250 0.00143 0.00206
Tl4 0.00301 -0.00271 0.00041

Cl16 moved by 0.00596 0.01376 0.00000
Cl1 -0.00126 0.00082 -0.00001
Cl2 -0.00045 0.00103 -0.00041
Cl3 0.00045 0.00259 -0.00640
Cl4 0.00097 0.00442 0.00063
Cl5 0.00172 -0.00112 -0.00057
Cl6 -0.00089 0.00084 0.00137
Cl7 0.00571 -0.00084 0.00439
Cl8 -0.00322 0.00349 -0.00114
Cl9 0.00063 0.00120 0.00289
Cl10 -0.00146 -0.00030 -0.00257
Cl11 0.00159 0.00175 -0.00200
Cl12 -0.00099 0.00074 0.00259
Cl13 0.00004 -0.00031 0.00032
Cl14 0.00090 -0.00022 0.00093
Cl15 -0.00047 0.00327 0.00566
Cl16 -0.02738 -0.05951 0.00182
Cl17 0.00081 0.00014 0.00031
Cl18 -0.00169 -0.00009 0.00084
Cl19 0.00131 0.00149 0.00078
Cl20 0.00036 0.00171 -0.00146
Cl21 0.00116 -0.00015 -0.00087
Cl22 -0.00210 0.00086 -0.00086
Cl23 0.00359 -0.00128 0.00096
Cl24 -0.00218 -0.00036 0.00218
Cl25 0.00054 0.00009 0.00092
Cl26 -0.00114 0.00004 -0.00013
Cl27 -0.00212 0.00065 -0.00033
Cl28 0.00045 0.00397 0.00106
Cl29 0.00244 -0.00057 -0.00064
Cl30 -0.00212 0.00245 0.00067
Cl31 -0.00197 0.00195 -0.00148
Cl32 -0.00321 -0.00143 -0.00159
Cl33 0.00037 -0.00023 0.00116
Cl34 -0.00114 0.00139 -0.00069
Cl35 -0.00207 0.00092 -0.00500
Cl36 -0.00209 0.00097 0.00195
K1 0.00055 -0.00095 -0.00006
K2 0.00103 -0.00080 0.00001
K3 0.00139 0.00005 0.00006
K4 0.00016 -0.00055 0.00033
V1 0.00448 0.00808 -0.00265
V2 -0.00025 -0.00254 0.00042
V3 0.00118 -0.00112 0.00210
V4 -0.00039 -0.00029 0.00029
V5 0.00045 -0.00246 -0.00114
V6 0.01800 0.01486 -0.00403
V7 0.00083 0.00033 -0.00305
V8 -0.00233 0.00025 -0.00098
V9 0.00214 -0.00246 -0.00141
V10 -0.00059 0.02113 0.00692
V11 0.00134 -0.00136 0.00021
V12 -0.00125 0.00000 -0.00135
Rb1 -0.00115 0.00099 0.00073
Rb2 0.00041 0.00072 -0.00089
Rb3 -0.00035 0.00044 -0.00027
Rb4 0.00110 -0.00008 -0.00093
Tl1 0.00430 -0.00180 -0.00179
Tl2 0.00349 -0.00011 0.00091
Tl3 -0.00217 0.00014 0.00059
Tl4 0.00253 -0.00284 0.00078

Cl16 moved by -0.00596 -0.01376 0.00000
Cl1 -0.00120 0.00086 -0.00014
Cl2 -0.00034 0.00063 -0.00024
Cl3 -0.00066 -0.00154 0.00424
Cl4 -0.00267 -0.00308 0.00139
Cl5 0.00152 -0.00130 -0.00070
Cl6 -0.00085 0.00077 0.00101
Cl7 -0.00233 -0.00095 -0.00113
Cl8 -0.00103 -0.00305 -0.00314
Cl9 0.00180 -0.00055 -0.00064
Cl10 -0.00173 -0.00034 -0.00210
Cl11 0.00119 0.00069 -0.00194
Cl12 0.00024 0.00351 0.00276
Cl13 -0.00003 -0.00020 0.00036
Cl14 0.00080 0.00001 0.00068
Cl15 -0.00289 -0.00058 -0.00568
Cl16 0.02579 0.06028 0.00132
Cl17 0.00087 0.00034 0.00001
Cl18 -0.00167 0.00023 0.00072
Cl19 0.00093 0.00008 0.00067
Cl20 -0.00537 -0.00086 0.00041
Cl21 -0.00124 -0.00012 0.00282
Cl22 -0.00199 0.00117 -0.00093
Cl23 -0.00298 -0.00079 -0.00450
Cl24 -0.00257 -0.00045 0.00142
Cl25 0.00051 0.00004 0.00105
Cl26 -0.00121 0.00016 0.00000
Cl27 -0.00268 -0.00088 -0.00035
Cl28 -0.00257 -0.00389 0.00006
Cl29 0.00250 -0.00065 -0.00037
Cl30 -0.00219 0.00221 0.00093
Cl31 0.00306 -0.00485 0.00417
Cl32 -0.00060 0.00535 -0.00166
Cl33 0.00051 -0.00092 0.00130
Cl34 -0.00094 0.00099 -0.00085
Cl35 0.00262 -0.00331 0.00001
Cl36 -0.00175 0.00019 0.00260
K1 -0.00048 0.00074 0.00004
K2 0.00146 0.00007 -0.00109
K3 0.00069 -0.00164 -0.00002
K4 -0.00010 -0.00064 -0.00045
V1 -0.00222 -0.00798 -0.00234
V2 0.00180 0.00286 0.00044
V3 0.00134 -0.00099 0.00172
V4 -0.00080 -0.00027 0.00133
V5 0.00312 -0.00022 0.00064
V6 -0.01913 -0.01428 0.00889
V7 0.00083 0.00025 -0.00279
V8 -0.00196 -0.00046 -0.00186
V9 0.00189 0.00149 -0.00313
V10 0.00353 -0.02364 -0.00514
V11 0.00129 -0.00148 0.00021
V12 -0.00128 0.00023 -0.00155
Rb1 -0.00033 0.00001 0.00059
Rb2 0.00078 -0.00078 -0.00067
Rb3 -0.00027 0.00077 -0.00033
Rb4 0.00159 -0.00086 -0.00127
Tl1 0.00434 -0.00223 -0.00055
Tl2 0.00278 0.00023 0.00154
Tl3 -0.00195 0.00149 0.00219
Tl4 0.00224 -0.00185 0.00008

Cl16 moved by 0.00156 0.00347 0.01451
Cl1 -0.00127 0.00091 0.00044
Cl2 -0.00048 0.00098 0.00001
Cl3 -0.00315 -0.00314 0.00253
Cl4 -0.00016 0.00195 0.00011
Cl5 0.00175 -0.00118 -0.00026
Cl6 -0.00073 0.00080 0.00177
Cl7 0.00499 0.00019 0.00168
Cl8 -0.00248 0.00171 -0.00329
Cl9 0.00034 0.00227 0.00375
Cl10 -0.00171 -0.00035 -0.00178
Cl11 0.00137 0.00146 -0.00249
Cl12 0.00155 0.00085 0.00573
Cl13 -0.00010 -0.00020 0.00081
Cl14 0.00076 0.00000 0.00121
Cl15 -0.00039 0.00714 0.00667
Cl16 -0.00730 -0.01437 -0.07284
Cl17 0.00093 0.00032 0.00074
Cl18 -0.00154 0.00014 0.00137
Cl19 0.00126 0.00096 0.00038
Cl20 -0.00244 0.00024 -0.00219
Cl21 -0.00169 -0.00069 0.00289
Cl22 -0.00223 0.00110 -0.00029
Cl23 0.00574 0.00029 -0.00098
Cl24 -0.00219 -0.00028 0.00214
Cl25 0.00051 0.00000 0.00139
Cl26 -0.00129 -0.00001 0.00027
Cl27 -0.00243 0.00012 -0.00060
Cl28 -0.00078 0.00062 -0.00011
Cl29 0.00259 -0.00081 -0.00006
Cl30 -0.00213 0.00215 0.00116
Cl31 0.00073 -0.00304 0.00005
Cl32 -0.00681 0.00321 -0.00078
Cl33 0.00036 -0.00044 0.00122
Cl34 -0.00115 0.00133 -0.00015
Cl35 0.00184 -0.00472 -0.00322
Cl36 -0.00187 0.00045 0.00240
K1 0.00010 -0.00024 0.00069
K2 0.00130 -0.00002 -0.00063
K3 0.00132 -0.00071 0.00044
K4 0.00019 -0.00046 -0.00084
V1 0.01285 -0.00274 0.03128
V2 0.00030 -0.00039 0.00138
V3 0.00127 -0.00102 0.00119
V4 -0.00026 -0.00039 -0.00049
V5 0.00080 -0.00250 0.00028
V6 -0.00578 -0.00098 0.01350
V7 0.00093 0.00014 -0.00376
V8 -0.00192 -0.00028 -0.00251
V9 0.00219 0.00014 -0.00131
V10 -0.00206 0.01440 0.01481
V11 0.00136 -0.00137 -0.00061
V12 -0.00123 0.00020 -0.00193
Rb1 -0.00095 0.00058 0.00038
Rb2 0.00112 -0.00025 0.00019
Rb3 -0.00033 0.00056 -0.00079
Rb4 0.00115 -0.00015 -0.00020
Tl1 0.00440 -0.00232 -0.00268
Tl2 0.00332 -0.00014 0.00084
Tl3 -0.00241 0.00000 0.00079
Tl4 0.00200 -0.00198 0.00032

Cl16 moved by -0.00156 -0.00347 -0.01451
Cl1 -0.00119 0.00078 -0.00058
Cl2 -0.00031 0.00069 -0.00066
Cl3 0.00297 0.00425 -0.00468
Cl4 -0.00159 -0.00071 0.00191
Cl5 0.00149 -0.00125 -0.00101
Cl6 -0.00101 0.00081 0.00061
Cl7 -0.00155 -0.00200 0.00163
Cl8 -0.00178 -0.00124 -0.00095
Cl9 0.00208 -0.00156 -0.00144
Cl10 -0.00148 -0.00030 -0.00288
Cl11 0.00141 0.00099 -0.00147
Cl12 -0.00233 0.00342 -0.00044
Cl13 0.00011 -0.00031 -0.00011
Cl14 0.00094 -0.00021 0.00040
Cl15 -0.00300 -0.00461 -0.00683
Cl16 0.00884 0.01428 0.07723
Cl17 0.00075 0.00016 -0.00041
Cl18 -0.00182 0.00000 0.00019
Cl19 0.00098 0.00061 0.00107
Cl20 -0.00262 0.00060 0.00117
Cl21 0.00159 0.00040 -0.00093
Cl22 -0.00186 0.00092 -0.00149
Cl23 -0.00504 -0.00233 -0.00258
Cl24 -0.00256 -0.00053 0.00146
Cl25 0.00053 0.00013 0.00058
Cl26 -0.00106 0.00020 -0.00040
Cl27 -0.00236 -0.00035 -0.00007
Cl28 -0.00129 -0.00041 0.00124
Cl29 0.00236 -0.00042 -0.00094
Cl30 -0.00218 0.00252 0.00044
Cl31 0.00045 0.00005 0.00272
Cl32 0.00314 0.00064 -0.00249
Cl33 0.00052 -0.00071 0.00123
Cl34 -0.00092 0.00104 -0.00139
Cl35 -0.00131 0.00232 -0.00181
Cl36 -0.00198 0.00072 0.00216
K1 -0.00003 0.00002 -0.00070
K2 0.00118 -0.00070 -0.00044
K3 0.00082 -0.00090 -0.00020
K4 -0.00013 -0.00073 0.00071
V1 -0.01188 0.00347 -0.03879
V2 0.00126 0.00071 -0.00051
V3 0.00126 -0.00110 0.00261
V4 -0.00092 -0.00017 0.00210
V5 0.00277 -0.00017 -0.00080
V6 0.00295 0.00085 -0.00800
V7 0.00074 0.00044 -0.00209
V8 -0.00237 0.00007 -0.00035
V9 0.00184 -0.00111 -0.00325
V10 0.00458 -0.01580 -0.01257
V11 0.00127 -0.00146 0.00103
V12 -0.00129 0.00003 -0.00098
Rb1 -0.00052 0.00042 0.00092
Rb2 0.00009 0.00019 -0.00175
Rb3 -0.00029 0.00065 0.00019
Rb4 0.00155 -0.00078 -0.00198
Tl1 0.00424 -0.00170 0.00034
Tl2 0.00294 0.00026 0.00159
Tl3 -0.00172 0.00163 0.00199
Tl4 0.00278 -0.00272 0.00051

Cl17 moved by 0.01500 0.00004 0.00000
Cl1 0.00097 0.00303 0.00070
Cl2 -0.00018 0.00096 -0.00045
Cl3 -0.00017 0.00053 -0.00091
Cl4 -0.00083 0.00061 0.00118
Cl5 0.00132 0.00076 -0.00142
Cl6 0.00056 -0.00182 0.00151
Cl7 0.00179 -0.00091 0.00162
Cl8 -0.00222 0.00023 -0.00202
Cl9 0.00176 0.00003 0.00097
Cl10 -0.00156 -0.00006 -0.00219
Cl11 0.00089 0.00118 -0.00181
Cl12 0.00008 0.00101 0.00206
Cl13 0.00959 -0.00569 0.00549
Cl14 0.00767 0.00112 -0.00134
Cl15 -0.00187 0.00140 -0.00043
Cl16 0.00025 -0.00009 0.00121
Cl17 -0.06876 -0.00264 -0.01852
Cl18 0.00552 0.00125 0.00111
Cl19 0.00120 0.00081 0.00078
Cl20 -0.00254 0.00045 -0.00046
Cl21 0.00056 -0.00026 0.00072
Cl22 -0.00340 0.00180 0.00189
Cl23 0.00000 -0.00102 -0.00171
Cl24 -0.00127 -0.00007 0.00148
Cl25 -0.00052 -0.00067 0.00116
Cl26 -0.00014 -0.00305 -0.00084
Cl27 -0.00236 -0.00007 -0.00031
Cl28 -0.00102 0.00013 0.00055
Cl29 0.00233 0.00223 -0.00124
Cl30 -0.00204 0.00214 0.00065
Cl31 0.00055 -0.00154 0.00136
Cl32 -0.00192 0.00196 -0.00152
Cl33 0.00074 -0.00096 0.00108
Cl34 -0.00204 0.00223 -0.00176
Cl35 0.00013 -0.00099 -0.00237
Cl36 -0.00184 0.00042 0.00256
K1 0.00003 -0.00011 0.00004
K2 0.00115 -0.00055 -0.00034
K3 0.00227 0.00008 0.00121
K4 0.00046 -0.00059 -0.00019
V1 0.00119 0.00018 -0.00245
V2 0.00081 0.00016 0.00037
V3 0.00120 -0.00245 0.00215
V4 -0.00308 0.00001 0.00062
V5 0.00171 -0.00142 -0.00015
V6 -0.00132 -0.00007 0.00250
V7 0.03439 0.01205 0.00752
V8 -0.00452 0.00049 -0.00071
V9 0.00193 -0.00049 -0.00251
V10 0.00130 -0.00054 0.00111
V11 0.01341 -0.01077 0.00464
V12 -0.00142 0.00110 -0.00175
Rb1 -0.00106 0.00043 0.00023
Rb2 0.00051 -0.00002 -0.00039
Rb3 -0.00101 0.00033 -0.00014
Rb4 0.00138 -0.00045 -0.00095
Tl1 0.00526 -0.00150 -0.00103
Tl2 0.00317 0.00031 0.00034
Tl3 -0.00131 0.00167 0.00087
Tl4 0.00238 -0.00229 0.00027

Cl17 moved by -0.01500 -0.00004 0.00000
Cl1 -0.00341 -0.00130 -0.00083
Cl2 -0.00061 0.00071 -0.00020
Cl3 -0.00004 0.00052 -0.00119
Cl4 -0.00092 0.00064 0.00085
Cl5 0.00189 -0.00319 0.00014
Cl6 -0.00232 0.00350 0.00086
Cl7 0.00166 -0.00090 0.00168
Cl8 -0.00205 0.00024 -0.00223
Cl9 0.00068 0.00061 0.00124
Cl10 -0.00162 -0.00058 -0.00247
Cl11 0.00189 0.00127 -0.00214
Cl12 -0.00085 0.00325 0.00327
Cl13 -0.00936 0.00506 -0.00464
Cl14 -0.00581 -0.00127 0.00290
Cl15 -0.00149 0.00128 0.00049
Cl16 0.00026 -0.00002 0.00100
Cl17 0.06853 0.00204 0.01780
Cl18 -0.00916 -0.00117 0.00044
Cl19 0.00103 0.00076 0.00067
Cl20 -0.00251 0.00040 -0.00056
Cl21 -0.00063 -0.00002 0.00120
Cl22 -0.00072 0.00020 -0.00372
Cl23 0.00060 -0.00104 -0.00183
Cl24 -0.00349 -0.00075 0.00213
Cl25 0.00156 0.00081 0.00081
Cl26 -0.00224 0.00322 0.00069
Cl27 -0.00243 -0.00016 -0.00037
Cl28 -0.00106 0.00007 0.00058
Cl29 0.00262 -0.00346 0.00023
Cl30 -0.00228 0.00252 0.00095
Cl31 0.00060 -0.00139 0.00137
Cl32 -0.00177 0.00190 -0.00179
Cl33 0.00014 -0.00019 0.00137
Cl34 -0.00002 0.00016 0.00018
Cl35 0.00041 -0.00141 -0.00263
Cl36 -0.00201 0.00075 0.00199
K1 0.00004 -0.00011 -0.00006
K2 0.00134 -0.00018 -0.00074
K3 -0.00023 -0.00171 -0.00125
K4 -0.00041 -0.00060 0.00007
V1 0.00098 -0.00003 -0.00271
V2 0.00075 0.00015 0.00049
V3 0.00132 0.00032 0.00166
V4 0.00189 -0.00059 0.00101
V5 0.00186 -0.00125 -0.00037
V6 -0.00139 -0.00004 0.00284
V7 -0.03070 -0.01023 -0.01243
V8 0.00027 -0.00066 -0.00211
V9 0.00210 -0.00048 -0.00205
V10 0.00107 -0.00038 0.00112
V11 -0.01086 0.00790 -0.00416
V12 -0.00110 -0.00089 -0.00115
Rb1 -0.00041 0.00056 0.00108
Rb2 0.00070 -0.00005 -0.00118
Rb3 0.00038 0.00089 -0.00046
Rb4 0.00131 -0.00049 -0.00125
Tl1 0.00334 -0.00249 -0.00125
Tl2 0.00310 -0.00019 0.00211
Tl3 -0.00283 -0.00006 0.00195
Tl4 0.00241 -0.00241 0.00058

Cl17 moved by 0.00596 0.01376 0.00000
Cl1 0.00149 0.00216 0.00069
Cl2 -0.00036 0.00155 -0.00026
Cl3 -0.00019 0.00058 -0.00100
Cl4 -0.00108 0.00064 0.00011
Cl5 0.00355 0.00294 -0.00070
Cl6 -0.00276 0.00381 0.00100
Cl7 0.00175 -0.00095 0.00166
Cl8 -0.00209 0.00031 -0.00227
Cl9 0.00104 -0.00015 0.00114
Cl10 -0.00132 0.00032 -0.00239
Cl11 0.00244 0.00157 -0.00289
Cl12 -0.00040 0.00211 0.00249
Cl13 -0.00119 -0.00360 0.00025
Cl14 0.00543 -0.00054 -0.00090
Cl15 -0.00171 0.00125 0.00001
Cl16 0.00024 -0.00017 0.00125
Cl17 -0.02953 -0.06857 -0.00010
Cl18 0.00255 -0.00029 0.00109
Cl19 0.00111 0.00087 0.00067
Cl20 -0.00240 0.00043 -0.00070
Cl21 0.00020 -0.00031 0.00123
Cl22 -0.00179 0.00198 0.00400
Cl23 0.00029 -0.00173 -0.00162
Cl24 -0.00260 -0.00062 0.00191
Cl25 -0.00052 0.00335 0.00018
Cl26 -0.00460 0.00376 0.00193
Cl27 -0.00232 -0.00002 -0.00061
Cl28 -0.00101 0.00023 0.00053
Cl29 0.00444 0.00489 -0.00062
Cl30 -0.00227 0.00281 0.00073
Cl31 0.00046 -0.00147 0.00119
Cl32 -0.00187 0.00177 -0.00163
Cl33 -0.00083 0.00120 0.00156
Cl34 -0.00078 0.00216 -0.00601
Cl35 0.00027 -0.00090 -0.00203
Cl36 -0.00197 0.00056 0.00203
K1 0.00007 -0.00032 0.00009
K2 0.00081 -0.00152 -0.00076
K3 0.00225 0.00130 0.00120
K4 0.00054 -0.00136 -0.00036
V1 0.00118 0.00016 -0.00259
V2 0.00075 -0.00011 0.00112
V3 0.00010 -0.00449 0.00191
V4 -0.00154 0.00029 0.00080
V5 0.00174 -0.00129 -0.00016
V6 -0.00141 0.00027 0.00268
V7 0.02541 0.01850 0.00529
V8 -0.00187 0.00130 -0.00175
V9 0.00220 -0.00074 -0.00184
V10 0.00109 -0.00043 0.00089
V11 -0.00199 0.02762 -0.00685
V12 -0.00065 -0.00249 -0.00190
Rb1 -0.00107 0.00033 0.00026
Rb2 0.00048 0.00027 -0.00048
Rb3 -0.00104 0.00050 0.00029
Rb4 0.00148 -0.00056 -0.00152
Tl1 0.00484 -0.00022 -0.00105
Tl2 0.00356 0.00089 0.00143
Tl3 -0.00128 0.00318 0.00020
Tl4 0.00267 -0.00297 0.00125

Cl17 moved by -0.00596 -0.01376 0.00000
Cl1 -0.00390 -0.00049 -0.00082
Cl2 -0.00043 0.00011 -0.00039
Cl3 -0.00003 0.00048 -0.00111
Cl4 -0.00068 0.00060 0.00191
Cl5 -0.00027 -0.00529 -0.00055
Cl6 0.00097 -0.00217 0.00137
Cl7 0.00170 -0.00087 0.00166
Cl8 -0.00219 0.00016 -0.00199
Cl9 0.00139 0.00079 0.00109
Cl10 -0.00187 -0.00095 -0.00226
Cl11 0.00035 0.00087 -0.00106
Cl12 -0.00037 0.00213 0.00283
Cl13 0.00107 0.00316 0.00038
Cl14 -0.00370 0.00032 0.00249
Cl15 -0.00166 0.00144 0.00002
Cl16 0.00027 0.00005 0.00097
Cl17 0.02891 0.07008 -0.00083
Cl18 -0.00596 0.00044 0.00046
Cl19 0.00113 0.00070 0.00079
Cl20 -0.00265 0.00042 -0.00033
Cl21 -0.00026 0.00003 0.00070
Cl22 -0.00230 0.00003 -0.00576
Cl23 0.00031 -0.00034 -0.00192
Cl24 -0.00214 -0.00019 0.00168
Cl25 0.00160 -0.00325 0.00180
Cl26 0.00229 -0.00357 -0.00208
Cl27 -0.00248 -0.00021 -0.00007
Cl28 -0.00107 -0.00004 0.00061
Cl29 0.00048 -0.00624 -0.00039
Cl30 -0.00205 0.00186 0.00087
Cl31 0.00069 -0.00147 0.00155
Cl32 -0.00182 0.00210 -0.00169
Cl33 0.00170 -0.00234 0.00090
Cl34 -0.00130 0.00023 0.00449
Cl35 0.00027 -0.00150 -0.00297
Cl36 -0.00188 0.00061 0.00252
K1 0.00000 0.00011 -0.00011
K2 0.00168 0.00079 -0.00031
K3 -0.00025 -0.00294 -0.00128
K4 -0.00048 0.00018 0.00024
V1 0.00099 -0.00001 -0.00255
V2 0.00081 0.00042 -0.00026
V3 0.00242 0.00239 0.00190
V4 0.00033 -0.00084 0.00083
V5 0.00182 -0.00138 -0.00035
V6 -0.00130 -0.00038 0.00267
V7 -0.02191 -0.01697 -0.01038
V8 -0.00242 -0.00152 -0.00110
V9 0.00182 -0.00024 -0.00271
V10 0.00129 -0.00049 0.00136
V11 0.00525 -0.03244 0.00804
V12 -0.00188 0.00272 -0.00100
Rb1 -0.00041 0.00067 0.00105
Rb2 0.00072 -0.00033 -0.00109
Rb3 0.00042 0.00071 -0.00089
Rb4 0.00122 -0.00038 -0.00067
Tl1 0.00379 -0.00380 -0.00128
Tl2 0.00270 -0.00077 0.00103
Tl3 -0.00284 -0.00147 0.00248
Tl4 0.00211 -0.00173 -0.00040

Cl17 moved by 0.00156 0.00347 0.01451
Cl1 0.00028 0.00187 -0.00142
Cl2 -0.00019 0.00095 -0.00076
Cl3 0.00001 0.00066 -0.00053
Cl4 -0.00067 0.00053 0.00197
Cl5 0.00133 0.00018 -0.00180
Cl6 -0.00106 0.00128 0.00024
Cl7 0.00163 -0.00084 0.00208
Cl8 -0.00235 0.00016 -0.00157
Cl9 0.00173 0.00009 0.00093
Cl10 -0.00151 -0.00015 -0.00264
Cl11 0.00035 0.00093 -0.00094
Cl12 -0.00061 0.00315 0.00360
Cl13 0.00574 -0.00369 0.00139
Cl14 -0.00126 -0.00138 -0.00039
Cl15 -0.00155 0.00128 0.00086
Cl16 0.00043 0.00000 0.00167
Cl17 -0.02460 -0.00943 -0.04244
Cl18 0.00010 0.00023 -0.00010
Cl19 0.00112 0.00067 0.00122
Cl20 -0.00274 0.00040 0.00001
Cl21 0.00031 -0.00016 0.00083
Cl22 0.00064 0.00415 0.00493
Cl23 0.00027 -0.00120 -0.00043
Cl24 -0.00321 -0.00093 0.00289
Cl25 0.00048 -0.00023 -0.00065
Cl26 -0.00369 0.00442 -0.00035
Cl27 -0.00238 -0.00028 0.00004
Cl28 -0.00098 -0.00002 0.00099
Cl29 0.00240 0.00128 -0.00153
Cl30 -0.00239 0.00233 0.00021
Cl31 0.00060 -0.00139 0.00181
Cl32 -0.00191 0.00217 -0.00109
Cl33 0.00143 -0.00176 0.00118
Cl34 -0.00091 -0.00250 0.00237
Cl35 0.00031 -0.00097 -0.00186
Cl36 -0.00173 0.00039 0.00252
K1 -0.00003 -0.00008 -0.00042
K2 0.00139 -0.00026 -0.00031
K3 0.00281 0.00100 0.00336
K4 0.00022 -0.00120 0.00026
V1 0.00089 -0.00002 -0.00360
V2 0.00083 0.00042 -0.00054
V3 0.00116 -0.00209 0.00278
V4 -0.00115 0.00045 0.00238
V5 0.00169 -0.00111 -0.00123
V6 -0.00169 -0.00014 0.00136
V7 0.01648 0.00858 0.01168
V8 -0.00205 0.00015 0.00016
V9 0.00178 -0.00040 -0.00305
V10 0.00100 -0.00046 0.00009
V11 0.00457 -0.00375 0.01123
V12 -0.00144 -0.00079 0.00000
Rb1 -0.00091 0.00024 0.00008
Rb2 0.00075 -0.00007 -0.00119
Rb3 -0.00038 0.00093 0.00020
Rb4 0.00148 -0.00056 -0.00175
Tl1 0.00416 -0.00154 0.00146
Tl2 0.00282 0.00060 0.00011
Tl3 -0.00211 0.00001 0.00373
Tl4 0.00231 -0.00211 -0.00003

Cl17 moved by -0.00156 -0.00347 -0.01451
Cl1 -0.00274 -0.00019 0.00126
Cl2 -0.00060 0.00072 0.00012
Cl3 -0.00022 0.00040 -0.00158
Cl4 -0.00109 0.00072 0.00006
Cl5 0.00190 -0.00262 0.00054
Cl6 -0.00068 0.00032 0.00214
Cl7 0.00182 -0.00098 0.00123
Cl8 -0.00191 0.00031 -0.00269
Cl9 0.00070 0.00055 0.00129
Cl10 -0.00167 -0.00049 -0.00203
Cl11 0.00245 0.00152 -0.00302
Cl12 -0.00016 0.00111 0.00172
Cl13 -0.00571 0.00316 -0.00073
Cl14 0.00294 0.00117 0.00201
Cl15 -0.00181 0.00140 -0.00081
Cl16 0.00007 -0.00011 0.00054
Cl17 0.02578 0.00949 0.04262
Cl18 -0.00344 -0.00008 0.00167
Cl19 0.00112 0.00090 0.00023
Cl20 -0.00231 0.00045 -0.00104
Cl21 -0.00039 -0.00011 0.00111
Cl22 -0.00462 -0.00201 -0.00656
Cl23 0.00033 -0.00085 -0.00315
Cl24 -0.00155 0.00010 0.00071
Cl25 0.00056 0.00037 0.00261
Cl26 0.00138 -0.00429 0.00023
Cl27 -0.00241 0.00005 -0.00072
Cl28 -0.00110 0.00021 0.00014
Cl29 0.00256 -0.00250 0.00054
Cl30 -0.00192 0.00234 0.00139
Cl31 0.00055 -0.00155 0.00093
Cl32 -0.00178 0.00169 -0.00223
Cl33 -0.00057 0.00063 0.00128
Cl34 -0.00118 0.00480 -0.00387
Cl35 0.00023 -0.00143 -0.00315
Cl36 -0.00212 0.00077 0.00202
K1 0.00010 -0.00014 0.00040
K2 0.00109 -0.00047 -0.00077
K3 -0.00093 -0.00274 -0.00358
K4 -0.00017 0.00001 -0.00038
V1 0.00128 0.00016 -0.00155
V2 0.00074 -0.00010 0.00140
V3 0.00136 -0.00003 0.00104
V4 -0.00002 -0.00101 -0.00076
V5 0.00188 -0.00155 0.00072
V6 -0.00102 0.00003 0.00400
V7 -0.01408 -0.00759 -0.01733
V8 -0.00223 -0.00037 -0.00302
V9 0.00224 -0.00058 -0.00149
V10 0.00137 -0.00046 0.00216
V11 -0.00200 0.00101 -0.01089
V12 -0.00108 0.00102 -0.00293
Rb1 -0.00057 0.00075 0.00124
Rb2 0.00045 0.00001 -0.00039
Rb3 -0.00025 0.00028 -0.00079
Rb4 0.00121 -0.00037 -0.00045
Tl1 0.00434 -0.00242 -0.00364
Tl2 0.00345 -0.00047 0.00235
Tl3 -0.00201 0.00168 -0.00100
Tl4 0.00247 -0.00259 0.00089

Cl18 moved by 0.01500 0.00004 0.00000
Cl1 -0.00019 -0.00203 -0.00083
Cl2 -0.00139 0.00009 -0.00024
Cl3 -0.00004 0.00059 -0.00095
Cl4 -0.00083 0.00064 0.00108
Cl5 0.00175 -0.00133 -0.00082
Cl6 -0.00109 0.00323 0.00041
Cl7 0.00161 -0.00092 0.00188
Cl8 -0.00215 0.00022 -0.00203
Cl9 0.00026 0.00162 -0.00015
Cl10 -0.00151 -0.00046 -0.00248
Cl11 0.00159 0.00113 -0.00173
Cl12 -0.00106 0.00334 0.00353
Cl13 0.00664 0.00073 -0.00192
Cl14 0.01074 -0.00578 0.00574
Cl15 -0.00153 0.00119 0.00091
Cl16 0.00024 -0.00006 0.00126
Cl17 0.00832 0.00173 0.00086
Cl18 -0.07115 -0.00103 -0.01660
Cl19 0.00107 0.00080 0.00083
Cl20 -0.00253 0.00044 -0.00039
Cl21 -0.00121 0.00091 0.00374
Cl22 -0.00012 0.00099 -0.00125
Cl23 0.00073 -0.00103 -0.00162
Cl24 -0.00290 -0.00054 0.00187
Cl25 0.00080 0.00017 0.00079
Cl26 0.00102 0.00228 0.00056
Cl27 -0.00239 -0.00015 -0.00023
Cl28 -0.00109 0.00010 0.00081
Cl29 0.00419 -0.00389 -0.00018
Cl30 -0.00229 0.00443 0.00013
Cl31 0.00056 -0.00139 0.00150
Cl32 -0.00180 0.00192 -0.00158
Cl33 0.00041 -0.00026 0.00135
Cl34 -0.00033 0.00083 -0.00106
Cl35 0.00043 -0.00138 -0.00240
Cl36 -0.00199 0.00063 0.00217
K1 0.00008 -0.00019 -0.00015
K2 0.00163 -0.00049 -0.00055
K3 0.00289 -0.00107 -0.00172
K4 -0.00019 -0.00118 0.00023
V1 0.00102 -0.00004 -0.00312
V2 0.00072 0.00012 0.00015
V3 0.00108 0.00001 0.00161
V4 0.01162 -0.00983 0.00488
V5 0.00196 -0.00120 -0.00059
V6 -0.00143 -0.00003 0.00246
V7 -0.00172 0.00094 -0.00180
V8 0.03063 0.01107 0.00818
V9 0.00203 -0.00055 -0.00233
V10 0.00107 -0.00035 0.00069
V11 -0.00131 -0.00111 0.00014
V12 -0.00143 -0.00129 -0.00114
Rb1 -0.00068 0.00050 0.00070
Rb2 0.00076 0.00018 -0.00150
Rb3 0.00017 0.00086 -0.00014
Rb4 0.00111 -0.00058 -0.00162
Tl1 0.00482 -0.00177 -0.00116
Tl2 0.00290 0.00024 0.00161
Tl3 -0.00293 0.00048 0.00179
Tl4 0.00246 -0.00249 0.00044

Cl18 moved by -0.01500 -0.00004 0.00000
Cl1 -0.00225 0.00373 0.00068
Cl2 0.00061 0.00157 -0.00041
Cl3 -0.00018 0.00046 -0.00115
Cl4 -0.00093 0.00060 0.00095
Cl5 0.00149 -0.00109 -0.00045
Cl6 -0.00066 -0.00162 0.00196
Cl7 0.00184 -0.00089 0.00142
Cl8 -0.00212 0.00024 -0.00222
Cl9 0.00216 -0.00100 0.00241
Cl10 -0.00167 -0.00018 -0.00219
Cl11 0.00119 0.00132 -0.00222
Cl12 0.00029 0.00091 0.00180
Cl13 -0.00678 -0.00129 0.00266
Cl14 -0.00928 0.00570 -0.00430
Cl15 -0.00183 0.00149 -0.00086
Cl16 0.00027 -0.00005 0.00096
Cl17 -0.00635 -0.00119 -0.00053
Cl18 0.06979 0.00231 0.01930
Cl19 0.00117 0.00077 0.00062
Cl20 -0.00252 0.00041 -0.00062
Cl21 0.00119 -0.00115 -0.00177
Cl22 -0.00397 0.00104 -0.00054
Cl23 -0.00013 -0.00102 -0.00192
Cl24 -0.00186 -0.00027 0.00172
Cl25 0.00024 -0.00005 0.00118
Cl26 -0.00339 -0.00213 -0.00071
Cl27 -0.00240 -0.00008 -0.00044
Cl28 -0.00100 0.00010 0.00032
Cl29 0.00078 0.00259 -0.00083
Cl30 -0.00199 0.00025 0.00148
Cl31 0.00059 -0.00155 0.00123
Cl32 -0.00189 0.00194 -0.00173
Cl33 0.00046 -0.00089 0.00111
Cl34 -0.00174 0.00154 -0.00048
Cl35 0.00011 -0.00102 -0.00261
Cl36 -0.00185 0.00054 0.00238
K1 -0.00001 -0.00002 0.00013
K2 0.00086 -0.00024 -0.00053
K3 -0.00072 -0.00056 0.00164
K4 0.00024 -0.00001 -0.00035
V1 0.00114 0.00018 -0.00204
V2 0.00084 0.00019 0.00071
V3 0.00145 -0.00211 0.00220
V4 -0.01272 0.00930 -0.00330
V5 0.00161 -0.00147 0.00008
V6 -0.00128 -0.00008 0.00289
V7 0.00334 -0.00038 -0.00406
V8 -0.03704 -0.01254 -0.01196
V9 0.00200 -0.00042 -0.00223
V10 0.00130 -0.00057 0.00155
V11 0.00394 -0.00171 0.00029
V12 -0.00110 0.00154 -0.00177
Rb1 -0.00080 0.00050 0.00061
Rb2 0.00044 -0.00024 -0.00008
Rb3 -0.00078 0.00039 -0.00050
Rb4 0.00158 -0.00036 -0.00058
Tl1 0.00385 -0.00224 -0.00115
Tl2 0.00336 -0.00012 0.00084
Tl3 -0.00118 0.00114 0.00100
Tl4 0.00233 -0.00220 0.00041

Cl18 moved by 0.00596 0.01376 0.00000
Cl1 -0.00412 0.00390 0.00166
Cl2 -0.00140 0.00407 -0.00098
Cl3 -0.00005 0.00062 -0.00100
Cl4 -0.00078 0.00070 0.00082
Cl5 0.00155 -0.00071 -0.00075
Cl6 0.00094 0.00534 0.00125
Cl7 0.00161 -0.00103 0.00188
Cl8 -0.00214 0.00029 -0.00212
Cl9 0.00182 0.00175 -0.00372
Cl10 -0.00203 0.00041 -0.00230
Cl11 0.00144 0.00136 -0.00218
Cl12 -0.00088 0.00316 0.00347
Cl13 0.00481 -0.00080 -0.00165
Cl14 -0.00015 -0.00372 0.00079
Cl15 -0.00155 0.00114 0.00091
Cl16 0.00023 -0.00021 0.00127
Cl17 0.00490 -0.00003 0.00067
Cl18 -0.02981 -0.07224 0.00362
Cl19 0.00112 0.00084 0.00073
Cl20 -0.00251 0.00046 -0.00051
Cl21 0.00085 0.00132 0.00655
Cl22 -0.00049 0.00089 -0.00092
Cl23 0.00045 -0.00135 -0.00174
Cl24 -0.00278 -0.00089 0.00177
Cl25 0.00061 0.00078 0.00081
Cl26 0.00164 0.00144 0.00065
Cl27 -0.00245 -0.00009 -0.00059
Cl28 -0.00112 0.00020 0.00081
Cl29 0.00008 0.00300 -0.00099
Cl30 0.00007 0.00697 0.00078
Cl31 0.00060 -0.00137 0.00129
Cl32 -0.00180 0.00182 -0.00161
Cl33 0.00065 0.00019 0.00133
Cl34 -0.00074 0.00054 -0.00135
Cl35 0.00024 -0.00105 -0.00224
Cl36 -0.00158 0.00072 0.00178
K1 0.00012 -0.00058 0.00038
K2 0.00174 -0.00146 -0.00098
K3 0.00158 0.00061 -0.00023
K4 -0.00031 -0.00173 0.00008
V1 0.00101 0.00005 -0.00311
V2 0.00083 -0.00011 0.00061
V3 0.00175 -0.00367 0.00197
V4 -0.00514 0.03171 -0.00764
V5 0.00195 -0.00111 -0.00046
V6 -0.00141 0.00009 0.00262
V7 0.00086 0.00189 -0.00274
V8 0.02039 0.01751 0.00560
V9 0.00203 -0.00074 -0.00191
V10 0.00108 -0.00029 0.00062
V11 0.00041 -0.00087 0.00072
V12 -0.00265 -0.00324 -0.00153
Rb1 -0.00064 0.00047 0.00026
Rb2 0.00081 0.00068 -0.00089
Rb3 0.00018 0.00471 -0.00381
Rb4 0.00095 -0.00063 -0.00172
Tl1 0.00511 -0.00001 -0.00025
Tl2 0.00292 0.00046 0.00169
Tl3 -0.00323 0.00052 0.00200
Tl4 0.00247 -0.00270 0.00059

Cl18 moved by -0.00596 -0.01376 0.00000
Cl1 0.00164 -0.00222 -0.00178
Cl2 0.00058 -0.00238 0.00031
Cl3 -0.00016 0.00043 -0.00110
Cl4 -0.00097 0.00055 0.00122
Cl5 0.00169 -0.00172 -0.00051
Cl6 -0.00265 -0.00363 0.00112
Cl7 0.00184 -0.00079 0.00144
Cl8 -0.00213 0.00017 -0.00214
Cl9 0.00062 -0.00112 0.00592
Cl10 -0.00115 -0.00105 -0.00236
Cl11 0.00134 0.00108 -0.00177
Cl12 0.00011 0.00109 0.00185
Cl13 -0.00483 0.00031 0.00236
Cl14 0.00198 0.00345 0.00088
Cl15 -0.00182 0.00155 -0.00086
Cl16 0.00028 0.00009 0.00095
Cl17 -0.00316 0.00050 -0.00035
Cl18 0.02883 0.07141 -0.00089
Cl19 0.00113 0.00072 0.00073
Cl20 -0.00254 0.00039 -0.00052
Cl21 -0.00091 -0.00159 -0.00466
Cl22 -0.00358 0.00113 -0.00087
Cl23 0.00014 -0.00071 -0.00180
Cl24 -0.00197 0.00007 0.00183
Cl25 0.00043 -0.00065 0.00116
Cl26 -0.00402 -0.00124 -0.00079
Cl27 -0.00235 -0.00014 -0.00009
Cl28 -0.00096 -0.00001 0.00033
Cl29 0.00491 -0.00425 -0.00003
Cl30 -0.00443 -0.00238 0.00082
Cl31 0.00056 -0.00157 0.00145
Cl32 -0.00189 0.00204 -0.00171
Cl33 0.00023 -0.00134 0.00112
Cl34 -0.00134 0.00183 -0.00021
Cl35 0.00030 -0.00134 -0.00277
Cl36 -0.00227 0.00044 0.00278
K1 -0.00006 0.00037 -0.00040
K2 0.00074 0.00073 -0.00010
K3 0.00050 -0.00220 0.00029
K4 0.00037 0.00054 -0.00020
V1 0.00115 0.00009 -0.00205
V2 0.00073 0.00042 0.00025
V3 0.00079 0.00156 0.00184
V4 0.00331 -0.03023 0.00852
V5 0.00162 -0.00156 -0.00004
V6 -0.00130 -0.00020 0.00272
V7 0.00080 -0.00130 -0.00309
V8 -0.02658 -0.01866 -0.00919
V9 0.00199 -0.00024 -0.00264
V10 0.00129 -0.00062 0.00162
V11 0.00223 -0.00197 -0.00030
V12 0.00013 0.00347 -0.00137
Rb1 -0.00084 0.00053 0.00105
Rb2 0.00039 -0.00075 -0.00068
Rb3 -0.00078 -0.00363 0.00342
Rb4 0.00174 -0.00031 -0.00048
Tl1 0.00358 -0.00397 -0.00199
Tl2 0.00335 -0.00033 0.00076
Tl3 -0.00090 0.00112 0.00078
Tl4 0.00231 -0.00199 0.00026

Cl18 moved by 0.00156 0.00347 0.01451
Cl1 -0.00327 0.00477 -0.00050
Cl2 -0.00043 0.00046 -0.00186
Cl3 0.00000 0.00056 -0.00069
Cl4 -0.00090 0.00055 0.00139
Cl5 0.00141 -0.00114 -0.00127
Cl6 -0.00115 0.00225 0.00004
Cl7 0.00159 -0.00081 0.00223
Cl8 -0.00225 0.00024 -0.00170
Cl9 0.00105 -0.00368 0.00451
Cl10 -0.00141 -0.00038 -0.00257
Cl11 0.00152 0.00109 -0.00156
Cl12 -0.00115 0.00363 0.00398
Cl13 -0.00214 -0.00155 -0.00094
Cl14 0.00692 -0.00368 0.00175
Cl15 -0.00144 0.00121 0.00138
Cl16 0.00027 -0.00004 0.00173
Cl17 0.00220 0.00037 -0.00068
Cl18 -0.02646 -0.00782 -0.04433
Cl19 0.00103 0.00075 0.00116
Cl20 -0.00262 0.00041 -0.00013
Cl21 0.00342 0.00375 0.00750
Cl22 0.00057 0.00115 -0.00126
Cl23 0.00034 -0.00123 -0.00123
Cl24 -0.00257 -0.00054 0.00254
Cl25 0.00068 0.00014 0.00052
Cl26 0.00050 0.00105 -0.00130
Cl27 -0.00234 -0.00023 0.00009
Cl28 -0.00104 0.00016 0.00114
Cl29 0.00206 -0.00002 -0.00146
Cl30 -0.00222 0.00379 -0.00015
Cl31 0.00053 -0.00139 0.00185
Cl32 -0.00188 0.00204 -0.00125
Cl33 0.00050 -0.00041 0.00110
Cl34 -0.00055 0.00061 -0.00117
Cl35 0.00027 -0.00099 -0.00195
Cl36 -0.00206 0.00050 0.00252
K1 -0.00009 0.00012 -0.00046
K2 0.00159 -0.00104 -0.00046
K3 -0.00036 0.00026 0.00366
K4 -0.00011 -0.00122 0.00038
V1 0.00088 -0.00008 -0.00380
V2 0.00076 0.00019 -0.00026
V3 0.00118 -0.00196 0.00314
V4 0.00211 -0.00162 0.01102
V5 0.00173 -0.00110 -0.00139
V6 -0.00135 0.00001 0.00187
V7 0.00066 0.00063 -0.00067
V8 0.01209 0.00757 0.01291
V9 0.00199 -0.00041 -0.00288
V10 0.00100 -0.00047 0.00001
V11 0.00091 -0.00070 0.00184
V12 -0.00148 -0.00083 -0.00073
Rb1 -0.00061 0.00035 0.00019
Rb2 0.00027 0.00032 -0.00179
Rb3 -0.00017 -0.00337 0.00511
Rb4 0.00094 -0.00066 -0.00184
Tl1 0.00532 -0.00046 0.00206
Tl2 0.00311 0.00032 0.00078
Tl3 -0.00181 0.00108 0.00179
Tl4 0.00247 -0.00247 0.00012

Cl18 moved by -0.00156 -0.00347 -0.01451
Cl1 0.00077 -0.00303 0.00033
Cl2 -0.00036 0.00118 0.00121
Cl3 -0.00021 0.00049 -0.00141
Cl4 -0.00086 0.00070 0.00065
Cl5 0.00182 -0.00128 0.00000
Cl6 -0.00060 -0.00064 0.00232
Cl7 0.00185 -0.00101 0.00108
Cl8 -0.00202 0.00022 -0.00255
Cl9 0.00139 0.00440 -0.00234
Cl10 -0.00177 -0.00027 -0.00210
Cl11 0.00126 0.00135 -0.00238
Cl12 0.00037 0.00065 0.00136
Cl13 0.00218 0.00105 0.00161
Cl14 -0.00524 0.00349 -0.00011
Cl15 -0.00192 0.00147 -0.00131
Cl16 0.00024 -0.00007 0.00050
Cl17 -0.00053 0.00010 0.00098
Cl18 0.02359 0.00854 0.04603
Cl19 0.00121 0.00082 0.00030
Cl20 -0.00243 0.00045 -0.00088
Cl21 -0.00360 -0.00416 -0.00575
Cl22 -0.00460 0.00087 -0.00055
Cl23 0.00025 -0.00082 -0.00231
Cl24 -0.00218 -0.00027 0.00107
Cl25 0.00037 -0.00002 0.00145
Cl26 -0.00285 -0.00085 0.00118
Cl27 -0.00245 0.00000 -0.00076
Cl28 -0.00105 0.00003 0.00000
Cl29 0.00288 -0.00119 0.00044
Cl30 -0.00208 0.00089 0.00175
Cl31 0.00062 -0.00154 0.00089
Cl32 -0.00181 0.00182 -0.00206
Cl33 0.00037 -0.00074 0.00136
Cl34 -0.00152 0.00175 -0.00038
Cl35 0.00027 -0.00140 -0.00304
Cl36 -0.00179 0.00067 0.00203
K1 0.00016 -0.00033 0.00043
K2 0.00090 0.00031 -0.00063
K3 0.00264 -0.00192 -0.00382
K4 0.00016 0.00002 -0.00049
V1 0.00128 0.00022 -0.00137
V2 0.00080 0.00013 0.00110
V3 0.00134 -0.00015 0.00069
V4 -0.00324 0.00095 -0.00930
V5 0.00184 -0.00156 0.00087
V6 -0.00136 -0.00012 0.00347
V7 0.00098 -0.00003 -0.00514
V8 -0.01712 -0.00818 -0.01592
V9 0.00204 -0.00057 -0.00168
V10 0.00136 -0.00044 0.00221
V11 0.00171 -0.00213 -0.00140
V12 -0.00104 0.00106 -0.00217
Rb1 -0.00087 0.00065 0.00112
Rb2 0.00093 -0.00039 0.00020
Rb3 -0.00045 0.00441 -0.00557
Rb4 0.00176 -0.00028 -0.00037
Tl1 0.00345 -0.00344 -0.00419
Tl2 0.00315 -0.00019 0.00167
Tl3 -0.00231 0.00056 0.00099
Tl4 0.00231 -0.00223 0.00073

Cl19 moved by 0.01500 0.00004 0.00000
Cl1 -0.00128 0.00086 -0.00019
Cl2 -0.00036 0.00084 -0.00050
Cl3 -0.00111 -0.00020 -0.00121
Cl4 0.00019 -0.00268 0.00189
Cl5 0.00160 -0.00127 -0.00059
Cl6 -0.00090 0.00088 0.00111
Cl7 0.00163 0.00118 0.00221
Cl8 0.00506 0.00147 -0.00244
Cl9 0.00109 0.00053 0.00097
Cl10 -0.00142 -0.00042 -0.00257
Cl11 0.00194 0.00109 -0.00174
Cl12 -0.00041 0.00237 0.00250
Cl13 -0.00021 -0.00021 0.00086
Cl14 0.00082 -0.00011 0.00085
Cl15 0.00050 0.00345 -0.00084
Cl16 0.00049 0.00005 0.00120
Cl17 0.00093 0.00019 0.00016
Cl18 -0.00173 0.00008 0.00069
Cl19 -0.06739 -0.00028 0.01747
Cl20 -0.00237 0.00026 -0.00042
Cl21 -0.00021 -0.00008 0.00112
Cl22 -0.00143 0.00002 -0.00024
Cl23 0.00039 -0.00120 -0.00166
Cl24 -0.00356 0.00054 -0.00107
Cl25 0.00055 0.00011 0.00096
Cl26 -0.00119 0.00010 -0.00008
Cl27 0.00722 -0.00561 -0.00532
Cl28 0.00611 0.00139 0.00280
Cl29 0.00254 -0.00057 -0.00051
Cl30 -0.00221 0.00232 0.00079
Cl31 0.00044 0.00135 0.00215
Cl32 -0.00032 -0.00085 -0.00193
Cl33 0.00007 -0.00055 0.00113
Cl34 0.00018 0.00158 -0.00028
Cl35 0.00112 -0.00149 -0.00245
Cl36 -0.00273 0.00167 0.00321
K1 0.00091 0.00034 -0.00055
K2 0.00113 -0.00032 -0.00091
K3 0.00100 -0.00077 -0.00002
K4 0.00002 -0.00060 0.00003
V1 0.00097 -0.00131 -0.00275
V2 -0.00161 0.00079 -0.00026
V3 0.00116 -0.00109 0.00212
V4 -0.00060 -0.00035 0.00097
V5 0.03360 0.00939 -0.00955
V6 -0.00153 0.00096 0.00305
V7 0.00096 0.00039 -0.00313
V8 -0.00193 -0.00012 -0.00162
V9 0.01400 -0.00964 -0.00659
V10 -0.00140 -0.00019 0.00136
V11 0.00127 -0.00147 0.00007
V12 -0.00121 0.00008 -0.00138
Rb1 -0.00030 0.00052 0.00079
Rb2 0.00049 -0.00032 -0.00095
Rb3 -0.00023 0.00076 0.00031
Rb4 0.00195 -0.00002 -0.00110
Tl1 0.00368 -0.00206 -0.00059
Tl2 0.00408 0.00013 0.00130
Tl3 -0.00201 0.00080 0.00118
Tl4 0.00156 -0.00274 0.00020

Cl19 moved by -0.01500 -0.00004 0.00000
Cl1 -0.00118 0.00082 0.00004
Cl2 -0.00042 0.00083 -0.00015
Cl3 0.00089 0.00127 -0.00089
Cl4 -0.00197 0.00390 0.00015
Cl5 0.00164 -0.00115 -0.00068
Cl6 -0.00084 0.00073 0.00126
Cl7 0.00180 -0.00301 0.00110
Cl8 -0.00961 -0.00106 -0.00180
Cl9 0.00135 0.00011 0.00125
Cl10 -0.00177 -0.00023 -0.00210
Cl11 0.00083 0.00134 -0.00221
Cl12 -0.00035 0.00188 0.00282
Cl13 0.00022 -0.00030 -0.00018
Cl14 0.00088 -0.00010 0.00075
Cl15 -0.00384 -0.00072 0.00088
Cl16 0.00001 -0.00016 0.00101
Cl17 0.00075 0.00029 0.00016
Cl18 -0.00163 0.00006 0.00087
Cl19 0.06774 0.00083 -0.01498
Cl20 -0.00268 0.00059 -0.00060
Cl21 0.00014 -0.00019 0.00080
Cl22 -0.00267 0.00202 -0.00156
Cl23 0.00020 -0.00085 -0.00189
Cl24 -0.00122 -0.00138 0.00470
Cl25 0.00050 0.00001 0.00101
Cl26 -0.00116 0.00009 -0.00006
Cl27 -0.01179 0.00526 0.00448
Cl28 -0.00803 -0.00114 -0.00161
Cl29 0.00241 -0.00066 -0.00051
Cl30 -0.00210 0.00234 0.00081
Cl31 0.00072 -0.00430 0.00058
Cl32 -0.00339 0.00477 -0.00137
Cl33 0.00081 -0.00060 0.00131
Cl34 -0.00226 0.00079 -0.00127
Cl35 -0.00059 -0.00090 -0.00255
Cl36 -0.00109 -0.00050 0.00137
K1 -0.00089 -0.00059 0.00061
K2 0.00136 -0.00041 -0.00017
K3 0.00109 -0.00082 0.00007
K4 0.00004 -0.00060 -0.00016
V1 0.00120 0.00144 -0.00240
V2 0.00321 -0.00044 0.00110
V3 0.00136 -0.00102 0.00169
V4 -0.00059 -0.00021 0.00066
V5 -0.02805 -0.01089 0.00814
V6 -0.00118 -0.00110 0.00229
V7 0.00070 0.00019 -0.00270
V8 -0.00237 -0.00008 -0.00122
V9 -0.01006 0.00863 0.00198
V10 0.00377 -0.00074 0.00088
V11 0.00136 -0.00136 0.00037
V12 -0.00132 0.00015 -0.00152
Rb1 -0.00118 0.00047 0.00052
Rb2 0.00071 0.00026 -0.00062
Rb3 -0.00039 0.00045 -0.00091
Rb4 0.00074 -0.00094 -0.00114
Tl1 0.00496 -0.00196 -0.00174
Tl2 0.00214 0.00002 0.00108
Tl3 -0.00211 0.00083 0.00161
Tl4 0.00321 -0.00195 0.00065

Cl19 moved by 0.00596 0.01376 0.00000
Cl1 -0.00125 0.00099 -0.00023
Cl2 -0.00039 0.00080 -0.00045
Cl3 -0.00112 0.00372 -0.00033
Cl4 -0.00441 0.00441 -0.00106
Cl5 0.00156 -0.00119 -0.00066
Cl6 -0.00086 0.00092 0.00105
Cl7 0.00406 0.00375 0.00151
Cl8 0.00202 -0.00008 -0.00240
Cl9 0.00122 0.00055 0.00071
Cl10 -0.00156 -0.00022 -0.00212
Cl11 0.00162 0.00099 -0.00214
Cl12 -0.00021 0.00283 0.00267
Cl13 -0.00006 -0.00034 0.00038
Cl14 0.00085 -0.00001 0.00078
Cl15 0.00102 0.00265 -0.00084
Cl16 0.00034 0.00069 0.00114
Cl17 0.00090 0.00030 0.00003
Cl18 -0.00168 0.00013 0.00069
Cl19 -0.02714 -0.06763 -0.00172
Cl20 -0.00265 0.00084 -0.00042
Cl21 0.00014 0.00002 0.00137
Cl22 -0.00178 0.00097 -0.00074
Cl23 -0.00013 -0.00034 -0.00193
Cl24 -0.00194 0.00081 -0.00319
Cl25 0.00059 0.00004 0.00120
Cl26 -0.00123 0.00004 0.00021
Cl27 -0.00357 -0.00358 -0.00034
Cl28 0.00401 -0.00030 0.00240
Cl29 0.00249 -0.00070 -0.00045
Cl30 -0.00217 0.00221 0.00096
Cl31 0.00253 0.00386 0.00168
Cl32 -0.00396 0.00515 -0.00146
Cl33 0.00031 -0.00095 0.00121
Cl34 -0.00115 0.00086 -0.00088
Cl35 0.00050 -0.00150 -0.00227
Cl36 -0.00093 0.00132 0.00668
K1 0.00100 0.00181 -0.00087
K2 0.00117 -0.00012 -0.00091
K3 0.00101 -0.00098 -0.00002
K4 0.00009 -0.00102 -0.00049
V1 -0.00022 -0.00335 -0.00249
V2 0.00098 0.00174 0.00071
V3 0.00123 -0.00117 0.00182
V4 -0.00070 -0.00037 0.00115
V5 0.02396 0.01572 -0.00692
V6 -0.00090 -0.00267 0.00271
V7 0.00090 0.00025 -0.00282
V8 -0.00208 -0.00013 -0.00170
V9 -0.00125 0.02805 0.00473
V10 0.00020 0.00000 0.00098
V11 0.00133 -0.00130 0.00007
V12 -0.00122 0.00020 -0.00160
Rb1 -0.00018 -0.00037 0.00105
Rb2 0.00033 -0.00095 -0.00072
Rb3 -0.00011 0.00123 -0.00034
Rb4 0.00187 0.00353 0.00219
Tl1 0.00366 -0.00231 -0.00050
Tl2 0.00362 0.00187 0.00126
Tl3 -0.00194 0.00076 0.00198
Tl4 0.00126 -0.00244 -0.00031

Cl19 moved by -0.00596 -0.01376 0.00000
Cl1 -0.00120 0.00069 0.00009
Cl2 -0.00040 0.00086 -0.00020
Cl3 0.00093 -0.00269 -0.00179
Cl4 0.00269 -0.00318 0.00312
Cl5 0.00167 -0.00124 -0.00060
Cl6 -0.00089 0.00069 0.00132
Cl7 -0.00056 -0.00548 0.00180
Cl8 -0.00635 0.00056 -0.00185
Cl9 0.00122 0.00009 0.00152
Cl10 -0.00162 -0.00042 -0.00255
Cl11 0.00116 0.00145 -0.00181
Cl12 -0.00056 0.00143 0.00264
Cl13 0.00006 -0.00016 0.00032
Cl14 0.00085 -0.00019 0.00083
Cl15 -0.00435 0.00003 0.00087
Cl16 0.00017 -0.00081 0.00108
Cl17 0.00078 0.00018 0.00029
Cl18 -0.00168 0.00001 0.00086
Cl19 0.02718 0.07018 0.00431
Cl20 -0.00240 0.00002 -0.00060
Cl21 -0.00020 -0.00030 0.00056
Cl22 -0.00230 0.00104 -0.00105
Cl23 0.00072 -0.00172 -0.00161
Cl24 -0.00281 -0.00163 0.00677
Cl25 0.00045 0.00009 0.00077
Cl26 -0.00112 0.00016 -0.00035
Cl27 -0.00135 0.00340 -0.00028
Cl28 -0.00606 0.00048 -0.00123
Cl29 0.00246 -0.00052 -0.00058
Cl30 -0.00214 0.00246 0.00064
Cl31 -0.00140 -0.00692 0.00105
Cl32 0.00023 -0.00126 -0.00185
Cl33 0.00056 -0.00019 0.00124
Cl34 -0.00093 0.00152 -0.00066
Cl35 0.00005 -0.00090 -0.00274
Cl36 -0.00291 -0.00014 -0.00215
K1 -0.00100 -0.00209 0.00097
K2 0.00132 -0.00061 -0.00017
K3 0.00107 -0.00061 0.00007
K4 -0.00003 -0.00017 0.00037
V1 0.00238 0.00350 -0.00265
V2 0.00059 -0.00143 0.00016
V3 0.00129 -0.00094 0.00199
V4 -0.00049 -0.00019 0.00047
V5 -0.01865 -0.01752 0.00570
V6 -0.00182 0.00255 0.00263
V7 0.00076 0.00034 -0.00302
V8 -0.00221 -0.00008 -0.00115
V9 0.00589 -0.03096 -0.01004
V10 0.00215 -0.00090 0.00125
V11 0.00130 -0.00154 0.00035
V12 -0.00131 0.00003 -0.00130
Rb1 -0.00129 0.00137 0.00027
Rb2 0.00088 0.00089 -0.00086
Rb3 -0.00051 -0.00002 -0.00026
Rb4 0.00081 -0.00434 -0.00421
Tl1 0.00497 -0.00170 -0.00183
Tl2 0.00264 -0.00174 0.00118
Tl3 -0.00218 0.00087 0.00080
Tl4 0.00353 -0.00226 0.00117

Cl19 moved by 0.00156 0.00347 0.01451
Cl1 -0.00131 0.00076 0.00026
Cl2 -0.00054 0.00078 0.00016
Cl3 -0.00057 0.00240 -0.00226
Cl4 0.00012 -0.00228 -0.00011
Cl5 0.00170 -0.00130 -0.00022
Cl6 -0.00082 0.00057 0.00170
Cl7 0.00303 0.00014 0.00066
Cl8 -0.00188 -0.00019 -0.00322
Cl9 0.00123 0.00013 0.00149
Cl10 -0.00173 -0.00017 -0.00194
Cl11 0.00110 0.00105 -0.00212
Cl12 -0.00034 0.00235 0.00237
Cl13 -0.00013 -0.00019 0.00116
Cl14 0.00077 -0.00008 0.00116
Cl15 -0.00173 0.00108 -0.00172
Cl16 0.00010 0.00027 0.00075
Cl17 0.00091 0.00016 0.00064
Cl18 -0.00158 0.00004 0.00118
Cl19 0.00973 -0.02629 -0.04353
Cl20 -0.00229 0.00060 -0.00108
Cl21 0.00023 0.00011 0.00167
Cl22 -0.00177 0.00006 0.00005
Cl23 -0.00005 -0.00055 -0.00187
Cl24 -0.00497 -0.00295 0.00480
Cl25 0.00050 0.00020 0.00148
Cl26 -0.00129 0.00026 0.00065
Cl27 -0.00855 0.00144 0.00052
Cl28 0.00404 0.00121 0.00034
Cl29 0.00256 -0.00056 -0.00010
Cl30 -0.00200 0.00242 0.00135
Cl31 0.00158 -0.00061 0.00040
Cl32 -0.00278 0.00336 -0.00244
Cl33 0.00071 -0.00088 0.00292
Cl34 -0.00020 0.00167 0.00032
Cl35 -0.00027 -0.00092 -0.00235
Cl36 -0.00129 0.00416 0.00710
K1 -0.00048 -0.00020 0.00196
K2 0.00109 -0.00029 -0.00113
K3 0.00108 -0.00093 -0.00037
K4 0.00009 -0.00087 -0.00058
V1 0.00055 -0.00066 -0.00170
V2 0.00071 0.00092 0.00212
V3 0.00137 -0.00113 0.00121
V4 -0.00049 -0.00014 0.00016
V5 -0.00178 -0.00051 0.01081
V6 -0.00110 -0.00044 0.00379
V7 0.00098 0.00042 -0.00378
V8 -0.00204 -0.00036 -0.00245
V9 -0.00299 0.01695 0.01240
V10 0.00123 -0.00110 0.00259
V11 0.00145 -0.00164 -0.00088
V12 -0.00091 -0.00002 -0.00277
Rb1 -0.00065 0.00062 0.00117
Rb2 0.00047 -0.00034 -0.00061
Rb3 -0.00003 0.00060 -0.00103
Rb4 0.00142 0.00425 0.00452
Tl1 0.00443 -0.00177 -0.00163
Tl2 0.00385 0.00004 0.00439
Tl3 -0.00225 0.00113 0.00088
Tl4 0.00179 -0.00281 0.00078

Cl19 moved by -0.00156 -0.00347 -0.01451
Cl1 -0.00115 0.00092 -0.00040
Cl2 -0.00025 0.00089 -0.00081
Cl3 0.00036 -0.00135 0.00018
Cl4 -0.00189 0.00355 0.00212
Cl5 0.00153 -0.00112 -0.00104
Cl6 -0.00092 0.00103 0.00068
Cl7 0.00042 -0.00197 0.00263
Cl8 -0.00237 0.00065 -0.00104
Cl9 0.00121 0.00051 0.00073
Cl10 -0.00146 -0.00047 -0.00272
Cl11 0.00167 0.00139 -0.00184
Cl12 -0.00042 0.00190 0.00295
Cl13 0.00014 -0.00032 -0.00047
Cl14 0.00093 -0.00013 0.00045
Cl15 -0.00165 0.00160 0.00177
Cl16 0.00040 -0.00038 0.00146
Cl17 0.00077 0.00032 -0.00031
Cl18 -0.00178 0.00009 0.00037
Cl19 -0.00753 0.02839 0.04503
Cl20 -0.00276 0.00025 0.00006
Cl21 -0.00029 -0.00038 0.00026
Cl22 -0.00233 0.00197 -0.00185
Cl23 0.00064 -0.00149 -0.00169
Cl24 0.00028 0.00220 -0.00125
Cl25 0.00054 -0.00007 0.00049
Cl26 -0.00106 -0.00007 -0.00078
Cl27 0.00378 -0.00167 -0.00117
Cl28 -0.00606 -0.00100 0.00078
Cl29 0.00239 -0.00066 -0.00091
Cl30 -0.00231 0.00225 0.00026
Cl31 -0.00043 -0.00231 0.00234
Cl32 -0.00090 0.00049 -0.00088
Cl33 0.00017 -0.00027 -0.00044
Cl34 -0.00189 0.00070 -0.00187
Cl35 0.00079 -0.00147 -0.00265
Cl36 -0.00256 -0.00314 -0.00269
K1 0.00048 -0.00007 -0.00189
K2 0.00139 -0.00044 0.00006
K3 0.00101 -0.00065 0.00042
K4 -0.00003 -0.00032 0.00045
V1 0.00162 0.00080 -0.00346
V2 0.00087 -0.00060 -0.00124
V3 0.00116 -0.00099 0.00260
V4 -0.00070 -0.00042 0.00146
V5 0.00525 -0.00217 -0.01125
V6 -0.00160 0.00032 0.00156
V7 0.00068 0.00016 -0.00206
V8 -0.00226 0.00015 -0.00039
V9 0.00724 -0.01875 -0.01714
V10 0.00115 0.00018 -0.00034
V11 0.00118 -0.00119 0.00130
V12 -0.00161 0.00025 -0.00014
Rb1 -0.00083 0.00038 0.00014
Rb2 0.00073 0.00027 -0.00095
Rb3 -0.00059 0.00061 0.00042
Rb4 0.00125 -0.00484 -0.00637
Tl1 0.00422 -0.00225 -0.00071
Tl2 0.00227 0.00015 -0.00211
Tl3 -0.00188 0.00050 0.00190
Tl4 0.00299 -0.00189 0.00007

Cl20 moved by 0.01500 0.00004 0.00000
Cl1 -0.00123 0.00079 -0.00017
Cl2 -0.00036 0.00080 -0.00044
Cl3 0.00684 0.00168 0.00129
Cl4 0.00894 -0.00511 -0.00398
Cl5 0.00146 -0.00130 -0.00078
Cl6 -0.00080 0.00079 0.00101
Cl7 0.00341 -0.00403 0.00133
Cl8 -0.00240 0.00268 -0.00144
Cl9 0.00169 0.00037 0.00096
Cl10 -0.00210 -0.00045 -0.00241
Cl11 0.00029 0.00241 -0.00070
Cl12 0.00037 0.00177 0.00293
Cl13 0.00004 -0.00020 0.00028
Cl14 0.00077 -0.00011 0.00082
Cl15 -0.00141 0.00146 0.00021
Cl16 0.00247 0.00209 0.00045
Cl17 0.00082 0.00038 -0.00009
Cl18 -0.00169 0.00009 0.00068
Cl19 0.00127 0.00058 0.00100
Cl20 -0.07148 0.00020 0.01434
Cl21 0.00016 -0.00039 0.00094
Cl22 -0.00216 0.00111 -0.00085
Cl23 -0.00060 -0.00027 -0.00468
Cl24 -0.00220 -0.00055 0.00191
Cl25 0.00068 -0.00006 0.00012
Cl26 -0.00116 0.00016 -0.00031
Cl27 -0.00139 -0.00308 0.00047
Cl28 -0.00201 -0.00065 0.00048
Cl29 0.00240 -0.00059 -0.00066
Cl30 -0.00217 0.00233 0.00070
Cl31 0.00713 -0.00024 0.00065
Cl32 -0.00199 0.00423 -0.00094
Cl33 0.00060 -0.00076 0.00084
Cl34 -0.00157 0.00237 -0.00155
Cl35 0.00026 -0.00089 -0.00260
Cl36 -0.00019 0.00065 0.00263
K1 -0.00067 -0.00034 -0.00023
K2 0.00131 -0.00040 -0.00041
K3 0.00079 -0.00092 0.00051
K4 -0.00013 -0.00047 -0.00034
V1 -0.00158 0.00031 -0.00248
V2 0.01275 -0.00883 -0.00354
V3 0.00147 -0.00091 0.00215
V4 -0.00067 -0.00024 0.00099
V5 0.00158 -0.00027 0.00001
V6 0.03072 0.01038 -0.00647
V7 0.00093 0.00026 -0.00285
V8 -0.00211 -0.00007 -0.00128
V9 -0.00045 0.00027 -0.00338
V10 0.00106 -0.00187 0.00082
V11 0.00121 -0.00160 0.00077
V12 -0.00153 0.00017 -0.00092
Rb1 -0.00019 0.00078 0.00062
Rb2 0.00327 -0.00077 0.00221
Rb3 -0.00025 0.00060 -0.00035
Rb4 0.00174 -0.00048 -0.00109
Tl1 0.00434 -0.00214 -0.00114
Tl2 0.00282 -0.00065 0.00083
Tl3 -0.00192 0.00122 0.00234
Tl4 0.00281 -0.00225 0.00083

Cl20 moved by -0.01500 -0.00004 0.00000
Cl1 -0.00123 0.00089 0.00002
Cl2 -0.00043 0.00087 -0.00021
Cl3 -0.00722 -0.00068 -0.00346
Cl4 -0.01094 0.00649 0.00618
Cl5 0.00177 -0.00112 -0.00049
Cl6 -0.00094 0.00082 0.00136
Cl7 0.00006 0.00215 0.00197
Cl8 -0.00188 -0.00221 -0.00281
Cl9 0.00075 0.00027 0.00127
Cl10 -0.00109 -0.00019 -0.00226
Cl11 0.00247 0.00002 -0.00329
Cl12 -0.00113 0.00248 0.00238
Cl13 -0.00003 -0.00031 0.00041
Cl14 0.00093 -0.00009 0.00079
Cl15 -0.00196 0.00122 -0.00016
Cl16 -0.00198 -0.00224 0.00178
Cl17 0.00086 0.00010 0.00041
Cl18 -0.00167 0.00005 0.00088
Cl19 0.00097 0.00099 0.00045
Cl20 0.06846 0.00180 -0.01653
Cl21 -0.00022 0.00011 0.00098
Cl22 -0.00192 0.00091 -0.00094
Cl23 0.00123 -0.00177 0.00110
Cl24 -0.00254 -0.00027 0.00169
Cl25 0.00037 0.00018 0.00185
Cl26 -0.00119 0.00003 0.00017
Cl27 -0.00339 0.00287 -0.00114
Cl28 -0.00006 0.00083 0.00065
Cl29 0.00254 -0.00064 -0.00036
Cl30 -0.00215 0.00234 0.00090
Cl31 -0.00574 -0.00265 0.00207
Cl32 -0.00168 -0.00035 -0.00237
Cl33 0.00028 -0.00038 0.00161
Cl34 -0.00051 0.00001 0.00000
Cl35 0.00027 -0.00151 -0.00240
Cl36 -0.00365 0.00052 0.00192
K1 0.00074 0.00012 0.00020
K2 0.00117 -0.00032 -0.00066
K3 0.00129 -0.00067 -0.00045
K4 0.00018 -0.00072 0.00022
V1 0.00375 -0.00015 -0.00267
V2 -0.01109 0.00918 0.00444
V3 0.00106 -0.00121 0.00166
V4 -0.00052 -0.00032 0.00063
V5 0.00198 -0.00238 -0.00052
V6 -0.03555 -0.01172 0.01275
V7 0.00073 0.00032 -0.00298
V8 -0.00218 -0.00013 -0.00156
V9 0.00444 -0.00127 -0.00117
V10 0.00131 0.00096 0.00142
V11 0.00142 -0.00123 -0.00034
V12 -0.00100 0.00006 -0.00198
Rb1 -0.00127 0.00024 0.00073
Rb2 -0.00197 0.00066 -0.00363
Rb3 -0.00037 0.00062 -0.00025
Rb4 0.00095 -0.00045 -0.00111
Tl1 0.00430 -0.00188 -0.00119
Tl2 0.00344 0.00077 0.00162
Tl3 -0.00221 0.00042 0.00045
Tl4 0.00201 -0.00244 0.00000

Cl20 moved by 0.00596 0.01376 0.00000
Cl1 -0.00128 0.00077 0.00017
Cl2 -0.00031 0.00078 -0.00023
Cl3 0.00489 0.00009 0.00094
Cl4 -0.00202 -0.00284 0.00105
Cl5 0.00152 -0.00137 -0.00059
Cl6 -0.00084 0.00074 0.00116
Cl7 -0.00054 0.00255 0.00212
Cl8 -0.00029 0.00481 -0.00229
Cl9 0.00118 0.00007 0.00100
Cl10 -0.00195 -0.00078 -0.00225
Cl11 0.00157 0.00241 0.00299
Cl12 0.00000 0.00151 0.00319
Cl13 0.00004 -0.00015 0.00027
Cl14 0.00079 -0.00022 0.00077
Cl15 -0.00160 0.00208 0.00019
Cl16 0.00305 0.00125 0.00037
Cl17 0.00085 0.00030 0.00003
Cl18 -0.00167 0.00011 0.00071
Cl19 0.00103 0.00117 0.00091
Cl20 -0.02970 -0.06965 -0.00404
Cl21 -0.00004 0.00000 0.00079
Cl22 -0.00186 0.00130 -0.00059
Cl23 0.00118 -0.00018 -0.00703
Cl24 -0.00259 0.00028 0.00173
Cl25 0.00065 -0.00006 0.00017
Cl26 -0.00116 0.00027 -0.00035
Cl27 -0.00544 0.00324 -0.00215
Cl28 -0.00203 0.00331 0.00123
Cl29 0.00244 -0.00056 -0.00061
Cl30 -0.00217 0.00240 0.00073
Cl31 0.00415 -0.00180 0.00083
Cl32 0.00053 0.00699 -0.00158
Cl33 0.00048 -0.00064 0.00123
Cl34 -0.00136 0.00221 -0.00146
Cl35 0.00052 -0.00048 -0.00259
Cl36 -0.00064 0.00066 0.00235
K1 -0.00068 -0.00030 -0.00039
K2 0.00137 -0.00075 -0.00091
K3 0.00069 -0.00098 0.00061
K4 -0.00012 -0.00033 -0.00042
V1 0.00012 0.00055 -0.00303
V2 -0.00346 0.03142 0.00861
V3 0.00147 -0.00084 0.00187
V4 -0.00055 -0.00014 0.00074
V5 0.00225 -0.00394 -0.00035
V6 0.02044 0.01676 -0.00373
V7 0.00086 0.00025 -0.00309
V8 -0.00212 -0.00012 -0.00117
V9 0.00208 0.00120 -0.00241
V10 -0.00016 -0.00378 0.00123
V11 0.00119 -0.00162 0.00078
V12 -0.00148 0.00004 -0.00120
Rb1 -0.00028 0.00402 0.00354
Rb2 0.00096 0.00117 -0.00056
Rb3 -0.00021 0.00054 0.00009
Rb4 0.00189 -0.00147 -0.00062
Tl1 0.00434 -0.00234 -0.00126
Tl2 0.00272 -0.00134 0.00107
Tl3 -0.00171 0.00195 0.00152
Tl4 0.00301 -0.00053 -0.00007

Cl20 moved by -0.00596 -0.01376 0.00000
Cl1 -0.00117 0.00091 -0.00031
Cl2 -0.00048 0.00088 -0.00042
Cl3 -0.00514 0.00098 -0.00307
Cl4 0.00041 0.00403 0.00093
Cl5 0.00171 -0.00106 -0.00067
Cl6 -0.00090 0.00087 0.00121
Cl7 0.00403 -0.00439 0.00119
Cl8 -0.00396 -0.00425 -0.00196
Cl9 0.00126 0.00057 0.00122
Cl10 -0.00124 0.00014 -0.00242
Cl11 0.00121 0.00002 -0.00692
Cl12 -0.00077 0.00274 0.00214
Cl13 -0.00004 -0.00036 0.00042
Cl14 0.00091 0.00001 0.00083
Cl15 -0.00177 0.00061 -0.00015
Cl16 -0.00258 -0.00137 0.00186
Cl17 0.00083 0.00018 0.00029
Cl18 -0.00169 0.00003 0.00084
Cl19 0.00122 0.00039 0.00055
Cl20 0.02696 0.06948 0.00186
Cl21 -0.00003 -0.00027 0.00113
Cl22 -0.00223 0.00072 -0.00120
Cl23 -0.00058 -0.00187 0.00350
Cl24 -0.00216 -0.00110 0.00187
Cl25 0.00039 0.00018 0.00178
Cl26 -0.00118 -0.00007 0.00021
Cl27 0.00061 -0.00346 0.00145
Cl28 -0.00008 -0.00309 -0.00008
Cl29 0.00251 -0.00066 -0.00041
Cl30 -0.00215 0.00227 0.00087
Cl31 -0.00295 -0.00115 0.00192
Cl32 -0.00428 -0.00322 -0.00174
Cl33 0.00039 -0.00051 0.00122
Cl34 -0.00072 0.00017 -0.00009
Cl35 0.00003 -0.00192 -0.00241
Cl36 -0.00320 0.00051 0.00220
K1 0.00074 0.00009 0.00037
K2 0.00111 0.00002 -0.00017
K3 0.00140 -0.00061 -0.00056
K4 0.00017 -0.00086 0.00030
V1 0.00207 -0.00042 -0.00211
V2 0.00441 -0.02909 -0.00701
V3 0.00105 -0.00127 0.00195
V4 -0.00063 -0.00042 0.00088
V5 0.00132 0.00128 -0.00015
V6 -0.02499 -0.01776 0.00980
V7 0.00080 0.00034 -0.00274
V8 -0.00218 -0.00009 -0.00167
V9 0.00194 -0.00217 -0.00215
V10 0.00254 0.00286 0.00100
V11 0.00144 -0.00122 -0.00035
V12 -0.00105 0.00019 -0.00171
Rb1 -0.00118 -0.00314 -0.00241
Rb2 0.00024 -0.00124 -0.00102
Rb3 -0.00041 0.00067 -0.00068
Rb4 0.00080 0.00053 -0.00158
Tl1 0.00430 -0.00169 -0.00107
Tl2 0.00354 0.00146 0.00138
Tl3 -0.00242 -0.00032 0.00127
Tl4 0.00182 -0.00412 0.00083

Cl20 moved by 0.00156 0.00347 0.01451
Cl1 -0.00131 0.00096 0.00051
Cl2 -0.00036 0.00096 0.00018
Cl3 0.00480 0.00165 -0.00125
Cl4 -0.00742 0.00243 0.00196
Cl5 0.00184 -0.00112 -0.00007
Cl6 -0.00090 0.00083 0.00168
Cl7 0.00087 0.00045 0.00100
Cl8 -0.00089 0.00115 -0.00326
Cl9 0.00121 0.00039 0.00163
Cl10 -0.00166 -0.00043 -0.00146
Cl11 0.00146 0.00569 0.00391
Cl12 -0.00063 0.00239 0.00262
Cl13 -0.00007 -0.00028 0.00064
Cl14 0.00083 -0.00014 0.00132
Cl15 -0.00179 0.00162 -0.00032
Cl16 0.00007 -0.00031 -0.00053
Cl17 0.00089 0.00004 0.00070
Cl18 -0.00157 0.00004 0.00113
Cl19 0.00118 0.00094 0.00019
Cl20 0.00502 -0.02692 -0.04616
Cl21 -0.00002 -0.00034 0.00135
Cl22 -0.00181 0.00121 -0.00036
Cl23 -0.00255 -0.00352 0.00150
Cl24 -0.00269 -0.00005 0.00163
Cl25 0.00035 0.00014 0.00186
Cl26 -0.00123 0.00004 0.00028
Cl27 -0.00174 -0.00263 -0.00153
Cl28 -0.00150 0.00203 -0.00065
Cl29 0.00257 -0.00070 -0.00011
Cl30 -0.00211 0.00229 0.00113
Cl31 0.00105 -0.00175 0.00034
Cl32 -0.00059 0.00285 -0.00262
Cl33 0.00022 -0.00036 0.00160
Cl34 -0.00061 0.00027 0.00009
Cl35 0.00034 -0.00101 -0.00273
Cl36 -0.00346 0.00031 0.00202
K1 -0.00037 -0.00043 0.00011
K2 0.00138 -0.00081 -0.00113
K3 0.00124 -0.00063 -0.00033
K4 -0.00004 -0.00064 -0.00060
V1 0.00100 -0.00041 -0.00121
V2 -0.00397 0.01715 0.01469
V3 0.00135 -0.00130 0.00079
V4 -0.00052 -0.00037 -0.00008
V5 0.00211 -0.00173 0.00089
V6 -0.00404 0.00128 0.01325
V7 0.00087 0.00020 -0.00378
V8 -0.00211 0.00002 -0.00204
V9 0.00215 0.00005 -0.00024
V10 0.00068 -0.00119 0.00190
V11 0.00144 -0.00123 -0.00058
V12 -0.00111 -0.00003 -0.00224
Rb1 -0.00062 0.00542 0.00661
Rb2 0.00368 -0.00103 0.00455
Rb3 -0.00040 0.00074 -0.00059
Rb4 0.00133 -0.00031 -0.00075
Tl1 0.00430 -0.00205 -0.00162
Tl2 0.00308 0.00013 0.00167
Tl3 -0.00128 0.00071 0.00008
Tl4 0.00203 -0.00265 0.00251

Cl20 moved by -0.00156 -0.00347 -0.01451
Cl1 -0.00115 0.00072 -0.00067
Cl2 -0.00043 0.00070 -0.00083
Cl3 -0.00509 -0.00061 -0.00084
Cl4 0.00563 -0.00118 0.00005
Cl5 0.00139 -0.00131 -0.00120
Cl6 -0.00084 0.00078 0.00069
Cl7 0.00258 -0.00226 0.00232
Cl8 -0.00339 -0.00070 -0.00099
Cl9 0.00123 0.00025 0.00059
Cl10 -0.00153 -0.00021 -0.00322
Cl11 0.00132 -0.00309 -0.00771
Cl12 -0.00013 0.00185 0.00271
Cl13 0.00008 -0.00022 0.00004
Cl14 0.00087 -0.00007 0.00029
Cl15 -0.00157 0.00107 0.00038
Cl16 0.00045 0.00020 0.00273
Cl17 0.00079 0.00044 -0.00038
Cl18 -0.00179 0.00010 0.00042
Cl19 0.00106 0.00063 0.00127
Cl20 -0.01010 0.02729 0.04509
Cl21 -0.00004 0.00006 0.00057
Cl22 -0.00229 0.00081 -0.00143
Cl23 0.00309 0.00140 -0.00499
Cl24 -0.00205 -0.00078 0.00198
Cl25 0.00070 -0.00001 0.00011
Cl26 -0.00112 0.00016 -0.00042
Cl27 -0.00304 0.00238 0.00087
Cl28 -0.00059 -0.00184 0.00176
Cl29 0.00238 -0.00053 -0.00091
Cl30 -0.00220 0.00238 0.00047
Cl31 0.00009 -0.00119 0.00241
Cl32 -0.00310 0.00102 -0.00068
Cl33 0.00066 -0.00079 0.00085
Cl34 -0.00147 0.00211 -0.00164
Cl35 0.00019 -0.00139 -0.00228
Cl36 -0.00037 0.00086 0.00254
K1 0.00044 0.00022 -0.00012
K2 0.00111 0.00008 0.00006
K3 0.00084 -0.00096 0.00039
K4 0.00009 -0.00055 0.00048
V1 0.00116 0.00056 -0.00396
V2 0.00533 -0.01604 -0.01367
V3 0.00117 -0.00082 0.00304
V4 -0.00067 -0.00019 0.00171
V5 0.00145 -0.00093 -0.00140
V6 0.00143 -0.00137 -0.00798
V7 0.00079 0.00039 -0.00205
V8 -0.00219 -0.00023 -0.00080
V9 0.00186 -0.00102 -0.00434
V10 0.00169 0.00027 0.00034
V11 0.00118 -0.00161 0.00102
V12 -0.00142 0.00026 -0.00066
Rb1 -0.00083 -0.00477 -0.00566
Rb2 -0.00227 0.00086 -0.00589
Rb3 -0.00022 0.00047 0.00000
Rb4 0.00137 -0.00064 -0.00145
Tl1 0.00434 -0.00196 -0.00071
Tl2 0.00318 -0.00001 0.00076
Tl3 -0.00285 0.00093 0.00271
Tl4 0.00279 -0.00201 -0.00171

Cl21 moved by 0.01500 0.00004 0.00000
Cl1 -0.00140 0.00071 -0.00016
Cl2 -0.00022 0.00092 -0.00023
Cl3 -0.00005 0.00067 -0.00123
Cl4 -0.00088 0.00065 0.00101
Cl5 0.00169 -0.00166 -0.00045
Cl6 -0.00087 0.00109 0.00117
Cl7 0.00135 -0.00090 0.00183
Cl8 -0.00200 0.00006 -0.00236
Cl9 0.00117 0.00223 0.00135
Cl10 -0.00160 -0.00036 -0.00230
Cl11 0.00167 0.00068 -0.00215
Cl12 -0.00049 0.00219 0.00253
Cl13 0.00002 -0.00086 -0.00199
Cl14 0.00160 -0.00305 -0.00122
Cl15 -0.00177 0.00132 -0.00021
Cl16 0.00148 0.00073 -0.00093
Cl17 0.00143 0.00024 0.00047
Cl18 -0.00288 0.00155 0.00418
Cl19 0.00095 0.00105 0.00095
Cl20 -0.00234 0.00034 -0.00050
Cl21 -0.04810 0.00353 0.01798
Cl22 -0.00181 0.00093 -0.00108
Cl23 0.00151 -0.00122 -0.00181
Cl24 -0.00249 -0.00039 0.00168
Cl25 0.00079 0.00026 0.00075
Cl26 0.00382 0.00143 -0.00428
Cl27 -0.00249 -0.00017 -0.00048
Cl28 -0.00115 -0.00065 -0.00044
Cl29 0.00355 -0.00081 0.00027
Cl30 -0.00323 0.00336 0.00046
Cl31 0.00041 -0.00140 0.00142
Cl32 -0.00132 0.00180 -0.00166
Cl33 0.00039 0.00120 0.00126
Cl34 -0.00084 0.00114 -0.00099
Cl35 0.00206 -0.00181 -0.00339
Cl36 -0.00197 0.00064 0.00216
K1 -0.00020 -0.00021 0.00003
K2 0.00380 -0.00332 -0.00001
K3 0.01006 0.00168 0.00163
K4 0.00005 -0.00067 0.00007
V1 0.00169 -0.00008 -0.00195
V2 0.00068 0.00063 0.00054
V3 0.00100 -0.00058 0.00175
V4 0.00056 -0.00048 0.00054
V5 0.00228 -0.00152 0.00007
V6 -0.00219 -0.00032 0.00256
V7 0.00014 0.00088 -0.00218
V8 0.01731 -0.00473 -0.02208
V9 0.00217 -0.00069 -0.00216
V10 0.00063 -0.00005 0.00229
V11 -0.00014 -0.00129 0.00136
V12 -0.00132 -0.00137 -0.00089
Rb1 -0.00074 0.00054 0.00071
Rb2 0.00251 -0.00307 0.00102
Rb3 -0.00006 0.00064 -0.00033
Rb4 0.00872 0.00236 0.00323
Tl1 0.00412 -0.00208 -0.00121
Tl2 0.00302 0.00008 0.00161
Tl3 -0.00240 0.00063 0.00126
Tl4 0.00235 -0.00237 0.00059

Cl21 moved by -0.01500 -0.00004 0.00000
Cl1 -0.00106 0.00097 0.00001
Cl2 -0.00057 0.00074 -0.00042
Cl3 -0.00016 0.00039 -0.00088
Cl4 -0.00087 0.00059 0.00102
Cl5 0.00154 -0.00076 -0.00081
Cl6 -0.00087 0.00052 0.00121
Cl7 0.00210 -0.00091 0.00148
Cl8 -0.00227 0.00040 -0.00190
Cl9 0.00125 -0.00158 0.00088
Cl10 -0.00159 -0.00028 -0.00237
Cl11 0.00112 0.00176 -0.00180
Cl12 -0.00028 0.00206 0.00279
Cl13 0.00001 0.00036 0.00269
Cl14 0.00011 0.00285 0.00284
Cl15 -0.00160 0.00136 0.00025
Cl16 -0.00095 -0.00083 0.00310
Cl17 0.00025 0.00025 -0.00014
Cl18 -0.00049 -0.00141 -0.00264
Cl19 0.00130 0.00052 0.00050
Cl20 -0.00271 0.00051 -0.00052
Cl21 0.04779 -0.00394 -0.01660
Cl22 -0.00228 0.00109 -0.00071
Cl23 -0.00091 -0.00083 -0.00175
Cl24 -0.00226 -0.00043 0.00192
Cl25 0.00025 -0.00013 0.00122
Cl26 -0.00630 -0.00125 0.00426
Cl27 -0.00231 -0.00006 -0.00020
Cl28 -0.00094 0.00085 0.00158
Cl29 0.00140 -0.00042 -0.00128
Cl30 -0.00107 0.00134 0.00110
Cl31 0.00074 -0.00154 0.00132
Cl32 -0.00238 0.00206 -0.00167
Cl33 0.00050 -0.00235 0.00119
Cl34 -0.00123 0.00124 -0.00055
Cl35 -0.00150 -0.00059 -0.00162
Cl36 -0.00188 0.00052 0.00238
K1 0.00027 0.00000 -0.00005
K2 -0.00127 0.00247 -0.00105
K3 -0.00726 -0.00304 -0.00145
K4 0.00001 -0.00052 -0.00019
V1 0.00049 0.00023 -0.00320
V2 0.00089 -0.00031 0.00031
V3 0.00152 -0.00152 0.00206
V4 -0.00175 -0.00006 0.00108
V5 0.00128 -0.00115 -0.00057
V6 -0.00052 0.00020 0.00279
V7 0.00151 -0.00029 -0.00365
V8 -0.02168 0.00466 0.01992
V9 0.00186 -0.00029 -0.00239
V10 0.00175 -0.00086 -0.00003
V11 0.00275 -0.00155 -0.00095
V12 -0.00122 0.00160 -0.00202
Rb1 -0.00074 0.00045 0.00061
Rb2 -0.00129 0.00305 -0.00262
Rb3 -0.00056 0.00057 -0.00026
Rb4 -0.00640 -0.00347 -0.00573
Tl1 0.00452 -0.00194 -0.00112
Tl2 0.00324 0.00005 0.00085
Tl3 -0.00172 0.00099 0.00152
Tl4 0.00243 -0.00232 0.00026

Cl21 moved by 0.00596 0.01376 0.00000
Cl1 -0.00134 0.00115 0.00013
Cl2 -0.00025 0.00138 -0.00037
Cl3 -0.00007 0.00061 -0.00117
Cl4 -0.00082 0.00085 0.00100
Cl5 0.00152 -0.00064 -0.00071
Cl6 -0.00062 0.00150 0.00118
Cl7 0.00157 -0.00130 0.00166
Cl8 -0.00222 0.00032 -0.00206
Cl9 0.00283 0.00413 0.00140
Cl10 -0.00163 -0.00027 -0.00240
Cl11 0.00107 0.00190 -0.00184
Cl12 -0.00045 0.00224 0.00262
Cl13 -0.00057 -0.00168 0.00036
Cl14 -0.00098 0.00162 0.00346
Cl15 -0.00171 0.00115 0.00012
Cl16 0.00114 0.00007 -0.00022
Cl17 0.00097 0.00011 0.00030
Cl18 -0.00121 0.00170 0.00556
Cl19 0.00110 0.00103 0.00101
Cl20 -0.00268 0.00063 -0.00073
Cl21 -0.01569 -0.03556 0.00066
Cl22 -0.00195 0.00102 -0.00076
Cl23 0.00043 -0.00114 -0.00189
Cl24 -0.00238 -0.00049 0.00195
Cl25 0.00078 0.00015 0.00073
Cl26 0.00149 -0.00017 -0.00277
Cl27 -0.00239 0.00001 -0.00025
Cl28 -0.00148 0.00091 0.00192
Cl29 0.00252 -0.00086 -0.00060
Cl30 -0.00129 0.00359 -0.00353
Cl31 0.00076 -0.00126 0.00109
Cl32 -0.00160 0.00163 -0.00150
Cl33 0.00214 0.00345 0.00096
Cl34 -0.00101 0.00107 -0.00089
Cl35 0.00056 -0.00149 -0.00245
Cl36 -0.00189 0.00060 0.00217
K1 -0.00023 -0.00090 -0.00003
K2 -0.00098 0.00563 -0.00177
K3 0.00737 0.00207 0.00129
K4 0.00005 -0.00089 0.00020
V1 0.00129 0.00019 -0.00215
V2 0.00092 -0.00052 0.00041
V3 0.00126 -0.00138 0.00204
V4 -0.00060 -0.00200 -0.00026
V5 0.00169 -0.00105 -0.00077
V6 -0.00165 -0.00016 0.00285
V7 0.00120 0.00022 -0.00374
V8 0.00138 0.00826 -0.00131
V9 0.00191 -0.00088 -0.00221
V10 0.00128 0.00026 0.00091
V11 0.00109 -0.00072 0.00100
V12 -0.00245 -0.00100 -0.00036
Rb1 -0.00072 0.00052 0.00063
Rb2 -0.00104 0.00586 -0.00413
Rb3 -0.00019 0.00097 -0.00029
Rb4 0.00649 0.00242 0.00205
Tl1 0.00407 -0.00216 -0.00153
Tl2 0.00308 0.00012 0.00111
Tl3 -0.00230 -0.00040 0.00138
Tl4 0.00241 -0.00244 0.00059

Cl21 moved by -0.00596 -0.01376 0.00000
Cl1 -0.00112 0.00053 -0.00027
Cl2 -0.00054 0.00028 -0.00028
Cl3 -0.00015 0.00044 -0.00093
Cl4 -0.00093 0.00040 0.00103
Cl5 0.00172 -0.00179 -0.00055
Cl6 -0.00112 0.00011 0.00120
Cl7 0.00188 -0.00051 0.00165
Cl8 -0.00205 0.00015 -0.00220
Cl9 -0.00034 -0.00338 0.00083
Cl10 -0.00155 -0.00037 -0.00226
Cl11 0.00172 0.00054 -0.00211
Cl12 -0.00031 0.00201 0.00270
Cl13 0.00059 0.00116 0.00031
Cl14 0.00265 -0.00182 -0.00182
Cl15 -0.00166 0.00153 -0.00008
Cl16 -0.00061 -0.00018 0.00241
Cl17 0.00071 0.00036 0.00003
Cl18 -0.00215 -0.00157 -0.00393
Cl19 0.00114 0.00054 0.00044
Cl20 -0.00237 0.00022 -0.00030
Cl21 0.01536 0.03541 0.00166
Cl22 -0.00213 0.00100 -0.00103
Cl23 0.00016 -0.00092 -0.00166
Cl24 -0.00237 -0.00032 0.00165
Cl25 0.00026 -0.00002 0.00124
Cl26 -0.00387 0.00038 0.00266
Cl27 -0.00241 -0.00024 -0.00043
Cl28 -0.00060 -0.00073 -0.00080
Cl29 0.00242 -0.00036 -0.00042
Cl30 -0.00302 0.00107 0.00520
Cl31 0.00039 -0.00167 0.00165
Cl32 -0.00209 0.00223 -0.00182
Cl33 -0.00132 -0.00472 0.00150
Cl34 -0.00107 0.00130 -0.00066
Cl35 -0.00002 -0.00090 -0.00255
Cl36 -0.00196 0.00056 0.00238
K1 0.00031 0.00068 0.00002
K2 0.00363 -0.00658 0.00074
K3 -0.00500 -0.00363 -0.00119
K4 0.00000 -0.00030 -0.00032
V1 0.00088 -0.00005 -0.00299
V2 0.00064 0.00084 0.00045
V3 0.00127 -0.00073 0.00177
V4 -0.00058 0.00145 0.00186
V5 0.00187 -0.00162 0.00026
V6 -0.00106 0.00005 0.00250
V7 0.00045 0.00038 -0.00210
V8 -0.00553 -0.00853 -0.00185
V9 0.00212 -0.00010 -0.00234
V10 0.00108 -0.00117 0.00133
V11 0.00153 -0.00212 -0.00057
V12 -0.00007 0.00122 -0.00256
Rb1 -0.00075 0.00048 0.00069
Rb2 0.00213 -0.00577 0.00241
Rb3 -0.00043 0.00024 -0.00030
Rb4 -0.00398 -0.00339 -0.00440
Tl1 0.00456 -0.00186 -0.00080
Tl2 0.00318 0.00001 0.00135
Tl3 -0.00184 0.00204 0.00139
Tl4 0.00237 -0.00225 0.00026

Cl21 moved by 0.00156 0.00347 0.01451
Cl1 -0.00125 0.00125 0.00020
Cl2 -0.00044 0.00099 -0.00080
Cl3 -0.00018 0.00031 -0.00051
Cl4 -0.00078 0.00060 0.00092
Cl5 0.00148 -0.00107 -0.00085
Cl6 -0.00069 0.00084 0.00094
Cl7 0.00152 -0.00094 0.00293
Cl8 -0.00256 0.00051 -0.00161
Cl9 0.00154 0.00088 -0.00038
Cl10 -0.00148 -0.00036 -0.00170
Cl11 0.00163 0.00113 -0.00273
Cl12 -0.00043 0.00225 0.00370
Cl13 -0.00272 0.00056 0.00334
Cl14 -0.00044 0.00316 0.00112
Cl15 -0.00173 0.00135 0.00088
Cl16 -0.00156 -0.00107 0.00314
Cl17 0.00063 0.00059 -0.00001
Cl18 0.00112 0.00530 0.00726
Cl19 0.00127 0.00120 0.00140
Cl20 -0.00258 0.00031 -0.00014
Cl21 0.01366 -0.01721 -0.07931
Cl22 -0.00199 0.00114 -0.00013
Cl23 0.00087 -0.00149 -0.00259
Cl24 -0.00228 -0.00039 0.00297
Cl25 0.00033 -0.00017 0.00125
Cl26 -0.00316 -0.00129 -0.00108
Cl27 -0.00233 0.00012 0.00027
Cl28 -0.00183 0.00258 0.00331
Cl29 0.00262 -0.00098 -0.00044
Cl30 -0.00354 -0.00215 0.00455
Cl31 0.00046 -0.00179 0.00186
Cl32 -0.00190 0.00199 -0.00100
Cl33 0.00111 0.00077 -0.00042
Cl34 -0.00103 0.00108 0.00008
Cl35 0.00016 -0.00091 -0.00312
Cl36 -0.00191 0.00051 0.00313
K1 0.00004 -0.00042 0.00045
K2 0.00157 -0.00095 0.00152
K3 0.00495 0.00068 0.00278
K4 0.00005 -0.00033 -0.00088
V1 0.00118 0.00060 -0.00419
V2 0.00107 -0.00092 0.00029
V3 0.00133 -0.00088 0.00175
V4 -0.00101 -0.00245 0.00184
V5 0.00141 -0.00166 -0.00215
V6 -0.00066 0.00060 0.00252
V7 0.00156 -0.00085 -0.00364
V8 -0.02229 0.01123 0.05376
V9 0.00196 -0.00054 -0.00300
V10 0.00223 -0.00094 0.00000
V11 0.00224 -0.00109 -0.00022
V12 -0.00056 0.00139 0.00019
Rb1 -0.00087 0.00053 -0.00026
Rb2 0.00142 -0.00221 0.00213
Rb3 -0.00069 0.00083 -0.00168
Rb4 0.00618 0.00183 0.00340
Tl1 0.00406 -0.00249 -0.00267
Tl2 0.00302 0.00002 -0.00040
Tl3 -0.00208 0.00055 0.00270
Tl4 0.00230 -0.00218 -0.00066

Cl21 moved by -0.00156 -0.00347 -0.01451
Cl1 -0.00120 0.00042 -0.00034
Cl2 -0.00035 0.00067 0.00014
Cl3 -0.00004 0.00074 -0.00160
Cl4 -0.00097 0.00065 0.00112
Cl5 0.00176 -0.00135 -0.00041
Cl6 -0.00105 0.00078 0.00143
Cl7 0.00193 -0.00087 0.00037
Cl8 -0.00172 -0.00004 -0.00265
Cl9 0.00089 -0.00025 0.00260
Cl10 -0.00171 -0.00027 -0.00297
Cl11 0.00115 0.00131 -0.00122
Cl12 -0.00034 0.00201 0.00162
Cl13 0.00268 -0.00106 -0.00262
Cl14 0.00215 -0.00336 0.00046
Cl15 -0.00165 0.00134 -0.00084
Cl16 0.00212 0.00097 -0.00095
Cl17 0.00104 -0.00011 0.00033
Cl18 -0.00443 -0.00505 -0.00554
Cl19 0.00098 0.00035 0.00006
Cl20 -0.00247 0.00055 -0.00090
Cl21 -0.01169 0.01622 0.07802
Cl22 -0.00210 0.00088 -0.00166
Cl23 -0.00027 -0.00057 -0.00095
Cl24 -0.00248 -0.00042 0.00063
Cl25 0.00071 0.00030 0.00070
Cl26 0.00085 0.00148 0.00089
Cl27 -0.00247 -0.00035 -0.00096
Cl28 -0.00023 -0.00247 -0.00224
Cl29 0.00233 -0.00025 -0.00060
Cl30 -0.00080 0.00678 -0.00291
Cl31 0.00070 -0.00115 0.00090
Cl32 -0.00180 0.00187 -0.00233
Cl33 -0.00022 -0.00191 0.00289
Cl34 -0.00106 0.00129 -0.00163
Cl35 0.00038 -0.00149 -0.00186
Cl36 -0.00195 0.00065 0.00142
K1 0.00003 0.00021 -0.00047
K2 0.00089 0.00025 -0.00262
K3 -0.00281 -0.00226 -0.00276
K4 0.00001 -0.00086 0.00077
V1 0.00098 -0.00046 -0.00095
V2 0.00049 0.00125 0.00056
V3 0.00120 -0.00123 0.00207
V4 -0.00017 0.00189 -0.00021
V5 0.00216 -0.00100 0.00165
V6 -0.00206 -0.00072 0.00282
V7 0.00011 0.00143 -0.00218
V8 0.01617 -0.01076 -0.05324
V9 0.00206 -0.00043 -0.00155
V10 0.00013 0.00002 0.00223
V11 0.00039 -0.00174 0.00066
V12 -0.00197 -0.00117 -0.00308
Rb1 -0.00060 0.00047 0.00157
Rb2 -0.00024 0.00221 -0.00373
Rb3 0.00006 0.00038 0.00109
Rb4 -0.00378 -0.00287 -0.00575
Tl1 0.00457 -0.00153 0.00034
Tl2 0.00325 0.00010 0.00285
Tl3 -0.00204 0.00108 0.00008
Tl4 0.00248 -0.00252 0.00152

Cl22 moved by 0.01500 0.00004 0.00000
Cl1 0.00459 0.00195 -0.00421
Cl2 -0.00013 0.00096 -0.00051
Cl3 -0.00021 -0.00009 -0.00179
Cl4 -0.00096 0.00057 0.00093
Cl5 0.00070 -0.00012 -0.00104
Cl6 -0.00026 0.00036 0.00185
Cl7 0.00214 -0.00112 0.00161
Cl8 -0.00275 0.00003 -0.00159
Cl9 0.00134 0.00020 0.00107
Cl10 -0.00150 0.00148 -0.00236
Cl11 0.00128 0.00124 -0.00198
Cl12 0.00062 0.00133 0.00178
Cl13 0.00106 -0.00340 -0.00180
Cl14 0.00109 -0.00081 -0.00157
Cl15 -0.00085 0.00189 -0.00151
Cl16 0.00014 -0.00007 0.00093
Cl17 -0.00048 0.00110 0.00283
Cl18 0.00023 0.00091 0.00302
Cl19 0.00173 0.00080 0.00094
Cl20 -0.00265 0.00068 -0.00031
Cl21 0.00020 -0.00014 0.00099
Cl22 -0.04731 0.00152 0.01500
Cl23 0.00019 -0.00102 -0.00180
Cl24 0.00102 0.00027 -0.00083
Cl25 0.00068 0.00015 0.00102
Cl26 -0.00125 0.00001 -0.00015
Cl27 -0.00241 0.00004 -0.00046
Cl28 -0.00109 0.00026 0.00038
Cl29 0.00242 -0.00026 -0.00054
Cl30 -0.00205 0.00205 0.00091
Cl31 0.00063 -0.00167 0.00121
Cl32 -0.00215 0.00197 -0.00153
Cl33 0.00044 -0.00060 0.00131
Cl34 -0.00199 0.00355 -0.00088
Cl35 0.00019 -0.00113 -0.00255
Cl36 -0.00106 -0.00047 0.00190
K1 -0.00003 -0.00009 0.00001
K2 0.00129 -0.00049 -0.00044
K3 0.00112 -0.00087 -0.00015
K4 0.00264 -0.00413 0.00058
V1 0.00080 0.00043 -0.00165
V2 0.00112 0.00005 0.00057
V3 0.00107 -0.00235 0.00251
V4 -0.00217 0.00052 0.00141
V5 0.00148 -0.00175 0.00045
V6 -0.00095 -0.00020 0.00282
V7 0.01822 -0.00353 -0.02105
V8 -0.00351 0.00010 -0.00071
V9 0.00180 -0.00012 -0.00231
V10 0.00178 -0.00076 0.00156
V11 0.00243 -0.00148 -0.00008
V12 -0.00157 0.00056 -0.00160
Rb1 0.00656 0.00410 0.00553
Rb2 0.00049 0.00002 -0.00059
Rb3 -0.00085 -0.00061 -0.00032
Rb4 0.00130 -0.00045 -0.00110
Tl1 0.01131 0.00042 0.00113
Tl2 0.00355 -0.00042 0.00123
Tl3 -0.00169 0.00088 0.00131
Tl4 0.00221 -0.00227 0.00064

Cl22 moved by -0.01500 -0.00004 0.00000
Cl1 -0.00694 -0.00023 0.00394
Cl2 -0.00066 0.00071 -0.00014
Cl3 0.00001 0.00115 -0.00032
Cl4 -0.00080 0.00067 0.00111
Cl5 0.00252 -0.00235 -0.00017
Cl6 -0.00148 0.00126 0.00051
Cl7 0.00131 -0.00069 0.00170
Cl8 -0.00152 0.00044 -0.00267
Cl9 0.00110 0.00044 0.00115
Cl10 -0.00170 -0.00212 -0.00230
Cl11 0.00151 0.00120 -0.00197
Cl12 -0.00139 0.00293 0.00355
Cl13 -0.00107 0.00289 0.00247
Cl14 0.00059 0.00061 0.00317
Cl15 -0.00253 0.00078 0.00160
Cl16 0.00037 -0.00005 0.00128
Cl17 0.00218 -0.00061 -0.00250
Cl18 -0.00362 -0.00079 -0.00151
Cl19 0.00050 0.00077 0.00051
Cl20 -0.00241 0.00017 -0.00071
Cl21 -0.00027 -0.00014 0.00093
Cl22 0.04342 0.00058 -0.01627
Cl23 0.00040 -0.00103 -0.00174
Cl24 -0.00582 -0.00111 0.00450
Cl25 0.00037 -0.00002 0.00095
Cl26 -0.00110 0.00019 0.00001
Cl27 -0.00239 -0.00028 -0.00021
Cl28 -0.00099 -0.00007 0.00076
Cl29 0.00253 -0.00097 -0.00048
Cl30 -0.00227 0.00262 0.00069
Cl31 0.00052 -0.00126 0.00153
Cl32 -0.00154 0.00189 -0.00179
Cl33 0.00043 -0.00055 0.00114
Cl34 -0.00006 -0.00120 -0.00067
Cl35 0.00035 -0.00127 -0.00245
Cl36 -0.00280 0.00165 0.00265
K1 0.00010 -0.00013 -0.00002
K2 0.00120 -0.00023 -0.00064
K3 0.00096 -0.00072 0.00020
K4 -0.00263 0.00310 -0.00072
V1 0.00136 -0.00029 -0.00351
V2 0.00044 0.00027 0.00029
V3 0.00148 0.00023 0.00130
V4 0.00100 -0.00108 0.00023
V5 0.00208 -0.00091 -0.00098
V6 -0.00176 0.00009 0.00253
V7 -0.01645 0.00398 0.01454
V8 -0.00076 -0.00031 -0.00214
V9 0.00222 -0.00085 -0.00225
V10 0.00058 -0.00016 0.00068
V11 0.00019 -0.00137 0.00050
V12 -0.00095 -0.00034 -0.00131
Rb1 -0.00767 -0.00293 -0.00390
Rb2 0.00071 -0.00009 -0.00098
Rb3 0.00023 0.00185 -0.00027
Rb4 0.00139 -0.00049 -0.00110
Tl1 -0.00333 -0.00463 -0.00359
Tl2 0.00275 0.00050 0.00125
Tl3 -0.00244 0.00075 0.00146
Tl4 0.00257 -0.00244 0.00022

Cl22 moved by 0.00596 0.01376 0.00000
Cl1 0.00209 0.00057 -0.00275
Cl2 -0.00011 0.00090 -0.00058
Cl3 -0.00056 0.00137 0.00021
Cl4 -0.00089 0.00083 0.00104
Cl5 0.00249 0.00031 -0.00513
Cl6 -0.00095 0.00029 0.00126
Cl7 0.00191 -0.00129 0.00178
Cl8 -0.00151 0.00066 -0.00274
Cl9 0.00117 0.00018 0.00102
Cl10 0.00066 0.00368 -0.00241
Cl11 0.00139 0.00128 -0.00217
Cl12 -0.00035 0.00165 0.00241
Cl13 -0.00167 0.00124 0.00278
Cl14 0.00049 -0.00160 0.00064
Cl15 -0.00119 0.00133 -0.00075
Cl16 0.00022 -0.00022 0.00116
Cl17 0.00104 0.00123 0.00387
Cl18 -0.00094 0.00030 0.00183
Cl19 0.00045 0.00115 -0.00007
Cl20 -0.00248 0.00078 -0.00031
Cl21 -0.00001 -0.00010 0.00110
Cl22 -0.01942 -0.03191 -0.00353
Cl23 0.00034 -0.00116 -0.00171
Cl24 -0.00134 -0.00039 0.00062
Cl25 0.00069 0.00055 0.00098
Cl26 -0.00123 0.00035 0.00006
Cl27 -0.00242 0.00015 -0.00036
Cl28 -0.00108 0.00012 0.00042
Cl29 0.00268 0.00009 -0.00056
Cl30 -0.00229 0.00291 0.00064
Cl31 0.00050 -0.00131 0.00141
Cl32 -0.00195 0.00138 -0.00161
Cl33 0.00044 -0.00056 0.00112
Cl34 0.00021 0.00519 -0.00058
Cl35 0.00026 -0.00119 -0.00263
Cl36 -0.00272 0.00215 0.00275
K1 0.00002 -0.00021 0.00022
K2 0.00129 -0.00064 -0.00020
K3 0.00100 -0.00086 -0.00018
K4 -0.00172 0.00435 -0.00119
V1 0.00142 0.00055 -0.00278
V2 0.00060 -0.00033 0.00056
V3 -0.00003 -0.00212 0.00300
V4 -0.00103 0.00067 0.00138
V5 0.00210 -0.00125 0.00016
V6 -0.00147 0.00016 0.00215
V7 0.00350 0.00866 -0.00144
V8 -0.00221 -0.00025 -0.00210
V9 0.00232 -0.00152 -0.00220
V10 0.00131 -0.00013 0.00147
V11 0.00132 -0.00272 -0.00074
V12 -0.00132 -0.00011 -0.00128
Rb1 0.00432 0.00355 0.00410
Rb2 0.00056 -0.00001 -0.00079
Rb3 -0.00041 -0.00060 -0.00039
Rb4 0.00134 -0.00037 -0.00103
Tl1 0.01018 0.00130 0.00053
Tl2 0.00313 0.00337 -0.00025
Tl3 -0.00182 0.00124 0.00159
Tl4 0.00173 -0.00361 0.00025

Cl22 moved by -0.00596 -0.01376 0.00000
Cl1 -0.00452 0.00109 0.00257
Cl2 -0.00068 0.00076 -0.00006
Cl3 0.00034 -0.00031 -0.00230
Cl4 -0.00086 0.00042 0.00100
Cl5 0.00074 -0.00274 0.00380
Cl6 -0.00079 0.00132 0.00111
Cl7 0.00154 -0.00053 0.00154
Cl8 -0.00276 -0.00019 -0.00151
Cl9 0.00127 0.00046 0.00121
Cl10 -0.00378 -0.00420 -0.00226
Cl11 0.00139 0.00116 -0.00178
Cl12 -0.00041 0.00261 0.00292
Cl13 0.00171 -0.00175 -0.00212
Cl14 0.00120 0.00140 0.00099
Cl15 -0.00219 0.00135 0.00081
Cl16 0.00029 0.00010 0.00106
Cl17 0.00064 -0.00075 -0.00361
Cl18 -0.00242 -0.00016 -0.00028
Cl19 0.00180 0.00041 0.00154
Cl20 -0.00257 0.00008 -0.00071
Cl21 -0.00005 -0.00017 0.00083
Cl22 0.01558 0.03380 0.00141
Cl23 0.00025 -0.00090 -0.00183
Cl24 -0.00341 -0.00043 0.00298
Cl25 0.00035 -0.00042 0.00098
Cl26 -0.00112 -0.00015 -0.00020
Cl27 -0.00238 -0.00038 -0.00032
Cl28 -0.00100 0.00008 0.00072
Cl29 0.00226 -0.00131 -0.00046
Cl30 -0.00203 0.00176 0.00096
Cl31 0.00065 -0.00163 0.00133
Cl32 -0.00174 0.00248 -0.00170
Cl33 0.00044 -0.00058 0.00134
Cl34 -0.00234 -0.00296 -0.00097
Cl35 0.00028 -0.00121 -0.00237
Cl36 -0.00112 -0.00099 0.00180
K1 0.00005 -0.00001 -0.00024
K2 0.00119 -0.00009 -0.00088
K3 0.00108 -0.00072 0.00023
K4 0.00162 -0.00534 0.00103
V1 0.00075 -0.00040 -0.00237
V2 0.00097 0.00065 0.00029
V3 0.00255 0.00002 0.00083
V4 -0.00015 -0.00122 0.00024
V5 0.00146 -0.00142 -0.00067
V6 -0.00124 -0.00028 0.00319
V7 -0.00196 -0.00801 -0.00413
V8 -0.00207 0.00004 -0.00075
V9 0.00171 0.00055 -0.00236
V10 0.00106 -0.00079 0.00077
V11 0.00130 -0.00012 0.00118
V12 -0.00120 0.00034 -0.00162
Rb1 -0.00560 -0.00251 -0.00262
Rb2 0.00064 -0.00006 -0.00078
Rb3 -0.00021 0.00181 -0.00020
Rb4 0.00136 -0.00057 -0.00117
Tl1 -0.00181 -0.00533 -0.00290
Tl2 0.00320 -0.00336 0.00280
Tl3 -0.00230 0.00040 0.00118
Tl4 0.00305 -0.00108 0.00060

Cl22 moved by 0.00156 0.00347 0.01451
Cl1 -0.00320 -0.00060 -0.00084
Cl2 -0.00058 0.00055 -0.00017
Cl3 -0.00078 0.00254 0.00132
Cl4 -0.00073 0.00075 0.00183
Cl5 0.00052 -0.00548 0.00306
Cl6 -0.00099 0.00074 0.00104
Cl7 0.00170 -0.00097 0.00214
Cl8 -0.00274 -0.00018 -0.00133
Cl9 0.00111 0.00030 0.00184
Cl10 -0.00092 0.00071 -0.00406
Cl11 0.00131 0.00104 -0.00091
Cl12 -0.00037 0.00181 0.00175
Cl13 -0.00133 0.00309 0.00063
Cl14 -0.00168 0.00064 0.00359
Cl15 -0.00334 0.00051 0.00136
Cl16 0.00020 -0.00004 0.00171
Cl17 0.00358 0.00442 0.00552
Cl18 -0.00182 0.00026 0.00071
Cl19 0.00159 0.00077 0.00144
Cl20 -0.00247 0.00082 -0.00001
Cl21 -0.00021 0.00009 0.00174
Cl22 0.00757 -0.01616 -0.07303
Cl23 0.00042 -0.00085 -0.00054
Cl24 -0.00083 -0.00016 0.00026
Cl25 0.00047 0.00017 0.00039
Cl26 -0.00118 0.00050 0.00018
Cl27 -0.00225 -0.00009 -0.00033
Cl28 -0.00110 -0.00004 0.00109
Cl29 0.00254 -0.00047 -0.00076
Cl30 -0.00220 0.00256 0.00065
Cl31 0.00023 -0.00135 0.00171
Cl32 -0.00199 0.00178 -0.00084
Cl33 0.00055 -0.00076 0.00179
Cl34 -0.00116 0.00209 -0.00255
Cl35 0.00033 -0.00127 -0.00158
Cl36 -0.00093 -0.00083 0.00140
K1 0.00001 0.00004 -0.00085
K2 0.00129 -0.00008 -0.00137
K3 0.00088 -0.00111 -0.00095
K4 0.00029 -0.00103 0.00201
V1 0.00206 -0.00018 -0.00336
V2 0.00086 0.00023 -0.00042
V3 0.00191 0.00028 0.00353
V4 0.00040 0.00018 0.00040
V5 0.00226 -0.00099 -0.00013
V6 -0.00171 -0.00028 0.00083
V7 -0.01604 0.00976 0.04594
V8 -0.00157 -0.00124 -0.00217
V9 0.00200 -0.00124 -0.00277
V10 0.00134 -0.00022 -0.00021
V11 0.00087 -0.00339 0.00133
V12 -0.00124 0.00019 -0.00150
Rb1 0.00504 0.00358 0.00578
Rb2 0.00060 -0.00009 -0.00194
Rb3 -0.00032 0.00015 0.00067
Rb4 0.00121 -0.00050 -0.00205
Tl1 0.00791 -0.00021 0.00309
Tl2 0.00222 0.00057 0.00321
Tl3 -0.00239 0.00109 -0.00042
Tl4 0.00276 -0.00237 0.00117

Cl22 moved by -0.00156 -0.00347 -0.01451
Cl1 0.00072 0.00228 0.00076
Cl2 -0.00022 0.00110 -0.00048
Cl3 0.00053 -0.00142 -0.00337
Cl4 -0.00102 0.00050 0.00021
Cl5 0.00274 0.00309 -0.00434
Cl6 -0.00076 0.00086 0.00135
Cl7 0.00175 -0.00085 0.00118
Cl8 -0.00154 0.00065 -0.00293
Cl9 0.00132 0.00035 0.00038
Cl10 -0.00227 -0.00135 -0.00062
Cl11 0.00148 0.00139 -0.00304
Cl12 -0.00040 0.00244 0.00356
Cl13 0.00133 -0.00360 0.00007
Cl14 0.00343 -0.00085 -0.00201
Cl15 -0.00008 0.00216 -0.00129
Cl16 0.00032 -0.00007 0.00050
Cl17 -0.00193 -0.00403 -0.00537
Cl18 -0.00152 -0.00011 0.00086
Cl19 0.00065 0.00080 0.00002
Cl20 -0.00258 0.00004 -0.00102
Cl21 0.00015 -0.00037 0.00020
Cl22 -0.01360 0.01873 0.07435
Cl23 0.00018 -0.00121 -0.00301
Cl24 -0.00391 -0.00065 0.00332
Cl25 0.00057 -0.00004 0.00157
Cl26 -0.00116 -0.00029 -0.00031
Cl27 -0.00255 -0.00013 -0.00036
Cl28 -0.00098 0.00023 0.00006
Cl29 0.00241 -0.00076 -0.00028
Cl30 -0.00212 0.00211 0.00096
Cl31 0.00093 -0.00159 0.00104
Cl32 -0.00170 0.00207 -0.00247
Cl33 0.00033 -0.00039 0.00068
Cl34 -0.00093 0.00030 0.00100
Cl35 0.00022 -0.00113 -0.00342
Cl36 -0.00292 0.00199 0.00314
K1 0.00005 -0.00026 0.00083
K2 0.00120 -0.00065 0.00029
K3 0.00121 -0.00047 0.00099
K4 -0.00022 -0.00019 -0.00211
V1 0.00012 0.00032 -0.00179
V2 0.00070 0.00008 0.00128
V3 0.00062 -0.00238 0.00028
V4 -0.00160 -0.00074 0.00120
V5 0.00131 -0.00167 -0.00037
V6 -0.00100 0.00016 0.00450
V7 0.01941 -0.00978 -0.05503
V8 -0.00273 0.00104 -0.00069
V9 0.00203 0.00025 -0.00178
V10 0.00104 -0.00069 0.00244
V11 0.00175 0.00056 -0.00092
V12 -0.00129 0.00004 -0.00141
Rb1 -0.00621 -0.00246 -0.00430
Rb2 0.00060 0.00003 0.00037
Rb3 -0.00031 0.00106 -0.00127
Rb4 0.00148 -0.00044 -0.00015
Tl1 0.00066 -0.00381 -0.00539
Tl2 0.00405 -0.00046 -0.00074
Tl3 -0.00173 0.00054 0.00320
Tl4 0.00203 -0.00233 -0.00031

Cl23 moved by 0.01500 0.00004 0.00000
Cl1 -0.00120 0.00101 0.00006
Cl2 -0.00039 0.00084 -0.00030
Cl3 -0.00034 0.00001 0.00103
Cl4 -0.00020 -0.00213 0.00301
Cl5 0.00091 -0.00143 -0.00130
Cl6 -0.00039 0.00070 0.00091
Cl7 0.00256 -0.00102 0.00111
Cl8 -0.00214 0.00048 -0.00212
Cl9 0.00225 0.00009 0.00118
Cl10 -0.00170 -0.00034 -0.00237
Cl11 0.00102 0.00313 -0.00175
Cl12 -0.00020 0.00207 0.00281
Cl13 -0.00009 -0.00024 0.00056
Cl14 0.00197 0.00061 0.00246
Cl15 -0.00148 0.00154 0.00021
Cl16 0.00547 0.00123 0.00572
Cl17 0.00054 0.00036 0.00013
Cl18 -0.00125 0.00005 0.00078
Cl19 0.00122 0.00028 0.00048
Cl20 -0.00344 0.00178 -0.00365
Cl21 0.00118 -0.00052 0.00151
Cl22 -0.00215 0.00111 -0.00078
Cl23 -0.04603 0.00308 -0.01734
Cl24 -0.00236 -0.00044 0.00173
Cl25 0.00045 -0.00005 0.00107
Cl26 -0.00115 -0.00072 0.00088
Cl27 -0.00254 -0.00020 -0.00029
Cl28 -0.00087 0.00017 0.00049
Cl29 0.00233 -0.00050 -0.00067
Cl30 -0.00206 0.00210 0.00095
Cl31 0.00117 -0.00145 0.00093
Cl32 -0.00294 0.00265 -0.00164
Cl33 0.00132 -0.00178 0.00172
Cl34 -0.00112 0.00126 -0.00073
Cl35 0.00016 0.00052 -0.00245
Cl36 -0.00172 0.00050 0.00238
K1 -0.00024 -0.00022 0.00000
K2 0.00122 -0.00019 -0.00067
K3 0.00855 0.00225 -0.00462
K4 -0.00003 -0.00053 -0.00020
V1 -0.00013 0.00033 -0.00363
V2 0.00179 -0.00017 0.00068
V3 0.00158 -0.00105 0.00187
V4 -0.00146 -0.00069 0.00086
V5 0.00151 -0.00099 -0.00008
V6 0.01656 -0.00419 0.02224
V7 0.00143 -0.00011 -0.00344
V8 -0.00273 0.00029 -0.00234
V9 0.00139 0.00001 -0.00288
V10 0.00129 -0.00178 0.00059
V11 0.00176 -0.00156 -0.00009
V12 -0.00147 0.00078 -0.00146
Rb1 -0.00055 0.00052 0.00077
Rb2 0.00974 0.00243 -0.00255
Rb3 -0.00036 0.00065 -0.00034
Rb4 0.00413 -0.00457 -0.00198
Tl1 0.00428 -0.00210 -0.00120
Tl2 0.00317 0.00001 0.00115
Tl3 -0.00046 -0.00142 0.00001
Tl4 0.00224 -0.00242 0.00061

Cl23 moved by -0.01500 -0.00004 0.00000
Cl1 -0.00125 0.00067 -0.00020
Cl2 -0.00040 0.00082 -0.00035
Cl3 0.00015 0.00104 -0.00313
Cl4 -0.00155 0.00338 -0.00100
Cl5 0.00232 -0.00099 0.00003
Cl6 -0.00134 0.00091 0.00145
Cl7 0.00088 -0.00080 0.00219
Cl8 -0.00213 -0.00001 -0.00214
Cl9 0.00020 0.00056 0.00106
Cl10 -0.00149 -0.00030 -0.00229
Cl11 0.00175 -0.00068 -0.00221
Cl12 -0.00057 0.00218 0.00251
Cl13 0.00009 -0.00027 0.00013
Cl14 -0.00024 -0.00080 -0.00082
Cl15 -0.00188 0.00114 -0.00017
Cl16 -0.00509 -0.00137 -0.00366
Cl17 0.00114 0.00013 0.00018
Cl18 -0.00211 0.00009 0.00078
Cl19 0.00102 0.00128 0.00097
Cl20 -0.00162 -0.00093 0.00263
Cl21 -0.00124 0.00024 0.00042
Cl22 -0.00194 0.00092 -0.00100
Cl23 0.04633 -0.00511 0.01423
Cl24 -0.00239 -0.00038 0.00188
Cl25 0.00060 0.00018 0.00090
Cl26 -0.00121 0.00091 -0.00101
Cl27 -0.00226 -0.00003 -0.00038
Cl28 -0.00122 0.00002 0.00064
Cl29 0.00261 -0.00073 -0.00034
Cl30 -0.00226 0.00256 0.00066
Cl31 -0.00002 -0.00148 0.00180
Cl32 -0.00074 0.00124 -0.00162
Cl33 -0.00043 0.00062 0.00074
Cl34 -0.00095 0.00111 -0.00081
Cl35 0.00039 -0.00292 -0.00255
Cl36 -0.00213 0.00067 0.00217
K1 0.00030 0.00000 -0.00001
K2 0.00126 -0.00053 -0.00041
K3 -0.00682 -0.00403 0.00499
K4 0.00009 -0.00066 0.00008
V1 0.00229 -0.00019 -0.00151
V2 -0.00022 0.00050 0.00017
V3 0.00094 -0.00106 0.00195
V4 0.00026 0.00012 0.00075
V5 0.00205 -0.00166 -0.00043
V6 -0.01927 0.00418 -0.01742
V7 0.00024 0.00070 -0.00240
V8 -0.00156 -0.00049 -0.00052
V9 0.00262 -0.00098 -0.00168
V10 0.00106 0.00086 0.00165
V11 0.00087 -0.00128 0.00052
V12 -0.00106 -0.00055 -0.00144
Rb1 -0.00092 0.00048 0.00053
Rb2 -0.00786 -0.00231 0.00086
Rb3 -0.00027 0.00056 -0.00026
Rb4 -0.00139 0.00348 -0.00024
Tl1 0.00436 -0.00192 -0.00114
Tl2 0.00309 0.00011 0.00129
Tl3 -0.00366 0.00307 0.00278
Tl4 0.00255 -0.00228 0.00024

Cl23 moved by 0.00596 0.01376 0.00000
Cl1 -0.00121 0.00081 0.00008
Cl2 -0.00041 0.00104 -0.00036
Cl3 -0.00061 -0.00092 -0.00093
Cl4 -0.00276 0.00242 -0.00184
Cl5 0.00253 -0.00077 0.00033
Cl6 -0.00178 0.00110 0.00221
Cl7 0.00178 -0.00111 0.00181
Cl8 -0.00191 0.00095 -0.00206
Cl9 0.00104 -0.00020 0.00105
Cl10 -0.00156 -0.00024 -0.00221
Cl11 0.00271 0.00454 -0.00232
Cl12 -0.00035 0.00200 0.00293
Cl13 -0.00002 -0.00041 0.00038
Cl14 0.00144 -0.00015 0.00159
Cl15 -0.00143 0.00144 0.00036
Cl16 0.00339 -0.00023 0.00424
Cl17 0.00073 -0.00041 0.00015
Cl18 -0.00151 -0.00026 0.00066
Cl19 0.00100 0.00134 0.00091
Cl20 -0.00220 0.00151 -0.00432
Cl21 0.00027 -0.00032 0.00077
Cl22 -0.00208 0.00091 -0.00064
Cl23 -0.01426 -0.03623 -0.00172
Cl24 -0.00244 -0.00040 0.00194
Cl25 0.00052 0.00028 0.00093
Cl26 -0.00166 0.00097 -0.00117
Cl27 -0.00249 0.00017 -0.00049
Cl28 -0.00090 0.00065 0.00060
Cl29 0.00247 -0.00025 -0.00082
Cl30 -0.00222 0.00261 0.00074
Cl31 0.00071 -0.00169 0.00115
Cl32 -0.00120 0.00329 0.00254
Cl33 -0.00104 0.00155 0.00051
Cl34 -0.00094 0.00124 -0.00076
Cl35 0.00212 0.00301 -0.00220
Cl36 -0.00192 0.00071 0.00223
K1 0.00006 -0.00092 0.00015
K2 0.00070 -0.00152 -0.00032
K3 0.00602 0.00219 -0.00308
K4 0.00005 -0.00068 -0.00032
V1 0.00082 0.00082 -0.00357
V2 0.00075 -0.00134 0.00150
V3 0.00093 -0.00161 0.00184
V4 -0.00045 -0.00009 0.00072
V5 0.00177 -0.00167 -0.00046
V6 0.00164 0.00832 0.00157
V7 0.00092 0.00078 -0.00341
V8 -0.00197 0.00041 -0.00111
V9 0.00231 -0.00051 -0.00151
V10 0.00001 -0.00164 -0.00016
V11 0.00123 -0.00123 0.00068
V12 -0.00090 -0.00096 -0.00163
Rb1 -0.00064 0.00081 0.00046
Rb2 0.00684 0.00242 -0.00197
Rb3 -0.00032 0.00055 -0.00027
Rb4 -0.00105 0.00507 0.00026
Tl1 0.00432 -0.00182 -0.00148
Tl2 0.00317 -0.00029 0.00077
Tl3 -0.00214 0.00655 0.00449
Tl4 0.00216 -0.00254 0.00061

Cl23 moved by -0.00596 -0.01376 0.00000
Cl1 -0.00124 0.00087 -0.00022
Cl2 -0.00038 0.00062 -0.00028
Cl3 0.00041 0.00197 -0.00116
Cl4 0.00097 -0.00116 0.00383
Cl5 0.00071 -0.00165 -0.00159
Cl6 0.00003 0.00051 0.00018
Cl7 0.00167 -0.00070 0.00150
Cl8 -0.00237 -0.00048 -0.00220
Cl9 0.00140 0.00083 0.00117
Cl10 -0.00162 -0.00040 -0.00245
Cl11 0.00012 -0.00199 -0.00164
Cl12 -0.00041 0.00225 0.00240
Cl13 0.00002 -0.00009 0.00031
Cl14 0.00027 -0.00005 0.00003
Cl15 -0.00193 0.00125 -0.00032
Cl16 -0.00292 0.00014 -0.00206
Cl17 0.00095 0.00089 0.00017
Cl18 -0.00185 0.00040 0.00090
Cl19 0.00125 0.00023 0.00055
Cl20 -0.00285 -0.00066 0.00324
Cl21 -0.00034 0.00004 0.00115
Cl22 -0.00200 0.00111 -0.00114
Cl23 0.01472 0.03427 -0.00227
Cl24 -0.00231 -0.00041 0.00166
Cl25 0.00053 -0.00016 0.00104
Cl26 -0.00068 -0.00078 0.00104
Cl27 -0.00231 -0.00040 -0.00018
Cl28 -0.00119 -0.00046 0.00053
Cl29 0.00248 -0.00097 -0.00020
Cl30 -0.00210 0.00206 0.00086
Cl31 0.00044 -0.00125 0.00159
Cl32 -0.00248 0.00058 -0.00591
Cl33 0.00191 -0.00269 0.00194
Cl34 -0.00114 0.00114 -0.00078
Cl35 -0.00163 -0.00553 -0.00281
Cl36 -0.00193 0.00046 0.00232
K1 0.00001 0.00071 -0.00016
K2 0.00179 0.00080 -0.00076
K3 -0.00415 -0.00382 0.00332
K4 0.00001 -0.00051 0.00019
V1 0.00134 -0.00068 -0.00158
V2 0.00082 0.00167 -0.00063
V3 0.00160 -0.00050 0.00197
V4 -0.00073 -0.00047 0.00090
V5 0.00179 -0.00100 -0.00005
V6 -0.00423 -0.00850 0.00408
V7 0.00074 -0.00019 -0.00243
V8 -0.00232 -0.00062 -0.00173
V9 0.00171 -0.00046 -0.00304
V10 0.00236 0.00071 0.00242
V11 0.00140 -0.00160 -0.00025
V12 -0.00162 0.00119 -0.00128
Rb1 -0.00084 0.00018 0.00085
Rb2 -0.00541 -0.00247 0.00036
Rb3 -0.00031 0.00066 -0.00033
Rb4 0.00390 -0.00618 -0.00250
Tl1 0.00432 -0.00220 -0.00086
Tl2 0.00310 0.00041 0.00167
Tl3 -0.00208 -0.00475 -0.00156
Tl4 0.00262 -0.00216 0.00024

Cl23 moved by 0.00156 0.00347 0.01451
Cl1 -0.00117 0.00096 0.00062
Cl2 -0.00058 0.00095 -0.00029
Cl3 0.00217 -0.00093 0.00205
Cl4 -0.00039 -0.00225 0.00008
Cl5 0.00282 -0.00059 0.00088
Cl6 -0.00176 0.00090 0.00264
Cl7 0.00176 -0.00063 0.00174
Cl8 -0.00219 0.00047 -0.00227
Cl9 0.00036 0.00013 0.00022
Cl10 -0.00162 -0.00023 -0.00115
Cl11 0.00217 0.00210 -0.00414
Cl12 -0.00022 0.00230 0.00371
Cl13 0.00002 -0.00033 0.00114
Cl14 0.00263 0.00063 0.00264
Cl15 -0.00137 0.00168 0.00054
Cl16 0.00424 0.00140 0.00204
Cl17 0.00087 0.00021 0.00150
Cl18 -0.00149 -0.00005 0.00128
Cl19 0.00120 0.00070 0.00073
Cl20 -0.00522 -0.00362 0.00309
Cl21 0.00002 -0.00029 0.00012
Cl22 -0.00208 0.00106 0.00039
Cl23 -0.01793 -0.00347 -0.07717
Cl24 -0.00259 -0.00041 0.00254
Cl25 0.00038 0.00006 0.00180
Cl26 -0.00063 -0.00146 0.00151
Cl27 -0.00245 -0.00041 -0.00017
Cl28 -0.00088 0.00024 0.00008
Cl29 0.00245 -0.00081 -0.00015
Cl30 -0.00188 0.00238 0.00119
Cl31 0.00089 -0.00181 0.00121
Cl32 -0.00046 0.00734 0.00411
Cl33 -0.00177 0.00240 -0.00018
Cl34 -0.00080 0.00100 0.00044
Cl35 0.00051 -0.00022 -0.00417
Cl36 -0.00195 0.00047 0.00299
K1 0.00008 -0.00025 0.00115
K2 0.00067 -0.00116 0.00010
K3 -0.00170 -0.00192 0.00336
K4 0.00001 -0.00070 -0.00142
V1 -0.00012 0.00001 -0.00366
V2 0.00134 0.00163 0.00213
V3 0.00097 -0.00145 0.00092
V4 -0.00087 -0.00056 0.00054
V5 0.00173 -0.00163 -0.00050
V6 0.01717 -0.00572 0.05391
V7 0.00071 0.00030 -0.00473
V8 -0.00296 0.00037 -0.00203
V9 0.00149 0.00073 -0.00266
V10 -0.00012 -0.00252 0.00206
V11 0.00152 -0.00100 -0.00140
V12 -0.00098 0.00028 -0.00215
Rb1 -0.00033 0.00037 -0.00085
Rb2 0.00023 0.00012 0.00134
Rb3 -0.00026 0.00066 -0.00117
Rb4 -0.00007 0.00259 0.00166
Tl1 0.00456 -0.00208 -0.00281
Tl2 0.00302 -0.00038 -0.00033
Tl3 -0.00156 0.00442 0.00599
Tl4 0.00246 -0.00198 -0.00098

Cl23 moved by -0.00156 -0.00347 -0.01451
Cl1 -0.00128 0.00071 -0.00075
Cl2 -0.00022 0.00070 -0.00037
Cl3 -0.00243 0.00201 -0.00420
Cl4 -0.00133 0.00347 0.00200
Cl5 0.00043 -0.00184 -0.00212
Cl6 0.00001 0.00072 -0.00025
Cl7 0.00169 -0.00118 0.00159
Cl8 -0.00209 0.00000 -0.00199
Cl9 0.00207 0.00051 0.00198
Cl10 -0.00156 -0.00040 -0.00352
Cl11 0.00063 0.00032 0.00017
Cl12 -0.00056 0.00196 0.00162
Cl13 -0.00002 -0.00017 -0.00045
Cl14 -0.00086 -0.00081 -0.00099
Cl15 -0.00201 0.00101 -0.00049
Cl16 -0.00373 -0.00152 0.00020
Cl17 0.00081 0.00028 -0.00114
Cl18 -0.00186 0.00018 0.00028
Cl19 0.00105 0.00086 0.00074
Cl20 0.00019 0.00451 -0.00415
Cl21 -0.00008 0.00001 0.00179
Cl22 -0.00200 0.00096 -0.00218
Cl23 0.02033 0.00042 0.07706
Cl24 -0.00216 -0.00040 0.00108
Cl25 0.00065 0.00008 0.00017
Cl26 -0.00170 0.00164 -0.00163
Cl27 -0.00235 0.00019 -0.00052
Cl28 -0.00120 -0.00005 0.00107
Cl29 0.00249 -0.00041 -0.00089
Cl30 -0.00243 0.00230 0.00042
Cl31 0.00027 -0.00113 0.00155
Cl32 -0.00328 -0.00357 -0.00759
Cl33 0.00262 -0.00350 0.00262
Cl34 -0.00129 0.00136 -0.00198
Cl35 0.00005 -0.00216 -0.00083
Cl36 -0.00191 0.00070 0.00157
K1 -0.00001 0.00003 -0.00117
K2 0.00181 0.00042 -0.00117
K3 0.00370 0.00029 -0.00327
K4 0.00005 -0.00049 0.00130
V1 0.00230 0.00015 -0.00150
V2 0.00023 -0.00131 -0.00128
V3 0.00156 -0.00066 0.00290
V4 -0.00032 0.00000 0.00109
V5 0.00184 -0.00104 -0.00002
V6 -0.02151 0.00648 -0.05214
V7 0.00095 0.00029 -0.00112
V8 -0.00134 -0.00058 -0.00080
V9 0.00254 -0.00173 -0.00191
V10 0.00249 0.00160 0.00015
V11 0.00110 -0.00183 0.00182
V12 -0.00154 -0.00005 -0.00075
Rb1 -0.00115 0.00063 0.00216
Rb2 0.00095 -0.00019 -0.00289
Rb3 -0.00036 0.00055 0.00057
Rb4 0.00281 -0.00357 -0.00383
Tl1 0.00408 -0.00194 0.00047
Tl2 0.00324 0.00051 0.00278
Tl3 -0.00263 -0.00256 -0.00307
Tl4 0.00232 -0.00272 0.00183

Cl24 moved by 0.01500 0.00004 0.00000
Cl1 -0.00122 0.00029 0.00070
Cl2 -0.00058 0.00087 -0.00025
Cl3 0.00006 0.00066 -0.00109
Cl4 -0.00098 0.00056 0.00101
Cl5 0.00179 -0.00120 -0.00051
Cl6 -0.00134 0.00216 -0.00017
Cl7 0.00083 0.00006 0.00202
Cl8 -0.00029 0.00109 -0.00422
Cl9 0.00116 0.00034 0.00102
Cl10 -0.00116 -0.00062 -0.00189
Cl11 0.00165 0.00123 -0.00213
Cl12 -0.00068 0.00407 0.00308
Cl13 0.00103 0.00015 0.00194
Cl14 0.00080 -0.00014 0.00091
Cl15 0.00380 0.00234 0.00394
Cl16 0.00049 0.00006 0.00124
Cl17 0.00196 -0.00050 -0.00065
Cl18 -0.00220 -0.00015 0.00068
Cl19 -0.00003 0.00177 -0.00210
Cl20 -0.00235 0.00012 -0.00078
Cl21 -0.00015 -0.00010 0.00106
Cl22 0.00139 0.00065 0.00042
Cl23 0.00032 -0.00111 -0.00198
Cl24 -0.04440 0.00637 -0.01508
Cl25 0.00044 0.00022 0.00119
Cl26 -0.00119 0.00020 0.00011
Cl27 -0.00146 -0.00322 0.00185
Cl28 -0.00099 -0.00057 0.00279
Cl29 0.00266 -0.00061 -0.00034
Cl30 -0.00227 0.00243 0.00078
Cl31 0.00053 -0.00110 0.00135
Cl32 -0.00128 0.00151 -0.00220
Cl33 0.00036 -0.00051 0.00110
Cl34 0.00210 0.00153 0.00205
Cl35 0.00043 -0.00131 -0.00254
Cl36 -0.00233 0.00277 0.00218
K1 0.00009 -0.00021 0.00030
K2 0.00115 -0.00035 -0.00069
K3 0.00103 -0.00071 0.00011
K4 -0.00031 -0.00136 -0.00030
V1 0.00093 -0.00112 -0.00317
V2 -0.00048 0.00039 -0.00014
V3 0.00118 -0.00092 0.00163
V4 0.00013 -0.00029 0.00081
V5 0.01981 -0.00541 0.01958
V6 -0.00168 0.00032 0.00290
V7 -0.00003 0.00066 -0.00341
V8 -0.00156 -0.00017 -0.00196
V9 0.00320 -0.00073 -0.00186
V10 -0.00025 0.00029 0.00058
V11 0.00101 -0.00134 -0.00054
V12 -0.00100 -0.00056 -0.00154
Rb1 0.00222 -0.00475 -0.00038
Rb2 0.00066 -0.00013 -0.00078
Rb3 0.00116 -0.00317 -0.00292
Rb4 0.00161 -0.00042 -0.00098
Tl1 0.00726 0.00055 -0.00358
Tl2 0.00733 0.00187 -0.00111
Tl3 -0.00225 0.00083 0.00168
Tl4 0.00194 -0.00361 0.00036

Cl24 moved by -0.01500 -0.00004 0.00000
Cl1 -0.00123 0.00139 -0.00084
Cl2 -0.00021 0.00079 -0.00040
Cl3 -0.00028 0.00039 -0.00101
Cl4 -0.00078 0.00069 0.00102
Cl5 0.00145 -0.00122 -0.00075
Cl6 -0.00041 -0.00054 0.00253
Cl7 0.00260 -0.00192 0.00123
Cl8 -0.00401 -0.00065 0.00001
Cl9 0.00127 0.00030 0.00120
Cl10 -0.00203 -0.00002 -0.00278
Cl11 0.00113 0.00120 -0.00182
Cl12 -0.00009 0.00017 0.00225
Cl13 -0.00104 -0.00067 -0.00128
Cl14 0.00090 -0.00006 0.00069
Cl15 -0.00706 0.00037 -0.00376
Cl16 0.00002 -0.00017 0.00097
Cl17 -0.00027 0.00097 0.00096
Cl18 -0.00116 0.00028 0.00088
Cl19 0.00230 -0.00019 0.00354
Cl20 -0.00270 0.00073 -0.00024
Cl21 0.00008 -0.00018 0.00085
Cl22 -0.00546 0.00137 -0.00220
Cl23 0.00028 -0.00095 -0.00157
Cl24 0.03984 -0.00712 0.01808
Cl25 0.00060 -0.00010 0.00077
Cl26 -0.00116 -0.00001 -0.00025
Cl27 -0.00335 0.00300 -0.00252
Cl28 -0.00113 0.00077 -0.00165
Cl29 0.00228 -0.00062 -0.00068
Cl30 -0.00205 0.00224 0.00082
Cl31 0.00063 -0.00184 0.00139
Cl32 -0.00241 0.00236 -0.00111
Cl33 0.00052 -0.00064 0.00135
Cl34 -0.00423 0.00083 -0.00365
Cl35 0.00011 -0.00109 -0.00246
Cl36 -0.00149 -0.00162 0.00237
K1 -0.00003 0.00000 -0.00031
K2 0.00134 -0.00037 -0.00038
K3 0.00106 -0.00088 -0.00005
K4 0.00037 0.00016 0.00018
V1 0.00127 0.00127 -0.00198
V2 0.00207 -0.00007 0.00101
V3 0.00134 -0.00119 0.00218
V4 -0.00132 -0.00026 0.00081
V5 -0.01613 0.00262 -0.01939
V6 -0.00103 -0.00043 0.00245
V7 0.00168 -0.00008 -0.00242
V8 -0.00274 -0.00004 -0.00088
V9 0.00082 -0.00027 -0.00269
V10 0.00264 -0.00121 0.00164
V11 0.00161 -0.00148 0.00098
V12 -0.00152 0.00078 -0.00136
Rb1 -0.00375 0.00593 0.00172
Rb2 0.00054 0.00008 -0.00078
Rb3 -0.00180 0.00434 0.00228
Rb4 0.00107 -0.00052 -0.00120
Tl1 0.00168 -0.00444 0.00103
Tl2 -0.00162 -0.00191 0.00366
Tl3 -0.00187 0.00080 0.00111
Tl4 0.00284 -0.00105 0.00049

Cl24 moved by 0.00596 0.01376 0.00000
Cl1 -0.00150 0.00148 -0.00098
Cl2 -0.00044 0.00100 -0.00044
Cl3 -0.00004 0.00105 -0.00095
Cl4 -0.00095 0.00095 0.00075
Cl5 0.00159 -0.00104 -0.00071
Cl6 -0.00109 0.00170 0.00030
Cl7 0.00256 0.00039 0.00598
Cl8 -0.00140 0.00059 -0.00313
Cl9 0.00126 0.00033 0.00094
Cl10 -0.00183 0.00046 -0.00242
Cl11 0.00144 0.00132 -0.00232
Cl12 0.00104 0.00566 0.00291
Cl13 0.00069 -0.00029 0.00131
Cl14 0.00085 -0.00024 0.00074
Cl15 0.00131 0.00095 0.00255
Cl16 0.00050 -0.00004 0.00127
Cl17 0.00160 -0.00040 -0.00060
Cl18 -0.00201 -0.00044 0.00072
Cl19 0.00154 0.00201 -0.00309
Cl20 -0.00259 0.00105 -0.00044
Cl21 -0.00006 -0.00021 0.00103
Cl22 -0.00004 0.00061 -0.00015
Cl23 0.00028 -0.00104 -0.00187
Cl24 -0.01271 -0.03634 -0.00065
Cl25 0.00053 0.00029 0.00110
Cl26 -0.00117 0.00011 0.00003
Cl27 -0.00427 0.00175 -0.00308
Cl28 -0.00155 -0.00134 0.00054
Cl29 0.00231 -0.00044 -0.00024
Cl30 -0.00192 0.00252 0.00108
Cl31 0.00079 -0.00079 0.00135
Cl32 -0.00187 0.00138 -0.00178
Cl33 0.00043 -0.00049 0.00104
Cl34 0.00029 0.00104 0.00088
Cl35 0.00027 -0.00134 -0.00254
Cl36 -0.00024 0.00409 0.00206
K1 -0.00003 -0.00028 0.00038
K2 0.00123 -0.00042 -0.00050
K3 0.00106 -0.00067 0.00008
K4 -0.00029 -0.00166 -0.00014
V1 0.00001 -0.00080 -0.00356
V2 0.00083 -0.00010 0.00137
V3 0.00137 -0.00174 0.00185
V4 -0.00047 -0.00006 0.00132
V5 0.00501 0.00677 -0.00072
V6 -0.00141 -0.00025 0.00260
V7 0.00064 0.00080 -0.00262
V8 -0.00192 0.00012 -0.00181
V9 0.00198 -0.00216 -0.00126
V10 0.00087 0.00046 0.00072
V11 0.00127 -0.00123 -0.00035
V12 -0.00133 -0.00048 -0.00142
Rb1 -0.00418 0.00741 0.00198
Rb2 0.00065 -0.00024 -0.00088
Rb3 -0.00264 0.00768 0.00428
Rb4 0.00149 -0.00013 -0.00106
Tl1 0.00615 0.00099 -0.00292
Tl2 0.00625 0.00283 -0.00055
Tl3 -0.00217 0.00073 0.00178
Tl4 0.00207 -0.00385 0.00029

Cl24 moved by -0.00596 -0.01376 0.00000
Cl1 -0.00097 0.00021 0.00083
Cl2 -0.00035 0.00067 -0.00021
Cl3 -0.00018 0.00000 -0.00115
Cl4 -0.00080 0.00030 0.00129
Cl5 0.00164 -0.00138 -0.00055
Cl6 -0.00066 -0.00009 0.00207
Cl7 0.00088 -0.00221 -0.00260
Cl8 -0.00288 -0.00012 -0.00112
Cl9 0.00118 0.00031 0.00128
Cl10 -0.00135 -0.00110 -0.00225
Cl11 0.00134 0.00112 -0.00164
Cl12 -0.00175 -0.00129 0.00242
Cl13 -0.00070 -0.00022 -0.00063
Cl14 0.00085 0.00004 0.00086
Cl15 -0.00465 0.00172 -0.00247
Cl16 0.00001 -0.00008 0.00095
Cl17 0.00009 0.00088 0.00091
Cl18 -0.00135 0.00058 0.00083
Cl19 0.00071 -0.00044 0.00461
Cl20 -0.00246 -0.00020 -0.00058
Cl21 -0.00001 -0.00007 0.00089
Cl22 -0.00403 0.00141 -0.00164
Cl23 0.00032 -0.00102 -0.00168
Cl24 0.00818 0.03545 0.00463
Cl25 0.00051 -0.00016 0.00087
Cl26 -0.00118 0.00009 -0.00017
Cl27 -0.00049 -0.00198 0.00243
Cl28 -0.00055 0.00154 0.00058
Cl29 0.00264 -0.00078 -0.00078
Cl30 -0.00239 0.00215 0.00053
Cl31 0.00036 -0.00214 0.00140
Cl32 -0.00182 0.00248 -0.00153
Cl33 0.00045 -0.00065 0.00141
Cl34 -0.00237 0.00133 -0.00243
Cl35 0.00026 -0.00106 -0.00247
Cl36 -0.00366 -0.00305 0.00250
K1 0.00010 0.00006 -0.00039
K2 0.00126 -0.00031 -0.00057
K3 0.00103 -0.00092 -0.00002
K4 0.00034 0.00047 0.00003
V1 0.00216 0.00096 -0.00161
V2 0.00075 0.00040 -0.00051
V3 0.00116 -0.00037 0.00197
V4 -0.00072 -0.00050 0.00030
V5 -0.00157 -0.00937 -0.00007
V6 -0.00130 0.00014 0.00274
V7 0.00102 -0.00021 -0.00321
V8 -0.00237 -0.00033 -0.00103
V9 0.00203 0.00118 -0.00331
V10 0.00151 -0.00137 0.00152
V11 0.00136 -0.00160 0.00077
V12 -0.00119 0.00071 -0.00148
Rb1 0.00252 -0.00620 -0.00063
Rb2 0.00055 0.00018 -0.00068
Rb3 0.00215 -0.00665 -0.00508
Rb4 0.00120 -0.00081 -0.00113
Tl1 0.00262 -0.00498 0.00048
Tl2 -0.00019 -0.00273 0.00303
Tl3 -0.00195 0.00090 0.00101
Tl4 0.00272 -0.00085 0.00056

Cl24 moved by 0.00156 0.00347 0.01451
Cl1 -0.00087 -0.00076 0.00142
Cl2 -0.00042 0.00065 0.00018
Cl3 0.00002 0.00058 -0.00147
Cl4 -0.00084 0.00031 0.00133
Cl5 0.00185 -0.00142 -0.00025
Cl6 -0.00079 0.00009 0.00212
Cl7 0.00344 0.00446 0.00767
Cl8 -0.00158 0.00011 -0.00279
Cl9 0.00114 0.00032 0.00198
Cl10 -0.00203 0.00014 -0.00320
Cl11 0.00145 0.00095 -0.00121
Cl12 0.00011 0.00250 0.00088
Cl13 0.00192 0.00065 0.00216
Cl14 0.00085 -0.00013 0.00142
Cl15 0.00186 0.00271 0.00026
Cl16 0.00059 0.00023 0.00139
Cl17 0.00071 0.00034 0.00103
Cl18 -0.00169 -0.00013 0.00150
Cl19 -0.00156 -0.00297 0.00405
Cl20 -0.00244 0.00046 -0.00066
Cl21 -0.00015 0.00005 0.00211
Cl22 -0.00410 0.00078 -0.00192
Cl23 0.00022 -0.00085 -0.00111
Cl24 -0.02215 -0.00469 -0.07679
Cl25 0.00047 0.00016 0.00085
Cl26 -0.00113 0.00031 0.00052
Cl27 -0.00187 -0.00279 -0.00105
Cl28 0.00141 -0.00139 0.00360
Cl29 0.00238 -0.00047 -0.00013
Cl30 -0.00188 0.00260 0.00132
Cl31 0.00049 -0.00129 0.00109
Cl32 -0.00179 0.00183 -0.00192
Cl33 0.00035 -0.00067 0.00217
Cl34 -0.00182 0.00158 -0.00170
Cl35 0.00049 -0.00121 -0.00170
Cl36 -0.00144 0.00167 0.00084
K1 0.00019 0.00016 -0.00085
K2 0.00123 -0.00035 -0.00162
K3 0.00110 -0.00094 -0.00089
K4 -0.00003 -0.00033 0.00044
V1 -0.00020 -0.00175 -0.00141
V2 0.00005 0.00133 -0.00007
V3 0.00115 -0.00042 0.00184
V4 -0.00048 0.00003 -0.00053
V5 0.02262 -0.00814 0.05353
V6 -0.00149 -0.00023 0.00243
V7 0.00031 0.00087 -0.00392
V8 -0.00208 -0.00050 -0.00306
V9 0.00249 0.00090 -0.00090
V10 -0.00003 -0.00047 0.00046
V11 0.00071 -0.00215 0.00010
V12 -0.00134 0.00020 -0.00219
Rb1 -0.00244 0.00433 0.00303
Rb2 0.00059 -0.00039 -0.00178
Rb3 -0.00271 0.00815 0.00593
Rb4 0.00178 -0.00059 -0.00249
Tl1 0.00469 -0.00241 0.00144
Tl2 0.00227 -0.00027 0.00474
Tl3 -0.00186 0.00090 0.00021
Tl4 0.00225 -0.00260 0.00165

Cl24 moved by -0.00156 -0.00347 -0.01451
Cl1 -0.00159 0.00247 -0.00158
Cl2 -0.00038 0.00100 -0.00083
Cl3 -0.00025 0.00048 -0.00064
Cl4 -0.00090 0.00094 0.00070
Cl5 0.00139 -0.00101 -0.00100
Cl6 -0.00095 0.00152 0.00026
Cl7 0.00005 -0.00617 -0.00419
Cl8 -0.00269 0.00037 -0.00148
Cl9 0.00130 0.00032 0.00024
Cl10 -0.00115 -0.00079 -0.00146
Cl11 0.00134 0.00148 -0.00274
Cl12 -0.00090 0.00174 0.00445
Cl13 -0.00199 -0.00118 -0.00154
Cl14 0.00085 -0.00007 0.00018
Cl15 -0.00523 -0.00002 -0.00023
Cl16 -0.00007 -0.00035 0.00082
Cl17 0.00096 0.00015 -0.00070
Cl18 -0.00166 0.00027 0.00004
Cl19 0.00380 0.00449 -0.00256
Cl20 -0.00262 0.00039 -0.00038
Cl21 0.00009 -0.00033 -0.00019
Cl22 0.00002 0.00124 0.00014
Cl23 0.00038 -0.00121 -0.00245
Cl24 0.01554 0.00499 0.07718
Cl25 0.00056 -0.00003 0.00111
Cl26 -0.00121 -0.00011 -0.00066
Cl27 -0.00295 0.00258 0.00032
Cl28 -0.00346 0.00156 -0.00241
Cl29 0.00257 -0.00075 -0.00090
Cl30 -0.00244 0.00207 0.00029
Cl31 0.00067 -0.00165 0.00166
Cl32 -0.00191 0.00203 -0.00141
Cl33 0.00053 -0.00048 0.00029
Cl34 -0.00025 0.00080 0.00018
Cl35 0.00006 -0.00119 -0.00331
Cl36 -0.00241 -0.00049 0.00373
K1 -0.00012 -0.00037 0.00084
K2 0.00126 -0.00037 0.00054
K3 0.00098 -0.00065 0.00095
K4 0.00009 -0.00085 -0.00057
V1 0.00236 0.00191 -0.00372
V2 0.00151 -0.00100 0.00095
V3 0.00138 -0.00169 0.00198
V4 -0.00071 -0.00059 0.00215
V5 -0.01738 0.00462 -0.05065
V6 -0.00122 0.00012 0.00292
V7 0.00136 -0.00029 -0.00192
V8 -0.00221 0.00029 0.00023
V9 0.00153 -0.00189 -0.00364
V10 0.00239 -0.00045 0.00179
V11 0.00192 -0.00068 0.00031
V12 -0.00118 0.00003 -0.00071
Rb1 0.00094 -0.00331 -0.00176
Rb2 0.00061 0.00033 0.00021
Rb3 0.00224 -0.00730 -0.00673
Rb4 0.00092 -0.00034 0.00029
Tl1 0.00396 -0.00160 -0.00379
Tl2 0.00402 0.00041 -0.00232
Tl3 -0.00227 0.00073 0.00258
Tl4 0.00252 -0.00210 -0.00081

Cl25 moved by 0.01500 0.00004 0.00000
Cl1 -0.00144 0.00264 0.00004
Cl2 -0.00183 0.00202 0.00295
Cl3 0.00004 0.00049 -0.00115
Cl4 -0.00079 0.00053 0.00099
Cl5 0.00383 0.00086 0.00034
Cl6 0.00019 -0.00360 -0.00060
Cl7 0.00171 -0.00091 0.00162
Cl8 -0.00210 0.00000 -0.00234
Cl9 0.00113 0.00030 0.00109
Cl10 0.00325 0.00043 -0.00528
Cl11 0.00149 0.00125 -0.00199
Cl12 -0.00038 0.00165 0.00345
Cl13 -0.00025 0.00188 0.00008
Cl14 0.00076 0.00027 0.00092
Cl15 -0.00163 0.00128 0.00000
Cl16 0.00029 -0.00006 0.00109
Cl17 -0.00019 -0.00047 0.00040
Cl18 -0.00140 0.00005 0.00091
Cl19 0.00114 0.00085 0.00069
Cl20 -0.00237 0.00050 -0.00072
Cl21 0.00024 0.00003 0.00070
Cl22 -0.00189 0.00113 -0.00099
Cl23 0.00022 -0.00100 -0.00191
Cl24 -0.00246 -0.00036 0.00175
Cl25 -0.06962 0.00379 0.00361
Cl26 -0.00198 0.00186 -0.00122
Cl27 -0.00223 -0.00016 -0.00043
Cl28 -0.00095 0.00008 0.00046
Cl29 0.01133 -0.00589 0.00564
Cl30 0.00504 0.00470 -0.00312
Cl31 0.00035 -0.00143 0.00124
Cl32 -0.00184 0.00195 -0.00171
Cl33 0.00036 -0.00133 -0.00129
Cl34 -0.00024 -0.00146 -0.00185
Cl35 0.00017 -0.00121 -0.00243
Cl36 -0.00096 0.00101 0.00447
K1 0.00033 -0.00003 0.00000
K2 0.00037 -0.00035 -0.00080
K3 0.00108 -0.00045 -0.00039
K4 -0.00175 0.00020 -0.00076
V1 0.00090 0.00002 -0.00275
V2 0.00063 0.00024 0.00060
V3 0.02748 0.00626 0.00908
V4 0.00067 -0.00039 0.00057
V5 0.00170 -0.00129 -0.00013
V6 -0.00144 -0.00006 0.00282
V7 0.00087 -0.00088 -0.00287
V8 -0.00245 -0.00176 -0.00096
V9 0.00176 -0.00018 -0.00268
V10 0.00109 -0.00038 0.00115
V11 0.01282 -0.00884 0.00272
V12 0.00998 -0.00111 -0.01115
Rb1 -0.00055 0.00015 0.00104
Rb2 0.00062 -0.00013 -0.00071
Rb3 -0.00139 0.00081 -0.00032
Rb4 0.00146 -0.00063 -0.00077
Tl1 0.00411 -0.00139 -0.00141
Tl2 0.00358 -0.00019 0.00118
Tl3 -0.00273 0.00119 0.00138
Tl4 0.00386 -0.00249 -0.00023

Cl25 moved by -0.01500 -0.00004 0.00000
Cl1 -0.00100 -0.00095 -0.00018
Cl2 0.00106 -0.00032 -0.00355
Cl3 -0.00025 0.00056 -0.00094
Cl4 -0.00097 0.00071 0.00105
Cl5 -0.00061 -0.00333 -0.00163
Cl6 -0.00193 0.00516 0.00294
Cl7 0.00173 -0.00091 0.00169
Cl8 -0.00217 0.00047 -0.00192
Cl9 0.00131 0.00034 0.00114
Cl10 -0.00655 -0.00110 0.00066
Cl11 0.00129 0.00119 -0.00196
Cl12 -0.00039 0.00259 0.00188
Cl13 0.00025 -0.00237 0.00060
Cl14 0.00094 -0.00047 0.00069
Cl15 -0.00173 0.00141 0.00005
Cl16 0.00022 -0.00006 0.00112
Cl17 0.00188 0.00093 -0.00008
Cl18 -0.00196 0.00009 0.00064
Cl19 0.00110 0.00072 0.00077
Cl20 -0.00268 0.00036 -0.00030
Cl21 -0.00031 -0.00030 0.00122
Cl22 -0.00220 0.00089 -0.00080
Cl23 0.00038 -0.00106 -0.00164
Cl24 -0.00229 -0.00046 0.00185
Cl25 0.07261 -0.00270 -0.00030
Cl26 -0.00040 -0.00170 0.00113
Cl27 -0.00257 -0.00007 -0.00025
Cl28 -0.00113 0.00011 0.00067
Cl29 -0.00659 0.00478 -0.00681
Cl30 -0.00913 0.00003 0.00457
Cl31 0.00079 -0.00151 0.00150
Cl32 -0.00185 0.00191 -0.00160
Cl33 0.00049 0.00018 0.00373
Cl34 -0.00183 0.00385 0.00029
Cl35 0.00037 -0.00119 -0.00257
Cl36 -0.00287 0.00017 0.00013
K1 -0.00026 -0.00018 -0.00002
K2 0.00211 -0.00038 -0.00027
K3 0.00100 -0.00113 0.00044
K4 0.00183 -0.00139 0.00065
V1 0.00127 0.00013 -0.00240
V2 0.00093 0.00008 0.00026
V3 -0.02700 -0.00940 -0.00595
V4 -0.00185 -0.00017 0.00105
V5 0.00186 -0.00138 -0.00038
V6 -0.00128 -0.00006 0.00253
V7 0.00080 0.00148 -0.00296
V8 -0.00182 0.00155 -0.00188
V9 0.00226 -0.00079 -0.00188
V10 0.00128 -0.00053 0.00109
V11 -0.01018 0.00611 -0.00232
V12 -0.01235 0.00122 0.00780
Rb1 -0.00093 0.00084 0.00027
Rb2 0.00058 0.00006 -0.00086
Rb3 0.00075 0.00040 -0.00028
Rb4 0.00124 -0.00031 -0.00144
Tl1 0.00452 -0.00262 -0.00092
Tl2 0.00269 0.00031 0.00127
Tl3 -0.00139 0.00044 0.00141
Tl4 0.00093 -0.00221 0.00107

Cl25 moved by 0.00596 0.01376 0.00000
Cl1 0.00053 0.00464 0.00038
Cl2 0.00010 0.00301 0.00510
Cl3 -0.00007 0.00046 -0.00119
Cl4 -0.00084 0.00058 0.00111
Cl5 0.00447 0.00004 0.00031
Cl6 -0.00341 0.00425 0.00380
Cl7 0.00177 -0.00079 0.00156
Cl8 -0.00217 0.00008 -0.00211
Cl9 0.00108 0.00064 0.00142
Cl10 0.00147 -0.00077 -0.00489
Cl11 0.00154 0.00121 -0.00172
Cl12 -0.00097 0.00296 0.00116
Cl13 0.00150 0.00370 -0.00003
Cl14 0.00113 0.00065 0.00080
Cl15 -0.00173 0.00152 0.00007
Cl16 0.00022 -0.00001 0.00103
Cl17 -0.00027 0.00357 -0.00083
Cl18 -0.00147 0.00073 0.00074
Cl19 0.00118 0.00077 0.00085
Cl20 -0.00257 0.00038 -0.00049
Cl21 0.00025 -0.00007 0.00061
Cl22 -0.00191 0.00151 -0.00094
Cl23 0.00016 -0.00075 -0.00189
Cl24 -0.00226 -0.00022 0.00181
Cl25 -0.02355 -0.06082 0.00152
Cl26 0.00011 0.00196 -0.00553
Cl27 -0.00235 -0.00020 -0.00027
Cl28 -0.00103 0.00005 0.00059
Cl29 0.00123 -0.00398 -0.00044
Cl30 0.00175 0.00231 -0.00181
Cl31 0.00053 -0.00156 0.00140
Cl32 -0.00186 0.00207 -0.00161
Cl33 -0.00020 -0.00192 0.00129
Cl34 -0.00340 0.00362 0.00199
Cl35 0.00023 -0.00136 -0.00251
Cl36 -0.00108 0.00059 0.00395
K1 0.00017 -0.00002 -0.00045
K2 0.00087 0.00011 -0.00059
K3 0.00133 -0.00091 0.00028
K4 -0.00019 -0.00001 0.00004
V1 0.00122 -0.00001 -0.00214
V2 0.00072 0.00027 0.00025
V3 0.01828 0.01271 0.00801
V4 -0.00041 -0.00222 0.00001
V5 0.00175 -0.00138 -0.00034
V6 -0.00128 -0.00013 0.00283
V7 -0.00021 -0.00236 -0.00292
V8 -0.00350 -0.00120 -0.00061
V9 0.00187 -0.00015 -0.00267
V10 0.00119 -0.00048 0.00108
V11 -0.00119 0.02298 -0.00674
V12 0.00204 0.00797 -0.00130
Rb1 -0.00081 0.00013 0.00123
Rb2 0.00054 -0.00022 -0.00077
Rb3 -0.00060 0.00098 -0.00047
Rb4 0.00131 -0.00035 -0.00072
Tl1 0.00503 -0.00319 -0.00113
Tl2 0.00286 -0.00034 0.00046
Tl3 -0.00193 0.00031 0.00105
Tl4 0.00284 -0.00136 0.00043

Cl25 moved by -0.00596 -0.01376 0.00000
Cl1 -0.00304 -0.00305 -0.00055
Cl2 -0.00089 -0.00135 -0.00581
Cl3 -0.00014 0.00059 -0.00091
Cl4 -0.00092 0.00067 0.00092
Cl5 -0.00128 -0.00247 -0.00160
Cl6 0.00173 -0.00268 -0.00147
Cl7 0.00168 -0.00103 0.00174
Cl8 -0.00210 0.00038 -0.00215
Cl9 0.00136 0.00000 0.00080
Cl10 -0.00467 0.00014 0.00024
Cl11 0.00124 0.00123 -0.00223
Cl12 0.00022 0.00128 0.00418
Cl13 -0.00146 -0.00410 0.00071
Cl14 0.00057 -0.00086 0.00080
Cl15 -0.00163 0.00117 -0.00002
Cl16 0.00029 -0.00011 0.00118
Cl17 0.00193 -0.00305 0.00112
Cl18 -0.00189 -0.00059 0.00082
Cl19 0.00106 0.00080 0.00061
Cl20 -0.00248 0.00047 -0.00053
Cl21 -0.00032 -0.00021 0.00131
Cl22 -0.00219 0.00052 -0.00084
Cl23 0.00044 -0.00131 -0.00166
Cl24 -0.00249 -0.00059 0.00179
Cl25 0.02665 0.05999 0.00146
Cl26 -0.00247 -0.00177 0.00533
Cl27 -0.00245 -0.00003 -0.00040
Cl28 -0.00105 0.00014 0.00054
Cl29 0.00383 0.00271 -0.00052
Cl30 -0.00600 0.00234 0.00337
Cl31 0.00061 -0.00138 0.00134
Cl32 -0.00184 0.00180 -0.00170
Cl33 0.00106 0.00079 0.00118
Cl34 0.00131 -0.00124 -0.00353
Cl35 0.00030 -0.00104 -0.00249
Cl36 -0.00276 0.00057 0.00063
K1 -0.00010 -0.00020 0.00043
K2 0.00162 -0.00084 -0.00049
K3 0.00076 -0.00067 -0.00022
K4 0.00026 -0.00118 -0.00015
V1 0.00095 0.00016 -0.00302
V2 0.00084 0.00005 0.00061
V3 -0.01729 -0.01549 -0.00468
V4 -0.00079 0.00166 0.00161
V5 0.00181 -0.00128 -0.00018
V6 -0.00143 0.00002 0.00252
V7 0.00188 0.00294 -0.00292
V8 -0.00080 0.00100 -0.00223
V9 0.00216 -0.00083 -0.00189
V10 0.00117 -0.00044 0.00116
V11 0.00325 -0.02417 0.00666
V12 -0.00466 -0.00771 -0.00145
Rb1 -0.00066 0.00087 0.00008
Rb2 0.00066 0.00015 -0.00080
Rb3 -0.00003 0.00023 -0.00012
Rb4 0.00138 -0.00058 -0.00148
Tl1 0.00361 -0.00084 -0.00120
Tl2 0.00341 0.00046 0.00199
Tl3 -0.00218 0.00131 0.00174
Tl4 0.00194 -0.00333 0.00038

Cl25 moved by 0.00156 0.00347 0.01451
Cl1 -0.00107 0.00153 -0.00078
Cl2 0.00286 0.00581 0.00629
Cl3 0.00001 0.00039 -0.00082
Cl4 -0.00084 0.00067 0.00162
Cl5 0.00306 -0.00028 -0.00178
Cl6 -0.00235 0.00432 0.00104
Cl7 0.00158 -0.00105 0.00196
Cl8 -0.00232 0.00123 -0.00101
Cl9 0.00106 0.00068 0.00154
Cl10 -0.00477 -0.00152 -0.00347
Cl11 0.00154 0.00125 -0.00106
Cl12 0.00031 0.00086 0.00394
Cl13 0.00041 0.00110 -0.00061
Cl14 0.00102 0.00003 0.00061
Cl15 -0.00166 0.00130 0.00020
Cl16 0.00032 -0.00014 0.00151
Cl17 0.00073 0.00013 -0.00152
Cl18 -0.00182 0.00013 0.00035
Cl19 0.00111 0.00102 0.00120
Cl20 -0.00338 -0.00008 0.00059
Cl21 -0.00018 -0.00029 0.00122
Cl22 -0.00197 0.00112 -0.00151
Cl23 0.00035 -0.00106 -0.00097
Cl24 -0.00214 -0.00033 0.00164
Cl25 -0.00444 -0.01553 -0.07292
Cl26 -0.00199 -0.00481 0.00389
Cl27 -0.00248 0.00005 0.00001
Cl28 -0.00114 0.00012 0.00104
Cl29 0.00697 -0.00365 0.00076
Cl30 -0.00337 0.00129 -0.00059
Cl31 0.00107 -0.00171 0.00218
Cl32 -0.00188 0.00197 -0.00132
Cl33 -0.00203 0.00029 0.00428
Cl34 -0.00371 0.00592 -0.00025
Cl35 0.00049 -0.00131 -0.00167
Cl36 -0.00027 0.00110 0.00449
K1 -0.00013 -0.00026 -0.00128
K2 0.00130 -0.00026 -0.00098
K3 0.00100 -0.00063 -0.00028
K4 -0.00069 -0.00001 0.00095
V1 0.00082 0.00040 -0.00332
V2 0.00107 -0.00001 -0.00081
V3 0.01401 0.00661 0.01594
V4 -0.00060 -0.00200 0.00127
V5 0.00178 -0.00149 -0.00065
V6 -0.00115 0.00017 0.00189
V7 0.00076 -0.00050 -0.00197
V8 -0.00170 0.00063 -0.00055
V9 0.00162 -0.00033 -0.00335
V10 0.00122 -0.00074 0.00031
V11 0.00361 -0.00485 0.01102
V12 -0.01089 0.00664 0.03071
Rb1 -0.00053 0.00093 0.00080
Rb2 0.00057 0.00001 -0.00149
Rb3 -0.00027 0.00052 0.00062
Rb4 0.00131 -0.00023 -0.00205
Tl1 0.00455 -0.00246 0.00001
Tl2 0.00281 -0.00081 0.00101
Tl3 -0.00154 0.00009 0.00089
Tl4 0.00199 -0.00198 0.00126

Cl25 moved by -0.00156 -0.00347 -0.01451
Cl1 -0.00139 0.00017 0.00063
Cl2 -0.00373 -0.00428 -0.00713
Cl3 -0.00022 0.00066 -0.00128
Cl4 -0.00092 0.00058 0.00042
Cl5 0.00017 -0.00214 0.00052
Cl6 0.00061 -0.00270 0.00133
Cl7 0.00186 -0.00077 0.00134
Cl8 -0.00195 -0.00074 -0.00322
Cl9 0.00138 -0.00004 0.00070
Cl10 0.00159 0.00088 -0.00123
Cl11 0.00123 0.00119 -0.00287
Cl12 -0.00106 0.00336 0.00139
Cl13 -0.00041 -0.00161 0.00128
Cl14 0.00069 -0.00024 0.00101
Cl15 -0.00170 0.00139 -0.00015
Cl16 0.00019 0.00003 0.00071
Cl17 0.00095 0.00033 0.00183
Cl18 -0.00154 0.00001 0.00121
Cl19 0.00113 0.00056 0.00026
Cl20 -0.00169 0.00092 -0.00158
Cl21 0.00012 0.00001 0.00071
Cl22 -0.00212 0.00090 -0.00029
Cl23 0.00025 -0.00100 -0.00257
Cl24 -0.00260 -0.00048 0.00195
Cl25 0.00489 0.01645 0.07701
Cl26 -0.00034 0.00506 -0.00408
Cl27 -0.00232 -0.00028 -0.00068
Cl28 -0.00095 0.00007 0.00010
Cl29 -0.00205 0.00243 -0.00174
Cl30 -0.00101 0.00337 0.00222
Cl31 0.00009 -0.00123 0.00057
Cl32 -0.00181 0.00189 -0.00199
Cl33 0.00293 -0.00143 -0.00185
Cl34 0.00158 -0.00346 -0.00131
Cl35 0.00005 -0.00109 -0.00331
Cl36 -0.00351 0.00009 0.00013
K1 0.00019 0.00004 0.00125
K2 0.00118 -0.00047 -0.00012
K3 0.00108 -0.00095 0.00032
K4 0.00073 -0.00117 -0.00106
V1 0.00135 -0.00025 -0.00184
V2 0.00050 0.00032 0.00165
V3 -0.01202 -0.00899 -0.01215
V4 -0.00059 0.00143 0.00033
V5 0.00178 -0.00119 0.00014
V6 -0.00155 -0.00027 0.00345
V7 0.00090 0.00108 -0.00386
V8 -0.00259 -0.00082 -0.00230
V9 0.00240 -0.00064 -0.00122
V10 0.00115 -0.00019 0.00192
V11 -0.00093 0.00195 -0.01045
V12 0.00962 -0.00692 -0.03590
Rb1 -0.00094 0.00008 0.00053
Rb2 0.00063 -0.00007 -0.00010
Rb3 -0.00036 0.00069 -0.00120
Rb4 0.00138 -0.00071 -0.00016
Tl1 0.00409 -0.00156 -0.00233
Tl2 0.00346 0.00091 0.00145
Tl3 -0.00258 0.00154 0.00187
Tl4 0.00274 -0.00270 -0.00022

Cl26 moved by 0.01500 0.00004 0.00000
Cl1 -0.00132 0.00121 0.00006
Cl2 -0.00065 0.00290 -0.00062
Cl3 -0.00007 0.00052 -0.00106
Cl4 -0.00083 0.00055 0.00096
Cl5 0.00192 -0.00125 -0.00050
Cl6 -0.00188 0.00014 0.00142
Cl7 0.00178 -0.00090 0.00150
Cl8 -0.00210 0.00028 -0.00211
Cl9 0.00137 0.00044 0.00102
Cl10 -0.00135 -0.00019 -0.00256
Cl11 0.00137 0.00130 -0.00206
Cl12 -0.00049 0.00220 0.00258
Cl13 -0.00145 0.00095 0.00364
Cl14 0.00062 0.00174 0.00094
Cl15 -0.00161 0.00127 0.00003
Cl16 0.00042 -0.00009 0.00098
Cl17 0.00189 -0.00394 -0.00154
Cl18 0.00053 0.00223 0.00177
Cl19 0.00111 0.00073 0.00063
Cl20 -0.00251 0.00043 -0.00057
Cl21 0.00509 0.00060 -0.00186
Cl22 -0.00212 0.00098 -0.00089
Cl23 0.00033 -0.00157 -0.00110
Cl24 -0.00239 -0.00039 0.00184
Cl25 -0.00025 0.00183 -0.00024
Cl26 -0.07478 0.00222 0.00234
Cl27 -0.00234 -0.00013 -0.00041
Cl28 -0.00087 0.00005 0.00045
Cl29 0.00967 0.00181 -0.00422
Cl30 0.00727 -0.00338 0.00721
Cl31 0.00055 -0.00144 0.00127
Cl32 -0.00192 0.00189 -0.00166
Cl33 0.00122 -0.00318 0.00027
Cl34 -0.00123 0.00053 -0.00337
Cl35 0.00153 -0.00088 -0.00054
Cl36 -0.00204 0.00060 0.00236
K1 0.00028 -0.00031 -0.00002
K2 0.00018 -0.00011 -0.00050
K3 -0.00081 0.00000 -0.00061
K4 0.00008 -0.00026 -0.00052
V1 0.00105 0.00007 -0.00244
V2 0.00068 0.00021 0.00057
V3 0.00095 -0.00268 0.00236
V4 -0.00057 -0.00149 0.00084
V5 0.00171 -0.00127 -0.00012
V6 -0.00156 -0.00005 0.00254
V7 0.00209 0.00019 -0.00321
V8 0.02686 0.00861 0.00655
V9 0.00196 -0.00048 -0.00223
V10 0.00088 -0.00016 0.00071
V11 0.01271 -0.00267 -0.00987
V12 0.01013 -0.00705 0.00094
Rb1 -0.00072 0.00043 0.00068
Rb2 0.00081 -0.00040 -0.00032
Rb3 -0.00114 0.00064 -0.00066
Rb4 0.00240 -0.00061 -0.00262
Tl1 0.00371 -0.00171 -0.00125
Tl2 0.00358 0.00014 0.00119
Tl3 -0.00232 0.00146 0.00122
Tl4 0.00258 -0.00258 0.00084

Cl26 moved by -0.01500 -0.00004 0.00000
Cl1 -0.00114 0.00047 -0.00021
Cl2 -0.00013 -0.00125 -0.00003
Cl3 -0.00014 0.00053 -0.00104
Cl4 -0.00093 0.00070 0.00107
Cl5 0.00131 -0.00118 -0.00077
Cl6 0.00013 0.00148 0.00095
Cl7 0.00167 -0.00092 0.00180
Cl8 -0.00217 0.00018 -0.00215
Cl9 0.00107 0.00020 0.00120
Cl10 -0.00184 -0.00046 -0.00210
Cl11 0.00141 0.00114 -0.00189
Cl12 -0.00027 0.00205 0.00274
Cl13 0.00143 -0.00149 -0.00300
Cl14 0.00107 -0.00195 0.00066
Cl15 -0.00176 0.00142 0.00002
Cl16 0.00009 -0.00002 0.00124
Cl17 -0.00021 0.00446 0.00189
Cl18 -0.00388 -0.00205 -0.00020
Cl19 0.00113 0.00084 0.00083
Cl20 -0.00254 0.00042 -0.00045
Cl21 -0.00504 -0.00085 0.00374
Cl22 -0.00197 0.00104 -0.00090
Cl23 0.00027 -0.00048 -0.00246
Cl24 -0.00236 -0.00042 0.00176
Cl25 0.00132 -0.00168 0.00216
Cl26 0.07048 -0.00300 -0.00386
Cl27 -0.00246 -0.00011 -0.00026
Cl28 -0.00122 0.00014 0.00068
Cl29 -0.00495 -0.00310 0.00336
Cl30 -0.01136 0.00793 -0.00545
Cl31 0.00059 -0.00150 0.00147
Cl32 -0.00177 0.00197 -0.00165
Cl33 -0.00036 0.00202 0.00219
Cl34 -0.00082 0.00184 0.00184
Cl35 -0.00102 -0.00153 -0.00451
Cl36 -0.00180 0.00057 0.00219
K1 -0.00022 0.00009 0.00000
K2 0.00232 -0.00061 -0.00058
K3 0.00288 -0.00158 0.00066
K4 -0.00002 -0.00093 0.00040
V1 0.00113 0.00007 -0.00271
V2 0.00088 0.00011 0.00029
V3 0.00155 0.00058 0.00145
V4 -0.00062 0.00091 0.00078
V5 0.00185 -0.00140 -0.00039
V6 -0.00115 -0.00006 0.00281
V7 -0.00043 0.00040 -0.00263
V8 -0.02907 -0.00777 -0.00869
V9 0.00206 -0.00050 -0.00233
V10 0.00149 -0.00076 0.00154
V11 -0.01024 -0.00004 0.01078
V12 -0.01267 0.00718 -0.00383
Rb1 -0.00076 0.00057 0.00063
Rb2 0.00039 0.00033 -0.00125
Rb3 0.00052 0.00057 0.00006
Rb4 0.00027 -0.00032 0.00042
Tl1 0.00493 -0.00231 -0.00109
Tl2 0.00268 -0.00002 0.00126
Tl3 -0.00180 0.00016 0.00156
Tl4 0.00220 -0.00212 0.00001

Cl26 moved by 0.00596 0.01376 0.00000
Cl1 -0.00095 0.00160 -0.00007
Cl2 0.00112 0.00465 -0.00080
Cl3 -0.00014 0.00058 -0.00113
Cl4 -0.00093 0.00081 0.00107
Cl5 0.00183 -0.00054 -0.00068
Cl6 -0.00191 0.00410 0.00021
Cl7 0.00173 -0.00094 0.00158
Cl8 -0.00216 0.00017 -0.00203
Cl9 0.00139 0.00085 0.00109
Cl10 -0.00134 -0.00027 -0.00271
Cl11 0.00141 0.00142 -0.00191
Cl12 -0.00050 0.00236 0.00251
Cl13 0.00051 0.00197 0.00600
Cl14 0.00271 0.00396 0.00135
Cl15 -0.00165 0.00130 0.00012
Cl16 0.00030 -0.00012 0.00097
Cl17 -0.00165 0.00349 0.00276
Cl18 0.00123 0.00139 0.00175
Cl19 0.00112 0.00071 0.00085
Cl20 -0.00246 0.00057 -0.00063
Cl21 0.00321 -0.00066 -0.00141
Cl22 -0.00216 0.00129 -0.00058
Cl23 -0.00044 -0.00004 -0.00319
Cl24 -0.00229 -0.00043 0.00202
Cl25 0.00184 0.00192 -0.00458
Cl26 -0.02850 -0.05941 -0.00072
Cl27 -0.00239 -0.00016 -0.00032
Cl28 -0.00099 -0.00001 0.00064
Cl29 0.00652 -0.00053 -0.00308
Cl30 -0.00364 -0.00097 0.00074
Cl31 0.00057 -0.00138 0.00132
Cl32 -0.00190 0.00184 -0.00161
Cl33 -0.00222 0.00198 0.00372
Cl34 -0.00163 -0.00021 -0.00076
Cl35 0.00137 -0.00128 -0.00094
Cl36 -0.00196 0.00044 0.00225
K1 -0.00014 -0.00045 -0.00056
K2 0.00102 0.00006 -0.00071
K3 0.00078 -0.00023 0.00012
K4 0.00032 -0.00071 0.00021
V1 0.00113 0.00000 -0.00241
V2 0.00078 0.00011 0.00035
V3 -0.00008 -0.00215 0.00278
V4 -0.00166 -0.00299 0.00080
V5 0.00173 -0.00119 -0.00041
V6 -0.00122 -0.00016 0.00314
V7 0.00108 -0.00163 -0.00375
V8 0.01706 0.01473 0.00530
V9 0.00201 -0.00053 -0.00230
V10 0.00106 -0.00010 0.00067
V11 0.00468 0.00644 0.00009
V12 -0.00301 0.02218 -0.00765
Rb1 -0.00078 0.00033 0.00069
Rb2 0.00050 -0.00046 -0.00018
Rb3 -0.00072 0.00109 -0.00040
Rb4 0.00163 0.00020 -0.00108
Tl1 0.00443 -0.00250 -0.00148
Tl2 0.00331 0.00020 0.00063
Tl3 -0.00129 -0.00049 0.00138
Tl4 0.00236 -0.00218 0.00101

Cl26 moved by -0.00596 -0.01376 0.00000
Cl1 -0.00151 0.00008 -0.00007
Cl2 -0.00194 -0.00309 0.00017
Cl3 -0.00008 0.00047 -0.00097
Cl4 -0.00083 0.00043 0.00096
Cl5 0.00140 -0.00188 -0.00058
Cl6 0.00020 -0.00253 0.00219
Cl7 0.00171 -0.00088 0.00173
Cl8 -0.00211 0.00029 -0.00223
Cl9 0.00106 -0.00021 0.00113
Cl10 -0.00185 -0.00037 -0.00195
Cl11 0.00137 0.00102 -0.00204
Cl12 -0.00026 0.00189 0.00281
Cl13 -0.00051 -0.00249 -0.00526
Cl14 -0.00096 -0.00407 0.00028
Cl15 -0.00171 0.00139 -0.00007
Cl16 0.00021 0.00001 0.00125
Cl17 0.00328 -0.00299 -0.00240
Cl18 -0.00455 -0.00124 -0.00017
Cl19 0.00112 0.00086 0.00060
Cl20 -0.00259 0.00028 -0.00039
Cl21 -0.00327 0.00038 0.00332
Cl22 -0.00193 0.00073 -0.00121
Cl23 0.00103 -0.00201 -0.00038
Cl24 -0.00246 -0.00038 0.00159
Cl25 -0.00079 -0.00179 0.00662
Cl26 0.02408 0.06052 -0.00041
Cl27 -0.00241 -0.00007 -0.00035
Cl28 -0.00109 0.00020 0.00049
Cl29 -0.00164 -0.00067 0.00211
Cl30 -0.00079 0.00570 0.00079
Cl31 0.00058 -0.00156 0.00142
Cl32 -0.00179 0.00202 -0.00170
Cl33 0.00311 -0.00313 -0.00128
Cl34 -0.00043 0.00258 -0.00082
Cl35 -0.00084 -0.00111 -0.00408
Cl36 -0.00189 0.00073 0.00230
K1 0.00021 0.00024 0.00054
K2 0.00146 -0.00079 -0.00037
K3 0.00129 -0.00135 -0.00007
K4 -0.00026 -0.00048 -0.00033
V1 0.00104 0.00015 -0.00275
V2 0.00078 0.00020 0.00051
V3 0.00261 0.00002 0.00103
V4 0.00047 0.00244 0.00081
V5 0.00183 -0.00148 -0.00010
V6 -0.00149 0.00005 0.00221
V7 0.00060 0.00222 -0.00209
V8 -0.01978 -0.01425 -0.00764
V9 0.00202 -0.00044 -0.00225
V10 0.00131 -0.00081 0.00157
V11 -0.00196 -0.00931 0.00018
V12 0.00104 -0.02358 0.00524
Rb1 -0.00069 0.00067 0.00063
Rb2 0.00070 0.00040 -0.00139
Rb3 0.00009 0.00013 -0.00019
Rb4 0.00107 -0.00114 -0.00109
Tl1 0.00420 -0.00152 -0.00086
Tl2 0.00296 -0.00008 0.00182
Tl3 -0.00284 0.00212 0.00140
Tl4 0.00243 -0.00252 -0.00016

Cl26 moved by 0.00156 0.00347 0.01451
Cl1 -0.00107 0.00099 -0.00033
Cl2 0.00009 0.00227 -0.00122
Cl3 -0.00002 0.00046 -0.00069
Cl4 -0.00084 0.00057 0.00128
Cl5 0.00150 -0.00117 -0.00105
Cl6 -0.00099 0.00079 -0.00047
Cl7 0.00143 -0.00104 0.00217
Cl8 -0.00227 0.00046 -0.00157
Cl9 0.00133 0.00038 0.00071
Cl10 -0.00167 -0.00044 -0.00221
Cl11 0.00149 0.00130 -0.00195
Cl12 -0.00029 0.00206 0.00319
Cl13 0.00334 0.00484 0.00729
Cl14 0.00099 0.00045 0.00013
Cl15 -0.00163 0.00136 0.00054
Cl16 0.00037 -0.00019 0.00142
Cl17 -0.00052 0.00347 0.00001
Cl18 -0.00033 0.00091 -0.00041
Cl19 0.00111 0.00106 0.00140
Cl20 -0.00274 0.00027 -0.00012
Cl21 -0.00334 -0.00134 0.00007
Cl22 -0.00216 0.00125 -0.00061
Cl23 0.00102 -0.00233 -0.00029
Cl24 -0.00218 -0.00039 0.00242
Cl25 -0.00028 -0.00474 0.00496
Cl26 -0.00472 -0.01685 -0.08058
Cl27 -0.00244 -0.00012 0.00005
Cl28 -0.00098 0.00019 0.00095
Cl29 0.00147 -0.00154 -0.00198
Cl30 0.00232 -0.00074 0.00185
Cl31 0.00061 -0.00151 0.00170
Cl32 -0.00182 0.00201 -0.00107
Cl33 -0.00241 0.00415 0.00179
Cl34 -0.00320 0.00187 0.00237
Cl35 0.00213 -0.00080 -0.00025
Cl36 -0.00179 0.00050 0.00280
K1 -0.00017 -0.00070 -0.00040
K2 0.00135 -0.00048 0.00022
K3 0.00022 -0.00015 0.00088
K4 -0.00002 -0.00045 -0.00020
V1 0.00106 0.00021 -0.00325
V2 0.00084 0.00007 -0.00006
V3 0.00162 -0.00046 0.00287
V4 -0.00060 -0.00108 0.00168
V5 0.00181 -0.00139 -0.00117
V6 -0.00155 0.00009 0.00177
V7 0.00081 -0.00126 -0.00236
V8 0.01199 0.00837 0.01286
V9 0.00193 -0.00053 -0.00295
V10 0.00095 -0.00029 -0.00017
V11 -0.01091 0.00598 0.03682
V12 0.00103 -0.00376 0.00921
Rb1 -0.00074 0.00049 0.00020
Rb2 0.00083 0.00039 -0.00091
Rb3 -0.00031 0.00074 -0.00059
Rb4 0.00025 0.00019 0.00324
Tl1 0.00471 -0.00260 -0.00143
Tl2 0.00288 -0.00009 -0.00023
Tl3 -0.00177 0.00030 0.00236
Tl4 0.00229 -0.00202 -0.00065

Cl26 moved by -0.00156 -0.00347 -0.01451
Cl1 -0.00139 0.00069 0.00018
Cl2 -0.00087 -0.00061 0.00059
Cl3 -0.00019 0.00059 -0.00141
Cl4 -0.00092 0.00068 0.00075
Cl5 0.00174 -0.00125 -0.00021
Cl6 -0.00075 0.00084 0.00285
Cl7 0.00203 -0.00077 0.00113
Cl8 -0.00199 0.00000 -0.00269
Cl9 0.00111 0.00026 0.00152
Cl10 -0.00151 -0.00020 -0.00247
Cl11 0.00129 0.00114 -0.00199
Cl12 -0.00048 0.00218 0.00212
Cl13 -0.00324 -0.00522 -0.00639
Cl14 0.00071 -0.00067 0.00148
Cl15 -0.00173 0.00132 -0.00049
Cl16 0.00014 0.00008 0.00079
Cl17 0.00221 -0.00300 0.00031
Cl18 -0.00303 -0.00077 0.00196
Cl19 0.00113 0.00050 0.00004
Cl20 -0.00230 0.00058 -0.00090
Cl21 0.00327 0.00107 0.00188
Cl22 -0.00193 0.00077 -0.00119
Cl23 -0.00044 0.00031 -0.00328
Cl24 -0.00257 -0.00043 0.00118
Cl25 0.00131 0.00480 -0.00293
Cl26 0.00299 0.01626 0.07850
Cl27 -0.00235 -0.00011 -0.00073
Cl28 -0.00111 0.00000 0.00017
Cl29 0.00354 0.00033 0.00094
Cl30 -0.00660 0.00539 -0.00028
Cl31 0.00053 -0.00143 0.00103
Cl32 -0.00187 0.00185 -0.00224
Cl33 0.00334 -0.00537 0.00068
Cl34 0.00110 0.00050 -0.00388
Cl35 -0.00166 -0.00161 -0.00481
Cl36 -0.00205 0.00067 0.00174
K1 0.00024 0.00050 0.00038
K2 0.00114 -0.00025 -0.00131
K3 0.00188 -0.00144 -0.00084
K4 0.00008 -0.00074 0.00009
V1 0.00111 -0.00007 -0.00189
V2 0.00072 0.00025 0.00092
V3 0.00090 -0.00167 0.00095
V4 -0.00059 0.00053 -0.00007
V5 0.00176 -0.00128 0.00067
V6 -0.00115 -0.00020 0.00359
V7 0.00085 0.00185 -0.00347
V8 -0.01577 -0.00832 -0.01569
V9 0.00210 -0.00044 -0.00160
V10 0.00142 -0.00063 0.00243
V11 0.01224 -0.00831 -0.03409
V12 -0.00362 0.00407 -0.01226
Rb1 -0.00074 0.00050 0.00112
Rb2 0.00036 -0.00046 -0.00067
Rb3 -0.00031 0.00048 0.00001
Rb4 0.00254 -0.00116 -0.00585
Tl1 0.00393 -0.00142 -0.00089
Tl2 0.00339 0.00021 0.00269
Tl3 -0.00235 0.00133 0.00041
Tl4 0.00249 -0.00268 0.00151

Cl27 moved by 0.01500 0.00004 0.00000
Cl1 -0.00121 0.00076 -0.00001
Cl2 -0.00032 0.00083 -0.00027
Cl3 -0.00033 0.00234 -0.00112
Cl4 -0.00222 0.00189 -0.00245
Cl5 0.00157 -0.00127 -0.00058
Cl6 -0.00085 0.00082 0.00124
Cl7 0.00071 -0.00157 0.00147
Cl8 0.00443 0.00225 0.00120
Cl9 0.00120 0.00032 0.00101
Cl10 -0.00158 -0.00060 -0.00277
Cl11 0.00118 0.00062 0.00058
Cl12 0.00005 0.00177 0.00277
Cl13 0.00014 -0.00028 0.00045
Cl14 0.00087 -0.00016 0.00089
Cl15 -0.00188 0.00351 0.00032
Cl16 0.00016 0.00029 0.00100
Cl17 0.00087 0.00031 0.00015
Cl18 -0.00168 0.00001 0.00085
Cl19 0.01051 -0.00450 -0.00531
Cl20 -0.00152 -0.00332 0.00095
Cl21 -0.00012 -0.00008 0.00103
Cl22 -0.00206 0.00100 -0.00074
Cl23 0.00016 -0.00106 -0.00180
Cl24 -0.00142 -0.00286 0.00284
Cl25 0.00069 0.00005 0.00089
Cl26 -0.00111 0.00008 -0.00012
Cl27 -0.07248 0.00323 -0.00180
Cl28 -0.00193 0.00180 0.00158
Cl29 0.00242 -0.00061 -0.00048
Cl30 -0.00212 0.00234 0.00093
Cl31 0.00285 0.00059 0.00059
Cl32 -0.00160 0.00188 -0.00183
Cl33 0.00035 -0.00055 0.00113
Cl34 0.00005 0.00149 -0.00224
Cl35 0.00047 -0.00104 -0.00231
Cl36 0.00371 0.00135 0.00505
K1 -0.00078 -0.00011 0.00033
K2 0.00136 -0.00051 -0.00082
K3 0.00107 -0.00085 0.00002
K4 0.00014 -0.00088 -0.00042
V1 0.00107 -0.00105 -0.00278
V2 0.01146 -0.00088 0.00975
V3 0.00117 -0.00103 0.00196
V4 -0.00066 -0.00021 0.00075
V5 0.01337 -0.00888 -0.00272
V6 -0.00017 -0.00019 0.00295
V7 0.00080 0.00035 -0.00307
V8 -0.00216 -0.00004 -0.00156
V9 0.02855 0.00700 -0.00959
V10 0.00087 -0.00194 0.00074
V11 0.00110 -0.00126 0.00057
V12 -0.00141 0.00009 -0.00145
Rb1 -0.00073 0.00090 0.00076
Rb2 0.00022 0.00018 -0.00071
Rb3 0.00061 0.00049 0.00066
Rb4 0.00139 -0.00018 -0.00065
Tl1 0.00466 -0.00220 -0.00115
Tl2 0.00150 0.00038 0.00104
Tl3 -0.00160 0.00090 0.00143
Tl4 0.00023 -0.00168 0.00093

Cl27 moved by -0.01500 -0.00004 0.00000
Cl1 -0.00125 0.00092 -0.00014
Cl2 -0.00047 0.00084 -0.00038
Cl3 0.00014 -0.00127 -0.00099
Cl4 0.00049 -0.00061 0.00444
Cl5 0.00166 -0.00115 -0.00068
Cl6 -0.00089 0.00079 0.00114
Cl7 0.00275 -0.00027 0.00183
Cl8 -0.00851 -0.00173 -0.00532
Cl9 0.00125 0.00032 0.00121
Cl10 -0.00161 -0.00004 -0.00190
Cl11 0.00158 0.00182 -0.00452
Cl12 -0.00080 0.00246 0.00255
Cl13 -0.00013 -0.00023 0.00024
Cl14 0.00083 -0.00005 0.00072
Cl15 -0.00149 -0.00081 -0.00027
Cl16 0.00035 -0.00041 0.00122
Cl17 0.00081 0.00017 0.00017
Cl18 -0.00168 0.00013 0.00071
Cl19 -0.00850 0.00619 0.00692
Cl20 -0.00353 0.00413 -0.00194
Cl21 0.00006 -0.00019 0.00089
Cl22 -0.00203 0.00102 -0.00105
Cl23 0.00044 -0.00099 -0.00174
Cl24 -0.00331 0.00207 0.00077
Cl25 0.00035 0.00008 0.00108
Cl26 -0.00124 0.00011 -0.00002
Cl27 0.06967 -0.00249 -0.00017
Cl28 -0.00019 -0.00164 -0.00051
Cl29 0.00252 -0.00061 -0.00053
Cl30 -0.00219 0.00233 0.00067
Cl31 -0.00171 -0.00358 0.00217
Cl32 -0.00209 0.00199 -0.00148
Cl33 0.00053 -0.00060 0.00132
Cl34 -0.00211 0.00089 0.00066
Cl35 0.00006 -0.00136 -0.00269
Cl36 -0.00765 -0.00021 -0.00054
K1 0.00084 -0.00011 -0.00036
K2 0.00113 -0.00022 -0.00025
K3 0.00101 -0.00073 0.00004
K4 -0.00008 -0.00031 0.00030
V1 0.00110 0.00121 -0.00237
V2 -0.00974 0.00109 -0.00846
V3 0.00136 -0.00109 0.00186
V4 -0.00053 -0.00034 0.00087
V5 -0.00980 0.00634 0.00224
V6 -0.00254 0.00007 0.00239
V7 0.00086 0.00024 -0.00277
V8 -0.00213 -0.00016 -0.00128
V9 -0.02661 -0.00904 0.00572
V10 0.00151 0.00101 0.00150
V11 0.00153 -0.00157 -0.00014
V12 -0.00112 0.00014 -0.00145
Rb1 -0.00074 0.00011 0.00055
Rb2 0.00098 -0.00023 -0.00086
Rb3 -0.00122 0.00071 -0.00126
Rb4 0.00130 -0.00076 -0.00155
Tl1 0.00399 -0.00181 -0.00118
Tl2 0.00476 -0.00026 0.00141
Tl3 -0.00252 0.00074 0.00136
Tl4 0.00457 -0.00303 -0.00008

Cl27 moved by 0.00596 0.01376 0.00000
Cl1 -0.00128 0.00103 -0.00015
Cl2 -0.00044 0.00082 -0.00026
Cl3 0.00168 0.00438 -0.00153
Cl4 -0.00031 0.00283 -0.00464
Cl5 0.00159 -0.00115 -0.00061
Cl6 -0.00084 0.00092 0.00106
Cl7 0.00071 0.00240 0.00262
Cl8 0.00141 0.00012 0.00027
Cl9 0.00132 0.00035 0.00085
Cl10 -0.00221 0.00041 -0.00077
Cl11 0.00085 -0.00021 -0.00193
Cl12 -0.00020 0.00261 0.00269
Cl13 0.00002 -0.00033 0.00028
Cl14 0.00085 -0.00006 0.00077
Cl15 -0.00008 0.00557 0.00043
Cl16 0.00056 0.00070 0.00111
Cl17 0.00089 0.00034 -0.00002
Cl18 -0.00171 0.00008 0.00069
Cl19 -0.00002 -0.00270 0.00059
Cl20 -0.00484 0.00346 -0.00308
Cl21 -0.00012 0.00003 0.00118
Cl22 -0.00190 0.00120 -0.00088
Cl23 0.00016 -0.00072 -0.00214
Cl24 -0.00486 0.00172 -0.00077
Cl25 0.00055 -0.00001 0.00112
Cl26 -0.00116 0.00005 -0.00008
Cl27 -0.02678 -0.06108 -0.00086
Cl28 0.00016 0.00195 0.00606
Cl29 0.00245 -0.00077 -0.00045
Cl30 -0.00217 0.00224 0.00091
Cl31 0.00343 -0.00018 0.00050
Cl32 -0.00165 0.00258 -0.00167
Cl33 0.00040 -0.00074 0.00128
Cl34 -0.00011 0.00103 -0.00212
Cl35 0.00054 -0.00114 -0.00215
Cl36 0.00146 0.00001 0.00464
K1 -0.00031 0.00037 0.00003
K2 0.00120 -0.00018 -0.00097
K3 0.00097 -0.00096 0.00004
K4 -0.00011 -0.00099 -0.00057
V1 -0.00004 -0.00270 -0.00256
V2 0.00410 0.00822 0.00036
V3 0.00149 -0.00111 0.00141
V4 -0.00063 -0.00032 0.00100
V5 -0.00081 0.02307 0.00662
V6 -0.00122 -0.00202 0.00357
V7 0.00085 0.00018 -0.00279
V8 -0.00209 -0.00006 -0.00149
V9 0.01948 0.01362 -0.00839
V10 -0.00022 -0.00151 0.00029
V11 0.00123 -0.00112 0.00054
V12 -0.00124 0.00011 -0.00158
Rb1 -0.00017 -0.00033 0.00061
Rb2 0.00067 -0.00040 -0.00059
Rb3 -0.00007 0.00137 -0.00033
Rb4 0.00169 -0.00058 -0.00139
Tl1 0.00396 -0.00252 -0.00036
Tl2 0.00292 0.00078 0.00142
Tl3 -0.00191 0.00089 0.00198
Tl4 0.00192 -0.00155 0.00025

Cl27 moved by -0.00596 -0.01376 0.00000
Cl1 -0.00118 0.00065 0.00000
Cl2 -0.00034 0.00084 -0.00039
Cl3 -0.00196 -0.00343 -0.00055
Cl4 -0.00145 -0.00158 0.00673
Cl5 0.00164 -0.00127 -0.00065
Cl6 -0.00090 0.00068 0.00131
Cl7 0.00272 -0.00418 0.00071
Cl8 -0.00563 0.00033 -0.00449
Cl9 0.00112 0.00029 0.00137
Cl10 -0.00096 -0.00106 -0.00392
Cl11 0.00192 0.00266 -0.00204
Cl12 -0.00057 0.00165 0.00262
Cl13 -0.00001 -0.00018 0.00041
Cl14 0.00086 -0.00014 0.00084
Cl15 -0.00325 -0.00277 -0.00037
Cl16 -0.00004 -0.00081 0.00111
Cl17 0.00079 0.00014 0.00034
Cl18 -0.00165 0.00006 0.00086
Cl19 0.00238 0.00422 0.00080
Cl20 -0.00016 -0.00264 0.00210
Cl21 0.00006 -0.00030 0.00074
Cl22 -0.00219 0.00082 -0.00092
Cl23 0.00044 -0.00133 -0.00141
Cl24 0.00010 -0.00253 0.00436
Cl25 0.00049 0.00014 0.00085
Cl26 -0.00119 0.00015 -0.00005
Cl27 0.02410 0.05994 -0.00080
Cl28 -0.00225 -0.00176 -0.00487
Cl29 0.00250 -0.00045 -0.00057
Cl30 -0.00214 0.00243 0.00069
Cl31 -0.00233 -0.00276 0.00226
Cl32 -0.00204 0.00128 -0.00164
Cl33 0.00047 -0.00040 0.00118
Cl34 -0.00195 0.00134 0.00055
Cl35 -0.00001 -0.00126 -0.00285
Cl36 -0.00533 0.00117 -0.00010
K1 0.00039 -0.00059 -0.00005
K2 0.00128 -0.00055 -0.00010
K3 0.00111 -0.00062 0.00001
K4 0.00016 -0.00020 0.00045
V1 0.00222 0.00284 -0.00259
V2 -0.00262 -0.00787 0.00035
V3 0.00104 -0.00101 0.00241
V4 -0.00056 -0.00024 0.00062
V5 0.00380 -0.02411 -0.00663
V6 -0.00150 0.00190 0.00177
V7 0.00081 0.00041 -0.00305
V8 -0.00221 -0.00014 -0.00135
V9 -0.01703 -0.01529 0.00433
V10 0.00258 0.00061 0.00194
V11 0.00140 -0.00171 -0.00012
V12 -0.00129 0.00012 -0.00133
Rb1 -0.00130 0.00133 0.00071
Rb2 0.00054 0.00034 -0.00098
Rb3 -0.00056 -0.00016 -0.00024
Rb4 0.00100 -0.00036 -0.00082
Tl1 0.00468 -0.00150 -0.00197
Tl2 0.00335 -0.00065 0.00103
Tl3 -0.00222 0.00074 0.00080
Tl4 0.00288 -0.00315 0.00060

Cl27 moved by 0.00156 0.00347 0.01451
Cl1 -0.00130 0.00098 0.00022
Cl2 -0.00043 0.00092 0.00017
Cl3 0.00064 0.00194 -0.00196
Cl4 -0.00403 -0.00331 0.00497
Cl5 0.00183 -0.00105 -0.00016
Cl6 -0.00088 0.00080 0.00157
Cl7 0.00140 0.00070 0.00052
Cl8 0.00093 0.00117 -0.00232
Cl9 0.00105 0.00027 0.00158
Cl10 -0.00265 0.00118 -0.00011
Cl11 0.00328 -0.00012 0.00100
Cl12 -0.00051 0.00249 0.00227
Cl13 -0.00003 -0.00039 0.00059
Cl14 0.00086 -0.00018 0.00118
Cl15 -0.00136 0.00191 -0.00068
Cl16 0.00022 0.00019 0.00083
Cl17 0.00088 -0.00003 0.00056
Cl18 -0.00158 -0.00023 0.00124
Cl19 -0.00391 0.00193 0.00154
Cl20 -0.00234 -0.00103 -0.00192
Cl21 -0.00019 0.00006 0.00161
Cl22 -0.00213 0.00109 -0.00087
Cl23 0.00031 -0.00113 -0.00166
Cl24 -0.00086 -0.00372 0.00116
Cl25 0.00044 0.00015 0.00135
Cl26 -0.00124 0.00013 0.00031
Cl27 -0.01036 -0.01507 -0.07666
Cl28 0.00022 0.00602 0.00722
Cl29 0.00245 -0.00062 -0.00006
Cl30 -0.00190 0.00244 0.00133
Cl31 0.00054 -0.00162 -0.00041
Cl32 -0.00168 0.00202 -0.00209
Cl33 0.00024 -0.00051 0.00183
Cl34 -0.00231 0.00084 0.00044
Cl35 0.00055 -0.00103 -0.00219
Cl36 0.00292 0.00134 0.00282
K1 -0.00021 -0.00002 -0.00022
K2 0.00124 -0.00054 -0.00155
K3 0.00106 -0.00079 -0.00042
K4 -0.00020 -0.00111 -0.00045
V1 0.00057 -0.00056 -0.00165
V2 0.01317 -0.00283 0.03530
V3 0.00160 -0.00127 0.00070
V4 -0.00057 -0.00018 0.00014
V5 -0.00169 0.01471 0.01394
V6 -0.00121 0.00057 0.00364
V7 0.00082 0.00035 -0.00337
V8 -0.00215 0.00001 -0.00221
V9 -0.00211 -0.00129 0.00834
V10 0.00008 -0.00160 0.00171
V11 0.00148 -0.00143 -0.00066
V12 -0.00124 -0.00012 -0.00224
Rb1 -0.00064 0.00028 0.00127
Rb2 0.00037 0.00019 -0.00088
Rb3 0.00046 0.00054 0.00185
Rb4 0.00159 -0.00067 -0.00140
Tl1 0.00447 -0.00153 -0.00132
Tl2 0.00277 0.00053 0.00241
Tl3 -0.00172 0.00100 0.00030
Tl4 0.00303 -0.00275 0.00158

Cl27 moved by -0.00156 -0.00347 -0.01451
Cl1 -0.00116 0.00070 -0.00037
Cl2 -0.00035 0.00075 -0.00082
Cl3 -0.00086 -0.00088 -0.00013
Cl4 0.00224 0.00450 -0.00289
Cl5 0.00140 -0.00138 -0.00111
Cl6 -0.00086 0.00080 0.00080
Cl7 0.00205 -0.00251 0.00278
Cl8 -0.00520 -0.00071 -0.00194
Cl9 0.00139 0.00037 0.00064
Cl10 -0.00051 -0.00188 -0.00463
Cl11 -0.00047 0.00254 -0.00492
Cl12 -0.00025 0.00176 0.00306
Cl13 0.00004 -0.00012 0.00010
Cl14 0.00084 -0.00002 0.00043
Cl15 -0.00201 0.00077 0.00073
Cl16 0.00029 -0.00030 0.00138
Cl17 0.00080 0.00051 -0.00025
Cl18 -0.00178 0.00038 0.00031
Cl19 0.00612 -0.00035 -0.00011
Cl20 -0.00274 0.00193 0.00088
Cl21 0.00013 -0.00033 0.00031
Cl22 -0.00196 0.00093 -0.00092
Cl23 0.00029 -0.00092 -0.00190
Cl24 -0.00388 0.00291 0.00247
Cl25 0.00061 -0.00003 0.00062
Cl26 -0.00111 0.00006 -0.00045
Cl27 0.00459 0.01474 0.07395
Cl28 -0.00227 -0.00566 -0.00589
Cl29 0.00250 -0.00061 -0.00096
Cl30 -0.00242 0.00222 0.00026
Cl31 0.00062 -0.00131 0.00315
Cl32 -0.00201 0.00184 -0.00122
Cl33 0.00063 -0.00064 0.00061
Cl34 0.00027 0.00154 -0.00200
Cl35 -0.00001 -0.00136 -0.00282
Cl36 -0.00685 -0.00018 0.00174
K1 0.00028 -0.00020 0.00022
K2 0.00125 -0.00019 0.00048
K3 0.00103 -0.00080 0.00048
K4 0.00026 -0.00007 0.00033
V1 0.00160 0.00070 -0.00351
V2 -0.01042 0.00258 -0.03218
V3 0.00092 -0.00085 0.00313
V4 -0.00062 -0.00038 0.00149
V5 0.00509 -0.01685 -0.01443
V6 -0.00151 -0.00069 0.00171
V7 0.00084 0.00023 -0.00247
V8 -0.00214 -0.00022 -0.00062
V9 0.00625 0.00033 -0.01304
V10 0.00229 0.00069 0.00054
V11 0.00114 -0.00140 0.00109
V12 -0.00129 0.00035 -0.00066
Rb1 -0.00084 0.00072 0.00004
Rb2 0.00083 -0.00025 -0.00068
Rb3 -0.00116 0.00071 -0.00272
Rb4 0.00111 -0.00026 -0.00079
Tl1 0.00417 -0.00250 -0.00102
Tl2 0.00348 -0.00041 0.00002
Tl3 -0.00240 0.00064 0.00249
Tl4 0.00172 -0.00193 -0.00074

Cl28 moved by 0.01500 0.00004 0.00000
Cl1 -0.00121 0.00078 0.00002
Cl2 -0.00023 0.00079 -0.00021
Cl3 -0.00022 0.00089 -0.00116
Cl4 -0.00113 0.00276 0.00128
Cl5 0.00161 -0.00126 -0.00057
Cl6 -0.00084 0.00090 0.00116
Cl7 0.00259 -0.00485 0.00334
Cl8 0.00764 -0.00533 -0.00846
Cl9 0.00119 0.00037 0.00119
Cl10 -0.00176 -0.00029 -0.00231
Cl11 0.00218 -0.00141 -0.00088
Cl12 -0.00045 0.00200 0.00268
Cl13 0.00009 -0.00026 0.00036
Cl14 0.00088 -0.00018 0.00087
Cl15 -0.00302 0.00257 -0.00343
Cl16 -0.00004 0.00172 0.00098
Cl17 0.00086 0.00026 0.00022
Cl18 -0.00172 0.00000 0.00080
Cl19 0.00808 0.00318 0.00454
Cl20 -0.00351 -0.00020 -0.00072
Cl21 -0.00014 -0.00056 0.00026
Cl22 -0.00209 0.00099 -0.00095
Cl23 0.00047 -0.00094 -0.00165
Cl24 -0.00230 -0.00099 0.00444
Cl25 0.00061 0.00003 0.00088
Cl26 -0.00100 0.00007 -0.00001
Cl27 -0.00325 0.00160 0.00068
Cl28 -0.07516 0.00234 -0.00064
Cl29 0.00250 -0.00061 -0.00034
Cl30 -0.00219 0.00231 0.00080
Cl31 0.00082 -0.00148 0.00119
Cl32 0.00034 0.00398 -0.00262
Cl33 0.00160 -0.00009 -0.00086
Cl34 -0.00105 0.00127 -0.00073
Cl35 0.00556 -0.00029 0.00062
Cl36 -0.00165 0.00067 0.00251
K1 -0.00105 0.00009 -0.00002
K2 0.00221 -0.00042 -0.00008
K3 0.00124 -0.00116 -0.00039
K4 0.00006 -0.00065 -0.00007
V1 0.00236 -0.00001 -0.00233
V2 0.01217 -0.00726 -0.00194
V3 0.00125 -0.00098 0.00177
V4 -0.00066 -0.00020 0.00068
V5 0.01306 -0.00260 0.00938
V6 -0.00133 -0.00121 0.00258
V7 0.00078 0.00034 -0.00299
V8 -0.00235 -0.00006 -0.00133
V9 0.00175 -0.00209 -0.00274
V10 0.02997 0.00827 -0.00660
V11 0.00121 -0.00146 0.00014
V12 -0.00161 0.00036 -0.00100
Rb1 -0.00112 0.00071 0.00070
Rb2 0.00054 0.00042 -0.00065
Rb3 -0.00021 0.00046 -0.00060
Rb4 0.00031 -0.00001 -0.00065
Tl1 0.00474 -0.00193 -0.00113
Tl2 0.00185 0.00014 0.00156
Tl3 -0.00159 0.00051 0.00135
Tl4 0.00237 -0.00199 0.00108

Cl28 moved by -0.01500 -0.00004 0.00000
Cl1 -0.00125 0.00091 -0.00017
Cl2 -0.00056 0.00087 -0.00044
Cl3 0.00001 0.00017 -0.00094
Cl4 -0.00062 -0.00152 0.00075
Cl5 0.00162 -0.00117 -0.00070
Cl6 -0.00090 0.00071 0.00121
Cl7 0.00086 0.00308 -0.00007
Cl8 -0.01169 0.00567 0.00405
Cl9 0.00125 0.00026 0.00103
Cl10 -0.00142 -0.00035 -0.00236
Cl11 0.00059 0.00382 -0.00308
Cl12 -0.00031 0.00225 0.00264
Cl13 -0.00009 -0.00025 0.00032
Cl14 0.00082 -0.00002 0.00074
Cl15 -0.00036 0.00009 0.00352
Cl16 0.00053 -0.00184 0.00124
Cl17 0.00082 0.00021 0.00010
Cl18 -0.00164 0.00014 0.00075
Cl19 -0.00605 -0.00167 -0.00324
Cl20 -0.00156 0.00107 -0.00030
Cl21 0.00008 0.00029 0.00167
Cl22 -0.00200 0.00103 -0.00084
Cl23 0.00012 -0.00111 -0.00190
Cl24 -0.00243 0.00017 -0.00086
Cl25 0.00043 0.00009 0.00109
Cl26 -0.00135 0.00012 -0.00013
Cl27 -0.00151 -0.00180 -0.00130
Cl28 0.07109 -0.00312 0.00305
Cl29 0.00245 -0.00062 -0.00067
Cl30 -0.00212 0.00235 0.00080
Cl31 0.00033 -0.00146 0.00154
Cl32 -0.00402 -0.00007 -0.00071
Cl33 -0.00074 -0.00107 0.00336
Cl34 -0.00103 0.00111 -0.00081
Cl35 -0.00491 -0.00207 -0.00557
Cl36 -0.00219 0.00049 0.00204
K1 0.00113 -0.00030 0.00000
K2 0.00027 -0.00030 -0.00099
K3 0.00084 -0.00043 0.00044
K4 0.00000 -0.00054 -0.00005
V1 -0.00020 0.00016 -0.00282
V2 -0.01060 0.00746 0.00277
V3 0.00127 -0.00114 0.00204
V4 -0.00053 -0.00036 0.00094
V5 -0.00963 0.00005 -0.01033
V6 -0.00139 0.00109 0.00277
V7 0.00089 0.00025 -0.00285
V8 -0.00194 -0.00015 -0.00152
V9 0.00226 0.00113 -0.00181
V10 -0.02551 -0.00814 0.00817
V11 0.00142 -0.00137 0.00029
V12 -0.00092 -0.00014 -0.00191
Rb1 -0.00035 0.00029 0.00061
Rb2 0.00067 -0.00049 -0.00093
Rb3 -0.00042 0.00075 0.00000
Rb4 0.00231 -0.00090 -0.00153
Tl1 0.00390 -0.00209 -0.00121
Tl2 0.00442 -0.00002 0.00090
Tl3 -0.00254 0.00112 0.00143
Tl4 0.00242 -0.00271 -0.00023

Cl28 moved by 0.00596 0.01376 0.00000
Cl1 -0.00124 0.00088 -0.00010
Cl2 -0.00037 0.00075 -0.00037
Cl3 0.00018 0.00127 -0.00106
Cl4 0.00062 0.00464 0.00145
Cl5 0.00158 -0.00120 -0.00074
Cl6 -0.00081 0.00092 0.00099
Cl7 -0.00060 0.00227 -0.00106
Cl8 -0.00345 -0.00314 -0.00217
Cl9 0.00134 0.00057 0.00108
Cl10 -0.00168 -0.00019 -0.00216
Cl11 -0.00097 0.00339 -0.00459
Cl12 -0.00054 0.00248 0.00230
Cl13 -0.00005 -0.00025 0.00042
Cl14 0.00079 0.00011 0.00074
Cl15 -0.00110 0.00352 -0.00567
Cl16 0.00206 0.00380 0.00059
Cl17 0.00088 0.00037 0.00004
Cl18 -0.00170 0.00015 0.00082
Cl19 0.00506 0.00087 0.00339
Cl20 -0.00359 0.00364 0.00047
Cl21 -0.00077 0.00082 0.00289
Cl22 -0.00191 0.00096 -0.00105
Cl23 0.00044 -0.00047 -0.00171
Cl24 -0.00295 -0.00182 0.00181
Cl25 0.00054 0.00001 0.00098
Cl26 -0.00114 0.00000 0.00007
Cl27 -0.00117 0.00173 0.00511
Cl28 -0.02848 -0.05991 0.00074
Cl29 0.00248 -0.00070 -0.00036
Cl30 -0.00219 0.00216 0.00086
Cl31 0.00078 -0.00077 0.00142
Cl32 0.00101 0.00316 -0.00265
Cl33 0.00155 -0.00053 -0.00050
Cl34 -0.00105 0.00105 -0.00072
Cl35 0.00356 -0.00166 0.00008
Cl36 -0.00162 0.00052 0.00259
K1 -0.00018 0.00034 0.00014
K2 0.00157 0.00048 -0.00058
K3 0.00091 -0.00125 -0.00051
K4 -0.00003 -0.00074 -0.00004
V1 0.00119 -0.00188 -0.00165
V2 -0.00106 0.02246 0.00660
V3 0.00132 -0.00099 0.00185
V4 -0.00059 -0.00040 0.00095
V5 0.00517 0.00665 -0.00008
V6 -0.00244 -0.00276 0.00268
V7 0.00081 0.00023 -0.00276
V8 -0.00188 -0.00016 -0.00197
V9 0.00066 -0.00157 -0.00313
V10 0.02040 0.01437 -0.00541
V11 0.00133 -0.00144 0.00007
V12 -0.00139 0.00046 -0.00107
Rb1 -0.00066 0.00016 0.00087
Rb2 0.00114 -0.00090 -0.00085
Rb3 -0.00035 0.00077 -0.00071
Rb4 0.00116 0.00023 -0.00121
Tl1 0.00444 -0.00196 -0.00057
Tl2 0.00263 0.00071 0.00118
Tl3 -0.00241 0.00025 0.00217
Tl4 0.00278 -0.00245 0.00013

Cl28 moved by -0.00596 -0.01376 0.00000
Cl1 -0.00122 0.00080 -0.00004
Cl2 -0.00042 0.00091 -0.00027
Cl3 -0.00040 -0.00022 -0.00105
Cl4 -0.00242 -0.00350 0.00057
Cl5 0.00166 -0.00122 -0.00053
Cl6 -0.00093 0.00069 0.00139
Cl7 0.00400 -0.00405 0.00432
Cl8 -0.00094 0.00365 -0.00203
Cl9 0.00110 0.00007 0.00115
Cl10 -0.00151 -0.00045 -0.00250
Cl11 0.00376 -0.00095 0.00065
Cl12 -0.00022 0.00177 0.00302
Cl13 0.00006 -0.00026 0.00027
Cl14 0.00091 -0.00031 0.00087
Cl15 -0.00227 -0.00084 0.00565
Cl16 -0.00150 -0.00382 0.00161
Cl17 0.00080 0.00011 0.00028
Cl18 -0.00166 -0.00001 0.00074
Cl19 -0.00288 0.00072 -0.00198
Cl20 -0.00144 -0.00283 -0.00151
Cl21 0.00069 -0.00108 -0.00094
Cl22 -0.00218 0.00106 -0.00074
Cl23 0.00016 -0.00159 -0.00183
Cl24 -0.00179 0.00100 0.00182
Cl25 0.00050 0.00012 0.00099
Cl26 -0.00121 0.00020 -0.00021
Cl27 -0.00362 -0.00196 -0.00584
Cl28 0.02428 0.06100 0.00132
Cl29 0.00247 -0.00052 -0.00066
Cl30 -0.00212 0.00251 0.00074
Cl31 0.00037 -0.00216 0.00132
Cl32 -0.00465 0.00071 -0.00069
Cl33 -0.00069 -0.00061 0.00298
Cl34 -0.00103 0.00132 -0.00083
Cl35 -0.00301 -0.00075 -0.00507
Cl36 -0.00222 0.00064 0.00196
K1 0.00025 -0.00056 -0.00015
K2 0.00092 -0.00120 -0.00052
K3 0.00118 -0.00034 0.00056
K4 0.00009 -0.00045 -0.00009
V1 0.00099 0.00203 -0.00349
V2 0.00321 -0.02374 -0.00623
V3 0.00121 -0.00113 0.00197
V4 -0.00059 -0.00016 0.00066
V5 -0.00150 -0.00935 -0.00026
V6 -0.00028 0.00265 0.00267
V7 0.00085 0.00035 -0.00308
V8 -0.00242 -0.00004 -0.00087
V9 0.00337 0.00058 -0.00141
V10 -0.01645 -0.01461 0.00717
V11 0.00130 -0.00139 0.00035
V12 -0.00114 -0.00023 -0.00184
Rb1 -0.00082 0.00085 0.00045
Rb2 0.00006 0.00084 -0.00072
Rb3 -0.00027 0.00043 0.00011
Rb4 0.00152 -0.00116 -0.00098
Tl1 0.00420 -0.00205 -0.00176
Tl2 0.00363 -0.00058 0.00127
Tl3 -0.00172 0.00138 0.00060
Tl4 0.00199 -0.00225 0.00072

Cl28 moved by 0.00156 0.00347 0.01451
Cl1 -0.00124 0.00076 0.00032
Cl2 -0.00050 0.00071 0.00004
Cl3 -0.00015 0.00077 -0.00132
Cl4 -0.00062 0.00119 0.00032
Cl5 0.00171 -0.00144 -0.00021
Cl6 -0.00082 0.00051 0.00164
Cl7 0.00184 -0.00244 0.00032
Cl8 -0.00689 0.00135 -0.00137
Cl9 0.00116 0.00036 0.00111
Cl10 -0.00172 -0.00015 -0.00169
Cl11 0.00298 -0.00239 -0.00261
Cl12 -0.00039 0.00205 0.00281
Cl13 -0.00007 -0.00016 0.00091
Cl14 0.00076 0.00006 0.00113
Cl15 -0.00471 -0.00248 0.00388
Cl16 0.00096 0.00132 0.00017
Cl17 0.00083 0.00024 0.00057
Cl18 -0.00144 0.00024 0.00130
Cl19 0.00427 0.00180 0.00074
Cl20 -0.00288 0.00197 -0.00163
Cl21 -0.00122 0.00200 0.00392
Cl22 -0.00219 0.00092 -0.00038
Cl23 0.00026 -0.00082 -0.00226
Cl24 -0.00038 -0.00171 0.00478
Cl25 0.00043 0.00012 0.00145
Cl26 -0.00128 0.00020 0.00034
Cl27 -0.00111 0.00561 0.00612
Cl28 -0.00923 -0.01462 -0.07426
Cl29 0.00268 -0.00055 0.00001
Cl30 -0.00213 0.00231 0.00129
Cl31 0.00073 -0.00126 0.00103
Cl32 -0.00177 0.00175 -0.00334
Cl33 -0.00103 -0.00122 0.00301
Cl34 -0.00114 0.00127 -0.00012
Cl35 0.00571 -0.00011 -0.00185
Cl36 -0.00165 0.00071 0.00258
K1 -0.00020 0.00022 0.00087
K2 0.00153 -0.00018 -0.00015
K3 0.00079 -0.00133 -0.00037
K4 0.00003 -0.00058 -0.00054
V1 0.00127 0.00068 -0.00159
V2 -0.00253 0.01559 0.01439
V3 0.00131 -0.00096 0.00108
V4 -0.00060 -0.00021 0.00032
V5 0.01409 -0.00416 0.03423
V6 -0.00186 -0.00064 0.00361
V7 0.00089 0.00036 -0.00364
V8 -0.00172 -0.00031 -0.00279
V9 0.00098 -0.00165 -0.00172
V10 -0.00325 -0.00143 0.01189
V11 0.00138 -0.00164 -0.00064
V12 -0.00107 0.00005 -0.00250
Rb1 -0.00095 0.00072 0.00054
Rb2 0.00071 -0.00025 -0.00010
Rb3 -0.00032 0.00043 -0.00133
Rb4 0.00188 -0.00070 -0.00013
Tl1 0.00462 -0.00184 -0.00230
Tl2 0.00265 0.00016 0.00086
Tl3 -0.00196 0.00139 0.00123
Tl4 0.00258 -0.00257 0.00004

Cl28 moved by -0.00156 -0.00347 -0.01451
Cl1 -0.00122 0.00092 -0.00047
Cl2 -0.00029 0.00096 -0.00069
Cl3 -0.00007 0.00028 -0.00078
Cl4 -0.00113 0.00007 0.00171
Cl5 0.00153 -0.00099 -0.00105
Cl6 -0.00092 0.00110 0.00073
Cl7 0.00164 0.00058 0.00301
Cl8 0.00264 -0.00089 -0.00285
Cl9 0.00128 0.00028 0.00111
Cl10 -0.00147 -0.00049 -0.00297
Cl11 -0.00020 0.00483 -0.00137
Cl12 -0.00037 0.00219 0.00252
Cl13 0.00007 -0.00035 -0.00022
Cl14 0.00094 -0.00026 0.00048
Cl15 0.00138 0.00522 -0.00389
Cl16 -0.00045 -0.00144 0.00203
Cl17 0.00085 0.00024 -0.00024
Cl18 -0.00191 -0.00010 0.00026
Cl19 -0.00203 -0.00023 0.00072
Cl20 -0.00216 -0.00113 0.00063
Cl21 0.00111 -0.00220 -0.00191
Cl22 -0.00190 0.00110 -0.00140
Cl23 0.00033 -0.00124 -0.00129
Cl24 -0.00440 0.00092 -0.00121
Cl25 0.00062 0.00001 0.00053
Cl26 -0.00107 -0.00001 -0.00048
Cl27 -0.00372 -0.00600 -0.00700
Cl28 0.00821 0.01484 0.07755
Cl29 0.00227 -0.00067 -0.00101
Cl30 -0.00218 0.00235 0.00032
Cl31 0.00041 -0.00168 0.00171
Cl32 -0.00193 0.00211 0.00003
Cl33 0.00187 0.00006 -0.00053
Cl34 -0.00093 0.00110 -0.00142
Cl35 -0.00507 -0.00228 -0.00316
Cl36 -0.00220 0.00046 0.00198
K1 0.00027 -0.00044 -0.00087
K2 0.00100 -0.00057 -0.00074
K3 0.00129 -0.00026 0.00042
K4 0.00003 -0.00061 0.00041
V1 0.00090 -0.00052 -0.00357
V2 0.00426 -0.01578 -0.01354
V3 0.00122 -0.00115 0.00273
V4 -0.00059 -0.00035 0.00129
V5 -0.01176 0.00209 -0.03710
V6 -0.00085 0.00053 0.00175
V7 0.00077 0.00023 -0.00220
V8 -0.00257 0.00010 -0.00007
V9 0.00305 0.00067 -0.00285
V10 0.00550 0.00048 -0.00950
V11 0.00125 -0.00119 0.00106
V12 -0.00146 0.00018 -0.00041
Rb1 -0.00052 0.00028 0.00076
Rb2 0.00049 0.00018 -0.00146
Rb3 -0.00030 0.00078 0.00073
Rb4 0.00083 -0.00024 -0.00206
Tl1 0.00402 -0.00218 -0.00004
Tl2 0.00362 -0.00003 0.00157
Tl3 -0.00216 0.00025 0.00156
Tl4 0.00220 -0.00213 0.00080

Cl29 moved by 0.01500 0.00004 0.00000
Cl1 -0.00222 0.00024 -0.00001
Cl2 0.00055 -0.00230 -0.00104
Cl3 -0.00006 0.00054 -0.00103
Cl4 -0.00086 0.00064 0.00105
Cl5 0.00153 0.00162 -0.00136
Cl6 -0.00075 0.00064 0.00098
Cl7 0.00170 -0.00093 0.00171
Cl8 -0.00221 0.00027 -0.00195
Cl9 0.00134 0.00011 0.00111
Cl10 -0.00261 0.00086 -0.00378
Cl11 0.00135 0.00147 -0.00178
Cl12 -0.00026 0.00199 0.00293
Cl13 0.00212 0.00182 0.00111
Cl14 0.00113 -0.00001 0.00071
Cl15 -0.00170 0.00136 0.00017
Cl16 0.00025 -0.00009 0.00123
Cl17 0.00068 0.00247 -0.00044
Cl18 0.00002 -0.00326 0.00098
Cl19 0.00118 0.00077 0.00081
Cl20 -0.00259 0.00042 -0.00040
Cl21 0.00104 -0.00055 0.00109
Cl22 -0.00210 0.00127 -0.00088
Cl23 0.00016 -0.00097 -0.00179
Cl24 -0.00218 -0.00067 0.00175
Cl25 0.00959 -0.00531 0.00603
Cl26 0.00623 0.00141 -0.00226
Cl27 -0.00245 -0.00013 -0.00035
Cl28 -0.00101 0.00009 0.00077
Cl29 -0.06707 -0.00301 -0.01710
Cl30 0.00466 0.00356 0.00121
Cl31 0.00062 -0.00147 0.00146
Cl32 -0.00189 0.00197 -0.00154
Cl33 0.00094 -0.00061 0.00109
Cl34 -0.00195 0.00197 0.00181
Cl35 -0.00013 -0.00119 -0.00219
Cl36 -0.00152 0.00063 0.00232
K1 0.00008 -0.00012 0.00001
K2 0.00218 0.00005 0.00002
K3 0.00187 0.00000 -0.00031
K4 -0.00068 -0.00085 0.00026
V1 0.00099 0.00007 -0.00282
V2 0.00080 0.00009 0.00024
V3 0.01294 -0.00971 0.00616
V4 -0.00075 0.00077 0.00041
V5 0.00176 -0.00127 -0.00039
V6 -0.00129 -0.00005 0.00265
V7 0.00074 -0.00117 -0.00261
V8 -0.00495 0.00030 -0.00162
V9 0.00194 -0.00047 -0.00234
V10 0.00119 -0.00044 0.00079
V11 0.03450 0.01003 0.01056
V12 -0.00359 0.00072 -0.00088
Rb1 -0.00066 0.00043 0.00062
Rb2 0.00054 0.00001 -0.00084
Rb3 0.00171 0.00028 -0.00225
Rb4 0.00122 -0.00043 -0.00083
Tl1 0.00486 -0.00213 -0.00110
Tl2 0.00276 -0.00005 0.00069
Tl3 -0.00223 0.00041 0.00152
Tl4 0.00259 -0.00207 -0.00033

Cl29 moved by -0.01500 -0.00004 0.00000
Cl1 -0.00025 0.00145 -0.00015
Cl2 -0.00136 0.00395 0.00038
Cl3 -0.00015 0.00051 -0.00107
Cl4 -0.00090 0.00061 0.00099
Cl5 0.00171 -0.00406 0.00010
Cl6 -0.00099 0.00097 0.00139
Cl7 0.00175 -0.00088 0.00159
Cl8 -0.00206 0.00019 -0.00231
Cl9 0.00110 0.00053 0.00112
Cl10 -0.00056 -0.00148 -0.00091
Cl11 0.00143 0.00097 -0.00217
Cl12 -0.00050 0.00226 0.00239
Cl13 -0.00209 -0.00228 -0.00041
Cl14 0.00057 -0.00019 0.00090
Cl15 -0.00166 0.00133 -0.00012
Cl16 0.00025 -0.00002 0.00098
Cl17 0.00097 -0.00200 0.00075
Cl18 -0.00340 0.00346 0.00058
Cl19 0.00106 0.00080 0.00064
Cl20 -0.00246 0.00043 -0.00062
Cl21 -0.00111 0.00028 0.00082
Cl22 -0.00199 0.00076 -0.00091
Cl23 0.00044 -0.00108 -0.00176
Cl24 -0.00256 -0.00014 0.00186
Cl25 -0.00833 0.00532 -0.00390
Cl26 -0.00840 -0.00116 0.00206
Cl27 -0.00235 -0.00011 -0.00032
Cl28 -0.00107 0.00010 0.00036
Cl29 0.07013 0.00069 0.01498
Cl30 -0.00922 0.00105 0.00038
Cl31 0.00053 -0.00147 0.00127
Cl32 -0.00180 0.00189 -0.00177
Cl33 -0.00007 -0.00054 0.00136
Cl34 -0.00015 0.00039 -0.00338
Cl35 0.00067 -0.00121 -0.00281
Cl36 -0.00233 0.00054 0.00223
K1 -0.00001 -0.00009 -0.00003
K2 0.00026 -0.00082 -0.00117
K3 0.00020 -0.00160 0.00039
K4 0.00073 -0.00033 -0.00039
V1 0.00118 0.00008 -0.00234
V2 0.00076 0.00023 0.00062
V3 -0.01051 0.00758 -0.00230
V4 -0.00043 -0.00136 0.00121
V5 0.00181 -0.00140 -0.00012
V6 -0.00142 -0.00006 0.00270
V7 0.00093 0.00174 -0.00323
V8 0.00066 -0.00052 -0.00122
V9 0.00208 -0.00051 -0.00222
V10 0.00118 -0.00047 0.00144
V11 -0.02987 -0.01168 -0.00918
V12 0.00111 -0.00047 -0.00202
Rb1 -0.00081 0.00057 0.00069
Rb2 0.00066 -0.00007 -0.00073
Rb3 -0.00241 0.00098 0.00178
Rb4 0.00148 -0.00051 -0.00137
Tl1 0.00377 -0.00189 -0.00123
Tl2 0.00352 0.00018 0.00175
Tl3 -0.00189 0.00122 0.00126
Tl4 0.00220 -0.00263 0.00118

Cl29 moved by 0.00596 0.01376 0.00000
Cl1 -0.00217 0.00407 -0.00084
Cl2 -0.00392 0.00470 0.00154
Cl3 0.00000 0.00060 -0.00124
Cl4 -0.00086 0.00067 0.00103
Cl5 0.00359 0.00403 -0.00074
Cl6 -0.00102 0.00127 0.00097
Cl7 0.00171 -0.00086 0.00163
Cl8 -0.00220 0.00008 -0.00205
Cl9 0.00097 0.00097 0.00123
Cl10 -0.00131 0.00073 -0.00733
Cl11 0.00153 0.00146 -0.00165
Cl12 -0.00047 0.00232 0.00269
Cl13 0.00269 0.00098 0.00123
Cl14 0.00093 0.00064 0.00073
Cl15 -0.00171 0.00143 0.00019
Cl16 0.00023 -0.00002 0.00096
Cl17 0.00340 0.00562 0.00038
Cl18 -0.00400 0.00366 0.00056
Cl19 0.00119 0.00067 0.00083
Cl20 -0.00253 0.00046 -0.00056
Cl21 0.00022 -0.00048 0.00073
Cl22 -0.00174 0.00167 -0.00092
Cl23 0.00035 -0.00070 -0.00206
Cl24 -0.00229 -0.00034 0.00187
Cl25 -0.00086 -0.00324 0.00086
Cl26 0.00400 -0.00031 -0.00186
Cl27 -0.00242 -0.00027 -0.00031
Cl28 -0.00103 0.00000 0.00073
Cl29 -0.02737 -0.06672 -0.00062
Cl30 0.00178 0.00201 0.00122
Cl31 0.00058 -0.00142 0.00137
Cl32 -0.00185 0.00204 -0.00162
Cl33 0.00049 -0.00066 0.00139
Cl34 -0.00042 0.00223 0.00400
Cl35 0.00014 -0.00161 -0.00242
Cl36 -0.00195 0.00034 0.00228
K1 0.00014 -0.00010 -0.00047
K2 0.00241 0.00171 0.00052
K3 0.00156 0.00163 -0.00135
K4 -0.00074 -0.00087 0.00043
V1 0.00105 -0.00015 -0.00248
V2 0.00073 0.00024 0.00019
V3 -0.00114 0.02532 -0.00452
V4 -0.00008 -0.00297 0.00093
V5 0.00177 -0.00120 -0.00046
V6 -0.00131 -0.00025 0.00299
V7 -0.00051 -0.00314 -0.00298
V8 -0.00313 0.00045 -0.00125
V9 0.00196 -0.00036 -0.00222
V10 0.00118 -0.00036 0.00097
V11 0.02429 0.01602 0.00739
V12 -0.00100 0.00167 -0.00176
Rb1 -0.00060 0.00006 0.00114
Rb2 0.00059 -0.00023 -0.00073
Rb3 -0.00007 0.00196 -0.00034
Rb4 0.00126 -0.00028 -0.00077
Tl1 0.00499 -0.00327 -0.00177
Tl2 0.00254 -0.00007 0.00052
Tl3 -0.00238 -0.00036 0.00133
Tl4 0.00281 -0.00149 0.00049

Cl29 moved by -0.00596 -0.01376 0.00000
Cl1 -0.00025 -0.00243 0.00071
Cl2 0.00317 -0.00305 -0.00221
Cl3 -0.00021 0.00046 -0.00086
Cl4 -0.00089 0.00058 0.00100
Cl5 -0.00038 -0.00657 -0.00051
Cl6 -0.00072 0.00034 0.00140
Cl7 0.00174 -0.00095 0.00168
Cl8 -0.00208 0.00039 -0.00220
Cl9 0.00147 -0.00033 0.00099
Cl10 -0.00188 -0.00135 0.00268
Cl11 0.00126 0.00098 -0.00231
Cl12 -0.00030 0.00193 0.00263
Cl13 -0.00264 -0.00150 -0.00053
Cl14 0.00077 -0.00085 0.00087
Cl15 -0.00166 0.00126 -0.00015
Cl16 0.00028 -0.00009 0.00125
Cl17 -0.00165 -0.00504 -0.00004
Cl18 0.00060 -0.00349 0.00100
Cl19 0.00106 0.00089 0.00063
Cl20 -0.00252 0.00039 -0.00046
Cl21 -0.00028 0.00020 0.00120
Cl22 -0.00234 0.00035 -0.00086
Cl23 0.00025 -0.00136 -0.00149
Cl24 -0.00245 -0.00047 0.00173
Cl25 0.00178 0.00342 0.00104
Cl26 -0.00631 0.00049 0.00169
Cl27 -0.00238 0.00005 -0.00037
Cl28 -0.00106 0.00019 0.00041
Cl29 0.03016 0.06645 -0.00160
Cl30 -0.00614 0.00267 0.00039
Cl31 0.00057 -0.00152 0.00137
Cl32 -0.00185 0.00182 -0.00170
Cl33 0.00038 -0.00049 0.00107
Cl34 -0.00167 0.00013 -0.00553
Cl35 0.00040 -0.00079 -0.00257
Cl36 -0.00190 0.00082 0.00227
K1 -0.00007 -0.00012 0.00045
K2 -0.00001 -0.00251 -0.00174
K3 0.00052 -0.00310 0.00126
K4 0.00080 -0.00033 -0.00055
V1 0.00112 0.00029 -0.00267
V2 0.00083 0.00008 0.00067
V3 0.00422 -0.02932 0.00909
V4 -0.00111 0.00241 0.00069
V5 0.00180 -0.00146 -0.00005
V6 -0.00140 0.00013 0.00236
V7 0.00216 0.00373 -0.00286
V8 -0.00118 -0.00065 -0.00158
V9 0.00207 -0.00062 -0.00233
V10 0.00119 -0.00056 0.00126
V11 -0.01991 -0.01800 -0.00623
V12 -0.00152 -0.00145 -0.00116
Rb1 -0.00087 0.00094 0.00017
Rb2 0.00061 0.00017 -0.00084
Rb3 -0.00055 -0.00074 -0.00027
Rb4 0.00143 -0.00066 -0.00143
Tl1 0.00365 -0.00075 -0.00057
Tl2 0.00372 0.00020 0.00192
Tl3 -0.00174 0.00199 0.00146
Tl4 0.00197 -0.00321 0.00036

Cl29 moved by 0.00156 0.00347 0.01451
Cl1 -0.00131 0.00055 -0.00159
Cl2 -0.00299 0.00537 -0.00060
Cl3 -0.00012 0.00043 -0.00074
Cl4 -0.00082 0.00059 0.00129
Cl5 0.00147 0.00051 -0.00164
Cl6 -0.00106 0.00091 0.00056
Cl7 0.00168 -0.00090 0.00195
Cl8 -0.00223 0.00048 -0.00155
Cl9 0.00123 0.00030 0.00110
Cl10 -0.00165 -0.00389 0.00079
Cl11 0.00148 0.00155 -0.00145
Cl12 -0.00023 0.00200 0.00298
Cl13 0.00162 0.00064 -0.00079
Cl14 0.00102 -0.00006 0.00044
Cl15 -0.00160 0.00139 0.00046
Cl16 0.00031 -0.00022 0.00154
Cl17 0.00076 0.00176 -0.00079
Cl18 -0.00193 0.00031 -0.00011
Cl19 0.00114 0.00082 0.00114
Cl20 -0.00267 0.00039 -0.00010
Cl21 0.00078 -0.00064 0.00100
Cl22 -0.00200 0.00114 -0.00113
Cl23 0.00015 -0.00120 -0.00140
Cl24 -0.00219 -0.00018 0.00213
Cl25 0.00627 -0.00338 0.00219
Cl26 -0.00353 -0.00115 -0.00130
Cl27 -0.00238 -0.00010 0.00010
Cl28 -0.00088 0.00016 0.00108
Cl29 -0.02080 -0.01035 -0.04305
Cl30 -0.00053 0.00256 0.00001
Cl31 0.00060 -0.00152 0.00174
Cl32 -0.00202 0.00194 -0.00115
Cl33 0.00070 -0.00045 0.00111
Cl34 0.00180 0.00407 0.00465
Cl35 0.00001 -0.00118 -0.00036
Cl36 -0.00196 0.00046 0.00269
K1 0.00023 -0.00035 -0.00053
K2 0.00247 0.00078 0.00210
K3 0.00138 -0.00150 0.00230
K4 0.00001 -0.00044 0.00033
V1 0.00098 0.00017 -0.00318
V2 0.00064 0.00005 -0.00038
V3 0.00442 -0.00342 0.01299
V4 -0.00061 -0.00118 0.00188
V5 0.00164 -0.00139 -0.00100
V6 -0.00131 0.00012 0.00209
V7 0.00069 -0.00065 -0.00220
V8 -0.00276 0.00076 0.00009
V9 0.00198 -0.00040 -0.00289
V10 0.00078 -0.00030 -0.00025
V11 0.01693 0.00664 0.01481
V12 -0.00119 0.00023 0.00011
Rb1 -0.00080 0.00067 0.00037
Rb2 0.00055 0.00004 -0.00110
Rb3 -0.00267 0.00192 0.00441
Rb4 0.00149 -0.00042 -0.00149
Tl1 0.00475 -0.00283 -0.00094
Tl2 0.00248 -0.00021 0.00037
Tl3 -0.00210 0.00051 0.00165
Tl4 0.00192 -0.00191 -0.00071

Cl29 moved by -0.00156 -0.00347 -0.01451
Cl1 -0.00115 0.00115 0.00142
Cl2 0.00223 -0.00375 -0.00004
Cl3 -0.00010 0.00062 -0.00136
Cl4 -0.00094 0.00065 0.00074
Cl5 0.00177 -0.00292 0.00038
Cl6 -0.00068 0.00070 0.00182
Cl7 0.00177 -0.00092 0.00135
Cl8 -0.00204 -0.00002 -0.00271
Cl9 0.00121 0.00034 0.00113
Cl10 -0.00154 0.00316 -0.00540
Cl11 0.00130 0.00088 -0.00251
Cl12 -0.00053 0.00225 0.00233
Cl13 -0.00161 -0.00115 0.00145
Cl14 0.00068 -0.00014 0.00117
Cl15 -0.00177 0.00130 -0.00042
Cl16 0.00019 0.00011 0.00067
Cl17 0.00091 -0.00130 0.00111
Cl18 -0.00142 -0.00018 0.00167
Cl19 0.00110 0.00074 0.00031
Cl20 -0.00238 0.00046 -0.00092
Cl21 -0.00086 0.00038 0.00092
Cl22 -0.00209 0.00088 -0.00066
Cl23 0.00044 -0.00085 -0.00215
Cl24 -0.00256 -0.00063 0.00146
Cl25 -0.00519 0.00348 -0.00023
Cl26 0.00114 0.00134 0.00118
Cl27 -0.00242 -0.00013 -0.00078
Cl28 -0.00121 0.00003 0.00005
Cl29 0.02525 0.00871 0.04189
Cl30 -0.00377 0.00211 0.00160
Cl31 0.00055 -0.00142 0.00100
Cl32 -0.00167 0.00193 -0.00216
Cl33 0.00017 -0.00070 0.00135
Cl34 -0.00377 -0.00161 -0.00606
Cl35 0.00053 -0.00122 -0.00469
Cl36 -0.00189 0.00070 0.00186
K1 -0.00016 0.00014 0.00052
K2 -0.00017 -0.00165 -0.00340
K3 0.00069 0.00000 -0.00232
K4 0.00005 -0.00075 -0.00045
V1 0.00119 -0.00003 -0.00196
V2 0.00092 0.00027 0.00124
V3 -0.00194 0.00138 -0.00925
V4 -0.00058 0.00062 -0.00028
V5 0.00193 -0.00127 0.00050
V6 -0.00140 -0.00023 0.00327
V7 0.00097 0.00124 -0.00364
V8 -0.00152 -0.00097 -0.00294
V9 0.00205 -0.00057 -0.00166
V10 0.00160 -0.00062 0.00251
V11 -0.01352 -0.00906 -0.01417
V12 -0.00133 -0.00001 -0.00304
Rb1 -0.00067 0.00033 0.00095
Rb2 0.00065 -0.00011 -0.00047
Rb3 0.00185 -0.00063 -0.00480
Rb4 0.00120 -0.00051 -0.00071
Tl1 0.00389 -0.00119 -0.00139
Tl2 0.00378 0.00033 0.00209
Tl3 -0.00203 0.00112 0.00112
Tl4 0.00287 -0.00279 0.00157

Cl30 moved by 0.01500 0.00004 0.00000
Cl1 -0.00094 0.00092 -0.00017
Cl2 0.00175 0.00293 0.00035
Cl3 -0.00010 0.00050 -0.00094
Cl4 -0.00090 0.00065 0.00117
Cl5 0.00359 -0.00510 -0.00037
Cl6 -0.00101 0.00303 0.00054
Cl7 0.00170 -0.00088 0.00171
Cl8 -0.00211 0.00022 -0.00209
Cl9 0.00116 0.00061 0.00114
Cl10 -0.00062 -0.00065 -0.00225
Cl11 0.00149 0.00103 -0.00194
Cl12 -0.00050 0.00217 0.00262
Cl13 0.00088 -0.00308 -0.00030
Cl14 -0.00011 -0.00074 0.00088
Cl15 -0.00166 0.00136 0.00006
Cl16 0.00031 -0.00004 0.00112
Cl17 0.00096 0.00007 -0.00005
Cl18 -0.00184 0.00261 0.00012
Cl19 0.00106 0.00079 0.00089
Cl20 -0.00253 0.00042 -0.00046
Cl21 -0.00113 0.00128 -0.00068
Cl22 -0.00193 0.00082 -0.00090
Cl23 0.00040 -0.00113 -0.00148
Cl24 -0.00249 -0.00010 0.00203
Cl25 0.00753 0.00119 -0.00124
Cl26 0.00803 -0.00545 0.00479
Cl27 -0.00236 -0.00015 -0.00007
Cl28 -0.00108 0.00007 0.00060
Cl29 0.00954 0.00072 0.00011
Cl30 -0.07254 -0.00120 -0.01809
Cl31 0.00054 -0.00146 0.00143
Cl32 -0.00183 0.00195 -0.00158
Cl33 -0.00074 0.00036 0.00366
Cl34 -0.00048 0.00113 -0.00094
Cl35 0.00071 -0.00119 -0.00243
Cl36 -0.00229 0.00059 0.00246
K1 -0.00017 -0.00022 -0.00040
K2 0.00267 -0.00038 -0.00159
K3 0.00033 -0.00106 0.00034
K4 0.00088 0.00012 -0.00041
V1 0.00112 0.00006 -0.00259
V2 0.00076 0.00023 0.00024
V3 -0.00152 -0.00066 0.00170
V4 -0.00071 -0.00170 0.00110
V5 0.00178 -0.00139 -0.00048
V6 -0.00145 -0.00009 0.00243
V7 0.00067 0.00142 -0.00332
V8 0.00970 -0.00863 0.00250
V9 0.00205 -0.00046 -0.00255
V10 0.00113 -0.00043 0.00103
V11 -0.00107 -0.00084 0.00083
V12 0.03207 0.01129 0.00848
Rb1 -0.00078 0.00051 0.00061
Rb2 0.00069 -0.00013 -0.00083
Rb3 0.00180 0.00238 0.00235
Rb4 0.00155 -0.00028 -0.00166
Tl1 0.00414 -0.00245 -0.00098
Tl2 0.00319 0.00005 0.00125
Tl3 -0.00147 0.00064 0.00148
Tl4 0.00220 -0.00228 0.00080

Cl30 moved by -0.01500 -0.00004 0.00000
Cl1 -0.00152 0.00075 0.00002
Cl2 -0.00256 -0.00131 -0.00102
Cl3 -0.00011 0.00055 -0.00116
Cl4 -0.00086 0.00060 0.00086
Cl5 -0.00033 0.00260 -0.00090
Cl6 -0.00071 -0.00141 0.00184
Cl7 0.00175 -0.00093 0.00160
Cl8 -0.00216 0.00025 -0.00217
Cl9 0.00128 0.00003 0.00108
Cl10 -0.00257 0.00000 -0.00241
Cl11 0.00129 0.00141 -0.00201
Cl12 -0.00026 0.00207 0.00270
Cl13 -0.00085 0.00259 0.00099
Cl14 0.00182 0.00052 0.00074
Cl15 -0.00170 0.00133 -0.00001
Cl16 0.00020 -0.00007 0.00109
Cl17 0.00072 0.00041 0.00038
Cl18 -0.00153 -0.00247 0.00143
Cl19 0.00118 0.00078 0.00056
Cl20 -0.00251 0.00043 -0.00055
Cl21 0.00103 -0.00156 0.00263
Cl22 -0.00215 0.00120 -0.00089
Cl23 0.00020 -0.00092 -0.00207
Cl24 -0.00226 -0.00071 0.00157
Cl25 -0.00665 -0.00112 0.00328
Cl26 -0.01060 0.00576 -0.00510
Cl27 -0.00243 -0.00008 -0.00061
Cl28 -0.00101 0.00012 0.00053
Cl29 -0.00435 -0.00189 -0.00112
Cl30 0.07027 0.00700 0.02078
Cl31 0.00060 -0.00148 0.00130
Cl32 -0.00185 0.00191 -0.00173
Cl33 0.00165 -0.00148 -0.00118
Cl34 -0.00159 0.00124 -0.00060
Cl35 -0.00017 -0.00121 -0.00257
Cl36 -0.00156 0.00057 0.00208
K1 0.00024 0.00000 0.00038
K2 -0.00012 -0.00039 0.00042
K3 0.00176 -0.00053 -0.00028
K4 -0.00080 -0.00130 0.00027
V1 0.00105 0.00008 -0.00256
V2 0.00080 0.00008 0.00062
V3 0.00404 -0.00144 0.00211
V4 -0.00048 0.00116 0.00052
V5 0.00179 -0.00128 -0.00003
V6 -0.00126 -0.00002 0.00291
V7 0.00099 -0.00081 -0.00252
V8 -0.01391 0.00844 -0.00538
V9 0.00198 -0.00052 -0.00200
V10 0.00124 -0.00049 0.00122
V11 0.00366 -0.00202 -0.00042
V12 -0.03672 -0.01231 -0.01236
Rb1 -0.00069 0.00048 0.00070
Rb2 0.00051 0.00007 -0.00074
Rb3 -0.00237 -0.00111 -0.00284
Rb4 0.00114 -0.00066 -0.00054
Tl1 0.00450 -0.00157 -0.00135
Tl2 0.00307 0.00008 0.00120
Tl3 -0.00265 0.00099 0.00131
Tl4 0.00257 -0.00241 0.00005

Cl30 moved by 0.00596 0.01376 0.00000
Cl1 -0.00116 0.00157 -0.00017
Cl2 0.00233 0.00208 0.00045
Cl3 -0.00012 0.00057 -0.00120
Cl4 -0.00092 0.00073 0.00122
Cl5 -0.00098 0.00270 -0.00092
Cl6 0.00161 0.00607 0.00129
Cl7 0.00175 -0.00086 0.00155
Cl8 -0.00216 0.00009 -0.00209
Cl9 0.00154 0.00102 0.00111
Cl10 -0.00140 -0.00066 -0.00265
Cl11 0.00132 0.00130 -0.00178
Cl12 -0.00030 0.00239 0.00235
Cl13 -0.00331 0.00331 0.00227
Cl14 -0.00013 0.00314 0.00012
Cl15 -0.00167 0.00139 0.00003
Cl16 0.00038 0.00002 0.00091
Cl17 0.00071 0.00072 -0.00004
Cl18 0.00018 0.00496 0.00077
Cl19 0.00109 0.00066 0.00091
Cl20 -0.00254 0.00049 -0.00055
Cl21 0.00046 0.00128 -0.00425
Cl22 -0.00226 0.00162 -0.00082
Cl23 0.00013 -0.00071 -0.00168
Cl24 -0.00233 -0.00014 0.00210
Cl25 0.00546 -0.00041 -0.00090
Cl26 -0.00258 -0.00324 -0.00016
Cl27 -0.00237 -0.00023 -0.00011
Cl28 -0.00107 -0.00009 0.00061
Cl29 0.00641 -0.00093 0.00002
Cl30 -0.03300 -0.06611 -0.00126
Cl31 0.00059 -0.00140 0.00133
Cl32 -0.00184 0.00201 -0.00162
Cl33 0.00091 0.00077 0.00592
Cl34 -0.00084 0.00108 -0.00061
Cl35 0.00043 -0.00145 -0.00251
Cl36 -0.00207 0.00022 0.00227
K1 -0.00032 -0.00026 -0.00051
K2 0.00159 0.00114 -0.00061
K3 0.00022 -0.00111 0.00048
K4 0.00058 0.00159 -0.00121
V1 0.00111 -0.00012 -0.00225
V2 0.00079 0.00031 0.00018
V3 0.00033 -0.00045 0.00217
V4 -0.00190 -0.00367 0.00071
V5 0.00175 -0.00125 -0.00050
V6 -0.00139 -0.00032 0.00277
V7 0.00135 -0.00237 -0.00281
V8 -0.00491 0.02746 -0.00830
V9 0.00203 -0.00039 -0.00241
V10 0.00114 -0.00032 0.00114
V11 0.00153 0.00007 -0.00010
V12 0.02162 0.01750 0.00558
Rb1 -0.00073 0.00031 0.00074
Rb2 0.00076 -0.00051 -0.00031
Rb3 0.00237 0.00402 0.00328
Rb4 0.00163 0.00016 -0.00107
Tl1 0.00398 -0.00317 -0.00114
Tl2 0.00325 0.00010 0.00063
Tl3 -0.00132 -0.00063 0.00072
Tl4 0.00231 -0.00206 0.00092

Cl30 moved by -0.00596 -0.01376 0.00000
Cl1 -0.00130 0.00011 0.00004
Cl2 -0.00316 -0.00042 -0.00111
Cl3 -0.00010 0.00049 -0.00090
Cl4 -0.00084 0.00052 0.00081
Cl5 0.00426 -0.00516 -0.00034
Cl6 -0.00342 -0.00456 0.00107
Cl7 0.00170 -0.00095 0.00176
Cl8 -0.00212 0.00038 -0.00217
Cl9 0.00090 -0.00039 0.00110
Cl10 -0.00179 0.00003 -0.00202
Cl11 0.00147 0.00114 -0.00217
Cl12 -0.00047 0.00186 0.00298
Cl13 0.00329 -0.00380 -0.00155
Cl14 0.00180 -0.00331 0.00148
Cl15 -0.00170 0.00130 0.00002
Cl16 0.00014 -0.00014 0.00131
Cl17 0.00097 -0.00025 0.00036
Cl18 -0.00351 -0.00473 0.00078
Cl19 0.00115 0.00090 0.00055
Cl20 -0.00252 0.00037 -0.00047
Cl21 -0.00053 -0.00157 0.00614
Cl22 -0.00182 0.00040 -0.00097
Cl23 0.00047 -0.00135 -0.00187
Cl24 -0.00242 -0.00068 0.00150
Cl25 -0.00445 0.00055 0.00288
Cl26 0.00036 0.00338 0.00008
Cl27 -0.00242 0.00000 -0.00057
Cl28 -0.00101 0.00028 0.00053
Cl29 -0.00141 -0.00030 -0.00105
Cl30 0.03088 0.06984 0.00399
Cl31 0.00057 -0.00154 0.00141
Cl32 -0.00185 0.00186 -0.00170
Cl33 -0.00002 -0.00190 -0.00348
Cl34 -0.00124 0.00129 -0.00094
Cl35 0.00011 -0.00095 -0.00249
Cl36 -0.00178 0.00094 0.00228
K1 0.00038 0.00004 0.00049
K2 0.00090 -0.00187 -0.00047
K3 0.00185 -0.00047 -0.00042
K4 -0.00051 -0.00289 0.00122
V1 0.00106 0.00027 -0.00290
V2 0.00077 0.00000 0.00068
V3 0.00221 -0.00168 0.00164
V4 0.00072 0.00310 0.00091
V5 0.00182 -0.00142 -0.00002
V6 -0.00132 0.00020 0.00258
V7 0.00032 0.00295 -0.00303
V8 0.00007 -0.02578 0.00474
V9 0.00200 -0.00058 -0.00214
V10 0.00124 -0.00059 0.00109
V11 0.00109 -0.00289 0.00053
V12 -0.02598 -0.01815 -0.00924
Rb1 -0.00075 0.00068 0.00057
Rb2 0.00045 0.00045 -0.00126
Rb3 -0.00288 -0.00272 -0.00367
Rb4 0.00106 -0.00109 -0.00114
Tl1 0.00465 -0.00084 -0.00121
Tl2 0.00302 0.00003 0.00182
Tl3 -0.00281 0.00226 0.00206
Tl4 0.00248 -0.00263 -0.00007

Cl30 moved by 0.00156 0.00347 0.01451
Cl1 -0.00107 0.00090 -0.00046
Cl2 0.00127 0.00174 -0.00151
Cl3 -0.00005 0.00040 -0.00064
Cl4 -0.00083 0.00069 0.00149
Cl5 0.00125 -0.00079 -0.00163
Cl6 -0.00097 0.00231 0.00018
Cl7 0.00165 -0.00090 0.00201
Cl8 -0.00225 0.00032 -0.00173
Cl9 0.00127 0.00049 0.00091
Cl10 -0.00086 -0.00076 -0.00238
Cl11 0.00140 0.00139 -0.00157
Cl12 -0.00052 0.00198 0.00298
Cl13 -0.00242 0.00401 0.00013
Cl14 0.00078 -0.00040 -0.00070
Cl15 -0.00164 0.00133 0.00029
Cl16 0.00023 -0.00015 0.00145
Cl17 0.00067 0.00035 -0.00047
Cl18 -0.00188 0.00156 -0.00018
Cl19 0.00110 0.00093 0.00128
Cl20 -0.00262 0.00041 -0.00017
Cl21 -0.00020 -0.00421 0.00445
Cl22 -0.00199 0.00095 -0.00099
Cl23 0.00039 -0.00107 -0.00135
Cl24 -0.00238 -0.00004 0.00232
Cl25 -0.00190 -0.00117 -0.00024
Cl26 0.00460 -0.00343 0.00098
Cl27 -0.00226 -0.00008 0.00023
Cl28 -0.00105 0.00011 0.00105
Cl29 0.00388 -0.00043 -0.00128
Cl30 -0.02906 -0.00925 -0.04397
Cl31 0.00048 -0.00155 0.00178
Cl32 -0.00191 0.00199 -0.00129
Cl33 0.00326 0.00272 0.00664
Cl34 -0.00053 0.00127 -0.00091
Cl35 0.00030 -0.00132 -0.00202
Cl36 -0.00231 0.00071 0.00380
K1 -0.00035 -0.00031 -0.00062
K2 0.00008 0.00049 0.00282
K3 0.00107 -0.00065 0.00037
K4 0.00029 -0.00150 0.00244
V1 0.00108 0.00025 -0.00315
V2 0.00073 0.00010 -0.00036
V3 0.00073 -0.00022 0.00345
V4 -0.00074 -0.00119 0.00152
V5 0.00162 -0.00144 -0.00107
V6 -0.00140 -0.00002 0.00206
V7 0.00082 -0.00062 -0.00182
V8 0.00077 -0.00173 0.00948
V9 0.00167 -0.00035 -0.00345
V10 0.00123 -0.00042 0.00043
V11 0.00140 -0.00129 0.00188
V12 0.01430 0.00815 0.01315
Rb1 -0.00078 0.00055 0.00041
Rb2 0.00051 0.00019 -0.00115
Rb3 0.00342 0.00420 0.00587
Rb4 0.00105 -0.00015 -0.00197
Tl1 0.00426 -0.00237 -0.00082
Tl2 0.00336 -0.00025 0.00057
Tl3 -0.00150 -0.00017 0.00154
Tl4 0.00256 -0.00227 -0.00001

Cl30 moved by -0.00156 -0.00347 -0.01451
Cl1 -0.00139 0.00078 0.00031
Cl2 -0.00206 -0.00007 0.00089
Cl3 -0.00017 0.00065 -0.00145
Cl4 -0.00093 0.00055 0.00055
Cl5 0.00197 -0.00163 0.00036
Cl6 -0.00076 -0.00069 0.00220
Cl7 0.00180 -0.00092 0.00130
Cl8 -0.00202 0.00015 -0.00252
Cl9 0.00116 0.00015 0.00131
Cl10 -0.00232 0.00012 -0.00229
Cl11 0.00138 0.00105 -0.00238
Cl12 -0.00025 0.00227 0.00234
Cl13 0.00239 -0.00446 0.00055
Cl14 0.00092 0.00017 0.00232
Cl15 -0.00172 0.00136 -0.00024
Cl16 0.00028 0.00003 0.00077
Cl17 0.00101 0.00013 0.00078
Cl18 -0.00149 -0.00143 0.00172
Cl19 0.00114 0.00064 0.00018
Cl20 -0.00243 0.00044 -0.00084
Cl21 0.00015 0.00403 -0.00259
Cl22 -0.00209 0.00107 -0.00080
Cl23 0.00020 -0.00099 -0.00219
Cl24 -0.00237 -0.00077 0.00128
Cl25 0.00297 0.00131 0.00219
Cl26 -0.00698 0.00365 -0.00110
Cl27 -0.00253 -0.00015 -0.00090
Cl28 -0.00103 0.00008 0.00009
Cl29 0.00106 -0.00080 0.00025
Cl30 0.02517 0.01425 0.04559
Cl31 0.00067 -0.00139 0.00096
Cl32 -0.00179 0.00187 -0.00202
Cl33 -0.00249 -0.00397 -0.00433
Cl34 -0.00153 0.00110 -0.00064
Cl35 0.00024 -0.00108 -0.00297
Cl36 -0.00155 0.00046 0.00078
K1 0.00042 0.00010 0.00060
K2 0.00258 -0.00128 -0.00408
K3 0.00101 -0.00093 -0.00032
K4 -0.00023 0.00021 -0.00248
V1 0.00109 -0.00010 -0.00201
V2 0.00083 0.00021 0.00121
V3 0.00178 -0.00189 0.00037
V4 -0.00045 0.00063 0.00010
V5 0.00195 -0.00123 0.00055
V6 -0.00131 -0.00009 0.00328
V7 0.00083 0.00121 -0.00401
V8 -0.00501 0.00144 -0.01225
V9 0.00235 -0.00063 -0.00112
V10 0.00114 -0.00050 0.00180
V11 0.00122 -0.00153 -0.00143
V12 -0.01757 -0.00831 -0.01623
Rb1 -0.00070 0.00045 0.00091
Rb2 0.00069 -0.00025 -0.00043
Rb3 -0.00377 -0.00275 -0.00611
Rb4 0.00165 -0.00079 -0.00024
Tl1 0.00438 -0.00166 -0.00151
Tl2 0.00291 0.00036 0.00188
Tl3 -0.00262 0.00180 0.00123
Tl4 0.00223 -0.00242 0.00086

Cl31 moved by 0.01500 0.00004 0.00000
Cl1 -0.00120 0.00088 -0.00011
Cl2 -0.00041 0.00083 -0.00033
Cl3 0.00923 -0.00497 -0.00593
Cl4 0.00654 0.00196 0.00350
Cl5 0.00171 -0.00114 -0.00060
Cl6 -0.00095 0.00080 0.00120
Cl7 0.00155 0.00170 0.00232
Cl8 -0.00044 -0.00289 -0.00236
Cl9 0.00085 0.00031 0.00105
Cl10 -0.00045 0.00002 -0.00199
Cl11 0.00226 0.00093 -0.00192
Cl12 -0.00136 0.00311 0.00361
Cl13 -0.00005 -0.00023 0.00020
Cl14 0.00091 -0.00012 0.00054
Cl15 -0.00268 0.00070 -0.00014
Cl16 0.00121 -0.00321 0.00190
Cl17 0.00081 0.00013 0.00022
Cl18 -0.00169 0.00010 0.00073
Cl19 0.00097 0.00299 0.00126
Cl20 0.00378 0.00148 -0.00095
Cl21 -0.00020 0.00014 0.00079
Cl22 -0.00199 0.00090 -0.00124
Cl23 0.00089 -0.00114 -0.00149
Cl24 -0.00242 -0.00015 0.00165
Cl25 0.00031 0.00011 0.00150
Cl26 -0.00120 0.00010 -0.00002
Cl27 -0.00011 0.00206 -0.00115
Cl28 -0.00080 0.00022 0.00068
Cl29 0.00252 -0.00062 -0.00049
Cl30 -0.00219 0.00236 0.00070
Cl31 -0.07137 -0.00628 0.02105
Cl32 -0.00172 0.00172 -0.00151
Cl33 0.00032 -0.00053 0.00141
Cl34 -0.00063 -0.00001 -0.00015
Cl35 0.00036 -0.00139 -0.00240
Cl36 -0.00337 0.00153 -0.00040
K1 0.00086 0.00052 0.00019
K2 0.00119 -0.00036 -0.00059
K3 0.00109 -0.00079 -0.00012
K4 0.00012 -0.00043 0.00053
V1 0.01279 -0.00816 -0.00644
V2 -0.00183 0.00038 0.00060
V3 0.00119 -0.00113 0.00180
V4 -0.00053 -0.00027 0.00090
V5 0.00168 -0.00275 -0.00043
V6 -0.00366 0.00064 0.00189
V7 0.00069 0.00028 -0.00266
V8 -0.00218 -0.00019 -0.00122
V9 0.03722 0.01200 -0.01319
V10 0.00102 0.00059 0.00150
V11 0.00146 -0.00131 0.00001
V12 -0.00106 0.00008 -0.00166
Rb1 -0.00145 0.00024 0.00054
Rb2 0.00251 0.00160 -0.00318
Rb3 -0.00064 0.00053 0.00012
Rb4 0.00120 -0.00083 -0.00128
Tl1 0.00432 -0.00198 -0.00102
Tl2 0.00390 -0.00002 0.00144
Tl3 -0.00222 0.00089 0.00085
Tl4 0.00334 -0.00191 0.00032

Cl31 moved by -0.01500 -0.00004 0.00000
Cl1 -0.00126 0.00080 -0.00004
Cl2 -0.00038 0.00084 -0.00032
Cl3 -0.00924 0.00590 0.00367
Cl4 -0.00813 -0.00066 -0.00140
Cl5 0.00152 -0.00128 -0.00067
Cl6 -0.00080 0.00080 0.00118
Cl7 0.00191 -0.00353 0.00098
Cl8 -0.00385 0.00342 -0.00190
Cl9 0.00159 0.00032 0.00116
Cl10 -0.00275 -0.00066 -0.00268
Cl11 0.00052 0.00151 -0.00203
Cl12 0.00062 0.00114 0.00175
Cl13 0.00005 -0.00028 0.00048
Cl14 0.00079 -0.00008 0.00107
Cl15 -0.00069 0.00200 0.00019
Cl16 -0.00072 0.00308 0.00032
Cl17 0.00087 0.00035 0.00010
Cl18 -0.00166 0.00004 0.00083
Cl19 0.00125 -0.00144 0.00020
Cl20 -0.00908 -0.00069 -0.00005
Cl21 0.00014 -0.00041 0.00113
Cl22 -0.00210 0.00112 -0.00055
Cl23 -0.00030 -0.00091 -0.00206
Cl24 -0.00232 -0.00066 0.00195
Cl25 0.00074 0.00001 0.00046
Cl26 -0.00115 0.00010 -0.00011
Cl27 -0.00466 -0.00226 0.00046
Cl28 -0.00129 -0.00002 0.00045
Cl29 0.00243 -0.00060 -0.00053
Cl30 -0.00212 0.00231 0.00090
Cl31 0.07044 0.00221 -0.01727
Cl32 -0.00197 0.00215 -0.00180
Cl33 0.00056 -0.00061 0.00104
Cl34 -0.00145 0.00241 -0.00140
Cl35 0.00018 -0.00100 -0.00261
Cl36 -0.00050 -0.00038 0.00499
K1 -0.00081 -0.00074 -0.00022
K2 0.00129 -0.00037 -0.00049
K3 0.00100 -0.00080 0.00018
K4 -0.00006 -0.00076 -0.00065
V1 -0.01069 0.00827 0.00123
V2 0.00339 -0.00008 0.00026
V3 0.00133 -0.00098 0.00202
V4 -0.00067 -0.00029 0.00072
V5 0.00189 0.00007 -0.00008
V6 0.00099 -0.00073 0.00344
V7 0.00097 0.00030 -0.00318
V8 -0.00211 -0.00002 -0.00162
V9 -0.03105 -0.01171 0.00765
V10 0.00135 -0.00153 0.00074
V11 0.00117 -0.00152 0.00042
V12 -0.00147 0.00015 -0.00125
Rb1 -0.00003 0.00076 0.00078
Rb2 -0.00136 -0.00172 0.00171
Rb3 0.00003 0.00068 -0.00072
Rb4 0.00149 -0.00011 -0.00091
Tl1 0.00432 -0.00205 -0.00131
Tl2 0.00236 0.00014 0.00101
Tl3 -0.00190 0.00075 0.00193
Tl4 0.00140 -0.00276 0.00047

Cl31 moved by 0.00596 0.01376 0.00000
Cl1 -0.00114 0.00081 0.00005
Cl2 -0.00042 0.00078 -0.00016
Cl3 -0.00153 -0.00279 -0.00091
Cl4 0.00432 0.00023 0.00303
Cl5 0.00165 -0.00127 -0.00059
Cl6 -0.00090 0.00069 0.00136
Cl7 0.00350 0.00412 0.00174
Cl8 -0.00447 0.00375 -0.00200
Cl9 0.00104 -0.00005 0.00117
Cl10 -0.00167 -0.00055 -0.00251
Cl11 0.00157 0.00091 -0.00166
Cl12 0.00009 0.00305 0.00745
Cl13 -0.00001 -0.00012 0.00013
Cl14 0.00090 -0.00016 0.00056
Cl15 -0.00263 0.00454 0.00079
Cl16 -0.00314 0.00372 -0.00083
Cl17 0.00076 0.00022 0.00026
Cl18 -0.00161 0.00014 0.00080
Cl19 0.00367 0.00599 0.00044
Cl20 0.00111 0.00006 -0.00089
Cl21 -0.00003 0.00015 0.00055
Cl22 -0.00221 0.00121 -0.00096
Cl23 0.00055 -0.00130 -0.00193
Cl24 -0.00206 0.00022 0.00175
Cl25 0.00047 -0.00002 0.00099
Cl26 -0.00116 0.00018 -0.00011
Cl27 0.00044 0.00121 -0.00112
Cl28 -0.00095 0.00084 0.00065
Cl29 0.00249 -0.00057 -0.00057
Cl30 -0.00216 0.00241 0.00067
Cl31 -0.03242 -0.06804 0.00592
Cl32 -0.00200 0.00239 -0.00145
Cl33 0.00060 -0.00048 0.00162
Cl34 -0.00110 0.00117 -0.00073
Cl35 -0.00010 -0.00057 -0.00260
Cl36 -0.00194 0.00182 -0.00241
K1 0.00064 0.00167 0.00062
K2 0.00122 -0.00054 -0.00058
K3 0.00117 -0.00081 0.00043
K4 0.00029 0.00000 -0.00011
V1 -0.00133 0.02594 0.00330
V2 -0.00021 0.00062 0.00017
V3 0.00123 -0.00095 0.00187
V4 -0.00053 -0.00017 0.00070
V5 0.00046 -0.00476 -0.00018
V6 -0.00105 0.00153 0.00288
V7 0.00074 0.00022 -0.00288
V8 -0.00230 -0.00022 -0.00103
V9 0.02712 0.01809 -0.01028
V10 0.00167 -0.00309 0.00102
V11 0.00140 -0.00144 0.00031
V12 -0.00119 0.00011 -0.00166
Rb1 -0.00145 0.00038 0.00017
Rb2 0.00291 0.00309 -0.00380
Rb3 -0.00065 0.00034 0.00019
Rb4 0.00108 -0.00138 -0.00110
Tl1 0.00459 -0.00270 -0.00180
Tl2 0.00398 -0.00116 0.00191
Tl3 -0.00215 0.00116 0.00087
Tl4 0.00288 -0.00064 0.00051

Cl31 moved by -0.00596 -0.01376 0.00000
Cl1 -0.00132 0.00087 -0.00019
Cl2 -0.00037 0.00088 -0.00048
Cl3 0.00118 0.00390 -0.00114
Cl4 -0.00604 0.00100 -0.00097
Cl5 0.00158 -0.00116 -0.00067
Cl6 -0.00084 0.00092 0.00101
Cl7 -0.00007 -0.00604 0.00157
Cl8 0.00015 -0.00325 -0.00226
Cl9 0.00139 0.00069 0.00104
Cl10 -0.00150 -0.00008 -0.00214
Cl11 0.00122 0.00153 -0.00229
Cl12 -0.00085 0.00121 -0.00215
Cl13 0.00002 -0.00038 0.00056
Cl14 0.00080 -0.00004 0.00105
Cl15 -0.00071 -0.00188 -0.00076
Cl16 0.00369 -0.00385 0.00307
Cl17 0.00092 0.00026 0.00006
Cl18 -0.00175 -0.00001 0.00075
Cl19 -0.00136 -0.00432 0.00100
Cl20 -0.00621 0.00080 -0.00014
Cl21 -0.00003 -0.00042 0.00138
Cl22 -0.00188 0.00082 -0.00083
Cl23 0.00005 -0.00076 -0.00162
Cl24 -0.00269 -0.00104 0.00184
Cl25 0.00057 0.00015 0.00099
Cl26 -0.00119 0.00002 -0.00002
Cl27 -0.00519 -0.00144 0.00043
Cl28 -0.00113 -0.00065 0.00049
Cl29 0.00246 -0.00066 -0.00046
Cl30 -0.00216 0.00226 0.00094
Cl31 0.03131 0.06600 -0.00203
Cl32 -0.00170 0.00148 -0.00186
Cl33 0.00028 -0.00066 0.00084
Cl34 -0.00098 0.00119 -0.00081
Cl35 0.00065 -0.00183 -0.00240
Cl36 -0.00192 -0.00067 0.00694
K1 -0.00058 -0.00180 -0.00053
K2 0.00126 -0.00019 -0.00050
K3 0.00092 -0.00078 -0.00038
K4 -0.00023 -0.00119 -0.00002
V1 0.00405 -0.02764 -0.00916
V2 0.00176 -0.00029 0.00067
V3 0.00130 -0.00116 0.00194
V4 -0.00066 -0.00039 0.00092
V5 0.00310 0.00210 -0.00032
V6 -0.00166 -0.00165 0.00247
V7 0.00093 0.00037 -0.00296
V8 -0.00199 0.00001 -0.00182
V9 -0.02124 -0.01817 0.00496
V10 0.00070 0.00217 0.00121
V11 0.00123 -0.00139 0.00012
V12 -0.00133 0.00012 -0.00125
Rb1 -0.00002 0.00061 0.00115
Rb2 -0.00181 -0.00323 0.00241
Rb3 0.00002 0.00087 -0.00078
Rb4 0.00162 0.00045 -0.00110
Tl1 0.00405 -0.00132 -0.00052
Tl2 0.00229 0.00129 0.00055
Tl3 -0.00197 0.00047 0.00191
Tl4 0.00189 -0.00406 0.00034

Cl31 moved by 0.00156 0.00347 0.01451
Cl1 -0.00125 0.00098 0.00040
Cl2 -0.00048 0.00101 0.00028
Cl3 -0.00619 0.00213 -0.00016
Cl4 0.00445 0.00177 0.00091
Cl5 0.00178 -0.00110 -0.00017
Cl6 -0.00076 0.00087 0.00181
Cl7 0.00274 -0.00003 0.00073
Cl8 -0.00316 0.00189 -0.00302
Cl9 0.00149 0.00014 0.00280
Cl10 -0.00087 0.00008 -0.00131
Cl11 0.00077 0.00150 -0.00179
Cl12 -0.00022 0.00600 0.00790
Cl13 -0.00007 -0.00035 0.00064
Cl14 0.00071 -0.00015 0.00134
Cl15 -0.00209 0.00316 -0.00114
Cl16 0.00117 -0.00285 -0.00002
Cl17 0.00081 0.00005 0.00067
Cl18 -0.00153 -0.00005 0.00129
Cl19 0.00252 0.00209 -0.00040
Cl20 -0.00226 0.00006 -0.00150
Cl21 0.00001 -0.00038 0.00140
Cl22 -0.00224 0.00117 -0.00058
Cl23 -0.00006 -0.00115 -0.00193
Cl24 -0.00232 -0.00026 0.00151
Cl25 0.00039 0.00012 0.00179
Cl26 -0.00127 0.00011 0.00026
Cl27 -0.00246 -0.00038 -0.00208
Cl28 -0.00119 0.00041 0.00023
Cl29 0.00257 -0.00064 -0.00015
Cl30 -0.00209 0.00228 0.00118
Cl31 0.01083 -0.02186 -0.04069
Cl32 -0.00168 0.00200 -0.00220
Cl33 0.00062 -0.00037 0.00185
Cl34 -0.00090 0.00015 0.00014
Cl35 0.00005 -0.00088 -0.00254
Cl36 -0.00429 -0.00201 0.00531
K1 0.00012 0.00103 0.00201
K2 0.00126 -0.00051 -0.00092
K3 0.00092 -0.00058 -0.00033
K4 0.00030 -0.00064 -0.00078
V1 -0.00322 0.01535 0.01147
V2 0.00082 -0.00050 0.00187
V3 0.00134 -0.00131 0.00087
V4 -0.00026 -0.00045 -0.00052
V5 0.00123 -0.00204 0.00059
V6 -0.00140 0.00071 0.00439
V7 0.00096 0.00026 -0.00362
V8 -0.00205 0.00005 -0.00207
V9 -0.00240 -0.00004 0.00891
V10 0.00140 -0.00083 0.00214
V11 0.00147 -0.00129 -0.00060
V12 -0.00114 -0.00011 -0.00241
Rb1 -0.00101 0.00017 0.00088
Rb2 -0.00138 -0.00157 0.00302
Rb3 -0.00032 0.00074 -0.00059
Rb4 0.00128 -0.00061 -0.00095
Tl1 0.00453 -0.00254 -0.00196
Tl2 0.00322 0.00036 0.00201
Tl3 -0.00227 0.00086 0.00051
Tl4 0.00306 -0.00201 0.00334

Cl31 moved by -0.00156 -0.00347 -0.01451
Cl1 -0.00121 0.00070 -0.00055
Cl2 -0.00031 0.00066 -0.00093
Cl3 0.00600 -0.00109 -0.00192
Cl4 -0.00614 -0.00051 0.00111
Cl5 0.00145 -0.00132 -0.00109
Cl6 -0.00098 0.00074 0.00057
Cl7 0.00072 -0.00177 0.00258
Cl8 -0.00111 -0.00143 -0.00125
Cl9 0.00096 0.00049 -0.00055
Cl10 -0.00232 -0.00072 -0.00336
Cl11 0.00200 0.00095 -0.00216
Cl12 -0.00054 -0.00190 -0.00273
Cl13 0.00008 -0.00016 0.00005
Cl14 0.00099 -0.00006 0.00027
Cl15 -0.00127 -0.00047 0.00121
Cl16 -0.00068 0.00276 0.00222
Cl17 0.00087 0.00043 -0.00035
Cl18 -0.00183 0.00019 0.00027
Cl19 -0.00027 -0.00053 0.00184
Cl20 -0.00278 0.00079 0.00048
Cl21 -0.00008 0.00010 0.00052
Cl22 -0.00185 0.00086 -0.00120
Cl23 0.00065 -0.00091 -0.00163
Cl24 -0.00243 -0.00055 0.00210
Cl25 0.00066 0.00000 0.00019
Cl26 -0.00108 0.00009 -0.00040
Cl27 -0.00236 0.00014 0.00142
Cl28 -0.00090 -0.00022 0.00089
Cl29 0.00237 -0.00059 -0.00086
Cl30 -0.00222 0.00238 0.00042
Cl31 -0.00968 0.01960 0.04356
Cl32 -0.00201 0.00187 -0.00112
Cl33 0.00026 -0.00078 0.00061
Cl34 -0.00118 0.00223 -0.00169
Cl35 0.00048 -0.00151 -0.00247
Cl36 0.00050 0.00324 -0.00082
K1 -0.00007 -0.00106 -0.00182
K2 0.00123 -0.00022 -0.00016
K3 0.00116 -0.00101 0.00038
K4 -0.00025 -0.00055 0.00065
V1 0.00560 -0.01598 -0.01681
V2 0.00076 0.00081 -0.00099
V3 0.00119 -0.00080 0.00294
V4 -0.00093 -0.00011 0.00212
V5 0.00233 -0.00063 -0.00110
V6 -0.00129 -0.00082 0.00098
V7 0.00071 0.00033 -0.00223
V8 -0.00224 -0.00025 -0.00077
V9 0.00632 -0.00095 -0.01338
V10 0.00097 -0.00010 0.00010
V11 0.00116 -0.00155 0.00103
V12 -0.00139 0.00034 -0.00050
Rb1 -0.00047 0.00083 0.00042
Rb2 0.00248 0.00142 -0.00448
Rb3 -0.00030 0.00047 -0.00002
Rb4 0.00141 -0.00033 -0.00125
Tl1 0.00410 -0.00148 -0.00038
Tl2 0.00304 -0.00023 0.00043
Tl3 -0.00186 0.00078 0.00227
Tl4 0.00158 -0.00262 -0.00265

Cl32 moved by 0.01500 0.00004 0.00000
Cl1 -0.00116 0.00083 -0.00035
Cl2 -0.00041 0.00088 -0.00050
Cl3 0.00082 -0.00243 -0.00027
Cl4 -0.00189 -0.00006 0.00092
Cl5 0.00160 -0.00117 -0.00071
Cl6 -0.00090 0.00076 0.00117
Cl7 0.00854 0.00032 0.00098
Cl8 -0.00244 0.00228 -0.00130
Cl9 0.00130 0.00018 0.00082
Cl10 -0.00169 -0.00005 -0.00255
Cl11 0.00143 0.00151 -0.00203
Cl12 0.00014 0.00204 0.00286
Cl13 0.00004 -0.00028 0.00015
Cl14 0.00090 -0.00010 0.00074
Cl15 0.00511 0.00256 0.00240
Cl16 0.00994 -0.00567 -0.00364
Cl17 0.00077 0.00024 0.00010
Cl18 -0.00163 0.00010 0.00073
Cl19 0.00267 -0.00219 0.00030
Cl20 -0.00269 0.00315 0.00016
Cl21 0.00050 -0.00010 0.00085
Cl22 -0.00235 0.00103 -0.00101
Cl23 -0.00082 0.00015 -0.00048
Cl24 -0.00181 -0.00069 0.00187
Cl25 0.00053 0.00005 0.00095
Cl26 -0.00125 0.00007 -0.00002
Cl27 -0.00215 -0.00001 -0.00022
Cl28 0.00112 0.00222 -0.00009
Cl29 0.00243 -0.00059 -0.00069
Cl30 -0.00215 0.00234 0.00074
Cl31 0.00070 -0.00168 0.00158
Cl32 -0.07235 -0.00029 0.01489
Cl33 0.00057 -0.00081 0.00129
Cl34 -0.00151 0.00114 -0.00102
Cl35 -0.00079 -0.00035 -0.00506
Cl36 -0.00163 0.00020 0.00234
K1 0.00042 -0.00013 -0.00005
K2 0.00099 -0.00051 -0.00013
K3 0.00120 -0.00057 0.00060
K4 0.00007 -0.00058 -0.00011
V1 -0.00129 0.00062 -0.00336
V2 0.00073 -0.00124 0.00010
V3 0.00121 -0.00114 0.00220
V4 -0.00074 -0.00031 0.00110
V5 -0.00081 -0.00095 -0.00005
V6 0.01078 -0.00915 -0.00146
V7 0.00088 0.00029 -0.00274
V8 -0.00226 -0.00006 -0.00126
V9 0.00182 0.00055 -0.00198
V10 0.03404 0.01052 -0.00874
V11 0.00139 -0.00137 0.00033
V12 -0.00119 0.00018 -0.00140
Rb1 0.00113 0.00204 -0.00159
Rb2 -0.00019 -0.00030 -0.00109
Rb3 -0.00035 0.00060 -0.00027
Rb4 0.00411 -0.00116 0.00193
Tl1 0.00423 -0.00199 -0.00159
Tl2 0.00407 0.00099 0.00205
Tl3 -0.00196 0.00067 0.00147
Tl4 0.00224 -0.00260 0.00020

Cl32 moved by -0.01500 -0.00004 0.00000
Cl1 -0.00130 0.00085 0.00020
Cl2 -0.00038 0.00079 -0.00015
Cl3 -0.00101 0.00350 -0.00183
Cl4 0.00014 0.00129 0.00111
Cl5 0.00163 -0.00126 -0.00055
Cl6 -0.00084 0.00085 0.00121
Cl7 -0.00485 -0.00208 0.00230
Cl8 -0.00181 -0.00180 -0.00296
Cl9 0.00115 0.00046 0.00140
Cl10 -0.00150 -0.00059 -0.00211
Cl11 0.00135 0.00093 -0.00192
Cl12 -0.00089 0.00221 0.00246
Cl13 -0.00004 -0.00023 0.00054
Cl14 0.00080 -0.00011 0.00087
Cl15 -0.00864 0.00007 -0.00242
Cl16 -0.00966 0.00569 0.00602
Cl17 0.00091 0.00024 0.00022
Cl18 -0.00173 0.00004 0.00083
Cl19 -0.00041 0.00369 0.00116
Cl20 -0.00237 -0.00229 -0.00117
Cl21 -0.00056 -0.00018 0.00108
Cl22 -0.00174 0.00100 -0.00077
Cl23 0.00139 -0.00222 -0.00311
Cl24 -0.00294 -0.00013 0.00173
Cl25 0.00052 0.00007 0.00102
Cl26 -0.00110 0.00013 -0.00011
Cl27 -0.00264 -0.00023 -0.00045
Cl28 -0.00323 -0.00207 0.00123
Cl29 0.00252 -0.00063 -0.00033
Cl30 -0.00217 0.00233 0.00086
Cl31 0.00045 -0.00125 0.00116
Cl32 0.07067 0.00528 -0.01933
Cl33 0.00030 -0.00034 0.00117
Cl34 -0.00056 0.00124 -0.00052
Cl35 0.00136 -0.00202 0.00002
Cl36 -0.00222 0.00097 0.00222
K1 -0.00035 -0.00008 0.00003
K2 0.00149 -0.00022 -0.00095
K3 0.00088 -0.00102 -0.00054
K4 -0.00001 -0.00061 -0.00001
V1 0.00343 -0.00051 -0.00178
V2 0.00083 0.00157 0.00075
V3 0.00132 -0.00098 0.00162
V4 -0.00045 -0.00025 0.00052
V5 0.00437 -0.00170 -0.00045
V6 -0.01341 0.00906 0.00686
V7 0.00079 0.00030 -0.00310
V8 -0.00203 -0.00014 -0.00159
V9 0.00221 -0.00151 -0.00257
V10 -0.03376 -0.01269 0.01193
V11 0.00124 -0.00146 0.00010
V12 -0.00133 0.00005 -0.00151
Rb1 -0.00257 -0.00099 0.00281
Rb2 0.00139 0.00023 -0.00049
Rb3 -0.00028 0.00061 -0.00033
Rb4 -0.00132 0.00017 -0.00398
Tl1 0.00441 -0.00203 -0.00074
Tl2 0.00222 -0.00084 0.00043
Tl3 -0.00217 0.00097 0.00132
Tl4 0.00254 -0.00209 0.00065

Cl32 moved by 0.00596 0.01376 0.00000
Cl1 -0.00120 0.00078 -0.00026
Cl2 -0.00042 0.00100 -0.00047
Cl3 -0.00349 0.00424 -0.00313
Cl4 -0.00191 0.00395 0.00175
Cl5 0.00173 -0.00112 -0.00053
Cl6 -0.00096 0.00081 0.00135
Cl7 0.00556 -0.00126 0.00108
Cl8 -0.00005 0.00476 -0.00191
Cl9 0.00112 0.00039 0.00129
Cl10 -0.00149 0.00004 -0.00268
Cl11 0.00168 0.00191 -0.00197
Cl12 -0.00028 0.00206 0.00239
Cl13 -0.00016 -0.00031 0.00115
Cl14 0.00092 -0.00016 0.00103
Cl15 0.00299 0.00097 0.00194
Cl16 -0.00104 -0.00345 0.00120
Cl17 0.00084 0.00006 0.00041
Cl18 -0.00167 -0.00003 0.00089
Cl19 -0.00083 0.00392 0.00117
Cl20 -0.00049 0.00576 -0.00061
Cl21 0.00006 -0.00037 0.00104
Cl22 -0.00213 0.00045 -0.00095
Cl23 0.00050 0.00050 0.00360
Cl24 -0.00254 -0.00090 0.00187
Cl25 0.00054 0.00019 0.00098
Cl26 -0.00124 0.00002 0.00004
Cl27 -0.00235 0.00061 -0.00036
Cl28 0.00165 0.00137 -0.00015
Cl29 0.00249 -0.00051 -0.00061
Cl30 -0.00214 0.00240 0.00082
Cl31 0.00043 -0.00101 0.00140
Cl32 -0.03147 -0.06671 -0.00010
Cl33 0.00027 -0.00028 0.00118
Cl34 -0.00013 0.00156 -0.00007
Cl35 0.00089 -0.00022 -0.00708
Cl36 -0.00283 0.00220 0.00200
K1 0.00053 -0.00103 0.00034
K2 0.00085 -0.00067 -0.00011
K3 0.00132 -0.00009 -0.00011
K4 0.00016 -0.00069 0.00032
V1 0.00141 0.00147 -0.00221
V2 -0.00043 -0.00323 0.00049
V3 0.00111 -0.00123 0.00223
V4 -0.00065 -0.00037 0.00070
V5 0.00089 -0.00072 -0.00034
V6 -0.00477 0.02923 0.00978
V7 0.00085 0.00059 -0.00314
V8 -0.00203 -0.00003 -0.00176
V9 0.00265 -0.00313 -0.00193
V10 0.02446 0.01705 -0.00644
V11 0.00132 -0.00148 -0.00023
V12 -0.00117 0.00006 -0.00144
Rb1 0.00137 0.00331 -0.00210
Rb2 -0.00019 -0.00023 -0.00134
Rb3 -0.00027 0.00044 -0.00035
Rb4 0.00156 0.00080 -0.00119
Tl1 0.00422 -0.00159 -0.00165
Tl2 0.00378 0.00170 0.00159
Tl3 -0.00176 -0.00004 0.00057
Tl4 0.00190 -0.00373 0.00068

Cl32 moved by -0.00596 -0.01376 0.00000
Cl1 -0.00126 0.00089 0.00012
Cl2 -0.00037 0.00066 -0.00018
Cl3 0.00324 -0.00318 0.00100
Cl4 0.00012 -0.00268 0.00030
Cl5 0.00150 -0.00130 -0.00073
Cl6 -0.00079 0.00080 0.00102
Cl7 -0.00206 -0.00057 0.00223
Cl8 -0.00428 -0.00438 -0.00234
Cl9 0.00131 0.00025 0.00093
Cl10 -0.00170 -0.00068 -0.00199
Cl11 0.00110 0.00053 -0.00198
Cl12 -0.00048 0.00219 0.00293
Cl13 0.00017 -0.00020 -0.00047
Cl14 0.00078 -0.00004 0.00058
Cl15 -0.00639 0.00173 -0.00192
Cl16 0.00168 0.00327 0.00095
Cl17 0.00084 0.00042 -0.00009
Cl18 -0.00169 0.00016 0.00067
Cl19 0.00312 -0.00238 0.00029
Cl20 -0.00454 -0.00480 -0.00041
Cl21 -0.00013 0.00009 0.00088
Cl22 -0.00196 0.00157 -0.00084
Cl23 0.00009 -0.00258 -0.00713
Cl24 -0.00221 0.00009 0.00174
Cl25 0.00050 -0.00006 0.00099
Cl26 -0.00110 0.00018 -0.00018
Cl27 -0.00245 -0.00083 -0.00032
Cl28 -0.00378 -0.00118 0.00130
Cl29 0.00245 -0.00071 -0.00042
Cl30 -0.00218 0.00227 0.00079
Cl31 0.00073 -0.00193 0.00134
Cl32 0.03008 0.06956 -0.00438
Cl33 0.00060 -0.00086 0.00128
Cl34 -0.00196 0.00081 -0.00148
Cl35 -0.00034 -0.00217 0.00210
Cl36 -0.00102 -0.00104 0.00256
K1 -0.00046 0.00081 -0.00036
K2 0.00163 -0.00006 -0.00096
K3 0.00076 -0.00150 0.00017
K4 -0.00011 -0.00050 -0.00044
V1 0.00075 -0.00131 -0.00295
V2 0.00200 0.00354 0.00036
V3 0.00142 -0.00088 0.00159
V4 -0.00054 -0.00019 0.00092
V5 0.00269 -0.00196 -0.00017
V6 0.00146 -0.02738 -0.00371
V7 0.00082 -0.00001 -0.00270
V8 -0.00227 -0.00018 -0.00108
V9 0.00138 0.00216 -0.00261
V10 -0.02395 -0.01888 0.00943
V11 0.00131 -0.00135 0.00066
V12 -0.00135 0.00017 -0.00146
Rb1 -0.00275 -0.00224 0.00323
Rb2 0.00139 0.00017 -0.00023
Rb3 -0.00035 0.00077 -0.00024
Rb4 0.00112 -0.00174 -0.00103
Tl1 0.00442 -0.00244 -0.00069
Tl2 0.00248 -0.00165 0.00077
Tl3 -0.00236 0.00167 0.00221
Tl4 0.00288 -0.00096 0.00018

Cl32 moved by 0.00156 0.00347 0.01451
Cl1 -0.00134 0.00079 0.00037
Cl2 -0.00043 0.00079 0.00003
Cl3 0.00068 -0.00200 -0.00228
Cl4 -0.00136 0.00255 -0.00019
Cl5 0.00181 -0.00127 -0.00013
Cl6 -0.00090 0.00070 0.00169
Cl7 0.00215 -0.00125 0.00068
Cl8 -0.00089 0.00094 -0.00319
Cl9 0.00103 0.00045 0.00151
Cl10 -0.00154 -0.00043 -0.00194
Cl11 0.00143 0.00135 -0.00219
Cl12 -0.00070 0.00214 0.00236
Cl13 -0.00023 -0.00017 0.00160
Cl14 0.00085 -0.00006 0.00132
Cl15 0.00294 0.00245 -0.00013
Cl16 -0.00619 0.00177 0.00198
Cl17 0.00097 0.00017 0.00078
Cl18 -0.00160 0.00006 0.00120
Cl19 0.00035 0.00190 0.00001
Cl20 -0.00133 0.00153 -0.00152
Cl21 0.00000 -0.00003 0.00161
Cl22 -0.00194 0.00087 -0.00011
Cl23 0.00032 0.00391 0.00446
Cl24 -0.00294 -0.00043 0.00160
Cl25 0.00048 0.00016 0.00131
Cl26 -0.00120 0.00013 0.00053
Cl27 -0.00255 0.00012 -0.00077
Cl28 -0.00127 -0.00020 -0.00106
Cl29 0.00259 -0.00059 -0.00004
Cl30 -0.00207 0.00236 0.00116
Cl31 0.00068 -0.00120 0.00079
Cl32 0.00667 -0.02050 -0.04588
Cl33 0.00034 -0.00064 0.00160
Cl34 0.00033 0.00161 0.00050
Cl35 -0.00238 -0.00376 0.00061
Cl36 -0.00312 0.00241 0.00207
K1 -0.00001 0.00009 0.00035
K2 0.00142 -0.00028 -0.00093
K3 0.00145 -0.00083 -0.00089
K4 -0.00002 -0.00058 -0.00039
V1 0.00113 0.00047 -0.00072
V2 0.00033 -0.00059 0.00122
V3 0.00130 -0.00104 0.00127
V4 -0.00049 -0.00026 0.00010
V5 0.00181 -0.00170 0.00121
V6 -0.00586 0.01581 0.01678
V7 0.00101 0.00045 -0.00405
V8 -0.00197 -0.00030 -0.00251
V9 0.00248 -0.00090 -0.00070
V10 -0.00170 0.00064 0.01136
V11 0.00134 -0.00167 -0.00097
V12 -0.00121 0.00015 -0.00216
Rb1 -0.00299 -0.00137 0.00482
Rb2 0.00020 -0.00037 -0.00074
Rb3 -0.00022 0.00051 -0.00065
Rb4 0.00457 -0.00148 0.00435
Tl1 0.00410 -0.00178 -0.00183
Tl2 0.00338 0.00145 0.00349
Tl3 -0.00166 -0.00001 0.00039
Tl4 0.00199 -0.00303 0.00095

Cl32 moved by -0.00156 -0.00347 -0.01451
Cl1 -0.00111 0.00089 -0.00052
Cl2 -0.00036 0.00088 -0.00068
Cl3 -0.00088 0.00303 0.00019
Cl4 -0.00040 -0.00131 0.00219
Cl5 0.00143 -0.00115 -0.00113
Cl6 -0.00084 0.00091 0.00068
Cl7 0.00128 -0.00056 0.00263
Cl8 -0.00338 -0.00046 -0.00104
Cl9 0.00141 0.00018 0.00071
Cl10 -0.00165 -0.00021 -0.00273
Cl11 0.00135 0.00109 -0.00177
Cl12 -0.00006 0.00211 0.00297
Cl13 0.00024 -0.00034 -0.00094
Cl14 0.00085 -0.00014 0.00028
Cl15 -0.00637 0.00023 0.00019
Cl16 0.00668 -0.00188 0.00021
Cl17 0.00071 0.00031 -0.00047
Cl18 -0.00176 0.00007 0.00036
Cl19 0.00188 -0.00032 0.00146
Cl20 -0.00373 -0.00071 0.00051
Cl21 -0.00006 -0.00024 0.00031
Cl22 -0.00215 0.00116 -0.00169
Cl23 0.00027 -0.00581 -0.00785
Cl24 -0.00180 -0.00038 0.00201
Cl25 0.00057 -0.00004 0.00066
Cl26 -0.00115 0.00006 -0.00067
Cl27 -0.00224 -0.00036 0.00011
Cl28 -0.00080 0.00040 0.00218
Cl29 0.00236 -0.00063 -0.00098
Cl30 -0.00224 0.00231 0.00044
Cl31 0.00047 -0.00174 0.00195
Cl32 -0.01043 0.02368 0.04239
Cl33 0.00054 -0.00051 0.00085
Cl34 -0.00243 0.00075 -0.00206
Cl35 0.00287 0.00131 -0.00556
Cl36 -0.00070 -0.00129 0.00249
K1 0.00008 -0.00031 -0.00036
K2 0.00106 -0.00045 -0.00014
K3 0.00063 -0.00075 0.00096
K4 0.00008 -0.00061 0.00026
V1 0.00102 -0.00032 -0.00445
V2 0.00123 0.00091 -0.00036
V3 0.00123 -0.00108 0.00255
V4 -0.00070 -0.00030 0.00153
V5 0.00174 -0.00097 -0.00174
V6 0.00293 -0.01512 -0.01126
V7 0.00065 0.00013 -0.00178
V8 -0.00233 0.00010 -0.00031
V9 0.00154 -0.00007 -0.00387
V10 0.00416 -0.00154 -0.00920
V11 0.00129 -0.00116 0.00141
V12 -0.00132 0.00008 -0.00074
Rb1 0.00162 0.00247 -0.00363
Rb2 0.00100 0.00031 -0.00082
Rb3 -0.00041 0.00070 0.00006
Rb4 -0.00165 0.00043 -0.00631
Tl1 0.00454 -0.00224 -0.00050
Tl2 0.00289 -0.00149 -0.00121
Tl3 -0.00246 0.00164 0.00240
Tl4 0.00280 -0.00165 -0.00011

Cl33 moved by 0.01500 0.00004 0.00000
Cl1 -0.00096 0.00114 -0.00029
Cl2 0.00514 0.00235 -0.00524
Cl3 -0.00022 0.00052 -0.00122
Cl4 -0.00097 0.00006 0.00015
Cl5 0.00244 -0.00109 -0.00024
Cl6 -0.00190 0.00204 0.00090
Cl7 0.00155 -0.00091 0.00172
Cl8 -0.00169 0.00016 -0.00213
Cl9 0.00050 0.00283 0.00093
Cl10 -0.00137 -0.00038 -0.00258
Cl11 0.00249 0.00105 -0.00245
Cl12 -0.00045 0.00220 0.00256
Cl13 -0.00008 -0.00044 0.00028
Cl14 0.00129 -0.00006 0.00101
Cl15 -0.00165 0.00144 -0.00013
Cl16 0.00019 -0.00010 0.00104
Cl17 0.00114 -0.00127 0.00152
Cl18 -0.00170 0.00031 0.00079
Cl19 0.00075 0.00081 0.00105
Cl20 -0.00237 0.00041 -0.00075
Cl21 -0.00009 0.00179 0.00120
Cl22 -0.00204 0.00101 -0.00078
Cl23 0.00118 -0.00301 -0.00366
Cl24 -0.00246 -0.00038 0.00171
Cl25 0.00047 -0.00060 -0.00140
Cl26 -0.00038 -0.00314 -0.00232
Cl27 -0.00249 -0.00012 -0.00053
Cl28 0.00014 0.00082 -0.00125
Cl29 0.00298 -0.00077 -0.00025
Cl30 -0.00336 0.00336 0.00365
Cl31 0.00045 -0.00124 0.00152
Cl32 -0.00171 0.00169 -0.00172
Cl33 -0.04177 0.00453 0.01826
Cl34 -0.00093 0.00104 -0.00086
Cl35 0.00162 -0.00165 -0.00237
Cl36 -0.00202 0.00059 0.00219
K1 0.00501 0.00147 0.00251
K2 0.00857 0.00170 0.00087
K3 0.00114 -0.00031 -0.00005
K4 0.00023 -0.00058 -0.00006
V1 0.00126 -0.00008 -0.00243
V2 0.00033 0.00043 0.00130
V3 -0.00013 -0.00080 0.00324
V4 -0.00065 -0.00207 0.00130
V5 0.00237 -0.00141 0.00023
V6 -0.00119 0.00014 0.00327
V7 0.00026 0.00040 -0.00336
V8 -0.00102 -0.00001 -0.00171
V9 0.00245 -0.00075 -0.00203
V10 0.00045 -0.00056 0.00085
V11 0.00056 -0.00033 0.00096
V12 0.01637 -0.00384 -0.01919
Rb1 -0.00079 0.00049 0.00078
Rb2 0.00026 -0.00016 -0.00070
Rb3 -0.00039 0.00060 -0.00030
Rb4 0.00288 -0.00335 0.00070
Tl1 0.00448 -0.00216 -0.00115
Tl2 0.00310 0.00015 0.00123
Tl3 0.00042 -0.00164 0.00266
Tl4 0.00229 -0.00233 0.00081

Cl33 moved by -0.01500 -0.00004 0.00000
Cl1 -0.00150 0.00054 0.00015
Cl2 -0.00607 -0.00072 0.00474
Cl3 0.00001 0.00053 -0.00088
Cl4 -0.00079 0.00118 0.00188
Cl5 0.00079 -0.00134 -0.00102
Cl6 0.00016 -0.00040 0.00143
Cl7 0.00189 -0.00090 0.00159
Cl8 -0.00258 0.00030 -0.00213
Cl9 0.00193 -0.00220 0.00129
Cl10 -0.00181 -0.00026 -0.00208
Cl11 0.00030 0.00137 -0.00151
Cl12 -0.00031 0.00205 0.00276
Cl13 0.00008 -0.00007 0.00041
Cl14 0.00042 -0.00015 0.00060
Cl15 -0.00172 0.00125 0.00017
Cl16 0.00032 -0.00001 0.00117
Cl17 0.00054 0.00174 -0.00119
Cl18 -0.00166 -0.00017 0.00076
Cl19 0.00149 0.00076 0.00042
Cl20 -0.00268 0.00044 -0.00027
Cl21 0.00002 -0.00206 0.00073
Cl22 -0.00205 0.00101 -0.00101
Cl23 -0.00058 0.00095 0.00010
Cl24 -0.00229 -0.00043 0.00189
Cl25 0.00060 0.00073 0.00338
Cl26 -0.00196 0.00334 0.00220
Cl27 -0.00231 -0.00012 -0.00015
Cl28 -0.00220 -0.00061 0.00235
Cl29 0.00197 -0.00045 -0.00076
Cl30 -0.00097 0.00130 -0.00207
Cl31 0.00070 -0.00170 0.00122
Cl32 -0.00198 0.00217 -0.00159
Cl33 0.04244 -0.00574 -0.01630
Cl34 -0.00115 0.00133 -0.00069
Cl35 -0.00108 -0.00074 -0.00264
Cl36 -0.00183 0.00057 0.00235
K1 -0.00526 -0.00183 -0.00277
K2 -0.00546 -0.00226 -0.00183
K3 0.00094 -0.00128 0.00010
K4 -0.00017 -0.00061 -0.00006
V1 0.00091 0.00023 -0.00272
V2 0.00124 -0.00011 -0.00043
V3 0.00264 -0.00133 0.00056
V4 -0.00056 0.00151 0.00032
V5 0.00121 -0.00126 -0.00073
V6 -0.00152 -0.00026 0.00208
V7 0.00140 0.00019 -0.00248
V8 -0.00327 -0.00018 -0.00113
V9 0.00158 -0.00023 -0.00253
V10 0.00192 -0.00036 0.00140
V11 0.00206 -0.00249 -0.00053
V12 -0.01894 0.00417 0.01684
Rb1 -0.00069 0.00051 0.00054
Rb2 0.00094 0.00010 -0.00087
Rb3 -0.00023 0.00061 -0.00029
Rb4 -0.00017 0.00245 -0.00292
Tl1 0.00417 -0.00186 -0.00118
Tl2 0.00316 -0.00002 0.00122
Tl3 -0.00450 0.00317 0.00013
Tl4 0.00249 -0.00237 0.00004

Cl33 moved by 0.00596 0.01376 0.00000
Cl1 -0.00107 0.00087 -0.00031
Cl2 0.00241 0.00048 -0.00327
Cl3 -0.00006 0.00060 -0.00096
Cl4 -0.00130 0.00131 0.00212
Cl5 0.00155 -0.00179 -0.00090
Cl6 -0.00038 0.00148 -0.00226
Cl7 0.00194 -0.00067 0.00138
Cl8 -0.00196 -0.00004 -0.00204
Cl9 0.00313 0.00483 0.00068
Cl10 -0.00156 -0.00046 -0.00243
Cl11 0.00148 0.00060 -0.00158
Cl12 -0.00037 0.00213 0.00258
Cl13 -0.00018 0.00014 0.00055
Cl14 0.00068 0.00057 0.00063
Cl15 -0.00165 0.00145 -0.00017
Cl16 0.00037 0.00021 0.00113
Cl17 0.00060 0.00156 -0.00085
Cl18 -0.00140 0.00081 0.00076
Cl19 0.00100 0.00041 0.00066
Cl20 -0.00264 0.00043 -0.00039
Cl21 0.00159 0.00407 0.00135
Cl22 -0.00207 0.00103 -0.00102
Cl23 -0.00046 0.00078 -0.00023
Cl24 -0.00235 -0.00034 0.00165
Cl25 -0.00018 -0.00126 0.00116
Cl26 -0.00327 0.00240 0.00295
Cl27 -0.00241 -0.00030 -0.00032
Cl28 -0.00012 0.00023 -0.00077
Cl29 0.00264 -0.00075 -0.00027
Cl30 -0.00179 0.00371 0.00481
Cl31 0.00056 -0.00130 0.00160
Cl32 -0.00201 0.00222 -0.00181
Cl33 -0.01155 -0.03694 0.00387
Cl34 -0.00112 0.00131 -0.00069
Cl35 0.00042 -0.00135 -0.00274
Cl36 -0.00194 0.00053 0.00243
K1 0.00403 0.00242 0.00225
K2 0.00538 0.00186 0.00042
K3 0.00064 -0.00194 0.00004
K4 0.00008 -0.00022 -0.00012
V1 0.00094 -0.00027 -0.00253
V2 0.00076 0.00095 0.00025
V3 0.00121 -0.00029 0.00263
V4 -0.00141 -0.00104 0.00205
V5 0.00198 -0.00125 0.00029
V6 -0.00147 -0.00051 0.00226
V7 0.00108 0.00010 -0.00248
V8 -0.00213 -0.00219 -0.00263
V9 0.00191 -0.00019 -0.00271
V10 0.00086 -0.00068 0.00136
V11 0.00184 -0.00192 -0.00077
V12 0.00262 0.00816 -0.00206
Rb1 -0.00071 0.00044 0.00076
Rb2 0.00049 -0.00087 -0.00089
Rb3 -0.00049 0.00046 -0.00053
Rb4 -0.00054 0.00646 -0.00522
Tl1 0.00426 -0.00226 -0.00075
Tl2 0.00319 0.00005 0.00124
Tl3 -0.00345 0.00606 -0.00048
Tl4 0.00239 -0.00231 0.00032

Cl33 moved by -0.00596 -0.01376 0.00000
Cl1 -0.00139 0.00081 0.00017
Cl2 -0.00323 0.00120 0.00266
Cl3 -0.00015 0.00045 -0.00115
Cl4 -0.00045 -0.00008 -0.00010
Cl5 0.00169 -0.00063 -0.00035
Cl6 -0.00136 0.00014 0.00469
Cl7 0.00151 -0.00115 0.00192
Cl8 -0.00231 0.00051 -0.00222
Cl9 -0.00076 -0.00435 0.00155
Cl10 -0.00162 -0.00018 -0.00224
Cl11 0.00131 0.00184 -0.00237
Cl12 -0.00040 0.00212 0.00274
Cl13 0.00018 -0.00065 0.00013
Cl14 0.00103 -0.00077 0.00098
Cl15 -0.00172 0.00124 0.00022
Cl16 0.00014 -0.00032 0.00108
Cl17 0.00108 -0.00108 0.00117
Cl18 -0.00196 -0.00067 0.00080
Cl19 0.00124 0.00116 0.00080
Cl20 -0.00241 0.00042 -0.00063
Cl21 -0.00160 -0.00422 0.00058
Cl22 -0.00202 0.00099 -0.00076
Cl23 0.00106 -0.00284 -0.00332
Cl24 -0.00240 -0.00047 0.00195
Cl25 0.00124 0.00138 0.00079
Cl26 0.00088 -0.00219 -0.00305
Cl27 -0.00238 0.00007 -0.00036
Cl28 -0.00195 -0.00003 0.00189
Cl29 0.00231 -0.00048 -0.00075
Cl30 -0.00253 0.00096 -0.00315
Cl31 0.00059 -0.00163 0.00114
Cl32 -0.00169 0.00164 -0.00151
Cl33 0.01228 0.03587 -0.00101
Cl34 -0.00096 0.00106 -0.00085
Cl35 0.00013 -0.00105 -0.00226
Cl36 -0.00191 0.00063 0.00211
K1 -0.00413 -0.00266 -0.00240
K2 -0.00268 -0.00257 -0.00147
K3 0.00143 0.00035 0.00001
K4 -0.00002 -0.00097 0.00000
V1 0.00122 0.00041 -0.00262
V2 0.00080 -0.00064 0.00061
V3 0.00130 -0.00182 0.00118
V4 0.00022 0.00046 -0.00045
V5 0.00159 -0.00141 -0.00079
V6 -0.00124 0.00039 0.00309
V7 0.00058 0.00049 -0.00336
V8 -0.00215 0.00199 -0.00023
V9 0.00211 -0.00079 -0.00184
V10 0.00151 -0.00023 0.00087
V11 0.00079 -0.00090 0.00119
V12 -0.00501 -0.00799 -0.00113
Rb1 -0.00076 0.00055 0.00055
Rb2 0.00072 0.00080 -0.00067
Rb3 -0.00014 0.00076 -0.00007
Rb4 0.00311 -0.00720 0.00283
Tl1 0.00438 -0.00177 -0.00158
Tl2 0.00308 0.00007 0.00121
Tl3 -0.00053 -0.00460 0.00330
Tl4 0.00239 -0.00239 0.00054

Cl33 moved by 0.00156 0.00347 0.01451
Cl1 -0.00137 0.00058 0.00008
Cl2 -0.00258 -0.00064 -0.00116
Cl3 -0.00005 0.00073 -0.00052
Cl4 -0.00183 0.00314 0.00326
Cl5 0.00133 -0.00182 -0.00093
Cl6 -0.00162 -0.00370 0.00448
Cl7 0.00151 -0.00120 0.00205
Cl8 -0.00228 0.00032 -0.00149
Cl9 0.00190 0.00189 -0.00056
Cl10 -0.00167 -0.00034 -0.00156
Cl11 0.00160 0.00149 -0.00269
Cl12 -0.00035 0.00212 0.00353
Cl13 -0.00010 0.00022 0.00074
Cl14 0.00074 0.00010 0.00037
Cl15 -0.00174 0.00113 0.00068
Cl16 0.00037 -0.00010 0.00113
Cl17 0.00064 0.00098 -0.00023
Cl18 -0.00149 0.00032 0.00061
Cl19 0.00101 0.00071 0.00238
Cl20 -0.00292 0.00059 -0.00011
Cl21 0.00040 0.00060 -0.00053
Cl22 -0.00196 0.00086 -0.00035
Cl23 0.00058 -0.00154 -0.00260
Cl24 -0.00249 -0.00054 0.00275
Cl25 -0.00211 0.00085 0.00411
Cl26 -0.00263 0.00372 0.00060
Cl27 -0.00250 -0.00006 0.00026
Cl28 -0.00283 -0.00081 0.00244
Cl29 0.00238 -0.00042 -0.00062
Cl30 0.00029 0.00668 0.00617
Cl31 0.00076 -0.00110 0.00196
Cl32 -0.00183 0.00192 -0.00132
Cl33 0.01496 -0.01475 -0.07605
Cl34 -0.00092 0.00129 0.00008
Cl35 0.00088 -0.00154 -0.00324
Cl36 -0.00177 0.00067 0.00334
K1 0.00275 0.00125 0.00322
K2 0.00433 0.00082 0.00212
K3 0.00110 -0.00108 0.00085
K4 -0.00030 -0.00027 -0.00129
V1 0.00105 0.00006 -0.00332
V2 0.00184 -0.00030 -0.00038
V3 0.00229 -0.00054 0.00149
V4 -0.00008 0.00095 0.00233
V5 0.00197 -0.00082 -0.00175
V6 -0.00110 -0.00104 0.00264
V7 0.00103 0.00041 -0.00295
V8 -0.00260 -0.00237 -0.00052
V9 0.00169 -0.00091 -0.00399
V10 0.00181 0.00010 0.00087
V11 0.00202 -0.00278 -0.00069
V12 -0.01983 0.01118 0.05285
Rb1 -0.00073 0.00061 -0.00004
Rb2 0.00058 -0.00021 -0.00034
Rb3 -0.00049 0.00031 -0.00125
Rb4 0.00231 -0.00335 0.00209
Tl1 0.00436 -0.00166 -0.00233
Tl2 0.00278 0.00012 -0.00008
Tl3 -0.00137 -0.00039 0.00456
Tl4 0.00230 -0.00241 -0.00112

Cl33 moved by -0.00156 -0.00347 -0.01451
Cl1 -0.00108 0.00109 -0.00022
Cl2 0.00182 0.00229 0.00046
Cl3 -0.00018 0.00032 -0.00159
Cl4 0.00012 -0.00198 -0.00130
Cl5 0.00190 -0.00061 -0.00033
Cl6 -0.00014 0.00527 -0.00207
Cl7 0.00193 -0.00061 0.00127
Cl8 -0.00200 0.00015 -0.00277
Cl9 0.00054 -0.00124 0.00279
Cl10 -0.00152 -0.00029 -0.00311
Cl11 0.00118 0.00094 -0.00125
Cl12 -0.00042 0.00213 0.00180
Cl13 0.00010 -0.00072 -0.00005
Cl14 0.00096 -0.00030 0.00122
Cl15 -0.00164 0.00156 -0.00064
Cl16 0.00015 -0.00002 0.00109
Cl17 0.00104 -0.00049 0.00054
Cl18 -0.00186 -0.00018 0.00094
Cl19 0.00124 0.00086 -0.00095
Cl20 -0.00213 0.00026 -0.00092
Cl21 -0.00047 -0.00090 0.00245
Cl22 -0.00212 0.00116 -0.00145
Cl23 0.00001 -0.00051 -0.00092
Cl24 -0.00227 -0.00027 0.00085
Cl25 0.00310 -0.00071 -0.00211
Cl26 0.00029 -0.00350 -0.00076
Cl27 -0.00230 -0.00016 -0.00095
Cl28 0.00078 0.00102 -0.00131
Cl29 0.00256 -0.00081 -0.00043
Cl30 -0.00457 -0.00192 -0.00442
Cl31 0.00040 -0.00185 0.00079
Cl32 -0.00187 0.00194 -0.00201
Cl33 -0.01219 0.01291 0.07521
Cl34 -0.00117 0.00108 -0.00163
Cl35 -0.00033 -0.00085 -0.00176
Cl36 -0.00209 0.00050 0.00121
K1 -0.00291 -0.00155 -0.00337
K2 -0.00179 -0.00154 -0.00322
K3 0.00099 -0.00051 -0.00079
K4 0.00035 -0.00091 0.00118
V1 0.00112 0.00009 -0.00183
V2 -0.00029 0.00062 0.00123
V3 0.00025 -0.00155 0.00234
V4 -0.00111 -0.00151 -0.00071
V5 0.00159 -0.00186 0.00124
V6 -0.00162 0.00094 0.00269
V7 0.00063 0.00018 -0.00287
V8 -0.00169 0.00216 -0.00230
V9 0.00233 -0.00006 -0.00055
V10 0.00056 -0.00102 0.00135
V11 0.00061 -0.00007 0.00112
V12 0.01559 -0.01030 -0.05232
Rb1 -0.00074 0.00039 0.00135
Rb2 0.00062 0.00016 -0.00124
Rb3 -0.00014 0.00090 0.00066
Rb4 0.00036 0.00248 -0.00430
Tl1 0.00428 -0.00236 0.00000
Tl2 0.00349 0.00000 0.00254
Tl3 -0.00277 0.00205 -0.00182
Tl4 0.00248 -0.00229 0.00197

Cl34 moved by 0.01500 0.00004 0.00000
Cl1 -0.00085 0.00089 0.00007
Cl2 -0.00047 0.00072 -0.00028
Cl3 -0.00020 0.00053 -0.00123
Cl4 -0.00084 0.00073 0.00095
Cl5 0.00164 -0.00099 -0.00057
Cl6 -0.00061 -0.00057 0.00254
Cl7 0.00195 -0.00089 0.00149
Cl8 -0.00262 0.00007 -0.00217
Cl9 0.00122 0.00032 0.00137
Cl10 -0.00176 0.00169 -0.00252
Cl11 0.00130 0.00125 -0.00189
Cl12 0.00102 -0.00034 0.00055
Cl13 0.00528 0.00104 -0.00409
Cl14 0.00106 0.00012 0.00072
Cl15 -0.00164 0.00077 -0.00089
Cl16 0.00004 -0.00007 0.00101
Cl17 -0.00017 0.00094 0.00025
Cl18 -0.00097 0.00009 0.00120
Cl19 0.00235 0.00013 0.00164
Cl20 -0.00305 0.00031 0.00001
Cl21 0.00016 -0.00019 0.00096
Cl22 -0.00301 0.00283 -0.00134
Cl23 0.00021 -0.00088 -0.00154
Cl24 0.00080 -0.00032 0.00063
Cl25 0.00131 -0.00284 -0.00113
Cl26 -0.00139 -0.00048 -0.00213
Cl27 -0.00132 0.00041 -0.00190
Cl28 -0.00105 0.00009 0.00046
Cl29 0.00158 0.00046 0.00223
Cl30 -0.00161 0.00231 0.00126
Cl31 0.00097 -0.00171 0.00152
Cl32 -0.00233 0.00315 -0.00045
Cl33 0.00055 -0.00070 0.00138
Cl34 -0.04653 0.00292 0.01587
Cl35 0.00013 -0.00122 -0.00236
Cl36 -0.00136 0.00027 0.00184
K1 0.00008 -0.00002 -0.00022
K2 0.00117 -0.00041 -0.00076
K3 0.00123 -0.00077 -0.00022
K4 0.00004 -0.00030 0.00002
V1 0.00112 0.00039 -0.00198
V2 0.00129 -0.00009 0.00079
V3 0.00220 -0.00126 0.00162
V4 -0.00112 -0.00014 0.00030
V5 0.00076 -0.00106 0.00037
V6 -0.00095 -0.00053 0.00271
V7 0.00091 -0.00101 -0.00253
V8 -0.00333 0.00018 -0.00057
V9 0.00123 -0.00036 -0.00205
V10 0.00194 -0.00047 0.00121
V11 0.01905 -0.00573 -0.01973
V12 -0.00193 0.00097 -0.00104
Rb1 -0.00102 0.00000 0.00109
Rb2 0.00051 -0.00004 -0.00088
Rb3 0.01027 0.00367 0.00191
Rb4 0.00120 -0.00047 -0.00119
Tl1 0.00548 -0.00270 0.00009
Tl2 0.00827 0.00338 0.00469
Tl3 -0.00188 0.00068 0.00109
Tl4 0.00366 -0.00475 0.00191

Cl34 moved by -0.01500 -0.00004 0.00000
Cl1 -0.00161 0.00079 -0.00022
Cl2 -0.00033 0.00095 -0.00037
Cl3 -0.00002 0.00052 -0.00087
Cl4 -0.00092 0.00051 0.00109
Cl5 0.00160 -0.00143 -0.00069
Cl6 -0.00113 0.00219 -0.00018
Cl7 0.00150 -0.00092 0.00182
Cl8 -0.00166 0.00039 -0.00209
Cl9 0.00122 0.00032 0.00086
Cl10 -0.00142 -0.00234 -0.00215
Cl11 0.00148 0.00119 -0.00206
Cl12 -0.00180 0.00461 0.00478
Cl13 -0.00513 -0.00152 0.00462
Cl14 0.00063 -0.00033 0.00089
Cl15 -0.00173 0.00193 0.00094
Cl16 0.00047 -0.00004 0.00120
Cl17 0.00184 -0.00050 0.00012
Cl18 -0.00238 0.00005 0.00035
Cl19 -0.00010 0.00143 -0.00016
Cl20 -0.00200 0.00054 -0.00104
Cl21 -0.00023 -0.00009 0.00096
Cl22 -0.00108 -0.00081 -0.00045
Cl23 0.00038 -0.00118 -0.00200
Cl24 -0.00553 -0.00048 0.00296
Cl25 -0.00028 0.00296 0.00308
Cl26 -0.00100 0.00067 0.00198
Cl27 -0.00349 -0.00065 0.00125
Cl28 -0.00103 0.00010 0.00067
Cl29 0.00337 -0.00168 -0.00322
Cl30 -0.00271 0.00235 0.00034
Cl31 0.00017 -0.00123 0.00121
Cl32 -0.00137 0.00074 -0.00284
Cl33 0.00033 -0.00044 0.00108
Cl34 0.04485 -0.00044 -0.01690
Cl35 0.00041 -0.00118 -0.00264
Cl36 -0.00251 0.00089 0.00273
K1 -0.00001 -0.00020 0.00020
K2 0.00132 -0.00032 -0.00033
K3 0.00085 -0.00082 0.00027
K4 0.00001 -0.00088 -0.00014
V1 0.00105 -0.00025 -0.00317
V2 0.00026 0.00041 0.00006
V3 0.00032 -0.00087 0.00220
V4 -0.00007 -0.00043 0.00132
V5 0.00280 -0.00161 -0.00089
V6 -0.00176 0.00041 0.00263
V7 0.00077 0.00160 -0.00330
V8 -0.00095 -0.00038 -0.00226
V9 0.00280 -0.00061 -0.00250
V10 0.00043 -0.00044 0.00102
V11 -0.01638 0.00280 0.01961
V12 -0.00058 -0.00075 -0.00187
Rb1 -0.00046 0.00098 0.00023
Rb2 0.00069 -0.00002 -0.00069
Rb3 -0.01168 -0.00267 -0.00265
Rb4 0.00149 -0.00046 -0.00101
Tl1 0.00311 -0.00123 -0.00242
Tl2 -0.00170 -0.00311 -0.00200
Tl3 -0.00224 0.00095 0.00168
Tl4 0.00113 0.00001 -0.00102

Cl34 moved by 0.00596 0.01376 0.00000
Cl1 -0.00139 0.00148 -0.00024
Cl2 -0.00055 0.00119 -0.00013
Cl3 -0.00009 0.00074 -0.00105
Cl4 -0.00084 0.00060 0.00084
Cl5 0.00188 -0.00053 -0.00065
Cl6 -0.00109 0.00205 0.00025
Cl7 0.00174 -0.00066 0.00174
Cl8 -0.00246 -0.00052 -0.00213
Cl9 0.00118 0.00033 0.00097
Cl10 -0.00008 0.00344 -0.00203
Cl11 0.00145 0.00123 -0.00213
Cl12 -0.00209 0.00519 0.00441
Cl13 0.00288 -0.00059 -0.00245
Cl14 0.00101 -0.00007 0.00058
Cl15 -0.00192 0.00197 0.00084
Cl16 0.00020 0.00012 0.00116
Cl17 0.00138 0.00108 -0.00353
Cl18 -0.00172 -0.00043 0.00056
Cl19 0.00197 0.00004 0.00163
Cl20 -0.00165 0.00093 -0.00142
Cl21 0.00000 -0.00026 0.00089
Cl22 -0.00023 0.00494 -0.00121
Cl23 0.00034 -0.00095 -0.00186
Cl24 -0.00079 -0.00066 0.00174
Cl25 -0.00158 0.00239 0.00399
Cl26 -0.00185 -0.00126 0.00011
Cl27 -0.00170 -0.00018 -0.00125
Cl28 -0.00097 -0.00007 0.00064
Cl29 0.00284 0.00055 0.00299
Cl30 -0.00199 0.00224 0.00109
Cl31 -0.00037 -0.00109 0.00046
Cl32 -0.00208 0.00280 -0.00086
Cl33 0.00035 -0.00044 0.00136
Cl34 -0.01746 -0.03106 -0.00140
Cl35 0.00024 -0.00126 -0.00229
Cl36 -0.00203 -0.00026 0.00195
K1 0.00012 0.00003 -0.00002
K2 0.00107 -0.00051 -0.00079
K3 0.00111 -0.00045 -0.00001
K4 -0.00023 -0.00166 -0.00011
V1 0.00119 -0.00072 -0.00266
V2 0.00085 0.00059 0.00092
V3 0.00124 -0.00296 0.00078
V4 -0.00039 -0.00047 0.00121
V5 0.00134 -0.00081 -0.00064
V6 -0.00161 -0.00080 0.00276
V7 0.00003 -0.00042 -0.00182
V8 -0.00221 0.00064 -0.00077
V9 0.00199 -0.00008 -0.00204
V10 0.00129 -0.00015 0.00065
V11 0.00476 0.00654 -0.00024
V12 -0.00078 -0.00035 -0.00244
Rb1 -0.00112 -0.00096 0.00058
Rb2 0.00061 -0.00015 -0.00057
Rb3 0.00621 0.00310 0.00117
Rb4 0.00131 -0.00052 -0.00130
Tl1 0.00307 0.00196 -0.00267
Tl2 0.00651 0.00338 0.00371
Tl3 -0.00211 0.00057 0.00178
Tl4 0.00326 0.00119 -0.00096

Cl34 moved by -0.00596 -0.01376 0.00000
Cl1 -0.00106 0.00020 0.00009
Cl2 -0.00024 0.00047 -0.00052
Cl3 -0.00013 0.00031 -0.00105
Cl4 -0.00091 0.00065 0.00120
Cl5 0.00136 -0.00190 -0.00062
Cl6 -0.00066 -0.00043 0.00212
Cl7 0.00171 -0.00116 0.00157
Cl8 -0.00182 0.00099 -0.00212
Cl9 0.00125 0.00031 0.00125
Cl10 -0.00316 -0.00420 -0.00264
Cl11 0.00133 0.00121 -0.00181
Cl12 0.00133 -0.00094 0.00091
Cl13 -0.00284 0.00005 0.00309
Cl14 0.00069 -0.00013 0.00103
Cl15 -0.00146 0.00072 -0.00078
Cl16 0.00031 -0.00024 0.00106
Cl17 0.00030 -0.00061 0.00379
Cl18 -0.00164 0.00056 0.00099
Cl19 0.00028 0.00153 -0.00016
Cl20 -0.00340 -0.00008 0.00040
Cl21 -0.00007 -0.00002 0.00103
Cl22 -0.00380 -0.00277 -0.00059
Cl23 0.00026 -0.00111 -0.00168
Cl24 -0.00396 -0.00015 0.00186
Cl25 0.00267 -0.00228 -0.00206
Cl26 -0.00051 0.00146 -0.00022
Cl27 -0.00311 -0.00005 0.00059
Cl28 -0.00111 0.00026 0.00050
Cl29 0.00211 -0.00176 -0.00405
Cl30 -0.00233 0.00243 0.00051
Cl31 0.00153 -0.00185 0.00229
Cl32 -0.00161 0.00106 -0.00245
Cl33 0.00053 -0.00070 0.00110
Cl34 0.01558 0.03337 -0.00049
Cl35 0.00030 -0.00113 -0.00271
Cl36 -0.00181 0.00142 0.00259
K1 -0.00005 -0.00024 0.00000
K2 0.00142 -0.00022 -0.00029
K3 0.00097 -0.00113 0.00006
K4 0.00030 0.00046 0.00000
V1 0.00098 0.00088 -0.00249
V2 0.00071 -0.00027 -0.00006
V3 0.00127 0.00084 0.00306
V4 -0.00080 -0.00008 0.00041
V5 0.00223 -0.00185 0.00013
V6 -0.00109 0.00069 0.00258
V7 0.00164 0.00103 -0.00401
V8 -0.00208 -0.00084 -0.00207
V9 0.00203 -0.00090 -0.00251
V10 0.00108 -0.00077 0.00159
V11 -0.00225 -0.00932 0.00094
V12 -0.00174 0.00057 -0.00046
Rb1 -0.00036 0.00196 0.00073
Rb2 0.00060 0.00009 -0.00100
Rb3 -0.00709 -0.00189 -0.00180
Rb4 0.00138 -0.00042 -0.00091
Tl1 0.00544 -0.00582 0.00031
Tl2 -0.00008 -0.00323 -0.00112
Tl3 -0.00201 0.00106 0.00099
Tl4 0.00159 -0.00602 0.00193

Cl34 moved by 0.00156 0.00347 0.01451
Cl1 -0.00137 0.00104 -0.00060
Cl2 -0.00046 0.00132 -0.00002
Cl3 0.00002 0.00050 -0.00107
Cl4 -0.00083 0.00046 0.00174
Cl5 0.00183 -0.00094 -0.00079
Cl6 -0.00109 0.00153 0.00085
Cl7 0.00155 -0.00069 0.00205
Cl8 -0.00226 0.00005 -0.00176
Cl9 0.00124 0.00030 0.00173
Cl10 -0.00143 0.00071 -0.00419
Cl11 0.00127 0.00112 -0.00090
Cl12 0.00097 0.00027 0.00138
Cl13 -0.00246 -0.00186 -0.00044
Cl14 0.00068 -0.00040 0.00102
Cl15 -0.00220 0.00322 0.00170
Cl16 0.00026 0.00006 0.00172
Cl17 0.00006 -0.00466 0.00366
Cl18 -0.00196 -0.00054 0.00048
Cl19 0.00183 0.00026 0.00209
Cl20 -0.00305 0.00016 0.00029
Cl21 -0.00023 -0.00020 0.00183
Cl22 -0.00170 0.00223 -0.00281
Cl23 0.00035 -0.00102 -0.00059
Cl24 0.00081 0.00009 0.00040
Cl25 -0.00106 0.00400 0.00158
Cl26 -0.00384 0.00088 0.00308
Cl27 -0.00363 -0.00093 0.00099
Cl28 -0.00099 0.00010 0.00123
Cl29 0.00505 0.00359 0.00445
Cl30 -0.00228 0.00255 0.00071
Cl31 0.00094 -0.00160 0.00205
Cl32 -0.00216 0.00301 -0.00035
Cl33 0.00033 -0.00042 0.00210
Cl34 0.00957 -0.01398 -0.07234
Cl35 0.00043 -0.00119 -0.00119
Cl36 -0.00140 0.00014 0.00120
K1 -0.00001 -0.00009 -0.00107
K2 0.00104 -0.00071 -0.00163
K3 0.00072 -0.00046 -0.00137
K4 0.00000 -0.00092 0.00097
V1 0.00104 -0.00052 -0.00280
V2 0.00081 0.00037 -0.00096
V3 0.00072 -0.00351 0.00291
V4 -0.00042 -0.00017 0.00076
V5 0.00194 -0.00161 -0.00127
V6 -0.00123 -0.00033 0.00177
V7 0.00150 0.00176 -0.00139
V8 -0.00104 0.00043 -0.00198
V9 0.00220 0.00024 -0.00230
V10 0.00117 -0.00046 -0.00056
V11 -0.01485 0.00824 0.04909
V12 -0.00052 -0.00132 -0.00242
Rb1 -0.00063 -0.00002 0.00132
Rb2 0.00059 0.00008 -0.00173
Rb3 0.00332 0.00198 0.00238
Rb4 0.00131 -0.00055 -0.00251
Tl1 0.00381 -0.00196 0.00232
Tl2 0.00574 0.00314 0.00562
Tl3 -0.00195 0.00114 0.00003
Tl4 0.00196 -0.00389 0.00358

Cl34 moved by -0.00156 -0.00347 -0.01451
Cl1 -0.00108 0.00063 0.00046
Cl2 -0.00034 0.00033 -0.00063
Cl3 -0.00024 0.00055 -0.00104
Cl4 -0.00092 0.00078 0.00030
Cl5 0.00141 -0.00149 -0.00045
Cl6 -0.00065 0.00007 0.00154
Cl7 0.00190 -0.00112 0.00128
Cl8 -0.00201 0.00042 -0.00249
Cl9 0.00119 0.00035 0.00050
Cl10 -0.00176 -0.00132 -0.00048
Cl11 0.00151 0.00131 -0.00306
Cl12 -0.00173 0.00397 0.00392
Cl13 0.00243 0.00137 0.00118
Cl14 0.00102 0.00019 0.00059
Cl15 -0.00121 -0.00046 -0.00160
Cl16 0.00026 -0.00018 0.00050
Cl17 0.00163 0.00518 -0.00337
Cl18 -0.00139 0.00067 0.00109
Cl19 0.00043 0.00129 -0.00062
Cl20 -0.00199 0.00070 -0.00133
Cl21 0.00017 -0.00008 0.00010
Cl22 -0.00239 -0.00021 0.00101
Cl23 0.00025 -0.00104 -0.00296
Cl24 -0.00551 -0.00089 0.00318
Cl25 0.00210 -0.00388 0.00039
Cl26 0.00154 -0.00069 -0.00326
Cl27 -0.00119 0.00069 -0.00166
Cl28 -0.00110 0.00009 -0.00007
Cl29 -0.00014 -0.00489 -0.00561
Cl30 -0.00204 0.00212 0.00092
Cl31 0.00021 -0.00134 0.00070
Cl32 -0.00155 0.00086 -0.00297
Cl33 0.00055 -0.00073 0.00036
Cl34 -0.01353 0.01696 0.07412
Cl35 0.00013 -0.00120 -0.00382
Cl36 -0.00245 0.00101 0.00334
K1 0.00008 -0.00012 0.00105
K2 0.00145 -0.00001 0.00054
K3 0.00137 -0.00114 0.00142
K4 0.00006 -0.00026 -0.00109
V1 0.00113 0.00065 -0.00233
V2 0.00076 -0.00005 0.00181
V3 0.00181 0.00140 0.00089
V4 -0.00077 -0.00039 0.00085
V5 0.00162 -0.00105 0.00076
V6 -0.00148 0.00021 0.00358
V7 0.00016 -0.00117 -0.00445
V8 -0.00327 -0.00065 -0.00088
V9 0.00182 -0.00120 -0.00224
V10 0.00121 -0.00046 0.00279
V11 0.01918 -0.01171 -0.05213
V12 -0.00200 0.00157 -0.00050
Rb1 -0.00084 0.00100 0.00000
Rb2 0.00061 -0.00014 0.00015
Rb3 -0.00400 -0.00077 -0.00294
Rb4 0.00138 -0.00039 0.00031
Tl1 0.00483 -0.00206 -0.00463
Tl2 0.00073 -0.00291 -0.00304
Tl3 -0.00217 0.00049 0.00274
Tl4 0.00284 -0.00086 -0.00270

Cl35 moved by 0.01500 0.00004 0.00000
Cl1 -0.00129 0.00077 0.00007
Cl2 -0.00041 0.00004 0.00069
Cl3 -0.00028 0.00043 -0.00097
Cl4 -0.00073 0.00072 0.00093
Cl5 0.00154 -0.00100 -0.00076
Cl6 -0.00077 0.00060 0.00139
Cl7 0.00234 -0.00088 0.00124
Cl8 -0.00333 0.00101 -0.00210
Cl9 0.00149 -0.00018 0.00123
Cl10 -0.00165 -0.00027 -0.00223
Cl11 0.00142 0.00325 -0.00200
Cl12 -0.00025 0.00205 0.00286
Cl13 0.00007 -0.00013 0.00048
Cl14 0.00088 -0.00012 0.00080
Cl15 -0.00181 0.00081 0.00225
Cl16 0.00098 -0.00292 0.00332
Cl17 0.00070 0.00030 0.00020
Cl18 -0.00152 -0.00003 0.00079
Cl19 0.00198 0.00066 0.00011
Cl20 -0.00253 0.00069 -0.00050
Cl21 0.00175 -0.00059 0.00077
Cl22 -0.00212 0.00103 -0.00083
Cl23 0.00018 0.00108 -0.00202
Cl24 -0.00221 -0.00047 0.00202
Cl25 0.00042 0.00007 0.00122
Cl26 0.00011 0.00076 0.00161
Cl27 -0.00219 0.00009 -0.00012
Cl28 0.00413 0.00140 0.00519
Cl29 0.00208 -0.00058 -0.00075
Cl30 -0.00172 0.00232 0.00079
Cl31 0.00067 -0.00192 0.00125
Cl32 -0.00292 0.00307 -0.00452
Cl33 0.00179 -0.00100 0.00182
Cl34 -0.00118 0.00122 -0.00061
Cl35 -0.04400 -0.00025 -0.01888
Cl36 -0.00191 0.00054 0.00226
K1 0.00208 -0.00189 -0.00039
K2 0.00738 0.00191 -0.00398
K3 0.00281 -0.00259 -0.00105
K4 0.00000 -0.00057 -0.00014
V1 0.00043 0.00056 -0.00332
V2 0.00087 -0.00124 -0.00016
V3 0.00170 -0.00126 0.00158
V4 -0.00072 0.00024 0.00071
V5 0.00050 -0.00107 -0.00141
V6 -0.00021 -0.00028 0.00301
V7 0.00092 0.00015 -0.00302
V8 -0.00305 -0.00036 -0.00107
V9 0.00177 -0.00012 -0.00216
V10 0.01876 -0.00432 0.01913
V11 0.00188 -0.00155 -0.00042
V12 -0.00183 0.00050 -0.00240
Rb1 -0.00082 0.00046 0.00069
Rb2 0.00024 -0.00016 -0.00071
Rb3 -0.00035 0.00058 -0.00036
Rb4 0.01023 0.00203 -0.00284
Tl1 0.00431 -0.00197 -0.00157
Tl2 0.00335 0.00011 0.00132
Tl3 -0.00236 0.00065 0.00134
Tl4 0.00241 -0.00237 0.00026

Cl35 moved by -0.01500 -0.00004 0.00000
Cl1 -0.00116 0.00091 -0.00022
Cl2 -0.00038 0.00162 -0.00134
Cl3 0.00006 0.00063 -0.00113
Cl4 -0.00103 0.00052 0.00111
Cl5 0.00170 -0.00143 -0.00050
Cl6 -0.00097 0.00101 0.00099
Cl7 0.00111 -0.00093 0.00206
Cl8 -0.00093 -0.00051 -0.00210
Cl9 0.00095 0.00081 0.00099
Cl10 -0.00154 -0.00037 -0.00244
Cl11 0.00137 -0.00081 -0.00195
Cl12 -0.00052 0.00220 0.00247
Cl13 -0.00006 -0.00037 0.00021
Cl14 0.00082 -0.00008 0.00081
Cl15 -0.00152 0.00188 -0.00221
Cl16 -0.00046 0.00281 -0.00112
Cl17 0.00098 0.00018 0.00012
Cl18 -0.00183 0.00017 0.00077
Cl19 0.00027 0.00090 0.00133
Cl20 -0.00252 0.00016 -0.00053
Cl21 -0.00181 0.00033 0.00116
Cl22 -0.00196 0.00099 -0.00096
Cl23 0.00041 -0.00313 -0.00153
Cl24 -0.00254 -0.00034 0.00158
Cl25 0.00062 0.00006 0.00075
Cl26 -0.00244 -0.00055 -0.00172
Cl27 -0.00260 -0.00033 -0.00055
Cl28 -0.00634 -0.00123 -0.00420
Cl29 0.00287 -0.00064 -0.00028
Cl30 -0.00259 0.00235 0.00082
Cl31 0.00048 -0.00102 0.00149
Cl32 -0.00078 0.00079 0.00123
Cl33 -0.00091 -0.00015 0.00064
Cl34 -0.00090 0.00115 -0.00094
Cl35 0.04423 -0.00218 0.01432
Cl36 -0.00194 0.00063 0.00229
K1 -0.00196 0.00155 0.00035
K2 -0.00523 -0.00281 0.00318
K3 -0.00071 0.00103 0.00112
K4 0.00006 -0.00062 0.00002
V1 0.00172 -0.00041 -0.00184
V2 0.00067 0.00156 0.00102
V3 0.00082 -0.00086 0.00223
V4 -0.00047 -0.00080 0.00091
V5 0.00305 -0.00160 0.00092
V6 -0.00250 0.00019 0.00234
V7 0.00074 0.00044 -0.00282
V8 -0.00125 0.00015 -0.00179
V9 0.00225 -0.00085 -0.00239
V10 -0.01640 0.00349 -0.01740
V11 0.00076 -0.00129 0.00084
V12 -0.00069 -0.00027 -0.00051
Rb1 -0.00066 0.00054 0.00062
Rb2 0.00096 0.00009 -0.00086
Rb3 -0.00028 0.00063 -0.00023
Rb4 -0.00687 -0.00278 0.00051
Tl1 0.00433 -0.00205 -0.00077
Tl2 0.00293 0.00001 0.00113
Tl3 -0.00177 0.00099 0.00144
Tl4 0.00237 -0.00233 0.00058

Cl35 moved by 0.00596 0.01376 0.00000
Cl1 -0.00120 0.00097 -0.00018
Cl2 -0.00088 0.00161 -0.00152
Cl3 -0.00020 0.00084 -0.00128
Cl4 -0.00073 0.00116 0.00105
Cl5 0.00168 -0.00094 -0.00080
Cl6 -0.00097 0.00087 0.00111
Cl7 0.00186 -0.00108 0.00141
Cl8 -0.00151 0.00136 0.00207
Cl9 0.00100 0.00092 0.00102
Cl10 -0.00150 -0.00030 -0.00238
Cl11 0.00383 0.00595 -0.00168
Cl12 -0.00048 0.00224 0.00249
Cl13 0.00002 -0.00019 0.00046
Cl14 0.00091 0.00012 0.00081
Cl15 -0.00225 -0.00004 -0.00001
Cl16 -0.00165 0.00187 -0.00185
Cl17 0.00098 0.00048 0.00033
Cl18 -0.00178 0.00025 0.00094
Cl19 0.00119 0.00055 0.00082
Cl20 -0.00225 0.00113 -0.00050
Cl21 0.00012 -0.00037 0.00123
Cl22 -0.00201 0.00100 -0.00093
Cl23 0.00184 0.00346 -0.00198
Cl24 -0.00241 -0.00053 0.00191
Cl25 0.00047 -0.00009 0.00101
Cl26 -0.00036 0.00014 0.00100
Cl27 -0.00217 -0.00004 -0.00011
Cl28 0.00184 -0.00018 0.00354
Cl29 0.00233 -0.00101 -0.00048
Cl30 -0.00197 0.00207 0.00074
Cl31 0.00043 -0.00094 0.00147
Cl32 -0.00150 0.00302 -0.00546
Cl33 0.00055 -0.00071 0.00117
Cl34 -0.00111 0.00114 -0.00069
Cl35 -0.01634 -0.03462 -0.00206
Cl36 -0.00192 0.00056 0.00229
K1 -0.00108 0.00384 0.00078
K2 0.00581 0.00264 -0.00334
K3 0.00001 0.00434 0.00261
K4 0.00001 -0.00062 0.00005
V1 0.00145 -0.00001 -0.00162
V2 -0.00031 -0.00085 -0.00081
V3 0.00116 -0.00084 0.00237
V4 -0.00049 -0.00093 0.00087
V5 0.00157 -0.00060 -0.00102
V6 -0.00144 -0.00173 0.00384
V7 0.00071 -0.00003 -0.00291
V8 -0.00240 -0.00026 -0.00165
V9 0.00199 -0.00080 -0.00237
V10 0.00468 0.00798 0.00102
V11 0.00152 -0.00130 -0.00026
V12 -0.00107 0.00080 -0.00134
Rb1 -0.00086 0.00038 0.00090
Rb2 0.00051 -0.00088 -0.00083
Rb3 -0.00033 0.00066 -0.00037
Rb4 0.00710 0.00205 -0.00233
Tl1 0.00435 -0.00206 -0.00121
Tl2 0.00327 0.00050 0.00116
Tl3 -0.00247 -0.00035 0.00139
Tl4 0.00248 -0.00263 0.00013

Cl35 moved by -0.00596 -0.01376 0.00000
Cl1 -0.00125 0.00071 0.00003
Cl2 0.00010 0.00005 0.00089
Cl3 -0.00002 0.00021 -0.00082
Cl4 -0.00103 0.00008 0.00098
Cl5 0.00156 -0.00149 -0.00046
Cl6 -0.00077 0.00074 0.00127
Cl7 0.00159 -0.00074 0.00190
Cl8 -0.00276 -0.00089 -0.00639
Cl9 0.00144 -0.00028 0.00121
Cl10 -0.00168 -0.00034 -0.00228
Cl11 -0.00112 -0.00367 -0.00228
Cl12 -0.00028 0.00201 0.00283
Cl13 -0.00002 -0.00032 0.00023
Cl14 0.00079 -0.00033 0.00080
Cl15 -0.00110 0.00272 0.00008
Cl16 0.00213 -0.00197 0.00403
Cl17 0.00070 0.00000 0.00000
Cl18 -0.00157 -0.00011 0.00062
Cl19 0.00105 0.00101 0.00064
Cl20 -0.00280 -0.00028 -0.00053
Cl21 -0.00018 0.00009 0.00069
Cl22 -0.00207 0.00102 -0.00085
Cl23 -0.00119 -0.00539 -0.00157
Cl24 -0.00234 -0.00029 0.00169
Cl25 0.00057 0.00022 0.00096
Cl26 -0.00198 0.00006 -0.00113
Cl27 -0.00263 -0.00019 -0.00057
Cl28 -0.00396 0.00039 -0.00245
Cl29 0.00262 -0.00021 -0.00053
Cl30 -0.00234 0.00260 0.00086
Cl31 0.00072 -0.00200 0.00127
Cl32 -0.00219 0.00083 0.00210
Cl33 0.00032 -0.00044 0.00129
Cl34 -0.00096 0.00123 -0.00086
Cl35 0.01675 0.03229 -0.00336
Cl36 -0.00193 0.00061 0.00226
K1 0.00127 -0.00421 -0.00082
K2 -0.00352 -0.00341 0.00243
K3 0.00198 -0.00575 -0.00241
K4 0.00005 -0.00057 -0.00017
V1 0.00071 0.00017 -0.00353
V2 0.00188 0.00115 0.00169
V3 0.00137 -0.00128 0.00145
V4 -0.00070 0.00037 0.00075
V5 0.00198 -0.00207 0.00051
V6 -0.00126 0.00163 0.00153
V7 0.00095 0.00062 -0.00294
V8 -0.00189 0.00006 -0.00119
V9 0.00204 -0.00018 -0.00218
V10 -0.00219 -0.00895 0.00152
V11 0.00111 -0.00153 0.00069
V12 -0.00145 -0.00057 -0.00157
Rb1 -0.00062 0.00062 0.00041
Rb2 0.00069 0.00082 -0.00074
Rb3 -0.00030 0.00055 -0.00023
Rb4 -0.00418 -0.00298 0.00009
Tl1 0.00429 -0.00196 -0.00113
Tl2 0.00299 -0.00038 0.00128
Tl3 -0.00164 0.00198 0.00138
Tl4 0.00230 -0.00207 0.00072

Cl35 moved by 0.00156 0.00347 0.01451
Cl1 -0.00127 0.00062 0.00050
Cl2 0.00031 -0.00119 0.00149
Cl3 -0.00015 0.00026 -0.00092
Cl4 -0.00079 0.00075 0.00048
Cl5 0.00149 -0.00165 -0.00025
Cl6 -0.00055 0.00040 0.00160
Cl7 0.00194 -0.00117 0.00140
Cl8 -0.00086 0.00531 0.00379
Cl9 0.00107 0.00066 0.00039
Cl10 -0.00152 -0.00033 -0.00120
Cl11 0.00179 0.00217 -0.00369
Cl12 -0.00038 0.00216 0.00340
Cl13 0.00003 0.00003 0.00117
Cl14 0.00075 0.00005 0.00084
Cl15 0.00049 -0.00005 0.00311
Cl16 0.00074 -0.00264 0.00033
Cl17 0.00100 0.00075 0.00073
Cl18 -0.00160 0.00035 0.00130
Cl19 0.00119 0.00095 0.00085
Cl20 -0.00256 0.00055 -0.00071
Cl21 -0.00085 0.00022 0.00038
Cl22 -0.00209 0.00090 0.00005
Cl23 0.00073 0.00039 -0.00358
Cl24 -0.00242 -0.00046 0.00264
Cl25 0.00058 -0.00001 0.00181
Cl26 0.00099 0.00095 0.00211
Cl27 -0.00216 0.00020 -0.00006
Cl28 0.00269 0.00145 0.00135
Cl29 0.00273 -0.00077 0.00166
Cl30 -0.00204 0.00222 0.00127
Cl31 0.00065 -0.00149 0.00139
Cl32 -0.00421 -0.00155 0.00161
Cl33 0.00060 -0.00091 0.00053
Cl34 -0.00093 0.00134 0.00051
Cl35 -0.01928 -0.00244 -0.07668
Cl36 -0.00203 0.00072 0.00283
K1 -0.00104 0.00251 0.00273
K2 -0.00006 -0.00064 0.00198
K3 0.00000 0.00266 0.00371
K4 0.00010 -0.00048 -0.00084
V1 0.00061 0.00118 -0.00297
V2 -0.00033 -0.00165 0.00146
V3 0.00145 -0.00030 0.00023
V4 -0.00085 0.00049 0.00064
V5 0.00075 -0.00140 -0.00108
V6 -0.00085 0.00124 0.00433
V7 0.00087 0.00025 -0.00376
V8 -0.00285 -0.00092 -0.00193
V9 0.00198 -0.00074 -0.00241
V10 0.01936 -0.00595 0.05208
V11 0.00105 -0.00212 -0.00180
V12 -0.00221 0.00096 -0.00225
Rb1 -0.00065 0.00073 -0.00016
Rb2 0.00045 -0.00021 0.00019
Rb3 -0.00016 0.00043 -0.00132
Rb4 0.00045 -0.00048 0.00118
Tl1 0.00439 -0.00211 -0.00278
Tl2 0.00350 -0.00009 -0.00063
Tl3 -0.00231 0.00071 0.00206
Tl4 0.00228 -0.00279 -0.00106

Cl35 moved by -0.00156 -0.00347 -0.01451
Cl1 -0.00117 0.00105 -0.00063
Cl2 -0.00109 0.00280 -0.00213
Cl3 -0.00007 0.00080 -0.00118
Cl4 -0.00095 0.00050 0.00156
Cl5 0.00174 -0.00078 -0.00100
Cl6 -0.00120 0.00121 0.00077
Cl7 0.00151 -0.00065 0.00192
Cl8 -0.00345 -0.00493 -0.00820
Cl9 0.00137 -0.00001 0.00183
Cl10 -0.00166 -0.00030 -0.00346
Cl11 0.00101 0.00029 -0.00026
Cl12 -0.00039 0.00210 0.00193
Cl13 -0.00002 -0.00052 -0.00048
Cl14 0.00095 -0.00026 0.00076
Cl15 -0.00391 0.00276 -0.00310
Cl16 -0.00020 0.00250 0.00193
Cl17 0.00068 -0.00026 -0.00041
Cl18 -0.00175 -0.00021 0.00026
Cl19 0.00105 0.00062 0.00062
Cl20 -0.00250 0.00030 -0.00032
Cl21 0.00078 -0.00051 0.00153
Cl22 -0.00199 0.00112 -0.00183
Cl23 -0.00013 -0.00246 0.00002
Cl24 -0.00233 -0.00035 0.00097
Cl25 0.00046 0.00014 0.00015
Cl26 -0.00326 -0.00072 -0.00219
Cl27 -0.00264 -0.00042 -0.00062
Cl28 -0.00479 -0.00126 -0.00018
Cl29 0.00221 -0.00046 -0.00265
Cl30 -0.00227 0.00244 0.00034
Cl31 0.00051 -0.00145 0.00137
Cl32 0.00052 0.00545 -0.00496
Cl33 0.00028 -0.00023 0.00192
Cl34 -0.00116 0.00103 -0.00206
Cl35 0.02157 -0.00092 0.07501
Cl36 -0.00183 0.00045 0.00173
K1 0.00115 -0.00278 -0.00273
K2 0.00249 -0.00011 -0.00303
K3 0.00199 -0.00399 -0.00351
K4 -0.00004 -0.00071 0.00072
V1 0.00155 -0.00104 -0.00219
V2 0.00190 0.00196 -0.00062
V3 0.00107 -0.00179 0.00358
V4 -0.00034 -0.00105 0.00098
V5 0.00283 -0.00126 0.00056
V6 -0.00185 -0.00134 0.00101
V7 0.00079 0.00033 -0.00208
V8 -0.00145 0.00070 -0.00091
V9 0.00204 -0.00024 -0.00215
V10 -0.01857 0.00587 -0.05333
V11 0.00157 -0.00073 0.00221
V12 -0.00033 -0.00072 -0.00065
Rb1 -0.00083 0.00027 0.00146
Rb2 0.00076 0.00014 -0.00176
Rb3 -0.00046 0.00078 0.00072
Rb4 0.00221 -0.00047 -0.00335
Tl1 0.00425 -0.00192 0.00044
Tl2 0.00276 0.00022 0.00307
Tl3 -0.00182 0.00092 0.00073
Tl4 0.00250 -0.00190 0.00191

Cl36 moved by 0.01500 0.00004 0.00000
Cl1 -0.00129 0.00090 0.00005
Cl2 -0.00043 0.00092 -0.00016
Cl3 0.00105 -0.00305 0.00158
Cl4 -0.00065 -0.00008 0.00352
Cl5 0.00181 -0.00125 -0.00041
Cl6 -0.00102 0.00079 0.00120
Cl7 0.00164 -0.00061 0.00166
Cl8 -0.00170 0.00005 -0.00247
Cl9 0.00114 0.00033 0.00118
Cl10 0.00182 -0.00009 -0.00031
Cl11 0.00156 0.00111 -0.00186
Cl12 -0.00103 0.00426 0.00255
Cl13 -0.00011 -0.00066 0.00096
Cl14 0.00075 -0.00008 0.00093
Cl15 -0.00127 0.00137 -0.00015
Cl16 0.00024 -0.00023 0.00121
Cl17 0.00093 0.00016 0.00037
Cl18 -0.00175 0.00047 0.00055
Cl19 0.00029 0.00220 0.00112
Cl20 -0.00081 0.00106 -0.00243
Cl21 -0.00008 -0.00008 0.00097
Cl22 -0.00117 -0.00023 0.00033
Cl23 0.00050 -0.00111 -0.00180
Cl24 -0.00280 0.00165 0.00186
Cl25 0.00147 0.00056 0.00242
Cl26 -0.00129 0.00011 0.00008
Cl27 0.00333 0.00114 0.00386
Cl28 -0.00077 0.00031 0.00077
Cl29 0.00288 -0.00081 -0.00054
Cl30 -0.00252 0.00233 0.00045
Cl31 -0.00084 -0.00085 -0.00111
Cl32 -0.00155 0.00082 -0.00266
Cl33 0.00034 -0.00055 0.00140
Cl34 -0.00046 0.00082 -0.00020
Cl35 0.00029 -0.00120 -0.00261
Cl36 -0.04587 0.00091 -0.01173
K1 0.00030 -0.00010 -0.00009
K2 0.00116 -0.00034 -0.00057
K3 0.00097 -0.00077 0.00001
K4 0.00104 -0.00147 -0.00059
V1 0.00227 0.00040 -0.00231
V2 -0.00074 0.00093 -0.00039
V3 0.00104 -0.00119 0.00156
V4 -0.00042 -0.00051 0.00065
V5 0.00152 -0.00294 -0.00075
V6 -0.00276 0.00063 0.00179
V7 0.00093 0.00033 -0.00335
V8 -0.00175 -0.00035 -0.00148
V9 0.01833 -0.00388 0.01385
V10 0.00064 -0.00030 0.00146
V11 0.00105 -0.00118 -0.00046
V12 -0.00067 0.00008 -0.00189
Rb1 -0.00094 0.00001 0.00070
Rb2 0.00069 -0.00007 -0.00067
Rb3 0.00704 0.00418 -0.00523
Rb4 0.00146 -0.00063 -0.00116
Tl1 0.00376 -0.00231 -0.00132
Tl2 0.00552 -0.00315 0.00051
Tl3 -0.00218 0.00090 0.00100
Tl4 0.00911 0.00036 -0.00178

Cl36 moved by -0.01500 -0.00004 0.00000
Cl1 -0.00116 0.00077 -0.00019
Cl2 -0.00036 0.00075 -0.00049
Cl3 -0.00128 0.00410 -0.00366
Cl4 -0.00114 0.00133 -0.00148
Cl5 0.00142 -0.00118 -0.00085
Cl6 -0.00072 0.00082 0.00117
Cl7 0.00181 -0.00121 0.00165
Cl8 -0.00257 0.00043 -0.00178
Cl9 0.00129 0.00031 0.00104
Cl10 -0.00504 -0.00057 -0.00442
Cl11 0.00122 0.00133 -0.00209
Cl12 0.00029 -0.00002 0.00277
Cl13 0.00013 0.00015 -0.00027
Cl14 0.00095 -0.00013 0.00068
Cl15 -0.00210 0.00132 0.00019
Cl16 0.00027 0.00012 0.00101
Cl17 0.00076 0.00032 -0.00005
Cl18 -0.00161 -0.00033 0.00100
Cl19 0.00194 -0.00067 0.00029
Cl20 -0.00427 -0.00023 0.00145
Cl21 0.00001 -0.00019 0.00095
Cl22 -0.00292 0.00226 -0.00212
Cl23 0.00010 -0.00095 -0.00175
Cl24 -0.00196 -0.00247 0.00174
Cl25 -0.00044 -0.00044 -0.00049
Cl26 -0.00105 0.00009 -0.00021
Cl27 -0.00802 -0.00134 -0.00441
Cl28 -0.00132 -0.00011 0.00037
Cl29 0.00206 -0.00041 -0.00048
Cl30 -0.00179 0.00234 0.00116
Cl31 0.00201 -0.00208 0.00383
Cl32 -0.00215 0.00305 -0.00065
Cl33 0.00053 -0.00060 0.00106
Cl34 -0.00161 0.00156 -0.00134
Cl35 0.00025 -0.00120 -0.00239
Cl36 0.04220 0.00029 0.01580
K1 -0.00023 -0.00012 0.00008
K2 0.00133 -0.00039 -0.00050
K3 0.00111 -0.00082 0.00005
K4 -0.00097 0.00023 0.00043
V1 -0.00010 -0.00027 -0.00284
V2 0.00232 -0.00062 0.00122
V3 0.00148 -0.00092 0.00228
V4 -0.00077 -0.00005 0.00097
V5 0.00207 0.00027 0.00024
V6 0.00007 -0.00074 0.00356
V7 0.00073 0.00026 -0.00248
V8 -0.00255 0.00015 -0.00136
V9 -0.01421 0.00279 -0.01777
V10 0.00174 -0.00062 0.00078
V11 0.00157 -0.00166 0.00089
V12 -0.00186 0.00014 -0.00101
Rb1 -0.00053 0.00101 0.00061
Rb2 0.00050 0.00001 -0.00090
Rb3 -0.00729 -0.00277 0.00432
Rb4 0.00123 -0.00030 -0.00104
Tl1 0.00488 -0.00171 -0.00101
Tl2 0.00069 0.00342 0.00195
Tl3 -0.00194 0.00073 0.00178
Tl4 -0.00495 -0.00524 0.00276

Cl36 moved by 0.00596 0.01376 0.00000
Cl1 -0.00114 0.00113 -0.00006
Cl2 -0.00040 0.00090 -0.00019
Cl3 -0.00205 0.00255 -0.00398
Cl4 -0.00137 -0.00076 0.00099
Cl5 0.00159 -0.00092 -0.00049
Cl6 -0.00075 0.00104 0.00132
Cl7 0.00195 -0.00019 0.00167
Cl8 -0.00234 -0.00061 -0.00207
Cl9 0.00121 0.00035 0.00101
Cl10 -0.00050 -0.00009 -0.00095
Cl11 0.00140 0.00107 -0.00192
Cl12 0.00134 0.00702 0.00243
Cl13 -0.00037 0.00034 -0.00062
Cl14 0.00089 0.00000 0.00067
Cl15 -0.00191 0.00196 0.00019
Cl16 0.00014 0.00031 0.00093
Cl17 0.00072 0.00025 0.00007
Cl18 -0.00166 0.00035 0.00057
Cl19 0.00178 0.00165 0.00420
Cl20 -0.00178 0.00073 -0.00156
Cl21 0.00001 -0.00012 0.00090
Cl22 -0.00267 0.00251 -0.00212
Cl23 0.00030 -0.00090 -0.00192
Cl24 -0.00051 0.00317 0.00199
Cl25 0.00128 0.00011 0.00203
Cl26 -0.00121 -0.00005 -0.00006
Cl27 0.00059 -0.00052 0.00217
Cl28 -0.00085 0.00008 0.00078
Cl29 0.00268 -0.00095 -0.00058
Cl30 -0.00229 0.00197 0.00087
Cl31 0.00088 -0.00036 -0.00237
Cl32 -0.00208 0.00326 -0.00069
Cl33 0.00041 -0.00062 0.00138
Cl34 -0.00109 0.00032 -0.00076
Cl35 0.00024 -0.00121 -0.00241
Cl36 -0.01898 -0.03202 0.00439
K1 0.00015 0.00025 -0.00005
K2 0.00124 -0.00030 -0.00062
K3 0.00103 -0.00083 0.00012
K4 -0.00088 0.00332 0.00203
V1 0.00109 -0.00174 -0.00143
V2 0.00057 0.00113 0.00002
V3 0.00119 -0.00127 0.00135
V4 -0.00070 -0.00060 0.00085
V5 0.00086 -0.00202 -0.00132
V6 -0.00123 -0.00065 0.00357
V7 0.00072 -0.00020 -0.00253
V8 -0.00223 0.00012 -0.00100
V9 0.00551 0.00760 -0.00177
V10 0.00138 -0.00056 0.00071
V11 0.00143 -0.00077 0.00031
V12 -0.00104 0.00019 -0.00193
Rb1 -0.00116 -0.00103 0.00064
Rb2 0.00053 -0.00019 -0.00050
Rb3 0.00596 0.00428 -0.00463
Rb4 0.00132 -0.00064 -0.00134
Tl1 0.00426 -0.00305 -0.00114
Tl2 0.00282 0.00402 0.00259
Tl3 -0.00205 0.00077 0.00138
Tl4 0.00579 0.00042 -0.00107

Cl36 moved by -0.00596 -0.01376 0.00000
Cl1 -0.00131 0.00055 -0.00008
Cl2 -0.00039 0.00077 -0.00046
Cl3 0.00187 -0.00150 0.00191
Cl4 -0.00040 0.00201 0.00102
Cl5 0.00164 -0.00151 -0.00077
Cl6 -0.00099 0.00057 0.00105
Cl7 0.00150 -0.00163 0.00164
Cl8 -0.00193 0.00108 -0.00218
Cl9 0.00123 0.00029 0.00121
Cl10 -0.00269 -0.00055 -0.00372
Cl11 0.00138 0.00137 -0.00203
Cl12 -0.00217 -0.00294 0.00290
Cl13 0.00037 -0.00083 0.00130
Cl14 0.00081 -0.00021 0.00093
Cl15 -0.00146 0.00073 -0.00014
Cl16 0.00037 -0.00042 0.00129
Cl17 0.00096 0.00023 0.00025
Cl18 -0.00170 -0.00021 0.00098
Cl19 0.00046 -0.00009 -0.00268
Cl20 -0.00327 0.00012 0.00054
Cl21 -0.00007 -0.00016 0.00103
Cl22 -0.00141 -0.00049 0.00032
Cl23 0.00029 -0.00115 -0.00163
Cl24 -0.00418 -0.00386 0.00162
Cl25 -0.00025 0.00002 -0.00007
Cl26 -0.00114 0.00024 -0.00008
Cl27 -0.00536 0.00027 -0.00282
Cl28 -0.00124 0.00011 0.00035
Cl29 0.00227 -0.00027 -0.00044
Cl30 -0.00202 0.00270 0.00074
Cl31 0.00027 -0.00257 0.00516
Cl32 -0.00161 0.00061 -0.00262
Cl33 0.00047 -0.00053 0.00107
Cl34 -0.00099 0.00205 -0.00079
Cl35 0.00030 -0.00119 -0.00259
Cl36 0.01526 0.03314 0.00055
K1 -0.00008 -0.00046 0.00004
K2 0.00125 -0.00043 -0.00046
K3 0.00106 -0.00076 -0.00006
K4 0.00102 -0.00465 -0.00228
V1 0.00107 0.00187 -0.00374
V2 0.00101 -0.00081 0.00084
V3 0.00133 -0.00084 0.00247
V4 -0.00049 0.00004 0.00078
V5 0.00271 -0.00063 0.00079
V6 -0.00147 0.00052 0.00178
V7 0.00094 0.00079 -0.00330
V8 -0.00207 -0.00033 -0.00184
V9 -0.00162 -0.00852 -0.00304
V10 0.00099 -0.00035 0.00152
V11 0.00119 -0.00206 0.00012
V12 -0.00148 0.00004 -0.00097
Rb1 -0.00031 0.00202 0.00067
Rb2 0.00067 0.00013 -0.00107
Rb3 -0.00636 -0.00302 0.00385
Rb4 0.00137 -0.00029 -0.00086
Tl1 0.00437 -0.00097 -0.00118
Tl2 0.00332 -0.00375 -0.00011
Tl3 -0.00208 0.00086 0.00140
Tl4 -0.00121 -0.00512 0.00195

Cl36 moved by 0.00156 0.00347 0.01451
Cl1 -0.00126 0.00099 -0.00008
Cl2 -0.00033 0.00107 0.00023
Cl3 0.00039 -0.00193 -0.00178
Cl4 0.00147 -0.00073 0.00405
Cl5 0.00171 -0.00090 -0.00025
Cl6 -0.00074 0.00127 0.00167
Cl7 0.00173 -0.00072 0.00148
Cl8 -0.00189 0.00012 -0.00260
Cl9 0.00112 0.00032 0.00191
Cl10 -0.00243 -0.00008 -0.00295
Cl11 0.00148 0.00119 -0.00122
Cl12 0.00022 0.00377 0.00104
Cl13 0.00065 -0.00209 0.00166
Cl14 0.00084 -0.00030 0.00126
Cl15 -0.00169 0.00148 -0.00037
Cl16 0.00025 -0.00031 0.00126
Cl17 0.00109 -0.00014 0.00045
Cl18 -0.00177 -0.00034 0.00110
Cl19 0.00218 0.00533 0.00543
Cl20 -0.00198 0.00044 -0.00108
Cl21 -0.00013 -0.00020 0.00183
Cl22 -0.00256 0.00204 -0.00218
Cl23 0.00041 -0.00110 -0.00110
Cl24 -0.00202 0.00029 0.00046
Cl25 0.00277 0.00091 0.00297
Cl26 -0.00110 0.00001 0.00047
Cl27 0.00108 0.00112 0.00023
Cl28 -0.00076 0.00033 0.00085
Cl29 0.00257 -0.00071 -0.00013
Cl30 -0.00201 0.00216 0.00232
Cl31 -0.00196 -0.00502 0.00469
Cl32 -0.00185 0.00194 -0.00157
Cl33 0.00035 -0.00038 0.00229
Cl34 -0.00149 0.00082 -0.00175
Cl35 0.00025 -0.00118 -0.00193
Cl36 -0.02063 0.00062 -0.07241
K1 0.00040 -0.00022 -0.00118
K2 0.00137 -0.00053 -0.00140
K3 0.00112 -0.00068 -0.00064
K4 -0.00071 0.00203 0.00310
V1 0.00157 0.00119 -0.00106
V2 -0.00040 0.00012 -0.00024
V3 0.00051 -0.00182 0.00162
V4 -0.00059 -0.00033 0.00014
V5 0.00076 -0.00291 0.00061
V6 -0.00195 0.00090 0.00226
V7 0.00048 0.00101 -0.00280
V8 -0.00200 0.00053 -0.00273
V9 0.02182 -0.00624 0.04990
V10 0.00112 -0.00048 0.00087
V11 0.00045 -0.00057 -0.00038
V12 -0.00139 -0.00047 -0.00314
Rb1 -0.00104 0.00015 0.00140
Rb2 0.00072 0.00017 -0.00154
Rb3 -0.00284 -0.00051 0.00271
Rb4 0.00131 -0.00075 -0.00201
Tl1 0.00433 -0.00212 -0.00054
Tl2 0.00235 0.00341 0.00508
Tl3 -0.00198 0.00071 -0.00001
Tl4 0.00065 -0.00264 0.00373

Cl36 moved by -0.00156 -0.00347 -0.01451
Cl1 -0.00119 0.00068 -0.00005
Cl2 -0.00047 0.00058 -0.00088
Cl3 -0.00063 0.00300 -0.00037
Cl4 -0.00317 0.00195 -0.00198
Cl5 0.00153 -0.00153 -0.00100
Cl6 -0.00100 0.00033 0.00071
Cl7 0.00172 -0.00109 0.00184
Cl8 -0.00239 0.00035 -0.00167
Cl9 0.00132 0.00032 0.00031
Cl10 -0.00074 -0.00055 -0.00169
Cl11 0.00131 0.00125 -0.00274
Cl12 -0.00099 0.00050 0.00430
Cl13 -0.00066 0.00163 -0.00099
Cl14 0.00086 0.00010 0.00034
Cl15 -0.00169 0.00121 0.00041
Cl16 0.00027 0.00019 0.00095
Cl17 0.00059 0.00062 -0.00013
Cl18 -0.00158 0.00048 0.00046
Cl19 0.00011 -0.00369 -0.00384
Cl20 -0.00306 0.00042 0.00003
Cl21 0.00007 -0.00008 0.00009
Cl22 -0.00152 -0.00003 0.00041
Cl23 0.00020 -0.00097 -0.00246
Cl24 -0.00275 -0.00111 0.00314
Cl25 -0.00181 -0.00080 -0.00108
Cl26 -0.00124 0.00020 -0.00061
Cl27 -0.00586 -0.00135 -0.00093
Cl28 -0.00132 -0.00014 0.00030
Cl29 0.00238 -0.00052 -0.00091
Cl30 -0.00231 0.00252 -0.00074
Cl31 0.00310 0.00204 -0.00189
Cl32 -0.00185 0.00192 -0.00177
Cl33 0.00053 -0.00077 0.00016
Cl34 -0.00060 0.00155 0.00022
Cl35 0.00030 -0.00122 -0.00308
Cl36 0.01503 0.00142 0.07377
K1 -0.00032 0.00000 0.00116
K2 0.00111 -0.00020 0.00032
K3 0.00096 -0.00091 0.00070
K4 0.00086 -0.00344 -0.00335
V1 0.00059 -0.00104 -0.00407
V2 0.00196 0.00019 0.00111
V3 0.00203 -0.00028 0.00218
V4 -0.00060 -0.00022 0.00147
V5 0.00280 0.00025 -0.00110
V6 -0.00077 -0.00100 0.00310
V7 0.00118 -0.00043 -0.00304
V8 -0.00229 -0.00075 -0.00011
V9 -0.01620 0.00451 -0.05113
V10 0.00125 -0.00043 0.00137
V11 0.00219 -0.00228 0.00080
V12 -0.00113 0.00071 0.00025
Rb1 -0.00044 0.00085 -0.00010
Rb2 0.00048 -0.00024 -0.00003
Rb3 0.00227 0.00176 -0.00333
Rb4 0.00139 -0.00019 -0.00018
Tl1 0.00431 -0.00190 -0.00181
Tl2 0.00388 -0.00325 -0.00266
Tl3 -0.00214 0.00093 0.00279
Tl4 0.00417 -0.00205 -0.00292

K1 moved by 0.01500 0.00004 0.00000
Cl1 -0.00115 0.00073 -0.00007
Cl2 0.00059 0.00075 -0.00077
Cl3 -0.00008 0.00084 -0.00093
Cl4 -0.00263 0.00119 0.00168
Cl5 0.00143 -0.00132 -0.00058
Cl6 -0.00080 0.00108 0.00093
Cl7 0.00159 -0.00116 0.00163
Cl8 -0.00053 -0.00008 -0.00083
Cl9 0.00247 -0.00143 0.00165
Cl10 -0.00173 -0.00031 -0.00236
Cl11 0.00750 0.00309 -0.00354
Cl12 -0.00029 0.00206 0.00263
Cl13 0.00004 -0.00033 0.00031
Cl14 0.00098 -0.00029 0.00102
Cl15 -0.00209 0.00157 -0.00027
Cl16 0.00019 0.00053 0.00104
Cl17 0.00083 0.00028 0.00009
Cl18 -0.00163 0.00014 0.00063
Cl19 0.00205 0.00151 -0.00008
Cl20 -0.00323 -0.00004 -0.00075
Cl21 -0.00026 -0.00034 0.00104
Cl22 -0.00210 0.00102 -0.00091
Cl23 0.00003 -0.00089 -0.00174
Cl24 -0.00232 -0.00051 0.00198
Cl25 0.00081 0.00008 0.00077
Cl26 -0.00092 -0.00020 -0.00023
Cl27 -0.00321 -0.00014 -0.00050
Cl28 -0.00213 0.00033 0.00041
Cl29 0.00252 -0.00052 -0.00035
Cl30 -0.00237 0.00204 0.00051
Cl31 0.00142 -0.00116 0.00132
Cl32 -0.00147 0.00230 -0.00184
Cl33 0.00574 0.00173 0.00320
Cl34 -0.00100 0.00125 -0.00085
Cl35 0.00228 -0.00329 -0.00332
Cl36 -0.00167 0.00059 0.00262
K1 -0.02345 -0.00341 -0.00255
K2 0.00316 -0.00092 -0.00143
K3 0.00138 -0.00148 -0.00026
K4 0.00010 -0.00065 -0.00001
V1 0.00122 -0.00016 -0.00252
V2 0.00515 0.00090 0.00269
V3 0.00142 -0.00106 0.00160
V4 -0.00160 0.00033 0.00142
V5 0.00318 -0.00080 -0.00037
V6 -0.00077 -0.00140 0.00247
V7 0.00092 0.00035 -0.00299
V8 -0.00227 0.00028 -0.00139
V9 0.00237 -0.00164 -0.00467
V10 0.00239 -0.00253 0.00236
V11 0.00112 -0.00144 0.00035
V12 -0.00294 0.00041 0.00082
Rb1 -0.00075 0.00058 0.00072
Rb2 -0.00001 0.00264 -0.00087
Rb3 -0.00021 0.00060 -0.00027
Rb4 0.00078 0.00239 -0.00126
Tl1 0.00440 -0.00206 -0.00098
Tl2 0.00225 0.00005 0.00136
Tl3 0.00118 -0.00010 0.00128
Tl4 0.00212 -0.00199 0.00102

K1 moved by -0.01500 -0.00004 0.00000
Cl1 -0.00130 0.00093 -0.00005
Cl2 -0.00138 0.00090 0.00012
Cl3 -0.00014 0.00021 -0.00118
Cl4 0.00092 0.00006 0.00036
Cl5 0.00181 -0.00111 -0.00067
Cl6 -0.00095 0.00053 0.00145
Cl7 0.00186 -0.00066 0.00170
Cl8 -0.00384 0.00059 -0.00353
Cl9 -0.00003 0.00205 0.00059
Cl10 -0.00146 -0.00032 -0.00231
Cl11 -0.00535 -0.00082 -0.00030
Cl12 -0.00049 0.00220 0.00270
Cl13 -0.00004 -0.00017 0.00038
Cl14 0.00072 0.00009 0.00058
Cl15 -0.00130 0.00112 0.00031
Cl16 0.00034 -0.00065 0.00118
Cl17 0.00084 0.00021 0.00023
Cl18 -0.00172 -0.00001 0.00093
Cl19 0.00026 0.00009 0.00146
Cl20 -0.00183 0.00091 -0.00029
Cl21 0.00021 0.00005 0.00088
Cl22 -0.00197 0.00100 -0.00088
Cl23 0.00057 -0.00117 -0.00182
Cl24 -0.00244 -0.00030 0.00163
Cl25 0.00022 0.00005 0.00118
Cl26 -0.00142 0.00040 0.00010
Cl27 -0.00159 -0.00008 -0.00018
Cl28 0.00005 -0.00015 0.00076
Cl29 0.00243 -0.00071 -0.00070
Cl30 -0.00196 0.00263 0.00111
Cl31 -0.00025 -0.00178 0.00145
Cl32 -0.00223 0.00156 -0.00150
Cl33 -0.00453 -0.00274 -0.00049
Cl34 -0.00109 0.00111 -0.00070
Cl35 -0.00177 0.00100 -0.00166
Cl36 -0.00219 0.00057 0.00193
K1 0.02393 0.00305 0.00234
K2 -0.00068 0.00020 0.00036
K3 0.00070 -0.00011 0.00032
K4 -0.00004 -0.00054 -0.00012
V1 0.00094 0.00033 -0.00262
V2 -0.00360 -0.00058 -0.00187
V3 0.00111 -0.00104 0.00220
V4 0.00042 -0.00088 0.00018
V5 0.00037 -0.00186 -0.00014
V6 -0.00193 0.00126 0.00287
V7 0.00075 0.00024 -0.00284
V8 -0.00202 -0.00049 -0.00145
V9 0.00163 0.00067 0.00010
V10 -0.00001 0.00162 -0.00013
V11 0.00150 -0.00140 0.00007
V12 0.00041 -0.00018 -0.00371
Rb1 -0.00072 0.00042 0.00059
Rb2 0.00124 -0.00270 -0.00070
Rb3 -0.00042 0.00062 -0.00032
Rb4 0.00189 -0.00333 -0.00094
Tl1 0.00424 -0.00196 -0.00135
Tl2 0.00402 0.00008 0.00109
Tl3 -0.00531 0.00172 0.00152
Tl4 0.00267 -0.00271 -0.00017

K1 moved by 0.00596 0.01376 0.00000
Cl1 -0.00133 0.00097 0.00012
Cl2 -0.00007 0.00163 -0.00034
Cl3 0.00018 0.00044 -0.00116
Cl4 -0.00088 0.00117 0.00085
Cl5 0.00168 -0.00102 -0.00048
Cl6 -0.00068 0.00145 0.00128
Cl7 0.00136 -0.00181 0.00168
Cl8 -0.00162 0.00162 -0.00207
Cl9 0.00055 0.00451 -0.00018
Cl10 -0.00165 -0.00030 -0.00242
Cl11 0.00552 0.00361 -0.00321
Cl12 -0.00043 0.00197 0.00238
Cl13 -0.00006 -0.00043 0.00041
Cl14 0.00061 -0.00048 0.00133
Cl15 -0.00166 0.00099 0.00025
Cl16 0.00064 -0.00085 0.00116
Cl17 0.00084 0.00004 0.00021
Cl18 -0.00174 -0.00035 0.00104
Cl19 0.00194 0.00285 -0.00016
Cl20 -0.00302 0.00014 -0.00087
Cl21 -0.00022 -0.00096 0.00088
Cl22 -0.00205 0.00091 -0.00074
Cl23 0.00010 -0.00175 -0.00169
Cl24 -0.00245 -0.00057 0.00217
Cl25 0.00070 0.00014 0.00073
Cl26 -0.00125 -0.00028 -0.00062
Cl27 -0.00272 0.00036 -0.00044
Cl28 -0.00130 0.00056 0.00072
Cl29 0.00248 -0.00056 -0.00069
Cl30 -0.00234 0.00211 0.00053
Cl31 0.00149 0.00009 0.00188
Cl32 -0.00172 0.00117 -0.00133
Cl33 0.00408 0.00222 0.00274
Cl34 -0.00094 0.00131 -0.00082
Cl35 -0.00057 0.00274 -0.00126
Cl36 -0.00182 0.00094 0.00222
K1 -0.01226 -0.02574 0.00031
K2 0.00145 -0.00105 -0.00040
K3 0.00058 0.00028 0.00022
K4 0.00003 -0.00067 0.00002
V1 0.00088 0.00175 -0.00219
V2 0.00197 -0.00122 0.00230
V3 0.00123 -0.00121 0.00197
V4 -0.00015 -0.00080 -0.00133
V5 0.00288 -0.00051 -0.00084
V6 -0.00136 0.00069 0.00268
V7 0.00105 0.00030 -0.00333
V8 -0.00181 0.00076 -0.00135
V9 0.00107 -0.00305 -0.00211
V10 -0.00001 0.00025 -0.00083
V11 0.00115 -0.00119 0.00057
V12 -0.00193 -0.00009 0.00064
Rb1 -0.00068 0.00075 0.00062
Rb2 0.00277 0.00532 -0.00071
Rb3 -0.00028 0.00061 -0.00031
Rb4 0.00378 0.00499 -0.00117
Tl1 0.00430 -0.00190 -0.00130
Tl2 0.00266 0.00006 0.00055
Tl3 -0.00168 -0.00013 0.00086
Tl4 0.00272 -0.00276 0.00109

K1 moved by -0.00596 -0.01376 0.00000
Cl1 -0.00111 0.00069 -0.00025
Cl2 -0.00072 0.00002 -0.00032
Cl3 -0.00041 0.00062 -0.00095
Cl4 -0.00085 0.00007 0.00119
Cl5 0.00156 -0.00141 -0.00076
Cl6 -0.00106 0.00016 0.00110
Cl7 0.00208 0.00000 0.00166
Cl8 -0.00266 -0.00115 -0.00217
Cl9 0.00197 -0.00402 0.00254
Cl10 -0.00153 -0.00033 -0.00224
Cl11 -0.00297 -0.00120 -0.00071
Cl12 -0.00035 0.00229 0.00295
Cl13 0.00006 -0.00007 0.00028
Cl14 0.00109 0.00027 0.00025
Cl15 -0.00173 0.00170 -0.00021
Cl16 -0.00012 0.00073 0.00106
Cl17 0.00084 0.00044 0.00011
Cl18 -0.00162 0.00048 0.00051
Cl19 0.00039 -0.00124 0.00151
Cl20 -0.00203 0.00071 -0.00017
Cl21 0.00016 0.00068 0.00104
Cl22 -0.00203 0.00111 -0.00105
Cl23 0.00052 -0.00032 -0.00186
Cl24 -0.00230 -0.00024 0.00144
Cl25 0.00033 0.00000 0.00122
Cl26 -0.00108 0.00049 0.00048
Cl27 -0.00208 -0.00058 -0.00025
Cl28 -0.00078 -0.00037 0.00045
Cl29 0.00247 -0.00067 -0.00036
Cl30 -0.00198 0.00256 0.00108
Cl31 -0.00032 -0.00312 0.00078
Cl32 -0.00198 0.00270 -0.00201
Cl33 -0.00302 -0.00333 -0.00015
Cl34 -0.00115 0.00106 -0.00073
Cl35 0.00100 -0.00497 -0.00371
Cl36 -0.00204 0.00023 0.00233
K1 0.01233 0.02553 -0.00046
K2 0.00104 0.00032 -0.00068
K3 0.00150 -0.00187 -0.00017
K4 0.00003 -0.00052 -0.00015
V1 0.00128 -0.00159 -0.00296
V2 -0.00041 0.00153 -0.00144
V3 0.00130 -0.00090 0.00184
V4 -0.00103 0.00025 0.00295
V5 0.00068 -0.00216 0.00033
V6 -0.00135 -0.00079 0.00266
V7 0.00061 0.00029 -0.00250
V8 -0.00248 -0.00097 -0.00148
V9 0.00294 0.00208 -0.00243
V10 0.00239 -0.00118 0.00306
V11 0.00147 -0.00165 -0.00014
V12 -0.00059 0.00031 -0.00354
Rb1 -0.00080 0.00024 0.00068
Rb2 -0.00160 -0.00546 -0.00086
Rb3 -0.00034 0.00060 -0.00028
Rb4 -0.00105 -0.00585 -0.00103
Tl1 0.00434 -0.00212 -0.00103
Tl2 0.00360 0.00007 0.00190
Tl3 -0.00244 0.00177 0.00192
Tl4 0.00206 -0.00194 -0.00024

K1 moved by 0.00156 0.00347 0.01451
Cl1 -0.00097 0.00119 -0.00094
Cl2 -0.00111 0.00134 0.00116
Cl3 0.00040 0.00006 -0.00128
Cl4 -0.00020 0.00036 0.00194
Cl5 0.00193 -0.00091 -0.00105
Cl6 -0.00148 0.00140 0.00034
Cl7 0.00151 -0.00105 0.00191
Cl8 -0.00073 0.00006 0.00114
Cl9 0.00173 -0.00123 0.00340
Cl10 -0.00157 -0.00057 -0.00367
Cl11 0.00117 0.00130 0.00034
Cl12 -0.00038 0.00174 0.00164
Cl13 0.00006 -0.00029 -0.00030
Cl14 0.00116 0.00025 0.00069
Cl15 -0.00163 0.00145 -0.00017
Cl16 0.00051 -0.00038 0.00183
Cl17 0.00089 0.00028 -0.00026
Cl18 -0.00183 0.00044 0.00030
Cl19 0.00081 0.00059 0.00263
Cl20 -0.00286 0.00004 -0.00040
Cl21 -0.00004 -0.00040 0.00141
Cl22 -0.00203 0.00123 -0.00176
Cl23 0.00025 -0.00105 -0.00063
Cl24 -0.00210 -0.00017 0.00095
Cl25 0.00058 -0.00039 -0.00024
Cl26 -0.00120 -0.00057 -0.00045
Cl27 -0.00215 -0.00010 -0.00060
Cl28 -0.00112 0.00037 0.00144
Cl29 0.00250 -0.00110 -0.00097
Cl30 -0.00259 0.00191 0.00026
Cl31 0.00102 -0.00064 0.00318
Cl32 -0.00186 0.00213 -0.00132
Cl33 0.00403 0.00152 0.00437
Cl34 -0.00122 0.00129 -0.00184
Cl35 -0.00029 0.00079 0.00032
Cl36 -0.00198 0.00066 0.00111
K1 -0.00561 -0.00515 -0.02076
K2 0.00106 -0.00011 -0.00090
K3 0.00116 -0.00083 -0.00028
K4 -0.00002 -0.00052 0.00091
V1 0.00066 0.00219 -0.00195
V2 0.00225 0.00061 -0.00102
V3 0.00004 -0.00044 0.00475
V4 -0.00046 -0.00266 0.00270
V5 0.00065 -0.00222 0.00017
V6 -0.00152 0.00057 0.00164
V7 0.00052 -0.00004 -0.00205
V8 -0.00198 0.00010 -0.00113
V9 -0.00065 0.00009 -0.00002
V10 0.00131 -0.00213 -0.00112
V11 0.00118 -0.00095 0.00135
V12 0.00011 0.00161 0.00159
Rb1 -0.00066 0.00051 0.00130
Rb2 0.00104 0.00133 -0.00300
Rb3 -0.00041 0.00066 0.00061
Rb4 0.00187 0.00096 -0.00340
Tl1 0.00423 -0.00208 0.00009
Tl2 0.00335 -0.00060 0.00293
Tl3 -0.00047 -0.00028 0.00056
Tl4 0.00315 -0.00219 0.00259

K1 moved by -0.00156 -0.00347 -0.01451
Cl1 -0.00147 0.00048 0.00081
Cl2 0.00024 0.00034 -0.00154
Cl3 -0.00063 0.00099 -0.00083
Cl4 -0.00154 0.00087 0.00008
Cl5 0.00132 -0.00152 -0.00019
Cl6 -0.00027 0.00022 0.00204
Cl7 0.00194 -0.00076 0.00142
Cl8 -0.00371 0.00048 -0.00559
Cl9 0.00072 0.00182 -0.00115
Cl10 -0.00161 -0.00006 -0.00100
Cl11 0.00165 0.00115 -0.00431
Cl12 -0.00040 0.00252 0.00369
Cl13 -0.00006 -0.00021 0.00100
Cl14 0.00054 -0.00045 0.00091
Cl15 -0.00176 0.00124 0.00021
Cl16 0.00002 0.00026 0.00039
Cl17 0.00079 0.00020 0.00059
Cl18 -0.00152 -0.00030 0.00126
Cl19 0.00152 0.00102 -0.00127
Cl20 -0.00219 0.00081 -0.00064
Cl21 -0.00002 0.00011 0.00052
Cl22 -0.00205 0.00079 -0.00003
Cl23 0.00035 -0.00101 -0.00292
Cl24 -0.00265 -0.00064 0.00265
Cl25 0.00045 0.00052 0.00219
Cl26 -0.00114 0.00077 0.00032
Cl27 -0.00265 -0.00013 -0.00009
Cl28 -0.00097 -0.00018 -0.00029
Cl29 0.00245 -0.00014 -0.00007
Cl30 -0.00174 0.00276 0.00136
Cl31 0.00017 -0.00250 -0.00064
Cl32 -0.00185 0.00174 -0.00202
Cl33 -0.00290 -0.00259 -0.00177
Cl34 -0.00087 0.00107 0.00029
Cl35 0.00081 -0.00314 -0.00534
Cl36 -0.00188 0.00051 0.00345
K1 0.00550 0.00492 0.02083
K2 0.00143 -0.00062 -0.00019
K3 0.00092 -0.00076 0.00033
K4 0.00008 -0.00067 -0.00104
V1 0.00150 -0.00205 -0.00320
V2 -0.00069 -0.00031 0.00190
V3 0.00248 -0.00167 -0.00092
V4 -0.00072 0.00207 -0.00109
V5 0.00291 -0.00044 -0.00068
V6 -0.00119 -0.00068 0.00371
V7 0.00114 0.00063 -0.00379
V8 -0.00231 -0.00031 -0.00171
V9 0.00470 -0.00107 -0.00455
V10 0.00107 0.00122 0.00337
V11 0.00144 -0.00188 -0.00093
V12 -0.00260 -0.00137 -0.00448
Rb1 -0.00082 0.00049 0.00001
Rb2 0.00017 -0.00137 0.00145
Rb3 -0.00021 0.00055 -0.00121
Rb4 0.00081 -0.00191 0.00119
Tl1 0.00441 -0.00195 -0.00243
Tl2 0.00291 0.00073 -0.00049
Tl3 -0.00365 0.00191 0.00221
Tl4 0.00162 -0.00251 -0.00175

K2 moved by 0.01500 0.00004 0.00000
Cl1 -0.00118 0.00119 -0.00017
Cl2 -0.00224 0.00138 -0.00111
Cl3 -0.00009 0.00045 -0.00106
Cl4 -0.00066 0.00044 0.00077
Cl5 0.00237 -0.00093 -0.00056
Cl6 -0.00151 0.00029 0.00136
Cl7 0.00177 -0.00082 0.00153
Cl8 -0.00200 0.00047 -0.00169
Cl9 0.00073 0.00031 0.00124
Cl10 -0.00137 -0.00028 -0.00273
Cl11 0.00343 -0.00097 -0.00326
Cl12 -0.00045 0.00216 0.00273
Cl13 -0.00043 -0.00001 0.00063
Cl14 0.00081 0.00048 0.00088
Cl15 -0.00141 0.00135 0.00019
Cl16 0.00051 -0.00040 0.00123
Cl17 0.00074 -0.00019 0.00043
Cl18 -0.00130 0.00045 0.00100
Cl19 0.00101 0.00075 0.00059
Cl20 -0.00246 0.00054 -0.00042
Cl21 0.00249 -0.00367 0.00189
Cl22 -0.00199 0.00104 -0.00086
Cl23 0.00028 -0.00162 -0.00222
Cl24 -0.00247 -0.00038 0.00179
Cl25 -0.00035 0.00004 0.00114
Cl26 -0.00224 0.00032 0.00010
Cl27 -0.00229 -0.00020 -0.00034
Cl28 -0.00007 0.00003 0.00077
Cl29 0.00346 0.00033 0.00057
Cl30 -0.00080 0.00212 -0.00053
Cl31 0.00053 -0.00147 0.00140
Cl32 -0.00210 0.00161 -0.00138
Cl33 0.00715 0.00072 0.00326
Cl34 -0.00112 0.00102 -0.00094
Cl35 0.00675 0.00125 -0.00520
Cl36 -0.00202 0.00061 0.00241
K1 0.00196 -0.00072 -0.00027
K2 -0.02391 -0.00177 0.00281
K3 0.00053 0.00185 0.00017
K4 -0.00012 -0.00028 -0.00048
V1 0.00093 0.00008 -0.00267
V2 -0.00032 0.00071 -0.00020
V3 0.00170 -0.00230 0.00453
V4 0.00005 -0.00170 0.00090
V5 0.00191 -0.00138 0.00007
V6 -0.00143 0.00030 0.00275
V7 0.00093 -0.00002 -0.00302
V8 -0.00095 -0.00223 -0.00252
V9 0.00205 -0.00042 -0.00217
V10 -0.00052 -0.00007 -0.00129
V11 0.00282 -0.00077 0.00034
V12 0.00329 0.00091 -0.00366
Rb1 -0.00068 0.00045 0.00066
Rb2 0.00095 -0.00069 -0.00049
Rb3 -0.00089 0.00057 -0.00043
Rb4 0.00329 -0.00107 -0.00022
Tl1 0.00426 -0.00191 -0.00136
Tl2 0.00333 0.00002 0.00104
Tl3 -0.00320 0.00444 0.00177
Tl4 0.00254 -0.00241 0.00034

K2 moved by -0.01500 -0.00004 0.00000
Cl1 -0.00126 0.00048 0.00004
Cl2 0.00147 0.00027 0.00046
Cl3 -0.00014 0.00060 -0.00105
Cl4 -0.00108 0.00080 0.00127
Cl5 0.00088 -0.00150 -0.00070
Cl6 -0.00024 0.00133 0.00101
Cl7 0.00168 -0.00100 0.00180
Cl8 -0.00229 0.00001 -0.00257
Cl9 0.00170 0.00034 0.00098
Cl10 -0.00180 -0.00034 -0.00194
Cl11 -0.00065 0.00338 -0.00072
Cl12 -0.00033 0.00210 0.00259
Cl13 0.00043 -0.00049 0.00006
Cl14 0.00089 -0.00068 0.00071
Cl15 -0.00198 0.00134 -0.00016
Cl16 0.00002 0.00028 0.00099
Cl17 0.00093 0.00068 -0.00011
Cl18 -0.00206 -0.00031 0.00056
Cl19 0.00124 0.00081 0.00087
Cl20 -0.00260 0.00031 -0.00063
Cl21 -0.00259 0.00351 0.00002
Cl22 -0.00209 0.00097 -0.00093
Cl23 0.00032 -0.00044 -0.00132
Cl24 -0.00228 -0.00043 0.00181
Cl25 0.00139 0.00009 0.00081
Cl26 -0.00010 -0.00012 -0.00025
Cl27 -0.00251 -0.00002 -0.00035
Cl28 -0.00201 0.00016 0.00039
Cl29 0.00155 -0.00150 -0.00152
Cl30 -0.00359 0.00258 0.00224
Cl31 0.00063 -0.00147 0.00136
Cl32 -0.00160 0.00225 -0.00196
Cl33 -0.00689 -0.00201 -0.00092
Cl34 -0.00097 0.00134 -0.00061
Cl35 -0.00586 -0.00348 -0.00008
Cl36 -0.00184 0.00055 0.00214
K1 -0.00189 0.00050 0.00023
K2 0.02675 0.00084 -0.00366
K3 0.00154 -0.00344 -0.00011
K4 0.00018 -0.00091 0.00036
V1 0.00124 0.00007 -0.00247
V2 0.00189 -0.00040 0.00107
V3 0.00080 0.00019 -0.00069
V4 -0.00124 0.00112 0.00072
V5 0.00166 -0.00129 -0.00058
V6 -0.00127 -0.00042 0.00259
V7 0.00072 0.00063 -0.00281
V8 -0.00334 0.00203 -0.00032
V9 0.00197 -0.00056 -0.00238
V10 0.00289 -0.00084 0.00352
V11 -0.00021 -0.00207 0.00009
V12 -0.00583 -0.00067 0.00079
Rb1 -0.00079 0.00054 0.00065
Rb2 0.00025 0.00063 -0.00108
Rb3 0.00026 0.00064 -0.00017
Rb4 -0.00060 0.00015 -0.00199
Tl1 0.00438 -0.00211 -0.00097
Tl2 0.00293 0.00011 0.00141
Tl3 -0.00089 -0.00282 0.00102
Tl4 0.00223 -0.00228 0.00051

K2 moved by 0.00596 0.01376 0.00000
Cl1 -0.00093 0.00078 0.00008
Cl2 -0.00045 0.00146 -0.00014
Cl3 -0.00019 0.00037 -0.00106
Cl4 -0.00110 0.00037 0.00041
Cl5 0.00226 0.00105 -0.00269
Cl6 -0.00137 0.00061 0.00161
Cl7 0.00174 -0.00094 0.00178
Cl8 -0.00188 0.00097 -0.00211
Cl9 0.00003 -0.00045 0.00108
Cl10 -0.00145 0.00004 -0.00235
Cl11 -0.00059 0.00658 0.00085
Cl12 -0.00038 0.00208 0.00276
Cl13 0.00007 -0.00064 0.00012
Cl14 0.00123 -0.00093 0.00077
Cl15 -0.00152 0.00134 0.00025
Cl16 0.00017 -0.00055 0.00158
Cl17 0.00063 -0.00101 0.00063
Cl18 -0.00163 -0.00083 0.00049
Cl19 0.00112 0.00099 0.00069
Cl20 -0.00254 0.00010 -0.00081
Cl21 -0.00179 0.00582 -0.00071
Cl22 -0.00214 0.00080 -0.00054
Cl23 0.00045 -0.00249 -0.00242
Cl24 -0.00241 -0.00045 0.00182
Cl25 0.00018 0.00053 0.00103
Cl26 -0.00136 0.00051 -0.00021
Cl27 -0.00249 0.00009 -0.00056
Cl28 -0.00071 0.00093 0.00064
Cl29 0.00329 0.00172 0.00060
Cl30 -0.00160 0.00375 0.00073
Cl31 0.00057 -0.00165 0.00129
Cl32 -0.00208 0.00156 -0.00140
Cl33 0.00492 0.00139 0.00262
Cl34 -0.00112 0.00099 -0.00113
Cl35 0.00505 0.00186 -0.00459
Cl36 -0.00194 0.00065 0.00216
K1 0.00028 -0.00081 0.00030
K2 -0.00993 -0.03041 -0.00017
K3 0.00330 0.00453 0.00005
K4 0.00024 -0.00084 -0.00045
V1 0.00096 0.00037 -0.00292
V2 0.00115 -0.00054 0.00257
V3 0.00036 -0.00381 0.00184
V4 -0.00047 0.00036 0.00053
V5 0.00174 -0.00143 -0.00032
V6 -0.00095 0.00077 0.00284
V7 0.00053 0.00186 -0.00341
V8 -0.00348 0.00080 0.00069
V9 0.00223 -0.00061 -0.00186
V10 0.00047 -0.00046 -0.00126
V11 0.00251 -0.00030 0.00086
V12 -0.00010 -0.00134 -0.00322
Rb1 -0.00077 0.00056 0.00056
Rb2 0.00007 0.00103 -0.00093
Rb3 -0.00058 0.00063 0.00020
Rb4 0.00156 -0.00091 -0.00128
Tl1 0.00446 -0.00166 -0.00130
Tl2 0.00319 0.00007 0.00122
Tl3 0.00084 0.00720 0.00164
Tl4 0.00237 -0.00245 0.00056

K2 moved by -0.00596 -0.01376 0.00000
Cl1 -0.00151 0.00088 -0.00021
Cl2 -0.00034 0.00019 -0.00051
Cl3 -0.00004 0.00069 -0.00105
Cl4 -0.00064 0.00087 0.00164
Cl5 0.00100 -0.00359 0.00157
Cl6 -0.00036 0.00100 0.00076
Cl7 0.00171 -0.00087 0.00155
Cl8 -0.00240 -0.00049 -0.00215
Cl9 0.00243 0.00109 0.00114
Cl10 -0.00173 -0.00067 -0.00232
Cl11 0.00350 -0.00433 -0.00497
Cl12 -0.00040 0.00218 0.00256
Cl13 -0.00007 0.00014 0.00058
Cl14 0.00047 0.00073 0.00082
Cl15 -0.00187 0.00135 -0.00021
Cl16 0.00035 0.00043 0.00064
Cl17 0.00104 0.00150 -0.00032
Cl18 -0.00172 0.00097 0.00107
Cl19 0.00114 0.00056 0.00078
Cl20 -0.00252 0.00075 -0.00024
Cl21 0.00155 -0.00585 0.00258
Cl22 -0.00194 0.00122 -0.00124
Cl23 0.00014 0.00044 -0.00112
Cl24 -0.00235 -0.00036 0.00178
Cl25 0.00085 -0.00040 0.00092
Cl26 -0.00098 -0.00030 0.00007
Cl27 -0.00231 -0.00032 -0.00013
Cl28 -0.00137 -0.00074 0.00052
Cl29 0.00175 -0.00288 -0.00152
Cl30 -0.00271 0.00092 0.00087
Cl31 0.00060 -0.00130 0.00147
Cl32 -0.00162 0.00231 -0.00193
Cl33 -0.00427 -0.00256 -0.00021
Cl34 -0.00098 0.00138 -0.00042
Cl35 -0.00427 -0.00420 -0.00059
Cl36 -0.00191 0.00051 0.00240
K1 -0.00022 0.00060 -0.00031
K2 0.01241 0.02967 -0.00072
K3 -0.00119 -0.00606 0.00000
K4 -0.00018 -0.00034 0.00033
V1 0.00120 -0.00022 -0.00222
V2 0.00042 0.00086 -0.00172
V3 0.00216 0.00171 0.00196
V4 -0.00072 -0.00091 0.00109
V5 0.00183 -0.00124 -0.00018
V6 -0.00175 -0.00088 0.00249
V7 0.00114 -0.00126 -0.00242
V8 -0.00081 -0.00102 -0.00352
V9 0.00179 -0.00036 -0.00270
V10 0.00190 -0.00046 0.00349
V11 0.00011 -0.00255 -0.00044
V12 -0.00242 0.00157 0.00031
Rb1 -0.00071 0.00044 0.00075
Rb2 0.00113 -0.00109 -0.00064
Rb3 -0.00004 0.00057 -0.00080
Rb4 0.00114 -0.00003 -0.00091
Tl1 0.00418 -0.00236 -0.00103
Tl2 0.00308 0.00005 0.00123
Tl3 -0.00503 -0.00570 0.00113
Tl4 0.00240 -0.00224 0.00029

K2 moved by 0.00156 0.00347 0.01451
Cl1 -0.00159 0.00130 -0.00027
Cl2 -0.00106 0.00137 0.00058
Cl3 -0.00013 0.00052 -0.00150
Cl4 -0.00129 0.00016 0.00084
Cl5 0.00183 -0.00201 0.00239
Cl6 -0.00088 0.00130 0.00162
Cl7 0.00168 -0.00046 0.00133
Cl8 -0.00145 0.00007 -0.00312
Cl9 0.00084 0.00020 0.00192
Cl10 -0.00175 -0.00025 -0.00374
Cl11 -0.00106 0.00625 0.00253
Cl12 -0.00039 0.00214 0.00191
Cl13 -0.00001 -0.00056 0.00001
Cl14 0.00083 -0.00020 0.00147
Cl15 -0.00165 0.00176 -0.00090
Cl16 0.00024 0.00039 0.00099
Cl17 0.00098 -0.00040 0.00057
Cl18 -0.00167 -0.00062 0.00091
Cl19 0.00077 0.00060 0.00022
Cl20 -0.00241 -0.00009 -0.00110
Cl21 0.00007 -0.00025 0.00295
Cl22 -0.00197 0.00127 -0.00172
Cl23 0.00022 -0.00111 -0.00137
Cl24 -0.00254 -0.00032 0.00072
Cl25 0.00017 0.00024 0.00057
Cl26 -0.00118 0.00001 0.00071
Cl27 -0.00270 -0.00040 -0.00130
Cl28 -0.00054 0.00009 0.00080
Cl29 0.00334 0.00099 0.00234
Cl30 -0.00306 0.00307 0.00435
Cl31 0.00053 -0.00153 0.00099
Cl32 -0.00152 0.00211 -0.00211
Cl33 0.00290 0.00036 0.00403
Cl34 -0.00127 0.00096 -0.00189
Cl35 -0.00195 -0.00195 0.00022
Cl36 -0.00197 0.00053 0.00141
K1 -0.00076 0.00024 -0.00032
K2 0.00137 -0.00889 -0.02375
K3 0.00168 0.00044 -0.00199
K4 -0.00033 -0.00096 0.00112
V1 0.00112 -0.00028 -0.00180
V2 0.00098 0.00211 0.00343
V3 0.00361 -0.00304 0.00442
V4 -0.00038 -0.00053 -0.00013
V5 0.00297 -0.00186 0.00234
V6 -0.00137 0.00012 0.00286
V7 0.00104 -0.00108 -0.00249
V8 -0.00287 0.00212 -0.00259
V9 0.00239 -0.00027 -0.00132
V10 -0.00039 -0.00195 0.00304
V11 0.00299 0.00008 0.00115
V12 -0.00234 -0.00116 -0.00372
Rb1 -0.00063 0.00037 0.00147
Rb2 0.00022 0.00047 -0.00122
Rb3 -0.00049 0.00118 0.00121
Rb4 0.00166 -0.00100 -0.00156
Tl1 0.00414 -0.00189 -0.00026
Tl2 0.00330 0.00002 0.00251
Tl3 -0.00082 0.00251 -0.00150
Tl4 0.00256 -0.00229 0.00181

K2 moved by -0.00156 -0.00347 -0.01451
Cl1 -0.00085 0.00037 0.00014
Cl2 0.00026 0.00029 -0.00122
Cl3 -0.00009 0.00053 -0.00061
Cl4 -0.00045 0.00109 0.00119
Cl5 0.00143 -0.00053 -0.00353
Cl6 -0.00087 0.00031 0.00076
Cl7 0.00177 -0.00135 0.00200
Cl8 -0.00284 0.00040 -0.00114
Cl9 0.00159 0.00045 0.00030
Cl10 -0.00143 -0.00038 -0.00093
Cl11 0.00398 -0.00412 -0.00666
Cl12 -0.00038 0.00212 0.00342
Cl13 0.00000 0.00006 0.00069
Cl14 0.00087 0.00000 0.00013
Cl15 -0.00175 0.00092 0.00094
Cl16 0.00029 -0.00051 0.00122
Cl17 0.00069 0.00088 -0.00024
Cl18 -0.00168 0.00075 0.00065
Cl19 0.00149 0.00096 0.00124
Cl20 -0.00265 0.00095 0.00005
Cl21 -0.00012 -0.00008 -0.00100
Cl22 -0.00211 0.00075 -0.00007
Cl23 0.00039 -0.00095 -0.00219
Cl24 -0.00222 -0.00050 0.00289
Cl25 0.00086 -0.00011 0.00138
Cl26 -0.00115 0.00019 -0.00084
Cl27 -0.00210 0.00018 0.00062
Cl28 -0.00160 0.00012 0.00016
Cl29 0.00180 -0.00206 -0.00314
Cl30 -0.00140 0.00166 -0.00254
Cl31 0.00063 -0.00141 0.00177
Cl32 -0.00219 0.00175 -0.00123
Cl33 -0.00207 -0.00151 -0.00155
Cl34 -0.00082 0.00140 0.00034
Cl35 0.00257 -0.00041 -0.00525
Cl36 -0.00189 0.00064 0.00315
K1 0.00083 -0.00045 0.00031
K2 0.00092 0.00838 0.02250
K3 0.00039 -0.00205 0.00203
K4 0.00038 -0.00023 -0.00124
V1 0.00105 0.00043 -0.00334
V2 0.00059 -0.00182 -0.00259
V3 -0.00106 0.00091 -0.00058
V4 -0.00080 -0.00002 0.00174
V5 0.00059 -0.00080 -0.00286
V6 -0.00133 -0.00024 0.00249
V7 0.00063 0.00167 -0.00334
V8 -0.00142 -0.00233 -0.00027
V9 0.00163 -0.00071 -0.00323
V10 0.00280 0.00105 -0.00081
V11 -0.00036 -0.00292 -0.00072
V12 -0.00018 0.00138 0.00080
Rb1 -0.00084 0.00063 -0.00015
Rb2 0.00098 -0.00054 -0.00035
Rb3 -0.00014 0.00003 -0.00180
Rb4 0.00103 0.00006 -0.00063
Tl1 0.00450 -0.00213 -0.00208
Tl2 0.00297 0.00011 -0.00006
Tl3 -0.00330 -0.00086 0.00430
Tl4 0.00222 -0.00241 -0.00096

K3 moved by 0.01500 0.00004 0.00000
Cl1 -0.00163 0.00109 0.00019
Cl2 -0.00048 0.00141 -0.00028
Cl3 0.00017 0.00055 -0.00091
Cl4 -0.00059 0.00032 0.00123
Cl5 0.00138 -0.00147 -0.00073
Cl6 -0.00041 0.00116 0.00125
Cl7 0.00160 -0.00096 0.00154
Cl8 -0.00209 0.00030 -0.00198
Cl9 0.00369 -0.00211 0.00191
Cl10 -0.00156 -0.00031 -0.00231
Cl11 0.00104 0.00107 -0.00191
Cl12 -0.00047 0.00221 0.00264
Cl13 -0.00086 -0.00026 0.00055
Cl14 -0.00020 0.00019 0.00100
Cl15 -0.00159 0.00124 0.00005
Cl16 0.00124 -0.00010 0.00127
Cl17 0.00211 0.00110 0.00182
Cl18 0.00009 -0.00010 -0.00087
Cl19 0.00108 0.00077 0.00078
Cl20 -0.00277 0.00015 -0.00023
Cl21 0.00826 0.00275 0.00327
Cl22 -0.00196 0.00093 -0.00105
Cl23 0.00818 0.00128 -0.00608
Cl24 -0.00239 -0.00038 0.00187
Cl25 0.00056 0.00036 0.00086
Cl26 -0.00300 0.00063 -0.00086
Cl27 -0.00237 -0.00020 -0.00031
Cl28 -0.00084 -0.00014 0.00036
Cl29 0.00332 -0.00040 -0.00032
Cl30 -0.00288 0.00176 0.00105
Cl31 0.00063 -0.00136 0.00122
Cl32 -0.00169 0.00217 -0.00132
Cl33 0.00054 -0.00105 0.00139
Cl34 -0.00086 0.00117 -0.00113
Cl35 0.00204 -0.00302 -0.00328
Cl36 -0.00200 0.00060 0.00236
K1 0.00038 -0.00076 0.00023
K2 0.00075 0.00232 -0.00046
K3 -0.02740 -0.00492 0.00405
K4 -0.00001 -0.00052 -0.00016
V1 0.00123 0.00000 -0.00220
V2 0.00064 0.00057 0.00032
V3 0.00145 -0.00124 0.00186
V4 0.00054 -0.00251 -0.00029
V5 0.00184 -0.00124 -0.00017
V6 -0.00301 0.00020 0.00041
V7 0.00227 0.00075 -0.00282
V8 0.00248 0.00060 -0.00388
V9 0.00183 -0.00048 -0.00241
V10 0.00014 0.00016 0.00056
V11 0.00172 -0.00259 0.00268
V12 -0.00069 -0.00110 -0.00118
Rb1 -0.00063 0.00047 0.00052
Rb2 0.00261 -0.00073 0.00016
Rb3 -0.00045 0.00088 -0.00076
Rb4 0.00331 -0.00101 -0.00134
Tl1 0.00345 -0.00207 -0.00131
Tl2 0.00325 0.00001 0.00111
Tl3 -0.00346 0.00430 0.00170
Tl4 0.00250 -0.00242 0.00041

K3 moved by -0.01500 -0.00004 0.00000
Cl1 -0.00082 0.00058 -0.00032
Cl2 -0.00031 0.00024 -0.00037
Cl3 -0.00039 0.00050 -0.00120
Cl4 -0.00115 0.00092 0.00081
Cl5 0.00186 -0.00096 -0.00052
Cl6 -0.00134 0.00046 0.00113
Cl7 0.00184 -0.00086 0.00179
Cl8 -0.00219 0.00017 -0.00228
Cl9 -0.00130 0.00287 0.00030
Cl10 -0.00162 -0.00032 -0.00235
Cl11 0.00175 0.00136 -0.00204
Cl12 -0.00031 0.00205 0.00269
Cl13 0.00086 -0.00025 0.00014
Cl14 0.00190 -0.00040 0.00059
Cl15 -0.00180 0.00145 -0.00001
Cl16 -0.00071 -0.00002 0.00094
Cl17 -0.00038 -0.00056 -0.00140
Cl18 -0.00352 0.00027 0.00253
Cl19 0.00118 0.00079 0.00069
Cl20 -0.00228 0.00071 -0.00082
Cl21 -0.00905 -0.00325 -0.00147
Cl22 -0.00212 0.00109 -0.00073
Cl23 -0.00720 -0.00316 0.00221
Cl24 -0.00236 -0.00043 0.00174
Cl25 0.00048 -0.00022 0.00109
Cl26 0.00069 -0.00042 0.00072
Cl27 -0.00243 -0.00002 -0.00038
Cl28 -0.00124 0.00033 0.00081
Cl29 0.00164 -0.00082 -0.00074
Cl30 -0.00145 0.00292 0.00056
Cl31 0.00054 -0.00159 0.00154
Cl32 -0.00202 0.00170 -0.00202
Cl33 0.00034 -0.00009 0.00107
Cl34 -0.00123 0.00119 -0.00042
Cl35 -0.00149 0.00061 -0.00174
Cl36 -0.00186 0.00057 0.00219
K1 -0.00031 0.00054 -0.00025
K2 0.00176 -0.00305 -0.00062
K3 0.02994 0.00317 -0.00374
K4 0.00007 -0.00067 0.00004
V1 0.00094 0.00015 -0.00294
V2 0.00092 -0.00026 0.00054
V3 0.00106 -0.00084 0.00196
V4 -0.00173 0.00197 0.00191
V5 0.00172 -0.00143 -0.00034
V6 0.00029 -0.00031 0.00493
V7 -0.00062 -0.00016 -0.00301
V8 -0.00679 -0.00081 0.00108
V9 0.00219 -0.00050 -0.00214
V10 0.00225 -0.00107 0.00169
V11 0.00088 -0.00026 -0.00224
V12 -0.00183 0.00131 -0.00171
Rb1 -0.00085 0.00053 0.00079
Rb2 -0.00141 0.00068 -0.00175
Rb3 -0.00016 0.00033 0.00016
Rb4 -0.00062 0.00006 -0.00087
Tl1 0.00519 -0.00195 -0.00102
Tl2 0.00301 0.00012 0.00134
Tl3 -0.00069 -0.00266 0.00108
Tl4 0.00228 -0.00228 0.00044

K3 moved by 0.00596 0.01376 0.00000
Cl1 -0.00122 0.00051 -0.00027
Cl2 -0.00003 0.00004 -0.00042
Cl3 0.00005 0.00057 -0.00087
Cl4 -0.00088 0.00026 0.00163
Cl5 0.00092 -0.00222 -0.00108
Cl6 -0.00068 0.00018 0.00079
Cl7 0.00173 -0.00072 0.00159
Cl8 -0.00222 -0.00024 -0.00240
Cl9 -0.00071 0.00498 -0.00035
Cl10 -0.00164 -0.00055 -0.00201
Cl11 0.00049 0.00030 -0.00132
Cl12 -0.00035 0.00204 0.00259
Cl13 -0.00032 0.00024 0.00047
Cl14 0.00056 0.00045 0.00070
Cl15 -0.00182 0.00153 -0.00027
Cl16 0.00060 0.00079 0.00106
Cl17 0.00219 0.00237 0.00213
Cl18 -0.00119 0.00150 0.00079
Cl19 0.00113 0.00058 0.00066
Cl20 -0.00274 0.00019 -0.00021
Cl21 0.00541 0.00294 0.00258
Cl22 -0.00207 0.00094 -0.00124
Cl23 0.00634 0.00163 -0.00529
Cl24 -0.00231 -0.00030 0.00166
Cl25 0.00084 -0.00008 0.00111
Cl26 -0.00118 0.00056 0.00010
Cl27 -0.00244 -0.00029 -0.00029
Cl28 -0.00129 -0.00031 0.00010
Cl29 0.00354 0.00146 -0.00165
Cl30 -0.00269 0.00189 0.00112
Cl31 0.00061 -0.00144 0.00153
Cl32 -0.00158 0.00264 -0.00174
Cl33 0.00094 -0.00211 0.00129
Cl34 -0.00095 0.00151 -0.00067
Cl35 -0.00065 0.00375 -0.00094
Cl36 -0.00193 0.00054 0.00243
K1 -0.00046 0.00098 -0.00020
K2 0.00344 0.00492 -0.00060
K3 -0.01398 -0.02938 0.00083
K4 0.00008 -0.00031 -0.00008
V1 0.00110 -0.00007 -0.00249
V2 0.00102 0.00106 0.00014
V3 0.00118 0.00089 0.00147
V4 -0.00179 0.00027 0.00265
V5 0.00197 -0.00139 0.00012
V6 -0.00205 -0.00031 0.00055
V7 0.00192 0.00092 -0.00233
V8 -0.00077 -0.00153 -0.00352
V9 0.00183 -0.00020 -0.00270
V10 0.00171 -0.00102 0.00357
V11 0.00022 -0.00400 -0.00007
V12 -0.00134 0.00097 -0.00125
Rb1 -0.00071 0.00049 0.00065
Rb2 0.00093 -0.00074 -0.00087
Rb3 -0.00008 0.00036 -0.00077
Rb4 0.00152 -0.00092 -0.00078
Tl1 0.00389 -0.00207 -0.00052
Tl2 0.00310 -0.00003 0.00134
Tl3 0.00046 0.00725 0.00131
Tl4 0.00234 -0.00224 0.00027

K3 moved by -0.00596 -0.01376 0.00000
Cl1 -0.00123 0.00116 0.00014
Cl2 -0.00077 0.00161 -0.00024
Cl3 -0.00028 0.00049 -0.00124
Cl4 -0.00086 0.00099 0.00042
Cl5 0.00231 -0.00021 -0.00018
Cl6 -0.00106 0.00144 0.00158
Cl7 0.00172 -0.00110 0.00174
Cl8 -0.00207 0.00071 -0.00186
Cl9 0.00300 -0.00414 0.00253
Cl10 -0.00154 -0.00008 -0.00266
Cl11 0.00229 0.00213 -0.00262
Cl12 -0.00043 0.00222 0.00274
Cl13 0.00032 -0.00074 0.00022
Cl14 0.00114 -0.00065 0.00090
Cl15 -0.00157 0.00116 0.00031
Cl16 -0.00007 -0.00092 0.00116
Cl17 -0.00043 -0.00182 -0.00168
Cl18 -0.00215 -0.00137 0.00075
Cl19 0.00113 0.00098 0.00080
Cl20 -0.00231 0.00067 -0.00084
Cl21 -0.00578 -0.00327 -0.00071
Cl22 -0.00200 0.00108 -0.00054
Cl23 -0.00551 -0.00365 0.00155
Cl24 -0.00245 -0.00051 0.00195
Cl25 0.00019 0.00021 0.00084
Cl26 -0.00115 -0.00035 -0.00023
Cl27 -0.00236 0.00007 -0.00040
Cl28 -0.00079 0.00050 0.00107
Cl29 0.00142 -0.00280 0.00073
Cl30 -0.00163 0.00277 0.00050
Cl31 0.00056 -0.00150 0.00123
Cl32 -0.00212 0.00122 -0.00160
Cl33 -0.00004 0.00095 0.00117
Cl34 -0.00114 0.00085 -0.00087
Cl35 0.00131 -0.00634 -0.00423
Cl36 -0.00193 0.00062 0.00213
K1 0.00053 -0.00119 0.00018
K2 -0.00098 -0.00571 -0.00048
K3 0.01606 0.02780 -0.00058
K4 -0.00002 -0.00088 -0.00004
V1 0.00107 0.00022 -0.00264
V2 0.00054 -0.00075 0.00070
V3 0.00135 -0.00299 0.00235
V4 0.00060 -0.00085 -0.00103
V5 0.00159 -0.00127 -0.00064
V6 -0.00066 0.00018 0.00479
V7 -0.00026 -0.00034 -0.00350
V8 -0.00352 0.00132 0.00068
V9 0.00218 -0.00078 -0.00185
V10 0.00067 0.00011 -0.00134
V11 0.00239 0.00117 0.00047
V12 -0.00118 -0.00073 -0.00165
Rb1 -0.00077 0.00051 0.00066
Rb2 0.00027 0.00067 -0.00071
Rb3 -0.00054 0.00086 0.00017
Rb4 0.00117 -0.00001 -0.00142
Tl1 0.00474 -0.00196 -0.00181
Tl2 0.00316 0.00015 0.00111
Tl3 -0.00453 -0.00549 0.00147
Tl4 0.00244 -0.00245 0.00058

K3 moved by 0.00156 0.00347 0.01451
Cl1 -0.00129 0.00056 -0.00027
Cl2 -0.00046 0.00074 0.00034
Cl3 -0.00005 0.00095 -0.00186
Cl4 -0.00084 0.00108 0.00115
Cl5 0.00174 -0.00140 -0.00037
Cl6 -0.00096 0.00038 0.00145
Cl7 0.00145 -0.00112 0.00122
Cl8 -0.00202 -0.00043 -0.00280
Cl9 0.00128 0.00026 0.00306
Cl10 -0.00160 -0.00022 -0.00318
Cl11 0.00092 0.00093 -0.00128
Cl12 -0.00052 0.00195 0.00144
Cl13 -0.00033 -0.00006 0.00000
Cl14 0.00085 -0.00014 0.00159
Cl15 -0.00204 0.00109 -0.00117
Cl16 0.00080 0.00000 0.00130
Cl17 0.00247 0.00165 0.00394
Cl18 -0.00326 0.00089 0.00469
Cl19 0.00108 0.00071 0.00033
Cl20 -0.00212 0.00078 -0.00095
Cl21 0.00287 0.00131 0.00385
Cl22 -0.00222 0.00085 -0.00190
Cl23 -0.00278 -0.00170 0.00147
Cl24 -0.00228 -0.00036 0.00084
Cl25 0.00019 0.00047 0.00065
Cl26 -0.00179 0.00059 0.00081
Cl27 -0.00242 -0.00014 -0.00079
Cl28 -0.00150 -0.00039 0.00020
Cl29 0.00242 -0.00136 0.00187
Cl30 -0.00200 0.00257 0.00112
Cl31 0.00045 -0.00098 0.00096
Cl32 -0.00124 0.00172 -0.00258
Cl33 0.00050 -0.00092 0.00206
Cl34 -0.00126 0.00133 -0.00214
Cl35 -0.00097 0.00304 0.00081
Cl36 -0.00195 0.00067 0.00162
K1 -0.00037 0.00049 -0.00041
K2 0.00194 0.00096 -0.00257
K3 0.00083 -0.00883 -0.02359
K4 -0.00004 -0.00052 0.00054
V1 0.00226 -0.00051 0.00014
V2 0.00074 0.00041 0.00055
V3 0.00156 -0.00232 0.00243
V4 -0.00127 0.00186 -0.00039
V5 0.00217 -0.00110 0.00080
V6 -0.00299 -0.00168 0.00457
V7 0.00240 0.00156 -0.00218
V8 -0.00308 -0.00130 -0.00378
V9 0.00204 -0.00081 -0.00161
V10 0.00148 0.00154 0.00430
V11 0.00357 -0.00322 0.00262
V12 -0.00117 -0.00016 -0.00228
Rb1 -0.00073 0.00048 0.00153
Rb2 0.00099 -0.00064 -0.00121
Rb3 -0.00063 0.00031 0.00088
Rb4 0.00053 -0.00007 -0.00141
Tl1 0.00397 -0.00128 0.00095
Tl2 0.00329 0.00011 0.00258
Tl3 -0.00118 0.00194 -0.00156
Tl4 0.00263 -0.00255 0.00161

K3 moved by -0.00156 -0.00347 -0.01451
Cl1 -0.00115 0.00110 0.00015
Cl2 -0.00034 0.00091 -0.00099
Cl3 -0.00017 0.00010 -0.00025
Cl4 -0.00090 0.00016 0.00088
Cl5 0.00150 -0.00104 -0.00087
Cl6 -0.00078 0.00123 0.00093
Cl7 0.00200 -0.00069 0.00211
Cl8 -0.00227 0.00090 -0.00147
Cl9 0.00117 0.00036 -0.00083
Cl10 -0.00158 -0.00041 -0.00148
Cl11 0.00187 0.00150 -0.00268
Cl12 -0.00025 0.00231 0.00389
Cl13 0.00033 -0.00044 0.00070
Cl14 0.00085 -0.00007 0.00001
Cl15 -0.00135 0.00161 0.00121
Cl16 -0.00033 -0.00010 0.00071
Cl17 -0.00058 -0.00100 -0.00334
Cl18 -0.00026 -0.00069 -0.00293
Cl19 0.00117 0.00085 0.00113
Cl20 -0.00294 0.00007 -0.00010
Cl21 -0.00298 -0.00160 -0.00190
Cl22 -0.00186 0.00117 0.00012
Cl23 0.00346 -0.00032 -0.00505
Cl24 -0.00247 -0.00045 0.00277
Cl25 0.00084 -0.00034 0.00130
Cl26 -0.00055 -0.00038 -0.00094
Cl27 -0.00238 -0.00008 0.00010
Cl28 -0.00058 0.00059 0.00096
Cl29 0.00254 0.00003 -0.00282
Cl30 -0.00232 0.00210 0.00050
Cl31 0.00072 -0.00197 0.00180
Cl32 -0.00248 0.00214 -0.00076
Cl33 0.00039 -0.00023 0.00040
Cl34 -0.00083 0.00103 0.00059
Cl35 0.00163 -0.00570 -0.00597
Cl36 -0.00191 0.00049 0.00293
K1 0.00044 -0.00071 0.00039
K2 0.00055 -0.00167 0.00150
K3 0.00107 0.00738 0.02342
K4 0.00010 -0.00067 -0.00067
V1 -0.00010 0.00066 -0.00530
V2 0.00083 -0.00010 0.00031
V3 0.00097 0.00022 0.00139
V4 0.00008 -0.00242 0.00198
V5 0.00139 -0.00156 -0.00131
V6 0.00031 0.00158 0.00077
V7 -0.00073 -0.00097 -0.00365
V8 -0.00121 0.00108 0.00091
V9 0.00198 -0.00016 -0.00294
V10 0.00091 -0.00249 -0.00208
V11 -0.00092 0.00035 -0.00218
V12 -0.00135 0.00039 -0.00063
Rb1 -0.00074 0.00052 -0.00022
Rb2 0.00020 0.00057 -0.00035
Rb3 0.00001 0.00090 -0.00148
Rb4 0.00217 -0.00086 -0.00078
Tl1 0.00466 -0.00274 -0.00328
Tl2 0.00298 0.00002 -0.00014
Tl3 -0.00296 -0.00033 0.00432
Tl4 0.00214 -0.00215 -0.00076

K4 moved by 0.01500 0.00004 0.00000
Cl1 -0.00223 0.00110 0.00013
Cl2 -0.00123 0.00081 -0.00016
Cl3 0.00081 0.00050 -0.00100
Cl4 -0.00078 0.00053 0.00103
Cl5 0.00311 -0.00131 -0.00192
Cl6 0.00037 0.00166 0.00277
Cl7 0.00151 -0.00117 0.00193
Cl8 -0.00212 0.00026 -0.00212
Cl9 0.00129 0.00025 0.00095
Cl10 0.00508 0.00181 -0.00066
Cl11 0.00143 0.00125 -0.00191
Cl12 0.00594 0.00429 -0.00055
Cl13 -0.00005 0.00031 0.00038
Cl14 0.00046 0.00014 0.00104
Cl15 -0.00147 0.00108 0.00023
Cl16 0.00052 -0.00003 0.00124
Cl17 0.00127 0.00060 0.00023
Cl18 -0.00189 -0.00021 0.00072
Cl19 0.00112 0.00085 0.00078
Cl20 -0.00268 0.00034 -0.00055
Cl21 -0.00001 -0.00013 0.00098
Cl22 0.00061 -0.00200 -0.00020
Cl23 0.00024 -0.00098 -0.00180
Cl24 -0.00272 -0.00060 0.00183
Cl25 -0.00129 0.00060 0.00031
Cl26 -0.00112 0.00040 -0.00019
Cl27 -0.00229 -0.00031 -0.00055
Cl28 -0.00101 0.00001 0.00060
Cl29 0.00177 -0.00115 -0.00034
Cl30 -0.00133 0.00257 0.00093
Cl31 0.00067 -0.00123 0.00160
Cl32 -0.00181 0.00206 -0.00175
Cl33 0.00064 -0.00060 0.00088
Cl34 -0.00103 0.00088 -0.00074
Cl35 0.00025 -0.00121 -0.00242
Cl36 -0.00092 -0.00086 0.00172
K1 0.00011 -0.00013 -0.00006
K2 0.00109 -0.00007 -0.00096
K3 0.00100 -0.00072 -0.00006
K4 -0.02530 -0.00321 0.00253
V1 -0.00048 0.00029 -0.00468
V2 0.00083 0.00022 0.00047
V3 0.00568 -0.00031 -0.00035
V4 0.00082 0.00019 0.00092
V5 0.00169 -0.00095 -0.00033
V6 -0.00119 -0.00013 0.00302
V7 0.00193 -0.00186 -0.00394
V8 -0.00198 -0.00031 -0.00147
V9 0.00107 0.00009 -0.00274
V10 0.00103 -0.00043 0.00097
V11 0.00186 -0.00266 0.00050
V12 -0.00085 -0.00103 0.00103
Rb1 0.00112 -0.00020 0.00160
Rb2 0.00070 -0.00007 -0.00091
Rb3 -0.00082 0.00333 -0.00024
Rb4 0.00140 -0.00050 -0.00110
Tl1 0.00304 0.00131 -0.00097
Tl2 0.00378 -0.00095 0.00164
Tl3 -0.00294 0.00076 0.00127
Tl4 0.00532 -0.00315 0.00043

K4 moved by -0.01500 -0.00004 0.00000
Cl1 -0.00021 0.00058 -0.00025
Cl2 0.00043 0.00085 -0.00048
Cl3 -0.00103 0.00055 -0.00111
Cl4 -0.00096 0.00072 0.00101
Cl5 0.00020 -0.00115 0.00058
Cl6 -0.00217 -0.00010 -0.00050
Cl7 0.00194 -0.00065 0.00140
Cl8 -0.00216 0.00021 -0.00215
Cl9 0.00114 0.00040 0.00127
Cl10 -0.00762 -0.00227 -0.00390
Cl11 0.00136 0.00118 -0.00205
Cl12 -0.00705 -0.00019 0.00617
Cl13 0.00005 -0.00081 0.00031
Cl14 0.00124 -0.00034 0.00056
Cl15 -0.00192 0.00161 -0.00020
Cl16 0.00000 -0.00009 0.00098
Cl17 0.00040 -0.00012 0.00010
Cl18 -0.00146 0.00035 0.00083
Cl19 0.00113 0.00071 0.00069
Cl20 -0.00237 0.00052 -0.00049
Cl21 -0.00005 -0.00016 0.00095
Cl22 -0.00465 0.00390 -0.00157
Cl23 0.00037 -0.00108 -0.00175
Cl24 -0.00203 -0.00021 0.00178
Cl25 0.00229 -0.00047 0.00165
Cl26 -0.00122 -0.00019 0.00006
Cl27 -0.00251 0.00009 -0.00014
Cl28 -0.00107 0.00018 0.00056
Cl29 0.00318 -0.00008 -0.00070
Cl30 -0.00301 0.00209 0.00069
Cl31 0.00049 -0.00172 0.00116
Cl32 -0.00189 0.00180 -0.00158
Cl33 0.00024 -0.00054 0.00158
Cl34 -0.00106 0.00148 -0.00081
Cl35 0.00031 -0.00119 -0.00258
Cl36 -0.00294 0.00205 0.00285
K1 -0.00004 -0.00008 0.00004
K2 0.00139 -0.00065 -0.00011
K3 0.00108 -0.00086 0.00011
K4 0.02499 0.00221 -0.00288
V1 0.00265 -0.00014 -0.00046
V2 0.00073 0.00009 0.00038
V3 -0.00314 -0.00180 0.00413
V4 -0.00200 -0.00075 0.00068
V5 0.00187 -0.00171 -0.00018
V6 -0.00152 0.00002 0.00232
V7 -0.00027 0.00244 -0.00189
V8 -0.00230 0.00008 -0.00137
V9 0.00294 -0.00107 -0.00182
V10 0.00135 -0.00048 0.00126
V11 0.00077 -0.00016 -0.00009
V12 -0.00164 0.00126 -0.00395
Rb1 -0.00259 0.00118 -0.00027
Rb2 0.00050 0.00001 -0.00066
Rb3 0.00017 -0.00212 -0.00036
Rb4 0.00129 -0.00043 -0.00110
Tl1 0.00562 -0.00533 -0.00137
Tl2 0.00249 0.00108 0.00080
Tl3 -0.00118 0.00087 0.00151
Tl4 -0.00054 -0.00154 0.00044

K4 moved by 0.00596 0.01376 0.00000
Cl1 -0.00150 0.00134 -0.00016
Cl2 -0.00070 0.00129 -0.00021
Cl3 0.00021 0.00131 -0.00109
Cl4 -0.00098 0.00078 0.00077
Cl5 0.00209 0.00020 -0.00062
Cl6 0.00044 0.00295 0.00310
Cl7 0.00154 -0.00113 0.00193
Cl8 -0.00220 0.00005 -0.00210
Cl9 0.00119 0.00023 0.00079
Cl10 0.00271 0.00213 -0.00108
Cl11 0.00146 0.00131 -0.00212
Cl12 0.00437 0.00472 -0.00006
Cl13 0.00040 -0.00101 0.00027
Cl14 0.00086 -0.00043 0.00060
Cl15 -0.00168 0.00099 0.00059
Cl16 0.00042 -0.00004 0.00128
Cl17 0.00102 -0.00039 -0.00020
Cl18 -0.00229 -0.00095 0.00045
Cl19 0.00113 0.00039 0.00059
Cl20 -0.00248 0.00061 -0.00064
Cl21 -0.00009 -0.00040 0.00129
Cl22 -0.00424 0.00601 -0.00214
Cl23 0.00034 -0.00112 -0.00186
Cl24 -0.00320 -0.00124 0.00231
Cl25 0.00053 0.00055 0.00112
Cl26 -0.00084 -0.00002 0.00004
Cl27 -0.00262 -0.00047 -0.00082
Cl28 -0.00108 -0.00006 0.00063
Cl29 0.00195 -0.00099 -0.00024
Cl30 -0.00119 0.00444 -0.00055
Cl31 0.00077 -0.00084 0.00128
Cl32 -0.00182 0.00188 -0.00166
Cl33 0.00053 -0.00021 0.00130
Cl34 -0.00078 -0.00010 -0.00082
Cl35 0.00029 -0.00123 -0.00236
Cl36 -0.00237 0.00441 0.00376
K1 0.00001 -0.00017 0.00006
K2 0.00147 -0.00062 -0.00100
K3 0.00110 -0.00052 0.00000
K4 -0.01237 -0.02848 0.00067
V1 0.00045 -0.00010 -0.00452
V2 0.00098 0.00012 0.00079
V3 0.00253 -0.00240 -0.00001
V4 0.00050 0.00040 0.00138
V5 0.00198 -0.00054 -0.00045
V6 -0.00137 -0.00015 0.00273
V7 -0.00033 0.00086 -0.00117
V8 -0.00226 0.00175 -0.00186
V9 0.00244 -0.00096 -0.00023
V10 0.00101 -0.00023 0.00073
V11 0.00124 -0.00064 0.00039
V12 -0.00233 -0.00245 -0.00164
Rb1 -0.00045 -0.00012 0.00058
Rb2 0.00063 -0.00002 -0.00079
Rb3 0.00191 0.00614 -0.00030
Rb4 0.00132 -0.00041 -0.00121
Tl1 0.00682 0.00416 -0.00132
Tl2 0.00230 0.00171 0.00087
Tl3 -0.00249 0.00077 0.00203
Tl4 0.00274 -0.00302 0.00094

K4 moved by -0.00596 -0.01376 0.00000
Cl1 -0.00094 0.00033 0.00003
Cl2 -0.00009 0.00036 -0.00044
Cl3 -0.00044 -0.00025 -0.00103
Cl4 -0.00076 0.00047 0.00127
Cl5 0.00115 -0.00263 -0.00061
Cl6 -0.00228 -0.00140 -0.00086
Cl7 0.00191 -0.00069 0.00140
Cl8 -0.00208 0.00042 -0.00216
Cl9 0.00124 0.00041 0.00143
Cl10 -0.00563 -0.00273 -0.00354
Cl11 0.00133 0.00112 -0.00183
Cl12 -0.00535 -0.00050 0.00555
Cl13 -0.00040 0.00051 0.00042
Cl14 0.00084 0.00023 0.00100
Cl15 -0.00171 0.00170 -0.00056
Cl16 0.00010 -0.00009 0.00093
Cl17 0.00066 0.00087 0.00052
Cl18 -0.00105 0.00108 0.00112
Cl19 0.00113 0.00117 0.00087
Cl20 -0.00258 0.00025 -0.00040
Cl21 0.00003 0.00011 0.00064
Cl22 0.00033 -0.00421 0.00040
Cl23 0.00027 -0.00094 -0.00169
Cl24 -0.00154 0.00043 0.00128
Cl25 0.00049 -0.00041 0.00083
Cl26 -0.00149 0.00023 -0.00018
Cl27 -0.00218 0.00025 0.00013
Cl28 -0.00100 0.00025 0.00053
Cl29 0.00299 -0.00023 -0.00081
Cl30 -0.00315 0.00034 0.00204
Cl31 0.00040 -0.00210 0.00148
Cl32 -0.00188 0.00198 -0.00167
Cl33 0.00035 -0.00093 0.00115
Cl34 -0.00133 0.00248 -0.00073
Cl35 0.00027 -0.00116 -0.00265
Cl36 -0.00158 -0.00308 0.00093
K1 0.00006 -0.00005 -0.00008
K2 0.00101 -0.00011 -0.00008
K3 0.00099 -0.00107 0.00005
K4 0.01242 0.02737 -0.00093
V1 0.00171 0.00026 -0.00062
V2 0.00059 0.00018 0.00006
V3 0.00000 0.00029 0.00382
V4 -0.00168 -0.00095 0.00023
V5 0.00158 -0.00213 -0.00005
V6 -0.00134 0.00004 0.00260
V7 0.00200 -0.00026 -0.00467
V8 -0.00204 -0.00197 -0.00099
V9 0.00158 -0.00002 -0.00432
V10 0.00137 -0.00069 0.00150
V11 0.00138 -0.00221 0.00003
V12 -0.00019 0.00268 -0.00125
Rb1 -0.00103 0.00112 0.00074
Rb2 0.00057 -0.00004 -0.00079
Rb3 -0.00250 -0.00485 -0.00029
Rb4 0.00137 -0.00053 -0.00098
Tl1 0.00177 -0.00830 -0.00100
Tl2 0.00397 -0.00159 0.00158
Tl3 -0.00163 0.00087 0.00076
Tl4 0.00204 -0.00168 -0.00009

K4 moved by 0.00156 0.00347 0.01451
Cl1 -0.00126 0.00078 0.00074
Cl2 -0.00077 0.00101 -0.00053
Cl3 0.00044 0.00052 -0.00099
Cl4 -0.00122 0.00036 -0.00015
Cl5 0.00070 -0.00070 0.00251
Cl6 0.00059 0.00211 0.00475
Cl7 0.00205 -0.00061 0.00129
Cl8 -0.00214 0.00011 -0.00243
Cl9 0.00108 0.00006 0.00014
Cl10 0.00077 0.00086 0.00058
Cl11 0.00149 0.00126 -0.00305
Cl12 -0.00297 0.00138 0.00559
Cl13 -0.00009 -0.00029 0.00109
Cl14 0.00076 -0.00037 0.00061
Cl15 -0.00162 0.00179 0.00014
Cl16 0.00032 0.00035 0.00028
Cl17 0.00076 -0.00018 0.00047
Cl18 -0.00155 -0.00016 0.00109
Cl19 0.00122 0.00018 0.00029
Cl20 -0.00279 0.00021 -0.00100
Cl21 0.00008 0.00001 0.00015
Cl22 -0.00198 0.00086 0.00112
Cl23 0.00018 -0.00126 -0.00310
Cl24 -0.00282 -0.00061 0.00246
Cl25 -0.00017 0.00059 0.00199
Cl26 -0.00154 0.00055 -0.00025
Cl27 -0.00280 -0.00060 -0.00072
Cl28 -0.00106 0.00009 0.00012
Cl29 0.00265 -0.00033 -0.00019
Cl30 -0.00224 0.00176 0.00320
Cl31 0.00120 -0.00161 0.00065
Cl32 -0.00189 0.00234 -0.00209
Cl33 0.00047 -0.00055 0.00003
Cl34 -0.00090 0.00076 0.00026
Cl35 0.00020 -0.00106 -0.00327
Cl36 -0.00258 0.00413 0.00539
K1 0.00008 -0.00005 0.00096
K2 0.00090 -0.00066 0.00063
K3 0.00096 -0.00071 0.00063
K4 -0.00047 -0.00799 -0.02150
V1 -0.00052 -0.00148 -0.00071
V2 0.00114 0.00037 0.00155
V3 0.00040 -0.00219 -0.00051
V4 0.00098 0.00102 0.00151
V5 0.00175 -0.00111 -0.00012
V6 -0.00021 -0.00056 0.00541
V7 0.00024 0.00238 -0.00418
V8 -0.00184 -0.00147 -0.00101
V9 0.00222 0.00147 0.00060
V10 0.00117 -0.00079 0.00188
V11 0.00146 -0.00177 -0.00074
V12 0.00104 -0.00165 0.00087
Rb1 -0.00027 -0.00008 0.00025
Rb2 0.00062 -0.00004 0.00015
Rb3 0.00030 0.00195 -0.00243
Rb4 0.00146 -0.00059 -0.00024
Tl1 0.00508 -0.00083 -0.00413
Tl2 0.00236 0.00114 0.00060
Tl3 -0.00248 0.00163 0.00352
Tl4 0.00106 -0.00173 -0.00012

K4 moved by -0.00156 -0.00347 -0.01451
Cl1 -0.00118 0.00089 -0.00088
Cl2 -0.00002 0.00064 -0.00013
Cl3 -0.00062 0.00052 -0.00094
Cl4 -0.00052 0.00088 0.00219
Cl5 0.00269 -0.00178 -0.00394
Cl6 -0.00255 -0.00066 -0.00266
Cl7 0.00140 -0.00120 0.00204
Cl8 -0.00215 0.00037 -0.00183
Cl9 0.00136 0.00058 0.00207
Cl10 -0.00390 -0.00149 -0.00526
Cl11 0.00130 0.00117 -0.00091
Cl12 0.00213 0.00285 -0.00023
Cl13 0.00009 -0.00021 -0.00040
Cl14 0.00094 0.00017 0.00098
Cl15 -0.00176 0.00090 -0.00010
Cl16 0.00020 -0.00047 0.00193
Cl17 0.00091 0.00067 -0.00015
Cl18 -0.00180 0.00030 0.00047
Cl19 0.00104 0.00137 0.00118
Cl20 -0.00227 0.00064 -0.00005
Cl21 -0.00014 -0.00030 0.00177
Cl22 -0.00211 0.00119 -0.00293
Cl23 0.00043 -0.00080 -0.00046
Cl24 -0.00194 -0.00021 0.00115
Cl25 0.00120 -0.00046 -0.00004
Cl26 -0.00080 -0.00035 0.00012
Cl27 -0.00200 0.00037 0.00003
Cl28 -0.00102 0.00010 0.00105
Cl29 0.00229 -0.00090 -0.00087
Cl30 -0.00209 0.00301 -0.00168
Cl31 -0.00003 -0.00133 0.00211
Cl32 -0.00181 0.00153 -0.00125
Cl33 0.00042 -0.00060 0.00243
Cl34 -0.00119 0.00160 -0.00181
Cl35 0.00035 -0.00134 -0.00173
Cl36 -0.00138 -0.00273 -0.00069
K1 -0.00001 -0.00016 -0.00098
K2 0.00159 -0.00006 -0.00171
K3 0.00112 -0.00088 -0.00058
K4 0.00073 0.00668 0.02161
V1 0.00266 0.00162 -0.00443
V2 0.00043 -0.00006 -0.00070
V3 0.00213 0.00010 0.00435
V4 -0.00218 -0.00158 0.00009
V5 0.00181 -0.00155 -0.00040
V6 -0.00249 0.00045 -0.00005
V7 0.00143 -0.00180 -0.00163
V8 -0.00245 0.00126 -0.00183
V9 0.00179 -0.00242 -0.00513
V10 0.00121 -0.00013 0.00035
V11 0.00115 -0.00107 0.00117
V12 -0.00359 0.00191 -0.00379
Rb1 -0.00121 0.00108 0.00105
Rb2 0.00058 -0.00002 -0.00172
Rb3 -0.00093 -0.00076 0.00183
Rb4 0.00123 -0.00034 -0.00196
Tl1 0.00357 -0.00317 0.00181
Tl2 0.00390 -0.00101 0.00184
Tl3 -0.00164 -0.00001 -0.00075
Tl4 0.00371 -0.00297 0.00096

V1 moved by 0.01500 0.00004 0.00000
Cl1 -0.00144 0.00084 -0.00028
Cl2 -0.00046 0.00085 -0.00040
Cl3 0.02917 0.00931 -0.01087
Cl4 -0.00116 -0.00076 0.00021
Cl5 0.00154 -0.00125 -0.00064
Cl6 -0.00083 0.00076 0.00083
Cl7 0.03444 0.00927 -0.00753
Cl8 -0.00235 0.00090 -0.00179
Cl9 0.00165 0.00004 0.00082
Cl10 -0.00247 -0.00033 -0.00172
Cl11 0.00114 0.00134 -0.00202
Cl12 0.01677 -0.00176 0.02060
Cl13 -0.00007 -0.00020 0.00036
Cl14 0.00076 -0.00010 0.00088
Cl15 0.00980 -0.00574 -0.00256
Cl16 0.01141 -0.00123 0.01316
Cl17 0.00094 0.00030 -0.00006
Cl18 -0.00174 0.00002 0.00059
Cl19 0.00101 -0.00060 0.00051
Cl20 -0.00518 0.00051 -0.00033
Cl21 0.00057 -0.00017 0.00101
Cl22 -0.00232 0.00150 0.00003
Cl23 -0.00090 -0.00079 -0.00296
Cl24 -0.00255 -0.00150 0.00076
Cl25 0.00033 0.00030 0.00067
Cl26 -0.00121 0.00017 -0.00011
Cl27 -0.00242 -0.00134 -0.00058
Cl28 0.00023 -0.00035 0.00074
Cl29 0.00238 -0.00061 -0.00062
Cl30 -0.00212 0.00235 0.00080
Cl31 0.01235 -0.00938 -0.00248
Cl32 -0.00422 0.00333 -0.00169
Cl33 0.00061 -0.00080 0.00123
Cl34 -0.00101 0.00128 -0.00085
Cl35 -0.00037 -0.00052 -0.00308
Cl36 -0.00074 0.00007 0.00278
K1 0.00017 -0.00038 -0.00039
K2 0.00109 -0.00043 -0.00047
K3 0.00118 -0.00084 0.00124
K4 -0.00154 -0.00061 -0.00154
V1 -0.11435 -0.00544 -0.01383
V2 0.00137 0.00045 0.00064
V3 0.00168 -0.00125 0.00176
V4 -0.00061 -0.00025 0.00120
V5 -0.00196 0.00646 0.00199
V6 0.00627 0.00073 0.00879
V7 0.00124 0.00026 -0.00327
V8 -0.00206 -0.00005 -0.00135
V9 -0.00169 0.00722 -0.00012
V10 0.00194 -0.00516 0.00211
V11 0.00138 -0.00160 0.00035
V12 -0.00131 0.00003 -0.00120
Rb1 0.00386 -0.00036 0.00194
Rb2 0.00096 -0.00123 -0.00359
Rb3 -0.00036 0.00105 -0.00040
Rb4 0.00268 0.00008 -0.00249
Tl1 0.00256 -0.00051 -0.00079
Tl2 0.00393 -0.00030 0.00104
Tl3 -0.00208 0.00111 0.00192
Tl4 0.00408 -0.00469 0.00110

V1 moved by -0.01500 -0.00004 0.00000
Cl1 -0.00101 0.00082 0.00015
Cl2 -0.00033 0.00080 -0.00025
Cl3 -0.02713 -0.00704 0.00808
Cl4 -0.00059 0.00199 0.00182
Cl5 0.00170 -0.00118 -0.00061
Cl6 -0.00091 0.00085 0.00154
Cl7 -0.03319 -0.01249 0.01182
Cl8 -0.00194 -0.00043 -0.00247
Cl9 0.00079 0.00060 0.00140
Cl10 -0.00071 -0.00030 -0.00295
Cl11 0.00165 0.00109 -0.00194
Cl12 -0.01752 0.00611 -0.01572
Cl13 0.00007 -0.00030 0.00033
Cl14 0.00095 -0.00011 0.00072
Cl15 -0.01317 0.00830 0.00258
Cl16 -0.01077 0.00101 -0.01050
Cl17 0.00073 0.00018 0.00038
Cl18 -0.00162 0.00012 0.00097
Cl19 0.00124 0.00216 0.00095
Cl20 0.00015 0.00033 -0.00070
Cl21 -0.00063 -0.00011 0.00091
Cl22 -0.00176 0.00052 -0.00180
Cl23 0.00152 -0.00127 -0.00060
Cl24 -0.00221 0.00070 0.00286
Cl25 0.00070 -0.00016 0.00128
Cl26 -0.00113 0.00004 -0.00003
Cl27 -0.00238 0.00112 -0.00011
Cl28 -0.00232 0.00054 0.00042
Cl29 0.00257 -0.00062 -0.00043
Cl30 -0.00220 0.00233 0.00082
Cl31 -0.01112 0.00646 0.00528
Cl32 0.00051 0.00055 -0.00165
Cl33 0.00027 -0.00035 0.00123
Cl34 -0.00108 0.00109 -0.00070
Cl35 0.00092 -0.00188 -0.00192
Cl36 -0.00312 0.00110 0.00177
K1 -0.00011 0.00017 0.00037
K2 0.00140 -0.00030 -0.00061
K3 0.00090 -0.00075 -0.00119
K4 0.00159 -0.00058 0.00141
V1 0.11624 0.00585 0.00839
V2 0.00020 -0.00013 0.00021
V3 0.00084 -0.00085 0.00206
V4 -0.00058 -0.00031 0.00042
V5 0.00552 -0.00912 -0.00249
V6 -0.00896 -0.00083 -0.00342
V7 0.00042 0.00033 -0.00256
V8 -0.00224 -0.00016 -0.00149
V9 0.00571 -0.00820 -0.00445
V10 0.00042 0.00425 0.00013
V11 0.00124 -0.00124 0.00007
V12 -0.00122 0.00020 -0.00170
Rb1 -0.00536 0.00136 -0.00064
Rb2 0.00024 0.00117 0.00203
Rb3 -0.00026 0.00016 -0.00019
Rb4 0.00001 -0.00102 0.00029
Tl1 0.00607 -0.00351 -0.00153
Tl2 0.00233 0.00042 0.00141
Tl3 -0.00204 0.00052 0.00087
Tl4 0.00070 0.00000 -0.00025

V1 moved by 0.00596 0.01376 0.00000
Cl1 -0.00114 0.00111 -0.00004
Cl2 -0.00045 0.00080 -0.00032
Cl3 0.01939 0.01545 -0.00940
Cl4 -0.00248 -0.00037 -0.00024
Cl5 0.00161 -0.00110 -0.00058
Cl6 -0.00087 0.00110 0.00091
Cl7 0.02483 0.01596 -0.00518
Cl8 -0.00121 -0.00253 -0.00180
Cl9 0.00121 0.00054 0.00054
Cl10 -0.00190 -0.00020 -0.00126
Cl11 0.00165 0.00083 -0.00218
Cl12 0.00284 0.01045 0.00247
Cl13 -0.00003 -0.00032 0.00027
Cl14 0.00085 0.00002 0.00077
Cl15 -0.00351 0.02292 0.00685
Cl16 0.00355 0.00802 0.00087
Cl17 0.00098 0.00031 -0.00003
Cl18 -0.00181 0.00007 0.00056
Cl19 -0.00017 -0.00264 0.00077
Cl20 -0.00337 0.00085 -0.00102
Cl21 0.00006 0.00003 0.00145
Cl22 -0.00182 0.00154 -0.00088
Cl23 0.00006 -0.00029 -0.00249
Cl24 -0.00353 -0.00125 -0.00013
Cl25 0.00040 0.00010 0.00119
Cl26 -0.00118 0.00005 0.00007
Cl27 -0.00343 -0.00292 -0.00037
Cl28 -0.00061 -0.00200 0.00167
Cl29 0.00243 -0.00083 -0.00040
Cl30 -0.00215 0.00215 0.00101
Cl31 -0.00265 0.02638 0.00867
Cl32 -0.00227 0.00365 -0.00163
Cl33 0.00037 -0.00094 0.00129
Cl34 -0.00073 0.00029 -0.00116
Cl35 0.00046 -0.00122 -0.00166
Cl36 -0.00114 -0.00156 0.00397
K1 -0.00014 0.00155 0.00145
K2 0.00119 -0.00010 -0.00091
K3 0.00103 -0.00093 -0.00001
K4 -0.00040 -0.00086 -0.00207
V1 -0.04949 -0.11176 -0.00110
V2 0.00118 0.00271 0.00044
V3 0.00146 -0.00120 0.00132
V4 -0.00064 -0.00038 0.00115
V5 0.00704 0.01141 -0.00013
V6 0.00236 -0.00372 0.00903
V7 0.00081 0.00017 -0.00278
V8 -0.00200 -0.00010 -0.00165
V9 0.00752 0.01253 -0.00243
V10 -0.00274 0.00113 -0.00492
V11 0.00126 -0.00125 0.00031
V12 -0.00119 0.00014 -0.00164
Rb1 0.00196 -0.00154 0.00193
Rb2 -0.00025 -0.00264 -0.00069
Rb3 -0.00013 0.00145 -0.00034
Rb4 0.00233 0.00030 -0.00269
Tl1 0.00437 -0.00272 0.00171
Tl2 0.00200 0.00171 0.00169
Tl3 -0.00198 0.00079 0.00193
Tl4 0.00025 -0.00109 -0.00212

V1 moved by -0.00596 -0.01376 0.00000
Cl1 -0.00131 0.00056 -0.00010
Cl2 -0.00034 0.00086 -0.00033
Cl3 -0.01801 -0.01364 0.00683
Cl4 0.00072 0.00161 0.00227
Cl5 0.00163 -0.00132 -0.00068
Cl6 -0.00087 0.00051 0.00147
Cl7 -0.02320 -0.01872 0.00924
Cl8 -0.00307 0.00300 -0.00246
Cl9 0.00123 0.00011 0.00168
Cl10 -0.00129 -0.00043 -0.00341
Cl11 0.00114 0.00161 -0.00177
Cl12 -0.00347 -0.00627 0.00318
Cl13 0.00003 -0.00018 0.00042
Cl14 0.00085 -0.00023 0.00083
Cl15 0.00064 -0.02190 -0.00724
Cl16 -0.00312 -0.00809 0.00114
Cl17 0.00070 0.00018 0.00035
Cl18 -0.00155 0.00006 0.00099
Cl19 0.00242 0.00420 0.00068
Cl20 -0.00168 0.00000 -0.00001
Cl21 -0.00013 -0.00031 0.00047
Cl22 -0.00226 0.00048 -0.00090
Cl23 0.00055 -0.00177 -0.00106
Cl24 -0.00121 0.00044 0.00374
Cl25 0.00064 0.00004 0.00077
Cl26 -0.00116 0.00015 -0.00020
Cl27 -0.00137 0.00270 -0.00031
Cl28 -0.00148 0.00220 -0.00053
Cl29 0.00251 -0.00039 -0.00063
Cl30 -0.00217 0.00252 0.00060
Cl31 0.00328 -0.02744 -0.00520
Cl32 -0.00143 0.00021 -0.00170
Cl33 0.00051 -0.00020 0.00116
Cl34 -0.00135 0.00207 -0.00038
Cl35 0.00009 -0.00119 -0.00335
Cl36 -0.00271 0.00272 0.00059
K1 0.00021 -0.00176 -0.00147
K2 0.00130 -0.00063 -0.00016
K3 0.00106 -0.00066 0.00006
K4 0.00045 -0.00033 0.00195
V1 0.05182 0.11191 -0.00473
V2 0.00039 -0.00239 0.00041
V3 0.00106 -0.00091 0.00250
V4 -0.00055 -0.00018 0.00047
V5 -0.00355 -0.01424 -0.00038
V6 -0.00508 0.00359 -0.00369
V7 0.00086 0.00042 -0.00306
V8 -0.00229 -0.00011 -0.00120
V9 -0.00342 -0.01333 -0.00212
V10 0.00512 -0.00203 0.00716
V11 0.00136 -0.00159 0.00011
V12 -0.00133 0.00009 -0.00126
Rb1 -0.00343 0.00255 -0.00062
Rb2 0.00145 0.00258 -0.00087
Rb3 -0.00049 -0.00024 -0.00026
Rb4 0.00036 -0.00124 0.00049
Tl1 0.00427 -0.00130 -0.00404
Tl2 0.00426 -0.00159 0.00076
Tl3 -0.00214 0.00084 0.00085
Tl4 0.00452 -0.00361 0.00297

V1 moved by 0.00156 0.00347 0.01451
Cl1 -0.00154 0.00067 -0.00111
Cl2 -0.00037 0.00078 -0.00104
Cl3 -0.00275 0.00058 0.00932
Cl4 -0.00172 -0.00039 0.00133
Cl5 0.00140 -0.00117 -0.00135
Cl6 -0.00104 0.00094 -0.00016
Cl7 -0.00152 0.00034 0.01218
Cl8 -0.00173 -0.00020 -0.00046
Cl9 0.00134 -0.00027 -0.00075
Cl10 -0.00161 -0.00008 -0.00222
Cl11 0.00170 0.00094 -0.00221
Cl12 0.01710 -0.00353 0.05202
Cl13 0.00015 -0.00040 -0.00007
Cl14 0.00096 -0.00028 -0.00011
Cl15 -0.00438 0.01417 0.01387
Cl16 0.01074 -0.00239 0.03741
Cl17 0.00100 0.00019 -0.00091
Cl18 -0.00223 -0.00026 -0.00035
Cl19 0.00064 0.00007 0.00160
Cl20 -0.00266 0.00001 0.00084
Cl21 0.00060 0.00008 -0.00064
Cl22 -0.00109 0.00054 -0.00162
Cl23 -0.00078 -0.00145 -0.00278
Cl24 -0.00324 -0.00140 0.00271
Cl25 0.00031 0.00061 0.00018
Cl26 -0.00104 0.00021 -0.00076
Cl27 -0.00286 -0.00072 0.00057
Cl28 -0.00069 0.00043 0.00161
Cl29 0.00223 -0.00047 -0.00113
Cl30 -0.00218 0.00264 0.00021
Cl31 -0.00396 0.01385 0.01579
Cl32 -0.00274 0.00309 0.00012
Cl33 0.00057 -0.00068 0.00049
Cl34 -0.00039 0.00062 -0.00109
Cl35 -0.00040 0.00012 -0.00292
Cl36 -0.00148 0.00115 0.00391
K1 0.00003 0.00070 0.00088
K2 0.00113 -0.00062 0.00023
K3 0.00140 -0.00090 0.00272
K4 -0.00212 -0.00183 0.00178
V1 -0.02268 -0.02181 -0.13143
V2 0.00125 0.00071 -0.00065
V3 0.00169 -0.00137 0.00295
V4 -0.00079 0.00001 0.00289
V5 0.00510 0.00059 -0.00386
V6 0.00557 0.00319 -0.00043
V7 0.00081 0.00066 -0.00152
V8 -0.00229 0.00009 0.00008
V9 0.00554 0.00202 -0.00606
V10 0.00140 -0.00740 -0.00493
V11 0.00120 -0.00161 0.00123
V12 -0.00142 -0.00014 -0.00007
Rb1 0.00179 0.00078 -0.00076
Rb2 -0.00230 0.00065 0.00200
Rb3 -0.00018 0.00096 -0.00012
Rb4 0.00143 -0.00092 -0.00078
Tl1 0.00301 0.00176 0.00312
Tl2 0.00254 0.00038 -0.00005
Tl3 -0.00204 0.00137 0.00298
Tl4 0.00360 -0.00565 -0.00267

V1 moved by -0.00156 -0.00347 -0.01451
Cl1 -0.00091 0.00100 0.00097
Cl2 -0.00042 0.00088 0.00039
Cl3 0.00238 0.00041 -0.01134
Cl4 -0.00003 0.00162 0.00071
Cl5 0.00184 -0.00126 0.00010
Cl6 -0.00070 0.00067 0.00254
Cl7 0.00511 -0.00208 -0.00893
Cl8 -0.00256 0.00067 -0.00380
Cl9 0.00109 0.00091 0.00297
Cl10 -0.00158 -0.00056 -0.00245
Cl11 0.00109 0.00149 -0.00175
Cl12 -0.01948 0.00866 -0.05026
Cl13 -0.00015 -0.00010 0.00076
Cl14 0.00075 0.00007 0.00171
Cl15 0.00115 -0.01197 -0.01387
Cl16 -0.00897 0.00167 -0.03273
Cl17 0.00068 0.00030 0.00123
Cl18 -0.00112 0.00040 0.00191
Cl19 0.00162 0.00149 -0.00014
Cl20 -0.00240 0.00084 -0.00187
Cl21 -0.00066 -0.00036 0.00256
Cl22 -0.00300 0.00148 -0.00016
Cl23 0.00139 -0.00061 -0.00077
Cl24 -0.00150 0.00060 0.00089
Cl25 0.00072 -0.00048 0.00178
Cl26 -0.00130 -0.00001 0.00062
Cl27 -0.00194 0.00050 -0.00126
Cl28 -0.00139 -0.00024 -0.00046
Cl29 0.00272 -0.00076 0.00009
Cl30 -0.00214 0.00203 0.00141
Cl31 0.00492 -0.01600 -0.01284
Cl32 -0.00098 0.00077 -0.00344
Cl33 0.00032 -0.00047 0.00197
Cl34 -0.00169 0.00175 -0.00046
Cl35 0.00095 -0.00252 -0.00209
Cl36 -0.00238 0.00001 0.00064
K1 0.00003 -0.00091 -0.00090
K2 0.00136 -0.00010 -0.00131
K3 0.00069 -0.00069 -0.00267
K4 0.00218 0.00065 -0.00192
V1 0.02530 0.02134 0.12722
V2 0.00031 -0.00039 0.00150
V3 0.00084 -0.00073 0.00087
V4 -0.00040 -0.00056 -0.00127
V5 -0.00152 -0.00325 0.00337
V6 -0.00827 -0.00331 0.00577
V7 0.00086 -0.00008 -0.00432
V8 -0.00201 -0.00031 -0.00292
V9 -0.00153 -0.00301 0.00150
V10 0.00098 0.00648 0.00716
V11 0.00142 -0.00123 -0.00081
V12 -0.00110 0.00037 -0.00284
Rb1 -0.00328 0.00022 0.00208
Rb2 0.00346 -0.00070 -0.00354
Rb3 -0.00044 0.00025 -0.00048
Rb4 0.00126 -0.00002 -0.00143
Tl1 0.00563 -0.00580 -0.00549
Tl2 0.00372 -0.00025 0.00251
Tl3 -0.00208 0.00026 -0.00020
Tl4 0.00118 0.00096 0.00352

V2 moved by 0.01500 0.00004 0.00000
Cl1 -0.00127 0.00086 -0.00010
Cl2 -0.00070 0.00082 -0.00055
Cl3 -0.00037 -0.00083 -0.00181
Cl4 0.02557 0.00773 -0.00739
Cl5 0.00183 -0.00109 -0.00071
Cl6 -0.00092 0.00076 0.00118
Cl7 0.00156 -0.00028 0.00178
Cl8 0.03292 0.01251 -0.01093
Cl9 0.00097 0.00044 0.00195
Cl10 -0.00086 -0.00052 -0.00248
Cl11 0.02024 -0.00245 0.01730
Cl12 -0.00090 0.00255 0.00252
Cl13 -0.00010 -0.00014 0.00055
Cl14 0.00073 0.00016 0.00056
Cl15 -0.00052 0.00106 0.00011
Cl16 0.00029 -0.00120 0.00088
Cl17 0.00087 0.00020 0.00022
Cl18 -0.00173 0.00015 0.00075
Cl19 -0.00128 0.00204 0.00061
Cl20 0.00935 -0.00892 -0.00434
Cl21 -0.00014 0.00005 0.00123
Cl22 -0.00170 0.00066 -0.00076
Cl23 0.00130 -0.00151 -0.00119
Cl24 -0.00366 0.00019 0.00105
Cl25 0.00037 0.00007 0.00129
Cl26 -0.00127 0.00015 -0.00001
Cl27 0.00813 -0.00096 0.01067
Cl28 0.01033 -0.00701 -0.00238
Cl29 0.00250 -0.00067 -0.00066
Cl30 -0.00218 0.00235 0.00076
Cl31 -0.00204 -0.00141 0.00167
Cl32 -0.00191 0.00062 -0.00182
Cl33 -0.00001 -0.00040 0.00233
Cl34 -0.00053 0.00103 -0.00076
Cl35 0.00038 -0.00244 -0.00338
Cl36 -0.00346 0.00100 0.00112
K1 0.00443 -0.00071 0.00120
K2 0.00014 0.00051 -0.00042
K3 0.00090 -0.00047 -0.00009
K4 0.00008 -0.00040 0.00025
V1 0.00167 0.00025 -0.00219
V2 -0.11484 -0.00426 -0.01162
V3 0.00116 -0.00101 0.00225
V4 -0.00020 -0.00055 0.00067
V5 0.00283 -0.00616 0.00108
V6 -0.00499 0.00752 0.00476
V7 0.00076 0.00024 -0.00284
V8 -0.00192 -0.00038 -0.00154
V9 0.00966 0.00037 0.00364
V10 -0.00258 0.00684 0.00311
V11 0.00133 -0.00135 0.00020
V12 -0.00071 0.00014 -0.00198
Rb1 -0.00066 0.00033 0.00046
Rb2 0.00181 -0.00183 -0.00039
Rb3 -0.00018 0.00050 0.00084
Rb4 0.00208 -0.00079 -0.00127
Tl1 0.00409 -0.00214 -0.00109
Tl2 0.00536 0.00075 -0.00089
Tl3 -0.00495 0.00074 -0.00057
Tl4 0.00302 -0.00371 -0.00278

V2 moved by -0.01500 -0.00004 0.00000
Cl1 -0.00117 0.00081 -0.00003
Cl2 -0.00009 0.00083 -0.00010
Cl3 0.00015 0.00189 -0.00029
Cl4 -0.02953 -0.00767 0.01009
Cl5 0.00141 -0.00134 -0.00054
Cl6 -0.00082 0.00086 0.00119
Cl7 0.00189 -0.00153 0.00154
Cl8 -0.03494 -0.01061 0.00573
Cl9 0.00147 0.00021 0.00027
Cl10 -0.00232 -0.00011 -0.00218
Cl11 -0.01743 0.00479 -0.02071
Cl12 0.00012 0.00171 0.00281
Cl13 0.00010 -0.00036 0.00014
Cl14 0.00097 -0.00037 0.00104
Cl15 -0.00286 0.00163 -0.00007
Cl16 0.00024 0.00108 0.00133
Cl17 0.00081 0.00029 0.00010
Cl18 -0.00162 -0.00001 0.00081
Cl19 0.00354 -0.00049 0.00086
Cl20 -0.01449 0.00976 0.00327
Cl21 0.00008 -0.00033 0.00070
Cl22 -0.00238 0.00136 -0.00102
Cl23 -0.00070 -0.00055 -0.00236
Cl24 -0.00110 -0.00100 0.00256
Cl25 0.00067 0.00006 0.00067
Cl26 -0.00107 0.00006 -0.00013
Cl27 -0.01308 0.00084 -0.01182
Cl28 -0.01244 0.00734 0.00356
Cl29 0.00245 -0.00055 -0.00039
Cl30 -0.00214 0.00232 0.00086
Cl31 0.00318 -0.00152 0.00108
Cl32 -0.00180 0.00325 -0.00151
Cl33 0.00090 -0.00075 0.00012
Cl34 -0.00156 0.00133 -0.00078
Cl35 0.00018 0.00004 -0.00163
Cl36 -0.00040 0.00016 0.00344
K1 -0.00433 0.00050 -0.00119
K2 0.00235 -0.00124 -0.00066
K3 0.00118 -0.00112 0.00014
K4 -0.00002 -0.00078 -0.00037
V1 0.00049 -0.00011 -0.00295
V2 0.11663 0.00421 0.01267
V3 0.00137 -0.00109 0.00156
V4 -0.00099 -0.00001 0.00094
V5 0.00076 0.00350 -0.00158
V6 0.00228 -0.00763 0.00060
V7 0.00090 0.00035 -0.00300
V8 -0.00237 0.00017 -0.00130
V9 -0.00566 -0.00136 -0.00821
V10 0.00496 -0.00776 -0.00089
V11 0.00129 -0.00149 0.00023
V12 -0.00181 0.00010 -0.00092
Rb1 -0.00081 0.00066 0.00085
Rb2 -0.00061 0.00176 -0.00118
Rb3 -0.00045 0.00071 -0.00143
Rb4 0.00062 -0.00014 -0.00093
Tl1 0.00455 -0.00188 -0.00125
Tl2 0.00091 -0.00063 0.00335
Tl3 0.00082 0.00089 0.00335
Tl4 0.00176 -0.00100 0.00362

V2 moved by 0.00596 0.01376 0.00000
Cl1 -0.00124 0.00077 -0.00007
Cl2 -0.00026 0.00107 -0.00029
Cl3 -0.00168 -0.00047 -0.00219
Cl4 0.01652 0.01436 -0.00626
Cl5 0.00185 -0.00102 -0.00040
Cl6 -0.00097 0.00088 0.00141
Cl7 0.00261 -0.00374 0.00195
Cl8 0.02270 0.01858 -0.00853
Cl9 0.00089 0.00033 0.00209
Cl10 -0.00131 -0.00010 -0.00260
Cl11 0.00500 0.00942 -0.00181
Cl12 -0.00049 0.00202 0.00248
Cl13 0.00000 -0.00026 0.00064
Cl14 0.00083 -0.00014 0.00086
Cl15 -0.00134 -0.00070 0.00125
Cl16 -0.00078 -0.00276 0.00114
Cl17 0.00086 -0.00004 0.00049
Cl18 -0.00173 -0.00015 0.00085
Cl19 0.00073 0.00262 0.00102
Cl20 -0.00588 0.02954 0.00613
Cl21 0.00036 -0.00093 0.00020
Cl22 -0.00201 0.00042 -0.00065
Cl23 0.00039 -0.00259 0.00020
Cl24 -0.00267 -0.00051 0.00267
Cl25 0.00053 0.00014 0.00092
Cl26 -0.00116 0.00005 -0.00012
Cl27 0.00094 0.00796 -0.00025
Cl28 -0.00362 0.02410 0.00901
Cl29 0.00242 -0.00053 -0.00070
Cl30 -0.00210 0.00247 0.00069
Cl31 -0.00025 -0.00108 0.00076
Cl32 -0.00315 -0.00142 -0.00162
Cl33 0.00051 0.00018 0.00104
Cl34 -0.00107 0.00165 -0.00067
Cl35 -0.00097 -0.00214 -0.00432
Cl36 -0.00183 0.00141 0.00155
K1 0.00246 -0.00202 0.00123
K2 0.00132 -0.00094 0.00154
K3 0.00136 0.00008 0.00001
K4 0.00011 -0.00057 0.00028
V1 0.00157 0.00258 -0.00251
V2 -0.04886 -0.11515 -0.00006
V3 0.00113 -0.00118 0.00214
V4 -0.00040 -0.00035 0.00031
V5 -0.00216 0.00022 -0.00640
V6 0.00410 0.01252 0.00243
V7 0.00080 0.00047 -0.00320
V8 -0.00229 0.00004 -0.00115
V9 0.00574 -0.00407 0.00380
V10 0.00673 0.01224 0.00103
V11 0.00130 -0.00138 0.00011
V12 -0.00129 -0.00001 -0.00129
Rb1 -0.00097 0.00204 0.00213
Rb2 -0.00091 0.00090 -0.00242
Rb3 -0.00026 0.00047 -0.00029
Rb4 0.00028 0.00071 -0.00072
Tl1 0.00434 -0.00175 -0.00175
Tl2 0.00456 0.00093 -0.00126
Tl3 -0.00260 0.00030 -0.00152
Tl4 0.00134 -0.00549 0.00071

V2 moved by -0.00596 -0.01376 0.00000
Cl1 -0.00121 0.00090 -0.00007
Cl2 -0.00053 0.00059 -0.00035
Cl3 0.00147 0.00152 0.00009
Cl4 -0.01983 -0.01386 0.00873
Cl5 0.00139 -0.00140 -0.00085
Cl6 -0.00078 0.00073 0.00096
Cl7 0.00084 0.00193 0.00136
Cl8 -0.02512 -0.01715 0.00354
Cl9 0.00154 0.00031 0.00013
Cl10 -0.00187 -0.00053 -0.00207
Cl11 -0.00236 -0.00692 -0.00248
Cl12 -0.00028 0.00224 0.00285
Cl13 0.00000 -0.00024 0.00005
Cl14 0.00087 -0.00007 0.00074
Cl15 -0.00203 0.00338 -0.00121
Cl16 0.00130 0.00264 0.00107
Cl17 0.00082 0.00052 -0.00017
Cl18 -0.00162 0.00029 0.00070
Cl19 0.00152 -0.00106 0.00044
Cl20 0.00139 -0.03072 -0.00791
Cl21 -0.00042 0.00065 0.00173
Cl22 -0.00208 0.00160 -0.00113
Cl23 0.00021 0.00054 -0.00376
Cl24 -0.00208 -0.00030 0.00094
Cl25 0.00051 -0.00001 0.00104
Cl26 -0.00118 0.00015 -0.00002
Cl27 -0.00564 -0.00823 -0.00025
Cl28 0.00099 -0.02226 -0.00741
Cl29 0.00253 -0.00069 -0.00034
Cl30 -0.00222 0.00220 0.00091
Cl31 0.00140 -0.00186 0.00198
Cl32 -0.00055 0.00528 -0.00171
Cl33 0.00037 -0.00133 0.00141
Cl34 -0.00101 0.00071 -0.00088
Cl35 0.00151 -0.00027 -0.00069
Cl36 -0.00203 -0.00025 0.00301
K1 -0.00239 0.00180 -0.00124
K2 0.00117 0.00021 -0.00261
K3 0.00072 -0.00166 0.00005
K4 -0.00005 -0.00061 -0.00040
V1 0.00059 -0.00243 -0.00263
V2 0.05018 0.11561 0.00164
V3 0.00140 -0.00093 0.00168
V4 -0.00079 -0.00021 0.00130
V5 0.00571 -0.00290 0.00589
V6 -0.00688 -0.01281 0.00291
V7 0.00086 0.00012 -0.00264
V8 -0.00200 -0.00025 -0.00169
V9 -0.00171 0.00311 -0.00835
V10 -0.00428 -0.01298 0.00120
V11 0.00133 -0.00146 0.00032
V12 -0.00124 0.00024 -0.00161
Rb1 -0.00051 -0.00105 -0.00082
Rb2 0.00212 -0.00097 0.00086
Rb3 -0.00036 0.00074 -0.00029
Rb4 0.00241 -0.00164 -0.00148
Tl1 0.00430 -0.00227 -0.00059
Tl2 0.00171 -0.00081 0.00372
Tl3 -0.00152 0.00134 0.00430
Tl4 0.00343 0.00080 0.00013

V2 moved by 0.00156 0.00347 0.01451
Cl1 -0.00118 0.00077 -0.00085
Cl2 -0.00074 0.00055 -0.00154
Cl3 -0.00090 -0.00048 -0.00057
Cl4 -0.00330 0.00070 0.01128
Cl5 0.00133 -0.00124 -0.00178
Cl6 -0.00078 0.00086 0.00012
Cl7 0.00230 -0.00178 0.00284
Cl8 -0.00584 0.00088 0.00838
Cl9 0.00165 0.00069 0.00128
Cl10 -0.00134 -0.00088 -0.00415
Cl11 0.02324 -0.00433 0.05151
Cl12 -0.00001 0.00145 0.00238
Cl13 0.00008 -0.00007 -0.00037
Cl14 0.00074 0.00050 -0.00020
Cl15 -0.00134 0.00163 0.00097
Cl16 -0.00007 -0.00073 0.00206
Cl17 0.00078 0.00092 -0.00090
Cl18 -0.00196 0.00032 0.00007
Cl19 0.00036 0.00183 0.00241
Cl20 -0.00719 0.01748 0.01338
Cl21 0.00018 -0.00040 0.00064
Cl22 -0.00190 0.00094 -0.00172
Cl23 0.00057 -0.00040 0.00016
Cl24 -0.00301 0.00080 0.00128
Cl25 0.00069 -0.00018 -0.00022
Cl26 -0.00104 -0.00005 -0.00055
Cl27 0.00668 -0.00161 0.03223
Cl28 -0.00396 0.01392 0.01502
Cl29 0.00228 -0.00077 -0.00131
Cl30 -0.00232 0.00219 0.00006
Cl31 0.00053 -0.00171 0.00271
Cl32 -0.00249 0.00128 -0.00088
Cl33 0.00130 -0.00093 0.00042
Cl34 -0.00070 0.00166 -0.00226
Cl35 -0.00060 -0.00252 -0.00160
Cl36 -0.00269 0.00069 0.00152
K1 0.00288 0.00042 -0.00163
K2 0.00064 0.00203 0.00247
K3 0.00101 -0.00082 0.00022
K4 0.00009 -0.00022 0.00106
V1 0.00141 0.00063 -0.00363
V2 -0.02420 -0.02438 -0.12879
V3 0.00105 -0.00051 0.00409
V4 -0.00031 -0.00071 0.00214
V5 0.00183 -0.00797 -0.00640
V6 0.00205 0.00236 -0.00115
V7 0.00070 0.00006 -0.00139
V8 -0.00213 -0.00049 -0.00046
V9 0.00865 0.00271 -0.00553
V10 0.00457 0.00186 -0.00266
V11 0.00113 -0.00152 0.00173
V12 -0.00119 0.00077 0.00006
Rb1 -0.00073 0.00142 0.00169
Rb2 0.00129 -0.00215 -0.00294
Rb3 -0.00002 0.00038 0.00230
Rb4 0.00087 -0.00007 -0.00199
Tl1 0.00405 -0.00235 0.00009
Tl2 0.00363 -0.00049 0.00138
Tl3 -0.00603 -0.00111 0.00424
Tl4 -0.00056 -0.00183 0.00328

V2 moved by -0.00156 -0.00347 -0.01451
Cl1 -0.00127 0.00090 0.00072
Cl2 -0.00005 0.00110 0.00090
Cl3 0.00068 0.00154 -0.00154
Cl4 0.00169 0.00060 -0.00933
Cl5 0.00191 -0.00119 0.00053
Cl6 -0.00096 0.00075 0.00225
Cl7 0.00115 -0.00004 0.00048
Cl8 0.00141 -0.00048 -0.01256
Cl9 0.00079 -0.00004 0.00095
Cl10 -0.00184 0.00025 -0.00052
Cl11 -0.01873 0.00594 -0.05189
Cl12 -0.00076 0.00281 0.00295
Cl13 -0.00008 -0.00043 0.00106
Cl14 0.00097 -0.00071 0.00179
Cl15 -0.00204 0.00105 -0.00094
Cl16 0.00059 0.00061 0.00015
Cl17 0.00089 -0.00044 0.00122
Cl18 -0.00139 -0.00019 0.00148
Cl19 0.00190 -0.00026 -0.00096
Cl20 0.00234 -0.01745 -0.01457
Cl21 -0.00024 0.00012 0.00129
Cl22 -0.00219 0.00108 -0.00007
Cl23 0.00003 -0.00165 -0.00371
Cl24 -0.00174 -0.00161 0.00233
Cl25 0.00035 0.00031 0.00218
Cl26 -0.00130 0.00026 0.00041
Cl27 -0.01271 0.00196 -0.03528
Cl28 0.00172 -0.01323 -0.01383
Cl29 0.00267 -0.00046 0.00027
Cl30 -0.00200 0.00248 0.00156
Cl31 0.00063 -0.00123 0.00004
Cl32 -0.00121 0.00258 -0.00245
Cl33 -0.00041 -0.00021 0.00204
Cl34 -0.00139 0.00070 0.00071
Cl35 0.00115 0.00011 -0.00340
Cl36 -0.00118 0.00047 0.00304
K1 -0.00279 -0.00064 0.00161
K2 0.00185 -0.00274 -0.00352
K3 0.00107 -0.00076 -0.00016
K4 -0.00003 -0.00097 -0.00118
V1 0.00075 -0.00049 -0.00151
V2 0.02521 0.02529 0.12845
V3 0.00147 -0.00160 -0.00028
V4 -0.00088 0.00015 -0.00053
V5 0.00173 0.00531 0.00590
V6 -0.00474 -0.00246 0.00650
V7 0.00097 0.00052 -0.00444
V8 -0.00216 0.00028 -0.00238
V9 -0.00465 -0.00368 0.00098
V10 -0.00222 -0.00278 0.00487
V11 0.00150 -0.00132 -0.00131
V12 -0.00134 -0.00054 -0.00296
Rb1 -0.00075 -0.00043 -0.00038
Rb2 -0.00008 0.00208 0.00137
Rb3 -0.00061 0.00083 -0.00289
Rb4 0.00183 -0.00087 -0.00021
Tl1 0.00459 -0.00167 -0.00242
Tl2 0.00264 0.00062 0.00108
Tl3 0.00190 0.00273 -0.00144
Tl4 0.00537 -0.00288 -0.00244

V3 moved by 0.01500 0.00004 0.00000
Cl1 0.01003 -0.00590 0.00268
Cl2 0.01100 -0.00054 -0.01283
Cl3 -0.00044 0.00049 -0.00082
Cl4 -0.00101 0.00072 0.00082
Cl5 0.03474 0.00909 0.00834
Cl6 -0.00326 0.00217 0.00117
Cl7 0.00178 -0.00087 0.00167
Cl8 -0.00209 0.00022 -0.00211
Cl9 -0.00021 0.00094 0.00174
Cl10 0.01767 -0.00436 -0.02187
Cl11 0.00198 0.00121 -0.00200
Cl12 -0.00085 0.00239 0.00175
Cl13 0.00003 -0.00137 0.00055
Cl14 0.00202 -0.00041 0.00068
Cl15 -0.00175 0.00138 -0.00001
Cl16 0.00018 -0.00011 0.00113
Cl17 0.00078 -0.00101 0.00036
Cl18 -0.00186 0.00066 0.00057
Cl19 0.00103 0.00079 0.00085
Cl20 -0.00233 0.00057 -0.00048
Cl21 -0.00029 -0.00004 0.00103
Cl22 -0.00224 -0.00031 0.00012
Cl23 0.00063 -0.00154 -0.00200
Cl24 -0.00246 -0.00026 0.00166
Cl25 0.02885 0.00829 0.01008
Cl26 -0.00147 -0.00124 0.00066
Cl27 -0.00249 0.00018 -0.00005
Cl28 -0.00105 0.00016 0.00061
Cl29 0.01424 -0.00851 0.00336
Cl30 -0.00493 0.00251 0.00052
Cl31 0.00051 -0.00148 0.00147
Cl32 -0.00191 0.00178 -0.00159
Cl33 -0.00094 -0.00002 0.00231
Cl34 -0.00010 0.00075 -0.00134
Cl35 0.00072 -0.00150 -0.00228
Cl36 -0.00215 0.00060 0.00151
K1 0.00019 -0.00021 -0.00126
K2 0.00169 -0.00155 0.00210
K3 0.00124 -0.00096 0.00035
K4 0.00443 -0.00113 -0.00129
V1 0.00150 0.00011 -0.00219
V2 0.00068 0.00005 0.00025
V3 -0.11554 -0.00593 0.01528
V4 0.00042 -0.00513 -0.00029
V5 0.00190 -0.00156 -0.00023
V6 -0.00131 0.00004 0.00253
V7 -0.00282 0.00784 -0.00508
V8 -0.00155 0.00003 -0.00163
V9 0.00247 -0.00075 -0.00219
V10 0.00116 -0.00042 0.00092
V11 -0.00227 0.00606 -0.00194
V12 0.00653 0.00092 -0.00720
Rb1 -0.00179 0.00134 0.00051
Rb2 0.00042 -0.00012 -0.00089
Rb3 0.00088 -0.00126 -0.00072
Rb4 0.00140 -0.00025 -0.00145
Tl1 0.00522 -0.00234 -0.00100
Tl2 0.00292 0.00054 0.00131
Tl3 0.00023 0.00163 0.00359
Tl4 -0.00034 -0.00238 0.00232

V3 moved by -0.01500 -0.00004 0.00000
Cl1 -0.01246 0.00745 -0.00279
Cl2 -0.01164 0.00208 0.01169
Cl3 0.00021 0.00056 -0.00129
Cl4 -0.00074 0.00052 0.00122
Cl5 -0.03375 -0.01296 -0.01057
Cl6 0.00151 -0.00054 0.00121
Cl7 0.00167 -0.00094 0.00165
Cl8 -0.00220 0.00025 -0.00215
Cl9 0.00265 -0.00031 0.00048
Cl10 -0.02087 0.00383 0.01777
Cl11 0.00082 0.00123 -0.00195
Cl12 0.00008 0.00187 0.00357
Cl13 -0.00003 0.00088 0.00015
Cl14 -0.00032 0.00021 0.00092
Cl15 -0.00163 0.00131 0.00005
Cl16 0.00034 -0.00001 0.00108
Cl17 0.00090 0.00149 -0.00004
Cl18 -0.00149 -0.00053 0.00098
Cl19 0.00122 0.00077 0.00061
Cl20 -0.00273 0.00028 -0.00056
Cl21 0.00023 -0.00025 0.00090
Cl22 -0.00184 0.00233 -0.00191
Cl23 -0.00002 -0.00053 -0.00156
Cl24 -0.00230 -0.00055 0.00194
Cl25 -0.02563 -0.00699 -0.00743
Cl26 -0.00087 0.00143 -0.00079
Cl27 -0.00230 -0.00040 -0.00063
Cl28 -0.00103 0.00003 0.00055
Cl29 -0.00921 0.00729 -0.00444
Cl30 0.00063 0.00214 0.00109
Cl31 0.00065 -0.00146 0.00129
Cl32 -0.00179 0.00208 -0.00174
Cl33 0.00183 -0.00112 0.00016
Cl34 -0.00199 0.00161 -0.00021
Cl35 -0.00016 -0.00089 -0.00273
Cl36 -0.00171 0.00056 0.00304
K1 -0.00012 0.00000 0.00125
K2 0.00079 0.00083 -0.00319
K3 0.00085 -0.00063 -0.00029
K4 -0.00439 -0.00006 0.00119
V1 0.00066 0.00004 -0.00295
V2 0.00089 0.00026 0.00060
V3 0.11791 0.00419 -0.01122
V4 -0.00163 0.00457 0.00191
V5 0.00166 -0.00111 -0.00029
V6 -0.00140 -0.00015 0.00281
V7 0.00448 -0.00725 -0.00076
V8 -0.00274 -0.00023 -0.00121
V9 0.00155 -0.00023 -0.00236
V10 0.00122 -0.00050 0.00132
V11 0.00489 -0.00891 0.00238
V12 -0.00903 -0.00068 0.00427
Rb1 0.00031 -0.00034 0.00080
Rb2 0.00079 0.00005 -0.00068
Rb3 -0.00150 0.00248 0.00013
Rb4 0.00129 -0.00069 -0.00075
Tl1 0.00340 -0.00168 -0.00134
Tl2 0.00335 -0.00041 0.00114
Tl3 -0.00436 0.00000 -0.00080
Tl4 0.00512 -0.00231 -0.00147

V3 moved by 0.00596 0.01376 0.00000
Cl1 -0.00282 0.02215 -0.00768
Cl2 0.00277 0.00882 -0.00003
Cl3 -0.00004 0.00073 -0.00116
Cl4 -0.00098 0.00070 0.00056
Cl5 0.02505 0.01598 0.00596
Cl6 -0.00121 0.00252 0.00111
Cl7 0.00179 -0.00090 0.00175
Cl8 -0.00210 0.00011 -0.00229
Cl9 0.00085 0.00030 0.00031
Cl10 0.00202 0.00779 -0.00226
Cl11 0.00153 0.00143 -0.00254
Cl12 -0.00033 0.00270 0.00269
Cl13 -0.00102 -0.00296 0.00030
Cl14 0.00122 -0.00219 -0.00032
Cl15 -0.00165 0.00125 0.00020
Cl16 0.00026 -0.00016 0.00117
Cl17 -0.00044 -0.00315 0.00009
Cl18 -0.00077 -0.00273 0.00046
Cl19 0.00105 0.00069 0.00074
Cl20 -0.00231 0.00064 -0.00078
Cl21 0.00030 -0.00061 0.00123
Cl22 -0.00330 -0.00007 0.00102
Cl23 0.00044 -0.00179 -0.00210
Cl24 -0.00228 -0.00109 0.00251
Cl25 0.01927 0.01446 0.00870
Cl26 -0.00279 -0.00087 0.00106
Cl27 -0.00241 -0.00006 -0.00041
Cl28 -0.00097 0.00016 0.00066
Cl29 -0.00115 0.02796 -0.00811
Cl30 -0.00290 0.00287 0.00133
Cl31 0.00048 -0.00134 0.00114
Cl32 -0.00195 0.00173 -0.00157
Cl33 0.00013 0.00031 0.00195
Cl34 -0.00084 -0.00081 -0.00287
Cl35 0.00026 -0.00102 -0.00176
Cl36 -0.00214 0.00043 0.00130
K1 0.00009 -0.00030 0.00012
K2 0.00029 -0.00310 -0.00070
K3 0.00093 0.00116 -0.00151
K4 0.00247 -0.00245 -0.00132
V1 0.00107 0.00002 -0.00269
V2 0.00078 -0.00002 0.00090
V3 -0.04929 -0.11317 0.00125
V4 -0.00467 0.00128 0.00679
V5 0.00163 -0.00118 -0.00060
V6 -0.00132 -0.00001 0.00282
V7 0.00634 0.01280 -0.00291
V8 -0.00179 0.00247 -0.00134
V9 0.00230 -0.00068 -0.00167
V10 0.00098 -0.00023 0.00070
V11 0.00700 0.01155 0.00067
V12 0.00247 -0.00361 -0.00761
Rb1 -0.00063 0.00007 -0.00143
Rb2 0.00052 0.00019 -0.00042
Rb3 -0.00178 0.00163 0.00135
Rb4 0.00144 -0.00042 -0.00151
Tl1 0.00325 -0.00054 -0.00160
Tl2 0.00357 0.00120 0.00123
Tl3 -0.00052 0.00201 0.00386
Tl4 0.00190 -0.00266 0.00329

V3 moved by -0.00596 -0.01376 0.00000
Cl1 0.00088 -0.02213 0.00799
Cl2 -0.00366 -0.00711 -0.00042
Cl3 -0.00019 0.00032 -0.00095
Cl4 -0.00077 0.00054 0.00148
Cl5 -0.02367 -0.01936 -0.00798
Cl6 -0.00053 -0.00090 0.00127
Cl7 0.00166 -0.00091 0.00157
Cl8 -0.00218 0.00036 -0.00197
Cl9 0.00159 0.00033 0.00191
Cl10 -0.00505 -0.00851 -0.00275
Cl11 0.00125 0.00100 -0.00141
Cl12 -0.00044 0.00155 0.00263
Cl13 0.00103 0.00246 0.00039
Cl14 0.00048 0.00199 0.00193
Cl15 -0.00173 0.00144 -0.00016
Cl16 0.00026 0.00004 0.00104
Cl17 0.00213 0.00363 0.00024
Cl18 -0.00258 0.00287 0.00110
Cl19 0.00119 0.00088 0.00072
Cl20 -0.00274 0.00022 -0.00025
Cl21 -0.00036 0.00033 0.00069
Cl22 -0.00078 0.00210 -0.00282
Cl23 0.00017 -0.00027 -0.00145
Cl24 -0.00247 0.00027 0.00109
Cl25 -0.01668 -0.01359 -0.00627
Cl26 0.00044 0.00106 -0.00119
Cl27 -0.00239 -0.00016 -0.00027
Cl28 -0.00111 0.00003 0.00049
Cl29 0.00558 -0.02728 0.00631
Cl30 -0.00140 0.00180 0.00028
Cl31 0.00068 -0.00160 0.00161
Cl32 -0.00175 0.00213 -0.00176
Cl33 0.00075 -0.00145 0.00051
Cl34 -0.00125 0.00317 0.00132
Cl35 0.00029 -0.00138 -0.00325
Cl36 -0.00172 0.00074 0.00326
K1 -0.00002 0.00008 -0.00012
K2 0.00220 0.00237 -0.00039
K3 0.00115 -0.00274 0.00156
K4 -0.00241 0.00126 0.00120
V1 0.00110 0.00013 -0.00246
V2 0.00079 0.00033 -0.00004
V3 0.05208 0.11102 0.00331
V4 0.00349 -0.00183 -0.00517
V5 0.00194 -0.00149 0.00009
V6 -0.00139 -0.00010 0.00252
V7 -0.00476 -0.01238 -0.00293
V8 -0.00250 -0.00268 -0.00150
V9 0.00173 -0.00029 -0.00288
V10 0.00139 -0.00068 0.00153
V11 -0.00430 -0.01421 -0.00026
V12 -0.00500 0.00383 0.00470
Rb1 -0.00084 0.00093 0.00275
Rb2 0.00068 -0.00025 -0.00115
Rb3 0.00115 -0.00042 -0.00194
Rb4 0.00126 -0.00051 -0.00069
Tl1 0.00538 -0.00348 -0.00074
Tl2 0.00271 -0.00108 0.00122
Tl3 -0.00360 -0.00037 -0.00107
Tl4 0.00288 -0.00204 -0.00244

V3 moved by 0.00156 0.00347 0.01451
Cl1 0.00055 -0.00111 0.01045
Cl2 -0.00849 0.00689 0.03332
Cl3 0.00029 0.00084 -0.00220
Cl4 -0.00101 0.00056 0.00000
Cl5 0.01751 0.00651 0.01373
Cl6 -0.00026 0.00052 0.00295
Cl7 0.00180 -0.00077 0.00109
Cl8 -0.00198 -0.00038 -0.00328
Cl9 0.00193 -0.00098 0.00025
Cl10 -0.02209 0.01043 0.05182
Cl11 0.00079 0.00105 -0.00396
Cl12 -0.00117 0.00294 0.00213
Cl13 -0.00016 -0.00097 0.00129
Cl14 0.00069 -0.00144 0.00125
Cl15 -0.00179 0.00148 -0.00028
Cl16 0.00020 0.00014 0.00037
Cl17 0.00075 -0.00071 0.00101
Cl18 -0.00173 -0.00044 0.00191
Cl19 0.00131 0.00058 0.00006
Cl20 -0.00223 0.00033 -0.00170
Cl21 -0.00010 -0.00005 0.00084
Cl22 -0.00177 0.00163 0.00095
Cl23 0.00030 -0.00127 -0.00283
Cl24 -0.00262 -0.00052 0.00193
Cl25 0.01265 0.00730 0.01536
Cl26 -0.00114 0.00059 0.00096
Cl27 -0.00235 -0.00065 -0.00145
Cl28 -0.00115 0.00010 -0.00021
Cl29 0.00581 -0.00271 0.01052
Cl30 -0.00256 0.00284 0.00241
Cl31 0.00044 -0.00143 0.00029
Cl32 -0.00160 0.00210 -0.00237
Cl33 0.00165 -0.00015 0.00080
Cl34 -0.00127 -0.00041 -0.00001
Cl35 -0.00004 -0.00053 -0.00410
Cl36 -0.00233 0.00010 0.00189
K1 -0.00024 0.00004 0.00285
K2 0.00352 -0.00220 0.00192
K3 0.00097 -0.00075 0.00027
K4 -0.00151 -0.00215 -0.00232
V1 0.00094 -0.00050 -0.00141
V2 0.00111 0.00021 0.00267
V3 0.00138 -0.03596 -0.13026
V4 -0.00265 0.00711 -0.00241
V5 0.00179 -0.00097 0.00050
V6 -0.00130 -0.00028 0.00432
V7 0.00012 0.00466 -0.00665
V8 -0.00228 0.00062 -0.00241
V9 0.00188 -0.00018 -0.00064
V10 0.00132 -0.00048 0.00258
V11 0.00045 0.00257 -0.00363
V12 -0.00602 -0.00488 -0.00788
Rb1 -0.00010 -0.00205 0.00257
Rb2 0.00071 0.00030 0.00036
Rb3 -0.00172 0.00326 -0.00163
Rb4 0.00124 -0.00081 -0.00023
Tl1 0.00419 -0.00173 -0.00271
Tl2 0.00331 0.00065 0.00145
Tl3 -0.00175 0.00194 0.00296
Tl4 0.00582 -0.00081 0.00457

V3 moved by -0.00156 -0.00347 -0.01451
Cl1 -0.00304 0.00291 -0.01067
Cl2 0.00901 -0.00576 -0.03633
Cl3 -0.00051 0.00021 0.00009
Cl4 -0.00073 0.00069 0.00203
Cl5 -0.01502 -0.00935 -0.01516
Cl6 -0.00149 0.00109 -0.00058
Cl7 0.00165 -0.00105 0.00223
Cl8 -0.00230 0.00084 -0.00098
Cl9 0.00050 0.00161 0.00198
Cl10 0.01707 -0.01039 -0.05296
Cl11 0.00201 0.00138 0.00001
Cl12 0.00039 0.00132 0.00319
Cl13 0.00016 0.00047 -0.00060
Cl14 0.00101 0.00124 0.00035
Cl15 -0.00159 0.00121 0.00032
Cl16 0.00033 -0.00026 0.00185
Cl17 0.00093 0.00120 -0.00069
Cl18 -0.00162 0.00058 -0.00035
Cl19 0.00094 0.00099 0.00140
Cl20 -0.00282 0.00052 0.00066
Cl21 0.00004 -0.00023 0.00109
Cl22 -0.00231 0.00040 -0.00273
Cl23 0.00031 -0.00079 -0.00072
Cl24 -0.00214 -0.00029 0.00168
Cl25 -0.01111 -0.00691 -0.01334
Cl26 -0.00120 -0.00039 -0.00110
Cl27 -0.00245 0.00043 0.00077
Cl28 -0.00093 0.00009 0.00136
Cl29 -0.00083 0.00135 -0.01150
Cl30 -0.00176 0.00183 -0.00080
Cl31 0.00071 -0.00152 0.00246
Cl32 -0.00211 0.00177 -0.00096
Cl33 -0.00077 -0.00100 0.00166
Cl34 -0.00082 0.00276 -0.00154
Cl35 0.00059 -0.00187 -0.00090
Cl36 -0.00153 0.00106 0.00267
K1 0.00031 -0.00025 -0.00285
K2 -0.00107 0.00150 -0.00302
K3 0.00112 -0.00084 -0.00021
K4 0.00155 0.00096 0.00220
V1 0.00123 0.00065 -0.00374
V2 0.00045 0.00011 -0.00182
V3 0.00198 0.03385 0.13300
V4 0.00147 -0.00768 0.00404
V5 0.00177 -0.00170 -0.00101
V6 -0.00141 0.00017 0.00103
V7 0.00154 -0.00406 0.00082
V8 -0.00201 -0.00083 -0.00043
V9 0.00214 -0.00079 -0.00392
V10 0.00105 -0.00043 -0.00034
V11 0.00218 -0.00543 0.00403
V12 0.00350 0.00511 0.00499
Rb1 -0.00138 0.00304 -0.00125
Rb2 0.00049 -0.00036 -0.00193
Rb3 0.00109 -0.00204 0.00104
Rb4 0.00146 -0.00013 -0.00196
Tl1 0.00444 -0.00229 0.00037
Tl2 0.00296 -0.00052 0.00099
Tl3 -0.00237 -0.00031 -0.00016
Tl4 -0.00103 -0.00387 -0.00368

V4 moved by 0.01500 0.00004 0.00000
Cl1 0.00987 -0.00021 -0.01195
Cl2 0.01112 -0.00652 0.00263
Cl3 -0.00023 0.00058 -0.00097
Cl4 -0.00115 0.00061 0.00134
Cl5 -0.00090 -0.00011 -0.00082
Cl6 0.03215 0.01288 0.01122
Cl7 0.00184 -0.00090 0.00166
Cl8 -0.00215 0.00024 -0.00207
Cl9 0.01831 -0.00370 -0.01851
Cl10 -0.00219 0.00041 -0.00161
Cl11 0.00022 0.00128 -0.00238
Cl12 0.00018 0.00198 0.00251
Cl13 -0.00031 -0.00163 0.00117
Cl14 0.02620 0.00673 0.00939
Cl15 -0.00178 0.00141 -0.00024
Cl16 0.00008 0.00024 0.00139
Cl17 -0.00165 0.00031 -0.00017
Cl18 0.01045 -0.00971 0.00459
Cl19 0.00112 0.00067 0.00087
Cl20 -0.00260 0.00050 -0.00046
Cl21 0.00112 -0.00066 0.00052
Cl22 -0.00363 0.00121 0.00025
Cl23 -0.00056 -0.00050 -0.00209
Cl24 -0.00165 -0.00058 0.00189
Cl25 0.00178 -0.00028 0.00091
Cl26 -0.00114 -0.00108 0.00020
Cl27 -0.00246 -0.00013 -0.00030
Cl28 -0.00110 0.00012 0.00057
Cl29 0.00231 0.00001 -0.00067
Cl30 -0.00228 0.00095 0.00100
Cl31 0.00065 -0.00143 0.00171
Cl32 -0.00199 0.00194 -0.00155
Cl33 0.00040 -0.00144 0.00198
Cl34 -0.00157 0.00163 -0.00064
Cl35 0.00016 -0.00103 -0.00279
Cl36 -0.00175 0.00039 0.00231
K1 -0.00097 0.00081 0.00001
K2 0.00189 -0.00050 -0.00036
K3 0.00218 -0.00259 -0.00036
K4 0.00144 -0.00001 0.00129
V1 0.00107 0.00003 -0.00276
V2 0.00117 0.00020 0.00066
V3 0.00230 -0.00594 0.00085
V4 -0.11409 -0.00281 0.01323
V5 0.00169 -0.00134 -0.00037
V6 -0.00094 -0.00031 0.00267
V7 0.00883 0.00105 -0.00869
V8 -0.00597 0.00740 -0.00357
V9 0.00207 -0.00040 -0.00260
V10 0.00142 -0.00071 0.00129
V11 0.00192 -0.00125 -0.00017
V12 -0.00489 0.00744 -0.00368
Rb1 -0.00063 0.00044 -0.00054
Rb2 -0.00094 -0.00006 0.00087
Rb3 -0.00026 0.00030 -0.00006
Rb4 0.00124 -0.00010 -0.00093
Tl1 0.00501 -0.00357 0.00215
Tl2 0.00319 0.00030 0.00076
Tl3 0.00436 -0.00014 -0.00080
Tl4 0.00206 -0.00243 0.00024

V4 moved by -0.01500 -0.00004 0.00000
Cl1 -0.01249 0.00200 0.01232
Cl2 -0.01194 0.00832 -0.00331
Cl3 0.00000 0.00047 -0.00114
Cl4 -0.00058 0.00064 0.00070
Cl5 0.00415 -0.00233 -0.00044
Cl6 -0.03179 -0.00991 -0.00787
Cl7 0.00160 -0.00091 0.00166
Cl8 -0.00213 0.00023 -0.00219
Cl9 -0.01587 0.00425 0.02019
Cl10 -0.00099 -0.00103 -0.00306
Cl11 0.00256 0.00114 -0.00156
Cl12 -0.00095 0.00228 0.00282
Cl13 0.00031 0.00114 -0.00049
Cl14 -0.02665 -0.00810 -0.00845
Cl15 -0.00161 0.00127 0.00028
Cl16 0.00044 -0.00037 0.00082
Cl17 0.00332 0.00019 0.00049
Cl18 -0.01389 0.00982 -0.00300
Cl19 0.00114 0.00089 0.00059
Cl20 -0.00245 0.00035 -0.00058
Cl21 -0.00119 0.00038 0.00141
Cl22 -0.00046 0.00080 -0.00205
Cl23 0.00117 -0.00156 -0.00146
Cl24 -0.00310 -0.00023 0.00172
Cl25 -0.00074 0.00041 0.00104
Cl26 -0.00120 0.00128 -0.00033
Cl27 -0.00234 -0.00010 -0.00038
Cl28 -0.00098 0.00007 0.00059
Cl29 0.00264 -0.00124 -0.00037
Cl30 -0.00205 0.00372 0.00061
Cl31 0.00051 -0.00151 0.00105
Cl32 -0.00171 0.00193 -0.00179
Cl33 0.00049 0.00029 0.00049
Cl34 -0.00052 0.00074 -0.00090
Cl35 0.00040 -0.00136 -0.00222
Cl36 -0.00211 0.00077 0.00225
K1 0.00104 -0.00102 -0.00002
K2 0.00061 -0.00022 -0.00072
K3 -0.00009 0.00100 0.00041
K4 -0.00138 -0.00118 -0.00141
V1 0.00110 0.00012 -0.00239
V2 0.00039 0.00011 0.00018
V3 0.00025 0.00383 0.00296
V4 0.11320 0.00195 -0.01190
V5 0.00187 -0.00133 -0.00014
V6 -0.00177 0.00020 0.00267
V7 -0.00719 -0.00048 0.00288
V8 0.00167 -0.00760 0.00071
V9 0.00195 -0.00057 -0.00195
V10 0.00095 -0.00020 0.00095
V11 0.00069 -0.00160 0.00059
V12 0.00237 -0.00722 0.00079
Rb1 -0.00085 0.00055 0.00185
Rb2 0.00214 0.00000 -0.00244
Rb3 -0.00036 0.00091 -0.00055
Rb4 0.00145 -0.00084 -0.00127
Tl1 0.00362 -0.00046 -0.00447
Tl2 0.00307 -0.00018 0.00169
Tl3 -0.00845 0.00177 0.00355
Tl4 0.00272 -0.00226 0.00061

V4 moved by 0.00596 0.01376 0.00000
Cl1 0.00220 0.00888 -0.00043
Cl2 -0.00322 0.02536 -0.00892
Cl3 -0.00014 0.00058 -0.00117
Cl4 -0.00071 0.00081 0.00104
Cl5 0.00132 0.00060 -0.00082
Cl6 0.02253 0.01888 0.00860
Cl7 0.00178 -0.00095 0.00152
Cl8 -0.00213 0.00017 -0.00199
Cl9 0.00462 0.00853 0.00066
Cl10 -0.00134 -0.00035 -0.00323
Cl11 0.00136 0.00170 -0.00156
Cl12 -0.00048 0.00263 0.00242
Cl13 -0.00161 -0.00126 0.00160
Cl14 0.01746 0.01349 0.00835
Cl15 -0.00164 0.00134 0.00015
Cl16 0.00025 0.00002 0.00112
Cl17 0.00012 0.00071 0.00059
Cl18 -0.00543 0.02994 -0.00592
Cl19 0.00106 0.00068 0.00094
Cl20 -0.00252 0.00058 -0.00061
Cl21 0.00024 -0.00198 -0.00085
Cl22 -0.00194 0.00172 -0.00023
Cl23 -0.00042 -0.00047 -0.00220
Cl24 -0.00210 -0.00025 0.00208
Cl25 0.00092 -0.00197 -0.00021
Cl26 -0.00225 -0.00260 -0.00007
Cl27 -0.00236 -0.00019 -0.00022
Cl28 -0.00100 -0.00004 0.00067
Cl29 0.00339 -0.00348 -0.00079
Cl30 -0.00351 -0.00103 0.00083
Cl31 0.00062 -0.00135 0.00132
Cl32 -0.00193 0.00185 -0.00158
Cl33 -0.00122 -0.00096 0.00288
Cl34 -0.00112 0.00111 -0.00057
Cl35 0.00071 -0.00199 -0.00173
Cl36 -0.00207 0.00029 0.00231
K1 0.00019 -0.00051 -0.00212
K2 0.00020 0.00078 -0.00085
K3 -0.00056 -0.00006 0.00177
K4 0.00102 0.00012 0.00154
V1 0.00111 -0.00006 -0.00235
V2 0.00069 0.00021 0.00013
V3 -0.00279 0.00048 0.00814
V4 -0.04770 -0.11612 0.00205
V5 0.00168 -0.00115 -0.00052
V6 -0.00122 -0.00024 0.00305
V7 0.00478 -0.00334 -0.00900
V8 0.00319 0.01250 -0.00132
V9 0.00203 -0.00049 -0.00236
V10 0.00099 -0.00030 0.00069
V11 0.00179 0.00107 0.00011
V12 0.00436 0.01293 -0.00157
Rb1 -0.00072 0.00039 0.00068
Rb2 0.00034 -0.00035 0.00140
Rb3 -0.00060 0.00203 -0.00178
Rb4 0.00172 0.00034 -0.00106
Tl1 0.00319 -0.00536 -0.00139
Tl2 0.00324 0.00015 0.00062
Tl3 0.00127 -0.00187 -0.00070
Tl4 0.00237 -0.00216 0.00088

V4 moved by -0.00596 -0.01376 0.00000
Cl1 -0.00455 -0.00725 0.00010
Cl2 0.00188 -0.02202 0.00779
Cl3 -0.00008 0.00048 -0.00093
Cl4 -0.00103 0.00043 0.00099
Cl5 0.00192 -0.00303 -0.00044
Cl6 -0.02251 -0.01634 -0.00547
Cl7 0.00167 -0.00087 0.00180
Cl8 -0.00215 0.00030 -0.00227
Cl9 -0.00234 -0.00783 0.00189
Cl10 -0.00184 -0.00027 -0.00144
Cl11 0.00143 0.00074 -0.00239
Cl12 -0.00029 0.00163 0.00290
Cl13 0.00162 0.00076 -0.00091
Cl14 -0.01730 -0.01445 -0.00720
Cl15 -0.00174 0.00135 -0.00011
Cl16 0.00027 -0.00014 0.00110
Cl17 0.00155 -0.00022 -0.00026
Cl18 0.00266 -0.03185 0.00821
Cl19 0.00119 0.00089 0.00052
Cl20 -0.00253 0.00028 -0.00042
Cl21 -0.00030 0.00171 0.00278
Cl22 -0.00215 0.00030 -0.00156
Cl23 0.00102 -0.00159 -0.00134
Cl24 -0.00265 -0.00056 0.00153
Cl25 0.00012 0.00209 0.00216
Cl26 -0.00009 0.00281 -0.00006
Cl27 -0.00243 -0.00004 -0.00046
Cl28 -0.00109 0.00023 0.00048
Cl29 0.00155 0.00226 -0.00024
Cl30 -0.00081 0.00570 0.00078
Cl31 0.00054 -0.00159 0.00143
Cl32 -0.00177 0.00201 -0.00175
Cl33 0.00209 -0.00019 -0.00042
Cl34 -0.00097 0.00126 -0.00098
Cl35 -0.00016 -0.00040 -0.00327
Cl36 -0.00178 0.00088 0.00224
K1 -0.00012 0.00029 0.00210
K2 0.00229 -0.00151 -0.00022
K3 0.00265 -0.00153 -0.00173
K4 -0.00096 -0.00131 -0.00167
V1 0.00106 0.00021 -0.00279
V2 0.00087 0.00010 0.00072
V3 0.00531 -0.00260 -0.00433
V4 0.04628 0.11570 -0.00112
V5 0.00188 -0.00151 0.00001
V6 -0.00149 0.00013 0.00229
V7 -0.00311 0.00394 0.00316
V8 -0.00754 -0.01289 -0.00152
V9 0.00199 -0.00049 -0.00220
V10 0.00139 -0.00061 0.00155
V11 0.00083 -0.00391 0.00031
V12 -0.00681 -0.01252 -0.00133
Rb1 -0.00076 0.00060 0.00063
Rb2 0.00087 0.00029 -0.00298
Rb3 -0.00003 -0.00083 0.00118
Rb4 0.00097 -0.00127 -0.00114
Tl1 0.00544 0.00134 -0.00094
Tl2 0.00303 -0.00003 0.00183
Tl3 -0.00539 0.00349 0.00348
Tl4 0.00241 -0.00254 -0.00002

V4 moved by 0.00156 0.00347 0.01451
Cl1 -0.01069 0.00710 0.03534
Cl2 0.00142 -0.00122 0.01027
Cl3 -0.00017 0.00044 -0.00186
Cl4 -0.00038 0.00089 0.00005
Cl5 0.00264 -0.00104 0.00155
Cl6 0.01488 0.00941 0.01563
Cl7 0.00176 -0.00121 0.00084
Cl8 -0.00190 0.00034 -0.00292
Cl9 -0.01372 0.00965 0.05095
Cl10 -0.00102 -0.00153 -0.00317
Cl11 0.00071 0.00196 -0.00310
Cl12 -0.00080 0.00189 0.00106
Cl13 0.00002 0.00019 0.00141
Cl14 0.01218 0.00678 0.01523
Cl15 -0.00185 0.00135 -0.00102
Cl16 0.00034 -0.00063 -0.00005
Cl17 0.00047 0.00043 0.00184
Cl18 0.00132 -0.00235 0.01114
Cl19 0.00126 0.00105 0.00005
Cl20 -0.00235 0.00032 -0.00141
Cl21 -0.00022 -0.00161 0.00180
Cl22 -0.00146 0.00154 -0.00127
Cl23 0.00017 -0.00101 -0.00214
Cl24 -0.00231 0.00018 0.00040
Cl25 0.00040 -0.00120 0.00136
Cl26 -0.00141 -0.00061 0.00081
Cl27 -0.00244 0.00009 -0.00103
Cl28 -0.00116 0.00027 0.00008
Cl29 0.00232 -0.00104 0.00047
Cl30 -0.00222 0.00126 0.00155
Cl31 0.00067 -0.00159 0.00007
Cl32 -0.00159 0.00168 -0.00233
Cl33 0.00050 0.00044 0.00285
Cl34 -0.00156 0.00180 -0.00087
Cl35 0.00028 -0.00129 -0.00249
Cl36 -0.00212 0.00061 0.00161
K1 0.00067 -0.00272 0.00189
K2 0.00107 -0.00041 -0.00148
K3 -0.00042 0.00178 -0.00118
K4 0.00040 0.00014 0.00091
V1 0.00147 0.00024 -0.00053
V2 0.00063 -0.00030 0.00182
V3 -0.00084 0.00610 -0.00126
V4 -0.00101 -0.03315 -0.12697
V5 0.00198 -0.00151 0.00114
V6 -0.00174 0.00028 0.00420
V7 -0.00375 -0.00460 -0.00960
V8 -0.00286 0.00408 -0.00499
V9 0.00209 -0.00076 -0.00082
V10 0.00112 -0.00008 0.00201
V11 0.00124 -0.00062 -0.00090
V12 -0.00191 0.00418 -0.00536
Rb1 -0.00103 0.00069 0.00319
Rb2 0.00268 0.00125 0.00233
Rb3 -0.00045 0.00038 -0.00009
Rb4 0.00150 -0.00023 -0.00081
Tl1 0.00678 -0.00422 0.00147
Tl2 0.00312 -0.00041 0.00227
Tl3 -0.00534 -0.00137 -0.00172
Tl4 0.00267 -0.00205 0.00186

V4 moved by -0.00156 -0.00347 -0.01451
Cl1 0.00693 -0.00492 -0.03317
Cl2 -0.00216 0.00274 -0.01084
Cl3 -0.00005 0.00062 -0.00025
Cl4 -0.00136 0.00035 0.00199
Cl5 0.00060 -0.00139 -0.00280
Cl6 -0.01585 -0.00736 -0.01304
Cl7 0.00169 -0.00061 0.00248
Cl8 -0.00237 0.00013 -0.00134
Cl9 0.01792 -0.00958 -0.05221
Cl10 -0.00216 0.00090 -0.00149
Cl11 0.00208 0.00047 -0.00084
Cl12 0.00003 0.00236 0.00426
Cl13 -0.00002 -0.00069 -0.00071
Cl14 -0.01097 -0.00724 -0.01369
Cl15 -0.00153 0.00134 0.00106
Cl16 0.00017 0.00051 0.00227
Cl17 0.00122 0.00006 -0.00152
Cl18 -0.00472 0.00265 -0.00967
Cl19 0.00099 0.00052 0.00141
Cl20 -0.00270 0.00054 0.00038
Cl21 0.00016 0.00134 0.00012
Cl22 -0.00263 0.00048 -0.00052
Cl23 0.00043 -0.00105 -0.00142
Cl24 -0.00244 -0.00099 0.00320
Cl25 0.00064 0.00132 0.00061
Cl26 -0.00093 0.00081 -0.00094
Cl27 -0.00235 -0.00032 0.00035
Cl28 -0.00093 -0.00008 0.00107
Cl29 0.00263 -0.00019 -0.00150
Cl30 -0.00210 0.00342 0.00006
Cl31 0.00048 -0.00135 0.00268
Cl32 -0.00211 0.00219 -0.00100
Cl33 0.00038 -0.00159 -0.00039
Cl34 -0.00053 0.00057 -0.00068
Cl35 0.00026 -0.00110 -0.00252
Cl36 -0.00173 0.00055 0.00294
K1 -0.00060 0.00252 -0.00192
K2 0.00142 -0.00032 0.00041
K3 0.00252 -0.00338 0.00123
K4 -0.00034 -0.00133 -0.00104
V1 0.00070 -0.00009 -0.00462
V2 0.00093 0.00061 -0.00096
V3 0.00336 -0.00820 0.00507
V4 -0.00095 0.03247 0.12967
V5 0.00159 -0.00116 -0.00165
V6 -0.00097 -0.00039 0.00115
V7 0.00541 0.00519 0.00376
V8 -0.00144 -0.00426 0.00217
V9 0.00193 -0.00022 -0.00373
V10 0.00126 -0.00084 0.00023
V11 0.00138 -0.00221 0.00131
V12 -0.00062 -0.00396 0.00245
Rb1 -0.00045 0.00031 -0.00188
Rb2 -0.00149 -0.00132 -0.00393
Rb3 -0.00017 0.00083 -0.00051
Rb4 0.00119 -0.00070 -0.00138
Tl1 0.00189 0.00018 -0.00379
Tl2 0.00315 0.00053 0.00018
Tl3 0.00123 0.00300 0.00451
Tl4 0.00211 -0.00264 -0.00101

V5 moved by 0.01500 0.00004 0.00000
Cl1 -0.00131 0.00111 -0.00038
Cl2 -0.00044 0.00090 -0.00041
Cl3 -0.00006 -0.00061 -0.00128
Cl4 0.00041 0.00024 0.00116
Cl5 0.00156 -0.00114 -0.00073
Cl6 -0.00085 0.00075 0.00119
Cl7 0.01377 -0.00959 -0.00214
Cl8 -0.00473 0.00141 -0.00192
Cl9 0.00139 0.00017 0.00110
Cl10 -0.00169 -0.00019 -0.00220
Cl11 0.00081 0.00190 -0.00262
Cl12 0.00057 0.00168 0.00318
Cl13 -0.00022 -0.00029 -0.00003
Cl14 0.00083 -0.00009 0.00070
Cl15 0.02669 0.00950 -0.00872
Cl16 0.00002 -0.00142 0.00043
Cl17 0.00076 0.00023 0.00008
Cl18 -0.00150 0.00018 0.00068
Cl19 0.03092 0.01004 -0.00811
Cl20 -0.00272 0.00101 -0.00029
Cl21 0.00047 -0.00045 0.00059
Cl22 -0.00234 0.00148 -0.00048
Cl23 0.00003 -0.00092 -0.00183
Cl24 0.01557 -0.00453 0.02122
Cl25 0.00044 0.00007 0.00099
Cl26 -0.00124 0.00008 -0.00003
Cl27 0.00920 -0.00763 -0.00328
Cl28 0.01038 -0.00121 0.01322
Cl29 0.00245 -0.00062 -0.00067
Cl30 -0.00216 0.00230 0.00065
Cl31 0.00047 -0.00287 0.00115
Cl32 -0.00443 0.00206 -0.00138
Cl33 0.00102 -0.00061 0.00137
Cl34 -0.00206 0.00114 -0.00048
Cl35 -0.00099 -0.00086 -0.00353
Cl36 -0.00221 -0.00030 0.00146
K1 0.00144 0.00049 -0.00147
K2 0.00137 -0.00046 0.00069
K3 0.00110 -0.00061 0.00038
K4 -0.00006 -0.00033 -0.00015
V1 -0.00266 0.00751 -0.00053
V2 0.00181 -0.00457 0.00148
V3 0.00139 -0.00128 0.00196
V4 -0.00069 -0.00035 0.00103
V5 -0.11182 -0.00314 -0.01454
V6 -0.00077 0.00016 0.00289
V7 0.00115 0.00006 -0.00284
V8 -0.00231 -0.00004 -0.00091
V9 -0.00175 0.00703 0.00000
V10 0.00878 0.00031 0.00678
V11 0.00167 -0.00132 0.00004
V12 -0.00117 0.00019 -0.00138
Rb1 0.00043 -0.00123 0.00104
Rb2 0.00068 -0.00027 -0.00111
Rb3 -0.00130 0.00138 -0.00017
Rb4 0.00172 -0.00167 -0.00391
Tl1 0.00177 -0.00212 -0.00308
Tl2 0.00950 -0.00079 0.00342
Tl3 -0.00233 0.00071 0.00154
Tl4 0.00327 -0.00252 0.00023

V5 moved by -0.01500 -0.00004 0.00000
Cl1 -0.00114 0.00056 0.00025
Cl2 -0.00035 0.00076 -0.00024
Cl3 -0.00016 0.00167 -0.00083
Cl4 -0.00216 0.00101 0.00088
Cl5 0.00168 -0.00129 -0.00052
Cl6 -0.00089 0.00086 0.00119
Cl7 -0.01024 0.00779 0.00549
Cl8 0.00044 -0.00093 -0.00234
Cl9 0.00105 0.00047 0.00112
Cl10 -0.00149 -0.00044 -0.00247
Cl11 0.00198 0.00053 -0.00133
Cl12 -0.00134 0.00258 0.00215
Cl13 0.00022 -0.00021 0.00072
Cl14 0.00087 -0.00012 0.00090
Cl15 -0.02786 -0.00563 0.00809
Cl16 0.00050 0.00129 0.00178
Cl17 0.00091 0.00025 0.00025
Cl18 -0.00185 -0.00004 0.00088
Cl19 -0.03074 -0.00981 0.01049
Cl20 -0.00233 -0.00016 -0.00074
Cl21 -0.00053 0.00017 0.00133
Cl22 -0.00174 0.00053 -0.00130
Cl23 0.00057 -0.00114 -0.00172
Cl24 -0.02036 0.00383 -0.01819
Cl25 0.00060 0.00006 0.00097
Cl26 -0.00110 0.00013 -0.00011
Cl27 -0.01397 0.00726 0.00256
Cl28 -0.01233 0.00129 -0.01160
Cl29 0.00250 -0.00060 -0.00037
Cl30 -0.00216 0.00237 0.00097
Cl31 0.00069 -0.00007 0.00160
Cl32 0.00075 0.00179 -0.00194
Cl33 -0.00014 -0.00053 0.00108
Cl34 -0.00003 0.00123 -0.00105
Cl35 0.00155 -0.00153 -0.00149
Cl36 -0.00165 0.00148 0.00310
K1 -0.00138 -0.00070 0.00146
K2 0.00112 -0.00026 -0.00178
K3 0.00098 -0.00098 -0.00032
K4 0.00012 -0.00086 0.00002
V1 0.00483 -0.00736 -0.00464
V2 -0.00026 0.00489 -0.00063
V3 0.00114 -0.00083 0.00186
V4 -0.00050 -0.00021 0.00058
V5 0.11504 0.00072 0.01389
V6 -0.00193 -0.00026 0.00246
V7 0.00052 0.00053 -0.00300
V8 -0.00198 -0.00017 -0.00193
V9 0.00577 -0.00800 -0.00454
V10 -0.00638 -0.00122 -0.00452
V11 0.00095 -0.00151 0.00038
V12 -0.00136 0.00004 -0.00152
Rb1 -0.00190 0.00223 0.00027
Rb2 0.00051 0.00021 -0.00046
Rb3 0.00068 -0.00017 -0.00042
Rb4 0.00098 0.00074 0.00173
Tl1 0.00687 -0.00189 0.00074
Tl2 -0.00327 0.00092 -0.00099
Tl3 -0.00179 0.00092 0.00124
Tl4 0.00150 -0.00218 0.00062

V5 moved by 0.00596 0.01376 0.00000
Cl1 -0.00121 0.00081 -0.00007
Cl2 -0.00037 0.00076 -0.00028
Cl3 -0.00115 -0.00219 -0.00100
Cl4 -0.00043 -0.00146 0.00225
Cl5 0.00158 -0.00140 -0.00060
Cl6 -0.00087 0.00049 0.00150
Cl7 -0.00247 0.02957 0.00916
Cl8 -0.00256 0.00190 -0.00213
Cl9 0.00104 -0.00003 0.00112
Cl10 -0.00126 -0.00099 -0.00302
Cl11 0.00160 0.00117 -0.00108
Cl12 -0.00001 0.00018 0.00460
Cl13 0.00017 -0.00005 0.00026
Cl14 0.00086 -0.00016 0.00072
Cl15 0.01696 0.01577 -0.00739
Cl16 -0.00136 -0.00106 0.00000
Cl17 0.00073 0.00032 0.00033
Cl18 -0.00148 0.00028 0.00090
Cl19 0.02177 0.01685 -0.00582
Cl20 -0.00163 -0.00237 -0.00019
Cl21 0.00000 0.00009 0.00044
Cl22 -0.00255 0.00145 -0.00042
Cl23 0.00050 -0.00145 -0.00200
Cl24 0.00113 0.00756 0.00186
Cl25 0.00053 0.00000 0.00085
Cl26 -0.00114 0.00021 -0.00014
Cl27 -0.00457 0.02270 0.00763
Cl28 0.00219 0.00815 0.00055
Cl29 0.00252 -0.00051 -0.00066
Cl30 -0.00221 0.00242 0.00062
Cl31 -0.00075 -0.00490 0.00144
Cl32 -0.00253 0.00245 -0.00204
Cl33 0.00060 -0.00048 0.00176
Cl34 -0.00119 0.00158 -0.00105
Cl35 0.00001 -0.00043 -0.00315
Cl36 -0.00350 0.00018 0.00063
K1 0.00108 0.00074 -0.00163
K2 0.00125 -0.00048 -0.00053
K3 0.00116 -0.00082 0.00040
K4 0.00034 0.00015 -0.00008
V1 0.00674 0.01284 -0.00302
V2 -0.00324 0.00176 -0.00580
V3 0.00110 -0.00090 0.00223
V4 -0.00064 -0.00012 0.00069
V5 -0.04466 -0.11532 -0.00175
V6 -0.00090 0.00248 0.00263
V7 0.00094 0.00025 -0.00320
V8 -0.00234 -0.00023 -0.00105
V9 0.00740 0.01225 -0.00211
V10 0.00486 -0.00408 0.00718
V11 0.00127 -0.00152 0.00045
V12 -0.00118 0.00016 -0.00161
Rb1 -0.00227 0.00143 -0.00103
Rb2 0.00039 0.00154 0.00068
Rb3 -0.00020 0.00010 0.00177
Rb4 0.00044 -0.00306 -0.00090
Tl1 0.00391 -0.00243 -0.00398
Tl2 0.00659 -0.00249 0.00344
Tl3 -0.00211 0.00119 0.00090
Tl4 0.00111 -0.00086 0.00081

V5 moved by -0.00596 -0.01376 0.00000
Cl1 -0.00124 0.00087 -0.00007
Cl2 -0.00043 0.00089 -0.00037
Cl3 0.00092 0.00324 -0.00110
Cl4 -0.00132 0.00271 -0.00022
Cl5 0.00166 -0.00103 -0.00065
Cl6 -0.00087 0.00112 0.00088
Cl7 0.00537 -0.02936 -0.00510
Cl8 -0.00172 -0.00143 -0.00214
Cl9 0.00140 0.00067 0.00111
Cl10 -0.00192 0.00036 -0.00164
Cl11 0.00119 0.00126 -0.00287
Cl12 -0.00076 0.00406 0.00074
Cl13 -0.00017 -0.00046 0.00043
Cl14 0.00084 -0.00004 0.00089
Cl15 -0.01878 -0.01234 0.00698
Cl16 0.00187 0.00094 0.00220
Cl17 0.00095 0.00017 0.00000
Cl18 -0.00187 -0.00014 0.00066
Cl19 -0.02126 -0.01621 0.00799
Cl20 -0.00342 0.00322 -0.00084
Cl21 -0.00006 -0.00037 0.00149
Cl22 -0.00154 0.00057 -0.00137
Cl23 0.00010 -0.00061 -0.00155
Cl24 -0.00573 -0.00844 0.00208
Cl25 0.00051 0.00013 0.00111
Cl26 -0.00120 -0.00001 0.00000
Cl27 0.00033 -0.02462 -0.00878
Cl28 -0.00437 -0.00792 0.00040
Cl29 0.00243 -0.00071 -0.00037
Cl30 -0.00211 0.00225 0.00099
Cl31 0.00191 0.00196 0.00131
Cl32 -0.00116 0.00141 -0.00128
Cl33 0.00028 -0.00067 0.00070
Cl34 -0.00089 0.00079 -0.00050
Cl35 0.00054 -0.00196 -0.00186
Cl36 -0.00034 0.00099 0.00393
K1 -0.00101 -0.00096 0.00161
K2 0.00123 -0.00025 -0.00055
K3 0.00093 -0.00077 -0.00034
K4 -0.00028 -0.00134 -0.00005
V1 -0.00451 -0.01252 -0.00212
V2 0.00481 -0.00143 0.00665
V3 0.00142 -0.00121 0.00158
V4 -0.00055 -0.00044 0.00093
V5 0.04834 0.11251 0.00058
V6 -0.00180 -0.00259 0.00272
V7 0.00073 0.00034 -0.00264
V8 -0.00195 0.00002 -0.00179
V9 -0.00346 -0.01340 -0.00244
V10 -0.00249 0.00315 -0.00494
V11 0.00136 -0.00131 -0.00003
V12 -0.00135 0.00007 -0.00129
Rb1 0.00079 -0.00044 0.00234
Rb2 0.00081 -0.00160 -0.00226
Rb3 -0.00042 0.00112 -0.00237
Rb4 0.00226 0.00212 -0.00129
Tl1 0.00473 -0.00160 0.00164
Tl2 -0.00033 0.00263 -0.00099
Tl3 -0.00201 0.00044 0.00188
Tl4 0.00366 -0.00383 0.00004

V5 moved by 0.00156 0.00347 0.01451
Cl1 -0.00132 0.00138 -0.00104
Cl2 -0.00030 0.00098 -0.00102
Cl3 -0.00048 -0.00012 -0.00015
Cl4 -0.00053 0.00092 0.00196
Cl5 0.00135 -0.00102 -0.00128
Cl6 -0.00092 0.00143 0.00018
Cl7 -0.00338 0.01593 0.01592
Cl8 -0.00341 0.00112 0.00009
Cl9 0.00132 0.00024 0.00035
Cl10 -0.00130 -0.00057 -0.00262
Cl11 0.00089 0.00251 -0.00247
Cl12 -0.00012 0.00260 0.00444
Cl13 -0.00032 -0.00048 -0.00063
Cl14 0.00091 -0.00018 0.00005
Cl15 -0.00447 0.00146 0.01053
Cl16 -0.00059 -0.00107 0.00160
Cl17 0.00091 0.00032 -0.00079
Cl18 -0.00195 0.00004 -0.00027
Cl19 -0.00183 0.00207 0.01158
Cl20 -0.00205 -0.00049 0.00073
Cl21 0.00029 -0.00077 -0.00095
Cl22 -0.00148 0.00126 -0.00076
Cl23 0.00052 -0.00143 -0.00202
Cl24 0.01658 -0.00650 0.05218
Cl25 0.00064 -0.00009 0.00057
Cl26 -0.00103 -0.00009 -0.00097
Cl27 -0.00531 0.01359 0.01422
Cl28 0.01002 -0.00224 0.03749
Cl29 0.00235 -0.00074 -0.00126
Cl30 -0.00239 0.00220 0.00001
Cl31 0.00008 -0.00219 0.00222
Cl32 -0.00184 0.00189 -0.00026
Cl33 0.00095 -0.00018 -0.00027
Cl34 -0.00048 0.00061 -0.00176
Cl35 -0.00091 -0.00132 -0.00329
Cl36 -0.00280 -0.00043 0.00298
K1 0.00019 -0.00046 0.00015
K2 0.00156 -0.00060 0.00208
K3 0.00115 -0.00044 0.00108
K4 0.00004 -0.00059 0.00013
V1 0.00465 0.00248 -0.00634
V2 0.00108 -0.00651 -0.00575
V3 0.00125 -0.00139 0.00283
V4 -0.00072 -0.00047 0.00224
V5 -0.02388 -0.02555 -0.13147
V6 -0.00092 0.00046 0.00170
V7 0.00108 -0.00003 -0.00167
V8 -0.00243 0.00035 0.00064
V9 0.00543 0.00175 -0.00588
V10 0.00805 0.00257 -0.00222
V11 0.00131 -0.00087 0.00160
V12 -0.00145 0.00010 0.00000
Rb1 -0.00014 -0.00139 -0.00136
Rb2 0.00058 0.00092 0.00024
Rb3 -0.00086 0.00279 0.00266
Rb4 -0.00162 0.00022 0.00173
Tl1 0.00076 -0.00375 0.00142
Tl2 0.00767 0.00099 -0.00088
Tl3 -0.00233 0.00044 0.00257
Tl4 0.00194 -0.00166 -0.00076

V5 moved by -0.00156 -0.00347 -0.01451
Cl1 -0.00113 0.00029 0.00091
Cl2 -0.00049 0.00068 0.00037
Cl3 0.00026 0.00118 -0.00195
Cl4 -0.00121 0.00033 0.00008
Cl5 0.00189 -0.00141 0.00003
Cl6 -0.00082 0.00018 0.00220
Cl7 0.00664 -0.01696 -0.01244
Cl8 -0.00088 -0.00064 -0.00435
Cl9 0.00111 0.00040 0.00187
Cl10 -0.00188 -0.00006 -0.00205
Cl11 0.00190 -0.00008 -0.00149
Cl12 -0.00066 0.00166 0.00089
Cl13 0.00032 -0.00002 0.00131
Cl14 0.00079 -0.00002 0.00155
Cl15 0.00096 0.00118 -0.01040
Cl16 0.00111 0.00095 0.00062
Cl17 0.00076 0.00017 0.00112
Cl18 -0.00140 0.00009 0.00183
Cl19 0.00421 -0.00044 -0.01017
Cl20 -0.00301 0.00135 -0.00177
Cl21 -0.00035 0.00048 0.00287
Cl22 -0.00261 0.00076 -0.00103
Cl23 0.00008 -0.00063 -0.00153
Cl24 -0.02308 0.00658 -0.05210
Cl25 0.00039 0.00022 0.00139
Cl26 -0.00131 0.00029 0.00083
Cl27 0.00068 -0.01434 -0.01496
Cl28 -0.01082 0.00182 -0.03388
Cl29 0.00260 -0.00048 0.00022
Cl30 -0.00193 0.00247 0.00160
Cl31 0.00109 -0.00075 0.00053
Cl32 -0.00186 0.00197 -0.00307
Cl33 -0.00007 -0.00096 0.00273
Cl34 -0.00162 0.00176 0.00022
Cl35 0.00147 -0.00107 -0.00171
Cl36 -0.00105 0.00160 0.00157
K1 -0.00012 0.00025 -0.00018
K2 0.00092 -0.00012 -0.00316
K3 0.00093 -0.00115 -0.00103
K4 0.00002 -0.00060 -0.00025
V1 -0.00250 -0.00234 0.00119
V2 0.00049 0.00682 0.00660
V3 0.00127 -0.00072 0.00098
V4 -0.00047 -0.00009 -0.00063
V5 0.02799 0.02230 0.13192
V6 -0.00179 -0.00057 0.00364
V7 0.00058 0.00062 -0.00417
V8 -0.00186 -0.00056 -0.00348
V9 -0.00139 -0.00272 0.00135
V10 -0.00566 -0.00349 0.00445
V11 0.00132 -0.00197 -0.00118
V12 -0.00108 0.00013 -0.00290
Rb1 -0.00134 0.00239 0.00267
Rb2 0.00062 -0.00098 -0.00182
Rb3 0.00024 -0.00159 -0.00328
Rb4 0.00427 -0.00115 -0.00390
Tl1 0.00789 -0.00026 -0.00378
Tl2 -0.00142 -0.00086 0.00333
Tl3 -0.00179 0.00119 0.00021
Tl4 0.00283 -0.00304 0.00162

V6 moved by 0.01500 0.00004 0.00000
Cl1 -0.00132 0.00084 0.00001
Cl2 -0.00048 0.00089 -0.00029
Cl3 0.01061 -0.00038 0.00993
Cl4 0.01067 -0.00678 -0.00170
Cl5 0.00154 -0.00127 -0.00083
Cl6 -0.00075 0.00085 0.00099
Cl7 -0.00096 -0.00082 0.00188
Cl8 -0.00225 -0.00110 -0.00226
Cl9 0.00092 0.00076 0.00216
Cl10 -0.00106 -0.00034 -0.00237
Cl11 0.00144 0.00014 -0.00296
Cl12 -0.00161 0.00255 0.00143
Cl13 -0.00010 -0.00024 0.00037
Cl14 0.00062 -0.00010 0.00061
Cl15 -0.00201 -0.00003 -0.00083
Cl16 0.02710 0.00751 -0.00804
Cl17 0.00087 0.00017 -0.00017
Cl18 -0.00175 0.00004 0.00080
Cl19 0.00096 0.00135 0.00087
Cl20 0.03172 0.01159 -0.00987
Cl21 -0.00087 -0.00009 0.00177
Cl22 -0.00164 0.00071 -0.00123
Cl23 0.01819 -0.00561 0.01758
Cl24 -0.00270 -0.00032 0.00168
Cl25 0.00044 0.00018 0.00117
Cl26 -0.00138 0.00034 -0.00031
Cl27 -0.00121 -0.00048 -0.00023
Cl28 -0.00101 -0.00110 0.00034
Cl29 0.00254 -0.00059 -0.00049
Cl30 -0.00226 0.00233 0.00077
Cl31 -0.00174 -0.00013 0.00126
Cl32 0.01021 -0.00661 -0.00544
Cl33 0.00061 -0.00078 0.00153
Cl34 -0.00064 0.00072 -0.00058
Cl35 0.00142 -0.00180 -0.00196
Cl36 -0.00334 0.00132 0.00165
K1 0.00061 -0.00036 -0.00018
K2 0.00116 0.00011 -0.00066
K3 -0.00061 -0.00083 -0.00150
K4 0.00019 -0.00068 0.00113
V1 0.00869 0.00081 0.00358
V2 -0.00285 0.00776 0.00251
V3 0.00131 -0.00103 0.00196
V4 -0.00018 -0.00031 0.00038
V5 0.00235 -0.00109 0.00007
V6 -0.11647 -0.00427 -0.00898
V7 0.00082 0.00037 -0.00254
V8 -0.00165 -0.00034 -0.00169
V9 0.00288 -0.00520 -0.00105
V10 -0.00256 0.00715 0.00320
V11 0.00127 -0.00150 0.00034
V12 -0.00111 -0.00010 -0.00148
Rb1 -0.00039 -0.00063 -0.00206
Rb2 0.00525 -0.00083 0.00045
Rb3 -0.00044 0.00053 -0.00023
Rb4 0.00257 -0.00218 -0.00069
Tl1 0.00428 -0.00169 -0.00063
Tl2 0.00345 -0.00029 0.00075
Tl3 -0.00392 0.00250 0.00178
Tl4 0.00455 -0.00161 -0.00163

V6 moved by -0.01500 -0.00004 0.00000
Cl1 -0.00112 0.00083 -0.00014
Cl2 -0.00032 0.00076 -0.00036
Cl3 -0.01096 0.00153 -0.01247
Cl4 -0.01243 0.00815 0.00376
Cl5 0.00170 -0.00116 -0.00042
Cl6 -0.00100 0.00076 0.00139
Cl7 0.00439 -0.00098 0.00145
Cl8 -0.00203 0.00157 -0.00200
Cl9 0.00151 -0.00012 0.00005
Cl10 -0.00213 -0.00029 -0.00229
Cl11 0.00135 0.00228 -0.00100
Cl12 0.00083 0.00170 0.00391
Cl13 0.00010 -0.00026 0.00032
Cl14 0.00109 -0.00010 0.00099
Cl15 -0.00137 0.00273 0.00087
Cl16 -0.02883 -0.00884 0.01092
Cl17 0.00080 0.00031 0.00049
Cl18 -0.00160 0.00010 0.00075
Cl19 0.00130 0.00022 0.00059
Cl20 -0.03457 -0.00934 0.00788
Cl21 0.00081 -0.00019 0.00016
Cl22 -0.00244 0.00131 -0.00056
Cl23 -0.01762 0.00346 -0.02066
Cl24 -0.00205 -0.00049 0.00193
Cl25 0.00060 -0.00005 0.00079
Cl26 -0.00096 -0.00014 0.00018
Cl27 -0.00358 0.00026 -0.00046
Cl28 -0.00107 0.00129 0.00082
Cl29 0.00241 -0.00064 -0.00055
Cl30 -0.00207 0.00234 0.00084
Cl31 0.00291 -0.00282 0.00151
Cl32 -0.01399 0.01046 0.00207
Cl33 0.00027 -0.00037 0.00094
Cl34 -0.00145 0.00164 -0.00097
Cl35 -0.00087 -0.00060 -0.00304
Cl36 -0.00052 -0.00015 0.00291
K1 -0.00054 0.00015 0.00016
K2 0.00132 -0.00084 -0.00041
K3 0.00269 -0.00075 0.00156
K4 -0.00014 -0.00051 -0.00124
V1 -0.00655 -0.00067 -0.00875
V2 0.00442 -0.00745 -0.00167
V3 0.00121 -0.00107 0.00186
V4 -0.00101 -0.00025 0.00124
V5 0.00120 -0.00159 -0.00058
V6 0.11403 0.00387 0.01458
V7 0.00084 0.00022 -0.00330
V8 -0.00264 0.00013 -0.00115
V9 0.00116 0.00422 -0.00350
V10 0.00493 -0.00806 -0.00094
V11 0.00135 -0.00133 0.00009
V12 -0.00142 0.00033 -0.00142
Rb1 -0.00108 0.00161 0.00335
Rb2 -0.00402 0.00076 -0.00201
Rb3 -0.00019 0.00068 -0.00037
Rb4 0.00013 0.00123 -0.00151
Tl1 0.00436 -0.00233 -0.00171
Tl2 0.00282 0.00042 0.00171
Tl3 -0.00020 -0.00088 0.00099
Tl4 0.00023 -0.00309 0.00249

V6 moved by 0.00596 0.01376 0.00000
Cl1 -0.00122 0.00095 -0.00012
Cl2 -0.00041 0.00076 -0.00033
Cl3 0.00323 0.00854 -0.00102
Cl4 -0.00361 0.02526 0.00894
Cl5 0.00147 -0.00122 -0.00087
Cl6 -0.00073 0.00089 0.00096
Cl7 0.00095 -0.00049 0.00110
Cl8 -0.00346 -0.00307 -0.00214
Cl9 0.00141 0.00098 0.00095
Cl10 -0.00149 -0.00016 -0.00197
Cl11 0.00032 0.00032 -0.00388
Cl12 -0.00062 0.00291 0.00190
Cl13 -0.00001 -0.00028 0.00012
Cl14 0.00095 0.00018 0.00081
Cl15 -0.00324 0.00033 -0.00129
Cl16 0.01798 0.01415 -0.00682
Cl17 0.00084 0.00054 -0.00013
Cl18 -0.00168 0.00019 0.00081
Cl19 0.00201 -0.00201 0.00104
Cl20 0.02164 0.01792 -0.00730
Cl21 -0.00060 -0.00012 0.00194
Cl22 -0.00201 0.00117 -0.00129
Cl23 0.00348 0.00727 -0.00211
Cl24 -0.00216 -0.00072 0.00163
Cl25 0.00049 0.00003 0.00128
Cl26 -0.00125 0.00009 0.00000
Cl27 -0.00204 -0.00217 0.00077
Cl28 -0.00208 -0.00263 0.00057
Cl29 0.00250 -0.00080 -0.00029
Cl30 -0.00223 0.00209 0.00088
Cl31 0.00028 0.00038 0.00167
Cl32 -0.00521 0.02948 0.00441
Cl33 0.00069 -0.00119 0.00051
Cl34 -0.00132 0.00045 -0.00078
Cl35 0.00052 -0.00302 -0.00067
Cl36 -0.00186 0.00002 0.00306
K1 -0.00096 0.00106 0.00034
K2 0.00154 0.00051 -0.00061
K3 0.00062 -0.00115 -0.00206
K4 0.00003 -0.00069 -0.00004
V1 0.00484 -0.00359 0.00383
V2 0.00629 0.01292 0.00050
V3 0.00137 -0.00103 0.00170
V4 -0.00066 -0.00038 0.00100
V5 0.00219 0.00122 -0.00024
V6 -0.05062 -0.11471 0.00322
V7 0.00083 0.00013 -0.00257
V8 -0.00197 -0.00023 -0.00191
V9 -0.00198 0.00105 -0.00842
V10 0.00653 0.01221 0.00105
V11 0.00136 -0.00134 0.00010
V12 -0.00136 0.00028 -0.00128
Rb1 -0.00152 -0.00194 0.00081
Rb2 0.00322 -0.00205 0.00039
Rb3 -0.00040 0.00084 -0.00063
Rb4 -0.00015 0.00041 -0.00270
Tl1 0.00437 -0.00205 -0.00059
Tl2 0.00287 0.00252 0.00347
Tl3 -0.00192 0.00008 0.00427
Tl4 0.00395 -0.00106 -0.00197

V6 moved by -0.00596 -0.01376 0.00000
Cl1 -0.00122 0.00072 -0.00002
Cl2 -0.00039 0.00090 -0.00033
Cl3 -0.00337 -0.00752 -0.00090
Cl4 0.00133 -0.02230 -0.00645
Cl5 0.00177 -0.00121 -0.00038
Cl6 -0.00101 0.00072 0.00142
Cl7 0.00249 -0.00132 0.00222
Cl8 -0.00082 0.00354 -0.00212
Cl9 0.00103 -0.00034 0.00127
Cl10 -0.00169 -0.00048 -0.00270
Cl11 0.00247 0.00210 -0.00008
Cl12 -0.00016 0.00134 0.00343
Cl13 0.00001 -0.00022 0.00057
Cl14 0.00076 -0.00038 0.00079
Cl15 -0.00014 0.00237 0.00133
Cl16 -0.01906 -0.01503 0.00948
Cl17 0.00084 -0.00006 0.00045
Cl18 -0.00167 -0.00005 0.00074
Cl19 0.00024 0.00358 0.00041
Cl20 -0.02489 -0.01613 0.00554
Cl21 0.00054 -0.00016 -0.00001
Cl22 -0.00207 0.00085 -0.00050
Cl23 -0.00303 -0.00926 -0.00179
Cl24 -0.00259 -0.00009 0.00197
Cl25 0.00055 0.00010 0.00068
Cl26 -0.00109 0.00011 -0.00013
Cl27 -0.00275 0.00194 -0.00145
Cl28 -0.00001 0.00282 0.00058
Cl29 0.00244 -0.00043 -0.00074
Cl30 -0.00209 0.00258 0.00073
Cl31 0.00088 -0.00332 0.00109
Cl32 0.00207 -0.02759 -0.00847
Cl33 0.00019 0.00004 0.00194
Cl34 -0.00077 0.00192 -0.00077
Cl35 0.00003 0.00063 -0.00435
Cl36 -0.00199 0.00115 0.00149
K1 0.00103 -0.00127 -0.00036
K2 0.00094 -0.00123 -0.00046
K3 0.00147 -0.00043 0.00212
K4 0.00003 -0.00049 -0.00007
V1 -0.00267 0.00375 -0.00897
V2 -0.00465 -0.01243 0.00035
V3 0.00116 -0.00107 0.00212
V4 -0.00053 -0.00018 0.00062
V5 0.00136 -0.00389 -0.00027
V6 0.04774 0.11464 0.00282
V7 0.00084 0.00046 -0.00326
V8 -0.00233 0.00002 -0.00094
V9 0.00600 -0.00203 0.00386
V10 -0.00423 -0.01330 0.00118
V11 0.00126 -0.00149 0.00033
V12 -0.00117 -0.00005 -0.00163
Rb1 0.00004 0.00294 0.00049
Rb2 -0.00202 0.00198 -0.00196
Rb3 -0.00023 0.00037 0.00004
Rb4 0.00285 -0.00135 0.00051
Tl1 0.00427 -0.00197 -0.00175
Tl2 0.00340 -0.00240 -0.00101
Tl3 -0.00221 0.00155 -0.00149
Tl4 0.00083 -0.00363 0.00283

V6 moved by 0.00156 0.00347 0.01451
Cl1 -0.00113 0.00067 -0.00100
Cl2 -0.00023 0.00065 -0.00081
Cl3 0.00867 -0.00089 0.03180
Cl4 -0.00384 0.01475 0.01523
Cl5 0.00099 -0.00157 -0.00183
Cl6 -0.00069 0.00074 0.00003
Cl7 0.00174 -0.00116 0.00291
Cl8 -0.00278 -0.00038 -0.00138
Cl9 0.00212 -0.00003 0.00029
Cl10 -0.00098 -0.00012 -0.00395
Cl11 0.00056 0.00014 -0.00095
Cl12 -0.00157 0.00186 0.00162
Cl13 0.00005 -0.00029 -0.00052
Cl14 0.00051 -0.00028 -0.00029
Cl15 -0.00252 0.00035 0.00029
Cl16 -0.00225 0.00004 0.01139
Cl17 0.00067 0.00039 -0.00123
Cl18 -0.00188 0.00013 0.00000
Cl19 0.00172 -0.00004 0.00191
Cl20 -0.00590 0.00161 0.01021
Cl21 -0.00029 0.00009 0.00102
Cl22 -0.00189 0.00043 -0.00269
Cl23 0.02126 -0.00908 0.05337
Cl24 -0.00210 -0.00065 0.00153
Cl25 0.00065 0.00016 0.00023
Cl26 -0.00132 0.00064 -0.00108
Cl27 -0.00204 0.00020 0.00068
Cl28 -0.00139 -0.00055 0.00150
Cl29 0.00245 -0.00031 -0.00113
Cl30 -0.00241 0.00247 0.00019
Cl31 -0.00025 -0.00046 0.00310
Cl32 -0.00667 0.01755 0.01219
Cl33 0.00108 -0.00142 0.00113
Cl34 -0.00108 0.00108 -0.00170
Cl35 0.00066 -0.00058 -0.00067
Cl36 -0.00277 0.00176 0.00184
K1 -0.00040 0.00028 -0.00096
K2 0.00139 0.00001 -0.00042
K3 -0.00125 -0.00218 0.00194
K4 0.00037 -0.00070 0.00266
V1 0.00794 0.00331 -0.00566
V2 0.00415 0.00225 -0.00333
V3 0.00115 -0.00083 0.00347
V4 -0.00061 0.00010 0.00228
V5 0.00210 -0.00083 -0.00121
V6 -0.02589 -0.02344 -0.12929
V7 0.00064 0.00056 -0.00077
V8 -0.00171 -0.00042 -0.00030
V9 0.00214 -0.00723 -0.00837
V10 0.00470 0.00193 -0.00264
V11 0.00111 -0.00167 0.00175
V12 -0.00136 -0.00011 -0.00040
Rb1 -0.00361 0.00120 0.00349
Rb2 0.00332 0.00029 -0.00235
Rb3 -0.00041 0.00035 0.00055
Rb4 0.00206 -0.00248 -0.00329
Tl1 0.00436 -0.00152 0.00050
Tl2 0.00324 0.00100 0.00256
Tl3 -0.00343 0.00499 0.00586
Tl4 0.00287 -0.00276 0.00070

V6 moved by -0.00156 -0.00347 -0.01451
Cl1 -0.00132 0.00100 0.00087
Cl2 -0.00057 0.00100 0.00016
Cl3 -0.01010 0.00252 -0.03632
Cl4 0.00195 -0.01300 -0.01316
Cl5 0.00225 -0.00086 0.00058
Cl6 -0.00105 0.00087 0.00234
Cl7 0.00171 -0.00066 0.00041
Cl8 -0.00150 0.00085 -0.00288
Cl9 0.00032 0.00067 0.00193
Cl10 -0.00220 -0.00051 -0.00072
Cl11 0.00223 0.00228 -0.00300
Cl12 0.00079 0.00239 0.00371
Cl13 -0.00005 -0.00021 0.00121
Cl14 0.00119 0.00008 0.00189
Cl15 -0.00086 0.00234 -0.00026
Cl16 0.00291 -0.00010 -0.00926
Cl17 0.00100 0.00009 0.00155
Cl18 -0.00147 0.00000 0.00155
Cl19 0.00054 0.00159 -0.00045
Cl20 0.00071 -0.00083 -0.01118
Cl21 0.00023 -0.00038 0.00091
Cl22 -0.00219 0.00159 0.00091
Cl23 -0.01899 0.00613 -0.05323
Cl24 -0.00265 -0.00016 0.00208
Cl25 0.00038 -0.00003 0.00172
Cl26 -0.00102 -0.00044 0.00094
Cl27 -0.00276 -0.00043 -0.00136
Cl28 -0.00069 0.00074 -0.00035
Cl29 0.00249 -0.00092 0.00009
Cl30 -0.00191 0.00220 0.00142
Cl31 0.00142 -0.00249 -0.00035
Cl32 0.00318 -0.01448 -0.01569
Cl33 -0.00020 0.00027 0.00133
Cl34 -0.00102 0.00129 0.00015
Cl35 -0.00011 -0.00181 -0.00433
Cl36 -0.00108 -0.00059 0.00272
K1 0.00048 -0.00049 0.00093
K2 0.00109 -0.00074 -0.00066
K3 0.00333 0.00058 -0.00188
K4 -0.00031 -0.00049 -0.00278
V1 -0.00579 -0.00315 0.00052
V2 -0.00261 -0.00194 0.00416
V3 0.00137 -0.00127 0.00035
V4 -0.00058 -0.00066 -0.00066
V5 0.00146 -0.00184 0.00070
V6 0.02264 0.02396 0.13343
V7 0.00103 0.00003 -0.00506
V8 -0.00258 0.00021 -0.00254
V9 0.00187 0.00626 0.00383
V10 -0.00232 -0.00283 0.00488
V11 0.00151 -0.00117 -0.00133
V12 -0.00116 0.00034 -0.00250
Rb1 0.00217 -0.00021 -0.00221
Rb2 -0.00210 -0.00036 0.00077
Rb3 -0.00021 0.00087 -0.00115
Rb4 0.00064 0.00154 0.00109
Tl1 0.00428 -0.00250 -0.00283
Tl2 0.00303 -0.00087 -0.00009
Tl3 -0.00069 -0.00334 -0.00304
Tl4 0.00191 -0.00194 0.00017

V7 moved by 0.01500 0.00004 0.00000
Cl1 0.02681 0.00904 0.00954
Cl2 -0.00072 -0.00058 0.00045
Cl3 -0.00028 0.00080 -0.00075
Cl4 -0.00095 0.00067 0.00080
Cl5 0.01344 -0.00998 0.00292
Cl6 -0.00341 0.00084 0.00081
Cl7 0.00165 -0.00083 0.00176
Cl8 -0.00224 0.00012 -0.00201
Cl9 -0.00037 0.00056 0.00226
Cl10 -0.00048 -0.00087 -0.00289
Cl11 0.00221 0.00103 -0.00191
Cl12 -0.00115 0.00250 0.00230
Cl13 0.01125 -0.00688 0.00297
Cl14 0.01227 -0.00135 -0.01198
Cl15 -0.00193 0.00131 0.00033
Cl16 0.00014 -0.00001 0.00121
Cl17 0.03234 0.01129 0.00921
Cl18 -0.00421 0.00121 0.00062
Cl19 0.00126 0.00080 0.00087
Cl20 -0.00242 0.00042 -0.00049
Cl21 -0.00071 0.00056 0.00161
Cl22 0.01527 -0.00345 -0.01966
Cl23 0.00090 -0.00119 -0.00193
Cl24 -0.00323 -0.00023 0.00131
Cl25 0.00055 -0.00110 0.00118
Cl26 0.00009 -0.00019 -0.00016
Cl27 -0.00243 -0.00008 -0.00036
Cl28 -0.00110 0.00010 0.00065
Cl29 0.00238 -0.00204 -0.00032
Cl30 -0.00232 0.00295 0.00067
Cl31 0.00044 -0.00151 0.00153
Cl32 -0.00181 0.00193 -0.00149
Cl33 -0.00013 -0.00006 0.00137
Cl34 -0.00097 0.00028 0.00013
Cl35 0.00037 -0.00137 -0.00243
Cl36 -0.00183 0.00041 0.00195
K1 0.00012 0.00010 -0.00039
K2 0.00135 -0.00073 -0.00025
K3 0.00248 -0.00023 0.00136
K4 0.00113 -0.00234 -0.00037
V1 0.00149 -0.00013 -0.00259
V2 0.00072 0.00015 0.00030
V3 -0.00239 0.00662 -0.00024
V4 0.00742 0.00055 -0.00501
V5 0.00210 -0.00135 -0.00002
V6 -0.00136 -0.00006 0.00247
V7 -0.11407 -0.00401 0.01054
V8 -0.00110 -0.00498 -0.00244
V9 0.00218 -0.00067 -0.00219
V10 0.00125 -0.00042 0.00082
V11 -0.00245 0.00583 -0.00207
V12 -0.00063 0.00029 -0.00181
Rb1 -0.00220 0.00052 0.00222
Rb2 0.00068 -0.00007 -0.00204
Rb3 0.00036 0.00041 -0.00007
Rb4 0.00114 -0.00060 -0.00127
Tl1 0.01064 -0.00293 -0.00323
Tl2 0.00154 0.00153 0.00103
Tl3 -0.00133 -0.00077 0.00468
Tl4 0.00226 -0.00178 0.00058

V7 moved by -0.01500 -0.00004 0.00000
Cl1 -0.02706 -0.00620 -0.00898
Cl2 -0.00008 0.00223 -0.00109
Cl3 0.00006 0.00026 -0.00136
Cl4 -0.00080 0.00057 0.00125
Cl5 -0.01012 0.00757 -0.00420
Cl6 0.00167 0.00076 0.00157
Cl7 0.00180 -0.00099 0.00157
Cl8 -0.00205 0.00035 -0.00225
Cl9 0.00281 0.00009 -0.00003
Cl10 -0.00270 0.00023 -0.00177
Cl11 0.00058 0.00140 -0.00205
Cl12 0.00037 0.00175 0.00302
Cl13 -0.01121 0.00623 -0.00224
Cl14 -0.01039 0.00102 0.01306
Cl15 -0.00146 0.00138 -0.00029
Cl16 0.00038 -0.00011 0.00101
Cl17 -0.03277 -0.01221 -0.00984
Cl18 0.00085 -0.00106 0.00094
Cl19 0.00099 0.00076 0.00059
Cl20 -0.00263 0.00044 -0.00055
Cl21 0.00066 -0.00085 0.00031
Cl22 -0.01939 0.00558 0.01845
Cl23 -0.00029 -0.00087 -0.00162
Cl24 -0.00152 -0.00057 0.00228
Cl25 0.00048 0.00123 0.00078
Cl26 -0.00243 0.00039 0.00002
Cl27 -0.00237 -0.00014 -0.00033
Cl28 -0.00099 0.00009 0.00051
Cl29 0.00257 0.00081 -0.00072
Cl30 -0.00201 0.00172 0.00094
Cl31 0.00072 -0.00143 0.00122
Cl32 -0.00190 0.00194 -0.00185
Cl33 0.00101 -0.00109 0.00108
Cl34 -0.00112 0.00210 -0.00169
Cl35 0.00018 -0.00103 -0.00257
Cl36 -0.00203 0.00075 0.00261
K1 -0.00005 -0.00031 0.00037
K2 0.00114 0.00001 -0.00082
K3 -0.00040 -0.00136 -0.00130
K4 -0.00107 0.00116 0.00025
V1 0.00067 0.00028 -0.00255
V2 0.00085 0.00016 0.00056
V3 0.00492 -0.00873 0.00408
V4 -0.00859 -0.00109 0.00660
V5 0.00147 -0.00131 -0.00048
V6 -0.00135 -0.00005 0.00287
V7 0.11540 0.00494 -0.01619
V8 -0.00322 0.00477 -0.00040
V9 0.00184 -0.00030 -0.00236
V10 0.00113 -0.00049 0.00142
V11 0.00507 -0.00865 0.00248
V12 -0.00189 -0.00005 -0.00110
Rb1 0.00072 0.00048 -0.00090
Rb2 0.00052 0.00001 0.00048
Rb3 -0.00099 0.00080 -0.00053
Rb4 0.00156 -0.00033 -0.00093
Tl1 -0.00204 -0.00109 0.00092
Tl2 0.00472 -0.00140 0.00141
Tl3 -0.00279 0.00241 -0.00191
Tl4 0.00252 -0.00291 0.00028

V7 moved by 0.00596 0.01376 0.00000
Cl1 0.01742 0.01533 0.00815
Cl2 -0.00200 -0.00018 0.00083
Cl3 -0.00013 0.00062 -0.00107
Cl4 -0.00083 0.00063 0.00115
Cl5 -0.00181 0.02832 -0.00734
Cl6 -0.00162 0.00127 0.00159
Cl7 0.00172 -0.00078 0.00158
Cl8 -0.00234 -0.00002 -0.00192
Cl9 0.00136 0.00106 0.00181
Cl10 -0.00155 -0.00218 -0.00440
Cl11 0.00174 0.00140 -0.00157
Cl12 -0.00094 0.00249 0.00217
Cl13 -0.00173 0.02044 -0.00668
Cl14 0.00411 0.00791 0.00088
Cl15 -0.00160 0.00153 0.00005
Cl16 0.00021 0.00000 0.00100
Cl17 0.02304 0.01773 0.00696
Cl18 -0.00208 0.00185 0.00064
Cl19 0.00127 0.00071 0.00092
Cl20 -0.00251 0.00039 -0.00058
Cl21 0.00023 -0.00017 0.00016
Cl22 0.00145 0.00900 -0.00135
Cl23 0.00016 -0.00044 -0.00195
Cl24 -0.00238 0.00002 0.00203
Cl25 -0.00054 -0.00258 0.00095
Cl26 -0.00076 -0.00189 -0.00112
Cl27 -0.00236 -0.00024 -0.00027
Cl28 -0.00102 0.00002 0.00068
Cl29 0.00111 -0.00403 -0.00051
Cl30 -0.00119 -0.00052 0.00052
Cl31 0.00051 -0.00155 0.00142
Cl32 -0.00184 0.00223 -0.00151
Cl33 0.00030 -0.00060 0.00144
Cl34 -0.00221 0.00062 0.00115
Cl35 0.00018 -0.00153 -0.00243
Cl36 -0.00186 0.00001 0.00295
K1 0.00012 -0.00004 -0.00048
K2 0.00098 0.00118 -0.00210
K3 0.00203 -0.00012 0.00160
K4 -0.00151 0.00012 0.00167
V1 0.00122 -0.00012 -0.00220
V2 0.00071 0.00035 0.00012
V3 0.00673 0.01168 0.00214
V4 0.00330 -0.00391 -0.00527
V5 0.00169 -0.00129 -0.00046
V6 -0.00129 -0.00025 0.00288
V7 -0.04841 -0.11135 -0.00300
V8 -0.00606 0.00144 0.00455
V9 0.00183 -0.00033 -0.00257
V10 0.00126 -0.00045 0.00098
V11 0.00664 0.01107 -0.00001
V12 -0.00081 0.00258 -0.00154
Rb1 -0.00103 0.00022 0.00278
Rb2 0.00061 -0.00016 -0.00077
Rb3 -0.00143 0.00172 -0.00063
Rb4 0.00129 -0.00033 -0.00083
Tl1 0.00758 -0.00453 -0.00320
Tl2 0.00331 -0.00041 -0.00147
Tl3 -0.00320 -0.00265 0.00101
Tl4 0.00292 -0.00129 0.00053

V7 moved by -0.00596 -0.01376 0.00000
Cl1 -0.01832 -0.01292 -0.00783
Cl2 0.00120 0.00183 -0.00147
Cl3 -0.00009 0.00044 -0.00104
Cl4 -0.00092 0.00062 0.00089
Cl5 0.00452 -0.02877 0.00537
Cl6 -0.00011 0.00034 0.00078
Cl7 0.00173 -0.00104 0.00174
Cl8 -0.00194 0.00048 -0.00234
Cl9 0.00108 -0.00041 0.00041
Cl10 -0.00163 0.00153 -0.00028
Cl11 0.00105 0.00104 -0.00238
Cl12 0.00017 0.00176 0.00315
Cl13 0.00225 -0.02252 0.00781
Cl14 -0.00250 -0.00807 0.00092
Cl15 -0.00178 0.00116 0.00000
Cl16 0.00031 -0.00012 0.00122
Cl17 -0.02319 -0.01822 -0.00739
Cl18 -0.00127 -0.00171 0.00092
Cl19 0.00098 0.00086 0.00054
Cl20 -0.00254 0.00046 -0.00045
Cl21 -0.00029 -0.00011 0.00177
Cl22 -0.00539 -0.00705 -0.00076
Cl23 0.00044 -0.00162 -0.00160
Cl24 -0.00238 -0.00083 0.00157
Cl25 0.00158 0.00271 0.00101
Cl26 -0.00159 0.00210 0.00099
Cl27 -0.00243 0.00001 -0.00042
Cl28 -0.00106 0.00017 0.00047
Cl29 0.00384 0.00280 -0.00052
Cl30 -0.00313 0.00519 0.00109
Cl31 0.00064 -0.00138 0.00133
Cl32 -0.00186 0.00163 -0.00182
Cl33 0.00057 -0.00054 0.00102
Cl34 0.00013 0.00175 -0.00271
Cl35 0.00037 -0.00087 -0.00257
Cl36 -0.00200 0.00116 0.00161
K1 -0.00005 -0.00017 0.00046
K2 0.00150 -0.00191 0.00103
K3 0.00005 -0.00146 -0.00155
K4 0.00156 -0.00131 -0.00179
V1 0.00095 0.00027 -0.00295
V2 0.00086 -0.00004 0.00074
V3 -0.00413 -0.01361 0.00167
V4 -0.00449 0.00333 0.00689
V5 0.00188 -0.00137 -0.00005
V6 -0.00142 0.00014 0.00246
V7 0.05031 0.11178 -0.00215
V8 0.00178 -0.00163 -0.00739
V9 0.00219 -0.00065 -0.00198
V10 0.00111 -0.00046 0.00125
V11 -0.00410 -0.01408 0.00043
V12 -0.00171 -0.00235 -0.00136
Rb1 -0.00045 0.00077 -0.00146
Rb2 0.00059 0.00009 -0.00079
Rb3 0.00080 -0.00051 0.00003
Rb4 0.00141 -0.00060 -0.00137
Tl1 0.00106 0.00052 0.00087
Tl2 0.00296 0.00054 0.00392
Tl3 -0.00092 0.00428 0.00177
Tl4 0.00186 -0.00341 0.00033

V7 moved by 0.00156 0.00347 0.01451
Cl1 0.01103 0.00809 0.01464
Cl2 -0.00040 0.00127 0.00079
Cl3 -0.00006 0.00005 -0.00219
Cl4 -0.00107 0.00068 -0.00006
Cl5 0.00464 -0.00361 0.00988
Cl6 -0.00125 0.00096 0.00292
Cl7 0.00183 -0.00111 0.00084
Cl8 -0.00161 0.00055 -0.00308
Cl9 0.00192 0.00075 0.00079
Cl10 -0.00191 -0.00174 -0.00156
Cl11 0.00135 0.00185 -0.00352
Cl12 -0.00043 0.00210 0.00234
Cl13 0.00175 -0.00211 0.01067
Cl14 -0.00770 0.00591 0.03439
Cl15 -0.00127 0.00156 -0.00086
Cl16 0.00019 -0.00016 0.00028
Cl17 0.01604 0.00867 0.01440
Cl18 -0.00070 0.00023 0.00293
Cl19 0.00096 0.00096 -0.00010
Cl20 -0.00246 0.00021 -0.00136
Cl21 0.00075 -0.00132 0.00024
Cl22 -0.01928 0.01221 0.05087
Cl23 -0.00023 -0.00118 -0.00350
Cl24 -0.00286 0.00022 0.00078
Cl25 0.00029 -0.00062 0.00192
Cl26 -0.00134 -0.00115 0.00043
Cl27 -0.00254 0.00006 -0.00080
Cl28 -0.00110 0.00027 -0.00016
Cl29 0.00243 -0.00167 0.00022
Cl30 -0.00231 0.00191 0.00180
Cl31 0.00082 -0.00156 0.00068
Cl32 -0.00168 0.00170 -0.00271
Cl33 -0.00002 0.00007 0.00113
Cl34 -0.00097 0.00203 0.00097
Cl35 0.00016 -0.00123 -0.00333
Cl36 -0.00233 0.00103 0.00247
K1 -0.00002 -0.00050 0.00085
K2 0.00108 -0.00045 -0.00038
K3 0.00138 -0.00005 0.00102
K4 -0.00136 0.00186 -0.00134
V1 0.00077 0.00032 -0.00111
V2 0.00084 -0.00012 0.00194
V3 0.00053 0.00307 -0.00178
V4 -0.00517 -0.00518 -0.00587
V5 0.00184 -0.00165 0.00102
V6 -0.00097 0.00010 0.00478
V7 0.00134 -0.03383 -0.13115
V8 -0.00425 0.00700 -0.00459
V9 0.00211 -0.00035 -0.00131
V10 0.00119 -0.00053 0.00261
V11 0.00065 0.00267 -0.00367
V12 -0.00132 0.00093 -0.00261
Rb1 0.00109 0.00164 0.00359
Rb2 0.00032 0.00015 0.00193
Rb3 -0.00041 0.00054 -0.00133
Rb4 0.00149 -0.00013 0.00001
Tl1 0.00106 -0.00416 -0.00427
Tl2 0.00431 -0.00349 0.00376
Tl3 0.00038 -0.00147 0.00408
Tl4 0.00247 -0.00224 0.00073

V7 moved by -0.00156 -0.00347 -0.01451
Cl1 -0.01297 -0.00616 -0.01470
Cl2 -0.00039 0.00038 -0.00144
Cl3 -0.00017 0.00101 0.00008
Cl4 -0.00067 0.00056 0.00210
Cl5 -0.00135 0.00104 -0.01106
Cl6 -0.00050 0.00065 -0.00055
Cl7 0.00162 -0.00071 0.00248
Cl8 -0.00267 -0.00008 -0.00118
Cl9 0.00051 -0.00010 0.00144
Cl10 -0.00128 0.00110 -0.00310
Cl11 0.00144 0.00058 -0.00043
Cl12 -0.00035 0.00215 0.00299
Cl13 -0.00179 0.00173 -0.01005
Cl14 0.01074 -0.00664 -0.03511
Cl15 -0.00211 0.00112 0.00090
Cl16 0.00033 0.00004 0.00193
Cl17 -0.01511 -0.00862 -0.01427
Cl18 -0.00266 -0.00009 -0.00137
Cl19 0.00129 0.00060 0.00156
Cl20 -0.00259 0.00065 0.00032
Cl21 -0.00081 0.00104 0.00169
Cl22 0.01341 -0.00958 -0.04927
Cl23 0.00084 -0.00088 -0.00005
Cl24 -0.00190 -0.00103 0.00282
Cl25 0.00074 0.00075 0.00004
Cl26 -0.00100 0.00136 -0.00057
Cl27 -0.00226 -0.00029 0.00012
Cl28 -0.00098 -0.00008 0.00131
Cl29 0.00252 0.00044 -0.00125
Cl30 -0.00202 0.00277 -0.00019
Cl31 0.00034 -0.00138 0.00207
Cl32 -0.00202 0.00216 -0.00062
Cl33 0.00091 -0.00122 0.00132
Cl34 -0.00112 0.00034 -0.00251
Cl35 0.00039 -0.00117 -0.00168
Cl36 -0.00152 0.00014 0.00209
K1 0.00009 0.00028 -0.00087
K2 0.00141 -0.00027 -0.00069
K3 0.00070 -0.00154 -0.00096
K4 0.00140 -0.00304 0.00122
V1 0.00139 -0.00017 -0.00404
V2 0.00072 0.00044 -0.00109
V3 0.00201 -0.00520 0.00557
V4 0.00398 0.00462 0.00749
V5 0.00173 -0.00102 -0.00152
V6 -0.00174 -0.00021 0.00056
V7 0.00104 0.03452 0.12431
V8 -0.00003 -0.00722 0.00175
V9 0.00191 -0.00063 -0.00324
V10 0.00119 -0.00038 -0.00037
V11 0.00198 -0.00549 0.00410
V12 -0.00120 -0.00070 -0.00029
Rb1 -0.00256 -0.00063 -0.00225
Rb2 0.00088 -0.00021 -0.00349
Rb3 -0.00022 0.00067 0.00073
Rb4 0.00120 -0.00081 -0.00221
Tl1 0.00757 0.00014 0.00193
Tl2 0.00195 0.00360 -0.00129
Tl3 -0.00453 0.00312 -0.00131
Tl4 0.00231 -0.00245 0.00012

V8 moved by 0.01500 0.00004 0.00000
Cl1 -0.00004 0.00052 -0.00019
Cl2 -0.00036 -0.00035 -0.00006
Cl3 -0.00021 0.00048 -0.00104
Cl4 -0.00095 0.00066 0.00099
Cl5 0.00143 -0.00067 -0.00079
Cl6 -0.00096 -0.00049 0.00139
Cl7 0.00180 -0.00085 0.00192
Cl8 -0.00241 0.00015 -0.00192
Cl9 0.00103 -0.00098 0.00205
Cl10 -0.00189 -0.00018 -0.00228
Cl11 0.00128 0.00132 -0.00214
Cl12 -0.00005 0.00159 0.00247
Cl13 0.01114 -0.00144 -0.01084
Cl14 0.01219 -0.00684 0.00352
Cl15 -0.00188 0.00147 -0.00020
Cl16 -0.00013 -0.00009 0.00139
Cl17 -0.00156 0.00158 0.00019
Cl18 0.03328 0.01178 0.01012
Cl19 0.00135 0.00076 0.00083
Cl20 -0.00249 0.00044 -0.00049
Cl21 0.01948 -0.00486 -0.02015
Cl22 -0.00341 0.00153 -0.00027
Cl23 -0.00028 -0.00059 -0.00265
Cl24 -0.00179 -0.00042 0.00181
Cl25 0.00020 -0.00127 0.00179
Cl26 0.02568 0.00752 0.00908
Cl27 -0.00241 -0.00004 -0.00037
Cl28 -0.00125 0.00047 0.00095
Cl29 -0.00034 -0.00045 -0.00089
Cl30 0.00960 -0.00540 0.00438
Cl31 0.00055 -0.00162 0.00152
Cl32 -0.00196 0.00211 -0.00152
Cl33 0.00156 -0.00105 0.00074
Cl34 -0.00224 0.00163 0.00040
Cl35 -0.00062 -0.00109 -0.00316
Cl36 -0.00153 0.00032 0.00245
K1 -0.00009 0.00031 0.00008
K2 0.00244 -0.00234 -0.00094
K3 0.00569 -0.00131 -0.00133
K4 0.00019 -0.00078 0.00027
V1 0.00117 0.00020 -0.00276
V2 0.00101 -0.00010 0.00048
V3 0.00185 -0.00092 0.00167
V4 -0.00441 0.00726 -0.00130
V5 0.00162 -0.00148 -0.00050
V6 -0.00086 -0.00007 0.00307
V7 0.00190 -0.00443 -0.00406
V8 -0.11971 -0.00538 0.01214
V9 0.00196 -0.00041 -0.00243
V10 0.00182 -0.00079 0.00123
V11 0.00910 -0.00070 -0.00568
V12 -0.00490 0.00771 -0.00366
Rb1 -0.00092 0.00041 0.00059
Rb2 -0.00059 0.00089 -0.00090
Rb3 0.00015 -0.00057 0.00266
Rb4 -0.00037 -0.00044 0.00049
Tl1 0.00654 -0.00119 0.00099
Tl2 0.00328 -0.00003 -0.00060
Tl3 -0.00109 0.00051 0.00149
Tl4 0.00241 -0.00201 0.00000

V8 moved by -0.01500 -0.00004 0.00000
Cl1 -0.00240 0.00115 0.00006
Cl2 -0.00043 0.00200 -0.00059
Cl3 -0.00001 0.00058 -0.00107
Cl4 -0.00079 0.00058 0.00105
Cl5 0.00181 -0.00176 -0.00046
Cl6 -0.00079 0.00210 0.00098
Cl7 0.00164 -0.00096 0.00141
Cl8 -0.00187 0.00032 -0.00234
Cl9 0.00140 0.00161 0.00017
Cl10 -0.00129 -0.00045 -0.00239
Cl11 0.00151 0.00112 -0.00182
Cl12 -0.00073 0.00267 0.00286
Cl13 -0.01130 0.00105 0.01202
Cl14 -0.01052 0.00677 -0.00194
Cl15 -0.00151 0.00122 0.00024
Cl16 0.00066 -0.00003 0.00083
Cl17 0.00324 -0.00111 0.00013
Cl18 -0.03442 -0.01021 -0.00762
Cl19 0.00091 0.00080 0.00063
Cl20 -0.00256 0.00041 -0.00055
Cl21 -0.01949 0.00445 0.02146
Cl22 -0.00067 0.00049 -0.00152
Cl23 0.00088 -0.00148 -0.00089
Cl24 -0.00297 -0.00039 0.00180
Cl25 0.00083 0.00141 0.00016
Cl26 -0.03026 -0.00851 -0.00990
Cl27 -0.00238 -0.00018 -0.00032
Cl28 -0.00084 -0.00029 0.00021
Cl29 0.00527 -0.00076 -0.00015
Cl30 -0.01400 0.01006 -0.00274
Cl31 0.00061 -0.00132 0.00124
Cl32 -0.00174 0.00175 -0.00182
Cl33 -0.00069 -0.00009 0.00171
Cl34 0.00014 0.00073 -0.00196
Cl35 0.00118 -0.00131 -0.00185
Cl36 -0.00233 0.00084 0.00211
K1 0.00015 -0.00053 -0.00010
K2 0.00004 0.00160 -0.00014
K3 -0.00358 -0.00028 0.00136
K4 -0.00013 -0.00041 -0.00040
V1 0.00099 -0.00005 -0.00239
V2 0.00055 0.00041 0.00037
V3 0.00066 -0.00120 0.00214
V4 0.00323 -0.00782 0.00293
V5 0.00194 -0.00119 -0.00001
V6 -0.00185 -0.00004 0.00227
V7 -0.00022 0.00502 -0.00177
V8 0.11566 0.00483 -0.01511
V9 0.00206 -0.00056 -0.00213
V10 0.00056 -0.00013 0.00101
V11 -0.00650 -0.00215 0.00613
V12 0.00237 -0.00748 0.00074
Rb1 -0.00055 0.00059 0.00072
Rb2 0.00179 -0.00096 -0.00067
Rb3 -0.00077 0.00177 -0.00324
Rb4 0.00306 -0.00050 -0.00269
Tl1 0.00210 -0.00283 -0.00333
Tl2 0.00299 0.00015 0.00303
Tl3 -0.00302 0.00113 0.00130
Tl4 0.00237 -0.00269 0.00085

V8 moved by 0.00596 0.01376 0.00000
Cl1 -0.00084 -0.00125 -0.00118
Cl2 -0.00146 -0.00192 -0.00036
Cl3 -0.00012 0.00045 -0.00099
Cl4 -0.00084 0.00051 0.00117
Cl5 0.00257 -0.00411 -0.00090
Cl6 -0.00219 -0.00263 0.00112
Cl7 0.00180 -0.00076 0.00158
Cl8 -0.00221 0.00013 -0.00213
Cl9 -0.00013 -0.00069 0.00289
Cl10 -0.00131 -0.00071 -0.00204
Cl11 0.00173 0.00053 -0.00129
Cl12 -0.00024 0.00140 0.00241
Cl13 0.00326 0.00777 0.00046
Cl14 -0.00138 0.02284 -0.00720
Cl15 -0.00180 0.00144 -0.00044
Cl16 0.00034 0.00018 0.00097
Cl17 0.00041 0.00196 0.00008
Cl18 0.02350 0.01833 0.00779
Cl19 0.00119 0.00076 0.00053
Cl20 -0.00248 0.00041 -0.00038
Cl21 0.00330 0.00830 0.00130
Cl22 -0.00240 0.00099 -0.00170
Cl23 0.00043 -0.00049 -0.00180
Cl24 -0.00220 -0.00016 0.00138
Cl25 -0.00112 -0.00091 0.00226
Cl26 0.01662 0.01415 0.00790
Cl27 -0.00235 -0.00007 -0.00025
Cl28 -0.00108 0.00017 0.00054
Cl29 0.00173 -0.00016 0.00003
Cl30 -0.00514 0.02832 -0.00524
Cl31 0.00048 -0.00161 0.00160
Cl32 -0.00186 0.00206 -0.00181
Cl33 0.00097 -0.00288 -0.00061
Cl34 -0.00126 0.00199 0.00002
Cl35 -0.00032 -0.00121 -0.00349
Cl36 -0.00200 0.00080 0.00290
K1 0.00033 0.00077 0.00001
K2 -0.00023 0.00061 0.00120
K3 0.00354 -0.00270 -0.00130
K4 -0.00009 0.00126 -0.00166
V1 0.00117 0.00011 -0.00246
V2 0.00062 0.00031 0.00005
V3 0.00161 0.00153 0.00189
V4 0.00477 0.01252 0.00087
V5 0.00178 -0.00154 0.00011
V6 -0.00137 -0.00010 0.00256
V7 -0.00323 0.00188 0.00301
V8 -0.05337 -0.11180 -0.00339
V9 0.00187 -0.00028 -0.00261
V10 0.00148 -0.00068 0.00183
V11 0.00513 -0.00515 -0.00613
V12 0.00444 0.01291 -0.00116
Rb1 -0.00082 0.00069 0.00098
Rb2 0.00064 -0.00051 -0.00295
Rb3 -0.00121 -0.00207 -0.00048
Rb4 0.00102 -0.00075 0.00115
Tl1 0.00584 -0.00088 0.00122
Tl2 0.00319 -0.00022 0.00136
Tl3 -0.00315 0.00246 0.00103
Tl4 0.00245 -0.00228 -0.00019

V8 moved by -0.00596 -0.01376 0.00000
Cl1 -0.00161 0.00291 0.00103
Cl2 0.00067 0.00357 -0.00029
Cl3 -0.00010 0.00061 -0.00111
Cl4 -0.00091 0.00073 0.00087
Cl5 0.00067 0.00169 -0.00035
Cl6 0.00044 0.00424 0.00125
Cl7 0.00165 -0.00105 0.00174
Cl8 -0.00207 0.00034 -0.00213
Cl9 0.00256 0.00133 -0.00066
Cl10 -0.00187 0.00008 -0.00263
Cl11 0.00105 0.00191 -0.00266
Cl12 -0.00053 0.00286 0.00291
Cl13 -0.00316 -0.00832 0.00005
Cl14 0.00256 -0.02143 0.00837
Cl15 -0.00158 0.00125 0.00048
Cl16 0.00018 -0.00030 0.00125
Cl17 0.00127 -0.00148 0.00024
Cl18 -0.02498 -0.01719 -0.00548
Cl19 0.00106 0.00081 0.00093
Cl20 -0.00257 0.00045 -0.00065
Cl21 -0.00352 -0.00850 0.00098
Cl22 -0.00168 0.00103 -0.00009
Cl23 0.00018 -0.00157 -0.00175
Cl24 -0.00255 -0.00065 0.00223
Cl25 0.00216 0.00104 -0.00031
Cl26 -0.02054 -0.01470 -0.00850
Cl27 -0.00245 -0.00016 -0.00043
Cl28 -0.00100 0.00002 0.00061
Cl29 0.00321 -0.00106 -0.00106
Cl30 0.00132 -0.02557 0.00757
Cl31 0.00067 -0.00133 0.00115
Cl32 -0.00184 0.00180 -0.00151
Cl33 -0.00009 0.00174 0.00307
Cl34 -0.00083 0.00037 -0.00157
Cl35 0.00087 -0.00118 -0.00151
Cl36 -0.00186 0.00036 0.00166
K1 -0.00027 -0.00099 -0.00003
K2 0.00273 -0.00134 -0.00228
K3 -0.00145 0.00111 0.00135
K4 0.00015 -0.00246 0.00154
V1 0.00099 0.00004 -0.00269
V2 0.00094 0.00000 0.00081
V3 0.00091 -0.00364 0.00193
V4 -0.00588 -0.01290 0.00076
V5 0.00179 -0.00113 -0.00062
V6 -0.00134 -0.00002 0.00278
V7 0.00488 -0.00131 -0.00884
V8 0.04885 0.11163 -0.00017
V9 0.00215 -0.00070 -0.00194
V10 0.00089 -0.00024 0.00041
V11 -0.00250 0.00233 0.00656
V12 -0.00703 -0.01285 -0.00173
Rb1 -0.00065 0.00031 0.00033
Rb2 0.00056 0.00044 0.00137
Rb3 0.00058 0.00328 -0.00011
Rb4 0.00168 -0.00018 -0.00335
Tl1 0.00280 -0.00314 -0.00356
Tl2 0.00308 0.00034 0.00107
Tl3 -0.00097 -0.00083 0.00175
Tl4 0.00233 -0.00242 0.00105

V8 moved by 0.00156 0.00347 0.01451
Cl1 -0.00136 -0.00048 0.00042
Cl2 -0.00061 0.00008 0.00055
Cl3 -0.00016 0.00072 -0.00173
Cl4 -0.00098 0.00076 0.00068
Cl5 0.00157 -0.00165 0.00042
Cl6 -0.00098 -0.00021 0.00200
Cl7 0.00191 -0.00107 0.00051
Cl8 -0.00164 0.00013 -0.00304
Cl9 0.00149 0.00101 0.00281
Cl10 -0.00174 -0.00019 -0.00238
Cl11 0.00125 0.00111 -0.00193
Cl12 -0.00043 0.00197 0.00181
Cl13 -0.00887 0.00612 0.03454
Cl14 0.00263 -0.00204 0.01141
Cl15 -0.00174 0.00125 -0.00093
Cl16 0.00073 0.00027 -0.00012
Cl17 0.00140 0.00004 0.00181
Cl18 0.01464 0.00836 0.01507
Cl19 0.00095 0.00057 -0.00028
Cl20 -0.00238 0.00062 -0.00117
Cl21 -0.01852 0.01071 0.05270
Cl22 -0.00144 0.00000 -0.00167
Cl23 -0.00055 -0.00019 -0.00247
Cl24 -0.00285 -0.00053 0.00015
Cl25 0.00055 0.00048 0.00198
Cl26 0.01072 0.00727 0.01463
Cl27 -0.00252 -0.00012 -0.00109
Cl28 -0.00096 -0.00051 -0.00065
Cl29 0.00209 -0.00025 0.00109
Cl30 0.00089 0.00063 0.01167
Cl31 0.00075 -0.00118 0.00069
Cl32 -0.00169 0.00154 -0.00272
Cl33 0.00031 -0.00229 0.00195
Cl34 -0.00029 0.00172 -0.00129
Cl35 0.00047 -0.00159 -0.00321
Cl36 -0.00200 0.00111 0.00102
K1 0.00014 0.00017 0.00027
K2 -0.00019 0.00255 -0.00179
K3 -0.00070 -0.00246 -0.00212
K4 -0.00005 -0.00056 0.00005
V1 0.00118 -0.00019 -0.00099
V2 0.00063 0.00053 0.00123
V3 0.00114 -0.00023 0.00089
V4 -0.00134 0.00395 -0.00279
V5 0.00227 -0.00121 0.00181
V6 -0.00162 -0.00047 0.00388
V7 -0.00120 0.00742 -0.00610
V8 -0.00264 -0.03567 -0.13223
V9 0.00222 -0.00068 -0.00102
V10 0.00075 -0.00007 0.00293
V11 -0.00325 -0.00638 -0.00623
V12 -0.00199 0.00431 -0.00508
Rb1 -0.00063 0.00081 0.00161
Rb2 0.00131 -0.00275 0.00126
Rb3 0.00234 -0.00137 0.00253
Rb4 0.00350 0.00071 0.00210
Tl1 0.00465 -0.00104 0.00019
Tl2 0.00282 0.00016 0.00503
Tl3 -0.00224 0.00111 0.00000
Tl4 0.00230 -0.00285 0.00141

V8 moved by -0.00156 -0.00347 -0.01451
Cl1 -0.00108 0.00215 -0.00055
Cl2 -0.00019 0.00157 -0.00119
Cl3 -0.00007 0.00033 -0.00038
Cl4 -0.00077 0.00048 0.00136
Cl5 0.00168 -0.00079 -0.00167
Cl6 -0.00076 0.00182 0.00037
Cl7 0.00153 -0.00074 0.00282
Cl8 -0.00265 0.00034 -0.00122
Cl9 0.00095 -0.00038 -0.00059
Cl10 -0.00144 -0.00044 -0.00229
Cl11 0.00154 0.00132 -0.00203
Cl12 -0.00034 0.00229 0.00352
Cl13 0.00760 -0.00611 -0.03153
Cl14 -0.00088 0.00170 -0.00972
Cl15 -0.00164 0.00144 0.00098
Cl16 -0.00020 -0.00039 0.00233
Cl17 0.00028 0.00044 -0.00148
Cl18 -0.01726 -0.00781 -0.01335
Cl19 0.00130 0.00099 0.00174
Cl20 -0.00267 0.00023 0.00013
Cl21 0.02035 -0.01169 -0.05425
Cl22 -0.00263 0.00202 -0.00012
Cl23 0.00116 -0.00188 -0.00108
Cl24 -0.00190 -0.00028 0.00345
Cl25 0.00049 -0.00034 -0.00002
Cl26 -0.01356 -0.00732 -0.01483
Cl27 -0.00227 -0.00011 0.00041
Cl28 -0.00112 0.00069 0.00180
Cl29 0.00286 -0.00098 -0.00213
Cl30 -0.00525 0.00418 -0.01011
Cl31 0.00041 -0.00176 0.00207
Cl32 -0.00201 0.00233 -0.00061
Cl33 0.00058 0.00116 0.00050
Cl34 -0.00180 0.00065 -0.00026
Cl35 0.00008 -0.00080 -0.00180
Cl36 -0.00185 0.00006 0.00353
K1 -0.00007 -0.00038 -0.00029
K2 0.00269 -0.00329 0.00071
K3 0.00280 0.00087 0.00217
K4 0.00011 -0.00063 -0.00018
V1 0.00099 0.00033 -0.00416
V2 0.00094 -0.00021 -0.00037
V3 0.00138 -0.00188 0.00292
V4 0.00015 -0.00452 0.00440
V5 0.00130 -0.00146 -0.00231
V6 -0.00109 0.00035 0.00146
V7 0.00285 -0.00682 0.00026
V8 -0.00255 0.03549 0.13047
V9 0.00181 -0.00029 -0.00353
V10 0.00162 -0.00084 -0.00070
V11 0.00586 0.00354 0.00665
V12 -0.00055 -0.00406 0.00219
Rb1 -0.00085 0.00019 -0.00029
Rb2 -0.00010 0.00270 -0.00284
Rb3 -0.00293 0.00256 -0.00309
Rb4 -0.00081 -0.00165 -0.00433
Tl1 0.00398 -0.00299 -0.00253
Tl2 0.00344 -0.00004 -0.00260
Tl3 -0.00188 0.00052 0.00279
Tl4 0.00248 -0.00184 -0.00056

V9 moved by 0.01500 0.00004 0.00000
Cl1 -0.00129 0.00087 -0.00009
Cl2 -0.00048 0.00080 -0.00032
Cl3 0.01142 -0.00679 -0.00410
Cl4 0.01023 -0.00049 0.01291
Cl5 0.00147 -0.00129 -0.00089
Cl6 -0.00076 0.00069 0.00095
Cl7 0.00163 -0.00231 0.00150
Cl8 -0.00472 0.00038 -0.00192
Cl9 0.00182 0.00030 0.00127
Cl10 -0.00265 -0.00021 -0.00187
Cl11 0.00018 0.00157 -0.00303
Cl12 -0.00036 0.00111 0.00171
Cl13 -0.00016 0.00005 0.00001
Cl14 0.00078 0.00001 0.00076
Cl15 -0.00173 0.00015 -0.00015
Cl16 0.00152 -0.00048 0.00126
Cl17 0.00075 0.00048 -0.00012
Cl18 -0.00166 0.00008 0.00075
Cl19 0.01320 -0.00821 -0.00362
Cl20 -0.00498 0.00158 -0.00039
Cl21 0.00012 -0.00032 0.00093
Cl22 -0.00225 0.00143 -0.00099
Cl23 -0.00031 -0.00044 -0.00239
Cl24 -0.00119 -0.00095 0.00231
Cl25 0.00027 0.00002 0.00061
Cl26 -0.00122 0.00012 -0.00016
Cl27 0.02630 0.00849 -0.00989
Cl28 -0.00129 -0.00128 -0.00015
Cl29 0.00240 -0.00064 -0.00054
Cl30 -0.00213 0.00234 0.00045
Cl31 0.03361 0.00945 -0.00906
Cl32 -0.00205 0.00270 -0.00134
Cl33 0.00088 -0.00087 0.00092
Cl34 -0.00183 0.00151 -0.00057
Cl35 0.00003 -0.00112 -0.00253
Cl36 0.01432 -0.00251 0.02063
K1 0.00040 -0.00129 -0.00252
K2 0.00128 -0.00014 -0.00020
K3 0.00086 -0.00091 0.00010
K4 -0.00091 0.00028 0.00006
V1 -0.00262 0.00769 -0.00033
V2 0.00845 0.00089 0.00633
V3 0.00172 -0.00094 0.00169
V4 -0.00054 -0.00028 0.00088
V5 -0.00198 0.00626 0.00186
V6 -0.00051 -0.00477 0.00382
V7 0.00100 0.00002 -0.00277
V8 -0.00220 -0.00023 -0.00117
V9 -0.11438 -0.00508 -0.01289
V10 0.00179 -0.00023 0.00128
V11 0.00166 -0.00170 0.00026
V12 -0.00131 0.00028 -0.00096
Rb1 -0.00010 0.00019 0.00049
Rb2 0.00190 0.00051 -0.00217
Rb3 -0.00176 0.00062 -0.00179
Rb4 0.00146 -0.00067 -0.00144
Tl1 0.00414 -0.00150 -0.00119
Tl2 0.00495 -0.00250 0.00188
Tl3 -0.00197 0.00074 0.00328
Tl4 0.00880 -0.00344 0.00266

V9 moved by -0.01500 -0.00004 0.00000
Cl1 -0.00115 0.00080 -0.00004
Cl2 -0.00032 0.00085 -0.00033
Cl3 -0.01161 0.00770 0.00196
Cl4 -0.01183 0.00163 -0.01039
Cl5 0.00177 -0.00114 -0.00035
Cl6 -0.00099 0.00092 0.00142
Cl7 0.00183 0.00050 0.00182
Cl8 0.00045 0.00008 -0.00233
Cl9 0.00062 0.00034 0.00095
Cl10 -0.00053 -0.00041 -0.00279
Cl11 0.00261 0.00086 -0.00093
Cl12 -0.00042 0.00316 0.00362
Cl13 0.00016 -0.00054 0.00069
Cl14 0.00092 -0.00021 0.00084
Cl15 -0.00165 0.00254 0.00019
Cl16 -0.00101 0.00036 0.00096
Cl17 0.00092 0.00000 0.00045
Cl18 -0.00169 0.00005 0.00081
Cl19 -0.01087 0.00980 0.00512
Cl20 -0.00008 -0.00071 -0.00066
Cl21 -0.00018 0.00004 0.00099
Cl22 -0.00183 0.00059 -0.00080
Cl23 0.00092 -0.00163 -0.00116
Cl24 -0.00356 0.00014 0.00130
Cl25 0.00076 0.00011 0.00134
Cl26 -0.00112 0.00009 0.00002
Cl27 -0.02886 -0.00752 0.00854
Cl28 -0.00079 0.00146 0.00130
Cl29 0.00254 -0.00058 -0.00050
Cl30 -0.00219 0.00234 0.00116
Cl31 -0.03468 -0.01381 0.01282
Cl32 -0.00166 0.00117 -0.00199
Cl33 0.00000 -0.00028 0.00154
Cl34 -0.00026 0.00086 -0.00098
Cl35 0.00052 -0.00127 -0.00248
Cl36 -0.01820 0.00377 -0.01661
K1 -0.00033 0.00108 0.00252
K2 0.00120 -0.00059 -0.00088
K3 0.00122 -0.00068 -0.00005
K4 0.00097 -0.00147 -0.00018
V1 0.00478 -0.00753 -0.00480
V2 -0.00687 -0.00057 -0.00545
V3 0.00081 -0.00117 0.00212
V4 -0.00065 -0.00027 0.00073
V5 0.00555 -0.00893 -0.00239
V6 -0.00222 0.00466 0.00152
V7 0.00066 0.00057 -0.00306
V8 -0.00209 0.00002 -0.00167
V9 0.11822 0.00443 0.00805
V10 0.00059 -0.00068 0.00095
V11 0.00097 -0.00114 0.00016
V12 -0.00121 -0.00005 -0.00195
Rb1 -0.00138 0.00080 0.00082
Rb2 -0.00070 -0.00057 0.00060
Rb3 0.00113 0.00059 0.00119
Rb4 0.00124 -0.00027 -0.00077
Tl1 0.00450 -0.00252 -0.00115
Tl2 0.00132 0.00263 0.00056
Tl3 -0.00215 0.00089 -0.00051
Tl4 -0.00406 -0.00125 -0.00183

V9 moved by 0.00596 0.01376 0.00000
Cl1 -0.00124 0.00076 -0.00010
Cl2 -0.00037 0.00094 -0.00038
Cl3 -0.00206 0.02272 0.00667
Cl4 0.00240 0.00859 0.00101
Cl5 0.00167 -0.00114 -0.00071
Cl6 -0.00088 0.00083 0.00113
Cl7 0.00040 -0.00429 0.00168
Cl8 -0.00288 0.00079 -0.00246
Cl9 0.00140 0.00048 0.00167
Cl10 -0.00162 0.00018 -0.00269
Cl11 0.00104 0.00199 -0.00268
Cl12 -0.00182 0.00147 0.00072
Cl13 -0.00007 -0.00020 0.00050
Cl14 0.00085 -0.00015 0.00092
Cl15 -0.00272 -0.00141 0.00003
Cl16 0.00064 -0.00214 0.00223
Cl17 0.00080 0.00009 0.00020
Cl18 -0.00173 -0.00015 0.00090
Cl19 -0.00286 0.03133 0.00928
Cl20 -0.00280 0.00227 -0.00036
Cl21 -0.00015 -0.00052 0.00099
Cl22 -0.00178 -0.00001 -0.00139
Cl23 0.00051 -0.00102 -0.00085
Cl24 -0.00211 -0.00220 0.00373
Cl25 0.00070 0.00026 0.00090
Cl26 -0.00118 0.00006 -0.00013
Cl27 0.01667 0.01472 -0.00848
Cl28 -0.00262 -0.00089 -0.00056
Cl29 0.00246 -0.00050 -0.00048
Cl30 -0.00212 0.00242 0.00077
Cl31 0.02404 0.01610 -0.00652
Cl32 -0.00097 -0.00082 -0.00130
Cl33 0.00037 -0.00029 0.00063
Cl34 -0.00124 0.00168 -0.00011
Cl35 0.00051 -0.00162 -0.00268
Cl36 0.00153 0.00869 0.00285
K1 -0.00087 -0.00268 0.00016
K2 0.00132 -0.00043 -0.00017
K3 0.00098 -0.00055 -0.00032
K4 0.00019 -0.00095 0.00194
V1 0.00661 0.01288 -0.00241
V2 0.00463 -0.00350 0.00664
V3 0.00121 -0.00110 0.00216
V4 -0.00049 -0.00031 0.00058
V5 0.00718 0.01161 -0.00037
V6 -0.00533 0.00149 -0.00361
V7 0.00073 0.00042 -0.00277
V8 -0.00210 0.00002 -0.00156
V9 -0.04809 -0.11615 -0.00298
V10 0.00164 0.00206 0.00106
V11 0.00140 -0.00151 -0.00013
V12 -0.00141 0.00005 -0.00110
Rb1 -0.00188 0.00163 0.00107
Rb2 0.00159 0.00080 -0.00236
Rb3 -0.00058 0.00041 -0.00232
Rb4 0.00117 0.00114 0.00031
Tl1 0.00476 -0.00084 -0.00121
Tl2 0.00075 0.00100 -0.00149
Tl3 -0.00205 0.00056 0.00135
Tl4 0.00588 -0.00504 0.00264

V9 moved by -0.00596 -0.01376 0.00000
Cl1 -0.00121 0.00091 -0.00004
Cl2 -0.00042 0.00072 -0.00027
Cl3 0.00237 -0.02333 -0.00923
Cl4 -0.00425 -0.00731 0.00083
Cl5 0.00157 -0.00128 -0.00054
Cl6 -0.00086 0.00078 0.00124
Cl7 0.00305 0.00247 0.00163
Cl8 -0.00139 -0.00033 -0.00179
Cl9 0.00103 0.00016 0.00055
Cl10 -0.00156 -0.00081 -0.00198
Cl11 0.00175 0.00045 -0.00128
Cl12 0.00105 0.00279 0.00461
Cl13 0.00007 -0.00030 0.00019
Cl14 0.00085 -0.00005 0.00069
Cl15 -0.00065 0.00410 0.00001
Cl16 -0.00013 0.00203 -0.00002
Cl17 0.00087 0.00040 0.00013
Cl18 -0.00162 0.00029 0.00066
Cl19 0.00454 -0.02780 -0.00705
Cl20 -0.00225 -0.00141 -0.00067
Cl21 0.00009 0.00024 0.00093
Cl22 -0.00230 0.00202 -0.00039
Cl23 0.00009 -0.00105 -0.00270
Cl24 -0.00264 0.00138 -0.00011
Cl25 0.00034 -0.00014 0.00106
Cl26 -0.00116 0.00015 0.00000
Cl27 -0.01987 -0.01419 0.00735
Cl28 0.00053 0.00107 0.00170
Cl29 0.00248 -0.00073 -0.00056
Cl30 -0.00220 0.00225 0.00084
Cl31 -0.02474 -0.01998 0.01004
Cl32 -0.00273 0.00468 -0.00203
Cl33 0.00051 -0.00086 0.00182
Cl34 -0.00084 0.00069 -0.00144
Cl35 0.00004 -0.00078 -0.00233
Cl36 -0.00524 -0.00757 0.00202
K1 0.00094 0.00247 -0.00017
K2 0.00116 -0.00030 -0.00091
K3 0.00111 -0.00103 0.00038
K4 -0.00013 -0.00024 -0.00207
V1 -0.00452 -0.01291 -0.00273
V2 -0.00307 0.00379 -0.00579
V3 0.00132 -0.00101 0.00166
V4 -0.00069 -0.00025 0.00104
V5 -0.00355 -0.01410 -0.00013
V6 0.00264 -0.00159 0.00896
V7 0.00093 0.00016 -0.00307
V8 -0.00220 -0.00023 -0.00129
V9 0.05237 0.11508 -0.00231
V10 0.00074 -0.00297 0.00117
V11 0.00123 -0.00132 0.00056
V12 -0.00112 0.00018 -0.00180
Rb1 0.00040 -0.00064 0.00025
Rb2 -0.00039 -0.00087 0.00078
Rb3 -0.00005 0.00080 0.00172
Rb4 0.00153 -0.00207 -0.00251
Tl1 0.00388 -0.00319 -0.00113
Tl2 0.00550 -0.00087 0.00394
Tl3 -0.00207 0.00107 0.00141
Tl4 -0.00110 0.00035 -0.00179

V9 moved by 0.00156 0.00347 0.01451
Cl1 -0.00109 0.00066 -0.00058
Cl2 -0.00026 0.00062 -0.00116
Cl3 -0.00303 0.01377 0.01314
Cl4 0.00981 -0.00159 0.03652
Cl5 0.00120 -0.00154 -0.00160
Cl6 -0.00086 0.00061 0.00023
Cl7 0.00111 -0.00155 0.00239
Cl8 -0.00224 0.00007 -0.00066
Cl9 0.00174 0.00054 -0.00028
Cl10 -0.00086 -0.00079 -0.00366
Cl11 0.00041 0.00112 -0.00272
Cl12 -0.00116 0.00089 0.00328
Cl13 -0.00022 0.00034 -0.00045
Cl14 0.00092 0.00006 0.00014
Cl15 -0.00215 0.00072 0.00092
Cl16 0.00057 0.00023 0.00215
Cl17 0.00060 0.00076 -0.00072
Cl18 -0.00174 0.00042 0.00012
Cl19 -0.00405 0.01820 0.01579
Cl20 -0.00368 0.00122 0.00161
Cl21 0.00005 -0.00022 0.00023
Cl22 -0.00201 0.00085 -0.00154
Cl23 -0.00023 0.00003 -0.00211
Cl24 -0.00191 0.00005 0.00340
Cl25 0.00018 -0.00013 -0.00001
Cl26 -0.00113 0.00004 -0.00075
Cl27 -0.00516 0.00003 0.01000
Cl28 -0.00189 -0.00087 0.00107
Cl29 0.00241 -0.00051 -0.00114
Cl30 -0.00242 0.00233 -0.00033
Cl31 -0.00315 -0.00051 0.01231
Cl32 -0.00135 0.00148 -0.00008
Cl33 0.00067 -0.00106 -0.00054
Cl34 -0.00088 0.00146 -0.00070
Cl35 0.00045 -0.00146 -0.00266
Cl36 0.01349 -0.00297 0.05102
K1 -0.00252 0.00042 0.00227
K2 0.00136 0.00002 0.00041
K3 0.00090 -0.00113 0.00071
K4 -0.00039 0.00166 0.00278
V1 0.00458 0.00228 -0.00626
V2 0.00751 0.00317 -0.00279
V3 0.00133 -0.00046 0.00346
V4 -0.00088 -0.00023 0.00223
V5 0.00531 0.00115 -0.00394
V6 -0.00115 -0.00669 -0.00347
V7 0.00089 -0.00003 -0.00184
V8 -0.00228 -0.00037 -0.00011
V9 -0.02100 -0.02583 -0.12979
V10 0.00170 0.00004 0.00002
V11 0.00166 -0.00190 0.00130
V12 -0.00153 0.00063 0.00052
Rb1 -0.00131 0.00097 -0.00003
Rb2 0.00067 -0.00041 -0.00055
Rb3 -0.00235 -0.00076 0.00156
Rb4 0.00131 0.00045 -0.00014
Tl1 0.00435 -0.00175 -0.00071
Tl2 0.00435 -0.00340 -0.00187
Tl3 -0.00167 0.00061 0.00522
Tl4 0.00701 -0.00176 -0.00155

V9 moved by -0.00156 -0.00347 -0.01451
Cl1 -0.00136 0.00101 0.00044
Cl2 -0.00054 0.00103 0.00050
Cl3 0.00296 -0.01323 -0.01529
Cl4 -0.01028 0.00224 -0.03204
Cl5 0.00205 -0.00089 0.00036
Cl6 -0.00088 0.00101 0.00215
Cl7 0.00234 -0.00026 0.00093
Cl8 -0.00204 0.00040 -0.00360
Cl9 0.00069 0.00010 0.00250
Cl10 -0.00234 0.00016 -0.00100
Cl11 0.00238 0.00131 -0.00124
Cl12 0.00040 0.00338 0.00204
Cl13 0.00022 -0.00084 0.00115
Cl14 0.00079 -0.00026 0.00146
Cl15 -0.00124 0.00197 -0.00088
Cl16 -0.00004 -0.00035 0.00007
Cl17 0.00107 -0.00028 0.00104
Cl18 -0.00161 -0.00028 0.00144
Cl19 0.00608 -0.01579 -0.01414
Cl20 -0.00138 -0.00036 -0.00264
Cl21 -0.00011 -0.00006 0.00170
Cl22 -0.00208 0.00117 -0.00025
Cl23 0.00083 -0.00209 -0.00144
Cl24 -0.00284 -0.00087 0.00020
Cl25 0.00086 0.00026 0.00197
Cl26 -0.00121 0.00016 0.00062
Cl27 0.00022 -0.00031 -0.01060
Cl28 -0.00020 0.00105 0.00008
Cl29 0.00253 -0.00072 0.00011
Cl30 -0.00190 0.00234 0.00195
Cl31 0.00445 -0.00235 -0.00963
Cl32 -0.00235 0.00239 -0.00325
Cl33 0.00021 -0.00009 0.00299
Cl34 -0.00121 0.00091 -0.00085
Cl35 0.00010 -0.00094 -0.00235
Cl36 -0.01902 0.00492 -0.04993
K1 0.00255 -0.00062 -0.00227
K2 0.00112 -0.00074 -0.00149
K3 0.00119 -0.00046 -0.00066
K4 0.00044 -0.00286 -0.00293
V1 -0.00239 -0.00212 0.00113
V2 -0.00593 -0.00286 0.00364
V3 0.00120 -0.00164 0.00036
V4 -0.00030 -0.00032 -0.00061
V5 -0.00176 -0.00383 0.00343
V6 -0.00156 0.00657 0.00881
V7 0.00077 0.00061 -0.00400
V8 -0.00202 0.00016 -0.00273
V9 0.02553 0.02429 0.12614
V10 0.00068 -0.00095 0.00221
V11 0.00097 -0.00094 -0.00087
V12 -0.00100 -0.00040 -0.00342
Rb1 -0.00017 0.00002 0.00135
Rb2 0.00053 0.00035 -0.00102
Rb3 0.00173 0.00198 -0.00217
Rb4 0.00138 -0.00138 -0.00206
Tl1 0.00429 -0.00228 -0.00162
Tl2 0.00191 0.00353 0.00432
Tl3 -0.00245 0.00102 -0.00245
Tl4 -0.00225 -0.00293 0.00241

V10 moved by 0.01500 0.00004 0.00000
Cl1 -0.00131 0.00095 -0.00008
Cl2 -0.00063 0.00115 -0.00060
Cl3 0.00114 0.00012 -0.00097
Cl4 -0.00084 -0.00059 0.00078
Cl5 0.00166 -0.00117 -0.00063
Cl6 -0.00095 0.00103 0.00097
Cl7 -0.00056 0.00035 0.00158
Cl8 0.00992 -0.00878 -0.00560
Cl9 0.00114 0.00049 0.00134
Cl10 -0.00138 -0.00045 -0.00230
Cl11 0.00258 0.00075 -0.00146
Cl12 -0.00109 0.00291 0.00202
Cl13 -0.00017 -0.00027 0.00067
Cl14 0.00075 -0.00006 0.00085
Cl15 0.00848 0.00064 0.01007
Cl16 0.01168 -0.00711 -0.00179
Cl17 0.00096 0.00008 0.00000
Cl18 -0.00179 0.00000 0.00062
Cl19 -0.00147 0.00085 0.00103
Cl20 -0.00265 -0.00100 -0.00069
Cl21 -0.00059 0.00021 0.00202
Cl22 -0.00144 0.00089 -0.00077
Cl23 0.00042 -0.00237 -0.00283
Cl24 -0.00383 -0.00013 0.00064
Cl25 0.00042 0.00012 0.00101
Cl26 -0.00147 0.00010 -0.00028
Cl27 -0.00272 -0.00149 -0.00112
Cl28 0.02557 0.00762 -0.00855
Cl29 0.00248 -0.00062 -0.00095
Cl30 -0.00221 0.00231 0.00087
Cl31 0.00042 -0.00088 0.00147
Cl32 0.03315 0.01439 -0.01162
Cl33 -0.00029 -0.00060 0.00196
Cl34 -0.00029 0.00097 -0.00083
Cl35 0.01783 -0.00509 0.01633
Cl36 -0.00248 0.00104 0.00216
K1 0.00123 -0.00193 0.00042
K2 -0.00046 -0.00040 -0.00200
K3 -0.00002 0.00023 0.00019
K4 -0.00013 -0.00072 -0.00004
V1 0.00185 -0.00453 -0.00135
V2 -0.00299 0.00783 0.00252
V3 0.00124 -0.00126 0.00210
V4 -0.00036 -0.00060 0.00079
V5 0.00935 -0.00063 0.00585
V6 -0.00509 0.00746 0.00491
V7 0.00089 0.00035 -0.00294
V8 -0.00152 -0.00006 -0.00194
V9 0.00261 -0.00025 -0.00187
V10 -0.11364 -0.00561 -0.00927
V11 0.00133 -0.00127 0.00051
V12 -0.00079 -0.00022 -0.00165
Rb1 0.00050 0.00100 -0.00064
Rb2 0.00133 -0.00034 -0.00091
Rb3 -0.00027 0.00083 0.00001
Rb4 0.00616 -0.00121 0.00020
Tl1 0.00437 -0.00206 0.00067
Tl2 0.00376 -0.00152 -0.00209
Tl3 -0.00241 0.00147 0.00135
Tl4 0.00262 -0.00291 -0.00011

V10 moved by -0.01500 -0.00004 0.00000
Cl1 -0.00113 0.00072 -0.00005
Cl2 -0.00016 0.00050 -0.00005
Cl3 -0.00136 0.00094 -0.00114
Cl4 -0.00090 0.00183 0.00126
Cl5 0.00158 -0.00126 -0.00062
Cl6 -0.00080 0.00059 0.00140
Cl7 0.00402 -0.00218 0.00176
Cl8 -0.01428 0.00921 0.00130
Cl9 0.00129 0.00015 0.00088
Cl10 -0.00181 -0.00018 -0.00237
Cl11 0.00021 0.00169 -0.00250
Cl12 0.00031 0.00135 0.00330
Cl13 0.00017 -0.00023 0.00003
Cl14 0.00096 -0.00014 0.00075
Cl15 -0.01201 0.00215 -0.01047
Cl16 -0.01119 0.00713 0.00403
Cl17 0.00072 0.00040 0.00032
Cl18 -0.00156 0.00013 0.00093
Cl19 0.00370 0.00073 0.00043
Cl20 -0.00240 0.00186 -0.00035
Cl21 0.00053 -0.00050 -0.00010
Cl22 -0.00264 0.00113 -0.00101
Cl23 0.00019 0.00030 -0.00073
Cl24 -0.00093 -0.00068 0.00297
Cl25 0.00062 0.00001 0.00094
Cl26 -0.00086 0.00010 0.00014
Cl27 -0.00208 0.00128 0.00044
Cl28 -0.02991 -0.00863 0.01036
Cl29 0.00247 -0.00061 -0.00010
Cl30 -0.00211 0.00237 0.00074
Cl31 0.00074 -0.00206 0.00128
Cl32 -0.03467 -0.00912 0.00732
Cl33 0.00118 -0.00054 0.00050
Cl34 -0.00180 0.00139 -0.00072
Cl35 -0.01731 0.00261 -0.02087
Cl36 -0.00138 0.00013 0.00240
K1 -0.00116 0.00171 -0.00043
K2 0.00295 -0.00032 0.00092
K3 0.00210 -0.00182 -0.00014
K4 0.00019 -0.00047 -0.00008
V1 0.00033 0.00468 -0.00379
V2 0.00455 -0.00752 -0.00165
V3 0.00129 -0.00084 0.00171
V4 -0.00083 0.00004 0.00083
V5 -0.00581 -0.00205 -0.00638
V6 0.00239 -0.00758 0.00042
V7 0.00077 0.00024 -0.00290
V8 -0.00278 -0.00015 -0.00089
V9 0.00140 -0.00073 -0.00268
V10 0.11636 0.00439 0.01181
V11 0.00129 -0.00157 -0.00008
V12 -0.00174 0.00045 -0.00125
Rb1 -0.00197 0.00000 0.00195
Rb2 -0.00013 0.00028 -0.00066
Rb3 -0.00035 0.00038 -0.00061
Rb4 -0.00344 0.00027 -0.00238
Tl1 0.00427 -0.00196 -0.00299
Tl2 0.00250 0.00164 0.00452
Tl3 -0.00172 0.00016 0.00143
Tl4 0.00216 -0.00179 0.00098

V10 moved by 0.00596 0.01376 0.00000
Cl1 -0.00121 0.00079 -0.00002
Cl2 -0.00045 0.00083 -0.00035
Cl3 0.00028 -0.00153 0.00010
Cl4 -0.00190 -0.00208 0.00103
Cl5 0.00155 -0.00141 -0.00058
Cl6 -0.00092 0.00062 0.00120
Cl7 0.00136 0.00094 0.00192
Cl8 -0.00531 0.02813 0.00347
Cl9 0.00134 -0.00043 0.00031
Cl10 -0.00201 -0.00069 -0.00248
Cl11 0.00144 -0.00062 0.00000
Cl12 0.00018 0.00171 0.00360
Cl13 0.00001 -0.00019 0.00028
Cl14 0.00085 -0.00017 0.00073
Cl15 0.00171 0.00925 0.00026
Cl16 -0.00209 0.02317 0.00917
Cl17 0.00081 0.00024 0.00009
Cl18 -0.00162 0.00016 0.00066
Cl19 0.00034 0.00115 0.00014
Cl20 -0.00387 -0.00290 -0.00048
Cl21 0.00011 0.00055 0.00076
Cl22 -0.00208 0.00141 -0.00070
Cl23 -0.00086 -0.00222 -0.00386
Cl24 -0.00227 0.00032 0.00111
Cl25 0.00055 0.00004 0.00074
Cl26 -0.00102 0.00034 -0.00008
Cl27 -0.00387 -0.00114 -0.00148
Cl28 0.01667 0.01418 -0.00736
Cl29 0.00249 -0.00052 -0.00056
Cl30 -0.00215 0.00245 0.00083
Cl31 0.00149 -0.00429 0.00169
Cl32 0.02315 0.02043 -0.00910
Cl33 0.00006 -0.00077 0.00210
Cl34 -0.00075 0.00141 -0.00087
Cl35 0.00358 0.00731 -0.00287
Cl36 -0.00200 0.00059 0.00223
K1 -0.00139 0.00071 -0.00159
K2 0.00092 -0.00053 -0.00254
K3 0.00119 -0.00120 0.00214
K4 -0.00002 -0.00043 -0.00042
V1 -0.00294 0.00168 -0.00902
V2 0.00591 0.01283 0.00041
V3 0.00129 -0.00093 0.00191
V4 -0.00073 -0.00015 0.00112
V5 0.00551 -0.00496 0.00591
V6 0.00414 0.01275 0.00275
V7 0.00089 0.00031 -0.00300
V8 -0.00220 -0.00018 -0.00121
V9 0.00245 0.00204 -0.00225
V10 -0.04887 -0.11457 0.00239
V11 0.00128 -0.00154 0.00043
V12 -0.00116 0.00003 -0.00179
Rb1 0.00021 0.00127 -0.00098
Rb2 -0.00050 0.00111 -0.00036
Rb3 -0.00024 0.00056 0.00004
Rb4 0.00399 -0.00247 0.00016
Tl1 0.00428 -0.00213 -0.00115
Tl2 0.00206 -0.00311 0.00144
Tl3 -0.00160 0.00216 0.00144
Tl4 0.00194 -0.00034 0.00257

V10 moved by -0.00596 -0.01376 0.00000
Cl1 -0.00125 0.00089 -0.00012
Cl2 -0.00035 0.00082 -0.00029
Cl3 -0.00050 0.00258 -0.00220
Cl4 0.00015 0.00332 0.00101
Cl5 0.00169 -0.00102 -0.00068
Cl6 -0.00082 0.00099 0.00117
Cl7 0.00209 -0.00276 0.00140
Cl8 0.00159 -0.02963 -0.00846
Cl9 0.00109 0.00107 0.00191
Cl10 -0.00118 0.00006 -0.00219
Cl11 0.00135 0.00307 -0.00396
Cl12 -0.00095 0.00255 0.00172
Cl13 -0.00001 -0.00031 0.00041
Cl14 0.00085 -0.00003 0.00087
Cl15 -0.00500 -0.00659 -0.00004
Cl16 0.00208 -0.02164 -0.00653
Cl17 0.00086 0.00025 0.00023
Cl18 -0.00174 -0.00003 0.00089
Cl19 0.00190 0.00042 0.00132
Cl20 -0.00119 0.00375 -0.00055
Cl21 -0.00018 -0.00083 0.00116
Cl22 -0.00201 0.00061 -0.00108
Cl23 0.00146 0.00015 0.00030
Cl24 -0.00249 -0.00114 0.00250
Cl25 0.00049 0.00009 0.00122
Cl26 -0.00132 -0.00013 -0.00006
Cl27 -0.00092 0.00091 0.00080
Cl28 -0.02035 -0.01474 0.00895
Cl29 0.00246 -0.00070 -0.00047
Cl30 -0.00217 0.00222 0.00078
Cl31 -0.00034 0.00135 0.00106
Cl32 -0.02501 -0.01561 0.00501
Cl33 0.00082 -0.00037 0.00035
Cl34 -0.00133 0.00095 -0.00068
Cl35 -0.00318 -0.00965 -0.00247
Cl36 -0.00185 0.00057 0.00232
K1 0.00147 -0.00092 0.00158
K2 0.00157 -0.00019 0.00146
K3 0.00089 -0.00039 -0.00208
K4 0.00007 -0.00076 0.00029
V1 0.00510 -0.00155 0.00388
V2 -0.00441 -0.01270 0.00043
V3 0.00124 -0.00118 0.00191
V4 -0.00045 -0.00041 0.00050
V5 -0.00194 0.00231 -0.00642
V6 -0.00677 -0.01269 0.00259
V7 0.00077 0.00028 -0.00284
V8 -0.00209 -0.00003 -0.00163
V9 0.00157 -0.00301 -0.00230
V10 0.05101 0.11372 0.00060
V11 0.00135 -0.00129 -0.00001
V12 -0.00137 0.00020 -0.00111
Rb1 -0.00169 -0.00027 0.00229
Rb2 0.00170 -0.00117 -0.00122
Rb3 -0.00038 0.00065 -0.00064
Rb4 -0.00129 0.00153 -0.00236
Tl1 0.00436 -0.00189 -0.00116
Tl2 0.00420 0.00323 0.00101
Tl3 -0.00253 -0.00053 0.00135
Tl4 0.00284 -0.00436 -0.00171

V10 moved by 0.00156 0.00347 0.01451
Cl1 -0.00116 0.00104 -0.00079
Cl2 -0.00060 0.00150 -0.00148
Cl3 0.00025 0.00076 0.00001
Cl4 -0.00114 -0.00002 0.00193
Cl5 0.00158 -0.00084 -0.00132
Cl6 -0.00114 0.00139 0.00022
Cl7 0.00096 0.00006 0.00340
Cl8 -0.00670 0.01669 0.01135
Cl9 0.00134 0.00007 0.00079
Cl10 -0.00160 -0.00042 -0.00323
Cl11 0.00188 0.00199 -0.00019
Cl12 -0.00085 0.00312 0.00227
Cl13 0.00016 -0.00050 -0.00081
Cl14 0.00099 -0.00027 0.00027
Cl15 0.00683 0.00007 0.03074
Cl16 -0.00255 0.01312 0.01529
Cl17 0.00083 -0.00001 -0.00083
Cl18 -0.00208 -0.00026 -0.00023
Cl19 0.00115 0.00063 0.00208
Cl20 -0.00315 -0.00017 0.00024
Cl21 0.00113 -0.00067 -0.00015
Cl22 -0.00162 0.00129 -0.00226
Cl23 -0.00051 -0.00248 -0.00102
Cl24 -0.00287 -0.00042 0.00106
Cl25 0.00056 0.00000 0.00012
Cl26 -0.00153 -0.00014 -0.00125
Cl27 -0.00313 -0.00108 0.00016
Cl28 -0.00334 0.00025 0.01076
Cl29 0.00216 -0.00060 -0.00187
Cl30 -0.00225 0.00243 0.00012
Cl31 0.00118 -0.00244 0.00250
Cl32 -0.00572 0.00244 0.00888
Cl33 0.00008 -0.00025 0.00115
Cl34 -0.00087 0.00071 -0.00236
Cl35 0.01973 -0.00746 0.05202
Cl36 -0.00161 0.00002 0.00211
K1 0.00089 -0.00249 -0.00216
K2 -0.00117 -0.00191 0.00149
K3 0.00052 0.00195 0.00315
K4 -0.00012 -0.00090 0.00071
V1 0.00105 -0.00632 -0.00872
V2 0.00401 0.00248 -0.00332
V3 0.00108 -0.00138 0.00348
V4 -0.00046 -0.00077 0.00188
V5 0.00819 0.00178 -0.00356
V6 0.00200 0.00224 -0.00106
V7 0.00056 0.00028 -0.00142
V8 -0.00205 0.00058 0.00027
V9 0.00228 0.00002 -0.00335
V10 -0.02234 -0.02349 -0.12674
V11 0.00120 -0.00082 0.00234
V12 -0.00080 -0.00039 -0.00018
Rb1 -0.00063 0.00007 0.00090
Rb2 0.00014 0.00043 -0.00162
Rb3 -0.00027 0.00102 0.00077
Rb4 0.00429 -0.00006 -0.00263
Tl1 0.00460 -0.00220 0.00277
Tl2 0.00026 0.00072 0.00392
Tl3 -0.00211 0.00106 0.00184
Tl4 0.00251 -0.00146 0.00160

V10 moved by -0.00156 -0.00347 -0.01451
Cl1 -0.00129 0.00063 0.00065
Cl2 -0.00019 0.00016 0.00082
Cl3 -0.00048 0.00029 -0.00212
Cl4 -0.00061 0.00126 0.00011
Cl5 0.00166 -0.00159 0.00006
Cl6 -0.00060 0.00022 0.00215
Cl7 0.00250 -0.00188 -0.00008
Cl8 0.00262 -0.01701 -0.01577
Cl9 0.00110 0.00057 0.00144
Cl10 -0.00159 -0.00022 -0.00144
Cl11 0.00091 0.00044 -0.00376
Cl12 0.00008 0.00114 0.00306
Cl13 -0.00016 0.00000 0.00151
Cl14 0.00071 0.00007 0.00133
Cl15 -0.01141 0.00317 -0.03303
Cl16 0.00292 -0.01277 -0.01303
Cl17 0.00085 0.00049 0.00115
Cl18 -0.00128 0.00039 0.00178
Cl19 0.00110 0.00093 -0.00062
Cl20 -0.00190 0.00103 -0.00128
Cl21 -0.00118 0.00039 0.00207
Cl22 -0.00246 0.00073 0.00048
Cl23 0.00110 0.00040 -0.00253
Cl24 -0.00189 -0.00039 0.00255
Cl25 0.00048 0.00013 0.00184
Cl26 -0.00080 0.00035 0.00112
Cl27 -0.00166 0.00087 -0.00085
Cl28 0.00140 0.00000 -0.00970
Cl29 0.00278 -0.00062 0.00083
Cl30 -0.00207 0.00224 0.00149
Cl31 -0.00001 -0.00051 0.00026
Cl32 0.00188 0.00135 -0.01213
Cl33 0.00080 -0.00090 0.00131
Cl34 -0.00122 0.00166 0.00081
Cl35 -0.01755 0.00419 -0.05341
Cl36 -0.00224 0.00116 0.00244
K1 -0.00081 0.00226 0.00215
K2 0.00365 0.00117 -0.00255
K3 0.00156 -0.00352 -0.00307
K4 0.00018 -0.00029 -0.00083
V1 0.00111 0.00648 0.00357
V2 -0.00244 -0.00215 0.00418
V3 0.00145 -0.00073 0.00034
V4 -0.00072 0.00022 -0.00027
V5 -0.00465 -0.00444 0.00306
V6 -0.00473 -0.00236 0.00639
V7 0.00111 0.00031 -0.00442
V8 -0.00224 -0.00079 -0.00310
V9 0.00174 -0.00100 -0.00120
V10 0.02418 0.02322 0.12778
V11 0.00143 -0.00201 -0.00192
V12 -0.00173 0.00061 -0.00272
Rb1 -0.00084 0.00093 0.00042
Rb2 0.00106 -0.00050 0.00005
Rb3 -0.00035 0.00020 -0.00137
Rb4 -0.00158 -0.00088 0.00043
Tl1 0.00403 -0.00182 -0.00509
Tl2 0.00603 -0.00061 -0.00149
Tl3 -0.00202 0.00057 0.00094
Tl4 0.00227 -0.00324 -0.00073

V11 moved by 0.01500 0.00004 0.00000
Cl1 -0.00125 -0.00040 0.00015
Cl2 0.00089 0.00040 -0.00045
Cl3 -0.00015 0.00056 -0.00102
Cl4 -0.00095 0.00062 0.00098
Cl5 0.00143 -0.00267 -0.00047
Cl6 -0.00104 0.00153 0.00085
Cl7 0.00158 -0.00097 0.00180
Cl8 -0.00196 0.00035 -0.00217
Cl9 0.00092 0.00038 0.00117
Cl10 -0.00155 -0.00136 -0.00130
Cl11 0.00158 0.00106 -0.00203
Cl12 -0.00037 0.00228 0.00270
Cl13 0.02752 0.00784 0.00922
Cl14 0.00051 -0.00150 0.00150
Cl15 -0.00178 0.00154 0.00030
Cl16 0.00025 -0.00003 0.00115
Cl17 0.01302 -0.00884 0.00440
Cl18 -0.00429 0.00020 0.00061
Cl19 0.00108 0.00082 0.00086
Cl20 -0.00263 0.00033 -0.00035
Cl21 -0.00147 0.00026 0.00199
Cl22 -0.00092 0.00053 -0.00136
Cl23 0.00075 -0.00132 -0.00154
Cl24 -0.00268 -0.00032 0.00119
Cl25 0.01202 -0.00731 0.00384
Cl26 0.01039 -0.00128 -0.01316
Cl27 -0.00262 -0.00011 -0.00014
Cl28 -0.00114 0.00015 0.00064
Cl29 0.03362 0.00892 0.00887
Cl30 -0.00453 0.00362 0.00085
Cl31 0.00072 -0.00144 0.00151
Cl32 -0.00177 0.00191 -0.00164
Cl33 -0.00031 0.00032 0.00182
Cl34 0.01668 -0.00260 -0.01906
Cl35 0.00083 -0.00121 -0.00282
Cl36 -0.00219 0.00083 0.00135
K1 -0.00016 -0.00019 -0.00010
K2 0.00276 0.00029 0.00088
K3 0.00146 -0.00216 0.00261
K4 0.00057 -0.00091 0.00011
V1 0.00116 -0.00001 -0.00268
V2 0.00081 0.00013 0.00024
V3 -0.00232 0.00670 -0.00045
V4 0.00002 -0.00001 0.00061
V5 0.00214 -0.00154 -0.00025
V6 -0.00139 0.00002 0.00245
V7 -0.00293 0.00782 -0.00497
V8 0.00566 0.00067 -0.00718
V9 0.00236 -0.00054 -0.00194
V10 0.00120 -0.00050 0.00101
V11 -0.11192 -0.00339 0.01279
V12 -0.00048 -0.00477 -0.00242
Rb1 -0.00080 0.00086 0.00074
Rb2 0.00068 0.00019 -0.00116
Rb3 0.00421 -0.00019 -0.00159
Rb4 0.00143 -0.00054 -0.00227
Tl1 0.00587 -0.00429 -0.00179
Tl2 0.00054 0.00003 0.00305
Tl3 -0.00175 0.00031 0.00201
Tl4 0.00070 -0.00106 0.00011

V11 moved by -0.01500 -0.00004 0.00000
Cl1 -0.00120 0.00207 -0.00028
Cl2 -0.00170 0.00125 -0.00020
Cl3 -0.00007 0.00049 -0.00110
Cl4 -0.00079 0.00063 0.00106
Cl5 0.00182 0.00024 -0.00077
Cl6 -0.00071 0.00008 0.00152
Cl7 0.00186 -0.00085 0.00153
Cl8 -0.00232 0.00012 -0.00209
Cl9 0.00151 0.00027 0.00105
Cl10 -0.00164 0.00074 -0.00338
Cl11 0.00122 0.00138 -0.00193
Cl12 -0.00040 0.00198 0.00263
Cl13 -0.02537 -0.00719 -0.00787
Cl14 0.00119 0.00129 0.00010
Cl15 -0.00161 0.00115 -0.00026
Cl16 0.00028 -0.00009 0.00107
Cl17 -0.01126 0.00935 -0.00413
Cl18 0.00095 -0.00008 0.00094
Cl19 0.00117 0.00074 0.00060
Cl20 -0.00243 0.00052 -0.00069
Cl21 0.00142 -0.00053 -0.00005
Cl22 -0.00316 0.00149 -0.00042
Cl23 -0.00014 -0.00075 -0.00201
Cl24 -0.00208 -0.00049 0.00242
Cl25 -0.01097 0.00732 -0.00186
Cl26 -0.01257 0.00136 0.01251
Cl27 -0.00218 -0.00011 -0.00054
Cl28 -0.00094 0.00004 0.00052
Cl29 -0.03077 -0.01148 -0.01089
Cl30 0.00020 0.00107 0.00077
Cl31 0.00044 -0.00150 0.00124
Cl32 -0.00193 0.00196 -0.00169
Cl33 0.00119 -0.00147 0.00064
Cl34 -0.01874 0.00506 0.01800
Cl35 -0.00028 -0.00118 -0.00218
Cl36 -0.00167 0.00034 0.00320
K1 0.00023 -0.00002 0.00008
K2 -0.00027 -0.00102 -0.00196
K3 0.00062 0.00058 -0.00258
K4 -0.00052 -0.00028 -0.00024
V1 0.00101 0.00016 -0.00247
V2 0.00076 0.00018 0.00062
V3 0.00484 -0.00880 0.00425
V4 -0.00120 -0.00054 0.00101
V5 0.00142 -0.00113 -0.00026
V6 -0.00131 -0.00013 0.00289
V7 0.00460 -0.00723 -0.00084
V8 -0.00994 -0.00087 0.00431
V9 0.00167 -0.00043 -0.00260
V10 0.00117 -0.00041 0.00123
V11 0.11419 0.00082 -0.01200
V12 -0.00206 0.00500 -0.00048
Rb1 -0.00067 0.00013 0.00058
Rb2 0.00052 -0.00025 -0.00041
Rb3 -0.00485 0.00140 0.00101
Rb4 0.00127 -0.00039 0.00008
Tl1 0.00277 0.00027 -0.00054
Tl2 0.00573 0.00009 -0.00060
Tl3 -0.00237 0.00132 0.00078
Tl4 0.00408 -0.00364 0.00073

V11 moved by 0.00596 0.01376 0.00000
Cl1 -0.00223 -0.00194 -0.00005
Cl2 0.00005 -0.00126 -0.00147
Cl3 -0.00009 0.00042 -0.00094
Cl4 -0.00080 0.00056 0.00134
Cl5 0.00026 -0.00456 -0.00064
Cl6 -0.00003 -0.00189 0.00083
Cl7 0.00166 -0.00105 0.00165
Cl8 -0.00198 0.00062 -0.00218
Cl9 0.00147 -0.00005 0.00121
Cl10 -0.00273 -0.00117 -0.00031
Cl11 0.00086 0.00082 -0.00177
Cl12 0.00003 0.00118 0.00319
Cl13 0.01825 0.01421 0.00798
Cl14 -0.00065 -0.00106 0.00192
Cl15 -0.00176 0.00141 -0.00019
Cl16 0.00031 -0.00001 0.00115
Cl17 -0.00330 0.03138 -0.00792
Cl18 -0.00244 0.00055 0.00125
Cl19 0.00105 0.00094 0.00054
Cl20 -0.00273 0.00026 -0.00022
Cl21 -0.00048 0.00067 0.00151
Cl22 -0.00164 -0.00046 -0.00264
Cl23 0.00035 -0.00090 -0.00133
Cl24 -0.00243 -0.00022 0.00081
Cl25 -0.00158 0.02285 -0.00647
Cl26 0.00212 0.00800 -0.00018
Cl27 -0.00235 0.00012 -0.00034
Cl28 -0.00113 0.00012 0.00039
Cl29 0.02431 0.01568 0.00637
Cl30 -0.00256 0.00409 0.00059
Cl31 0.00073 -0.00152 0.00156
Cl32 -0.00177 0.00184 -0.00188
Cl33 0.00113 -0.00115 0.00030
Cl34 0.00214 0.00925 -0.00073
Cl35 0.00037 -0.00103 -0.00332
Cl36 -0.00181 0.00123 0.00256
K1 -0.00006 0.00010 0.00034
K2 0.00244 0.00076 0.00118
K3 0.00015 -0.00346 -0.00002
K4 -0.00090 0.00056 -0.00050
V1 0.00095 0.00028 -0.00284
V2 0.00085 0.00016 0.00025
V3 0.00663 0.01184 0.00166
V4 -0.00019 0.00225 0.00089
V5 0.00201 -0.00156 0.00029
V6 -0.00145 0.00008 0.00234
V7 0.00597 0.01307 -0.00290
V8 0.00163 -0.00384 -0.00752
V9 0.00190 -0.00049 -0.00257
V10 0.00133 -0.00066 0.00167
V11 -0.04509 -0.11680 0.00153
V12 -0.00532 0.00181 0.00485
Rb1 -0.00052 0.00130 0.00061
Rb2 0.00071 -0.00006 -0.00116
Rb3 0.00230 -0.00144 -0.00160
Rb4 0.00134 -0.00057 -0.00096
Tl1 0.00222 -0.00091 0.00122
Tl2 0.00251 -0.00047 0.00394
Tl3 -0.00243 0.00320 -0.00068
Tl4 0.00246 -0.00306 -0.00254

V11 moved by -0.00596 -0.01376 0.00000
Cl1 -0.00022 0.00361 -0.00009
Cl2 -0.00084 0.00292 0.00083
Cl3 -0.00013 0.00063 -0.00117
Cl4 -0.00094 0.00068 0.00069
Cl5 0.00298 0.00213 -0.00061
Cl6 -0.00172 0.00350 0.00154
Cl7 0.00179 -0.00077 0.00167
Cl8 -0.00230 -0.00015 -0.00208
Cl9 0.00096 0.00069 0.00102
Cl10 -0.00045 0.00054 -0.00436
Cl11 0.00193 0.00161 -0.00219
Cl12 -0.00080 0.00307 0.00214
Cl13 -0.01670 -0.01396 -0.00684
Cl14 0.00235 0.00085 -0.00031
Cl15 -0.00162 0.00129 0.00023
Cl16 0.00021 -0.00011 0.00106
Cl17 0.00438 -0.02888 0.00746
Cl18 -0.00090 -0.00042 0.00030
Cl19 0.00120 0.00062 0.00092
Cl20 -0.00232 0.00059 -0.00081
Cl21 0.00043 -0.00094 0.00042
Cl22 -0.00244 0.00247 0.00085
Cl23 0.00025 -0.00116 -0.00222
Cl24 -0.00232 -0.00059 0.00279
Cl25 0.00315 -0.02443 0.00892
Cl26 -0.00456 -0.00776 0.00025
Cl27 -0.00245 -0.00034 -0.00034
Cl28 -0.00096 0.00007 0.00076
Cl29 -0.02111 -0.01781 -0.00816
Cl30 -0.00176 0.00059 0.00103
Cl31 0.00043 -0.00142 0.00119
Cl32 -0.00193 0.00202 -0.00145
Cl33 -0.00025 0.00000 0.00216
Cl34 -0.00406 -0.00694 -0.00114
Cl35 0.00017 -0.00136 -0.00169
Cl36 -0.00205 -0.00007 0.00198
K1 0.00013 -0.00031 -0.00036
K2 0.00004 -0.00149 -0.00225
K3 0.00194 0.00187 0.00006
K4 0.00096 -0.00175 0.00038
V1 0.00122 -0.00013 -0.00231
V2 0.00071 0.00015 0.00061
V3 -0.00419 -0.01412 0.00215
V4 -0.00099 -0.00281 0.00073
V5 0.00155 -0.00111 -0.00080
V6 -0.00126 -0.00019 0.00301
V7 -0.00425 -0.01231 -0.00294
V8 -0.00593 0.00361 0.00467
V9 0.00213 -0.00048 -0.00198
V10 0.00104 -0.00025 0.00057
V11 0.04792 0.11385 -0.00040
V12 0.00281 -0.00156 -0.00776
Rb1 -0.00095 -0.00030 0.00070
Rb2 0.00049 -0.00001 -0.00042
Rb3 -0.00292 0.00265 0.00101
Rb4 0.00136 -0.00037 -0.00123
Tl1 0.00641 -0.00311 -0.00355
Tl2 0.00376 0.00059 -0.00149
Tl3 -0.00169 -0.00157 0.00347
Tl4 0.00232 -0.00163 0.00339

V11 moved by 0.00156 0.00347 0.01451
Cl1 -0.00129 0.00003 0.00091
Cl2 -0.00049 -0.00056 0.00011
Cl3 -0.00027 0.00067 -0.00147
Cl4 -0.00096 0.00080 0.00028
Cl5 0.00153 -0.00237 0.00011
Cl6 -0.00093 -0.00020 0.00266
Cl7 0.00198 -0.00102 0.00099
Cl8 -0.00184 0.00008 -0.00324
Cl9 0.00119 0.00038 0.00093
Cl10 -0.00134 0.00028 -0.00032
Cl11 0.00122 0.00117 -0.00285
Cl12 -0.00066 0.00222 0.00253
Cl13 0.01180 0.00700 0.01448
Cl14 0.00090 0.00044 0.00184
Cl15 -0.00162 0.00087 -0.00090
Cl16 0.00014 0.00001 0.00030
Cl17 0.00422 -0.00198 0.01119
Cl18 -0.00196 0.00076 0.00239
Cl19 0.00096 0.00074 -0.00037
Cl20 -0.00204 0.00075 -0.00139
Cl21 0.00096 0.00041 0.00046
Cl22 -0.00222 -0.00026 0.00003
Cl23 0.00002 -0.00038 -0.00339
Cl24 -0.00313 -0.00063 0.00159
Cl25 0.00240 -0.00207 0.01143
Cl26 -0.00963 0.00611 0.03415
Cl27 -0.00205 0.00014 -0.00130
Cl28 -0.00113 -0.00001 -0.00029
Cl29 0.01746 0.00647 0.01398
Cl30 -0.00166 0.00219 0.00248
Cl31 0.00042 -0.00130 0.00058
Cl32 -0.00171 0.00139 -0.00279
Cl33 0.00134 -0.00207 0.00034
Cl34 -0.02014 0.01118 0.05184
Cl35 -0.00031 -0.00139 -0.00459
Cl36 -0.00256 0.00114 0.00174
K1 0.00014 0.00026 0.00113
K2 0.00167 0.00056 0.00067
K3 0.00319 -0.00278 0.00247
K4 0.00008 -0.00024 -0.00118
V1 0.00118 0.00017 -0.00165
V2 0.00079 0.00005 0.00193
V3 0.00052 0.00365 -0.00210
V4 -0.00086 0.00042 -0.00025
V5 0.00167 -0.00106 0.00121
V6 -0.00126 -0.00019 0.00416
V7 -0.00009 0.00423 -0.00675
V8 -0.00687 -0.00526 -0.00779
V9 0.00203 -0.00087 -0.00117
V10 0.00151 -0.00040 0.00333
V11 0.00161 -0.03463 -0.13106
V12 -0.00328 0.00778 -0.00444
Rb1 -0.00073 0.00072 0.00076
Rb2 0.00050 -0.00044 0.00014
Rb3 -0.00146 -0.00072 -0.00251
Rb4 0.00106 -0.00031 0.00176
Tl1 0.00224 0.00173 -0.00307
Tl2 0.00639 0.00140 0.00535
Tl3 -0.00228 0.00099 0.00166
Tl4 0.00365 -0.00603 0.00300

V11 moved by -0.00156 -0.00347 -0.01451
Cl1 -0.00116 0.00164 -0.00105
Cl2 -0.00030 0.00223 -0.00076
Cl3 0.00005 0.00039 -0.00063
Cl4 -0.00079 0.00045 0.00175
Cl5 0.00171 -0.00006 -0.00136
Cl6 -0.00081 0.00181 -0.00029
Cl7 0.00147 -0.00080 0.00233
Cl8 -0.00244 0.00039 -0.00102
Cl9 0.00124 0.00026 0.00129
Cl10 -0.00184 -0.00091 -0.00434
Cl11 0.00157 0.00126 -0.00111
Cl12 -0.00011 0.00203 0.00280
Cl13 -0.01131 -0.00726 -0.01374
Cl14 0.00080 -0.00065 -0.00024
Cl15 -0.00176 0.00182 0.00094
Cl16 0.00038 -0.00013 0.00192
Cl17 -0.00251 0.00231 -0.01079
Cl18 -0.00140 -0.00063 -0.00083
Cl19 0.00129 0.00082 0.00183
Cl20 -0.00301 0.00010 0.00035
Cl21 -0.00102 -0.00069 0.00147
Cl22 -0.00187 0.00227 -0.00182
Cl23 0.00059 -0.00168 -0.00016
Cl24 -0.00163 -0.00018 0.00202
Cl25 -0.00142 0.00234 -0.00956
Cl26 0.00862 -0.00642 -0.03668
Cl27 -0.00275 -0.00037 0.00062
Cl28 -0.00095 0.00020 0.00144
Cl29 -0.01329 -0.00812 -0.01522
Cl30 -0.00266 0.00249 -0.00087
Cl31 0.00074 -0.00164 0.00217
Cl32 -0.00199 0.00247 -0.00054
Cl33 -0.00046 0.00092 0.00212
Cl34 0.01633 -0.00816 -0.04980
Cl35 0.00086 -0.00100 -0.00041
Cl36 -0.00130 0.00003 0.00281
K1 -0.00007 -0.00048 -0.00115
K2 0.00082 -0.00128 -0.00175
K3 -0.00113 0.00121 -0.00244
K4 -0.00003 -0.00095 0.00105
V1 0.00098 -0.00003 -0.00350
V2 0.00078 0.00026 -0.00108
V3 0.00201 -0.00574 0.00592
V4 -0.00032 -0.00098 0.00187
V5 0.00189 -0.00160 -0.00173
V6 -0.00145 0.00008 0.00119
V7 0.00177 -0.00366 0.00089
V8 0.00258 0.00505 0.00496
V9 0.00199 -0.00010 -0.00337
V10 0.00086 -0.00051 -0.00109
V11 0.00176 0.03185 0.13040
V12 0.00077 -0.00755 0.00154
Rb1 -0.00074 0.00028 0.00055
Rb2 0.00070 0.00038 -0.00171
Rb3 0.00083 0.00193 0.00192
Rb4 0.00163 -0.00063 -0.00395
Tl1 0.00638 -0.00575 0.00074
Tl2 -0.00012 -0.00127 -0.00287
Tl3 -0.00184 0.00064 0.00114
Tl4 0.00113 0.00133 -0.00213

V12 moved by 0.01500 0.00004 0.00000
Cl1 -0.00157 -0.00054 0.00066
Cl2 0.02648 0.00838 0.00890
Cl3 -0.00012 0.00058 -0.00102
Cl4 -0.00108 0.00093 0.00137
Cl5 -0.00111 -0.00102 -0.00082
Cl6 0.01093 -0.00773 0.00540
Cl7 0.00167 -0.00103 0.00179
Cl8 -0.00222 0.00044 -0.00200
Cl9 0.00251 -0.00026 0.00060
Cl10 -0.00290 0.00008 -0.00128
Cl11 0.00041 0.00118 -0.00257
Cl12 0.00004 0.00185 0.00285
Cl13 0.00127 -0.00070 0.00020
Cl14 0.00082 -0.00132 0.00102
Cl15 -0.00179 0.00132 -0.00006
Cl16 0.00019 -0.00002 0.00114
Cl17 0.00068 0.00097 -0.00018
Cl18 -0.00185 -0.00139 0.00091
Cl19 0.00118 0.00081 0.00108
Cl20 -0.00279 0.00031 -0.00030
Cl21 -0.00008 -0.00142 0.00201
Cl22 -0.00235 0.00108 -0.00085
Cl23 0.00009 -0.00055 -0.00158
Cl24 -0.00212 -0.00059 0.00174
Cl25 0.01161 -0.00103 -0.01026
Cl26 0.01022 -0.00690 0.00278
Cl27 -0.00255 -0.00002 -0.00032
Cl28 -0.00138 0.00011 0.00081
Cl29 0.00012 0.00068 -0.00051
Cl30 0.03336 0.01413 0.01147
Cl31 0.00079 -0.00148 0.00149
Cl32 -0.00178 0.00200 -0.00164
Cl33 0.01808 -0.00409 -0.01834
Cl34 -0.00172 0.00200 -0.00014
Cl35 -0.00029 -0.00074 -0.00351
Cl36 -0.00133 0.00056 0.00208
K1 -0.00164 -0.00011 0.00158
K2 0.00582 -0.00109 -0.00198
K3 0.00161 -0.00112 0.00014
K4 0.00042 -0.00194 0.00262
V1 0.00104 0.00017 -0.00276
V2 0.00133 -0.00011 0.00051
V3 0.00903 -0.00038 -0.00401
V4 -0.00423 0.00742 -0.00131
V5 0.00188 -0.00128 -0.00047
V6 -0.00120 -0.00023 0.00259
V7 0.00145 0.00052 -0.00310
V8 -0.00578 0.00776 -0.00364
V9 0.00196 -0.00063 -0.00251
V10 0.00166 -0.00055 0.00156
V11 0.00211 -0.00618 -0.00081
V12 -0.11769 -0.00462 0.00944
Rb1 -0.00066 0.00072 0.00035
Rb2 0.00050 0.00043 -0.00072
Rb3 0.00104 0.00121 0.00107
Rb4 0.00025 0.00036 -0.00121
Tl1 0.00461 -0.00244 -0.00052
Tl2 0.00278 -0.00004 0.00113
Tl3 -0.00018 -0.00192 0.00059
Tl4 0.00246 -0.00248 -0.00143

V12 moved by -0.01500 -0.00004 0.00000
Cl1 -0.00087 0.00222 -0.00080
Cl2 -0.02951 -0.00793 -0.01024
Cl3 -0.00010 0.00048 -0.00109
Cl4 -0.00066 0.00031 0.00066
Cl5 0.00434 -0.00140 -0.00042
Cl6 -0.01276 0.00933 -0.00298
Cl7 0.00178 -0.00079 0.00154
Cl8 -0.00206 0.00004 -0.00226
Cl9 -0.00008 0.00091 0.00162
Cl10 -0.00029 -0.00072 -0.00340
Cl11 0.00238 0.00126 -0.00138
Cl12 -0.00082 0.00241 0.00248
Cl13 -0.00127 0.00020 0.00049
Cl14 0.00089 0.00112 0.00058
Cl15 -0.00159 0.00137 0.00010
Cl16 0.00033 -0.00010 0.00108
Cl17 0.00100 -0.00048 0.00051
Cl18 -0.00151 0.00152 0.00064
Cl19 0.00108 0.00075 0.00038
Cl20 -0.00226 0.00055 -0.00074
Cl21 0.00002 0.00113 -0.00008
Cl22 -0.00173 0.00094 -0.00094
Cl23 0.00051 -0.00150 -0.00197
Cl24 -0.00264 -0.00022 0.00187
Cl25 -0.01073 0.00128 0.01270
Cl26 -0.01257 0.00722 -0.00294
Cl27 -0.00225 -0.00020 -0.00036
Cl28 -0.00070 0.00008 0.00034
Cl29 0.00483 -0.00192 -0.00054
Cl30 -0.03546 -0.00806 -0.00885
Cl31 0.00037 -0.00146 0.00127
Cl32 -0.00192 0.00186 -0.00170
Cl33 -0.01721 0.00285 0.02030
Cl34 -0.00037 0.00037 -0.00141
Cl35 0.00085 -0.00166 -0.00148
Cl36 -0.00252 0.00060 0.00247
K1 0.00171 -0.00010 -0.00160
K2 -0.00331 0.00036 0.00089
K3 0.00048 -0.00046 -0.00008
K4 -0.00037 0.00075 -0.00272
V1 0.00113 -0.00002 -0.00239
V2 0.00023 0.00042 0.00034
V3 -0.00653 -0.00174 0.00785
V4 0.00304 -0.00798 0.00290
V5 0.00169 -0.00138 -0.00004
V6 -0.00151 0.00012 0.00275
V7 0.00020 0.00006 -0.00274
V8 0.00149 -0.00798 0.00081
V9 0.00206 -0.00035 -0.00204
V10 0.00071 -0.00036 0.00066
V11 0.00053 0.00335 0.00123
V12 0.11545 0.00456 -0.01265
Rb1 -0.00081 0.00028 0.00097
Rb2 0.00070 -0.00049 -0.00086
Rb3 -0.00166 0.00001 -0.00166
Rb4 0.00245 -0.00130 -0.00099
Tl1 0.00403 -0.00157 -0.00183
Tl2 0.00348 0.00017 0.00132
Tl3 -0.00395 0.00354 0.00218
Tl4 0.00232 -0.00222 0.00227

V12 moved by 0.00596 0.01376 0.00000
Cl1 -0.00275 -0.00015 0.00105
Cl2 0.01747 0.01500 0.00769
Cl3 -0.00006 0.00057 -0.00099
Cl4 -0.00099 0.00072 0.00085
Cl5 0.00074 -0.00067 -0.00015
Cl6 -0.00404 0.02914 -0.00591
Cl7 0.00160 -0.00101 0.00187
Cl8 -0.00208 0.00039 -0.00227
Cl9 0.00172 -0.00138 -0.00054
Cl10 -0.00198 0.00045 -0.00173
Cl11 0.00108 0.00134 -0.00311
Cl12 -0.00039 0.00231 0.00309
Cl13 0.00046 -0.00239 -0.00094
Cl14 -0.00016 -0.00291 0.00080
Cl15 -0.00161 0.00128 0.00035
Cl16 0.00027 -0.00017 0.00123
Cl17 0.00169 -0.00247 -0.00021
Cl18 -0.00304 -0.00330 0.00074
Cl19 0.00111 0.00090 0.00072
Cl20 -0.00258 0.00028 -0.00055
Cl21 -0.00141 -0.00117 0.00287
Cl22 -0.00175 0.00063 -0.00075
Cl23 0.00083 -0.00218 -0.00128
Cl24 -0.00289 -0.00081 0.00200
Cl25 0.00392 0.00790 0.00087
Cl26 -0.00350 0.02386 -0.00832
Cl27 -0.00248 -0.00008 -0.00055
Cl28 -0.00095 0.00035 0.00052
Cl29 0.00208 0.00122 -0.00077
Cl30 0.02321 0.02034 0.00873
Cl31 0.00063 -0.00147 0.00121
Cl32 -0.00176 0.00188 -0.00160
Cl33 0.00368 0.00774 0.00198
Cl34 -0.00052 0.00070 -0.00178
Cl35 0.00040 -0.00049 -0.00227
Cl36 -0.00172 0.00066 0.00162
K1 -0.00036 -0.00043 0.00208
K2 0.00379 -0.00242 -0.00197
K3 0.00016 0.00041 -0.00039
K4 -0.00086 -0.00324 -0.00006
V1 0.00098 0.00017 -0.00290
V2 0.00102 -0.00008 0.00111
V3 0.00511 -0.00481 -0.00430
V4 0.00462 0.01250 0.00077
V5 0.00189 -0.00129 -0.00037
V6 -0.00149 0.00013 0.00239
V7 0.00123 0.00278 -0.00281
V8 0.00338 0.01297 -0.00144
V9 0.00214 -0.00067 -0.00186
V10 0.00106 -0.00044 0.00084
V11 -0.00287 0.00031 0.00668
V12 -0.05155 -0.11523 -0.00237
Rb1 -0.00064 0.00049 0.00030
Rb2 0.00085 0.00089 -0.00083
Rb3 0.00079 0.00164 0.00138
Rb4 0.00140 -0.00086 -0.00337
Tl1 0.00396 0.00036 -0.00338
Tl2 0.00303 0.00034 0.00170
Tl3 -0.00422 0.00197 0.00382
Tl4 0.00238 -0.00250 0.00059

V12 moved by -0.00596 -0.01376 0.00000
Cl1 0.00031 0.00182 -0.00119
Cl2 -0.01985 -0.01410 -0.00880
Cl3 -0.00016 0.00048 -0.00111
Cl4 -0.00076 0.00052 0.00119
Cl5 0.00249 -0.00175 -0.00111
Cl6 0.00287 -0.02950 0.00908
Cl7 0.00185 -0.00081 0.00145
Cl8 -0.00220 0.00008 -0.00198
Cl9 0.00071 0.00203 0.00278
Cl10 -0.00121 -0.00109 -0.00294
Cl11 0.00171 0.00109 -0.00084
Cl12 -0.00039 0.00194 0.00223
Cl13 -0.00045 0.00188 0.00162
Cl14 0.00187 0.00271 0.00081
Cl15 -0.00176 0.00141 -0.00031
Cl16 0.00024 0.00005 0.00099
Cl17 -0.00002 0.00295 0.00054
Cl18 -0.00032 0.00344 0.00081
Cl19 0.00113 0.00067 0.00074
Cl20 -0.00247 0.00057 -0.00048
Cl21 0.00135 0.00088 -0.00093
Cl22 -0.00233 0.00139 -0.00104
Cl23 -0.00023 0.00012 -0.00226
Cl24 -0.00187 0.00000 0.00160
Cl25 -0.00278 -0.00781 0.00090
Cl26 0.00064 -0.02196 0.00772
Cl27 -0.00232 -0.00015 -0.00013
Cl28 -0.00113 -0.00016 0.00063
Cl29 0.00287 -0.00245 -0.00026
Cl30 -0.02570 -0.01474 -0.00636
Cl31 0.00053 -0.00148 0.00154
Cl32 -0.00194 0.00199 -0.00172
Cl33 -0.00295 -0.00882 0.00082
Cl34 -0.00156 0.00167 0.00023
Cl35 0.00015 -0.00191 -0.00272
Cl36 -0.00213 0.00050 0.00293
K1 0.00043 0.00022 -0.00210
K2 -0.00130 0.00169 0.00089
K3 0.00193 -0.00199 0.00044
K4 0.00091 0.00205 -0.00005
V1 0.00118 -0.00002 -0.00225
V2 0.00054 0.00039 -0.00025
V3 -0.00258 0.00272 0.00811
V4 -0.00588 -0.01324 0.00086
V5 0.00168 -0.00137 -0.00014
V6 -0.00122 -0.00024 0.00296
V7 0.00043 -0.00220 -0.00303
V8 -0.00759 -0.01301 -0.00140
V9 0.00188 -0.00030 -0.00269
V10 0.00131 -0.00048 0.00139
V11 0.00548 -0.00316 -0.00626
V12 0.04881 0.11558 -0.00129
Rb1 -0.00084 0.00051 0.00102
Rb2 0.00035 -0.00095 -0.00075
Rb3 -0.00141 -0.00043 -0.00197
Rb4 0.00130 -0.00008 0.00117
Tl1 0.00468 -0.00438 0.00104
Tl2 0.00324 -0.00022 0.00075
Tl3 0.00010 -0.00034 -0.00104
Tl4 0.00240 -0.00220 0.00024

V12 moved by 0.00156 0.00347 0.01451
Cl1 -0.00118 0.00131 0.00101
Cl2 0.01149 0.00804 0.01433
Cl3 -0.00025 0.00056 -0.00178
Cl4 -0.00077 0.00006 -0.00002
Cl5 0.00131 -0.00054 0.00100
Cl6 0.00251 -0.00148 0.01226
Cl7 0.00198 -0.00065 0.00105
Cl8 -0.00188 -0.00018 -0.00322
Cl9 0.00096 -0.00120 0.00187
Cl10 -0.00077 0.00018 -0.00276
Cl11 0.00132 0.00097 -0.00257
Cl12 -0.00062 0.00270 0.00132
Cl13 -0.00005 -0.00162 0.00068
Cl14 0.00078 -0.00089 0.00172
Cl15 -0.00173 0.00153 -0.00065
Cl16 0.00011 0.00008 0.00064
Cl17 0.00077 -0.00079 0.00164
Cl18 -0.00171 -0.00100 0.00151
Cl19 0.00119 0.00062 -0.00055
Cl20 -0.00203 0.00044 -0.00138
Cl21 0.00017 0.00052 0.00280
Cl22 -0.00211 0.00116 -0.00095
Cl23 0.00043 -0.00150 -0.00231
Cl24 -0.00259 -0.00044 0.00111
Cl25 -0.00842 0.00635 0.03545
Cl26 0.00071 -0.00203 0.01032
Cl27 -0.00242 -0.00023 -0.00115
Cl28 -0.00058 0.00038 -0.00058
Cl29 0.00292 -0.00070 0.00107
Cl30 0.01458 0.01044 0.01562
Cl31 0.00040 -0.00160 0.00043
Cl32 -0.00178 0.00191 -0.00237
Cl33 -0.01526 0.00823 0.05229
Cl34 -0.00051 -0.00015 -0.00174
Cl35 -0.00061 -0.00050 -0.00327
Cl36 -0.00230 0.00028 0.00054
K1 0.00211 0.00106 0.00301
K2 -0.00024 -0.00182 -0.00271
K3 0.00108 -0.00039 -0.00095
K4 0.00224 -0.00253 0.00233
V1 0.00130 -0.00020 -0.00122
V2 0.00033 0.00049 0.00207
V3 -0.00328 -0.00609 -0.00454
V4 -0.00146 0.00382 -0.00307
V5 0.00188 -0.00152 0.00121
V6 -0.00142 0.00019 0.00361
V7 0.00059 0.00097 -0.00402
V8 -0.00291 0.00441 -0.00513
V9 0.00252 -0.00038 -0.00029
V10 0.00096 -0.00073 0.00240
V11 -0.00070 0.00607 -0.00274
V12 -0.00398 -0.03417 -0.13134
Rb1 -0.00084 0.00014 0.00136
Rb2 0.00066 0.00016 -0.00048
Rb3 0.00015 0.00151 0.00084
Rb4 0.00195 -0.00307 0.00084
Tl1 0.00418 -0.00190 -0.00107
Tl2 0.00341 0.00054 0.00260
Tl3 -0.00466 0.00530 -0.00030
Tl4 0.00208 -0.00211 0.00430

V12 moved by -0.00156 -0.00347 -0.01451
Cl1 -0.00127 0.00037 -0.00114
Cl2 -0.01279 -0.00663 -0.01503
Cl3 0.00003 0.00050 -0.00032
Cl4 -0.00097 0.00117 0.00205
Cl5 0.00193 -0.00189 -0.00226
Cl6 -0.00429 0.00322 -0.00995
Cl7 0.00147 -0.00117 0.00228
Cl8 -0.00240 0.00065 -0.00104
Cl9 0.00148 0.00186 0.00034
Cl10 -0.00241 -0.00082 -0.00191
Cl11 0.00146 0.00147 -0.00139
Cl12 -0.00015 0.00156 0.00400
Cl13 0.00005 0.00111 0.00001
Cl14 0.00093 0.00068 -0.00011
Cl15 -0.00165 0.00116 0.00070
Cl16 0.00041 -0.00020 0.00158
Cl17 0.00091 0.00127 -0.00132
Cl18 -0.00164 0.00114 0.00004
Cl19 0.00105 0.00094 0.00201
Cl20 -0.00302 0.00042 0.00035
Cl21 -0.00022 -0.00081 -0.00088
Cl22 -0.00197 0.00086 -0.00084
Cl23 0.00017 -0.00056 -0.00124
Cl24 -0.00216 -0.00037 0.00250
Cl25 0.00818 -0.00571 -0.03114
Cl26 -0.00300 0.00209 -0.01037
Cl27 -0.00237 0.00001 0.00047
Cl28 -0.00150 -0.00019 0.00173
Cl29 0.00203 -0.00053 -0.00210
Cl30 -0.01812 -0.00535 -0.01382
Cl31 0.00076 -0.00134 0.00232
Cl32 -0.00192 0.00195 -0.00096
Cl33 0.01790 -0.01007 -0.05341
Cl34 -0.00158 0.00252 0.00019
Cl35 0.00116 -0.00190 -0.00172
Cl36 -0.00156 0.00089 0.00401
K1 -0.00205 -0.00129 -0.00306
K2 0.00274 0.00109 0.00163
K3 0.00101 -0.00120 0.00101
K4 -0.00215 0.00132 -0.00243
V1 0.00086 0.00035 -0.00392
V2 0.00124 -0.00018 -0.00122
V3 0.00580 0.00399 0.00835
V4 0.00026 -0.00435 0.00471
V5 0.00169 -0.00114 -0.00172
V6 -0.00129 -0.00030 0.00174
V7 0.00107 -0.00038 -0.00181
V8 -0.00138 -0.00464 0.00229
V9 0.00150 -0.00060 -0.00426
V10 0.00141 -0.00019 -0.00017
V11 0.00331 -0.00889 0.00316
V12 0.00065 0.03442 0.12955
Rb1 -0.00064 0.00086 -0.00004
Rb2 0.00054 -0.00023 -0.00109
Rb3 -0.00077 -0.00030 -0.00144
Rb4 0.00074 0.00215 -0.00306
Tl1 0.00446 -0.00212 -0.00128
Tl2 0.00285 -0.00042 -0.00015
Tl3 0.00055 -0.00367 0.00308
Tl4 0.00270 -0.00258 -0.00347

Rb1 moved by 0.01500 0.00004 0.00000
Cl1 -0.00029 0.00067 -0.00100
Cl2 -0.00030 0.00073 -0.00033
Cl3 -0.00087 0.00065 -0.00047
Cl4 -0.00081 0.00096 0.00119
Cl5 0.00178 -0.00108 -0.00097
Cl6 -0.00098 0.00072 0.00137
Cl7 0.00421 -0.00171 0.00473
Cl8 -0.00232 -0.00016 -0.00225
Cl9 0.00111 0.00032 0.00113
Cl10 0.00029 -0.00318 -0.00063
Cl11 0.00143 0.00123 -0.00200
Cl12 0.00829 0.00429 0.00067
Cl13 0.00023 -0.00051 0.00018
Cl14 0.00110 -0.00009 0.00067
Cl15 -0.00271 0.00151 -0.00011
Cl16 -0.00055 -0.00015 0.00099
Cl17 0.00051 0.00002 0.00007
Cl18 -0.00162 0.00015 0.00088
Cl19 0.00157 0.00119 0.00068
Cl20 -0.00199 0.00069 -0.00053
Cl21 -0.00003 -0.00012 0.00082
Cl22 0.00490 0.00326 0.00346
Cl23 0.00049 -0.00100 -0.00138
Cl24 0.00062 -0.00540 0.00091
Cl25 0.00071 -0.00010 0.00121
Cl26 -0.00115 0.00005 -0.00006
Cl27 -0.00240 0.00050 -0.00039
Cl28 -0.00143 0.00035 0.00034
Cl29 0.00255 -0.00050 -0.00063
Cl30 -0.00221 0.00236 0.00076
Cl31 -0.00013 -0.00195 0.00129
Cl32 -0.00003 0.00336 -0.00455
Cl33 0.00039 -0.00052 0.00123
Cl34 -0.00133 0.00088 -0.00057
Cl35 0.00020 -0.00130 -0.00238
Cl36 -0.00213 0.00020 0.00208
K1 0.00002 -0.00004 0.00006
K2 0.00130 -0.00042 -0.00042
K3 0.00115 -0.00081 0.00002
K4 0.00188 -0.00108 0.00033
V1 0.00569 0.00101 -0.00065
V2 0.00086 -0.00013 0.00050
V3 0.00021 -0.00049 0.00255
V4 -0.00049 -0.00030 0.00050
V5 0.00294 -0.00351 0.00076
V6 -0.00100 -0.00106 -0.00010
V7 -0.00063 0.00061 -0.00095
V8 -0.00233 -0.00012 -0.00128
V9 0.00265 -0.00200 -0.00256
V10 0.00243 0.00005 0.00098
V11 0.00125 -0.00116 0.00016
V12 -0.00119 0.00019 -0.00158
Rb1 -0.03222 0.00074 -0.00305
Rb2 0.00047 0.00025 -0.00036
Rb3 -0.00004 -0.00006 -0.00052
Rb4 0.00083 -0.00053 -0.00094
Tl1 0.00737 -0.00287 -0.00242
Tl2 0.00202 0.00331 0.00108
Tl3 -0.00192 0.00074 0.00139
Tl4 0.00163 0.00134 0.00012

Rb1 moved by -0.01500 -0.00004 0.00000
Cl1 -0.00216 0.00099 0.00086
Cl2 -0.00050 0.00092 -0.00032
Cl3 0.00055 0.00043 -0.00162
Cl4 -0.00093 0.00028 0.00085
Cl5 0.00146 -0.00135 -0.00028
Cl6 -0.00077 0.00090 0.00101
Cl7 -0.00067 -0.00015 -0.00126
Cl8 -0.00197 0.00063 -0.00202
Cl9 0.00133 0.00032 0.00109
Cl10 -0.00346 0.00257 -0.00405
Cl11 0.00136 0.00120 -0.00195
Cl12 -0.00841 0.00013 0.00454
Cl13 -0.00023 0.00001 0.00052
Cl14 0.00060 -0.00011 0.00093
Cl15 -0.00067 0.00119 0.00014
Cl16 0.00107 0.00003 0.00122
Cl17 0.00116 0.00046 0.00025
Cl18 -0.00174 -0.00001 0.00067
Cl19 0.00069 0.00036 0.00078
Cl20 -0.00307 0.00015 -0.00054
Cl21 -0.00003 -0.00016 0.00111
Cl22 -0.00934 -0.00140 -0.00555
Cl23 0.00012 -0.00106 -0.00217
Cl24 -0.00534 0.00444 0.00267
Cl25 0.00033 0.00023 0.00075
Cl26 -0.00119 0.00016 -0.00008
Cl27 -0.00240 -0.00072 -0.00030
Cl28 -0.00066 -0.00016 0.00082
Cl29 0.00240 -0.00073 -0.00042
Cl30 -0.00212 0.00231 0.00085
Cl31 0.00129 -0.00100 0.00147
Cl32 -0.00373 0.00044 0.00132
Cl33 0.00049 -0.00062 0.00123
Cl34 -0.00077 0.00148 -0.00098
Cl35 0.00036 -0.00110 -0.00263
Cl36 -0.00172 0.00096 0.00248
K1 0.00005 -0.00018 -0.00007
K2 0.00119 -0.00030 -0.00066
K3 0.00093 -0.00078 0.00003
K4 -0.00183 -0.00010 -0.00047
V1 -0.00351 -0.00086 -0.00446
V2 0.00071 0.00043 0.00035
V3 0.00231 -0.00162 0.00128
V4 -0.00071 -0.00025 0.00112
V5 0.00062 0.00083 -0.00126
V6 -0.00169 0.00095 0.00547
V7 0.00230 -0.00003 -0.00489
V8 -0.00196 -0.00009 -0.00156
V9 0.00136 0.00104 -0.00198
V10 -0.00004 -0.00096 0.00126
V11 0.00137 -0.00168 0.00026
V12 -0.00134 0.00004 -0.00132
Rb1 0.03041 0.00049 0.00454
Rb2 0.00073 -0.00031 -0.00121
Rb3 -0.00058 0.00127 -0.00008
Rb4 0.00186 -0.00041 -0.00126
Tl1 0.00128 -0.00117 0.00007
Tl2 0.00426 -0.00319 0.00137
Tl3 -0.00221 0.00089 0.00139
Tl4 0.00311 -0.00602 0.00073

Rb1 moved by 0.00596 0.01376 0.00000
Cl1 -0.00099 0.00157 -0.00005
Cl2 -0.00051 0.00098 -0.00014
Cl3 -0.00004 0.00115 -0.00120
Cl4 -0.00061 0.00054 0.00090
Cl5 0.00186 -0.00060 -0.00060
Cl6 -0.00090 0.00104 0.00116
Cl7 0.00215 0.00021 0.00171
Cl8 -0.00268 -0.00106 -0.00214
Cl9 0.00120 0.00035 0.00103
Cl10 -0.00458 0.00681 -0.00692
Cl11 0.00139 0.00105 -0.00223
Cl12 0.00523 0.00421 0.00138
Cl13 -0.00005 -0.00062 -0.00019
Cl14 0.00101 -0.00005 0.00060
Cl15 -0.00196 0.00172 0.00013
Cl16 0.00000 0.00037 0.00102
Cl17 0.00065 0.00001 -0.00007
Cl18 -0.00166 0.00007 0.00068
Cl19 0.00133 0.00006 0.00103
Cl20 -0.00209 0.00407 0.00354
Cl21 0.00001 -0.00013 0.00093
Cl22 0.00389 0.00355 0.00293
Cl23 0.00039 -0.00071 -0.00181
Cl24 -0.00602 0.00645 0.00345
Cl25 0.00028 -0.00023 0.00156
Cl26 -0.00122 -0.00006 -0.00003
Cl27 -0.00203 -0.00086 -0.00038
Cl28 -0.00100 -0.00023 0.00077
Cl29 0.00244 -0.00098 -0.00030
Cl30 -0.00217 0.00216 0.00088
Cl31 0.00006 -0.00167 0.00106
Cl32 0.00022 0.00465 -0.00524
Cl33 0.00041 -0.00060 0.00135
Cl34 -0.00160 -0.00021 -0.00082
Cl35 0.00021 -0.00134 -0.00220
Cl36 -0.00248 -0.00089 0.00223
K1 0.00010 0.00014 -0.00003
K2 0.00122 -0.00031 -0.00063
K3 0.00105 -0.00079 0.00001
K4 0.00014 -0.00114 -0.00030
V1 0.00213 -0.00126 -0.00106
V2 0.00065 0.00165 0.00097
V3 0.00161 -0.00159 -0.00015
V4 -0.00060 -0.00037 0.00090
V5 0.00066 -0.00057 -0.00186
V6 -0.00223 -0.00245 0.00281
V7 0.00027 0.00014 -0.00099
V8 -0.00230 0.00011 -0.00112
V9 0.00199 0.00015 -0.00221
V10 0.00214 0.00032 0.00047
V11 0.00162 -0.00066 0.00020
V12 -0.00103 0.00004 -0.00185
Rb1 -0.01294 -0.03431 0.00082
Rb2 0.00078 -0.00028 -0.00038
Rb3 -0.00079 0.00151 -0.00018
Rb4 0.00111 -0.00047 -0.00151
Tl1 0.00479 -0.00271 -0.00102
Tl2 0.00578 0.00677 0.00139
Tl3 -0.00208 0.00073 0.00152
Tl4 0.00579 0.00456 0.00022

Rb1 moved by -0.00596 -0.01376 0.00000
Cl1 -0.00146 0.00011 -0.00006
Cl2 -0.00029 0.00068 -0.00051
Cl3 -0.00018 -0.00009 -0.00091
Cl4 -0.00113 0.00070 0.00114
Cl5 0.00138 -0.00183 -0.00064
Cl6 -0.00085 0.00058 0.00122
Cl7 0.00128 -0.00202 0.00159
Cl8 -0.00160 0.00153 -0.00214
Cl9 0.00123 0.00030 0.00119
Cl10 0.00126 -0.00724 0.00206
Cl11 0.00141 0.00138 -0.00172
Cl12 -0.00578 0.00006 0.00391
Cl13 0.00005 0.00012 0.00089
Cl14 0.00069 -0.00016 0.00100
Cl15 -0.00142 0.00096 -0.00010
Cl16 0.00053 -0.00049 0.00119
Cl17 0.00103 0.00047 0.00040
Cl18 -0.00170 0.00006 0.00087
Cl19 0.00093 0.00150 0.00043
Cl20 -0.00299 -0.00309 -0.00440
Cl21 -0.00007 -0.00015 0.00100
Cl22 -0.00820 -0.00157 -0.00490
Cl23 0.00021 -0.00135 -0.00174
Cl24 0.00145 -0.00749 0.00011
Cl25 0.00076 0.00037 0.00040
Cl26 -0.00111 0.00026 -0.00011
Cl27 -0.00276 0.00063 -0.00031
Cl28 -0.00108 0.00042 0.00039
Cl29 0.00251 -0.00025 -0.00075
Cl30 -0.00216 0.00252 0.00074
Cl31 0.00110 -0.00127 0.00170
Cl32 -0.00402 -0.00085 0.00207
Cl33 0.00047 -0.00054 0.00111
Cl34 -0.00048 0.00256 -0.00071
Cl35 0.00034 -0.00106 -0.00280
Cl36 -0.00140 0.00206 0.00233
K1 -0.00003 -0.00036 0.00002
K2 0.00126 -0.00042 -0.00045
K3 0.00103 -0.00079 0.00004
K4 -0.00008 -0.00006 0.00018
V1 0.00003 0.00140 -0.00408
V2 0.00091 -0.00135 -0.00011
V3 0.00091 -0.00052 0.00397
V4 -0.00059 -0.00018 0.00073
V5 0.00291 -0.00209 0.00135
V6 -0.00046 0.00233 0.00251
V7 0.00139 0.00046 -0.00485
V8 -0.00199 -0.00033 -0.00173
V9 0.00204 -0.00114 -0.00234
V10 0.00024 -0.00122 0.00177
V11 0.00100 -0.00218 0.00021
V12 -0.00149 0.00018 -0.00106
Rb1 0.01151 0.03529 0.00063
Rb2 0.00042 0.00021 -0.00120
Rb3 0.00017 -0.00030 -0.00042
Rb4 0.00158 -0.00046 -0.00069
Tl1 0.00385 -0.00130 -0.00131
Tl2 0.00043 -0.00679 0.00106
Tl3 -0.00204 0.00090 0.00126
Tl4 -0.00094 -0.00910 0.00062

Rb1 moved by 0.00156 0.00347 0.01451
Cl1 -0.00222 0.00149 0.00274
Cl2 -0.00013 0.00114 -0.00113
Cl3 0.00023 0.00041 -0.00013
Cl4 -0.00042 0.00013 0.00061
Cl5 0.00103 -0.00090 -0.00152
Cl6 -0.00051 0.00100 0.00077
Cl7 0.00448 -0.00168 0.00686
Cl8 -0.00256 0.00008 -0.00165
Cl9 0.00142 0.00015 0.00003
Cl10 0.00021 -0.00398 0.00136
Cl11 0.00140 0.00107 -0.00300
Cl12 -0.00055 0.00221 0.00460
Cl13 -0.00007 -0.00090 0.00018
Cl14 0.00088 -0.00053 -0.00017
Cl15 -0.00181 0.00165 0.00096
Cl16 0.00050 -0.00001 0.00080
Cl17 0.00038 -0.00005 -0.00038
Cl18 -0.00163 -0.00037 0.00039
Cl19 0.00131 0.00096 0.00122
Cl20 -0.00249 0.00467 0.00606
Cl21 0.00003 -0.00019 0.00005
Cl22 0.00391 0.00317 0.00419
Cl23 0.00044 -0.00121 -0.00324
Cl24 -0.00431 0.00314 0.00431
Cl25 0.00083 0.00043 0.00111
Cl26 -0.00116 0.00008 -0.00052
Cl27 -0.00221 -0.00039 0.00028
Cl28 -0.00099 0.00021 0.00047
Cl29 0.00243 -0.00018 -0.00088
Cl30 -0.00221 0.00240 0.00055
Cl31 0.00033 -0.00199 0.00166
Cl32 -0.00348 0.00069 0.00236
Cl33 0.00055 -0.00052 0.00054
Cl34 -0.00077 0.00057 -0.00011
Cl35 0.00029 -0.00099 -0.00330
Cl36 -0.00202 0.00018 0.00302
K1 0.00011 -0.00010 0.00064
K2 0.00124 -0.00045 0.00027
K3 0.00091 -0.00074 0.00090
K4 0.00097 -0.00121 -0.00050
V1 0.00261 0.00055 -0.00394
V2 0.00056 0.00217 0.00123
V3 0.00121 -0.00332 0.00383
V4 -0.00175 0.00022 0.00336
V5 0.00187 -0.00309 -0.00226
V6 -0.00422 0.00064 0.00554
V7 0.00217 0.00183 -0.00006
V8 -0.00225 0.00032 -0.00047
V9 0.00184 0.00017 -0.00306
V10 0.00018 -0.00145 0.00161
V11 0.00146 -0.00131 0.00032
V12 -0.00150 -0.00015 -0.00076
Rb1 -0.00748 -0.00661 -0.03280
Rb2 0.00107 0.00021 0.00075
Rb3 -0.00018 0.00059 -0.00067
Rb4 0.00144 -0.00099 0.00011
Tl1 0.00461 -0.00165 -0.00176
Tl2 0.00356 0.00202 -0.00155
Tl3 -0.00228 0.00108 0.00280
Tl4 0.00273 -0.00066 -0.00257

Rb1 moved by -0.00156 -0.00347 -0.01451
Cl1 -0.00013 0.00014 -0.00320
Cl2 -0.00067 0.00050 0.00049
Cl3 -0.00046 0.00065 -0.00197
Cl4 -0.00132 0.00110 0.00144
Cl5 0.00221 -0.00153 0.00027
Cl6 -0.00124 0.00062 0.00160
Cl7 -0.00084 -0.00022 -0.00331
Cl8 -0.00172 0.00039 -0.00260
Cl9 0.00102 0.00049 0.00219
Cl10 -0.00342 0.00345 -0.00606
Cl11 0.00140 0.00136 -0.00096
Cl12 -0.00026 0.00204 0.00074
Cl13 0.00007 0.00041 0.00051
Cl14 0.00082 0.00033 0.00177
Cl15 -0.00158 0.00104 -0.00092
Cl16 0.00003 -0.00011 0.00142
Cl17 0.00130 0.00054 0.00070
Cl18 -0.00173 0.00051 0.00116
Cl19 0.00095 0.00060 0.00024
Cl20 -0.00259 -0.00347 -0.00672
Cl21 -0.00009 -0.00009 0.00188
Cl22 -0.00831 -0.00127 -0.00616
Cl23 0.00016 -0.00085 -0.00032
Cl24 -0.00041 -0.00398 -0.00067
Cl25 0.00020 -0.00030 0.00084
Cl26 -0.00118 0.00012 0.00039
Cl27 -0.00259 0.00017 -0.00096
Cl28 -0.00109 -0.00003 0.00070
Cl29 0.00252 -0.00105 -0.00017
Cl30 -0.00212 0.00227 0.00106
Cl31 0.00083 -0.00095 0.00111
Cl32 -0.00033 0.00308 -0.00558
Cl33 0.00033 -0.00063 0.00192
Cl34 -0.00132 0.00179 -0.00145
Cl35 0.00026 -0.00141 -0.00171
Cl36 -0.00184 0.00099 0.00154
K1 -0.00005 -0.00011 -0.00065
K2 0.00125 -0.00028 -0.00135
K3 0.00117 -0.00085 -0.00085
K4 -0.00091 0.00002 0.00038
V1 -0.00044 -0.00039 -0.00123
V2 0.00101 -0.00185 -0.00037
V3 0.00130 0.00124 -0.00001
V4 0.00057 -0.00078 -0.00175
V5 0.00168 0.00042 0.00173
V6 0.00146 -0.00075 -0.00016
V7 -0.00054 -0.00126 -0.00580
V8 -0.00204 -0.00053 -0.00237
V9 0.00217 -0.00115 -0.00151
V10 0.00220 0.00053 0.00063
V11 0.00115 -0.00153 0.00010
V12 -0.00102 0.00038 -0.00214
Rb1 0.00626 0.00753 0.03388
Rb2 0.00014 -0.00027 -0.00231
Rb3 -0.00044 0.00062 0.00008
Rb4 0.00126 0.00005 -0.00230
Tl1 0.00403 -0.00237 -0.00056
Tl2 0.00272 -0.00188 0.00401
Tl3 -0.00185 0.00055 -0.00002
Tl4 0.00204 -0.00406 0.00340

Rb2 moved by 0.01500 0.00004 0.00000
Cl1 -0.00095 0.00084 -0.00022
Cl2 -0.00016 0.00051 -0.00049
Cl3 -0.00094 0.00046 -0.00117
Cl4 -0.00197 0.00082 0.00089
Cl5 0.00170 -0.00113 -0.00048
Cl6 -0.00124 0.00060 0.00109
Cl7 0.00234 -0.00064 0.00158
Cl8 -0.00178 0.00063 -0.00232
Cl9 0.00932 0.00368 0.00572
Cl10 -0.00154 -0.00028 -0.00242
Cl11 0.00366 -0.00291 -0.00269
Cl12 -0.00019 0.00211 0.00306
Cl13 0.00012 -0.00034 0.00032
Cl14 0.00185 -0.00027 -0.00051
Cl15 -0.00164 0.00170 0.00018
Cl16 -0.00057 0.00011 0.00168
Cl17 0.00074 0.00015 0.00035
Cl18 -0.00151 0.00023 0.00038
Cl19 0.00102 0.00052 0.00067
Cl20 0.00004 -0.00029 0.00238
Cl21 0.00186 -0.00269 0.00223
Cl22 -0.00215 0.00102 -0.00088
Cl23 0.00875 0.00176 -0.00372
Cl24 -0.00232 -0.00038 0.00178
Cl25 0.00054 -0.00001 0.00096
Cl26 -0.00096 -0.00009 0.00020
Cl27 -0.00278 0.00012 -0.00059
Cl28 -0.00111 0.00071 0.00055
Cl29 0.00241 -0.00060 -0.00058
Cl30 -0.00207 0.00246 0.00067
Cl31 0.00255 0.00031 -0.00130
Cl32 -0.00264 0.00142 -0.00187
Cl33 0.00010 -0.00056 0.00124
Cl34 -0.00113 0.00123 -0.00079
Cl35 -0.00009 -0.00114 -0.00264
Cl36 -0.00183 0.00047 0.00242
K1 -0.00060 0.00256 -0.00013
K2 0.00159 -0.00108 -0.00079
K3 0.00305 -0.00131 0.00035
K4 0.00013 -0.00060 -0.00005
V1 0.00143 -0.00102 -0.00533
V2 0.00199 -0.00201 0.00152
V3 0.00108 -0.00106 0.00204
V4 -0.00214 0.00010 0.00305
V5 0.00186 -0.00159 -0.00021
V6 0.00327 0.00079 0.00475
V7 0.00091 0.00027 -0.00321
V8 -0.00333 0.00046 -0.00071
V9 0.00331 0.00003 -0.00248
V10 0.00192 -0.00198 0.00092
V11 0.00139 -0.00134 0.00007
V12 -0.00136 0.00043 -0.00145
Rb1 -0.00087 0.00075 0.00109
Rb2 -0.03186 -0.00248 -0.00451
Rb3 -0.00027 0.00055 -0.00017
Rb4 0.00073 0.00251 -0.00119
Tl1 0.00447 -0.00208 -0.00114
Tl2 0.00308 0.00015 0.00135
Tl3 0.00124 -0.00022 0.00002
Tl4 0.00156 -0.00236 0.00056

Rb2 moved by -0.01500 -0.00004 0.00000
Cl1 -0.00150 0.00083 0.00009
Cl2 -0.00064 0.00114 -0.00016
Cl3 0.00072 0.00060 -0.00093
Cl4 0.00023 0.00042 0.00116
Cl5 0.00154 -0.00130 -0.00076
Cl6 -0.00050 0.00102 0.00128
Cl7 0.00112 -0.00116 0.00177
Cl8 -0.00251 -0.00015 -0.00194
Cl9 -0.00648 -0.00284 -0.00317
Cl10 -0.00164 -0.00035 -0.00224
Cl11 -0.00091 0.00547 -0.00125
Cl12 -0.00058 0.00215 0.00226
Cl13 -0.00012 -0.00016 0.00038
Cl14 -0.00014 0.00007 0.00210
Cl15 -0.00174 0.00099 -0.00013
Cl16 0.00118 -0.00026 0.00052
Cl17 0.00093 0.00033 -0.00003
Cl18 -0.00184 -0.00009 0.00118
Cl19 0.00124 0.00103 0.00080
Cl20 -0.00520 0.00119 -0.00356
Cl21 -0.00193 0.00237 -0.00028
Cl22 -0.00193 0.00100 -0.00091
Cl23 -0.00885 -0.00399 0.00029
Cl24 -0.00243 -0.00043 0.00183
Cl25 0.00049 0.00014 0.00100
Cl26 -0.00138 0.00030 -0.00034
Cl27 -0.00202 -0.00035 -0.00009
Cl28 -0.00097 -0.00052 0.00061
Cl29 0.00254 -0.00063 -0.00047
Cl30 -0.00225 0.00221 0.00095
Cl31 -0.00133 -0.00319 0.00394
Cl32 -0.00106 0.00246 -0.00146
Cl33 0.00078 -0.00060 0.00122
Cl34 -0.00096 0.00114 -0.00076
Cl35 0.00064 -0.00125 -0.00237
Cl36 -0.00202 0.00070 0.00214
K1 0.00065 -0.00278 0.00011
K2 0.00090 0.00036 -0.00028
K3 -0.00097 -0.00029 -0.00028
K4 -0.00007 -0.00059 -0.00007
V1 0.00071 0.00117 0.00017
V2 -0.00042 0.00234 -0.00067
V3 0.00145 -0.00104 0.00177
V4 0.00094 -0.00066 -0.00143
V5 0.00169 -0.00106 -0.00029
V6 -0.00599 -0.00090 0.00055
V7 0.00076 0.00032 -0.00263
V8 -0.00095 -0.00067 -0.00214
V9 0.00070 -0.00101 -0.00208
V10 0.00045 0.00104 0.00131
V11 0.00123 -0.00150 0.00035
V12 -0.00116 -0.00020 -0.00145
Rb1 -0.00060 0.00024 0.00022
Rb2 0.03339 0.00218 0.00273
Rb3 -0.00036 0.00066 -0.00043
Rb4 0.00199 -0.00345 -0.00101
Tl1 0.00416 -0.00194 -0.00119
Tl2 0.00319 -0.00003 0.00109
Tl3 -0.00538 0.00187 0.00278
Tl4 0.00322 -0.00234 0.00029

Rb2 moved by 0.00596 0.01376 0.00000
Cl1 -0.00104 0.00089 -0.00028
Cl2 -0.00049 0.00039 -0.00087
Cl3 -0.00040 0.00097 -0.00115
Cl4 -0.00115 0.00101 0.00115
Cl5 0.00165 -0.00120 -0.00074
Cl6 -0.00108 0.00056 0.00091
Cl7 0.00245 0.00275 0.00513
Cl8 -0.00204 -0.00058 -0.00178
Cl9 0.00802 0.00376 0.00502
Cl10 -0.00148 -0.00028 -0.00233
Cl11 -0.00101 0.00769 -0.00042
Cl12 -0.00032 0.00248 0.00261
Cl13 -0.00012 -0.00008 0.00054
Cl14 0.00110 0.00063 0.00079
Cl15 -0.00141 0.00127 -0.00013
Cl16 0.00031 0.00059 0.00095
Cl17 0.00081 0.00050 0.00013
Cl18 -0.00142 0.00076 0.00079
Cl19 0.00082 -0.00012 0.00065
Cl20 -0.00214 0.00162 -0.00051
Cl21 -0.00204 0.00580 -0.00193
Cl22 -0.00203 0.00101 -0.00095
Cl23 0.00584 0.00161 -0.00300
Cl24 -0.00245 -0.00056 0.00150
Cl25 0.00044 -0.00011 0.00105
Cl26 -0.00142 -0.00026 0.00054
Cl27 -0.00236 -0.00047 -0.00015
Cl28 -0.00065 -0.00071 0.00057
Cl29 0.00249 -0.00082 -0.00043
Cl30 -0.00221 0.00194 0.00108
Cl31 0.00292 0.00176 -0.00193
Cl32 -0.00241 0.00163 -0.00202
Cl33 0.00019 -0.00135 0.00125
Cl34 -0.00109 0.00109 -0.00065
Cl35 0.00003 -0.00198 -0.00252
Cl36 -0.00193 0.00039 0.00257
K1 0.00224 0.00532 -0.00007
K2 0.00077 0.00067 -0.00041
K3 0.00119 -0.00142 -0.00025
K4 0.00003 -0.00057 -0.00007
V1 0.00013 -0.00249 -0.00239
V2 -0.00039 0.00093 -0.00136
V3 0.00111 -0.00081 0.00223
V4 -0.00123 -0.00044 0.00299
V5 0.00159 0.00023 0.00028
V6 -0.00024 -0.00141 0.00430
V7 0.00083 0.00017 -0.00284
V8 -0.00177 -0.00072 -0.00361
V9 0.00302 0.00034 -0.00292
V10 0.00119 0.00021 0.00121
V11 0.00155 -0.00150 -0.00022
V12 -0.00088 0.00098 -0.00149
Rb1 -0.00053 0.00024 0.00111
Rb2 -0.01444 -0.03422 -0.00197
Rb3 -0.00035 0.00066 -0.00039
Rb4 0.00385 0.00529 -0.00105
Tl1 0.00429 -0.00211 -0.00102
Tl2 0.00325 0.00040 0.00122
Tl3 -0.00157 -0.00004 0.00153
Tl4 0.00200 -0.00228 -0.00020

Rb2 moved by -0.00596 -0.01376 0.00000
Cl1 -0.00140 0.00078 0.00015
Cl2 -0.00030 0.00126 0.00021
Cl3 0.00017 0.00009 -0.00096
Cl4 -0.00060 0.00023 0.00090
Cl5 0.00160 -0.00122 -0.00050
Cl6 -0.00066 0.00106 0.00146
Cl7 0.00102 -0.00468 -0.00197
Cl8 -0.00224 0.00105 -0.00248
Cl9 -0.00532 -0.00307 -0.00260
Cl10 -0.00170 -0.00034 -0.00234
Cl11 0.00362 -0.00504 -0.00349
Cl12 -0.00046 0.00178 0.00272
Cl13 0.00012 -0.00042 0.00016
Cl14 0.00061 -0.00084 0.00078
Cl15 -0.00197 0.00142 0.00017
Cl16 0.00021 -0.00071 0.00126
Cl17 0.00086 -0.00002 0.00019
Cl18 -0.00193 -0.00063 0.00077
Cl19 0.00143 0.00169 0.00083
Cl20 -0.00290 -0.00077 -0.00051
Cl21 0.00211 -0.00626 0.00402
Cl22 -0.00205 0.00100 -0.00083
Cl23 -0.00548 -0.00368 -0.00051
Cl24 -0.00231 -0.00025 0.00211
Cl25 0.00059 0.00024 0.00090
Cl26 -0.00092 0.00047 -0.00069
Cl27 -0.00244 0.00025 -0.00054
Cl28 -0.00144 0.00090 0.00059
Cl29 0.00246 -0.00041 -0.00062
Cl30 -0.00211 0.00273 0.00054
Cl31 -0.00165 -0.00463 0.00451
Cl32 -0.00129 0.00223 -0.00131
Cl33 0.00069 0.00021 0.00120
Cl34 -0.00100 0.00128 -0.00090
Cl35 0.00054 -0.00042 -0.00249
Cl36 -0.00193 0.00077 0.00199
K1 -0.00214 -0.00545 0.00005
K2 0.00171 -0.00139 -0.00067
K3 0.00089 -0.00017 0.00030
K4 0.00002 -0.00061 -0.00005
V1 0.00203 0.00265 -0.00274
V2 0.00195 -0.00064 0.00221
V3 0.00141 -0.00130 0.00159
V4 0.00004 -0.00012 -0.00137
V5 0.00197 -0.00289 -0.00080
V6 -0.00247 0.00130 0.00105
V7 0.00084 0.00042 -0.00301
V8 -0.00252 0.00052 0.00077
V9 0.00100 -0.00132 -0.00164
V10 0.00118 -0.00112 0.00102
V11 0.00107 -0.00134 0.00065
V12 -0.00164 -0.00075 -0.00141
Rb1 -0.00094 0.00076 0.00020
Rb2 0.01556 0.03417 0.00030
Rb3 -0.00027 0.00055 -0.00020
Rb4 -0.00121 -0.00634 -0.00115
Tl1 0.00434 -0.00192 -0.00132
Tl2 0.00302 -0.00027 0.00122
Tl3 -0.00255 0.00166 0.00125
Tl4 0.00278 -0.00242 0.00106

Rb2 moved by 0.00156 0.00347 0.01451
Cl1 -0.00118 0.00040 -0.00111
Cl2 -0.00043 0.00010 -0.00076
Cl3 0.00015 0.00058 -0.00135
Cl4 -0.00094 0.00090 0.00201
Cl5 0.00167 -0.00166 -0.00107
Cl6 -0.00137 0.00054 0.00056
Cl7 0.00209 0.00313 0.00749
Cl8 -0.00211 0.00046 -0.00187
Cl9 0.00794 0.00339 0.00630
Cl10 -0.00165 -0.00042 -0.00338
Cl11 0.00005 0.00447 0.00076
Cl12 -0.00029 0.00203 0.00122
Cl13 0.00032 0.00008 -0.00065
Cl14 -0.00058 0.00073 0.00554
Cl15 -0.00121 0.00085 -0.00041
Cl16 0.00067 -0.00018 0.00206
Cl17 0.00122 0.00047 -0.00032
Cl18 -0.00230 0.00043 -0.00019
Cl19 0.00089 0.00069 0.00086
Cl20 0.00031 -0.00021 0.00453
Cl21 0.00124 -0.00288 0.00398
Cl22 -0.00185 0.00093 -0.00206
Cl23 0.00013 -0.00086 0.00031
Cl24 -0.00239 -0.00055 0.00076
Cl25 0.00057 0.00000 0.00030
Cl26 -0.00078 0.00046 -0.00018
Cl27 -0.00232 -0.00003 -0.00045
Cl28 -0.00081 -0.00023 0.00127
Cl29 0.00242 -0.00058 -0.00083
Cl30 -0.00222 0.00276 0.00040
Cl31 -0.00114 -0.00287 0.00504
Cl32 -0.00228 0.00140 -0.00158
Cl33 0.00046 -0.00092 0.00172
Cl34 -0.00115 0.00142 -0.00174
Cl35 0.00029 -0.00147 -0.00152
Cl36 -0.00182 0.00078 0.00152
K1 0.00050 0.00136 -0.00227
K2 0.00141 -0.00038 -0.00091
K3 0.00201 -0.00144 -0.00046
K4 -0.00009 -0.00054 0.00087
V1 -0.00186 0.00070 0.00021
V2 0.00088 -0.00155 -0.00175
V3 0.00112 -0.00056 0.00305
V4 0.00085 0.00131 0.00395
V5 0.00141 0.00074 0.00054
V6 0.00013 0.00032 0.00124
V7 -0.00039 0.00080 -0.00018
V8 -0.00216 -0.00251 0.00063
V9 0.00093 -0.00135 -0.00180
V10 0.00107 0.00021 0.00020
V11 0.00101 -0.00167 0.00112
V12 -0.00110 0.00026 -0.00115
Rb1 -0.00028 0.00069 0.00219
Rb2 -0.00692 -0.00831 -0.03519
Rb3 -0.00028 0.00052 0.00060
Rb4 0.00182 0.00107 -0.00352
Tl1 0.00415 -0.00182 0.00033
Tl2 0.00335 -0.00001 0.00221
Tl3 -0.00175 0.00109 0.00079
Tl4 0.00262 -0.00305 0.00218

Rb2 moved by -0.00156 -0.00347 -0.01451
Cl1 -0.00126 0.00127 0.00097
Cl2 -0.00037 0.00155 0.00010
Cl3 -0.00038 0.00047 -0.00076
Cl4 -0.00080 0.00034 0.00002
Cl5 0.00158 -0.00078 -0.00018
Cl6 -0.00038 0.00108 0.00182
Cl7 0.00139 -0.00530 -0.00454
Cl8 -0.00217 0.00002 -0.00240
Cl9 -0.00516 -0.00262 -0.00390
Cl10 -0.00153 -0.00021 -0.00129
Cl11 0.00271 -0.00200 -0.00474
Cl12 -0.00049 0.00223 0.00411
Cl13 -0.00031 -0.00057 0.00134
Cl14 0.00217 -0.00089 -0.00351
Cl15 -0.00218 0.00184 0.00045
Cl16 -0.00014 0.00006 0.00014
Cl17 0.00046 0.00002 0.00065
Cl18 -0.00106 -0.00029 0.00174
Cl19 0.00136 0.00087 0.00060
Cl20 -0.00556 0.00116 -0.00580
Cl21 -0.00127 0.00253 -0.00203
Cl22 -0.00223 0.00109 0.00028
Cl23 0.00051 -0.00119 -0.00387
Cl24 -0.00236 -0.00026 0.00285
Cl25 0.00046 0.00013 0.00166
Cl26 -0.00155 -0.00025 0.00005
Cl27 -0.00248 -0.00019 -0.00024
Cl28 -0.00128 0.00043 -0.00012
Cl29 0.00253 -0.00065 -0.00022
Cl30 -0.00210 0.00191 0.00122
Cl31 0.00241 0.00001 -0.00240
Cl32 -0.00142 0.00247 -0.00176
Cl33 0.00042 -0.00023 0.00074
Cl34 -0.00094 0.00094 0.00019
Cl35 0.00027 -0.00092 -0.00349
Cl36 -0.00204 0.00038 0.00303
K1 -0.00044 -0.00159 0.00224
K2 0.00107 -0.00034 -0.00017
K3 0.00007 -0.00015 0.00051
K4 0.00015 -0.00065 -0.00099
V1 0.00406 -0.00055 -0.00538
V2 0.00069 0.00187 0.00263
V3 0.00141 -0.00154 0.00077
V4 -0.00201 -0.00185 -0.00231
V5 0.00215 -0.00342 -0.00105
V6 -0.00284 -0.00044 0.00412
V7 0.00205 -0.00021 -0.00564
V8 -0.00213 0.00227 -0.00347
V9 0.00309 0.00038 -0.00275
V10 0.00131 -0.00112 0.00204
V11 0.00161 -0.00117 -0.00070
V12 -0.00142 -0.00003 -0.00175
Rb1 -0.00120 0.00031 -0.00089
Rb2 0.00788 0.00829 0.03376
Rb3 -0.00034 0.00069 -0.00119
Rb4 0.00088 -0.00199 0.00133
Tl1 0.00448 -0.00220 -0.00267
Tl2 0.00292 0.00014 0.00024
Tl3 -0.00237 0.00053 0.00198
Tl4 0.00215 -0.00164 -0.00133

Rb3 moved by 0.01500 0.00004 0.00000
Cl1 -0.00123 0.00144 0.00000
Cl2 -0.00080 0.00106 -0.00009
Cl3 0.00009 0.00025 -0.00095
Cl4 -0.00063 0.00062 0.00115
Cl5 0.00200 -0.00082 -0.00044
Cl6 -0.00096 0.00039 0.00144
Cl7 0.00180 -0.00078 0.00175
Cl8 -0.00229 0.00009 -0.00216
Cl9 0.00125 0.00037 0.00113
Cl10 0.00131 -0.00580 -0.00136
Cl11 0.00135 0.00124 -0.00199
Cl12 -0.00052 0.00176 0.00233
Cl13 -0.00104 0.00004 -0.00011
Cl14 0.00090 0.00027 0.00065
Cl15 -0.00158 0.00121 -0.00020
Cl16 0.00028 -0.00011 0.00110
Cl17 0.00015 -0.00026 0.00029
Cl18 -0.00120 0.00039 0.00080
Cl19 0.00121 0.00097 0.00097
Cl20 -0.00246 0.00051 -0.00064
Cl21 0.00022 -0.00011 0.00054
Cl22 -0.00258 0.00113 -0.00087
Cl23 0.00026 -0.00102 -0.00172
Cl24 -0.00089 -0.00362 -0.00011
Cl25 -0.00056 0.00022 0.00111
Cl26 -0.00200 0.00003 0.00004
Cl27 -0.00148 -0.00024 0.00043
Cl28 -0.00094 0.00000 0.00058
Cl29 0.00458 -0.00126 -0.00299
Cl30 -0.00011 0.00427 0.00377
Cl31 0.00025 -0.00169 0.00146
Cl32 -0.00189 0.00199 -0.00158
Cl33 0.00036 -0.00073 0.00109
Cl34 0.01032 0.00378 0.00131
Cl35 0.00024 -0.00120 -0.00234
Cl36 0.00505 0.00411 -0.00185
K1 0.00014 -0.00012 -0.00012
K2 0.00067 -0.00041 -0.00064
K3 0.00089 -0.00048 -0.00036
K4 -0.00046 0.00205 0.00000
V1 0.00103 0.00030 -0.00248
V2 0.00091 0.00015 0.00071
V3 0.00245 -0.00316 0.00084
V4 -0.00054 -0.00061 0.00073
V5 0.00079 -0.00079 -0.00085
V6 -0.00148 -0.00009 0.00259
V7 0.00151 -0.00121 -0.00273
V8 -0.00167 -0.00129 0.00152
V9 0.00057 -0.00015 -0.00431
V10 0.00123 -0.00040 0.00114
V11 0.00584 -0.00054 -0.00169
V12 0.00009 0.00074 -0.00126
Rb1 -0.00046 -0.00014 0.00091
Rb2 0.00064 -0.00009 -0.00075
Rb3 -0.03503 -0.00055 0.00228
Rb4 0.00144 -0.00049 -0.00113
Tl1 0.00356 0.00178 -0.00084
Tl2 0.00615 -0.00076 0.00101
Tl3 -0.00212 0.00092 0.00124
Tl4 0.00539 -0.00312 0.00166

Rb3 moved by -0.01500 -0.00004 0.00000
Cl1 -0.00121 0.00023 -0.00013
Cl2 0.00000 0.00060 -0.00056
Cl3 -0.00031 0.00081 -0.00116
Cl4 -0.00111 0.00062 0.00089
Cl5 0.00124 -0.00161 -0.00080
Cl6 -0.00078 0.00122 0.00093
Cl7 0.00165 -0.00103 0.00158
Cl8 -0.00199 0.00038 -0.00211
Cl9 0.00118 0.00028 0.00109
Cl10 -0.00445 0.00503 -0.00329
Cl11 0.00144 0.00119 -0.00197
Cl12 -0.00026 0.00250 0.00300
Cl13 0.00096 -0.00051 0.00078
Cl14 0.00080 -0.00048 0.00095
Cl15 -0.00181 0.00148 0.00023
Cl16 0.00025 -0.00001 0.00112
Cl17 0.00153 0.00073 0.00004
Cl18 -0.00216 -0.00027 0.00079
Cl19 0.00105 0.00059 0.00049
Cl20 -0.00259 0.00035 -0.00040
Cl21 -0.00028 -0.00017 0.00139
Cl22 -0.00149 0.00088 -0.00092
Cl23 0.00035 -0.00105 -0.00183
Cl24 -0.00385 0.00283 0.00374
Cl25 0.00159 -0.00008 0.00085
Cl26 -0.00034 0.00018 -0.00017
Cl27 -0.00332 0.00002 -0.00111
Cl28 -0.00114 0.00019 0.00058
Cl29 0.00045 0.00000 0.00183
Cl30 -0.00427 0.00033 -0.00228
Cl31 0.00092 -0.00125 0.00130
Cl32 -0.00182 0.00187 -0.00176
Cl33 0.00052 -0.00042 0.00136
Cl34 -0.01162 -0.00123 -0.00272
Cl35 0.00031 -0.00120 -0.00266
Cl36 -0.00928 -0.00313 0.00672
K1 -0.00007 -0.00009 0.00010
K2 0.00182 -0.00032 -0.00043
K3 0.00118 -0.00110 0.00042
K4 0.00054 -0.00323 -0.00012
V1 0.00113 -0.00015 -0.00266
V2 0.00065 0.00016 0.00013
V3 0.00007 0.00105 0.00297
V4 -0.00064 0.00004 0.00088
V5 0.00277 -0.00188 0.00033
V6 -0.00123 -0.00002 0.00275
V7 0.00015 0.00181 -0.00311
V8 -0.00259 0.00108 -0.00438
V9 0.00346 -0.00083 -0.00023
V10 0.00114 -0.00052 0.00110
V11 -0.00320 -0.00230 0.00207
V12 -0.00260 -0.00051 -0.00165
Rb1 -0.00101 0.00113 0.00040
Rb2 0.00056 0.00003 -0.00083
Rb3 0.03395 0.00199 -0.00311
Rb4 0.00126 -0.00044 -0.00107
Tl1 0.00504 -0.00578 -0.00149
Tl2 0.00012 0.00090 0.00145
Tl3 -0.00201 0.00072 0.00154
Tl4 -0.00059 -0.00159 -0.00079

Rb3 moved by 0.00596 0.01376 0.00000
Cl1 -0.00085 0.00003 -0.00003
Cl2 -0.00033 0.00045 -0.00054
Cl3 -0.00022 0.00008 -0.00059
Cl4 -0.00071 0.00062 0.00122
Cl5 0.00170 -0.00210 -0.00090
Cl6 -0.00108 -0.00044 0.00167
Cl7 0.00172 -0.00121 0.00144
Cl8 -0.00209 0.00051 -0.00218
Cl9 0.00113 0.00015 0.00141
Cl10 -0.00467 0.00722 -0.00407
Cl11 0.00138 0.00118 -0.00198
Cl12 -0.00027 0.00078 0.00209
Cl13 0.00001 0.00045 0.00049
Cl14 0.00111 -0.00014 0.00093
Cl15 -0.00193 0.00110 -0.00061
Cl16 0.00019 -0.00021 0.00110
Cl17 0.00030 0.00005 0.00055
Cl18 -0.00130 0.00434 -0.00400
Cl19 0.00130 0.00142 0.00067
Cl20 -0.00251 0.00039 -0.00042
Cl21 0.00010 0.00022 0.00092
Cl22 -0.00339 0.00034 -0.00102
Cl23 0.00032 -0.00109 -0.00169
Cl24 -0.00533 0.00707 0.00676
Cl25 0.00028 0.00042 0.00086
Cl26 -0.00147 0.00054 -0.00001
Cl27 -0.00214 0.00065 -0.00031
Cl28 -0.00113 0.00028 0.00038
Cl29 0.00296 0.00063 -0.00058
Cl30 0.00020 0.00575 0.00440
Cl31 0.00038 -0.00179 0.00161
Cl32 -0.00187 0.00179 -0.00169
Cl33 0.00041 -0.00079 0.00093
Cl34 0.00635 0.00342 0.00075
Cl35 0.00024 -0.00113 -0.00262
Cl36 0.00397 0.00426 -0.00128
K1 0.00007 -0.00010 0.00000
K2 0.00098 -0.00033 -0.00004
K3 0.00124 -0.00103 -0.00035
K4 0.00230 0.00483 -0.00007
V1 0.00147 0.00083 -0.00240
V2 0.00074 0.00006 0.00036
V3 0.00001 -0.00011 0.00375
V4 -0.00086 0.00114 0.00022
V5 0.00210 -0.00194 0.00170
V6 -0.00147 0.00020 0.00234
V7 0.00092 0.00088 -0.00317
V8 -0.00302 -0.00279 -0.00145
V9 0.00145 -0.00055 -0.00434
V10 0.00142 -0.00057 0.00153
V11 0.00239 -0.00280 -0.00131
V12 -0.00018 0.00117 -0.00077
Rb1 -0.00124 0.00142 0.00053
Rb2 0.00057 0.00002 -0.00086
Rb3 -0.01507 -0.03732 -0.00058
Rb4 0.00133 -0.00052 -0.00098
Tl1 0.00785 0.00513 -0.00086
Tl2 0.00348 -0.00102 0.00166
Tl3 -0.00193 0.00116 0.00129
Tl4 0.00272 -0.00300 0.00018

Rb3 moved by -0.00596 -0.01376 0.00000
Cl1 -0.00160 0.00163 -0.00010
Cl2 -0.00047 0.00120 -0.00011
Cl3 0.00000 0.00097 -0.00153
Cl4 -0.00103 0.00062 0.00082
Cl5 0.00154 -0.00032 -0.00034
Cl6 -0.00065 0.00204 0.00072
Cl7 0.00174 -0.00061 0.00189
Cl8 -0.00219 -0.00004 -0.00209
Cl9 0.00131 0.00050 0.00081
Cl10 0.00171 -0.00810 -0.00055
Cl11 0.00142 0.00125 -0.00198
Cl12 -0.00050 0.00347 0.00323
Cl13 -0.00001 -0.00095 0.00020
Cl14 0.00059 -0.00006 0.00067
Cl15 -0.00146 0.00159 0.00064
Cl16 0.00034 0.00009 0.00111
Cl17 0.00137 0.00044 -0.00022
Cl18 -0.00208 -0.00407 0.00536
Cl19 0.00096 0.00014 0.00080
Cl20 -0.00254 0.00046 -0.00062
Cl21 -0.00016 -0.00051 0.00100
Cl22 -0.00071 0.00168 -0.00076
Cl23 0.00028 -0.00097 -0.00186
Cl24 0.00043 -0.00768 -0.00295
Cl25 0.00076 -0.00029 0.00110
Cl26 -0.00086 -0.00033 -0.00012
Cl27 -0.00266 -0.00087 -0.00039
Cl28 -0.00095 -0.00009 0.00079
Cl29 0.00197 -0.00185 -0.00045
Cl30 -0.00464 -0.00116 -0.00298
Cl31 0.00078 -0.00115 0.00116
Cl32 -0.00184 0.00207 -0.00165
Cl33 0.00047 -0.00036 0.00153
Cl34 -0.00817 -0.00105 -0.00225
Cl35 0.00031 -0.00126 -0.00239
Cl36 -0.00808 -0.00315 0.00604
K1 0.00000 -0.00011 -0.00002
K2 0.00151 -0.00039 -0.00104
K3 0.00084 -0.00056 0.00040
K4 -0.00227 -0.00609 -0.00005
V1 0.00069 -0.00068 -0.00273
V2 0.00082 0.00026 0.00049
V3 0.00251 -0.00198 0.00006
V4 -0.00033 -0.00170 0.00138
V5 0.00146 -0.00074 -0.00221
V6 -0.00123 -0.00031 0.00301
V7 0.00075 -0.00031 -0.00267
V8 -0.00126 0.00258 -0.00137
V9 0.00257 -0.00042 -0.00021
V10 0.00096 -0.00035 0.00071
V11 0.00023 -0.00004 0.00173
V12 -0.00234 -0.00093 -0.00214
Rb1 -0.00024 -0.00042 0.00078
Rb2 0.00063 -0.00008 -0.00071
Rb3 0.01445 0.03849 -0.00014
Rb4 0.00136 -0.00042 -0.00122
Tl1 0.00087 -0.00897 -0.00146
Tl2 0.00278 0.00114 0.00079
Tl3 -0.00219 0.00047 0.00149
Tl4 0.00206 -0.00169 0.00068

Rb3 moved by 0.00156 0.00347 0.01451
Cl1 -0.00124 0.00075 0.00062
Cl2 -0.00043 0.00055 -0.00055
Cl3 -0.00013 0.00099 -0.00119
Cl4 -0.00086 0.00103 0.00008
Cl5 0.00164 -0.00197 -0.00047
Cl6 -0.00072 0.00016 0.00164
Cl7 0.00179 -0.00148 0.00117
Cl8 -0.00240 0.00012 -0.00252
Cl9 0.00133 0.00045 0.00034
Cl10 -0.00142 -0.00042 -0.00053
Cl11 0.00124 0.00132 -0.00313
Cl12 -0.00054 0.00215 0.00311
Cl13 -0.00048 0.00026 0.00149
Cl14 0.00048 0.00040 0.00060
Cl15 -0.00208 0.00083 -0.00019
Cl16 0.00024 -0.00006 0.00061
Cl17 0.00085 0.00075 0.00061
Cl18 -0.00140 -0.00268 0.00578
Cl19 0.00177 0.00064 0.00000
Cl20 -0.00257 0.00085 -0.00089
Cl21 -0.00003 -0.00003 -0.00043
Cl22 -0.00240 0.00075 0.00007
Cl23 0.00027 -0.00100 -0.00263
Cl24 -0.00572 0.00766 0.00829
Cl25 0.00043 -0.00002 0.00190
Cl26 -0.00159 0.00025 -0.00033
Cl27 -0.00136 -0.00039 0.00211
Cl28 -0.00135 -0.00016 -0.00040
Cl29 0.00074 0.00047 0.00397
Cl30 0.00082 0.00568 0.00667
Cl31 0.00094 -0.00122 0.00103
Cl32 -0.00183 0.00182 -0.00201
Cl33 0.00043 -0.00087 0.00026
Cl34 0.00305 0.00237 0.00187
Cl35 0.00020 -0.00123 -0.00354
Cl36 -0.00503 -0.00096 0.00546
K1 0.00007 -0.00013 0.00091
K2 0.00105 0.00022 0.00097
K3 0.00065 -0.00115 0.00123
K4 0.00066 0.00077 -0.00219
V1 0.00108 0.00027 -0.00234
V2 0.00187 -0.00035 0.00300
V3 0.00054 0.00109 0.00064
V4 -0.00042 -0.00159 0.00124
V5 0.00197 0.00067 0.00269
V6 -0.00132 -0.00038 0.00352
V7 0.00108 -0.00001 -0.00392
V8 0.00047 -0.00220 0.00141
V9 0.00042 -0.00202 -0.00042
V10 0.00154 -0.00025 0.00220
V11 0.00034 -0.00259 -0.00205
V12 0.00033 0.00157 -0.00057
Rb1 -0.00108 0.00094 0.00022
Rb2 0.00072 -0.00017 0.00011
Rb3 -0.00140 -0.01043 -0.03398
Rb4 0.00140 -0.00039 -0.00006
Tl1 0.00564 -0.00012 -0.00417
Tl2 0.00168 0.00055 0.00066
Tl3 -0.00228 0.00097 0.00233
Tl4 0.00237 -0.00303 -0.00026

Rb3 moved by -0.00156 -0.00347 -0.01451
Cl1 -0.00120 0.00092 -0.00076
Cl2 -0.00036 0.00110 -0.00010
Cl3 -0.00009 0.00007 -0.00092
Cl4 -0.00088 0.00021 0.00196
Cl5 0.00160 -0.00046 -0.00078
Cl6 -0.00102 0.00145 0.00073
Cl7 0.00166 -0.00034 0.00217
Cl8 -0.00189 0.00036 -0.00174
Cl9 0.00110 0.00019 0.00187
Cl10 -0.00178 -0.00016 -0.00415
Cl11 0.00155 0.00111 -0.00082
Cl12 -0.00024 0.00211 0.00222
Cl13 0.00049 -0.00076 -0.00081
Cl14 0.00123 -0.00060 0.00100
Cl15 -0.00131 0.00185 0.00023
Cl16 0.00028 -0.00006 0.00161
Cl17 0.00082 -0.00027 -0.00029
Cl18 -0.00197 0.00299 -0.00437
Cl19 0.00050 0.00091 0.00147
Cl20 -0.00248 0.00001 -0.00015
Cl21 -0.00002 -0.00026 0.00237
Cl22 -0.00168 0.00126 -0.00185
Cl23 0.00033 -0.00106 -0.00092
Cl24 0.00080 -0.00810 -0.00446
Cl25 0.00060 0.00015 0.00005
Cl26 -0.00074 -0.00005 0.00019
Cl27 -0.00336 0.00013 -0.00250
Cl28 -0.00073 0.00035 0.00156
Cl29 0.00438 -0.00177 -0.00523
Cl30 -0.00543 -0.00124 -0.00542
Cl31 0.00023 -0.00172 0.00173
Cl32 -0.00188 0.00204 -0.00132
Cl33 0.00045 -0.00028 0.00220
Cl34 -0.00509 0.00000 -0.00345
Cl35 0.00035 -0.00117 -0.00147
Cl36 0.00110 0.00209 -0.00088
K1 0.00000 -0.00008 -0.00093
K2 0.00144 -0.00095 -0.00205
K3 0.00144 -0.00043 -0.00118
K4 -0.00059 -0.00194 0.00208
V1 0.00108 -0.00012 -0.00281
V2 -0.00031 0.00066 -0.00214
V3 0.00199 -0.00320 0.00321
V4 -0.00077 0.00103 0.00037
V5 0.00158 -0.00330 -0.00318
V6 -0.00139 0.00026 0.00182
V7 0.00058 0.00059 -0.00190
V8 -0.00480 0.00202 -0.00429
V9 0.00358 0.00103 -0.00413
V10 0.00084 -0.00066 0.00003
V11 0.00228 -0.00024 0.00249
V12 -0.00286 -0.00135 -0.00234
Rb1 -0.00040 0.00006 0.00109
Rb2 0.00048 0.00011 -0.00168
Rb3 0.00107 0.01140 0.03363
Rb4 0.00129 -0.00054 -0.00214
Tl1 0.00300 -0.00392 0.00182
Tl2 0.00458 -0.00043 0.00177
Tl3 -0.00184 0.00066 0.00046
Tl4 0.00241 -0.00167 0.00110

Rb4 moved by 0.01500 0.00004 0.00000
Cl1 -0.00119 0.00074 -0.00007
Cl2 -0.00019 0.00059 -0.00007
Cl3 -0.00052 0.00077 -0.00130
Cl4 -0.00094 0.00124 0.00099
Cl5 0.00163 -0.00119 -0.00060
Cl6 -0.00088 0.00091 0.00114
Cl7 0.00363 0.00081 -0.00118
Cl8 -0.00291 -0.00031 -0.00243
Cl9 0.00097 0.00012 0.00112
Cl10 -0.00164 -0.00030 -0.00235
Cl11 0.00107 0.00110 -0.00212
Cl12 -0.00044 0.00199 0.00282
Cl13 0.00031 -0.00025 0.00013
Cl14 0.00109 -0.00043 0.00060
Cl15 -0.00253 0.00128 -0.00013
Cl16 -0.00089 0.00017 0.00097
Cl17 0.00087 0.00037 0.00027
Cl18 -0.00192 -0.00026 0.00046
Cl19 0.00174 0.00112 0.00070
Cl20 -0.00213 0.00085 -0.00068
Cl21 0.00772 0.00238 0.00488
Cl22 -0.00208 0.00102 -0.00103
Cl23 0.00304 -0.00484 -0.00262
Cl24 -0.00211 -0.00036 0.00221
Cl25 0.00062 -0.00002 0.00095
Cl26 -0.00010 -0.00005 -0.00133
Cl27 -0.00235 0.00025 -0.00019
Cl28 -0.00200 0.00032 0.00116
Cl29 0.00234 -0.00065 -0.00036
Cl30 -0.00196 0.00256 0.00043
Cl31 0.00044 -0.00171 0.00139
Cl32 0.00081 0.00102 0.00140
Cl33 0.00196 -0.00322 0.00270
Cl34 -0.00119 0.00121 -0.00080
Cl35 0.00848 0.00117 -0.00485
Cl36 -0.00182 0.00051 0.00224
K1 -0.00051 0.00278 -0.00008
K2 0.00319 -0.00098 -0.00027
K3 0.00300 -0.00145 -0.00086
K4 0.00008 -0.00065 0.00007
V1 0.00241 0.00058 -0.00276
V2 0.00151 -0.00133 0.00020
V3 0.00132 -0.00098 0.00177
V4 -0.00070 0.00018 0.00087
V5 0.00214 -0.00250 -0.00307
V6 -0.00013 -0.00221 0.00378
V7 0.00062 0.00032 -0.00275
V8 -0.00387 0.00028 0.00091
V9 0.00212 -0.00072 -0.00226
V10 0.00598 0.00034 0.00343
V11 0.00139 -0.00147 -0.00008
V12 -0.00236 0.00065 -0.00085
Rb1 -0.00125 0.00047 0.00081
Rb2 -0.00004 0.00302 -0.00096
Rb3 -0.00022 0.00055 -0.00024
Rb4 -0.03011 -0.00153 -0.00417
Tl1 0.00452 -0.00202 -0.00113
Tl2 0.00288 0.00047 0.00184
Tl3 -0.00124 -0.00048 0.00086
Tl4 0.00234 -0.00221 0.00054

Rb4 moved by -0.01500 -0.00004 0.00000
Cl1 -0.00125 0.00093 -0.00006
Cl2 -0.00061 0.00106 -0.00059
Cl3 0.00029 0.00029 -0.00081
Cl4 -0.00079 0.00000 0.00105
Cl5 0.00161 -0.00124 -0.00064
Cl6 -0.00087 0.00070 0.00124
Cl7 -0.00013 -0.00256 0.00439
Cl8 -0.00138 0.00079 -0.00183
Cl9 0.00146 0.00052 0.00110
Cl10 -0.00154 -0.00033 -0.00232
Cl11 0.00173 0.00134 -0.00184
Cl12 -0.00034 0.00227 0.00251
Cl13 -0.00031 -0.00025 0.00057
Cl14 0.00061 0.00022 0.00100
Cl15 -0.00085 0.00140 0.00018
Cl16 0.00141 -0.00030 0.00125
Cl17 0.00080 0.00012 0.00006
Cl18 -0.00144 0.00040 0.00110
Cl19 0.00053 0.00046 0.00078
Cl20 -0.00292 0.00001 -0.00036
Cl21 -0.00740 -0.00251 -0.00265
Cl22 -0.00200 0.00100 -0.00075
Cl23 -0.00248 0.00292 -0.00091
Cl24 -0.00265 -0.00045 0.00140
Cl25 0.00041 0.00015 0.00101
Cl26 -0.00223 0.00026 0.00119
Cl27 -0.00244 -0.00047 -0.00050
Cl28 0.00000 -0.00015 -0.00002
Cl29 0.00261 -0.00058 -0.00070
Cl30 -0.00236 0.00211 0.00119
Cl31 0.00073 -0.00124 0.00137
Cl32 -0.00462 0.00289 -0.00488
Cl33 -0.00109 0.00205 -0.00022
Cl34 -0.00090 0.00116 -0.00075
Cl35 -0.00862 -0.00374 -0.00002
Cl36 -0.00204 0.00066 0.00231
K1 0.00060 -0.00300 0.00006
K2 -0.00070 0.00025 -0.00079
K3 -0.00093 -0.00012 0.00093
K4 -0.00003 -0.00054 -0.00019
V1 -0.00026 -0.00043 -0.00240
V2 0.00005 0.00162 0.00065
V3 0.00120 -0.00113 0.00205
V4 -0.00049 -0.00074 0.00074
V5 0.00140 -0.00017 0.00254
V6 -0.00257 0.00211 0.00156
V7 0.00104 0.00026 -0.00309
V8 -0.00044 -0.00049 -0.00374
V9 0.00190 -0.00024 -0.00229
V10 -0.00362 -0.00125 -0.00123
V11 0.00123 -0.00137 0.00050
V12 -0.00016 -0.00041 -0.00207
Rb1 -0.00022 0.00053 0.00050
Rb2 0.00122 -0.00308 -0.00062
Rb3 -0.00040 0.00066 -0.00036
Rb4 0.03318 0.00036 0.00180
Tl1 0.00412 -0.00200 -0.00120
Tl2 0.00340 -0.00035 0.00061
Tl3 -0.00289 0.00212 0.00193
Tl4 0.00244 -0.00249 0.00031

Rb4 moved by 0.00596 0.01376 0.00000
Cl1 -0.00127 0.00066 -0.00005
Cl2 -0.00063 0.00044 0.00023
Cl3 -0.00010 0.00020 -0.00085
Cl4 -0.00051 -0.00014 0.00105
Cl5 0.00156 -0.00142 -0.00063
Cl6 -0.00086 0.00041 0.00138
Cl7 0.00391 0.00221 -0.00179
Cl8 -0.00267 -0.00012 -0.00254
Cl9 0.00087 -0.00046 0.00098
Cl10 -0.00164 -0.00036 -0.00224
Cl11 0.00123 0.00039 -0.00199
Cl12 -0.00041 0.00195 0.00299
Cl13 0.00020 -0.00020 0.00009
Cl14 0.00081 -0.00054 0.00021
Cl15 -0.00200 0.00180 -0.00007
Cl16 -0.00006 0.00037 0.00126
Cl17 0.00087 0.00020 0.00014
Cl18 -0.00187 -0.00018 0.00051
Cl19 0.00179 0.00460 0.00399
Cl20 -0.00238 -0.00040 -0.00019
Cl21 0.00575 0.00259 0.00407
Cl22 -0.00204 0.00110 -0.00100
Cl23 -0.00240 0.00475 -0.00050
Cl24 -0.00223 -0.00007 0.00176
Cl25 0.00041 0.00021 0.00116
Cl26 -0.00088 0.00077 -0.00010
Cl27 -0.00212 -0.00019 -0.00045
Cl28 -0.00103 0.00071 0.00043
Cl29 0.00245 -0.00045 -0.00046
Cl30 -0.00191 0.00297 0.00081
Cl31 0.00020 -0.00234 0.00147
Cl32 -0.00138 0.00309 -0.00161
Cl33 -0.00156 0.00626 -0.00247
Cl34 -0.00111 0.00115 -0.00085
Cl35 0.00575 0.00133 -0.00405
Cl36 -0.00204 0.00044 0.00204
K1 0.00240 0.00528 0.00002
K2 0.00146 -0.00080 -0.00083
K3 0.00134 -0.00130 0.00015
K4 0.00002 -0.00054 -0.00014
V1 0.00212 0.00082 -0.00326
V2 0.00077 0.00088 0.00044
V3 0.00149 -0.00106 0.00152
V4 -0.00030 0.00056 0.00087
V5 0.00083 -0.00390 -0.00009
V6 -0.00244 0.00064 0.00100
V7 0.00062 0.00049 -0.00256
V8 -0.00280 -0.00025 0.00069
V9 0.00187 0.00110 -0.00179
V10 0.00242 -0.00184 0.00291
V11 0.00128 -0.00151 0.00027
V12 -0.00093 -0.00039 -0.00359
Rb1 -0.00100 0.00051 0.00023
Rb2 0.00310 0.00587 -0.00080
Rb3 -0.00030 0.00054 -0.00019
Rb4 -0.01203 -0.03512 -0.00040
Tl1 0.00436 -0.00202 -0.00118
Tl2 0.00348 -0.00027 0.00192
Tl3 -0.00291 0.00261 0.00174
Tl4 0.00246 -0.00200 0.00037

Rb4 moved by -0.00596 -0.01376 0.00000
Cl1 -0.00117 0.00101 -0.00008
Cl2 -0.00017 0.00121 -0.00089
Cl3 -0.00013 0.00086 -0.00126
Cl4 -0.00123 0.00138 0.00099
Cl5 0.00169 -0.00102 -0.00062
Cl6 -0.00089 0.00120 0.00100
Cl7 -0.00036 -0.00396 0.00495
Cl8 -0.00161 0.00059 -0.00172
Cl9 0.00155 0.00111 0.00123
Cl10 -0.00154 -0.00026 -0.00243
Cl11 0.00157 0.00203 -0.00196
Cl12 -0.00037 0.00231 0.00233
Cl13 -0.00020 -0.00030 0.00060
Cl14 0.00089 0.00034 0.00138
Cl15 -0.00139 0.00089 0.00011
Cl16 0.00058 -0.00049 0.00096
Cl17 0.00081 0.00029 0.00019
Cl18 -0.00148 0.00032 0.00104
Cl19 0.00049 -0.00317 -0.00271
Cl20 -0.00267 0.00125 -0.00085
Cl21 -0.00560 -0.00284 -0.00198
Cl22 -0.00204 0.00091 -0.00079
Cl23 0.00283 -0.00662 -0.00301
Cl24 -0.00253 -0.00074 0.00184
Cl25 0.00062 -0.00008 0.00079
Cl26 -0.00145 -0.00057 -0.00006
Cl27 -0.00268 -0.00003 -0.00024
Cl28 -0.00105 -0.00052 0.00073
Cl29 0.00249 -0.00078 -0.00059
Cl30 -0.00242 0.00170 0.00081
Cl31 0.00096 -0.00060 0.00130
Cl32 -0.00231 0.00077 -0.00170
Cl33 0.00259 -0.00763 0.00513
Cl34 -0.00098 0.00122 -0.00070
Cl35 -0.00545 -0.00374 -0.00091
Cl36 -0.00182 0.00072 0.00251
K1 -0.00238 -0.00558 -0.00003
K2 0.00103 0.00008 -0.00025
K3 0.00075 -0.00029 -0.00010
K4 0.00004 -0.00065 0.00002
V1 0.00004 -0.00068 -0.00189
V2 0.00079 -0.00056 0.00041
V3 0.00104 -0.00104 0.00230
V4 -0.00088 -0.00112 0.00075
V5 0.00273 0.00124 -0.00040
V6 -0.00027 -0.00076 0.00434
V7 0.00104 0.00010 -0.00327
V8 -0.00149 0.00003 -0.00353
V9 0.00215 -0.00207 -0.00277
V10 -0.00005 0.00094 -0.00067
V11 0.00135 -0.00133 0.00014
V12 -0.00158 0.00063 0.00069
Rb1 -0.00048 0.00049 0.00108
Rb2 -0.00184 -0.00581 -0.00077
Rb3 -0.00032 0.00067 -0.00041
Rb4 0.01465 0.03424 -0.00190
Tl1 0.00427 -0.00200 -0.00115
Tl2 0.00279 0.00039 0.00053
Tl3 -0.00121 -0.00098 0.00104
Tl4 0.00232 -0.00269 0.00048

Rb4 moved by 0.00156 0.00347 0.01451
Cl1 -0.00121 0.00081 -0.00059
Cl2 -0.00004 0.00117 -0.00046
Cl3 -0.00004 0.00062 -0.00115
Cl4 -0.00062 0.00030 0.00182
Cl5 0.00161 -0.00113 -0.00090
Cl6 -0.00102 0.00139 0.00073
Cl7 0.00016 -0.00229 0.00556
Cl8 -0.00253 -0.00026 -0.00212
Cl9 0.00116 0.00013 0.00155
Cl10 -0.00157 -0.00030 -0.00320
Cl11 0.00137 0.00090 -0.00095
Cl12 -0.00031 0.00217 0.00179
Cl13 0.00011 -0.00070 -0.00089
Cl14 0.00082 -0.00084 0.00036
Cl15 -0.00145 0.00141 -0.00043
Cl16 0.00017 0.00024 0.00199
Cl17 0.00099 -0.00028 -0.00038
Cl18 -0.00223 -0.00043 0.00013
Cl19 0.00132 0.00495 0.00604
Cl20 -0.00248 0.00073 -0.00021
Cl21 0.00591 0.00212 0.00557
Cl22 -0.00204 0.00111 -0.00188
Cl23 -0.00122 0.00223 0.00093
Cl24 -0.00223 -0.00033 0.00040
Cl25 0.00081 0.00036 -0.00002
Cl26 -0.00262 0.00094 0.00469
Cl27 -0.00189 -0.00062 -0.00061
Cl28 -0.00062 -0.00006 0.00153
Cl29 0.00273 -0.00033 -0.00098
Cl30 -0.00264 0.00277 -0.00006
Cl31 0.00031 -0.00161 0.00155
Cl32 0.00104 0.00094 0.00357
Cl33 0.00170 -0.00388 0.00449
Cl34 -0.00115 0.00101 -0.00215
Cl35 0.00011 -0.00112 -0.00034
Cl36 -0.00202 0.00032 0.00136
K1 0.00049 0.00127 -0.00227
K2 0.00216 -0.00104 -0.00104
K3 0.00089 -0.00049 -0.00035
K4 0.00003 -0.00070 0.00081
V1 0.00000 -0.00083 -0.00201
V2 0.00062 0.00080 -0.00055
V3 0.00098 -0.00134 0.00278
V4 -0.00035 -0.00010 0.00109
V5 -0.00117 -0.00060 0.00254
V6 -0.00121 -0.00175 0.00048
V7 0.00061 0.00070 -0.00179
V8 -0.00077 0.00157 0.00178
V9 0.00165 0.00154 -0.00155
V10 0.00276 -0.00002 -0.00026
V11 0.00016 -0.00081 0.00306
V12 -0.00128 -0.00238 0.00053
Rb1 -0.00064 0.00000 0.00186
Rb2 0.00113 0.00153 -0.00323
Rb3 -0.00033 0.00072 0.00074
Rb4 -0.00512 -0.00714 -0.03526
Tl1 0.00407 -0.00191 0.00022
Tl2 0.00396 0.00030 0.00347
Tl3 -0.00164 0.00055 0.00088
Tl4 0.00263 -0.00233 0.00141

Rb4 moved by -0.00156 -0.00347 -0.01451
Cl1 -0.00124 0.00086 0.00046
Cl2 -0.00076 0.00049 -0.00019
Cl3 -0.00018 0.00044 -0.00096
Cl4 -0.00113 0.00094 0.00021
Cl5 0.00163 -0.00130 -0.00034
Cl6 -0.00073 0.00022 0.00165
Cl7 0.00340 0.00057 -0.00236
Cl8 -0.00175 0.00073 -0.00215
Cl9 0.00127 0.00051 0.00067
Cl10 -0.00161 -0.00033 -0.00147
Cl11 0.00142 0.00152 -0.00300
Cl12 -0.00047 0.00209 0.00354
Cl13 -0.00011 0.00020 0.00158
Cl14 0.00088 0.00063 0.00123
Cl15 -0.00195 0.00128 0.00046
Cl16 0.00036 -0.00036 0.00022
Cl17 0.00069 0.00076 0.00071
Cl18 -0.00112 0.00056 0.00142
Cl19 0.00096 -0.00375 -0.00494
Cl20 -0.00257 0.00013 -0.00084
Cl21 -0.00566 -0.00231 -0.00347
Cl22 -0.00203 0.00091 0.00010
Cl23 0.00178 -0.00425 -0.00450
Cl24 -0.00252 -0.00048 0.00321
Cl25 0.00022 -0.00023 0.00197
Cl26 0.00018 -0.00069 -0.00439
Cl27 -0.00291 0.00040 -0.00008
Cl28 -0.00147 0.00024 -0.00038
Cl29 0.00222 -0.00089 -0.00007
Cl30 -0.00168 0.00190 0.00168
Cl31 0.00086 -0.00133 0.00121
Cl32 -0.00495 0.00302 -0.00715
Cl33 -0.00080 0.00266 -0.00201
Cl34 -0.00094 0.00136 0.00060
Cl35 0.00047 -0.00127 -0.00468
Cl36 -0.00184 0.00085 0.00319
K1 -0.00041 -0.00146 0.00227
K2 0.00033 0.00032 -0.00005
K3 0.00119 -0.00110 0.00039
K4 0.00003 -0.00049 -0.00093
V1 0.00216 0.00098 -0.00313
V2 0.00094 -0.00049 0.00141
V3 0.00154 -0.00076 0.00103
V4 -0.00083 -0.00046 0.00052
V5 0.00478 -0.00207 -0.00307
V6 -0.00149 0.00164 0.00488
V7 0.00105 -0.00011 -0.00405
V8 -0.00350 -0.00177 -0.00459
V9 0.00237 -0.00252 -0.00301
V10 -0.00039 -0.00090 0.00252
V11 0.00246 -0.00203 -0.00263
V12 -0.00124 0.00258 -0.00343
Rb1 -0.00083 0.00100 -0.00055
Rb2 0.00006 -0.00161 0.00165
Rb3 -0.00029 0.00049 -0.00134
Rb4 0.00761 0.00627 0.03322
Tl1 0.00457 -0.00211 -0.00256
Tl2 0.00230 -0.00018 -0.00103
Tl3 -0.00248 0.00109 0.00190
Tl4 0.00215 -0.00237 -0.00055

Tl1 moved by 0.01500 0.00004 0.00000
Cl1 -0.00351 0.00126 -0.00083
Cl2 -0.00043 0.00124 -0.00043
Cl3 0.00030 0.00025 -0.00140
Cl4 -0.00080 0.00049 0.00116
Cl5 0.00075 -0.00208 -0.00009
Cl6 -0.00006 0.00146 0.00083
Cl7 0.00189 -0.00058 0.00227
Cl8 -0.00206 0.00037 -0.00216
Cl9 0.00155 0.00043 0.00067
Cl10 -0.00199 -0.00059 -0.00228
Cl11 0.00126 0.00118 -0.00176
Cl12 0.00074 0.00237 0.00365
Cl13 -0.00162 0.00028 0.00061
Cl14 -0.00041 -0.00006 0.00117
Cl15 -0.00034 0.00124 0.00060
Cl16 0.00050 -0.00018 0.00120
Cl17 0.00183 0.00040 -0.00010
Cl18 -0.00123 0.00067 0.00149
Cl19 0.00049 0.00034 0.00101
Cl20 -0.00251 0.00044 -0.00055
Cl21 -0.00023 -0.00032 0.00076
Cl22 0.00565 0.00448 0.00133
Cl23 0.00026 -0.00102 -0.00153
Cl24 0.00027 0.00026 0.00180
Cl25 0.00030 0.00093 0.00103
Cl26 -0.00178 0.00049 0.00031
Cl27 -0.00207 -0.00065 -0.00009
Cl28 -0.00063 0.00005 0.00086
Cl29 0.00302 -0.00013 -0.00026
Cl30 -0.00234 0.00205 0.00083
Cl31 0.00059 -0.00118 0.00153
Cl32 -0.00194 0.00186 -0.00187
Cl33 0.00060 -0.00070 0.00128
Cl34 0.00018 -0.00067 -0.00100
Cl35 0.00027 -0.00116 -0.00244
Cl36 -0.00249 0.00077 0.00231
K1 0.00011 -0.00016 -0.00010
K2 0.00118 -0.00018 -0.00076
K3 0.00017 -0.00088 -0.00021
K4 -0.00128 0.00274 0.00006
V1 -0.00068 0.00088 -0.00393
V2 0.00055 0.00028 0.00014
V3 0.00218 -0.00259 0.00205
V4 0.00013 -0.00181 0.00361
V5 -0.00075 -0.00067 -0.00382
V6 -0.00139 0.00002 0.00270
V7 0.00719 0.00108 -0.00720
V8 0.00009 0.00059 -0.00148
V9 0.00183 0.00007 -0.00236
V10 0.00123 -0.00052 0.00141
V11 0.00286 -0.00439 -0.00138
V12 -0.00096 -0.00042 -0.00151
Rb1 0.00231 -0.00030 0.00084
Rb2 0.00076 -0.00012 -0.00095
Rb3 -0.00103 0.00475 0.00016
Rb4 0.00155 -0.00051 -0.00137
Tl1 -0.01964 -0.00740 -0.00141
Tl2 0.00830 -0.00158 0.00374
Tl3 -0.00253 0.00148 0.00052
Tl4 0.00383 -0.00436 0.00136

Tl1 moved by -0.01500 -0.00004 0.00000
Cl1 0.00102 0.00040 0.00072
Cl2 -0.00038 0.00041 -0.00021
Cl3 -0.00052 0.00081 -0.00072
Cl4 -0.00094 0.00075 0.00088
Cl5 0.00250 -0.00037 -0.00114
Cl6 -0.00171 0.00020 0.00150
Cl7 0.00155 -0.00124 0.00105
Cl8 -0.00222 0.00011 -0.00210
Cl9 0.00088 0.00021 0.00154
Cl10 -0.00119 -0.00005 -0.00239
Cl11 0.00153 0.00125 -0.00220
Cl12 -0.00156 0.00195 0.00173
Cl13 0.00162 -0.00076 0.00010
Cl14 0.00210 -0.00013 0.00044
Cl15 -0.00305 0.00144 -0.00054
Cl16 0.00003 0.00006 0.00102
Cl17 -0.00008 0.00007 0.00036
Cl18 -0.00220 -0.00059 -0.00004
Cl19 0.00177 0.00122 0.00045
Cl20 -0.00254 0.00041 -0.00049
Cl21 0.00017 0.00004 0.00116
Cl22 -0.00898 -0.00227 -0.00300
Cl23 0.00034 -0.00105 -0.00202
Cl24 -0.00533 -0.00118 0.00200
Cl25 0.00072 -0.00079 0.00093
Cl26 -0.00056 -0.00028 -0.00044
Cl27 -0.00274 0.00043 -0.00060
Cl28 -0.00146 0.00014 0.00030
Cl29 0.00193 -0.00110 -0.00079
Cl30 -0.00198 0.00263 0.00079
Cl31 0.00058 -0.00176 0.00123
Cl32 -0.00176 0.00200 -0.00147
Cl33 0.00029 -0.00044 0.00117
Cl34 -0.00220 0.00292 -0.00054
Cl35 0.00029 -0.00124 -0.00256
Cl36 -0.00137 0.00041 0.00225
K1 -0.00004 -0.00006 0.00008
K2 0.00130 -0.00054 -0.00032
K3 0.00191 -0.00071 0.00027
K4 0.00129 -0.00393 -0.00019
V1 0.00283 -0.00074 -0.00124
V2 0.00102 0.00003 0.00072
V3 0.00035 0.00052 0.00175
V4 -0.00126 0.00125 -0.00202
V5 0.00435 -0.00199 0.00333
V6 -0.00131 -0.00013 0.00265
V7 -0.00549 -0.00051 0.00128
V8 -0.00435 -0.00080 -0.00137
V9 0.00219 -0.00105 -0.00219
V10 0.00113 -0.00039 0.00081
V11 -0.00024 0.00152 0.00179
V12 -0.00155 0.00061 -0.00139
Rb1 -0.00377 0.00132 0.00050
Rb2 0.00045 0.00006 -0.00062
Rb3 0.00044 -0.00354 -0.00076
Rb4 0.00115 -0.00043 -0.00083
Tl1 0.02776 0.00343 -0.00107
Tl2 -0.00202 0.00167 -0.00126
Tl3 -0.00161 0.00016 0.00227
Tl4 0.00096 -0.00035 -0.00051

Tl1 moved by 0.00596 0.01376 0.00000
Cl1 -0.00149 0.00147 0.00020
Cl2 -0.00001 0.00070 -0.00017
Cl3 -0.00045 0.00002 -0.00179
Cl4 -0.00093 0.00039 0.00110
Cl5 0.00100 -0.00172 -0.00011
Cl6 0.00029 0.00306 -0.00027
Cl7 0.00209 0.00008 0.00160
Cl8 -0.00213 0.00008 -0.00212
Cl9 0.00140 0.00076 0.00111
Cl10 -0.00186 -0.00141 -0.00232
Cl11 0.00134 0.00112 -0.00176
Cl12 -0.00111 0.00719 0.00427
Cl13 -0.00034 0.00045 0.00024
Cl14 0.00038 0.00054 0.00097
Cl15 -0.00127 0.00244 0.00012
Cl16 0.00012 0.00021 0.00080
Cl17 0.00168 0.00190 0.00005
Cl18 -0.00130 0.00217 0.00197
Cl19 0.00083 0.00032 0.00114
Cl20 -0.00264 0.00016 -0.00050
Cl21 -0.00017 -0.00034 0.00047
Cl22 0.00333 0.00468 0.00090
Cl23 0.00021 -0.00080 -0.00179
Cl24 0.00093 0.00185 0.00073
Cl25 0.00100 -0.00101 0.00085
Cl26 -0.00113 -0.00035 -0.00036
Cl27 -0.00244 -0.00075 0.00033
Cl28 -0.00080 0.00009 0.00084
Cl29 0.00258 -0.00163 -0.00089
Cl30 -0.00263 0.00123 0.00077
Cl31 0.00062 -0.00206 0.00110
Cl32 -0.00187 0.00232 -0.00163
Cl33 0.00037 -0.00081 0.00164
Cl34 -0.00120 0.00456 -0.00172
Cl35 0.00031 -0.00124 -0.00256
Cl36 -0.00242 -0.00027 0.00243
K1 0.00002 0.00000 -0.00013
K2 0.00131 0.00001 -0.00060
K3 0.00064 -0.00086 0.00064
K4 0.00257 0.00571 -0.00041
V1 0.00177 -0.00092 0.00064
V2 0.00057 0.00052 -0.00007
V3 0.00132 -0.00007 0.00188
V4 -0.00173 -0.00362 0.00066
V5 0.00067 -0.00144 -0.00322
V6 -0.00107 -0.00020 0.00316
V7 0.00251 -0.00156 -0.00604
V8 -0.00052 0.00098 -0.00080
V9 0.00240 0.00071 -0.00234
V10 0.00116 -0.00058 0.00107
V11 -0.00017 -0.00058 0.00286
V12 -0.00155 0.00245 -0.00194
Rb1 -0.00030 -0.00019 0.00123
Rb2 0.00060 -0.00013 -0.00065
Rb3 0.00280 0.00771 -0.00001
Rb4 0.00141 -0.00049 -0.00111
Tl1 -0.01002 -0.03234 -0.00186
Tl2 0.00401 -0.00119 0.00109
Tl3 -0.00162 0.00035 0.00058
Tl4 0.00094 0.00036 -0.00026

Tl1 moved by -0.00596 -0.01376 0.00000
Cl1 -0.00096 0.00021 -0.00034
Cl2 -0.00079 0.00096 -0.00048
Cl3 0.00023 0.00104 -0.00033
Cl4 -0.00081 0.00085 0.00094
Cl5 0.00224 -0.00071 -0.00113
Cl6 -0.00204 -0.00134 0.00252
Cl7 0.00135 -0.00190 0.00173
Cl8 -0.00216 0.00039 -0.00214
Cl9 0.00103 -0.00012 0.00111
Cl10 -0.00133 0.00079 -0.00235
Cl11 0.00145 0.00131 -0.00220
Cl12 0.00022 -0.00272 0.00123
Cl13 0.00035 -0.00095 0.00046
Cl14 0.00133 -0.00075 0.00062
Cl15 -0.00212 0.00025 -0.00007
Cl16 0.00041 -0.00033 0.00142
Cl17 0.00002 -0.00142 0.00026
Cl18 -0.00211 -0.00209 -0.00052
Cl19 0.00143 0.00124 0.00032
Cl20 -0.00242 0.00070 -0.00055
Cl21 0.00011 0.00005 0.00146
Cl22 -0.00709 -0.00262 -0.00263
Cl23 0.00040 -0.00126 -0.00177
Cl24 -0.00586 -0.00270 0.00300
Cl25 0.00003 0.00114 0.00111
Cl26 -0.00120 0.00056 0.00022
Cl27 -0.00235 0.00053 -0.00103
Cl28 -0.00128 0.00010 0.00032
Cl29 0.00236 0.00041 -0.00015
Cl30 -0.00169 0.00344 0.00086
Cl31 0.00055 -0.00088 0.00166
Cl32 -0.00183 0.00154 -0.00171
Cl33 0.00052 -0.00033 0.00082
Cl34 -0.00077 -0.00238 0.00022
Cl35 0.00025 -0.00115 -0.00245
Cl36 -0.00143 0.00143 0.00211
K1 0.00005 -0.00021 0.00012
K2 0.00118 -0.00074 -0.00048
K3 0.00144 -0.00073 -0.00058
K4 -0.00246 -0.00677 0.00028
V1 0.00040 0.00105 -0.00578
V2 0.00100 -0.00021 0.00093
V3 0.00121 -0.00204 0.00193
V4 0.00055 0.00306 0.00098
V5 0.00291 -0.00122 0.00272
V6 -0.00163 0.00008 0.00219
V7 -0.00086 0.00214 0.00019
V8 -0.00378 -0.00119 -0.00205
V9 0.00161 -0.00168 -0.00221
V10 0.00121 -0.00033 0.00114
V11 0.00279 -0.00224 -0.00245
V12 -0.00097 -0.00223 -0.00097
Rb1 -0.00117 0.00118 0.00008
Rb2 0.00060 0.00007 -0.00092
Rb3 -0.00351 -0.00668 -0.00059
Rb4 0.00128 -0.00045 -0.00109
Tl1 0.01857 0.02831 -0.00062
Tl2 0.00225 0.00132 0.00136
Tl3 -0.00250 0.00127 0.00221
Tl4 0.00384 -0.00506 0.00112

Tl1 moved by 0.00156 0.00347 0.01451
Cl1 -0.00184 0.00140 0.00126
Cl2 -0.00094 0.00141 -0.00059
Cl3 -0.00083 -0.00017 -0.00164
Cl4 -0.00098 0.00063 0.00007
Cl5 0.00183 -0.00091 -0.00021
Cl6 -0.00117 0.00065 0.00328
Cl7 0.00259 -0.00102 0.00046
Cl8 -0.00217 0.00082 -0.00274
Cl9 0.00127 0.00047 -0.00063
Cl10 -0.00165 -0.00047 -0.00091
Cl11 0.00164 0.00152 -0.00334
Cl12 -0.00128 0.00589 0.00616
Cl13 -0.00005 -0.00030 0.00165
Cl14 0.00034 0.00021 0.00050
Cl15 -0.00090 0.00135 0.00087
Cl16 -0.00019 -0.00047 -0.00032
Cl17 0.00120 0.00071 0.00259
Cl18 -0.00165 0.00146 0.00388
Cl19 0.00161 0.00113 0.00021
Cl20 -0.00254 0.00025 -0.00094
Cl21 -0.00010 -0.00055 -0.00058
Cl22 0.00165 0.00277 0.00335
Cl23 0.00025 -0.00129 -0.00333
Cl24 -0.00378 -0.00068 0.00460
Cl25 0.00041 -0.00007 0.00210
Cl26 -0.00124 -0.00030 -0.00033
Cl27 -0.00239 0.00057 -0.00052
Cl28 -0.00094 0.00070 -0.00063
Cl29 0.00257 -0.00152 -0.00025
Cl30 -0.00210 0.00202 0.00113
Cl31 0.00074 -0.00236 0.00068
Cl32 -0.00227 0.00170 -0.00220
Cl33 0.00044 -0.00020 0.00006
Cl34 0.00015 -0.00008 0.00282
Cl35 -0.00010 -0.00108 -0.00412
Cl36 -0.00220 0.00045 0.00295
K1 0.00021 -0.00030 0.00125
K2 0.00107 -0.00033 0.00039
K3 0.00080 -0.00007 0.00213
K4 0.00085 0.00072 -0.00308
V1 0.00159 0.00274 0.00183
V2 0.00081 -0.00040 0.00170
V3 0.00145 -0.00134 0.00048
V4 0.00231 -0.00273 0.00345
V5 -0.00038 -0.00354 0.00229
V6 -0.00076 0.00029 0.00431
V7 -0.00072 -0.00143 -0.00627
V8 0.00034 0.00178 -0.00052
V9 0.00209 -0.00021 -0.00184
V10 0.00297 -0.00126 0.00505
V11 0.00033 0.00155 -0.00160
V12 -0.00069 -0.00190 -0.00091
Rb1 -0.00182 0.00100 0.00016
Rb2 0.00062 0.00009 0.00071
Rb3 0.00081 0.00262 -0.00328
Rb4 0.00140 -0.00050 0.00029
Tl1 0.00051 -0.01032 -0.02523
Tl2 0.00283 -0.00083 0.00014
Tl3 -0.00293 0.00031 0.00395
Tl4 0.00097 -0.00059 -0.00068

Tl1 moved by -0.00156 -0.00347 -0.01451
Cl1 -0.00060 0.00027 -0.00141
Cl2 0.00014 0.00023 -0.00007
Cl3 0.00060 0.00122 -0.00046
Cl4 -0.00076 0.00061 0.00197
Cl5 0.00141 -0.00152 -0.00104
Cl6 -0.00058 0.00105 -0.00100
Cl7 0.00087 -0.00079 0.00287
Cl8 -0.00212 -0.00034 -0.00151
Cl9 0.00116 0.00016 0.00286
Cl10 -0.00153 -0.00016 -0.00376
Cl11 0.00115 0.00091 -0.00061
Cl12 0.00039 -0.00135 -0.00066
Cl13 0.00006 -0.00020 -0.00097
Cl14 0.00137 -0.00042 0.00109
Cl15 -0.00242 0.00131 -0.00058
Cl16 0.00072 0.00034 0.00254
Cl17 0.00056 -0.00027 -0.00241
Cl18 -0.00184 -0.00146 -0.00256
Cl19 0.00065 0.00043 0.00127
Cl20 -0.00252 0.00060 -0.00010
Cl21 0.00005 0.00027 0.00251
Cl22 -0.00558 -0.00074 -0.00516
Cl23 0.00035 -0.00077 -0.00021
Cl24 -0.00107 -0.00017 -0.00093
Cl25 0.00063 0.00019 -0.00016
Cl26 -0.00110 0.00051 0.00019
Cl27 -0.00240 -0.00079 -0.00016
Cl28 -0.00114 -0.00051 0.00179
Cl29 0.00237 0.00030 -0.00081
Cl30 -0.00222 0.00266 0.00048
Cl31 0.00043 -0.00059 0.00208
Cl32 -0.00144 0.00216 -0.00113
Cl33 0.00044 -0.00095 0.00239
Cl34 -0.00219 0.00239 -0.00439
Cl35 0.00065 -0.00131 -0.00089
Cl36 -0.00165 0.00071 0.00161
K1 -0.00015 0.00009 -0.00127
K2 0.00142 -0.00040 -0.00146
K3 0.00129 -0.00152 -0.00209
K4 -0.00080 -0.00194 0.00295
V1 0.00056 -0.00253 -0.00694
V2 0.00076 0.00071 -0.00086
V3 0.00108 -0.00077 0.00335
V4 -0.00353 0.00222 -0.00185
V5 0.00389 0.00084 -0.00281
V6 -0.00194 -0.00041 0.00103
V7 0.00239 0.00204 0.00050
V8 -0.00466 -0.00202 -0.00233
V9 0.00193 -0.00075 -0.00273
V10 -0.00057 0.00033 -0.00278
V11 0.00229 -0.00441 0.00208
V12 -0.00183 0.00214 -0.00199
Rb1 0.00034 -0.00001 0.00114
Rb2 0.00058 -0.00015 -0.00228
Rb3 -0.00141 -0.00139 0.00272
Rb4 0.00130 -0.00044 -0.00249
Tl1 0.00821 0.00615 0.02287
Tl2 0.00343 0.00096 0.00228
Tl3 -0.00119 0.00134 -0.00117
Tl4 0.00380 -0.00409 0.00151

Tl2 moved by 0.01500 0.00004 0.00000
Cl1 -0.00097 0.00055 0.00025
Cl2 -0.00032 0.00072 -0.00037
Cl3 -0.00030 0.00146 -0.00116
Cl4 -0.00155 0.00109 0.00052
Cl5 0.00169 -0.00104 -0.00095
Cl6 -0.00087 0.00082 0.00109
Cl7 0.00077 -0.00185 0.00125
Cl8 -0.00158 0.00065 -0.00320
Cl9 0.00115 0.00034 0.00100
Cl10 -0.00204 -0.00054 -0.00219
Cl11 0.00120 0.00106 -0.00179
Cl12 -0.00032 0.00184 0.00275
Cl13 0.00143 -0.00039 -0.00003
Cl14 0.00100 -0.00025 0.00072
Cl15 -0.00381 0.00175 0.00068
Cl16 0.00025 0.00033 0.00121
Cl17 0.00087 0.00070 -0.00027
Cl18 -0.00190 -0.00007 0.00082
Cl19 0.00214 0.00089 0.00145
Cl20 -0.00284 0.00011 -0.00047
Cl21 -0.00014 -0.00015 0.00086
Cl22 -0.00167 0.00083 -0.00186
Cl23 0.00034 -0.00101 -0.00189
Cl24 0.00240 0.00125 -0.00001
Cl25 0.00096 -0.00043 0.00071
Cl26 -0.00072 0.00010 -0.00038
Cl27 -0.00403 0.00037 -0.00066
Cl28 -0.00233 0.00011 0.00021
Cl29 0.00209 -0.00109 -0.00103
Cl30 -0.00210 0.00244 0.00101
Cl31 0.00135 -0.00089 0.00125
Cl32 -0.00094 0.00227 -0.00156
Cl33 0.00041 -0.00050 0.00085
Cl34 0.00378 0.00256 0.00083
Cl35 0.00049 -0.00113 -0.00216
Cl36 0.00051 -0.00078 0.00154
K1 -0.00085 -0.00023 0.00034
K2 0.00144 -0.00039 -0.00039
K3 0.00116 -0.00088 0.00019
K4 0.00068 -0.00178 -0.00064
V1 0.00189 -0.00148 -0.00289
V2 0.00302 0.00075 0.00056
V3 0.00105 -0.00049 0.00198
V4 -0.00053 -0.00019 0.00076
V5 0.00818 -0.00034 0.00357
V6 -0.00103 -0.00049 0.00285
V7 -0.00076 0.00117 -0.00174
V8 -0.00201 -0.00011 -0.00175
V9 0.00382 -0.00387 -0.00041
V10 0.00185 -0.00191 -0.00157
V11 -0.00127 -0.00098 0.00374
V12 -0.00161 0.00015 -0.00113
Rb1 -0.00188 0.00392 0.00040
Rb2 0.00055 0.00012 -0.00059
Rb3 0.00271 -0.00033 -0.00191
Rb4 0.00108 0.00002 -0.00033
Tl1 0.00949 -0.00327 -0.00174
Tl2 -0.01946 -0.00428 0.00023
Tl3 -0.00188 0.00070 0.00178
Tl4 -0.00004 0.00209 -0.00030

Tl2 moved by -0.01500 -0.00004 0.00000
Cl1 -0.00147 0.00111 -0.00038
Cl2 -0.00048 0.00094 -0.00028
Cl3 0.00006 -0.00040 -0.00095
Cl4 -0.00020 0.00016 0.00151
Cl5 0.00155 -0.00139 -0.00030
Cl6 -0.00087 0.00079 0.00129
Cl7 0.00269 0.00001 0.00206
Cl8 -0.00278 -0.00024 -0.00096
Cl9 0.00128 0.00030 0.00122
Cl10 -0.00115 -0.00008 -0.00247
Cl11 0.00159 0.00137 -0.00216
Cl12 -0.00046 0.00241 0.00257
Cl13 -0.00142 -0.00012 0.00069
Cl14 0.00070 0.00005 0.00088
Cl15 0.00038 0.00094 -0.00065
Cl16 0.00026 -0.00045 0.00100
Cl17 0.00080 -0.00022 0.00060
Cl18 -0.00145 0.00020 0.00074
Cl19 0.00020 0.00065 0.00009
Cl20 -0.00221 0.00075 -0.00058
Cl21 0.00008 -0.00014 0.00107
Cl22 -0.00246 0.00124 0.00002
Cl23 0.00026 -0.00105 -0.00165
Cl24 -0.00655 -0.00191 0.00351
Cl25 0.00007 0.00056 0.00125
Cl26 -0.00162 0.00011 0.00025
Cl27 -0.00077 -0.00057 -0.00005
Cl28 0.00024 0.00008 0.00094
Cl29 0.00285 -0.00013 -0.00001
Cl30 -0.00222 0.00223 0.00060
Cl31 -0.00018 -0.00206 0.00150
Cl32 -0.00279 0.00164 -0.00174
Cl33 0.00047 -0.00065 0.00161
Cl34 -0.00621 -0.00032 -0.00261
Cl35 0.00007 -0.00126 -0.00285
Cl36 -0.00431 0.00183 0.00300
K1 0.00092 0.00002 -0.00036
K2 0.00104 -0.00034 -0.00069
K3 0.00092 -0.00071 -0.00014
K4 -0.00062 0.00059 0.00052
V1 0.00028 0.00167 -0.00224
V2 -0.00143 -0.00043 0.00030
V3 0.00147 -0.00162 0.00183
V4 -0.00066 -0.00037 0.00085
V5 -0.00458 -0.00234 -0.00399
V6 -0.00166 0.00034 0.00249
V7 0.00242 -0.00059 -0.00407
V8 -0.00230 -0.00010 -0.00108
V9 0.00019 0.00287 -0.00414
V10 0.00058 0.00100 0.00383
V11 0.00392 -0.00186 -0.00334
V12 -0.00091 0.00008 -0.00177
Rb1 0.00036 -0.00293 0.00092
Rb2 0.00065 -0.00018 -0.00098
Rb3 -0.00332 0.00152 0.00129
Rb4 0.00160 -0.00095 -0.00187
Tl1 -0.00083 -0.00072 -0.00062
Tl2 0.02537 0.00452 0.00237
Tl3 -0.00224 0.00093 0.00100
Tl4 0.00486 -0.00678 0.00117

Tl2 moved by 0.00596 0.01376 0.00000
Cl1 -0.00154 0.00026 0.00059
Cl2 -0.00044 0.00058 -0.00033
Cl3 0.00040 -0.00055 -0.00088
Cl4 -0.00083 0.00022 0.00135
Cl5 0.00150 -0.00184 -0.00027
Cl6 -0.00085 0.00049 0.00128
Cl7 0.00104 -0.00150 0.00124
Cl8 -0.00137 0.00225 -0.00414
Cl9 0.00118 0.00026 0.00126
Cl10 -0.00248 -0.00148 -0.00298
Cl11 0.00123 0.00102 -0.00146
Cl12 -0.00005 0.00041 0.00267
Cl13 0.00041 0.00078 0.00040
Cl14 0.00070 0.00007 0.00105
Cl15 -0.00185 0.00187 -0.00023
Cl16 0.00066 -0.00025 0.00100
Cl17 0.00108 0.00116 0.00030
Cl18 -0.00160 0.00034 0.00094
Cl19 0.00157 0.00261 0.00052
Cl20 -0.00330 -0.00081 -0.00010
Cl21 -0.00006 -0.00010 0.00087
Cl22 -0.00235 0.00455 -0.00163
Cl23 0.00027 -0.00135 -0.00216
Cl24 0.00126 0.00227 0.00009
Cl25 0.00047 -0.00043 0.00016
Cl26 -0.00092 0.00021 -0.00037
Cl27 -0.00275 0.00067 -0.00019
Cl28 -0.00148 0.00072 0.00037
Cl29 0.00222 -0.00090 -0.00095
Cl30 -0.00215 0.00241 0.00059
Cl31 0.00082 -0.00243 0.00190
Cl32 -0.00065 0.00342 -0.00060
Cl33 0.00051 -0.00059 0.00113
Cl34 0.00380 0.00375 0.00189
Cl35 0.00041 -0.00075 -0.00262
Cl36 -0.00392 0.00515 0.00420
K1 -0.00033 -0.00015 -0.00050
K2 0.00128 -0.00035 -0.00052
K3 0.00104 -0.00090 0.00016
K4 -0.00065 0.00099 0.00033
V1 0.00107 0.00123 -0.00279
V2 0.00230 0.00099 -0.00025
V3 0.00161 0.00013 0.00221
V4 -0.00035 -0.00025 0.00032
V5 0.00354 -0.00316 0.00275
V6 -0.00156 0.00238 0.00304
V7 0.00155 -0.00043 -0.00571
V8 -0.00218 -0.00035 -0.00138
V9 0.00038 0.00014 -0.00503
V10 0.00000 -0.00358 0.00142
V11 0.00026 -0.00176 0.00301
V12 -0.00149 0.00046 -0.00094
Rb1 0.00181 0.00742 0.00078
Rb2 0.00066 0.00033 -0.00086
Rb3 0.00012 -0.00051 -0.00021
Rb4 0.00162 -0.00077 -0.00049
Tl1 0.00488 -0.00313 -0.00193
Tl2 -0.00977 -0.02676 0.00028
Tl3 -0.00206 0.00097 0.00121
Tl4 0.00537 0.00457 0.00025

Tl2 moved by -0.00596 -0.01376 0.00000
Cl1 -0.00090 0.00141 -0.00071
Cl2 -0.00036 0.00107 -0.00032
Cl3 -0.00063 0.00160 -0.00123
Cl4 -0.00090 0.00101 0.00069
Cl5 0.00175 -0.00059 -0.00097
Cl6 -0.00089 0.00112 0.00109
Cl7 0.00240 -0.00031 0.00209
Cl8 -0.00299 -0.00183 0.00001
Cl9 0.00125 0.00039 0.00096
Cl10 -0.00069 0.00085 -0.00167
Cl11 0.00157 0.00140 -0.00250
Cl12 -0.00075 0.00386 0.00266
Cl13 -0.00041 -0.00128 0.00028
Cl14 0.00100 -0.00027 0.00055
Cl15 -0.00155 0.00083 0.00028
Cl16 -0.00014 0.00013 0.00122
Cl17 0.00059 -0.00067 0.00003
Cl18 -0.00175 -0.00020 0.00062
Cl19 0.00071 -0.00105 0.00095
Cl20 -0.00175 0.00167 -0.00096
Cl21 0.00000 -0.00019 0.00105
Cl22 -0.00180 -0.00239 -0.00026
Cl23 0.00034 -0.00071 -0.00139
Cl24 -0.00575 -0.00304 0.00347
Cl25 0.00056 0.00056 0.00181
Cl26 -0.00142 0.00000 0.00023
Cl27 -0.00204 -0.00089 -0.00050
Cl28 -0.00060 -0.00053 0.00079
Cl29 0.00273 -0.00033 -0.00010
Cl30 -0.00217 0.00225 0.00102
Cl31 0.00034 -0.00051 0.00086
Cl32 -0.00306 0.00054 -0.00264
Cl33 0.00038 -0.00056 0.00133
Cl34 -0.00610 -0.00142 -0.00361
Cl35 0.00015 -0.00164 -0.00239
Cl36 0.00022 -0.00420 0.00030
K1 0.00040 -0.00006 0.00048
K2 0.00120 -0.00038 -0.00056
K3 0.00104 -0.00069 -0.00011
K4 0.00071 -0.00218 -0.00046
V1 0.00110 -0.00110 -0.00235
V2 -0.00073 -0.00067 0.00112
V3 0.00092 -0.00223 0.00159
V4 -0.00084 -0.00031 0.00129
V5 0.00002 0.00049 -0.00324
V6 -0.00115 -0.00249 0.00231
V7 0.00012 0.00100 -0.00013
V8 -0.00213 0.00014 -0.00144
V9 0.00364 -0.00109 0.00049
V10 0.00238 0.00266 0.00079
V11 0.00237 -0.00107 -0.00259
V12 -0.00102 -0.00022 -0.00197
Rb1 -0.00322 -0.00628 0.00054
Rb2 0.00054 -0.00039 -0.00071
Rb3 -0.00075 0.00173 -0.00039
Rb4 0.00107 -0.00017 -0.00171
Tl1 0.00376 -0.00090 -0.00040
Tl2 0.01596 0.02691 0.00230
Tl3 -0.00206 0.00066 0.00157
Tl4 -0.00065 -0.00941 0.00060

Tl2 moved by 0.00156 0.00347 0.01451
Cl1 -0.00079 0.00129 -0.00021
Cl2 -0.00036 0.00080 -0.00100
Cl3 0.00021 0.00015 -0.00004
Cl4 -0.00088 0.00092 0.00073
Cl5 0.00143 -0.00075 -0.00130
Cl6 -0.00081 0.00084 0.00064
Cl7 0.00111 -0.00163 0.00190
Cl8 -0.00186 0.00027 0.00062
Cl9 0.00137 0.00038 0.00009
Cl10 -0.00149 -0.00064 -0.00168
Cl11 0.00166 0.00160 -0.00332
Cl12 -0.00037 0.00195 0.00411
Cl13 -0.00040 0.00018 0.00063
Cl14 0.00117 0.00037 -0.00037
Cl15 -0.00123 0.00106 0.00141
Cl16 0.00101 -0.00072 0.00078
Cl17 0.00004 0.00105 -0.00097
Cl18 -0.00129 0.00046 0.00025
Cl19 0.00140 0.00121 0.00401
Cl20 -0.00311 0.00011 0.00008
Cl21 0.00033 -0.00042 -0.00065
Cl22 -0.00213 0.00031 0.00125
Cl23 0.00023 -0.00156 -0.00332
Cl24 -0.00374 -0.00062 0.00537
Cl25 0.00047 -0.00085 0.00073
Cl26 -0.00113 -0.00048 -0.00145
Cl27 -0.00267 0.00037 0.00085
Cl28 -0.00084 0.00006 0.00018
Cl29 0.00190 -0.00120 -0.00132
Cl30 -0.00213 0.00173 0.00025
Cl31 0.00085 -0.00108 0.00214
Cl32 -0.00076 0.00247 0.00094
Cl33 0.00046 -0.00056 -0.00011
Cl34 0.00331 0.00293 0.00354
Cl35 0.00041 -0.00118 -0.00437
Cl36 -0.00311 0.00342 0.00631
K1 0.00007 -0.00089 0.00175
K2 0.00107 -0.00028 0.00075
K3 0.00093 -0.00065 0.00139
K4 0.00027 -0.00075 -0.00049
V1 0.00090 0.00093 -0.00404
V2 -0.00088 -0.00137 0.00104
V3 0.00143 -0.00079 0.00222
V4 -0.00098 -0.00071 0.00189
V5 0.00439 -0.00037 -0.00219
V6 -0.00188 0.00315 0.00353
V7 0.00082 -0.00262 -0.00040
V8 -0.00390 0.00075 0.00236
V9 0.00225 -0.00350 -0.00540
V10 -0.00234 0.00036 0.00386
V11 0.00277 0.00058 0.00433
V12 -0.00141 0.00073 -0.00006
Rb1 -0.00025 0.00245 -0.00215
Rb2 0.00074 0.00001 0.00018
Rb3 -0.00041 0.00087 -0.00094
Rb4 0.00202 -0.00007 0.00114
Tl1 0.00689 -0.00349 -0.00239
Tl2 -0.00114 -0.00729 -0.02244
Tl3 -0.00227 0.00076 0.00316
Tl4 0.00269 -0.00005 -0.00375

Tl2 moved by -0.00156 -0.00347 -0.01451
Cl1 -0.00166 0.00037 0.00007
Cl2 -0.00043 0.00085 0.00034
Cl3 -0.00043 0.00090 -0.00206
Cl4 -0.00086 0.00032 0.00131
Cl5 0.00181 -0.00168 0.00005
Cl6 -0.00094 0.00078 0.00173
Cl7 0.00232 -0.00018 0.00145
Cl8 -0.00249 0.00015 -0.00477
Cl9 0.00106 0.00027 0.00213
Cl10 -0.00169 0.00002 -0.00299
Cl11 0.00114 0.00083 -0.00064
Cl12 -0.00040 0.00230 0.00123
Cl13 0.00047 -0.00070 -0.00016
Cl14 0.00053 -0.00058 0.00197
Cl15 -0.00215 0.00164 -0.00135
Cl16 -0.00047 0.00060 0.00144
Cl17 0.00164 -0.00058 0.00130
Cl18 -0.00207 -0.00033 0.00130
Cl19 0.00096 0.00030 -0.00238
Cl20 -0.00195 0.00074 -0.00112
Cl21 -0.00039 0.00013 0.00258
Cl22 -0.00198 0.00178 -0.00311
Cl23 0.00038 -0.00051 -0.00024
Cl24 -0.00093 -0.00019 -0.00174
Cl25 0.00057 0.00099 0.00122
Cl26 -0.00120 0.00070 0.00132
Cl27 -0.00212 -0.00059 -0.00153
Cl28 -0.00124 0.00013 0.00099
Cl29 0.00305 -0.00002 0.00027
Cl30 -0.00219 0.00296 0.00137
Cl31 0.00031 -0.00186 0.00063
Cl32 -0.00294 0.00156 -0.00406
Cl33 0.00042 -0.00058 0.00257
Cl34 -0.00569 -0.00067 -0.00528
Cl35 0.00015 -0.00121 -0.00064
Cl36 -0.00068 -0.00238 -0.00174
K1 0.00000 0.00067 -0.00176
K2 0.00141 -0.00044 -0.00183
K3 0.00115 -0.00093 -0.00134
K4 -0.00021 -0.00044 0.00038
V1 0.00126 -0.00079 -0.00113
V2 0.00244 0.00168 -0.00019
V3 0.00109 -0.00132 0.00161
V4 -0.00021 0.00016 -0.00027
V5 -0.00081 -0.00228 0.00161
V6 -0.00083 -0.00322 0.00182
V7 0.00083 0.00326 -0.00542
V8 -0.00037 -0.00097 -0.00523
V9 0.00176 0.00251 0.00079
V10 0.00465 -0.00128 -0.00161
V11 -0.00020 -0.00345 -0.00394
V12 -0.00111 -0.00051 -0.00283
Rb1 -0.00123 -0.00149 0.00344
Rb2 0.00046 -0.00007 -0.00175
Rb3 -0.00022 0.00034 0.00036
Rb4 0.00069 -0.00086 -0.00332
Tl1 0.00173 -0.00053 0.00009
Tl2 0.00757 0.00749 0.02490
Tl3 -0.00185 0.00087 -0.00037
Tl4 0.00212 -0.00462 0.00461

Tl3 moved by 0.01500 0.00004 0.00000
Cl1 -0.00250 0.00086 0.00032
Cl2 -0.00212 0.00134 0.00001
Cl3 0.00012 0.00038 -0.00096
Cl4 0.00063 0.00044 0.00151
Cl5 0.00247 -0.00022 0.00063
Cl6 0.00029 0.00071 0.00076
Cl7 0.00166 -0.00091 0.00173
Cl8 -0.00258 -0.00035 -0.00137
Cl9 0.00751 0.00241 0.00375
Cl10 -0.00179 -0.00048 -0.00249
Cl11 0.00631 0.00278 -0.00282
Cl12 -0.00046 0.00220 0.00296
Cl13 -0.00005 0.00018 0.00029
Cl14 -0.00133 0.00033 0.00008
Cl15 -0.00160 0.00121 0.00020
Cl16 0.00070 -0.00038 0.00078
Cl17 0.00161 0.00075 -0.00008
Cl18 -0.00255 -0.00081 0.00134
Cl19 0.00118 0.00089 0.00051
Cl20 -0.00238 0.00076 0.00020
Cl21 -0.00037 -0.00024 0.00100
Cl22 -0.00166 0.00111 -0.00129
Cl23 0.00192 -0.00177 -0.00124
Cl24 -0.00257 -0.00044 0.00205
Cl25 -0.00015 0.00049 0.00148
Cl26 -0.00142 0.00106 0.00003
Cl27 -0.00194 -0.00014 -0.00003
Cl28 -0.00056 -0.00049 0.00078
Cl29 0.00230 -0.00089 -0.00048
Cl30 -0.00158 0.00290 0.00118
Cl31 0.00042 -0.00150 0.00119
Cl32 -0.00175 0.00221 -0.00134
Cl33 0.00287 -0.00315 0.00231
Cl34 -0.00087 0.00105 -0.00064
Cl35 -0.00002 -0.00153 -0.00265
Cl36 -0.00205 0.00065 0.00236
K1 0.00328 -0.00109 0.00151
K2 0.00007 0.00336 -0.00001
K3 -0.00031 0.00254 0.00030
K4 -0.00085 -0.00068 -0.00038
V1 0.00106 0.00017 -0.00257
V2 -0.00212 0.00081 -0.00354
V3 0.00354 -0.00036 0.00182
V4 0.00578 0.00058 -0.00344
V5 0.00151 -0.00127 -0.00052
V6 -0.00320 0.00091 0.00125
V7 0.00154 -0.00128 -0.00008
V8 -0.00118 -0.00172 -0.00132
V9 0.00211 -0.00052 -0.00187
V10 0.00085 0.00020 0.00095
V11 0.00161 -0.00193 0.00008
V12 0.00063 -0.00304 -0.00357
Rb1 -0.00059 0.00042 0.00044
Rb2 0.00390 -0.00095 -0.00062
Rb3 -0.00036 0.00077 -0.00056
Rb4 0.00217 -0.00174 -0.00045
Tl1 0.00387 -0.00134 -0.00218
Tl2 0.00331 -0.00002 0.00100
Tl3 -0.02696 -0.00278 0.00177
Tl4 0.00270 -0.00243 -0.00004

Tl3 moved by -0.01500 -0.00004 0.00000
Cl1 0.00007 0.00080 -0.00046
Cl2 0.00133 0.00029 -0.00068
Cl3 -0.00035 0.00067 -0.00116
Cl4 -0.00237 0.00081 0.00050
Cl5 0.00086 -0.00215 -0.00176
Cl6 -0.00211 0.00093 0.00169
Cl7 0.00179 -0.00091 0.00160
Cl8 -0.00171 0.00082 -0.00289
Cl9 -0.00578 -0.00193 -0.00167
Cl10 -0.00139 -0.00014 -0.00217
Cl11 -0.00317 -0.00022 -0.00137
Cl12 -0.00031 0.00206 0.00237
Cl13 0.00006 -0.00068 0.00040
Cl14 0.00307 -0.00053 0.00149
Cl15 -0.00179 0.00148 -0.00017
Cl16 -0.00018 0.00026 0.00144
Cl17 0.00009 -0.00031 0.00044
Cl18 -0.00081 0.00096 0.00020
Cl19 0.00107 0.00067 0.00095
Cl20 -0.00267 0.00011 -0.00124
Cl21 0.00032 -0.00003 0.00093
Cl22 -0.00241 0.00091 -0.00049
Cl23 -0.00128 -0.00034 -0.00237
Cl24 -0.00219 -0.00037 0.00156
Cl25 0.00119 -0.00036 0.00047
Cl26 -0.00090 -0.00085 -0.00017
Cl27 -0.00286 -0.00008 -0.00066
Cl28 -0.00151 0.00068 0.00039
Cl29 0.00264 -0.00034 -0.00057
Cl30 -0.00275 0.00178 0.00043
Cl31 0.00074 -0.00144 0.00158
Cl32 -0.00196 0.00165 -0.00200
Cl33 -0.00205 0.00213 0.00013
Cl34 -0.00123 0.00131 -0.00090
Cl35 0.00057 -0.00088 -0.00236
Cl36 -0.00181 0.00051 0.00220
K1 -0.00321 0.00090 -0.00155
K2 0.00239 -0.00409 -0.00106
K3 0.00245 -0.00413 -0.00024
K4 0.00091 -0.00051 0.00026
V1 0.00110 -0.00002 -0.00258
V2 0.00366 -0.00051 0.00437
V3 -0.00105 -0.00174 0.00200
V4 -0.00701 -0.00112 0.00514
V5 0.00205 -0.00140 0.00001
V6 0.00051 -0.00102 0.00412
V7 0.00007 0.00187 -0.00574
V8 -0.00312 0.00148 -0.00151
V9 0.00192 -0.00046 -0.00267
V10 0.00153 -0.00111 0.00128
V11 0.00099 -0.00087 0.00034
V12 -0.00315 0.00330 0.00068
Rb1 -0.00088 0.00058 0.00088
Rb2 -0.00272 0.00086 -0.00098
Rb3 -0.00026 0.00044 -0.00004
Rb4 0.00052 0.00081 -0.00175
Tl1 0.00479 -0.00269 -0.00016
Tl2 0.00295 0.00014 0.00144
Tl3 0.02326 0.00428 0.00117
Tl4 0.00208 -0.00227 0.00089

Tl3 moved by 0.00596 0.01376 0.00000
Cl1 -0.00171 0.00150 0.00010
Cl2 -0.00065 0.00159 -0.00051
Cl3 -0.00027 0.00081 -0.00141
Cl4 -0.00044 0.00178 0.00100
Cl5 0.00243 0.00135 0.00109
Cl6 -0.00009 0.00255 0.00104
Cl7 0.00171 -0.00120 0.00157
Cl8 -0.00247 -0.00025 -0.00158
Cl9 0.00565 0.00341 0.00312
Cl10 -0.00175 -0.00051 -0.00288
Cl11 0.00595 0.00433 -0.00364
Cl12 -0.00049 0.00235 0.00260
Cl13 0.00038 -0.00040 0.00052
Cl14 0.00066 0.00050 0.00116
Cl15 -0.00176 0.00107 0.00010
Cl16 -0.00012 -0.00062 0.00037
Cl17 0.00193 0.00238 -0.00123
Cl18 -0.00233 -0.00046 0.00132
Cl19 0.00113 0.00078 0.00096
Cl20 -0.00211 0.00153 -0.00061
Cl21 -0.00032 -0.00133 0.00102
Cl22 -0.00183 0.00144 -0.00089
Cl23 -0.00108 0.00512 0.00032
Cl24 -0.00244 -0.00052 0.00200
Cl25 0.00059 -0.00041 0.00061
Cl26 -0.00067 -0.00108 -0.00021
Cl27 -0.00214 -0.00008 -0.00007
Cl28 -0.00113 -0.00058 0.00134
Cl29 0.00204 -0.00173 -0.00052
Cl30 -0.00208 0.00118 0.00036
Cl31 0.00058 -0.00116 0.00126
Cl32 -0.00195 0.00125 -0.00212
Cl33 -0.00089 0.00477 -0.00078
Cl34 -0.00110 0.00094 -0.00036
Cl35 0.00000 -0.00242 -0.00237
Cl36 -0.00190 0.00054 0.00221
K1 0.00049 -0.00109 -0.00021
K2 0.00412 0.00620 -0.00028
K3 0.00364 0.00546 -0.00032
K4 -0.00037 -0.00066 0.00060
V1 0.00134 -0.00003 -0.00204
V2 -0.00044 -0.00008 -0.00285
V3 0.00292 0.00009 0.00265
V4 0.00108 -0.00224 -0.00232
V5 0.00157 -0.00089 -0.00081
V6 -0.00054 -0.00107 0.00621
V7 -0.00033 -0.00316 -0.00314
V8 -0.00205 0.00103 -0.00149
V9 0.00199 -0.00073 -0.00224
V10 0.00165 0.00089 0.00095
V11 0.00097 0.00095 -0.00023
V12 -0.00302 0.00108 0.00170
Rb1 -0.00075 0.00041 0.00084
Rb2 0.00096 -0.00083 -0.00024
Rb3 -0.00024 0.00098 -0.00034
Rb4 0.00048 0.00134 -0.00152
Tl1 0.00474 -0.00246 -0.00195
Tl2 0.00310 0.00023 0.00104
Tl3 -0.01516 -0.03146 0.00066
Tl4 0.00251 -0.00238 0.00048

Tl3 moved by -0.00596 -0.01376 0.00000
Cl1 -0.00074 0.00016 -0.00022
Cl2 -0.00015 0.00006 -0.00015
Cl3 0.00004 0.00024 -0.00070
Cl4 -0.00130 -0.00054 0.00103
Cl5 0.00089 -0.00372 -0.00222
Cl6 -0.00168 -0.00093 0.00135
Cl7 0.00174 -0.00061 0.00176
Cl8 -0.00181 0.00073 -0.00268
Cl9 -0.00350 -0.00280 -0.00096
Cl10 -0.00143 -0.00011 -0.00178
Cl11 -0.00295 -0.00184 -0.00047
Cl12 -0.00028 0.00191 0.00273
Cl13 -0.00038 -0.00010 0.00018
Cl14 0.00105 -0.00071 0.00044
Cl15 -0.00163 0.00162 -0.00006
Cl16 0.00065 0.00050 0.00185
Cl17 -0.00024 -0.00200 0.00167
Cl18 -0.00102 0.00059 0.00023
Cl19 0.00112 0.00079 0.00051
Cl20 -0.00295 -0.00068 -0.00043
Cl21 0.00027 0.00104 0.00091
Cl22 -0.00224 0.00058 -0.00089
Cl23 0.00180 -0.00740 -0.00406
Cl24 -0.00232 -0.00029 0.00161
Cl25 0.00044 0.00055 0.00134
Cl26 -0.00167 0.00129 0.00007
Cl27 -0.00265 -0.00014 -0.00062
Cl28 -0.00095 0.00076 -0.00017
Cl29 0.00291 0.00051 -0.00054
Cl30 -0.00224 0.00349 0.00125
Cl31 0.00058 -0.00178 0.00150
Cl32 -0.00176 0.00261 -0.00122
Cl33 0.00160 -0.00569 0.00319
Cl34 -0.00100 0.00142 -0.00119
Cl35 0.00055 0.00003 -0.00262
Cl36 -0.00196 0.00063 0.00234
K1 -0.00042 0.00088 0.00019
K2 -0.00158 -0.00678 -0.00079
K3 -0.00161 -0.00718 0.00037
K4 0.00042 -0.00053 -0.00073
V1 0.00082 0.00018 -0.00311
V2 0.00199 0.00038 0.00369
V3 -0.00039 -0.00220 0.00117
V4 -0.00226 0.00169 0.00394
V5 0.00199 -0.00178 0.00030
V6 -0.00217 0.00097 -0.00088
V7 0.00199 0.00375 -0.00271
V8 -0.00224 -0.00123 -0.00135
V9 0.00204 -0.00025 -0.00230
V10 0.00073 -0.00180 0.00127
V11 0.00166 -0.00379 0.00066
V12 0.00049 -0.00087 -0.00458
Rb1 -0.00073 0.00059 0.00047
Rb2 0.00024 0.00077 -0.00133
Rb3 -0.00038 0.00023 -0.00025
Rb4 0.00222 -0.00228 -0.00068
Tl1 0.00389 -0.00155 -0.00039
Tl2 0.00317 -0.00011 0.00140
Tl3 0.01108 0.03309 0.00231
Tl4 0.00227 -0.00232 0.00037

Tl3 moved by 0.00156 0.00347 0.01451
Cl1 -0.00172 0.00118 -0.00038
Cl2 -0.00038 0.00079 0.00081
Cl3 -0.00056 0.00015 -0.00247
Cl4 -0.00018 0.00065 0.00173
Cl5 0.00218 0.00078 0.00303
Cl6 -0.00100 0.00160 0.00412
Cl7 0.00178 -0.00109 0.00118
Cl8 -0.00152 0.00059 -0.00294
Cl9 0.00473 0.00193 0.00550
Cl10 -0.00186 -0.00076 -0.00399
Cl11 -0.00043 0.00083 0.00105
Cl12 -0.00041 0.00186 0.00120
Cl13 -0.00048 0.00031 -0.00009
Cl14 0.00030 0.00048 0.00219
Cl15 -0.00179 0.00132 -0.00091
Cl16 -0.00047 -0.00077 0.00052
Cl17 0.00060 -0.00023 0.00250
Cl18 -0.00146 0.00041 0.00117
Cl19 0.00092 0.00148 0.00013
Cl20 -0.00151 0.00044 -0.00189
Cl21 -0.00023 -0.00039 0.00229
Cl22 -0.00206 0.00137 -0.00276
Cl23 -0.00134 0.00416 0.00245
Cl24 -0.00212 -0.00014 0.00057
Cl25 0.00052 -0.00041 0.00048
Cl26 -0.00121 -0.00013 0.00088
Cl27 -0.00230 0.00050 -0.00152
Cl28 -0.00110 0.00077 0.00041
Cl29 0.00249 -0.00103 -0.00023
Cl30 -0.00205 0.00130 0.00103
Cl31 0.00007 -0.00172 0.00060
Cl32 -0.00180 0.00086 -0.00258
Cl33 0.00135 -0.00176 0.00441
Cl34 -0.00134 0.00166 -0.00212
Cl35 0.00016 -0.00148 -0.00181
Cl36 -0.00230 0.00072 0.00087
K1 0.00004 -0.00087 -0.00073
K2 0.00231 0.00138 -0.00346
K3 0.00200 0.00061 -0.00298
K4 -0.00019 0.00011 0.00209
V1 0.00165 0.00039 -0.00099
V2 -0.00140 -0.00213 0.00317
V3 0.00382 0.00093 0.00303
V4 -0.00225 -0.00207 -0.00261
V5 0.00187 -0.00180 0.00092
V6 -0.00077 0.00254 0.00726
V7 0.00376 -0.00240 -0.00017
V8 -0.00203 -0.00024 -0.00275
V9 0.00383 -0.00137 0.00155
V10 0.00127 -0.00006 0.00152
V11 0.00183 -0.00328 0.00087
V12 -0.00247 0.00326 -0.00300
Rb1 -0.00074 0.00061 0.00208
Rb2 -0.00063 0.00049 -0.00126
Rb3 -0.00044 0.00066 0.00065
Rb4 0.00061 0.00057 -0.00179
Tl1 0.00357 -0.00262 0.00140
Tl2 0.00350 -0.00024 0.00299
Tl3 -0.00522 -0.00824 -0.02555
Tl4 0.00263 -0.00248 0.00236

Tl3 moved by -0.00156 -0.00347 -0.01451
Cl1 -0.00073 0.00050 0.00026
Cl2 -0.00042 0.00086 -0.00144
Cl3 0.00034 0.00091 0.00036
Cl4 -0.00164 0.00062 0.00005
Cl5 0.00122 -0.00306 -0.00402
Cl6 -0.00085 0.00006 -0.00158
Cl7 0.00167 -0.00072 0.00214
Cl8 -0.00277 -0.00011 -0.00134
Cl9 -0.00245 -0.00130 -0.00325
Cl10 -0.00132 0.00013 -0.00068
Cl11 0.00332 0.00164 -0.00507
Cl12 -0.00036 0.00240 0.00412
Cl13 0.00047 -0.00080 0.00079
Cl14 0.00140 -0.00068 -0.00057
Cl15 -0.00160 0.00137 0.00094
Cl16 0.00100 0.00065 0.00169
Cl17 0.00109 0.00062 -0.00208
Cl18 -0.00189 -0.00027 0.00040
Cl19 0.00134 0.00007 0.00133
Cl20 -0.00356 0.00041 0.00085
Cl21 0.00017 0.00011 -0.00036
Cl22 -0.00202 0.00065 0.00096
Cl23 0.00208 -0.00654 -0.00620
Cl24 -0.00263 -0.00067 0.00304
Cl25 0.00051 0.00054 0.00147
Cl26 -0.00113 0.00034 -0.00101
Cl27 -0.00250 -0.00073 0.00083
Cl28 -0.00098 -0.00058 0.00075
Cl29 0.00246 -0.00021 -0.00081
Cl30 -0.00226 0.00336 0.00060
Cl31 0.00111 -0.00122 0.00216
Cl32 -0.00191 0.00301 -0.00076
Cl33 -0.00051 0.00066 -0.00192
Cl34 -0.00075 0.00071 0.00058
Cl35 0.00039 -0.00091 -0.00320
Cl36 -0.00156 0.00044 0.00369
K1 0.00002 0.00065 0.00073
K2 0.00015 -0.00213 0.00234
K3 0.00009 -0.00217 0.00304
K4 0.00025 -0.00129 -0.00220
V1 0.00050 -0.00025 -0.00415
V2 0.00302 0.00247 -0.00231
V3 -0.00126 -0.00301 0.00079
V4 0.00106 0.00149 0.00416
V5 0.00169 -0.00086 -0.00142
V6 -0.00192 -0.00270 -0.00195
V7 -0.00205 0.00293 -0.00564
V8 -0.00226 0.00003 -0.00011
V9 0.00017 0.00040 -0.00613
V10 0.00111 -0.00086 0.00072
V11 0.00079 0.00044 -0.00046
V12 -0.00005 -0.00301 0.00003
Rb1 -0.00073 0.00039 -0.00076
Rb2 0.00184 -0.00055 -0.00029
Rb3 -0.00019 0.00056 -0.00125
Rb4 0.00209 -0.00152 -0.00039
Tl1 0.00506 -0.00141 -0.00373
Tl2 0.00276 0.00037 -0.00054
Tl3 0.00099 0.01003 0.02836
Tl4 0.00215 -0.00222 -0.00151

Tl4 moved by 0.01500 0.00004 0.00000
Cl1 -0.00086 0.00026 -0.00029
Cl2 0.00007 0.00079 -0.00063
Cl3 -0.00176 0.00098 -0.00132
Cl4 -0.00216 0.00061 0.00063
Cl5 0.00120 -0.00186 -0.00125
Cl6 -0.00081 0.00093 0.00131
Cl7 0.00229 -0.00035 0.00135
Cl8 -0.00129 0.00085 -0.00168
Cl9 0.00115 0.00031 0.00076
Cl10 0.00142 0.00029 -0.00272
Cl11 0.00161 0.00125 -0.00159
Cl12 0.00117 0.00141 0.00235
Cl13 0.00038 -0.00052 0.00071
Cl14 0.00090 -0.00023 0.00076
Cl15 -0.00180 0.00224 -0.00010
Cl16 -0.00035 0.00036 0.00067
Cl17 0.00082 0.00055 0.00001
Cl18 -0.00161 0.00013 0.00084
Cl19 0.00031 -0.00011 0.00040
Cl20 -0.00217 0.00088 -0.00102
Cl21 -0.00007 -0.00010 0.00087
Cl22 -0.00222 0.00037 -0.00034
Cl23 0.00015 -0.00121 -0.00164
Cl24 -0.00283 -0.00057 0.00175
Cl25 0.00198 -0.00008 0.00045
Cl26 -0.00097 -0.00002 -0.00016
Cl27 -0.00459 0.00031 0.00045
Cl28 -0.00107 0.00053 0.00067
Cl29 0.00266 -0.00024 -0.00112
Cl30 -0.00234 0.00232 0.00101
Cl31 0.00159 -0.00136 0.00204
Cl32 -0.00200 0.00146 -0.00196
Cl33 0.00034 -0.00053 0.00113
Cl34 0.00020 0.00159 -0.00148
Cl35 0.00030 -0.00110 -0.00264
Cl36 0.00545 0.00143 -0.00055
K1 -0.00024 0.00037 0.00069
K2 0.00140 -0.00045 -0.00036
K3 0.00115 -0.00090 0.00029
K4 0.00296 -0.00150 -0.00154
V1 0.00277 -0.00300 -0.00078
V2 0.00143 -0.00127 -0.00236
V3 -0.00145 -0.00041 0.00558
V4 -0.00092 -0.00016 0.00110
V5 0.00267 -0.00308 -0.00038
V6 0.00082 0.00071 0.00276
V7 0.00070 0.00093 -0.00297
V8 -0.00213 -0.00005 -0.00153
V9 0.00845 0.00051 0.00162
V10 0.00143 -0.00106 0.00136
V11 -0.00038 -0.00062 0.00150
V12 -0.00120 0.00008 -0.00176
Rb1 -0.00146 0.00451 0.00014
Rb2 -0.00023 -0.00010 -0.00044
Rb3 0.00269 -0.00032 -0.00043
Rb4 0.00129 -0.00037 -0.00087
Tl1 0.00576 -0.00421 -0.00225
Tl2 0.00064 0.00443 0.00075
Tl3 -0.00175 0.00081 0.00160
Tl4 -0.01947 -0.00642 0.00063

Tl4 moved by -0.01500 -0.00004 0.00000
Cl1 -0.00159 0.00141 0.00016
Cl2 -0.00087 0.00086 -0.00002
Cl3 0.00153 0.00010 -0.00081
Cl4 0.00041 0.00064 0.00140
Cl5 0.00205 -0.00056 0.00001
Cl6 -0.00093 0.00068 0.00106
Cl7 0.00116 -0.00147 0.00197
Cl8 -0.00301 -0.00033 -0.00255
Cl9 0.00128 0.00033 0.00146
Cl10 -0.00488 -0.00101 -0.00212
Cl11 0.00118 0.00118 -0.00236
Cl12 -0.00188 0.00275 0.00296
Cl13 -0.00038 0.00002 -0.00001
Cl14 0.00080 0.00003 0.00084
Cl15 -0.00160 0.00045 0.00014
Cl16 0.00088 -0.00048 0.00154
Cl17 0.00086 -0.00006 0.00031
Cl18 -0.00174 0.00001 0.00072
Cl19 0.00196 0.00165 0.00105
Cl20 -0.00296 -0.00008 0.00008
Cl21 0.00001 -0.00018 0.00106
Cl22 -0.00186 0.00166 -0.00144
Cl23 0.00046 -0.00085 -0.00191
Cl24 -0.00192 -0.00025 0.00186
Cl25 -0.00095 0.00020 0.00147
Cl26 -0.00136 0.00023 0.00002
Cl27 -0.00025 -0.00053 -0.00116
Cl28 -0.00102 -0.00035 0.00048
Cl29 0.00228 -0.00100 0.00008
Cl30 -0.00198 0.00235 0.00062
Cl31 -0.00035 -0.00161 0.00079
Cl32 -0.00171 0.00241 -0.00138
Cl33 0.00054 -0.00062 0.00132
Cl34 -0.00232 0.00083 -0.00011
Cl35 0.00026 -0.00129 -0.00236
Cl36 -0.00863 -0.00013 0.00498
K1 0.00030 -0.00058 -0.00071
K2 0.00109 -0.00028 -0.00072
K3 0.00093 -0.00069 -0.00024
K4 -0.00290 0.00028 0.00140
V1 -0.00062 0.00312 -0.00436
V2 0.00018 0.00158 0.00323
V3 0.00401 -0.00170 -0.00179
V4 -0.00026 -0.00040 0.00051
V5 0.00090 0.00045 -0.00012
V6 -0.00350 -0.00083 0.00260
V7 0.00096 -0.00034 -0.00287
V8 -0.00217 -0.00016 -0.00131
V9 -0.00439 -0.00150 -0.00609
V10 0.00096 0.00011 0.00087
V11 0.00300 -0.00223 -0.00105
V12 -0.00134 0.00015 -0.00113
Rb1 0.00002 -0.00351 0.00118
Rb2 0.00142 0.00004 -0.00113
Rb3 -0.00330 0.00156 -0.00020
Rb4 0.00140 -0.00057 -0.00133
Tl1 0.00289 0.00018 -0.00008
Tl2 0.00555 -0.00429 0.00171
Tl3 -0.00237 0.00082 0.00118
Tl4 0.02379 0.00180 0.00034

Tl4 moved by 0.00596 0.01376 0.00000
Cl1 -0.00129 0.00018 -0.00069
Cl2 -0.00014 0.00087 -0.00062
Cl3 -0.00040 0.00114 -0.00087
Cl4 -0.00131 0.00121 0.00086
Cl5 0.00133 -0.00169 -0.00104
Cl6 -0.00084 0.00069 0.00119
Cl7 0.00180 -0.00200 0.00202
Cl8 -0.00133 0.00200 -0.00019
Cl9 0.00126 0.00033 0.00109
Cl10 0.00136 0.00191 -0.00165
Cl11 0.00154 0.00166 -0.00203
Cl12 -0.00039 0.00490 0.00371
Cl13 -0.00032 -0.00067 0.00117
Cl14 0.00077 -0.00033 0.00087
Cl15 -0.00120 0.00027 0.00010
Cl16 0.00035 -0.00053 0.00140
Cl17 0.00089 -0.00028 0.00048
Cl18 -0.00178 -0.00021 0.00078
Cl19 0.00043 0.00050 0.00019
Cl20 -0.00232 0.00235 -0.00142
Cl21 -0.00007 -0.00021 0.00111
Cl22 -0.00202 -0.00055 -0.00039
Cl23 0.00018 -0.00127 -0.00133
Cl24 -0.00374 -0.00146 0.00191
Cl25 0.00097 0.00105 0.00088
Cl26 -0.00130 0.00031 0.00017
Cl27 -0.00265 0.00059 -0.00060
Cl28 -0.00072 0.00003 0.00043
Cl29 0.00280 0.00029 -0.00055
Cl30 -0.00217 0.00259 0.00089
Cl31 0.00136 0.00011 0.00151
Cl32 -0.00214 0.00045 -0.00212
Cl33 0.00042 -0.00052 0.00112
Cl34 -0.00280 0.00598 -0.00342
Cl35 0.00027 -0.00143 -0.00291
Cl36 0.00357 0.00256 0.00020
K1 0.00026 -0.00047 0.00052
K2 0.00125 -0.00047 -0.00039
K3 0.00102 -0.00070 -0.00008
K4 0.00045 -0.00130 0.00011
V1 -0.00040 0.00106 -0.00528
V2 -0.00020 -0.00302 0.00056
V3 0.00015 -0.00108 0.00489
V4 -0.00080 -0.00001 0.00116
V5 0.00197 -0.00049 0.00000
V6 0.00018 0.00125 0.00201
V7 0.00129 0.00139 -0.00310
V8 -0.00183 -0.00015 -0.00196
V9 0.00356 -0.00235 0.00046
V10 0.00076 0.00154 0.00158
V11 0.00182 -0.00234 -0.00260
V12 -0.00136 0.00000 -0.00131
Rb1 0.00228 0.00739 0.00042
Rb2 0.00026 0.00002 -0.00133
Rb3 0.00018 -0.00012 -0.00083
Rb4 0.00145 -0.00014 -0.00107
Tl1 0.00304 0.00062 -0.00058
Tl2 0.00624 0.00709 0.00152
Tl3 -0.00201 0.00081 0.00136
Tl4 -0.00992 -0.02936 0.00176

Tl4 moved by -0.00596 -0.01376 0.00000
Cl1 -0.00115 0.00149 0.00057
Cl2 -0.00065 0.00077 -0.00003
Cl3 0.00018 -0.00009 -0.00125
Cl4 -0.00042 0.00003 0.00119
Cl5 0.00192 -0.00075 -0.00021
Cl6 -0.00090 0.00092 0.00119
Cl7 0.00164 0.00019 0.00130
Cl8 -0.00297 -0.00144 -0.00395
Cl9 0.00117 0.00031 0.00114
Cl10 -0.00470 -0.00258 -0.00313
Cl11 0.00125 0.00077 -0.00192
Cl12 -0.00026 -0.00083 0.00157
Cl13 0.00031 0.00017 -0.00047
Cl14 0.00093 0.00012 0.00073
Cl15 -0.00218 0.00242 -0.00007
Cl16 0.00018 0.00041 0.00082
Cl17 0.00079 0.00077 -0.00016
Cl18 -0.00157 0.00034 0.00078
Cl19 0.00181 0.00106 0.00127
Cl20 -0.00280 -0.00154 0.00047
Cl21 0.00001 -0.00007 0.00082
Cl22 -0.00204 0.00256 -0.00138
Cl23 0.00043 -0.00080 -0.00222
Cl24 -0.00104 0.00065 0.00170
Cl25 0.00006 -0.00092 0.00107
Cl26 -0.00103 -0.00010 -0.00031
Cl27 -0.00216 -0.00080 -0.00008
Cl28 -0.00136 0.00016 0.00073
Cl29 0.00214 -0.00151 -0.00050
Cl30 -0.00215 0.00208 0.00073
Cl31 -0.00018 -0.00307 0.00126
Cl32 -0.00156 0.00340 -0.00124
Cl33 0.00046 -0.00062 0.00133
Cl34 0.00059 -0.00343 0.00170
Cl35 0.00029 -0.00096 -0.00209
Cl36 -0.00714 -0.00137 0.00430
K1 -0.00019 0.00025 -0.00054
K2 0.00124 -0.00025 -0.00069
K3 0.00107 -0.00089 0.00013
K4 -0.00040 0.00011 -0.00023
V1 0.00256 -0.00089 0.00015
V2 0.00177 0.00333 0.00027
V3 0.00239 -0.00101 -0.00108
V4 -0.00038 -0.00055 0.00045
V5 0.00159 -0.00219 -0.00050
V6 -0.00288 -0.00135 0.00334
V7 0.00037 -0.00080 -0.00274
V8 -0.00246 -0.00007 -0.00088
V9 0.00045 0.00137 -0.00501
V10 0.00161 -0.00246 0.00066
V11 0.00080 -0.00052 0.00302
V12 -0.00118 0.00023 -0.00158
Rb1 -0.00383 -0.00655 0.00090
Rb2 0.00094 -0.00008 -0.00024
Rb3 -0.00080 0.00133 0.00024
Rb4 0.00124 -0.00080 -0.00112
Tl1 0.00560 -0.00465 -0.00176
Tl2 0.00009 -0.00683 0.00094
Tl3 -0.00211 0.00082 0.00142
Tl4 0.01465 0.02468 -0.00076

Tl4 moved by 0.00156 0.00347 0.01451
Cl1 -0.00125 -0.00017 -0.00054
Cl2 -0.00036 0.00021 -0.00171
Cl3 -0.00033 0.00094 0.00014
Cl4 -0.00071 0.00059 0.00040
Cl5 0.00086 -0.00200 -0.00154
Cl6 -0.00067 0.00007 0.00051
Cl7 0.00173 -0.00048 0.00210
Cl8 -0.00149 0.00057 0.00117
Cl9 0.00127 0.00022 -0.00020
Cl10 0.00087 0.00082 0.00050
Cl11 0.00174 0.00130 -0.00396
Cl12 -0.00129 0.00484 0.00680
Cl13 0.00043 0.00025 0.00053
Cl14 0.00086 -0.00014 0.00013
Cl15 -0.00139 0.00099 0.00114
Cl16 0.00030 0.00019 0.00100
Cl17 0.00070 0.00105 -0.00044
Cl18 -0.00169 0.00016 0.00043
Cl19 0.00073 0.00002 0.00114
Cl20 -0.00209 0.00025 0.00151
Cl21 0.00012 -0.00006 -0.00014
Cl22 -0.00183 0.00034 0.00001
Cl23 0.00045 -0.00097 -0.00311
Cl24 -0.00278 -0.00079 0.00310
Cl25 0.00004 0.00060 0.00156
Cl26 -0.00080 0.00060 -0.00123
Cl27 -0.00198 -0.00032 0.00081
Cl28 -0.00032 -0.00051 0.00024
Cl29 0.00183 0.00000 -0.00169
Cl30 -0.00181 0.00276 0.00026
Cl31 0.00076 -0.00097 0.00447
Cl32 -0.00215 0.00192 -0.00131
Cl33 0.00081 -0.00084 -0.00032
Cl34 -0.00006 0.00027 0.00204
Cl35 0.00012 -0.00150 -0.00402
Cl36 -0.00273 0.00044 0.00548
K1 0.00067 0.00026 0.00213
K2 0.00116 -0.00021 0.00085
K3 0.00102 -0.00093 0.00123
K4 0.00014 -0.00023 -0.00068
V1 0.00137 -0.00267 -0.00573
V2 -0.00259 0.00100 0.00326
V3 0.00278 0.00116 0.00605
V4 -0.00083 0.00034 0.00222
V5 0.00164 -0.00064 -0.00149
V6 -0.00295 -0.00140 0.00338
V7 0.00109 0.00061 -0.00268
V8 -0.00248 -0.00059 -0.00041
V9 0.00460 0.00045 -0.00415
V10 0.00054 0.00255 0.00187
V11 0.00114 -0.00462 0.00282
V12 -0.00306 0.00104 0.00241
Rb1 -0.00026 0.00220 -0.00233
Rb2 0.00065 -0.00075 0.00099
Rb3 0.00101 -0.00036 -0.00105
Rb4 0.00149 -0.00049 -0.00010
Tl1 0.00491 -0.00248 -0.00194
Tl2 0.00318 0.00194 -0.00286
Tl3 -0.00250 0.00107 0.00331
Tl4 -0.00060 -0.00790 -0.02232

Tl4 moved by -0.00156 -0.00347 -0.01451
Cl1 -0.00119 0.00185 0.00041
Cl2 -0.00044 0.00145 0.00106
Cl3 0.00010 0.00011 -0.00224
Cl4 -0.00103 0.00066 0.00164
Cl5 0.00238 -0.00043 0.00029
Cl6 -0.00108 0.00156 0.00186
Cl7 0.00172 -0.00133 0.00124
Cl8 -0.00279 0.00007 -0.00520
Cl9 0.00116 0.00042 0.00242
Cl10 -0.00428 -0.00153 -0.00532
Cl11 0.00106 0.00113 -0.00001
Cl12 0.00059 -0.00070 -0.00146
Cl13 -0.00044 -0.00075 0.00016
Cl14 0.00084 -0.00006 0.00146
Cl15 -0.00199 0.00169 -0.00109
Cl16 0.00023 -0.00031 0.00122
Cl17 0.00098 -0.00056 0.00075
Cl18 -0.00166 -0.00003 0.00112
Cl19 0.00152 0.00154 0.00034
Cl20 -0.00302 0.00056 -0.00246
Cl21 -0.00018 -0.00023 0.00206
Cl22 -0.00224 0.00168 -0.00181
Cl23 0.00016 -0.00109 -0.00044
Cl24 -0.00197 -0.00002 0.00052
Cl25 0.00106 -0.00050 0.00014
Cl26 -0.00153 -0.00040 0.00110
Cl27 -0.00282 0.00011 -0.00147
Cl28 -0.00175 0.00069 0.00093
Cl29 0.00313 -0.00123 0.00064
Cl30 -0.00253 0.00191 0.00135
Cl31 0.00050 -0.00201 -0.00155
Cl32 -0.00156 0.00195 -0.00202
Cl33 0.00007 -0.00031 0.00277
Cl34 -0.00206 0.00218 -0.00366
Cl35 0.00043 -0.00090 -0.00099
Cl36 -0.00108 0.00073 -0.00090
K1 -0.00059 -0.00047 -0.00214
K2 0.00132 -0.00052 -0.00192
K3 0.00106 -0.00066 -0.00117
K4 -0.00009 -0.00096 0.00058
V1 0.00078 0.00280 0.00053
V2 0.00410 -0.00069 -0.00239
V3 -0.00029 -0.00329 -0.00227
V4 -0.00036 -0.00090 -0.00060
V5 0.00192 -0.00203 0.00096
V6 0.00024 0.00128 0.00196
V7 0.00057 -0.00003 -0.00314
V8 -0.00181 0.00038 -0.00242
V9 -0.00057 -0.00141 -0.00047
V10 0.00183 -0.00343 0.00037
V11 0.00147 0.00184 -0.00239
V12 0.00056 -0.00082 -0.00535
Rb1 -0.00120 -0.00118 0.00365
Rb2 0.00055 0.00068 -0.00256
Rb3 -0.00164 0.00157 0.00047
Rb4 0.00121 -0.00044 -0.00210
Tl1 0.00373 -0.00154 -0.00037
Tl2 0.00308 -0.00186 0.00526
Tl3 -0.00162 0.00056 -0.00052
Tl4 0.00547 0.00321 0.02320
```

### The modes' shifts

Each relaxed mode's eigenvector was applied to the two cells' dynamical matrices, which gives its frequency in each to first order and keeps the modes paired. The bulk modulus from the two cells is 0.6827/0.02400 = 28.4 GPa. For the highest mode the slope is (311.36 − 306.96)/0.6827 = 6.44 cm⁻¹ per GPa, and its Grüneisen parameter, the modulus times the slope over the frequency, is 28.4 × 6.44/309.2 = 0.59. An error bar is half the difference between the slopes from squeezing and from stretching, so it holds both the noise and the curvature.

| cm⁻¹ | Symmetry | Squeezed | Stretched | Slope (cm⁻¹ per GPa) | Grüneisen parameter | Kinetic energy and motion |
| --- | --- | --- | --- | --- | --- | --- |
| 33.35 | A | 34.44 | 32.28 | 3.17 ± 0.09 | 2.70 | Tl 86% |
| 34.63 | A | 35.92 | 33.36 | 3.75 ± 0.09 | 3.08 | Tl 96% |
| 37.06 | A | 38.04 | 36.11 | 2.82 ± 0.05 | 2.17 | Tl 76% |
| 38.40 | A | 39.38 | 37.45 | 2.82 ± 0.03 | 2.09 | Tl 66%, Cl 20% |
| 40.26 | A | 41.77 | 38.76 | 4.41 ± 0.11 | 3.12 | Tl 93% |
| 42.78 | A | 44.14 | 41.45 | 3.95 ± 0.09 | 2.63 | Tl 80% |
| 43.39 | A | 44.58 | 42.26 | 3.40 ± 0.02 | 2.23 | Tl 40%, Cl 32%, V 20% |
| 43.85 | A | 45.11 | 42.63 | 3.64 ± 0.05 | 2.36 | Tl 69%, Cl 16% |
| 44.76 | A | 45.86 | 43.69 | 3.18 ± 0.05 | 2.02 | Tl 54%, Cl 25% |
| 46.95 | A | 48.22 | 45.72 | 3.67 ± 0.07 | 2.22 | Tl 77% |
| 47.81 | A | 48.93 | 46.73 | 3.21 ± 0.04 | 1.91 | Tl 68%, Cl 15% |
| 48.21 | A | 49.54 | 46.91 | 3.85 ± 0.07 | 2.27 | Tl 64%, Cl 16% |
| 50.56 | A | 51.47 | 49.66 | 2.65 ± 0.06 | 1.49 | Tl 69%, Cl 16% |
| 53.15 | A | 54.37 | 51.95 | 3.55 ± 0.07 | 1.90 | Tl 65%, Cl 17% |
| 57.19 | A | 58.38 | 55.98 | 3.52 ± 0.13 | 1.75 | Rb 50%, Cl 26% |
| 63.33 | A | 64.57 | 62.13 | 3.56 ± 0.06 | 1.60 | Rb 53%, Cl 28% |
| 64.05 | A | 65.27 | 62.86 | 3.54 ± 0.07 | 1.57 | Rb 51%, Cl 26% |
| 65.85 | A | 67.20 | 64.52 | 3.94 ± 0.10 | 1.70 | Cl 42%, Rb 30%, V 19% |
| 66.84 | A | 68.43 | 65.28 | 4.62 ± 0.12 | 1.97 | Rb 48%, Cl 29% |
| 67.82 | A | 69.40 | 66.28 | 4.57 ± 0.09 | 1.92 | Rb 50%, Cl 30% |
| 68.05 | A | 69.83 | 66.32 | 5.14 ± 0.10 | 2.15 | Rb 39%, Cl 32%, V 16% |
| 70.96 | A | 72.28 | 69.68 | 3.82 ± 0.07 | 1.53 | Rb 44%, Cl 30% |
| 71.72 | A | 73.16 | 70.28 | 4.21 ± 0.12 | 1.67 | Cl 37%, Rb 35%, V 16% |
| 73.26 | A | 74.94 | 71.64 | 4.84 ± 0.07 | 1.88 | Rb 39%, Cl 28%, K 17% |
| 74.84 | A | 76.18 | 73.56 | 3.84 ± 0.05 | 1.46 | Rb 53%, Cl 27% |
| 75.65 | A | 77.24 | 74.12 | 4.57 ± 0.07 | 1.72 | Rb 42%, Cl 29% |
| 76.18 | A | 77.51 | 74.94 | 3.77 ± 0.03 | 1.41 | Cl 38%, Rb 24%, K 20% |
| 79.45 | A | 80.86 | 78.03 | 4.16 ± 0.14 | 1.49 | Cl 43%, K 26%, V 19% |
| 80.24 | A | 82.13 | 78.40 | 5.47 ± 0.09 | 1.94 | Cl 33%, Rb 26%, K 25% |
| 81.19 | A | 82.65 | 79.79 | 4.20 ± 0.06 | 1.47 | Cl 40%, Rb 25%, V 19% |
| 82.42 | A | 83.91 | 81.00 | 4.26 ± 0.04 | 1.47 | Cl 46%, V 20%, K 18% |
| 83.47 | A | 85.07 | 81.91 | 4.63 ± 0.08 | 1.58 | Cl 39%, Rb 23%, K 19% |
| 85.14 | A | 86.68 | 83.60 | 4.51 ± 0.13 | 1.51 | Cl 35%, Rb 30%, K 18% |
| 86.79 | A | 88.47 | 85.18 | 4.82 ± 0.07 | 1.58 | Cl 46%, V 22%, K 20% |
| 88.49 | A | 90.50 | 86.52 | 5.83 ± 0.14 | 1.87 | Cl 41%, Rb 20%, K 19% |
| 89.24 | A | 91.38 | 87.14 | 6.21 ± 0.12 | 1.98 | K 37%, Cl 34% |
| 91.12 | A | 92.88 | 89.43 | 5.04 ± 0.05 | 1.57 | Cl 43%, K 28%, V 20% |
| 91.33 | A | 93.27 | 89.42 | 5.64 ± 0.12 | 1.76 | Cl 45%, V 20%, K 20% |
| 92.42 | A | 94.32 | 90.59 | 5.46 ± 0.06 | 1.68 | Cl 32%, K 27%, Rb 26% |
| 93.71 | A | 95.41 | 92.05 | 4.92 ± 0.09 | 1.49 | Cl 51%, V 30% |
| 94.63 | A | 96.26 | 93.07 | 4.67 ± 0.06 | 1.40 | Cl 53%, V 37% |
| 94.89 | A | 96.31 | 93.51 | 4.10 ± 0.06 | 1.23 | Cl 47%, V 26% |
| 97.07 | A | 98.78 | 95.38 | 4.98 ± 0.12 | 1.46 | Cl 40%, Rb 25%, V 20% |
| 97.93 | A | 99.79 | 96.14 | 5.34 ± 0.05 | 1.55 | Cl 36%, Rb 23%, K 20% |
| 100.22 | A | 101.98 | 98.48 | 5.14 ± 0.12 | 1.46 | K 37%, Cl 37% |
| 101.03 | A | 102.64 | 99.45 | 4.68 ± 0.09 | 1.32 | Cl 43%, K 34% |
| 101.89 | A | 103.78 | 100.02 | 5.50 ± 0.13 | 1.54 | Cl 41%, K 23%, V 20% |
| 104.97 | A | 106.71 | 103.28 | 5.03 ± 0.11 | 1.36 | Cl 47%, K 22%, V 19% |
| 106.31 | A | 108.12 | 104.57 | 5.20 ± 0.09 | 1.39 | Cl 53%, V 21%, K 20% |
| 107.68 | A | 109.25 | 106.11 | 4.59 ± 0.14 | 1.21 | Cl 53%, V 27% |
| 107.96 | A | 109.56 | 106.37 | 4.67 ± 0.12 | 1.23 | Cl 54%, V 24%, K 16% |
| 109.30 | A | 110.67 | 107.99 | 3.92 ± 0.05 | 1.02 | Cl 54%, V 28% |
| 111.11 | A | 112.68 | 109.58 | 4.54 ± 0.08 | 1.16 | Cl 58%, V 23% |
| 111.70 | A | 113.29 | 110.17 | 4.57 ± 0.08 | 1.16 | Cl 61%, V 25% |
| 113.39 | A | 115.45 | 111.38 | 5.97 ± 0.10 | 1.50 | Cl 46%, K 28%, V 17% |
| 114.07 | A | 115.82 | 112.37 | 5.06 ± 0.08 | 1.26 | Cl 49%, V 23%, K 18% |
| 115.26 | A | 116.80 | 113.76 | 4.46 ± 0.08 | 1.10 | Cl 44%, K 25%, V 24% |
| 117.96 | A | 120.10 | 115.88 | 6.18 ± 0.12 | 1.49 | Cl 49%, K 28%, V 16% |
| 119.88 | A | 122.10 | 117.73 | 6.39 ± 0.10 | 1.52 | Cl 51%, K 22%, V 19% |
| 120.97 | A | 123.07 | 118.93 | 6.07 ± 0.11 | 1.43 | Cl 64%, K 20% |
| 122.52 | A | 124.49 | 120.61 | 5.69 ± 0.09 | 1.32 | Cl 66%, K 17% |
| 124.49 | A | 126.55 | 122.50 | 5.94 ± 0.10 | 1.36 | Cl 89% |
| 125.23 | A | 127.64 | 122.91 | 6.93 ± 0.09 | 1.58 | Cl 71% |
| 125.77 | A | 128.30 | 123.29 | 7.34 ± 0.16 | 1.66 | Cl 77% |
| 126.60 | A | 128.93 | 124.34 | 6.72 ± 0.11 | 1.51 | Cl 81% |
| 129.12 | A | 131.59 | 126.72 | 7.13 ± 0.13 | 1.57 | Cl 72% |
| 129.93 | A | 132.04 | 127.89 | 6.07 ± 0.09 | 1.33 | Cl 83% |
| 131.44 | A | 133.89 | 129.07 | 7.06 ± 0.12 | 1.53 | Cl 77% |
| 132.43 | A | 135.17 | 129.78 | 7.90 ± 0.13 | 1.70 | Cl 70%, K 18% |
| 133.36 | A | 135.93 | 130.85 | 7.44 ± 0.14 | 1.59 | Cl 72%, K 16% |
| 134.29 | A | 136.55 | 132.11 | 6.49 ± 0.10 | 1.38 | Cl 75% |
| 134.75 | A | 137.18 | 132.38 | 7.03 ± 0.13 | 1.48 | Cl 77% |
| 136.41 | A | 138.96 | 133.92 | 7.38 ± 0.14 | 1.54 | Cl 79% |
| 137.79 | A | 140.17 | 135.47 | 6.88 ± 0.13 | 1.42 | Cl 73% |
| 139.42 | A | 142.03 | 136.87 | 7.56 ± 0.14 | 1.54 | Cl 70% |
| 139.94 | A | 142.41 | 137.53 | 7.15 ± 0.14 | 1.45 | Cl 64%, V 20% |
| 141.06 | A | 143.44 | 138.74 | 6.89 ± 0.14 | 1.39 | Cl 70%, V 19% |
| 142.12 | A | 144.12 | 140.18 | 5.77 ± 0.09 | 1.15 | Cl 69%, V 19% |
| 142.39 | A | 145.15 | 139.72 | 7.96 ± 0.13 | 1.59 | Cl 68%, K 16% |
| 143.46 | A | 146.32 | 140.67 | 8.27 ± 0.17 | 1.64 | Cl 64%, V 17% |
| 144.78 | A | 147.22 | 142.38 | 7.09 ± 0.14 | 1.39 | Cl 69%, V 16% |
| 148.09 | A | 150.52 | 145.75 | 6.99 ± 0.11 | 1.34 | Cl 79% |
| 148.52 | A | 151.00 | 146.11 | 7.17 ± 0.14 | 1.37 | Cl 74%, V 16% |
| 149.83 | A | 152.38 | 147.34 | 7.38 ± 0.14 | 1.40 | Cl 79% |
| 151.09 | A | 153.70 | 148.56 | 7.52 ± 0.13 | 1.42 | Cl 79% |
| 152.18 | A | 154.53 | 149.89 | 6.79 ± 0.13 | 1.27 | Cl 78%, V 16% |
| 152.78 | A | 155.37 | 150.25 | 7.50 ± 0.14 | 1.40 | Cl 76%, V 17% |
| 154.85 | A | 157.98 | 151.78 | 9.07 ± 0.20 | 1.67 | Cl 77% |
| 155.15 | A | 157.68 | 152.67 | 7.33 ± 0.16 | 1.34 | Cl 80%, V 15% |
| 156.27 | A | 158.75 | 153.87 | 7.15 ± 0.11 | 1.30 | Cl 80% |
| 156.82 | A | 159.97 | 153.73 | 9.13 ± 0.20 | 1.66 | Cl 77% |
| 158.29 | A | 161.06 | 155.59 | 8.01 ± 0.14 | 1.44 | Cl 79% |
| 159.87 | A | 162.91 | 156.90 | 8.81 ± 0.19 | 1.57 | Cl 81% |
| 162.63 | A | 165.89 | 159.44 | 9.45 ± 0.20 | 1.65 | Cl 75% |
| 164.37 | A | 166.98 | 161.83 | 7.54 ± 0.14 | 1.31 | Cl 87% |
| 164.41 | A | 167.33 | 161.56 | 8.44 ± 0.17 | 1.46 | Cl 79% |
| 165.66 | A | 168.26 | 163.12 | 7.54 ± 0.14 | 1.29 | Cl 87% |
| 166.46 | A | 169.33 | 163.66 | 8.29 ± 0.15 | 1.42 | Cl 79% |
| 170.69 | A | 172.89 | 168.55 | 6.36 ± 0.10 | 1.06 | Cl 71%, V 21% |
| 171.13 | A | 173.37 | 168.96 | 6.46 ± 0.10 | 1.07 | Cl 74%, V 19% |
| 171.38 | A | 173.93 | 168.90 | 7.38 ± 0.13 | 1.22 | Cl 81% |
| 172.57 | A | 175.15 | 170.06 | 7.45 ± 0.14 | 1.23 | Cl 83% |
| 173.06 | A | 175.50 | 170.69 | 7.05 ± 0.13 | 1.16 | Cl 77% |
| 174.41 | A | 177.25 | 171.64 | 8.23 ± 0.16 | 1.34 | Cl 82% |
| 174.84 | A | 177.53 | 172.22 | 7.77 ± 0.16 | 1.26 | Cl 87% |
| 177.88 | A | 180.33 | 175.44 | 7.17 ± 0.21 | 1.15 | Cl 98%; stretches V–Cl |
| 178.77 | A | 181.18 | 176.38 | 7.04 ± 0.20 | 1.12 | Cl 98%; stretches V–Cl |
| 179.37 | A | 181.84 | 176.91 | 7.22 ± 0.20 | 1.15 | Cl 98%; stretches V–Cl |
| 179.99 | A | 182.54 | 177.45 | 7.46 ± 0.22 | 1.18 | Cl 99%; stretches V–Cl |
| 181.98 | A | 184.20 | 179.82 | 6.42 ± 0.14 | 1.00 | Cl 95% |
| 182.99 | A | 185.24 | 180.79 | 6.52 ± 0.14 | 1.01 | Cl 96% |
| 183.20 | A | 185.45 | 181.00 | 6.51 ± 0.14 | 1.01 | Cl 96%; stretches V–Cl |
| 184.17 | A | 186.41 | 181.99 | 6.47 ± 0.13 | 1.00 | Cl 96%; stretches V–Cl |
| 187.16 | A | 189.40 | 184.94 | 6.53 ± 0.18 | 0.99 | Cl 98%; stretches V–Cl |
| 187.47 | A | 189.78 | 185.19 | 6.71 ± 0.18 | 1.02 | Cl 98%; stretches V–Cl |
| 188.52 | A | 190.89 | 186.18 | 6.90 ± 0.19 | 1.04 | Cl 97%; stretches V–Cl |
| 188.94 | A | 191.33 | 186.57 | 6.97 ± 0.18 | 1.05 | Cl 97%; stretches V–Cl |
| 196.32 | A | 198.13 | 194.54 | 5.25 ± 0.13 | 0.76 | Cl 95% |
| 197.38 | A | 199.15 | 195.63 | 5.16 ± 0.12 | 0.74 | Cl 96% |
| 198.90 | A | 200.60 | 197.21 | 4.97 ± 0.16 | 0.71 | Cl 98%; stretches V–Cl |
| 199.65 | A | 201.59 | 197.74 | 5.64 ± 0.13 | 0.80 | Cl 96% |
| 200.60 | A | 202.79 | 198.46 | 6.35 ± 0.14 | 0.90 | Cl 97%; stretches V–Cl |
| 200.85 | A | 202.84 | 198.89 | 5.78 ± 0.15 | 0.82 | Cl 96% |
| 202.55 | A | 204.64 | 200.50 | 6.05 ± 0.13 | 0.85 | Cl 98%; stretches V–Cl |
| 203.26 | A | 205.22 | 201.35 | 5.66 ± 0.11 | 0.79 | Cl 97%; stretches V–Cl |
| 203.79 | A | 206.10 | 201.54 | 6.67 ± 0.13 | 0.93 | Cl 97%; stretches V–Cl |
| 204.52 | A | 206.76 | 202.33 | 6.48 ± 0.12 | 0.90 | Cl 97%; stretches V–Cl |
| 208.11 | A | 210.08 | 206.19 | 5.70 ± 0.11 | 0.78 | Cl 97%; stretches V–Cl |
| 210.05 | A | 212.34 | 207.80 | 6.66 ± 0.15 | 0.90 | Cl 98%; stretches V–Cl |
| 225.04 | A | 227.00 | 223.13 | 5.68 ± 0.11 | 0.72 | Cl 94%; stretches V–Cl |
| 225.22 | A | 227.21 | 223.27 | 5.77 ± 0.12 | 0.73 | Cl 92%; stretches V–Cl |
| 225.37 | A | 227.38 | 223.41 | 5.81 ± 0.12 | 0.73 | Cl 91%; stretches V–Cl |
| 226.23 | A | 228.23 | 224.28 | 5.78 ± 0.12 | 0.73 | Cl 92%; stretches V–Cl |
| 226.95 | A | 228.84 | 225.09 | 5.50 ± 0.13 | 0.69 | Cl 86%; stretches V–Cl |
| 227.27 | A | 229.16 | 225.42 | 5.48 ± 0.14 | 0.69 | Cl 85%; stretches V–Cl |
| 227.92 | A | 229.83 | 226.03 | 5.57 ± 0.14 | 0.70 | Cl 83%, V 16%; stretches V–Cl |
| 228.33 | A | 230.23 | 226.47 | 5.51 ± 0.13 | 0.69 | Cl 88%; stretches V–Cl |
| 229.70 | A | 231.84 | 227.64 | 6.15 ± 0.10 | 0.76 | Cl 95%; stretches V–Cl |
| 230.86 | A | 233.05 | 228.75 | 6.30 ± 0.10 | 0.78 | Cl 96%; stretches V–Cl |
| 232.99 | A | 234.89 | 231.11 | 5.54 ± 0.15 | 0.68 | Cl 94%; stretches V–Cl |
| 233.63 | A | 236.73 | 230.53 | 9.08 ± 0.29 | 1.11 | Cl 56%, V 44%; stretches V–Cl |
| 233.79 | A | 236.83 | 230.75 | 8.91 ± 0.28 | 1.08 | Cl 57%, V 43%; stretches V–Cl |
| 234.57 | A | 236.64 | 232.53 | 6.02 ± 0.15 | 0.73 | Cl 94%; stretches V–Cl |
| 235.97 | A | 239.14 | 232.81 | 9.26 ± 0.29 | 1.12 | Cl 58%, V 42%; stretches V–Cl |
| 236.40 | A | 239.66 | 233.12 | 9.58 ± 0.33 | 1.15 | Cl 51%, V 49%; stretches V–Cl |
| 238.28 | A | 241.72 | 234.84 | 10.07 ± 0.31 | 1.20 | Cl 58%, V 42%; stretches V–Cl |
| 240.74 | A | 244.27 | 237.22 | 10.31 ± 0.32 | 1.22 | Cl 57%, V 43%; stretches V–Cl |
| 241.20 | A | 244.65 | 237.75 | 10.09 ± 0.31 | 1.19 | Cl 55%, V 45%; stretches V–Cl |
| 242.43 | A | 245.96 | 238.91 | 10.33 ± 0.31 | 1.21 | Cl 60%, V 40%; stretches V–Cl |
| 244.27 | A | 247.73 | 240.81 | 10.14 ± 0.33 | 1.18 | V 54%, Cl 45%; stretches V–Cl |
| 245.81 | A | 249.42 | 242.21 | 10.56 ± 0.32 | 1.22 | Cl 53%, V 47%; stretches V–Cl |
| 248.42 | A | 252.21 | 244.66 | 11.06 ± 0.32 | 1.27 | Cl 52%, V 48%; stretches V–Cl |
| 248.53 | A | 252.33 | 244.76 | 11.10 ± 0.32 | 1.27 | Cl 52%, V 48%; stretches V–Cl |
| 256.22 | A | 258.87 | 253.58 | 7.75 ± 0.23 | 0.86 | V 58%, Cl 42%; stretches V–Cl |
| 257.10 | A | 260.12 | 254.08 | 8.85 ± 0.26 | 0.98 | V 55%, Cl 45%; stretches V–Cl |
| 258.71 | A | 261.77 | 255.65 | 8.96 ± 0.26 | 0.99 | V 54%, Cl 46%; stretches V–Cl |
| 259.37 | A | 262.41 | 256.35 | 8.88 ± 0.25 | 0.97 | V 54%, Cl 46%; stretches V–Cl |
| 260.11 | A | 263.07 | 257.16 | 8.66 ± 0.25 | 0.95 | V 55%, Cl 45%; stretches V–Cl |
| 263.10 | A | 265.74 | 260.46 | 7.73 ± 0.23 | 0.84 | V 56%, Cl 43%; stretches V–Cl |
| 263.71 | A | 266.76 | 260.69 | 8.89 ± 0.24 | 0.96 | V 52%, Cl 48%; stretches V–Cl |
| 265.03 | A | 268.15 | 261.95 | 9.08 ± 0.25 | 0.97 | V 51%, Cl 48%; stretches V–Cl |
| 265.89 | A | 268.98 | 262.82 | 9.01 ± 0.25 | 0.96 | V 52%, Cl 48%; stretches V–Cl |
| 266.78 | A | 269.81 | 263.77 | 8.85 ± 0.26 | 0.94 | V 53%, Cl 47%; stretches V–Cl |
| 268.65 | A | 271.61 | 265.71 | 8.64 ± 0.23 | 0.91 | V 51%, Cl 49%; stretches V–Cl |
| 269.32 | A | 272.16 | 266.50 | 8.29 ± 0.22 | 0.88 | V 51%, Cl 49%; stretches V–Cl |
| 279.38 | A | 281.84 | 276.93 | 7.19 ± 0.23 | 0.73 | V 59%, Cl 41%; stretches V–Cl |
| 280.57 | A | 282.83 | 278.30 | 6.64 ± 0.23 | 0.67 | V 61%, Cl 39%; stretches V–Cl |
| 282.32 | A | 284.69 | 279.94 | 6.96 ± 0.24 | 0.70 | V 59%, Cl 41%; stretches V–Cl |
| 282.35 | A | 284.79 | 279.91 | 7.15 ± 0.23 | 0.72 | V 59%, Cl 41%; stretches V–Cl |
| 282.70 | A | 284.97 | 280.41 | 6.68 ± 0.23 | 0.67 | V 60%, Cl 40%; stretches V–Cl |
| 284.51 | A | 286.79 | 282.23 | 6.68 ± 0.22 | 0.67 | V 58%, Cl 42%; stretches V–Cl |
| 285.98 | A | 288.46 | 283.51 | 7.25 ± 0.22 | 0.72 | V 58%, Cl 42%; stretches V–Cl |
| 287.54 | A | 290.04 | 285.05 | 7.31 ± 0.21 | 0.72 | V 57%, Cl 43%; stretches V–Cl |
| 288.77 | A | 291.29 | 286.27 | 7.35 ± 0.22 | 0.72 | V 57%, Cl 43%; stretches V–Cl |
| 288.92 | A | 291.44 | 286.42 | 7.35 ± 0.21 | 0.72 | V 57%, Cl 43%; stretches V–Cl |
| 295.73 | A | 298.14 | 293.32 | 7.06 ± 0.21 | 0.68 | V 54%, Cl 46%; stretches V–Cl |
| 309.16 | A | 311.36 | 306.96 | 6.44 ± 0.20 | 0.59 | V 59%, Cl 41%; stretches V–Cl |

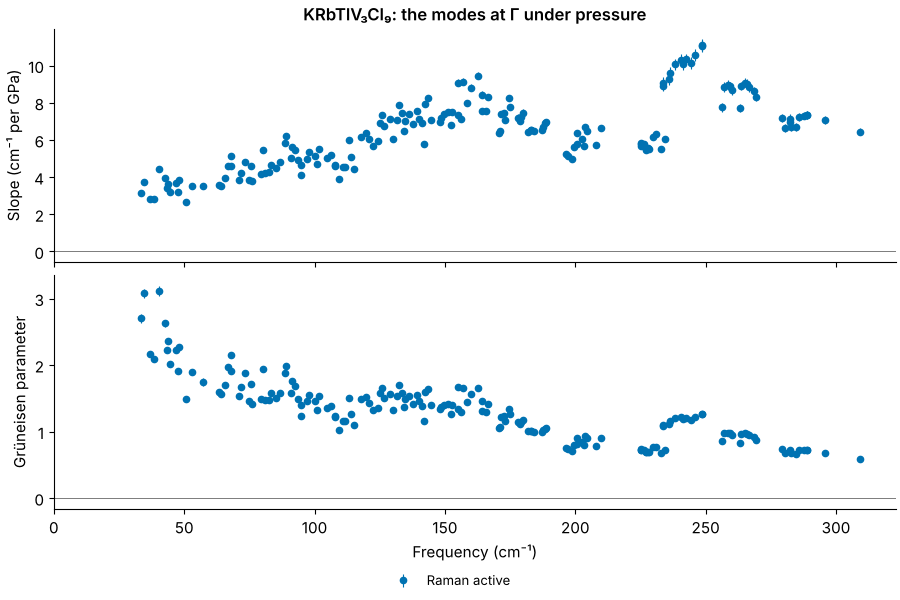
The slope with pressure (top) and the Grüneisen parameter (bottom) of each mode at Γ of polymorph S1289 of KRbTlV3Cl9. An error bar is half the difference between the slopes from squeezing and from stretching.

The error bars are numerical, and rounded up. They leave out the functional's own error, which is usually the larger, and all effects of temperature.


```
Our DFT code, r²SCAN+rVV10+U with spin, the forces in the squeezed cell: 60 atoms (P1 at rest), 3×3×2 k-points, 500 eV, 18 s (median of 361 runs) on one NVIDIA GB200 GPU
Our DFT code, r²SCAN+rVV10+U with spin, the forces in the stretched cell: 60 atoms (P1 at rest), 3×3×2 k-points, 500 eV, 18 s (median of 361 runs) on one NVIDIA GB200 GPU
```

## The linear electro-optic effect: polymorph S1289 of KRbTlV3Cl9

The modes are from r²SCAN+rVV10 with a Hubbard U of 3.67 eV on V, and the response to a field from HSE06, in our DFT code. The log of the vibrations tells of the spins and the U.

A field changes the inverse of ε∞ by r times the field, which is the linear electro-optic effect. In a field too fast for the crystal to change its shape, r has two parts. The electrons' is −4d/n⁴ along a principal axis, from the second-harmonic tensor d that was calculated for the second harmonics, in HSE06. In pm/V, with the light's pairs xx, yy, zz, yz, xz and xy as rows and the field along x, y and z as columns, it is:

```
-0.286   0.077   0.002
-0.077   0.075   0.060
 0.098  -0.038   0.023
 0.037   0.062  -0.037
 0.002   0.037   0.097
 0.077  -0.078   0.035
```

The ions' part comes from modes that both carry a dipole p and have a Raman tensor R. A field E moves the mode by p·E/ω², which changes ε∞ by 4πR/V times that. The dipoles and tensors are those calculated for the infrared and Raman spectra. The tensors are from frozen modes in HSE06, in version 0.2.0. Each mode gives the following to r₁₁, the largest entry of the whole, and to its own largest entry, in pm/V:

| cm⁻¹ | Symmetry | Size of p (e/√amu) | Size of R (Å²/√amu) | To r₁₁ | Its largest |
| --- | --- | --- | --- | --- | --- |
| 33.4 | A | 0.0877 | 0.256 | -0.1493 | 0.3212 |
| 34.6 | A | 0.0195 | 0.120 | -0.0009 | 0.0190 |
| 37.1 | A | 0.0825 | 0.182 | 0.0295 | 0.1286 |
| 38.4 | A | 0.0604 | 0.100 | 0.0148 | 0.0405 |
| 40.3 | A | 0.0243 | 0.131 | 0.0041 | 0.0280 |
| 42.8 | A | 0.1144 | 0.170 | -0.0083 | 0.1297 |
| 43.4 | A | 0.0343 | 0.174 | 0.0163 | 0.0392 |
| 43.8 | A | 0.1563 | 0.212 | -0.0605 | 0.1754 |
| 44.8 | A | 0.1374 | 0.114 | -0.0214 | 0.0749 |
| 47.0 | A | 0.0325 | 0.199 | 0.0069 | 0.0268 |
| 47.8 | A | 0.1033 | 0.114 | 0.0034 | 0.0396 |
| 48.2 | A | 0.1112 | 0.201 | -0.0436 | 0.1308 |
| 50.6 | A | 0.1140 | 0.194 | 0.0406 | 0.0787 |
| 53.1 | A | 0.1302 | 0.215 | 0.0047 | 0.0896 |
| 57.2 | A | 0.1117 | 0.329 | -0.1004 | 0.1004 |
| 63.3 | A | 0.1895 | 0.178 | -0.0030 | 0.1113 |
| 64.0 | A | 0.1586 | 0.168 | -0.1030 | 0.1030 |
| 65.8 | A | 0.1991 | 0.125 | -0.0313 | 0.0657 |
| 66.8 | A | 0.0399 | 0.150 | -0.0005 | 0.0154 |
| 67.8 | A | 0.1443 | 0.183 | 0.0071 | 0.0744 |
| 68.1 | A | 0.0253 | 0.113 | -0.0026 | 0.0059 |
| 71.0 | A | 0.0320 | 0.133 | 0.0047 | 0.0070 |
| 71.7 | A | 0.0686 | 0.312 | 0.0214 | 0.0458 |
| 73.3 | A | 0.0472 | 0.171 | 0.0057 | 0.0172 |
| 74.8 | A | 0.1252 | 0.130 | 0.0352 | 0.0352 |
| 75.7 | A | 0.0845 | 0.093 | -0.0002 | 0.0160 |
| 76.2 | A | 0.1810 | 0.137 | 0.0155 | 0.0407 |
| 79.4 | A | 0.0540 | 0.325 | 0.0206 | 0.0361 |
| 80.2 | A | 0.2043 | 0.143 | -0.0056 | 0.0445 |
| 81.2 | A | 0.1017 | 0.205 | 0.0011 | 0.0226 |
| 82.4 | A | 0.0841 | 0.197 | -0.0203 | 0.0203 |
| 83.5 | A | 0.1150 | 0.166 | -0.0169 | 0.0313 |
| 85.1 | A | 0.0291 | 0.157 | 0.0014 | 0.0054 |
| 86.8 | A | 0.0186 | 0.136 | -0.0001 | 0.0037 |
| 88.5 | A | 0.1073 | 0.128 | 0.0003 | 0.0228 |
| 89.2 | A | 0.0633 | 0.095 | 0.0019 | 0.0082 |
| 91.1 | A | 0.1537 | 0.197 | -0.0008 | 0.0434 |
| 91.3 | A | 0.0230 | 0.204 | 0.0031 | 0.0056 |
| 92.4 | A | 0.1612 | 0.163 | -0.0060 | 0.0443 |
| 93.7 | A | 0.1340 | 0.222 | 0.0009 | 0.0364 |
| 94.6 | A | 0.0538 | 0.189 | -0.0008 | 0.0110 |
| 94.9 | A | 0.0664 | 0.114 | 0.0009 | 0.0106 |
| 97.1 | A | 0.0828 | 0.202 | -0.0034 | 0.0196 |
| 97.9 | A | 0.0319 | 0.185 | -0.0015 | 0.0073 |
| 100.2 | A | 0.0573 | 0.136 | -0.0026 | 0.0065 |
| 101.0 | A | 0.1044 | 0.158 | -0.0043 | 0.0176 |
| 101.9 | A | 0.0506 | 0.148 | -0.0028 | 0.0068 |
| 105.0 | A | 0.1013 | 0.216 | 0.0039 | 0.0290 |
| 106.3 | A | 0.0764 | 0.345 | -0.0205 | 0.0206 |
| 107.7 | A | 0.0789 | 0.154 | -0.0024 | 0.0105 |
| 108.0 | A | 0.0607 | 0.141 | 0.0027 | 0.0063 |
| 109.3 | A | 0.0919 | 0.266 | 0.0006 | 0.0199 |
| 111.1 | A | 0.1029 | 0.119 | -0.0078 | 0.0078 |
| 111.7 | A | 0.1064 | 0.319 | -0.0033 | 0.0387 |
| 113.4 | A | 0.2182 | 0.286 | -0.0254 | 0.0590 |
| 114.1 | A | 0.0552 | 0.300 | -0.0032 | 0.0121 |
| 115.3 | A | 0.0385 | 0.179 | 0.0024 | 0.0059 |
| 118.0 | A | 0.1070 | 0.296 | 0.0037 | 0.0297 |
| 119.9 | A | 0.1649 | 0.741 | -0.1003 | 0.1003 |
| 121.0 | A | 0.1862 | 0.469 | 0.0014 | 0.0686 |
| 122.5 | A | 0.2546 | 0.316 | -0.0111 | 0.0579 |
| 124.5 | A | 0.0914 | 0.304 | -0.0135 | 0.0214 |
| 125.2 | A | 0.1655 | 0.527 | -0.0241 | 0.0412 |
| 125.8 | A | 0.3176 | 0.449 | -0.0697 | 0.0902 |
| 126.6 | A | 0.1447 | 0.562 | 0.0013 | 0.0681 |
| 129.1 | A | 0.3221 | 0.589 | 0.0000 | 0.1578 |
| 129.9 | A | 0.1502 | 0.627 | -0.0171 | 0.0591 |
| 131.4 | A | 0.1178 | 0.535 | -0.0221 | 0.0275 |
| 132.4 | A | 0.3108 | 0.304 | -0.0293 | 0.0586 |
| 133.4 | A | 0.2022 | 0.374 | -0.0182 | 0.0483 |
| 134.3 | A | 0.1299 | 0.371 | -0.0025 | 0.0301 |
| 134.7 | A | 0.2570 | 0.356 | -0.0384 | 0.0502 |
| 136.4 | A | 0.1637 | 0.386 | 0.0022 | 0.0342 |
| 137.8 | A | 0.2542 | 0.189 | 0.0037 | 0.0241 |
| 139.4 | A | 0.3064 | 0.228 | -0.0084 | 0.0336 |
| 139.9 | A | 0.1734 | 0.332 | 0.0275 | 0.0285 |
| 141.1 | A | 0.2658 | 0.277 | 0.0449 | 0.0449 |
| 142.1 | A | 0.1477 | 0.124 | 0.0028 | 0.0086 |
| 142.4 | A | 0.3117 | 0.277 | -0.0048 | 0.0602 |
| 143.5 | A | 0.1654 | 0.413 | -0.0078 | 0.0470 |
| 144.8 | A | 0.0954 | 0.204 | -0.0001 | 0.0102 |
| 148.1 | A | 0.0915 | 0.471 | 0.0099 | 0.0286 |
| 148.5 | A | 0.0449 | 0.575 | -0.0040 | 0.0147 |
| 149.8 | A | 0.0698 | 0.376 | 0.0028 | 0.0114 |
| 151.1 | A | 0.0410 | 0.538 | 0.0030 | 0.0088 |
| 152.2 | A | 0.0451 | 0.189 | -0.0006 | 0.0043 |
| 152.8 | A | 0.0989 | 0.311 | -0.0130 | 0.0142 |
| 154.8 | A | 0.0199 | 0.292 | -0.0004 | 0.0029 |
| 155.2 | A | 0.0296 | 0.509 | 0.0004 | 0.0076 |
| 156.3 | A | 0.1477 | 0.662 | -0.0531 | 0.0531 |
| 156.8 | A | 0.1252 | 0.491 | -0.0374 | 0.0374 |
| 158.3 | A | 0.0591 | 0.346 | -0.0139 | 0.0139 |
| 159.9 | A | 0.0843 | 0.323 | 0.0033 | 0.0072 |
| 162.6 | A | 0.2790 | 0.125 | -0.0067 | 0.0172 |
| 164.4 | A | 0.0741 | 0.523 | -0.0151 | 0.0151 |
| 164.4 | A | 0.0581 | 0.475 | -0.0005 | 0.0108 |
| 165.7 | A | 0.0526 | 0.224 | 0.0037 | 0.0037 |
| 166.5 | A | 0.1227 | 0.720 | 0.0450 | 0.0450 |
| 170.7 | A | 0.1694 | 0.376 | 0.0260 | 0.0260 |
| 171.1 | A | 0.1055 | 0.416 | 0.0064 | 0.0184 |
| 171.4 | A | 0.2689 | 0.222 | -0.0099 | 0.0263 |
| 172.6 | A | 0.1423 | 0.282 | -0.0099 | 0.0110 |
| 173.1 | A | 0.1550 | 0.815 | 0.0349 | 0.0459 |
| 174.4 | A | 0.0992 | 0.856 | 0.0132 | 0.0335 |
| 174.8 | A | 0.1895 | 0.270 | -0.0181 | 0.0181 |
| 177.9 | A | 0.0159 | 0.389 | 0.0006 | 0.0022 |
| 178.8 | A | 0.0091 | 0.463 | 0.0007 | 0.0012 |
| 179.4 | A | 0.0098 | 0.414 | 0.0003 | 0.0014 |
| 180.0 | A | 0.0170 | 0.309 | -0.0001 | 0.0020 |
| 182.0 | A | 0.0091 | 0.248 | -0.0006 | 0.0009 |
| 183.0 | A | 0.0168 | 0.116 | 0.0004 | 0.0007 |
| 183.2 | A | 0.0095 | 0.161 | 0.0000 | 0.0004 |
| 184.2 | A | 0.0023 | 0.247 | 0.0000 | 0.0002 |
| 187.2 | A | 0.0086 | 0.206 | -0.0003 | 0.0004 |
| 187.5 | A | 0.0093 | 0.210 | 0.0001 | 0.0005 |
| 188.5 | A | 0.0151 | 0.223 | 0.0000 | 0.0010 |
| 188.9 | A | 0.0103 | 0.427 | -0.0002 | 0.0017 |
| 196.3 | A | 0.0455 | 0.197 | 0.0006 | 0.0031 |
| 197.4 | A | 0.0300 | 0.202 | 0.0007 | 0.0020 |
| 198.9 | A | 0.0587 | 0.297 | 0.0009 | 0.0072 |
| 199.7 | A | 0.0206 | 0.255 | -0.0002 | 0.0013 |
| 200.6 | A | 0.0150 | 0.266 | -0.0002 | 0.0012 |
| 200.8 | A | 0.0166 | 0.146 | 0.0000 | 0.0010 |
| 202.6 | A | 0.0184 | 0.406 | 0.0003 | 0.0019 |
| 203.3 | A | 0.0316 | 0.762 | 0.0035 | 0.0053 |
| 203.8 | A | 0.0450 | 0.213 | 0.0010 | 0.0018 |
| 204.5 | A | 0.0098 | 0.559 | -0.0007 | 0.0016 |
| 208.1 | A | 0.0160 | 0.318 | -0.0002 | 0.0014 |
| 210.1 | A | 0.1131 | 0.498 | 0.0004 | 0.0199 |
| 225.0 | A | 0.0158 | 0.127 | -0.0001 | 0.0003 |
| 225.2 | A | 0.0234 | 0.179 | 0.0000 | 0.0011 |
| 225.4 | A | 0.0096 | 0.133 | 0.0000 | 0.0003 |
| 226.2 | A | 0.0384 | 0.253 | 0.0001 | 0.0029 |
| 226.9 | A | 0.0177 | 0.289 | 0.0003 | 0.0017 |
| 227.3 | A | 0.0185 | 0.215 | -0.0005 | 0.0011 |
| 227.9 | A | 0.0347 | 0.300 | -0.0001 | 0.0037 |
| 228.3 | A | 0.0220 | 0.121 | 0.0005 | 0.0007 |
| 229.7 | A | 0.0112 | 1.824 | -0.0011 | 0.0046 |
| 230.9 | A | 0.0232 | 2.321 | -0.0051 | 0.0145 |
| 233.0 | A | 0.0590 | 0.329 | 0.0000 | 0.0049 |
| 233.6 | A | 0.3121 | 0.172 | 0.0025 | 0.0162 |
| 233.8 | A | 0.1458 | 0.151 | 0.0000 | 0.0070 |
| 234.6 | A | 0.1908 | 0.375 | -0.0083 | 0.0258 |
| 236.0 | A | 0.2233 | 0.178 | 0.0005 | 0.0081 |
| 236.4 | A | 0.0169 | 0.185 | -0.0002 | 0.0011 |
| 238.3 | A | 0.4292 | 0.045 | 0.0006 | 0.0046 |
| 240.7 | A | 0.1259 | 0.190 | -0.0011 | 0.0052 |
| 241.2 | A | 0.5320 | 0.278 | 0.0039 | 0.0307 |
| 242.4 | A | 0.2129 | 0.208 | 0.0000 | 0.0116 |
| 244.3 | A | 0.9570 | 0.066 | 0.0020 | 0.0135 |
| 245.8 | A | 0.7275 | 0.226 | -0.0028 | 0.0357 |
| 248.4 | A | 0.1834 | 0.081 | 0.0003 | 0.0026 |
| 248.5 | A | 0.2504 | 0.169 | 0.0026 | 0.0091 |
| 256.2 | A | 0.9200 | 0.315 | -0.0225 | 0.0472 |
| 257.1 | A | 0.0656 | 0.290 | -0.0012 | 0.0021 |
| 258.7 | A | 0.0682 | 0.148 | -0.0004 | 0.0017 |
| 259.4 | A | 0.4247 | 0.283 | -0.0012 | 0.0195 |
| 260.1 | A | 0.5063 | 0.142 | 0.0035 | 0.0096 |
| 263.1 | A | 0.1993 | 0.105 | 0.0013 | 0.0053 |
| 263.7 | A | 0.0576 | 0.387 | -0.0005 | 0.0037 |
| 265.0 | A | 0.0541 | 0.273 | 0.0005 | 0.0025 |
| 265.9 | A | 0.0984 | 0.451 | -0.0006 | 0.0088 |
| 266.8 | A | 0.0769 | 0.220 | -0.0015 | 0.0023 |
| 268.6 | A | 0.0336 | 0.313 | 0.0000 | 0.0013 |
| 269.3 | A | 0.1177 | 0.171 | 0.0011 | 0.0027 |
| 279.4 | A | 0.1062 | 0.431 | 0.0001 | 0.0103 |
| 280.6 | A | 0.9408 | 0.339 | 0.0005 | 0.0506 |
| 282.3 | A | 0.4218 | 0.756 | -0.0060 | 0.0637 |
| 282.4 | A | 0.1790 | 0.522 | 0.0029 | 0.0174 |
| 282.7 | A | 0.5501 | 0.058 | 0.0000 | 0.0058 |
| 284.5 | A | 0.2488 | 1.062 | 0.0051 | 0.0587 |
| 286.0 | A | 0.1486 | 0.601 | -0.0003 | 0.0222 |
| 287.5 | A | 0.1761 | 0.412 | -0.0001 | 0.0108 |
| 288.8 | A | 0.1521 | 0.239 | -0.0001 | 0.0052 |
| 288.9 | A | 0.0508 | 0.439 | -0.0009 | 0.0039 |
| 295.7 | A | 0.0458 | 0.131 | 0.0004 | 0.0006 |
| 309.2 | A | 0.1791 | 0.309 | -0.0024 | 0.0099 |

Together with the electrons' part, the tensor at zero strain is:

```
-1.025   0.491  -0.409
-0.214   0.189  -0.038
 0.912  -0.450   0.235
 0.114  -0.091  -0.214
-0.330   0.107   0.485
 0.462  -0.273   0.140
```

So r₁₁ is -0.286 from the electrons plus -0.738 from the ions, or -1.025 pm/V. The estimate for d gives an error of 0.001, an error of 0.0888 Å² in each atom's Raman slopes 0.037, the tests of the frequencies 0.002 and the error of ε∞ 0.011, which is 0.038 in quadrature. A slow field also strains the crystal, which adds a part that isn't included. The light's frequency is taken as zero.

The entries depend on the axes, which are the Cartesian ones of the relaxed cell. Over all directions the largest coefficient is 1.48, with the light polarised along (-0.90, 0.42, -0.09) and the field along (-0.86, 0.45, -0.24).

### A check with other Raman tensors

The tensors above were kept so that r agrees with the Raman spectrum. Averaged over the symmetry, they are these slopes of the cell's polarisability in Å², for a shift of one atom of each site along each axis, as xx, yy, zz, yz, xz and xy:

```
Cl1 x 0.983 -0.371 1.032 -0.137 0.475 -1.499
Cl1 y -1.383 0.929 -0.419 0.469 -0.119 -0.117
Cl1 z 1.063 0.747 2.550 -0.390 0.910 -0.212
Cl2 x -0.754 0.302 -1.379 -0.038 -0.540 0.616
Cl2 y 0.602 -0.536 0.671 -0.308 0.004 0.058
Cl2 z -0.936 -0.601 -3.048 0.517 -1.043 0.031
Cl3 x 0.730 -0.521 1.251 0.018 -0.551 -0.729
Cl3 y -0.654 0.545 -0.581 -0.523 0.018 -0.137
Cl3 z -1.038 -1.017 -2.304 -0.476 0.950 0.142
Cl4 x -0.750 0.218 -0.487 -0.120 -0.256 1.031
Cl4 y 0.926 -0.633 0.224 -0.303 -0.091 0.109
Cl4 z 0.027 0.185 6.457 0.086 -0.284 0.000
Cl5 x -1.528 -0.131 -1.668 -0.346 -0.958 1.003
Cl5 y 1.182 0.431 -0.261 0.209 -0.287 -0.209
Cl5 z -0.420 0.523 -1.793 -0.465 -2.008 -0.461
Cl6 x 1.445 0.060 1.866 -0.131 -0.724 -1.123
Cl6 y -0.864 0.925 -1.983 1.441 0.062 -0.169
Cl6 z -1.377 1.196 1.218 -2.301 2.145 0.174
Cl7 x -1.946 -0.086 -0.867 -0.106 0.298 1.118
Cl7 y 0.968 -0.059 0.365 0.198 -0.059 -0.389
Cl7 z -0.062 -0.117 1.432 0.506 -1.114 -0.071
Cl8 x 1.395 -0.034 1.683 -0.125 -0.598 -0.714
Cl8 y -0.604 0.044 -0.803 -0.806 -0.019 0.315
Cl8 z 0.305 0.051 -1.613 -0.931 1.951 -0.044
Cl9 x 3.229 0.054 -1.500 -0.090 -0.512 0.640
Cl9 y 0.549 -0.832 -0.090 -0.906 -0.105 -0.186
Cl9 z -0.065 -0.862 -1.859 -0.539 -0.923 -0.118
Cl10 x -1.497 -0.525 1.190 0.967 1.831 1.000
Cl10 y 0.739 0.181 -0.275 0.738 0.454 -0.819
Cl10 z 1.475 0.781 0.486 0.146 0.187 0.825
Cl11 x 1.399 0.568 -1.385 1.010 2.111 -0.868
Cl11 y -0.811 -0.066 0.147 0.535 0.540 0.726
Cl11 z 1.578 0.572 0.721 -0.259 -0.112 0.807
Cl12 x -1.669 -2.199 1.419 0.398 -0.164 1.263
Cl12 y 0.853 2.023 -1.686 -1.891 0.222 -1.709
Cl12 z 0.012 -2.778 -0.846 -1.854 0.715 0.470
Cl13 x 0.954 -0.414 0.309 0.053 0.087 -0.669
Cl13 y -0.696 0.600 -0.224 -0.251 0.004 -0.062
Cl13 z 0.384 0.169 4.932 -0.272 0.227 0.063
Cl14 x -1.013 0.292 -1.240 0.266 -0.583 1.466
Cl14 y 1.417 -0.811 0.447 -0.298 0.254 0.156
Cl14 z -1.083 -0.553 -3.080 0.403 -1.002 0.268
Cl15 x 1.145 -0.303 0.372 0.398 -0.419 -1.515
Cl15 y -1.380 1.073 -0.145 0.266 0.420 -0.139
Cl15 z -0.667 -0.225 -4.678 -0.073 0.215 0.314
Cl16 x -0.754 0.384 -1.382 0.154 0.432 0.961
Cl16 y 0.892 -0.812 0.571 0.349 0.146 0.127
Cl16 z 0.860 0.595 3.282 0.509 -1.065 0.127
Cl17 x -1.629 -0.021 -1.793 0.073 0.660 1.131
Cl17 y 0.941 -0.923 1.910 -1.289 -0.135 0.146
Cl17 z 1.305 -1.055 -1.556 2.191 -2.117 -0.137
Cl18 x 1.539 0.046 1.554 0.338 0.884 -0.887
Cl18 y -1.008 -0.194 0.100 0.001 0.329 0.244
Cl18 z 0.274 -0.176 1.494 0.163 2.017 0.504
Cl19 x -1.657 -0.006 -1.389 0.178 -0.541 1.493
Cl19 y 1.444 -0.791 0.757 0.423 0.183 0.163
Cl19 z -0.897 0.184 1.175 1.061 -1.874 0.201
Cl20 x 1.616 0.053 1.638 -0.573 -0.917 -0.888
Cl20 y -1.023 -0.288 0.123 -0.416 -0.511 0.339
Cl20 z -0.475 -0.116 -1.260 0.219 2.019 -0.696
Cl21 x 1.424 0.459 -0.294 0.066 -0.896 -0.132
Cl21 y -0.119 -0.780 0.213 -0.936 0.076 0.532
Cl21 z -0.652 -0.969 -1.980 -0.120 0.415 -0.079
Cl22 x -4.021 0.715 2.076 -0.769 0.178 -0.264
Cl22 y -0.101 0.627 -0.649 2.082 -0.272 0.724
Cl22 z -0.495 1.881 0.469 -0.092 1.232 -0.497
Cl23 x 2.083 0.096 -1.099 -0.929 0.339 -0.663
Cl23 y -0.625 -0.586 1.157 1.973 -0.500 0.243
Cl23 z 0.124 1.847 0.741 0.455 -0.006 -0.454
Cl24 x -4.255 -0.196 2.367 -0.853 -1.351 -0.504
Cl24 y -0.018 0.862 0.074 -0.755 -0.593 -0.167
Cl24 z -1.822 -0.816 -0.871 0.723 1.968 -1.161
Cl25 x 0.603 -0.247 0.530 -0.123 -0.095 -1.085
Cl25 y -0.844 0.715 -0.206 -0.154 -0.079 -0.105
Cl25 z 0.140 0.282 5.212 0.096 0.312 0.015
Cl26 x -0.632 0.275 -1.520 0.049 -0.381 0.966
Cl26 y 0.811 -0.802 0.672 -0.346 0.040 0.125
Cl26 z -0.688 -0.823 -3.317 0.394 -0.990 0.096
Cl27 x 1.086 -0.357 1.164 0.217 -0.875 -1.331
Cl27 y -1.184 0.807 -0.505 -0.403 0.200 0.009
Cl27 z -1.475 -0.604 -2.288 -0.403 1.021 0.244
Cl28 x -0.725 0.303 -1.293 0.050 0.239 0.935
Cl28 y 0.847 -0.645 0.560 0.543 0.043 0.094
Cl28 z 0.602 0.832 3.269 0.419 -1.068 -0.078
Cl29 x -2.243 -0.203 -0.704 0.076 -0.392 1.177
Cl29 y 1.197 -0.238 0.359 -0.154 0.135 -0.346
Cl29 z -0.203 0.215 -1.341 0.464 -0.881 0.153
Cl30 x 2.099 0.223 0.733 -0.031 0.557 -1.156
Cl30 y -1.224 -0.032 -0.207 0.069 -0.101 0.316
Cl30 z 0.329 -0.378 0.960 -0.230 1.051 -0.016
Cl31 x -1.664 0.062 -1.530 0.491 -0.121 1.521
Cl31 y 1.655 -0.911 0.537 0.004 0.413 0.101
Cl31 z -0.395 -0.261 1.150 0.638 -2.089 0.545
Cl32 x 1.758 0.276 1.105 0.366 -0.130 -0.969
Cl32 y -0.693 0.385 -1.236 -0.942 0.246 0.258
Cl32 z 0.353 -0.763 -1.238 -1.519 1.269 0.205
Cl33 x 0.645 1.936 -1.082 -0.198 -0.598 -0.560
Cl33 y -0.642 -1.520 1.128 -0.651 -0.215 1.644
Cl33 z -0.361 -0.507 -1.866 1.050 -0.326 -0.440
Cl34 x -2.067 -2.632 2.409 0.534 1.109 1.904
Cl34 y 1.892 1.029 -1.451 1.402 0.445 -1.791
Cl34 z 0.797 1.507 -0.354 -1.419 1.272 0.061
Cl35 x 1.488 0.557 -0.439 0.034 0.938 -0.165
Cl35 y -0.246 -0.487 0.008 1.059 0.061 0.254
Cl35 z 0.721 0.891 1.922 -0.313 0.444 0.069
Cl36 x -1.919 -0.688 1.948 -0.343 -0.306 -0.216
Cl36 y -0.416 1.466 -0.842 -0.738 -0.428 -1.159
Cl36 z 0.295 -0.497 -1.307 -0.554 1.434 -0.650
K1 x -0.200 -0.108 0.911 -0.035 -0.378 0.277
K1 y 0.255 -0.052 -0.328 -0.121 0.052 0.107
K1 z -0.257 0.056 -0.129 0.008 0.106 0.146
K2 x -0.129 -0.192 0.420 -0.117 0.263 -0.053
K2 y -0.156 -0.571 -0.338 -0.084 -0.118 -0.240
K2 z 0.433 -0.139 0.138 0.066 -0.065 -0.270
K3 x 0.050 0.286 0.535 -0.163 0.294 0.200
K3 y 0.129 0.494 -0.047 -0.024 -0.172 0.176
K3 z 0.300 -0.069 0.132 0.007 -0.089 -0.350
K4 x 0.000 -0.002 -0.722 0.078 -0.418 -0.372
K4 y -0.293 -0.456 0.226 -0.142 0.099 -0.149
K4 z -0.319 -0.144 0.051 0.003 0.041 0.361
V1 x 0.852 1.115 -0.026 0.254 0.457 -0.121
V1 y -0.180 -0.767 -0.061 0.075 -0.150 0.283
V1 z 0.531 1.617 -0.381 0.251 0.203 -0.691
V2 x -0.562 -0.676 0.030 0.088 -0.140 -0.308
V2 y 0.230 0.561 -0.013 -0.620 0.132 -0.001
V2 z -1.524 -0.462 -0.262 0.227 -0.157 0.076
V3 x 0.934 0.581 0.131 0.191 0.010 0.188
V3 y -0.240 -0.663 -0.043 -0.261 0.282 0.262
V3 z -1.264 -0.446 0.289 -0.299 0.403 -0.061
V4 x -0.960 -0.830 -0.154 -0.075 0.486 -0.226
V4 y 0.250 0.283 -0.173 0.688 0.224 -0.071
V4 z 1.376 0.359 0.091 0.170 -0.022 -0.074
V5 x 1.323 0.698 -0.012 -0.373 0.201 0.218
V5 y -0.304 -0.628 0.072 0.310 -0.002 0.155
V5 z 1.654 0.298 -0.377 -0.348 -0.053 0.470
V6 x -0.547 -0.530 -0.161 0.034 -0.285 -0.123
V6 y 0.007 0.491 -0.053 0.218 0.006 -0.284
V6 z -0.889 -1.019 0.089 0.061 -0.396 0.357
V7 x 0.835 0.995 -0.054 -0.096 -0.442 0.170
V7 y -0.419 -0.363 0.327 -0.586 -0.455 0.019
V7 z -1.239 -0.629 0.198 0.031 -0.214 0.316
V8 x -0.754 -0.550 -0.061 -0.136 0.214 -0.106
V8 y 0.265 0.651 -0.061 0.157 -0.208 -0.320
V8 z 1.084 0.602 -0.063 0.317 -0.576 -0.168
V9 x 1.253 0.801 0.061 -0.101 0.247 -0.078
V9 y -0.363 -0.336 0.003 0.147 -0.049 0.172
V9 z 0.824 0.722 -0.887 0.058 0.030 -0.067
V10 x -0.535 -0.822 -0.070 -0.183 -0.298 -0.128
V10 y 0.004 0.305 0.183 -0.482 -0.219 0.066
V10 z -1.210 -0.676 -0.165 0.140 -0.384 0.349
V11 x 0.951 0.936 -0.236 -0.133 -0.166 -0.120
V11 y -0.022 -0.593 -0.208 0.215 0.135 0.075
V11 z -0.970 -1.189 0.804 0.201 -0.005 0.539
V12 x -0.959 -0.774 0.001 0.111 0.242 0.184
V12 y 0.013 0.699 0.363 -0.210 -0.151 -0.133
V12 z 0.804 1.104 -0.511 -0.060 -0.325 -0.449
Rb1 x 0.354 -0.290 -0.531 -0.314 0.366 -0.197
Rb1 y 0.038 0.108 0.197 -0.204 -0.344 0.273
Rb1 z 0.565 -0.202 -0.065 0.021 0.039 -0.306
Rb2 x -0.739 0.097 1.017 0.213 -0.263 0.371
Rb2 y 0.135 -0.191 -0.366 0.148 0.229 -0.263
Rb2 z -0.258 0.188 -0.098 -0.104 0.281 0.254
Rb3 x 0.679 0.330 -0.876 0.128 -0.300 -0.230
Rb3 y -0.084 0.692 0.380 0.128 0.197 0.348
Rb3 z -0.480 0.057 0.038 -0.057 -0.265 0.178
Rb4 x -0.526 0.065 0.999 0.199 -0.301 0.309
Rb4 y 0.395 0.120 -0.567 -0.161 0.106 -0.170
Rb4 z -0.339 0.250 -0.099 -0.221 0.284 0.280
Tl1 x 1.769 -0.277 -3.020 0.340 -0.258 -1.819
Tl1 y -1.874 0.001 1.463 0.492 0.181 0.479
Tl1 z 0.072 1.217 -0.749 1.206 -2.212 0.365
Tl2 x 2.304 -0.364 -2.450 -0.354 0.524 -0.346
Tl2 y -0.621 -1.558 1.129 0.539 -0.262 -1.196
Tl2 z 1.234 0.485 0.283 0.908 -1.635 -0.525
Tl3 x -1.258 0.108 3.150 -0.296 0.741 0.983
Tl3 y 1.065 -0.331 -1.559 0.323 -0.285 -0.079
Tl3 z 1.143 -0.263 0.420 -0.926 2.033 -0.465
Tl4 x 0.970 1.459 -2.474 -0.083 0.978 -0.963
Tl4 y -0.611 1.405 1.010 -0.238 -0.012 1.310
Tl4 z 1.195 -1.059 0.382 0.512 -1.877 -0.464
```

With them the tensor at zero strain, in pm/V, is:

```
-1.040   0.502  -0.432
-0.227   0.192  -0.054
 0.914  -0.459   0.240
 0.122  -0.109  -0.223
-0.323   0.106   0.493
 0.467  -0.277   0.131
```

So they differ from the spectrum's by 2.7% in root mean square, have an estimated error of 2.6% of their largest entry, and give r₁₁ = -1.04, which is 1.5% from the first value; the whole tensor moves by 2.6% in root mean square, and its largest over all directions becomes 1.51.

The error bars are numerical, and rounded up. They leave out the functional's own error, which is usually the larger, and all effects of temperature.

## Photoelasticity: polymorph S1289 of KRbTlV3Cl9

The modes are from r²SCAN+rVV10 with a Hubbard U of 3.67 eV on V, and the response to a field from HSE06, in our DFT code. The log of the vibrations tells of the spins and the U.

A strain changes the refractive indices. The photoelastic tensor p is the slope of the inverse of ε∞ against the strain.

The relaxed cell was strained in each of the six ways, in both senses, with the atoms held at their fractional places. The stress in GPa, positive in tension, and the forces in eV/Å are from r²SCAN+rVV10 with a Hubbard U of 3.67 eV on V on a mesh of 3×3×2 k-points. ε∞ is from HSE06 on a mesh of 2×2×1. Shears are engineering strains, and tensors are listed as xx, yy, zz, yz, xz and xy. Our DFT code returned:

```
strain xx +1%
stress 0.6914 0.2254 0.2608 0.0000 0.0000 0.0940
ε∞ 3.188560 3.258026 3.120214 -0.005367 -0.004582 0.026937
Cl1 -0.05012 -0.00375 -0.03325
Cl2 0.05343 0.00584 0.03206
Cl3 -0.05236 -0.00520 0.03026
Cl4 0.05248 0.00390 -0.03193
Cl5 0.06110 0.00623 0.01329
Cl6 -0.05705 -0.01017 -0.01547
Cl7 0.06268 0.00802 -0.01578
Cl8 -0.06047 -0.00953 0.00968
Cl9 -0.01074 0.00422 0.01820
Cl10 0.01664 -0.00177 -0.01837
Cl11 -0.01835 0.00179 -0.01444
Cl12 0.01193 -0.00366 0.01717
Cl13 -0.05060 -0.00503 -0.03168
Cl14 0.05002 0.00394 0.03294
Cl15 -0.05241 -0.00316 0.03142
Cl16 0.05341 0.00485 -0.03047
Cl17 0.05765 0.01123 0.01572
Cl18 -0.06078 -0.00645 -0.01420
Cl19 0.05673 0.00855 -0.01735
Cl20 -0.06176 -0.00708 0.01630
Cl21 -0.01674 0.00484 0.01805
Cl22 0.00811 -0.00612 -0.01680
Cl23 -0.01129 0.00402 -0.01525
Cl24 0.01171 -0.00217 0.01759
Cl25 -0.05125 -0.00459 -0.03183
Cl26 0.05090 0.00466 0.03341
Cl27 -0.05322 -0.00583 0.03234
Cl28 0.05131 0.00456 -0.03087
Cl29 0.06053 0.00810 0.01810
Cl30 -0.06366 -0.00647 -0.01616
Cl31 0.06090 0.00868 -0.01643
Cl32 -0.06187 -0.00948 0.01540
Cl33 -0.01401 0.00165 0.02014
Cl34 0.01021 -0.00331 -0.01185
Cl35 -0.01051 0.00322 -0.02041
Cl36 0.00822 -0.00044 0.01934
K1 -0.01168 0.00297 0.00551
K2 -0.00926 0.00579 -0.00724
K3 -0.01316 0.00399 -0.00766
K4 0.01127 -0.00581 0.00737
V1 -0.00397 -0.00032 -0.00287
V2 0.00752 0.00175 0.00290
V3 -0.00737 -0.00168 0.00354
V4 0.00692 0.00124 -0.00252
V5 -0.00373 -0.00081 -0.00536
V6 0.00290 0.00151 0.00312
V7 -0.00565 -0.00124 0.00162
V8 0.00578 -0.00026 -0.00346
V9 -0.00740 -0.00198 -0.00473
V10 0.00694 0.00155 0.00247
V11 -0.00429 -0.00312 0.00088
V12 0.00667 0.00121 -0.00199
Rb1 0.01019 -0.00789 -0.00646
Rb2 -0.00869 0.00831 0.00611
Rb3 0.01453 -0.00741 0.00904
Rb4 -0.01085 0.00620 0.00437
Tl1 0.01739 -0.00425 0.00711
Tl2 0.01387 -0.00612 -0.00738
Tl3 -0.01473 0.00628 -0.00683
Tl4 0.01606 -0.00400 -0.00644

strain xx -1%
stress -0.7412 -0.2462 -0.2873 -0.0009 0.0012 -0.1237
ε∞ 3.234947 3.302841 3.159513 -0.005664 -0.004898 0.036028
Cl1 0.05293 0.00757 0.03619
Cl2 -0.05974 -0.00625 -0.03579
Cl3 0.05770 0.00841 -0.03517
Cl4 -0.05974 -0.00471 0.03710
Cl5 -0.06332 -0.01066 -0.01705
Cl6 0.06026 0.01369 0.02056
Cl7 -0.06469 -0.01189 0.02158
Cl8 0.06160 0.01194 -0.01638
Cl9 0.01101 -0.00352 -0.01733
Cl10 -0.01868 0.00107 0.01468
Cl11 0.02004 0.00083 0.01127
Cl12 -0.01108 0.00761 -0.01319
Cl13 0.05583 0.00666 0.03532
Cl14 -0.05353 -0.00622 -0.03446
Cl15 0.05448 0.00794 -0.03422
Cl16 -0.05843 -0.00709 0.03564
Cl17 -0.06096 -0.01273 -0.01809
Cl18 0.06273 0.00868 0.01817
Cl19 -0.05951 -0.00906 0.02144
Cl20 0.06215 0.01001 -0.01976
Cl21 0.01520 -0.00518 -0.01739
Cl22 -0.00963 0.00812 0.01645
Cl23 0.01031 -0.00611 0.01290
Cl24 -0.01465 0.00147 -0.01513
Cl25 0.05756 0.00684 0.03677
Cl26 -0.05864 -0.00659 -0.03677
Cl27 0.05391 0.00779 -0.03597
Cl28 -0.05895 -0.00647 0.03497
Cl29 -0.06071 -0.01129 -0.02170
Cl30 0.06480 0.01319 0.02025
Cl31 -0.06516 -0.01369 0.02176
Cl32 0.06351 0.01532 -0.02127
Cl33 0.01338 -0.00252 -0.01916
Cl34 -0.01032 0.00540 0.01125
Cl35 0.00935 -0.00556 0.01675
Cl36 -0.00958 0.00116 -0.01620
K1 0.01437 -0.00335 -0.00703
K2 0.01409 -0.00654 0.00763
K3 0.01778 -0.00567 0.00928
K4 -0.01358 0.00493 -0.00871
V1 0.00509 0.00062 -0.00229
V2 -0.00502 -0.00173 -0.00206
V3 0.00895 -0.00018 0.00037
V4 -0.00720 -0.00215 0.00420
V5 0.00620 -0.00170 0.00498
V6 -0.00460 -0.00185 0.00228
V7 0.00635 0.00219 -0.00767
V8 -0.00900 -0.00020 0.00069
V9 0.01058 0.00130 0.00012
V10 -0.00353 -0.00271 -0.00016
V11 0.00585 0.00055 -0.00034
V12 -0.00818 -0.00129 -0.00111
Rb1 -0.01396 0.00897 0.00903
Rb2 0.01231 -0.00840 -0.00912
Rb3 -0.01808 0.00850 -0.01101
Rb4 0.01599 -0.00720 -0.00792
Tl1 -0.01232 0.00046 -0.01116
Tl2 -0.01060 0.00690 0.01143
Tl3 0.01371 -0.00507 0.01156
Tl4 -0.01460 -0.00052 0.00901

strain yy +1%
stress 0.2329 0.7598 0.2069 -0.0003 0.0005 -0.0605
ε∞ 3.191792 3.256775 3.121141 -0.005392 -0.004653 0.034936
Cl1 -0.02247 0.03526 -0.02927
Cl2 0.02126 -0.03590 0.02832
Cl3 -0.02152 0.03645 0.02802
Cl4 0.02134 -0.03605 -0.02691
Cl5 0.02959 -0.04583 0.01507
Cl6 -0.03024 0.04784 -0.01725
Cl7 0.03200 -0.04826 -0.01376
Cl8 -0.03194 0.04698 0.01176
Cl9 -0.00162 0.00608 0.00985
Cl10 0.00075 -0.00215 -0.00699
Cl11 -0.00137 0.00439 -0.00808
Cl12 0.00417 -0.00247 0.00925
Cl13 -0.01954 0.03275 -0.02860
Cl14 0.02150 -0.03396 0.02997
Cl15 -0.02294 0.03605 0.02839
Cl16 0.02151 -0.03446 -0.02648
Cl17 0.03110 -0.04731 0.01801
Cl18 -0.03228 0.04730 -0.01428
Cl19 0.03131 -0.04643 -0.01787
Cl20 -0.03240 0.04848 0.01430
Cl21 -0.00486 0.00446 0.00741
Cl22 0.00088 -0.00306 -0.00806
Cl23 -0.00328 0.00378 -0.00574
Cl24 -0.00011 -0.00427 0.00533
Cl25 -0.02135 0.03661 -0.02854
Cl26 0.02074 -0.03515 0.02943
Cl27 -0.02420 0.03731 0.02885
Cl28 0.02080 -0.03605 -0.02752
Cl29 0.03191 -0.04549 0.01843
Cl30 -0.03046 0.04534 -0.01667
Cl31 0.02896 -0.04573 -0.01751
Cl32 -0.03250 0.04879 0.01340
Cl33 -0.00170 0.00096 0.00737
Cl34 0.00377 -0.00175 -0.00562
Cl35 -0.00616 0.00426 -0.01018
Cl36 -0.00126 -0.00193 0.01142
K1 -0.00063 0.00060 0.00049
K2 -0.00157 0.00357 -0.00324
K3 -0.00066 -0.00131 -0.00144
K4 0.00243 -0.00414 0.00181
V1 -0.00716 0.00552 -0.00040
V2 0.00948 -0.00782 -0.00693
V3 -0.00689 0.00589 -0.00320
V4 0.00819 -0.00842 0.00817
V5 -0.00532 0.00526 0.00474
V6 0.00633 -0.00611 -0.00160
V7 -0.00822 0.00782 -0.00860
V8 0.00559 -0.00569 0.00288
V9 -0.00772 0.00712 0.00386
V10 0.01034 -0.00873 -0.00568
V11 -0.00750 0.00710 -0.00470
V12 0.00792 -0.00860 0.00445
Rb1 0.00319 -0.00073 -0.00229
Rb2 -0.00158 0.00091 -0.00103
Rb3 0.00302 -0.00170 0.00302
Rb4 -0.00049 -0.00244 0.00070
Tl1 0.00749 -0.00159 -0.00263
Tl2 0.00521 -0.00153 0.00362
Tl3 -0.00578 0.00153 0.00154
Tl4 0.00492 -0.00332 0.00125

strain yy -1%
stress -0.2385 -0.8387 -0.2301 -0.0004 0.0006 0.0675
ε∞ 3.231509 3.304273 3.158495 -0.005636 -0.004816 0.027797
Cl1 0.02296 -0.04092 0.03206
Cl2 -0.02489 0.04504 -0.03188
Cl3 0.02438 -0.04297 -0.03295
Cl4 -0.02588 0.04484 0.03181
Cl5 -0.02930 0.05125 -0.01919
Cl6 0.03147 -0.05414 0.02245
Cl7 -0.03156 0.05462 0.01968
Cl8 0.03076 -0.05450 -0.01861
Cl9 0.00352 -0.00506 -0.00851
Cl10 -0.00321 0.00072 0.00288
Cl11 0.00349 -0.00147 0.00487
Cl12 -0.00480 0.00612 -0.00436
Cl13 0.02240 -0.04043 0.03214
Cl14 -0.02270 0.04106 -0.03131
Cl15 0.02253 -0.04089 -0.03103
Cl16 -0.02403 0.04186 0.03150
Cl17 -0.03256 0.05582 -0.02052
Cl18 0.03215 -0.05523 0.01860
Cl19 -0.03220 0.05582 0.02218
Cl20 0.03042 -0.05568 -0.01806
Cl21 0.00432 -0.00399 -0.00619
Cl22 -0.00422 0.00439 0.00697
Cl23 0.00370 -0.00556 0.00245
Cl24 -0.00381 0.00297 -0.00229
Cl25 0.02507 -0.04391 0.03336
Cl26 -0.02576 0.04271 -0.03255
Cl27 0.02251 -0.04516 -0.03243
Cl28 -0.02600 0.04377 0.03159
Cl29 -0.02980 0.05187 -0.02231
Cl30 0.02890 -0.04833 0.02090
Cl31 -0.03069 0.05057 0.02296
Cl32 0.03179 -0.05299 -0.01921
Cl33 0.00191 -0.00124 -0.00565
Cl34 -0.00554 0.00347 0.00448
Cl35 0.00664 -0.00626 0.00578
Cl36 -0.00158 0.00223 -0.00781
K1 0.00170 -0.00139 -0.00163
K2 0.00528 -0.00485 0.00343
K3 0.00344 -0.00095 0.00264
K4 -0.00330 0.00412 -0.00280
V1 0.00875 -0.00549 -0.00528
V2 -0.00733 0.00871 0.00833
V3 0.00876 -0.00820 0.00762
V4 -0.00899 0.00840 -0.00709
V5 0.00842 -0.00837 -0.00583
V6 -0.00845 0.00615 0.00753
V7 0.00944 -0.00778 0.00334
V8 -0.00924 0.00575 -0.00629
V9 0.01133 -0.00837 -0.00912
V10 -0.00749 0.00817 0.00857
V11 0.00965 -0.01029 0.00567
V12 -0.00988 0.00903 -0.00804
Rb1 -0.00593 0.00245 0.00478
Rb2 0.00396 -0.00156 -0.00156
Rb3 -0.00518 0.00338 -0.00473
Rb4 0.00416 0.00102 -0.00406
Tl1 -0.00042 -0.00167 -0.00099
Tl2 -0.00050 0.00271 -0.00014
Tl3 0.00311 -0.00066 0.00284
Tl4 -0.00163 -0.00071 0.00105

strain zz +1%
stress 0.2691 0.2092 0.7593 0.0005 -0.0009 -0.0320
ε∞ 3.190590 3.260233 3.117586 -0.005161 -0.004546 0.031951
Cl1 0.00592 -0.00222 -0.07488
Cl2 -0.00946 0.00497 0.07839
Cl3 0.00778 -0.00280 0.07870
Cl4 -0.00983 0.00414 -0.07208
Cl5 0.01228 -0.00735 0.02044
Cl6 -0.01180 0.00427 -0.02292
Cl7 0.00816 -0.00402 -0.01687
Cl8 -0.01360 0.00513 0.01933
Cl9 -0.02767 0.01205 0.08586
Cl10 0.03568 -0.01830 -0.08651
Cl11 -0.03578 0.01442 -0.08717
Cl12 0.03102 -0.01193 0.08668
Cl13 0.00728 -0.00395 -0.07267
Cl14 -0.00640 0.00353 0.07336
Cl15 0.00409 -0.00063 0.07087
Cl16 -0.00960 0.00411 -0.07906
Cl17 0.01212 -0.00272 0.02385
Cl18 -0.01132 0.00065 -0.01647
Cl19 0.01208 0.00027 -0.02248
Cl20 -0.01096 0.00180 0.01974
Cl21 -0.03600 0.01629 0.08717
Cl22 0.02728 -0.01512 -0.08267
Cl23 -0.03627 0.01882 -0.08848
Cl24 0.03077 -0.01872 0.08569
Cl25 0.00789 -0.00256 -0.07205
Cl26 -0.00916 0.00279 0.07328
Cl27 0.00388 -0.00342 0.07447
Cl28 -0.01183 0.00524 -0.08027
Cl29 0.01366 -0.00581 0.02555
Cl30 -0.01115 0.01059 -0.01935
Cl31 0.00965 -0.00921 -0.02319
Cl32 -0.00893 0.00714 0.02030
Cl33 -0.02886 0.01237 0.08685
Cl34 0.03623 -0.01087 -0.08251
Cl35 -0.03110 0.01181 -0.09043
Cl36 0.02342 -0.00753 0.08562
K1 0.00334 -0.00093 0.00230
K2 0.00900 -0.00432 -0.00032
K3 0.00853 -0.00270 0.00106
K4 -0.00730 0.00074 -0.00300
V1 -0.01021 0.00514 -0.02621
V2 0.01512 -0.00479 0.02949
V3 -0.01216 0.00358 0.02767
V4 0.01118 -0.00475 -0.02535
V5 -0.01023 0.00378 -0.02382
V6 0.01316 -0.00646 0.03313
V7 -0.01022 0.00491 0.01932
V8 0.01228 -0.00530 -0.02988
V9 -0.00883 0.00409 -0.02164
V10 0.01469 -0.00744 0.03120
V11 -0.01002 0.00493 0.02386
V12 0.01086 -0.00695 -0.02763
Rb1 -0.01005 0.00621 0.00470
Rb2 0.00802 -0.00237 -0.00160
Rb3 -0.01176 0.00703 -0.00699
Rb4 0.00772 -0.00484 -0.00178
Tl1 0.00428 0.00072 0.00345
Tl2 0.00089 -0.00229 -0.00281
Tl3 0.00013 -0.00142 -0.00505
Tl4 0.00216 0.00020 -0.00612

strain zz -1%
stress -0.2789 -0.2277 -0.8371 -0.0014 0.0024 0.0269
ε∞ 3.232772 3.300549 3.162326 -0.005882 -0.004933 0.030782
Cl1 -0.01075 0.00497 0.08037
Cl2 0.01145 -0.00446 -0.08509
Cl3 -0.01050 0.00492 -0.08742
Cl4 0.01072 -0.00406 0.07967
Cl5 -0.00901 0.00502 -0.02244
Cl6 0.00981 -0.00243 0.02615
Cl7 -0.00431 0.00208 0.02059
Cl8 0.00930 -0.00463 -0.02423
Cl9 0.03440 -0.01299 -0.09355
Cl10 -0.04340 0.01985 0.09150
Cl11 0.04316 -0.01393 0.09307
Cl12 -0.03635 0.01819 -0.09127
Cl13 -0.00966 0.00448 0.07877
Cl14 0.01046 -0.00477 -0.07699
Cl15 -0.00971 0.00430 -0.07610
Cl16 0.01272 -0.00534 0.08793
Cl17 -0.01031 0.00293 -0.02442
Cl18 0.00788 -0.00006 0.01853
Cl19 -0.00972 0.00075 0.02481
Cl20 0.00569 -0.00057 -0.02137
Cl21 0.04033 -0.01854 -0.09479
Cl22 -0.03556 0.01881 0.09039
Cl23 0.04172 -0.02311 0.09507
Cl24 -0.03999 0.02006 -0.09182
Cl25 -0.00956 0.00386 0.07928
Cl26 0.00946 -0.00380 -0.07877
Cl27 -0.01099 0.00418 -0.08097
Cl28 0.01238 -0.00620 0.08808
Cl29 -0.00866 0.00456 -0.02748
Cl30 0.00662 -0.00618 0.02155
Cl31 -0.00815 0.00652 0.02676
Cl32 0.00481 -0.00334 -0.02420
Cl33 0.03388 -0.01555 -0.09443
Cl34 -0.04301 0.01520 0.09082
Cl35 0.03614 -0.01598 0.09551
Cl36 -0.03133 0.01019 -0.09080
K1 -0.00267 0.00034 -0.00267
K2 -0.00620 0.00374 -0.00080
K3 -0.00630 0.00081 -0.00113
K4 0.00721 -0.00159 0.00328
V1 0.01283 -0.00536 0.02339
V2 -0.01420 0.00530 -0.03119
V3 0.01520 -0.00607 -0.02617
V4 -0.01299 0.00425 0.02958
V5 0.01438 -0.00667 0.02528
V6 -0.01651 0.00664 -0.03038
V7 0.01245 -0.00437 -0.02743
V8 -0.01724 0.00544 0.02915
V9 0.01330 -0.00510 0.01906
V10 -0.01295 0.00689 -0.03173
V11 0.01309 -0.00797 -0.02611
V12 -0.01381 0.00747 0.02720
Rb1 0.00822 -0.00516 -0.00347
Rb2 -0.00630 0.00216 -0.00029
Rb3 0.01086 -0.00597 0.00674
Rb4 -0.00454 0.00368 -0.00077
Tl1 0.00346 -0.00447 -0.00641
Tl2 0.00465 0.00314 0.00566
Tl3 -0.00367 0.00274 0.00864
Tl4 0.00174 -0.00477 0.00778

strain yz +2%
stress -0.0017 -0.0181 -0.0187 0.4532 -0.0484 0.0006
ε∞ 3.211864 3.280441 3.140341 -0.005137 -0.002655 0.031392
Cl1 0.00315 -0.06737 -0.00332
Cl2 -0.00652 0.06951 0.00468
Cl3 -0.00407 0.06625 -0.00940
Cl4 0.00546 -0.06377 0.00921
Cl5 -0.00360 0.04702 -0.01863
Cl6 0.00590 -0.04754 0.01316
Cl7 0.00793 -0.03912 -0.01054
Cl8 -0.00375 0.04457 0.01135
Cl9 -0.01333 0.02000 0.02970
Cl10 0.00628 -0.01277 -0.05009
Cl11 0.01335 -0.01721 0.03702
Cl12 -0.00920 0.01431 -0.03711
Cl13 0.00567 -0.06778 -0.00557
Cl14 -0.00475 0.06750 0.00575
Cl15 -0.00526 0.06439 -0.00652
Cl16 0.00546 -0.06384 0.01054
Cl17 -0.00502 0.04829 -0.00971
Cl18 0.00359 -0.04452 0.00627
Cl19 0.00367 -0.03913 -0.00488
Cl20 -0.00651 0.04240 0.00689
Cl21 -0.01050 0.01452 0.04207
Cl22 0.01073 -0.01876 -0.03245
Cl23 0.01218 -0.01475 0.03932
Cl24 -0.01146 0.01263 -0.04414
Cl25 0.00728 -0.06918 -0.00392
Cl26 -0.00717 0.06896 0.00366
Cl27 -0.00562 0.06641 -0.00744
Cl28 0.00371 -0.06482 0.01146
Cl29 -0.00196 0.04941 -0.01700
Cl30 0.00381 -0.04390 0.02425
Cl31 0.00526 -0.04270 -0.01831
Cl32 -0.00865 0.04313 0.01277
Cl33 -0.00613 0.00813 0.04544
Cl34 0.00814 -0.01238 -0.03822
Cl35 0.01088 -0.01954 0.03288
Cl36 -0.01597 0.01888 -0.02957
K1 -0.00081 0.01004 -0.00752
K2 0.00294 -0.01114 -0.01448
K3 -0.00048 -0.00928 -0.01043
K4 -0.00111 0.00802 0.01102
V1 0.00054 0.01618 0.00871
V2 -0.00033 -0.01681 -0.01325
V3 0.00013 -0.01874 0.01836
V4 -0.00191 0.01607 -0.01247
V5 0.00187 0.01366 0.01553
V6 -0.00180 -0.01687 -0.01122
V7 0.00268 -0.01659 0.00828
V8 -0.00053 0.01506 -0.01823
V9 0.00055 0.01777 0.00811
V10 0.00063 -0.01682 -0.01317
V11 0.00326 -0.02190 0.01415
V12 -0.00255 0.02088 -0.01663
Rb1 0.00454 -0.01238 0.01616
Rb2 -0.00167 0.00828 -0.01068
Rb3 -0.00456 0.00915 0.01973
Rb4 -0.00397 0.01307 -0.01498
Tl1 0.00141 0.00595 0.01428
Tl2 0.00262 -0.00671 0.01009
Tl3 0.00006 -0.00947 -0.01360
Tl4 0.00549 -0.01462 0.01269

strain yz -2%
stress -0.0036 -0.0182 -0.0225 -0.4539 0.0494 0.0010
ε∞ 3.211526 3.280731 3.139616 -0.005869 -0.006818 0.031290
Cl1 -0.00425 0.06657 0.00713
Cl2 0.00467 -0.06551 -0.00913
Cl3 0.00533 -0.06783 0.00381
Cl4 -0.00818 0.06722 -0.00406
Cl5 0.00422 -0.04623 0.01650
Cl6 -0.00493 0.04502 -0.00942
Cl7 -0.00674 0.04043 0.01377
Cl8 0.00233 -0.04780 -0.01663
Cl9 0.01646 -0.02019 -0.02882
Cl10 -0.01114 0.01411 0.04613
Cl11 -0.00901 0.01837 -0.03990
Cl12 0.00757 -0.00935 0.04072
Cl13 -0.00444 0.06498 0.00999
Cl14 0.00523 -0.06546 -0.00838
Cl15 0.00331 -0.06415 0.00341
Cl16 -0.00604 0.06596 -0.00471
Cl17 0.00389 -0.04412 0.00867
Cl18 -0.00421 0.04239 -0.00476
Cl19 -0.00423 0.04380 0.00705
Cl20 0.00399 -0.04456 -0.00800
Cl21 0.01173 -0.01613 -0.04178
Cl22 -0.01529 0.02160 0.03237
Cl23 -0.01002 0.01090 -0.04146
Cl24 0.00531 -0.01116 0.04683
Cl25 -0.00523 0.06678 0.00921
Cl26 0.00388 -0.06639 -0.00778
Cl27 0.00232 -0.06904 0.00305
Cl28 -0.00702 0.06739 -0.00677
Cl29 0.00429 -0.04675 0.01468
Cl30 -0.00593 0.04473 -0.02206
Cl31 -0.00651 0.04389 0.02226
Cl32 0.00737 -0.04320 -0.01656
Cl33 0.00765 -0.01042 -0.04425
Cl34 -0.01143 0.01555 0.03801
Cl35 -0.00919 0.01622 -0.03653
Cl36 0.01198 -0.01756 0.03284
K1 0.00034 -0.00785 0.00846
K2 -0.00179 0.01364 0.01241
K3 0.00126 0.01066 0.00940
K4 0.00222 -0.01158 -0.00956
V1 0.00185 -0.01718 -0.01485
V2 0.00159 0.01781 0.01508
V3 0.00265 0.01571 -0.01346
V4 0.00062 -0.01620 0.01308
V5 0.00180 -0.01687 -0.01700
V6 -0.00132 0.01797 0.01715
V7 -0.00074 0.01644 -0.01319
V8 -0.00397 -0.01456 0.01486
V9 0.00356 -0.01979 -0.01412
V10 0.00112 0.01692 0.01610
V11 -0.00032 0.01786 -0.01275
V12 -0.00013 -0.01924 0.01269
Rb1 -0.00424 0.00915 -0.01700
Rb2 0.00143 -0.00434 0.01148
Rb3 0.00570 -0.01248 -0.01786
Rb4 0.00535 -0.00969 0.01512
Tl1 0.00686 -0.01300 -0.01550
Tl2 0.00370 0.00482 -0.00896
Tl3 -0.00460 0.01437 0.01556
Tl4 -0.00066 0.00735 -0.01256

strain xz +2%
stress -0.0153 -0.0088 -0.0339 -0.0494 0.5450 -0.0059
ε∞ 3.211711 3.280572 3.140020 -0.003650 -0.008148 0.031495
Cl1 -0.07727 0.00517 0.01736
Cl2 0.07683 -0.00607 -0.01994
Cl3 0.07475 -0.00352 0.01050
Cl4 -0.07979 0.00657 -0.01360
Cl5 0.05082 -0.00677 0.03038
Cl6 -0.05531 0.00489 -0.03005
Cl7 -0.05377 0.00620 0.02707
Cl8 0.05164 -0.00296 -0.03530
Cl9 0.03400 -0.01529 -0.09120
Cl10 -0.04500 0.01042 0.09026
Cl11 -0.03064 0.01265 -0.08618
Cl12 0.03348 -0.00439 0.08562
Cl13 -0.07463 0.00590 0.01903
Cl14 0.07614 -0.00588 -0.01715
Cl15 0.07289 -0.00218 0.01009
Cl16 -0.07599 0.00523 -0.01328
Cl17 0.05334 -0.00268 0.03275
Cl18 -0.05340 0.00581 -0.02998
Cl19 -0.05418 0.00498 0.03621
Cl20 0.05610 -0.00588 -0.02903
Cl21 0.03996 -0.01223 -0.09509
Cl22 -0.03767 0.01431 0.09241
Cl23 -0.03368 0.00844 -0.08954
Cl24 0.03071 -0.00944 0.09078
Cl25 -0.07722 0.00705 0.01960
Cl26 0.07815 -0.00616 -0.01874
Cl27 0.07274 -0.00337 0.00869
Cl28 -0.07697 0.00465 -0.01526
Cl29 0.05656 -0.00436 0.03153
Cl30 -0.05078 0.00739 -0.02936
Cl31 -0.05258 0.00374 0.03293
Cl32 0.05575 -0.00422 -0.02741
Cl33 0.04222 -0.00847 -0.08637
Cl34 -0.03878 0.01195 0.09321
Cl35 -0.03586 0.00824 -0.08317
Cl36 0.02553 -0.01249 0.08610
K1 0.01235 -0.00185 0.02197
K2 -0.01374 0.00108 0.02724
K3 -0.01636 -0.00315 0.02720
K4 0.01623 -0.00116 -0.02835
V1 0.02071 -0.00005 -0.03339
V2 -0.01571 -0.00068 0.03198
V3 -0.01750 -0.00069 -0.03293
V4 0.01683 -0.00099 0.03057
V5 0.01843 -0.00241 -0.03222
V6 -0.01880 -0.00052 0.03819
V7 -0.01542 0.00164 -0.03120
V8 0.01238 0.00082 0.03742
V9 0.02249 -0.00081 -0.03193
V10 -0.01534 -0.00116 0.03395
V11 -0.02024 -0.00012 -0.02732
V12 0.01771 -0.00105 0.03146
Rb1 -0.01385 0.00622 -0.03188
Rb2 0.01466 -0.00260 0.02927
Rb3 0.01899 -0.00361 -0.03732
Rb4 0.01173 -0.00636 0.02692
Tl1 0.01725 -0.00430 -0.03046
Tl2 -0.01055 -0.00014 -0.02791
Tl3 -0.01359 0.00252 0.03152
Tl4 -0.00674 0.00215 -0.02661

strain xz -2%
stress -0.0130 -0.0087 -0.0273 0.0487 -0.5442 -0.0074
ε∞ 3.211957 3.280380 3.140098 -0.007358 -0.001245 0.031433
Cl1 0.07532 -0.00174 -0.01076
Cl2 -0.07830 0.00611 0.01275
Cl3 -0.07388 0.00601 -0.01857
Cl4 0.07759 -0.00678 0.02168
Cl5 -0.05213 0.00409 -0.03334
Cl6 0.05782 -0.00245 0.03454
Cl7 0.05337 -0.00853 -0.02188
Cl8 -0.05151 0.00388 0.02962
Cl9 -0.02678 0.01497 0.08706
Cl10 0.03674 -0.00928 -0.08814
Cl11 0.03866 -0.01154 0.08881
Cl12 -0.03946 0.01038 -0.08564
Cl13 0.07542 -0.00472 -0.01209
Cl14 -0.07473 0.00390 0.01193
Cl15 -0.07544 0.00630 -0.01576
Cl16 0.07558 -0.00676 0.02157
Cl17 -0.05605 0.00242 -0.03436
Cl18 0.05446 -0.00513 0.03334
Cl19 0.05214 -0.00430 -0.03237
Cl20 -0.05697 0.00761 0.02565
Cl21 -0.03444 0.01027 0.09012
Cl22 0.02852 -0.01084 -0.08802
Cl23 0.03972 -0.01228 0.09142
Cl24 -0.04012 0.01041 -0.09397
Cl25 0.07880 -0.00532 -0.01145
Cl26 -0.08076 0.00468 0.01180
Cl27 -0.07680 0.00466 -0.01562
Cl28 0.07420 -0.00605 0.02281
Cl29 -0.05587 0.00229 -0.03489
Cl30 0.05078 -0.00247 0.03224
Cl31 0.04939 -0.00711 -0.02843
Cl32 -0.05574 0.00882 0.02226
Cl33 -0.03683 0.00566 0.08240
Cl34 0.03103 -0.00801 -0.08946
Cl35 0.04090 -0.01177 0.08422
Cl36 -0.03401 0.01441 -0.08773
K1 -0.01327 -0.00034 -0.02105
K2 0.01481 -0.00350 -0.02907
K3 0.01675 -0.00069 -0.02814
K4 -0.01462 0.00210 0.02937
V1 -0.01781 0.00030 0.02737
V2 0.01609 0.00063 -0.03166
V3 0.02113 -0.00108 0.03668
V4 -0.01889 -0.00025 -0.02931
V5 -0.01359 0.00017 0.03152
V6 0.01524 -0.00004 -0.03244
V7 0.01787 -0.00058 0.02569
V8 -0.01787 -0.00117 -0.03968
V9 -0.01706 0.00039 0.02685
V10 0.01690 -0.00006 -0.03149
V11 0.02370 -0.00212 0.02876
V12 -0.02100 0.00086 -0.03478
Rb1 0.01410 -0.00294 0.03154
Rb2 -0.01539 -0.00025 -0.02911
Rb3 -0.01770 0.00736 0.03839
Rb4 -0.01080 0.00284 -0.02730
Tl1 -0.00760 0.00225 0.02874
Tl2 0.01792 0.00283 0.02966
Tl3 0.00808 -0.00314 -0.02926
Tl4 0.01239 -0.00533 0.02697

strain xy +2%
stress 0.2023 -0.1521 -0.0700 -0.0006 0.0013 0.4913
ε∞ 3.205085 3.290337 3.141079 -0.005657 -0.004552 0.029992
Cl1 -0.00633 -0.04906 0.00457
Cl2 0.00632 0.05271 -0.00608
Cl3 -0.00796 -0.05079 -0.00667
Cl4 0.00148 0.05221 0.00737
Cl5 0.02140 0.05641 -0.00127
Cl6 -0.01557 -0.05766 0.00080
Cl7 0.01967 0.05846 0.00596
Cl8 -0.02030 -0.05978 -0.00254
Cl9 0.01020 -0.00708 -0.01298
Cl10 -0.00682 0.00047 0.00743
Cl11 0.00600 0.00068 0.00905
Cl12 -0.00699 0.01643 -0.00584
Cl13 -0.00708 -0.04860 0.00592
Cl14 0.00613 0.04864 -0.00480
Cl15 -0.00661 -0.04823 -0.00433
Cl16 0.00700 0.05022 0.00745
Cl17 0.01533 0.06096 0.00060
Cl18 -0.01888 -0.06291 0.00238
Cl19 0.01483 0.06122 0.00122
Cl20 -0.02192 -0.06087 -0.00385
Cl21 0.00862 -0.00814 -0.01120
Cl22 -0.01018 0.00749 0.01064
Cl23 0.00378 -0.01041 0.00630
Cl24 -0.00964 0.00228 -0.00575
Cl25 -0.00405 -0.05028 0.00716
Cl26 0.00338 0.05041 -0.00638
Cl27 -0.01023 -0.05268 -0.00480
Cl28 0.00438 0.05197 0.00675
Cl29 0.02093 0.05546 -0.00068
Cl30 -0.02090 -0.05146 0.00182
Cl31 0.02088 0.05605 0.00149
Cl32 -0.01973 -0.05641 -0.00530
Cl33 0.00490 -0.00701 -0.00957
Cl34 -0.01046 0.01044 0.00921
Cl35 0.00913 -0.01193 0.00805
Cl36 -0.00560 0.00465 -0.01340
K1 0.00750 -0.00531 -0.00522
K2 0.01497 -0.00854 0.00607
K3 0.01058 -0.00667 0.00347
K4 -0.01067 0.00819 -0.00615
V1 -0.00581 -0.00258 0.00739
V2 0.01226 0.00336 -0.00698
V3 -0.00944 -0.00543 -0.00591
V4 0.00682 0.00319 0.00760
V5 -0.00418 -0.00157 0.00405
V6 0.00660 0.00193 -0.00465
V7 -0.00709 -0.00169 -0.01103
V8 0.00574 0.00363 0.00804
V9 -0.00597 -0.00439 0.00618
V10 0.00963 0.00283 -0.00855
V11 -0.00607 -0.00531 -0.00696
V12 0.00484 0.00463 0.00804
Rb1 -0.01677 0.00872 0.00774
Rb2 0.01627 -0.00522 -0.00571
Rb3 -0.01561 0.00991 -0.00886
Rb4 0.01626 -0.00512 -0.01004
Tl1 -0.00289 -0.00127 -0.01226
Tl2 -0.00471 0.00941 0.00872
Tl3 0.00924 -0.00382 0.01414
Tl4 -0.00662 -0.00270 0.01214

strain xy -2%
stress -0.2322 0.1032 0.0478 -0.0002 -0.0001 -0.5059
ε∞ 3.218312 3.270936 3.138743 -0.005372 -0.004922 0.032721
Cl1 0.01078 0.05131 -0.00107
Cl2 -0.01425 -0.05136 0.00176
Cl3 0.01492 0.05214 0.00106
Cl4 -0.01028 -0.05147 -0.00177
Cl5 -0.02585 -0.06059 -0.00352
Cl6 0.02108 0.06053 0.00489
Cl7 -0.02377 -0.06169 0.00061
Cl8 0.02386 0.06168 -0.00491
Cl9 -0.00878 0.00825 0.01420
Cl10 0.00509 -0.00254 -0.01086
Cl11 -0.00414 0.00288 -0.01185
Cl12 0.00699 -0.01310 0.01041
Cl13 0.01398 0.04841 -0.00172
Cl14 -0.01138 -0.04934 0.00269
Cl15 0.01019 0.05142 0.00098
Cl16 -0.01369 -0.05072 -0.00166
Cl17 -0.02129 -0.06188 -0.00371
Cl18 0.02354 0.06470 0.00273
Cl19 -0.01999 -0.06089 0.00366
Cl20 0.02453 0.06330 -0.00066
Cl21 -0.00979 0.00878 0.01209
Cl22 0.00744 -0.00631 -0.01156
Cl23 -0.00398 0.00954 -0.00924
Cl24 0.00674 -0.00431 0.00809
Cl25 0.01185 0.05096 -0.00164
Cl26 -0.01269 -0.05095 0.00237
Cl27 0.01258 0.05273 0.00063
Cl28 -0.01368 -0.05205 -0.00206
Cl29 -0.02302 -0.05810 -0.00365
Cl30 0.02384 0.05779 0.00289
Cl31 -0.02718 -0.06032 0.00447
Cl32 0.02361 0.06165 -0.00117
Cl33 -0.00538 0.00719 0.01072
Cl34 0.00939 -0.00883 -0.00989
Cl35 -0.00917 0.01054 -0.01208
Cl36 0.00295 -0.00481 0.01687
K1 -0.00599 0.00295 0.00386
K2 -0.01127 0.00594 -0.00563
K3 -0.00725 0.00277 -0.00205
K4 0.00950 -0.00679 0.00494
V1 0.00786 0.00413 -0.01305
V2 -0.01058 -0.00472 0.00816
V3 0.01198 0.00483 0.01022
V4 -0.00762 -0.00526 -0.00656
V5 0.00742 0.00063 -0.00503
V6 -0.00910 -0.00366 0.01063
V7 0.00858 0.00425 0.00575
V8 -0.01000 -0.00574 -0.01135
V9 0.00982 0.00484 -0.01139
V10 -0.00705 -0.00521 0.01144
V11 0.00836 0.00383 0.00789
V12 -0.00707 -0.00578 -0.01151
Rb1 0.01410 -0.00520 -0.00519
Rb2 -0.01418 0.00273 0.00286
Rb3 0.01363 -0.00617 0.00695
Rb4 -0.01227 0.00146 0.00657
Tl1 0.00917 -0.00036 0.00832
Tl2 0.00873 -0.00691 -0.00494
Tl3 -0.01123 0.00271 -0.00943
Tl4 0.00943 0.00018 -0.00957
```

For the strain xx, ε∞ xx has the slope (3.188560 − 3.234947)/0.02 = -2.3194. The slope of the inverse is −ε∞⁻¹ (slope) ε∞⁻¹. Here and for the indices, ε∞ is the unstrained one of the permittivity's run, from a mesh of 3×2×2, whose xx, yy, zz, yz, xz and xy are 3.2197, 3.2850, 3.1565, -0.0009, -0.0023, 0.0331. With the light's pairs xx, yy, zz, yz, xz and xy as rows and the strains as columns, and averaged over the symmetry, p with the atoms held is:

```
 0.223   0.192   0.204  -0.001   0.001   0.032
 0.207   0.221   0.187   0.001   0.000  -0.045
 0.197   0.187   0.225  -0.002   0.000  -0.006
-0.001  -0.001  -0.003  -0.002  -0.009   0.001
-0.001  -0.001  -0.002  -0.010   0.017  -0.001
 0.039  -0.038  -0.009   0.000   0.000   0.007
```

The strain's forces shift the atoms by the inverse of the force constants times those forces, and the Raman tensors turn the shifts into a further change of ε∞, 4π/V times their product. That adds:

```
 0.033   0.032   0.021   0.002   0.001  -0.014
 0.009  -0.008   0.031  -0.001   0.001   0.003
 0.051   0.041   0.049  -0.001   0.001  -0.005
-0.001   0.000  -0.001   0.006  -0.001   0.000
-0.001   0.000  -0.001   0.000   0.008   0.000
-0.024  -0.009   0.003   0.000   0.001  -0.003
```

So the whole tensor is:

```
 0.256   0.225   0.224   0.001   0.001   0.018
 0.216   0.213   0.218   0.000   0.000  -0.042
 0.248   0.228   0.273  -0.003   0.001  -0.011
-0.002  -0.001  -0.004   0.004  -0.010   0.000
-0.002  -0.001  -0.002  -0.010   0.025  -0.001
 0.014  -0.047  -0.006   0.000   0.001   0.003
```

The strain yy was repeated from a mesh of 3×2×2, which returned these values of ε∞ for its two senses:

```
3.199998 3.261472 3.137689 -0.000892 -0.002234 0.036607
3.240115 3.309401 3.175847 -0.000891 -0.002351 0.029458
```

Its largest entry is p₃₃ = 0.273. The tests of the frequencies move the ions' part by up to 0.0002, and an error of 1% in every Raman tensor, half of the largest change that the finer mesh made in a tensor's square, by up to 0.0007. That repeat moves its column by up to 0.0040. In quadrature, and rounded up, that is ±0.005. The cutoff and the size of the strains weren't tested.

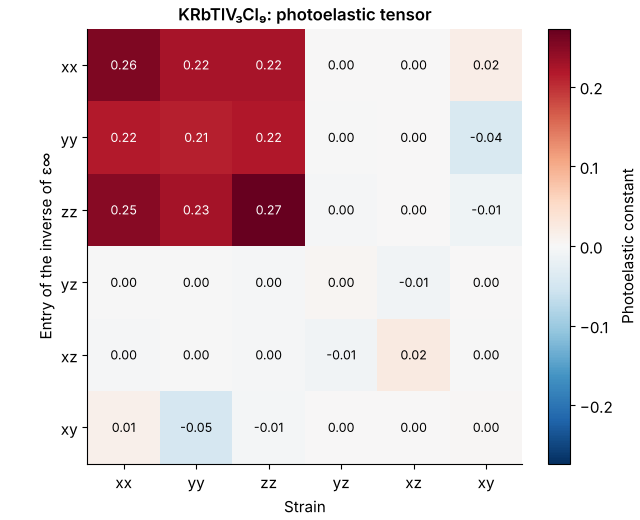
The photoelastic constants of polymorph S1289 of KRbTlV3Cl9, with the atoms free: the change of each entry of the inverse of ε∞ for each strain.

The same stresses and forces give the elastic constants in GPa, with the atoms free:

```
46.0  16.5  21.0  -0.1  -0.1   8.9
16.5  63.5  17.4   0.1   0.0   0.4
21.0  17.4  43.9   0.2  -0.4  -2.0
-0.1   0.1   0.2  15.5   0.8  -0.1
-0.1   0.0  -0.4   0.8  14.1   0.0
 8.9   0.4  -2.0  -0.1   0.0  18.5
```

Their inverse gives the strains for a pressure of 1 GPa as -1.4035, -0.8763, -1.2342, 0.0166, -0.0376, 0.5626%. Through p, ε∞ then changes by 0.08518, 0.08436 and 0.08881 along x, y and z, and over 2n that is 0.02374, 0.02327 and 0.02499 in the index for each GPa.

Sound bends light in proportion to n⁶p²/ρv³. The density ρ is 3627 kg/m³, and the speed v of a compression along each axis, taken as √(C/ρ) with that axis's own constant, is 3561, 4184 and 3478 m/s. With the light's polarisation as rows and the sound's direction as columns, the figures in 10⁻¹⁵ s³/kg are:

```
13.31   6.34  11.00
10.11   6.06  11.01
11.82   6.17  15.37
```

That leaves out the coupling to shear waves along an axis of low symmetry.

The error bars are numerical, and rounded up. They leave out the functional's own error, which is usually the larger, and all effects of temperature.


```
Our DFT code, r²SCAN+rVV10+U with spin, the stress and forces of a strained cell: 60 atoms (P1 at rest), 3×3×2 k-points, 500 eV, 56 s (median of 12 runs) on one NVIDIA GB200 GPU
Our DFT code, HSE06 with spin, ε∞ of a strained cell: 60 atoms (P1 at rest), 2×2×1 k-points, 500 eV, 4.0 min (median of 12 runs) on one NVIDIA GB200 GPU
Our DFT code, HSE06 with spin, ε∞ of a strained cell, from a finer mesh: 60 atoms (P1 at rest), 3×2×2 k-points, 500 eV, 10.8 min (median of 2 runs) on one NVIDIA GB200 GPU
```

## Thermal expansion and heat capacity of polymorph S1289

The phonons here are calculated in the learned interatomic potential that was used for the structure search.

A harmonic crystal doesn't expand. A real one does because its frequencies change with strain, so that straining it can lower the phonons' free energy at the cost of some elastic energy. Two routes are taken. The first expands to first order about the static structure, which gives every direction. The second finds the least of the free energy over several volumes, which also gives the bulk modulus against temperature, but it keeps the static shape of the cell at each volume. Neither includes the change of frequency that the phonons' own amplitudes bring.

### Polymorph S1289

The structure (P1, 60 atoms) was taken from DFT and relaxed again in the learned potential, since phonons need a structure at rest in the forces that are used. Its volume went from 23.852 to 23.782 Å³ per atom, a change of −0.3%, and the furthest that an atom moved within the cell was 0.040 Å. The conventional cell is then a = 9.483, b = 11.296 and c = 14.994 Å, with α = 75.4°, β = 84.1° and γ = 66.6°.

The force constants come from moving each of the 60 atoms of the primitive cell by ±0.02 Å along three axes, in a supercell of 1800 atoms whose shortest repeat is 37.1 Å. On a mesh of 8×8×4 wave vectors, which avoids Γ, the frequencies reach 9.54 THz and average 4.88 THz. The lowest is 0.19 THz, so none is imaginary.

The mesh's modes are spread as follows, per atom of the crystal. Each mode is divided among the elements by their shares of its kinetic energy.

| Frequency (THz) | All | Cl | K | V | Rb | Tl |
| --- | --- | --- | --- | --- | --- | --- |
| 0.00 to 0.32 | 0.0009 | 0.0004 | 0.0000 | 0.0002 | 0.0001 | 0.0002 |
| 0.32 to 0.64 | 0.0068 | 0.0025 | 0.0003 | 0.0012 | 0.0007 | 0.0022 |
| 0.64 to 0.95 | 0.0322 | 0.0077 | 0.0009 | 0.0033 | 0.0024 | 0.0178 |
| 0.95 to 1.27 | 0.1076 | 0.0123 | 0.0015 | 0.0053 | 0.0045 | 0.0840 |
| 1.27 to 1.59 | 0.1082 | 0.0209 | 0.0033 | 0.0096 | 0.0113 | 0.0631 |
| 1.59 to 1.91 | 0.0831 | 0.0292 | 0.0045 | 0.0145 | 0.0203 | 0.0146 |
| 1.91 to 2.23 | 0.1216 | 0.0389 | 0.0117 | 0.0166 | 0.0490 | 0.0055 |
| 2.23 to 2.54 | 0.1230 | 0.0403 | 0.0241 | 0.0161 | 0.0389 | 0.0036 |
| 2.54 to 2.86 | 0.1176 | 0.0470 | 0.0255 | 0.0201 | 0.0226 | 0.0024 |
| 2.86 to 3.18 | 0.1322 | 0.0595 | 0.0286 | 0.0269 | 0.0153 | 0.0019 |
| 3.18 to 3.50 | 0.1401 | 0.0710 | 0.0249 | 0.0338 | 0.0091 | 0.0013 |
| 3.50 to 3.82 | 0.1315 | 0.0774 | 0.0196 | 0.0275 | 0.0060 | 0.0010 |
| 3.82 to 4.14 | 0.1514 | 0.1140 | 0.0149 | 0.0177 | 0.0041 | 0.0007 |
| 4.14 to 4.45 | 0.1337 | 0.0994 | 0.0126 | 0.0177 | 0.0035 | 0.0005 |
| 4.45 to 4.77 | 0.1427 | 0.1084 | 0.0101 | 0.0198 | 0.0039 | 0.0005 |
| 4.77 to 5.09 | 0.1146 | 0.0904 | 0.0080 | 0.0128 | 0.0031 | 0.0003 |
| 5.09 to 5.41 | 0.1333 | 0.1106 | 0.0072 | 0.0114 | 0.0039 | 0.0002 |
| 5.41 to 5.73 | 0.0754 | 0.0692 | 0.0011 | 0.0046 | 0.0005 | 0.0000 |
| 5.73 to 6.04 | 0.1482 | 0.1442 | 0.0002 | 0.0035 | 0.0002 | 0.0000 |
| 6.04 to 6.36 | 0.1243 | 0.1193 | 0.0002 | 0.0046 | 0.0002 | 0.0000 |
| 6.36 to 6.68 | 0.0716 | 0.0698 | 0.0001 | 0.0016 | 0.0001 | 0.0000 |
| 6.68 to 7.00 | 0.0961 | 0.0926 | 0.0001 | 0.0032 | 0.0001 | 0.0000 |
| 7.00 to 7.32 | 0.1247 | 0.1107 | 0.0001 | 0.0138 | 0.0001 | 0.0000 |
| 7.32 to 7.63 | 0.0857 | 0.0463 | 0.0000 | 0.0393 | 0.0000 | 0.0000 |
| 7.63 to 7.95 | 0.1042 | 0.0477 | 0.0000 | 0.0564 | 0.0000 | 0.0000 |
| 7.95 to 8.27 | 0.1206 | 0.0559 | 0.0001 | 0.0646 | 0.0000 | 0.0000 |
| 8.27 to 8.59 | 0.0643 | 0.0295 | 0.0001 | 0.0346 | 0.0000 | 0.0000 |
| 8.59 to 8.91 | 0.1053 | 0.0433 | 0.0001 | 0.0620 | 0.0000 | 0.0000 |
| 8.91 to 9.22 | 0.0786 | 0.0332 | 0.0001 | 0.0453 | 0.0000 | 0.0000 |
| 9.22 to 9.54 | 0.0204 | 0.0084 | 0.0000 | 0.0119 | 0.0000 | 0.0000 |

#### Heat capacity and entropy

With x = hν/kT, a mode adds k·x²eˣ/(eˣ − 1)² to the heat capacity, k[x/(eˣ − 1) − ln(1 − e⁻ˣ)] to the entropy, and hν/2 + kT ln(1 − e⁻ˣ) to the free energy. These are averaged over the mesh, and given per atom. The mean square frequency is 29.27 THz², which corresponds to a Debye temperature of (h/k)·√(5⟨ν²⟩/3) = 335 K.

| T (K) | Free energy (meV) | Energy (meV) | Entropy (k) | Cv (k) | Cv (J/(g K)) |
| --- | --- | --- | --- | --- | --- |
| 0 | 30.29 | 30.29 | 0.0000 | 0.0000 | 0.0000 |
| 30 | 30.12 | 30.68 | 0.2137 | 0.4451 | 0.0693 |
| 40 | 29.87 | 31.17 | 0.3764 | 0.6997 | 0.1090 |
| 50 | 29.47 | 31.88 | 0.5600 | 0.9540 | 0.1486 |
| 75 | 27.73 | 34.57 | 1.0575 | 1.5150 | 0.2359 |
| 100 | 24.91 | 38.30 | 1.5533 | 1.9266 | 0.3000 |
| 125 | 21.06 | 42.77 | 2.0156 | 2.2091 | 0.3440 |
| 150 | 16.26 | 47.75 | 2.4364 | 2.4017 | 0.3740 |
| 200 | 4.15 | 58.65 | 3.1625 | 2.6308 | 0.4097 |
| 250 | −10.81 | 70.27 | 3.7639 | 2.7527 | 0.4287 |
| 300 | −28.16 | 82.30 | 4.2726 | 2.8238 | 0.4398 |
| 350 | −47.53 | 94.57 | 4.7115 | 2.8685 | 0.4467 |
| 400 | −68.68 | 107.00 | 5.0966 | 2.8982 | 0.4514 |
| 450 | −91.39 | 119.53 | 5.4392 | 2.9190 | 0.4546 |
| 500 | −115.50 | 132.14 | 5.7476 | 2.9341 | 0.4569 |
| 600 | −167.41 | 157.52 | 6.2845 | 2.9539 | 0.4600 |
| 700 | −223.58 | 183.03 | 6.7408 | 2.9660 | 0.4619 |
| 800 | −283.42 | 208.63 | 7.1374 | 2.9739 | 0.4631 |
| 900 | −346.46 | 234.28 | 7.4880 | 2.9793 | 0.4640 |
| 1000 | −412.36 | 259.97 | 7.8021 | 2.9832 | 0.4646 |

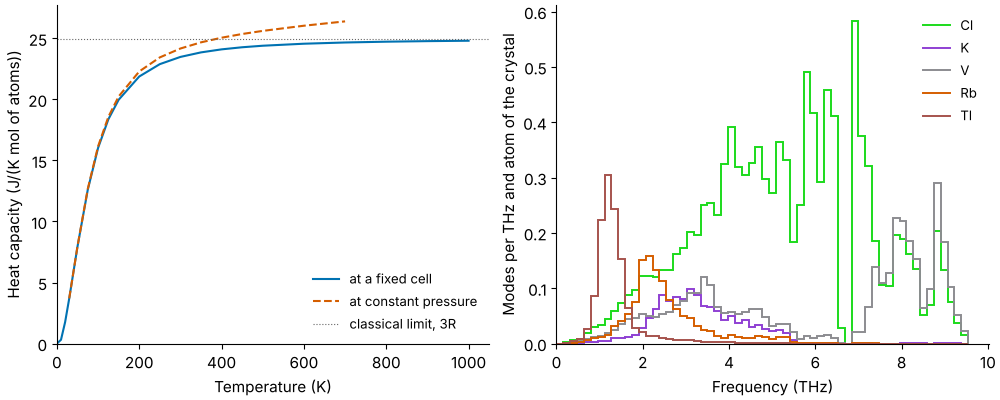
The lattice's heat capacity in S1289 (left), and the density of the phonons from which it comes, divided among the elements by their shares of each mode's kinetic energy (right). The curve at constant pressure ends before the strain from warming passes 1.7% in the mean or 3% in one direction.

#### Stiffness

The cell was strained by ±0.6% in each of the six Voigt directions, with shears as engineering strains, and its atoms were relaxed each time. x, y and z are the Cartesian axes in which the conventional cell's unit vectors are a = (1.000, −0.001, 0.000), b = (0.398, 0.918, 0.000), c = (0.103, 0.229, 0.968). Stresses are in GPa, and positive in tension.

| Strain | xx | yy | zz | yz | xz | xy | Energy (meV/atom) | Largest shift (Å) |
| --- | --- | --- | --- | --- | --- | --- | --- | --- |
| +xx | 0.264 | 0.095 | 0.128 | −0.001 | 0.000 | 0.052 | 0.122 | 0.016 |
| −xx | −0.281 | −0.099 | −0.135 | 0.001 | 0.000 | −0.056 | 0.127 | 0.015 |
| +yy | 0.095 | 0.376 | 0.101 | 0.001 | 0.000 | 0.005 | 0.171 | 0.009 |
| −yy | −0.100 | −0.388 | −0.107 | 0.000 | 0.000 | −0.003 | 0.175 | 0.008 |
| +zz | 0.128 | 0.101 | 0.252 | 0.001 | −0.002 | −0.015 | 0.117 | 0.012 |
| −zz | −0.135 | −0.107 | −0.267 | −0.001 | 0.002 | 0.015 | 0.121 | 0.012 |
| +yz | −0.002 | −0.001 | 0.000 | 0.092 | 0.005 | 0.000 | 0.044 | 0.007 |
| −yz | 0.000 | −0.002 | −0.003 | −0.092 | −0.005 | 0.001 | 0.044 | 0.007 |
| +xz | −0.001 | 0.000 | −0.004 | 0.005 | 0.083 | 0.000 | 0.040 | 0.008 |
| −xz | −0.001 | −0.001 | 0.001 | −0.005 | −0.083 | 0.000 | 0.040 | 0.008 |
| +xy | 0.053 | 0.003 | −0.015 | 0.000 | 0.000 | 0.112 | 0.053 | 0.007 |
| −xy | −0.055 | −0.005 | 0.014 | 0.000 | 0.000 | −0.111 | 0.053 | 0.007 |

Each column of the stiffness is the difference between two such stresses over 0.012. So C₁₁ = (0.264 − (−0.281))/0.012 = 45.4 GPa. Making the matrix symmetric and giving it the relaxed structure's symmetry changes no entry by more than 0.1 GPa.

| C (GPa) | xx | yy | zz | yz | xz | xy |
| --- | --- | --- | --- | --- | --- | --- |
| xx | 45.4 | 16.2 | 21.9 | −0.1 | 0.0 | 9.0 |
| yy | 16.2 | 63.6 | 17.3 | 0.1 | 0.1 | 0.7 |
| zz | 21.9 | 17.3 | 43.3 | 0.2 | −0.4 | −2.5 |
| yz | −0.1 | 0.1 | 0.2 | 15.3 | 0.8 | −0.1 |
| xz | 0.0 | 0.1 | −0.4 | 0.8 | 13.9 | 0.0 |
| xy | 9.0 | 0.7 | −2.5 | −0.1 | 0.0 | 18.6 |

Its least eigenvalue is 12.0 GPa, so it resists every strain. Its inverse is the compliance S, and one over the sum of S's upper left nine entries is the static bulk modulus under even pressure, 28.5 GPa.

#### Grüneisen parameters

The force constants were calculated again in each of the twelve strained cells. A mode with eigenvector e and angular frequency ω then has γᵢ = −⟨e|∂D/∂εᵢ|e⟩/(2ω²) = −∂ln ω/∂εᵢ, where D is the dynamical matrix, and its volume parameter is the mean of γ along x, y and z. The optical modes at Γ are these. Modes within 0.005 THz share their mean. No separate long-range electric term is added to the phonons, so the splitting of longitudinal from transverse optical modes is missing at Γ and rough near it.

| Mode | THz | Mostly | γ xx | γ yy | γ zz | γ volume |
| --- | --- | --- | --- | --- | --- | --- |
| 4 | 1.00 | Tl 88% | 2.90 | 2.05 | 3.16 | 2.70 |
| 5 | 1.03 | Tl 94% | 3.31 | 1.77 | 3.21 | 2.76 |
| 6 | 1.11 | Tl 75% | 2.37 | 1.54 | 2.96 | 2.29 |
| 7 | 1.14 | Tl 66% | 1.42 | 1.66 | 3.19 | 2.09 |
| 8 | 1.18 | Tl 90% | 2.29 | 1.51 | 4.86 | 2.89 |
| 9 | 1.27 | Tl 85% | 2.13 | 1.65 | 4.22 | 2.67 |
| 10 | 1.29 | Tl 40% | 2.30 | 1.36 | 3.02 | 2.23 |
| 11 | 1.30 | Tl 67% | 2.44 | 1.59 | 3.10 | 2.38 |
| 12 | 1.34 | Tl 49% | 1.81 | 1.41 | 2.92 | 2.04 |
| 13 | 1.40 | Tl 67% | 1.81 | 1.72 | 3.44 | 2.33 |
| 14 | 1.44 | Tl 72% | 1.44 | 1.45 | 3.79 | 2.23 |
| 15 | 1.45 | Tl 72% | 2.01 | 1.74 | 2.34 | 2.03 |
| 16 | 1.55 | Tl 70% | 1.52 | 1.43 | 1.27 | 1.41 |
| 17 | 1.61 | Tl 66% | 1.53 | 1.71 | 1.98 | 1.74 |
| 18 | 1.72 | Rb 49% | 1.96 | 1.21 | 2.10 | 1.76 |
| 19 | 1.91 | Rb 59% | 2.13 | 1.40 | 2.05 | 1.86 |
| 20 | 1.94 | Rb 39% | 1.63 | 1.25 | 2.69 | 1.86 |
| 21 | 1.98 | Cl 39% | 1.50 | 0.99 | 2.66 | 1.72 |
| 22 | 2.00 | Rb 45% | 1.73 | 1.56 | 2.69 | 1.99 |
| 23 | 2.04 | Rb 58% | 1.88 | 1.49 | 2.62 | 2.00 |
| 24 | 2.05 | Rb 39% | 1.44 | 1.49 | 2.42 | 1.79 |
| 25 | 2.13 | Rb 54% | 1.95 | 0.91 | 2.33 | 1.73 |
| 26 | 2.16 | Rb 37% | 1.30 | 1.64 | 2.11 | 1.68 |
| 27 | 2.21 | Rb 41% | 1.43 | 1.52 | 2.84 | 1.93 |
| 28 | 2.27 | Rb 51% | 1.43 | 1.10 | 1.97 | 1.50 |
| 29 | 2.28 | Rb 44% | 1.23 | 1.22 | 2.09 | 1.51 |
| 30 | 2.31 | Cl 37% | 0.83 | 1.18 | 1.62 | 1.21 |
| 31 | 2.40 | Cl 33% | 1.57 | 1.39 | 2.90 | 1.95 |
| 32 | 2.42 | Cl 44% | 1.56 | 0.87 | 1.77 | 1.40 |
| 33 | 2.46 | Cl 38% | 1.10 | 1.19 | 2.15 | 1.48 |
| 34 | 2.51 | Cl 52% | 1.21 | 1.12 | 1.98 | 1.44 |
| 35 | 2.53 | Cl 35% | 1.45 | 1.03 | 1.90 | 1.46 |
| 36 | 2.59 | Cl 37% | 1.40 | 1.42 | 2.01 | 1.61 |
| 37 | 2.61 | Cl 45% | 1.41 | 1.06 | 2.05 | 1.51 |
| 38 | 2.66 | Cl 42% | 1.68 | 1.31 | 2.87 | 1.95 |
| 39 | 2.67 | K 40% | 1.38 | 1.01 | 3.47 | 1.95 |
| 40 | 2.74 | Cl 37% | 1.39 | 1.08 | 3.03 | 1.83 |
| 41 | 2.74 | Cl 51% | 1.00 | 1.21 | 2.62 | 1.61 |
| 42 | 2.79 | Cl 36% | 1.14 | 1.24 | 1.89 | 1.43 |
| 43 | 2.83 | Cl 55% | 1.85 | 0.98 | 1.32 | 1.38 |
| 44 | 2.85 | Cl 52% | 1.38 | 1.01 | 0.85 | 1.08 |
| 45 | 2.89 | Cl 46% | 1.01 | 1.16 | 1.09 | 1.09 |
| 46 | 2.95 | Cl 41% | 1.28 | 1.54 | 1.72 | 1.51 |
| 47 | 2.97 | Cl 32% | 1.42 | 1.36 | 2.11 | 1.63 |
| 48 | 3.03 | Cl 37% | 1.35 | 1.50 | 1.88 | 1.58 |
| 49 | 3.10 | Cl 45% | 1.31 | 0.77 | 1.10 | 1.06 |
| 50 | 3.11 | Cl 44% | 1.37 | 1.75 | 1.56 | 1.56 |
| 51 | 3.19 | Cl 45% | 1.49 | 1.45 | 1.55 | 1.50 |
| 52 | 3.23 | Cl 54% | 1.33 | 0.94 | 1.10 | 1.12 |
| 53 | 3.29 | Cl 51% | 1.31 | 1.01 | 1.04 | 1.12 |
| 54 | 3.30 | Cl 60% | 1.19 | 0.97 | 1.12 | 1.10 |
| 55 | 3.34 | Cl 55% | 1.33 | 0.74 | 0.86 | 0.98 |
| 56 | 3.38 | Cl 59% | 1.29 | 0.58 | 1.21 | 1.02 |
| 57 | 3.40 | Cl 62% | 1.18 | 0.85 | 1.24 | 1.09 |
| 58 | 3.46 | Cl 44% | 1.31 | 1.55 | 1.35 | 1.41 |
| 59 | 3.48 | Cl 54% | 1.32 | 1.36 | 1.19 | 1.29 |
| 60 | 3.53 | Cl 47% | 1.01 | 1.32 | 0.96 | 1.10 |
| 61 | 3.60 | Cl 47% | 1.40 | 1.54 | 1.46 | 1.47 |
| 62 | 3.64 | Cl 52% | 1.49 | 1.41 | 1.48 | 1.46 |
| 63 | 3.70 | Cl 69% | 1.28 | 1.67 | 1.15 | 1.36 |
| 64 | 3.75 | Cl 63% | 1.02 | 1.55 | 1.19 | 1.25 |
| 65 | 3.81 | Cl 73% | 1.57 | 1.22 | 1.34 | 1.37 |
| 66 | 3.81 | Cl 79% | 1.57 | 1.22 | 1.34 | 1.37 |
| 67 | 3.85 | Cl 76% | 1.85 | 1.62 | 1.60 | 1.69 |
| 68 | 3.87 | Cl 79% | 1.29 | 1.52 | 1.53 | 1.45 |
| 69 | 3.95 | Cl 73% | 1.58 | 1.50 | 1.52 | 1.53 |
| 70 | 3.98 | Cl 82% | 1.35 | 1.09 | 1.30 | 1.25 |
| 71 | 4.02 | Cl 78% | 1.50 | 1.49 | 1.57 | 1.52 |
| 72 | 4.06 | Cl 72% | 1.77 | 1.22 | 1.73 | 1.58 |
| 73 | 4.09 | Cl 72% | 1.94 | 1.14 | 1.50 | 1.53 |
| 74 | 4.11 | Cl 72% | 1.27 | 1.42 | 1.36 | 1.35 |
| 75 | 4.12 | Cl 74% | 1.61 | 1.25 | 1.28 | 1.38 |
| 76 | 4.15 | Cl 77% | 1.78 | 1.11 | 1.41 | 1.44 |
| 77 | 4.20 | Cl 68% | 0.99 | 1.30 | 1.24 | 1.18 |
| 78 | 4.23 | Cl 61% | 1.31 | 0.95 | 1.25 | 1.17 |
| 79 | 4.26 | Cl 72% | 1.23 | 0.76 | 1.31 | 1.10 |
| 80 | 4.28 | Cl 72% | 1.55 | 1.09 | 1.47 | 1.37 |
| 81 | 4.35 | Cl 68% | 1.57 | 1.31 | 1.40 | 1.43 |
| 82 | 4.36 | Cl 72% | 1.14 | 1.61 | 1.50 | 1.42 |
| 83 | 4.36 | Cl 65% | 2.33 | 0.94 | 1.57 | 1.61 |
| 84 | 4.42 | Cl 69% | 0.98 | 1.83 | 1.09 | 1.30 |
| 85 | 4.53 | Cl 76% | 1.24 | 1.50 | 0.91 | 1.22 |
| 86 | 4.56 | Cl 75% | 1.42 | 1.63 | 1.27 | 1.44 |
| 87 | 4.60 | Cl 79% | 1.48 | 1.49 | 1.29 | 1.42 |
| 88 | 4.62 | Cl 75% | 1.50 | 1.03 | 1.07 | 1.20 |
| 89 | 4.65 | Cl 73% | 1.18 | 1.04 | 0.92 | 1.05 |
| 90 | 4.67 | Cl 76% | 1.29 | 1.13 | 1.00 | 1.14 |
| 91 | 4.72 | Cl 75% | 1.52 | 1.18 | 1.15 | 1.28 |
| 92 | 4.74 | Cl 78% | 1.78 | 1.55 | 1.48 | 1.60 |
| 93 | 4.80 | Cl 76% | 1.69 | 1.72 | 1.60 | 1.67 |
| 94 | 4.84 | Cl 82% | 1.21 | 1.34 | 1.30 | 1.28 |
| 95 | 4.85 | Cl 80% | 1.55 | 1.31 | 1.29 | 1.38 |
| 96 | 4.91 | Cl 81% | 1.58 | 1.81 | 1.42 | 1.61 |
| 97 | 4.99 | Cl 71% | 1.59 | 1.46 | 1.37 | 1.47 |
| 98 | 5.05 | Cl 84% | 1.31 | 1.44 | 1.19 | 1.31 |
| 99 | 5.06 | Cl 87% | 1.40 | 1.27 | 1.15 | 1.28 |
| 100 | 5.10 | Cl 82% | 1.33 | 1.14 | 1.09 | 1.19 |
| 101 | 5.13 | Cl 85% | 1.37 | 1.53 | 1.31 | 1.40 |
| 102 | 5.21 | Cl 76% | 1.30 | 0.88 | 0.97 | 1.05 |
| 103 | 5.23 | Cl 78% | 0.98 | 1.22 | 1.04 | 1.08 |
| 104 | 5.26 | Cl 79% | 1.24 | 1.12 | 1.14 | 1.16 |
| 105 | 5.31 | Cl 82% | 0.90 | 1.94 | 1.36 | 1.40 |
| 106 | 5.32 | Cl 79% | 1.70 | 1.48 | 1.38 | 1.52 |
| 107 | 5.36 | Cl 83% | 1.38 | 1.56 | 1.30 | 1.41 |
| 108 | 5.38 | Cl 92% | 1.27 | 1.48 | 1.14 | 1.30 |
| 109 | 5.64 | Cl 99% | 1.22 | 1.78 | 0.52 | 1.18 |
| 110 | 5.67 | Cl 99% | 1.21 | 1.72 | 0.60 | 1.18 |
| 111 | 5.68 | Cl 99% | 1.08 | 1.71 | 0.58 | 1.12 |
| 112 | 5.70 | Cl 99% | 1.10 | 1.70 | 0.64 | 1.14 |
| 113 | 5.74 | Cl 97% | 1.15 | 1.78 | 0.44 | 1.12 |
| 114 | 5.77 | Cl 97% | 1.25 | 1.68 | 0.54 | 1.15 |
| 115 | 5.78 | Cl 97% | 1.24 | 1.62 | 0.50 | 1.12 |
| 116 | 5.81 | Cl 97% | 1.25 | 1.61 | 0.54 | 1.13 |
| 117 | 5.90 | Cl 99% | 0.72 | 1.60 | 0.71 | 1.01 |
| 118 | 5.91 | Cl 99% | 0.63 | 1.77 | 0.69 | 1.03 |
| 119 | 5.93 | Cl 98% | 0.56 | 1.76 | 0.79 | 1.04 |
| 120 | 5.94 | Cl 98% | 0.59 | 1.89 | 0.71 | 1.06 |
| 121 | 6.16 | Cl 96% | 0.50 | 0.71 | 0.86 | 0.69 |
| 122 | 6.19 | Cl 96% | 0.42 | 0.84 | 0.80 | 0.69 |
| 123 | 6.23 | Cl 98% | 0.59 | 0.69 | 0.74 | 0.68 |
| 124 | 6.24 | Cl 96% | 0.89 | 0.69 | 0.74 | 0.77 |
| 125 | 6.26 | Cl 97% | 0.94 | 0.64 | 0.77 | 0.78 |
| 126 | 6.28 | Cl 97% | 0.64 | 0.71 | 0.87 | 0.74 |
| 127 | 6.32 | Cl 98% | 0.60 | 1.17 | 0.76 | 0.84 |
| 128 | 6.34 | Cl 97% | 0.92 | 0.84 | 0.77 | 0.84 |
| 129 | 6.35 | Cl 97% | 0.92 | 0.84 | 0.77 | 0.84 |
| 130 | 6.43 | Cl 98% | 0.60 | 0.51 | 0.85 | 0.66 |
| 131 | 6.53 | Cl 99% | 0.70 | 0.54 | 1.07 | 0.77 |
| 132 | 6.55 | Cl 98% | 0.59 | 0.55 | 0.87 | 0.67 |
| 133 | 6.93 | Cl 97% | 0.48 | 0.64 | 0.82 | 0.65 |
| 134 | 6.94 | Cl 95% | 0.53 | 0.65 | 0.85 | 0.68 |
| 135 | 6.95 | Cl 96% | 0.45 | 0.61 | 0.91 | 0.65 |
| 136 | 6.97 | Cl 96% | 0.40 | 0.61 | 0.99 | 0.67 |
| 137 | 6.99 | Cl 96% | 0.50 | 0.59 | 0.94 | 0.67 |
| 138 | 7.04 | Cl 94% | 0.61 | 0.64 | 0.65 | 0.63 |
| 139 | 7.06 | Cl 94% | 0.57 | 0.64 | 0.71 | 0.64 |
| 140 | 7.08 | Cl 95% | 0.58 | 0.61 | 0.68 | 0.63 |
| 141 | 7.09 | Cl 95% | 0.55 | 0.62 | 0.75 | 0.64 |
| 142 | 7.10 | Cl 96% | 0.54 | 0.62 | 0.95 | 0.70 |
| 143 | 7.17 | Cl 99% | 0.60 | 0.51 | 0.71 | 0.61 |
| 144 | 7.20 | Cl 98% | 0.62 | 0.62 | 0.75 | 0.66 |
| 145 | 7.29 | V 54% | 1.06 | 2.47 | 0.34 | 1.29 |
| 146 | 7.30 | V 55% | 1.19 | 2.41 | 0.37 | 1.32 |
| 147 | 7.36 | V 51% | 1.20 | 2.28 | 0.41 | 1.29 |
| 148 | 7.37 | V 54% | 1.13 | 2.37 | 0.45 | 1.32 |
| 149 | 7.41 | Cl 54% | 1.34 | 2.39 | 0.31 | 1.35 |
| 150 | 7.49 | Cl 53% | 1.35 | 2.28 | 0.42 | 1.35 |
| 151 | 7.52 | Cl 54% | 1.37 | 2.18 | 0.44 | 1.33 |
| 152 | 7.52 | Cl 55% | 1.37 | 2.18 | 0.44 | 1.33 |
| 153 | 7.73 | V 56% | 1.17 | 2.20 | 0.47 | 1.28 |
| 154 | 7.74 | V 54% | 1.28 | 2.08 | 0.49 | 1.28 |
| 155 | 7.83 | V 50% | 1.35 | 2.17 | 0.49 | 1.34 |
| 156 | 7.84 | V 50% | 1.35 | 2.16 | 0.52 | 1.34 |
| 157 | 8.02 | V 56% | 1.01 | 1.71 | 0.34 | 1.02 |
| 158 | 8.03 | V 54% | 1.08 | 1.73 | 0.42 | 1.08 |
| 159 | 8.08 | V 53% | 1.14 | 1.67 | 0.49 | 1.10 |
| 160 | 8.09 | V 53% | 1.09 | 1.66 | 0.48 | 1.08 |
| 161 | 8.13 | V 56% | 0.87 | 1.66 | 0.44 | 0.99 |
| 162 | 8.20 | V 58% | 0.78 | 1.61 | 0.34 | 0.91 |
| 163 | 8.22 | V 53% | 0.93 | 1.64 | 0.41 | 0.99 |
| 164 | 8.24 | V 51% | 1.06 | 1.68 | 0.36 | 1.03 |
| 165 | 8.28 | V 53% | 0.90 | 1.65 | 0.54 | 1.03 |
| 166 | 8.32 | V 53% | 0.84 | 1.61 | 0.53 | 0.99 |
| 167 | 8.35 | V 51% | 0.90 | 1.65 | 0.46 | 1.00 |
| 168 | 8.36 | V 52% | 0.82 | 1.70 | 0.43 | 0.98 |
| 169 | 8.73 | V 60% | 0.49 | 0.14 | 1.14 | 0.59 |
| 170 | 8.76 | V 60% | 0.45 | 0.19 | 1.10 | 0.58 |
| 171 | 8.80 | V 60% | 0.48 | 0.14 | 1.14 | 0.59 |
| 172 | 8.81 | V 59% | 0.47 | 0.21 | 1.13 | 0.60 |
| 173 | 8.83 | V 60% | 0.42 | 0.13 | 1.03 | 0.53 |
| 174 | 8.87 | V 59% | 0.53 | 0.29 | 1.02 | 0.61 |
| 175 | 8.92 | V 58% | 0.53 | 0.27 | 0.96 | 0.59 |
| 176 | 8.93 | V 57% | 0.54 | 0.34 | 0.99 | 0.62 |
| 177 | 8.97 | V 58% | 0.56 | 0.33 | 0.99 | 0.63 |
| 178 | 8.98 | V 58% | 0.54 | 0.39 | 0.96 | 0.63 |
| 179 | 9.15 | V 56% | 0.47 | 0.32 | 1.04 | 0.61 |
| 180 | 9.55 | V 59% | 0.43 | 0.20 | 0.82 | 0.48 |

Over the whole mesh, with the branches numbered by frequency at each wave vector:

| Branch | Range (THz) | Mean γ | Its standard deviation | Heat capacity at 300 K (k) | Mostly |
| --- | --- | --- | --- | --- | --- |
| 1 | 0.19 to 0.94 | 2.00 | 0.31 | 0.999 | Tl 52% |
| 2 | 0.22 to 0.98 | 1.98 | 0.39 | 0.999 | Tl 54% |
| 3 | 0.37 to 1.03 | 2.31 | 0.38 | 0.998 | Tl 68% |
| 4 | 0.83 to 1.08 | 2.35 | 0.44 | 0.998 | Tl 75% |
| 5 | 0.89 to 1.12 | 2.37 | 0.34 | 0.998 | Tl 77% |
| 6 | 1.02 to 1.18 | 2.33 | 0.29 | 0.997 | Tl 76% |
| 7 | 1.14 to 1.21 | 2.41 | 0.34 | 0.997 | Tl 79% |
| 8 | 1.18 to 1.25 | 2.37 | 0.26 | 0.997 | Tl 79% |
| 9 | 1.21 to 1.32 | 2.21 | 0.26 | 0.997 | Tl 77% |
| 10 | 1.26 to 1.33 | 2.13 | 0.28 | 0.996 | Tl 73% |
| 11 | 1.31 to 1.39 | 1.95 | 0.21 | 0.996 | Tl 65% |
| 12 | 1.34 to 1.44 | 1.97 | 0.14 | 0.996 | Tl 62% |
| 13 | 1.38 to 1.52 | 1.91 | 0.20 | 0.996 | Tl 55% |
| 14 | 1.44 to 1.57 | 1.86 | 0.18 | 0.995 | Tl 51% |
| 15 | 1.46 to 1.61 | 1.82 | 0.16 | 0.995 | Tl 43% |
| 16 | 1.54 to 1.66 | 1.85 | 0.20 | 0.995 | Tl 37% |
| 17 | 1.58 to 1.75 | 1.88 | 0.19 | 0.994 | Cl 33% |
| 18 | 1.61 to 1.82 | 1.93 | 0.24 | 0.994 | Cl 36% |
| 19 | 1.70 to 1.91 | 1.83 | 0.27 | 0.993 | Cl 38% |
| 20 | 1.79 to 1.94 | 1.75 | 0.16 | 0.993 | Cl 36% |
| 21 | 1.87 to 1.97 | 1.76 | 0.18 | 0.992 | Rb 37% |
| 22 | 1.89 to 2.03 | 1.78 | 0.17 | 0.992 | Rb 38% |
| 23 | 1.94 to 2.08 | 1.69 | 0.17 | 0.991 | Rb 40% |
| 24 | 1.99 to 2.12 | 1.74 | 0.14 | 0.991 | Rb 41% |
| 25 | 2.02 to 2.15 | 1.72 | 0.14 | 0.991 | Rb 41% |
| 26 | 2.07 to 2.20 | 1.76 | 0.15 | 0.990 | Rb 42% |
| 27 | 2.12 to 2.23 | 1.71 | 0.16 | 0.990 | Rb 39% |
| 28 | 2.17 to 2.27 | 1.73 | 0.17 | 0.990 | Rb 38% |
| 29 | 2.21 to 2.31 | 1.78 | 0.18 | 0.989 | Rb 36% |
| 30 | 2.24 to 2.38 | 1.71 | 0.14 | 0.989 | Rb 33% |
| 31 | 2.30 to 2.40 | 1.70 | 0.14 | 0.988 | Rb 33% |
| 32 | 2.33 to 2.45 | 1.68 | 0.16 | 0.988 | Cl 32% |
| 33 | 2.38 to 2.48 | 1.68 | 0.15 | 0.987 | Cl 33% |
| 34 | 2.41 to 2.53 | 1.63 | 0.17 | 0.987 | Cl 33% |
| 35 | 2.46 to 2.61 | 1.61 | 0.17 | 0.986 | Cl 35% |
| 36 | 2.51 to 2.63 | 1.60 | 0.15 | 0.986 | Cl 35% |
| 37 | 2.55 to 2.67 | 1.60 | 0.16 | 0.986 | Cl 38% |
| 38 | 2.59 to 2.73 | 1.58 | 0.15 | 0.985 | Cl 40% |
| 39 | 2.63 to 2.76 | 1.56 | 0.14 | 0.985 | Cl 40% |
| 40 | 2.69 to 2.81 | 1.58 | 0.18 | 0.984 | Cl 40% |
| 41 | 2.73 to 2.87 | 1.55 | 0.17 | 0.983 | Cl 42% |
| 42 | 2.78 to 2.91 | 1.56 | 0.19 | 0.983 | Cl 43% |
| 43 | 2.82 to 2.94 | 1.48 | 0.17 | 0.983 | Cl 44% |
| 44 | 2.84 to 2.97 | 1.50 | 0.16 | 0.982 | Cl 44% |
| 45 | 2.88 to 3.03 | 1.45 | 0.20 | 0.981 | Cl 46% |
| 46 | 2.93 to 3.07 | 1.48 | 0.16 | 0.981 | Cl 46% |
| 47 | 2.96 to 3.10 | 1.49 | 0.18 | 0.980 | Cl 45% |
| 48 | 3.02 to 3.14 | 1.54 | 0.16 | 0.980 | Cl 44% |
| 49 | 3.07 to 3.18 | 1.49 | 0.18 | 0.979 | Cl 44% |
| 50 | 3.11 to 3.23 | 1.45 | 0.18 | 0.979 | Cl 46% |
| 51 | 3.14 to 3.27 | 1.43 | 0.18 | 0.978 | Cl 47% |
| 52 | 3.19 to 3.30 | 1.43 | 0.16 | 0.978 | Cl 46% |
| 53 | 3.22 to 3.35 | 1.31 | 0.19 | 0.977 | Cl 49% |
| 54 | 3.25 to 3.38 | 1.21 | 0.17 | 0.977 | Cl 51% |
| 55 | 3.31 to 3.41 | 1.18 | 0.15 | 0.976 | Cl 52% |
| 56 | 3.34 to 3.44 | 1.18 | 0.14 | 0.976 | Cl 52% |
| 57 | 3.40 to 3.48 | 1.11 | 0.18 | 0.975 | Cl 52% |
| 58 | 3.43 to 3.53 | 1.04 | 0.19 | 0.975 | Cl 56% |
| 59 | 3.46 to 3.56 | 1.03 | 0.22 | 0.974 | Cl 57% |
| 60 | 3.48 to 3.59 | 1.11 | 0.16 | 0.974 | Cl 56% |
| 61 | 3.53 to 3.64 | 1.16 | 0.15 | 0.973 | Cl 55% |
| 62 | 3.56 to 3.67 | 1.21 | 0.15 | 0.973 | Cl 55% |
| 63 | 3.59 to 3.72 | 1.20 | 0.14 | 0.972 | Cl 57% |
| 64 | 3.60 to 3.77 | 1.22 | 0.16 | 0.971 | Cl 59% |
| 65 | 3.65 to 3.80 | 1.21 | 0.15 | 0.971 | Cl 63% |
| 66 | 3.69 to 3.84 | 1.28 | 0.12 | 0.970 | Cl 68% |
| 67 | 3.73 to 3.87 | 1.29 | 0.12 | 0.970 | Cl 70% |
| 68 | 3.79 to 3.92 | 1.34 | 0.09 | 0.969 | Cl 72% |
| 69 | 3.84 to 3.96 | 1.37 | 0.08 | 0.968 | Cl 73% |
| 70 | 3.88 to 3.99 | 1.40 | 0.08 | 0.968 | Cl 76% |
| 71 | 3.91 to 4.03 | 1.43 | 0.11 | 0.967 | Cl 77% |
| 72 | 3.94 to 4.07 | 1.43 | 0.08 | 0.966 | Cl 76% |
| 73 | 3.99 to 4.09 | 1.47 | 0.09 | 0.966 | Cl 75% |
| 74 | 4.03 to 4.13 | 1.51 | 0.09 | 0.965 | Cl 75% |
| 75 | 4.07 to 4.15 | 1.54 | 0.11 | 0.965 | Cl 76% |
| 76 | 4.11 to 4.18 | 1.46 | 0.10 | 0.964 | Cl 76% |
| 77 | 4.13 to 4.21 | 1.35 | 0.18 | 0.964 | Cl 76% |
| 78 | 4.16 to 4.27 | 1.38 | 0.12 | 0.963 | Cl 77% |
| 79 | 4.23 to 4.30 | 1.33 | 0.10 | 0.962 | Cl 76% |
| 80 | 4.24 to 4.34 | 1.33 | 0.12 | 0.962 | Cl 75% |
| 81 | 4.28 to 4.38 | 1.33 | 0.13 | 0.961 | Cl 74% |
| 82 | 4.32 to 4.42 | 1.35 | 0.13 | 0.960 | Cl 73% |
| 83 | 4.34 to 4.46 | 1.33 | 0.11 | 0.960 | Cl 73% |
| 84 | 4.39 to 4.51 | 1.28 | 0.11 | 0.959 | Cl 73% |
| 85 | 4.45 to 4.53 | 1.28 | 0.09 | 0.958 | Cl 75% |
| 86 | 4.52 to 4.58 | 1.33 | 0.10 | 0.957 | Cl 76% |
| 87 | 4.54 to 4.62 | 1.33 | 0.11 | 0.956 | Cl 76% |
| 88 | 4.58 to 4.65 | 1.30 | 0.13 | 0.956 | Cl 76% |
| 89 | 4.60 to 4.69 | 1.31 | 0.15 | 0.955 | Cl 76% |
| 90 | 4.64 to 4.72 | 1.37 | 0.11 | 0.955 | Cl 76% |
| 91 | 4.68 to 4.75 | 1.34 | 0.10 | 0.954 | Cl 75% |
| 92 | 4.71 to 4.78 | 1.38 | 0.12 | 0.953 | Cl 77% |
| 93 | 4.76 to 4.85 | 1.41 | 0.15 | 0.952 | Cl 78% |
| 94 | 4.81 to 4.92 | 1.36 | 0.12 | 0.951 | Cl 77% |
| 95 | 4.84 to 4.93 | 1.40 | 0.12 | 0.951 | Cl 76% |
| 96 | 4.90 to 4.96 | 1.39 | 0.09 | 0.950 | Cl 79% |
| 97 | 4.94 to 5.00 | 1.40 | 0.08 | 0.949 | Cl 77% |
| 98 | 4.97 to 5.07 | 1.34 | 0.10 | 0.948 | Cl 82% |
| 99 | 5.03 to 5.11 | 1.35 | 0.07 | 0.947 | Cl 84% |
| 100 | 5.07 to 5.14 | 1.38 | 0.08 | 0.946 | Cl 83% |
| 101 | 5.11 to 5.18 | 1.37 | 0.07 | 0.945 | Cl 83% |
| 102 | 5.16 to 5.22 | 1.36 | 0.12 | 0.944 | Cl 84% |
| 103 | 5.21 to 5.26 | 1.42 | 0.13 | 0.944 | Cl 84% |
| 104 | 5.23 to 5.30 | 1.39 | 0.12 | 0.943 | Cl 83% |
| 105 | 5.29 to 5.36 | 1.25 | 0.13 | 0.942 | Cl 83% |
| 106 | 5.32 to 5.39 | 1.37 | 0.14 | 0.941 | Cl 83% |
| 107 | 5.35 to 5.43 | 1.09 | 0.20 | 0.940 | Cl 81% |
| 108 | 5.38 to 5.46 | 1.26 | 0.20 | 0.940 | Cl 80% |
| 109 | 5.47 to 5.65 | 1.17 | 0.10 | 0.936 | Cl 97% |
| 110 | 5.50 to 5.68 | 1.19 | 0.10 | 0.936 | Cl 97% |
| 111 | 5.61 to 5.77 | 1.10 | 0.09 | 0.934 | Cl 96% |
| 112 | 5.63 to 5.79 | 1.10 | 0.09 | 0.933 | Cl 96% |
| 113 | 5.70 to 5.83 | 1.10 | 0.09 | 0.932 | Cl 97% |
| 114 | 5.72 to 5.84 | 1.11 | 0.09 | 0.931 | Cl 97% |
| 115 | 5.80 to 5.88 | 1.05 | 0.09 | 0.930 | Cl 97% |
| 116 | 5.83 to 5.90 | 1.07 | 0.08 | 0.930 | Cl 98% |
| 117 | 5.87 to 5.93 | 1.07 | 0.07 | 0.929 | Cl 98% |
| 118 | 5.88 to 5.95 | 1.08 | 0.07 | 0.929 | Cl 98% |
| 119 | 5.92 to 6.03 | 1.11 | 0.06 | 0.927 | Cl 97% |
| 120 | 5.93 to 6.06 | 1.11 | 0.05 | 0.927 | Cl 97% |
| 121 | 5.99 to 6.18 | 0.93 | 0.14 | 0.925 | Cl 96% |
| 122 | 6.04 to 6.21 | 0.91 | 0.12 | 0.924 | Cl 95% |
| 123 | 6.09 to 6.24 | 0.76 | 0.06 | 0.923 | Cl 95% |
| 124 | 6.13 to 6.27 | 0.76 | 0.05 | 0.922 | Cl 96% |
| 125 | 6.22 to 6.29 | 0.74 | 0.04 | 0.921 | Cl 96% |
| 126 | 6.24 to 6.32 | 0.75 | 0.05 | 0.920 | Cl 96% |
| 127 | 6.28 to 6.37 | 0.76 | 0.06 | 0.919 | Cl 97% |
| 128 | 6.32 to 6.40 | 0.78 | 0.07 | 0.918 | Cl 97% |
| 129 | 6.34 to 6.46 | 0.74 | 0.08 | 0.917 | Cl 97% |
| 130 | 6.36 to 6.49 | 0.70 | 0.05 | 0.916 | Cl 97% |
| 131 | 6.39 to 6.52 | 0.71 | 0.04 | 0.916 | Cl 97% |
| 132 | 6.41 to 6.57 | 0.76 | 0.06 | 0.915 | Cl 98% |
| 133 | 6.91 to 6.94 | 0.65 | 0.01 | 0.904 | Cl 97% |
| 134 | 6.93 to 6.95 | 0.67 | 0.01 | 0.903 | Cl 96% |
| 135 | 6.94 to 6.96 | 0.65 | 0.01 | 0.903 | Cl 96% |
| 136 | 6.95 to 6.98 | 0.66 | 0.01 | 0.903 | Cl 96% |
| 137 | 6.96 to 6.99 | 0.67 | 0.01 | 0.902 | Cl 96% |
| 138 | 6.98 to 7.04 | 0.66 | 0.01 | 0.902 | Cl 96% |
| 139 | 6.99 to 7.06 | 0.67 | 0.02 | 0.901 | Cl 94% |
| 140 | 7.01 to 7.07 | 0.69 | 0.02 | 0.901 | Cl 92% |
| 141 | 7.08 to 7.18 | 0.65 | 0.02 | 0.898 | Cl 97% |
| 142 | 7.09 to 7.19 | 0.66 | 0.01 | 0.898 | Cl 96% |
| 143 | 7.16 to 7.27 | 0.68 | 0.03 | 0.896 | Cl 98% |
| 144 | 7.18 to 7.27 | 0.70 | 0.04 | 0.896 | Cl 97% |
| 145 | 7.28 to 7.36 | 1.34 | 0.05 | 0.893 | Cl 57% |
| 146 | 7.29 to 7.37 | 1.36 | 0.03 | 0.893 | Cl 55% |
| 147 | 7.38 to 7.43 | 1.36 | 0.05 | 0.891 | Cl 58% |
| 148 | 7.39 to 7.45 | 1.38 | 0.05 | 0.890 | Cl 56% |
| 149 | 7.41 to 7.72 | 1.18 | 0.10 | 0.887 | V 53% |
| 150 | 7.47 to 7.75 | 1.20 | 0.09 | 0.886 | V 52% |
| 151 | 7.51 to 7.78 | 1.18 | 0.10 | 0.885 | V 52% |
| 152 | 7.52 to 7.81 | 1.18 | 0.10 | 0.884 | V 52% |
| 153 | 7.74 to 7.88 | 1.20 | 0.08 | 0.880 | V 54% |
| 154 | 7.75 to 7.89 | 1.21 | 0.09 | 0.879 | V 53% |
| 155 | 7.81 to 7.93 | 1.20 | 0.09 | 0.878 | V 54% |
| 156 | 7.81 to 7.98 | 1.19 | 0.09 | 0.878 | V 54% |
| 157 | 7.92 to 8.02 | 1.10 | 0.05 | 0.875 | V 54% |
| 158 | 7.93 to 8.05 | 1.10 | 0.04 | 0.874 | V 53% |
| 159 | 7.97 to 8.09 | 1.06 | 0.05 | 0.873 | V 54% |
| 160 | 8.01 to 8.13 | 1.07 | 0.04 | 0.872 | V 54% |
| 161 | 8.04 to 8.17 | 1.09 | 0.04 | 0.871 | V 54% |
| 162 | 8.06 to 8.18 | 1.07 | 0.05 | 0.870 | V 54% |
| 163 | 8.15 to 8.31 | 1.07 | 0.04 | 0.868 | V 53% |
| 164 | 8.17 to 8.36 | 1.07 | 0.04 | 0.867 | V 53% |
| 165 | 8.24 to 8.40 | 1.00 | 0.03 | 0.865 | V 53% |
| 166 | 8.27 to 8.54 | 0.96 | 0.06 | 0.863 | V 54% |
| 167 | 8.31 to 8.69 | 0.91 | 0.08 | 0.861 | V 55% |
| 168 | 8.33 to 8.71 | 0.90 | 0.07 | 0.859 | V 55% |
| 169 | 8.69 to 8.74 | 0.60 | 0.02 | 0.853 | V 59% |
| 170 | 8.74 to 8.79 | 0.61 | 0.02 | 0.851 | V 59% |
| 171 | 8.77 to 8.82 | 0.61 | 0.02 | 0.850 | V 59% |
| 172 | 8.78 to 8.88 | 0.61 | 0.02 | 0.850 | V 59% |
| 173 | 8.80 to 8.90 | 0.61 | 0.03 | 0.849 | V 59% |
| 174 | 8.83 to 8.95 | 0.61 | 0.03 | 0.848 | V 58% |
| 175 | 8.88 to 9.02 | 0.60 | 0.03 | 0.846 | V 58% |
| 176 | 8.92 to 9.04 | 0.60 | 0.03 | 0.844 | V 58% |
| 177 | 8.96 to 9.13 | 0.61 | 0.02 | 0.843 | V 57% |
| 178 | 8.98 to 9.20 | 0.59 | 0.02 | 0.841 | V 57% |
| 179 | 9.10 to 9.31 | 0.56 | 0.03 | 0.838 | V 58% |
| 180 | 9.19 to 9.54 | 0.52 | 0.02 | 0.833 | V 58% |

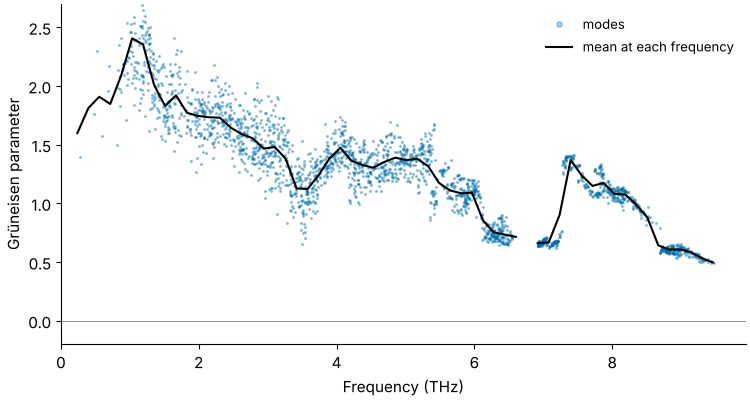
The volume Grüneisen parameters of 2,500 modes of S1289 picked at random from the mesh, of which 13 lie outside the plot. A positive one softens as the crystal swells. Modes with a negative one hold 0.0% of the heat capacity at 300 K.

#### Expansion to first order

Warming at a fixed cell builds up a thermal pressure, positive in compression, whose slope with temperature is Σ c·γᵢ/V over the modes, where c is a mode's heat capacity. Letting the cell yield turns that into α = S·Σ c·γ/V. At 300 K, Cv = 2.8238 k per atom and V = 23.782 Å³ per atom, so Cv/V = 1.6393 MPa/K.

| Direction | γ, weighted by heat capacity | Thermal pressure's slope (MPa/K) | α (10⁻⁶/K) |
| --- | --- | --- | --- |
| xx | 1.256 | 2.058 | 25.48 |
| yy | 1.284 | 2.105 | 18.21 |
| zz | 1.366 | 2.239 | 31.05 |
| yz | −0.001 | −0.002 | −0.39 |
| xz | −0.012 | −0.019 | −0.60 |
| xy | 0.006 | 0.010 | −8.34 |

The first three add up to a volume coefficient of 74.7×10⁻⁶/K, and the shears are engineering strains. The tensor's principal values are 16.3, 27.4, 31.1×10⁻⁶/K. Zero-point motion alone swells the static cell by 0.78% in volume. The heat capacity at constant pressure adds T·V·α·C·α, which is 0.0828 k per atom at 300 K.

| T (K) | γ = αBV/Cv | α along a (10⁻⁶/K) | along b | along c | α volume | Volume over the static one (%) | Cp (J/(K mol of atoms)) |
| --- | --- | --- | --- | --- | --- | --- | --- |
| 30 | 1.893 | 5.13 | 0.53 | 9.79 | 17.16 | 0.794 | 3.705 |
| 40 | 1.760 | 7.76 | 1.52 | 13.57 | 25.08 | 0.816 | 5.829 |
| 50 | 1.662 | 10.33 | 2.79 | 16.56 | 32.28 | 0.844 | 7.955 |
| 75 | 1.507 | 15.54 | 6.33 | 21.58 | 46.49 | 0.944 | 12.665 |
| 100 | 1.425 | 18.95 | 9.32 | 24.51 | 55.92 | 1.073 | 16.148 |
| 125 | 1.379 | 21.13 | 11.48 | 26.32 | 62.05 | 1.221 | 18.566 |
| 150 | 1.352 | 22.54 | 12.98 | 27.50 | 66.12 | 1.381 | 20.239 |
| 200 | 1.322 | 24.17 | 14.79 | 28.86 | 70.84 | 1.725 | 22.287 |
| 250 | 1.308 | 25.01 | 15.75 | 29.57 | 73.31 | 2.086 | 23.439 |
| 300 | 1.300 | 25.49 | 16.31 | 29.97 | 74.74 | 2.456 | 24.167 |
| 350 | 1.295 | 25.79 | 16.67 | 30.23 | 75.63 | 2.833 | 24.672 |
| 400 | 1.292 | 25.99 | 16.91 | 30.40 | 76.23 | 3.212 | 25.052 |
| 450 | 1.289 | 26.12 | 17.07 | 30.52 | 76.64 | 3.595 | 25.356 |
| 500 | 1.288 | 26.22 | 17.19 | 30.60 | 76.94 | 3.979 | 25.611 |
| 600 | 1.286 | 26.36 | 17.35 | 30.71 | 77.33 | 4.750 | 26.034 |
| 700 | 1.284 | 26.44 | 17.44 | 30.78 | 77.57 | 5.525 | 26.390 |

Under 30 K the mesh is too coarse for the few modes that count. By 800 K the strain from warming has passed 1.7% in the mean or 3% in one direction, and a theory of first order gives no value.

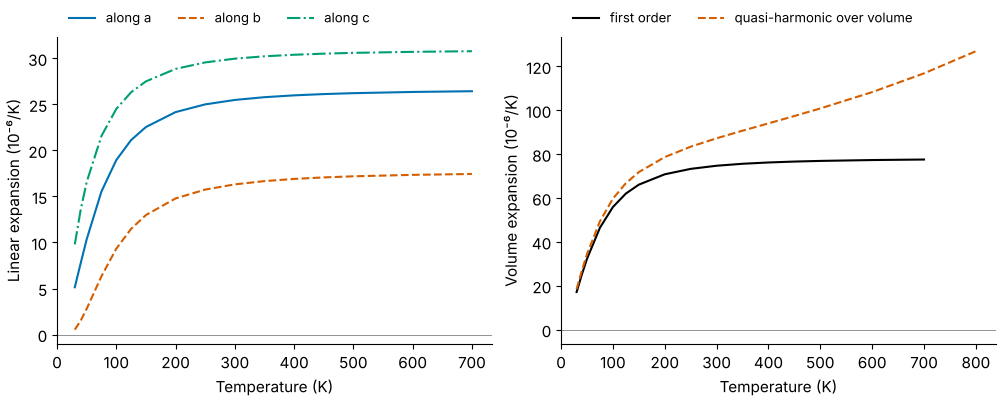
The coefficients of thermal expansion of S1289, along the conventional cell's axes to first order (left) and of its volume (right). The first-order curves end before the strain from warming passes 1.7% in the mean or 3% in one direction. The quasi-harmonic curve ends where its least free energy leaves the volumes in the fit, or at 1,000 K.

#### The quasi-harmonic approximation over volume

At each of these volumes the cell's shape and the atoms were relaxed in the static potential, and the phonons were calculated again. Energies are in meV per atom, the static one being measured from the static minimum.

| Change (%) | Volume (Å³/atom) | Static energy | Static pressure (GPa) | Lowest mode (THz) | Mean (THz) | Phonons' free energy at 0 K | 300 K | 600 K | 900 K | In the fit |
| --- | --- | --- | --- | --- | --- | --- | --- | --- | --- | --- |
| −3.5 | 22.950 | 2.82 | 1.129 | 0.20 | 5.079 | 31.51 | −24.44 | −160.25 | −335.79 | yes |
| −2.0 | 23.306 | 0.89 | 0.612 | 0.20 | 4.992 | 30.97 | −26.04 | −163.33 | −340.38 | yes |
| −1.0 | 23.544 | 0.22 | 0.295 | 0.19 | 4.936 | 30.62 | −27.11 | −165.39 | −343.45 | yes |
| 0.0 | 23.782 | 0.00 | 0.000 | 0.19 | 4.882 | 30.29 | −28.16 | −167.41 | −346.46 | yes |
| 1.0 | 24.020 | 0.21 | −0.275 | 0.18 | 4.830 | 29.96 | −29.19 | −169.42 | −349.45 | yes |
| 2.0 | 24.258 | 0.81 | −0.532 | 0.18 | 4.780 | 29.65 | −30.21 | −171.39 | −352.39 | yes |
| 3.5 | 24.615 | 2.39 | −0.884 | 0.17 | 4.707 | 29.20 | −31.74 | −174.37 | −356.83 | yes |
| 5.0 | 24.971 | 4.72 | −1.200 | 0.17 | 4.638 | 28.77 | −33.26 | −177.32 | −361.23 | yes |
| 7.0 | 25.447 | 8.84 | −1.568 | 0.16 | 4.551 | 28.23 | −35.28 | −181.26 | −367.11 | yes |
| 9.5 | 26.041 | 15.38 | −1.941 | 0.15 | 4.451 | 27.61 | −37.86 | −186.31 | −374.66 | yes |

The static energy is fitted by a third-order Birch–Murnaghan curve, which gives the calculated pressures within 0.02 GPa, and the phonons' free energy by a parabola, which misses it at 300 K by at most 0.035 meV per atom. Their sum F is least at the equilibrium volume. There B = V·∂²F/∂V², α = (∂s/∂V)/B with s the entropy, and Cp = Cv + T·V·B·α².

| T (K) | Volume (Å³/atom) | B (GPa) | α volume (10⁻⁶/K) | The same to first order | Cp (J/(K mol of atoms)) |
| --- | --- | --- | --- | --- | --- |
| 0 | 23.9662 | 27.9 | 0.0 | 0.0 | 0.000 |
| 50 | 23.9839 | 27.6 | 34.4 | 32.3 | 8.074 |
| 75 | 24.0094 | 27.4 | 49.4 | 46.5 | 12.803 |
| 100 | 24.0427 | 27.1 | 59.7 | 55.9 | 16.291 |
| 125 | 24.0805 | 26.8 | 66.8 | 62.1 | 18.707 |
| 150 | 24.1223 | 26.4 | 71.8 | 66.1 | 20.379 |
| 200 | 24.2135 | 25.8 | 78.7 | 70.8 | 22.433 |
| 250 | 24.3124 | 25.1 | 83.4 | 73.3 | 23.606 |
| 300 | 24.4160 | 24.4 | 87.3 | 74.7 | 24.367 |
| 350 | 24.5250 | 23.7 | 90.7 | 75.6 | 24.919 |
| 400 | 24.6386 | 23.0 | 94.1 | 76.2 | 25.360 |
| 450 | 24.7569 | 22.3 | 97.4 | 76.6 | 25.740 |
| 500 | 24.8797 | 21.6 | 100.9 | 76.9 | 26.087 |
| 600 | 25.1410 | 20.2 | 108.3 | 77.3 | 26.748 |
| 700 | 25.4254 | 18.7 | 116.9 | 77.6 | 27.432 |
| 800 | 25.7369 | 17.2 | 127.0 | none | 28.195 |

By 900 K the least free energy has left the volumes in the fit, and no value is given.

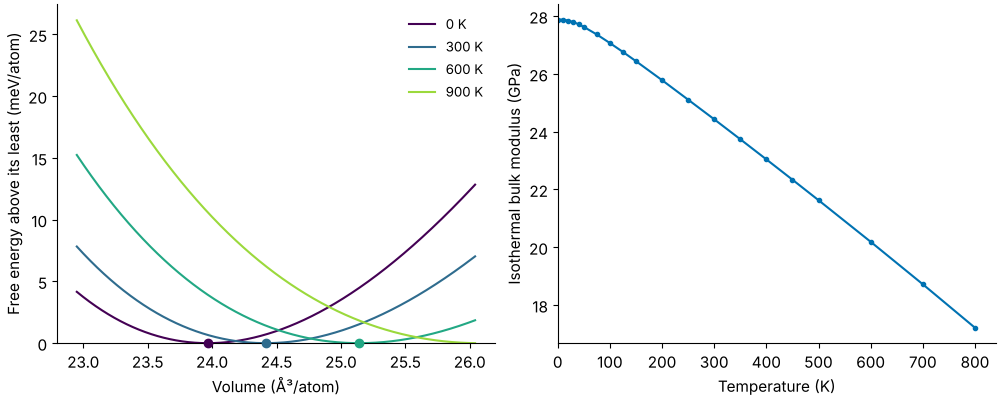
The fitted quasi-harmonic free energy of S1289 against volume, each curve measured from its own lowest value, with a dot on each minimum that lies inside the range (left). The bulk modulus is the curvature at the minimum (right).

#### Error bars

The first-order calculation was repeated with a supercell of 780 atoms, a mesh of 6×6×4 and strains of ±1.0%. Its lowest mode is 0.22 THz. At 300 K the two runs give the following.

| Run | α along a (10⁻⁶/K) | along b | along c | α volume | γ = αBV/Cv | Static B (GPa) | Cp (J/(K mol of atoms)) | Entropy (J/(K mol of atoms)) |
| --- | --- | --- | --- | --- | --- | --- | --- | --- |
| Main | 25.49 | 16.31 | 29.97 | 74.74 | 1.30 | 28.51 | 24.17 | 35.52 |
| Repeated | 25.93 | 16.08 | 29.88 | 74.80 | 1.30 | 28.53 | 24.17 | 35.52 |

The fit over volume was repeated without an outer volume.

| Fit | B (GPa) | α volume (10⁻⁶/K) |
| --- | --- | --- |
| All volumes | 24.43 | 87.25 |
| Without the smallest | 24.38 | 87.21 |
| Without the largest | 24.73 | 85.73 |

The potential was tested against r²SCAN+rVV10 (with parallel spins, and U = 1.00 eV on V, from the calculation of U) in a cell of 60 atoms of S1289, at rest and with every atom moved at random by about 0.06 Å along each axis, one way and then the opposite way. The part of the forces that changes sign is harmonic, and the part that keeps its sign is anharmonic.

| Part | DFT's rms force (eV/Å) | The potential's over DFT's, by least squares | Rms miss |
| --- | --- | --- | --- |
| Harmonic | 0.3587 | 1.01 | 4% |
| Anharmonic | 0.0680 | 1.03 | 6% |

Scaling each set of constants to match DFT gives a further row. The expansion goes as the cubic constants over the square of the harmonic ones, γ as their plain ratio, B as the harmonic ones, and the entropy as −1.5R times their logarithm.

| Value | Source | Arithmetic | Change |
| --- | --- | --- | --- |
| Volume expansion, first order (10⁻⁶/K) | supercell, mesh and strain | 74.80 − 74.74 | 0.06 |
| Volume expansion, first order (10⁻⁶/K) | the two theories | 87.25 − 74.74 | 12.51 |
| Volume expansion, first order (10⁻⁶/K) | the potential against DFT | 74.74 × (1.01²/1.03 − 1) | −0.72 |
| Volume expansion, quasi-harmonic over volume (10⁻⁶/K) | the two theories | 74.74 − 87.25 | −12.51 |
| Volume expansion, quasi-harmonic over volume (10⁻⁶/K) | the fit's range | 85.73 − 87.25 | −1.52 |
| Volume expansion, quasi-harmonic over volume (10⁻⁶/K) | the potential against DFT | 87.25 × (1.01²/1.03 − 1) | −0.84 |
| Grüneisen parameter, αBV/Cv | supercell, mesh and strain | 1.30 − 1.30 | 0.00 |
| Grüneisen parameter, αBV/Cv | the two theories | 12.51 × 0.0174, which is BV/Cv in 10⁶ K | 0.22 |
| Grüneisen parameter, αBV/Cv | the potential against DFT | 1.30 × (1.01/1.03 − 1) | −0.03 |
| Cp (J/(K mol of atoms)) | supercell, mesh and strain | 24.17 − 24.17 | 0.00 |
| Cp (J/(K mol of atoms)) | the expansion's bar | 2 × 12.53/74.74 × 0.69, which is Cp − Cv | 0.23 |
| Vibrational entropy (J/(K mol of atoms)) | supercell, mesh and strain | 35.52 − 35.52 | 0.00 |
| Vibrational entropy (J/(K mol of atoms)) | the potential against DFT | 1.5R × ln 1.01 | 0.12 |
| Static bulk modulus (GPa) | supercell, mesh and strain | 28.53 − 28.51 | 0.02 |
| Static bulk modulus (GPa) | the potential against DFT | 28.51 × (1/1.01 − 1) | −0.28 |
| Bulk modulus, quasi-harmonic over volume (GPa) | the fit's range | 24.73 − 24.43 | 0.30 |
| Bulk modulus, quasi-harmonic over volume (GPa) | the potential against DFT | 24.43 × (1/1.01 − 1) | −0.24 |

A value's bar is the root of the sum of the squares of its changes, and at least one in the last place that is printed.

### The polymorph's values

| At 300 K | Value | Error bar | The bar covers |
| --- | --- | --- | --- |
| Volume expansion, first order (10⁻⁶/K) | 74.7 | ±12.5 | supercell, mesh and strain; the two theories; the potential against DFT |
| Volume expansion, quasi-harmonic over volume (10⁻⁶/K) | 87.3 | ±12.6 | the two theories; the fit's range; the potential against DFT |
| Grüneisen parameter, αBV/Cv | 1.30 | ±0.22 | supercell, mesh and strain; the two theories; the potential against DFT |
| Cp (J/(K mol of atoms)) | 24.17 | ±0.23 | supercell, mesh and strain; the expansion's bar |
| Vibrational entropy (J/(K mol of atoms)) | 35.52 | ±0.12 | supercell, mesh and strain; the potential against DFT |
| Static bulk modulus (GPa) | 28.5 | ±0.3 | supercell, mesh and strain; the potential against DFT |
| Bulk modulus, quasi-harmonic over volume (GPa) | 24.4 | ±0.4 | the fit's range; the potential against DFT |
| Cp (J/(g K)) | 0.453 | ±0.004 | supercell, mesh and strain; the expansion's bar |
| Debye temperature of the hot limit, from the mean square frequency (K) | 335 | not calculated | nothing |

The linear expansion of S1289 at 300 K, to first order and in 10⁻⁶/K, is:

| Run | Along a | Along b | Along c | Least principal value | Middle | Greatest |
| --- | --- | --- | --- | --- | --- | --- |
| Main | 25.5 | 16.3 | 30.0 | 16.3 | 27.4 | 31.1 |
| Repeated with other settings | 25.9 | 16.1 | 29.9 | 16.1 | 27.8 | 30.9 |

As a test, six supercells were drawn from the harmonic phonons' own distribution of displacements, with zero-point motion. This is the rms force that the harmonic constants miss in them, as a share of the whole, at the first of 100, 300 and 600 K where it passes 40%. The test's supercell is smaller than the phonons', and has harmonic constants of its own. A large share need not shift an element's mean frequency much.

| T (K) | All atoms of S1289 | Cl | K | V | Rb | Tl |
| --- | --- | --- | --- | --- | --- | --- |
| 600 | 37% | 36% | 48% | 33% | 48% | 46% |

No bar covers anharmonicity beyond the quasi-harmonic level or the functional's error. The test against DFT enters only as overall ratios of the forces in a fixed cell, and strains nothing, so the potential's error can be far over these bars, most of all in the bulk modulus. The potential has no spins, so magnetic order, its heat capacity and its coupling to the lattice are left out. For K in S1289 48% of the rms force isn't harmonic at 600 K, so that element's motion is rough from there. No separate long-range electric term is added to the phonons, so the splitting of longitudinal from transverse optical modes is missing at Γ and rough near it. Values above room temperature assume that the phase survives.

## Thermal conductivity of the lattice of polymorph S1289

The phonons here are calculated in the learned interatomic potential that was used for the structure search.

Phonons carry heat in two ways. Each mode travels as a particle until it is scattered, which gives κ = Σ c·v·v·τ/V from its heat capacity c, group velocity v and lifetime τ. Where branches lie closer together than their widths, heat also passes between them like a wave. That second part, the coherence, comes from the terms of the Green–Kubo formula that join two different branches at one wave vector, each weighted by a Lorentzian of their difference in frequency with the sum of their widths. It is negligible in simple crystals, but its share grows with temperature, and it can dominate in large or soft cells. Both need the modes' widths, and so the cubic part of the energy.

### Polymorph S1289

The structure (60 atoms in the primitive cell) is at rest in the potential, and its harmonic constants come from a supercell of 1800 atoms.

#### How anharmonic it is

Six supercells were drawn at each temperature from the harmonic phonons' own distribution of displacements, with zero-point motion and without modes under 0.3 THz. The measure is the rms of the force that the harmonic constants miss, over the rms of the whole force. The test's supercell is smaller than the phonons', and has harmonic constants of its own. Perturbation theory is taken here to be rough where that passes 0.4.

| T (K) | All atoms | Cl | K | V | Rb | Tl |
| --- | --- | --- | --- | --- | --- | --- |
| 100 | 0.184 | 0.184 | 0.208 | 0.181 | 0.205 | 0.174 |
| 300 | 0.267 | 0.258 | 0.368 | 0.257 | 0.338 | 0.323 |
| 600 | 0.370 | 0.363 | 0.485 | 0.333 | 0.482 | 0.460 |

#### Third-order force constants

Each atom of the primitive cell was moved by ±0.03 Å along each axis, together with each atom within 6.29 Å of it, in a supercell of 180 atoms. That took 97,200 supercells. From the force F on a third atom, Φ = −[F(+,+) − F(+,−) − F(−,+) + F(−,−)]/(4h²), where h is the step. The constants were kept for the 57,666 ordered sets of three atoms, the first in the primitive cell, that all lie within that range of one another. They should not depend on the order of the three, and averaging over the orders changed them by 1.34%. They should also sum to zero over any one atom, since moving the whole crystal costs nothing. The cut-off breaks that rule slightly, and restoring it changed them by 0.75%.

#### Widths

A mode decays into two others, or merges with one, at a rate given by the golden rule, and its width is that rate over 2π. The sum runs over a mesh of 60 wave vectors, of which 31 are distinct, with tetrahedra for the conservation of energy. Natural isotopes add a width that doesn't depend on temperature. Widths here are full widths in THz, and a lifetime is τ = 1/(2π × width). These are the optical modes at Γ. The rule fails for a mode that is wider than its frequency, and overstates the isotopes' width in a flat branch. No separate long-range electric term is added to the phonons, so the splitting of longitudinal from transverse optical modes is missing at Γ and rough near it.

| Mode | THz | Width at 100 K | 300 K | 600 K | From isotopes | Lifetime at 300 K (ps) |
| --- | --- | --- | --- | --- | --- | --- |
| 4 | 1.00 | 0.0073 | 0.0254 | 0.0517 | 0.0001 | 6.24 |
| 5 | 1.03 | 0.0093 | 0.0318 | 0.0644 | 0.0001 | 4.99 |
| 6 | 1.11 | 0.0086 | 0.0296 | 0.0602 | 0.0000 | 5.36 |
| 7 | 1.14 | 0.0082 | 0.0291 | 0.0591 | 0.0000 | 5.47 |
| 8 | 1.18 | 0.0083 | 0.0281 | 0.0569 | 0.0002 | 5.63 |
| 9 | 1.27 | 0.0080 | 0.0277 | 0.0564 | 0.0001 | 5.72 |
| 10 | 1.29 | 0.0092 | 0.0326 | 0.0662 | 0.0001 | 4.87 |
| 11 | 1.30 | 0.0087 | 0.0308 | 0.0627 | 0.0001 | 5.15 |
| 12 | 1.34 | 0.0082 | 0.0292 | 0.0594 | 0.0001 | 5.44 |
| 13 | 1.40 | 0.0085 | 0.0299 | 0.0607 | 0.0001 | 5.31 |
| 14 | 1.44 | 0.0090 | 0.0307 | 0.0624 | 0.0000 | 5.17 |
| 15 | 1.45 | 0.0108 | 0.0379 | 0.0771 | 0.0000 | 4.19 |
| 16 | 1.55 | 0.0104 | 0.0364 | 0.0740 | 0.0001 | 4.35 |
| 17 | 1.61 | 0.0110 | 0.0387 | 0.0786 | 0.0001 | 4.10 |
| 18 | 1.72 | 0.0172 | 0.0599 | 0.1217 | 0.0001 | 2.65 |
| 19 | 1.91 | 0.0154 | 0.0549 | 0.1117 | 0.0008 | 2.86 |
| 20 | 1.94 | 0.0180 | 0.0623 | 0.1266 | 0.0004 | 2.54 |
| 21 | 1.98 | 0.0189 | 0.0640 | 0.1298 | 0.0004 | 2.47 |
| 22 | 2.00 | 0.0176 | 0.0613 | 0.1246 | 0.0004 | 2.58 |
| 23 | 2.04 | 0.0193 | 0.0677 | 0.1375 | 0.0005 | 2.34 |
| 24 | 2.05 | 0.0186 | 0.0645 | 0.1310 | 0.0004 | 2.45 |
| 25 | 2.13 | 0.0168 | 0.0585 | 0.1190 | 0.0005 | 2.69 |
| 26 | 2.16 | 0.0222 | 0.0748 | 0.1514 | 0.0005 | 2.12 |
| 27 | 2.21 | 0.0170 | 0.0599 | 0.1218 | 0.0007 | 2.63 |
| 28 | 2.27 | 0.0194 | 0.0662 | 0.1343 | 0.0004 | 2.39 |
| 29 | 2.28 | 0.0167 | 0.0580 | 0.1180 | 0.0007 | 2.71 |
| 30 | 2.31 | 0.0168 | 0.0587 | 0.1194 | 0.0006 | 2.68 |
| 31 | 2.40 | 0.0236 | 0.0807 | 0.1638 | 0.0007 | 1.96 |
| 32 | 2.42 | 0.0204 | 0.0699 | 0.1419 | 0.0005 | 2.26 |
| 33 | 2.46 | 0.0217 | 0.0732 | 0.1483 | 0.0006 | 2.16 |
| 34 | 2.51 | 0.0202 | 0.0681 | 0.1380 | 0.0005 | 2.32 |
| 35 | 2.53 | 0.0228 | 0.0786 | 0.1596 | 0.0006 | 2.01 |
| 36 | 2.59 | 0.0247 | 0.0822 | 0.1663 | 0.0005 | 1.92 |
| 37 | 2.61 | 0.0221 | 0.0749 | 0.1518 | 0.0006 | 2.11 |
| 38 | 2.66 | 0.0276 | 0.0924 | 0.1872 | 0.0008 | 1.71 |
| 39 | 2.67 | 0.0241 | 0.0823 | 0.1671 | 0.0006 | 1.92 |
| 40 | 2.74 | 0.0229 | 0.0783 | 0.1589 | 0.0006 | 2.02 |
| 41 | 2.74 | 0.0250 | 0.0858 | 0.1741 | 0.0004 | 1.85 |
| 42 | 2.79 | 0.0235 | 0.0791 | 0.1603 | 0.0006 | 2.00 |
| 43 | 2.83 | 0.0334 | 0.1113 | 0.2253 | 0.0006 | 1.42 |
| 44 | 2.85 | 0.0234 | 0.0806 | 0.1638 | 0.0005 | 1.96 |
| 45 | 2.89 | 0.0207 | 0.0702 | 0.1423 | 0.0006 | 2.25 |
| 46 | 2.95 | 0.0274 | 0.0906 | 0.1833 | 0.0006 | 1.75 |
| 47 | 2.97 | 0.0222 | 0.0748 | 0.1515 | 0.0006 | 2.11 |
| 48 | 3.03 | 0.0243 | 0.0809 | 0.1638 | 0.0007 | 1.95 |
| 49 | 3.10 | 0.0206 | 0.0691 | 0.1400 | 0.0015 | 2.26 |
| 50 | 3.11 | 0.0317 | 0.1053 | 0.2131 | 0.0008 | 1.50 |
| 51 | 3.19 | 0.0251 | 0.0836 | 0.1694 | 0.0013 | 1.87 |
| 52 | 3.23 | 0.0212 | 0.0707 | 0.1431 | 0.0021 | 2.19 |
| 53 | 3.29 | 0.0264 | 0.0875 | 0.1770 | 0.0004 | 1.81 |
| 54 | 3.30 | 0.0221 | 0.0736 | 0.1491 | 0.0014 | 2.12 |
| 55 | 3.34 | 0.0202 | 0.0675 | 0.1367 | 0.0017 | 2.30 |
| 56 | 3.38 | 0.0236 | 0.0783 | 0.1585 | 0.0014 | 2.00 |
| 57 | 3.40 | 0.0240 | 0.0783 | 0.1581 | 0.0011 | 2.00 |
| 58 | 3.46 | 0.0262 | 0.0846 | 0.1706 | 0.0015 | 1.85 |
| 59 | 3.48 | 0.0254 | 0.0836 | 0.1690 | 0.0018 | 1.87 |
| 60 | 3.53 | 0.0231 | 0.0752 | 0.1520 | 0.0013 | 2.08 |
| 61 | 3.60 | 0.0313 | 0.1001 | 0.2018 | 0.0026 | 1.55 |
| 62 | 3.64 | 0.0271 | 0.0863 | 0.1739 | 0.0023 | 1.80 |
| 63 | 3.70 | 0.0404 | 0.1289 | 0.2599 | 0.0021 | 1.21 |
| 64 | 3.75 | 0.0363 | 0.1174 | 0.2368 | 0.0036 | 1.32 |
| 65 | 3.81 | 0.0351 | 0.1116 | 0.2249 | 0.0051 | 1.36 |
| 66 | 3.81 | 0.0481 | 0.1510 | 0.3037 | 0.0087 | 0.997 |
| 67 | 3.85 | 0.0487 | 0.1546 | 0.3115 | 0.0086 | 0.975 |
| 68 | 3.87 | 0.0355 | 0.1144 | 0.2309 | 0.0051 | 1.33 |
| 69 | 3.95 | 0.0428 | 0.1378 | 0.2782 | 0.0066 | 1.10 |
| 70 | 3.98 | 0.0402 | 0.1271 | 0.2561 | 0.0048 | 1.21 |
| 71 | 4.02 | 0.0435 | 0.1392 | 0.2810 | 0.0062 | 1.09 |
| 72 | 4.06 | 0.0465 | 0.1489 | 0.3003 | 0.0065 | 1.02 |
| 73 | 4.09 | 0.0418 | 0.1330 | 0.2682 | 0.0076 | 1.13 |
| 74 | 4.11 | 0.0381 | 0.1217 | 0.2456 | 0.0064 | 1.24 |
| 75 | 4.12 | 0.0431 | 0.1377 | 0.2778 | 0.0066 | 1.10 |
| 76 | 4.15 | 0.0461 | 0.1447 | 0.2914 | 0.0062 | 1.05 |
| 77 | 4.20 | 0.0369 | 0.1164 | 0.2346 | 0.0057 | 1.30 |
| 78 | 4.23 | 0.0314 | 0.0988 | 0.1991 | 0.0041 | 1.55 |
| 79 | 4.26 | 0.0312 | 0.0987 | 0.1990 | 0.0053 | 1.53 |
| 80 | 4.28 | 0.0347 | 0.1080 | 0.2173 | 0.0039 | 1.42 |
| 81 | 4.35 | 0.0372 | 0.1152 | 0.2317 | 0.0077 | 1.30 |
| 82 | 4.36 | 0.0358 | 0.1113 | 0.2239 | 0.0050 | 1.37 |
| 83 | 4.36 | 0.0413 | 0.1273 | 0.2559 | 0.0039 | 1.21 |
| 84 | 4.42 | 0.0390 | 0.1187 | 0.2382 | 0.0025 | 1.31 |
| 85 | 4.53 | 0.0385 | 0.1170 | 0.2348 | 0.0046 | 1.31 |
| 86 | 4.56 | 0.0489 | 0.1465 | 0.2935 | 0.0034 | 1.06 |
| 87 | 4.60 | 0.0444 | 0.1339 | 0.2686 | 0.0091 | 1.11 |
| 88 | 4.62 | 0.0341 | 0.1039 | 0.2087 | 0.0159 | 1.33 |
| 89 | 4.65 | 0.0322 | 0.0973 | 0.1952 | 0.0106 | 1.48 |
| 90 | 4.67 | 0.0408 | 0.1225 | 0.2456 | 0.0054 | 1.24 |
| 91 | 4.72 | 0.0329 | 0.0990 | 0.1985 | 0.0115 | 1.44 |
| 92 | 4.74 | 0.0481 | 0.1426 | 0.2854 | 0.0067 | 1.07 |
| 93 | 4.80 | 0.0552 | 0.1618 | 0.3233 | 0.0127 | 0.912 |
| 94 | 4.84 | 0.0402 | 0.1197 | 0.2396 | 0.0033 | 1.29 |
| 95 | 4.85 | 0.0497 | 0.1473 | 0.2948 | 0.0139 | 0.988 |
| 96 | 4.91 | 0.0483 | 0.1405 | 0.2805 | 0.0083 | 1.07 |
| 97 | 4.99 | 0.0535 | 0.1546 | 0.3084 | 0.0016 | 1.02 |
| 98 | 5.05 | 0.0534 | 0.1541 | 0.3073 | 0.0049 | 1.00 |
| 99 | 5.06 | 0.0639 | 0.1826 | 0.3637 | 0.0170 | 0.798 |
| 100 | 5.10 | 0.0481 | 0.1386 | 0.2765 | 0.0168 | 1.02 |
| 101 | 5.13 | 0.0549 | 0.1575 | 0.3140 | 0.0056 | 0.976 |
| 102 | 5.21 | 0.0531 | 0.1516 | 0.3020 | 0.0158 | 0.951 |
| 103 | 5.23 | 0.0516 | 0.1481 | 0.2953 | 0.0168 | 0.965 |
| 104 | 5.26 | 0.0595 | 0.1688 | 0.3361 | 0.0235 | 0.828 |
| 105 | 5.31 | 0.0533 | 0.1504 | 0.2991 | 0.0412 | 0.831 |
| 106 | 5.32 | 0.0663 | 0.1862 | 0.3703 | 0.0060 | 0.828 |
| 107 | 5.36 | 0.0768 | 0.2151 | 0.4276 | 0.0123 | 0.700 |
| 108 | 5.38 | 0.0856 | 0.2388 | 0.4743 | 0.0133 | 0.631 |
| 109 | 5.64 | 0.0235 | 0.0735 | 0.1480 | 0.0124 | 1.85 |
| 110 | 5.67 | 0.0221 | 0.0693 | 0.1395 | 0.0101 | 2.00 |
| 111 | 5.68 | 0.0228 | 0.0717 | 0.1444 | 0.0080 | 2.00 |
| 112 | 5.70 | 0.0193 | 0.0621 | 0.1253 | 0.0113 | 2.17 |
| 113 | 5.74 | 0.0265 | 0.0823 | 0.1656 | 0.0064 | 1.79 |
| 114 | 5.77 | 0.0259 | 0.0796 | 0.1601 | 0.0186 | 1.62 |
| 115 | 5.78 | 0.0248 | 0.0767 | 0.1542 | 0.0071 | 1.90 |
| 116 | 5.81 | 0.0216 | 0.0682 | 0.1375 | 0.0085 | 2.08 |
| 117 | 5.90 | 0.0242 | 0.0764 | 0.1540 | 0.0349 | 1.43 |
| 118 | 5.91 | 0.0228 | 0.0720 | 0.1451 | 0.0251 | 1.64 |
| 119 | 5.93 | 0.0252 | 0.0791 | 0.1594 | 0.0198 | 1.61 |
| 120 | 5.94 | 0.0234 | 0.0732 | 0.1475 | 0.0049 | 2.04 |
| 121 | 6.16 | 0.0236 | 0.0704 | 0.1409 | 0.0135 | 1.90 |
| 122 | 6.19 | 0.0266 | 0.0783 | 0.1566 | 0.0111 | 1.78 |
| 123 | 6.23 | 0.0233 | 0.0677 | 0.1352 | 0.0138 | 1.95 |
| 124 | 6.24 | 0.0251 | 0.0730 | 0.1459 | 0.0067 | 2.00 |
| 125 | 6.26 | 0.0235 | 0.0692 | 0.1384 | 0.0184 | 1.82 |
| 126 | 6.28 | 0.0266 | 0.0776 | 0.1551 | 0.0155 | 1.71 |
| 127 | 6.32 | 0.0258 | 0.0754 | 0.1505 | 0.0166 | 1.73 |
| 128 | 6.34 | 0.0254 | 0.0730 | 0.1456 | 0.0302 | 1.54 |
| 129 | 6.35 | 0.0274 | 0.0786 | 0.1568 | 0.0189 | 1.63 |
| 130 | 6.43 | 0.0244 | 0.0702 | 0.1400 | 0.0358 | 1.50 |
| 131 | 6.53 | 0.0266 | 0.0752 | 0.1497 | 0.0062 | 1.95 |
| 132 | 6.55 | 0.0281 | 0.0798 | 0.1589 | 0.0018 | 1.95 |
| 133 | 6.93 | 0.0249 | 0.0688 | 0.1364 | 0.3276 | 0.401 |
| 134 | 6.94 | 0.0255 | 0.0699 | 0.1386 | 0.1626 | 0.684 |
| 135 | 6.95 | 0.0240 | 0.0660 | 0.1308 | 0.2513 | 0.502 |
| 136 | 6.97 | 0.0253 | 0.0691 | 0.1370 | 0.1892 | 0.616 |
| 137 | 6.99 | 0.0252 | 0.0680 | 0.1347 | 0.0715 | 1.14 |
| 138 | 7.04 | 0.0310 | 0.0831 | 0.1644 | 0.0272 | 1.44 |
| 139 | 7.06 | 0.0315 | 0.0846 | 0.1674 | 0.0418 | 1.26 |
| 140 | 7.08 | 0.0254 | 0.0687 | 0.1360 | 0.0000 | 2.32 |
| 141 | 7.09 | 0.0273 | 0.0739 | 0.1464 | 0.0124 | 1.84 |
| 142 | 7.10 | 0.0271 | 0.0736 | 0.1459 | 0.0125 | 1.85 |
| 143 | 7.17 | 0.0351 | 0.0932 | 0.1841 | 0.0334 | 1.26 |
| 144 | 7.20 | 0.0419 | 0.1103 | 0.2175 | 0.0629 | 0.919 |
| 145 | 7.29 | 0.0266 | 0.0729 | 0.1445 | 0.0000 | 2.18 |
| 146 | 7.30 | 0.0282 | 0.0766 | 0.1517 | 0.0004 | 2.07 |
| 147 | 7.36 | 0.0277 | 0.0746 | 0.1476 | 0.0042 | 2.02 |
| 148 | 7.37 | 0.0240 | 0.0660 | 0.1310 | 0.0013 | 2.36 |
| 149 | 7.41 | 0.0367 | 0.0983 | 0.1944 | 0.0355 | 1.19 |
| 150 | 7.49 | 0.0319 | 0.0872 | 0.1729 | 0.0106 | 1.63 |
| 151 | 7.52 | 0.0337 | 0.0907 | 0.1793 | 0.0171 | 1.48 |
| 152 | 7.52 | 0.0322 | 0.0856 | 0.1691 | 0.0131 | 1.61 |
| 153 | 7.73 | 0.0221 | 0.0586 | 0.1158 | 0.0014 | 2.65 |
| 154 | 7.74 | 0.0189 | 0.0506 | 0.1001 | 0.0014 | 3.06 |
| 155 | 7.83 | 0.0202 | 0.0538 | 0.1063 | 0.0252 | 2.02 |
| 156 | 7.84 | 0.0199 | 0.0526 | 0.1038 | 0.0224 | 2.12 |
| 157 | 8.02 | 0.0320 | 0.0816 | 0.1603 | 0.0057 | 1.82 |
| 158 | 8.03 | 0.0334 | 0.0853 | 0.1677 | 0.0077 | 1.71 |
| 159 | 8.08 | 0.0328 | 0.0841 | 0.1653 | 0.0064 | 1.76 |
| 160 | 8.09 | 0.0321 | 0.0818 | 0.1607 | 0.0165 | 1.62 |
| 161 | 8.13 | 0.0288 | 0.0734 | 0.1442 | 0.0109 | 1.89 |
| 162 | 8.20 | 0.0278 | 0.0705 | 0.1383 | 0.0057 | 2.09 |
| 163 | 8.22 | 0.0402 | 0.1017 | 0.1997 | 0.0083 | 1.45 |
| 164 | 8.24 | 0.0437 | 0.1098 | 0.2153 | 0.0071 | 1.36 |
| 165 | 8.28 | 0.0393 | 0.0993 | 0.1947 | 0.0073 | 1.49 |
| 166 | 8.32 | 0.0388 | 0.0973 | 0.1907 | 0.0068 | 1.53 |
| 167 | 8.35 | 0.0449 | 0.1123 | 0.2200 | 0.0141 | 1.26 |
| 168 | 8.36 | 0.0439 | 0.1095 | 0.2145 | 0.0080 | 1.35 |
| 169 | 8.73 | 0.0405 | 0.0971 | 0.1893 | 0.0169 | 1.40 |
| 170 | 8.76 | 0.0378 | 0.0912 | 0.1779 | 0.0216 | 1.41 |
| 171 | 8.80 | 0.0362 | 0.0872 | 0.1701 | 0.0246 | 1.42 |
| 172 | 8.81 | 0.0412 | 0.0995 | 0.1940 | 0.0229 | 1.30 |
| 173 | 8.83 | 0.0369 | 0.0888 | 0.1731 | 0.0192 | 1.47 |
| 174 | 8.87 | 0.0444 | 0.1066 | 0.2076 | 0.0123 | 1.34 |
| 175 | 8.92 | 0.0454 | 0.1093 | 0.2131 | 0.0118 | 1.31 |
| 176 | 8.93 | 0.0457 | 0.1097 | 0.2138 | 0.0166 | 1.26 |
| 177 | 8.97 | 0.0445 | 0.1069 | 0.2083 | 0.0101 | 1.36 |
| 178 | 8.98 | 0.0459 | 0.1100 | 0.2144 | 0.0111 | 1.31 |
| 179 | 9.15 | 0.0530 | 0.1262 | 0.2456 | 0.0066 | 1.20 |
| 180 | 9.55 | 0.0617 | 0.1434 | 0.2783 | 0.0000 | 1.11 |

Over the whole mesh at 300 K, with the branches numbered by frequency and the means weighted by heat capacity:

| Branch | Mean THz | Heat capacity (kJ/(m³ K)) | Mean speed (km/s) | Mean width (THz) | Particle conductivity (mW/(m K)) |
| --- | --- | --- | --- | --- | --- |
| 1 | 0.73 | 9.5 | 1.226 | 0.0139 | 98.0 |
| 2 | 0.81 | 9.5 | 1.141 | 0.0155 | 91.3 |
| 3 | 0.94 | 9.5 | 0.831 | 0.0218 | 54.1 |
| 4 | 1.01 | 9.7 | 0.448 | 0.0264 | 10.7 |
| 5 | 1.06 | 9.7 | 0.376 | 0.0263 | 7.9 |
| 6 | 1.12 | 9.6 | 0.249 | 0.0268 | 1.8 |
| 7 | 1.18 | 9.6 | 0.211 | 0.0275 | 1.8 |
| 8 | 1.22 | 9.6 | 0.198 | 0.0274 | 1.6 |
| 9 | 1.26 | 9.6 | 0.209 | 0.0278 | 1.0 |
| 10 | 1.29 | 9.6 | 0.189 | 0.0280 | 0.9 |
| 11 | 1.35 | 9.6 | 0.198 | 0.0312 | 0.9 |
| 12 | 1.39 | 9.6 | 0.250 | 0.0334 | 1.1 |
| 13 | 1.44 | 9.6 | 0.266 | 0.0335 | 1.5 |
| 14 | 1.50 | 9.6 | 0.226 | 0.0350 | 0.9 |
| 15 | 1.54 | 9.6 | 0.261 | 0.0367 | 1.3 |
| 16 | 1.60 | 9.6 | 0.303 | 0.0373 | 1.8 |
| 17 | 1.67 | 9.6 | 0.448 | 0.0411 | 3.4 |
| 18 | 1.72 | 9.6 | 0.483 | 0.0439 | 4.1 |
| 19 | 1.80 | 9.6 | 0.530 | 0.0456 | 4.7 |
| 20 | 1.86 | 9.6 | 0.410 | 0.0478 | 2.5 |
| 21 | 1.91 | 9.6 | 0.412 | 0.0513 | 2.4 |
| 22 | 1.96 | 9.6 | 0.321 | 0.0536 | 1.2 |
| 23 | 2.00 | 9.6 | 0.353 | 0.0555 | 1.5 |
| 24 | 2.05 | 9.6 | 0.329 | 0.0591 | 1.4 |
| 25 | 2.10 | 9.6 | 0.349 | 0.0613 | 1.3 |
| 26 | 2.14 | 9.6 | 0.288 | 0.0642 | 0.9 |
| 27 | 2.18 | 9.6 | 0.337 | 0.0638 | 1.2 |
| 28 | 2.22 | 9.6 | 0.322 | 0.0656 | 1.2 |
| 29 | 2.27 | 9.6 | 0.284 | 0.0678 | 0.7 |
| 30 | 2.32 | 9.6 | 0.314 | 0.0691 | 0.9 |
| 31 | 2.36 | 9.6 | 0.256 | 0.0705 | 0.6 |
| 32 | 2.40 | 9.6 | 0.351 | 0.0709 | 1.2 |
| 33 | 2.44 | 9.6 | 0.305 | 0.0720 | 0.8 |
| 34 | 2.48 | 9.5 | 0.313 | 0.0720 | 0.9 |
| 35 | 2.53 | 9.5 | 0.300 | 0.0747 | 0.9 |
| 36 | 2.57 | 9.5 | 0.281 | 0.0754 | 0.7 |
| 37 | 2.61 | 9.5 | 0.298 | 0.0774 | 0.8 |
| 38 | 2.66 | 9.5 | 0.323 | 0.0833 | 0.8 |
| 39 | 2.71 | 9.5 | 0.299 | 0.0816 | 0.7 |
| 40 | 2.76 | 9.5 | 0.253 | 0.0865 | 0.4 |
| 41 | 2.80 | 9.5 | 0.261 | 0.0879 | 0.5 |
| 42 | 2.84 | 9.5 | 0.299 | 0.0930 | 0.6 |
| 43 | 2.88 | 9.5 | 0.261 | 0.0881 | 0.6 |
| 44 | 2.92 | 9.5 | 0.330 | 0.0880 | 0.8 |
| 45 | 2.97 | 9.5 | 0.365 | 0.0832 | 1.0 |
| 46 | 3.01 | 9.5 | 0.292 | 0.0862 | 0.8 |
| 47 | 3.05 | 9.5 | 0.309 | 0.0869 | 0.7 |
| 48 | 3.08 | 9.5 | 0.287 | 0.0867 | 0.6 |
| 49 | 3.12 | 9.5 | 0.305 | 0.0863 | 0.7 |
| 50 | 3.16 | 9.5 | 0.274 | 0.0840 | 0.5 |
| 51 | 3.20 | 9.5 | 0.229 | 0.0879 | 0.4 |
| 52 | 3.24 | 9.5 | 0.183 | 0.0848 | 0.3 |
| 53 | 3.28 | 9.5 | 0.238 | 0.0864 | 0.4 |
| 54 | 3.33 | 9.5 | 0.342 | 0.0797 | 1.0 |
| 55 | 3.36 | 9.4 | 0.263 | 0.0753 | 0.6 |
| 56 | 3.40 | 9.4 | 0.246 | 0.0773 | 0.5 |
| 57 | 3.43 | 9.4 | 0.194 | 0.0789 | 0.3 |
| 58 | 3.47 | 9.4 | 0.202 | 0.0778 | 0.3 |
| 59 | 3.50 | 9.4 | 0.233 | 0.0774 | 0.4 |
| 60 | 3.54 | 9.4 | 0.212 | 0.0837 | 0.4 |
| 61 | 3.58 | 9.4 | 0.236 | 0.0857 | 0.5 |
| 62 | 3.61 | 9.4 | 0.273 | 0.0879 | 0.6 |
| 63 | 3.65 | 9.4 | 0.379 | 0.0925 | 1.0 |
| 64 | 3.69 | 9.4 | 0.315 | 0.1009 | 0.7 |
| 65 | 3.73 | 9.4 | 0.296 | 0.1077 | 0.6 |
| 66 | 3.78 | 9.4 | 0.297 | 0.1178 | 0.5 |
| 67 | 3.81 | 9.4 | 0.206 | 0.1242 | 0.2 |
| 68 | 3.86 | 9.4 | 0.174 | 0.1321 | 0.2 |
| 69 | 3.90 | 9.4 | 0.213 | 0.1343 | 0.2 |
| 70 | 3.94 | 9.4 | 0.260 | 0.1394 | 0.3 |
| 71 | 3.97 | 9.4 | 0.251 | 0.1402 | 0.3 |
| 72 | 4.02 | 9.3 | 0.185 | 0.1385 | 0.2 |
| 73 | 4.05 | 9.3 | 0.233 | 0.1375 | 0.3 |
| 74 | 4.08 | 9.3 | 0.186 | 0.1409 | 0.2 |
| 75 | 4.11 | 9.3 | 0.242 | 0.1438 | 0.3 |
| 76 | 4.14 | 9.3 | 0.210 | 0.1418 | 0.2 |
| 77 | 4.18 | 9.3 | 0.214 | 0.1326 | 0.2 |
| 78 | 4.21 | 9.3 | 0.286 | 0.1287 | 0.5 |
| 79 | 4.25 | 9.3 | 0.239 | 0.1292 | 0.3 |
| 80 | 4.30 | 9.3 | 0.193 | 0.1319 | 0.2 |
| 81 | 4.34 | 9.3 | 0.194 | 0.1290 | 0.2 |
| 82 | 4.37 | 9.3 | 0.239 | 0.1290 | 0.3 |
| 83 | 4.41 | 9.3 | 0.275 | 0.1285 | 0.4 |
| 84 | 4.46 | 9.3 | 0.297 | 0.1252 | 0.4 |
| 85 | 4.51 | 9.3 | 0.202 | 0.1271 | 0.2 |
| 86 | 4.55 | 9.3 | 0.161 | 0.1305 | 0.1 |
| 87 | 4.58 | 9.3 | 0.170 | 0.1282 | 0.2 |
| 88 | 4.61 | 9.2 | 0.172 | 0.1287 | 0.1 |
| 89 | 4.65 | 9.2 | 0.169 | 0.1296 | 0.1 |
| 90 | 4.68 | 9.2 | 0.158 | 0.1315 | 0.1 |
| 91 | 4.72 | 9.2 | 0.168 | 0.1288 | 0.2 |
| 92 | 4.75 | 9.2 | 0.159 | 0.1356 | 0.1 |
| 93 | 4.80 | 9.2 | 0.235 | 0.1447 | 0.3 |
| 94 | 4.85 | 9.2 | 0.221 | 0.1446 | 0.2 |
| 95 | 4.89 | 9.2 | 0.207 | 0.1538 | 0.2 |
| 96 | 4.93 | 9.2 | 0.150 | 0.1723 | 0.1 |
| 97 | 4.97 | 9.2 | 0.143 | 0.1710 | 0.1 |
| 98 | 5.02 | 9.2 | 0.161 | 0.2006 | 0.1 |
| 99 | 5.07 | 9.2 | 0.157 | 0.1686 | 0.1 |
| 100 | 5.11 | 9.2 | 0.132 | 0.1748 | 0.1 |
| 101 | 5.15 | 9.1 | 0.177 | 0.1919 | 0.1 |
| 102 | 5.20 | 9.1 | 0.228 | 0.2046 | 0.2 |
| 103 | 5.23 | 9.1 | 0.189 | 0.1969 | 0.1 |
| 104 | 5.26 | 9.1 | 0.159 | 0.1980 | 0.1 |
| 105 | 5.32 | 9.1 | 0.143 | 0.1887 | 0.1 |
| 106 | 5.35 | 9.1 | 0.114 | 0.2092 | 0.0 |
| 107 | 5.39 | 9.1 | 0.173 | 0.1686 | 0.1 |
| 108 | 5.43 | 9.1 | 0.148 | 0.1881 | 0.1 |
| 109 | 5.58 | 9.1 | 0.479 | 0.0907 | 2.0 |
| 110 | 5.61 | 9.1 | 0.526 | 0.0875 | 2.6 |
| 111 | 5.68 | 9.0 | 0.376 | 0.0968 | 0.9 |
| 112 | 5.70 | 9.0 | 0.452 | 0.0873 | 1.5 |
| 113 | 5.79 | 9.0 | 0.318 | 0.1017 | 0.8 |
| 114 | 5.81 | 9.0 | 0.378 | 0.0964 | 1.0 |
| 115 | 5.85 | 9.0 | 0.260 | 0.1098 | 0.4 |
| 116 | 5.87 | 9.0 | 0.359 | 0.1033 | 0.8 |
| 117 | 5.90 | 9.0 | 0.265 | 0.1106 | 0.4 |
| 118 | 5.92 | 9.0 | 0.230 | 0.1029 | 0.4 |
| 119 | 5.97 | 9.0 | 0.333 | 0.0885 | 0.9 |
| 120 | 5.99 | 9.0 | 0.271 | 0.0934 | 0.6 |
| 121 | 6.08 | 8.9 | 0.269 | 0.0853 | 0.6 |
| 122 | 6.10 | 8.9 | 0.246 | 0.0882 | 0.5 |
| 123 | 6.17 | 8.9 | 0.351 | 0.0968 | 0.8 |
| 124 | 6.20 | 8.9 | 0.254 | 0.0957 | 0.4 |
| 125 | 6.26 | 8.9 | 0.224 | 0.0931 | 0.3 |
| 126 | 6.29 | 8.9 | 0.206 | 0.0895 | 0.3 |
| 127 | 6.33 | 8.9 | 0.216 | 0.0953 | 0.3 |
| 128 | 6.36 | 8.9 | 0.225 | 0.0988 | 0.3 |
| 129 | 6.39 | 8.9 | 0.234 | 0.0957 | 0.3 |
| 130 | 6.43 | 8.9 | 0.211 | 0.1001 | 0.3 |
| 131 | 6.45 | 8.9 | 0.283 | 0.0981 | 0.5 |
| 132 | 6.49 | 8.9 | 0.281 | 0.0883 | 0.5 |
| 133 | 6.93 | 8.7 | 0.038 | 0.3021 | 0.0 |
| 134 | 6.94 | 8.7 | 0.048 | 0.2692 | 0.0 |
| 135 | 6.95 | 8.7 | 0.040 | 0.2530 | 0.0 |
| 136 | 6.97 | 8.7 | 0.050 | 0.2406 | 0.0 |
| 137 | 6.98 | 8.7 | 0.053 | 0.1866 | 0.0 |
| 138 | 7.00 | 8.7 | 0.088 | 0.2039 | 0.0 |
| 139 | 7.02 | 8.7 | 0.084 | 0.1388 | 0.0 |
| 140 | 7.04 | 8.7 | 0.084 | 0.1220 | 0.0 |
| 141 | 7.13 | 8.7 | 0.155 | 0.1145 | 0.1 |
| 142 | 7.14 | 8.7 | 0.172 | 0.1245 | 0.1 |
| 143 | 7.20 | 8.7 | 0.185 | 0.1352 | 0.1 |
| 144 | 7.22 | 8.7 | 0.179 | 0.1477 | 0.1 |
| 145 | 7.31 | 8.6 | 0.161 | 0.1298 | 0.1 |
| 146 | 7.32 | 8.6 | 0.156 | 0.1302 | 0.1 |
| 147 | 7.40 | 8.6 | 0.076 | 0.1092 | 0.0 |
| 148 | 7.42 | 8.6 | 0.069 | 0.0981 | 0.0 |
| 149 | 7.56 | 8.6 | 0.558 | 0.0956 | 2.4 |
| 150 | 7.60 | 8.6 | 0.483 | 0.0808 | 1.8 |
| 151 | 7.62 | 8.6 | 0.587 | 0.0814 | 3.3 |
| 152 | 7.64 | 8.6 | 0.705 | 0.0754 | 5.3 |
| 153 | 7.80 | 8.5 | 0.323 | 0.0696 | 0.9 |
| 154 | 7.82 | 8.5 | 0.307 | 0.0697 | 0.9 |
| 155 | 7.86 | 8.5 | 0.208 | 0.0675 | 0.5 |
| 156 | 7.88 | 8.5 | 0.282 | 0.0660 | 1.0 |
| 157 | 7.96 | 8.5 | 0.215 | 0.0825 | 0.3 |
| 158 | 7.98 | 8.5 | 0.243 | 0.0864 | 0.4 |
| 159 | 8.04 | 8.4 | 0.262 | 0.0907 | 0.5 |
| 160 | 8.07 | 8.4 | 0.238 | 0.0913 | 0.3 |
| 161 | 8.11 | 8.4 | 0.269 | 0.1017 | 0.4 |
| 162 | 8.13 | 8.4 | 0.273 | 0.1048 | 0.4 |
| 163 | 8.21 | 8.4 | 0.282 | 0.1136 | 0.4 |
| 164 | 8.24 | 8.4 | 0.271 | 0.1194 | 0.4 |
| 165 | 8.31 | 8.4 | 0.349 | 0.1030 | 0.7 |
| 166 | 8.37 | 8.4 | 0.542 | 0.1016 | 1.5 |
| 167 | 8.44 | 8.3 | 0.648 | 0.1055 | 2.2 |
| 168 | 8.50 | 8.3 | 0.810 | 0.1029 | 3.4 |
| 169 | 8.72 | 8.2 | 0.082 | 0.1304 | 0.0 |
| 170 | 8.76 | 8.2 | 0.114 | 0.1251 | 0.1 |
| 171 | 8.79 | 8.2 | 0.124 | 0.1203 | 0.1 |
| 172 | 8.81 | 8.2 | 0.176 | 0.1186 | 0.2 |
| 173 | 8.85 | 8.2 | 0.253 | 0.1164 | 0.3 |
| 174 | 8.88 | 8.2 | 0.331 | 0.1144 | 0.8 |
| 175 | 8.93 | 8.2 | 0.250 | 0.1220 | 0.3 |
| 176 | 8.97 | 8.2 | 0.346 | 0.1197 | 0.6 |
| 177 | 9.03 | 8.2 | 0.358 | 0.1229 | 0.6 |
| 178 | 9.09 | 8.1 | 0.488 | 0.1181 | 1.2 |
| 179 | 9.19 | 8.1 | 0.576 | 0.1184 | 2.1 |
| 180 | 9.35 | 8.1 | 0.646 | 0.1225 | 1.6 |

The heat capacity comes to 1.64 MJ/(m³ K), and the last column to 0.388 W/(m K). The mean mode moves at 0.28 km/s and has a width of 0.10 THz, against a mean spacing between branches of 9.54/180 = 0.053 THz. Weighted by the particle conductivity, the median speed is 1.49 km/s, the median lifetime 12 ps and the median mean free path 20 nm.

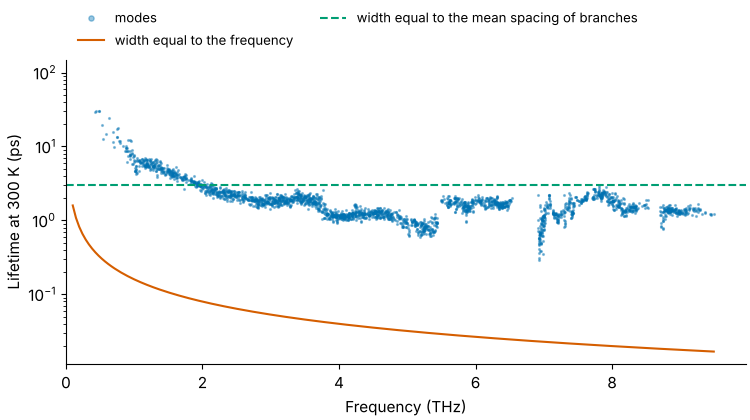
The lifetimes at 300 K of 2,500 modes of S1289, picked at random from the mesh's distinct wave vectors. Modes below the dashed line overlap their neighbours, as do some above it where branches crowd. Below the solid line a mode would hardly oscillate, and none of those drawn lies there.

#### The conductivity

Conductivities are in W/(m K). x, y and z are the Cartesian axes in which the conventional cell's unit vectors are a = (1.000, −0.001, 0.000), b = (0.398, 0.918, 0.000), c = (0.103, 0.229, 0.968).

| T (K) | xx | yy | zz | yz | xz | xy | Mean as particles | Mean between branches | Mean in total | Width ÷ frequency, capped at 100%, mean by heat capacity |
| --- | --- | --- | --- | --- | --- | --- | --- | --- | --- | --- |
| 50 | 3.183 | 3.823 | 2.875 | −0.009 | −0.061 | 0.382 | 3.227 | 0.067 | 3.294 | 0.3% |
| 100 | 1.303 | 1.785 | 1.111 | −0.001 | −0.022 | 0.266 | 1.210 | 0.189 | 1.400 | 0.7% |
| 150 | 0.927 | 1.386 | 0.761 | 0.000 | −0.016 | 0.247 | 0.775 | 0.250 | 1.025 | 1.1% |
| 200 | 0.765 | 1.197 | 0.612 | 0.000 | −0.013 | 0.230 | 0.579 | 0.279 | 0.858 | 1.5% |
| 300 | 0.609 | 0.995 | 0.473 | −0.001 | −0.010 | 0.203 | 0.388 | 0.304 | 0.692 | 2.2% |
| 400 | 0.531 | 0.881 | 0.404 | −0.001 | −0.008 | 0.183 | 0.292 | 0.313 | 0.606 | 2.9% |
| 500 | 0.485 | 0.805 | 0.364 | −0.001 | −0.007 | 0.167 | 0.235 | 0.317 | 0.551 | 3.6% |
| 600 | 0.453 | 0.751 | 0.338 | −0.002 | −0.006 | 0.155 | 0.196 | 0.318 | 0.514 | 4.3% |
| 750 | 0.421 | 0.691 | 0.312 | −0.002 | −0.005 | 0.140 | 0.157 | 0.318 | 0.475 | 5.4% |
| 900 | 0.400 | 0.648 | 0.296 | −0.002 | −0.004 | 0.128 | 0.131 | 0.317 | 0.448 | 6.4% |

At 300 K the principal values are 0.471, 0.523 and 1.08, and the terms between branches give 44% of the mean. From 300 to 600 K the mean goes as T to the power −0.43, where particles with a classical heat capacity would give −1. The value at 50 K hangs on few modes, and is the least sure.

With the heat capacity C, the mean conductivity gives the diffusivity κ/C, which sets how fast a change of temperature spreads, and the effusivity √(κC), which sets how much heat a surface takes up.

| T (K) | κ (W/(m K)) | C (MJ/(m³ K)) | Diffusivity (mm²/s) | Effusivity (W √s/(m² K)) |
| --- | --- | --- | --- | --- |
| 100 | 1.40 | 1.12 | 1.25 | 1250 |
| 300 | 0.692 | 1.64 | 0.422 | 1060 |
| 600 | 0.514 | 1.71 | 0.300 | 940 |

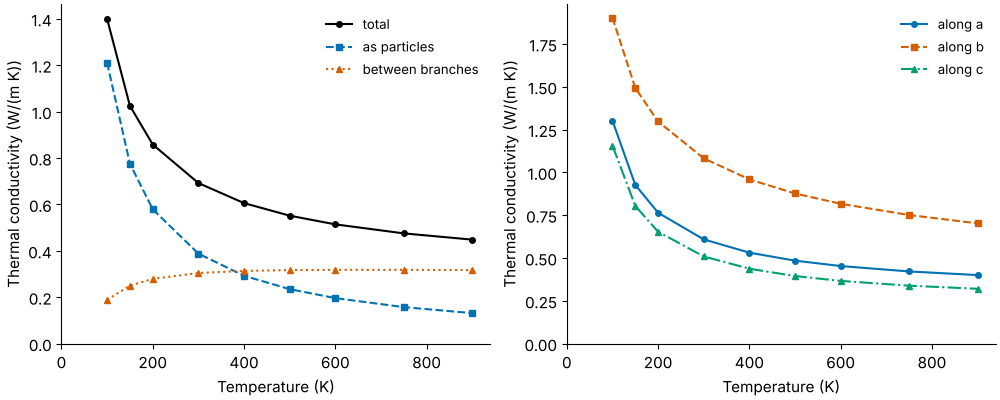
The lattice's thermal conductivity of S1289, from the first run (on a mesh, with Lorentzian lines), as the mean over directions with its two parts (left), and in total along the conventional cell's axes (right).

#### Which phonons carry it

| Frequency (THz) | Particle conductivity at 300 K (mW/(m K)) |
| --- | --- |
| 0.00 to 0.48 | 38.2 |
| 0.48 to 0.96 | 206.4 |
| 0.96 to 1.43 | 27.1 |
| 1.43 to 1.91 | 21.1 |
| 1.91 to 2.39 | 11.9 |
| 2.39 to 2.87 | 7.8 |
| 2.87 to 3.34 | 8.0 |
| 3.34 to 3.82 | 6.7 |
| 3.82 to 4.30 | 3.4 |
| 4.30 to 4.78 | 2.4 |
| 4.78 to 5.26 | 1.5 |
| 5.26 to 5.73 | 7.2 |
| 5.73 to 6.21 | 7.3 |
| 6.21 to 6.69 | 3.1 |
| 6.69 to 7.17 | 0.4 |
| 7.17 to 7.64 | 11.5 |
| 7.64 to 8.12 | 7.1 |
| 8.12 to 8.60 | 8.6 |
| 8.60 to 9.08 | 3.3 |
| 9.08 to 9.55 | 4.7 |

| Mean free path up to (nm) | Share of the particle conductivity |
| --- | --- |
| 0.24 | 0.8% |
| 0.48 | 3.6% |
| 0.96 | 11.8% |
| 1.9 | 23.6% |
| 3.9 | 32.1% |
| 7.7 | 35.9% |
| 15 | 43.8% |
| 31 | 66.4% |

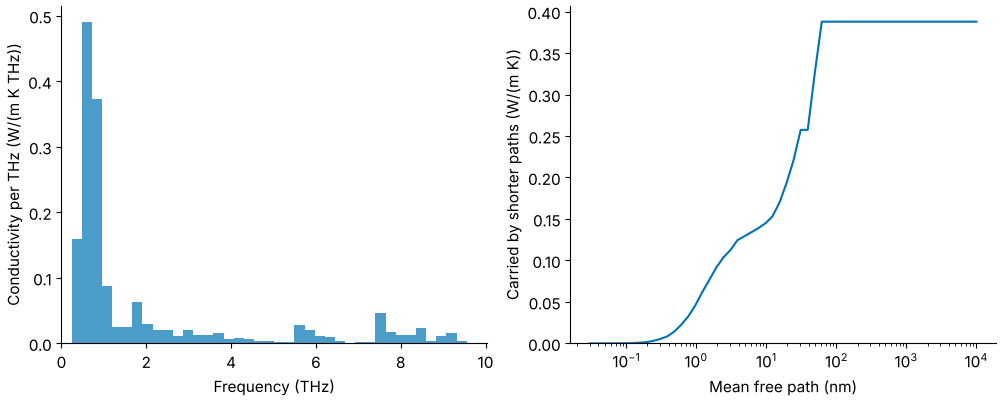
Which phonons of S1289 carry the particle part of the conductivity at 300 K, by frequency (left) and accumulated over mean free path (right). Half of it comes from under 0.8 THz, and half from paths shorter than 20 nm.

Walls a distance L apart add a rate of about v/L to each mode. This is the mean conductivity with them, taking the terms between branches as unchanged, beside that of an isotopically pure crystal.

| T (K) | Large crystal | L = 10 nm | L = 30 nm | L = 100 nm | L = 1,000 nm | No isotopes |
| --- | --- | --- | --- | --- | --- | --- |
| 100 | 1.40 | 0.472 | 0.648 | 0.906 | 1.30 | 1.43 |
| 300 | 0.692 | 0.486 | 0.557 | 0.627 | 0.683 | 0.700 |
| 600 | 0.514 | 0.435 | 0.469 | 0.496 | 0.512 | 0.516 |

#### Convergence

At 300 K, as means over directions in W/(m K):

| Run | Wave vectors | Range of the constants (Å) | As particles | Between branches | Total |
| --- | --- | --- | --- | --- | --- |
| Main | 60 | 6.29 | 0.388 | 0.304 | 0.692 |
| Coarser mesh | 24 | 6.29 | 0.274 | 0.299 | 0.572 |
| Coarser mesh and shorter range | 24 | 5.15 | 0.299 | 0.296 | 0.595 |

The bar below also uses the test against r²SCAN+rVV10 that was made for the thermal expansion, in which the potential's harmonic forces were 1.01 times DFT's, and its anharmonic ones 1.03 times.

The runs' differences give an error bar on the mean at 300 K. Where the finer mesh gives more, what a mesh misses is taken to go as its spacing. The particle part goes as the harmonic constants to the power 3.5, over the square of the cubic ones, and the coherence roughly as the root of the harmonic ones. Scaling each set to match DFT's forces gives the last two rows.

| Source | Arithmetic | Change (W/(m K)) |
| --- | --- | --- |
| Mesh, carried on to an endless one | (0.692 − 0.572)/(∛(60/24) − 1) | 0.336 |
| Range of the constants | 0.595 − 0.572 | 0.023 |
| The potential against DFT, in the particle part | 0.388 × (1.03²/1.01^3.5 − 1) | 0.010 |
| The potential against DFT, in the coherence | 0.304 × (1/√1.01 − 1) | −0.002 |

The root of the sum of their squares is 0.337 W/(m K).

A finite mesh misses the longest sound waves, and relaxation times treat collisions that keep the crystal momentum as if they resisted the flow. Both tend to make the value too low, and leaving out four-phonon scattering and defects makes it too high.

### The polymorph's values

At 300 K the mean is 0.7 ± 0.3 W/(m K). That bar is the mean's alone, and covers the mesh and the range of the third-order constants, and the potential's difference from DFT. It doesn't cover the harmonic supercell's size, four-phonon scattering, the shift of frequencies with temperature or defects, which may matter more.

At 300 K S1289 conducts 0.609, 1.08 and 0.509 W/(m K) along its conventional axes a, b and c. Half of its particle part comes from mean free paths under 20 nm, and grains of 30 nm would bring the mean down to 0.557 W/(m K).

In S1289 a coarser mesh changes the value at 300 K by −17%, so it isn't converged to better than that. The potential has no spins, so magnetic order, its heat capacity and its coupling to the lattice are left out. For K in S1289 48% of the rms force isn't harmonic at 600 K, so that element's motion is rough from there. No separate long-range electric term is added to the phonons, so the splitting of longitudinal from transverse optical modes is missing at Γ and rough near it. The values are for a perfect crystal, and assume that the phase survives at each temperature.



## Local structure and the atoms' vibrations of polymorph S1289

The phonons here are calculated in the learned interatomic potential that was used for the structure search.

Total scattering and X-ray absorption fine structure see distances between atoms, blurred by vibration. Neighbours tend to move together, so the blur is less than their separate motions would give. For two atoms joined by the unit vector d, the mean square relative displacement is σ² = d·U₁·d + d·U₂·d − 2⟨(d·u₁)(d·u₂)⟩, where U is an atom's own mean square displacement and the last term is summed over all the phonons with their phases.

### Polymorph S1289

The phonons are the learned potential's, from a supercell of 1800 atoms and a mesh of 8×8×4 wave vectors. Distances are those of its static structure, with no thermal expansion.

#### Near contacts

Each row is a set of contacts that symmetry makes equal, in the first shell of its two elements. Two elements are listed if their shortest distance is within 1.25 times the larger of their nearest-neighbour distances. A shell ends at the widest gap in their distances that begins within 1.35 times the shortest. σ² is in Å². The last column is the share of the two atoms' separate motion at 300 K that their moving together removes.

| Pair | Length (Å) | In the primitive cell | σ² at 20 K | σ² at 100 K | σ² at 200 K | σ² at 300 K | σ² at 450 K | σ² at 600 K | Correlation |
| --- | --- | --- | --- | --- | --- | --- | --- | --- | --- |
| K–Cl | 3.097 | 1 | 0.0060 | 0.0079 | 0.0129 | 0.0184 | 0.0271 | 0.0358 | 50% |
| K–Cl | 3.100 | 1 | 0.0061 | 0.0082 | 0.0135 | 0.0194 | 0.0285 | 0.0378 | 50% |
| K–Cl | 3.104 | 1 | 0.0062 | 0.0084 | 0.0138 | 0.0198 | 0.0291 | 0.0385 | 49% |
| K–Cl | 3.114 | 1 | 0.0061 | 0.0083 | 0.0136 | 0.0195 | 0.0287 | 0.0380 | 48% |
| K–Cl | 3.120 | 1 | 0.0062 | 0.0085 | 0.0140 | 0.0202 | 0.0296 | 0.0392 | 47% |
| K–Cl | 3.128 | 1 | 0.0063 | 0.0088 | 0.0145 | 0.0209 | 0.0308 | 0.0408 | 47% |
| K–Cl | 3.130 | 1 | 0.0066 | 0.0093 | 0.0155 | 0.0224 | 0.0331 | 0.0438 | 48% |
| K–Cl | 3.133 | 1 | 0.0065 | 0.0089 | 0.0148 | 0.0213 | 0.0314 | 0.0416 | 46% |
| K–Cl | 3.139 | 1 | 0.0067 | 0.0094 | 0.0159 | 0.0230 | 0.0338 | 0.0448 | 45% |
| K–Cl | 3.140 | 1 | 0.0067 | 0.0095 | 0.0160 | 0.0232 | 0.0342 | 0.0453 | 46% |
| K–Cl | 3.155 | 1 | 0.0068 | 0.0096 | 0.0163 | 0.0235 | 0.0347 | 0.0460 | 45% |
| K–Cl | 3.159 | 1 | 0.0068 | 0.0098 | 0.0165 | 0.0239 | 0.0352 | 0.0467 | 44% |
| K–Cl | 3.159 | 1 | 0.0067 | 0.0096 | 0.0162 | 0.0234 | 0.0345 | 0.0457 | 42% |
| K–Cl | 3.162 | 1 | 0.0068 | 0.0097 | 0.0164 | 0.0237 | 0.0350 | 0.0464 | 42% |
| K–Cl | 3.166 | 1 | 0.0068 | 0.0098 | 0.0166 | 0.0241 | 0.0355 | 0.0470 | 42% |
| K–Cl | 3.176 | 1 | 0.0071 | 0.0104 | 0.0178 | 0.0259 | 0.0382 | 0.0507 | 41% |
| K–Cl | 3.231 | 1 | 0.0068 | 0.0102 | 0.0175 | 0.0254 | 0.0375 | 0.0497 | 33% |
| K–Cl | 3.235 | 1 | 0.0069 | 0.0106 | 0.0182 | 0.0265 | 0.0391 | 0.0519 | 32% |
| K–Cl | 3.239 | 1 | 0.0068 | 0.0104 | 0.0178 | 0.0258 | 0.0382 | 0.0506 | 32% |
| K–Cl | 3.241 | 1 | 0.0071 | 0.0107 | 0.0183 | 0.0266 | 0.0392 | 0.0520 | 34% |
| K–Cl | 3.242 | 1 | 0.0069 | 0.0105 | 0.0182 | 0.0264 | 0.0389 | 0.0516 | 31% |
| K–Cl | 3.249 | 1 | 0.0070 | 0.0107 | 0.0185 | 0.0268 | 0.0397 | 0.0526 | 30% |
| K–Cl | 3.249 | 1 | 0.0070 | 0.0108 | 0.0187 | 0.0272 | 0.0402 | 0.0534 | 31% |
| K–Cl | 3.260 | 1 | 0.0075 | 0.0114 | 0.0198 | 0.0289 | 0.0427 | 0.0566 | 33% |
| K–Cl | 3.268 | 1 | 0.0073 | 0.0112 | 0.0193 | 0.0281 | 0.0415 | 0.0551 | 31% |
| K–Cl | 3.271 | 1 | 0.0075 | 0.0117 | 0.0203 | 0.0296 | 0.0438 | 0.0581 | 31% |
| K–Cl | 3.276 | 1 | 0.0072 | 0.0113 | 0.0196 | 0.0286 | 0.0423 | 0.0561 | 27% |
| K–Cl | 3.298 | 1 | 0.0074 | 0.0119 | 0.0209 | 0.0305 | 0.0451 | 0.0599 | 25% |
| K–Cl | 3.336 | 1 | 0.0074 | 0.0122 | 0.0215 | 0.0314 | 0.0465 | 0.0618 | 22% |
| K–Cl | 3.391 | 1 | 0.0074 | 0.0124 | 0.0219 | 0.0320 | 0.0474 | 0.0630 | 17% |
| K–Cl | 3.394 | 1 | 0.0074 | 0.0125 | 0.0220 | 0.0321 | 0.0476 | 0.0631 | 17% |
| K–Cl | 3.422 | 1 | 0.0076 | 0.0131 | 0.0232 | 0.0339 | 0.0503 | 0.0668 | 15% |
| K–Cl | 3.763 | 1 | 0.0081 | 0.0147 | 0.0264 | 0.0387 | 0.0574 | 0.0763 | 8% |
| K–Cl | 3.764 | 1 | 0.0079 | 0.0140 | 0.0250 | 0.0366 | 0.0544 | 0.0722 | 8% |
| K–Cl | 3.764 | 1 | 0.0080 | 0.0144 | 0.0259 | 0.0380 | 0.0564 | 0.0749 | 7% |
| K–Cl | 3.792 | 1 | 0.0079 | 0.0140 | 0.0251 | 0.0367 | 0.0545 | 0.0724 | 8% |
| V–Cl | 2.431 | 1 | 0.0028 | 0.0030 | 0.0038 | 0.0049 | 0.0069 | 0.0089 | 81% |
| V–Cl | 2.431 | 1 | 0.0029 | 0.0030 | 0.0038 | 0.0050 | 0.0070 | 0.0091 | 81% |
| V–Cl | 2.432 | 1 | 0.0029 | 0.0030 | 0.0038 | 0.0050 | 0.0070 | 0.0092 | 81% |
| V–Cl | 2.433 | 1 | 0.0029 | 0.0030 | 0.0039 | 0.0051 | 0.0072 | 0.0093 | 80% |
| V–Cl | 2.434 | 1 | 0.0029 | 0.0031 | 0.0040 | 0.0052 | 0.0073 | 0.0095 | 80% |
| V–Cl | 2.435 | 1 | 0.0029 | 0.0030 | 0.0039 | 0.0051 | 0.0071 | 0.0093 | 80% |
| V–Cl | 2.436 | 1 | 0.0029 | 0.0030 | 0.0039 | 0.0051 | 0.0072 | 0.0093 | 80% |
| V–Cl | 2.438 | 1 | 0.0029 | 0.0031 | 0.0039 | 0.0052 | 0.0072 | 0.0094 | 80% |
| V–Cl | 2.439 | 1 | 0.0029 | 0.0031 | 0.0040 | 0.0052 | 0.0073 | 0.0096 | 80% |
| V–Cl | 2.439 | 1 | 0.0029 | 0.0031 | 0.0040 | 0.0052 | 0.0073 | 0.0096 | 80% |
| V–Cl | 2.439 | 1 | 0.0029 | 0.0030 | 0.0039 | 0.0051 | 0.0072 | 0.0093 | 80% |
| V–Cl | 2.443 | 1 | 0.0030 | 0.0031 | 0.0040 | 0.0053 | 0.0075 | 0.0097 | 79% |
| V–Cl | 2.487 | 1 | 0.0032 | 0.0034 | 0.0046 | 0.0062 | 0.0087 | 0.0114 | 73% |
| V–Cl | 2.490 | 1 | 0.0032 | 0.0034 | 0.0046 | 0.0061 | 0.0087 | 0.0113 | 73% |
| V–Cl | 2.491 | 1 | 0.0032 | 0.0035 | 0.0046 | 0.0062 | 0.0088 | 0.0115 | 73% |
| V–Cl | 2.491 | 1 | 0.0032 | 0.0035 | 0.0047 | 0.0063 | 0.0089 | 0.0116 | 73% |
| V–Cl | 2.492 | 1 | 0.0032 | 0.0035 | 0.0046 | 0.0062 | 0.0088 | 0.0115 | 73% |
| V–Cl | 2.493 | 1 | 0.0033 | 0.0035 | 0.0047 | 0.0063 | 0.0089 | 0.0117 | 73% |
| V–Cl | 2.493 | 1 | 0.0033 | 0.0035 | 0.0047 | 0.0063 | 0.0089 | 0.0117 | 72% |
| V–Cl | 2.494 | 1 | 0.0032 | 0.0035 | 0.0047 | 0.0062 | 0.0088 | 0.0115 | 73% |
| V–Cl | 2.494 | 1 | 0.0032 | 0.0035 | 0.0046 | 0.0062 | 0.0088 | 0.0115 | 73% |
| V–Cl | 2.495 | 1 | 0.0033 | 0.0035 | 0.0048 | 0.0064 | 0.0091 | 0.0119 | 73% |
| V–Cl | 2.495 | 1 | 0.0032 | 0.0035 | 0.0047 | 0.0062 | 0.0088 | 0.0115 | 73% |
| V–Cl | 2.496 | 1 | 0.0032 | 0.0035 | 0.0047 | 0.0063 | 0.0089 | 0.0116 | 73% |
| V–Cl | 2.497 | 1 | 0.0033 | 0.0035 | 0.0048 | 0.0064 | 0.0091 | 0.0119 | 72% |
| V–Cl | 2.497 | 1 | 0.0033 | 0.0035 | 0.0048 | 0.0064 | 0.0091 | 0.0119 | 73% |
| V–Cl | 2.498 | 1 | 0.0032 | 0.0035 | 0.0047 | 0.0063 | 0.0090 | 0.0117 | 72% |
| V–Cl | 2.498 | 1 | 0.0032 | 0.0035 | 0.0047 | 0.0063 | 0.0089 | 0.0116 | 72% |
| V–Cl | 2.499 | 1 | 0.0033 | 0.0035 | 0.0048 | 0.0064 | 0.0091 | 0.0119 | 72% |
| V–Cl | 2.501 | 1 | 0.0033 | 0.0036 | 0.0048 | 0.0065 | 0.0092 | 0.0121 | 72% |
| V–Cl | 2.502 | 1 | 0.0033 | 0.0036 | 0.0048 | 0.0065 | 0.0092 | 0.0120 | 72% |
| V–Cl | 2.503 | 1 | 0.0033 | 0.0036 | 0.0048 | 0.0065 | 0.0092 | 0.0121 | 72% |
| V–Cl | 2.505 | 1 | 0.0032 | 0.0035 | 0.0047 | 0.0062 | 0.0089 | 0.0116 | 74% |
| V–Cl | 2.505 | 1 | 0.0033 | 0.0036 | 0.0049 | 0.0065 | 0.0093 | 0.0121 | 72% |
| V–Cl | 2.507 | 1 | 0.0032 | 0.0035 | 0.0047 | 0.0064 | 0.0090 | 0.0118 | 75% |
| V–Cl | 2.507 | 1 | 0.0034 | 0.0036 | 0.0049 | 0.0067 | 0.0095 | 0.0124 | 72% |
| V–Cl | 2.508 | 1 | 0.0032 | 0.0035 | 0.0047 | 0.0063 | 0.0090 | 0.0117 | 74% |
| V–Cl | 2.508 | 1 | 0.0034 | 0.0036 | 0.0049 | 0.0067 | 0.0095 | 0.0124 | 72% |
| V–Cl | 2.509 | 1 | 0.0032 | 0.0035 | 0.0048 | 0.0064 | 0.0091 | 0.0119 | 74% |
| V–Cl | 2.509 | 1 | 0.0033 | 0.0035 | 0.0048 | 0.0064 | 0.0091 | 0.0120 | 74% |
| V–Cl | 2.509 | 1 | 0.0033 | 0.0036 | 0.0049 | 0.0067 | 0.0095 | 0.0124 | 71% |
| V–Cl | 2.510 | 1 | 0.0033 | 0.0035 | 0.0048 | 0.0065 | 0.0092 | 0.0120 | 74% |
| V–Cl | 2.512 | 1 | 0.0033 | 0.0035 | 0.0048 | 0.0065 | 0.0092 | 0.0120 | 74% |
| V–Cl | 2.513 | 1 | 0.0033 | 0.0036 | 0.0048 | 0.0065 | 0.0093 | 0.0121 | 74% |
| V–Cl | 2.515 | 1 | 0.0033 | 0.0036 | 0.0049 | 0.0066 | 0.0094 | 0.0123 | 74% |
| V–Cl | 2.515 | 1 | 0.0033 | 0.0036 | 0.0049 | 0.0066 | 0.0093 | 0.0122 | 73% |
| V–Cl | 2.517 | 1 | 0.0033 | 0.0036 | 0.0049 | 0.0066 | 0.0094 | 0.0123 | 74% |
| V–Cl | 2.522 | 1 | 0.0034 | 0.0037 | 0.0050 | 0.0068 | 0.0097 | 0.0127 | 73% |
| V–Cl | 2.529 | 1 | 0.0035 | 0.0038 | 0.0053 | 0.0071 | 0.0102 | 0.0133 | 70% |
| V–Cl | 2.530 | 1 | 0.0035 | 0.0038 | 0.0053 | 0.0072 | 0.0103 | 0.0135 | 70% |
| V–Cl | 2.530 | 1 | 0.0035 | 0.0038 | 0.0053 | 0.0072 | 0.0102 | 0.0134 | 70% |
| V–Cl | 2.530 | 1 | 0.0035 | 0.0038 | 0.0053 | 0.0072 | 0.0102 | 0.0134 | 70% |
| V–Cl | 2.531 | 1 | 0.0035 | 0.0038 | 0.0053 | 0.0072 | 0.0103 | 0.0135 | 70% |
| V–Cl | 2.532 | 1 | 0.0035 | 0.0038 | 0.0053 | 0.0072 | 0.0103 | 0.0135 | 70% |
| V–Cl | 2.532 | 1 | 0.0035 | 0.0038 | 0.0053 | 0.0072 | 0.0103 | 0.0135 | 69% |
| V–Cl | 2.532 | 1 | 0.0035 | 0.0038 | 0.0053 | 0.0072 | 0.0103 | 0.0135 | 70% |
| V–Cl | 2.532 | 1 | 0.0035 | 0.0038 | 0.0053 | 0.0072 | 0.0103 | 0.0135 | 70% |
| V–Cl | 2.532 | 1 | 0.0035 | 0.0038 | 0.0053 | 0.0072 | 0.0103 | 0.0136 | 69% |
| V–Cl | 2.533 | 1 | 0.0035 | 0.0038 | 0.0053 | 0.0072 | 0.0103 | 0.0136 | 69% |
| V–Cl | 2.533 | 1 | 0.0035 | 0.0038 | 0.0053 | 0.0073 | 0.0104 | 0.0136 | 69% |
| V–Cl | 2.534 | 1 | 0.0035 | 0.0039 | 0.0054 | 0.0073 | 0.0104 | 0.0137 | 69% |
| V–Cl | 2.535 | 1 | 0.0035 | 0.0039 | 0.0054 | 0.0074 | 0.0105 | 0.0138 | 69% |
| V–Cl | 2.535 | 1 | 0.0035 | 0.0039 | 0.0054 | 0.0074 | 0.0105 | 0.0138 | 69% |
| V–Cl | 2.536 | 1 | 0.0035 | 0.0039 | 0.0054 | 0.0074 | 0.0106 | 0.0138 | 69% |
| V–Cl | 2.536 | 1 | 0.0035 | 0.0039 | 0.0054 | 0.0074 | 0.0105 | 0.0138 | 69% |
| V–Cl | 2.537 | 1 | 0.0035 | 0.0039 | 0.0055 | 0.0075 | 0.0107 | 0.0140 | 69% |
| V–Cl | 2.537 | 1 | 0.0035 | 0.0039 | 0.0054 | 0.0074 | 0.0105 | 0.0138 | 69% |
| V–Cl | 2.538 | 1 | 0.0036 | 0.0039 | 0.0055 | 0.0075 | 0.0107 | 0.0140 | 69% |
| V–Cl | 2.538 | 1 | 0.0035 | 0.0039 | 0.0055 | 0.0074 | 0.0107 | 0.0140 | 69% |
| V–Cl | 2.539 | 1 | 0.0036 | 0.0039 | 0.0055 | 0.0075 | 0.0107 | 0.0140 | 69% |
| V–Cl | 2.539 | 1 | 0.0036 | 0.0039 | 0.0055 | 0.0075 | 0.0107 | 0.0140 | 69% |
| V–Cl | 2.542 | 1 | 0.0036 | 0.0040 | 0.0056 | 0.0076 | 0.0109 | 0.0143 | 69% |
| Rb–Cl | 3.178 | 1 | 0.0046 | 0.0065 | 0.0108 | 0.0155 | 0.0229 | 0.0303 | 54% |
| Rb–Cl | 3.180 | 1 | 0.0047 | 0.0067 | 0.0113 | 0.0163 | 0.0240 | 0.0318 | 54% |
| Rb–Cl | 3.185 | 1 | 0.0047 | 0.0066 | 0.0110 | 0.0159 | 0.0234 | 0.0310 | 53% |
| Rb–Cl | 3.187 | 1 | 0.0047 | 0.0066 | 0.0110 | 0.0158 | 0.0233 | 0.0309 | 54% |
| Rb–Cl | 3.189 | 1 | 0.0048 | 0.0067 | 0.0113 | 0.0162 | 0.0239 | 0.0317 | 52% |
| Rb–Cl | 3.195 | 1 | 0.0048 | 0.0069 | 0.0116 | 0.0167 | 0.0246 | 0.0326 | 52% |
| Rb–Cl | 3.202 | 1 | 0.0049 | 0.0071 | 0.0120 | 0.0173 | 0.0255 | 0.0338 | 52% |
| Rb–Cl | 3.207 | 1 | 0.0050 | 0.0073 | 0.0124 | 0.0179 | 0.0264 | 0.0349 | 53% |
| Rb–Cl | 3.215 | 1 | 0.0050 | 0.0072 | 0.0122 | 0.0177 | 0.0260 | 0.0345 | 51% |
| Rb–Cl | 3.221 | 1 | 0.0050 | 0.0074 | 0.0126 | 0.0182 | 0.0269 | 0.0356 | 50% |
| Rb–Cl | 3.223 | 1 | 0.0051 | 0.0075 | 0.0128 | 0.0186 | 0.0274 | 0.0364 | 50% |
| Rb–Cl | 3.224 | 1 | 0.0050 | 0.0072 | 0.0123 | 0.0178 | 0.0262 | 0.0348 | 50% |
| Rb–Cl | 3.225 | 1 | 0.0050 | 0.0073 | 0.0123 | 0.0178 | 0.0263 | 0.0349 | 49% |
| Rb–Cl | 3.238 | 1 | 0.0052 | 0.0078 | 0.0133 | 0.0193 | 0.0285 | 0.0378 | 48% |
| Rb–Cl | 3.240 | 1 | 0.0052 | 0.0078 | 0.0133 | 0.0193 | 0.0285 | 0.0378 | 48% |
| Rb–Cl | 3.252 | 1 | 0.0048 | 0.0073 | 0.0125 | 0.0181 | 0.0267 | 0.0354 | 45% |
| Rb–Cl | 3.259 | 1 | 0.0054 | 0.0083 | 0.0143 | 0.0209 | 0.0309 | 0.0409 | 47% |
| Rb–Cl | 3.267 | 1 | 0.0049 | 0.0076 | 0.0131 | 0.0189 | 0.0280 | 0.0371 | 42% |
| Rb–Cl | 3.279 | 1 | 0.0049 | 0.0077 | 0.0132 | 0.0192 | 0.0284 | 0.0376 | 41% |
| Rb–Cl | 3.281 | 1 | 0.0049 | 0.0075 | 0.0130 | 0.0188 | 0.0277 | 0.0368 | 40% |
| Rb–Cl | 3.281 | 1 | 0.0049 | 0.0077 | 0.0132 | 0.0191 | 0.0282 | 0.0374 | 40% |
| Rb–Cl | 3.287 | 1 | 0.0049 | 0.0077 | 0.0132 | 0.0192 | 0.0284 | 0.0377 | 40% |
| Rb–Cl | 3.288 | 1 | 0.0050 | 0.0078 | 0.0135 | 0.0196 | 0.0289 | 0.0383 | 40% |
| Rb–Cl | 3.295 | 1 | 0.0050 | 0.0080 | 0.0139 | 0.0202 | 0.0299 | 0.0396 | 40% |
| Rb–Cl | 3.303 | 1 | 0.0054 | 0.0084 | 0.0145 | 0.0211 | 0.0312 | 0.0413 | 41% |
| Rb–Cl | 3.309 | 1 | 0.0055 | 0.0085 | 0.0147 | 0.0214 | 0.0317 | 0.0420 | 40% |
| Rb–Cl | 3.320 | 1 | 0.0055 | 0.0086 | 0.0150 | 0.0219 | 0.0323 | 0.0429 | 39% |
| Rb–Cl | 3.345 | 1 | 0.0057 | 0.0091 | 0.0160 | 0.0234 | 0.0346 | 0.0460 | 36% |
| Rb–Cl | 3.360 | 1 | 0.0051 | 0.0085 | 0.0149 | 0.0217 | 0.0321 | 0.0425 | 31% |
| Rb–Cl | 3.360 | 1 | 0.0050 | 0.0085 | 0.0148 | 0.0216 | 0.0319 | 0.0423 | 30% |
| Rb–Cl | 3.419 | 1 | 0.0053 | 0.0093 | 0.0166 | 0.0242 | 0.0359 | 0.0476 | 25% |
| Rb–Cl | 3.450 | 1 | 0.0054 | 0.0097 | 0.0173 | 0.0252 | 0.0374 | 0.0497 | 22% |
| Rb–Cl | 3.683 | 1 | 0.0060 | 0.0116 | 0.0211 | 0.0310 | 0.0461 | 0.0613 | 12% |
| Rb–Cl | 3.700 | 1 | 0.0060 | 0.0116 | 0.0210 | 0.0309 | 0.0459 | 0.0609 | 12% |
| Rb–Cl | 3.708 | 1 | 0.0060 | 0.0115 | 0.0208 | 0.0306 | 0.0454 | 0.0603 | 12% |
| Rb–Cl | 3.715 | 1 | 0.0060 | 0.0116 | 0.0211 | 0.0310 | 0.0461 | 0.0612 | 11% |
| Tl–Cl | 3.098 | 1 | 0.0048 | 0.0085 | 0.0151 | 0.0221 | 0.0328 | 0.0436 | 45% |
| Tl–Cl | 3.118 | 1 | 0.0046 | 0.0077 | 0.0136 | 0.0199 | 0.0295 | 0.0392 | 46% |
| Tl–Cl | 3.123 | 1 | 0.0047 | 0.0082 | 0.0146 | 0.0213 | 0.0316 | 0.0419 | 45% |
| Tl–Cl | 3.124 | 1 | 0.0046 | 0.0080 | 0.0143 | 0.0208 | 0.0309 | 0.0410 | 46% |
| Tl–Cl | 3.133 | 1 | 0.0049 | 0.0090 | 0.0162 | 0.0238 | 0.0353 | 0.0469 | 45% |
| Tl–Cl | 3.140 | 1 | 0.0051 | 0.0094 | 0.0170 | 0.0249 | 0.0370 | 0.0491 | 42% |
| Tl–Cl | 3.147 | 1 | 0.0051 | 0.0091 | 0.0163 | 0.0240 | 0.0356 | 0.0473 | 40% |
| Tl–Cl | 3.152 | 1 | 0.0049 | 0.0089 | 0.0159 | 0.0233 | 0.0345 | 0.0459 | 42% |
| Tl–Cl | 3.153 | 1 | 0.0051 | 0.0093 | 0.0167 | 0.0245 | 0.0364 | 0.0484 | 42% |
| Tl–Cl | 3.154 | 1 | 0.0049 | 0.0085 | 0.0151 | 0.0222 | 0.0329 | 0.0436 | 43% |
| Tl–Cl | 3.160 | 1 | 0.0052 | 0.0097 | 0.0175 | 0.0257 | 0.0382 | 0.0507 | 40% |
| Tl–Cl | 3.164 | 1 | 0.0053 | 0.0099 | 0.0180 | 0.0265 | 0.0393 | 0.0523 | 42% |
| Tl–Cl | 3.179 | 1 | 0.0054 | 0.0104 | 0.0190 | 0.0279 | 0.0415 | 0.0551 | 37% |
| Tl–Cl | 3.187 | 1 | 0.0052 | 0.0095 | 0.0172 | 0.0252 | 0.0375 | 0.0498 | 38% |
| Tl–Cl | 3.211 | 1 | 0.0054 | 0.0103 | 0.0188 | 0.0277 | 0.0411 | 0.0547 | 35% |
| Tl–Cl | 3.232 | 1 | 0.0056 | 0.0110 | 0.0201 | 0.0296 | 0.0440 | 0.0585 | 33% |
| Tl–Cl | 3.296 | 1 | 0.0047 | 0.0088 | 0.0158 | 0.0232 | 0.0345 | 0.0458 | 34% |
| Tl–Cl | 3.300 | 1 | 0.0047 | 0.0090 | 0.0161 | 0.0237 | 0.0352 | 0.0467 | 33% |
| Tl–Cl | 3.303 | 1 | 0.0049 | 0.0096 | 0.0174 | 0.0255 | 0.0379 | 0.0504 | 30% |
| Tl–Cl | 3.308 | 1 | 0.0056 | 0.0111 | 0.0204 | 0.0300 | 0.0447 | 0.0594 | 31% |
| Tl–Cl | 3.315 | 1 | 0.0049 | 0.0099 | 0.0179 | 0.0264 | 0.0392 | 0.0520 | 31% |
| Tl–Cl | 3.321 | 1 | 0.0055 | 0.0104 | 0.0189 | 0.0278 | 0.0413 | 0.0549 | 32% |
| Tl–Cl | 3.327 | 1 | 0.0057 | 0.0113 | 0.0208 | 0.0307 | 0.0457 | 0.0607 | 30% |
| Tl–Cl | 3.328 | 1 | 0.0048 | 0.0095 | 0.0173 | 0.0254 | 0.0377 | 0.0500 | 30% |
| Tl–Cl | 3.338 | 1 | 0.0051 | 0.0103 | 0.0188 | 0.0277 | 0.0411 | 0.0547 | 28% |
| Tl–Cl | 3.339 | 1 | 0.0050 | 0.0101 | 0.0184 | 0.0271 | 0.0402 | 0.0534 | 28% |
| Tl–Cl | 3.340 | 1 | 0.0057 | 0.0114 | 0.0208 | 0.0307 | 0.0457 | 0.0607 | 28% |
| Tl–Cl | 3.348 | 1 | 0.0050 | 0.0101 | 0.0183 | 0.0269 | 0.0400 | 0.0532 | 28% |
| Tl–Cl | 3.363 | 1 | 0.0047 | 0.0098 | 0.0179 | 0.0263 | 0.0391 | 0.0519 | 24% |
| Tl–Cl | 3.366 | 1 | 0.0049 | 0.0106 | 0.0195 | 0.0287 | 0.0427 | 0.0568 | 23% |
| Tl–Cl | 3.372 | 1 | 0.0049 | 0.0105 | 0.0192 | 0.0283 | 0.0420 | 0.0559 | 23% |
| Tl–Cl | 3.389 | 1 | 0.0050 | 0.0108 | 0.0199 | 0.0294 | 0.0437 | 0.0581 | 21% |
| Tl–Cl | 3.767 | 1 | 0.0057 | 0.0139 | 0.0260 | 0.0385 | 0.0573 | 0.0763 | 9% |
| Tl–Cl | 3.772 | 1 | 0.0057 | 0.0139 | 0.0259 | 0.0384 | 0.0572 | 0.0761 | 9% |
| Tl–Cl | 3.799 | 1 | 0.0055 | 0.0126 | 0.0235 | 0.0347 | 0.0517 | 0.0688 | 10% |
| Tl–Cl | 3.801 | 1 | 0.0056 | 0.0135 | 0.0252 | 0.0372 | 0.0555 | 0.0738 | 9% |
| K–K | 3.819 | 1 | 0.0068 | 0.0101 | 0.0174 | 0.0253 | 0.0374 | 0.0496 | 29% |
| K–Rb | 3.761 | 1 | 0.0058 | 0.0095 | 0.0168 | 0.0246 | 0.0365 | 0.0485 | 29% |
| K–Rb | 3.786 | 1 | 0.0058 | 0.0095 | 0.0169 | 0.0248 | 0.0367 | 0.0488 | 29% |
| K–Rb | 3.802 | 1 | 0.0057 | 0.0094 | 0.0167 | 0.0244 | 0.0362 | 0.0481 | 28% |
| K–Tl | 3.726 | 1 | 0.0050 | 0.0089 | 0.0161 | 0.0237 | 0.0352 | 0.0467 | 31% |
| K–Tl | 3.751 | 1 | 0.0050 | 0.0090 | 0.0163 | 0.0239 | 0.0356 | 0.0473 | 31% |
| K–Tl | 3.762 | 1 | 0.0050 | 0.0091 | 0.0165 | 0.0242 | 0.0360 | 0.0478 | 31% |
| Rb–Rb | 3.750 | 1 | 0.0045 | 0.0085 | 0.0156 | 0.0230 | 0.0342 | 0.0455 | 28% |
| Rb–Tl | 3.734 | 1 | 0.0037 | 0.0079 | 0.0148 | 0.0220 | 0.0328 | 0.0436 | 33% |
| Rb–Tl | 3.774 | 1 | 0.0039 | 0.0086 | 0.0162 | 0.0240 | 0.0358 | 0.0477 | 34% |
| Rb–Tl | 3.804 | 1 | 0.0039 | 0.0087 | 0.0165 | 0.0245 | 0.0365 | 0.0486 | 32% |
| Tl–Tl | 3.720 | 1 | 0.0033 | 0.0090 | 0.0175 | 0.0261 | 0.0390 | 0.0519 | 31% |

Where a shell is narrow, a measurement sees its thermal σ² and the static variance of its lengths added together. By kind, and split at any gap of over 0.2 Å, these are:

| Pair | Contacts in the primitive cell | Mean length (Å) | Static variance (Å²) | Thermal σ² at 20 K (Å²) | At 300 K | Range of lengths (Å) | Range of σ² at 300 K |
| --- | --- | --- | --- | --- | --- | --- | --- |
| K–Cl from 3.10 Å | 32 | 3.212 | 0.0079 | 0.0069 | 0.0254 | 3.097 to 3.422 | 0.0184 to 0.0339 |
| K–Cl from 3.76 Å | 4 | 3.771 | 0.0002 | 0.0080 | 0.0375 | 3.763 to 3.792 | 0.0366 to 0.0387 |
| V–Cl | 72 | 2.502 | 0.0011 | 0.0033 | 0.0065 | 2.431 to 2.542 | 0.0049 to 0.0076 |
| Rb–Cl from 3.18 Å | 32 | 3.264 | 0.0046 | 0.0050 | 0.0192 | 3.178 to 3.450 | 0.0155 to 0.0252 |
| Rb–Cl from 3.68 Å | 4 | 3.702 | 0.0001 | 0.0060 | 0.0309 | 3.683 to 3.715 | 0.0306 to 0.0310 |
| Tl–Cl from 3.10 Å | 32 | 3.245 | 0.0090 | 0.0051 | 0.0258 | 3.098 to 3.389 | 0.0199 to 0.0307 |
| Tl–Cl from 3.77 Å | 4 | 3.785 | 0.0002 | 0.0056 | 0.0372 | 3.767 to 3.801 | 0.0347 to 0.0385 |
| K–K | 1 | 3.819 | 0.0000 | 0.0068 | 0.0253 | 3.819 to 3.819 | 0.0253 to 0.0253 |
| K–Rb | 3 | 3.783 | 0.0003 | 0.0058 | 0.0246 | 3.761 to 3.802 | 0.0244 to 0.0248 |
| K–Tl | 3 | 3.746 | 0.0002 | 0.0050 | 0.0239 | 3.726 to 3.762 | 0.0237 to 0.0242 |
| Rb–Rb | 1 | 3.750 | 0.0000 | 0.0045 | 0.0230 | 3.750 to 3.750 | 0.0230 to 0.0230 |
| Rb–Tl | 3 | 3.771 | 0.0008 | 0.0038 | 0.0235 | 3.734 to 3.804 | 0.0220 to 0.0245 |
| Tl–Tl | 1 | 3.720 | 0.0000 | 0.0033 | 0.0261 | 3.720 to 3.720 | 0.0261 to 0.0261 |

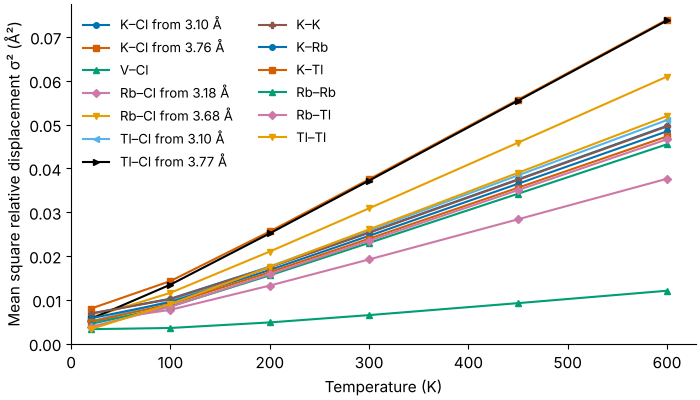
The mean σ² of each kind of near contact in S1289. A stiff bond has a small value that rises slowly.

#### Pair distribution

Every pair within 13.5 Å adds a Gaussian of variance σ² at its distance. With ρᵢⱼ(r) the pairs of two elements per Å and per atom, each counted from both of its atoms, ρ the atoms per Å³ and w an element's weight, G(r) = Σ wᵢ·wⱼ·ρᵢⱼ(r)/(⟨w⟩²·r) − 4πr·ρ. Here ρ = 1/23.782. For X-rays w is taken as the atomic number, and for neutrons it is the natural element's scattering length in pymatgen's table. That length is negative for V, whose pairs with the other elements give negative peaks. At 300 K, in 1/Å²:

| r (Å) | X-rays | neutrons |
| --- | --- | --- |
| 1.20 | −0.63 | −0.63 |
| 1.30 | −0.69 | −0.69 |
| 1.40 | −0.74 | −0.74 |
| 1.50 | −0.79 | −0.79 |
| 1.60 | −0.85 | −0.85 |
| 1.70 | −0.90 | −0.90 |
| 1.80 | −0.95 | −0.95 |
| 1.90 | −1.00 | −1.00 |
| 2.00 | −1.06 | −1.06 |
| 2.10 | −1.11 | −1.11 |
| 2.20 | −1.16 | −1.16 |
| 2.30 | −1.00 | −1.24 |
| 2.40 | 0.36 | −1.45 |
| 2.50 | 1.65 | −1.65 |
| 2.60 | 0.14 | −1.54 |
| 2.70 | −1.18 | −1.43 |
| 2.80 | −1.34 | −1.37 |
| 2.90 | −1.04 | −1.09 |
| 3.00 | −0.30 | −0.40 |
| 3.10 | 0.71 | 0.67 |
| 3.20 | 1.45 | 1.78 |
| 3.30 | 1.54 | 2.79 |
| 3.40 | 1.25 | 3.83 |
| 3.50 | 1.11 | 4.73 |
| 3.60 | 1.27 | 4.57 |
| 3.70 | 1.36 | 3.46 |
| 3.80 | 0.78 | 2.04 |
| 3.90 | −0.25 | 0.43 |
| 4.00 | −0.96 | −0.94 |
| 4.10 | −1.12 | −1.64 |
| 4.20 | −0.79 | −1.80 |
| 4.30 | −0.14 | −1.70 |
| 4.40 | 0.41 | −1.57 |
| 4.50 | 0.37 | −1.53 |
| 4.60 | −0.32 | −1.60 |
| 4.70 | −0.97 | −1.67 |
| 4.80 | −1.03 | −1.39 |
| 4.90 | −0.63 | −0.42 |
| 5.00 | −0.34 | 0.33 |
| 5.10 | −0.49 | −0.12 |
| 5.20 | −0.77 | −0.97 |
| 5.30 | −0.85 | −1.51 |
| 5.40 | −0.71 | −1.85 |
| 5.50 | −0.37 | −1.98 |
| 5.60 | 0.06 | −1.72 |
| 5.70 | 0.43 | −0.97 |
| 5.80 | 0.81 | 0.12 |
| 5.90 | 1.23 | 1.14 |
| 6.00 | 1.47 | 1.81 |
| 6.10 | 1.60 | 2.34 |
| 6.20 | 1.76 | 3.10 |
| 6.30 | 1.91 | 3.97 |
| 6.40 | 1.79 | 4.23 |
| 6.50 | 1.03 | 3.27 |
| 6.60 | −0.20 | 1.41 |
| 6.70 | −1.06 | −0.41 |
| 6.80 | −1.19 | −1.45 |
| 6.90 | −0.96 | −1.57 |
| 7.00 | −0.91 | −1.12 |
| 7.10 | −1.09 | −0.72 |
| 7.20 | −1.24 | −0.71 |
| 7.30 | −1.14 | −0.94 |
| 7.40 | −0.85 | −1.07 |
| 7.50 | −0.65 | −1.15 |
| 7.60 | −0.77 | −1.43 |
| 7.70 | −0.97 | −1.82 |
| 7.80 | −0.83 | −1.94 |
| 7.90 | −0.32 | −1.72 |
| 8.00 | 0.22 | −1.34 |

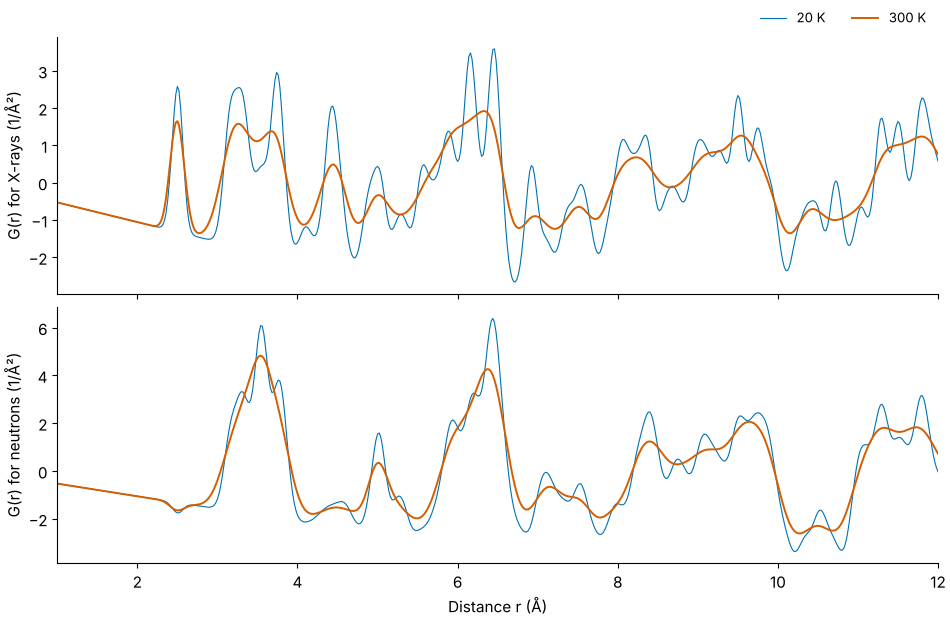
The reduced pair distribution function of S1289 at 20 and 300 K, weighted for X-rays and for neutrons. The peaks' widths come from harmonic vibration alone, with no instrument's blur.

#### Kinetic energies and isotopes

An atom's kinetic energy K is half of its share of every mode's energy, and its mean force constant is its mass times its mean square angular frequency. K exceeds the classical 3kT/2 by an amount that, when hot, goes as the force constant over the mass, so among one element's sites the stiffest draws the heavy isotopes most. Modes too soft to count elsewhere are given their classical energy here. For a nominal isotope one unit heavier than the element's mean mass m, whether or not it has one, ln β = (K/kT − 3/2)/(m + 1), to first order in the mass. For the first site below at 300 K that is (41.728/25.852 − 1.5)/(35.45 + 1) = 3.13×10⁻³. Between two phases at equilibrium the difference of their 1000 ln β is the vibrational part of the fractionation, per thousand. In the heaviest elements the nucleus's size matters more.

| Element | Atoms | Nearest neighbour (Å) | K at 20 K (meV) | K at 300 K | K at 600 K | Force constant (N/m) | 1000 ln β at 300 K | At 600 K |
| --- | --- | --- | --- | --- | --- | --- | --- | --- |
| Cl | 1 | 2.512 | 17.869 | 41.728 | 79.052 | 85 | 3.13 | 0.79 |
| Cl | 1 | 2.509 | 18.013 | 41.782 | 79.080 | 86 | 3.19 | 0.81 |
| Cl | 1 | 2.515 | 17.875 | 41.733 | 79.055 | 85 | 3.14 | 0.80 |
| Cl | 1 | 2.509 | 17.969 | 41.762 | 79.070 | 85 | 3.17 | 0.80 |
| Cl | 1 | 2.491 | 16.377 | 41.349 | 78.860 | 74 | 2.73 | 0.69 |
| Cl | 1 | 2.491 | 16.306 | 41.314 | 78.842 | 73 | 2.69 | 0.68 |
| Cl | 1 | 2.498 | 16.843 | 41.460 | 78.916 | 77 | 2.85 | 0.72 |
| Cl | 1 | 2.493 | 16.291 | 41.321 | 78.845 | 73 | 2.70 | 0.68 |
| Cl | 1 | 2.438 | 15.058 | 40.973 | 78.668 | 63 | 2.33 | 0.59 |
| Cl | 1 | 2.432 | 15.204 | 41.023 | 78.694 | 64 | 2.38 | 0.60 |
| Cl | 1 | 2.436 | 15.075 | 40.983 | 78.673 | 63 | 2.34 | 0.59 |
| Cl | 1 | 2.439 | 14.713 | 40.880 | 78.621 | 60 | 2.23 | 0.57 |
| Cl | 1 | 2.515 | 17.734 | 41.680 | 79.028 | 83 | 3.08 | 0.78 |
| Cl | 1 | 2.508 | 17.955 | 41.756 | 79.067 | 85 | 3.16 | 0.80 |
| Cl | 1 | 2.522 | 17.733 | 41.678 | 79.027 | 83 | 3.08 | 0.78 |
| Cl | 1 | 2.510 | 17.936 | 41.753 | 79.065 | 85 | 3.16 | 0.80 |
| Cl | 1 | 2.487 | 16.362 | 41.341 | 78.856 | 73 | 2.72 | 0.69 |
| Cl | 1 | 2.490 | 16.692 | 41.439 | 78.906 | 76 | 2.82 | 0.72 |
| Cl | 1 | 2.494 | 16.432 | 41.345 | 78.858 | 74 | 2.72 | 0.69 |
| Cl | 1 | 2.494 | 16.643 | 41.406 | 78.888 | 75 | 2.79 | 0.71 |
| Cl | 1 | 2.431 | 15.456 | 41.095 | 78.731 | 66 | 2.46 | 0.62 |
| Cl | 1 | 2.439 | 14.832 | 40.911 | 78.636 | 61 | 2.26 | 0.57 |
| Cl | 1 | 2.431 | 15.310 | 41.042 | 78.704 | 65 | 2.40 | 0.61 |
| Cl | 1 | 2.433 | 15.145 | 40.994 | 78.679 | 63 | 2.35 | 0.60 |
| Cl | 1 | 2.513 | 17.887 | 41.735 | 79.056 | 85 | 3.14 | 0.80 |
| Cl | 1 | 2.505 | 18.091 | 41.804 | 79.092 | 87 | 3.21 | 0.81 |
| Cl | 1 | 2.517 | 17.899 | 41.737 | 79.057 | 85 | 3.14 | 0.80 |
| Cl | 1 | 2.507 | 17.970 | 41.766 | 79.072 | 86 | 3.17 | 0.80 |
| Cl | 1 | 2.503 | 16.331 | 41.312 | 78.840 | 73 | 2.69 | 0.68 |
| Cl | 1 | 2.495 | 16.480 | 41.368 | 78.869 | 74 | 2.75 | 0.70 |
| Cl | 1 | 2.492 | 16.381 | 41.334 | 78.852 | 73 | 2.71 | 0.69 |
| Cl | 1 | 2.496 | 16.608 | 41.393 | 78.882 | 75 | 2.78 | 0.70 |
| Cl | 1 | 2.435 | 15.134 | 40.997 | 78.681 | 64 | 2.36 | 0.60 |
| Cl | 1 | 2.434 | 14.874 | 40.913 | 78.637 | 61 | 2.27 | 0.57 |
| Cl | 1 | 2.439 | 14.983 | 40.965 | 78.664 | 63 | 2.32 | 0.59 |
| Cl | 1 | 2.443 | 14.869 | 40.906 | 78.634 | 61 | 2.26 | 0.57 |
| K | 1 | 3.139 | 9.886 | 39.675 | 78.007 | 28 | 0.87 | 0.22 |
| K | 1 | 3.104 | 10.470 | 39.795 | 78.067 | 32 | 0.98 | 0.25 |
| K | 1 | 3.097 | 10.517 | 39.806 | 78.073 | 32 | 0.99 | 0.25 |
| K | 1 | 3.128 | 10.193 | 39.736 | 78.037 | 30 | 0.92 | 0.23 |
| V | 1 | 2.439 | 18.843 | 42.276 | 79.339 | 145 | 2.61 | 0.66 |
| V | 1 | 2.436 | 18.912 | 42.308 | 79.356 | 146 | 2.63 | 0.67 |
| V | 1 | 2.432 | 18.905 | 42.308 | 79.356 | 146 | 2.63 | 0.67 |
| V | 1 | 2.438 | 18.904 | 42.304 | 79.354 | 146 | 2.63 | 0.67 |
| V | 1 | 2.433 | 18.926 | 42.309 | 79.357 | 146 | 2.63 | 0.67 |
| V | 1 | 2.431 | 18.969 | 42.328 | 79.366 | 147 | 2.64 | 0.67 |
| V | 1 | 2.439 | 18.773 | 42.253 | 79.327 | 144 | 2.59 | 0.66 |
| V | 1 | 2.431 | 18.912 | 42.306 | 79.355 | 146 | 2.63 | 0.67 |
| V | 1 | 2.443 | 18.947 | 42.312 | 79.357 | 146 | 2.63 | 0.67 |
| V | 1 | 2.439 | 18.837 | 42.277 | 79.340 | 145 | 2.61 | 0.66 |
| V | 1 | 2.434 | 18.950 | 42.319 | 79.362 | 147 | 2.64 | 0.67 |
| V | 1 | 2.435 | 18.988 | 42.333 | 79.369 | 147 | 2.65 | 0.68 |
| Rb | 1 | 3.187 | 7.865 | 39.366 | 77.851 | 40 | 0.26 | 0.07 |
| Rb | 1 | 3.189 | 7.910 | 39.371 | 77.853 | 40 | 0.27 | 0.07 |
| Rb | 1 | 3.178 | 8.073 | 39.402 | 77.869 | 43 | 0.28 | 0.07 |
| Rb | 1 | 3.185 | 7.938 | 39.374 | 77.855 | 41 | 0.27 | 0.07 |
| Tl | 1 | 3.098 | 4.732 | 38.967 | 77.651 | 31 | 0.04 | 0.01 |
| Tl | 1 | 3.140 | 4.609 | 38.955 | 77.645 | 29 | 0.03 | 0.01 |
| Tl | 1 | 3.118 | 4.864 | 38.984 | 77.659 | 33 | 0.04 | 0.01 |
| Tl | 1 | 3.133 | 4.597 | 38.954 | 77.644 | 29 | 0.03 | 0.01 |

### Limits

As a test, six supercells were drawn from the harmonic phonons' own distribution of displacements, with zero-point motion. This is the rms force that the harmonic constants miss in them, as a share of the whole, at the first of 100, 300 and 600 K where it passes 40%. The test's supercell is smaller than the phonons', and has harmonic constants of its own. A large share need not shift an element's mean frequency much.

| T (K) | All atoms of S1289 | Cl | K | V | Rb | Tl |
| --- | --- | --- | --- | --- | --- | --- |
| 600 | 37% | 36% | 48% | 33% | 48% | 46% |

The motion is harmonic, so the peaks are symmetric. These values have no error bar of their own. The potential has no spins, so magnetic order, its heat capacity and its coupling to the lattice are left out. For K in S1289 48% of the rms force isn't harmonic at 600 K, so that element's motion is rough from there. No separate long-range electric term is added to the phonons, so the splitting of longitudinal from transverse optical modes is missing at Γ and rough near it.
